# Simulated properties of Ti6Sn2PbBr36, polymorph F1 (part 1 of 4)

The nominal charges in Ti6Sn2PbBr36 are Ti +4, Sn +4, Pb +4 and Br -1. A structure search gave the polymorphs and their orderings their names. “The learned potential” is the interatomic potential of that search. PET-MAD and PET-OMat are open learned potentials, and are named wherever they're used. Our DFT code, like VASP, is a plane-wave DFT code. These logs supplement a report on the compound, whose other calculations supply the inputs that aren't derived here.

F1-1, one ordering of polymorph F1, as relaxed in r²SCAN+rVV10 with no U, in fractional coordinates:
I222; a 11.045, b 16.733, c 16.809, α 90.0, β 90.0, γ 90.0
Ti 8k 0.000 0.667 0.333
Ti 4g 0.500 0.167 0.500
Sn 4i 0.000 0.000 0.167
Pb 2c 0.000 0.000 0.500
Br 8k 0.376 0.248 0.423
Br 8k 0.125 0.748 0.411
Br 8k 0.371 0.585 0.416
Br 8k 0.381 0.912 0.418
Br 8k 0.125 0.252 0.256
Br 8k 0.381 0.088 0.248
Br 8k 0.135 0.089 0.414
Br 8k 0.870 0.915 0.750
Br 8k 0.119 0.412 0.415
Ti has 4 Br at 2.32 Å; Sn has 4 Br at 2.46 Å; Pb has 4 Br at 2.55 Å.
By those neighbours, no two Ti share an anion; no two Sn share an anion; no two Pb share an anion. All the bonds between cations and anions together form isolated groups.

F1-10, an ordering of polymorph F1, as relaxed in r²SCAN+rVV10 with no U, in fractional coordinates:
P1; a 11.040, b 13.076, c 13.078, α 79.4, β 65.2, γ 65.2
Ti 0.668 0.000 0.666
Ti 0.833 0.166 0.167
Ti 0.999 0.668 0.333
Ti 0.167 0.833 0.833
Ti 0.334 0.000 0.334
Ti 0.333 0.333 0.000
Sn 0.667 0.665 0.000
Sn 0.000 0.334 0.666
Pb 0.500 0.500 0.499
Br 0.211 0.167 0.672
Br 0.452 0.661 0.164
Br 0.209 0.833 0.993
Br 0.287 0.335 0.842
Br 0.198 0.507 0.333
Br 0.620 0.002 0.508
Br 0.374 0.160 0.335
Br 0.452 0.325 0.501
Br 0.367 0.835 0.674
Br 0.633 0.326 0.165
Br 0.378 0.492 0.997
Br 0.626 0.665 0.829
Br 0.535 0.842 0.337
Br 0.788 0.330 0.833
Br 0.548 0.497 0.675
Br 0.468 0.001 0.827
Br 0.535 0.173 0.998
Br 0.797 0.670 0.493
Br 0.707 0.835 0.003
Br 0.790 0.007 0.168
Br 0.720 0.502 0.324
Br 0.965 0.992 0.833
Br 0.715 0.158 0.662
Br 0.959 0.331 0.496
Br 0.881 0.500 0.003
Br 0.133 0.997 0.492
Br 0.876 0.165 0.327
Br 0.955 0.671 0.174
Br 0.869 0.840 0.664
Br 0.133 0.333 0.161
Br 0.043 0.504 0.668
Br 0.125 0.673 0.834
Br 0.034 0.167 0.009
Br 0.280 0.676 0.498
Br 0.045 0.827 0.330
Br 0.294 0.998 0.174
Ti has 4 Br at 2.32 Å; Sn has 4 Br at 2.46 Å; Pb has 4 Br at 2.55 Å.
By those neighbours, no two Ti share an anion; no two Sn share an anion; no two Pb share an anion. All the bonds between cations and anions together form isolated groups.

F1-18, an ordering of polymorph F1, as relaxed in r²SCAN+rVV10 with no U, in fractional coordinates:
P1; a 11.035, b 13.073, c 13.088, α 79.3, β 65.1, γ 65.1
Ti 0.666 0.002 0.666
Ti 0.833 0.167 0.167
Ti 0.000 0.333 0.668
Ti 0.335 0.333 0.999
Ti 0.333 0.000 0.334
Ti 0.500 0.499 0.501
Sn 0.999 0.667 0.334
Sn 0.167 0.834 0.833
Pb 0.666 0.668 0.999
Br 0.949 0.670 0.167
Br 0.714 0.159 0.663
Br 0.955 0.003 0.831
Br 0.534 0.842 0.337
Br 0.961 0.331 0.507
Br 0.887 0.494 0.003
Br 0.134 0.334 0.160
Br 0.701 0.500 0.341
Br 0.122 0.665 0.834
Br 0.876 0.166 0.327
Br 0.131 0.998 0.491
Br 0.867 0.840 0.665
Br 0.289 0.335 0.841
Br 0.049 0.833 0.332
Br 0.299 0.659 0.500
Br 0.710 0.844 0.001
Br 0.294 0.000 0.173
Br 0.039 0.494 0.669
Br 0.465 0.003 0.827
Br 0.034 0.168 0.008
Br 0.458 0.340 0.501
Br 0.211 0.833 0.002
Br 0.445 0.663 0.173
Br 0.212 0.497 0.333
Br 0.619 0.005 0.508
Br 0.381 0.492 0.996
Br 0.632 0.327 0.166
Br 0.202 0.176 0.671
Br 0.621 0.665 0.824
Br 0.372 0.161 0.336
Br 0.785 0.668 0.503
Br 0.378 0.836 0.664
Br 0.789 0.007 0.169
Br 0.544 0.498 0.660
Br 0.799 0.330 0.826
Br 0.536 0.173 0.998
Ti has 4 Br at 2.32 Å; Sn has 4 Br at 2.45–2.46 Å; Pb has 4 Br at 2.55–2.56 Å.
By those neighbours, no two Ti share an anion; no two Sn share an anion; no two Pb share an anion. All the bonds between cations and anions together form isolated groups.

A calculation below may use another cell or other axes, or relax the structure again.

## Charges and bonding of Ti6Sn2PbBr36 in polymorph F1

Values are weighted means over 3 orderings of this polymorph, ordering F1-10 (P1) (51%), ordering F1-1 (I222) (25%) and ordering F1-18 (P1) (13%), which together stand for 89% of its weight at 300 K. Each one's share includes the orderings that it stands for, which have no DFT of their own.

Bader's analysis divides space at the surfaces across which the electron density has no gradient, so that each nucleus has a basin. The basins were found in the density of all electrons, rebuilt from the projector-augmented waves, with the weights of Yu and Trinkle in critic2. The smooth valence density was then added up in them, since a grid can't resolve the cusps at the nuclei.

### Ordering F1-10 (P1)

The cell has 45 atoms, and these vectors in Å, which fix the axes x, y and z and all fractional coordinates: a₁ = (11.0404, -0.0040, -0.0087); a₂ = (5.4904, 11.8692, 0.0134); a₃ = (5.5001, 0.0945, 11.8621). The density is that of r²SCAN+rVV10 in VASP at 600 eV, on a 2×2×2 mesh of k-points, and is tabulated on a grid of 160×192×192 points.

```
       N       E                     dE             d eps       ncg     rms          rms(c)
DAV:   1    -0.716051923014E+03   -0.71605E+03   -0.78448E+00  6744   0.262E+01    0.800E+00
DAV:   2    -0.715341976769E+03    0.70995E+00   -0.43101E+00  7072   0.257E+01    0.815E+00
DAV:   3    -0.714023709180E+03    0.13183E+01   -0.89788E-01  6952   0.170E+01    0.126E+00
DAV:   4    -0.714070568478E+03   -0.46859E-01   -0.25710E-01  7224   0.287E+00    0.652E-01
DAV:   5    -0.714070382904E+03    0.18557E-03   -0.47675E-02  7248   0.148E+00    0.405E-01
DAV:   6    -0.714069905041E+03    0.47786E-03   -0.93693E-03  7192   0.766E-01    0.217E-01
DAV:   7    -0.714069672337E+03    0.23270E-03   -0.30348E-03  7048   0.541E-01    0.144E-01
DAV:   8    -0.714069251591E+03    0.42075E-03   -0.74798E-04  6968   0.338E-01    0.283E-02
DAV:   9    -0.714069235273E+03    0.16318E-04   -0.25110E-04  6520   0.682E-02    0.148E-02
DAV:  10    -0.714069222059E+03    0.13214E-04   -0.81050E-06  2880   0.423E-02
   1 F= -.71406922E+03 E0= -.71406922E+03  d E =-.139436E-38
```

This is critic2's table, with the atoms in order of atomic number. Volumes are in bohr³, each of 0.14818 Å³. The last column has the valence electrons in each basin, and the columns cp, ncp and mult, which label the sites, aren't used. Nor are Pop and Lap, the sums of the whole density and its Laplacian, which the cusps spoil.

```
* Integrated atomic properties
# Integrable properties 1 to 4
# Id   cp   ncp   Name  Z   mult     Volume            Pop             Lap          electrons
  1    1    1      Ti   22  --   7.29738586E+01  2.16950494E+01 -9.66537339E+00  1.01595370E+01
  2    2    2      Ti   22  --   7.30399477E+01  2.06512248E+01 -8.29078289E+00  1.01586834E+01
  3    3    3      Ti   22  --   7.29263346E+01  2.08075567E+01 -9.52203202E+00  1.01594723E+01
  4    4    4      Ti   22  --   7.30188425E+01  2.04402062E+01 -8.00479666E+00  1.01588792E+01
  5    5    5      Ti   22  --   7.30276763E+01  1.97945528E+01 -3.81663870E+00  1.01591099E+01
  6    6    6      Ti   22  --   7.29625830E+01  2.09732624E+01 -7.52651673E+00  1.01601071E+01
  7    7    7      Br   35  --   2.63737009E+02  4.52017861E+01 -5.51298084E+00  7.42554567E+00
  8    8    8      Br   35  --   2.66381682E+02  3.41809122E+01 -3.73038816E+00  7.42568204E+00
  9    9    9      Br   35  --   2.72553988E+02  3.43956935E+01  2.13395257E+00  7.46016257E+00
  10   10   10     Br   35  --   2.69117891E+02  3.42934783E+01  7.17945829E+00  7.45710415E+00
  11   11   11     Br   35  --   2.69573905E+02  3.49442519E+01 -1.51245034E+01  7.46191784E+00
  12   12   12     Br   35  --   2.66733401E+02  3.39477816E+01  3.93636436E+00  7.45866080E+00
  13   13   13     Br   35  --   2.69112376E+02  3.54395835E+01  2.87220032E+00  7.46243676E+00
  14   14   14     Br   35  --   2.64504948E+02  3.39610516E+01 -2.81682277E+01  7.34497046E+00
  15   15   15     Br   35  --   2.69193177E+02  3.41149404E+01  2.71610153E+00  7.46261229E+00
  16   16   16     Br   35  --   2.70666983E+02  3.41925249E+01  1.85060589E+00  7.46198070E+00
  17   17   17     Br   35  --   2.66605258E+02  3.39417780E+01  2.70705904E+00  7.45631243E+00
  18   18   18     Br   35  --   2.63885278E+02  3.64312336E+01 -5.06462026E+00  7.42708528E+00
  19   19   19     Br   35  --   2.70307107E+02  3.41517523E+01  3.27221279E-02  7.45917817E+00
  20   20   20     Br   35  --   2.63561880E+02  3.65801926E+01 -2.78568484E+00  7.42564751E+00
  21   21   21     Br   35  --   2.63357823E+02  3.38232959E+01 -2.25977655E+01  7.34602721E+00
  22   22   22     Br   35  --   2.70882664E+02  3.53566104E+01  2.77862539E-01  7.46238991E+00
  23   23   23     Br   35  --   2.69599376E+02  3.40636901E+01 -7.31394758E-01  7.46216492E+00
  24   24   24     Br   35  --   2.69650176E+02  3.40376635E+01 -1.36899499E+01  7.46248359E+00
  25   25   25     Br   35  --   2.67783092E+02  3.42663636E+01 -1.62320577E+00  7.42831438E+00
  26   26   26     Br   35  --   2.71194933E+02  3.42220069E+01  3.28840828E+00  7.46134543E+00
  27   27   27     Br   35  --   2.63440027E+02  3.40057849E+01  1.32741898E+01  7.34645396E+00
  28   28   28     Br   35  --   2.71364128E+02  3.42104284E+01  2.67263284E-01  7.46167133E+00
  29   29   29     Br   35  --   2.70703614E+02  3.40440779E+01  8.13150358E+00  7.45734455E+00
  30   30   30     Br   35  --   2.66460295E+02  3.39280658E+01 -2.85206316E+01  7.42658527E+00
  31   31   31     Br   35  --   2.62910046E+02  3.58880919E+01  1.32645383E+00  7.42426557E+00
  32   32   32     Br   35  --   2.67637728E+02  3.39801538E+01  4.31897857E-01  7.45904391E+00
  33   33   33     Br   35  --   2.70859593E+02  3.54604898E+01  5.04545673E+00  7.46199445E+00
  34   34   34     Br   35  --   2.67613511E+02  3.50280935E+01  4.94689925E+00  7.45597319E+00
  35   35   35     Br   35  --   2.67554074E+02  3.42080187E+01  7.52940937E-01  7.46222652E+00
  36   36   36     Br   35  --   2.66777487E+02  3.72586576E+01  1.42760609E+00  7.46261210E+00
  37   37   37     Br   35  --   2.65655028E+02  3.52166936E+01 -1.66639023E+01  7.42637845E+00
  38   38   38     Br   35  --   2.70503115E+02  3.78975971E+01  6.04972252E+00  7.46188356E+00
  39   39   39     Br   35  --   2.71581477E+02  3.42694092E+01 -8.64033305E-01  7.46075111E+00
  40   40   40     Br   35  --   2.61820297E+02  3.40471019E+01  8.11342378E+00  7.34737260E+00
  41   41   41     Br   35  --   2.66771650E+02  3.40667285E+01  4.84310764E+00  7.45821345E+00
  42   42   42     Br   35  --   2.72603480E+02  3.40579323E+01  1.12148782E+00  7.46151107E+00
  43   43   43     Sn   50  --   1.27055503E+02  4.66930178E+01  8.14792751E+00  1.22834548E+01
  44   44   44     Sn   50  --   1.26759083E+02  6.37388627E+01  3.32927002E+01  1.22827419E+01
  45   45   45     Pb   82  --   1.60779100E+02  9.99530947E+01  6.77361131E+01  1.46317094E+01
------------------------------------------------------------------------------------------------
  Sum                            1.04952014E+04  1.59386074E+03 -7.72786279E-11  3.67999998E+02
```

critic2 took 36.8 s, reading the grids included, with 16 threads (Intel(R) Xeon(R) Processor).

The basins hold 368.000 of the cell's 368 valence electrons, and fill 1555.23 of its 1555.23 Å³. An atom's charge is the valence count that the calculation gives it, less the electrons N in its basin. Its radius is that of a sphere of the basin's volume.

| Site | Atoms | Fractional position | Valence | N | Charge (e) | Volume (Å³) | Radius (Å) |
| --- | --- | --- | --- | --- | --- | --- | --- |
| Ti1 | 1 | 0.332 0.334 0.000 | 12 | 10.159 | +1.841 | 10.81 | 1.37 |
| Ti2 | 1 | 0.167 0.833 0.834 | 12 | 10.159 | +1.841 | 10.82 | 1.37 |
| Ti3 | 1 | 0.001 0.667 0.332 | 12 | 10.159 | +1.841 | 10.81 | 1.37 |
| Ti4 | 1 | 0.833 0.167 0.167 | 12 | 10.159 | +1.841 | 10.82 | 1.37 |
| Ti5 | 1 | 0.666 0.666 0.000 | 12 | 10.159 | +1.841 | 10.82 | 1.37 |
| Ti6 | 1 | 0.667 0.000 0.667 | 12 | 10.160 | +1.840 | 10.81 | 1.37 |
| Sn1 | 1 | 0.333 0.000 0.335 | 14 | 12.284 | +1.716 | 18.83 | 1.65 |
| Sn2 | 1 | 0.000 0.334 0.666 | 14 | 12.283 | +1.717 | 18.78 | 1.65 |
| Pb | 1 | 0.500 0.501 0.500 | 16 | 14.632 | +1.368 | 23.82 | 1.79 |
| Br1 | 1 | 0.789 0.328 0.833 | 7 | 7.426 | -0.426 | 39.08 | 2.11 |
| Br2 | 1 | 0.548 0.836 0.339 | 7 | 7.426 | -0.426 | 39.47 | 2.11 |
| Br3 | 1 | 0.791 0.007 0.167 | 7 | 7.460 | -0.460 | 40.39 | 2.13 |
| Br4 | 1 | 0.713 0.158 0.665 | 7 | 7.457 | -0.457 | 39.88 | 2.12 |
| Br5 | 1 | 0.802 0.667 0.493 | 7 | 7.462 | -0.462 | 39.95 | 2.12 |
| Br6 | 1 | 0.380 0.492 0.998 | 7 | 7.459 | -0.459 | 39.53 | 2.11 |
| Br7 | 1 | 0.626 0.665 0.840 | 7 | 7.462 | -0.462 | 39.88 | 2.12 |
| Br8 | 1 | 0.548 0.499 0.675 | 7 | 7.345 | -0.345 | 39.20 | 2.11 |
| Br9 | 1 | 0.633 0.326 0.165 | 7 | 7.463 | -0.463 | 39.89 | 2.12 |
| Br10 | 1 | 0.367 0.835 0.674 | 7 | 7.462 | -0.462 | 40.11 | 2.12 |
| Br11 | 1 | 0.622 0.003 0.508 | 7 | 7.456 | -0.456 | 39.51 | 2.11 |
| Br12 | 1 | 0.374 0.171 0.335 | 7 | 7.427 | -0.427 | 39.10 | 2.11 |
| Br13 | 1 | 0.465 0.663 0.158 | 7 | 7.459 | -0.459 | 40.06 | 2.12 |
| Br14 | 1 | 0.212 0.167 0.670 | 7 | 7.426 | -0.426 | 39.06 | 2.10 |
| Br15 | 1 | 0.452 0.325 0.503 | 7 | 7.346 | -0.346 | 39.03 | 2.10 |
| Br16 | 1 | 0.532 0.173 0.999 | 7 | 7.462 | -0.462 | 40.14 | 2.12 |
| Br17 | 1 | 0.465 0.002 0.827 | 7 | 7.462 | -0.462 | 39.95 | 2.12 |
| Br18 | 1 | 0.203 0.507 0.330 | 7 | 7.463 | -0.463 | 39.96 | 2.12 |
| Br19 | 1 | 0.293 0.997 0.165 | 7 | 7.428 | -0.428 | 39.68 | 2.12 |
| Br20 | 1 | 0.210 0.832 0.993 | 7 | 7.461 | -0.461 | 40.19 | 2.12 |
| Br21 | 1 | 0.280 0.676 0.498 | 7 | 7.346 | -0.346 | 39.04 | 2.10 |
| Br22 | 1 | 0.035 0.167 0.008 | 7 | 7.462 | -0.462 | 40.21 | 2.13 |
| Br23 | 1 | 0.285 0.338 0.842 | 7 | 7.457 | -0.457 | 40.11 | 2.12 |
| Br24 | 1 | 0.041 0.504 0.669 | 7 | 7.427 | -0.427 | 39.49 | 2.11 |
| Br25 | 1 | 0.119 0.997 0.500 | 7 | 7.424 | -0.424 | 38.96 | 2.10 |
| Br26 | 1 | 0.867 0.508 0.003 | 7 | 7.459 | -0.459 | 39.66 | 2.12 |
| Br27 | 1 | 0.124 0.673 0.835 | 7 | 7.462 | -0.462 | 40.14 | 2.12 |
| Br28 | 1 | 0.045 0.826 0.329 | 7 | 7.456 | -0.456 | 39.66 | 2.12 |
| Br29 | 1 | 0.131 0.336 0.160 | 7 | 7.462 | -0.462 | 39.65 | 2.12 |
| Br30 | 1 | 0.867 0.839 0.667 | 7 | 7.463 | -0.463 | 39.53 | 2.11 |
| Br31 | 1 | 0.957 0.332 0.496 | 7 | 7.426 | -0.426 | 39.37 | 2.11 |
| Br32 | 1 | 0.875 0.166 0.327 | 7 | 7.462 | -0.462 | 40.08 | 2.12 |
| Br33 | 1 | 0.966 0.991 0.833 | 7 | 7.461 | -0.461 | 40.24 | 2.13 |
| Br34 | 1 | 0.720 0.502 0.324 | 7 | 7.347 | -0.347 | 38.80 | 2.10 |
| Br35 | 1 | 0.955 0.670 0.173 | 7 | 7.458 | -0.458 | 39.53 | 2.11 |
| Br36 | 1 | 0.706 0.826 0.002 | 7 | 7.462 | -0.462 | 40.40 | 2.13 |

For an error bar the charges were found again in r²SCAN with lighter settings: 500 eV, a 2×1×1 mesh, a grid of 144×160×160 points and no rVV10.

```
* Integrated atomic properties
# Integrable properties 1 to 4
# Id   cp   ncp   Name  Z   mult     Volume            Pop             Lap          electrons
  1    1    1      Ti   22  --   7.31747565E+01  1.97515297E+01  8.01459536E+00  1.01619181E+01
  2    2    2      Ti   22  --   7.32200000E+01  1.93464909E+01  8.62297212E+00  1.01609739E+01
  3    3    3      Ti   22  --   7.31156463E+01  2.16382140E+01  1.37958906E+01  1.01616432E+01
  4    4    4      Ti   22  --   7.31938209E+01  1.93947651E+01  8.22310525E+00  1.01608266E+01
  5    5    5      Ti   22  --   7.32009170E+01  1.96086811E+01  6.38763833E+00  1.01610789E+01
  6    6    6      Ti   22  --   7.31537229E+01  2.26612796E+01  1.21887197E+01  1.01623354E+01
  7    7    7      Br   35  --   2.63628257E+02  3.38580891E+01  1.39560028E+00  7.42387439E+00
  8    8    8      Br   35  --   2.66318394E+02  3.51066266E+01 -3.29374311E+00  7.42399492E+00
  9    9    9      Br   35  --   2.72509658E+02  3.61538997E+01 -5.05565814E+00  7.46000768E+00
  10   10   10     Br   35  --   2.69085627E+02  3.40341434E+01 -7.40797134E+00  7.45693593E+00
  11   11   11     Br   35  --   2.69574558E+02  3.51707533E+01  8.51090865E+00  7.46152687E+00
  12   12   12     Br   35  --   2.66640800E+02  3.38800750E+01 -3.55734116E+00  7.45838504E+00
  13   13   13     Br   35  --   2.69075965E+02  3.38511429E+01 -2.94997094E+00  7.46211334E+00
  14   14   14     Br   35  --   2.64455799E+02  4.54068459E+01  3.33563122E+01  7.34420605E+00
  15   15   15     Br   35  --   2.69180134E+02  3.40484235E+01 -1.81331840E+00  7.46192543E+00
  16   16   16     Br   35  --   2.70667750E+02  3.40140492E+01 -2.78691719E+00  7.46120203E+00
  17   17   17     Br   35  --   2.66540260E+02  3.39669140E+01 -4.31596183E+00  7.45616458E+00
  18   18   18     Br   35  --   2.63779963E+02  3.38573956E+01  1.26923325E+00  7.42569491E+00
  19   19   19     Br   35  --   2.70364148E+02  3.54185325E+01 -4.26725369E+00  7.45870620E+00
  20   20   20     Br   35  --   2.63483877E+02  3.38305002E+01  4.01909224E-01  7.42397183E+00
  21   21   21     Br   35  --   2.63297725E+02  3.39634455E+01  2.78550484E+01  7.34542629E+00
  22   22   22     Br   35  --   2.70882162E+02  3.39391928E+01  3.40527852E-01  7.46169036E+00
  23   23   23     Br   35  --   2.69583351E+02  3.40215182E+01  1.92704595E+00  7.46163966E+00
  24   24   24     Br   35  --   2.69644203E+02  3.55089389E+01  5.50437738E+00  7.46200959E+00
  25   25   25     Br   35  --   2.67664086E+02  3.38106294E+01 -2.18060006E+00  7.42675669E+00
  26   26   26     Br   35  --   2.71149347E+02  3.67400278E+01 -4.92214332E+00  7.46120073E+00
  27   27   27     Br   35  --   2.63351562E+02  3.40881109E+01  1.10781235E+00  7.34570998E+00
  28   28   28     Br   35  --   2.71363546E+02  3.60804211E+01  5.39114190E-01  7.46115820E+00
  29   29   29     Br   35  --   2.70654338E+02  3.73411580E+01 -7.60150982E+00  7.45695284E+00
  30   30   30     Br   35  --   2.66342696E+02  3.40519892E+01 -5.47568062E+00  7.42501202E+00
  31   31   31     Br   35  --   2.62820558E+02  3.40606018E+01  3.55993124E-01  7.42303018E+00
  32   32   32     Br   35  --   2.67609982E+02  3.39819799E+01 -4.63448216E-01  7.45800944E+00
  33   33   33     Br   35  --   2.70832279E+02  3.38531449E+01 -2.09982353E+00  7.46189224E+00
  34   34   34     Br   35  --   2.67555315E+02  3.38847269E+01 -6.93513895E+00  7.45572852E+00
  35   35   35     Br   35  --   2.67561419E+02  3.38858371E+01  6.70703494E-02  7.46147843E+00
  36   36   36     Br   35  --   2.66773120E+02  3.43378608E+01 -1.87241952E-01  7.46205927E+00
  37   37   37     Br   35  --   2.65547335E+02  3.42576924E+01 -3.50923990E+00  7.42479898E+00
  38   38   38     Br   35  --   2.70465292E+02  3.41026438E+01 -2.19642885E+00  7.46151356E+00
  39   39   39     Br   35  --   2.71557640E+02  3.42006939E+01 -1.49427640E+00  7.45996853E+00
  40   40   40     Br   35  --   2.61697821E+02  3.41192033E+01  2.39141522E+00  7.34640015E+00
  41   41   41     Br   35  --   2.66710202E+02  3.40198429E+01 -6.06775949E+00  7.45807068E+00
  42   42   42     Br   35  --   2.72571298E+02  3.46016671E+01 -2.51786089E+00  7.46145024E+00
  43   43   43     Sn   50  --   1.27303619E+02  4.68331078E+01  5.17799748E-01  1.22887615E+01
  44   44   44     Sn   50  --   1.27033616E+02  4.59480483E+01  2.31227858E+00  1.22882038E+01
  45   45   45     Pb   82  --   1.60864863E+02  1.15935524E+02 -6.39860804E+01  1.46335921E+01
------------------------------------------------------------------------------------------------
  Sum                            1.04952014E+04  1.58256636E+03  2.06057393E-11  3.67999999E+02
```

critic2 took 16.3 s, reading the grids included, with 16 threads (AMD EPYC).

Then they were found with those settings in the hybrid HSE06.

```
       N       E                     dE             d eps       ncg     rms          rms(c)
DAV:   1    -0.215126832410E+03   -0.21513E+03   -0.82033E+00  1632   0.237E+01    0.335E+00
DAV:   2    -0.214890028730E+03    0.23680E+00   -0.98846E-01  1744   0.681E+00    0.158E+00
DAV:   3    -0.214917407474E+03   -0.27379E-01   -0.28988E-01  1744   0.353E+00    0.119E+00
DAV:   4    -0.214901283692E+03    0.16124E-01   -0.47813E-02  1712   0.148E+00    0.794E-01
DAV:   5    -0.214893130698E+03    0.81530E-02   -0.16581E-02  1320   0.916E-01    0.509E-01
DAV:   6    -0.214893954677E+03   -0.82398E-03   -0.19062E-02  1232   0.510E-01    0.377E-01
DAV:   7    -0.214892930805E+03    0.10239E-02   -0.12879E-03   720   0.512E-01    0.268E-01
DAV:   8    -0.214892909971E+03    0.20835E-04   -0.11746E-03   600   0.329E-01    0.207E-01
DAV:   9    -0.214892850605E+03    0.59366E-04   -0.10145E-03   568   0.459E-01    0.152E-01
DAV:  10    -0.214892866029E+03   -0.15424E-04   -0.82221E-04   552   0.335E-01    0.114E-01
DAV:  11    -0.214892925219E+03   -0.59190E-04   -0.78337E-04   528   0.387E-01    0.857E-02
DAV:  12    -0.214892998477E+03   -0.73258E-04   -0.76440E-04   520   0.331E-01    0.656E-02
DAV:  13    -0.214893076061E+03   -0.77584E-04   -0.70685E-04   504   0.370E-01    0.495E-02
DAV:  14    -0.214893150442E+03   -0.74381E-04   -0.65579E-04   496   0.311E-01
   1 F= -.21489315E+03 E0= -.21489315E+03  d E =-.982506E-37
```

```
* Integrated atomic properties
# Integrable properties 1 to 4
# Id   cp   ncp   Name  Z   mult     Volume            Pop             Lap          electrons
  1    1    1      Ti   22  --   7.27784164E+01  1.96926491E+01  8.47754078E+00  1.01038882E+01
  2    2    2      Ti   22  --   7.28276508E+01  1.92879218E+01  8.74696013E+00  1.01031812E+01
  3    3    3      Ti   22  --   7.27216500E+01  2.15798008E+01  1.38182929E+01  1.01036887E+01
  4    4    4      Ti   22  --   7.28074642E+01  1.93367695E+01  8.38918026E+00  1.01030796E+01
  5    5    5      Ti   22  --   7.28111018E+01  1.95506048E+01  6.47674523E+00  1.01032989E+01
  6    6    6      Ti   22  --   7.27693127E+01  2.26037626E+01  1.29709914E+01  1.01046756E+01
  7    7    7      Br   35  --   2.63700693E+02  3.38627171E+01  1.49053800E+00  7.42836945E+00
  8    8    8      Br   35  --   2.66453598E+02  3.51105439E+01 -1.30137898E+00  7.42776206E+00
  9    9    9      Br   35  --   2.72677773E+02  3.61679828E+01 -5.25082265E+00  7.47407189E+00
  10   10   10     Br   35  --   2.69311250E+02  3.40483109E+01 -7.77317083E+00  7.47113838E+00
  11   11   11     Br   35  --   2.69802797E+02  3.51851021E+01  8.49142547E+00  7.47586230E+00
  12   12   12     Br   35  --   2.66732305E+02  3.38948476E+01 -3.61227863E+00  7.47299100E+00
  13   13   13     Br   35  --   2.69225022E+02  3.38655049E+01 -2.92359068E+00  7.47635662E+00
  14   14   14     Br   35  --   2.64975851E+02  4.54147530E+01  2.67960739E+01  7.35203230E+00
  15   15   15     Br   35  --   2.69317067E+02  3.40625965E+01 -1.90190633E+00  7.47617123E+00
  16   16   16     Br   35  --   2.70889075E+02  3.40284752E+01 -2.62394123E+00  7.47532843E+00
  17   17   17     Br   35  --   2.66680457E+02  3.39813586E+01 -4.63583418E+00  7.47049383E+00
  18   18   18     Br   35  --   2.63883926E+02  3.38611353E+01  1.65336081E+00  7.42934921E+00
  19   19   19     Br   35  --   2.70602054E+02  3.54328314E+01 -3.97767339E+00  7.47295529E+00
  20   20   20     Br   35  --   2.63616825E+02  3.38349083E+01  5.52037660E-01  7.42831963E+00
  21   21   21     Br   35  --   2.63797916E+02  3.39713474E+01  1.60120089E+01  7.35315377E+00
  22   22   22     Br   35  --   2.71033734E+02  3.39535793E+01  3.72146436E-01  7.47609123E+00
  23   23   23     Br   35  --   2.69639162E+02  3.40358351E+01  1.91904004E+00  7.47580275E+00
  24   24   24     Br   35  --   2.69877231E+02  3.55233032E+01  4.78651022E+00  7.47635255E+00
  25   25   25     Br   35  --   2.67709631E+02  3.38144529E+01 -1.97140079E+00  7.43033483E+00
  26   26   26     Br   35  --   2.71222367E+02  3.67544736E+01 -4.98428885E+00  7.47510930E+00
  27   27   27     Br   35  --   2.63853447E+02  3.40961525E+01  1.56454477E-01  7.35356120E+00
  28   28   28     Br   35  --   2.71498659E+02  3.60943393E+01  7.08575548E-01  7.47514313E+00
  29   29   29     Br   35  --   2.70908059E+02  3.73555672E+01 -8.07236250E+00  7.47139679E+00
  30   30   30     Br   35  --   2.66481905E+02  3.40557436E+01 -5.79677473E+00  7.42885778E+00
  31   31   31     Br   35  --   2.62943035E+02  3.40649157E+01  3.26962277E-01  7.42709370E+00
  32   32   32     Br   35  --   2.67774270E+02  3.39966814E+01 -4.04127081E-01  7.47260650E+00
  33   33   33     Br   35  --   2.70987376E+02  3.38675784E+01 -2.10713723E+00  7.47597915E+00
  34   34   34     Br   35  --   2.67719259E+02  3.38994462E+01 -6.77309035E+00  7.47021942E+00
  35   35   35     Br   35  --   2.67704609E+02  3.39003689E+01 -1.50793872E-02  7.47597405E+00
  36   36   36     Br   35  --   2.66821346E+02  3.43523121E+01 -2.30138048E-01  7.47630618E+00
  37   37   37     Br   35  --   2.65749498E+02  3.42611266E+01 -3.54874265E+00  7.42845407E+00
  38   38   38     Br   35  --   2.70685505E+02  3.41166322E+01 -2.23327042E+00  7.47563034E+00
  39   39   39     Br   35  --   2.71692177E+02  3.42149198E+01 -1.51535289E+00  7.47383571E+00
  40   40   40     Br   35  --   2.62114839E+02  3.41274309E+01  1.93620092E+00  7.35436994E+00
  41   41   41     Br   35  --   2.66801638E+02  3.40346441E+01 -6.22449086E+00  7.47259862E+00
  42   42   42     Br   35  --   2.72737788E+02  3.46159433E+01 -2.59293208E+00  7.47558042E+00
  43   43   43     Sn   50  --   1.26579348E+02  4.68222563E+01 -9.48629119E-02  1.22780843E+01
  44   44   44     Sn   50  --   1.26304325E+02  4.59369427E+01  1.61483072E+00  1.22773654E+01
  45   45   45     Pb   82  --   1.57980016E+02  1.15897183E+02 -4.51312283E+01  1.45970844E+01
------------------------------------------------------------------------------------------------
  Sum                            1.04952014E+04  1.58256575E+03 -4.18083346E-11  3.67999999E+02
```

The error bar is the root of the sum of the squares of the two changes in each element's mean. It covers the settings and the choice between these two functionals, and not the choice of how to divide space.

| Element | First run (e) | Lighter settings (e) | HSE06 (e) | ± |
| --- | --- | --- | --- | --- |
| Ti | +1.841 | +1.839 | +1.896 | 0.058 |
| Sn | +1.717 | +1.712 | +1.722 | 0.012 |
| Pb | +1.368 | +1.366 | +1.403 | 0.037 |
| Br | -0.440 | -0.439 | -0.451 | 0.011 |

Hirshfeld's rule divides space otherwise. It shares the density at each point among the atoms in proportion to their free, neutral densities, and usually gives smaller charges. Here it was applied to the smooth valence density of the first run.

```
* Integrated atomic properties
# Integrable properties 1 to 4
# Id   cp   ncp   Name  Z   mult     Volume            Pop             Lap          electrons
  1    1    1      Ti   22  --   2.20230056E+02  2.32413267E+01  2.48001880E+00  1.16445831E+01
  2    2    2      Ti   22  --   2.21803697E+02  2.21977111E+01  2.50350798E+00  1.16440765E+01
  3    3    3      Ti   22  --   2.18996773E+02  2.23545142E+01  2.49643589E+00  1.16451490E+01
  4    4    4      Ti   22  --   2.21524550E+02  2.19871373E+01  2.51725122E+00  1.16446488E+01
  5    5    5      Ti   22  --   2.20733954E+02  2.13417274E+01  2.52123109E+00  1.16451145E+01
  6    6    6      Ti   22  --   2.20056852E+02  2.25184471E+01  2.49249837E+00  1.16440071E+01
  7    7    7      Br   35  --   2.33046333E+02  4.48689705E+01 -5.15333977E-01  7.09954430E+00
  8    8    8      Br   35  --   2.35838264E+02  3.38517176E+01 -4.98157690E-01  7.10331402E+00
  9    9    9      Br   35  --   2.35907334E+02  3.40142901E+01 -6.15018236E-01  7.09402798E+00
  10   10   10     Br   35  --   2.33945472E+02  3.39156051E+01 -5.99956734E-01  7.09455954E+00
  11   11   11     Br   35  --   2.34797831E+02  3.45641561E+01 -6.06713465E-01  7.09709088E+00
  12   12   12     Br   35  --   2.30360192E+02  3.35626918E+01 -6.13278668E-01  7.08882760E+00
  13   13   13     Br   35  --   2.32999306E+02  3.50565808E+01 -6.21697092E-01  7.09466778E+00
  14   14   14     Br   35  --   2.36587050E+02  3.37176321E+01 -4.03230266E-01  7.10596561E+00
  15   15   15     Br   35  --   2.32993783E+02  3.37309376E+01 -6.19751121E-01  7.09386627E+00
  16   16   16     Br   35  --   2.35138993E+02  3.38124457E+01 -6.08216263E-01  7.09715960E+00
  17   17   17     Br   35  --   2.31185698E+02  3.35613372E+01 -6.03221157E-01  7.09117048E+00
  18   18   18     Br   35  --   2.33998400E+02  3.61012355E+01 -5.03631459E-01  7.10388720E+00
  19   19   19     Br   35  --   2.34896527E+02  3.37731566E+01 -6.07399971E-01  7.09586949E+00
  20   20   20     Br   35  --   2.33654534E+02  3.62507043E+01 -4.96241202E-01  7.10297570E+00
  21   21   21     Br   35  --   2.35383573E+02  3.35796466E+01 -4.04733367E-01  7.10678649E+00
  22   22   22     Br   35  --   2.35013266E+02  3.49727840E+01 -6.11741211E-01  7.09380639E+00
  23   23   23     Br   35  --   2.32830791E+02  3.36762180E+01 -6.21939862E-01  7.08995970E+00
  24   24   24     Br   35  --   2.34478983E+02  3.36575340E+01 -6.04475137E-01  7.09764167E+00
  25   25   25     Br   35  --   2.36637606E+02  3.39321004E+01 -5.10658074E-01  7.10083785E+00
  26   26   26     Br   35  --   2.33489108E+02  3.38356265E+01 -6.26646500E-01  7.09020251E+00
  27   27   27     Br   35  --   2.35550190E+02  3.37606363E+01 -4.05811168E-01  7.10572912E+00
  28   28   28     Br   35  --   2.34934001E+02  3.38274886E+01 -6.14602724E-01  7.09398532E+00
  29   29   29     Br   35  --   2.35150841E+02  3.36667167E+01 -5.96123828E-01  7.09530474E+00
  30   30   30     Br   35  --   2.36405730E+02  3.35977795E+01 -4.88771686E-01  7.10311381E+00
  31   31   31     Br   35  --   2.33137505E+02  3.55588168E+01 -5.02268889E-01  7.10180876E+00
  32   32   32     Br   35  --   2.32052398E+02  3.35983905E+01 -6.15951174E-01  7.09251318E+00
  33   33   33     Br   35  --   2.33976023E+02  3.50768351E+01 -6.19857810E-01  7.09358692E+00
  34   34   34     Br   35  --   2.32022458E+02  3.46480578E+01 -6.06514934E-01  7.09123252E+00
  35   35   35     Br   35  --   2.31696017E+02  3.38247973E+01 -6.12217121E-01  7.09426747E+00
  36   36   36     Br   35  --   2.30274455E+02  3.68712487E+01 -6.31412801E-01  7.09045350E+00
  37   37   37     Br   35  --   2.36592023E+02  3.48904649E+01 -4.77419727E-01  7.10697227E+00
  38   38   38     Br   35  --   2.34696636E+02  3.75184405E+01 -6.15347654E-01  7.09799466E+00
  39   39   39     Br   35  --   2.35240759E+02  3.38870253E+01 -6.12162662E-01  7.09361637E+00
  40   40   40     Br   35  --   2.33402431E+02  3.37971349E+01 -4.18438241E-01  7.10184409E+00
  41   41   41     Br   35  --   2.30465412E+02  3.36815841E+01 -6.18788321E-01  7.08832949E+00
  42   42   42     Br   35  --   2.36298222E+02  3.36755661E+01 -6.17623226E-01  7.09438082E+00
  43   43   43     Sn   50  --   2.41358103E+02  4.79802055E+01  1.91486107E+00  1.35437158E+01
  44   44   44     Sn   50  --   2.40217624E+02  6.50267454E+01  1.88822970E+00  1.35436564E+01
  45   45   45     Pb   82  --   2.65201678E+02  1.00896575E+02  1.53131930E+00  1.55577529E+01
------------------------------------------------------------------------------------------------
  Sum                            1.04952014E+04  1.59386074E+03 -4.79233586E-09  3.67999998E+02
```

critic2 took 47.2 s, reading the grids included, with 16 threads (Intel(R) Xeon(R) Processor).

| Element | Valence | Mean N | Hirshfeld charge (e) | Bader charge (e) |
| --- | --- | --- | --- | --- |
| Ti | 12 | 11.645 | +0.355 | +1.841 |
| Sn | 14 | 13.544 | +0.456 | +1.717 |
| Pb | 16 | 15.558 | +0.442 | +1.368 |
| Br | 7 | 7.097 | -0.097 | -0.440 |

The nominal charges are oxidation states that were assumed with the composition, and not calculated, so they need not be this structure's. Against them the mean Bader charges are Ti +1.84 for +4 (46%), Sn +1.72 for +4 (43%), Pb +1.37 for +4 (34%) and Br -0.44 for -1 (44%).

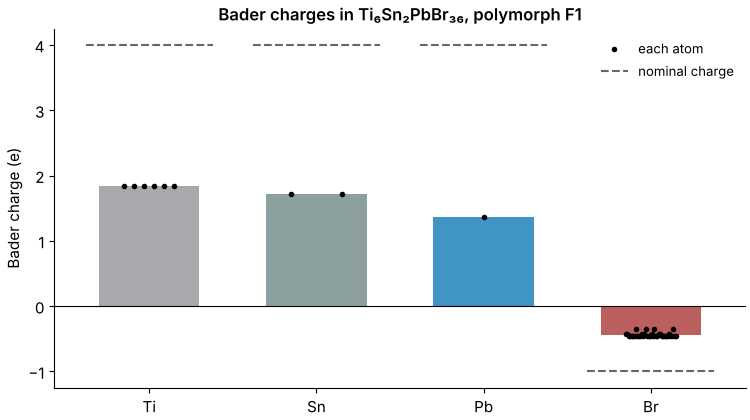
Ordering F1-10 (P1). The Bader charge of each atom (dots) and each element's mean (bars), with the assumed nominal charges (dashed).

Neighbours are pairs with no third atom in the sphere that they span, and within 1.2 times either atom's nearest distance, with each distance scaled by the two covalent radii. A contact with under a fifth of the density of the densest one between the same elements is left out, as is one whose line dips twice. Along each pair's straight line the density of all electrons was interpolated, and its least value found. That lies close to the bond critical point of an unbent bond. It is low where closed shells touch, and higher where electrons are shared. Its place divides the distance into two radii.

| Pair | Distance (Å) | In the cell | Least density (e/Å³) | First radius (Å) | Second radius (Å) |
| --- | --- | --- | --- | --- | --- |
| Ti1–Br23 | 2.320 | 1 | 0.617 | 1.07 | 1.25 |
| Ti6–Br4 | 2.320 | 1 | 0.616 | 1.07 | 1.25 |
| Ti3–Br28 | 2.321 | 1 | 0.615 | 1.07 | 1.25 |
| Ti5–Br13 | 2.321 | 1 | 0.615 | 1.07 | 1.25 |
| Ti6–Br11 | 2.321 | 1 | 0.615 | 1.07 | 1.25 |
| Ti2–Br33 | 2.322 | 1 | 0.613 | 1.07 | 1.25 |
| Ti2–Br10 | 2.322 | 1 | 0.613 | 1.07 | 1.25 |
| Ti3–Br18 | 2.322 | 1 | 0.611 | 1.07 | 1.25 |
| Ti4–Br22 | 2.322 | 1 | 0.612 | 1.07 | 1.25 |
| Ti4–Br3 | 2.322 | 1 | 0.613 | 1.07 | 1.25 |
| Ti4–Br32 | 2.322 | 1 | 0.613 | 1.07 | 1.25 |
| Ti1–Br6 | 2.323 | 1 | 0.612 | 1.07 | 1.25 |
| Ti1–Br16 | 2.323 | 1 | 0.610 | 1.05 | 1.28 |
| Ti1–Br29 | 2.323 | 1 | 0.611 | 1.07 | 1.25 |
| Ti2–Br27 | 2.323 | 1 | 0.612 | 1.07 | 1.25 |
| Ti2–Br20 | 2.323 | 1 | 0.612 | 1.07 | 1.25 |
| Ti3–Br35 | 2.323 | 1 | 0.612 | 1.07 | 1.25 |
| Ti3–Br5 | 2.323 | 1 | 0.611 | 1.07 | 1.25 |
| Ti4–Br9 | 2.323 | 1 | 0.611 | 1.07 | 1.25 |
| Ti5–Br26 | 2.323 | 1 | 0.612 | 1.07 | 1.25 |
| Ti5–Br7 | 2.323 | 1 | 0.611 | 1.05 | 1.28 |
| Ti5–Br36 | 2.323 | 1 | 0.611 | 1.05 | 1.28 |
| Ti6–Br17 | 2.323 | 1 | 0.610 | 1.07 | 1.25 |
| Ti6–Br30 | 2.324 | 1 | 0.610 | 1.07 | 1.25 |
| Sn1–Br2 | 2.456 | 1 | 0.568 | 1.15 | 1.30 |
| Sn2–Br31 | 2.456 | 1 | 0.567 | 1.15 | 1.30 |
| Sn1–Br25 | 2.457 | 1 | 0.567 | 1.15 | 1.30 |
| Sn1–Br12 | 2.457 | 1 | 0.566 | 1.15 | 1.30 |
| Sn2–Br24 | 2.457 | 1 | 0.566 | 1.15 | 1.30 |
| Sn2–Br1 | 2.457 | 1 | 0.566 | 1.15 | 1.30 |
| Sn2–Br14 | 2.457 | 1 | 0.567 | 1.15 | 1.30 |
| Sn1–Br19 | 2.458 | 1 | 0.565 | 1.16 | 1.30 |
| Pb–Br8 | 2.553 | 1 | 0.518 | 1.25 | 1.30 |
| Pb–Br34 | 2.554 | 1 | 0.517 | 1.25 | 1.30 |
| Pb–Br21 | 2.554 | 1 | 0.518 | 1.25 | 1.30 |
| Pb–Br15 | 2.554 | 1 | 0.518 | 1.25 | 1.30 |

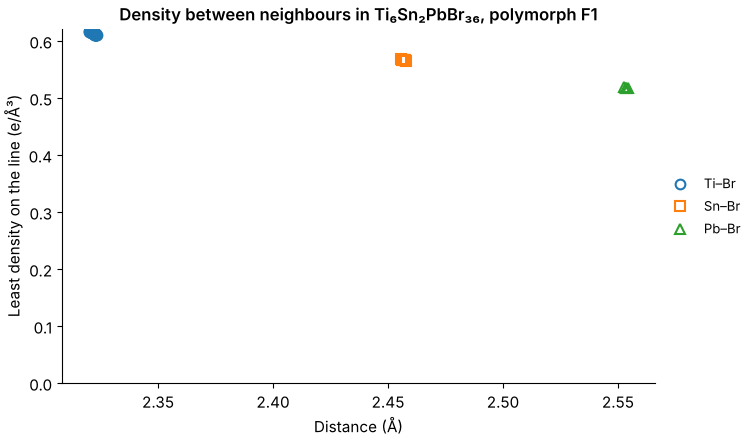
Ordering F1-10 (P1). The least electron density on the straight line between each pair of neighbours, against their distance.

This is the density in e/Å³ along the densest contact of each pair of elements, against the share of the way from the first atom to the second.

| Share | Ti–Br, 2.32 Å | Sn–Br, 2.46 Å | Pb–Br, 2.55 Å |
| --- | --- | --- | --- |
| 0.15 | 10.2 | 25.4 | 29.6 |
| 0.20 | 6.96 | 13.3 | 13.2 |
| 0.25 | 3.85 | 5.47 | 5.78 |
| 0.30 | 1.97 | 2.24 | 2.53 |
| 0.35 | 1.07 | 1.07 | 1.24 |
| 0.40 | 0.711 | 0.683 | 0.739 |
| 0.45 | 0.617 | 0.574 | 0.557 |
| 0.50 | 0.658 | 0.583 | 0.518 |
| 0.55 | 0.785 | 0.663 | 0.569 |
| 0.60 | 0.984 | 0.814 | 0.698 |
| 0.65 | 1.26 | 1.04 | 0.908 |
| 0.70 | 1.68 | 1.37 | 1.23 |
| 0.75 | 2.75 | 2.16 | 1.89 |
| 0.80 | 7.41 | 5.53 | 4.56 |
| 0.85 | 29 | 22.7 | 19 |

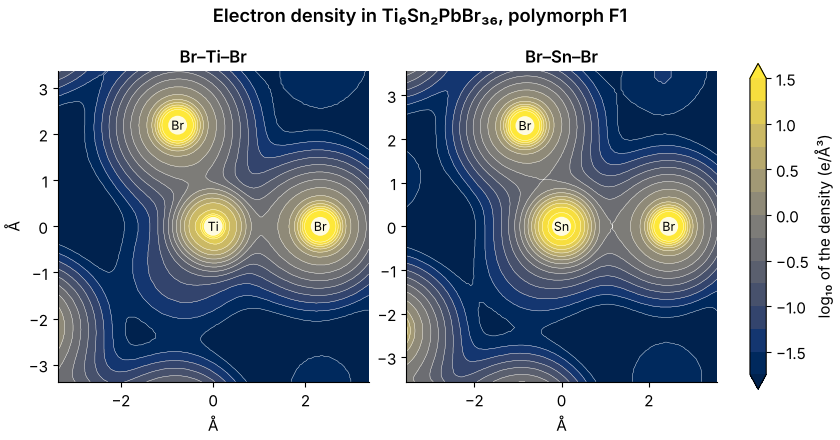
Ordering F1-10 (P1). The density of all electrons in planes through Br–Ti–Br and Br–Sn–Br, with contours a quarter of a decade apart. Atoms within 0.35 Å of a plane are labelled.

The electron localisation function, ELF, is near 1 where electrons pair, 0.5 in a uniform gas, and near 0 between closed shells. It was found from the smooth valence orbitals on a grid of 70×80×80 points, so it is only qualitative near a nucleus, and means nothing inside the cores. These are its values along the same lines.

| Share | Ti–Br | Sn–Br | Pb–Br |
| --- | --- | --- | --- |
| 0.25 | 0.76 | 0.11 | 0.15 |
| 0.30 | 0.58 | 0.22 | 0.25 |
| 0.35 | 0.36 | 0.30 | 0.36 |
| 0.40 | 0.25 | 0.33 | 0.38 |
| 0.45 | 0.35 | 0.41 | 0.36 |
| 0.50 | 0.56 | 0.58 | 0.45 |
| 0.55 | 0.75 | 0.72 | 0.61 |
| 0.60 | 0.82 | 0.78 | 0.72 |
| 0.65 | 0.84 | 0.79 | 0.76 |
| 0.70 | 0.82 | 0.77 | 0.76 |
| 0.75 | 0.78 | 0.72 | 0.72 |

| Pair | Mean ELF where the density is least |
| --- | --- |
| Ti–Br | 0.38 |
| Sn–Br | 0.47 |
| Pb–Br | 0.42 |

Its maxima above 0.6 that lie over 0.45 Å from every nucleus mark bonding pairs, lone pairs, or the closed outer shell of an anion or a cation. One this close to a heavy atom can lie inside its core. In a void with almost no density the function is unreliable. Those over 0.5 Å beyond the nearest atom's covalent radius aren't listed. This is the highest beside each site.

| Nearest site | ELF | Fractional position | Distance (Å) | Next nearest | Its distance (Å) |
| --- | --- | --- | --- | --- | --- |
| Br21 | 0.92 | 0.300 0.725 0.512 | 0.83 | Pb | 2.81 |
| Br34 | 0.92 | 0.700 0.488 0.275 | 0.83 | Pb | 2.83 |
| Br8 | 0.92 | 0.471 0.550 0.712 | 0.83 | Pb | 2.83 |
| Br15 | 0.91 | 0.529 0.275 0.500 | 0.81 | Pb | 2.84 |
| Br31 | 0.91 | 0.871 0.375 0.512 | 0.83 | Sn2 | 2.77 |
| Br2 | 0.91 | 0.557 0.788 0.300 | 0.83 | Sn1 | 2.80 |
| Br24 | 0.91 | 0.114 0.500 0.612 | 0.83 | Sn2 | 2.80 |
| Br19 | 0.91 | 0.371 0.988 0.112 | 0.83 | Sn1 | 2.78 |
| Br12 | 0.91 | 0.300 0.225 0.338 | 0.82 | Sn1 | 2.81 |
| Br25 | 0.91 | 0.057 0.012 0.475 | 0.81 | Sn1 | 2.77 |
| Br14 | 0.91 | 0.200 0.162 0.738 | 0.82 | Sn2 | 2.75 |
| Br1 | 0.91 | 0.800 0.338 0.888 | 0.81 | Sn2 | 2.80 |
| Br28 | 0.90 | 0.986 0.888 0.325 | 0.80 | Ti3 | 2.80 |
| Br11 | 0.90 | 0.686 0.975 0.450 | 0.80 | Ti6 | 2.83 |
| Br26 | 0.90 | 0.886 0.450 0.975 | 0.82 | Ti5 | 2.81 |
| Br4 | 0.90 | 0.686 0.212 0.625 | 0.83 | Ti6 | 2.81 |
| Br6 | 0.90 | 0.314 0.550 0.025 | 0.81 | Ti1 | 2.82 |
| Br23 | 0.90 | 0.343 0.338 0.775 | 0.84 | Ti1 | 2.89 |
| Br9 | 0.90 | 0.629 0.388 0.175 | 0.82 | Ti4 | 2.81 |
| Br3 | 0.90 | 0.857 0.950 0.138 | 0.81 | Ti4 | 2.82 |
| Br10 | 0.90 | 0.371 0.825 0.612 | 0.82 | Ti2 | 2.81 |
| Br33 | 0.90 | 0.971 0.050 0.838 | 0.81 | Ti2 | 2.75 |
| Br7 | 0.90 | 0.686 0.662 0.775 | 0.82 | Ti5 | 2.87 |
| Br13 | 0.90 | 0.443 0.700 0.212 | 0.83 | Ti5 | 2.79 |
| Br22 | 0.90 | 0.057 0.138 0.950 | 0.81 | Ti4 | 2.83 |
| Br32 | 0.90 | 0.814 0.162 0.388 | 0.80 | Ti4 | 2.80 |
| Br27 | 0.90 | 0.186 0.612 0.838 | 0.80 | Ti2 | 2.79 |
| Br35 | 0.90 | 0.014 0.675 0.112 | 0.81 | Ti3 | 2.79 |
| Br20 | 0.90 | 0.143 0.862 0.050 | 0.81 | Ti2 | 2.81 |
| Br36 | 0.90 | 0.643 0.888 0.000 | 0.82 | Ti5 | 2.80 |
| Br16 | 0.90 | 0.571 0.125 0.950 | 0.82 | Ti1 | 2.83 |
| Br17 | 0.90 | 0.429 0.050 0.875 | 0.82 | Ti6 | 2.82 |
| Br30 | 0.90 | 0.871 0.775 0.662 | 0.83 | Ti6 | 2.85 |
| Br5 | 0.90 | 0.814 0.638 0.550 | 0.82 | Ti3 | 2.81 |
| Br29 | 0.90 | 0.129 0.275 0.188 | 0.82 | Ti1 | 2.79 |
| Br18 | 0.90 | 0.271 0.512 0.338 | 0.83 | Ti3 | 2.84 |
| Ti1 | 0.86 | 0.371 0.338 0.962 | 0.51 | Br23 | 2.16 |
| Ti5 | 0.86 | 0.671 0.662 0.038 | 0.51 | Br13 | 2.16 |
| Ti6 | 0.86 | 0.629 0.038 0.662 | 0.51 | Br4 | 2.15 |
| Ti2 | 0.86 | 0.157 0.838 0.800 | 0.48 | Br33 | 2.17 |
| Ti3 | 0.86 | 0.957 0.700 0.338 | 0.48 | Br5 | 2.15 |
| Ti4 | 0.86 | 0.843 0.200 0.162 | 0.48 | Br22 | 2.17 |

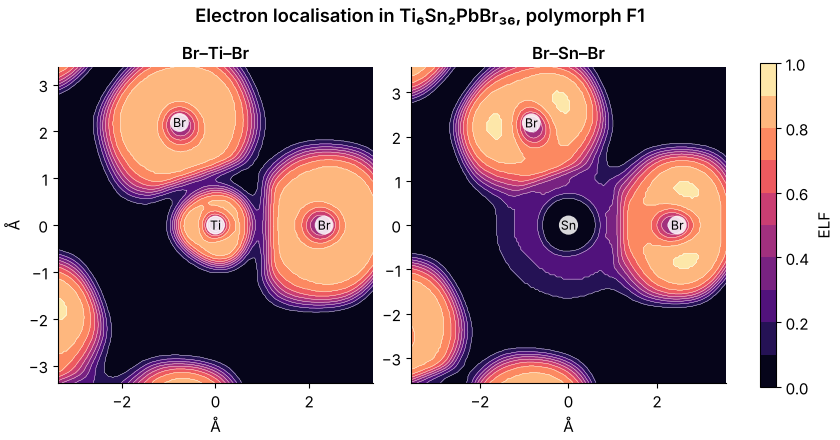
Ordering F1-10 (P1). The electron localisation function of the valence electrons in planes through Br–Ti–Br and Br–Sn–Br. Atoms within 0.35 Å of a plane are labelled, and values inside their cores mean nothing. Any specks or ragged edges where the density is low are numerical noise.

VASP averages an electron's electrostatic energy in the smooth density over a small sphere round each nucleus. Between atoms of one element, a lower energy tends to bind the core electrons more tightly. It isn't a core level, which also feels exchange and correlation, and the true shape of the atom's own shells inside its sphere. So calculated core levels can split by more or less. These are VASP's values in eV, with the atoms in order of atomic number.

```
 average (electrostatic) potential at core
       1-110.0477       2-110.0455       3-110.0470       4-110.0363       5-110.0392
       6-110.0582       7 -69.8447       8 -69.8404       9 -69.7561      10 -69.7844
      11 -69.7636      12 -69.7867      13 -69.7627      14 -69.8089      15 -69.7642
      16 -69.7626      17 -69.7963      18 -69.8404      19 -69.7577      20 -69.8492
      21 -69.8133      22 -69.7678      23 -69.7861      24 -69.7612      25 -69.8266
      26 -69.7722      27 -69.8160      28 -69.7604      29 -69.7699      30 -69.8370
      31 -69.8605      32 -69.7716      33 -69.7669      34 -69.7848      35 -69.7726
      36 -69.7917      37 -69.8344      38 -69.7554      39 -69.7652      40 -69.8138
      41 -69.7898      42 -69.7541      43 -86.7619      44 -86.7631      45 -61.6829
```

| Site | Energy at the core (eV) | Below the element's mean (eV) | Madelung potential of the Bader charges (V) | Of the nominal charges (V) |
| --- | --- | --- | --- | --- |
| Ti1 | -110.048 | 0.00 | -13.01 | -28.45 |
| Ti2 | -110.046 | 0.00 | -13.00 | -28.36 |
| Ti3 | -110.047 | 0.00 | -13.00 | -28.43 |
| Ti4 | -110.036 | -0.01 | -13.01 | -28.39 |
| Ti5 | -110.039 | -0.01 | -13.02 | -28.43 |
| Ti6 | -110.058 | +0.01 | -13.02 | -28.51 |
| Sn1 | -86.762 | 0.00 | -11.61 | -27.07 |
| Sn2 | -86.763 | 0.00 | -11.61 | -27.05 |
| Pb | -61.683 | 0.00 | -9.31 | -26.12 |
| Br1 | -69.845 | +0.05 | +4.07 | +9.47 |
| Br2 | -69.840 | +0.05 | +4.06 | +9.65 |
| Br3 | -69.756 | -0.04 | +4.82 | +10.31 |
| Br4 | -69.784 | -0.01 | +4.78 | +10.34 |
| Br5 | -69.764 | -0.03 | +4.82 | +10.42 |
| Br6 | -69.787 | 0.00 | +4.76 | +10.15 |
| Br7 | -69.763 | -0.03 | +4.82 | +10.27 |
| Br8 | -69.809 | +0.02 | +2.91 | +9.29 |
| Br9 | -69.764 | -0.03 | +4.79 | +10.32 |
| Br10 | -69.763 | -0.03 | +4.85 | +10.48 |
| Br11 | -69.796 | 0.00 | +4.78 | +10.18 |
| Br12 | -69.840 | +0.05 | +4.13 | +9.63 |
| Br13 | -69.758 | -0.03 | +4.78 | +10.38 |
| Br14 | -69.849 | +0.06 | +4.12 | +9.58 |
| Br15 | -69.813 | +0.02 | +2.91 | +9.24 |
| Br16 | -69.768 | -0.02 | +4.81 | +10.26 |
| Br17 | -69.786 | -0.01 | +4.79 | +10.17 |
| Br18 | -69.761 | -0.03 | +4.83 | +10.46 |
| Br19 | -69.827 | +0.04 | +4.07 | +9.52 |
| Br20 | -69.772 | -0.02 | +4.80 | +10.23 |
| Br21 | -69.816 | +0.02 | +2.92 | +9.29 |
| Br22 | -69.760 | -0.03 | +4.82 | +10.28 |
| Br23 | -69.770 | -0.02 | +4.78 | +10.38 |
| Br24 | -69.837 | +0.05 | +4.08 | +9.71 |
| Br25 | -69.861 | +0.07 | +4.11 | +9.59 |
| Br26 | -69.772 | -0.02 | +4.77 | +10.19 |
| Br27 | -69.767 | -0.02 | +4.81 | +10.38 |
| Br28 | -69.785 | -0.01 | +4.77 | +10.20 |
| Br29 | -69.773 | -0.02 | +4.82 | +10.26 |
| Br30 | -69.792 | 0.00 | +4.79 | +10.13 |
| Br31 | -69.834 | +0.04 | +4.12 | +9.81 |
| Br32 | -69.755 | -0.04 | +4.82 | +10.40 |
| Br33 | -69.765 | -0.03 | +4.82 | +10.30 |
| Br34 | -69.814 | +0.02 | +2.87 | +9.15 |
| Br35 | -69.790 | 0.00 | +4.76 | +10.12 |
| Br36 | -69.754 | -0.04 | +4.80 | +10.28 |

The Madelung potentials are Ewald sums over point charges at the other nuclei. A higher one binds electrons more tightly, but it leaves out the atom's own charge and the shapes of its neighbours, so it need not follow small shifts. Their energy, E = ½ Σ qV, is -2.97 eV per atom with the Bader charges and -15.16 with the nominal ones.

### Ordering F1-1 (I222)

The cell has 45 atoms, and these vectors in Å, which fix the axes x, y and z and all fractional coordinates: a₁ = (11.0453, 0.0000, 0.0000); a₂ = (-5.5227, 8.3667, 8.4044); a₃ = (5.5227, -8.3667, 8.4044). The density is that of r²SCAN+rVV10 in VASP at 600 eV, on a 2×2×2 mesh of k-points, and is tabulated on a grid of 160×192×192 points.

```
       N       E                     dE             d eps       ncg     rms          rms(c)
DAV:   1    -0.715496100855E+03   -0.71550E+03   -0.76621E+00  4216   0.224E+01    0.697E+00
DAV:   2    -0.715084863955E+03    0.41124E+00   -0.34089E+00  4344   0.228E+01    0.720E+00
DAV:   3    -0.714040267720E+03    0.10446E+01   -0.76356E-01  4496   0.151E+01    0.110E+00
DAV:   4    -0.714082480821E+03   -0.42213E-01   -0.18214E-01  4488   0.222E+00    0.574E-01
DAV:   5    -0.714080893200E+03    0.15876E-02   -0.35918E-02  4488   0.148E+00    0.291E-01
DAV:   6    -0.714080727145E+03    0.16606E-03   -0.66836E-03  4536   0.665E-01    0.106E-01
DAV:   7    -0.714080643672E+03    0.83473E-04   -0.11176E-03  4424   0.300E-01    0.443E-02
DAV:   8    -0.714080624738E+03    0.18934E-04   -0.26883E-04  3808   0.883E-02    0.199E-02
DAV:   9    -0.714080582209E+03    0.42529E-04   -0.25873E-05  1960   0.578E-02    0.163E-02
DAV:  10    -0.714080603963E+03   -0.21753E-04   -0.12153E-05  1800   0.520E-02    0.355E-03
DAV:  11    -0.714080600239E+03    0.37242E-05   -0.93864E-06  1800   0.413E-02
   1 F= -.71408060E+03 E0= -.71408060E+03  d E =-.749217E-22
```

This is critic2's table, with the atoms in order of atomic number. Volumes are in bohr³, each of 0.14818 Å³. The last column has the valence electrons in each basin, and the columns cp, ncp and mult, which label the sites, aren't used. Nor are Pop and Lap, the sums of the whole density and its Laplacian, which the cusps spoil.

```
* Integrated atomic properties
# Integrable properties 1 to 4
# Id   cp   ncp   Name  Z   mult     Volume            Pop             Lap          electrons
  1    1    1      Ti   22  --   7.29995635E+01  2.00612167E+01 -1.85247209E+00  1.01594082E+01
  2    2    1      Ti   22  --   7.29996202E+01  2.00612174E+01 -5.04284728E+00  1.01594088E+01
  3    3    2      Ti   22  --   7.29868079E+01  2.01646071E+01 -6.52937259E+00  1.01591988E+01
  4    4    2      Ti   22  --   7.29868522E+01  2.01646076E+01 -1.88970996E+00  1.01591993E+01
  5    5    1      Ti   22  --   7.29996525E+01  2.04012104E+01 -6.02419014E+00  1.01594251E+01
  6    6    1      Ti   22  --   7.29996370E+01  2.04012109E+01 -3.75360963E+00  1.01594256E+01
  7    7    3      Br   35  --   2.65999965E+02  3.41769910E+01  3.12418990E+01  7.45726431E+00
  8    8    4      Br   35  --   2.67089590E+02  3.39857872E+01  4.60154807E+01  7.45992629E+00
  9    9    5      Br   35  --   2.67897910E+02  3.40501217E+01 -3.66478649E+01  7.42891590E+00
  10   10   4      Br   35  --   2.67251605E+02  3.40561303E+01 -2.34895677E+01  7.45939360E+00
  11   11   6      Br   35  --   2.69854501E+02  3.42885682E+01 -1.03529173E+03  7.46047813E+00
  12   12   7      Br   35  --   2.65939555E+02  3.40005343E+01 -2.88353806E+01  7.45789507E+00
  13   13   8      Br   35  --   2.68628740E+02  3.42773032E+01  1.57775903E+01  7.46020946E+00
  14   14   9      Br   35  --   2.64548667E+02  3.38461395E+01 -1.76309330E+02  7.34707999E+00
  15   15   10     Br   35  --   2.67273478E+02  3.42825882E+01  3.84830792E+01  7.42891058E+00
  16   16   10     Br   35  --   2.67433279E+02  3.40339564E+01 -1.63096807E+02  7.42889404E+00
  17   17   7      Br   35  --   2.65773491E+02  3.39697033E+01 -4.07371638E+01  7.45841200E+00
  18   18   8      Br   35  --   2.68762645E+02  3.43343286E+01 -6.35365091E+00  7.45968245E+00
  19   19   4      Br   35  --   2.67250928E+02  3.40561201E+01  9.52761845E+01  7.45938341E+00
  20   20   3      Br   35  --   2.65857911E+02  3.40978743E+01  1.88722708E+02  7.45782955E+00
  21   21   9      Br   35  --   2.64649458E+02  3.38373958E+01 -6.16490388E+03  7.34696773E+00
  22   22   11     Br   35  --   2.70173782E+02  3.43623344E+01  5.56649642E+00  7.46133735E+00
  23   23   11     Br   35  --   2.70318819E+02  3.43237693E+01  1.06702825E+01  7.46081673E+00
  24   24   6      Br   35  --   2.69717961E+02  3.42637674E+01  2.18137619E+02  7.46102079E+00
  25   25   11     Br   35  --   2.70174476E+02  3.43623349E+01  7.19540712E+00  7.46133781E+00
  26   26   5      Br   35  --   2.67734554E+02  3.45150638E+01 -8.55165049E+00  7.42892238E+00
  27   27   9      Br   35  --   2.64548909E+02  3.38461408E+01  1.60153481E+02  7.34708127E+00
  28   28   5      Br   35  --   2.67898250E+02  3.40501222E+01 -3.88118185E+01  7.42891635E+00
  29   29   4      Br   35  --   2.67089858E+02  3.39857873E+01  2.68055133E+02  7.45992646E+00
  30   30   6      Br   35  --   2.69853683E+02  3.42885759E+01 -7.55825702E+02  7.46048584E+00
  31   31   7      Br   35  --   2.65939591E+02  3.40005253E+01  3.29904238E+01  7.45788603E+00
  32   32   7      Br   35  --   2.65772374E+02  3.39697022E+01 -8.89938169E+01  7.45841093E+00
  33   33   10     Br   35  --   2.67432684E+02  3.40339552E+01 -8.68643049E+01  7.42889282E+00
  34   34   3      Br   35  --   2.65999860E+02  3.41769999E+01 -3.38768381E+01  7.45727323E+00
  35   35   8      Br   35  --   2.68763914E+02  3.43343217E+01  2.06292583E+01  7.45967556E+00
  36   36   8      Br   35  --   2.68627818E+02  3.42773024E+01  3.73735506E-02  7.46020867E+00
  37   37   6      Br   35  --   2.69718407E+02  3.42637674E+01  5.26855179E+02  7.46102079E+00
  38   38   10     Br   35  --   2.67273170E+02  3.42825877E+01 -2.11112753E+01  7.42891005E+00
  39   39   5      Br   35  --   2.67735186E+02  3.45150653E+01 -6.78304639E+00  7.42892395E+00
  40   40   9      Br   35  --   2.64649984E+02  3.38373968E+01 -5.86702032E+03  7.34696875E+00
  41   41   3      Br   35  --   2.65859035E+02  3.40978757E+01  4.38465772E+01  7.45783091E+00
  42   42   11     Br   35  --   2.70317880E+02  3.43237768E+01  9.28980787E+00  7.46082421E+00
  43   43   12     Sn   50  --   1.27067652E+02  6.78417771E+01  3.14129522E+01  1.22828571E+01
  44   44   12     Sn   50  --   1.27073470E+02  6.78418834E+01  5.82072956E+01  1.22828570E+01
  45   45   13     Pb   82  --   1.60638403E+02  4.73330109E+03  1.28000321E+04  1.46303068E+01
------------------------------------------------------------------------------------------------
  Sum                            1.04825636E+04  6.21964354E+03 -3.60887498E-09  3.68000000E+02
```

critic2 took 21.6 s, reading the grids included, with 16 threads (AMD EPYC).

The basins hold 368.000 of the cell's 368 valence electrons, and fill 1553.36 of its 1553.36 Å³. An atom's charge is the valence count that the calculation gives it, less the electrons N in its basin. Its radius is that of a sphere of the basin's volume.

| Site | Atoms | Fractional position | Valence | N | Charge (e) | Volume (Å³) | Radius (Å) |
| --- | --- | --- | --- | --- | --- | --- | --- |
| Ti1 | 4 | 0.667 0.001 0.666 | 12 | 10.159 | +1.841 | 10.82 | 1.37 |
| Ti2 | 2 | 0.667 0.667 0.333 | 12 | 10.159 | +1.841 | 10.82 | 1.37 |
| Sn | 2 | 0.000 0.167 0.167 | 14 | 12.283 | +1.717 | 18.83 | 1.65 |
| Pb | 1 | 0.000 0.500 0.500 | 16 | 14.630 | +1.370 | 23.80 | 1.78 |
| Br1 | 4 | 0.624 0.671 0.174 | 7 | 7.458 | -0.458 | 39.41 | 2.11 |
| Br2 | 4 | 0.872 0.158 0.663 | 7 | 7.460 | -0.460 | 39.59 | 2.11 |
| Br3 | 4 | 0.956 0.001 0.831 | 7 | 7.429 | -0.429 | 39.69 | 2.12 |
| Br4 | 4 | 0.293 0.331 0.506 | 7 | 7.461 | -0.461 | 39.98 | 2.12 |
| Br5 | 4 | 0.377 0.508 0.004 | 7 | 7.458 | -0.458 | 39.40 | 2.11 |
| Br6 | 4 | 0.469 0.336 0.161 | 7 | 7.460 | -0.460 | 39.82 | 2.12 |
| Br7 | 4 | 0.223 0.502 0.325 | 7 | 7.347 | -0.347 | 39.21 | 2.11 |
| Br8 | 4 | 0.785 0.664 0.835 | 7 | 7.429 | -0.429 | 39.62 | 2.11 |
| Br9 | 4 | 0.532 0.827 0.003 | 7 | 7.461 | -0.461 | 40.05 | 2.12 |

For an error bar the charges were found again in r²SCAN with lighter settings: 500 eV, a 2×1×1 mesh, a grid of 144×160×160 points and no rVV10.

```
* Integrated atomic properties
# Integrable properties 1 to 4
# Id   cp   ncp   Name  Z   mult     Volume            Pop             Lap          electrons
  1    1    1      Ti   22  --   7.31901335E+01  1.96681989E+01  3.72188287E+00  1.01616430E+01
  2    2    1      Ti   22  --   7.31909003E+01  1.96682039E+01  6.81342130E+00  1.01616480E+01
  3    3    2      Ti   22  --   7.31779686E+01  1.99696621E+01  1.76408900E+01  1.01611834E+01
  4    4    2      Ti   22  --   7.31784448E+01  1.99696662E+01  1.43875152E+01  1.01611875E+01
  5    5    1      Ti   22  --   7.31895274E+01  1.97280273E+01  8.95157886E+00  1.01616630E+01
  6    6    1      Ti   22  --   7.31900140E+01  1.97280322E+01  1.55786634E+00  1.01616679E+01
  7    7    3      Br   35  --   2.65924968E+02  3.43192338E+01 -5.42377236E+00  7.45734272E+00
  8    8    4      Br   35  --   2.67103618E+02  3.39342377E+01  2.35767328E+02  7.45921595E+00
  9    9    5      Br   35  --   2.67774990E+02  3.40726436E+01 -4.68027686E+00  7.42739079E+00
  10   10   4      Br   35  --   2.67157742E+02  3.40414267E+01 -3.23376940E+00  7.45892938E+00
  11   11   6      Br   35  --   2.69799328E+02  4.03532476E+01  2.07676359E+03  7.46059366E+00
  12   12   7      Br   35  --   2.65836518E+02  3.40034094E+01 -1.69739775E+02  7.45739362E+00
  13   13   8      Br   35  --   2.68629723E+02  3.38722758E+01  1.47192351E+02  7.45949441E+00
  14   14   9      Br   35  --   2.64527009E+02  3.48436226E+01  7.33031456E+01  7.34639903E+00
  15   15   10     Br   35  --   2.67229159E+02  3.38764148E+01 -3.10608816E+01  7.42727831E+00
  16   16   10     Br   35  --   2.67316125E+02  3.39378885E+01  6.59000063E+01  7.42729413E+00
  17   17   7      Br   35  --   2.65771351E+02  3.40025774E+01 -5.72443326E+02  7.45764137E+00
  18   18   8      Br   35  --   2.68704224E+02  3.40892748E+01 -1.84383980E+01  7.45928241E+00
  19   19   4      Br   35  --   2.67155486E+02  3.40414018E+01 -2.11358470E+01  7.45890449E+00
  20   20   3      Br   35  --   2.65880187E+02  3.40115775E+01 -2.36447825E+02  7.45764755E+00
  21   21   9      Br   35  --   2.64583980E+02  3.43140690E+01  6.65418802E+03  7.34635181E+00
  22   22   11     Br   35  --   2.70174758E+02  3.38440679E+01  1.70884549E-01  7.46066436E+00
  23   23   11     Br   35  --   2.70251322E+02  3.38845172E+01 -2.12858589E+00  7.46043722E+00
  24   24   6      Br   35  --   2.69729352E+02  3.44950814E+01 -1.87518746E+02  7.46084183E+00
  25   25   11     Br   35  --   2.70173549E+02  3.38440686E+01  5.06129643E-01  7.46066511E+00
  26   26   5      Br   35  --   2.67686184E+02  3.68171030E+01  5.82798672E-01  7.42736506E+00
  27   27   9      Br   35  --   2.64528513E+02  3.48436258E+01 -4.54857525E+01  7.34640224E+00
  28   28   5      Br   35  --   2.67775157E+02  3.40726459E+01 -4.35160247E+00  7.42739306E+00
  29   29   4      Br   35  --   2.67099019E+02  3.39342342E+01  5.82705227E+01  7.45921245E+00
  30   30   6      Br   35  --   2.69802761E+02  4.03532803E+01  1.55196173E+03  7.46062633E+00
  31   31   7      Br   35  --   2.65831737E+02  3.40033812E+01  1.43244171E+02  7.45736539E+00
  32   32   7      Br   35  --   2.65778290E+02  3.40025838E+01 -3.91147942E+02  7.45764770E+00
  33   33   10     Br   35  --   2.67315949E+02  3.39378865E+01  1.85858825E+01  7.42729212E+00
  34   34   3      Br   35  --   2.65927969E+02  3.43192592E+01 -3.61467145E-01  7.45736816E+00
  35   35   8      Br   35  --   2.68701742E+02  3.40892434E+01 -1.15012809E+01  7.45925102E+00
  36   36   8      Br   35  --   2.68630496E+02  3.38722747E+01 -1.37299419E+02  7.45949324E+00
  37   37   6      Br   35  --   2.69727889E+02  3.44950811E+01 -3.60343888E+02  7.46084157E+00
  38   38   10     Br   35  --   2.67230389E+02  3.38764154E+01  5.94670129E+00  7.42727891E+00
  39   39   5      Br   35  --   2.67685134E+02  3.68171031E+01  5.04176595E-01  7.42736520E+00
  40   40   9      Br   35  --   2.64582888E+02  3.43140668E+01  6.13532261E+03  7.34634954E+00
  41   41   3      Br   35  --   2.65874034E+02  3.40115727E+01 -4.15443570E+01  7.45764268E+00
  42   42   11     Br   35  --   2.70254700E+02  3.38845500E+01 -1.95348932E+00  7.46046996E+00
  43   43   12     Sn   50  --   1.27287591E+02  4.79230190E+01 -1.05318917E+01  1.22878284E+01
  44   44   12     Sn   50  --   1.27290067E+02  4.79228676E+01  6.44188988E+00  1.22878210E+01
  45   45   13     Pb   82  --   1.60712688E+02  7.52927940E+03 -1.49709528E+04  1.46322236E+01
------------------------------------------------------------------------------------------------
  Sum                            1.04825636E+04  8.98928242E+03  2.82852852E-09  3.67999999E+02
```

critic2 took 17.9 s, reading the grids included, with 16 threads (Intel(R) Xeon(R) Processor @ 2.80GHz).

Then they were found with those settings in the hybrid HSE06.

```
       N       E                     dE             d eps       ncg     rms          rms(c)
DAV:   1    -0.215124437596E+03   -0.21512E+03   -0.82975E+00  1648   0.235E+01    0.336E+00
DAV:   2    -0.214878650682E+03    0.24579E+00   -0.90113E-01  1752   0.653E+00    0.158E+00
DAV:   3    -0.214905213207E+03   -0.26563E-01   -0.28440E-01  1744   0.344E+00    0.119E+00
DAV:   4    -0.214888935755E+03    0.16277E-01   -0.47543E-02  1744   0.146E+00    0.790E-01
DAV:   5    -0.214881250806E+03    0.76849E-02   -0.19042E-02  1456   0.910E-01    0.499E-01
DAV:   6    -0.214881987222E+03   -0.73642E-03   -0.14684E-02  1280   0.458E-01    0.374E-01
DAV:   7    -0.214880924322E+03    0.10629E-02   -0.11041E-03   720   0.489E-01    0.265E-01
DAV:   8    -0.214880902085E+03    0.22237E-04   -0.10093E-03   672   0.299E-01    0.204E-01
DAV:   9    -0.214880835041E+03    0.67044E-04   -0.86131E-04   616   0.420E-01    0.150E-01
DAV:  10    -0.214880845218E+03   -0.10177E-04   -0.72170E-04   584   0.301E-01    0.113E-01
DAV:  11    -0.214880896241E+03   -0.51023E-04   -0.67415E-04   536   0.371E-01    0.847E-02
DAV:  12    -0.214880961360E+03   -0.65119E-04   -0.66888E-04   504   0.298E-01    0.657E-02
DAV:  13    -0.214881030348E+03   -0.68988E-04   -0.61126E-04   496   0.357E-01    0.488E-02
DAV:  14    -0.214881097194E+03   -0.66846E-04   -0.57493E-04   496   0.281E-01
   1 F= -.21488110E+03 E0= -.21488110E+03  d E =-.571310E-42
```

```
* Integrated atomic properties
# Integrable properties 1 to 4
# Id   cp   ncp   Name  Z   mult     Volume            Pop             Lap          electrons
  1    1    1      Ti   22  --   7.27979378E+01  1.96099222E+01  3.54017965E+00  1.01036641E+01
  2    2    1      Ti   22  --   7.27987746E+01  1.96099522E+01  6.87731148E+00  1.01036952E+01
  3    3    2      Ti   22  --   7.27811446E+01  1.99111974E+01  1.82634447E+01  1.01034296E+01
  4    4    2      Ti   22  --   7.27809151E+01  1.99111754E+01  1.46195693E+01  1.01034178E+01
  5    5    1      Ti   22  --   7.27965873E+01  1.96697410E+01  9.11107897E+00  1.01036665E+01
  6    6    1      Ti   22  --   7.27985698E+01  1.96698048E+01  1.85980388E+00  1.01037332E+01
  7    7    3      Br   35  --   2.66073699E+02  3.43340529E+01 -5.79777712E+00  7.47171108E+00
  8    8    4      Br   35  --   2.67258057E+02  3.39485083E+01  3.30558223E+02  7.47371701E+00
  9    9    5      Br   35  --   2.67871881E+02  3.40760437E+01 -4.17190903E+00  7.43057687E+00
  10   10   4      Br   35  --   2.67305941E+02  3.40556904E+01 -5.78263187E+00  7.47342404E+00
  11   11   6      Br   35  --   2.69960313E+02  4.03678942E+01  1.99436556E+03  7.47479476E+00
  12   12   7      Br   35  --   2.65984972E+02  3.40180138E+01 -1.71579714E+02  7.47211155E+00
  13   13   8      Br   35  --   2.68794191E+02  3.38867594E+01  1.50514110E+02  7.47414962E+00
  14   14   9      Br   35  --   2.65032939E+02  3.48518466E+01 -2.31501466E+02  7.35401198E+00
  15   15   10     Br   35  --   2.67346315E+02  3.38799951E+01 -3.19014664E+01  7.43068641E+00
  16   16   10     Br   35  --   2.67432974E+02  3.39414551E+01  2.21183367E+02  7.43069991E+00
  17   17   7      Br   35  --   2.65934202E+02  3.40171795E+01 -5.65193166E+02  7.47236370E+00
  18   18   8      Br   35  --   2.68869896E+02  3.41037607E+01 -2.71084135E+01  7.47395358E+00
  19   19   4      Br   35  --   2.67306315E+02  3.40557075E+01 -1.97411908E+01  7.47344037E+00
  20   20   3      Br   35  --   2.66030958E+02  3.40263551E+01 -2.33234097E+02  7.47198902E+00
  21   21   9      Br   35  --   2.65086493E+02  3.43222444E+01  5.36070145E+03  7.35394204E+00
  22   22   11     Br   35  --   2.70328962E+02  3.38581682E+01  1.14708075E-01  7.47508914E+00
  23   23   11     Br   35  --   2.70411083E+02  3.38986667E+01 -2.03921370E+00  7.47490498E+00
  24   24   6      Br   35  --   2.69885619E+02  3.45097157E+01 -2.04592652E+02  7.47500507E+00
  25   25   11     Br   35  --   2.70329317E+02  3.38581755E+01  4.74137765E-01  7.47509837E+00
  26   26   5      Br   35  --   2.67783224E+02  3.68205616E+01  3.68540289E-01  7.43055119E+00
  27   27   9      Br   35  --   2.65033386E+02  3.48518562E+01 -3.87401840E+02  7.35401628E+00
  28   28   5      Br   35  --   2.67872046E+02  3.40760412E+01 -3.85283999E+00  7.43057690E+00
  29   29   4      Br   35  --   2.67257793E+02  3.39485010E+01  1.56210027E+02  7.47370840E+00
  30   30   6      Br   35  --   2.69960249E+02  4.03678904E+01  1.49221316E+03  7.47479086E+00
  31   31   7      Br   35  --   2.65985248E+02  3.40180197E+01  1.45553004E+02  7.47211935E+00
  32   32   7      Br   35  --   2.65934906E+02  3.40171953E+01 -3.78906454E+02  7.47237986E+00
  33   33   10     Br   35  --   2.67432590E+02  3.39414602E+01  1.70153896E+02  7.43069378E+00
  34   34   3      Br   35  --   2.66073558E+02  3.43340543E+01  8.11262429E-01  7.47171338E+00
  35   35   8      Br   35  --   2.68869622E+02  3.41037533E+01 -1.54129322E+01  7.47394717E+00
  36   36   8      Br   35  --   2.68793802E+02  3.38867467E+01 -1.40888212E+02  7.47413701E+00
  37   37   6      Br   35  --   2.69885558E+02  3.45097116E+01 -3.81221211E+02  7.47500096E+00
  38   38   10     Br   35  --   2.67346815E+02  3.38799895E+01  9.38788413E+00  7.43069332E+00
  39   39   5      Br   35  --   2.67783142E+02  3.68205575E+01  3.72208750E-01  7.43055040E+00
  40   40   9      Br   35  --   2.65086988E+02  3.43222499E+01  4.79891186E+03  7.35394712E+00
  41   41   3      Br   35  --   2.66031219E+02  3.40263563E+01 -4.04800089E+01  7.47199388E+00
  42   42   11     Br   35  --   2.70411709E+02  3.38986846E+01 -1.92122864E+00  7.47492372E+00
  43   43   12     Sn   50  --   1.26584292E+02  4.79124210E+01 -1.07474211E+01  1.22774782E+01
  44   44   12     Sn   50  --   1.26586107E+02  4.79122171E+01  5.46597404E+00  1.22774581E+01
  45   45   13     Pb   82  --   1.57853265E+02  7.52919876E+03 -1.20281549E+04  1.45960430E+01
------------------------------------------------------------------------------------------------
  Sum                            1.04825636E+04  8.98923905E+03 -1.59343472E-09  3.67999999E+02
```

The error bar is the root of the sum of the squares of the two changes in each element's mean. It covers the settings and the choice between these two functionals, and not the choice of how to divide space.

| Element | First run (e) | Lighter settings (e) | HSE06 (e) | ± |
| --- | --- | --- | --- | --- |
| Ti | +1.841 | +1.839 | +1.896 | 0.058 |
| Sn | +1.717 | +1.712 | +1.723 | 0.011 |
| Pb | +1.370 | +1.368 | +1.404 | 0.036 |
| Br | -0.440 | -0.440 | -0.451 | 0.011 |

Hirshfeld's rule divides space otherwise. It shares the density at each point among the atoms in proportion to their free, neutral densities, and usually gives smaller charges. Here it was applied to the smooth valence density of the first run.

```
* Integrated atomic properties
# Integrable properties 1 to 4
# Id   cp   ncp   Name  Z   mult     Volume            Pop             Lap          electrons
  1    1    1      Ti   22  --   2.19565411E+02  2.16071664E+01  2.48534778E+00  1.16441469E+01
  2    2    1      Ti   22  --   2.19565411E+02  2.16071664E+01  2.48465939E+00  1.16441469E+01
  3    3    2      Ti   22  --   2.19125500E+02  2.17106614E+01  2.44189137E+00  1.16440459E+01
  4    4    2      Ti   22  --   2.19125500E+02  2.17106614E+01  2.43885118E+00  1.16440459E+01
  5    5    1      Ti   22  --   2.19565826E+02  2.19471499E+01  2.49424924E+00  1.16441536E+01
  6    6    1      Ti   22  --   2.19565826E+02  2.19471499E+01  2.48791850E+00  1.16441536E+01
  7    7    3      Br   35  --   2.30717876E+02  3.37960930E+01 -5.75175302E-01  7.09161842E+00
  8    8    4      Br   35  --   2.31428980E+02  3.36030538E+01 -6.00058602E-01  7.09247047E+00
  9    9    5      Br   35  --   2.36924302E+02  3.37195682E+01 -5.11326500E-01  7.10514635E+00
  10   10   4      Br   35  --   2.31429002E+02  3.36739302E+01 -6.17668416E-01  7.09247081E+00
  11   11   6      Br   35  --   2.33849813E+02  3.39059207E+01 -6.11086239E-01  7.09311139E+00
  12   12   7      Br   35  --   2.30613962E+02  3.36194541E+01 -6.14327681E-01  7.09206876E+00
  13   13   8      Br   35  --   2.33015289E+02  3.38950340E+01 -6.31250812E-01  7.09321176E+00
  14   14   9      Br   35  --   2.36456822E+02  3.36006655E+01 -1.50655316E+00  7.10601355E+00
  15   15   10     Br   35  --   2.36378838E+02  3.39512753E+01 -4.81248356E-01  7.10440629E+00
  16   16   10     Br   35  --   2.36378637E+02  3.37026630E+01 -4.51537463E-01  7.10440529E+00
  17   17   7      Br   35  --   2.30614166E+02  3.35881011E+01 -5.86960059E-01  7.09206423E+00
  18   18   8      Br   35  --   2.33015167E+02  3.39525853E+01 -6.10133616E-01  7.09321107E+00
  19   19   4      Br   35  --   2.31429002E+02  3.36739302E+01 -6.14325673E-01  7.09247080E+00
  20   20   3      Br   35  --   2.30717696E+02  3.37164157E+01 -6.30555459E-01  7.09162306E+00
  21   21   9      Br   35  --   2.36456935E+02  3.35920373E+01 -1.67237296E+00  7.10601416E+00
  22   22   11     Br   35  --   2.34299434E+02  3.39795138E+01 -6.23272781E-01  7.09378282E+00
  23   23   11     Br   35  --   2.34299519E+02  3.39414695E+01 -6.16604931E-01  7.09378323E+00
  24   24   6      Br   35  --   2.33849777E+02  3.38805766E+01 -5.95485297E-01  7.09311102E+00
  25   25   11     Br   35  --   2.34299434E+02  3.39795138E+01 -6.19835738E-01  7.09378282E+00
  26   26   5      Br   35  --   2.36924207E+02  3.41844984E+01 -4.75186951E-01  7.10514597E+00
  27   27   9      Br   35  --   2.36456822E+02  3.36006655E+01 -1.50725022E+00  7.10601355E+00
  28   28   5      Br   35  --   2.36924302E+02  3.37195682E+01 -5.04432934E-01  7.10514635E+00
  29   29   4      Br   35  --   2.31428980E+02  3.36030538E+01 -6.01836885E-01  7.09247047E+00
  30   30   6      Br   35  --   2.33849813E+02  3.39059207E+01 -6.23583709E-01  7.09311139E+00
  31   31   7      Br   35  --   2.30613962E+02  3.36194541E+01 -6.04729070E-01  7.09206876E+00
  32   32   7      Br   35  --   2.30614166E+02  3.35881011E+01 -5.83126251E-01  7.09206423E+00
  33   33   10     Br   35  --   2.36378637E+02  3.37026630E+01 -4.56348277E-01  7.10440529E+00
  34   34   3      Br   35  --   2.30717876E+02  3.37960930E+01 -5.82225852E-01  7.09161842E+00
  35   35   8      Br   35  --   2.33015167E+02  3.39525853E+01 -6.07845149E-01  7.09321107E+00
  36   36   8      Br   35  --   2.33015289E+02  3.38950340E+01 -6.40817708E-01  7.09321176E+00
  37   37   6      Br   35  --   2.33849777E+02  3.38805766E+01 -5.86636673E-01  7.09311102E+00
  38   38   10     Br   35  --   2.36378838E+02  3.39512753E+01 -4.86335274E-01  7.10440629E+00
  39   39   5      Br   35  --   2.36924207E+02  3.41844984E+01 -4.73339479E-01  7.10514597E+00
  40   40   9      Br   35  --   2.36456935E+02  3.35920373E+01 -1.67101543E+00  7.10601416E+00
  41   41   3      Br   35  --   2.30717696E+02  3.37164157E+01 -6.30079619E-01  7.09162306E+00
  42   42   11     Br   35  --   2.34299519E+02  3.39414695E+01 -6.22315204E-01  7.09378324E+00
  43   43   12     Sn   50  --   2.42815517E+02  6.91304777E+01  1.85683275E+00  1.35446856E+01
  44   44   12     Sn   50  --   2.42815588E+02  6.91305824E+01  1.91213169E+00  1.35446860E+01
  45   45   13     Pb   82  --   2.65678147E+02  4.73424681E+03  6.22500142E+00  1.55586184E+01
------------------------------------------------------------------------------------------------
  Sum                            1.04825636E+04  6.21964354E+03 -3.97380741E-07  3.68000000E+02
```

critic2 took 28.1 s, reading the grids included, with 16 threads (AMD EPYC).

| Element | Valence | Mean N | Hirshfeld charge (e) | Bader charge (e) |
| --- | --- | --- | --- | --- |
| Ti | 12 | 11.644 | +0.356 | +1.841 |
| Sn | 14 | 13.545 | +0.455 | +1.717 |
| Pb | 16 | 15.559 | +0.441 | +1.370 |
| Br | 7 | 7.097 | -0.097 | -0.440 |

The nominal charges are oxidation states that were assumed with the composition, and not calculated, so they need not be this structure's. Against them the mean Bader charges are Ti +1.84 for +4 (46%), Sn +1.72 for +4 (43%), Pb +1.37 for +4 (34%) and Br -0.44 for -1 (44%).

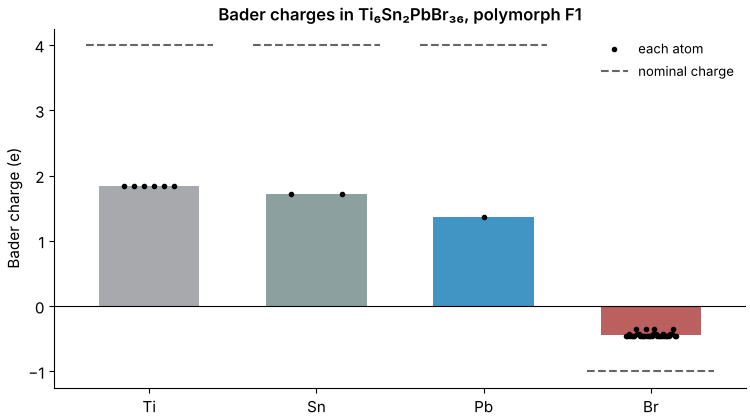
Ordering F1-1 (I222). The Bader charge of each atom (dots) and each element's mean (bars), with the assumed nominal charges (dashed).

Neighbours are pairs with no third atom in the sphere that they span, and within 1.2 times either atom's nearest distance, with each distance scaled by the two covalent radii. A contact with under a fifth of the density of the densest one between the same elements is left out, as is one whose line dips twice. Along each pair's straight line the density of all electrons was interpolated, and its least value found. That lies close to the bond critical point of an unbent bond. It is low where closed shells touch, and higher where electrons are shared. Its place divides the distance into two radii.

| Pair | Distance (Å) | In the cell | Least density (e/Å³) | First radius (Å) | Second radius (Å) |
| --- | --- | --- | --- | --- | --- |
| Ti1–Br6 | 2.322 | 4 | 0.612 | 1.07 | 1.25 |
| Ti1–Br2 | 2.322 | 4 | 0.613 | 1.07 | 1.25 |
| Ti1–Br9 | 2.323 | 4 | 0.611 | 1.07 | 1.25 |
| Ti1–Br5 | 2.323 | 4 | 0.612 | 1.07 | 1.25 |
| Ti2–Br4 | 2.323 | 4 | 0.611 | 1.07 | 1.25 |
| Ti2–Br1 | 2.323 | 4 | 0.612 | 1.07 | 1.25 |
| Sn–Br8 | 2.457 | 4 | 0.567 | 1.15 | 1.30 |
| Sn–Br3 | 2.457 | 4 | 0.567 | 1.15 | 1.30 |
| Pb–Br7 | 2.553 | 4 | 0.518 | 1.25 | 1.30 |

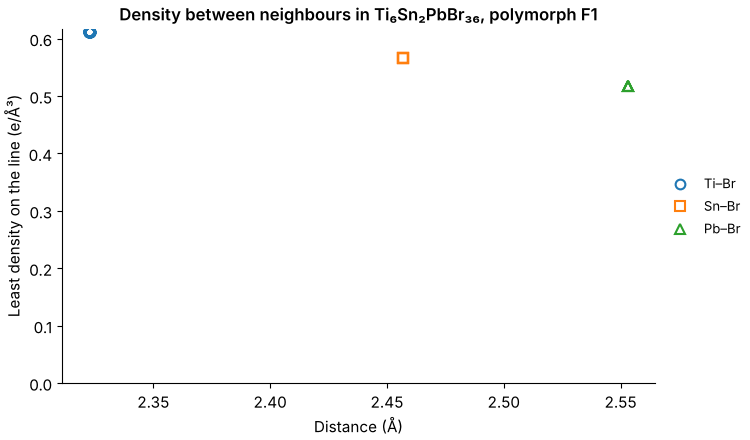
Ordering F1-1 (I222). The least electron density on the straight line between each pair of neighbours, against their distance.

This is the density in e/Å³ along the densest contact of each pair of elements, against the share of the way from the first atom to the second.

| Share | Ti–Br, 2.32 Å | Sn–Br, 2.46 Å | Pb–Br, 2.55 Å |
| --- | --- | --- | --- |
| 0.15 | 10.3 | 25.4 | 29.6 |
| 0.20 | 6.94 | 13.3 | 13.2 |
| 0.25 | 3.84 | 5.46 | 5.77 |
| 0.30 | 1.96 | 2.23 | 2.53 |
| 0.35 | 1.06 | 1.07 | 1.24 |
| 0.40 | 0.706 | 0.681 | 0.738 |
| 0.45 | 0.613 | 0.573 | 0.556 |
| 0.50 | 0.654 | 0.581 | 0.518 |
| 0.55 | 0.783 | 0.662 | 0.569 |
| 0.60 | 0.981 | 0.813 | 0.698 |
| 0.65 | 1.25 | 1.03 | 0.908 |
| 0.70 | 1.67 | 1.37 | 1.23 |
| 0.75 | 2.74 | 2.16 | 1.89 |
| 0.80 | 7.37 | 5.52 | 4.56 |
| 0.85 | 28.9 | 22.6 | 19 |

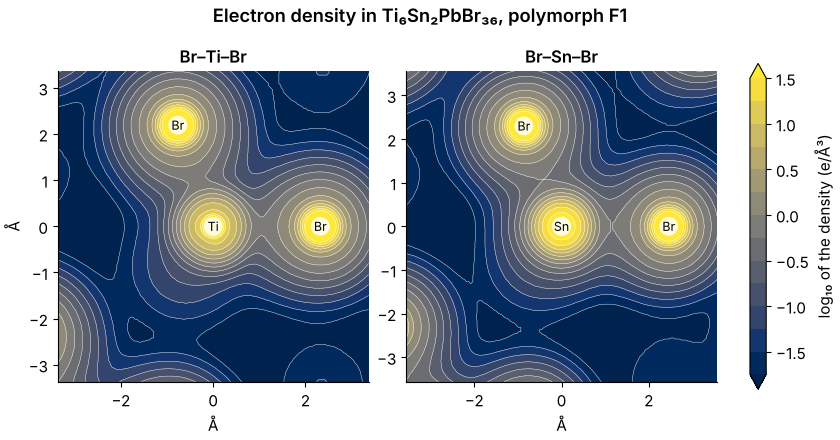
Ordering F1-1 (I222). The density of all electrons in planes through Br–Ti–Br and Br–Sn–Br, with contours a quarter of a decade apart. Atoms within 0.35 Å of a plane are labelled.

The electron localisation function, ELF, is near 1 where electrons pair, 0.5 in a uniform gas, and near 0 between closed shells. It was found from the smooth valence orbitals on a grid of 70×80×80 points, so it is only qualitative near a nucleus, and means nothing inside the cores. These are its values along the same lines.

| Share | Ti–Br | Sn–Br | Pb–Br |
| --- | --- | --- | --- |
| 0.25 | 0.76 | 0.11 | 0.15 |
| 0.30 | 0.59 | 0.22 | 0.25 |
| 0.35 | 0.35 | 0.30 | 0.36 |
| 0.40 | 0.25 | 0.33 | 0.38 |
| 0.45 | 0.34 | 0.41 | 0.36 |
| 0.50 | 0.57 | 0.58 | 0.45 |
| 0.55 | 0.75 | 0.72 | 0.61 |
| 0.60 | 0.82 | 0.78 | 0.72 |
| 0.65 | 0.84 | 0.79 | 0.76 |
| 0.70 | 0.82 | 0.77 | 0.76 |
| 0.75 | 0.78 | 0.72 | 0.72 |

| Pair | Mean ELF where the density is least |
| --- | --- |
| Ti–Br | 0.38 |
| Sn–Br | 0.47 |
| Pb–Br | 0.42 |

Its maxima above 0.6 that lie over 0.45 Å from every nucleus mark bonding pairs, lone pairs, or the closed outer shell of an anion or a cation. One this close to a heavy atom can lie inside its core. In a void with almost no density the function is unreliable. Those over 0.5 Å beyond the nearest atom's covalent radius aren't listed. This is the highest beside each site.

| Nearest site | ELF | Fractional position | Distance (Å) | Next nearest | Its distance (Å) |
| --- | --- | --- | --- | --- | --- |
| Br7 | 0.91 | 0.186 0.450 0.288 | 0.84 | Pb | 2.84 |
| Br8 | 0.91 | 0.186 0.812 0.612 | 0.83 | Sn | 2.79 |
| Br3 | 0.91 | 0.986 0.012 0.762 | 0.83 | Sn | 2.75 |
| Br1 | 0.90 | 0.671 0.650 0.112 | 0.83 | Ti2 | 2.83 |
| Br5 | 0.90 | 0.657 0.975 0.450 | 0.80 | Ti1 | 2.83 |
| Br2 | 0.90 | 0.329 0.775 0.325 | 0.84 | Ti1 | 2.90 |
| Br6 | 0.90 | 0.643 0.775 0.675 | 0.83 | Ti1 | 2.87 |
| Br9 | 0.90 | 0.529 0.888 0.000 | 0.81 | Ti1 | 2.79 |
| Br4 | 0.90 | 0.329 0.300 0.450 | 0.80 | Ti2 | 2.82 |
| Ti1 | 0.86 | 0.714 0.338 0.962 | 0.53 | Br5 | 2.16 |
| Ti2 | 0.86 | 0.343 0.338 0.700 | 0.47 | Br4 | 2.16 |

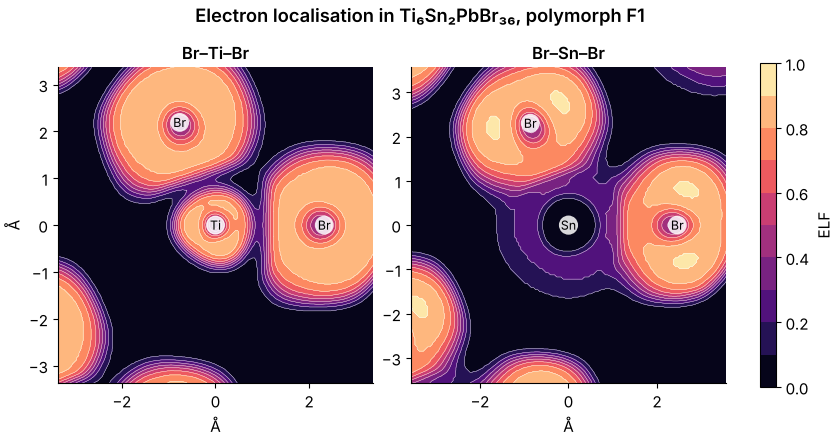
Ordering F1-1 (I222). The electron localisation function of the valence electrons in planes through Br–Ti–Br and Br–Sn–Br. Atoms within 0.35 Å of a plane are labelled, and values inside their cores mean nothing. Any specks or ragged edges where the density is low are numerical noise.

VASP averages an electron's electrostatic energy in the smooth density over a small sphere round each nucleus. Between atoms of one element, a lower energy tends to bind the core electrons more tightly. It isn't a core level, which also feels exchange and correlation, and the true shape of the atom's own shells inside its sphere. So calculated core levels can split by more or less. These are VASP's values in eV, with the atoms in order of atomic number.

```
 average (electrostatic) potential at core
       1-110.0445       2-110.0445       3-110.0479       4-110.0479       5-110.0445
       6-110.0445       7 -69.7867       8 -69.7767       9 -69.8132      10 -69.7766
      11 -69.7624      12 -69.7827      13 -69.7646      14 -69.7916      15 -69.8160
      16 -69.8159      17 -69.7828      18 -69.7646      19 -69.7766      20 -69.7868
      21 -69.7917      22 -69.7623      23 -69.7623      24 -69.7624      25 -69.7623
      26 -69.8132      27 -69.7916      28 -69.8132      29 -69.7767      30 -69.7624
      31 -69.7827      32 -69.7828      33 -69.8159      34 -69.7867      35 -69.7646
      36 -69.7646      37 -69.7624      38 -69.8160      39 -69.8132      40 -69.7917
      41 -69.7868      42 -69.7623      43 -86.7349      44 -86.7349      45 -61.6673
```

| Site | Energy at the core (eV) | Below the element's mean (eV) | Madelung potential of the Bader charges (V) | Of the nominal charges (V) |
| --- | --- | --- | --- | --- |
| Ti1 | -110.044 | 0.00 | -13.01 | -28.48 |
| Ti2 | -110.048 | 0.00 | -13.01 | -28.48 |
| Sn | -86.735 | 0.00 | -11.61 | -26.95 |
| Pb | -61.667 | 0.00 | -9.31 | -26.07 |
| Br1 | -69.787 | 0.00 | +4.78 | +10.17 |
| Br2 | -69.777 | -0.01 | +4.75 | +10.25 |
| Br3 | -69.813 | +0.03 | +4.14 | +9.68 |
| Br4 | -69.762 | -0.02 | +4.78 | +10.31 |
| Br5 | -69.783 | 0.00 | +4.78 | +10.18 |
| Br6 | -69.765 | -0.02 | +4.81 | +10.24 |
| Br7 | -69.792 | +0.01 | +2.92 | +9.29 |
| Br8 | -69.816 | +0.03 | +4.12 | +9.76 |
| Br9 | -69.762 | -0.02 | +4.81 | +10.26 |

The Madelung potentials are Ewald sums over point charges at the other nuclei. A higher one binds electrons more tightly, but it leaves out the atom's own charge and the shapes of its neighbours, so it need not follow small shifts. Their energy, E = ½ Σ qV, is -2.97 eV per atom with the Bader charges and -15.15 with the nominal ones.

### Ordering F1-18 (P1)

The cell has 45 atoms, and these vectors in Å, which fix the axes x, y and z and all fractional coordinates: a₁ = (11.0351, -0.0042, -0.0024); a₂ = (5.5084, 11.8563, 0.0042); a₃ = (5.5093, 0.1129, 11.8715). The density is that of r²SCAN+rVV10 in VASP at 600 eV, on a 2×2×2 mesh of k-points, and is tabulated on a grid of 160×192×192 points.

```
       N       E                     dE             d eps       ncg     rms          rms(c)
DAV:   1    -0.715742787712E+03   -0.71574E+03   -0.78824E+00  6736   0.247E+01    0.752E+00
DAV:   2    -0.715194798804E+03    0.54799E+00   -0.38104E+00  6872   0.245E+01    0.761E+00
DAV:   3    -0.714018591779E+03    0.11762E+01   -0.84035E-01  7104   0.163E+01    0.118E+00
DAV:   4    -0.714061824111E+03   -0.43232E-01   -0.20958E-01  7224   0.254E+00    0.628E-01
DAV:   5    -0.714061414776E+03    0.40933E-03   -0.43147E-02  7280   0.149E+00    0.358E-01
DAV:   6    -0.714061030072E+03    0.38470E-03   -0.80182E-03  7240   0.696E-01    0.180E-01
DAV:   7    -0.714060922346E+03    0.10773E-03   -0.22485E-03  7200   0.411E-01    0.129E-01
DAV:   8    -0.714060577819E+03    0.34453E-03   -0.54776E-04  6872   0.302E-01    0.238E-02
DAV:   9    -0.714060572618E+03    0.52004E-05   -0.22335E-04  6504   0.659E-02    0.135E-02
DAV:  10    -0.714060562763E+03    0.98554E-05   -0.63828E-06  2872   0.368E-02
   1 F= -.71406056E+03 E0= -.71406056E+03  d E =-.360466E-28
```

This is critic2's table, with the atoms in order of atomic number. Volumes are in bohr³, each of 0.14818 Å³. The last column has the valence electrons in each basin, and the columns cp, ncp and mult, which label the sites, aren't used. Nor are Pop and Lap, the sums of the whole density and its Laplacian, which the cusps spoil.

```
* Integrated atomic properties
# Integrable properties 1 to 4
# Id   cp   ncp   Name  Z   mult     Volume            Pop             Lap          electrons
  1    1    1      Ti   22  --   7.29515915E+01  1.98171711E+01 -4.78877384E+00  1.01586971E+01
  2    2    2      Ti   22  --   7.30686500E+01  2.07515641E+01 -7.27728036E+00  1.01589672E+01
  3    3    3      Ti   22  --   7.30031280E+01  2.21340819E+01 -6.98023854E+00  1.01587149E+01
  4    4    4      Ti   22  --   7.29856961E+01  1.98021910E+01 -3.78661311E+00  1.01596638E+01
  5    5    5      Ti   22  --   7.30111495E+01  2.04102189E+01 -1.59738336E+01  1.01592140E+01
  6    6    6      Ti   22  --   7.30324604E+01  2.33633567E+01 -1.59920672E+01  1.01590417E+01
  7    7    7      Br   35  --   2.65913009E+02  3.50845980E+01 -7.32675808E+00  7.42374064E+00
  8    8    8      Br   35  --   2.68982620E+02  3.44728440E+01  2.36254349E+00  7.46029931E+00
  9    9    9      Br   35  --   2.64152123E+02  3.38977862E+01 -1.08261336E+00  7.42561836E+00
  10   10   10     Br   35  --   2.68926146E+02  3.47102303E+01  5.79996133E-01  7.45884259E+00
  11   11   11     Br   35  --   2.71487455E+02  3.39729171E+01  1.49535935E+00  7.46178783E+00
  12   12   12     Br   35  --   2.61054577E+02  3.43472149E+01  2.55468949E-01  7.34597319E+00
  13   13   13     Br   35  --   2.69193090E+02  3.42973091E+01 -1.32753991E+00  7.46103419E+00
  14   14   14     Br   35  --   2.72240549E+02  3.43227398E+01 -3.28753660E+00  7.46065169E+00
  15   15   15     Br   35  --   2.65891334E+02  3.40498499E+01 -6.11012384E+00  7.42613223E+00
  16   16   16     Br   35  --   2.71170820E+02  3.71232442E+01  5.05397649E+00  7.46041622E+00
  17   17   17     Br   35  --   2.69164049E+02  3.41434113E+01  4.84162915E-01  7.45944892E+00
  18   18   18     Br   35  --   2.71199475E+02  3.40085169E+01  2.46509702E+00  7.46248965E+00
  19   19   19     Br   35  --   2.66806963E+02  3.39602164E+01  1.55083582E+00  7.45872887E+00
  20   20   20     Br   35  --   2.62365674E+02  3.60914646E+01 -1.39100125E+01  7.42400048E+00
  21   21   21     Br   35  --   2.69447613E+02  3.44281418E+01 -5.88170430E+00  7.46006821E+00
  22   22   22     Br   35  --   2.61975077E+02  3.64239426E+01 -4.92464388E+00  7.34492015E+00
  23   23   23     Br   35  --   2.68821037E+02  4.23197273E+01  1.02100715E+01  7.46313044E+00
  24   24   24     Br   35  --   2.70146044E+02  3.41783212E+01  6.89920723E+00  7.46330539E+00
  25   25   25     Br   35  --   2.70871952E+02  3.42535640E+01 -1.08532925E+00  7.46299797E+00
  26   26   26     Br   35  --   2.69524891E+02  3.40325674E+01  6.20760353E-01  7.45983928E+00
  27   27   27     Br   35  --   2.70252432E+02  3.42237721E+01  8.31307186E+00  7.46095194E+00
  28   28   28     Br   35  --   2.66957824E+02  3.47809763E+01 -6.03412851E+00  7.42605171E+00
  29   29   29     Br   35  --   2.61729703E+02  3.39843204E+01 -4.64746403E+00  7.34324225E+00
  30   30   30     Br   35  --   2.63752171E+02  3.52934997E+01  4.37231551E+00  7.42466024E+00
  31   31   31     Br   35  --   2.69127465E+02  3.44593374E+01  2.93170731E+00  7.46057754E+00
  32   32   32     Br   35  --   2.69995532E+02  3.41587254E+01  2.00913916E+00  7.45717276E+00
  33   33   33     Br   35  --   2.70646928E+02  3.63701210E+01 -1.28726032E-01  7.46159851E+00
  34   34   34     Br   35  --   2.70314749E+02  3.51385990E+01  1.03164145E+00  7.45956008E+00
  35   35   35     Br   35  --   2.61580960E+02  3.51609635E+01 -5.70926758E+00  7.34587896E+00
  36   36   36     Br   35  --   2.70246496E+02  3.42309630E+01  4.17810379E+00  7.46173589E+00
  37   37   37     Br   35  --   2.62322679E+02  3.40357885E+01 -6.89337082E-02  7.42791799E+00
  38   38   38     Br   35  --   2.62432844E+02  3.39327351E+01 -8.31704450E-02  7.42588850E+00
  39   39   39     Br   35  --   2.69390719E+02  3.39325391E+01  1.21362294E+00  7.46071250E+00
  40   40   40     Br   35  --   2.67181585E+02  3.41000305E+01  8.12637095E+00  7.46158301E+00
  41   41   41     Br   35  --   2.68779746E+02  3.41115663E+01 -9.72896966E-02  7.46087778E+00
  42   42   42     Br   35  --   2.67454027E+02  3.43307406E+01  4.81951989E-01  7.46202903E+00
  43   43   43     Sn   50  --   1.27093351E+02  6.10622964E+01  2.95152271E+01  1.22849027E+01
  44   44   44     Sn   50  --   1.27162475E+02  4.96688988E+01  1.27252298E+01  1.22849140E+01
  45   45   45     Pb   82  --   1.60649030E+02  7.61659593E+01  9.62818733E+00  1.46320190E+01
------------------------------------------------------------------------------------------------
  Sum                            1.04844579E+04  1.56553902E+03 -1.16882504E-10  3.67999999E+02
```

critic2 took 27.7 s, reading the grids included, with 16 threads (AMD EPYC).

The basins hold 368.000 of the cell's 368 valence electrons, and fill 1553.64 of its 1553.64 Å³. An atom's charge is the valence count that the calculation gives it, less the electrons N in its basin. Its radius is that of a sphere of the basin's volume.

| Site | Atoms | Fractional position | Valence | N | Charge (e) | Volume (Å³) | Radius (Å) |
| --- | --- | --- | --- | --- | --- | --- | --- |
| Ti1 | 1 | 0.666 0.002 0.666 | 12 | 10.159 | +1.841 | 10.81 | 1.37 |
| Ti2 | 1 | 0.833 0.167 0.167 | 12 | 10.159 | +1.841 | 10.83 | 1.37 |
| Ti3 | 1 | 0.000 0.333 0.668 | 12 | 10.159 | +1.841 | 10.82 | 1.37 |
| Ti4 | 1 | 0.335 0.333 0.999 | 12 | 10.160 | +1.840 | 10.82 | 1.37 |
| Ti5 | 1 | 0.333 0.001 0.334 | 12 | 10.159 | +1.841 | 10.82 | 1.37 |
| Ti6 | 1 | 0.500 0.499 0.501 | 12 | 10.159 | +1.841 | 10.82 | 1.37 |
| Sn1 | 1 | 0.999 0.667 0.334 | 14 | 12.285 | +1.715 | 18.83 | 1.65 |
| Sn2 | 1 | 0.167 0.834 0.833 | 14 | 12.285 | +1.715 | 18.84 | 1.65 |
| Pb | 1 | 0.666 0.668 0.999 | 16 | 14.632 | +1.368 | 23.81 | 1.78 |
| Br1 | 1 | 0.949 0.670 0.167 | 7 | 7.424 | -0.424 | 39.40 | 2.11 |
| Br2 | 1 | 0.714 0.159 0.663 | 7 | 7.460 | -0.460 | 39.86 | 2.12 |
| Br3 | 1 | 0.955 0.003 0.831 | 7 | 7.426 | -0.426 | 39.14 | 2.11 |
| Br4 | 1 | 0.534 0.842 0.337 | 7 | 7.459 | -0.459 | 39.85 | 2.12 |
| Br5 | 1 | 0.961 0.331 0.507 | 7 | 7.462 | -0.462 | 40.23 | 2.13 |
| Br6 | 1 | 0.887 0.494 0.003 | 7 | 7.346 | -0.346 | 38.68 | 2.10 |
| Br7 | 1 | 0.134 0.334 0.160 | 7 | 7.461 | -0.461 | 39.89 | 2.12 |
| Br8 | 1 | 0.701 0.500 0.341 | 7 | 7.461 | -0.461 | 40.34 | 2.13 |
| Br9 | 1 | 0.122 0.664 0.834 | 7 | 7.426 | -0.426 | 39.40 | 2.11 |
| Br10 | 1 | 0.876 0.166 0.327 | 7 | 7.460 | -0.460 | 40.18 | 2.12 |
| Br11 | 1 | 0.131 0.998 0.491 | 7 | 7.459 | -0.459 | 39.89 | 2.12 |
| Br12 | 1 | 0.867 0.840 0.665 | 7 | 7.463 | -0.463 | 40.19 | 2.12 |
| Br13 | 1 | 0.289 0.335 0.841 | 7 | 7.459 | -0.459 | 39.54 | 2.11 |
| Br14 | 1 | 0.049 0.833 0.332 | 7 | 7.424 | -0.424 | 38.88 | 2.10 |
| Br15 | 1 | 0.299 0.659 0.500 | 7 | 7.460 | -0.460 | 39.93 | 2.12 |
| Br16 | 1 | 0.710 0.844 0.001 | 7 | 7.345 | -0.345 | 38.82 | 2.10 |
| Br17 | 1 | 0.294 0.000 0.173 | 7 | 7.463 | -0.463 | 39.84 | 2.12 |
| Br18 | 1 | 0.039 0.494 0.669 | 7 | 7.463 | -0.463 | 40.03 | 2.12 |
| Br19 | 1 | 0.465 0.003 0.827 | 7 | 7.463 | -0.463 | 40.14 | 2.12 |
| Br20 | 1 | 0.034 0.168 0.008 | 7 | 7.460 | -0.460 | 39.94 | 2.12 |
| Br21 | 1 | 0.458 0.340 0.501 | 7 | 7.461 | -0.461 | 40.05 | 2.12 |
| Br22 | 1 | 0.211 0.833 0.002 | 7 | 7.426 | -0.426 | 39.56 | 2.11 |
| Br23 | 1 | 0.445 0.663 0.173 | 7 | 7.343 | -0.343 | 38.78 | 2.10 |
| Br24 | 1 | 0.212 0.497 0.333 | 7 | 7.425 | -0.425 | 39.08 | 2.11 |
| Br25 | 1 | 0.619 0.005 0.508 | 7 | 7.461 | -0.461 | 39.88 | 2.12 |
| Br26 | 1 | 0.381 0.492 0.996 | 7 | 7.457 | -0.457 | 40.01 | 2.12 |
| Br27 | 1 | 0.632 0.327 0.166 | 7 | 7.462 | -0.462 | 40.11 | 2.12 |
| Br28 | 1 | 0.202 0.176 0.671 | 7 | 7.460 | -0.460 | 40.06 | 2.12 |
| Br29 | 1 | 0.621 0.665 0.824 | 7 | 7.346 | -0.346 | 38.76 | 2.10 |
| Br30 | 1 | 0.372 0.161 0.336 | 7 | 7.462 | -0.462 | 40.05 | 2.12 |
| Br31 | 1 | 0.785 0.668 0.503 | 7 | 7.428 | -0.428 | 38.87 | 2.10 |
| Br32 | 1 | 0.378 0.836 0.664 | 7 | 7.426 | -0.426 | 38.89 | 2.10 |
| Br33 | 1 | 0.789 0.007 0.169 | 7 | 7.461 | -0.461 | 39.92 | 2.12 |
| Br34 | 1 | 0.544 0.498 0.660 | 7 | 7.462 | -0.462 | 39.59 | 2.11 |
| Br35 | 1 | 0.799 0.330 0.826 | 7 | 7.461 | -0.461 | 39.83 | 2.12 |
| Br36 | 1 | 0.536 0.173 0.998 | 7 | 7.462 | -0.462 | 39.63 | 2.12 |

For an error bar the charges were found again in r²SCAN with lighter settings: 500 eV, a 2×1×1 mesh, a grid of 144×160×160 points and no rVV10.

```
* Integrated atomic properties
# Integrable properties 1 to 4
# Id   cp   ncp   Name  Z   mult     Volume            Pop             Lap          electrons
  1    1    1      Ti   22  --   7.31352912E+01  1.93967101E+01  4.59356732E+00  1.01606629E+01
  2    2    2      Ti   22  --   7.32430143E+01  1.94795258E+01  9.64399451E+00  1.01608836E+01
  3    3    3      Ti   22  --   7.31878394E+01  2.05120615E+01  1.13236966E+01  1.01609383E+01
  4    4    4      Ti   22  --   7.31763771E+01  1.97373362E+01  5.17490306E+00  1.01617924E+01
  5    5    5      Ti   22  --   7.31946583E+01  1.99309523E+01  7.97762201E+00  1.01614797E+01
  6    6    6      Ti   22  --   7.32322612E+01  2.60613891E+01  2.26452491E+01  1.01614865E+01
  7    7    7      Br   35  --   2.65787379E+02  3.38890623E+01 -1.05974599E+00  7.42231079E+00
  8    8    8      Br   35  --   2.68913964E+02  3.40812085E+01 -2.78771276E+00  7.46014684E+00
  9    9    9      Br   35  --   2.64036294E+02  3.39891223E+01  4.35361917E-01  7.42414258E+00
  10   10   10     Br   35  --   2.68944140E+02  3.57856434E+01 -1.38346938E+00  7.45814581E+00
  11   11   11     Br   35  --   2.71456309E+02  3.42155759E+01 -4.72435557E+00  7.46154362E+00
  12   12   12     Br   35  --   2.60973425E+02  3.39885433E+01  3.61155264E+00  7.34528045E+00
  13   13   13     Br   35  --   2.69206738E+02  3.38530266E+01  4.70399937E-01  7.46050439E+00
  14   14   14     Br   35  --   2.72236013E+02  3.40918468E+01  8.13311346E-01  7.46029862E+00
  15   15   15     Br   35  --   2.65786860E+02  3.39112454E+01  5.42327178E-01  7.42480570E+00
  16   16   16     Br   35  --   2.71122942E+02  3.44045363E+01 -3.53591892E+00  7.46041832E+00
  17   17   17     Br   35  --   2.69170209E+02  3.38468587E+01 -2.43701851E-01  7.45847343E+00
  18   18   18     Br   35  --   2.71218858E+02  3.38896194E+01  6.30167101E-01  7.46192994E+00
  19   19   19     Br   35  --   2.66726969E+02  3.38630801E+01 -3.08036669E+00  7.45864140E+00
  20   20   20     Br   35  --   2.62233401E+02  3.43923091E+01  1.48856219E+00  7.42253624E+00
  21   21   21     Br   35  --   2.69385124E+02  3.41269866E+01  6.14715139E-01  7.45921542E+00
  22   22   22     Br   35  --   2.61928559E+02  3.47143406E+01  9.98205808E-01  7.34476770E+00
  23   23   23     Br   35  --   2.68782340E+02  3.53026220E+01 -3.63810836E+00  7.46257057E+00
  24   24   24     Br   35  --   2.70132833E+02  3.60412923E+01 -6.14159684E+00  7.46293522E+00
  25   25   25     Br   35  --   2.70869675E+02  3.39512323E+01 -6.67622028E-01  7.46240678E+00
  26   26   26     Br   35  --   2.69476607E+02  3.63841599E+01 -8.57276044E-01  7.45884635E+00
  27   27   27     Br   35  --   2.70210513E+02  3.46477227E+01 -1.07186254E+01  7.46096460E+00
  28   28   28     Br   35  --   2.66875869E+02  3.39257102E+01 -8.91295896E-01  7.42472021E+00
  29   29   29     Br   35  --   2.61623143E+02  3.61536636E+01  8.31155144E-01  7.34213639E+00
  30   30   30     Br   35  --   2.63656616E+02  3.38794570E+01  9.45442499E-01  7.42292026E+00
  31   31   31     Br   35  --   2.69071418E+02  3.50392526E+01 -2.92845102E+00  7.46041713E+00
  32   32   32     Br   35  --   2.69965864E+02  3.39299193E+01 -1.87526339E+00  7.45701853E+00
  33   33   33     Br   35  --   2.70660089E+02  3.40666700E+01 -2.28165614E+00  7.46116639E+00
  34   34   34     Br   35  --   2.70339135E+02  3.46464051E+01 -8.16942802E-01  7.45879558E+00
  35   35   35     Br   35  --   2.61498171E+02  3.37975665E+01  1.42628897E+01  7.34511631E+00
  36   36   36     Br   35  --   2.70164590E+02  3.40498119E+01 -3.95464789E+00  7.46125068E+00
  37   37   37     Br   35  --   2.62221934E+02  3.40848528E+01 -1.46145772E+00  7.42639081E+00
  38   38   38     Br   35  --   2.62332083E+02  3.39026204E+01 -6.32365584E-02  7.42444669E+00
  39   39   39     Br   35  --   2.69383637E+02  3.66916896E+01 -4.96404593E+00  7.46046669E+00
  40   40   40     Br   35  --   2.67154019E+02  3.39434258E+01 -9.85981356E+00  7.46136034E+00
  41   41   41     Br   35  --   2.68777916E+02  3.81395860E+01 -5.73718059E-01  7.45996760E+00
  42   42   42     Br   35  --   2.67433632E+02  3.42560984E+01  1.95094431E-02  7.46147666E+00
  43   43   43     Sn   50  --   1.27353336E+02  4.62203047E+01 -2.67361125E+00  1.22900771E+01
  44   44   44     Sn   50  --   1.27405749E+02  4.60641467E+01  1.77300934E-01  1.22901036E+01
  45   45   45     Pb   82  --   1.60772092E+02  8.31692851E+01 -1.60172935E+01  1.46340420E+01
------------------------------------------------------------------------------------------------
  Sum                            1.04844579E+04  1.54444848E+03 -4.02415878E-11  3.68000001E+02
```

critic2 took 14.3 s, reading the grids included, with 16 threads (Intel(R) Xeon(R) Processor).

Then they were found with those settings in the hybrid HSE06.

```
       N       E                     dE             d eps       ncg     rms          rms(c)
DAV:   1    -0.215110077310E+03   -0.21511E+03   -0.82744E+00  1648   0.238E+01    0.338E+00
DAV:   2    -0.214860793219E+03    0.24928E+00   -0.92420E-01  1744   0.662E+00    0.158E+00
DAV:   3    -0.214888552831E+03   -0.27760E-01   -0.29127E-01  1760   0.352E+00    0.119E+00
DAV:   4    -0.214872419130E+03    0.16134E-01   -0.49076E-02  1744   0.152E+00    0.795E-01
DAV:   5    -0.214864174937E+03    0.82442E-02   -0.16834E-02  1312   0.926E-01    0.507E-01
DAV:   6    -0.214865031739E+03   -0.85680E-03   -0.19154E-02  1272   0.507E-01    0.376E-01
DAV:   7    -0.214863978593E+03    0.10531E-02   -0.12127E-03   720   0.516E-01    0.266E-01
DAV:   8    -0.214863951307E+03    0.27286E-04   -0.11221E-03   640   0.317E-01    0.206E-01
DAV:   9    -0.214863879802E+03    0.71505E-04   -0.98292E-04   592   0.465E-01    0.151E-01
DAV:  10    -0.214863888134E+03   -0.83316E-05   -0.81813E-04   576   0.324E-01    0.114E-01
DAV:  11    -0.214863940437E+03   -0.52303E-04   -0.75651E-04   552   0.394E-01    0.850E-02
DAV:  12    -0.214864009417E+03   -0.68980E-04   -0.75924E-04   544   0.316E-01    0.662E-02
DAV:  13    -0.214864082998E+03   -0.73581E-04   -0.68890E-04   544   0.379E-01    0.489E-02
DAV:  14    -0.214864155198E+03   -0.72200E-04   -0.65286E-04   528   0.296E-01
   1 F= -.21486416E+03 E0= -.21486416E+03  d E =-.232341E-50
```

```
* Integrated atomic properties
# Integrable properties 1 to 4
# Id   cp   ncp   Name  Z   mult     Volume            Pop             Lap          electrons
  1    1    1      Ti   22  --   7.27464520E+01  1.93383720E+01  4.54991965E+00  1.01027947E+01
  2    2    2      Ti   22  --   7.28587303E+01  1.94217226E+01  9.84366375E+00  1.01032749E+01
  3    3    3      Ti   22  --   7.27885759E+01  2.04529551E+01  1.16812972E+01  1.01028132E+01
  4    4    4      Ti   22  --   7.27888804E+01  1.96792080E+01  5.33354835E+00  1.01040556E+01
  5    5    5      Ti   22  --   7.28002247E+01  1.98722113E+01  8.22973575E+00  1.01036202E+01
  6    6    6      Ti   22  --   7.28222010E+01  2.60017156E+01  2.38720479E+01  1.01033157E+01
  7    7    7      Br   35  --   2.65972541E+02  3.38927060E+01 -8.08174787E-01  7.42601075E+00
  8    8    8      Br   35  --   2.68986106E+02  3.40952173E+01 -2.92280327E+00  7.47403651E+00
  9    9    9      Br   35  --   2.64097619E+02  3.39936648E+01  5.00235730E-01  7.42854397E+00
  10   10   10     Br   35  --   2.69170125E+02  3.58000567E+01 -1.40711189E+00  7.47245103E+00
  11   11   11     Br   35  --   2.71626511E+02  3.42298931E+01 -4.93960381E+00  7.47598575E+00
  12   12   12     Br   35  --   2.61394999E+02  3.39967616E+01  4.15116132E+00  7.35324926E+00
  13   13   13     Br   35  --   2.69378403E+02  3.38677856E+01  4.01125238E-01  7.47516568E+00
  14   14   14     Br   35  --   2.72488289E+02  3.41065772E+01  8.32217283E-01  7.47441588E+00
  15   15   15     Br   35  --   2.65897519E+02  3.39149805E+01  5.73681340E-01  7.42843673E+00
  16   16   16     Br   35  --   2.71200795E+02  3.44188629E+01 -3.52318076E+00  7.47442578E+00
  17   17   17     Br   35  --   2.69321158E+02  3.38610967E+01 -2.76458676E-01  7.47263583E+00
  18   18   18     Br   35  --   2.71530711E+02  3.39036177E+01  5.53170577E-01  7.47612624E+00
  19   19   19     Br   35  --   2.66808206E+02  3.38776681E+01 -3.17988765E+00  7.47298344E+00
  20   20   20     Br   35  --   2.62272879E+02  3.43967667E+01  1.70875196E+00  7.42675541E+00
  21   21   21     Br   35  --   2.69622808E+02  3.41418860E+01  7.02792149E-01  7.47347408E+00
  22   22   22     Br   35  --   2.62437316E+02  3.47223109E+01 -3.97689887E+00  7.35257193E+00
  23   23   23     Br   35  --   2.68923975E+02  3.53170796E+01 -3.70237694E+00  7.47686968E+00
  24   24   24     Br   35  --   2.70359101E+02  3.60555499E+01 -6.32351696E+00  7.47736333E+00
  25   25   25     Br   35  --   2.71117879E+02  3.39654341E+01 -7.28760181E-01  7.47669898E+00
  26   26   26     Br   35  --   2.69644784E+02  3.63988563E+01 -7.65407812E-01  7.47345888E+00
  27   27   27     Br   35  --   2.70294953E+02  3.46624765E+01 -1.11698525E+01  7.47497901E+00
  28   28   28     Br   35  --   2.67068978E+02  3.39292085E+01 -4.84269676E-01  7.42825403E+00
  29   29   29     Br   35  --   2.62129798E+02  3.61618374E+01  6.76202979E-01  7.35018318E+00
  30   30   30     Br   35  --   2.63727787E+02  3.38841999E+01  8.42806178E-01  7.42745253E+00
  31   31   31     Br   35  --   2.69202706E+02  3.50530846E+01 -2.83045127E+00  7.47427462E+00
  32   32   32     Br   35  --   2.70266667E+02  3.39440675E+01 -2.13640842E+00  7.47120181E+00
  33   33   33     Br   35  --   2.70808585E+02  3.40810394E+01 -2.56275396E+00  7.47528323E+00
  34   34   34     Br   35  --   2.70504877E+02  3.46606279E+01 -9.08797592E-01  7.47310392E+00
  35   35   35     Br   35  --   2.62012746E+02  3.38055389E+01  1.28405618E+01  7.35296100E+00
  36   36   36     Br   35  --   2.70251986E+02  3.40642945E+01 -4.05800157E+00  7.47556830E+00
  37   37   37     Br   35  --   2.62245317E+02  3.40888703E+01 -1.44535757E+00  7.43023718E+00
  38   38   38     Br   35  --   2.62375403E+02  3.39073375E+01 -7.40891108E-02  7.42884005E+00
  39   39   39     Br   35  --   2.69595226E+02  3.67059872E+01 -5.10374386E+00  7.47462102E+00
  40   40   40     Br   35  --   2.67289750E+02  3.39583378E+01 -1.04410756E+01  7.47553233E+00
  41   41   41     Br   35  --   2.68942447E+02  3.81541185E+01 -6.35203926E-01  7.47448805E+00
  42   42   42     Br   35  --   2.67500530E+02  3.42705725E+01 -2.69080050E-02  7.47570377E+00
  43   43   43     Sn   50  --   1.26624858E+02  4.62094182E+01 -2.93489753E+00  1.22792487E+01
  44   44   44     Sn   50  --   1.26670906E+02  4.60529615E+01 -1.39581166E-01  1.22790780E+01
  45   45   45     Pb   82  --   1.57887580E+02  8.31316810E+01 -9.78734590E+00  1.45974568E+01
------------------------------------------------------------------------------------------------
  Sum                            1.04844579E+04  1.54444862E+03 -6.03979089E-11  3.68000001E+02
```

The error bar is the root of the sum of the squares of the two changes in each element's mean. It covers the settings and the choice between these two functionals, and not the choice of how to divide space.

| Element | First run (e) | Lighter settings (e) | HSE06 (e) | ± |
| --- | --- | --- | --- | --- |
| Ti | +1.841 | +1.839 | +1.897 | 0.058 |
| Sn | +1.715 | +1.710 | +1.721 | 0.012 |
| Pb | +1.368 | +1.366 | +1.402 | 0.037 |
| Br | -0.440 | -0.439 | -0.451 | 0.011 |

Hirshfeld's rule divides space otherwise. It shares the density at each point among the atoms in proportion to their free, neutral densities, and usually gives smaller charges. Here it was applied to the smooth valence density of the first run.

```
* Integrated atomic properties
# Integrable properties 1 to 4
# Id   cp   ncp   Name  Z   mult     Volume            Pop             Lap          electrons
  1    1    1      Ti   22  --   2.19694439E+02  2.13652959E+01  2.51861905E+00  1.16456219E+01
  2    2    2      Ti   22  --   2.21685863E+02  2.22978569E+01  2.51106902E+00  1.16441876E+01
  3    3    3      Ti   22  --   2.20236472E+02  2.36816650E+01  2.47311628E+00  1.16451509E+01
  4    4    4      Ti   22  --   2.19948273E+02  2.13484244E+01  2.51541227E+00  1.16446948E+01
  5    5    5      Ti   22  --   2.20138896E+02  2.19565907E+01  2.52487241E+00  1.16443967E+01
  6    6    6      Ti   22  --   2.20985941E+02  2.49103167E+01  2.44559586E+00  1.16448496E+01
  7    7    7      Br   35  --   2.36201442E+02  3.47604181E+01 -4.71272640E-01  7.10640811E+00
  8    8    8      Br   35  --   2.31970315E+02  3.40874811E+01 -6.26353924E-01  7.09018980E+00
  9    9    9      Br   35  --   2.33236713E+02  3.35639750E+01 -5.09007460E-01  7.09861806E+00
  10   10   10     Br   35  --   2.33821244E+02  3.43316030E+01 -6.04357585E-01  7.09550019E+00
  11   11   11     Br   35  --   2.35407020E+02  3.35903646E+01 -6.07641060E-01  7.09447065E+00
  12   12   12     Br   35  --   2.32885216E+02  3.40983640E+01 -4.10729855E-01  7.10156413E+00
  13   13   13     Br   35  --   2.33795786E+02  3.39140184E+01 -6.18327138E-01  7.09296257E+00
  14   14   14     Br   35  --   2.36582914E+02  3.39438016E+01 -5.90681515E-01  7.09699780E+00
  15   15   15     Br   35  --   2.35448540E+02  3.37203453E+01 -4.97222009E-01  7.10344916E+00
  16   16   16     Br   35  --   2.33873506E+02  3.67373652E+01 -6.29486188E-01  7.08978676E+00
  17   17   17     Br   35  --   2.33298252E+02  3.37613909E+01 -6.13339485E-01  7.09268734E+00
  18   18   18     Br   35  --   2.36921964E+02  3.36324635E+01 -5.99135605E-01  7.10170333E+00
  19   19   19     Br   35  --   2.30455054E+02  3.35749287E+01 -6.25371867E-01  7.08868713E+00
  20   20   20     Br   35  --   2.31853489E+02  3.57586658E+01 -5.05368865E-01  7.09801852E+00
  21   21   21     Br   35  --   2.34543889E+02  3.40500523E+01 -5.89827602E-01  7.09723631E+00
  22   22   22     Br   35  --   2.35138462E+02  3.61797000E+01 -4.01405044E-01  7.10506099E+00
  23   23   23     Br   35  --   2.32847926E+02  4.19356282E+01 -6.40319860E-01  7.09427234E+00
  24   24   24     Br   35  --   2.34719142E+02  3.37983064E+01 -5.97311323E-01  7.09853496E+00
  25   25   25     Br   35  --   2.35732989E+02  3.38734437E+01 -6.09501830E-01  7.09813621E+00
  26   26   26     Br   35  --   2.33650061E+02  3.36501836E+01 -6.12055786E-01  7.09269265E+00
  27   27   27     Br   35  --   2.32964189E+02  3.38375209E+01 -6.09874161E-01  7.08995870E+00
  28   28   28     Br   35  --   2.37168108E+02  3.44556654E+01 -4.89097988E-01  7.10755708E+00
  29   29   29     Br   35  --   2.34340927E+02  3.37420246E+01 -3.93083909E-01  7.10536486E+00
  30   30   30     Br   35  --   2.33601037E+02  3.49591960E+01 -5.07063922E-01  7.09714984E+00
  31   31   31     Br   35  --   2.32943403E+02  3.40772324E+01 -6.16422668E-01  7.09372023E+00
  32   32   32     Br   35  --   2.35279252E+02  3.37844174E+01 -5.96209856E-01  7.09819556E+00
  33   33   33     Br   35  --   2.33979215E+02  3.59866367E+01 -6.21551400E-01  7.09336448E+00
  34   34   34     Br   35  --   2.34148603E+02  3.47570877E+01 -6.04119661E-01  7.09331518E+00
  35   35   35     Br   35  --   2.34475149E+02  3.49170016E+01 -3.99698706E-01  7.10631233E+00
  36   36   36     Br   35  --   2.33204154E+02  3.38447063E+01 -6.24122346E-01  7.09072618E+00
  37   37   37     Br   35  --   2.31609728E+02  3.37017458E+01 -5.01486836E-01  7.10068915E+00
  38   38   38     Br   35  --   2.31658506E+02  3.35989098E+01 -5.11307356E-01  7.09885887E+00
  39   39   39     Br   35  --   2.33688428E+02  3.35536816E+01 -6.06419581E-01  7.09708804E+00
  40   40   40     Br   35  --   2.31016214E+02  3.37170346E+01 -5.99561467E-01  7.09381651E+00
  41   41   41     Br   35  --   2.32740741E+02  3.37285122E+01 -6.09043712E-01  7.09308296E+00
  42   42   42     Br   35  --   2.30774475E+02  3.39442198E+01 -6.28873180E-01  7.09075947E+00
  43   43   43     Sn   50  --   2.40925023E+02  6.23480122E+01  1.87487070E+00  1.35436642E+01
  44   44   44     Sn   50  --   2.41512230E+02  5.09542826E+01  1.90199360E+00  1.35434134E+01
  45   45   45     Pb   82  --   2.63354695E+02  7.71084865E+01  1.51110419E+00  1.55570831E+01
------------------------------------------------------------------------------------------------
  Sum                            1.04844579E+04  1.56553902E+03 -6.99249991E-10  3.67999999E+02
```

critic2 took 29.4 s, reading the grids included, with 16 threads (AMD EPYC).

| Element | Valence | Mean N | Hirshfeld charge (e) | Bader charge (e) |
| --- | --- | --- | --- | --- |
| Ti | 12 | 11.645 | +0.355 | +1.841 |
| Sn | 14 | 13.544 | +0.456 | +1.715 |
| Pb | 16 | 15.557 | +0.443 | +1.368 |
| Br | 7 | 7.097 | -0.097 | -0.440 |

The nominal charges are oxidation states that were assumed with the composition, and not calculated, so they need not be this structure's. Against them the mean Bader charges are Ti +1.84 for +4 (46%), Sn +1.72 for +4 (43%), Pb +1.37 for +4 (34%) and Br -0.44 for -1 (44%).

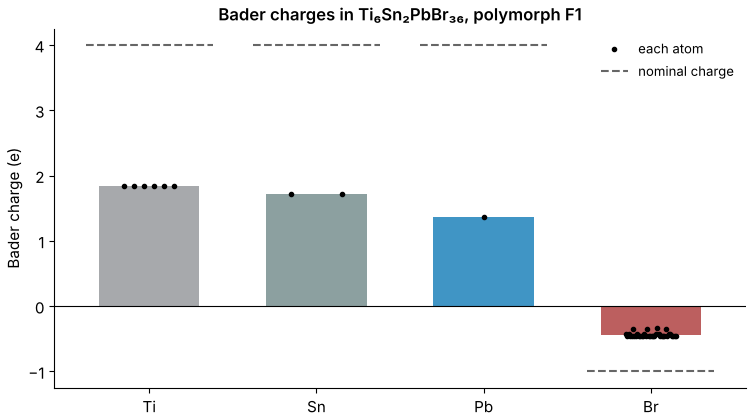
Ordering F1-18 (P1). The Bader charge of each atom (dots) and each element's mean (bars), with the assumed nominal charges (dashed).

Neighbours are pairs with no third atom in the sphere that they span, and within 1.2 times either atom's nearest distance, with each distance scaled by the two covalent radii. A contact with under a fifth of the density of the densest one between the same elements is left out, as is one whose line dips twice. Along each pair's straight line the density of all electrons was interpolated, and its least value found. That lies close to the bond critical point of an unbent bond. It is low where closed shells touch, and higher where electrons are shared. Its place divides the distance into two radii.

| Pair | Distance (Å) | In the cell | Least density (e/Å³) | First radius (Å) | Second radius (Å) |
| --- | --- | --- | --- | --- | --- |
| Ti4–Br26 | 2.319 | 1 | 0.617 | 1.07 | 1.25 |
| Ti5–Br4 | 2.321 | 1 | 0.615 | 1.07 | 1.25 |
| Ti1–Br12 | 2.322 | 1 | 0.612 | 1.07 | 1.25 |
| Ti3–Br28 | 2.322 | 1 | 0.614 | 1.07 | 1.25 |
| Ti5–Br11 | 2.322 | 1 | 0.614 | 1.07 | 1.25 |
| Ti6–Br8 | 2.322 | 1 | 0.614 | 1.07 | 1.25 |
| Ti6–Br15 | 2.322 | 1 | 0.613 | 1.07 | 1.25 |
| Ti1–Br25 | 2.323 | 1 | 0.612 | 1.07 | 1.25 |
| Ti1–Br2 | 2.323 | 1 | 0.612 | 1.07 | 1.25 |
| Ti1–Br19 | 2.323 | 1 | 0.611 | 1.07 | 1.25 |
| Ti2–Br33 | 2.323 | 1 | 0.612 | 1.07 | 1.25 |
| Ti2–Br27 | 2.323 | 1 | 0.612 | 1.07 | 1.25 |
| Ti2–Br20 | 2.323 | 1 | 0.612 | 1.07 | 1.25 |
| Ti2–Br10 | 2.323 | 1 | 0.612 | 1.07 | 1.25 |
| Ti3–Br35 | 2.323 | 1 | 0.612 | 1.07 | 1.25 |
| Ti3–Br5 | 2.323 | 1 | 0.610 | 1.05 | 1.28 |
| Ti3–Br18 | 2.323 | 1 | 0.610 | 1.05 | 1.28 |
| Ti4–Br36 | 2.323 | 1 | 0.611 | 1.07 | 1.25 |
| Ti4–Br13 | 2.323 | 1 | 0.612 | 1.07 | 1.25 |
| Ti5–Br30 | 2.323 | 1 | 0.610 | 1.05 | 1.28 |
| Ti6–Br21 | 2.323 | 1 | 0.612 | 1.07 | 1.25 |
| Ti4–Br7 | 2.324 | 1 | 0.609 | 1.05 | 1.28 |
| Ti5–Br17 | 2.324 | 1 | 0.610 | 1.05 | 1.28 |
| Ti6–Br34 | 2.324 | 1 | 0.610 | 1.05 | 1.28 |
| Sn1–Br1 | 2.453 | 1 | 0.570 | 1.15 | 1.30 |
| Sn1–Br31 | 2.457 | 1 | 0.566 | 1.15 | 1.30 |
| Sn1–Br14 | 2.457 | 1 | 0.566 | 1.15 | 1.30 |
| Sn2–Br22 | 2.457 | 1 | 0.567 | 1.15 | 1.30 |
| Sn2–Br9 | 2.458 | 1 | 0.566 | 1.16 | 1.30 |
| Sn1–Br24 | 2.459 | 1 | 0.564 | 1.16 | 1.30 |
| Sn2–Br3 | 2.459 | 1 | 0.565 | 1.16 | 1.30 |
| Sn2–Br32 | 2.460 | 1 | 0.564 | 1.16 | 1.30 |
| Pb–Br23 | 2.552 | 1 | 0.519 | 1.25 | 1.30 |
| Pb–Br6 | 2.554 | 1 | 0.517 | 1.25 | 1.30 |
| Pb–Br29 | 2.555 | 1 | 0.516 | 1.25 | 1.30 |
| Pb–Br16 | 2.557 | 1 | 0.515 | 1.25 | 1.30 |

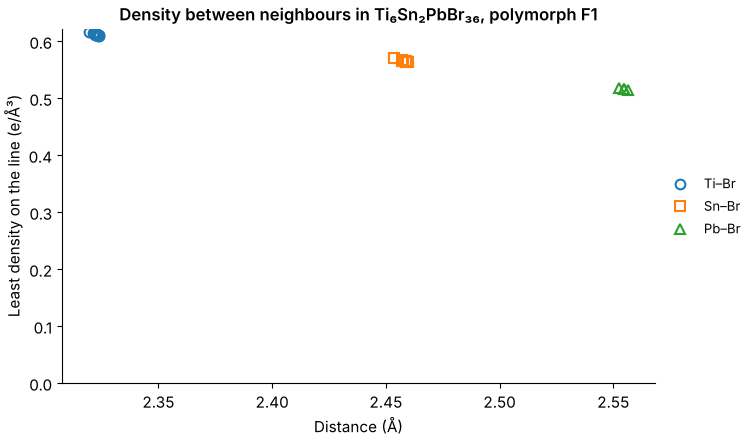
Ordering F1-18 (P1). The least electron density on the straight line between each pair of neighbours, against their distance.

This is the density in e/Å³ along the densest contact of each pair of elements, against the share of the way from the first atom to the second.

| Share | Ti–Br, 2.32 Å | Sn–Br, 2.45 Å | Pb–Br, 2.55 Å |
| --- | --- | --- | --- |
| 0.15 | 10.3 | 25.3 | 29.7 |
| 0.20 | 6.96 | 13.3 | 13.2 |
| 0.25 | 3.86 | 5.5 | 5.78 |
| 0.30 | 1.97 | 2.25 | 2.54 |
| 0.35 | 1.07 | 1.08 | 1.24 |
| 0.40 | 0.712 | 0.686 | 0.739 |
| 0.45 | 0.617 | 0.577 | 0.557 |
| 0.50 | 0.658 | 0.585 | 0.519 |
| 0.55 | 0.786 | 0.666 | 0.569 |
| 0.60 | 0.985 | 0.816 | 0.699 |
| 0.65 | 1.26 | 1.04 | 0.908 |
| 0.70 | 1.68 | 1.38 | 1.23 |
| 0.75 | 2.75 | 2.16 | 1.89 |
| 0.80 | 7.42 | 5.55 | 4.57 |
| 0.85 | 29 | 22.8 | 19 |

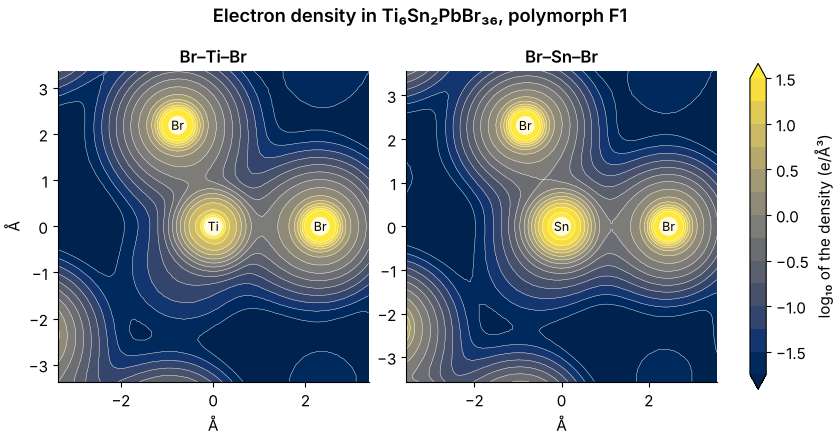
Ordering F1-18 (P1). The density of all electrons in planes through Br–Ti–Br and Br–Sn–Br, with contours a quarter of a decade apart. Atoms within 0.35 Å of a plane are labelled.

The electron localisation function, ELF, is near 1 where electrons pair, 0.5 in a uniform gas, and near 0 between closed shells. It was found from the smooth valence orbitals on a grid of 70×80×80 points, so it is only qualitative near a nucleus, and means nothing inside the cores. These are its values along the same lines.

| Share | Ti–Br | Sn–Br | Pb–Br |
| --- | --- | --- | --- |
| 0.25 | 0.76 | 0.11 | 0.15 |
| 0.30 | 0.58 | 0.22 | 0.25 |
| 0.35 | 0.35 | 0.30 | 0.36 |
| 0.40 | 0.25 | 0.33 | 0.38 |
| 0.45 | 0.35 | 0.41 | 0.36 |
| 0.50 | 0.57 | 0.58 | 0.45 |
| 0.55 | 0.74 | 0.72 | 0.61 |
| 0.60 | 0.82 | 0.78 | 0.72 |
| 0.65 | 0.84 | 0.79 | 0.76 |
| 0.70 | 0.82 | 0.77 | 0.76 |
| 0.75 | 0.78 | 0.72 | 0.72 |

| Pair | Mean ELF where the density is least |
| --- | --- |
| Ti–Br | 0.37 |
| Sn–Br | 0.47 |
| Pb–Br | 0.42 |

Its maxima above 0.6 that lie over 0.45 Å from every nucleus mark bonding pairs, lone pairs, or the closed outer shell of an anion or a cation. One this close to a heavy atom can lie inside its core. In a void with almost no density the function is unreliable. Those over 0.5 Å beyond the nearest atom's covalent radius aren't listed. This is the highest beside each site.

| Nearest site | ELF | Fractional position | Distance (Å) | Next nearest | Its distance (Å) |
| --- | --- | --- | --- | --- | --- |
| Br16 | 0.91 | 0.629 0.888 0.038 | 0.82 | Pb | 2.84 |
| Br23 | 0.91 | 0.429 0.712 0.212 | 0.82 | Pb | 2.86 |
| Br29 | 0.91 | 0.529 0.688 0.850 | 0.86 | Pb | 2.85 |
| Br22 | 0.91 | 0.129 0.862 0.050 | 0.83 | Sn2 | 2.76 |
| Br9 | 0.91 | 0.200 0.612 0.825 | 0.82 | Sn2 | 2.77 |
| Br6 | 0.91 | 0.857 0.462 0.062 | 0.81 | Pb | 2.87 |
| Br32 | 0.91 | 0.371 0.812 0.612 | 0.83 | Sn2 | 2.80 |
| Br1 | 0.91 | 0.029 0.662 0.112 | 0.85 | Sn1 | 2.78 |
| Br3 | 0.91 | 0.957 0.050 0.862 | 0.81 | Sn2 | 2.77 |
| Br24 | 0.91 | 0.200 0.488 0.400 | 0.83 | Sn1 | 2.77 |
| Br14 | 0.91 | 0.071 0.825 0.388 | 0.83 | Sn1 | 2.80 |
| Br31 | 0.91 | 0.757 0.625 0.488 | 0.84 | Sn1 | 2.79 |
| Br26 | 0.90 | 0.314 0.550 0.025 | 0.81 | Ti4 | 2.82 |
| Br27 | 0.90 | 0.629 0.388 0.175 | 0.81 | Ti2 | 2.80 |
| Br28 | 0.90 | 0.200 0.112 0.675 | 0.83 | Ti3 | 2.81 |
| Br33 | 0.90 | 0.829 0.950 0.200 | 0.82 | Ti2 | 2.81 |
| Br2 | 0.90 | 0.657 0.225 0.662 | 0.82 | Ti1 | 2.87 |
| Br4 | 0.90 | 0.557 0.788 0.300 | 0.83 | Ti5 | 2.79 |
| Br34 | 0.90 | 0.486 0.500 0.725 | 0.82 | Ti6 | 2.87 |
| Br25 | 0.90 | 0.686 0.975 0.450 | 0.82 | Ti1 | 2.82 |
| Br10 | 0.90 | 0.814 0.162 0.388 | 0.81 | Ti2 | 2.80 |
| Br35 | 0.90 | 0.786 0.350 0.888 | 0.83 | Ti3 | 2.83 |
| Br11 | 0.90 | 0.114 0.025 0.550 | 0.82 | Ti5 | 2.81 |
| Br20 | 0.90 | 0.057 0.138 0.950 | 0.82 | Ti2 | 2.84 |
| Br21 | 0.90 | 0.514 0.275 0.500 | 0.81 | Ti6 | 2.87 |
| Br7 | 0.90 | 0.100 0.375 0.212 | 0.81 | Ti4 | 2.84 |
| Br15 | 0.90 | 0.271 0.712 0.538 | 0.80 | Ti6 | 2.82 |
| Br8 | 0.90 | 0.686 0.538 0.288 | 0.81 | Ti6 | 2.78 |
| Br13 | 0.90 | 0.343 0.338 0.775 | 0.82 | Ti4 | 2.89 |
| Br17 | 0.90 | 0.300 0.050 0.125 | 0.82 | Ti5 | 2.83 |
| Br18 | 0.90 | 0.043 0.538 0.612 | 0.84 | Ti3 | 2.82 |
| Br5 | 0.90 | 0.029 0.300 0.450 | 0.82 | Ti3 | 2.83 |
| Br19 | 0.90 | 0.471 0.000 0.888 | 0.82 | Ti1 | 2.79 |
| Br30 | 0.90 | 0.314 0.225 0.338 | 0.81 | Ti5 | 2.86 |
| Br12 | 0.90 | 0.900 0.788 0.625 | 0.80 | Ti1 | 2.84 |
| Br36 | 0.90 | 0.529 0.112 0.012 | 0.81 | Ti4 | 2.80 |
| Ti6 | 0.86 | 0.457 0.500 0.538 | 0.52 | Br34 | 2.18 |
| Ti5 | 0.86 | 0.286 0.038 0.338 | 0.53 | Br11 | 2.17 |
| Ti1 | 0.86 | 0.629 0.038 0.662 | 0.49 | Br2 | 2.17 |
| Ti3 | 0.86 | 0.043 0.338 0.638 | 0.49 | Br18 | 2.14 |
| Ti4 | 0.86 | 0.371 0.338 0.962 | 0.49 | Br13 | 2.15 |
| Ti2 | 0.86 | 0.843 0.200 0.162 | 0.48 | Br20 | 2.17 |

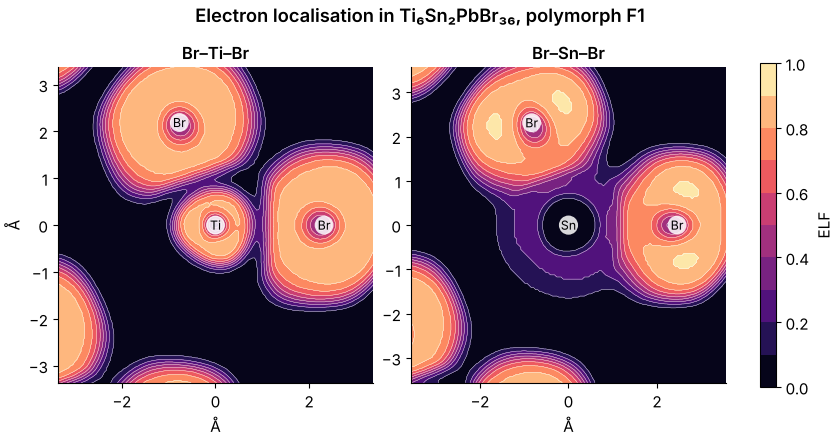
Ordering F1-18 (P1). The electron localisation function of the valence electrons in planes through Br–Ti–Br and Br–Sn–Br. Atoms within 0.35 Å of a plane are labelled, and values inside their cores mean nothing. Any specks or ragged edges where the density is low are numerical noise.

VASP averages an electron's electrostatic energy in the smooth density over a small sphere round each nucleus. Between atoms of one element, a lower energy tends to bind the core electrons more tightly. It isn't a core level, which also feels exchange and correlation, and the true shape of the atom's own shells inside its sphere. So calculated core levels can split by more or less. These are VASP's values in eV, with the atoms in order of atomic number.

```
 average (electrostatic) potential at core
       1-110.0294       2-110.0402       3-110.0335       4-110.0432       5-110.0445
       6-110.0324       7 -69.8408       8 -69.7617       9 -69.8413      10 -69.7676
      11 -69.7471      12 -69.8147      13 -69.7661      14 -69.7455      15 -69.8376
      16 -69.7651      17 -69.7692      18 -69.7357      19 -69.7798      20 -69.8596
      21 -69.7552      22 -69.8124      23 -69.7649      24 -69.7466      25 -69.7396
      26 -69.7641      27 -69.7629      28 -69.8308      29 -69.8175      30 -69.8535
      31 -69.7581      32 -69.7625      33 -69.7595      34 -69.7547      35 -69.8084
      36 -69.7643      37 -69.8418      38 -69.8500      39 -69.7626      40 -69.7665
      41 -69.7590      42 -69.7700      43 -86.7646      44 -86.7555      45 -61.6925
```

| Site | Energy at the core (eV) | Below the element's mean (eV) | Madelung potential of the Bader charges (V) | Of the nominal charges (V) |
| --- | --- | --- | --- | --- |
| Ti1 | -110.029 | -0.01 | -13.02 | -28.38 |
| Ti2 | -110.040 | 0.00 | -12.99 | -28.40 |
| Ti3 | -110.034 | 0.00 | -13.03 | -28.41 |
| Ti4 | -110.043 | +0.01 | -13.00 | -28.46 |
| Ti5 | -110.044 | +0.01 | -13.03 | -28.46 |
| Ti6 | -110.032 | 0.00 | -12.99 | -28.40 |
| Sn1 | -86.765 | 0.00 | -11.61 | -27.12 |
| Sn2 | -86.755 | 0.00 | -11.58 | -27.01 |
| Pb | -61.693 | 0.00 | -9.33 | -26.20 |
| Br1 | -69.841 | +0.06 | +4.11 | +9.78 |
| Br2 | -69.762 | -0.02 | +4.76 | +10.16 |
| Br3 | -69.841 | +0.06 | +4.09 | +9.55 |
| Br4 | -69.768 | -0.02 | +4.78 | +10.33 |
| Br5 | -69.747 | -0.04 | +4.81 | +10.29 |
| Br6 | -69.815 | +0.03 | +2.84 | +9.07 |
| Br7 | -69.766 | -0.02 | +4.82 | +10.25 |
| Br8 | -69.746 | -0.04 | +4.83 | +10.44 |
| Br9 | -69.838 | +0.05 | +4.10 | +9.74 |
| Br10 | -69.765 | -0.02 | +4.80 | +10.25 |
| Br11 | -69.769 | -0.02 | +4.77 | +10.19 |
| Br12 | -69.736 | -0.05 | +4.85 | +10.53 |
| Br13 | -69.780 | 0.00 | +4.76 | +10.14 |
| Br14 | -69.860 | +0.08 | +4.07 | +9.47 |
| Br15 | -69.755 | -0.03 | +4.84 | +10.33 |
| Br16 | -69.812 | +0.03 | +2.86 | +9.17 |
| Br17 | -69.765 | -0.02 | +4.79 | +10.31 |
| Br18 | -69.747 | -0.04 | +4.82 | +10.42 |
| Br19 | -69.740 | -0.04 | +4.83 | +10.47 |
| Br20 | -69.764 | -0.02 | +4.82 | +10.29 |
| Br21 | -69.763 | -0.02 | +4.80 | +10.23 |
| Br22 | -69.831 | +0.05 | +4.14 | +9.86 |
| Br23 | -69.817 | +0.03 | +2.86 | +9.17 |
| Br24 | -69.853 | +0.07 | +4.07 | +9.48 |
| Br25 | -69.758 | -0.03 | +4.79 | +10.22 |
| Br26 | -69.763 | -0.02 | +4.82 | +10.48 |
| Br27 | -69.760 | -0.02 | +4.80 | +10.34 |
| Br28 | -69.755 | -0.03 | +4.78 | +10.24 |
| Br29 | -69.808 | +0.02 | +2.88 | +9.20 |
| Br30 | -69.764 | -0.02 | +4.78 | +10.19 |
| Br31 | -69.842 | +0.06 | +4.09 | +9.50 |
| Br32 | -69.850 | +0.07 | +4.09 | +9.51 |
| Br33 | -69.763 | -0.02 | +4.86 | +10.36 |
| Br34 | -69.766 | -0.02 | +4.83 | +10.25 |
| Br35 | -69.759 | -0.03 | +4.76 | +10.27 |
| Br36 | -69.770 | -0.01 | +4.79 | +10.18 |

The Madelung potentials are Ewald sums over point charges at the other nuclei. A higher one binds electrons more tightly, but it leaves out the atom's own charge and the shapes of its neighbours, so it need not follow small shifts. Their energy, E = ½ Σ qV, is -2.97 eV per atom with the Bader charges and -15.16 with the nominal ones.

### Means over the orderings

The weights are scaled to add to one: 0.578, 0.275 and 0.147. The spread is the weighted standard deviation.

| Element | Bader charge (e) | Spread between orderings (e) | Volume (Å³) |
| --- | --- | --- | --- |
| Ti | +1.841 | 0.000 | 10.82 |
| Sn | +1.717 | 0.001 | 18.82 |
| Pb | +1.369 | 0.001 | 23.82 |
| Br | -0.440 | 0.000 | 39.67 |

| Pair | Distance (Å) | Least density (e/Å³) | Orderings that have it |
| --- | --- | --- | --- |
| Ti–Br | 2.322 | 0.612 | F1-10 (P1), F1-1 (I222) and F1-18 (P1) |
| Sn–Br | 2.457 | 0.566 | F1-10 (P1), F1-1 (I222) and F1-18 (P1) |
| Pb–Br | 2.554 | 0.518 | F1-10 (P1), F1-1 (I222) and F1-18 (P1) |

## Elastic constants of Ti6Sn2PbBr36, polymorph F1

The elastic tensor says how hard the crystal is to deform in each way, and so whether it is mechanically stable, how stiff a polycrystal or a film of it would be, and how fast sound travels in it. It is found here by straining the cell a little, relaxing the atoms and reading the stress.

This polymorph has several orderings, and the values are for one of them: F1-10, 45 atoms in P1, standing for 51% of the weight at 300 K.

### The set-up

The calculations are in VASP, with the projector augmented-wave method, plane waves up to 600 eV and r²SCAN+rVV10. The cell has 45 atoms, and its k-mesh is 2×2×2, centred on Γ. There is no spin polarisation or spin–orbit coupling. Every distorted cell keeps that mesh and the same Fourier grids, of which the finer is 160×192×192, so that the errors of the grids cancel between cells. VASP calculates one fixed geometry at a time, which is called a point, and a quasi-Newton optimiser outside it moves the atoms between points, with a first guess at the curvatures that it corrects as it goes. The first point of a run starts from rough orbitals in PBE.

These settings move the minimum a little, so the cell was relaxed again, from where an earlier relaxation had ended, and then the atoms alone. The points' volumes were 1555.23, 1586.53, 1555.26, 1555.26, 1555.26, 1555.26, 1555.26, 1555.26, 1555.26, 1555.26, 1555.26, 1555.26, 1555.26, 1555.26, 1555.26, 1555.26 and 1555.26 Å³. The second is a deliberate change, which tests the stress against the energy. A soft crystal's stress depends strongly on where its atoms sit, so the limit on forces is 3 meV/Å, or 6 after eight points. VASP's input for the last of these points was:

```
ENCUT = 600
PREC = Normal
LASPH = True
GGA_COMPAT = False
LMAXMIX = 6
LREAL = False
ISIF = 2
ALGO = Normal
EDIFF = 2.25e-06
NELM = 100
NELMIN = 14
NBANDS = 225
ISMEAR = 0
SIGMA = 0.03
NGXF = 160
NGYF = 192
NGZF = 192
NGX = 72
NGY = 90
NGZ = 90
AMIX = 0.4
AMIX_MAG = 0.6
BMIX_MAG = 0.3
AMIN = 0.1
METAGGA = R2SCAN
LUSE_VDW = True
IVDW_NL = 2
BPARAM = 11.95
CPARAM = 0.0093
```

The run was last resumed at point 16, which starts the electrons afresh. There they settled in these cycles, whose columns are the step, the energy in eV, its change, the change of the band energy, the number of evaluations, and the residuals of the orbitals and of the density:

```
DAV:   1    -0.716137465428E+03   -0.71614E+03   -0.80551E+00  6760   0.265E+01    0.814E+00
DAV:   2    -0.715367341540E+03    0.77012E+00   -0.44061E+00  7152   0.260E+01    0.823E+00
DAV:   3    -0.714025446668E+03    0.13419E+01   -0.90873E-01  6904   0.172E+01    0.130E+00
DAV:   4    -0.714072408654E+03   -0.46962E-01   -0.26771E-01  7232   0.306E+00    0.661E-01
DAV:   5    -0.714071673218E+03    0.73544E-03   -0.49257E-02  7192   0.150E+00    0.414E-01
DAV:   6    -0.714071182753E+03    0.49046E-03   -0.10114E-02  7176   0.802E-01    0.211E-01
DAV:   7    -0.714071145047E+03    0.37706E-04   -0.30160E-03  7120   0.545E-01    0.157E-01
DAV:   8    -0.714070611563E+03    0.53348E-03   -0.77445E-04  6984   0.361E-01    0.278E-02
DAV:   9    -0.714070607574E+03    0.39885E-05   -0.24739E-04  7112   0.665E-02    0.142E-02
DAV:  10    -0.714070592907E+03    0.14668E-04   -0.25300E-05  5800   0.387E-02    0.133E-02
DAV:  11    -0.714070602909E+03   -0.10002E-04   -0.14508E-05  4144   0.189E-02    0.443E-03
DAV:  12    -0.714070602777E+03    0.13140E-06   -0.26307E-06  2880   0.193E-02    0.260E-03
DAV:  13    -0.714070602779E+03   -0.12187E-08   -0.17217E-06  2880   0.170E-02    0.172E-03
DAV:  14    -0.714070602313E+03    0.46588E-06   -0.14665E-06  2880   0.149E-02
```

For each point the next listing has VASP's last cycle, its energy in eV and its stress, and then the largest force. The stress is in kbar, in the order xx, yy, zz, xy, yz, zx, and is positive in compression. Below, stresses are multiplied by −0.1, to be in GPa and positive in tension, and are put in the order xx, yy, zz, yz, xz, xy.

```
point 1
DAV:  12    -0.714069266493E+03    0.17553E-05   -0.24191E-06  2880   0.210E-02
   1 F= -.71406927E+03 E0= -.71406927E+03  d E =-.161124E-20
  in kB      -1.10610    -1.05980    -1.12063    -0.04995     0.01547    -0.02212
  largest force 26.2 meV/Å
point 2
DAV:  10    -0.714053024500E+03   -0.55198E-06   -0.33102E-06  3008   0.213E-02
   1 F= -.71405302E+03 E0= -.71405302E+03  d E =-.124477-121
  in kB      -2.45812    -2.55412    -2.62584    -0.07179     0.01640    -0.03824
  largest force 27.8 meV/Å
point 3
DAV:  11    -0.714070045939E+03    0.58121E-06   -0.27915E-06  3016   0.260E-02
   1 F= -.71407005E+03 E0= -.71407005E+03  d E =-.102487-135
  in kB      -1.31721    -1.33112    -1.27248    -0.01413     0.00420     0.00737
  largest force 11.5 meV/Å
point 4
DAV:   5    -0.714070043521E+03    0.14101E-06   -0.10542E-06  2376   0.129E-02
   1 F= -.71407004E+03 E0= -.71407004E+03  d E =-.112768-133
  in kB      -1.28775    -1.30200    -1.24304    -0.01469     0.00396     0.00719
  largest force 14.1 meV/Å
point 5
DAV:   9    -0.714070190504E+03   -0.30004E-06   -0.48037E-06  3312   0.177E-02
   1 F= -.71407019E+03 E0= -.71407019E+03  d E =-.263115-131
  in kB      -1.29647    -1.27697    -1.21315     0.00995     0.00636    -0.00370
  largest force 17.9 meV/Å
point 6
DAV:   9    -0.714070611096E+03   -0.15345E-06   -0.28097E-06  2984   0.148E-02
   1 F= -.71407061E+03 E0= -.71407061E+03  d E =-.341239-129
  in kB      -1.29395    -1.28829    -1.23140    -0.00118     0.01017    -0.00300
  largest force 8.9 meV/Å
point 7
DAV:   9    -0.714070592993E+03    0.38962E-06   -0.18540E-06  2504   0.150E-02
   1 F= -.71407059E+03 E0= -.71407059E+03  d E =-.214583-127
  in kB      -1.31100    -1.30323    -1.23791    -0.00820     0.01211     0.00013
  largest force 8.6 meV/Å
point 8
DAV:  14    -0.714070624557E+03   -0.53475E-07   -0.33355E-07  1896   0.685E-03
   1 F= -.71407062E+03 E0= -.71407062E+03  d E =-.352419-125
  in kB      -1.30673    -1.29359    -1.23589    -0.00411     0.01182    -0.00122
  largest force 3.5 meV/Å
point 9
DAV:  14    -0.714070612968E+03    0.20431E-07   -0.57226E-07  1896   0.902E-03
   1 F= -.71407061E+03 E0= -.71407061E+03  d E =-.387411-123
  in kB      -1.30321    -1.29404    -1.23181    -0.00429     0.01213    -0.00459
  largest force 8.8 meV/Å
point 10
DAV:  14    -0.714070621036E+03   -0.48552E-07   -0.77895E-07  1896   0.118E-02
   1 F= -.71407062E+03 E0= -.71407062E+03  d E =-.249349-121
  in kB      -1.30339    -1.29229    -1.23199    -0.00526     0.01176    -0.00289
  largest force 6.5 meV/Å
point 11
DAV:  14    -0.714070609756E+03   -0.13940E-06   -0.11568E-06  1900   0.116E-02
   1 F= -.71407061E+03 E0= -.71407061E+03  d E =-.248856-119
  in kB      -1.30650    -1.29263    -1.23870    -0.00365     0.01174     0.00214
  largest force 6.8 meV/Å
point 12
DAV:  14    -0.714070604076E+03   -0.55839E-07   -0.51089E-07  1876   0.829E-03
   1 F= -.71407060E+03 E0= -.71407060E+03  d E =-.357727-118
  in kB      -1.30027    -1.28864    -1.23136    -0.00474     0.01404    -0.00348
  largest force 5.8 meV/Å
point 13
DAV:  14    -0.714070610628E+03   -0.10279E-06   -0.88858E-07  1896   0.108E-02
   1 F= -.71407061E+03 E0= -.71407061E+03  d E =-.855932-117
  in kB      -1.30261    -1.29700    -1.23153    -0.00446     0.00940    -0.00495
  largest force 7.4 meV/Å
point 14
DAV:  14    -0.714070614602E+03   -0.24793E-07   -0.34237E-07  1880   0.697E-03
   1 F= -.71407061E+03 E0= -.71407061E+03  d E =-.162501-115
  in kB      -1.30180    -1.29181    -1.22952    -0.00425     0.01299    -0.00258
  largest force 6.0 meV/Å
point 15
DAV:  14    -0.714070604357E+03   -0.11759E-06   -0.10601E-06  1860   0.115E-02
   1 F= -.71407060E+03 E0= -.71407060E+03  d E =-.170437-114
  in kB      -1.30718    -1.29125    -1.23849    -0.00438     0.01406     0.00004
  largest force 9.7 meV/Å
point 16
DAV:  14    -0.714070602313E+03    0.46588E-06   -0.14665E-06  2880   0.149E-02
   1 F= -.71407060E+03 E0= -.71407060E+03  d E =-.130850E-14
  in kB      -1.30991    -1.29478    -1.24141    -0.00375     0.01419     0.00052
  largest force 4.6 meV/Å
point 17
DAV:  14    -0.714070604817E+03   -0.12085E-07   -0.21650E-07  2096   0.624E-03
   1 F= -.71407060E+03 E0= -.71407060E+03  d E =-.314700-125
  in kB      -1.30449    -1.28903    -1.23631    -0.00408     0.01403    -0.00002
  largest force 4.3 meV/Å
```

The last point's cell, and its atoms' positions in Å and forces in eV/Å, follow. The atoms are in the order 6 Ti, 36 Br, 2 Sn and 1 Pb.

```
  volume of cell :     1555.26
      direct lattice vectors                 reciprocal lattice vectors
   -11.046228700  0.002171700  0.000232200    -0.090519528  0.041882041  0.041494500
    -5.488649200 -0.111928700-11.860418400    -0.000001774 -0.000009227 -0.084313149
    -5.491355500-11.869851500  0.001414500    -0.000016545 -0.084239303  0.000802636

 POSITION                                       TOTAL-FORCE (eV/Angst)
 -----------------------------------------------------------------------------------
     -5.50500     -0.03686     -3.96176         0.002569     -0.000008     -0.000031
    -10.99009     -9.99090     -9.87625        -0.002963      0.002571     -0.001790
     -5.49617     -4.01506     -7.91580         0.000344     -0.001038      0.000487
    -11.03679     -1.99432     -1.98027         0.000977     -0.001647      0.002115
    -11.02274     -0.08581     -7.89925        -0.000235     -0.000443      0.001181
    -11.02607     -7.91912      0.00017        -0.001595      0.001868     -0.002803
    -15.08139     -9.92412     -3.89828        -0.000074     -0.000113      0.000027
    -12.48019     -4.10376     -9.89497        -0.000024     -0.000316      0.000106
     -9.69854     -1.97893     -0.08280         0.001226      0.000976     -0.000445
    -12.38752     -7.90405     -1.87866        -0.000827     -0.000897      0.000295
    -15.21997     -5.92267     -7.92854        -0.000291     -0.000056     -0.000311
    -12.36742    -11.89618     -5.83569        -0.000297     -0.000430      0.000201
    -15.19353    -10.04442     -7.88655         0.000494     -0.000349     -0.000273
    -12.48921     -8.07058     -5.91610        -0.000076      0.000294     -0.001062
     -9.68307     -1.99183     -3.86858        -0.000954      0.001352     -0.000633
    -12.34303     -8.10340     -9.89727         0.001143      0.000450      0.001757
     -9.66733     -6.03711     -0.02384         0.000708      0.000118      0.000703
     -6.92265     -3.99494     -2.01515        -0.000204     -0.000181      0.000110
     -9.64474     -1.95335     -7.85674        -0.000446     -0.000118      0.000199
     -6.94216     -7.99149     -1.96988         0.000486      0.001639     -0.000472
     -9.53468     -5.98565     -3.85310         0.000288     -0.000454     -0.000400
    -12.32074    -11.87192     -2.05193        -0.001095      0.000201     -0.000808
     -9.69488     -9.82306     -0.01573         0.000237     -0.000088      0.001969
     -6.82899     -3.97791     -6.01463        -0.000863      0.000757     -0.000227
     -9.60033     -2.06271    -11.83555        -0.000195     -0.000429     -0.000122
    -12.33615    -11.88441     -9.86986         0.001265     -0.000335      0.001175
     -9.53066     -5.98345     -8.02397        -0.000387     -0.000060     -0.000081
     -1.34513     -0.10940     -1.98892         0.000414     -0.000233     -0.001047
     -9.62836    -10.03303     -3.99775        -0.000958      0.000979     -0.000336
     -6.88638     -7.99080     -5.97072         0.000209      0.000341     -0.000089
     -9.53179     -6.04418    -11.81948        -0.001640     -0.001181     -0.000937
    -12.39887     -0.10053     -6.02779         0.001314      0.000216     -0.000731
     -9.64778     -9.98388     -7.98054        -0.000132     -0.000075     -0.000451
     -6.84833     -3.99611     -9.80252        -0.000022      0.000047      0.000566
     -4.17679     -1.94242     -3.98044        -0.000361      0.000036      0.001385
    -17.84343     -8.00383     -9.95426         0.001425      0.000054      0.000411
    -15.13291     -5.92368     -3.93521         0.000114     -0.000050     -0.000237
    -12.36989     -3.89589     -1.96933        -0.000217     -0.000576     -0.000977
    -20.68326     -9.99972    -11.76365         0.001339     -0.000425      0.001182
    -12.49511     -3.90603     -5.95542         0.000328     -0.000315     -0.000447
    -15.17994     -2.13143     -7.94569        -0.000351     -0.000027     -0.000446
    -12.34664     -0.12482     -9.80738         0.000129     -0.000541     -0.000230
    -11.00604     -4.07846    -11.85872        -0.000298     -0.000259      0.000050
     -5.48785     -7.94389     -3.95061        -0.000125     -0.000233      0.000277
    -11.01045     -5.98752     -5.94014        -0.000379     -0.001020      0.001193
 -----------------------------------------------------------------------------------
    total drift:                               -0.001676     -0.001413      0.001743
```

This is the unstrained structure of polymorph F1. Reduced by its symmetry, with the conventional cell in Å and degrees and one atom of each site, it is:

```
P1; a 11.046, b 13.069, c 13.079, α 79.4, β 65.2, γ 65.2
Ti 0.332 0.334 0.000
Ti 0.167 0.833 0.834
Ti 0.001 0.667 0.332
Ti 0.833 0.167 0.167
Ti 0.666 0.666 0.001
Ti 0.666 0.000 0.667
Sn 0.333 0.000 0.334
Sn 0.000 0.333 0.666
Pb 0.499 0.501 0.500
Br 0.788 0.329 0.833
Br 0.547 0.834 0.338
Br 0.792 0.007 0.167
Br 0.712 0.158 0.665
Br 0.801 0.669 0.493
Br 0.379 0.492 0.998
Br 0.627 0.665 0.840
Br 0.547 0.499 0.675
Br 0.633 0.326 0.165
Br 0.367 0.835 0.675
Br 0.621 0.002 0.509
Br 0.376 0.170 0.335
Br 0.465 0.662 0.158
Br 0.212 0.166 0.672
Br 0.453 0.325 0.501
Br 0.533 0.173 0.999
Br 0.466 0.001 0.828
Br 0.202 0.507 0.330
Br 0.292 0.998 0.164
Br 0.209 0.832 0.993
Br 0.279 0.677 0.498
Br 0.035 0.168 0.008
Br 0.285 0.337 0.842
Br 0.041 0.503 0.668
Br 0.119 0.997 0.500
Br 0.868 0.508 0.004
Br 0.124 0.673 0.835
Br 0.046 0.827 0.329
Br 0.132 0.336 0.161
Br 0.867 0.839 0.667
Br 0.958 0.332 0.496
Br 0.875 0.166 0.327
Br 0.965 0.992 0.833
Br 0.720 0.502 0.324
Br 0.955 0.670 0.173
Br 0.705 0.827 0.003
Ti has 4 Br at 2.32 Å; Sn has 4 Br at 2.46 Å; Pb has 4 Br at 2.55–2.56 Å.
```

Tensors and directions refer to the frame that has x along a. In it the conventional cell's vectors, in Å, are:

```
a = -11.0462 0.0022 0.0002
b = -5.4886 -0.1119 -11.8604
c = -5.4914 -11.8699 0.0014
```

### The strained cells

Hooke's law in Voigt's notation is σ = C ε, where the indices 1 to 6 stand for xx, yy, zz, yz, xz and xy, and a shear is the engineering strain, twice the tensor's entry. The symmetry of this cell leaves 21 independent constants. Each strain gives six stresses, and 6 strains fix them all. Each is taken with both signs, and half the difference of the two stresses is used, which cancels the stress at rest and the term of second order. In each run the first point has the atoms carried along by the strain, and the later ones relax them at a fixed cell. The last geometry is calculated again, from its own orbitals, since the stress settles later than the energy. The forces' change between such repeats is their noise, and can take them a little over the limit.

Strain 1 is ε₁ = 1%.

```
point 1
DAV:  13    -0.714047580331E+03    0.46498E-06   -0.20548E-06  2868   0.181E-02
   1 F= -.71404758E+03 E0= -.71404758E+03  d E =-.133703E-11
  in kB      -5.91064    -4.64770    -4.59418     0.00179     0.04326     0.00856
  largest force 120.0 meV/Å
point 2
DAV:  10    -0.714063235868E+03   -0.84578E-06   -0.23404E-06  2880   0.180E-02
   1 F= -.71406324E+03 E0= -.71406324E+03  d E =-.192218-134
  in kB      -2.55262    -1.71745    -1.65434    -0.01334     0.05079    -0.01215
  largest force 8.5 meV/Å
point 3
DAV:   9    -0.714063189331E+03    0.28265E-06   -0.20296E-06  2904   0.155E-02
   1 F= -.71406319E+03 E0= -.71406319E+03  d E =-.513370-130
  in kB      -2.70665    -1.75428    -1.70602    -0.00440     0.06750    -0.00884
  largest force 11.3 meV/Å
point 4
DAV:   9    -0.714063326919E+03    0.18085E-06   -0.16620E-06  2584   0.158E-02
   1 F= -.71406333E+03 E0= -.71406333E+03  d E =-.372535-127
  in kB      -2.75152    -1.81719    -1.76551    -0.00603     0.06180    -0.00388
  largest force 8.6 meV/Å
point 5
DAV:  14    -0.714063270798E+03   -0.93278E-07   -0.83773E-07  1920   0.103E-02
   1 F= -.71406327E+03 E0= -.71406327E+03  d E =-.735432-124
  in kB      -2.70147    -1.80591    -1.74899    -0.00657     0.05659    -0.00297
  largest force 10.5 meV/Å
point 6
DAV:  14    -0.714063342274E+03   -0.12130E-06   -0.11230E-06  1896   0.131E-02
   1 F= -.71406334E+03 E0= -.71406334E+03  d E =-.255246-121
  in kB      -2.68263    -1.77624    -1.72073    -0.00865     0.06135    -0.00771
  largest force 8.6 meV/Å
point 7
DAV:  14    -0.714063319103E+03   -0.29078E-07   -0.31271E-07  1900   0.684E-03
   1 F= -.71406332E+03 E0= -.71406332E+03  d E =-.488821-119
  in kB      -2.70766    -1.78971    -1.73692    -0.00851     0.06173    -0.00632
  largest force 5.7 meV/Å
point 8
DAV:  14    -0.714063312864E+03   -0.11869E-06   -0.10356E-06  1896   0.115E-02
   1 F= -.71406331E+03 E0= -.71406331E+03  d E =-.590349-117
  in kB      -2.70366    -1.79323    -1.73884    -0.01031     0.05937    -0.00712
  largest force 9.0 meV/Å
point 9
DAV:  14    -0.714063323741E+03   -0.16177E-06   -0.12521E-06  1884   0.110E-02
   1 F= -.71406332E+03 E0= -.71406332E+03  d E =-.382481-115
  in kB      -2.69607    -1.78962    -1.73317    -0.00880     0.06067    -0.00781
  largest force 7.6 meV/Å
point 10
DAV:  14    -0.714063316817E+03    0.16834E-06   -0.18005E-06  2880   0.167E-02
   1 F= -.71406332E+03 E0= -.71406332E+03  d E =-.102086E-23
  in kB      -2.71467    -1.79873    -1.74470    -0.00753     0.06139    -0.00529
  largest force 2.5 meV/Å
point 11
DAV:  14    -0.714063318922E+03   -0.42939E-07   -0.26611E-07  2064   0.659E-03
   1 F= -.71406332E+03 E0= -.71406332E+03  d E =-.452002E-11
  in kB      -2.70397    -1.78721    -1.73367    -0.00801     0.06153    -0.00588
  largest force 2.3 meV/Å
```

The last point's cell, positions and forces are:

```
  volume of cell :     1570.81
      direct lattice vectors                 reciprocal lattice vectors
   -11.156691000  0.002171700  0.000232200    -0.089623295  0.041882041  0.041494500
    -5.543535700 -0.111928700-11.860418400    -0.000001757 -0.000009227 -0.084313149
    -5.546269100-11.869851500  0.001414500    -0.000016381 -0.084239303  0.000802636

 POSITION                                       TOTAL-FORCE (eV/Angst)
 -----------------------------------------------------------------------------------
    -11.10762    -11.90457     -3.96266         0.000396     -0.000325      0.000822
    -11.09822     -9.98899     -9.87659        -0.000586     -0.000392      0.000009
     -5.55026     -4.01490     -7.91714        -0.000288      0.000349      0.000067
    -11.14782     -1.99380     -1.98043        -0.000502     -0.000903      0.000178
    -11.13185     -0.08830     -7.89599         0.000054      0.000507     -0.000525
    -11.13557     -7.91699      0.00041        -0.000530     -0.000794     -0.000683
    -15.23783     -9.91848     -3.89421        -0.000108      0.000026     -0.000983
    -12.59670     -4.10862     -9.89843         0.000740      0.000662      0.000463
     -9.80483     -1.97634     -0.08590         0.000285     -0.002172     -0.000251
    -12.50131     -7.90322     -1.87603        -0.000150      0.000878     -0.001027
    -15.38205     -5.92097     -7.92896        -0.000465      0.000388      0.000159
    -12.48324    -11.89550     -5.83544         0.000784      0.000396      0.000753
    -15.35275    -10.04962     -7.88533         0.000152     -0.000019      0.000347
    -12.60730     -8.06602     -5.91757         0.000005      0.000813      0.000957
     -9.78911     -1.98713     -3.86574        -0.000330     -0.001544      0.000341
    -12.45575     -8.10428     -9.89737         0.000758      0.000478      0.000140
     -9.77143     -6.03819     -0.02305        -0.000712      0.000647     -0.000996
     -6.98874     -3.99385     -2.01094         0.001033     -0.000286     -0.000312
     -9.74935     -1.95324     -7.85163        -0.001289     -0.000897     -0.000931
     -7.00670     -7.99094     -1.97406        -0.000344      0.000034     -0.000977
     -9.63809     -5.98689     -3.85888         0.000603     -0.000216     -0.000378
    -12.43749    -11.87120     -2.05746         0.000979     -0.000182     -0.000571
     -9.79928     -9.81802     -0.01150        -0.000413      0.000484     -0.001574
     -6.88562     -3.97656     -6.01755         0.000157     -0.000522      0.000120
     -9.70423     -2.07249    -11.83725         0.000039      0.000415     -0.000100
    -12.44824    -11.88024     -9.86876        -0.000645     -0.000303      0.000923
     -9.62923     -5.97910     -8.01681        -0.000742      0.000102     -0.000152
     -1.35355     -0.11386     -1.99187         0.001022      0.000102      0.000149
     -9.73708    -10.03205     -3.99979         0.000050      0.000480      0.000068
     -6.94605     -7.99073     -5.96563        -0.000032     -0.000272     -0.000082
     -9.63937     -6.04583    -11.82297         0.000370      0.000788      0.000367
    -12.51387     -0.10138     -6.02822         0.000958      0.000644      0.000217
     -9.75011     -9.98499     -7.98437        -0.000993      0.000879      0.000732
     -6.91020     -3.99652     -9.79917        -0.000095      0.000009     -0.000097
     -4.22747     -1.93690     -3.97981        -0.000297     -0.000245      0.000898
    -18.01373     -8.00350     -9.95762         0.000132      0.000823     -0.000239
    -15.29320     -5.92732     -3.93431        -0.000651     -0.000096     -0.000558
    -12.48306     -3.89437     -1.96880         0.000391     -0.000144     -0.000648
    -20.89654     -9.99591    -11.76076        -0.000864     -0.000020     -0.000132
    -12.61695     -3.91351     -5.95868         0.000151     -0.000300     -0.000058
    -15.33697     -2.13587     -7.94871         0.000015     -0.000387      0.000088
    -12.45865     -0.12737     -9.80271         0.000394      0.000279      0.000136
    -11.11833     -4.08290    -11.85984         0.000610     -0.000698     -0.000108
     -5.54287     -7.94434     -3.94853        -0.000898     -0.000428      0.002104
    -11.12129     -5.98771     -5.94105         0.000856      0.000963      0.001345
 -----------------------------------------------------------------------------------
    total drift:                               -0.001399     -0.000983      0.000637
```

Strain 1 reversed is ε₁ = −1%.

```
point 1
DAV:  12    -0.714047865057E+03    0.21610E-05   -0.20715E-06  2880   0.191E-02
   1 F= -.71404787E+03 E0= -.71404787E+03  d E =-.199398E-42
  in kB       3.41285     2.27278     2.32518    -0.00920    -0.01720    -0.00795
  largest force 120.7 meV/Å
point 2
DAV:  10    -0.714063134918E+03   -0.72789E-07   -0.21893E-06  2880   0.172E-02
   1 F= -.71406313E+03 E0= -.71406313E+03  d E =-.235478E-19
  in kB       0.21724    -0.66076    -0.59920    -0.00070    -0.04205     0.00250
  largest force 6.8 meV/Å
point 3
DAV:   9    -0.714062919668E+03   -0.23090E-06   -0.51989E-06  3232   0.195E-02
   1 F= -.71406292E+03 E0= -.71406292E+03  d E =-.126951E-13
  in kB       0.22316    -0.76199    -0.69472    -0.00164    -0.04070     0.00036
  largest force 15.1 meV/Å
point 4
DAV:   9    -0.714063218876E+03    0.17256E-06   -0.20391E-06  2888   0.158E-02
   1 F= -.71406322E+03 E0= -.71406322E+03  d E =-.345140E-11
  in kB       0.24914    -0.69268    -0.63337    -0.00193    -0.04140     0.00162
  largest force 8.0 meV/Å
point 5
DAV:  14    -0.714063157542E+03   -0.78802E-07   -0.78287E-07  1920   0.101E-02
   1 F= -.71406316E+03 E0= -.71406316E+03  d E =-.155463-138
  in kB       0.22112    -0.73425    -0.67012    -0.00108    -0.04142     0.00336
  largest force 13.1 meV/Å
point 6
DAV:  14    -0.714063214888E+03   -0.76223E-07   -0.73057E-07  1908   0.885E-03
   1 F= -.71406321E+03 E0= -.71406321E+03  d E =-.802017-134
  in kB       0.22216    -0.71408    -0.65282    -0.00188    -0.04207     0.00330
  largest force 4.5 meV/Å
point 7
DAV:  14    -0.714063198271E+03   -0.64614E-07   -0.71908E-07  1896   0.957E-03
   1 F= -.71406320E+03 E0= -.71406320E+03  d E =-.849885-131
  in kB       0.23678    -0.70217    -0.64154     0.00202    -0.04122    -0.00054
  largest force 7.0 meV/Å
point 8
DAV:  14    -0.714063195214E+03   -0.10762E-06   -0.97429E-07  1896   0.110E-02
   1 F= -.71406320E+03 E0= -.71406320E+03  d E =-.307451-128
  in kB       0.22635    -0.71477    -0.65047    -0.00016    -0.03929     0.00214
  largest force 6.5 meV/Å
point 9
DAV:  14    -0.714063193837E+03   -0.44660E-07   -0.33103E-07  1900   0.694E-03
   1 F= -.71406319E+03 E0= -.71406319E+03  d E =-.258030-126
  in kB       0.21525    -0.72311    -0.65881    -0.00303    -0.04447     0.00799
  largest force 4.4 meV/Å
point 10
DAV:  14    -0.714063194053E+03   -0.58790E-08   -0.65427E-08  1864   0.358E-03
   1 F= -.71406319E+03 E0= -.71406319E+03  d E =-.104694-123
  in kB       0.21486    -0.72375    -0.65926    -0.00351    -0.04436     0.00798
  largest force 5.1 meV/Å
```

The last point's cell, positions and forces are:

```
  volume of cell :     1539.71
      direct lattice vectors                 reciprocal lattice vectors
   -10.935766400  0.002171700  0.000232200    -0.091433867  0.041882040  0.041494500
    -5.433762700 -0.111928700-11.860418400    -0.000001792 -0.000009227 -0.084313149
    -5.436441900-11.869851500  0.001414500    -0.000016712 -0.084239303  0.000802636

 POSITION                                       TOTAL-FORCE (eV/Angst)
 -----------------------------------------------------------------------------------
     -5.44914     -0.03679     -3.95895         0.001560     -0.000737     -0.001163
    -10.88117     -9.99220     -9.87755        -0.000587      0.000215      0.001315
     -5.44191     -4.01587     -7.91419        -0.001314      0.000669      0.001104
    -10.92487     -1.99418     -1.98106         0.000142      0.000297      0.002490
    -10.91263     -0.08444     -7.90164         0.000224     -0.000529     -0.000658
    -16.35069     -8.03265    -11.85903         0.001315     -0.000871     -0.000471
    -14.92643     -9.93025     -3.90037        -0.000840      0.000488      0.000019
    -12.36413     -4.10124     -9.89175         0.000042      0.000340     -0.000541
     -9.58987     -1.97549     -0.08178        -0.000123     -0.000491      0.000934
    -12.27398     -7.90841     -1.87989        -0.000600      0.000601      0.000035
    -15.05913     -5.92597     -7.92721        -0.000374      0.000859     -0.000688
    -12.25129    -11.89786     -5.83600         0.000612     -0.000106     -0.000487
    -15.03380    -10.04002     -7.88905        -0.000760     -0.000638      0.000933
    -12.37181     -8.07586     -5.92094         0.000132      0.000292      0.001004
     -9.57847     -1.99304     -3.87395        -0.000822      0.001080      0.000365
    -12.22971     -8.10222     -9.89532         0.000810      0.000790      0.000350
     -9.56412     -6.03507     -0.02198         0.000462     -0.000345     -0.000385
     -6.85999     -3.99388     -2.02058         0.000359      0.000004     -0.000270
     -9.53791     -1.95350     -7.85975        -0.000587     -0.000402      0.000626
     -6.87692     -7.98781     -1.96448         0.000662     -0.000543     -0.000711
     -9.43372     -5.98667     -3.84675        -0.000215      0.000516     -0.000183
    -12.20582    -11.87045     -2.04680         0.000118     -0.000258     -0.000597
     -9.59079     -9.82762     -0.01418        -0.000148     -0.000154      0.000067
     -6.77201     -3.97757     -6.01128        -0.000082      0.000603     -0.000385
     -9.49656     -2.05705    -11.83426        -0.000962      0.000128     -0.000104
    -12.22023    -11.89003     -9.87071         0.000221      0.000718     -0.000959
     -9.43074     -5.98799     -8.03019        -0.000789     -0.000010      0.000115
     -1.33762     -0.10563     -1.98831        -0.000213      0.000176      0.000975
     -9.52364    -10.02931     -3.99573         0.000655     -0.000344     -0.000406
     -6.82567     -7.98967     -5.97503         0.000191      0.000123     -0.000179
     -9.43095     -6.04784    -11.82116         0.000106      0.000829      0.000293
    -12.28298     -0.09915     -6.02674         0.000537     -0.000341     -0.000044
     -9.54375     -9.98402     -7.97910        -0.000336      0.000229      0.000419
     -6.78617     -3.99559     -9.80574         0.000911     -0.000250     -0.000100
     -4.12588     -1.94512     -3.97746        -0.000511     -0.000389     -0.000643
    -17.67251     -8.00452     -9.94900         0.001293      0.000397      0.000349
    -14.97111     -5.91978     -3.93691        -0.000084      0.000073      0.000153
    -12.25322     -3.89868     -1.97022        -0.000135      0.000669      0.000472
    -20.46807    -10.00340    -11.76737         0.000174      0.000293      0.000913
    -12.37211     -3.89800     -5.95324        -0.000192     -0.000140      0.000429
    -15.02301     -2.12749     -7.94178        -0.000829     -0.000365     -0.001290
    -12.23262     -0.12646     -9.81184         0.000528      0.000227     -0.000233
    -10.89635     -4.07625    -11.85946         0.000642      0.000633      0.001288
     -5.43228     -7.94269     -3.95163        -0.001355     -0.000087     -0.001301
    -10.90033     -5.98790     -5.93964         0.000166     -0.004248     -0.002854
 -----------------------------------------------------------------------------------
    total drift:                               -0.000130     -0.004593     -0.000502
```

Strain 2 is ε₂ = 1%.

```
point 1
DAV:  13    -0.714035738955E+03    0.94391E-06   -0.23265E-06  2876   0.172E-02
   1 F= -.71403574E+03 E0= -.71403574E+03  d E =-.223873-132
  in kB      -4.63021    -8.32987    -1.88886    -0.01237     0.04509    -0.00582
  largest force 211.8 meV/Å
point 2
DAV:  10    -0.714063622477E+03   -0.77383E-07   -0.23755E-06  2872   0.142E-02
   1 F= -.71406362E+03 E0= -.71406362E+03  d E =-.859961-128
  in kB      -1.71262    -2.37830    -1.52281    -0.02184     0.01806    -0.00692
  largest force 11.7 meV/Å
point 3
DAV:   8    -0.714063700934E+03    0.21205E-05   -0.13188E-05  4480   0.191E-02
   1 F= -.71406370E+03 E0= -.71406370E+03  d E =-.255606-124
  in kB      -1.79792    -2.62217    -1.52504    -0.01131     0.02594     0.00216
  largest force 12.5 meV/Å
point 4
DAV:   9    -0.714063728686E+03    0.10179E-07   -0.17889E-06  2592   0.139E-02
   1 F= -.71406373E+03 E0= -.71406373E+03  d E =-.211626-121
  in kB      -1.84694    -2.70638    -1.53558    -0.01329     0.02901     0.00098
  largest force 8.9 meV/Å
point 5
DAV:  14    -0.714063737846E+03   -0.62719E-07   -0.56731E-07  1920   0.824E-03
   1 F= -.71406374E+03 E0= -.71406374E+03  d E =-.175273-118
  in kB      -1.80710    -2.61590    -1.53526    -0.01658     0.02453    -0.00275
  largest force 8.7 meV/Å
point 6
DAV:  14    -0.714063738206E+03   -0.89341E-07   -0.80651E-07  1896   0.921E-03
   1 F= -.71406374E+03 E0= -.71406374E+03  d E =-.893923-116
  in kB      -1.79467    -2.60423    -1.53084    -0.01634     0.02642    -0.00267
  largest force 5.4 meV/Å
point 7
DAV:  14    -0.714063735444E+03   -0.12441E-06   -0.88405E-07  1896   0.108E-02
   1 F= -.71406374E+03 E0= -.71406374E+03  d E =-.248139-113
  in kB      -1.82349    -2.66324    -1.53344    -0.01293     0.02539     0.00084
  largest force 6.0 meV/Å
point 8
DAV:  14    -0.714063708840E+03   -0.39850E-07   -0.29163E-07  1896   0.684E-03
   1 F= -.71406371E+03 E0= -.71406371E+03  d E =-.246080-111
  in kB      -1.82223    -2.65084    -1.52798    -0.01327     0.02809    -0.00206
  largest force 4.6 meV/Å
point 9
DAV:  14    -0.714063736519E+03   -0.10928E-06   -0.96602E-07  1884   0.101E-02
   1 F= -.71406374E+03 E0= -.71406374E+03  d E =-.172179-109
  in kB      -1.80495    -2.61093    -1.53798    -0.01591     0.02515    -0.00332
  largest force 7.6 meV/Å
point 10
DAV:  14    -0.714063727572E+03   -0.33597E-07   -0.46844E-07  1868   0.766E-03
   1 F= -.71406373E+03 E0= -.71406373E+03  d E =-.824404-108
  in kB      -1.81069    -2.63011    -1.53167    -0.01398     0.02595    -0.00212
  largest force 4.4 meV/Å
point 11
DAV:  14    -0.714063727876E+03   -0.20889E-07   -0.77480E-08  1848   0.384E-03
   1 F= -.71406373E+03 E0= -.71406373E+03  d E =-.248581-106
  in kB      -1.81174    -2.63115    -1.53269    -0.01386     0.02594    -0.00230
  largest force 2.5 meV/Å
```

The last point's cell, positions and forces are:

```
  volume of cell :     1570.81
      direct lattice vectors                 reciprocal lattice vectors
   -11.046228700  0.002193400  0.000232200    -0.090519528  0.041467367  0.041494500
    -5.488649200 -0.113048000-11.860418400    -0.000001774 -0.000009135 -0.084313149
    -5.491355500-11.988550000  0.001414500    -0.000016545 -0.083405250  0.000802636

 POSITION                                       TOTAL-FORCE (eV/Angst)
 -----------------------------------------------------------------------------------
    -10.99674    -12.02419     -3.95984         0.000683      0.000137     -0.000607
    -10.98686    -10.09166     -9.87727        -0.001177      0.000034     -0.000115
     -5.49866     -4.05195     -7.91544        -0.001523      0.001855      0.000011
    -11.03268     -2.01279     -1.97694        -0.000148     -0.000060     -0.002472
    -11.02247     -0.09007     -7.89985        -0.000734     -0.001603      0.000944
    -16.51765     -8.10896    -11.85823         0.000249      0.001502     -0.000290
    -15.08282    -10.00793     -3.89946         0.000417     -0.000703     -0.000019
    -12.48015     -4.14581     -9.89620         0.000204     -0.000773     -0.000135
     -9.69220     -1.99390     -0.08085         0.000129     -0.000379     -0.000538
    -12.39225     -7.98154     -1.87556         0.001153     -0.000121     -0.000307
    -15.22814     -5.96373     -7.93094        -0.000483     -0.000428      0.000816
    -12.36678    -12.01128     -5.83601         0.000168      0.001286      0.000538
    -15.19688    -10.16444     -7.88572        -0.000618      0.000028     -0.001179
    -12.48270     -8.13774     -5.91681        -0.000206     -0.000119     -0.000208
     -9.68305     -2.00900     -3.86816         0.001473     -0.000205      0.000248
    -12.33679     -8.20135     -9.89742         0.000394      0.000436      0.000812
     -9.67040     -6.11282     -0.02228         0.000779     -0.000222     -0.000192
     -6.92231     -4.03806     -2.01867         0.000160      0.000853      0.000277
     -9.64522     -1.95882     -7.85813        -0.000385     -0.001170     -0.000678
     -6.94014     -8.06969     -1.97146        -0.000257     -0.001451      0.000167
     -9.53638     -6.04480     -3.85184        -0.000075     -0.000089      0.000009
    -12.32252    -11.98846     -2.05212         0.000551      0.001353      0.000658
     -9.70325     -9.90398     -0.01270         0.000611     -0.000321     -0.000163
     -6.83124     -4.01487     -6.01368        -0.001113      0.001015     -0.000468
     -9.60795     -2.10013    -11.83870         0.000650     -0.000472      0.001287
    -12.32846    -11.98910     -9.87091         0.000155      0.000261      0.001073
     -9.53258     -6.04679     -8.02502        -0.000216     -0.000173     -0.000363
     -1.33972     -0.12621     -1.98566         0.000276      0.000317     -0.000542
     -9.62795    -10.15023     -3.99510        -0.000561      0.001680      0.000112
     -6.88354     -8.07344     -5.97406        -0.000138     -0.001174      0.000010
     -9.53503     -6.08844    -11.82158        -0.000195     -0.000807      0.000238
    -12.39766     -0.10732     -6.02771        -0.001027     -0.000336     -0.000653
     -9.64520    -10.08475     -7.98103         0.000447      0.000598     -0.000222
     -6.84998     -4.02999     -9.80279        -0.000579     -0.000415      0.000150
     -4.18405     -1.94648     -3.98011         0.000160      0.000833      0.000325
    -17.84384     -8.08012     -9.95022         0.000441     -0.000378      0.000058
    -15.13750     -6.00021     -3.93928        -0.000340     -0.000449      0.000678
    -12.36154     -3.91811     -1.96576         0.000846     -0.000674     -0.000718
    -20.67950    -10.10071    -11.76441         0.000345      0.000529      0.000564
    -12.48865     -3.96228     -5.95486        -0.000392     -0.000296     -0.000374
    -15.18177     -2.16789     -7.94319        -0.000301      0.000529     -0.000232
    -12.34547     -0.12782     -9.80899        -0.000282     -0.001318     -0.000129
     -5.51872     -4.00747     -0.00056        -0.000111      0.000644      0.001056
    -16.53278     -8.02287     -3.95248         0.000212      0.000979      0.000173
    -11.01039     -6.04923     -5.93993         0.000359     -0.000732      0.000401
 -----------------------------------------------------------------------------------
    total drift:                               -0.000037      0.004547      0.001707
```

Strain 2 reversed is ε₂ = −1%.

```
point 1
DAV:  12    -0.714034406230E+03    0.42106E-06   -0.52272E-06  3200   0.225E-02
   1 F= -.71403441E+03 E0= -.71403441E+03  d E =-.625425E-21
  in kB       2.28678     6.24098    -0.58339     0.00716    -0.02172     0.00716
  largest force 224.2 meV/Å
point 2
DAV:   9    -0.714062834077E+03    0.10503E-05   -0.10681E-05  3992   0.307E-02
   1 F= -.71406283E+03 E0= -.71406283E+03  d E =-.104536E-13
  in kB      -0.63141     0.40607    -0.89754     0.01107    -0.01232    -0.00035
  largest force 14.5 meV/Å
point 3
DAV:  10    -0.714062676499E+03    0.49684E-06   -0.14966E-06  2872   0.148E-02
   1 F= -.71406268E+03 E0= -.71406268E+03  d E =-.756135E-12
  in kB      -0.77566     0.30411    -0.93749     0.00220     0.00021    -0.00303
  largest force 13.5 meV/Å
point 4
DAV:   9    -0.714062976793E+03   -0.24696E-06   -0.52554E-06  3408   0.191E-02
   1 F= -.71406298E+03 E0= -.71406298E+03  d E =-.534416E-11
  in kB      -0.71098     0.33085    -0.90394     0.00631    -0.00990    -0.00026
  largest force 4.5 meV/Å
point 5
DAV:  14    -0.714062926764E+03   -0.33462E-07   -0.63164E-07  1920   0.911E-03
   1 F= -.71406293E+03 E0= -.71406293E+03  d E =-.385939-142
  in kB      -0.76649     0.25645    -0.91458     0.00921    -0.00704    -0.00451
  largest force 8.8 meV/Å
point 6
DAV:  14    -0.714062980771E+03   -0.67474E-07   -0.60415E-07  1896   0.834E-03
   1 F= -.71406298E+03 E0= -.71406298E+03  d E =-.508479-139
  in kB      -0.74135     0.29198    -0.91640     0.00648    -0.00808     0.00017
  largest force 3.1 meV/Å
point 7
DAV:  14    -0.714062979218E+03   -0.41447E-07   -0.29867E-07  1896   0.662E-03
   1 F= -.71406298E+03 E0= -.71406298E+03  d E =-.337111-136
  in kB      -0.73228     0.30748    -0.91669     0.00606    -0.00730    -0.00194
  largest force 4.1 meV/Å
point 8
DAV:  14    -0.714062976995E+03   -0.35252E-07   -0.70806E-07  1896   0.118E-02
   1 F= -.71406298E+03 E0= -.71406298E+03  d E =-.142887-133
  in kB      -0.73684     0.29751    -0.91290     0.00827    -0.00777    -0.00250
  largest force 8.5 meV/Å
point 9
DAV:  14    -0.714062974171E+03   -0.76867E-07   -0.93298E-07  1884   0.107E-02
   1 F= -.71406297E+03 E0= -.71406297E+03  d E =-.245584-131
  in kB      -0.74151     0.28809    -0.91224     0.00819    -0.00681    -0.00358
  largest force 9.1 meV/Å
point 10
DAV:  14    -0.714062947173E+03   -0.16759E-06   -0.98284E-07  1884   0.969E-03
   1 F= -.71406295E+03 E0= -.71406295E+03  d E =-.272908-129
  in kB      -0.73038     0.30206    -0.90922     0.00736    -0.00776    -0.00417
  largest force 7.2 meV/Å
point 11
DAV:  14    -0.714062963081E+03   -0.50532E-07   -0.60236E-07  1896   0.929E-03
   1 F= -.71406296E+03 E0= -.71406296E+03  d E =-.130970-127
  in kB      -0.73393     0.30104    -0.90962     0.00674    -0.00789    -0.00227
  largest force 6.3 meV/Å
point 12
DAV:  14    -0.714062943156E+03   -0.39927E-07   -0.44548E-07  1908   0.724E-03
   1 F= -.71406294E+03 E0= -.71406294E+03  d E =-.567759-126
  in kB      -0.74048     0.28752    -0.90757     0.00783    -0.00621     0.00141
  largest force 6.6 meV/Å
point 13
DAV:  14    -0.714062976673E+03   -0.42182E-07   -0.31471E-07  1848   0.647E-03
   1 F= -.71406298E+03 E0= -.71406298E+03  d E =-.929715-125
  in kB      -0.73815     0.29069    -0.90857     0.00745    -0.00753    -0.00235
  largest force 4.9 meV/Å
point 14
DAV:  14    -0.714062976888E+03   -0.84474E-08   -0.47287E-08  1848   0.354E-03
   1 F= -.71406298E+03 E0= -.71406298E+03  d E =-.107949-123
  in kB      -0.73832     0.29048    -0.90904     0.00741    -0.00760    -0.00229
  largest force 2.7 meV/Å
```

The last point's cell, positions and forces are:

```
  volume of cell :     1539.71
      direct lattice vectors                 reciprocal lattice vectors
   -11.046228700  0.002150000  0.000232200    -0.090519528  0.042305091  0.041494500
    -5.488649200 -0.110809400-11.860418400    -0.000001774 -0.000009320 -0.084313149
    -5.491355500-11.751153000  0.001414500    -0.000016545 -0.085090204  0.000802636

 POSITION                                       TOTAL-FORCE (eV/Angst)
 -----------------------------------------------------------------------------------
     -5.50383     -0.03797     -3.96286         0.000762     -0.000099     -0.000675
    -10.99433     -9.89081     -9.87531         0.000126     -0.000832     -0.001048
     -5.49355     -3.97936     -7.91654         0.000201     -0.000332      0.000547
    -11.03914     -1.97535     -1.98075        -0.001836      0.000702      0.000539
    -11.02174     -0.08040     -7.89792         0.002131     -0.000332      0.001635
    -11.02525     -7.84259     -0.00200        -0.000032      0.001978      0.000121
    -15.08104     -9.83923     -3.89741         0.000189      0.000265      0.000492
    -12.48111     -4.06086     -9.89456         0.000375      0.000468      0.000426
     -9.70078     -1.96137     -0.08355         0.000500      0.000084     -0.000323
    -12.38735     -7.82968     -1.88018        -0.000053      0.000175     -0.000640
    -15.21236     -5.88307     -7.92819         0.000290      0.000416      0.000124
    -12.36595    -11.78672     -5.83685        -0.000303      0.000396      0.000218
    -15.18654     -9.92504     -7.88698         0.000334      0.000025     -0.001139
    -12.49711     -8.00435     -5.91743         0.000167     -0.000067     -0.000322
     -9.68563     -1.97207     -3.86912        -0.000487     -0.000271     -0.000300
    -12.35076     -8.00658     -9.89640         0.000543      0.000588      0.000905
     -9.66600     -5.96198     -0.02562        -0.000240     -0.000305      0.000024
     -6.92514     -3.95124     -2.01310         0.000138      0.000168     -0.000364
     -9.64324     -1.94680     -7.85371        -0.000637     -0.000452     -0.000515
     -6.94353     -7.90900     -1.96862        -0.000035      0.000687      0.000125
     -9.53402     -5.92777     -3.85414        -0.000207     -0.000150     -0.000112
    -12.32141    -11.75466     -2.05461         0.000103      0.000171      0.000160
     -9.68780     -9.74170     -0.01633         0.000511      0.000612      0.000214
     -6.82688     -3.94025     -6.01614         0.000395      0.000283      0.000089
     -9.59433     -2.02572    -11.83414        -0.000116     -0.000306      0.000359
    -12.34325    -11.78133     -9.86732        -0.000308      0.000209      0.000381
     -9.52812     -5.92293     -8.02325        -0.000262      0.000296     -0.000268
     -1.34928     -0.09253     -1.98930        -0.000583     -0.000712     -0.001052
     -9.62981     -9.91454     -4.00278         0.000044     -0.000113      0.000730
     -6.88814     -7.90529     -5.96821        -0.000064     -0.000436     -0.000034
     -9.53166     -6.00059    -11.81999        -0.000425      0.000010     -0.000328
    -12.39766     -0.09035     -6.02650        -0.000720     -0.000697     -0.000552
     -9.65150     -9.88537     -7.98015        -0.000339      0.000487      0.000394
     -6.84626     -3.96185     -9.80283        -0.000273      0.000310      0.000302
     -4.16681     -1.93667     -3.97737        -0.000394     -0.000514      0.000414
    -17.84254     -7.92732     -9.95684         0.000447      0.000161      0.000370
    -15.12668     -5.84590     -3.93209         0.000176     -0.000185     -0.001082
    -12.37747     -3.87237     -1.97026         0.000367     -0.000297     -0.000421
    -20.68617     -9.90144    -11.76159         0.000962      0.000434      0.000416
    -12.49959     -3.85095     -5.95706        -0.000170     -0.000324     -0.000090
    -15.17700     -2.09694     -7.94863         0.000154     -0.000290      0.000608
    -12.34664     -0.12026     -9.80504         0.000131     -0.000793      0.000145
    -11.00666     -4.03632    -11.85808        -0.000736     -0.001208     -0.000648
     -5.48864     -7.86058     -3.94892        -0.000351     -0.000569      0.000035
    -11.01027     -5.92810     -5.94087        -0.000474      0.000357      0.000140
 -----------------------------------------------------------------------------------
    total drift:                               -0.001946     -0.001757      0.002674
```

Strain 3 is ε₃ = 1%.

```
point 1
DAV:  12    -0.714036108114E+03    0.19011E-06   -0.34917E-06  2944   0.220E-02
   1 F= -.71403611E+03 E0= -.71403611E+03  d E =-.304618E-30
  in kB      -4.62487    -1.93733    -8.28230    -0.01161    -0.00744    -0.00431
  largest force 213.9 meV/Å
point 2
DAV:  10    -0.714064054906E+03    0.86089E-07   -0.21068E-06  2880   0.143E-02
   1 F= -.71406405E+03 E0= -.71406405E+03  d E =-.158773E-14
  in kB      -1.69293    -1.57007    -2.30849    -0.01022     0.01387    -0.01608
  largest force 12.4 meV/Å
point 3
DAV:   8    -0.714064136746E+03    0.20805E-05   -0.60749E-06  3304   0.192E-02
   1 F= -.71406414E+03 E0= -.71406414E+03  d E =-.369066-144
  in kB      -1.80397    -1.57921    -2.57907    -0.00481     0.01922    -0.00604
  largest force 10.2 meV/Å
point 4
DAV:   8    -0.714064137521E+03    0.16198E-05   -0.15446E-05  4848   0.172E-02
   1 F= -.71406414E+03 E0= -.71406414E+03  d E =-.829763-136
  in kB      -1.86833    -1.59500    -2.69530    -0.00309     0.02042    -0.01086
  largest force 5.8 meV/Å
point 5
DAV:  14    -0.714064171574E+03   -0.10051E-06   -0.10039E-06  1920   0.106E-02
   1 F= -.71406417E+03 E0= -.71406417E+03  d E =-.792873-128
  in kB      -1.80036    -1.59510    -2.55037    -0.00638     0.01791    -0.01281
  largest force 7.3 meV/Å
point 6
DAV:  14    -0.714064153904E+03   -0.44867E-07   -0.34920E-07  1896   0.730E-03
   1 F= -.71406415E+03 E0= -.71406415E+03  d E =-.179834-123
  in kB      -1.78375    -1.58388    -2.53104    -0.00736     0.01995    -0.01041
  largest force 4.2 meV/Å
point 7
DAV:  14    -0.714064157330E+03   -0.16121E-06   -0.87389E-07  1896   0.103E-02
   1 F= -.71406416E+03 E0= -.71406416E+03  d E =-.109522-120
  in kB      -1.83764    -1.58854    -2.64243    -0.00475     0.01974    -0.01039
  largest force 7.2 meV/Å
point 8
DAV:  14    -0.714064163181E+03   -0.15262E-06   -0.12438E-06  1896   0.113E-02
   1 F= -.71406416E+03 E0= -.71406416E+03  d E =-.139920-118
  in kB      -1.83145    -1.59158    -2.62398    -0.00494     0.01967    -0.01049
  largest force 7.3 meV/Å
point 9
DAV:  14    -0.714064113935E+03   -0.52201E-07   -0.56064E-07  1896   0.843E-03
   1 F= -.71406411E+03 E0= -.71406411E+03  d E =-.725922-117
  in kB      -1.77357    -1.58913    -2.49686    -0.01078     0.02010    -0.01611
  largest force 5.5 meV/Å
point 10
DAV:  14    -0.714064167204E+03   -0.18523E-06   -0.11297E-06  1884   0.114E-02
   1 F= -.71406417E+03 E0= -.71406417E+03  d E =-.223640-115
  in kB      -1.81149    -1.58719    -2.58599    -0.00632     0.01870    -0.01098
  largest force 5.3 meV/Å
point 11
DAV:  14    -0.714064146487E+03   -0.11785E-06   -0.10132E-06  1856   0.105E-02
   1 F= -.71406415E+03 E0= -.71406415E+03  d E =-.740276-114
  in kB      -1.83318    -1.58717    -2.63143    -0.00486     0.02250    -0.01192
  largest force 7.9 meV/Å
point 12
DAV:  14    -0.714064126171E+03   -0.44121E-07   -0.31634E-07  1880   0.689E-03
   1 F= -.71406413E+03 E0= -.71406413E+03  d E =-.192428-112
  in kB      -1.80265    -1.59485    -2.55545    -0.00932     0.01944    -0.01464
  largest force 4.6 meV/Å
point 13
DAV:  14    -0.714064126403E+03   -0.40018E-09   -0.58409E-08  1848   0.371E-03
   1 F= -.71406413E+03 E0= -.71406413E+03  d E =-.680768-111
  in kB      -1.80194    -1.59384    -2.55490    -0.00971     0.01955    -0.01489
  largest force 3.0 meV/Å
```

The last point's cell, positions and forces are:

```
  volume of cell :     1570.81
      direct lattice vectors                 reciprocal lattice vectors
   -11.046228700  0.002171700  0.000234500    -0.090519528  0.041882041  0.041083664
    -5.488649200 -0.111928700-11.979022600    -0.000001774 -0.000009226 -0.083478366
    -5.491355500-11.869851500  0.001428600    -0.000016545 -0.084239303  0.000794690

 POSITION                                       TOTAL-FORCE (eV/Angst)
 -----------------------------------------------------------------------------------
     -5.50198     -0.03689     -4.00590         0.000569     -0.000566     -0.002456
    -10.99590     -9.99186     -9.97480         0.001115     -0.001200     -0.001029
     -5.49289     -4.01744     -7.99689        -0.000323      0.001506     -0.000652
    -11.04151     -1.99384     -1.99924         0.000295      0.001829      0.002174
    -11.01664     -0.08212     -7.97657        -0.002272     -0.001631      0.001196
    -11.02789     -7.92137     -0.00422         0.000688      0.001289      0.000319
    -15.08254     -9.92476     -3.93355         0.000105      0.000075     -0.001108
    -12.48245     -4.10072    -10.00862        -0.000550     -0.000158      0.000233
     -9.70524     -1.97767     -0.09962         0.000036     -0.000762      0.001129
    -12.39260     -7.90944     -1.88139         0.000906      0.000432     -0.000474
    -15.21805     -5.92632     -8.01120         0.000529      0.000433      0.000194
    -12.36491    -11.89758     -5.88027         0.000452     -0.000531     -0.001365
    -15.18904    -10.03927     -7.96589        -0.000178     -0.000153      0.001759
    -12.48714     -8.07119     -5.97866        -0.000337      0.000109      0.000482
     -9.69193     -1.98996     -3.89110         0.000721      0.000233     -0.000582
    -12.34870     -8.10408     -9.99163         0.000020     -0.000315     -0.001617
     -9.66959     -6.03883     -0.03288         0.000593      0.000283      0.000613
     -6.91742     -3.99489     -2.01717        -0.000606      0.000891     -0.000632
     -9.63879     -1.94988     -7.93364        -0.000574     -0.000400      0.000351
     -6.94125     -7.98927     -2.00439        -0.000672     -0.000251     -0.000102
     -9.54117     -5.98507     -3.90545         0.000503     -0.000713      0.001587
    -12.31393    -11.87344     -2.09323        -0.000040      0.000455      0.000732
     -9.69705     -9.82593     -0.02080         0.000758      0.000320      0.001373
     -6.81974     -3.97858     -6.09116        -0.000183      0.000903      0.001274
     -9.60428     -2.06123    -11.95025        -0.000323      0.000438     -0.001206
    -12.33840    -11.88797     -9.97015        -0.000585      0.000806     -0.000032
     -9.53380     -5.98429     -8.08584         0.000278     -0.000424     -0.000941
     -1.34837     -0.10778     -2.00729        -0.001053     -0.000769      0.000361
     -9.62846    -10.03067     -4.04245         0.000955     -0.000572      0.000061
     -6.87968     -7.99057     -6.01183         0.000310      0.001241     -0.001248
     -9.53663     -6.04486    -11.92784        -0.000823     -0.000188     -0.002360
    -12.39098     -0.09653     -6.10317        -0.001088     -0.001065      0.001495
     -9.65480     -9.98705     -8.07759        -0.000176      0.000506      0.001264
     -6.84567     -3.99855     -9.88416        -0.000433     -0.000205     -0.000766
     -4.17351     -1.94255     -4.02505         0.000165     -0.000381      0.001326
    -17.83633     -8.00473    -10.07068        -0.000135      0.000386      0.001009
    -15.13404     -5.92274     -3.97002         0.000220     -0.000184     -0.000275
    -12.37538     -3.89518     -1.99075         0.000311     -0.000296      0.000458
    -20.69180     -9.99883    -11.86477         0.000907     -0.000820     -0.000678
    -12.49152     -3.90421     -6.01539         0.000555     -0.000280      0.000144
    -15.17687     -2.13358     -8.02783         0.000138      0.000266     -0.000381
    -12.33778     -0.12275     -9.88680        -0.000587      0.000355     -0.000591
    -11.00886     -4.07792    -11.97341         0.000143      0.000420     -0.001966
     -5.48795     -7.94393     -3.98657         0.000333      0.000419     -0.000330
    -11.00955     -5.98735     -5.99844        -0.000668     -0.001732      0.001260
 -----------------------------------------------------------------------------------
    total drift:                               -0.002091     -0.002090     -0.001821
```

Strain 3 reversed is ε₃ = −1%.

```
point 1
DAV:  12    -0.714033949060E+03    0.21161E-05   -0.31660E-06  2904   0.211E-02
   1 F= -.71403395E+03 E0= -.71403395E+03  d E =-.676088E-18
  in kB       2.28805    -0.63440     6.30666     0.00479     0.03690     0.00756
  largest force 225.0 meV/Å
point 2
DAV:   9    -0.714062352367E+03    0.17475E-05   -0.61610E-06  3308   0.288E-02
   1 F= -.71406235E+03 E0= -.71406235E+03  d E =-.203428E-11
  in kB      -0.61512    -0.94220     0.48739    -0.00081    -0.00175     0.01111
  largest force 14.4 meV/Å
point 3
DAV:   9    -0.714062190076E+03    0.77119E-06   -0.34015E-06  3032   0.215E-02
   1 F= -.71406219E+03 E0= -.71406219E+03  d E =-.524933-144
  in kB      -0.76660    -1.00646     0.38325    -0.00010     0.00945     0.00001
  largest force 18.1 meV/Å
point 4
DAV:   9    -0.714062462554E+03    0.12035E-05   -0.15882E-06  2864   0.164E-02
   1 F= -.71406246E+03 E0= -.71406246E+03  d E =-.114072-141
  in kB      -0.71540    -0.97025     0.39160    -0.00260    -0.00095     0.01083
  largest force 3.3 meV/Å
point 5
DAV:  14    -0.714062399162E+03   -0.12921E-06   -0.10588E-06  1920   0.113E-02
   1 F= -.71406240E+03 E0= -.71406240E+03  d E =-.507376-140
  in kB      -0.79354    -0.98981     0.29431    -0.00296     0.00234     0.00637
  largest force 9.0 meV/Å
point 6
DAV:  14    -0.714062469657E+03   -0.77929E-07   -0.63362E-07  1908   0.844E-03
   1 F= -.71406247E+03 E0= -.71406247E+03  d E =-.925977-139
  in kB      -0.73451    -0.97707     0.37041    -0.00279     0.00204     0.00766
  largest force 4.0 meV/Å
point 7
DAV:  14    -0.714062453941E+03   -0.49113E-07   -0.86496E-07  1896   0.110E-02
   1 F= -.71406245E+03 E0= -.71406245E+03  d E =-.583414-138
  in kB      -0.73165    -0.97680     0.37953    -0.00297     0.00070     0.00882
  largest force 8.3 meV/Å
point 8
DAV:  14    -0.714062455617E+03   -0.16253E-06   -0.95059E-07  1896   0.992E-03
   1 F= -.71406246E+03 E0= -.71406246E+03  d E =-.635947-137
  in kB      -0.73905    -0.97705     0.36816    -0.00225     0.00074     0.00753
  largest force 6.6 meV/Å
point 9
DAV:  14    -0.714062454008E+03   -0.36111E-07   -0.32742E-07  1896   0.654E-03
   1 F= -.71406245E+03 E0= -.71406245E+03  d E =-.708356-136
  in kB      -0.73977    -0.96948     0.36258    -0.00261     0.00521     0.00816
  largest force 5.2 meV/Å
point 10
DAV:  14    -0.714062454238E+03   -0.13708E-07   -0.64397E-08  1888   0.366E-03
   1 F= -.71406245E+03 E0= -.71406245E+03  d E =-.930898-135
  in kB      -0.73992    -0.96976     0.36288    -0.00244     0.00519     0.00805
  largest force 2.9 meV/Å
```

The last point's cell, positions and forces are:

```
  volume of cell :     1539.71
      direct lattice vectors                 reciprocal lattice vectors
   -11.046228700  0.002171700  0.000229900    -0.090519528  0.041882041  0.041913637
    -5.488649200 -0.111928700-11.741814200    -0.000001774 -0.000009227 -0.085164798
    -5.491355500-11.869851500  0.001400400    -0.000016545 -0.084239303  0.000810744

 POSITION                                       TOTAL-FORCE (eV/Angst)
 -----------------------------------------------------------------------------------
    -10.99781    -11.90526     -3.91794         0.000538     -0.000593      0.001729
    -10.98641     -9.98899     -9.77777        -0.002619     -0.000850      0.000990
     -5.49889     -4.01473     -7.83410         0.001090      0.000979     -0.000858
    -11.03218     -1.99290     -1.95902         0.000354     -0.001540     -0.001061
    -11.02495     -0.08963     -7.82230         0.000081      0.002350     -0.001347
    -11.02632     -7.91867      0.00096         0.000023      0.001532      0.002085
    -15.08085     -9.92394     -3.86086        -0.000078      0.000151     -0.000179
    -12.48018     -4.10883     -9.78050         0.000671      0.001167     -0.000147
     -9.68853     -1.97446     -0.06630         0.000385     -0.000899     -0.000564
    -12.38882     -7.90216     -1.87634         0.000743     -0.000068      0.000171
    -15.22339     -5.92247     -7.84668        -0.000037      0.000355     -0.000073
    -12.37033    -11.89528     -5.79127         0.000560     -0.000439      0.000317
    -15.19488    -10.04918     -7.80960         0.000299     -0.000610     -0.001342
    -12.49138     -8.07046     -5.85838        -0.000548      0.000216      0.000657
     -9.67708     -1.98983     -3.84547         0.000517     -0.000048     -0.000127
    -12.34029     -8.10236     -9.79660         0.000417      0.000614      0.000060
     -9.66710     -6.03710     -0.01773        -0.000225      0.000388      0.000622
     -6.92867     -3.99357     -2.01170         0.000452      0.000135     -0.000238
     -9.64600     -1.95628     -7.77845        -0.001077     -0.000466     -0.000394
     -6.94289     -7.98885     -1.93465         0.000551     -0.000475     -0.000092
     -9.52951     -5.98667     -3.80046         0.000021      0.000139     -0.000368
    -12.32749    -11.86999     -2.01361        -0.000848     -0.000470      0.000181
     -9.69450     -9.82187     -0.01259         0.000360      0.000316      0.000363
     -6.83892     -3.97652     -5.93859        -0.000053     -0.000268     -0.000171
     -9.59651     -2.06635    -11.71858         0.000492     -0.000135      0.000170
    -12.33148    -11.88308     -9.76950        -0.000325      0.000164      0.000266
     -9.52620     -5.98181     -7.96043        -0.000830     -0.000020     -0.000128
     -1.34276     -0.10958     -1.96991         0.000826     -0.000567      0.000415
     -9.63014    -10.03150     -3.95572        -0.000431      0.000243      0.000546
     -6.89284     -7.99228     -5.92798         0.000259      0.000270      0.000026
     -9.53070     -6.04642    -11.71044         0.000308      0.000011     -0.000164
    -12.40358     -0.10361     -5.95371         0.000407      0.001142     -0.000236
     -9.63944     -9.98315     -7.88630        -0.000314     -0.000254      0.000175
     -6.85056     -3.99441     -9.72000         0.000146      0.000138      0.000081
     -4.17792     -1.94040     -3.93634         0.000538      0.000217      0.000566
    -17.84860     -8.00453     -9.83918        -0.000604     -0.000922     -0.000610
    -15.13106     -5.92424     -3.90108         0.000003     -0.000003      0.000030
    -12.36377     -3.89531     -1.94563         0.000602     -0.000590     -0.000858
    -20.67523     -9.99696    -11.66126        -0.000332     -0.000382      0.000399
    -12.49832     -3.90737     -5.89457        -0.000640     -0.000257     -0.000376
    -15.18214     -2.13157     -7.86324        -0.000326      0.000138      0.000061
    -12.35215     -0.12947     -9.72780        -0.000697      0.000251      0.000049
     -5.51592     -3.96823     -0.00059         0.000496     -0.002412     -0.000206
    -16.53334     -7.94135     -3.91327         0.000289      0.001418      0.000366
    -11.01188     -5.98785     -5.88165        -0.001442     -0.000068     -0.000786
 -----------------------------------------------------------------------------------
    total drift:                               -0.000386     -0.001347      0.001627
```

Strain 4 is ε₄ = 1.5%.

```
point 1
DAV:  12    -0.714064097370E+03    0.18402E-05   -0.28404E-06  2880   0.182E-02
   1 F= -.71406410E+03 E0= -.71406410E+03  d E =-.397131E-18
  in kB      -1.23000    -1.25089    -1.28120    -0.01838    -0.90867    -0.02035
  largest force 17.1 meV/Å
point 2
DAV:   9    -0.714065643929E+03   -0.53546E-06   -0.41410E-06  3064   0.176E-02
   1 F= -.71406564E+03 E0= -.71406564E+03  d E =-.870437E-12
  in kB      -1.21617    -1.26115    -1.21134    -0.01668    -0.63437    -0.01784
  largest force 8.7 meV/Å
point 3
DAV:   9    -0.714065616865E+03    0.91589E-06   -0.17972E-06  2856   0.129E-02
   1 F= -.71406562E+03 E0= -.71406562E+03  d E =-.120479-142
  in kB      -1.20052    -1.27809    -1.22077    -0.00967    -0.67743    -0.01021
  largest force 10.6 meV/Å
point 4
DAV:   9    -0.714065732252E+03    0.16259E-06   -0.14465E-06  2528   0.155E-02
   1 F= -.71406573E+03 E0= -.71406573E+03  d E =-.250911-139
  in kB      -1.19448    -1.25325    -1.21069    -0.01237    -0.69657    -0.01374
  largest force 3.4 meV/Å
point 5
DAV:  14    -0.714065730451E+03   -0.21577E-07   -0.73965E-07  1920   0.112E-02
   1 F= -.71406573E+03 E0= -.71406573E+03  d E =-.531978-136
  in kB      -1.19658    -1.25468    -1.20741    -0.01305    -0.68270    -0.01505
  largest force 9.1 meV/Å
point 6
DAV:  14    -0.714065731926E+03   -0.83866E-07   -0.89988E-07  1896   0.113E-02
   1 F= -.71406573E+03 E0= -.71406573E+03  d E =-.888427-134
  in kB      -1.19725    -1.25767    -1.21008    -0.01348    -0.68202    -0.01410
  largest force 7.1 meV/Å
point 7
DAV:  14    -0.714065719486E+03   -0.87675E-07   -0.92384E-07  1896   0.109E-02
   1 F= -.71406572E+03 E0= -.71406572E+03  d E =-.980504-132
  in kB      -1.19390    -1.25400    -1.21254    -0.01226    -0.69583    -0.01318
  largest force 8.1 meV/Å
point 8
DAV:  14    -0.714065717525E+03   -0.54039E-07   -0.34691E-07  1896   0.760E-03
   1 F= -.71406572E+03 E0= -.71406572E+03  d E =-.513594-130
  in kB      -1.19803    -1.25595    -1.20784    -0.01317    -0.68470    -0.01513
  largest force 5.0 meV/Å
point 9
DAV:  14    -0.714065715539E+03   -0.62737E-07   -0.76802E-07  1892   0.103E-02
   1 F= -.71406572E+03 E0= -.71406572E+03  d E =-.315661-128
  in kB      -1.19773    -1.25557    -1.20369    -0.01315    -0.67302    -0.01619
  largest force 9.5 meV/Å
point 10
DAV:  14    -0.714065721226E+03    0.14352E-07   -0.73989E-07  1848   0.105E-02
   1 F= -.71406572E+03 E0= -.71406572E+03  d E =-.160238-126
  in kB      -1.19401    -1.25102    -1.20373    -0.01281    -0.67728    -0.01467
  largest force 5.7 meV/Å
point 11
DAV:  14    -0.714065729554E+03    0.47359E-06   -0.19229E-06  2880   0.161E-02
   1 F= -.71406573E+03 E0= -.71406573E+03  d E =-.172814E-24
  in kB      -1.19490    -1.25416    -1.21091    -0.01176    -0.69511    -0.01302
  largest force 3.1 meV/Å
point 12
DAV:  14    -0.714065732317E+03   -0.57295E-07   -0.29520E-07  2112   0.648E-03
   1 F= -.71406573E+03 E0= -.71406573E+03  d E =-.435369E-12
  in kB      -1.19885    -1.25767    -1.21494    -0.01222    -0.69492    -0.01371
  largest force 2.4 meV/Å
```

The last point's cell, positions and forces are:

```
  volume of cell :     1555.17
      direct lattice vectors                 reciprocal lattice vectors
   -11.046228700  0.002173400  0.000248500    -0.090519528  0.041573170  0.041182701
    -5.488649200 -0.200881800-11.861257900    -0.000001774  0.000623157 -0.084317823
    -5.491355500-11.869840900 -0.087609400    -0.000016544 -0.084250061  0.001434511

 POSITION                                       TOTAL-FORCE (eV/Angst)
 -----------------------------------------------------------------------------------
    -10.99470    -11.93595     -4.04972         0.000600     -0.000374      0.000454
    -10.99071    -10.06671     -9.95418        -0.000598     -0.000092     -0.001782
     -5.49667     -4.07424     -7.94603        -0.000548     -0.000448      0.000032
    -11.03590     -2.00645     -1.99302        -0.000241      0.001412      0.000869
    -11.02179     -0.14615     -7.89752         0.000836     -0.001148      0.001772
    -11.02711     -7.91719     -0.06072        -0.000891      0.001339     -0.001829
    -15.08001     -9.95543     -3.96631         0.000257      0.000345      0.000710
    -12.48415     -4.18589     -9.92487        -0.000126     -0.001195     -0.000009
     -9.69501     -1.98281     -0.09753         0.000426     -0.001586     -0.000855
    -12.39109     -7.90715     -1.93796        -0.000259      0.000916     -0.000166
    -15.22223     -5.98308     -7.96873         0.000168      0.000840      0.001953
    -12.36779    -11.93374     -5.92345        -0.000824      0.000905      0.000487
    -15.19344    -10.10422     -7.96517        -0.000422      0.000058     -0.000375
    -12.49033     -8.11293     -5.97580        -0.000425      0.000748      0.000299
     -9.68371     -2.00916     -3.88199        -0.000025      0.000341      0.000083
    -12.34263     -8.17864     -9.96828         0.000563      0.000782     -0.000005
     -9.66502     -6.03760     -0.07758         0.000414     -0.000268     -0.001159
     -6.92168     -4.00669     -2.04388         0.000306     -0.000297     -0.000062
     -9.64159     -2.01217     -7.85781        -0.000455     -0.000563      0.000631
     -6.94329     -8.01433     -2.03125        -0.000322     -0.000304     -0.000342
     -9.53272     -6.01788     -3.90145         0.000414     -0.000367     -0.000969
    -12.31785    -11.89040     -2.14062        -0.000304     -0.001202     -0.000527
     -9.69860     -9.82287     -0.08506         0.000140     -0.000138      0.000549
     -6.82853     -4.02838     -6.04418         0.000182     -0.001333     -0.000425
     -9.60312     -2.15159    -11.84990        -0.000107     -0.000571     -0.000340
    -12.33831    -11.95905     -9.95355         0.000211     -0.000006      0.000746
     -9.53106     -6.03960     -8.07108         0.000378      0.000830      0.000351
     -1.34609     -0.12283     -1.99546         0.000381     -0.000193     -0.001300
     -9.62662    -10.06228     -4.08411         0.000172      0.000601     -0.000700
     -6.88592     -8.03510     -6.03140        -0.000159      0.001068      0.000543
     -9.53119     -6.13222    -11.85757        -0.000218      0.000151     -0.000328
    -12.40138     -0.15439     -6.02884         0.000344     -0.000443     -0.000274
     -9.64835    -10.05473     -8.05889        -0.000219      0.000771      0.000649
     -6.84964     -4.05946     -9.83194        -0.000248      0.000224      0.000405
     -4.17646     -1.97268     -3.98737        -0.000499     -0.000846      0.000880
    -17.84165     -8.08197    -10.01418         0.000274     -0.000086      0.000405
    -15.13405     -5.95565     -3.98445         0.000131     -0.000136     -0.000137
    -12.36850     -3.90816     -1.98894        -0.001035     -0.000377      0.000598
    -20.68112    -10.08362    -11.83960        -0.000188      0.001706      0.000250
    -12.49599     -3.95013     -5.98731         0.000060     -0.000558     -0.000160
    -15.17944     -2.19147     -7.97040         0.000383     -0.000814     -0.000813
    -12.34308     -0.19512     -9.80710         0.000051     -0.000079     -0.000255
    -11.00744     -4.16807    -11.88690        -0.000616     -0.000143     -0.000270
    -16.53417     -7.97415     -4.01092         0.000193      0.000430     -0.000042
    -11.01042     -6.03074     -5.98696         0.001845      0.000100      0.000457
 -----------------------------------------------------------------------------------
    total drift:                                0.000655      0.001008     -0.000345
```

Strain 4 reversed is ε₄ = −1.5%.

```
point 1
DAV:  13    -0.714063648920E+03   -0.19843E-06   -0.14452E-06  2880   0.141E-02
   1 F= -.71406365E+03 E0= -.71406365E+03  d E =-.149088E-11
  in kB      -1.33783    -1.36515    -1.22885     0.01047     0.93060     0.02147
  largest force 17.2 meV/Å
point 2
DAV:   9    -0.714065221891E+03   -0.29186E-06   -0.37995E-06  3040   0.161E-02
   1 F= -.71406522E+03 E0= -.71406522E+03  d E =-.172331-135
  in kB      -1.33811    -1.30234    -1.22683     0.00734     0.65753     0.01419
  largest force 7.6 meV/Å
point 3
DAV:   9    -0.714065259309E+03    0.27580E-06   -0.20986E-06  2888   0.165E-02
   1 F= -.71406526E+03 E0= -.71406526E+03  d E =-.134722-131
  in kB      -1.34494    -1.29086    -1.21948     0.00404     0.70098     0.00703
  largest force 11.7 meV/Å
point 4
DAV:   8    -0.714065313852E+03    0.86910E-06   -0.10046E-05  4080   0.154E-02
   1 F= -.71406531E+03 E0= -.71406531E+03  d E =-.232283-129
  in kB      -1.35145    -1.30085    -1.22917     0.00258     0.72055     0.00994
  largest force 5.7 meV/Å
point 5
DAV:  14    -0.714065325193E+03   -0.93267E-07   -0.96280E-07  1920   0.119E-02
   1 F= -.71406533E+03 E0= -.71406533E+03  d E =-.190516-126
  in kB      -1.34392    -1.30091    -1.23055     0.01030     0.70796     0.01242
  largest force 7.9 meV/Å
point 6
DAV:  14    -0.714065321084E+03   -0.80057E-07   -0.90875E-07  1896   0.117E-02
   1 F= -.71406532E+03 E0= -.71406532E+03  d E =-.333928-124
  in kB      -1.34499    -1.29646    -1.22560     0.00600     0.70241     0.00996
  largest force 7.5 meV/Å
point 7
DAV:  14    -0.714065311528E+03   -0.52445E-07   -0.35004E-07  1896   0.738E-03
   1 F= -.71406531E+03 E0= -.71406531E+03  d E =-.444608-122
  in kB      -1.35000    -1.29597    -1.22584     0.00318     0.71446     0.01272
  largest force 5.4 meV/Å
point 8
DAV:  14    -0.714065325223E+03   -0.56920E-07   -0.86434E-07  1896   0.103E-02
   1 F= -.71406533E+03 E0= -.71406533E+03  d E =-.549724-120
  in kB      -1.34476    -1.30191    -1.23059     0.00825     0.70996     0.01076
  largest force 8.3 meV/Å
point 9
DAV:  14    -0.714065328342E+03   -0.75404E-07   -0.10871E-06  1888   0.107E-02
   1 F= -.71406533E+03 E0= -.71406533E+03  d E =-.188003-118
  in kB      -1.35174    -1.30562    -1.23445     0.00684     0.70586     0.01074
  largest force 6.4 meV/Å
point 10
DAV:  14    -0.714065303354E+03   -0.68885E-07   -0.54695E-07  1864   0.847E-03
   1 F= -.71406530E+03 E0= -.71406530E+03  d E =-.138716-116
  in kB      -1.35168    -1.29540    -1.22771     0.00400     0.70988     0.01409
  largest force 5.3 meV/Å
point 11
DAV:  14    -0.714065301401E+03   -0.12657E-06   -0.21730E-06  2872   0.187E-02
   1 F= -.71406530E+03 E0= -.71406530E+03  d E =-.126905E-23
  in kB      -1.35510    -1.30100    -1.23079     0.00412     0.70941     0.01433
  largest force 4.5 meV/Å
point 12
DAV:  14    -0.714065291190E+03   -0.32011E-07   -0.40091E-07  2112   0.759E-03
   1 F= -.71406529E+03 E0= -.71406529E+03  d E =-.318449E-12
  in kB      -1.32139    -1.29327    -1.21624     0.00818     0.70214     0.00722
  largest force 4.8 meV/Å
point 13
DAV:  14    -0.714065291423E+03   -0.49731E-08   -0.69273E-08  1920   0.345E-03
   1 F= -.71406529E+03 E0= -.71406529E+03  d E =-.118669-137
  in kB      -1.32168    -1.29358    -1.21671     0.00799     0.70230     0.00705
  largest force 4.8 meV/Å
```

The last point's cell, positions and forces are:

```
  volume of cell :     1555.17
      direct lattice vectors                 reciprocal lattice vectors
   -11.046228700  0.002170000  0.000215900    -0.090519528  0.042195623  0.041810967
    -5.488649200 -0.022975600-11.859578900    -0.000001774 -0.000641611 -0.084317962
    -5.491355500-11.869862100  0.090438400    -0.000016545 -0.084238021  0.000170852

 POSITION                                       TOTAL-FORCE (eV/Angst)
 -----------------------------------------------------------------------------------
    -10.99639    -11.87636     -3.87071         0.001244      0.000200      0.000570
    -10.99056     -9.91208     -9.79858        -0.000015     -0.002286      0.001260
     -5.49675     -3.95739     -7.88366        -0.000820      0.001707     -0.001228
    -11.03621     -1.98324     -1.96742         0.000659      0.000612      0.001023
    -11.02404     -0.02767     -7.90056         0.001559      0.001227     -0.000582
    -11.02509     -7.91949      0.06014        -0.000976     -0.001215      0.002111
    -15.08363     -9.89193     -3.83062        -0.000146     -0.000400      0.000227
    -12.47726     -4.02303     -9.86486        -0.000287      0.000212     -0.000492
     -9.69970     -1.97385     -0.06874         0.000799      0.001010      0.001456
    -12.38536     -7.90278     -1.81942        -0.000222     -0.000250      0.000622
    -15.21991     -5.86426     -7.88692         0.001021     -0.001218     -0.002295
    -12.36518    -11.86099     -5.74779        -0.000279     -0.000539     -0.001084
    -15.18999     -9.98965     -7.80749         0.000121      0.000985     -0.000913
    -12.48890     -8.02845     -5.85804        -0.000073     -0.000506     -0.000642
     -9.68242     -1.97226     -3.85586         0.000552      0.000613     -0.001532
    -12.34326     -8.02438     -9.82464        -0.001774     -0.001071      0.000683
     -9.67005     -6.03481      0.02923        -0.000108     -0.000306      0.000718
     -6.92457     -3.98189     -1.98646        -0.000677      0.000515     -0.000035
     -9.65236     -1.89975     -7.85711         0.003621      0.002741      0.001619
     -6.94052     -7.96306     -1.90949        -0.000688     -0.001119     -0.000293
     -9.53615     -5.95419     -3.80621        -0.000624     -0.000217      0.000318
    -12.32439    -11.85153     -1.96478        -0.000496      0.000400      0.001207
     -9.69008     -9.82091      0.05632        -0.000467     -0.000571     -0.000347
     -6.83119     -3.92648     -5.98381        -0.001146      0.001330      0.000826
     -9.59704     -1.97787    -11.82053        -0.000104      0.000659     -0.000300
    -12.33294    -11.80824     -9.78556        -0.000501     -0.000372      0.000620
     -9.52995     -5.92759     -7.97708         0.000135     -0.000237     -0.000207
     -1.34308     -0.09736     -1.98214        -0.000948      0.000601      0.000208
     -9.63093    -10.00094     -3.91150         0.000680      0.000124     -0.000328
     -6.88602     -7.94553     -5.91111         0.000365     -0.001012     -0.000448
     -9.53612     -5.96075    -11.78454         0.000776      0.000766      0.000654
    -12.39439     -0.04495     -6.02491        -0.001878     -0.000659     -0.000335
     -9.64750     -9.91193     -7.90318         0.000715     -0.001382      0.000042
     -6.84808     -3.93384     -9.77116        -0.000165      0.000775     -0.000936
     -4.17473     -1.91038     -3.97005         0.000725      0.000069      0.000300
    -17.84335     -7.92381     -9.89411        -0.000037     -0.001479      0.000083
    -15.13042     -5.89050     -3.88725         0.000246      0.000154     -0.000570
    -12.36949     -3.88482     -1.95264        -0.000545     -0.001057      0.001355
    -20.68464     -9.91471    -11.68660         0.001076     -0.001155      0.000024
    -12.49531     -3.86324     -5.92467         0.000131      0.000703      0.000503
    -15.18086     -2.07348     -7.91971         0.000411      0.001776     -0.000009
    -12.35170     -0.05525     -9.80637        -0.000392      0.000121     -0.001574
     -5.51716     -3.96871      0.02916         0.000534      0.002695     -0.001935
     -5.48719     -7.90961     -3.89103        -0.001220     -0.001236     -0.000588
    -11.01082     -5.94487     -5.89402        -0.000783     -0.001706      0.000242
 -----------------------------------------------------------------------------------
    total drift:                               -0.001445     -0.003036      0.002855
```

Strain 5 is ε₅ = 1.5%.

```
point 1
DAV:  12    -0.714033860305E+03    0.22449E-05   -0.23010E-06  2880   0.205E-02
   1 F= -.71403386E+03 E0= -.71403386E+03  d E =-.752155-144
  in kB      -1.19743    -1.29694    -1.06528    -0.05530    -0.00619    -5.03693
  largest force 314.8 meV/Å
point 2
DAV:   9    -0.714063214709E+03    0.53930E-06   -0.66305E-06  3344   0.203E-02
   1 F= -.71406321E+03 E0= -.71406321E+03  d E =-.117620-139
  in kB      -1.11179    -1.26383    -1.01408     0.05156    -0.00987    -0.88699
  largest force 15.5 meV/Å
point 3
DAV:   9    -0.714063160111E+03    0.15782E-06   -0.20467E-06  2896   0.178E-02
   1 F= -.71406316E+03 E0= -.71406316E+03  d E =-.458472-135
  in kB      -1.24323    -1.24486    -1.18303     0.07079     0.00969    -0.93081
  largest force 27.9 meV/Å
point 4
DAV:   9    -0.714063563495E+03    0.24645E-06   -0.16269E-06  2872   0.148E-02
   1 F= -.71406356E+03 E0= -.71406356E+03  d E =-.243993-133
  in kB      -1.25275    -1.26459    -1.23743     0.06243    -0.00287    -0.97799
  largest force 5.4 meV/Å
point 5
DAV:  14    -0.714063534062E+03   -0.44445E-07   -0.33182E-07  1920   0.653E-03
   1 F= -.71406353E+03 E0= -.71406353E+03  d E =-.220646-130
  in kB      -1.23593    -1.26769    -1.20575     0.05996    -0.00373    -0.96485
  largest force 5.7 meV/Å
point 6
DAV:  14    -0.714063560760E+03   -0.10316E-06   -0.89351E-07  1908   0.111E-02
   1 F= -.71406356E+03 E0= -.71406356E+03  d E =-.248609-128
  in kB      -1.24010    -1.26422    -1.20793     0.06249    -0.00103    -0.95577
  largest force 6.8 meV/Å
point 7
DAV:  14    -0.714063555378E+03   -0.10261E-06   -0.96084E-07  1896   0.109E-02
   1 F= -.71406356E+03 E0= -.71406356E+03  d E =-.146982-126
  in kB      -1.24118    -1.26509    -1.21875     0.06201    -0.00358    -0.95584
  largest force 6.9 meV/Å
point 8
DAV:  14    -0.714063528696E+03   -0.75128E-07   -0.69669E-07  1896   0.888E-03
   1 F= -.71406353E+03 E0= -.71406353E+03  d E =-.123901-124
  in kB      -1.23577    -1.26562    -1.21216     0.05880    -0.00421    -0.95770
  largest force 6.4 meV/Å
point 9
DAV:  14    -0.714063550032E+03   -0.43641E-07   -0.39980E-07  1900   0.746E-03
   1 F= -.71406355E+03 E0= -.71406355E+03  d E =-.816765-123
  in kB      -1.24219    -1.26371    -1.20649     0.06180    -0.00050    -0.95989
  largest force 7.8 meV/Å
point 10
DAV:  14    -0.714063550036E+03   -0.59194E-07   -0.77106E-07  1896   0.921E-03
   1 F= -.71406355E+03 E0= -.71406355E+03  d E =-.149680-121
  in kB      -1.24107    -1.25960    -1.21217     0.06392    -0.00251    -0.96219
  largest force 7.7 meV/Å
point 11
DAV:  14    -0.714063566566E+03   -0.79341E-07   -0.79864E-07  1848   0.905E-03
   1 F= -.71406357E+03 E0= -.71406357E+03  d E =-.603897-120
  in kB      -1.24058    -1.26219    -1.21357     0.06170    -0.00255    -0.95962
  largest force 5.2 meV/Å
point 12
DAV:  14    -0.714063546068E+03   -0.42746E-07   -0.30239E-07  1872   0.674E-03
   1 F= -.71406355E+03 E0= -.71406355E+03  d E =-.261302-118
  in kB      -1.24120    -1.26543    -1.21084     0.06224    -0.00260    -0.95804
  largest force 6.0 meV/Å
point 13
DAV:  14    -0.714063566101E+03   -0.14189E-05   -0.19645E-06  2880   0.181E-02
   1 F= -.71406357E+03 E0= -.71406357E+03  d E =-.512859E-33
  in kB      -1.24860    -1.27190    -1.22178     0.06285    -0.00256    -0.95824
  largest force 3.1 meV/Å
point 14
DAV:  14    -0.714063566756E+03   -0.38122E-07   -0.28972E-07  2088   0.658E-03
   1 F= -.71406357E+03 E0= -.71406357E+03  d E =-.382294E-17
  in kB      -1.23709    -1.25969    -1.20995     0.06225    -0.00270    -0.95883
  largest force 3.4 meV/Å
```

The last point's cell, positions and forces are:

```
  volume of cell :     1555.17
      direct lattice vectors                 reciprocal lattice vectors
   -11.046227000  0.002171700 -0.082614500    -0.090835846  0.041882040  0.042175768
    -5.577602300 -0.111928700-11.901583300     0.000630610 -0.000009226 -0.084317879
    -5.491344900-11.869851500 -0.039770700    -0.000022566 -0.084239303  0.000802806

 POSITION                                       TOTAL-FORCE (eV/Angst)
 -----------------------------------------------------------------------------------
    -11.02620    -11.90633     -4.04137        -0.000277     -0.001723      0.000201
    -11.06391     -9.98842     -9.95980         0.000989      0.002032     -0.001875
     -5.55666     -4.01549     -7.95680         0.001656     -0.001290      0.001795
    -11.05116     -1.99127     -2.06344        -0.000883     -0.001486      0.000039
    -11.07911     -0.08724     -7.98230         0.000454     -0.000187     -0.001512
    -11.02874     -7.92010     -0.08171        -0.001248      0.000968     -0.000062
    -15.11120     -9.92508     -4.02560         0.000418      0.000456      0.000211
    -12.56511     -4.10757     -9.98022         0.000295     -0.000881      0.000313
     -9.71008     -1.97540     -0.16759         0.000618     -0.000475     -0.001374
    -12.39454     -7.90821     -1.95845         0.000370      0.000236     -0.000449
    -15.27938     -5.92260     -8.04706        -0.001361      0.000812     -0.000215
    -12.39903    -11.89830     -5.91635         0.000252      0.000897      0.000754
    -15.25060    -10.04563     -8.00982        -0.000790     -0.000554      0.001844
    -12.52711     -8.07261     -5.99704        -0.000756      0.000510      0.000231
     -9.70119     -1.98770     -3.95404        -0.000180     -0.000827      0.000294
    -12.41955     -8.10242     -9.98055         0.000276     -0.000270      0.000179
     -9.67285     -6.03611     -0.10298         0.000750     -0.000332     -0.000212
     -6.93023     -3.99499     -2.05823         0.000356     -0.000673      0.000153
     -9.69979     -1.95390     -7.93912        -0.000952     -0.000160      0.000822
     -6.96956     -7.99181     -2.01644         0.000324      0.001557     -0.000003
     -9.57490     -5.98322     -3.93194         0.000242     -0.000250     -0.000456
    -12.34793    -11.87139     -2.13160        -0.000067      0.000944     -0.000910
     -9.69604     -9.82322     -0.09152         0.000512      0.000214     -0.000194
     -6.88756     -3.97733     -6.05463        -0.000436     -0.000333     -0.001097
     -9.69133     -2.06434    -11.91995         0.000246     -0.000332     -0.000277
    -12.40480    -11.88499     -9.95489        -0.000101     -0.000379      0.000316
     -9.57865     -5.98140     -8.10399         0.000120      0.000056      0.000555
     -1.36386     -0.10896     -1.99177         0.001319     -0.000192     -0.000725
     -9.66044    -10.03122     -4.07658        -0.000233      0.000852     -0.000042
     -6.91911     -7.99241     -6.01565         0.000205      0.000770      0.000098
     -9.62185     -6.04583    -11.90859        -0.000703     -0.000133     -0.001194
    -12.45088     -0.10184     -6.10857         0.000696      0.000053     -0.000038
     -9.71594     -9.98312     -8.06770        -0.001155      0.000229      0.000577
     -6.90895     -3.99663     -9.84443        -0.000824      0.000638      0.000192
     -4.20535     -1.94139     -4.01567        -0.000555      0.000205      0.000359
    -17.92969     -8.00411    -10.07438         0.000379      0.000474      0.000602
    -15.16370     -5.92338     -4.06287        -0.000025     -0.000331      0.000181
    -12.38045     -3.89500     -2.05619         0.000771      0.000157     -0.000361
    -20.76083     -9.99713    -11.93241        -0.001063     -0.000134     -0.000261
    -12.54100     -3.90617     -6.03678        -0.000156     -0.000421     -0.000220
    -15.24107     -2.13173     -8.06424        -0.000714     -0.000091     -0.000665
    -12.40867     -0.12669     -9.88694         0.000146     -0.000191      0.001173
     -5.51861     -3.96840     -0.04532        -0.001806     -0.002316     -0.001627
    -16.56338     -7.94216     -4.08018         0.001906      0.001109      0.001936
    -11.05371     -5.98617     -6.01763         0.000987      0.000792      0.000944
 -----------------------------------------------------------------------------------
    total drift:                               -0.001187     -0.001918     -0.003523
```

Strain 5 reversed is ε₅ = −1.5%.

```
point 1
DAV:  10    -0.714033657822E+03    0.15469E-05   -0.43242E-06  3176   0.262E-02
   1 F= -.71403366E+03 E0= -.71403366E+03  d E =-.441091E-16
  in kB      -1.21038    -1.26953    -1.04182     0.04895     0.03480     5.03758
  largest force 311.7 meV/Å
point 2
DAV:   9    -0.714063078021E+03    0.15254E-05   -0.12408E-05  4240   0.252E-02
   1 F= -.71406308E+03 E0= -.71406308E+03  d E =-.268939-143
  in kB      -1.08326    -1.24013    -0.96237    -0.05929     0.02493     0.88542
  largest force 12.7 meV/Å
point 3
DAV:   9    -0.714063167983E+03    0.62480E-06   -0.51147E-06  3400   0.230E-02
   1 F= -.71406317E+03 E0= -.71406317E+03  d E =-.141427-133
  in kB      -1.23176    -1.25576    -1.18738    -0.07727     0.01546     0.95074
  largest force 20.4 meV/Å
point 4
DAV:   9    -0.714063376370E+03    0.59419E-07   -0.28095E-06  3040   0.165E-02
   1 F= -.71406338E+03 E0= -.71406338E+03  d E =-.351640-127
  in kB      -1.24183    -1.26112    -1.21431    -0.07340     0.02061     0.98682
  largest force 7.8 meV/Å
point 5
DAV:  14    -0.714063355229E+03   -0.67728E-07   -0.57987E-07  1920   0.811E-03
   1 F= -.71406336E+03 E0= -.71406336E+03  d E =-.950374-122
  in kB      -1.21398    -1.25967    -1.17901    -0.06301     0.02466     0.96040
  largest force 9.4 meV/Å
point 6
DAV:  14    -0.714063391890E+03   -0.92245E-07   -0.85380E-07  1908   0.107E-02
   1 F= -.71406339E+03 E0= -.71406339E+03  d E =-.633301-119
  in kB      -1.21895    -1.26171    -1.17833    -0.07089     0.02201     0.95517
  largest force 7.8 meV/Å
point 7
DAV:  14    -0.714063371411E+03   -0.35463E-07   -0.28327E-07  1896   0.647E-03
   1 F= -.71406337E+03 E0= -.71406337E+03  d E =-.824255-117
  in kB      -1.22905    -1.26035    -1.19266    -0.07384     0.02107     0.96518
  largest force 4.1 meV/Å
point 8
DAV:  14    -0.714063379664E+03   -0.75834E-07   -0.73805E-07  1896   0.101E-02
   1 F= -.71406338E+03 E0= -.71406338E+03  d E =-.357743-115
  in kB      -1.22149    -1.26167    -1.18507    -0.06723     0.02230     0.95926
  largest force 6.8 meV/Å
point 9
DAV:  14    -0.714063378502E+03   -0.46020E-07   -0.85095E-07  1888   0.121E-02
   1 F= -.71406338E+03 E0= -.71406338E+03  d E =-.638955-114
  in kB      -1.22097    -1.26207    -1.18207    -0.06802     0.02163     0.95952
  largest force 6.8 meV/Å
point 10
DAV:  14    -0.714063342263E+03   -0.54781E-07   -0.50841E-07  1888   0.783E-03
   1 F= -.71406334E+03 E0= -.71406334E+03  d E =-.814806-113
  in kB      -1.22754    -1.25622    -1.19061    -0.07738     0.02094     0.96962
  largest force 6.1 meV/Å
point 11
DAV:  14    -0.714063383510E+03   -0.76037E-07   -0.70588E-07  1876   0.868E-03
   1 F= -.71406338E+03 E0= -.71406338E+03  d E =-.838523-112
  in kB      -1.22311    -1.25648    -1.18447    -0.07090     0.02129     0.96225
  largest force 6.6 meV/Å
point 12
DAV:  14    -0.714063377415E+03   -0.65193E-07   -0.63565E-07  1872   0.807E-03
   1 F= -.71406338E+03 E0= -.71406338E+03  d E =-.456418-111
  in kB      -1.21429    -1.25803    -1.17920    -0.06557     0.02215     0.95480
  largest force 5.3 meV/Å
point 13
DAV:  14    -0.714063375594E+03   -0.22053E-07   -0.75400E-07  1848   0.924E-03
   1 F= -.71406338E+03 E0= -.71406338E+03  d E =-.351232-110
  in kB      -1.22098    -1.25592    -1.18159    -0.07076     0.02198     0.96283
  largest force 6.0 meV/Å
point 14
DAV:  14    -0.714063382014E+03   -0.10808E-06   -0.98651E-07  1848   0.107E-02
   1 F= -.71406338E+03 E0= -.71406338E+03  d E =-.884791-110
  in kB      -1.22706    -1.25986    -1.19006    -0.07190     0.02120     0.96455
  largest force 6.9 meV/Å
point 15
DAV:  14    -0.714063356339E+03   -0.45009E-07   -0.31445E-07  1860   0.701E-03
   1 F= -.71406336E+03 E0= -.71406336E+03  d E =-.450310-109
  in kB      -1.21444    -1.26361    -1.18207    -0.06313     0.02181     0.95340
  largest force 3.7 meV/Å
point 16
DAV:  14    -0.714063354744E+03    0.25440E-06   -0.12955E-06  2880   0.154E-02
   1 F= -.71406335E+03 E0= -.71406335E+03  d E =-.162359E-12
  in kB      -1.21947    -1.26829    -1.18600    -0.06324     0.02175     0.95438
  largest force 2.4 meV/Å
point 17
DAV:  14    -0.714063356760E+03    0.28580E-07   -0.20093E-07  2064   0.706E-03
   1 F= -.71406336E+03 E0= -.71406336E+03  d E =-.109142-123
  in kB      -1.21418    -1.26343    -1.18162    -0.06349     0.02186     0.95365
  largest force 2.2 meV/Å
```

The last point's cell, positions and forces are:

```
  volume of cell :     1555.17
      direct lattice vectors                 reciprocal lattice vectors
   -11.046230400  0.002171700  0.083078900    -0.090213394  0.041882041  0.040817900
    -5.399696100 -0.111928700-11.819253500    -0.000634158 -0.000009227 -0.084317906
    -5.491366100-11.869851500  0.042599700    -0.000010525 -0.084239303  0.000802557

 POSITION                                       TOTAL-FORCE (eV/Angst)
 -----------------------------------------------------------------------------------
     -5.47341     -0.03859     -3.92112         0.000778      0.001396      0.001150
    -10.91606     -9.99055     -9.79221        -0.000654     -0.000882      0.000436
     -5.43625     -4.01712     -7.87319         0.000755      0.000544     -0.000755
    -11.02280     -1.99435     -1.89441        -0.000166     -0.000709      0.000672
    -10.96555     -0.08561     -7.81613        -0.000139      0.001135      0.000543
    -11.02329     -7.91720      0.07969         0.000004     -0.000711      0.000467
    -15.05408     -9.92422     -3.77325         0.000018     -0.000195     -0.000226
    -12.39609     -4.10060     -9.80989         0.000100      0.000212      0.000237
     -9.68732     -1.97797      0.00448         0.001423     -0.000453     -0.000892
    -12.37906     -7.90226     -1.80215        -0.002025      0.000273      0.000930
    -15.16268     -5.92627     -7.80760         0.000350      0.000779     -0.000134
    -12.33265    -11.89750     -5.75520         0.000295      0.000069     -0.000112
    -15.13601    -10.04422     -7.76457         0.000365     -0.000292     -0.000592
    -12.44917     -8.07062     -5.83937        -0.000489      0.000110      0.001747
     -9.66748     -1.98973     -3.78181        -0.000284     -0.000368     -0.000317
    -12.26565     -8.10123     -9.81231         0.000190      0.000120      0.000239
     -9.66176     -6.03707      0.05485         0.000045      0.000570     -0.000687
     -6.91750     -3.99072     -1.97231        -0.000387     -0.001832     -0.000006
     -9.58865     -1.95380     -7.77504        -0.000031     -0.000361     -0.000197
     -6.91442     -7.98859     -1.92464         0.000244     -0.000460      0.000135
     -9.49403     -5.98961     -3.77490        -0.000123      0.000588     -0.000256
    -12.29441    -11.87281     -1.97337        -0.000132      0.000376      0.000039
     -9.69486     -9.82289      0.06517         0.000182      0.000421     -0.001947
     -6.77302     -3.97844     -5.97453        -0.000164     -0.000004      0.000364
     -9.50992     -2.06261    -11.74918        -0.000270      0.000296     -0.001381
    -12.26403    -11.88314     -9.78201        -0.000524     -0.000392      0.000013
     -9.48170     -5.98456     -7.94529        -0.000018     -0.000498     -0.000412
     -1.32745     -0.10734     -1.98432        -0.000132     -0.001188      0.000848
     -9.59656    -10.03483     -3.91803        -0.000060      0.001013     -0.000640
     -6.85658     -7.99149     -5.92750         0.000446      0.001032     -0.000124
     -9.44672     -6.04546    -11.73493        -0.000420      0.000468     -0.000351
    -12.34478     -0.09997     -5.94638        -0.000070     -0.000307      0.000355
     -9.57848     -9.98303     -7.89377         0.000320     -0.000575     -0.000141
     -6.78487     -3.99752     -9.76122        -0.001378      0.000508      0.000437
     -4.14703     -1.94513     -3.94022         0.000530      0.000397     -0.000434
    -17.75690     -8.00173     -9.83679         0.000245     -0.000078      0.000724
    -15.10429     -5.92420     -3.81137         0.000451     -0.000103      0.000033
    -12.35885     -3.89447     -1.88185         0.001027     -0.000816     -0.000013
    -20.60367     -9.99993    -11.59306        -0.000235     -0.000419     -0.000446
    -12.44652     -3.90666     -5.87380         0.000038     -0.000737     -0.000050
    -15.11867     -2.13412     -7.82430        -0.000212      0.000285     -0.000259
    -12.28440     -0.12389     -9.72728         0.000126     -0.001007     -0.000507
    -10.91767     -4.07714    -11.77136        -0.000303      0.000689      0.000266
     -5.46021     -7.94398     -3.90640         0.000704      0.000652      0.000971
    -10.96577     -5.99049     -5.86371        -0.000422      0.000454      0.000275
 -----------------------------------------------------------------------------------
    total drift:                                0.000239     -0.001100      0.004207
```

Strain 6 is ε₆ = 1.5%.

```
point 1
DAV:  13    -0.714033685301E+03   -0.38634E-06   -0.23949E-06  2872   0.180E-02
   1 F= -.71403369E+03 E0= -.71403369E+03  d E =-.322799E-18
  in kB      -1.19620    -1.11896    -1.24178    -5.04527    -0.00134    -0.05090
  largest force 312.9 meV/Å
point 2
DAV:   9    -0.714063144080E+03    0.49490E-06   -0.52476E-06  3192   0.212E-02
   1 F= -.71406314E+03 E0= -.71406314E+03  d E =-.396465-137
  in kB      -1.09270    -1.06684    -1.19296    -0.88932    -0.00933     0.05032
  largest force 15.8 meV/Å
point 3
DAV:   9    -0.714063083762E+03    0.16814E-06   -0.30189E-06  3016   0.186E-02
   1 F= -.71406308E+03 E0= -.71406308E+03  d E =-.779398-125
  in kB      -1.23307    -1.23666    -1.18846    -0.93021     0.01457     0.06874
  largest force 25.5 meV/Å
point 4
DAV:   9    -0.714063497311E+03   -0.52572E-07   -0.16423E-06  2864   0.140E-02
   1 F= -.71406350E+03 E0= -.71406350E+03  d E =-.680744-119
  in kB      -1.25577    -1.29400    -1.20670    -0.98193    -0.00072     0.06748
  largest force 5.1 meV/Å
point 5
DAV:  14    -0.714063484400E+03   -0.14713E-06   -0.86522E-07  1920   0.997E-03
   1 F= -.71406348E+03 E0= -.71406348E+03  d E =-.208912-114
  in kB      -1.23298    -1.26802    -1.21394    -0.95847    -0.00008     0.05966
  largest force 7.8 meV/Å
point 6
DAV:  14    -0.714063499669E+03   -0.11149E-06   -0.89136E-07  1908   0.991E-03
   1 F= -.71406350E+03 E0= -.71406350E+03  d E =-.333254-112
  in kB      -1.23574    -1.26545    -1.20935    -0.95324     0.00053     0.06481
  largest force 6.4 meV/Å
point 7
DAV:  14    -0.714063485093E+03   -0.11488E-06   -0.10926E-06  1896   0.123E-02
   1 F= -.71406349E+03 E0= -.71406349E+03  d E =-.398183-111
  in kB      -1.24583    -1.27961    -1.20080    -0.96702    -0.00014     0.06798
  largest force 7.3 meV/Å
point 8
DAV:  14    -0.714063485043E+03   -0.54737E-07   -0.39762E-07  1896   0.766E-03
   1 F= -.71406349E+03 E0= -.71406349E+03  d E =-.400152-110
  in kB      -1.23089    -1.27699    -1.20198    -0.95882    -0.00209     0.06006
  largest force 5.1 meV/Å
point 9
DAV:  14    -0.714063497222E+03   -0.97651E-07   -0.10070E-06  1896   0.109E-02
   1 F= -.71406350E+03 E0= -.71406350E+03  d E =-.106706-109
  in kB      -1.23259    -1.26535    -1.21026    -0.94689    -0.00004     0.06252
  largest force 8.7 meV/Å
point 10
DAV:  14    -0.714063495872E+03   -0.52380E-07   -0.40921E-07  1892   0.724E-03
   1 F= -.71406350E+03 E0= -.71406350E+03  d E =-.299416-109
  in kB      -1.23257    -1.26900    -1.20628    -0.94856    -0.00046     0.06472
  largest force 4.0 meV/Å
point 11
DAV:  14    -0.714063496186E+03   -0.20595E-07   -0.70387E-08  1848   0.358E-03
   1 F= -.71406350E+03 E0= -.71406350E+03  d E =-.550007-109
  in kB      -1.23279    -1.26900    -1.20666    -0.94856    -0.00055     0.06460
  largest force 2.8 meV/Å
```

The last point's cell, positions and forces are:

```
  volume of cell :     1555.17
      direct lattice vectors                 reciprocal lattice vectors
   -11.046212400 -0.080675000  0.000232200    -0.090838753  0.042563331  0.041494500
    -5.489488700 -0.153093600-11.860418400    -0.000001705 -0.000009214 -0.084313149
    -5.580379400-11.911036700  0.001414500     0.000615285 -0.084243917  0.000802637

 POSITION                                       TOTAL-FORCE (eV/Angst)
 -----------------------------------------------------------------------------------
     -5.50308     -0.07895     -3.96050        -0.002333     -0.000207     -0.001196
    -11.06412    -10.07023     -9.87763         0.001455      0.000649      0.000571
     -5.52786     -4.05670     -7.91588         0.001076      0.000308      0.000196
    -11.05442     -2.07589     -1.98116        -0.001206     -0.000171     -0.001546
    -11.02428     -0.16948     -7.89745         0.001185      0.002174      0.000518
    -11.08120     -8.00137     -0.00027         0.000256     -0.002362     -0.001447
    -15.14255    -10.04355     -3.89622        -0.000694      0.000067     -0.000117
    -12.51492     -4.18347     -9.89570        -0.000353      0.000154     -0.000398
     -9.72015     -2.05812     -0.08154         0.001596      0.001758     -0.000219
    -12.44172     -7.99171     -1.87964        -0.000986     -0.000211      0.000547
    -15.25351     -6.04800     -7.92959        -0.000223     -0.000392      0.000409
    -12.45266    -11.98449     -5.83570         0.001240      0.000731     -0.000307
    -15.27533    -10.17488     -7.88390         0.000136      0.000604     -0.000326
    -12.53710     -8.15777     -5.91984        -0.000373     -0.000104     -0.000156
     -9.69934     -2.07004     -3.86899         0.001013      0.000744     -0.000021
    -12.41111     -8.17882     -9.89663        -0.001088     -0.000881     -0.000554
     -9.72197     -6.11872     -0.02326        -0.000697     -0.000277      0.000877
     -6.95536     -4.03359     -2.01589         0.000027      0.000047     -0.000038
     -9.65389     -2.04169     -7.85499         0.000293      0.000222      0.000819
     -7.00062     -8.02761     -1.96958         0.000140      0.000180     -0.000179
     -9.58393     -6.07105     -3.85194         0.000259      0.000231      0.000078
    -12.41087    -11.95658     -2.05255         0.000866     -0.000155      0.000442
     -9.75145     -9.90591     -0.01608        -0.001158     -0.000620      0.000919
     -6.86148     -4.02153     -6.01501        -0.000410     -0.000628      0.000174
     -9.62937     -2.14480    -11.83555         0.000299     -0.000087      0.000235
    -12.41406    -11.96136     -9.86975         0.000155     -0.000602     -0.000359
     -9.57218     -6.06829     -8.02395         0.000152      0.000725     -0.000083
     -1.36021     -0.10668     -1.98870         0.001175      0.001043     -0.000386
     -9.71249    -10.11764     -3.99743         0.001081      0.000187      0.000579
     -6.94305     -8.03073     -5.97203         0.000123     -0.000071      0.000257
     -9.56965     -6.12450    -11.81981         0.000094     -0.000178      0.000187
    -12.40234     -0.18425     -6.02747         0.000239      0.000092      0.000458
     -9.72480    -10.06285     -7.98039        -0.000463     -0.000969     -0.000143
     -6.87940     -4.04103     -9.80279        -0.000208     -0.000113      0.000472
     -4.18123     -1.98835     -3.97665         0.001331      0.000908     -0.000470
    -17.89839     -8.13355     -9.95390        -0.000774      0.000182      0.000289
    -15.18832     -6.04451     -3.93550         0.000391      0.000448     -0.000010
    -12.39000     -3.97615     -1.97114         0.000788      0.000484      0.000169
    -20.75194    -10.16094    -11.76169        -0.000974     -0.000945     -0.000460
    -12.53738     -3.99409     -5.95757         0.000409      0.000632      0.000648
    -15.21040     -2.25584     -7.94655        -0.000047      0.000197      0.000458
    -12.34580     -0.20772     -9.80702        -0.000049     -0.000670      0.000357
    -11.04054     -4.15706    -11.85923        -0.000915     -0.000908     -0.001087
     -5.54663     -7.97984     -3.95077        -0.001496     -0.000847      0.000224
    -11.05491     -6.07633     -5.94175        -0.001330     -0.001370     -0.000382
 -----------------------------------------------------------------------------------
    total drift:                               -0.003745      0.000709     -0.000016
```

Strain 6 reversed is ε₆ = −1.5%.

```
point 1
DAV:  12    -0.714033675930E+03   -0.97930E-06   -0.27092E-06  2880   0.195E-02
   1 F= -.71403368E+03 E0= -.71403368E+03  d E =-.571180-143
  in kB      -1.21028    -1.08994    -1.21641     5.03646     0.02662     0.05212
  largest force 311.9 meV/Å
point 2
DAV:   9    -0.714063167391E+03    0.50429E-06   -0.83633E-06  3640   0.244E-02
   1 F= -.71406317E+03 E0= -.71406317E+03  d E =-.156885-138
  in kB      -1.09761    -1.03012    -1.18063     0.88492     0.01855    -0.05816
  largest force 15.0 meV/Å
point 3
DAV:   9    -0.714063172895E+03    0.56971E-06   -0.24162E-06  2912   0.181E-02
   1 F= -.71406317E+03 E0= -.71406317E+03  d E =-.283501-135
  in kB      -1.23144    -1.24414    -1.19763     0.95791     0.01515    -0.07580
  largest force 17.5 meV/Å
point 4
DAV:   9    -0.714063435629E+03    0.76857E-06   -0.21316E-06  2896   0.161E-02
   1 F= -.71406344E+03 E0= -.71406344E+03  d E =-.107126-131
  in kB      -1.24388    -1.26863    -1.20652     0.98606     0.01693    -0.06772
  largest force 6.6 meV/Å
point 5
DAV:  14    -0.714063388640E+03   -0.40651E-07   -0.31175E-07  1920   0.721E-03
   1 F= -.71406339E+03 E0= -.71406339E+03  d E =-.120493-128
  in kB      -1.21384    -1.23518    -1.19753     0.96108     0.02073    -0.06206
  largest force 4.7 meV/Å
point 6
DAV:  14    -0.714063427917E+03   -0.71952E-07   -0.92633E-07  1900   0.122E-02
   1 F= -.71406343E+03 E0= -.71406343E+03  d E =-.672211-126
  in kB      -1.22274    -1.23913    -1.19985     0.95513     0.01804    -0.06979
  largest force 5.9 meV/Å
point 7
DAV:  14    -0.714063419406E+03   -0.48836E-07   -0.32460E-07  1896   0.671E-03
   1 F= -.71406342E+03 E0= -.71406342E+03  d E =-.315743-123
  in kB      -1.22185    -1.24500    -1.19812     0.95182     0.01816    -0.06697
  largest force 4.9 meV/Å
point 8
DAV:  14    -0.714063407809E+03   -0.59728E-07   -0.92399E-07  1896   0.118E-02
   1 F= -.71406341E+03 E0= -.71406341E+03  d E =-.590857-121
  in kB      -1.22215    -1.24580    -1.20107     0.95228     0.01958    -0.06294
  largest force 7.6 meV/Å
point 9
DAV:  14    -0.714063424291E+03   -0.10141E-06   -0.92991E-07  1872   0.104E-02
   1 F= -.71406342E+03 E0= -.71406342E+03  d E =-.747724-119
  in kB      -1.22100    -1.24237    -1.19999     0.95430     0.01845    -0.06384
  largest force 6.3 meV/Å
point 10
DAV:  14    -0.714063393286E+03   -0.45304E-07   -0.58778E-07  1908   0.826E-03
   1 F= -.71406339E+03 E0= -.71406339E+03  d E =-.513234-117
  in kB      -1.22018    -1.24215    -1.19388     0.95544     0.01796    -0.07186
  largest force 5.9 meV/Å
point 11
DAV:  14    -0.714063421183E+03   -0.89232E-07   -0.88762E-07  1892   0.108E-02
   1 F= -.71406342E+03 E0= -.71406342E+03  d E =-.120412-115
  in kB      -1.22527    -1.24471    -1.20280     0.95298     0.01816    -0.06667
  largest force 6.4 meV/Å
point 12
DAV:  14    -0.714063386345E+03    0.30362E-06   -0.14933E-06  2880   0.154E-02
   1 F= -.71406339E+03 E0= -.71406339E+03  d E =-.187834E-14
  in kB      -1.22061    -1.24329    -1.20440     0.96162     0.02051    -0.06172
  largest force 4.4 meV/Å
point 13
DAV:  14    -0.714063411386E+03   -0.53959E-07   -0.46809E-07  2136   0.944E-03
   1 F= -.71406341E+03 E0= -.71406341E+03  d E =-.265823-138
  in kB      -1.21353    -1.23728    -1.19538     0.95091     0.01558    -0.07342
  largest force 4.5 meV/Å
point 14
DAV:  14    -0.714063438461E+03   -0.29613E-07   -0.24563E-07  1944   0.624E-03
   1 F= -.71406344E+03 E0= -.71406344E+03  d E =-.661829-133
  in kB      -1.21543    -1.23823    -1.19376     0.95466     0.01861    -0.06798
  largest force 3.7 meV/Å
point 15
DAV:  14    -0.714063438632E+03   -0.55188E-08   -0.45964E-08  1908   0.310E-03
   1 F= -.71406344E+03 E0= -.71406344E+03  d E =-.615140-130
  in kB      -1.21480    -1.23785    -1.19327     0.95437     0.01856    -0.06817
  largest force 2.9 meV/Å
```

The last point's cell, positions and forces are:

```
  volume of cell :     1555.17
      direct lattice vectors                 reciprocal lattice vectors
   -11.046245000  0.085018400  0.000232200    -0.090210487  0.041205462  0.041494500
    -5.487809700 -0.070763800-11.860418400    -0.000001843 -0.000009240 -0.084313149
    -5.402331600-11.828666300  0.001414500    -0.000648376 -0.084244166  0.000802636

 POSITION                                       TOTAL-FORCE (eV/Angst)
 -----------------------------------------------------------------------------------
    -10.90884    -11.82364     -3.96087         0.001700      0.001633      0.000769
    -10.91531     -9.91058     -9.87442        -0.002012      0.000022      0.001080
     -5.46578     -3.97411     -7.91656        -0.000003      0.000507      0.000646
    -11.02024     -1.91241     -1.97708         0.002545     -0.001337      0.000243
    -11.02075     -0.00376     -7.89976        -0.000032     -0.000258     -0.001357
    -10.96945     -7.83569     -0.00014        -0.001531      0.001510     -0.000787
    -15.02177     -9.80445     -3.89846        -0.000700     -0.000225     -0.000074
    -12.44542     -4.02342     -9.89435        -0.000283      0.000017     -0.000367
     -9.67646     -1.89893     -0.08303         0.000374      0.000264      0.000602
    -12.33311     -7.81876     -1.87749        -0.000620     -0.000177     -0.000534
    -15.18754     -5.79769     -7.92880        -0.000207     -0.000253     -0.000565
    -12.28203    -11.81193     -5.83472         0.000251     -0.000297     -0.000530
    -15.10885     -9.91746     -7.88829         0.000521      0.000248     -0.000454
    -12.44225     -7.98455     -5.91554         0.000393     -0.000356     -0.000248
     -9.67155     -1.91069     -3.86829         0.000745      0.000663     -0.000549
    -12.27178     -8.02548     -9.89435        -0.001371      0.000158     -0.000055
     -9.61206     -5.95384     -0.02631         0.000141      0.000587      0.000526
     -6.89170     -3.95355     -2.01617         0.000178      0.000445      0.000357
     -9.63768     -1.86823     -7.85755         0.000878     -0.000001      0.000091
     -6.88273     -7.94942     -1.97050         0.000063     -0.000866      0.000024
     -9.48695     -5.90257     -3.85513        -0.000209      0.000243      0.000131
    -12.23200    -11.78569     -2.05191        -0.000356      0.000277      0.000772
     -9.63499     -9.73781     -0.01286         0.000021     -0.000036      0.000024
     -6.79754     -3.93268     -6.01495        -0.000029      0.000720     -0.000177
     -9.57179     -1.98262    -11.83588         0.000213     -0.000194     -0.000058
    -12.25604    -11.80726     -9.86770        -0.000043     -0.000311      0.000183
     -9.48931     -5.90044     -8.02539         0.000181     -0.000006      0.000240
     -1.33219     -0.11261     -1.98685         0.000186     -0.000203      0.000378
     -9.54758     -9.94619     -3.99969         0.000607     -0.000171     -0.000269
     -6.82763     -7.94941     -5.97076         0.000456     -0.000652     -0.000167
     -9.49906     -5.96684    -11.82323         0.000179     -0.000060      0.000139
    -12.39484     -0.01597     -6.02696        -0.000524     -0.000133     -0.000139
     -9.56983     -9.90647     -7.98052        -0.000084      0.000020      0.000560
     -6.81798     -3.95175     -9.80359         0.000678      0.000435      0.000580
     -4.17232     -1.89679     -3.97960         0.000582      0.000618     -0.000148
    -17.78352     -7.87333     -9.95330         0.000095     -0.000490      0.000607
    -15.07554     -5.80199     -3.93715         0.000015      0.000228     -0.000352
    -12.34940     -3.81627     -1.96708        -0.000023     -0.000199      0.000151
    -20.61137     -9.83771    -11.76340         0.000242     -0.000800      0.000278
    -12.45287     -3.81962     -5.95515         0.000260      0.000303      0.000044
    -15.15094     -2.00772     -7.94590        -0.000511      0.000234     -0.000161
    -12.34523     -0.04189     -9.80763        -0.000914      0.000163     -0.000821
     -5.48573     -3.92981      0.00054        -0.000710      0.000600     -0.000193
    -16.47447     -7.82115     -3.95074        -0.001526     -0.001152     -0.000179
    -10.96627     -5.90040     -5.93999         0.000184     -0.001720     -0.000244
 -----------------------------------------------------------------------------------
    total drift:                               -0.002807     -0.001492     -0.000164
```

### From the stresses to their changes

With a finite basis, VASP's normal stresses carry an offset, which its energies don't, and which falls as one over the volume. It can be read from any strain that changes the volume, provided that both its cells settled and stayed in the same state. Between the two signs, Simpson's rule gives the work per volume as (σ₊ + 4σ₀ + σ₋)·ε/3, and the excess of that over the rise in energy per volume, divided by the change in relative volume, is the offset.

| strain | work (MPa) | rise in energy (MPa) | change in relative volume | offset (GPa) |
| --- | --- | --- | --- | --- |
| 1 | 2.57 | -0.01 | 0.020 | 0.129 |
| 2 | 2.50 | -0.08 | 0.020 | 0.129 |
| 3 | 2.38 | -0.17 | 0.020 | 0.128 |

Their median, 0.129 GPa, times the unstrained volume over the cell's own, is taken off every normal stress from here on. The values span 0.002 GPa. That leaves the unstrained cell with a stress of 0.002 0.000 -0.005 -0.001 0.000 0.000 GPa.

Strain 1. Less the offset, the relaxed stress is 0.143 0.051 0.046 -0.006 0.001 0.001 GPa, and the opposite strain's -0.152 -0.058 -0.064 0.004 -0.001 0.000. Half their difference is 0.147 0.054 0.055 -0.005 0.001 0.000 GPa. From the first points, with the atoms clamped, it is 0.467 0.347 0.347 -0.003 -0.001 -0.001 GPa. The atoms relaxed away from where the strain put them. Taking half the difference between the two signs, the root mean square and the largest shift of each element are, in mÅ: Ti 2.4 and 3.5; Br 9.3 and 11.9; Sn 2.8 and 3.5; Pb 0.8 and 0.8.

Strain 2. Less the offset, the relaxed stress is 0.054 0.136 0.026 -0.003 0.000 0.001 GPa, and the opposite strain's -0.056 -0.159 -0.039 0.001 0.000 -0.001. Half their difference is 0.055 0.147 0.032 -0.002 0.000 0.001 GPa. From the first points, with the atoms clamped, it is 0.347 0.730 0.067 -0.003 0.001 0.001 GPa. The atoms relaxed away from where the strain put them. Taking half the difference between the two signs, the root mean square and the largest shift of each element are, in mÅ: Ti 3.8 and 4.7; Br 12.6 and 20.5; Sn 2.9 and 3.5; Pb 0.8 and 0.8.

Strain 3. Less the offset, the relaxed stress is 0.053 0.032 0.128 -0.002 0.001 0.001 GPa, and the opposite strain's -0.056 -0.033 -0.166 -0.001 -0.001 0.000. Half their difference is 0.054 0.032 0.147 -0.001 0.001 0.000 GPa. From the first points, with the atoms clamped, it is 0.347 0.066 0.731 0.002 0.001 0.001 GPa. The atoms relaxed away from where the strain put them. Taking half the difference between the two signs, the root mean square and the largest shift of each element are, in mÅ: Ti 4.6 and 5.9; Br 12.9 and 20.5; Sn 3.5 and 3.9; Pb 1.6 and 1.6.

Strain 4. Less the offset, the relaxed stress is -0.009 -0.003 -0.007 0.069 0.001 0.001 GPa, and the opposite strain's 0.003 0.001 -0.007 -0.070 -0.001 -0.001. Half their difference is -0.006 -0.002 0.000 0.070 0.001 0.001 GPa. From the first points, with the atoms clamped, it is -0.005 -0.006 0.003 0.092 0.002 0.001 GPa. The atoms relaxed away from where the strain put them. Taking half the difference between the two signs, the root mean square and the largest shift of each element are, in mÅ: Ti 2.8 and 4.3; Br 7.9 and 15.5; Sn 3.2 and 3.8; Pb 2.3 and 2.3.

Strain 5. Less the offset, the relaxed stress is -0.005 -0.003 -0.008 0.000 0.096 -0.006 GPa, and the opposite strain's -0.007 -0.002 -0.011 -0.002 -0.095 0.006. Half their difference is 0.001 0.000 0.001 0.001 0.096 -0.006 GPa. From the first points, with the atoms clamped, it is -0.001 0.001 0.001 0.002 0.504 0.005 GPa. The atoms relaxed away from where the strain put them. Taking half the difference between the two signs, the root mean square and the largest shift of each element are, in mÅ: Ti 2.4 and 3.7; Br 13.4 and 19.1; Sn 5.0 and 5.5; Pb 6.0 and 6.0.

Strain 6. Less the offset, the relaxed stress is -0.006 -0.002 -0.008 0.000 -0.006 0.095 GPa, and the opposite strain's -0.007 -0.005 -0.009 -0.002 0.007 -0.095. Half their difference is 0.001 0.002 0.001 0.001 -0.007 0.095 GPa. From the first points, with the atoms clamped, it is -0.001 0.001 0.001 0.001 0.005 0.504 GPa. The atoms relaxed away from where the strain put them. Taking half the difference between the two signs, the root mean square and the largest shift of each element are, in mÅ: Ti 2.6 and 3.5; Br 13.4 and 19.2; Sn 4.8 and 5.2; Pb 5.5 and 5.5.

### Checks

The energies give a second estimate of each strain's stiffness, ε·Cε/|ε|², which owes nothing to the stresses. It can be much noisier, since the number of plane waves changes in steps with the cell, and so is only a check against gross errors. The sag is the work done on a cell, by the trapezoid rule, less its rise in energy, as a mean over the two signs. It is near zero if the response is linear, and large if the atoms or electrons fell into another state.

| strain | stiffness from the stresses (GPa) | from the energies (GPa) | mean sag (meV/atom) | largest shift of an atom (mÅ) | largest stress that the fit misses (GPa) |
| --- | --- | --- | --- | --- | --- |
| 1 | 14.7 | 15.1 | -0.004 | 12.9 | 0.001 |
| 2 | 14.7 | 14.9 | -0.002 | 21.1 | 0.000 |
| 3 | 14.7 | 15.1 | -0.004 | 21.9 | 0.000 |
| 4 | 4.7 | 4.7 | 0.000 | 17.7 | 0.001 |
| 5 | 6.4 | 6.5 | -0.004 | 20.3 | 0.000 |
| 6 | 6.3 | 6.5 | -0.005 | 19.9 | 0.000 |

To test the k-mesh, strain 1's relaxed cells were calculated again on a 3×3×3 mesh, without relaxing further. Less the offset, the stress came out, in GPa, as:

```
strain 1          0.1433 0.0517 0.0465 -0.0061 0.0006 0.0008
strain 1 reversed -0.1516 -0.0572 -0.0636 0.0046 -0.0009 0.0004
```

Divided by the strain's smallest component, 1%, the change in half their difference moves a constant by at most 0.02 GPa.

To test the strain's size, strain 6 was repeated at half of it.

For ε₆ = 0.75%, the points were:

```
point 1
DAV:  12    -0.714061274970E+03    0.54738E-06   -0.22969E-06  2880   0.199E-02
   1 F= -.71406127E+03 E0= -.71406127E+03  d E =-.188452E-26
  in kB      -1.28686    -1.26137    -1.25193    -2.52427     0.00695    -0.02501
  largest force 157.3 meV/Å
point 2
DAV:   8    -0.714068675563E+03   -0.71853E-06   -0.18951E-05  4800   0.166E-02
   1 F= -.71406868E+03 E0= -.71406868E+03  d E =-.460957E-15
  in kB      -1.24254    -1.23551    -1.21784    -0.44900     0.00279     0.02338
  largest force 9.2 meV/Å
point 3
DAV:   9    -0.714068593629E+03    0.23863E-06   -0.21855E-06  2896   0.155E-02
   1 F= -.71406859E+03 E0= -.71406859E+03  d E =-.101535E-11
  in kB      -1.28391    -1.26617    -1.22386    -0.47726     0.01170     0.03452
  largest force 16.4 meV/Å
point 4
DAV:   8    -0.714068731027E+03    0.17507E-05   -0.13814E-05  4656   0.168E-02
   1 F= -.71406873E+03 E0= -.71406873E+03  d E =-.176533-144
  in kB      -1.29703    -1.29787    -1.22884    -0.51026     0.00902     0.03377
  largest force 3.5 meV/Å
point 5
DAV:  14    -0.714068725478E+03    0.49113E-08   -0.79856E-07  1920   0.108E-02
   1 F= -.71406873E+03 E0= -.71406873E+03  d E =-.143599-139
  in kB      -1.28811    -1.28799    -1.23137    -0.48467     0.00575     0.02866
  largest force 8.2 meV/Å
point 6
DAV:  14    -0.714068731790E+03   -0.13271E-06   -0.87860E-07  1896   0.900E-03
   1 F= -.71406873E+03 E0= -.71406873E+03  d E =-.854175-137
  in kB      -1.28811    -1.28561    -1.22925    -0.47938     0.00850     0.03192
  largest force 6.0 meV/Å
point 7
DAV:  14    -0.714068717672E+03   -0.50641E-07   -0.43413E-07  1896   0.764E-03
   1 F= -.71406872E+03 E0= -.71406872E+03  d E =-.119081-134
  in kB      -1.29066    -1.29093    -1.22393    -0.49604     0.00701     0.03619
  largest force 6.2 meV/Å
point 8
DAV:  14    -0.714068733875E+03   -0.69089E-07   -0.92043E-07  1896   0.114E-02
   1 F= -.71406873E+03 E0= -.71406873E+03  d E =-.968972-133
  in kB      -1.29067    -1.29272    -1.23046    -0.48460     0.00595     0.03085
  largest force 9.2 meV/Å
point 9
DAV:  14    -0.714068726765E+03   -0.53209E-07   -0.54690E-07  1896   0.823E-03
   1 F= -.71406873E+03 E0= -.71406873E+03  d E =-.865232-131
  in kB      -1.28535    -1.28864    -1.22888    -0.47889     0.00703     0.03182
  largest force 4.4 meV/Å
point 10
DAV:  14    -0.714068711007E+03   -0.23815E-06   -0.10946E-06  1896   0.107E-02
   1 F= -.71406871E+03 E0= -.71406871E+03  d E =-.501457-129
  in kB      -1.29795    -1.29228    -1.22882    -0.48931     0.00710     0.03735
  largest force 6.8 meV/Å
point 11
DAV:  14    -0.714068738310E+03   -0.46748E-07   -0.35153E-07  1884   0.704E-03
   1 F= -.71406874E+03 E0= -.71406874E+03  d E =-.385991-127
  in kB      -1.28622    -1.29349    -1.22453    -0.48711     0.00560     0.03333
  largest force 6.8 meV/Å
point 12
DAV:  14    -0.714068722355E+03   -0.10516E-06   -0.10828E-06  1872   0.124E-02
   1 F= -.71406872E+03 E0= -.71406872E+03  d E =-.266464-125
  in kB      -1.28696    -1.29340    -1.23146    -0.47384     0.00729     0.03028
  largest force 10.4 meV/Å
point 13
DAV:  14    -0.714068732260E+03   -0.64214E-07   -0.65794E-07  1852   0.898E-03
   1 F= -.71406873E+03 E0= -.71406873E+03  d E =-.986195-124
  in kB      -1.28693    -1.29173    -1.22812    -0.47722     0.00591     0.03187
  largest force 6.6 meV/Å
point 14
DAV:  14    -0.714068713950E+03   -0.40705E-07   -0.35971E-07  1896   0.633E-03
   1 F= -.71406871E+03 E0= -.71406871E+03  d E =-.704161-122
  in kB      -1.28663    -1.29215    -1.22284    -0.49419     0.00801     0.03231
  largest force 6.9 meV/Å
point 15
DAV:  14    -0.714068738887E+03   -0.42917E-07   -0.96104E-07  1848   0.119E-02
   1 F= -.71406874E+03 E0= -.71406874E+03  d E =-.252784-120
  in kB      -1.28849    -1.29396    -1.22790    -0.48556     0.00566     0.03178
  largest force 5.7 meV/Å
point 16
DAV:  14    -0.714068726466E+03   -0.15103E-06   -0.11931E-06  1852   0.116E-02
   1 F= -.71406873E+03 E0= -.71406873E+03  d E =-.750515-119
  in kB      -1.28470    -1.28812    -1.22303    -0.47527     0.00753     0.03093
  largest force 6.6 meV/Å
point 17
DAV:  14    -0.714068691373E+03   -0.32931E-07   -0.26846E-07  1896   0.652E-03
   1 F= -.71406869E+03 E0= -.71406869E+03  d E =-.220842-117
  in kB      -1.28833    -1.28909    -1.22682    -0.48804     0.00917     0.03359
  largest force 4.2 meV/Å
point 18
DAV:  14    -0.714068691546E+03   -0.35034E-08   -0.49462E-08  1848   0.324E-03
   1 F= -.71406869E+03 E0= -.71406869E+03  d E =-.413506-116
  in kB      -1.28837    -1.28951    -1.22650    -0.48819     0.00916     0.03341
  largest force 3.2 meV/Å
```

For ε₆ = −0.75%, the points were:

```
point 1
DAV:  13    -0.714061409814E+03    0.68008E-07   -0.30297E-06  2880   0.221E-02
   1 F= -.71406141E+03 E0= -.71406141E+03  d E =-.833857E-23
  in kB      -1.29438    -1.24866    -1.24110     2.51661     0.02103     0.02673
  largest force 157.3 meV/Å
point 2
DAV:   9    -0.714068790185E+03    0.65484E-10   -0.16038E-06  2872   0.158E-02
   1 F= -.71406879E+03 E0= -.71406879E+03  d E =-.234773E-14
  in kB      -1.19226    -1.18059    -1.17441     0.43886     0.01264    -0.03153
  largest force 7.3 meV/Å
point 3
DAV:   9    -0.714068762177E+03    0.39757E-06   -0.16372E-06  2872   0.161E-02
   1 F= -.71406876E+03 E0= -.71406876E+03  d E =-.324814E-11
  in kB      -1.28545    -1.27738    -1.21905     0.46066     0.01822    -0.04245
  largest force 15.1 meV/Å
point 4
DAV:   8    -0.714068866080E+03    0.10633E-05   -0.12219E-05  4216   0.165E-02
   1 F= -.71406887E+03 E0= -.71406887E+03  d E =-.550389-142
  in kB      -1.29413    -1.28659    -1.22935     0.49410     0.01585    -0.03540
  largest force 3.5 meV/Å
point 5
DAV:  14    -0.714068856568E+03   -0.45729E-07   -0.90848E-07  1920   0.117E-02
   1 F= -.71406886E+03 E0= -.71406886E+03  d E =-.215483-135
  in kB      -1.27562    -1.27282    -1.22081     0.47638     0.01668    -0.03444
  largest force 6.8 meV/Å
point 6
DAV:  14    -0.714068860708E+03   -0.14337E-07   -0.91198E-07  1908   0.119E-02
   1 F= -.71406886E+03 E0= -.71406886E+03  d E =-.278431-130
  in kB      -1.28009    -1.27045    -1.22100     0.47202     0.01692    -0.03829
  largest force 6.2 meV/Å
point 7
DAV:  14    -0.714068832208E+03   -0.67634E-07   -0.68407E-07  1908   0.936E-03
   1 F= -.71406883E+03 E0= -.71406883E+03  d E =-.252145-126
  in kB      -1.28480    -1.28207    -1.22343     0.48788     0.01386    -0.03396
  largest force 6.5 meV/Å
point 8
DAV:  14    -0.714068862434E+03   -0.55570E-07   -0.31425E-07  1896   0.693E-03
   1 F= -.71406886E+03 E0= -.71406886E+03  d E =-.552785-123
  in kB      -1.28012    -1.27578    -1.22686     0.47408     0.01586    -0.03215
  largest force 5.2 meV/Å
point 9
DAV:  14    -0.714068852858E+03   -0.12300E-06   -0.91248E-07  1896   0.103E-02
   1 F= -.71406885E+03 E0= -.71406885E+03  d E =-.523717-120
  in kB      -1.27832    -1.27338    -1.22426     0.46581     0.01647    -0.03407
  largest force 8.1 meV/Å
point 10
DAV:  14    -0.714068861945E+03   -0.11078E-06   -0.87343E-07  1860   0.976E-03
   1 F= -.71406886E+03 E0= -.71406886E+03  d E =-.670040-118
  in kB      -1.28122    -1.27506    -1.22456     0.47013     0.01587    -0.03593
  largest force 7.0 meV/Å
point 11
DAV:  14    -0.714068864721E+03   -0.65429E-06   -0.11794E-06  2880   0.144E-02
   1 F= -.71406886E+03 E0= -.71406886E+03  d E =-.262702E-24
  in kB      -1.29226    -1.28583    -1.22590     0.49588     0.01570    -0.03485
  largest force 2.5 meV/Å
point 12
DAV:  14    -0.714068866362E+03   -0.22505E-07   -0.19519E-07  2032   0.596E-03
   1 F= -.71406887E+03 E0= -.71406887E+03  d E =-.338044E-12
  in kB      -1.29496    -1.28857    -1.22915     0.49550     0.01574    -0.03542
  largest force 2.8 meV/Å
```

Less the offset, the relaxed stress is 0.000 0.000 -0.006 -0.001 -0.003 0.049 GPa, and the opposite strain's 0.001 0.000 -0.006 -0.002 0.004 -0.050. Half their difference is 0.000 0.000 0.000 0.000 -0.003 0.049 GPa. Doubled, that is -0.001 0.000 0.000 0.001 -0.007 0.098 GPa, against the whole strain's 0.001 0.002 0.001 0.001 -0.007 0.095. The difference has a part of 0.0013 GPa that is common to the three normal stresses, and at most 0.0032 GPa besides. The first is read as noise in the pressure, which any strain would have, and over a normal strain of 1% it is 0.13 GPa in a constant. The second holds noise as well as any curvature, and over the whole strain's smallest component, 1.5%, it is 0.21 GPa.

### The tensor

A least-squares fit of a tensor with the crystal's symmetry to all these stresses has 15 to spare. It leaves at most 0.08 GPa unexplained in a constant, and a standard deviation of 0.03 GPa. With the atoms relaxed it is, in GPa:

```
    14.7      5.5      5.5     -0.4      0.1      0.0
     5.5     14.7      3.2     -0.1      0.0      0.1
     5.5      3.2     14.7      0.0      0.1      0.0
    -0.4     -0.1      0.0      4.7      0.1      0.1
     0.1      0.0      0.1      0.1      6.4     -0.4
     0.0      0.1      0.0      0.1     -0.4      6.3
```

With the atoms clamped it is:

```
    46.7     34.7     34.7     -0.3     -0.1      0.0
    34.7     73.0      6.6     -0.4      0.1      0.1
    34.7      6.6     73.1      0.2      0.1      0.1
    -0.3     -0.4      0.2      6.1      0.1      0.1
    -0.1      0.1      0.1      0.1     33.6      0.3
     0.0      0.1      0.1      0.1      0.3     33.6
```

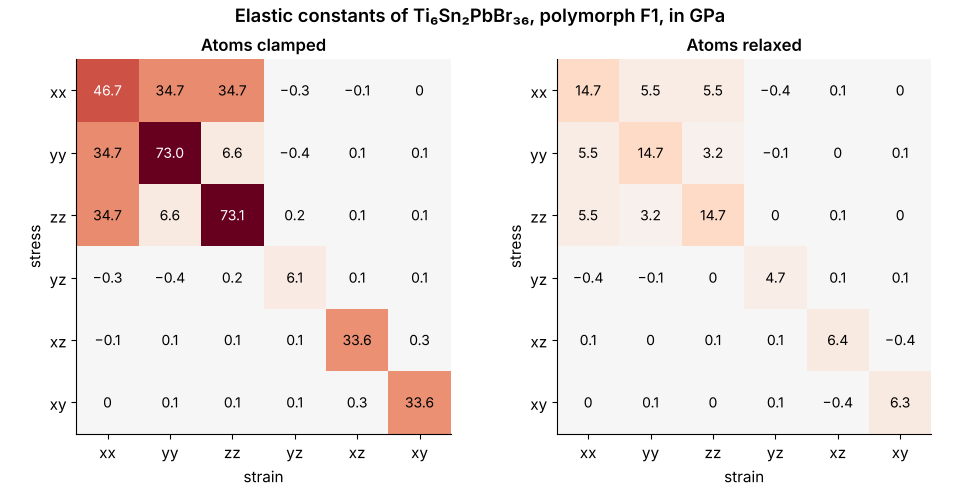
The elastic constants of polymorph F1 in GPa, with the atoms carried along by the strain (left) and after they relax (right). The atoms' own relaxation lowers the six diagonal constants by 24 to 81%.

The error bar of a constant is taken as the root of the summed squares of the fit's scatter, the change with the mesh and the change with the size of the strain, which is √(0.03² + 0.02² + 0.21²) = 0.22 GPa. A constant with an index of 1, 2 or 3 also has the noise in the pressure, which makes √(0.22² + 0.13²) = 0.26 GPa. It covers those alone, as far as the runs here test them. It leaves out the cutoff, the Fourier grids, the limit on forces, the stress left in the unstrained cell, the functional's error and the effect of temperature.

A crystal is mechanically stable if every strain costs energy, which needs all six eigenvalues to be positive in Kelvin's form, where each shear's row and column is multiplied by √2. They are 8.3, 9.4, 11.5, 11.9, 13.6 and 24.3 GPa. It is mechanically stable, since the tensor's least eigenvalue is 8.3 GPa, for a strain in the proportions ε₁ = 1, ε₂ = −0.55, ε₃ = −0.57, ε₄ = 0.71. This tests uniform strains only. The atoms relax within each strained cell's own size and symmetry, so an unstable vibration need not show.

### A polycrystal's moduli

The compliance is the tensor's inverse. In 1/TPa it is:

```
   88.04   -26.71   -26.81     7.53    -0.74    -0.18
  -26.71    79.45    -7.61    -0.30     0.47    -1.02
  -26.81    -7.61    79.59    -2.32    -0.94    -0.24
    7.53    -0.30    -2.32   215.49    -2.77    -2.45
   -0.74     0.47    -0.94    -2.77   157.65    10.74
   -0.18    -1.02    -0.24    -2.45    10.74   158.43
```

Voigt's bound gives every grain the same strain. With A = C₁₁ + C₂₂ + C₃₃ = 44.2, B = C₁₂ + C₁₃ + C₂₃ = 14.2 and D = C₄₄ + C₅₅ + C₆₆ = 17.4 GPa, the bulk modulus is (A + 2B)/9 = 8.1 GPa and the shear modulus (A − B + 3D)/15 = 5.5 GPa. Reuss's bound gives every grain the same stress. The same sums of the compliance are A′ = 247.08, B′ = -61.12 and D′ = 531.56 per TPa, so the bulk modulus is 1/(A′ + 2B′) = 8.0 GPa and the shear modulus 15/(4A′ − 4B′ + 3D′) = 5.3 GPa.

Hill's means of the two bounds are K = 8.0 GPa and G = 5.4 GPa. Young's modulus is then 9KG/(3K + G) = 13.2 GPa, and Poisson's ratio (3K − 2G)/(6K + 2G) = 0.226. The universal index of anisotropy comes from the ratios of the bounds, as 5 × 5.474/5.305 + 8.062/8.011 − 6 = 0.17, where an isotropic solid has 0.

Pugh's ratio K/G is 1.49. The larger it is, the more easily the crystal shears for its resistance to compression.

### How it depends on direction

Written with four indices, C_ijkl is the entry of Voigt's matrix, and S_ijkl is that of the compliance above, halved for each of its two pairs of indices that is a shear. Along a unit vector n, Young's modulus is 1/(S_ijkl n_i n_j n_k n_l), and the linear compressibility, by which a pressure shortens that direction, is S_ijkk n_i n_j. The shear modulus and Poisson's ratio also depend on a second direction at right angles, so the table has their ranges. The squares of the three sound speeds are the eigenvalues of C_ijkl n_j n_l over the density. The directions are those of the conventional cell.

| direction | Young's modulus (GPa) | linear compressibility (1/TPa) | shear modulus (GPa) | Poisson's ratio | sound speeds (km/s) |
| --- | --- | --- | --- | --- | --- |
| [1 0 0] | 11.4 | 34.53 | 5.9 to 6.8 | 0.26 to 0.35 | 1.24, 1.33, 1.95 |
| [0 1 0] | 14.1 | 42.87 | 4.8 to 5.3 | 0.14 to 0.25 | 1.13, 1.18, 2.04 |
| [0 0 1] | 14.0 | 42.72 | 4.8 to 5.2 | 0.15 to 0.25 | 1.13, 1.18, 2.04 |
| [1 1 0] | 14.2 | 37.58 | 4.7 to 5.7 | 0.18 to 0.29 | 1.11, 1.23, 2.07 |
| [1 −1 0] | 13.8 | 43.77 | 4.7 to 5.3 | 0.15 to 0.25 | 1.11, 1.19, 2.02 |
| [1 0 1] | 14.2 | 37.45 | 4.7 to 5.7 | 0.18 to 0.29 | 1.12, 1.23, 2.07 |
| [1 0 −1] | 13.8 | 43.78 | 4.7 to 5.3 | 0.15 to 0.25 | 1.11, 1.19, 2.02 |
| [0 1 1] | 13.3 | 42.85 | 4.6 to 6.1 | 0.15 to 0.28 | 1.10, 1.26, 2.00 |
| [0 1 −1] | 11.0 | 42.70 | 5.7 to 6.8 | 0.20 to 0.34 | 1.22, 1.33, 1.89 |
| [1 1 1] | 13.4 | 38.45 | 4.6 to 6.4 | 0.14 to 0.34 | 1.10, 1.30, 2.02 |
| [1 1 −1] | 14.2 | 40.29 | 4.4 to 5.8 | 0.16 to 0.27 | 1.08, 1.23, 2.06 |
| [1 −1 1] | 14.2 | 40.14 | 4.4 to 5.8 | 0.15 to 0.28 | 1.07, 1.23, 2.07 |
| [1 −1 −1] | 11.3 | 47.62 | 5.7 to 5.9 | 0.20 to 0.26 | 1.22, 1.24, 1.87 |

Over all directions, given as Cartesian unit vectors, Young's modulus runs from 11.0 GPa along (0.00, -0.69, 0.72) to 15.1 GPa along (0.69, 0.68, -0.26), and the linear compressibility runs from 34.46 per TPa along (1.00, 0.06, 0.04) to 47.67 per TPa along (-0.07, 0.70, 0.71). The shear modulus runs from 4.2 to 6.8 GPa, and Poisson's ratio from 0.10 to 0.35.

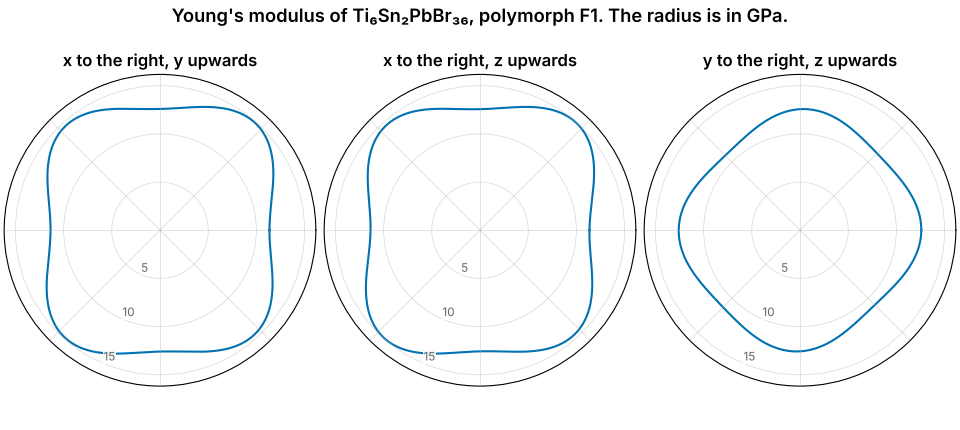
Young's modulus of polymorph F1 along each direction in the three Cartesian planes. An isotropic solid would give three equal circles. Over all directions, in these planes or not, it runs from 11.0 to 15.1 GPa.

### Sound and the Debye temperature

With the standard atomic masses, the cell's 3608.37 u in 1555.26 Å³ make a density ρ of 3.853 g/cm³. In a polycrystal the longitudinal speed is √((K + 4G/3)/ρ) = 1.988 km/s and the transverse √(G/ρ) = 1.183 km/s. With these as v_l and v_t, Debye's mean speed is v = [(2/v_t³ + 1/v_l³)/3]^(−1/3) = 1.309 km/s. Averaging the single crystal's own 1/v³ over directions gives 1.306 km/s instead. With 45 atoms in the cell, Debye's wave number is k_D = (6π² N/V)^(1/3) = 1.1966 per Å, and the Debye temperature is ħ k_D v/k_B = 120 K. It governs the lattice's heat capacity at low temperatures, and ignores the optical branches.

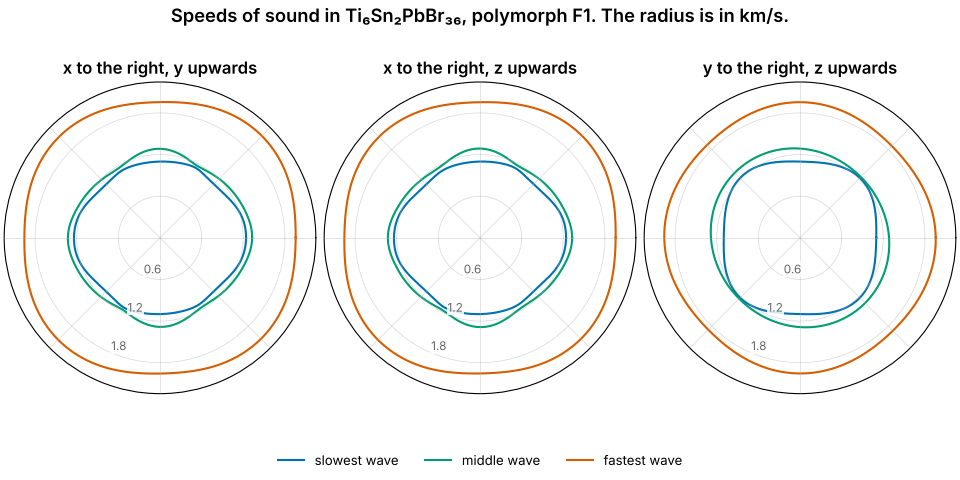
The phase speeds of the three sound waves of polymorph F1 along each direction in the three Cartesian planes. In these planes the slowest falls to 1.09 km/s, and the fastest reaches 2.08 km/s.

For error bars, the working above was repeated on 1,000 tensors. In each, every independent constant was shifted by a Gaussian draw with a standard deviation of 0.22 GPa. The noise in the pressure, 0.13 GPa, was drawn once for all the constants whose indices are both at most 3, and separately for each that has one such index. Half the range that holds the middle 68% of the results gives K = 8.0 ± 0.2 GPa, G = 5.4 ± 0.1 GPa, a Young's modulus of 13.2 ± 0.2 GPa, a Poisson's ratio of 0.226 ± 0.006, a longitudinal speed of 1.99 ± 0.01 km/s, a transverse speed of 1.18 ± 0.01 km/s and a Debye temperature of 120 ± 1 K. These leave out the uncertainty of Hill's mean itself, which the bounds put within ±0.0 GPa for K and ±0.1 GPa for G.

### Films

A film that is held to a substrate has an equal strain e in its plane and no stress on its faces. Its energy per volume is M e², where M is the plane's biaxial modulus, and its strain along the normal is proportional to e. The tensor gives these for the low-index planes:

| plane | biaxial modulus (GPa) | normal strain over e | energy at a misfit of 2% (meV/atom) |
| --- | --- | --- | --- |
| (1 0 0) | 16.2 | -0.61 | 1.4 |
| (0 1 0) | 17.6 | -0.59 | 1.5 |
| (0 0 1) | 17.6 | -0.59 | 1.5 |
| (1 1 0) | 16.9 | -0.53 | 1.5 |
| (1 0 1) | 16.8 | -0.53 | 1.5 |
| (1 0 −1) | 18.0 | -0.54 | 1.6 |
| (1 −1 0) | 18.1 | -0.54 | 1.6 |
| (0 1 1) | 16.9 | -0.69 | 1.5 |
| (0 1 −1) | 15.3 | -0.74 | 1.3 |
| (1 1 1) | 16.1 | -0.60 | 1.4 |
| (1 1 −1) | 18.2 | -0.49 | 1.6 |
| (1 −1 1) | 18.2 | -0.49 | 1.6 |
| (1 −1 −1) | 17.5 | -0.62 | 1.5 |

### How far to trust it

These are the constants of a perfect crystal at 0 K without vibrations. Warming usually softens a crystal, and pores soften a polycrystal much more. No error bar here covers the functional's own error. The cell has no centre of inversion, so a strain may polarise it. These constants are at zero electric field, and the sound speeds leave out the stiffening that such a polarisation would bring.

## Compression and biaxial strain of Ti6Sn2PbBr36, polymorph F1

The elastic constants hold for small strains. These calculations go further, to see how the crystal stiffens under pressure, which of its bonds give way, and what it would cost to hold it to a substrate. They also follow its gap.

This polymorph has several orderings, and the values are for one of them: F1-10, 45 atoms in P1, standing for 51% of the weight at 300 K.

### The set-up

The settings and the unstrained structure are those of the elastic constants: VASP with plane waves up to 600 eV and r²SCAN+rVV10, in a cell of 45 atoms with a 2×2×2 k-mesh. There is no spin polarisation or spin–orbit coupling. Normal stresses first have the finite basis's offset taken off, which the strained cells put at 0.129 GPa, with tension positive, times the unstrained volume over the cell's own. The unstrained cell keeps a stress of 0.002 0.000 -0.005 -0.001 0.000 0.000 GPa, with tension positive and in the order xx, yy, zz, yz, xz, xy. All pressures, stresses and energies here are counted from the unstrained cell's. A gap is the least over the k-mesh and the two k-points at which an earlier k-mesh had its band edges, so an edge that moved elsewhere, or to another k-point that was equivalent before the strain, would be missed. The k-points are in the calculated cell's reciprocal vectors. A relaxation starts from a guess in the open learned potential PET-OMat, as far as that stays near the start, and DFT takes it to forces under 10 meV/Å, or 20 after eight points. One that doesn't get there may end by repeating its best geometry. For each point the listings have VASP's last cycle, its energy in eV and its stress, and then the largest force. The stress is in kbar, in the order xx, yy, zz, xy, yz, zx, and is positive in compression, so a tenth of the mean of the first three is a pressure in GPa. The unstrained cell's last point was:

```
DAV:  14    -0.714070604817E+03   -0.12085E-07   -0.21650E-07  2096   0.624E-03
   1 F= -.71407060E+03 E0= -.71407060E+03  d E =-.314700-125
  in kB      -1.30449    -1.28903    -1.23631    -0.00408     0.01403    -0.00002
```

The levels, in eV, are:

```
on the mesh  k = 0.0000 0.0000 0.5000  highest filled -1.2112  lowest empty 0.7259
at an edge   k = 0.0000 0.0000 0.5000  highest filled -1.2112  lowest empty 0.7258
```

The gap is 0.7258 − (-1.2112) = 1.9370 eV.

### Under pressure

At each pressure the cell and the atoms relax to the least enthalpy, E + PV. The cell keeps its atoms and whatever symmetry it has, so a transition that needs a larger or less symmetric one would not show. Space groups are those found within 0.01 Å.

At a target of 0.30 GPa the points were:

```
point 1
DAV:  12    -0.714042963574E+03   -0.26685E-07   -0.28312E-06  2880   0.198E-02
   1 F= -.71404296E+03 E0= -.71404296E+03  d E =-.693714E-20
  in kB       0.98816     1.04620     1.08506    -0.00793     0.05041     0.00223
  largest force 7.8 meV/Å
point 2
DAV:  10    -0.714028703750E+03   -0.39658E-06   -0.25705E-06  2880   0.213E-02
   1 F= -.71402870E+03 E0= -.71402870E+03  d E =-.346218E-12
  in kB       1.66639     1.62164     1.66440    -0.02216    -0.01576    -0.02077
  largest force 5.7 meV/Å
point 3
DAV:  10    -0.714024882520E+03   -0.56575E-06   -0.22402E-06  2792   0.173E-02
   1 F= -.71402488E+03 E0= -.71402488E+03  d E =-.160704-144
  in kB       1.69615     1.71759     1.77876     0.00282     0.02305     0.00841
  largest force 11.2 meV/Å
point 4
DAV:   9    -0.714027690272E+03    0.20424E-05   -0.42938E-06  3024   0.237E-02
   1 F= -.71402769E+03 E0= -.71402769E+03  d E =-.302735-141
  in kB       1.62492     1.59308     1.64092    -0.01075    -0.00819    -0.00621
  largest force 6.2 meV/Å
point 5
DAV:   9    -0.714025807846E+03   -0.15169E-05   -0.14868E-06  2320   0.170E-02
   1 F= -.71402581E+03 E0= -.71402581E+03  d E =-.148845-139
  in kB       1.64615     1.63339     1.68375     0.01350    -0.00408     0.02205
  largest force 15.5 meV/Å
point 6
DAV:   8    -0.714025911403E+03   -0.42448E-07   -0.22477E-06  2736   0.198E-02
   1 F= -.71402591E+03 E0= -.71402591E+03  d E =-.104037-138
  in kB       1.62833     1.68595     1.74376    -0.00132     0.03850     0.00679
  largest force 12.1 meV/Å
point 7
DAV:   9    -0.714026668213E+03    0.97342E-06   -0.33415E-06  2608   0.224E-02
   1 F= -.71402667E+03 E0= -.71402667E+03  d E =-.300790-137
  in kB       1.62660     1.64653     1.69573    -0.00522     0.01558    -0.00820
  largest force 10.0 meV/Å
point 8
DAV:   7    -0.714026177983E+03    0.28326E-06   -0.33405E-06  3064   0.193E-02
   1 F= -.71402618E+03 E0= -.71402618E+03  d E =-.982762-137
  in kB       1.66136     1.67790     1.73179     0.00028     0.01592     0.00646
  largest force 4.0 meV/Å
```

The last point's cell, positions and forces are:

```
  volume of cell :     1505.27
      direct lattice vectors                 reciprocal lattice vectors
   -10.947249267  0.000168082 -0.001235238    -0.091351240  0.042436515  0.042035150
    -5.441063377 -0.101364873-11.722244531     0.000009625 -0.000083741 -0.085311638
    -5.444278934-11.730459732  0.010900331    -0.000001392 -0.085246819  0.000737795

 POSITION                                       TOTAL-FORCE (eV/Angst)
 -----------------------------------------------------------------------------------
     -5.45711     -0.03604     -3.90983         0.001847      0.000105      0.001578
    -10.89658     -9.86328     -9.75101         0.001151     -0.000888     -0.003700
     -5.44948     -3.96616     -7.81675        -0.001201     -0.001934      0.001535
    -10.93553     -1.97115     -1.95800         0.000224      0.001556      0.002640
    -10.92729     -0.07797     -7.81290        -0.000377     -0.000810     -0.000884
    -10.92648     -7.82941      0.00622        -0.001306     -0.002254     -0.001477
    -14.94332     -9.82827     -3.84864        -0.000047      0.000165     -0.000670
    -12.37776     -4.04668     -9.75648        -0.000211      0.000458     -0.000644
     -9.59640     -1.95495     -0.06276        -0.000693     -0.001017     -0.003161
    -12.28366     -7.81548     -1.87390        -0.000105     -0.000686      0.001181
    -15.07134     -5.87257     -7.82867         0.000077      0.001449     -0.000374
    -12.26854    -11.76344     -5.77502         0.000053      0.000744     -0.000507
    -15.04709     -9.90172     -7.79283        -0.000909      0.000219      0.001014
    -12.39700     -7.99519     -5.84317         0.000225      0.000467     -0.000384
     -9.58453     -1.96883     -3.84645        -0.001280     -0.000622     -0.001361
    -12.24893     -7.97691     -9.77004         0.001653     -0.001477     -0.000373
     -9.57346     -5.94545     -0.01161         0.000063     -0.000918      0.000012
     -6.87584     -3.94230     -2.01155         0.000878     -0.000789     -0.000736
     -9.55268     -1.94608     -7.76838        -0.000799      0.001054      0.001949
     -6.88825     -7.88873     -1.91659        -0.000021     -0.000423      0.000034
     -9.43873     -5.91637     -3.78533         0.000083      0.000671      0.000569
    -12.22838    -11.73213     -1.99361        -0.000349      0.000133     -0.001258
     -9.59109     -9.72882     -0.00674        -0.001409     -0.000405      0.000375
     -6.78854     -3.92911     -5.92129         0.002044     -0.000329     -0.001874
     -9.49705     -2.00943    -11.69692        -0.000949      0.000184      0.000019
    -12.24156    -11.75565     -9.74411         0.001620      0.000696      0.001207
     -9.43629     -5.90949     -7.95230        -0.000253      0.001531     -0.000058
     -1.34192     -0.08520     -1.96575         0.000774     -0.001043     -0.000393
     -9.53847     -9.89116     -3.94077        -0.000890      0.000392      0.000801
     -6.84405     -7.88912     -5.91599        -0.000426      0.001738      0.000446
     -9.43831     -5.98822    -11.69016         0.000067      0.000554      0.001009
    -12.29974     -0.08764     -5.94080         0.000054      0.000713      0.000215
     -9.55393     -9.86048     -7.85750         0.000345      0.001306      0.000183
     -6.79499     -3.94610     -9.70595         0.000956      0.000178     -0.000618
     -4.12364     -1.93598     -3.92504        -0.000654      0.000517      0.001069
    -17.69888     -7.90887     -9.81403         0.000012      0.000610      0.000552
    -14.98139     -5.82877     -3.89036         0.000469     -0.000308     -0.000341
    -12.26822     -3.87102     -1.94437        -0.001319      0.000068     -0.000820
    -20.48932     -9.87577    -11.63735        -0.000935     -0.000254      0.003118
    -12.39712     -3.83348     -5.88255        -0.000449     -0.000657      0.000315
    -15.04137     -2.08164     -7.84857         0.000678      0.000444     -0.000283
    -12.25390     -0.11829     -9.71781         0.000883     -0.000466      0.001918
     -5.46647     -3.91906      0.00084         0.000114      0.001161     -0.000865
     -5.44072     -7.84183     -3.90054        -0.000655      0.000321     -0.000672
    -10.91563     -5.91564     -5.86971         0.000967     -0.002152     -0.000287
 -----------------------------------------------------------------------------------
    total drift:                                0.000523     -0.008298      0.000125
```

The levels, in eV, are:

```
on the mesh  k = 0.0000 0.0000 0.0000  highest filled -0.9623  lowest empty 0.9680
on the mesh  k = 0.0000 0.0000 0.5000  highest filled -0.9656  lowest empty 0.9629
at an edge   k = 0.0000 0.0000 0.5000  highest filled -0.9656  lowest empty 0.9628
```

The gap is 0.9628 − (-0.9623) = 1.9251 eV.

At a target of 1.00 GPa the points were:

```
point 1
DAV:  13    -0.713794471275E+03   -0.13143E-05   -0.14296E-06  2880   0.158E-02
   1 F= -.71379447E+03 E0= -.71379447E+03  d E =-.611349E-33
  in kB       7.10826     7.25750     7.25301    -0.01777    -0.01316     0.02462
  largest force 15.1 meV/Å
point 2
DAV:  11    -0.713716952940E+03    0.39303E-06   -0.22110E-06  2880   0.218E-02
   1 F= -.71371695E+03 E0= -.71371695E+03  d E =-.278054E-18
  in kB       8.57949     8.62317     8.67198    -0.00304     0.03427    -0.00788
  largest force 8.7 meV/Å
point 3
DAV:   9    -0.713714773791E+03    0.15500E-05   -0.26484E-06  2992   0.227E-02
   1 F= -.71371477E+03 E0= -.71371477E+03  d E =-.265443E-15
  in kB       8.64409     8.64744     8.71130    -0.00644     0.00149    -0.00321
  largest force 11.3 meV/Å
point 4
DAV:   9    -0.713718848941E+03    0.17566E-05   -0.74915E-06  3416   0.233E-02
   1 F= -.71371885E+03 E0= -.71371885E+03  d E =-.520716E-14
  in kB       8.51230     8.54835     8.58800    -0.00047     0.02437     0.00253
  largest force 6.1 meV/Å
point 5
DAV:   8    -0.713716480234E+03   -0.28518E-06   -0.35170E-06  3000   0.181E-02
   1 F= -.71371648E+03 E0= -.71371648E+03  d E =-.242261E-13
  in kB       8.58668     8.58347     8.64099    -0.00173     0.00430     0.00983
  largest force 14.5 meV/Å
point 6
DAV:   9    -0.713717445841E+03    0.29239E-06   -0.36815E-06  2368   0.245E-02
   1 F= -.71371745E+03 E0= -.71371745E+03  d E =-.858889E-13
  in kB       8.55224     8.57412     8.62586    -0.00333     0.01764     0.00042
  largest force 6.4 meV/Å
point 7
DAV:   8    -0.713716203488E+03    0.22499E-06   -0.82089E-06  3248   0.248E-02
   1 F= -.71371620E+03 E0= -.71371620E+03  d E =-.206298E-12
  in kB       8.56934     8.57637     8.62952    -0.00240     0.01002    -0.00160
  largest force 8.3 meV/Å
```

The last point's cell, positions and forces are:

```
  volume of cell :     1425.64
      direct lattice vectors                 reciprocal lattice vectors
   -10.783131570 -0.003156245 -0.003935606    -0.092765803  0.043361345  0.042941801
    -5.362439707 -0.087008797-11.496448597     0.000031808 -0.000191546 -0.086996771
    -5.366219990-11.503450197  0.023365810     0.000025212 -0.086940890  0.000646237

 POSITION                                       TOTAL-FORCE (eV/Angst)
 -----------------------------------------------------------------------------------
     -5.37963     -0.03240     -3.82537        -0.000329     -0.003863     -0.003577
    -10.73914     -9.65746     -9.54929         0.002123      0.000195     -0.007630
     -5.37085     -3.88919     -7.65958         0.000070      0.001610      0.007287
    -10.77145     -1.93477     -1.92638         0.002659     -0.001380      0.007738
    -10.77113     -0.06943     -7.66945         0.002284      0.005496      0.001082
    -10.76021     -7.68477      0.01291        -0.003870      0.001355     -0.001715
    -14.71361     -9.67363     -3.76900        -0.001653     -0.001711     -0.004612
    -12.20607     -3.95482     -9.52992        -0.000469      0.002054      0.000516
     -9.43288     -1.92197     -0.03491         0.000076      0.000064      0.002891
    -12.10927     -7.67122     -1.86901        -0.002058      0.002083      0.000123
    -14.82334     -5.79218     -7.66937        -0.000821      0.002652      0.004012
    -12.10433    -11.54340     -5.68020         0.002017     -0.003041     -0.000102
    -14.80855     -9.67341     -7.63969        -0.000238      0.001219      0.000766
    -12.23915     -7.87241     -5.72234        -0.002284      0.000190     -0.001247
     -9.42328     -1.93567     -3.81283        -0.000570     -0.001480      0.006050
    -12.09027     -7.77387     -9.56772         0.001993     -0.003424     -0.005022
     -9.41754     -5.79763      0.00537        -0.001639     -0.002220     -0.001606
     -6.79316     -3.85911     -2.00382        -0.000998     -0.001742      0.000023
     -9.40181     -1.93731     -7.62136        -0.000344      0.003843     -0.000649
     -6.79784     -7.72576     -1.83068        -0.001532     -0.003810     -0.000963
     -9.28048     -5.80282     -3.67525        -0.000505      0.000511      0.001117
    -12.07597    -11.50588     -1.90222         0.000400     -0.002234     -0.003251
     -9.42007     -9.57674      0.00494        -0.002960     -0.000728     -0.000813
     -6.71734     -3.85506     -5.77319         0.001995      0.000352      0.001336
     -9.32734     -1.92306    -11.46912        -0.000286      0.002209     -0.000882
    -12.08298    -11.54618     -9.53761         0.003197     -0.000100     -0.006772
     -9.28155     -5.78540     -7.83522         0.000173      0.000256     -0.002105
     -1.33743     -0.04629     -1.93213         0.002705     -0.001013      0.005199
     -9.38894     -9.66033     -3.84840        -0.001008     -0.002912     -0.001174
     -6.77376     -7.72509     -5.82612         0.000443      0.002144     -0.001350
     -9.28062     -5.89709    -11.47647         0.000773      0.000820      0.003306
    -12.13748     -0.06834     -5.79709         0.003585      0.003815     -0.000847
     -9.39744     -9.65683     -7.65935        -0.000494     -0.000518     -0.006539
     -6.70566     -3.86563     -9.55173         0.000909     -0.000682      0.004034
     -4.04053     -1.92353     -3.83578        -0.001219     -0.001419     -0.004349
    -17.45850     -7.75771     -9.58948        -0.001290      0.001411     -0.001596
    -14.73162     -5.67838     -3.81898         0.000107     -0.000884      0.001718
    -12.10450     -3.83021     -1.90862         0.002500      0.001131      0.004847
    -20.16886     -9.67780    -11.43505        -0.001132      0.000764     -0.001832
    -12.23608     -3.71751     -5.76462        -0.000701      0.000874      0.001945
    -14.81198     -2.00281     -7.69347        -0.001663     -0.001114      0.003881
    -12.10120     -0.11080     -9.56835         0.002668      0.001983      0.001932
     -5.37931     -3.84033      0.00129        -0.001098      0.001143      0.002525
     -5.36279     -7.67878     -3.81947        -0.001115     -0.004246     -0.004546
    -10.75771     -5.79756     -5.75481        -0.000402      0.000349      0.000849
 -----------------------------------------------------------------------------------
    total drift:                                0.004666      0.001112      0.001131
```

The levels, in eV, are:

```
on the mesh  k = 0.0000 0.0000 0.0000  highest filled -0.4884  lowest empty 1.3934
on the mesh  k = 0.0000 0.0000 0.5000  highest filled -0.5083  lowest empty 1.3862
at an edge   k = 0.0000 0.0000 0.5000  highest filled -0.5083  lowest empty 1.3863
```

The gap is 1.3862 − (-0.4884) = 1.8746 eV.

At a target of 2.00 GPa the points were:

```
point 1
DAV:  12    -0.713203138151E+03    0.13451E-05   -0.33332E-06  2880   0.240E-02
   1 F= -.71320314E+03 E0= -.71320314E+03  d E =-.657193E-31
  in kB      16.19528    16.29140    16.23746    -0.04022    -0.08665     0.02060
  largest force 23.1 meV/Å
point 2
DAV:  11    -0.713014378150E+03    0.68674E-06   -0.12956E-06  2880   0.173E-02
   1 F= -.71301438E+03 E0= -.71301438E+03  d E =-.975802E-15
  in kB      18.74276    18.80144    18.85223    -0.00398     0.01858     0.00021
  largest force 8.4 meV/Å
point 3
DAV:  10    -0.713037356054E+03    0.26156E-06   -0.22961E-06  2816   0.196E-02
   1 F= -.71303736E+03 E0= -.71303736E+03  d E =-.302665E-11
  in kB      18.48086    18.49701    18.54868    -0.00375     0.01076     0.00239
  largest force 11.4 meV/Å
point 4
DAV:   9    -0.713046023796E+03    0.16321E-05   -0.35155E-06  2952   0.211E-02
   1 F= -.71304602E+03 E0= -.71304602E+03  d E =-.100556-140
  in kB      18.35588    18.36616    18.41523    -0.00544     0.01424    -0.00056
  largest force 11.2 meV/Å
point 5
DAV:   7    -0.713036243112E+03   -0.13812E-05   -0.14172E-05  4432   0.335E-02
   1 F= -.71303624E+03 E0= -.71303624E+03  d E =-.174370-137
  in kB      18.53464    18.55725    18.60811    -0.00488     0.01409    -0.00259
  largest force 2.6 meV/Å
```

The last point's cell, positions and forces are:

```
  volume of cell :     1351.30
      direct lattice vectors                 reciprocal lattice vectors
   -10.620515127 -0.006061196 -0.006137660    -0.094207998  0.044278415  0.043842169
    -5.284038805 -0.074119008-11.279479363     0.000051416 -0.000295151 -0.088678722
    -5.288473845-11.286062856  0.034497292     0.000050257 -0.088626700  0.000558835

 POSITION                                       TOTAL-FORCE (eV/Angst)
 -----------------------------------------------------------------------------------
     -5.30323     -0.02880     -3.74672        -0.000352     -0.000487     -0.000811
    -10.58125     -9.46107     -9.35983         0.000375      0.000735     -0.000677
     -5.29281     -3.81342     -7.50699        -0.000289      0.000204      0.000819
    -10.60761     -1.89938     -1.88943         0.001586     -0.000739     -0.000895
    -10.61343     -0.06103     -7.52958        -0.000254      0.000127      0.000231
    -10.59701     -7.54351      0.01434        -0.000069     -0.000194      0.000360
    -14.48801     -9.52851     -3.69588        -0.000437      0.000005     -0.001245
    -12.03644     -3.86555     -9.30931         0.000368      0.000477      0.000492
     -9.27103     -1.89020     -0.00196         0.000457      0.000682      0.001085
    -11.93911     -7.53220     -1.86762        -0.000115      0.000288      0.000079
    -14.57992     -5.71261     -7.51285        -0.000010      0.001257      0.001465
     -6.65197     -0.04817     -5.62609         0.000248     -0.000780     -0.000868
    -14.57173     -9.45495     -7.49322         0.000737      0.000333     -0.001601
    -12.08114     -7.75458     -5.60812         0.000393      0.000293      0.000033
     -9.26474     -1.90338     -3.77390        -0.000559     -0.000590      0.001060
    -11.93156     -7.58215     -9.37647         0.000267     -0.000546     -0.000884
    -14.54784     -5.72941    -11.26040        -0.000247     -0.000135      0.000430
     -6.70923     -3.78117     -1.99250        -0.000609     -0.000519      0.001318
     -9.24997     -1.92799     -7.48300        -0.000287      0.001132     -0.000689
     -6.70744     -7.57309     -1.75028        -0.000449     -0.001044     -0.000155
     -9.12604     -5.69406     -3.57180        -0.001075     -0.001034      0.000204
    -11.92225    -11.29224     -1.81785         0.000130     -0.000207     -0.002103
     -9.25508     -9.42833      0.01541        -0.000824      0.000586     -0.000589
     -6.64609     -3.78481     -5.63114        -0.000119      0.000091      0.001199
     -9.16194     -1.84218    -11.25189        -0.000532     -0.000315      0.000325
    -11.92094    -11.34656     -9.34453         0.000741      0.000642     -0.002039
     -9.12948     -5.66894     -7.72445        -0.000282      0.000727      0.000693
     -6.61945    -11.29581     -1.85939        -0.000715     -0.000147     -0.000136
     -9.23947     -9.44120     -3.76105        -0.000667     -0.001801     -0.001038
     -6.70238     -7.56671     -5.74120         0.000108     -0.000042      0.000714
     -3.84203     -5.73612      0.00969         0.000180      0.000086      0.001434
    -11.97194     -0.04895     -5.65711         0.000634      0.000786     -0.001114
     -9.24387     -9.46371     -7.47293        -0.000422     -0.000211     -0.002528
     -6.61565     -3.78850     -9.40175         0.000647      0.000275      0.002520
     -3.96044     -1.91041     -3.75310        -0.000055     -0.000547      0.000111
    -17.21731     -7.61285     -9.37828        -0.000215      0.000199     -0.000038
    -14.48705     -5.53825     -3.74973         0.000548     -0.000657      0.001171
    -11.93827     -3.79047     -1.86965         0.000278     -0.000036      0.001923
    -19.85010     -9.48831    -11.24342         0.001264      0.000795     -0.001765
    -12.07161     -3.60699     -5.65064         0.000425     -0.000081      0.001250
    -14.58613     -1.92520     -7.54076        -0.000103     -0.000088      0.000861
    -11.94612     -0.10144     -9.42111        -0.000049      0.000882     -0.000003
     -5.29430     -3.76529      0.00584        -0.000409      0.000070      0.001061
     -5.28624     -7.52643     -3.74347        -0.000121     -0.000683     -0.000122
    -10.60049     -5.68576     -5.64657        -0.000119      0.000209     -0.001538
 -----------------------------------------------------------------------------------
    total drift:                                0.003137      0.001861     -0.006054
```

The levels, in eV, are:

```
on the mesh  k = 0.0000 0.0000 0.0000  highest filled 0.0123  lowest empty 1.8482
on the mesh  k = 0.0000 0.5000 0.5000  highest filled -0.0920  lowest empty 1.8377
at an edge   k = 0.0000 0.0000 0.5000  highest filled -0.0132  lowest empty 1.8383
```

The gap is 1.8377 − 0.0123 = 1.8254 eV.

Together, the points are:

| pressure (GPa) | volume (Å³/atom) | energy (meV/atom) | a, b, c (Å) | space group | gap (eV) | Pb–Br (Å) | Sn–Br (Å) | Ti–Br (Å) |
| --- | --- | --- | --- | --- | --- | --- | --- | --- |
| 0.000 | 34.561 | 0.00 | 11.0462, 13.0693, 13.0785 | P1 | 1.937 | 2.5558 | 2.4574 | 2.3225 |
| 0.301 | 33.450 | 0.99 | 10.9472, 12.9239, 12.9323 | P1 | 1.925 | 2.5545 | 2.4561 | 2.3210 |
| 0.999 | 31.681 | 7.88 | 10.7831, 12.6859, 12.6936 | P1 | 1.875 | 2.5508 | 2.4529 | 2.3177 |
| 2.004 | 30.029 | 22.99 | 10.6205, 12.4561, 12.4637 | P1 | 1.825 | 2.5456 | 2.4483 | 2.3130 |

By 2.00 GPa the crystal's lengths have changed by -4.58% on average, and its mean bond lengths by -0.40% for Pb–Br, -0.37% for Sn–Br and -0.41% for Ti–Br. The columns of bonds follow the same pairs of atoms at every pressure, those that at rest are within 1.2 times an atom's nearest distance and under 1 Å longer than the sum of the covalent radii, or else under 1.1 times that sum, counting only a cation's distances to anions. No kind of bond shortens nearly as much as the cell, so the volume is lost largely by bending or from the spaces between the polyhedra.

The Birch–Murnaghan equation of third order is P = (3K/2)(x⁷ − x⁵)[1 + (3/4)(K′ − 4)(x² − 1)], with x = (V₀/V)^(1/3). With V₀ held at 34.561 Å³/atom, a fit to 4 points gives K = 7.9 ± 0.1 GPa and K′ = 8.80 ± 0.12, where the error bars are the standard errors of the fit. It returns the pressures 0.000 0.299 1.000 2.003 GPa, and misses none by more than 0.002. A single crystal under pressure has the same stress everywhere, so K should equal Reuss's bound from the elastic tensor, which is 8.0 GPa.

The parabola through the three points nearest to zero pressure gives the gap a slope of -29.6 ± 38.7 meV/GPa. Against the logarithm of the volume the slope, which is the gap's deformation potential, is +0.15 ± 0.36 eV. The error bar is the largest change as further points join the fit.

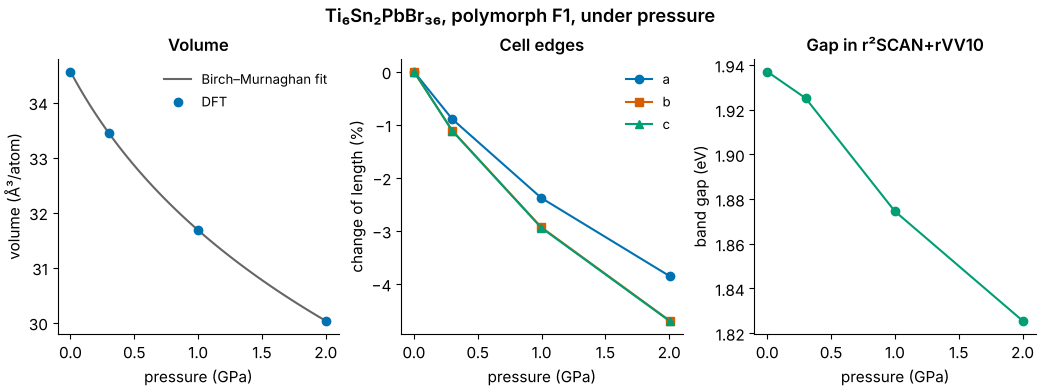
The volume of polymorph F1 against pressure (left), and the change in its cell's edges (middle) and its gap in DFT (right). That is the conventional P1 cell of these runs, whose a, b and c at rest are 11.05, 13.07 and 13.08 Å. At 2.00 GPa the volume is 13.1% smaller than at rest.

### As a strained film

The (0 0 1) planes are the lattice's most widely spaced, with the normal (0.00, 1.00, -0.01), and are the one orientation tried for a film. That plane is stretched or squeezed equally in all directions, as a substrate would hold it, with a positive misfit for a stretch, while the atoms, the thickness and the tilt of the cell's third axis relax. The cell is bulk crystal, with no surface or interface.

At a misfit of -2.0% the points were:

```
point 1
DAV:  13    -0.713984504571E+03   -0.85900E-06   -0.23731E-06  2876   0.193E-02
   1 F= -.71398450E+03 E0= -.71398450E+03  d E =-.104456E-29
  in kB       1.58399    -2.51311     2.62124     0.11175     0.07634     0.03616
  largest force 19.0 meV/Å
point 2
DAV:  12    -0.713994232194E+03    0.13979E-05   -0.12644E-06  2864   0.141E-02
   1 F= -.71399423E+03 E0= -.71399423E+03  d E =-.391393E-18
  in kB       2.39235    -1.34564     3.19419    -0.03655     0.05092     0.03197
  largest force 9.8 meV/Å
point 3
DAV:  10    -0.713994687847E+03   -0.12556E-05   -0.21123E-06  2880   0.182E-02
   1 F= -.71399469E+03 E0= -.71399469E+03  d E =-.972182E-14
  in kB       2.45429    -1.20651     3.22505    -0.01273     0.05761     0.03640
  largest force 9.5 meV/Å
point 4
DAV:   9    -0.713994675571E+03    0.19087E-05   -0.53407E-06  3024   0.291E-02
   1 F= -.71399468E+03 E0= -.71399468E+03  d E =-.240093E-11
  in kB       2.37293    -1.34839     3.17056     0.00739     0.04912     0.03337
  largest force 10.1 meV/Å
point 5
DAV:   9    -0.713994769896E+03   -0.19030E-06   -0.15912E-06  2688   0.140E-02
   1 F= -.71399477E+03 E0= -.71399477E+03  d E =-.426706-142
  in kB       2.39472    -1.29689     3.18119    -0.01018     0.05821     0.03831
  largest force 4.4 meV/Å
```

The last point's cell, positions and forces are:

```
  volume of cell :     1514.53
      direct lattice vectors                 reciprocal lattice vectors
   -10.825291290  0.001586852  0.000231901    -0.092369294  0.041374798  0.042401114
    -5.378853169 -0.096640851-11.623335606    -0.000001863 -0.000134922 -0.086031839
    -5.382387249-12.035649945  0.018991859    -0.000012164 -0.083079959  0.000696387

 POSITION                                       TOTAL-FORCE (eV/Angst)
 -----------------------------------------------------------------------------------
    -10.77861    -12.06183     -3.85328         0.002108     -0.002615      0.001195
    -10.76165    -10.11678     -9.66447         0.000307     -0.000552     -0.002228
     -5.39837     -4.05397     -7.74377         0.002491     -0.002463      0.000024
    -10.79908     -2.01783     -1.93547        -0.002593      0.001074      0.001039
    -10.80963     -0.08568     -7.75263         0.001488      0.003839      0.001456
    -16.18537     -8.12871    -11.60410        -0.002316      0.003351      0.000467
    -14.77220    -10.04445     -3.82009         0.000007     -0.000730      0.000349
    -12.24141     -4.15072     -9.65418        -0.000066      0.000758     -0.000020
     -9.45934     -1.99807     -0.04186        -0.001318      0.000491     -0.000150
    -12.15888     -8.01238     -1.86291        -0.000119     -0.000523     -0.000469
    -14.91886     -5.97362     -7.75660         0.000844     -0.000288      0.000625
    -12.13936    -12.04546     -5.73237         0.000314      0.000168     -0.000255
    -14.88904    -10.19960     -7.72215         0.000536      0.000784      0.000448
    -12.25324     -8.16788     -5.79003        -0.000152     -0.000221      0.000254
     -9.45554     -2.01602     -3.82765        -0.000790      0.000337     -0.000028
    -12.10022     -8.21958     -9.67906         0.000278     -0.000023     -0.000221
     -9.46218     -6.13989      0.00774         0.000325     -0.000689     -0.000506
     -6.80359     -4.05715     -2.01331        -0.000145      0.003300     -0.000493
     -9.44124     -1.95923     -7.71088         0.000549      0.000931      0.000435
     -6.80841     -8.09168     -1.87770        -0.000151     -0.000796     -0.000407
     -9.32842     -6.06346     -3.72633         0.000005      0.000663     -0.000174
    -12.10566    -12.02358     -1.94892        -0.000341     -0.001095      0.000432
     -9.49369     -9.94741      0.00366        -0.001024      0.000416      0.000553
     -6.74125     -4.01777     -5.85136         0.000074      0.000620     -0.000022
     -9.39722     -2.08800    -11.60286         0.000474     -0.000413      0.001159
    -12.08898    -12.02306     -9.65642        -0.000676      0.000912     -0.001228
     -9.33001     -6.06834     -7.90137        -0.000516     -0.000028      0.000383
     -1.31314     -0.12185     -1.94253        -0.000632     -0.000675      0.000108
     -9.41787    -10.18321     -3.88794         0.000292     -0.000538      0.000463
     -6.77670     -8.09421     -5.88294         0.000068     -0.001382     -0.000247
     -9.31717     -6.09554    -11.59307        -0.001573     -0.000150     -0.000769
    -12.17530     -0.10333     -5.87736         0.000318     -0.000057     -0.000095
     -9.42112    -10.10763     -7.77085        -0.000795     -0.000824     -0.000722
     -6.73126     -4.02612     -9.63964         0.000695     -0.002669      0.000384
     -4.09122     -1.94641     -3.89088         0.000695     -0.000674     -0.000314
    -17.51409     -8.10558     -9.70130        -0.000349      0.001933     -0.000194
    -14.81503     -6.01314     -3.86000        -0.000599     -0.001159     -0.000282
    -12.11556     -3.93066     -1.92232        -0.000588     -0.000215      0.000074
    -20.23804    -10.12752    -11.55176         0.000152     -0.000274     -0.000227
    -12.25180     -3.96265     -5.82167        -0.000027      0.000044     -0.000037
    -14.87648     -2.16066     -7.76693         0.000236     -0.000697     -0.000699
    -12.13425     -0.12801     -9.65812         0.000623      0.000378      0.000228
     -5.39910     -4.02305      0.00102         0.000112      0.000074      0.000217
    -16.19850     -8.04310     -3.86837         0.000430     -0.001284     -0.000419
    -10.79902     -6.06706     -5.81341         0.001348      0.000958     -0.000086
 -----------------------------------------------------------------------------------
    total drift:                                0.001775      0.003282     -0.000007
```

The levels, in eV, are:

```
on the mesh  k = 0.0000 0.0000 0.5000  highest filled -0.9858  lowest empty 0.9202
at an edge   k = 0.0000 0.0000 0.5000  highest filled -0.9858  lowest empty 0.9203
```

The gap is 0.9202 − (-0.9858) = 1.9060 eV.

At a misfit of +2.0% the points were:

```
point 1
DAV:  12    -0.713999270813E+03    0.19605E-05   -0.19994E-06  2880   0.191E-02
   1 F= -.71399927E+03 E0= -.71399927E+03  d E =-.779791E-17
  in kB      -4.07600    -0.24398    -4.02760    -0.05432     0.13418    -0.03681
  largest force 41.6 meV/Å
point 2
DAV:  11    -0.714007082067E+03   -0.12135E-05   -0.23155E-06  2952   0.193E-02
   1 F= -.71400708E+03 E0= -.71400708E+03  d E =-.146023-133
  in kB      -4.31478    -1.29387    -4.21374     0.01241    -0.03627    -0.03042
  largest force 32.8 meV/Å
point 3
DAV:  11    -0.714007986617E+03    0.16257E-05   -0.39219E-06  3136   0.165E-02
   1 F= -.71400799E+03 E0= -.71400799E+03  d E =-.553324-123
  in kB      -4.24485    -1.33077    -4.21428    -0.00258    -0.02166    -0.01546
  largest force 19.0 meV/Å
point 4
DAV:   9    -0.714008431507E+03   -0.21721E-05   -0.62203E-06  3272   0.212E-02
   1 F= -.71400843E+03 E0= -.71400843E+03  d E =-.294690-119
  in kB      -4.23309    -1.20905    -4.18302    -0.00922    -0.00905    -0.02919
  largest force 9.8 meV/Å
```

The last point's cell, positions and forces are:

```
  volume of cell :     1601.79
      direct lattice vectors                 reciprocal lattice vectors
   -11.267148083  0.002320825  0.000218523    -0.088744113  0.042252504  0.040625367
    -5.598432203 -0.126935137-12.097480062    -0.000001582  0.000100563 -0.082662166
    -5.601081071-11.750465312 -0.014187825    -0.000017511 -0.085095754  0.000900987

 POSITION                                       TOTAL-FORCE (eV/Angst)
 -----------------------------------------------------------------------------------
     -5.60871     -0.04454     -4.05557        -0.003632      0.001089     -0.000632
    -11.22485     -9.90538    -10.08642         0.002306      0.000254      0.001304
    -16.85721     -3.98956     -8.08826        -0.007739      0.005291     -0.002953
    -11.27599     -1.98116     -2.02391         0.005391     -0.002179     -0.003957
    -11.23257     -0.08532     -8.04161        -0.000825     -0.000233      0.001025
    -11.24532     -7.83943     -0.02185         0.001646      0.000491      0.001184
    -15.39422     -9.83618     -3.97611        -0.000573     -0.000661     -0.000770
    -12.71397     -4.07086    -10.13388         0.000572     -0.000979      0.003619
     -9.93902     -1.96907     -0.12380         0.001040     -0.001464      0.000156
    -12.61416     -7.83249     -1.89762        -0.001915      0.001844      0.000080
    -15.52788     -5.89499     -8.10563        -0.001510     -0.002014     -0.001377
    -12.58814    -11.79479     -5.94248        -0.000486      0.000426      0.000362
    -15.50071     -9.93189     -8.04760        -0.000095      0.000634     -0.001539
    -12.72720     -8.00350     -6.04548        -0.000522      0.001159     -0.001619
     -9.91340     -1.97235     -3.90819        -0.000356     -0.000048      0.000517
    -12.58564     -8.02314    -10.10908        -0.000904      0.001707      0.001636
     -9.87777     -5.96330     -0.05152         0.002078     -0.000828      0.000036
     -7.04103     -3.95139     -2.01165        -0.001665      0.000386      0.000973
     -9.84974     -1.95034     -8.00107         0.001857     -0.000139      0.000384
     -7.07016     -7.91541     -2.06044         0.000251     -0.000909      0.000906
     -9.74842     -5.93616     -3.97871        -0.001288      0.000245      0.000039
    -12.53768    -11.75966     -2.16290         0.000571      0.000885      0.000033
     -9.90040     -9.73503     -0.03242        -0.000931     -0.000883     -0.000491
     -6.91419     -3.95147     -6.18086        -0.000395     -0.000418     -0.000473
     -9.81076     -2.04600    -12.07020        -0.000066     -0.000053     -0.000701
    -12.58210    -11.79125    -10.07819         0.000167     -0.000620     -0.001428
     -9.73527     -5.92375     -8.13879        -0.001478     -0.000825     -0.000856
     -1.37472     -0.10414     -2.03408         0.000724     -0.000193      0.000882
     -9.83844     -9.92311     -4.10975        -0.000212      0.000013     -0.000171
     -6.99367     -7.91143     -6.05375         0.000190     -0.000715      0.000264
     -9.74643     -6.01046    -12.04610         0.000742     -0.002582     -0.002742
    -12.61492     -0.09633     -6.17226        -0.001112     -0.000809      0.000335
     -9.87942     -9.89999     -8.19078         0.000883     -0.001288      0.000215
     -6.96332     -3.97522     -9.96313        -0.000824      0.000510     -0.001513
     -4.26543     -1.94049     -4.06605        -0.000042     -0.000951      0.000228
    -18.17399     -7.93744    -10.21282         0.001273      0.000524      0.000854
    -15.45226     -5.85723     -4.00766         0.000716      0.000994     -0.000785
    -12.61931     -3.87607     -2.02186        -0.000170      0.000773      0.001330
    -21.13398     -9.91528    -11.97242         0.000250      0.001793     -0.001458
    -12.73730     -3.86829     -6.08474         0.000450     -0.000493     -0.000549
    -15.48100     -2.11718     -8.12454        -0.000691      0.000396      0.000529
    -12.55901     -0.12168     -9.94881         0.000362     -0.000826     -0.000781
    -11.23071     -4.05260    -12.09336        -0.001882      0.001697      0.002917
     -5.59816     -7.86960     -4.03077         0.001933      0.000423      0.004513
    -11.23074     -5.93340     -6.06346         0.005908     -0.001421      0.000475
 -----------------------------------------------------------------------------------
    total drift:                                0.005301      0.000453     -0.000805
```

The levels, in eV, are:

```
on the mesh  k = 0.0000 0.5000 0.0000  highest filled -1.4216  lowest empty 0.5308
on the mesh  k = 0.0000 0.0000 0.5000  highest filled -1.4426  lowest empty 0.5206
at an edge   k = 0.0000 0.0000 0.5000  highest filled -1.4426  lowest empty 0.5206
```

The gap is 0.5206 − (-1.4216) = 1.9422 eV.

The stress that the unstrained cell keeps does work on any strain, which would favour one sign. So the strain energy is the energy less V₀ σ₀:ε, where ε is the whole strain of the relaxed cell. Together, the points are:

| misfit (%) | energy (meV/atom) | strain energy (meV/atom) | from the elastic tensor (meV/atom) | mean tension in the plane (GPa) | strain along the normal (%) | space group | gap (eV) |
| --- | --- | --- | --- | --- | --- | --- | --- |
| -2.0 | 1.69 | 1.67 | 1.52 | -0.409 | 1.40 | P1 | 1.906 |
| 0.0 | 0.00 | 0.00 | 0.00 | 0.000 | 0.00 | P1 | 1.937 |
| 2.0 | 1.38 | 1.40 | 1.52 | 0.298 | -1.01 | P1 | 1.942 |

The elastic tensor gives this plane a biaxial modulus M of 17.6 GPa, an energy of M e² per volume, and a strain along the normal of -0.59 e. The strain energies depart from that as the response stops being linear.

A strain can split a band edge or change which band it is, so the gap's slope is given for each side, from the unstrained point and the nearest other. For each 1% by which the misfit rises it is +16 meV when squeezed and +3 meV when stretched.

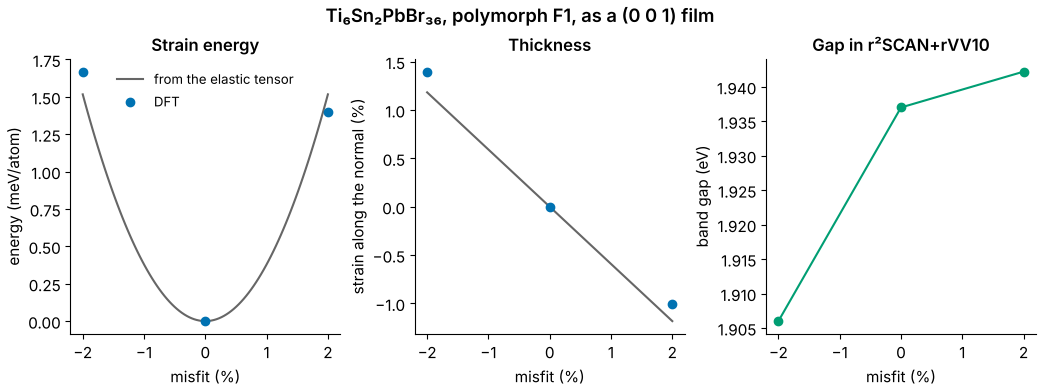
The strain energy of polymorph F1 when its (0 0 1) plane is stretched or squeezed equally in all directions (left), and its strain along the normal (middle) and its gap in DFT (right). The grey lines are what the elastic tensor predicts.

### How far to trust it

The error bars are those of the fits, and leave out the functional's error and the effect of temperature. These runs follow this polymorph alone, in its own cell and symmetry, so they would miss most transitions. These gaps are those of r²SCAN+rVV10, which are usually too small, so their changes mean more than their sizes.

## Ideal strength of Ti6Sn2PbBr36, polymorph F1

The ideal strength is the highest stress that a perfect crystal bears before it gives way. A real one fails at its flaws far sooner, but the ideal strength sets the limit, and shows which bonds go first and whether shear or tension is the easier way to fail.

This polymorph has several orderings, and the values are for one of them: F1-10, 45 atoms in P1, standing for 51% of the weight at 300 K.

The settings and the unstrained structure are those of the elastic constants: VASP with plane waves up to 600 eV and r²SCAN+rVV10, in a cell of 45 atoms with a 2×2×2 k-mesh. There is no spin polarisation or spin–orbit coupling. A load is applied in steps, each to the last one's relaxed cell. One strain is imposed, and the other five and the atoms relax until those stresses match the unstrained cell's, to forces under 10 meV/Å, or 20 after eight points. A relaxation starts from a guess in the open learned potential PET-OMat, where that stays near the start. That guess could break a bond too soon, so where the stress falls by over 3% straight after its highest, the step is done again without it. A load ends once its stress has fallen by about 2% from its highest, or after twelve steps, or at a step that doesn't settle. So only the first peak is found, which may be a slip or a change of structure rather than a fracture. The first pull is across the most widely spaced planes. The shear slides the most widely spaced planes along their shortest repeat, in one sense only. The cell keeps whatever symmetry the load leaves it, so a weaker way of failing that breaks that symmetry, or needs a larger cell, would be missed. The numbers of k-points and of points in the Fourier grids stay as they were, so along a stretch the k-mesh gets finer and the grids coarser.

For each point the listings have VASP's last cycle, its energy in eV and its stress, and then the largest force. The stress is in kbar, in the order xx, yy, zz, xy, yz, zx, and is positive in compression. In the tables it is multiplied by −0.1 and resolved on the load. It is the true stress, and the strain is the engineering one. Normal stresses first have the finite basis's offset taken off, which is 0.129 GPa, with tension positive, times the unstrained volume over the cell's own. The unstrained cell keeps a stress of 0.002 0.000 -0.005 -0.001 0.000 0.000 GPa, with tension positive and in the order xx, yy, zz, yz, xz, xy. Indices are the conventional cell's, and Cartesian directions refer to the frame that has x along a. The unstrained cell's last point was:

```
DAV:  14    -0.714070604817E+03   -0.12085E-07   -0.21650E-07  2096   0.624E-03
   1 F= -.71407060E+03 E0= -.71407060E+03  d E =-.314700-125
  in kB      -1.30449    -1.28903    -1.23631    -0.00408     0.01403    -0.00002
```

Gaps are followed on the k-mesh alone, whose points are in the calculated cell's reciprocal vectors, so the true one may be smaller.

The levels, in eV, are:

```
on the mesh  k = 0.0000 0.0000 0.5000  highest filled -1.2112  lowest empty 0.7259
```

The gap is 0.7259 − (-1.2112) = 1.9371 eV.

### The pull across (0 0 1)

In Cartesian axes the pull is along (0.00, 1.00, -0.01). Each step adds a strain of 4% to the last cell. Step 4, where the stress falls, started without a guess.

Step 1:

```
point 1
DAV:  12    -0.713986750437E+03   -0.63107E-06   -0.30536E-06  2928   0.189E-02
   1 F= -.71398675E+03 E0= -.71398675E+03  d E =-.170191E-26
  in kB      -0.97030    -4.64950    -0.49964     0.11405     0.04302     0.05053
  largest force 23.4 meV/Å
point 2
DAV:  10    -0.713991800976E+03    0.22377E-05   -0.14841E-05  4280   0.225E-02
   1 F= -.71399180E+03 E0= -.71399180E+03  d E =-.206305-133
  in kB      -1.24372    -4.89366    -1.13432    -0.02077     0.05992    -0.00341
  largest force 8.7 meV/Å
point 3
DAV:  10    -0.713991975230E+03    0.30539E-06   -0.21730E-06  2816   0.163E-02
   1 F= -.71399198E+03 E0= -.71399198E+03  d E =-.222989-114
  in kB      -1.29192    -4.89234    -1.23723    -0.01314     0.05372    -0.00653
  largest force 7.5 meV/Å
point 4
DAV:   8    -0.713992135977E+03   -0.28353E-06   -0.89755E-06  3768   0.183E-02
   1 F= -.71399214E+03 E0= -.71399214E+03  d E =-.151956-106
  in kB      -1.26351    -4.87349    -1.19121    -0.00505     0.04950    -0.00001
  largest force 5.4 meV/Å
```

The last point's cell, positions and forces are:

```
  volume of cell :     1591.07
      direct lattice vectors                 reciprocal lattice vectors
   -10.903053163  0.005792947 -0.000606128    -0.091698348  0.040272279  0.041671466
    -5.418405336 -0.106333883-11.820474825     0.000004668 -0.000066984 -0.084600507
    -5.416412407-12.342754648  0.009473736    -0.000043078 -0.080999713  0.000748399

 POSITION                                       TOTAL-FORCE (eV/Angst)
 -----------------------------------------------------------------------------------
    -10.85298    -12.36356     -3.92969         0.000639     -0.000954     -0.005212
    -10.82784    -10.38894     -9.84121         0.004616      0.000318      0.000107
     -5.44226     -4.15061     -7.87884        -0.004407     -0.002351     -0.001422
    -10.86925     -2.06591     -1.96788         0.000583      0.001425      0.001712
    -10.88663     -0.09436     -7.88466        -0.004636      0.000936      0.002307
    -16.31012     -8.32740    -11.80383         0.003728     -0.003723     -0.001244
    -14.88120    -10.25531     -3.89651         0.002108      0.002021     -0.000634
    -12.32669     -4.26546     -9.85131         0.000682     -0.000283      0.001110
     -9.53234     -2.03801     -0.06952        -0.000421     -0.000423      0.000359
    -12.24736     -8.19881     -1.86595         0.002001     -0.000601     -0.000630
    -15.05155     -6.07463     -7.89422        -0.002624     -0.000749      0.000782
    -12.21543    -12.33279     -5.81032         0.000107     -0.000996     -0.001640
    -15.01092    -10.50608     -7.86074        -0.001903     -0.000113      0.000495
    -12.30577     -8.33532     -5.89048        -0.001926      0.001552      0.001716
     -9.53100     -2.06527     -3.86641         0.000501      0.001085      0.001644
    -12.16389     -8.48804     -9.85593         0.000758     -0.001391     -0.001570
     -9.53311     -6.33649     -0.00296         0.001987     -0.001486      0.000201
     -6.83818     -4.17035     -2.02776        -0.001421      0.000646      0.001061
     -9.50931     -1.96363     -7.84321        -0.001069      0.000868     -0.002227
     -6.85006     -8.30864     -1.95096         0.000440     -0.001990      0.000625
     -9.39960     -6.20686     -3.81823         0.000149      0.000646      0.000215
    -12.17209    -12.31941     -2.01764        -0.000442      0.000154     -0.001722
     -9.59065    -10.14581     -0.00173         0.000192     -0.001850      0.000386
     -6.77572     -4.10736     -5.97717        -0.002820     -0.000656     -0.001529
     -9.49329     -2.20034    -11.80376        -0.000755      0.001503      0.000167
    -12.15505    -12.29770     -9.83537         0.002384     -0.000629      0.001662
     -9.40392     -6.23641     -8.01131         0.000796     -0.001699     -0.000230
     -1.30950     -0.17485     -1.97430         0.000851      0.001049      0.001129
     -9.48002    -10.49135     -3.95845         0.000494     -0.000761     -0.001841
     -6.80732     -8.31894     -5.96761         0.000069      0.001115      0.000088
     -9.40151     -6.21534    -11.78483         0.000887      0.001111     -0.000194
    -12.25417     -0.12177     -6.00807         0.000427     -0.001808      0.001316
     -9.49130    -10.37588     -7.94202         0.000576      0.001916     -0.000186
     -6.77772     -4.12245     -9.77607        -0.000310      0.000203     -0.000862
     -4.14547     -1.95235     -3.96436        -0.000691     -0.000820     -0.000662
    -17.62920     -8.29493     -9.89120         0.000882     -0.000143     -0.001428
    -14.94810     -6.21821     -3.93537        -0.001620      0.002036      0.002312
    -12.18156     -3.98387     -1.95472        -0.000337      0.001723     -0.000450
    -20.38624    -10.39581    -11.73493         0.002027     -0.001521      0.001039
    -12.31315     -4.11861     -5.92683         0.001723      0.001722     -0.001181
    -14.98355     -2.26087     -7.90073        -0.001416     -0.000892      0.000374
    -12.20186     -0.14022     -9.79891        -0.002532      0.000848      0.001842
     -5.44641     -4.13331     -0.00235        -0.000424      0.001977      0.001265
    -16.31743     -8.25901     -3.94441         0.000218      0.000596      0.000018
    -10.86153     -6.22576     -5.91369        -0.000072      0.000389      0.000931
 -----------------------------------------------------------------------------------
    total drift:                               -0.000412     -0.011079     -0.004180
```

The levels, in eV, are:

```
on the mesh  k = 0.0000 0.0000 0.5000  highest filled -1.3449  lowest empty 0.5708
```

The gap is 0.5708 − (-1.3449) = 1.9157 eV.

Step 2:

```
point 1
DAV:  13    -0.713806475590E+03   -0.74704E-06   -0.28294E-06  2912   0.196E-02
   1 F= -.71380648E+03 E0= -.71380648E+03  d E =-.151274E-92
  in kB      -1.14495    -6.77884    -0.64949     0.02280     0.07214    -0.01132
  largest force 32.5 meV/Å
point 2
DAV:  10    -0.713810902722E+03    0.12077E-05   -0.58107E-06  3256   0.205E-02
   1 F= -.71381090E+03 E0= -.71381090E+03  d E =-.462982E-84
  in kB      -1.20312    -6.51976    -1.04197    -0.00704     0.04352    -0.00423
  largest force 6.8 meV/Å
point 3
DAV:  10    -0.713810973407E+03    0.51828E-06   -0.27818E-06  2864   0.164E-02
   1 F= -.71381097E+03 E0= -.71381097E+03  d E =-.112844E-80
  in kB      -1.24704    -6.52844    -1.18561    -0.00527     0.06333     0.00036
  largest force 8.7 meV/Å
point 4
DAV:   7    -0.713810926947E+03   -0.74474E-06   -0.20670E-05  5600   0.316E-02
   1 F= -.71381093E+03 E0= -.71381093E+03  d E =-.427314E-79
  in kB      -1.20110    -6.48354    -1.06853    -0.00525     0.04659    -0.00081
  largest force 4.1 meV/Å
point 5
DAV:   8    -0.713811087090E+03    0.20665E-05   -0.14167E-06  2084   0.175E-02
   1 F= -.71381109E+03 E0= -.71381109E+03  d E =-.234732E-75
  in kB      -1.27989    -6.54563    -1.19653    -0.00043     0.05885     0.00240
  largest force 6.7 meV/Å
```

The last point's cell, positions and forces are:

```
  volume of cell :     1629.07
      direct lattice vectors                 reciprocal lattice vectors
   -10.766960363  0.014510734 -0.000250433    -0.092825585  0.038666559  0.041810387
    -5.350252741 -0.101837664-11.784215778     0.000001845 -0.000095677 -0.084859285
    -5.338802037-12.832212091  0.014352030    -0.000104982 -0.077884403  0.000720731

 POSITION                                       TOTAL-FORCE (eV/Angst)
 -----------------------------------------------------------------------------------
    -10.71791    -12.82602     -3.90565         0.001047     -0.002141     -0.001538
    -10.65351    -10.81052     -9.80965         0.000485      0.000752      0.001258
     -5.39528     -4.29472     -7.84600        -0.005305     -0.003036     -0.002807
    -10.70233     -2.13611     -1.95857         0.000844     -0.001639     -0.002865
    -10.76538     -0.10546     -7.86757         0.000113      0.000687      0.006360
    -16.11390     -8.63129    -11.75494         0.002875     -0.001182     -0.002868
    -14.67661    -10.57768     -3.90364         0.002291     -0.002468      0.000934
    -12.17398     -4.43335     -9.80917         0.000498      0.000727      0.000587
     -9.36961     -2.09739     -0.05711        -0.000375      0.000421     -0.001431
    -12.10899     -8.49086     -1.86000         0.000579     -0.000622     -0.000175
    -14.90879     -6.23614     -7.86268        -0.000759      0.000486     -0.000390
    -12.06944    -12.76763     -5.79288         0.001491      0.000273      0.001645
    -14.85239    -10.98033     -7.84230        -0.000119      0.000064      0.001116
    -12.11863     -8.60330     -5.86643        -0.000523     -0.000072      0.000271
     -9.37683     -2.14210     -3.86561        -0.001351      0.000058      0.002078
    -11.97559     -8.89961     -9.82880         0.000322      0.000256     -0.000277
    -14.74003     -6.75589    -11.76495         0.000916     -0.000451     -0.000587
     -6.76146     -4.35567     -2.03653         0.000392     -0.000617      0.000709
     -9.37127     -1.96310     -7.83137        -0.000687      0.000676      0.000610
     -6.75237     -8.64438     -1.92589        -0.001330      0.000569      0.001165
     -9.25513     -6.43261     -3.78447        -0.001637      0.000232     -0.003064
    -12.03320    -12.76137     -1.99163         0.000327     -0.000078     -0.000923
    -14.85170    -10.58136    -11.77030         0.000481      0.000013     -0.000781
     -6.73479     -4.23863     -5.94797        -0.000678     -0.000061     -0.000909
     -9.40265     -2.32682    -11.77969         0.000718      0.001637      0.000302
    -11.97189    -12.72643     -9.79594         0.000647      0.001798      0.000574
     -9.26728     -6.50818     -8.00661        -0.001927     -0.000449      0.003217
     -1.27120     -0.24776     -1.96352         0.000850     -0.001190     -0.000501
     -9.32022    -10.97055     -3.92292         0.000184      0.000048     -0.000515
     -6.73953     -8.66370     -5.95823        -0.000870      0.000472     -0.000925
     -9.25898     -6.36859    -11.76017         0.000016      0.000540      0.000831
    -12.11948     -0.15317     -5.98255        -0.000288      0.000143      0.000936
     -9.32429    -10.78047     -7.90572        -0.000377      0.000727      0.000362
     -6.70853     -4.23691     -9.75670        -0.001108     -0.000002     -0.000740
     -4.13671     -1.95673     -3.94731        -0.000252     -0.000332     -0.000049
    -17.43178     -8.58152     -9.84219         0.000301      0.000532     -0.000882
    -14.78092     -6.51299     -3.93720        -0.000341      0.001479      0.000675
    -12.00182     -4.06359     -1.94460         0.001000      0.001143      0.000183
    -20.08595    -10.82575    -11.70981        -0.001338     -0.000027      0.001368
    -12.12599     -4.35092     -5.90604         0.000497     -0.001795      0.000075
    -14.78062     -2.40967     -7.84815         0.000318      0.000497     -0.000798
    -12.07597     -0.17080     -9.78412         0.000113     -0.000290      0.000672
     -5.37785     -4.29381     -0.00667        -0.001128     -0.001838     -0.001784
    -16.11137     -8.57918     -3.93675        -0.000490      0.001518     -0.001210
    -10.69871     -6.47600     -5.89200         0.003580      0.002539      0.000091
 -----------------------------------------------------------------------------------
    total drift:                                0.001459      0.002062     -0.004735
```

The levels, in eV, are:

```
on the mesh  k = 0.0000 0.0000 0.5000  highest filled -1.4918  lowest empty 0.4179
```

The gap is 0.4179 − (-1.4918) = 1.9097 eV.

Step 3:

```
point 1
DAV:  12    -0.713578328535E+03    0.12331E-05   -0.53169E-06  3024   0.234E-02
   1 F= -.71357833E+03 E0= -.71357833E+03  d E =-.211878E-40
  in kB      -1.00108    -7.14855    -0.82909    -0.01072     0.15830     0.02949
  largest force 26.0 meV/Å
point 2
DAV:  10    -0.713582906501E+03    0.22223E-06   -0.10064E-05  3920   0.207E-02
   1 F= -.71358291E+03 E0= -.71358291E+03  d E =-.276422E-23
  in kB      -1.10169    -7.05284    -1.02904    -0.02723     0.05019     0.00528
  largest force 9.4 meV/Å
point 3
DAV:  10    -0.713583282087E+03    0.62404E-06   -0.27204E-06  2872   0.182E-02
   1 F= -.71358328E+03 E0= -.71358328E+03  d E =-.168077E-19
  in kB      -1.20577    -6.99468    -1.14978    -0.00581     0.06585    -0.00038
  largest force 7.8 meV/Å
point 4
DAV:  10    -0.713583079088E+03   -0.12110E-05   -0.37909E-06  2856   0.180E-02
   1 F= -.71358308E+03 E0= -.71358308E+03  d E =-.895404E-18
  in kB      -1.15619    -7.04057    -1.10874    -0.00839     0.06348     0.00653
  largest force 9.4 meV/Å
point 5
DAV:   9    -0.713583186544E+03    0.16192E-05   -0.16990E-06  2560   0.182E-02
   1 F= -.71358319E+03 E0= -.71358319E+03  d E =-.939425E-49
  in kB      -1.22908    -6.99783    -1.20627     0.00908     0.07879     0.01837
  largest force 16.3 meV/Å
point 6
DAV:   9    -0.713583190930E+03    0.13216E-05   -0.30931E-06  2664   0.253E-02
   1 F= -.71358319E+03 E0= -.71358319E+03  d E =-.541220E-48
  in kB      -1.26828    -7.04758    -1.19905     0.00947     0.07964    -0.01132
  largest force 11.6 meV/Å
point 7
DAV:  10    -0.713583179711E+03   -0.72342E-06   -0.27432E-06  2176   0.200E-02
   1 F= -.71358318E+03 E0= -.71358318E+03  d E =-.163156E-47
  in kB      -1.19940    -7.04736    -1.14033     0.00311     0.07084    -0.00233
  largest force 8.0 meV/Å
point 8
DAV:   8    -0.713583102280E+03    0.26139E-07   -0.94939E-06  3568   0.208E-02
   1 F= -.71358310E+03 E0= -.71358310E+03  d E =-.239313E-47
  in kB      -1.18755    -7.07152    -1.08973    -0.00760     0.06524    -0.01467
  largest force 14.6 meV/Å
point 9
DAV:   9    -0.713583231967E+03    0.12376E-05   -0.17622E-06  1996   0.169E-02
   1 F= -.71358323E+03 E0= -.71358323E+03  d E =-.698727E-47
  in kB      -1.21914    -7.04382    -1.15844    -0.00133     0.07070     0.00116
  largest force 7.7 meV/Å
```

The last point's cell, positions and forces are:

```
  volume of cell :     1668.52
      direct lattice vectors                 reciprocal lattice vectors
   -10.625463719  0.034691719  0.002674687    -0.093982220  0.036993557  0.041860907
    -5.276539311 -0.099468024-11.758493303    -0.000021623 -0.000066703 -0.085034642
    -5.244070918-13.335920948  0.011794492    -0.000244322 -0.074888716  0.000743140

 POSITION                                       TOTAL-FORCE (eV/Angst)
 -----------------------------------------------------------------------------------
    -10.56740    -13.29634     -3.88638         0.003164     -0.000761      0.000805
    -10.45285    -11.24485     -9.79685         0.001675     -0.003750     -0.002529
     -5.34837     -4.42244     -7.81401        -0.004391      0.003375      0.001673
    -10.52341     -2.21270     -1.95144         0.000596     -0.001602      0.001165
    -10.63745     -0.10132     -7.85810         0.004489      0.006206     -0.000281
    -15.89863     -8.92669    -11.72000        -0.001770      0.001797      0.001758
    -14.43633    -10.90256     -3.92687         0.000105     -0.000620     -0.001622
    -12.01058     -4.62693     -9.77448        -0.002870     -0.002589      0.001194
     -9.19135     -2.17551     -0.04887         0.001474     -0.001635      0.000009
    -11.95845     -8.74525     -1.85559        -0.001596      0.002347     -0.000397
    -14.78333     -6.38167     -7.83581        -0.001342      0.001144     -0.000772
    -11.90412    -13.20570     -5.78221         0.002685     -0.000976     -0.000228
    -14.67201    -11.45351     -7.85270         0.001511      0.003631     -0.000002
    -11.90726     -8.87497     -5.85735        -0.000613      0.000494      0.001044
     -9.21252     -2.22084     -3.86771         0.001013     -0.000493      0.000552
    -11.76652     -9.32848     -9.81430         0.000846      0.000094     -0.000980
    -14.48786     -7.07801    -11.70894        -0.000529      0.000748      0.000241
     -6.68258     -4.56215     -2.04361        -0.000528     -0.001900     -0.002077
     -9.22216     -1.94313     -7.82776         0.001391      0.001866     -0.000002
     -6.64074     -9.01965     -1.91247         0.000441     -0.000266      0.001742
     -9.07770     -6.67383     -3.76498        -0.001315      0.002132      0.000882
    -11.88311    -13.20166     -1.97423         0.001055     -0.000775     -0.000936
    -14.69215    -10.91107    -11.74179        -0.001273     -0.000696     -0.001721
     -6.69660     -4.34332     -5.92255        -0.003050      0.001663      0.000233
     -4.04599     -2.35793     -0.00611         0.000712      0.001874      0.000906
    -11.76513    -13.16501     -9.78659         0.001022     -0.002458     -0.001416
     -9.09750     -6.78054     -8.01061        -0.000891     -0.000784     -0.000482
     -1.22356     -0.33736     -1.95068         0.001059     -0.000795      0.001834
     -9.13587    -11.46594     -3.89139         0.000754     -0.001288      0.000613
     -6.66720     -9.04506     -5.95802        -0.001285     -0.000081     -0.001234
     -9.09140     -6.52110    -11.75216         0.000233     -0.002984      0.000791
    -11.96973     -0.16328     -5.95876         0.002459      0.003609      0.000897
     -9.13539    -11.20703     -7.88494         0.000446     -0.001663     -0.000819
     -6.63745     -4.30845     -9.73759        -0.001944      0.001156     -0.001433
     -4.13428     -1.95540     -3.92211         0.000961     -0.002562     -0.000482
    -17.21541     -8.85665     -9.80782        -0.000534     -0.001079     -0.000261
    -14.61326     -6.81705     -3.95273         0.001443      0.002883      0.001059
    -11.82012     -4.14205     -1.94221        -0.000762     -0.002495      0.000515
    -19.74989    -11.24489    -11.69813         0.000942     -0.000442      0.000043
    -11.91936     -4.60137     -5.89137        -0.002365     -0.001364     -0.000682
    -14.54340     -2.55364     -7.78096        -0.003285     -0.000169      0.000680
    -11.95148     -0.20082     -9.77036         0.001814      0.002862     -0.000286
     -5.30760     -4.46603     -0.01010        -0.001441     -0.001207     -0.000235
    -15.88966     -8.91642     -3.94022        -0.000535     -0.001533     -0.000883
    -10.50572     -6.73535     -5.88205         0.000028     -0.000912      0.001124
 -----------------------------------------------------------------------------------
    total drift:                                0.003286     -0.006753     -0.000673
```

The levels, in eV, are:

```
on the mesh  k = 0.0000 0.0000 0.5000  highest filled -1.6495  lowest empty 0.2745
on the mesh  k = 0.0000 0.0000 0.0000  highest filled -1.6879  lowest empty 0.2742
```

The gap is 0.2742 − (-1.6495) = 1.9237 eV.

Step 4:

```
point 1
DAV:  14    -0.712854100048E+03   -0.11346E-05   -0.19857E-06  2880   0.184E-02
   1 F= -.71285410E+03 E0= -.71285410E+03  d E =-.135871E-41
  in kB     -11.81362   -29.20775    -3.55701    -0.02251     0.16052     0.00798
  largest force 827.5 meV/Å
point 2
DAV:  13    -0.713325193727E+03   -0.27564E-06   -0.24310E-06  2880   0.245E-02
   1 F= -.71332519E+03 E0= -.71332519E+03  d E =-.595388E-37
  in kB       0.51393    -3.55351    -0.78043    -0.05992     0.20204    -0.01795
  largest force 167.8 meV/Å
point 3
DAV:  11    -0.713342591557E+03   -0.69804E-06   -0.59038E-06  3216   0.186E-02
   1 F= -.71334259E+03 E0= -.71334259E+03  d E =-.651065E-29
  in kB      -1.43441    -7.35123    -1.18963    -0.01342     0.12186    -0.02231
  largest force 45.6 meV/Å
point 4
DAV:   9    -0.713344025824E+03   -0.61952E-06   -0.34074E-06  3088   0.217E-02
   1 F= -.71334403E+03 E0= -.71334403E+03  d E =-.809860E-26
  in kB      -1.32606    -7.13727    -1.13947    -0.01956     0.09131    -0.00817
  largest force 16.5 meV/Å
point 5
DAV:   9    -0.713344723207E+03   -0.21344E-05   -0.43357E-06  3152   0.218E-02
   1 F= -.71334472E+03 E0= -.71334472E+03  d E =-.661694E-24
  in kB      -1.11829    -6.69113    -1.09924    -0.00214     0.05284    -0.00546
  largest force 10.5 meV/Å
point 6
DAV:   8    -0.713344822600E+03    0.12950E-05   -0.14500E-05  4768   0.211E-02
   1 F= -.71334482E+03 E0= -.71334482E+03  d E =-.120297E-22
  in kB      -1.15010    -6.71718    -1.11164    -0.00235     0.05375    -0.00766
  largest force 10.1 meV/Å
```

The last point's cell, positions and forces are:

```
  volume of cell :     1707.54
      direct lattice vectors                 reciprocal lattice vectors
   -10.474959623  0.062996122  0.008347472    -0.095220737  0.035205391  0.041787126
    -5.195336398 -0.124271261-11.733966575    -0.000066781  0.000184639 -0.085195061
    -5.134627662-13.856863691 -0.026006378    -0.000432294 -0.072008007  0.000954020

 POSITION                                       TOTAL-FORCE (eV/Angst)
 -----------------------------------------------------------------------------------
    -10.40155    -13.76651     -3.89737        -0.003098      0.001934     -0.000149
    -10.22891    -11.72154     -9.81010         0.005518      0.000049      0.000233
     -5.29375     -4.57629     -7.79801        -0.004593     -0.001190     -0.001077
    -10.32350     -2.27753     -1.95256         0.009301      0.002421      0.003188
    -10.49795     -0.11317     -7.84530        -0.008219     -0.002715     -0.001448
    -15.66764     -9.26370    -11.70642        -0.002267      0.003409     -0.001548
    -14.17696    -11.23162     -3.97849         0.000497     -0.000277     -0.000471
    -11.83097     -4.87971     -9.75782        -0.000190     -0.000019     -0.000184
     -8.98942     -2.25850     -0.05030         0.001313      0.000213      0.000705
    -11.79746     -8.99372     -1.87069        -0.000810      0.001352     -0.001046
    -14.66971     -6.55779     -7.84279         0.000897     -0.001684      0.000459
    -11.72548    -13.59839     -5.79656        -0.000129     -0.001517     -0.000194
    -14.49261    -11.94572     -7.89125         0.001977      0.002401     -0.000588
    -11.66543     -9.17965     -5.86960         0.000409      0.002504     -0.000160
     -9.02241     -2.27198     -3.87545         0.000711      0.000008      0.000358
    -11.53843     -9.80277     -9.81277        -0.001149      0.002057     -0.000399
    -14.20246     -7.45829    -11.66798         0.001120      0.002625     -0.000133
     -6.60151     -4.78560     -2.06294         0.000536      0.000222      0.000422
     -9.03595     -1.91807     -7.82536         0.000587     -0.002780      0.000127
     -6.51593     -9.41807     -1.91439        -0.000099      0.000398      0.000325
     -8.86989     -6.95010     -3.76402        -0.000706      0.000242     -0.001136
    -11.71360    -13.63694     -1.98559         0.000091     -0.000470      0.000219
    -14.53030    -11.28771    -11.73952         0.003146     -0.001908      0.000546
     -6.64848     -4.46687     -5.91254        -0.000394     -0.001512     -0.000083
     -4.05581     -2.48841     -0.02963         0.001518      0.000922     -0.000489
    -11.53886    -13.64259     -9.81067        -0.001766     -0.001238      0.000356
     -8.89501     -7.06117     -8.03096        -0.001213     -0.000166      0.000485
     -1.17174     -0.42962     -1.93495        -0.001291      0.002114      0.000522
     -8.90323    -11.99053     -3.87590         0.000873      0.001240     -0.000035
     -6.60057     -9.45525     -5.97273        -0.000165      0.000853      0.000096
     -3.68979     -6.56508     -0.03736         0.000802     -0.001147      0.000278
    -11.80934     -0.21312     -5.93368        -0.001522     -0.000521      0.001052
     -8.91429    -11.69052     -7.89585         0.000022      0.000909      0.000317
     -6.55995     -4.36129     -9.72768         0.000109     -0.002689      0.000567
     -4.16377     -1.95218     -3.91137         0.002748     -0.002565      0.000419
    -16.98539     -9.16446     -9.79738         0.000227      0.000343     -0.000514
    -14.43604     -7.13352     -3.99449         0.001437      0.001928     -0.000246
    -11.62198     -4.20467     -1.96070        -0.001130     -0.001733      0.000978
    -19.38413    -11.68737    -11.71176         0.000423      0.001074      0.000646
    -11.70334     -4.89754     -5.88781         0.000744     -0.001060      0.000327
    -14.26144     -2.74316     -7.71184        -0.000600     -0.001206     -0.000073
    -11.81473     -0.26107     -9.75173        -0.001422     -0.000152     -0.000969
     -5.23001     -4.64626     -0.03004        -0.002407     -0.000648     -0.000611
    -15.65640     -9.26487     -3.96236        -0.001962      0.001461     -0.000796
    -10.28399     -7.02738     -5.88981         0.000126     -0.003484     -0.000272
 -----------------------------------------------------------------------------------
    total drift:                                0.005475     -0.006938     -0.001378
```

The levels, in eV, are:

```
on the mesh  k = 0.0000 0.0000 0.5000  highest filled -1.8124  lowest empty 0.1441
on the mesh  k = 0.0000 0.0000 0.0000  highest filled -1.8399  lowest empty 0.1435
```

The gap is 0.1435 − (-1.8124) = 1.9559 eV.

The table follows the longest of each kind of bond that the unstrained crystal has, which are the contacts within 1.2 times an atom's nearest distance and under 1 Å longer than the sum of the covalent radii, or else under 1.1 times that sum, counting only a cation's distances to anions. Together, the steps are:

| strain (%) | stress (GPa) | energy (meV/atom) | volume (Å³/atom) | space group | gap on the mesh (eV) | longest Pb–Br (Å) | longest Sn–Br (Å) | longest Ti–Br (Å) |
| --- | --- | --- | --- | --- | --- | --- | --- | --- |
| 0.00 | 0.000 | 0.00 | 34.561 | P1 | 1.937 | 2.557 | 2.458 | 2.324 |
| 4.00 | 0.361 | 1.74 | 35.357 | P1 | 1.916 | 2.559 | 2.460 | 2.325 |
| 8.16 | 0.532 | 5.77 | 36.201 | P1 | 1.910 | 2.560 | 2.460 | 2.326 |
| 12.49 | 0.584 | 10.83 | 37.078 | P1 | 1.924 | 2.560 | 2.461 | 2.326 |
| 16.99 | 0.554 | 16.13 | 37.945 | P1 | 1.956 | 2.559 | 2.461 | 2.326 |

In the relaxed steps the other five stresses stay within 0.004 GPa of the unstrained cell's. The first step's rise in stress over its strain is 9.0 GPa, where the elastic tensor, calculated separately, gives 12.6 for a very small one. The work of a step is the mean of stress times volume at its two ends, times its logarithmic strain, summed over the components. Up to step 3 that comes to 10.5 meV per atom, against a rise in energy of 10.8.

The highest stress is 0.58 GPa, at step 3, so the peak lies at a strain between 8.2 and 17.0%. If the curve bends downwards, no step rises by more than the one before it, so the peak is at most 2 × 0.532 − 0.361 = 0.70 GPa. The strength is then 0.58 to 0.70 GPa. At step 4 the bond that has stretched most in proportion, which need not be the longest, is Ti–Br, from 2.32 Å at rest to 2.33.

### The shear on (0 0 −1) along [1 0 0]

In Cartesian axes the plane's normal is (0.00, 1.00, -0.01), and the side that it faces slides along (-1.00, 0.00, 0.00). Each step adds a strain of 5.3% to the last cell. At step 4 the stress fell when the relaxation started from the guess, so that run is set aside, and from that step on the listings are of runs without one.

Step 1:

```
point 1
DAV:  12    -0.713979366076E+03    0.44286E-06   -0.21314E-06  2880   0.193E-02
   1 F= -.71397937E+03 E0= -.71397937E+03  d E =-.353770-126
  in kB      -1.47069    -1.28082    -0.97950     3.01167     0.05647     0.05994
  largest force 33.4 meV/Å
point 2
DAV:  11    -0.713983764431E+03   -0.81300E-06   -0.39478E-06  3088   0.179E-02
   1 F= -.71398376E+03 E0= -.71398376E+03  d E =-.891451-106
  in kB      -1.27195    -1.29676    -1.23702     3.25260    -0.02519    -0.01969
  largest force 22.2 meV/Å
point 3
DAV:   9    -0.713984688840E+03   -0.79391E-06   -0.16189E-05  4704   0.297E-02
   1 F= -.71398469E+03 E0= -.71398469E+03  d E =-.935818-101
  in kB      -1.31856    -1.25175    -1.25393     3.21229     0.00828    -0.05732
  largest force 11.6 meV/Å
point 4
DAV:   8    -0.713984742671E+03   -0.84985E-06   -0.15470E-05  4848   0.203E-02
   1 F= -.71398474E+03 E0= -.71398474E+03  d E =-.419198E-99
  in kB      -1.25426    -1.26811    -1.18787     3.21990     0.01383    -0.01074
  largest force 9.3 meV/Å
```

The last point's cell, positions and forces are:

```
  volume of cell :     1565.72
      direct lattice vectors                 reciprocal lattice vectors
   -11.094149107  0.002391563  0.021678237    -0.090048883  0.036943414  0.041327550
    -5.489556926 -0.120981604-11.853085838    -0.000164694  0.000054209 -0.084290494
    -4.879123130-11.894878611  0.001883431    -0.000016430 -0.084062918  0.000865619

 POSITION                                       TOTAL-FORCE (eV/Angst)
 -----------------------------------------------------------------------------------
    -10.40749    -11.92904     -3.95249         0.000012      0.001040     -0.001193
    -10.48966    -10.02917     -9.86067        -0.000260     -0.001586      0.006092
     -5.28906     -4.02938     -7.91031        -0.004996      0.003332     -0.004466
    -10.96328     -2.00669     -1.95164         0.003979     -0.004084      0.001856
    -11.05318     -0.09426     -7.88899         0.002456      0.002962      0.000456
    -10.66414     -7.93002      0.01564        -0.004015      0.005244     -0.006498
    -14.66962     -9.91876     -3.87855        -0.000133     -0.001543      0.000337
    -12.27693     -4.16733     -9.87625        -0.000254      0.001084      0.000796
     -9.61154     -1.96181     -0.06248         0.001725     -0.001368     -0.000216
    -12.03343     -7.94548     -1.85822        -0.000135      0.001631     -0.000927
    -14.99929     -5.89342     -7.90354        -0.001871     -0.001030     -0.001680
    -11.78740    -11.95310     -5.82174        -0.000094      0.000142     -0.000136
    -14.68602    -10.03083     -7.87845         0.000864      0.000855      0.001305
    -12.14837     -8.11260     -5.89515         0.000642     -0.000096      0.000595
     -9.62419     -1.97109     -3.84807        -0.000032     -0.000621     -0.000633
    -11.90762     -8.18947     -9.88173        -0.000565      0.000199      0.000185
     -9.36524     -6.00981     -0.01679        -0.000245      0.000039      0.000164
     -6.72060     -4.04359     -2.00887         0.000375      0.000145      0.000129
     -9.60760     -1.91228     -7.84853         0.000169     -0.000345      0.000874
     -6.53563     -8.05179     -1.96768        -0.000041     -0.001305      0.001414
     -9.24604     -5.95900     -3.84451         0.001287     -0.001213     -0.000965
     -6.84355     -0.02963     -2.03996        -0.000194      0.000224      0.000085
     -9.26791     -9.78815      0.00040        -0.000411      0.000154     -0.000879
     -6.61656     -4.01708     -6.00581        -0.000045      0.001205     -0.000685
     -9.46850     -2.05282    -11.82048         0.000900      0.000127     -0.000525
    -11.76621    -11.96812     -9.85117         0.000918     -0.000733      0.000741
     -9.26276     -5.95889     -8.01246         0.000780     -0.000661      0.000814
     -1.28696     -0.16840     -1.98387        -0.000179      0.000298      0.001124
     -9.11596    -10.00558     -3.99544        -0.000965      0.000793     -0.000587
     -6.47864     -8.04908     -5.96832        -0.001182      0.001240     -0.000252
     -9.27749     -6.03704    -11.81007        -0.001564     -0.001658      0.001158
    -12.42169     -0.14006     -6.01227         0.000057      0.001309      0.000026
     -9.13821     -9.98943     -7.97029         0.000287     -0.000000      0.000398
     -6.64393     -4.03862     -9.79636        -0.001207      0.001738      0.000263
     -4.12487     -1.88635     -3.97423         0.000871     -0.000311     -0.000615
    -17.47467     -8.04497     -9.92655        -0.000449      0.000186     -0.001058
    -14.83606     -5.91617     -3.91365         0.000516      0.000058      0.000707
    -12.23332     -3.94927     -1.94068         0.000282     -0.001271      0.000168
    -20.24247    -10.00535    -11.73340         0.000853     -0.001292      0.000701
    -12.27986     -3.95022     -5.93826         0.000579      0.000547      0.001495
    -15.08168     -2.10677     -7.91979         0.000626     -0.000603     -0.001467
    -12.37656     -0.16379     -9.79713         0.000503      0.000646     -0.001020
    -10.80722     -4.11162    -11.84309        -0.001978      0.000311      0.001337
    -16.17593     -7.97361     -3.92575        -0.000851     -0.004547     -0.000861
    -10.73368     -5.98856     -5.92410         0.002983     -0.001244      0.001444
 -----------------------------------------------------------------------------------
    total drift:                               -0.000820      0.003544     -0.003320
```

The levels, in eV, are:

```
on the mesh  k = 0.0000 0.5000 0.0000  highest filled -1.2305  lowest empty 0.6953
on the mesh  k = 0.0000 0.0000 0.5000  highest filled -1.2448  lowest empty 0.6830
```

The gap is 0.6830 − (-1.2305) = 1.9135 eV.

Step 2:

```
point 1
DAV:  13    -0.713733957454E+03   -0.35029E-06   -0.29055E-06  2876   0.215E-02
   1 F= -.71373396E+03 E0= -.71373396E+03  d E =-.102348-117
  in kB      -1.19408    -0.61171    -0.81444     5.04696     0.08240    -0.02947
  largest force 31.8 meV/Å
point 2
DAV:  12    -0.713746615647E+03   -0.11388E-05   -0.15074E-06  2880   0.187E-02
   1 F= -.71374662E+03 E0= -.71374662E+03  d E =-.534901E-85
  in kB      -1.39622    -1.15392    -1.10985     5.68158    -0.00352    -0.02532
  largest force 31.0 meV/Å
point 3
DAV:  10    -0.713749140595E+03    0.17390E-05   -0.47908E-06  3128   0.211E-02
   1 F= -.71374914E+03 E0= -.71374914E+03  d E =-.114408E-75
  in kB      -1.28819    -1.19243    -1.15775     5.38533     0.02117    -0.07402
  largest force 7.3 meV/Å
```

The last point's cell, positions and forces are:

```
  volume of cell :     1596.36
      direct lattice vectors                 reciprocal lattice vectors
   -11.267948120  0.002642291  0.039745544    -0.088594599  0.031983226  0.041165606
    -5.556118448 -0.136401906-11.851629627    -0.000297102  0.000152317 -0.084239052
    -4.310992779-11.933390627 -0.006372942    -0.000016221 -0.083793140  0.000971990

 POSITION                                       TOTAL-FORCE (eV/Angst)
 -----------------------------------------------------------------------------------
     -9.93104    -11.95953     -3.96049         0.004400     -0.002186     -0.003092
    -10.10358    -10.07520     -9.84679        -0.003995     -0.000312     -0.000399
    -16.40567     -4.04955     -7.87912        -0.000156     -0.002504     -0.001436
    -11.01214     -2.02678     -1.91935        -0.001627     -0.000474      0.003852
    -11.20915     -0.10678     -7.88707         0.001515      0.001105      0.000585
    -10.41706     -7.94098      0.01157        -0.003435      0.000507     -0.003594
    -14.42648     -9.92977     -3.86746        -0.001261     -0.003207     -0.000275
    -12.20332     -4.24503     -9.87320        -0.000552      0.000702     -0.000146
     -9.64678     -1.93982     -0.04013         0.002286      0.000813      0.001893
    -11.79514     -8.01092     -1.85509        -0.006054      0.002722     -0.003166
    -14.94578     -5.85719     -7.90303        -0.000432     -0.001180     -0.001511
     -7.01229     -0.10927     -5.81283        -0.004671      0.000636     -0.003441
    -14.35080    -10.03713     -7.88225         0.004391      0.000763     -0.001482
    -11.93021     -8.15659     -5.87866         0.001002     -0.001906      0.000904
     -9.69167     -1.94609     -3.82539         0.002409     -0.000388     -0.001822
    -11.59666     -8.29617     -9.87223        -0.001773      0.001165      0.001062
     -9.20487     -5.96840     -0.02919         0.002967      0.004072     -0.001757
     -6.56154     -4.11046     -2.01510         0.000737      0.001168     -0.000607
     -9.69884     -1.87140     -7.84721         0.002637     -0.006245      0.001047
     -6.18012     -8.14295     -1.97827        -0.002346      0.001354      0.002305
     -9.07349     -5.93480     -3.84548         0.001298      0.003865      0.002114
     -6.91135     -0.08098     -2.02531         0.000591      0.000501      0.001572
     -8.93840     -9.73448     -0.00458         0.001280     -0.003991     -0.000663
     -6.44290     -4.08956     -6.00066        -0.000482      0.000142      0.002520
     -9.45384     -2.06577    -11.81532         0.001527     -0.000000     -0.000328
     -6.98366     -0.13238     -9.82396        -0.001657     -0.002833      0.002147
     -9.11858     -5.92110     -8.00659         0.002962     -0.001230     -0.004083
     -1.23044     -0.24436     -1.96695        -0.002428      0.002623     -0.000705
     -8.74993     -9.96949     -4.01408        -0.001429     -0.001198      0.002131
     -6.10843     -8.13071     -5.98020         0.000160     -0.000683     -0.000174
     -9.14640     -6.04313    -11.80147         0.000390     -0.001645     -0.000708
    -12.57239     -0.19440     -6.00780        -0.002346      0.001296      0.003194
     -8.74173     -9.98578     -7.96445         0.001934     -0.000423      0.001335
     -6.50876     -4.10571     -9.79439         0.000219     -0.000836     -0.001276
     -4.12200     -1.80337     -3.98062         0.000329     -0.000487     -0.001400
    -17.27913     -8.11642     -9.92038        -0.002123     -0.000131      0.002926
    -14.71075     -5.93564     -3.89801         0.003421     -0.001734     -0.001083
    -12.21072     -4.01285     -1.90450        -0.000575     -0.001626      0.002382
    -20.04694    -10.00866    -11.71081         0.002407     -0.000825     -0.002526
    -12.19470     -4.01235     -5.92218         0.000428      0.000751      0.000640
    -15.18667     -2.07954     -7.91491         0.000592      0.002581      0.000659
    -12.52401     -0.21100     -9.79983        -0.000467      0.001560     -0.002571
    -10.73077     -4.16145    -11.83733        -0.000298      0.002886      0.001429
    -15.99008     -8.02941     -3.91333         0.000955      0.003238     -0.000074
    -10.57730     -5.99541     -5.91326        -0.002728      0.001596      0.003623
 -----------------------------------------------------------------------------------
    total drift:                               -0.004820     -0.005318     -0.004703
```

The levels, in eV, are:

```
on the mesh  k = 0.0000 0.5000 0.0000  highest filled -1.3283  lowest empty 0.5794
on the mesh  k = 0.0000 0.0000 0.5000  highest filled -1.3541  lowest empty 0.5648
```

The gap is 0.5648 − (-1.3283) = 1.8931 eV.

Step 3:

```
point 1
DAV:  13    -0.713417738416E+03    0.61025E-06   -0.22406E-06  2880   0.174E-02
   1 F= -.71341774E+03 E0= -.71341774E+03  d E =-.610713E-58
  in kB      -0.67406    -0.46676    -0.88479     5.50018     0.12735    -0.08173
  largest force 29.3 meV/Å
point 2
DAV:  12    -0.713434799225E+03   -0.15854E-05   -0.14745E-06  2880   0.176E-02
   1 F= -.71343480E+03 E0= -.71343480E+03  d E =-.898129E-44
  in kB      -1.31636    -1.02217    -1.08219     5.87319     0.04321    -0.08233
  largest force 25.8 meV/Å
point 3
DAV:  10    -0.713436799667E+03    0.15952E-05   -0.35463E-06  2928   0.182E-02
   1 F= -.71343680E+03 E0= -.71343680E+03  d E =-.445035E-39
  in kB      -1.24614    -1.11326    -1.14096     5.59125     0.02301    -0.06450
  largest force 7.0 meV/Å
```

The last point's cell, positions and forces are:

```
  volume of cell :     1642.40
      direct lattice vectors                 reciprocal lattice vectors
   -11.614399242  0.002798887  0.049813471    -0.085916975  0.027269194  0.041146103
    -5.715593867 -0.142874718-11.840014562    -0.000361458  0.000183778 -0.084287085
    -3.787377855-11.918178027 -0.009744275    -0.000015844 -0.083901242  0.001020094

 POSITION                                       TOTAL-FORCE (eV/Angst)
 -----------------------------------------------------------------------------------
     -9.57961    -11.93368     -3.96110        -0.002768      0.001661      0.000558
     -9.87517    -10.05126     -9.81988        -0.003552     -0.001291     -0.000445
    -16.67903     -4.03757     -7.87021        -0.000526     -0.002620      0.000274
    -11.24245     -2.01875     -1.88688        -0.002059      0.001985      0.004303
    -11.52942     -0.13067     -7.89003         0.003674      0.001872     -0.000061
    -10.30863     -7.91997      0.00626        -0.002170      0.000558     -0.002133
    -14.40459     -9.89050     -3.85531         0.003389     -0.005927      0.001630
    -12.29719     -4.32984     -9.87567         0.000691     -0.000102     -0.000501
     -9.87272     -1.86066     -0.01474         0.002522      0.000784      0.001657
    -11.69952     -8.07908     -1.84676        -0.002812     -0.001298     -0.002411
    -15.10718     -5.74793     -7.91078         0.000482     -0.000229      0.000679
     -7.19513     -0.19929     -5.79561        -0.004688     -0.000425     -0.003608
    -14.24866     -9.99153     -7.88145         0.001927      0.002976     -0.000083
    -11.85051     -8.17565     -5.84921         0.000403     -0.002171      0.001812
     -9.93800     -1.85775     -3.79748         0.001315     -0.000114      0.000207
    -11.46472     -8.35915     -9.84611        -0.000675     -0.000553      0.000386
     -9.24063     -5.86669     -0.04356         0.000044      0.003393      0.000683
     -6.45846     -4.18759     -2.03354         0.000124     -0.000041     -0.000976
     -9.93664     -1.81977     -7.84129         0.002796     -0.002987      0.000787
     -5.89385     -8.21390     -1.99488         0.001155     -0.000228      0.002229
     -9.06866     -5.83657     -3.83142         0.000745      0.001137      0.001734
     -7.04335     -0.17922     -2.00326        -0.003979      0.000066      0.000446
     -8.71391     -9.61174     -0.02166        -0.000826      0.000167     -0.000485
     -6.32938     -4.17366     -5.98062        -0.001488     -0.000269      0.000138
     -9.60673     -2.06033    -11.80151         0.001081      0.000705     -0.000615
     -7.15866     -0.18977     -9.78414        -0.000356     -0.003904      0.001025
     -9.12319     -5.82367     -7.98755         0.001509      0.000887     -0.001612
     -1.20637     -0.31926     -1.93917         0.000384      0.000885     -0.001288
     -8.57290     -9.85124     -4.02252         0.000741      0.005237      0.000277
     -5.79023     -8.20140     -5.99300         0.000579     -0.001861     -0.000453
     -9.15849     -6.01358    -11.78720         0.002801     -0.002561     -0.000278
    -12.89649     -0.28480     -6.01774        -0.000455      0.000061      0.000649
     -8.51370     -9.88151     -7.94242         0.003060      0.000344      0.002239
     -6.45784     -4.18773     -9.77620        -0.001455     -0.001652     -0.001489
     -4.16650     -1.67596     -3.99437         0.002504     -0.002472     -0.000091
    -17.29945     -8.19641     -9.89861        -0.002460     -0.000934      0.000081
    -14.81598     -5.92501     -3.89144         0.004531      0.003516     -0.001722
    -12.33343     -4.06526     -1.86867        -0.000175     -0.003232      0.001249
    -20.18053     -9.91117    -11.67979         0.004219     -0.000699     -0.000776
    -12.28138     -4.06473     -5.90244        -0.002210      0.002048     -0.001310
    -15.60657     -1.98592     -7.91970         0.000605      0.002376      0.000018
    -12.82041     -0.29820     -9.81430        -0.002902     -0.000515     -0.002068
     -5.09811     -4.05213      0.01131        -0.000784      0.001426      0.000639
    -16.03726     -8.05078     -3.90634        -0.003109      0.003441     -0.001587
    -10.57477     -5.96983     -5.89446        -0.001835      0.000561      0.000295
 -----------------------------------------------------------------------------------
    total drift:                               -0.002950     -0.003987      0.002535
```

The levels, in eV, are:

```
on the mesh  k = 0.0000 0.5000 0.0000  highest filled -1.5085  lowest empty 0.4155
on the mesh  k = 0.0000 0.0000 0.5000  highest filled -1.5300  lowest empty 0.3989
```

The gap is 0.3989 − (-1.5085) = 1.9074 eV.

Step 4:

```
point 1
DAV:  13    -0.712705357976E+03    0.39148E-06   -0.23976E-06  2872   0.199E-02
   1 F= -.71270536E+03 E0= -.71270536E+03  d E =-.226815E-18
  in kB      -2.68163     3.56977     1.51736    20.98603    -0.05604    -0.08305
  largest force 1060.2 meV/Å
point 2
DAV:  13    -0.713110319725E+03   -0.17637E-05   -0.20729E-06  2880   0.170E-02
   1 F= -.71311032E+03 E0= -.71311032E+03  d E =-.131444E-29
  in kB       1.53409     1.13421    -0.85040     6.12432     0.05639    -0.12198
  largest force 145.6 meV/Å
point 3
DAV:  12    -0.713139893338E+03   -0.16270E-05   -0.13056E-06  2872   0.136E-02
   1 F= -.71313989E+03 E0= -.71313989E+03  d E =-.859771E-21
  in kB      -0.51151    -1.59327    -1.32173     5.58698     0.01257    -0.09513
  largest force 36.4 meV/Å
point 4
DAV:  11    -0.713154301488E+03   -0.13222E-05   -0.19034E-06  2992   0.155E-02
   1 F= -.71315430E+03 E0= -.71315430E+03  d E =-.229141E-19
  in kB      -1.17238    -2.08314    -1.19635     4.84795    -0.02507    -0.04124
  largest force 45.9 meV/Å
point 5
DAV:  11    -0.713160205644E+03   -0.50505E-06   -0.15769E-06  2928   0.138E-02
   1 F= -.71316021E+03 E0= -.71316021E+03  d E =-.258191E-19
  in kB      -1.56553    -1.46250    -1.15582     4.09317     0.01212     0.03662
  largest force 36.7 meV/Å
point 6
DAV:  11    -0.713161729518E+03    0.35509E-06   -0.26211E-06  2904   0.174E-02
   1 F= -.71316173E+03 E0= -.71316173E+03  d E =-.165455E-20
  in kB      -1.35600    -1.26957    -1.27209     3.75554    -0.03001    -0.00980
  largest force 27.8 meV/Å
point 7
DAV:   9    -0.713162384545E+03   -0.21092E-05   -0.28177E-06  2928   0.212E-02
   1 F= -.71316238E+03 E0= -.71316238E+03  d E =-.111553E-19
  in kB      -1.21554    -1.16520    -1.11395     3.76042     0.00087    -0.03469
  largest force 12.7 meV/Å
point 8
DAV:  10    -0.713162718057E+03   -0.10571E-05   -0.25551E-06  2896   0.181E-02
   1 F= -.71316272E+03 E0= -.71316272E+03  d E =-.728838E-52
  in kB      -1.14508    -1.18326    -1.09353     3.73464     0.02502    -0.03704
  largest force 14.0 meV/Å
point 9
DAV:   9    -0.713162665805E+03    0.61331E-06   -0.42834E-06  2984   0.236E-02
   1 F= -.71316267E+03 E0= -.71316267E+03  d E =-.100390E-51
  in kB      -1.22081    -1.19452    -1.13392     3.74139     0.00731    -0.03635
  largest force 8.4 meV/Å
point 10
DAV:   7    -0.713162728642E+03   -0.21558E-05   -0.37756E-06  3120   0.223E-02
   1 F= -.71316273E+03 E0= -.71316273E+03  d E =-.420249E-51
  in kB      -1.16994    -1.18645    -1.10723     3.71472     0.02150    -0.04480
  largest force 22.6 meV/Å
point 11
DAV:   9    -0.713162779101E+03    0.76268E-06   -0.18795E-06  2304   0.176E-02
   1 F= -.71316278E+03 E0= -.71316278E+03  d E =-.113156E-50
  in kB      -1.21666    -1.19992    -1.13780     3.73911     0.01740    -0.03641
  largest force 6.4 meV/Å
```

The last point's cell, positions and forces are:

```
  volume of cell :     1688.45
      direct lattice vectors                 reciprocal lattice vectors
   -12.134007323  0.002920461  0.052830194    -0.082227780  0.023000221  0.041270715
    -5.966351848 -0.140044678-11.809313533    -0.000367844  0.000160962 -0.084494992
    -3.292564977-11.756737889 -0.008062457    -0.000016044 -0.085053812  0.001016745

 POSITION                                       TOTAL-FORCE (eV/Angst)
 -----------------------------------------------------------------------------------
     -9.38090    -11.70305     -3.94229         0.000536      0.003335     -0.000077
     -9.75096     -9.92649     -9.78481        -0.003108      0.001344      0.000455
     -5.06529     -3.95991     -7.88175         0.006090     -0.001415      0.001200
    -11.64265     -1.98291     -1.86874        -0.000913     -0.001521     -0.000742
    -12.02136     -0.15244     -7.89420         0.000980     -0.001726      0.001510
    -10.35278     -7.76622      0.01241        -0.001877      0.002057      0.001318
    -14.53781     -9.73987     -3.84758         0.000515     -0.002340      0.000215
    -12.52705     -4.43493     -9.86267        -0.002479      0.001679      0.000586
    -10.29562     -1.71501      0.00790         0.001861     -0.001994      0.001048
    -11.74149     -8.04546     -1.82910        -0.000127      0.001309      0.000796
    -15.49072     -5.52938     -7.88746         0.003928      0.000047      0.000595
     -7.47274     -0.28411     -5.77134         0.000272      0.000918      0.000292
    -14.42115     -9.76971     -7.87461         0.002148     -0.002413     -0.001415
    -11.87435     -8.12572     -5.83654        -0.000163      0.001290     -0.000723
    -10.34258     -1.71614     -3.77048         0.000122     -0.000945      0.000465
    -11.47272     -8.37117     -9.82396        -0.001159      0.000120     -0.000662
     -9.47749     -5.62275     -0.02830        -0.002342     -0.000377     -0.001121
     -6.40955     -4.27563     -2.05424        -0.002584      0.000993      0.000811
    -10.29879     -1.70654     -7.83655         0.002620     -0.004156     -0.000085
     -5.62372     -8.27629     -2.00196        -0.002504      0.001399      0.001557
     -9.22947     -5.61129     -3.80303         0.001864     -0.002424     -0.000885
     -7.29953     -0.26738     -1.98047         0.000269      0.001050     -0.000751
     -8.61434     -9.30977     -0.03536        -0.002355      0.002778      0.000462
     -6.28736     -4.21801     -5.92858         0.004082     -0.001182     -0.000748
     -9.98087     -1.98515    -11.77748         0.001459     -0.001623      0.000347
     -7.35601     -0.30742     -9.75179        -0.003437      0.002709     -0.000146
     -9.24091     -5.62366     -7.95042         0.001765      0.000861     -0.001167
     -1.20940     -0.40912     -1.93238         0.000028      0.000263      0.000329
     -8.60290     -9.52325     -4.00131        -0.000388     -0.000357     -0.001016
     -5.51630     -8.24561     -5.98643        -0.002202      0.001804     -0.000316
     -9.27190     -5.89451    -11.75812        -0.000673     -0.000556      0.000526
    -13.38035     -0.42999     -6.03017         0.001467     -0.001328     -0.000835
     -8.42097     -9.62781     -7.90029        -0.002919     -0.000415     -0.001459
     -6.46572     -4.23644     -9.72022         0.004076     -0.002076      0.001695
     -4.29947     -1.42809     -3.99067        -0.001910      0.001287      0.000775
    -17.55854     -8.18561     -9.85440         0.000260      0.001943     -0.003114
    -15.17910     -5.82863     -3.88744        -0.001476     -0.002385      0.000847
    -12.58675     -4.10099     -1.85796         0.001250     -0.001212      0.000757
    -20.57772     -9.67830    -11.63222        -0.003077      0.000253      0.000668
    -12.53720     -4.07785     -5.90463        -0.000504     -0.000166     -0.000596
    -16.31514     -1.81693     -7.88782         0.001223      0.001431     -0.000661
    -13.28689     -0.43254     -9.82198         0.000008     -0.002049     -0.001888
     -5.07931     -4.05382      0.00266        -0.001404      0.002580     -0.000837
    -16.28847     -8.01491     -3.90083        -0.000177      0.004867     -0.000728
    -10.70734     -5.86054     -5.87673         0.000954     -0.003656      0.002719
 -----------------------------------------------------------------------------------
    total drift:                                0.005653     -0.001427     -0.000937
```

The levels, in eV, are:

```
on the mesh  k = 0.5000 0.5000 0.5000  highest filled -1.6933  lowest empty 0.2636
on the mesh  k = 0.0000 0.0000 0.0000  highest filled -1.7211  lowest empty 0.2463
```

The gap is 0.2463 − (-1.6933) = 1.9396 eV.

The table follows the longest of each kind of bond that the unstrained crystal has, which are the contacts within 1.2 times an atom's nearest distance and under 1 Å longer than the sum of the covalent radii, or else under 1.1 times that sum, counting only a cation's distances to anions. Together, the steps are:

| strain (%) | stress (GPa) | energy (meV/atom) | volume (Å³/atom) | space group | gap on the mesh (eV) | longest Pb–Br (Å) | longest Sn–Br (Å) | longest Ti–Br (Å) |
| --- | --- | --- | --- | --- | --- | --- | --- | --- |
| 0.00 | 0.000 | 0.00 | 34.561 | P1 | 1.937 | 2.557 | 2.458 | 2.324 |
| 5.36 | 0.322 | 1.91 | 34.794 | P1 | 1.913 | 2.558 | 2.461 | 2.324 |
| 10.87 | 0.539 | 7.14 | 35.475 | P1 | 1.893 | 2.559 | 2.461 | 2.325 |
| 16.73 | 0.559 | 14.08 | 36.498 | P1 | 1.907 | 2.558 | 2.460 | 2.326 |
| 23.07 | 0.374 | 20.17 | 37.521 | P1 | 1.940 | 2.559 | 2.460 | 2.328 |

In the relaxed steps the other five stresses stay within 0.011 GPa of the unstrained cell's. The first step's rise in stress over its strain is 6.0 GPa, where the elastic tensor, calculated separately, gives 6.3 for a very small one. The work of a step is the mean of stress times volume at its two ends, times its logarithmic strain, summed over the components. Up to step 3 that comes to 13.6 meV per atom, against a rise in energy of 14.1.

The highest stress is 0.56 GPa, at step 3, so the peak lies at a strain between 10.9 and 23.1%. If the curve bends downwards, no step rises by more than the one before it, so the peak is at most 2 × 0.539 − 0.322 = 0.76 GPa. The strength is then 0.56 to 0.76 GPa. At step 4 the bond that has stretched most in proportion, which need not be the longest, is Ti–Br, from 2.32 Å at rest to 2.33.

### All the loads

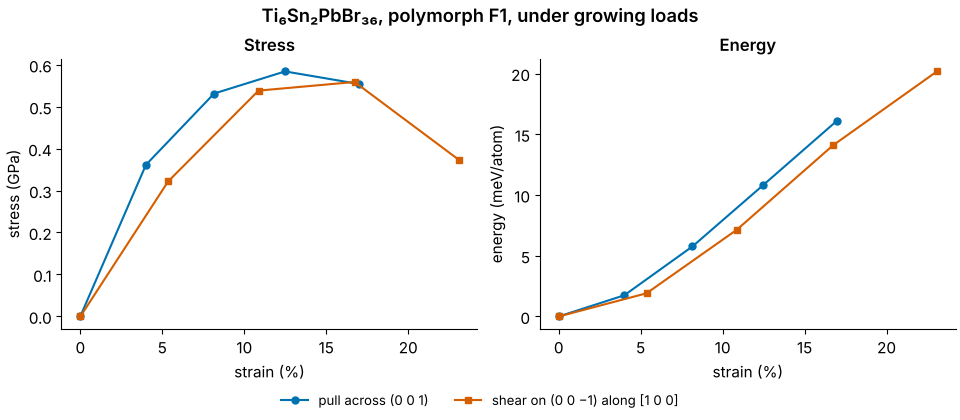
The stress (left) and the energy (right) of polymorph F1 along each load, with the other strains and the atoms relaxed at every step. A curve's peak, which lies near its highest point, is its ideal strength.

These strengths are for a perfect crystal at 0 K, with its symmetry kept, and along these loads alone. The weakest direction may be another, and vibrations and flaws would lower them all. Their ranges come from the steps' size alone, and leave out the k-mesh and the functional's error.

## Vibrations at the zone centre, in DFT: polymorph F1 of Ti6Sn2PbBr36

Polymorph F1 of Ti6Sn2PbBr36 has several orderings, and each that is calculated stands for those nearest to it. At 300 K, ordering F1-10 (P1) stands for 51%, ordering F1-1 (I222) stands for 25% and ordering F1-18 (P1) stands for 13% of the polymorph. Orderings that stand for the other 11% weren't taken further.

### Ordering F1-10 (P1)

#### The relaxed cell

Frequencies are curvatures of the energy at its minimum, and a low one moves a lot with a small error in the structure. So the cell and the atoms were relaxed again with the settings that give the forces: r²SCAN+rVV10 in our DFT code, with projector-augmented waves up to 500 eV and a mesh of 3×3×3 k-points through Γ. All the runs here are without spin polarisation or spin–orbit coupling. Our DFT code's steps follow, between which the energy can also shift slightly as the basis follows the cell. The aim was forces under 0.004 eV/Å and stresses under 0.01 GPa.

| Step | Energy above the lowest (meV/atom) | Largest force component (eV/Å) | Pressure (GPa) |
| --- | --- | --- | --- |
| 1 | 0.063 | 0.0234 | -0.006 |
| 2 | 0.024 | 0.0377 | -0.058 |
| 3 | 0.000 | 0.0038 | -0.006 |

The volume went from 34.561 to 34.381 Å³ per atom. The total energy at rest is -3101.2469 eV per atom, which compares only with runs of the same build and settings. The space group is P1 and the point group 1. The gap on this mesh is 1.95 eV. The primitive cell that it returned, averaged over that symmetry, has these vectors, as rows in Å. They fix the Cartesian axes x, y and z of every tensor below:

```
11.0272  -0.0014   0.0006
 5.4827  11.8462  -0.0024
 5.4801   0.1107  11.8434
```

| Atom | Fractional coordinates in the primitive cell |
| --- | --- |
| Ti1 | 0.66767 -0.00001 0.66605 |
| Ti2 | 0.83325 0.16618 0.16721 |
| Ti3 | 0.99913 0.66792 0.33264 |
| Ti4 | 0.16672 0.83342 0.83304 |
| Ti5 | 0.33361 0.99894 0.33389 |
| Ti6 | 0.33357 0.33272 0.99990 |
| Br1 | 0.21242 0.16651 0.67115 |
| Br2 | 0.45251 0.66218 0.16588 |
| Br3 | 0.20868 0.83328 0.99324 |
| Br4 | 0.28751 0.33534 0.84126 |
| Br5 | 0.19994 0.50673 0.33137 |
| Br6 | 0.62103 0.00206 0.50763 |
| Br7 | 0.37281 0.16029 0.33484 |
| Br8 | 0.45290 0.32425 0.50104 |
| Br9 | 0.36776 0.83520 0.67339 |
| Br10 | 0.63210 0.32558 0.16561 |
| Br11 | 0.37872 0.49170 0.99793 |
| Br12 | 0.62416 0.66512 0.82976 |
| Br13 | 0.53520 0.84121 0.33750 |
| Br14 | 0.78776 0.32859 0.83404 |
| Br15 | 0.54753 0.49854 0.67522 |
| Br16 | 0.46661 0.00147 0.82718 |
| Br17 | 0.53495 0.17201 0.99860 |
| Br18 | 0.79754 0.66960 0.49322 |
| Br19 | 0.70868 0.83582 0.00202 |
| Br20 | 0.79049 0.00619 0.16783 |
| Br21 | 0.72107 0.50217 0.32320 |
| Br22 | 0.96500 0.99279 0.83233 |
| Br23 | 0.71444 0.15838 0.66278 |
| Br24 | 0.95895 0.33167 0.49625 |
| Br25 | 0.88108 0.49976 0.00316 |
| Br26 | 0.13154 0.99638 0.49201 |
| Br27 | 0.87600 0.16517 0.32730 |
| Br28 | 0.95416 0.67107 0.17325 |
| Br29 | 0.86893 0.83918 0.66463 |
| Br30 | 0.13278 0.33342 0.16097 |
| Br31 | 0.04190 0.50420 0.66801 |
| Br32 | 0.12514 0.67284 0.83396 |
| Br33 | 0.03506 0.16668 0.00784 |
| Br34 | 0.27936 0.67579 0.49787 |
| Br35 | 0.04483 0.82689 0.33013 |
| Br36 | 0.29451 0.99711 0.17273 |
| Sn1 | 0.66665 0.66580 0.99999 |
| Sn2 | 0.99992 0.33402 0.66673 |
| Pb1 | 0.50055 0.50003 0.49908 |

#### Displaced cells and force constants

Each atom that symmetry doesn't relate to an earlier one was moved by 0.015 Å, in as many directions as its site's symmetry needs, and in both senses unless symmetry turns one into the other. That takes 270 cells, where there would be 270 without symmetry. Our DFT code returned these energies in eV (at zero smearing) and forces along x, y and z in eV/Å, with the shifts in Å:

```
at rest; energy -139556.112591
Ti1 0.00085 -0.00020 -0.00069
Ti2 0.00063 -0.00265 -0.00007
Ti3 0.00011 0.00177 0.00170
Ti4 -0.00090 -0.00045 -0.00009
Ti5 0.00183 0.00370 -0.00049
Ti6 -0.00027 -0.00068 -0.00064
Br1 0.00090 -0.00061 -0.00073
Br2 -0.00013 -0.00035 -0.00031
Br3 -0.00108 0.00001 -0.00170
Br4 0.00214 0.00017 0.00193
Br5 -0.00117 0.00088 0.00067
Br6 0.00176 0.00015 0.00191
Br7 -0.00217 -0.00382 0.00011
Br8 -0.00024 -0.00048 -0.00096
Br9 -0.00075 0.00008 0.00169
Br10 0.00043 0.00011 -0.00053
Br11 -0.00134 -0.00186 0.00046
Br12 -0.00064 0.00015 -0.00098
Br13 -0.00124 0.00076 0.00018
Br14 -0.00034 0.00051 0.00012
Br15 0.00079 -0.00006 0.00169
Br16 0.00042 -0.00007 -0.00110
Br17 -0.00124 0.00210 0.00029
Br18 0.00169 -0.00049 -0.00276
Br19 0.00054 0.00055 -0.00022
Br20 0.00198 0.00303 0.00001
Br21 0.00000 -0.00049 -0.00046
Br22 0.00111 -0.00252 0.00021
Br23 -0.00165 -0.00248 0.00011
Br24 -0.00027 0.00069 -0.00080
Br25 -0.00055 0.00029 -0.00060
Br26 0.00097 -0.00052 -0.00120
Br27 -0.00104 -0.00026 -0.00135
Br28 0.00097 -0.00011 0.00134
Br29 -0.00136 0.00193 -0.00022
Br30 0.00094 -0.00002 -0.00152
Br31 -0.00049 0.00104 -0.00040
Br32 0.00196 0.00233 -0.00014
Br33 -0.00164 0.00062 0.00192
Br34 -0.00062 0.00022 -0.00009
Br35 -0.00215 -0.00248 -0.00047
Br36 0.00081 0.00002 0.00128
Sn1 0.00037 -0.00068 0.00173
Sn2 -0.00076 -0.00069 0.00153
Pb1 0.00084 0.00089 -0.00036

Ti1 moved by 0.01500 0.00000 0.00000; energy -139556.110404
Ti1 -0.29241 -0.00047 0.00126
Ti2 -0.00027 -0.00392 -0.00071
Ti3 -0.00111 0.00187 0.00142
Ti4 0.00549 -0.00200 -0.00156
Ti5 0.00495 0.00375 -0.00412
Ti6 -0.00147 -0.00098 -0.00057
Br1 0.00062 0.00152 -0.00083
Br2 0.00003 -0.00037 -0.00045
Br3 -0.00202 -0.00008 -0.00278
Br4 0.00279 0.00020 0.00200
Br5 -0.00103 0.00067 0.00071
Br6 0.07428 0.00016 0.08216
Br7 -0.00305 -0.00481 -0.00007
Br8 0.00176 -0.00135 -0.00008
Br9 -0.00222 0.00051 0.00439
Br10 0.00021 0.00047 -0.00058
Br11 -0.00114 -0.00156 0.00040
Br12 0.00023 0.00021 -0.00133
Br13 -0.00211 0.00169 0.00001
Br14 -0.00141 0.00073 0.00078
Br15 0.00116 -0.00054 0.00223
Br16 0.06910 -0.00170 -0.08017
Br17 -0.00054 0.00222 0.00038
Br18 0.00242 -0.00043 -0.00266
Br19 0.00143 0.00016 -0.00013
Br20 0.00257 0.00384 -0.00025
Br21 -0.00002 -0.00027 -0.00015
Br22 -0.00041 0.00022 0.00068
Br23 0.07319 0.08253 -0.00176
Br24 -0.00137 0.00094 -0.00157
Br25 -0.00041 0.00013 -0.00062
Br26 -0.00039 -0.00057 0.00132
Br27 0.00010 0.00008 -0.00118
Br28 0.00119 -0.00018 0.00163
Br29 0.06884 -0.08042 -0.00114
Br30 0.00105 0.00002 -0.00167
Br31 0.00023 0.00174 -0.00041
Br32 0.00105 0.00130 -0.00024
Br33 -0.00180 0.00047 0.00228
Br34 -0.00060 0.00095 -0.00052
Br35 -0.00144 -0.00244 -0.00037
Br36 0.00171 0.00006 0.00218
Sn1 -0.00095 -0.00022 0.00216
Sn2 0.00224 -0.00458 0.00176
Pb1 -0.00049 0.00046 -0.00177

Ti1 moved by -0.01500 0.00000 0.00000; energy -139556.110379
Ti1 0.29409 -0.00024 -0.00221
Ti2 0.00153 -0.00139 0.00056
Ti3 0.00132 0.00166 0.00199
Ti4 -0.00728 0.00105 0.00140
Ti5 -0.00127 0.00364 0.00310
Ti6 0.00093 -0.00037 -0.00071
Br1 0.00120 -0.00277 -0.00062
Br2 -0.00029 -0.00032 -0.00018
Br3 -0.00014 0.00011 -0.00063
Br4 0.00149 0.00012 0.00184
Br5 -0.00131 0.00108 0.00062
Br6 -0.07234 0.00017 -0.08200
Br7 -0.00129 -0.00283 0.00029
Br8 -0.00224 0.00035 -0.00183
Br9 0.00075 -0.00036 -0.00102
Br10 0.00064 -0.00025 -0.00048
Br11 -0.00154 -0.00215 0.00053
Br12 -0.00152 0.00010 -0.00064
Br13 -0.00036 -0.00017 0.00035
Br14 0.00072 0.00028 -0.00053
Br15 0.00042 0.00043 0.00115
Br16 -0.06960 0.00164 0.08141
Br17 -0.00194 0.00197 0.00019
Br18 0.00097 -0.00053 -0.00285
Br19 -0.00035 0.00094 -0.00031
Br20 0.00138 0.00222 0.00028
Br21 0.00003 -0.00071 -0.00078
Br22 0.00261 -0.00524 -0.00026
Br23 -0.07493 -0.08381 0.00189
Br24 0.00083 0.00044 -0.00003
Br25 -0.00070 0.00044 -0.00058
Br26 0.00232 -0.00047 -0.00368
Br27 -0.00219 -0.00061 -0.00151
Br28 0.00075 -0.00004 0.00105
Br29 -0.07021 0.08081 0.00064
Br30 0.00083 -0.00005 -0.00137
Br31 -0.00122 0.00033 -0.00038
Br32 0.00287 0.00338 -0.00004
Br33 -0.00147 0.00076 0.00157
Br34 -0.00065 -0.00050 0.00034
Br35 -0.00285 -0.00251 -0.00055
Br36 -0.00009 -0.00001 0.00038
Sn1 0.00170 -0.00113 0.00130
Sn2 -0.00377 0.00323 0.00129
Pb1 0.00219 0.00133 0.00105

Ti1 moved by 0.00630 0.01361 0.00000; energy -139556.110372
Ti1 -0.12795 -0.26950 -0.00016
Ti2 -0.00110 -0.00378 -0.00171
Ti3 -0.00070 0.00399 0.00425
Ti4 0.00062 -0.00258 -0.00200
Ti5 0.00313 0.00346 -0.00206
Ti6 -0.00066 0.00142 0.00200
Br1 0.00035 -0.00031 -0.00073
Br2 -0.00031 -0.00054 0.00022
Br3 -0.00109 0.00004 -0.00167
Br4 0.00173 0.00060 0.00084
Br5 -0.00042 -0.00041 0.00060
Br6 0.03225 0.01278 0.03593
Br7 -0.00251 -0.00393 -0.00015
Br8 0.00035 -0.00227 -0.00036
Br9 -0.00111 0.00036 0.00317
Br10 0.00045 0.00008 -0.00054
Br11 -0.00191 -0.00278 0.00036
Br12 0.00014 0.00041 0.00004
Br13 -0.00163 0.00144 0.00027
Br14 -0.00180 -0.00010 0.00077
Br15 0.00126 -0.00106 0.00246
Br16 0.02836 0.01186 -0.03336
Br17 -0.00010 0.00143 0.00020
Br18 0.00283 0.00007 -0.00399
Br19 0.00034 -0.00012 0.00042
Br20 0.00273 0.00411 -0.00016
Br21 0.00007 -0.00096 -0.00026
Br22 0.00061 -0.00052 0.00107
Br23 0.10878 0.15474 -0.00273
Br24 -0.00187 0.00019 -0.00150
Br25 -0.00015 -0.00057 -0.00035
Br26 0.00043 -0.00106 -0.00015
Br27 0.00070 0.00003 -0.00062
Br28 0.00048 -0.00018 0.00069
Br29 -0.04448 0.08561 -0.00007
Br30 0.00157 -0.00008 -0.00244
Br31 -0.00163 0.00027 -0.00043
Br32 0.00248 0.00280 0.00003
Br33 -0.00195 0.00057 0.00249
Br34 -0.00029 -0.00097 0.00060
Br35 -0.00251 -0.00312 -0.00070
Br36 0.00120 0.00012 0.00168
Sn1 -0.00031 0.00161 -0.00095
Sn2 0.00421 0.00074 0.00166
Pb1 -0.00057 0.00612 -0.00267

Ti1 moved by -0.00630 -0.01361 0.00000; energy -139556.110432
Ti1 0.11880 0.25952 -0.00079
Ti2 0.00235 -0.00155 0.00155
Ti3 0.00094 -0.00043 -0.00088
Ti4 -0.00241 0.00164 0.00183
Ti5 0.00056 0.00394 0.00104
Ti6 0.00012 -0.00277 -0.00325
Br1 0.00145 -0.00089 -0.00073
Br2 0.00005 -0.00016 -0.00086
Br3 -0.00107 -0.00001 -0.00174
Br4 0.00254 -0.00027 0.00298
Br5 -0.00191 0.00215 0.00073
Br6 -0.02840 -0.01185 -0.03227
Br7 -0.00185 -0.00371 0.00036
Br8 -0.00082 0.00126 -0.00153
Br9 -0.00038 -0.00021 0.00021
Br10 0.00040 0.00015 -0.00052
Br11 -0.00078 -0.00093 0.00056
Br12 -0.00145 -0.00011 -0.00202
Br13 -0.00084 0.00008 0.00008
Br14 0.00109 0.00112 -0.00051
Br15 0.00033 0.00092 0.00093
Br16 -0.02715 -0.01138 0.03122
Br17 -0.00237 0.00277 0.00036
Br18 0.00054 -0.00104 -0.00151
Br19 0.00073 0.00119 -0.00085
Br20 0.00124 0.00196 0.00017
Br21 -0.00006 -0.00002 -0.00067
Br22 0.00157 -0.00449 -0.00065
Br23 -0.10439 -0.14991 0.00271
Br24 0.00131 0.00119 -0.00011
Br25 -0.00096 0.00114 -0.00086
Br26 0.00148 0.00002 -0.00220
Br27 -0.00276 -0.00055 -0.00205
Br28 0.00146 -0.00004 0.00199
Br29 0.04422 -0.08321 -0.00041
Br30 0.00032 0.00005 -0.00060
Br31 0.00065 0.00181 -0.00036
Br32 0.00144 0.00187 -0.00030
Br33 -0.00133 0.00067 0.00137
Br34 -0.00095 0.00141 -0.00077
Br35 -0.00180 -0.00187 -0.00023
Br36 0.00043 -0.00008 0.00088
Sn1 0.00109 -0.00292 0.00443
Sn2 -0.00567 -0.00216 0.00139
Pb1 0.00224 -0.00427 0.00191

Ti1 moved by 0.00630 0.00013 0.01361; energy -139556.110452
Ti1 -0.11534 -0.00328 -0.25822
Ti2 -0.00017 -0.00451 0.00444
Ti3 -0.00030 0.00446 0.00378
Ti4 0.00058 -0.00241 -0.00212
Ti5 0.00639 0.00362 0.00084
Ti6 -0.00105 0.00194 0.00161
Br1 0.00062 0.00022 -0.00245
Br2 0.00030 -0.00010 -0.00116
Br3 -0.00058 0.00020 -0.00125
Br4 0.00173 -0.00006 0.00128
Br5 -0.00052 -0.00007 0.00062
Br6 0.10284 0.00051 0.14730
Br7 -0.00338 -0.00501 -0.00029
Br8 0.00247 -0.00143 -0.00035
Br9 -0.00119 0.00093 0.00361
Br10 0.00004 0.00069 -0.00071
Br11 -0.00186 -0.00255 0.00045
Br12 -0.00078 0.00082 -0.00159
Br13 -0.00253 0.00203 -0.00025
Br14 -0.00083 0.00091 0.00082
Br15 0.00129 -0.00020 0.00230
Br16 -0.04505 0.00118 0.08469
Br17 -0.00011 0.00084 0.00083
Br18 0.00285 -0.00060 -0.00343
Br19 0.00138 0.00170 0.00004
Br20 0.00271 0.00400 -0.00034
Br21 0.00022 -0.00022 -0.00030
Br22 0.00073 -0.00104 0.00054
Br23 0.02805 0.03140 0.01169
Br24 -0.00057 0.00050 -0.00060
Br25 -0.00079 0.00088 -0.00082
Br26 0.00019 -0.00050 -0.00037
Br27 -0.00188 -0.00018 -0.00293
Br28 0.00042 -0.00024 0.00039
Br29 0.02609 -0.03017 0.01133
Br30 0.00171 -0.00009 -0.00279
Br31 -0.00022 0.00132 -0.00027
Br32 0.00197 0.00240 -0.00012
Br33 -0.00047 0.00081 0.00007
Br34 -0.00068 0.00134 -0.00032
Br35 -0.00253 -0.00363 0.00002
Br36 -0.00039 0.00000 -0.00015
Sn1 -0.00033 -0.00352 0.00399
Sn2 0.00038 -0.00222 0.00173
Pb1 -0.00142 -0.00059 -0.00155

Ti1 moved by -0.00630 -0.00013 -0.01361; energy -139556.110394
Ti1 0.12789 0.00272 0.26631
Ti2 0.00145 -0.00076 -0.00464
Ti3 0.00052 -0.00096 -0.00039
Ti4 -0.00239 0.00148 0.00196
Ti5 -0.00278 0.00378 -0.00180
Ti6 0.00048 -0.00326 -0.00292
Br1 0.00122 -0.00149 0.00101
Br2 -0.00055 -0.00059 0.00053
Br3 -0.00158 -0.00017 -0.00215
Br4 0.00256 0.00039 0.00260
Br5 -0.00182 0.00183 0.00071
Br6 -0.10693 -0.00013 -0.15314
Br7 -0.00094 -0.00261 0.00051
Br8 -0.00298 0.00042 -0.00157
Br9 -0.00026 -0.00077 -0.00025
Br10 0.00082 -0.00048 -0.00034
Br11 -0.00083 -0.00116 0.00048
Br12 -0.00050 -0.00052 -0.00035
Br13 0.00008 -0.00052 0.00061
Br14 0.00014 0.00010 -0.00057
Br15 0.00028 0.00010 0.00107
Br16 0.04340 -0.00128 -0.08541
Br17 -0.00235 0.00334 -0.00025
Br18 0.00052 -0.00035 -0.00209
Br19 -0.00028 -0.00058 -0.00047
Br20 0.00123 0.00204 0.00038
Br21 -0.00020 -0.00076 -0.00065
Br22 0.00148 -0.00399 -0.00012
Br23 -0.03172 -0.03625 -0.01212
Br24 0.00005 0.00089 -0.00100
Br25 -0.00032 -0.00030 -0.00039
Br26 0.00177 -0.00053 -0.00205
Br27 -0.00021 -0.00036 0.00025
Br28 0.00152 0.00002 0.00229
Br29 -0.02920 0.03397 -0.01240
Br30 0.00017 0.00006 -0.00023
Br31 -0.00077 0.00075 -0.00052
Br32 0.00194 0.00227 -0.00016
Br33 -0.00281 0.00043 0.00380
Br34 -0.00057 -0.00089 0.00014
Br35 -0.00177 -0.00129 -0.00094
Br36 0.00200 0.00004 0.00270
Sn1 0.00105 0.00214 -0.00058
Sn2 -0.00192 0.00087 0.00130
Pb1 0.00314 0.00240 0.00086

Ti2 moved by 0.01500 0.00000 0.00000; energy -139556.110398
Ti1 -0.00005 -0.00168 -0.00115
Ti2 -0.29300 -0.00170 -0.00032
Ti3 -0.00076 0.00123 0.00026
Ti4 -0.00216 -0.00068 0.00009
Ti5 0.00821 0.00501 0.00084
Ti6 0.00611 -0.00198 -0.00195
Br1 0.00127 -0.00123 -0.00023
Br2 0.00030 0.00015 -0.00094
Br3 -0.00033 0.00007 -0.00171
Br4 0.00113 0.00009 0.00082
Br5 -0.00130 0.00119 0.00052
Br6 0.00282 0.00043 0.00195
Br7 -0.00357 -0.00641 -0.00034
Br8 0.00084 -0.00077 -0.00083
Br9 -0.00055 0.00014 0.00145
Br10 0.07170 -0.08025 -0.00004
Br11 -0.00234 -0.00298 0.00040
Br12 -0.00075 -0.00001 -0.00147
Br13 -0.00223 0.00189 0.00022
Br14 0.00136 -0.00022 0.00065
Br15 0.00093 -0.00007 0.00187
Br16 0.00031 -0.00022 -0.00080
Br17 -0.00270 0.00473 0.00077
Br18 0.00141 -0.00051 -0.00228
Br19 0.00064 -0.00001 0.00011
Br20 0.07256 0.08274 -0.00010
Br21 0.00104 -0.00065 -0.00015
Br22 0.00184 -0.00251 0.00015
Br23 -0.00098 -0.00159 -0.00017
Br24 -0.00020 0.00101 -0.00141
Br25 0.00113 0.00075 -0.00129
Br26 -0.00001 -0.00044 -0.00008
Br27 0.07076 0.00013 0.08203
Br28 0.00160 -0.00037 0.00221
Br29 -0.00165 0.00242 -0.00026
Br30 -0.00049 0.00048 0.00110
Br31 -0.00058 0.00056 -0.00058
Br32 0.00215 0.00258 -0.00020
Br33 0.07136 -0.00027 -0.08197
Br34 -0.00047 0.00002 -0.00007
Br35 -0.00107 -0.00244 -0.00015
Br36 -0.00066 -0.00046 -0.00136
Sn1 -0.00092 -0.00036 0.00334
Sn2 -0.00199 0.00088 0.00193
Pb1 -0.00072 0.00134 -0.00085

Ti2 moved by -0.01500 0.00000 0.00000; energy -139556.110379
Ti1 0.00175 0.00129 -0.00022
Ti2 0.29427 -0.00365 0.00028
Ti3 0.00096 0.00230 0.00314
Ti4 0.00036 -0.00023 -0.00028
Ti5 -0.00455 0.00235 -0.00179
Ti6 -0.00665 0.00066 0.00064
Br1 0.00053 0.00001 -0.00122
Br2 -0.00056 -0.00084 0.00031
Br3 -0.00182 -0.00003 -0.00168
Br4 0.00315 0.00023 0.00305
Br5 -0.00103 0.00056 0.00081
Br6 0.00070 -0.00014 0.00187
Br7 -0.00076 -0.00120 0.00055
Br8 -0.00133 -0.00019 -0.00109
Br9 -0.00094 0.00002 0.00194
Br10 -0.07232 0.08406 -0.00106
Br11 -0.00035 -0.00075 0.00053
Br12 -0.00055 0.00031 -0.00049
Br13 -0.00025 -0.00036 0.00012
Br14 -0.00204 0.00123 -0.00038
Br15 0.00065 -0.00005 0.00151
Br16 0.00052 0.00007 -0.00139
Br17 0.00024 -0.00054 -0.00019
Br18 0.00196 -0.00046 -0.00325
Br19 0.00044 0.00111 -0.00053
Br20 -0.07003 -0.08023 0.00014
Br21 -0.00103 -0.00034 -0.00078
Br22 0.00039 -0.00252 0.00029
Br23 -0.00233 -0.00337 0.00040
Br24 -0.00034 0.00036 -0.00020
Br25 -0.00223 -0.00020 0.00008
Br26 0.00196 -0.00059 -0.00233
Br27 -0.07143 -0.00065 -0.08120
Br28 0.00034 0.00015 0.00047
Br29 -0.00108 0.00144 -0.00018
Br30 0.00235 -0.00051 -0.00411
Br31 -0.00040 0.00152 -0.00021
Br32 0.00177 0.00208 -0.00008
Br33 -0.07315 0.00148 0.08222
Br34 -0.00077 0.00042 -0.00012
Br35 -0.00322 -0.00251 -0.00079
Br36 0.00225 0.00051 0.00389
Sn1 0.00166 -0.00099 0.00011
Sn2 0.00049 -0.00226 0.00112
Pb1 0.00241 0.00045 0.00013

Ti2 moved by 0.00630 0.01361 0.00000; energy -139556.110415
Ti1 -0.00067 -0.00139 -0.00221
Ti2 -0.11663 -0.26097 0.00027
Ti3 -0.00075 0.00633 -0.00022
Ti4 -0.00123 0.00163 0.00256
Ti5 0.00589 0.00276 -0.00126
Ti6 0.00104 -0.00263 -0.00249
Br1 0.00078 -0.00046 -0.00049
Br2 -0.00038 -0.00097 0.00006
Br3 -0.00152 0.00052 -0.00289
Br4 0.00218 0.00017 0.00198
Br5 0.00004 -0.00111 0.00082
Br6 0.00336 0.00040 0.00248
Br7 -0.00298 -0.00408 0.00056
Br8 -0.00040 -0.00126 -0.00174
Br9 -0.00010 0.00006 0.00081
Br10 -0.04517 0.08327 -0.00134
Br11 -0.00082 -0.00142 0.00062
Br12 -0.00072 -0.00047 -0.00102
Br13 -0.00260 0.00217 0.00037
Br14 -0.00117 0.00040 0.00029
Br15 0.00067 -0.00022 0.00121
Br16 0.00010 -0.00010 -0.00050
Br17 -0.00156 0.00403 0.00116
Br18 0.00130 -0.00065 -0.00217
Br19 0.00006 -0.00140 0.00061
Br20 0.10221 0.14967 -0.00059
Br21 0.00087 -0.00032 -0.00155
Br22 0.00220 -0.00321 -0.00007
Br23 -0.00097 -0.00148 -0.00008
Br24 -0.00018 0.00079 -0.00024
Br25 0.00061 -0.00102 -0.00079
Br26 0.00009 -0.00049 -0.00019
Br27 0.02920 0.01215 0.03352
Br28 0.00175 -0.00045 0.00238
Br29 -0.00141 0.00200 -0.00022
Br30 0.00066 0.00029 -0.00018
Br31 -0.00065 0.00080 -0.00024
Br32 0.00134 0.00133 -0.00027
Br33 0.02793 0.01259 -0.03203
Br34 -0.00026 -0.00055 -0.00040
Br35 -0.00292 -0.00415 -0.00037
Br36 -0.00007 -0.00009 0.00046
Sn1 0.00067 0.00485 0.00072
Sn2 0.00015 -0.00054 0.00025
Pb1 0.00008 0.00325 0.00241

Ti2 moved by -0.00630 -0.01361 0.00000; energy -139556.110412
Ti1 0.00238 0.00103 0.00086
Ti2 0.12847 0.26552 -0.00047
Ti3 0.00098 -0.00285 0.00366
Ti4 -0.00057 -0.00255 -0.00279
Ti5 -0.00230 0.00464 0.00028
Ti6 -0.00159 0.00130 0.00119
Br1 0.00102 -0.00075 -0.00098
Br2 0.00012 0.00026 -0.00069
Br3 -0.00064 -0.00048 -0.00048
Br4 0.00210 0.00016 0.00188
Br5 -0.00238 0.00288 0.00051
Br6 0.00014 -0.00011 0.00132
Br7 -0.00132 -0.00354 -0.00037
Br8 -0.00007 0.00032 -0.00017
Br9 -0.00139 0.00009 0.00259
Br10 0.04362 -0.08174 0.00026
Br11 -0.00187 -0.00229 0.00031
Br12 -0.00056 0.00077 -0.00093
Br13 0.00016 -0.00067 -0.00003
Br14 0.00049 0.00062 -0.00004
Br15 0.00091 0.00011 0.00216
Br16 0.00074 -0.00004 -0.00170
Br17 -0.00089 0.00015 -0.00057
Br18 0.00208 -0.00032 -0.00337
Br19 0.00103 0.00251 -0.00104
Br20 -0.10577 -0.15346 0.00066
Br21 -0.00084 -0.00066 0.00059
Br22 0.00001 -0.00182 0.00052
Br23 -0.00235 -0.00350 0.00032
Br24 -0.00036 0.00059 -0.00137
Br25 -0.00171 0.00158 -0.00042
Br26 0.00187 -0.00055 -0.00222
Br27 -0.03162 -0.01335 -0.03606
Br28 0.00018 0.00024 0.00028
Br29 -0.00131 0.00186 -0.00022
Br30 0.00122 -0.00032 -0.00284
Br31 -0.00033 0.00129 -0.00055
Br32 0.00258 0.00334 -0.00001
Br33 -0.03153 -0.01201 0.03574
Br34 -0.00097 0.00101 0.00021
Br35 -0.00137 -0.00077 -0.00058
Br36 0.00170 0.00013 0.00212
Sn1 0.00005 -0.00621 0.00272
Sn2 -0.00167 -0.00087 0.00281
Pb1 0.00157 -0.00151 -0.00310

Ti2 moved by 0.00630 0.00013 0.01361; energy -139556.110375
Ti1 -0.00012 -0.00220 0.00395
Ti2 -0.12823 -0.00427 -0.26885
Ti3 -0.00140 0.00015 0.00054
Ti4 -0.00161 0.00202 0.00220
Ti5 0.00593 0.00293 -0.00145
Ti6 0.00104 -0.00255 -0.00259
Br1 0.00070 -0.00027 -0.00136
Br2 -0.00020 -0.00008 -0.00021
Br3 -0.00158 -0.00021 -0.00243
Br4 0.00266 0.00034 0.00236
Br5 -0.00152 0.00151 0.00062
Br6 0.00098 0.00013 0.00026
Br7 -0.00307 -0.00467 0.00000
Br8 -0.00020 -0.00186 -0.00062
Br9 0.00005 0.00002 0.00048
Br10 0.03062 -0.03414 0.01253
Br11 -0.00129 -0.00179 0.00044
Br12 -0.00082 0.00033 -0.00124
Br13 -0.00211 0.00175 0.00022
Br14 0.00080 0.00041 -0.00117
Br15 0.00061 -0.00045 0.00110
Br16 0.00164 0.00006 -0.00314
Br17 -0.00156 0.00346 0.00059
Br18 0.00164 -0.00049 -0.00270
Br19 0.00062 0.00112 -0.00011
Br20 0.03272 0.03788 0.01302
Br21 0.00105 -0.00142 -0.00100
Br22 0.00215 -0.00365 0.00064
Br23 -0.00077 -0.00136 -0.00024
Br24 -0.00076 0.00149 -0.00278
Br25 -0.00137 0.00046 -0.00061
Br26 -0.00042 -0.00029 0.00023
Br27 0.10682 0.00019 0.15557
Br28 0.00166 -0.00030 0.00235
Br29 -0.00173 0.00255 -0.00038
Br30 0.00064 0.00086 0.00039
Br31 -0.00052 0.00095 -0.00105
Br32 0.00148 0.00164 -0.00020
Br33 -0.04457 0.00106 0.08355
Br34 -0.00040 -0.00039 -0.00028
Br35 -0.00050 -0.00188 -0.00023
Br36 -0.00001 0.00048 0.00103
Sn1 0.00126 -0.00197 0.00189
Sn2 -0.00055 -0.00158 0.00710
Pb1 0.00027 0.00409 0.00157

Ti2 moved by -0.00630 -0.00013 -0.01361; energy -139556.110436
Ti1 0.00181 0.00178 -0.00527
Ti2 0.11900 -0.00103 0.25884
Ti3 0.00159 0.00336 0.00283
Ti4 -0.00016 -0.00296 -0.00235
Ti5 -0.00219 0.00445 0.00046
Ti6 -0.00157 0.00121 0.00128
Br1 0.00110 -0.00095 -0.00009
Br2 -0.00006 -0.00059 -0.00043
Br3 -0.00059 0.00024 -0.00100
Br4 0.00162 0.00000 0.00150
Br5 -0.00082 0.00025 0.00071
Br6 0.00254 0.00017 0.00354
Br7 -0.00129 -0.00298 0.00021
Br8 -0.00028 0.00088 -0.00131
Br9 -0.00154 0.00014 0.00290
Br10 -0.02945 0.03453 -0.01292
Br11 -0.00140 -0.00193 0.00049
Br12 -0.00048 -0.00002 -0.00073
Br13 -0.00038 -0.00021 0.00013
Br14 -0.00150 0.00060 0.00143
Br15 0.00096 0.00033 0.00228
Br16 -0.00080 -0.00020 0.00093
Br17 -0.00091 0.00073 -0.00001
Br18 0.00174 -0.00048 -0.00282
Br19 0.00046 -0.00002 -0.00032
Br20 -0.02845 -0.03199 -0.01233
Br21 -0.00103 0.00041 0.00007
Br22 0.00005 -0.00136 -0.00022
Br23 -0.00253 -0.00358 0.00045
Br24 0.00021 -0.00011 0.00117
Br25 0.00026 0.00011 -0.00060
Br26 0.00234 -0.00074 -0.00261
Br27 -0.10139 -0.00071 -0.14841
Br28 0.00030 0.00007 0.00034
Br29 -0.00100 0.00132 -0.00006
Br30 0.00122 -0.00090 -0.00339
Br31 -0.00047 0.00112 0.00025
Br32 0.00244 0.00302 -0.00008
Br33 0.04369 0.00017 -0.08101
Br34 -0.00084 0.00082 0.00009
Br35 -0.00377 -0.00304 -0.00070
Br36 0.00159 -0.00042 0.00151
Sn1 -0.00051 0.00061 0.00159
Sn2 -0.00094 0.00020 -0.00405
Pb1 0.00142 -0.00226 -0.00228

Ti3 moved by 0.01500 0.00000 0.00000; energy -139556.110407
Ti1 -0.00037 -0.00053 -0.00057
Ti2 -0.00022 -0.00320 -0.00131
Ti3 -0.29124 0.00379 0.00342
Ti4 -0.00170 -0.00171 -0.00063
Ti5 0.00499 0.00012 -0.00026
Ti6 -0.00134 -0.00058 -0.00103
Br1 0.00098 -0.00073 -0.00070
Br2 -0.00045 -0.00041 0.00180
Br3 0.00000 0.00038 -0.00162
Br4 0.00233 0.00010 0.00225
Br5 0.06872 -0.08195 -0.00027
Br6 0.00245 0.00020 0.00195
Br7 -0.00131 -0.00296 0.00012
Br8 -0.00156 -0.00103 -0.00086
Br9 -0.00091 -0.00007 0.00201
Br10 0.00026 0.00042 -0.00069
Br11 -0.00072 -0.00185 0.00050
Br12 0.00006 0.00015 -0.00025
Br13 -0.00258 0.00325 0.00007
Br14 -0.00026 0.00052 -0.00003
Br15 -0.00054 0.00002 0.00116
Br16 0.00054 -0.00003 -0.00129
Br17 -0.00114 0.00196 0.00033
Br18 0.07131 -0.00248 -0.08251
Br19 -0.00054 -0.00025 0.00006
Br20 0.00310 0.00312 0.00036
Br21 -0.00061 0.00088 0.00113
Br22 0.00086 -0.00214 0.00018
Br23 -0.00143 -0.00216 0.00003
Br24 0.00060 0.00084 -0.00119
Br25 -0.00165 0.00091 -0.00035
Br26 0.00011 -0.00066 -0.00032
Br27 -0.00047 -0.00055 -0.00057
Br28 0.07241 -0.00150 0.08222
Br29 -0.00067 0.00206 -0.00023
Br30 0.00157 0.00005 -0.00132
Br31 0.00035 0.00069 -0.00031
Br32 0.00251 0.00310 -0.00042
Br33 -0.00186 0.00058 0.00230
Br34 -0.00126 0.00188 0.00124
Br35 0.07084 0.08156 -0.00229
Br36 -0.00010 -0.00014 0.00021
Sn1 0.00344 -0.00050 -0.00226
Sn2 -0.00194 -0.00036 0.00191
Pb1 0.00744 -0.00074 -0.00194

Ti3 moved by -0.01500 0.00000 0.00000; energy -139556.110404
Ti1 0.00206 0.00014 -0.00080
Ti2 0.00150 -0.00209 0.00117
Ti3 0.29150 -0.00063 0.00020
Ti4 -0.00010 0.00080 0.00043
Ti5 -0.00134 0.00730 -0.00072
Ti6 0.00080 -0.00078 -0.00025
Br1 0.00082 -0.00049 -0.00075
Br2 0.00017 -0.00028 -0.00239
Br3 -0.00215 -0.00035 -0.00176
Br4 0.00194 0.00023 0.00161
Br5 -0.06974 0.08026 0.00155
Br6 0.00107 0.00008 0.00187
Br7 -0.00304 -0.00467 0.00009
Br8 0.00107 0.00008 -0.00106
Br9 -0.00058 0.00023 0.00138
Br10 0.00059 -0.00020 -0.00037
Br11 -0.00196 -0.00185 0.00044
Br12 -0.00135 0.00016 -0.00171
Br13 0.00013 -0.00176 0.00028
Br14 -0.00042 0.00050 0.00027
Br15 0.00212 -0.00013 0.00222
Br16 0.00029 -0.00011 -0.00091
Br17 -0.00134 0.00224 0.00025
Br18 -0.06930 0.00161 0.08049
Br19 0.00162 0.00134 -0.00049
Br20 0.00085 0.00292 -0.00033
Br21 0.00065 -0.00186 -0.00210
Br22 0.00136 -0.00290 0.00024
Br23 -0.00187 -0.00280 0.00020
Br24 -0.00113 0.00055 -0.00042
Br25 0.00054 -0.00034 -0.00085
Br26 0.00184 -0.00038 -0.00208
Br27 -0.00162 0.00003 -0.00214
Br28 -0.07195 0.00134 -0.08315
Br29 -0.00206 0.00180 -0.00023
Br30 0.00032 -0.00007 -0.00170
Br31 -0.00134 0.00138 -0.00049
Br32 0.00140 0.00156 0.00014
Br33 -0.00141 0.00066 0.00155
Br34 -0.00002 -0.00140 -0.00143
Br35 -0.07361 -0.08290 0.00128
Br36 0.00172 0.00018 0.00235
Sn1 -0.00268 -0.00085 0.00567
Sn2 0.00042 -0.00103 0.00114
Pb1 -0.00575 0.00249 0.00126

Ti3 moved by 0.00630 0.01361 0.00000; energy -139556.110416
Ti1 0.00043 0.00183 0.00202
Ti2 -0.00022 0.00196 -0.00204
Ti3 -0.12577 -0.26561 0.00198
Ti4 -0.00253 -0.00150 -0.00161
Ti5 0.00642 0.00491 -0.00041
Ti6 -0.00099 0.00156 0.00185
Br1 0.00130 -0.00146 -0.00049
Br2 -0.00033 -0.00218 0.00047
Br3 0.00060 0.00030 -0.00110
Br4 0.00164 0.00013 0.00126
Br5 -0.04399 0.08496 0.00075
Br6 0.00138 0.00057 0.00076
Br7 -0.00334 -0.00520 0.00011
Br8 0.00011 -0.00023 -0.00046
Br9 -0.00104 0.00002 0.00222
Br10 0.00162 -0.00182 -0.00032
Br11 -0.00176 -0.00252 0.00023
Br12 -0.00036 0.00028 -0.00074
Br13 -0.00204 0.00164 0.00014
Br14 -0.00064 0.00036 0.00070
Br15 0.00005 0.00044 0.00138
Br16 0.00106 -0.00013 -0.00205
Br17 -0.00049 0.00086 0.00023
Br18 0.02966 0.01119 -0.03514
Br19 0.00027 0.00076 -0.00044
Br20 0.00116 0.00140 0.00012
Br21 -0.00005 0.00047 0.00080
Br22 0.00114 -0.00255 0.00020
Br23 -0.00218 -0.00338 -0.00001
Br24 0.00051 0.00097 0.00029
Br25 -0.00103 0.00093 -0.00016
Br26 -0.00033 -0.00094 -0.00001
Br27 -0.00028 -0.00063 -0.00036
Br28 0.03040 0.01211 0.03508
Br29 -0.00022 0.00129 -0.00044
Br30 0.00199 0.00047 -0.00270
Br31 -0.00067 0.00037 0.00026
Br32 0.00264 0.00333 -0.00032
Br33 -0.00203 0.00044 0.00253
Br34 0.00054 0.00237 0.00246
Br35 0.10561 0.15322 -0.00298
Br36 -0.00045 -0.00036 -0.00002
Sn1 0.00148 -0.00045 0.00025
Sn2 -0.00131 0.00157 -0.00137
Pb1 0.00200 -0.00176 -0.00290

Ti3 moved by -0.00630 -0.01361 0.00000; energy -139556.110432
Ti1 0.00126 -0.00221 -0.00336
Ti2 0.00147 -0.00721 0.00186
Ti3 0.11516 0.25961 0.00171
Ti4 0.00071 0.00057 0.00140
Ti5 -0.00271 0.00245 -0.00057
Ti6 0.00048 -0.00289 -0.00316
Br1 0.00050 0.00023 -0.00097
Br2 0.00003 0.00148 -0.00105
Br3 -0.00273 -0.00027 -0.00227
Br4 0.00263 0.00020 0.00260
Br5 0.04413 -0.08470 0.00054
Br6 0.00214 -0.00029 0.00304
Br7 -0.00100 -0.00243 0.00011
Br8 -0.00059 -0.00074 -0.00146
Br9 -0.00046 0.00013 0.00118
Br10 -0.00075 0.00201 -0.00073
Br11 -0.00094 -0.00121 0.00070
Br12 -0.00092 0.00002 -0.00121
Br13 -0.00045 -0.00010 0.00021
Br14 -0.00005 0.00065 -0.00045
Br15 0.00153 -0.00055 0.00200
Br16 -0.00022 -0.00002 -0.00016
Br17 -0.00199 0.00334 0.00036
Br18 -0.02589 -0.01152 0.02968
Br19 0.00080 0.00034 0.00000
Br20 0.00279 0.00462 -0.00008
Br21 0.00008 -0.00145 -0.00176
Br22 0.00107 -0.00248 0.00022
Br23 -0.00113 -0.00158 0.00023
Br24 -0.00106 0.00041 -0.00192
Br25 -0.00007 -0.00036 -0.00104
Br26 0.00225 -0.00010 -0.00237
Br27 -0.00180 0.00009 -0.00233
Br28 -0.02808 -0.01169 -0.03251
Br29 -0.00250 0.00257 -0.00002
Br30 -0.00012 -0.00050 -0.00031
Br31 -0.00032 0.00168 -0.00105
Br32 0.00128 0.00135 0.00003
Br33 -0.00125 0.00080 0.00133
Br34 -0.00184 -0.00187 -0.00268
Br35 -0.10230 -0.14845 0.00187
Br36 0.00204 0.00039 0.00256
Sn1 -0.00070 -0.00088 0.00317
Sn2 -0.00018 -0.00292 0.00445
Pb1 -0.00030 0.00351 0.00220

Ti3 moved by 0.00630 0.00013 0.01361; energy -139556.110471
Ti1 0.00006 0.00238 0.00155
Ti2 -0.00103 -0.00416 -0.00112
Ti3 -0.11541 -0.00053 -0.25740
Ti4 -0.00178 -0.00234 0.00450
Ti5 0.00298 0.00236 -0.00058
Ti6 -0.00057 0.00192 0.00123
Br1 0.00060 -0.00003 -0.00087
Br2 -0.00061 -0.00037 -0.00007
Br3 -0.00188 0.00008 -0.00332
Br4 0.00163 0.00004 0.00105
Br5 0.02621 -0.03155 0.01220
Br6 0.00137 -0.00012 0.00128
Br7 -0.00183 -0.00349 0.00021
Br8 -0.00100 -0.00080 -0.00046
Br9 0.00047 0.00025 -0.00026
Br10 0.00014 0.00063 -0.00059
Br11 -0.00174 -0.00296 0.00090
Br12 -0.00179 0.00013 -0.00171
Br13 -0.00168 0.00161 -0.00039
Br14 0.00004 0.00074 -0.00072
Br15 0.00114 0.00045 0.00194
Br16 0.00116 -0.00015 -0.00237
Br17 -0.00066 0.00123 0.00024
Br18 -0.04389 0.00066 0.08176
Br19 -0.00100 -0.00015 -0.00071
Br20 0.00367 0.00362 0.00029
Br21 0.00124 0.00213 0.00165
Br22 0.00074 -0.00195 0.00003
Br23 -0.00213 -0.00315 0.00007
Br24 -0.00045 0.00131 -0.00144
Br25 -0.00210 0.00085 -0.00115
Br26 0.00065 -0.00038 -0.00066
Br27 -0.00033 -0.00044 -0.00034
Br28 0.10164 -0.00167 0.14894
Br29 -0.00026 0.00072 0.00029
Br30 0.00199 -0.00016 -0.00207
Br31 0.00031 0.00215 -0.00014
Br32 0.00270 0.00331 -0.00048
Br33 -0.00160 0.00060 0.00190
Br34 -0.00069 0.00154 0.00082
Br35 0.02726 0.03176 0.01097
Br36 0.00050 -0.00020 0.00117
Sn1 0.00526 -0.00054 0.00310
Sn2 -0.00133 -0.00358 0.00378
Pb1 0.00199 -0.00174 -0.00303

Ti3 moved by -0.00630 -0.00013 -0.01361; energy -139556.110356
Ti1 0.00160 -0.00274 -0.00296
Ti2 0.00232 -0.00111 0.00101
Ti3 0.12643 0.00378 0.27053
Ti4 -0.00001 0.00146 -0.00474
Ti5 0.00067 0.00507 -0.00042
Ti6 0.00003 -0.00331 -0.00252
Br1 0.00120 -0.00118 -0.00058
Br2 0.00036 -0.00032 -0.00058
Br3 -0.00028 -0.00006 -0.00004
Br4 0.00264 0.00029 0.00280
Br5 -0.02894 0.03323 -0.01151
Br6 0.00217 0.00041 0.00257
Br7 -0.00252 -0.00415 0.00001
Br8 0.00051 -0.00016 -0.00146
Br9 -0.00197 -0.00010 0.00366
Br10 0.00072 -0.00042 -0.00046
Br11 -0.00095 -0.00072 0.00003
Br12 0.00050 0.00017 -0.00025
Br13 -0.00076 -0.00013 0.00074
Br14 -0.00072 0.00028 0.00098
Br15 0.00043 -0.00057 0.00145
Br16 -0.00034 0.00000 0.00019
Br17 -0.00183 0.00298 0.00034
Br18 0.04482 -0.00157 -0.08586
Br19 0.00210 0.00125 0.00028
Br20 0.00026 0.00240 -0.00026
Br21 -0.00116 -0.00308 -0.00264
Br22 0.00149 -0.00310 0.00039
Br23 -0.00118 -0.00181 0.00016
Br24 -0.00008 0.00007 -0.00014
Br25 0.00102 -0.00028 -0.00006
Br26 0.00129 -0.00066 -0.00174
Br27 -0.00177 -0.00008 -0.00238
Br28 -0.10731 0.00158 -0.15611
Br29 -0.00245 0.00311 -0.00073
Br30 -0.00011 0.00015 -0.00096
Br31 -0.00128 -0.00005 -0.00065
Br32 0.00120 0.00133 0.00021
Br33 -0.00166 0.00064 0.00194
Br34 -0.00058 -0.00107 -0.00101
Br35 -0.03191 -0.03658 -0.01256
Br36 0.00113 0.00025 0.00139
Sn1 -0.00456 -0.00081 0.00039
Sn2 -0.00022 0.00217 -0.00077
Pb1 -0.00031 0.00351 0.00234

Ti4 moved by 0.01500 0.00000 0.00000; energy -139556.110382
Ti1 0.00723 -0.00147 -0.00201
Ti2 -0.00062 -0.00243 -0.00029
Ti3 -0.00069 0.00036 0.00111
Ti4 -0.29362 -0.00103 -0.00011
Ti5 0.00095 0.00514 -0.00005
Ti6 -0.00103 -0.00119 -0.00209
Br1 0.00259 -0.00009 -0.00146
Br2 -0.00150 -0.00046 0.00025
Br3 0.07110 0.00104 0.08217
Br4 0.00277 -0.00007 0.00278
Br5 -0.00145 0.00136 0.00065
Br6 0.00076 0.00006 0.00081
Br7 -0.00245 -0.00430 0.00015
Br8 -0.00011 -0.00029 -0.00097
Br9 0.07152 0.00007 -0.08199
Br10 0.00061 -0.00016 -0.00046
Br11 -0.00036 -0.00186 0.00074
Br12 -0.00159 -0.00085 -0.00271
Br13 -0.00057 -0.00011 0.00048
Br14 0.00003 0.00104 -0.00050
Br15 0.00184 0.00008 0.00138
Br16 -0.00105 0.00042 0.00153
Br17 -0.00138 0.00243 0.00014
Br18 0.00151 -0.00063 -0.00241
Br19 -0.00045 -0.00122 -0.00122
Br20 0.00271 0.00300 0.00007
Br21 0.00012 -0.00046 -0.00069
Br22 0.07250 -0.08293 0.00047
Br23 -0.00267 -0.00361 0.00006
Br24 -0.00035 0.00050 -0.00128
Br25 -0.00190 0.00086 -0.00072
Br26 0.00204 -0.00079 -0.00123
Br27 -0.00086 -0.00032 -0.00111
Br28 0.00202 0.00020 0.00135
Br29 -0.00277 0.00453 0.00024
Br30 0.00063 -0.00004 -0.00101
Br31 -0.00045 0.00048 -0.00004
Br32 0.07181 0.08221 -0.00040
Br33 -0.00093 0.00056 0.00191
Br34 0.00040 0.00055 -0.00026
Br35 -0.00153 -0.00162 -0.00071
Br36 0.00069 0.00017 0.00100
Sn1 0.00711 0.00082 0.00322
Sn2 -0.00199 -0.00035 0.00307
Pb1 -0.00063 0.00042 0.00013

Ti4 moved by -0.01500 0.00000 0.00000; energy -139556.110409
Ti1 -0.00554 0.00111 0.00060
Ti2 0.00189 -0.00287 0.00015
Ti3 0.00091 0.00318 0.00229
Ti4 0.29180 -0.00003 -0.00001
Ti5 0.00272 0.00224 -0.00093
Ti6 0.00049 -0.00017 0.00080
Br1 -0.00079 -0.00115 0.00001
Br2 0.00124 -0.00023 -0.00089
Br3 -0.07186 -0.00097 -0.08202
Br4 0.00151 0.00040 0.00107
Br5 -0.00088 0.00039 0.00069
Br6 0.00276 0.00022 0.00304
Br7 -0.00189 -0.00333 0.00006
Br8 -0.00037 -0.00066 -0.00094
Br9 -0.07156 0.00010 0.08179
Br10 0.00024 0.00037 -0.00060
Br11 -0.00233 -0.00184 0.00018
Br12 0.00028 0.00115 0.00073
Br13 -0.00190 0.00163 -0.00013
Br14 -0.00071 -0.00002 0.00074
Br15 -0.00027 -0.00018 0.00200
Br16 0.00187 -0.00056 -0.00370
Br17 -0.00110 0.00177 0.00044
Br18 0.00186 -0.00034 -0.00312
Br19 0.00154 0.00234 0.00079
Br20 0.00125 0.00305 -0.00006
Br21 -0.00011 -0.00052 -0.00024
Br22 -0.07176 0.08150 -0.00007
Br23 -0.00064 -0.00136 0.00017
Br24 -0.00018 0.00088 -0.00032
Br25 0.00079 -0.00028 -0.00049
Br26 -0.00009 -0.00025 -0.00114
Br27 -0.00123 -0.00021 -0.00160
Br28 -0.00008 -0.00042 0.00131
Br29 0.00006 -0.00069 -0.00068
Br30 0.00125 0.00001 -0.00202
Br31 -0.00053 0.00160 -0.00075
Br32 -0.06926 -0.08105 0.00013
Br33 -0.00235 0.00066 0.00193
Br34 -0.00164 -0.00010 0.00009
Br35 -0.00276 -0.00334 -0.00022
Br36 0.00092 -0.00013 0.00155
Sn1 -0.00636 -0.00221 0.00027
Sn2 0.00046 -0.00103 -0.00002
Pb1 0.00232 0.00137 -0.00085

Ti4 moved by 0.00630 0.01361 0.00000; energy -139556.110422
Ti1 0.00214 -0.00220 -0.00253
Ti2 -0.00012 -0.00039 0.00241
Ti3 -0.00136 0.00068 0.00010
Ti4 -0.11915 -0.26010 0.00003
Ti5 0.00260 0.00385 -0.00171
Ti6 -0.00116 0.00384 -0.00262
Br1 0.00203 -0.00193 -0.00080
Br2 -0.00079 0.00002 0.00002
Br3 0.02969 0.01281 0.03378
Br4 0.00297 -0.00012 0.00301
Br5 -0.00120 0.00092 0.00066
Br6 0.00181 0.00013 0.00197
Br7 -0.00238 -0.00421 0.00016
Br8 -0.00042 -0.00108 -0.00134
Br9 0.02903 0.01219 -0.03272
Br10 0.00119 -0.00110 -0.00057
Br11 -0.00216 -0.00351 0.00043
Br12 -0.00142 0.00005 -0.00126
Br13 -0.00133 0.00097 0.00023
Br14 -0.00056 -0.00011 0.00046
Br15 0.00084 0.00025 0.00034
Br16 0.00009 0.00023 0.00025
Br17 -0.00005 0.00009 0.00045
Br18 0.00132 -0.00052 -0.00213
Br19 -0.00091 0.00121 0.00087
Br20 0.00150 0.00235 -0.00023
Br21 0.00019 -0.00067 -0.00109
Br22 -0.04410 0.08010 -0.00028
Br23 -0.00113 -0.00202 0.00027
Br24 -0.00030 0.00003 -0.00088
Br25 -0.00205 0.00104 -0.00028
Br26 0.00024 -0.00050 -0.00062
Br27 -0.00152 -0.00033 -0.00205
Br28 0.00256 0.00011 0.00186
Br29 -0.00171 0.00384 0.00062
Br30 0.00057 -0.00017 -0.00091
Br31 -0.00099 -0.00094 0.00044
Br32 0.10181 0.15007 -0.00109
Br33 -0.00058 0.00105 0.00078
Br34 0.00042 -0.00030 -0.00103
Br35 -0.00149 -0.00150 -0.00063
Br36 0.00104 0.00011 0.00169
Sn1 0.00503 -0.00198 0.00057
Sn2 -0.00052 0.00489 0.00057
Pb1 0.00031 0.00285 0.00282

Ti4 moved by -0.00630 -0.01361 0.00000; energy -139556.110379
Ti1 -0.00046 0.00183 0.00115
Ti2 0.00135 -0.00494 -0.00253
Ti3 0.00159 0.00288 0.00333
Ti4 0.12782 0.26913 -0.00028
Ti5 0.00107 0.00352 0.00074
Ti6 0.00063 -0.00524 0.00137
Br1 -0.00022 0.00069 -0.00065
Br2 0.00055 -0.00072 -0.00065
Br3 -0.03217 -0.01345 -0.03699
Br4 0.00129 0.00047 0.00082
Br5 -0.00113 0.00082 0.00068
Br6 0.00171 0.00016 0.00187
Br7 -0.00195 -0.00341 0.00005
Br8 -0.00007 0.00012 -0.00057
Br9 -0.03083 -0.01270 0.03593
Br10 -0.00034 0.00132 -0.00049
Br11 -0.00053 -0.00016 0.00048
Br12 0.00014 0.00025 -0.00068
Br13 -0.00115 0.00056 0.00011
Br14 -0.00012 0.00112 -0.00022
Br15 0.00072 -0.00035 0.00307
Br16 0.00073 -0.00038 -0.00243
Br17 -0.00245 0.00413 0.00013
Br18 0.00206 -0.00045 -0.00341
Br19 0.00203 -0.00012 -0.00132
Br20 0.00247 0.00374 0.00026
Br21 -0.00018 -0.00031 0.00017
Br22 0.04393 -0.08383 0.00070
Br23 -0.00218 -0.00294 -0.00005
Br24 -0.00023 0.00135 -0.00072
Br25 0.00097 -0.00048 -0.00093
Br26 0.00171 -0.00054 -0.00178
Br27 -0.00057 -0.00019 -0.00066
Br28 -0.00064 -0.00033 0.00079
Br29 -0.00099 -0.00001 -0.00106
Br30 0.00131 0.00014 -0.00213
Br31 0.00003 0.00303 -0.00123
Br32 -0.10537 -0.15536 0.00089
Br33 -0.00267 0.00018 0.00304
Br34 -0.00167 0.00075 0.00087
Br35 -0.00281 -0.00347 -0.00029
Br36 0.00057 -0.00007 0.00087
Sn1 -0.00436 0.00063 0.00289
Sn2 -0.00103 -0.00627 0.00248
Pb1 0.00139 -0.00108 -0.00358

Ti4 moved by 0.00630 0.00013 0.01361; energy -139556.110366
Ti1 0.00218 -0.00204 -0.00267
Ti2 0.00027 0.00008 0.00204
Ti3 -0.00073 -0.00012 0.00632
Ti4 -0.12918 -0.00309 -0.26909
Ti5 0.00210 0.00296 0.00462
Ti6 -0.00174 -0.00227 -0.00176
Br1 0.00008 -0.00048 -0.00085
Br2 -0.00167 0.00001 0.00044
Br3 0.10701 0.00139 0.15596
Br4 0.00279 0.00000 0.00290
Br5 -0.00157 0.00148 0.00051
Br6 0.00229 0.00030 0.00235
Br7 -0.00207 -0.00365 -0.00002
Br8 -0.00035 -0.00091 -0.00113
Br9 -0.04361 0.00003 0.08314
Br10 0.00107 -0.00082 -0.00052
Br11 0.00022 -0.00131 0.00071
Br12 -0.00215 0.00128 -0.00035
Br13 -0.00157 0.00112 0.00006
Br14 -0.00047 0.00077 0.00023
Br15 0.00061 -0.00085 0.00093
Br16 0.00005 0.00077 0.00084
Br17 -0.00158 0.00274 0.00024
Br18 0.00292 -0.00036 -0.00477
Br19 -0.00025 0.00023 -0.00031
Br20 0.00157 0.00183 0.00048
Br21 0.00029 -0.00078 -0.00125
Br22 0.03109 -0.03634 0.01339
Br23 -0.00162 -0.00244 0.00012
Br24 -0.00044 0.00082 -0.00106
Br25 -0.00124 0.00064 -0.00028
Br26 0.00271 -0.00076 -0.00290
Br27 -0.00168 -0.00040 -0.00236
Br28 0.00015 -0.00001 -0.00039
Br29 -0.00165 0.00327 0.00007
Br30 0.00091 -0.00001 -0.00147
Br31 -0.00043 0.00161 -0.00030
Br32 0.03247 0.03725 0.01261
Br33 -0.00054 0.00033 0.00120
Br34 0.00020 -0.00084 0.00008
Br35 -0.00137 -0.00143 -0.00083
Br36 -0.00056 0.00026 -0.00109
Sn1 0.00515 -0.00184 0.00044
Sn2 0.00016 -0.00195 0.00174
Pb1 0.00015 0.00356 0.00199

Ti4 moved by -0.00630 -0.00013 -0.01361; energy -139556.110447
Ti1 -0.00048 0.00166 0.00127
Ti2 0.00100 -0.00534 -0.00217
Ti3 0.00093 0.00362 -0.00287
Ti4 0.11683 0.00208 0.25903
Ti5 0.00159 0.00443 -0.00561
Ti6 0.00119 0.00090 0.00045
Br1 0.00172 -0.00074 -0.00061
Br2 0.00138 -0.00070 -0.00106
Br3 -0.10165 -0.00127 -0.14943
Br4 0.00150 0.00032 0.00097
Br5 -0.00077 0.00028 0.00083
Br6 0.00124 -0.00001 0.00148
Br7 -0.00228 -0.00399 0.00024
Br8 -0.00014 -0.00004 -0.00079
Br9 0.04451 0.00014 -0.08108
Br10 -0.00021 0.00103 -0.00053
Br11 -0.00288 -0.00237 0.00022
Br12 0.00081 -0.00096 -0.00161
Br13 -0.00091 0.00040 0.00030
Br14 -0.00022 0.00026 0.00000
Br15 0.00096 0.00074 0.00243
Br16 0.00075 -0.00092 -0.00301
Br17 -0.00091 0.00147 0.00034
Br18 0.00047 -0.00061 -0.00078
Br19 0.00131 0.00085 -0.00013
Br20 0.00239 0.00420 -0.00047
Br21 -0.00029 -0.00020 0.00032
Br22 -0.02853 0.03145 -0.01231
Br23 -0.00169 -0.00253 0.00011
Br24 -0.00010 0.00056 -0.00055
Br25 0.00011 -0.00006 -0.00092
Br26 -0.00077 -0.00028 0.00052
Br27 -0.00041 -0.00013 -0.00036
Br28 0.00179 -0.00019 0.00303
Br29 -0.00106 0.00058 -0.00051
Br30 0.00096 -0.00002 -0.00155
Br31 -0.00055 0.00047 -0.00049
Br32 -0.02822 -0.03274 -0.01222
Br33 -0.00273 0.00088 0.00264
Br34 -0.00145 0.00131 -0.00027
Br35 -0.00291 -0.00350 -0.00012
Br36 0.00216 -0.00022 0.00363
Sn1 -0.00432 0.00048 0.00301
Sn2 -0.00168 0.00055 0.00133
Pb1 0.00157 -0.00180 -0.00267

Ti5 moved by 0.01500 0.00000 0.00000; energy -139556.110416
Ti1 0.00396 -0.00022 0.00295
Ti2 0.00701 -0.00107 0.00142
Ti3 0.00326 0.00532 0.00148
Ti4 -0.00179 0.00080 0.00058
Ti5 -0.29183 0.00404 -0.00229
Ti6 -0.00127 -0.00094 -0.00095
Br1 0.00175 -0.00041 -0.00093
Br2 0.00071 -0.00053 -0.00017
Br3 -0.00125 0.00017 -0.00208
Br4 0.00229 0.00022 0.00211
Br5 -0.00031 0.00006 0.00066
Br6 0.00045 0.00019 -0.00060
Br7 0.06730 0.07805 0.00081
Br8 -0.00024 -0.00127 -0.00049
Br9 0.00041 -0.00025 0.00152
Br10 -0.00045 0.00113 -0.00045
Br11 -0.00120 -0.00169 0.00050
Br12 -0.00047 0.00015 -0.00086
Br13 0.07416 -0.08417 0.00215
Br14 -0.00015 0.00055 -0.00008
Br15 0.00080 -0.00028 0.00136
Br16 0.00132 -0.00010 -0.00199
Br17 -0.00062 0.00224 0.00021
Br18 0.00075 -0.00032 -0.00167
Br19 0.00158 0.00022 -0.00029
Br20 0.00045 0.00030 -0.00045
Br21 0.00041 0.00004 -0.00103
Br22 0.00170 -0.00332 0.00048
Br23 -0.00254 -0.00342 0.00026
Br24 0.00076 0.00058 -0.00116
Br25 -0.00036 0.00010 -0.00056
Br26 0.07392 -0.00038 -0.08151
Br27 -0.00253 -0.00071 -0.00404
Br28 0.00014 0.00004 0.00045
Br29 -0.00223 0.00293 -0.00002
Br30 0.00156 -0.00013 -0.00134
Br31 -0.00033 0.00116 -0.00039
Br32 0.00174 0.00195 -0.00011
Br33 -0.00256 0.00070 0.00299
Br34 0.00150 0.00116 -0.00096
Br35 -0.00342 -0.00500 -0.00040
Br36 0.06962 0.00192 0.08034
Sn1 -0.00120 -0.00024 0.00152
Sn2 -0.00220 -0.00091 0.00200
Pb1 -0.00059 0.00135 0.00103

Ti5 moved by -0.01500 0.00000 0.00000; energy -139556.110361
Ti1 -0.00225 -0.00017 -0.00429
Ti2 -0.00575 -0.00419 -0.00160
Ti3 -0.00307 -0.00182 0.00193
Ti4 -0.00002 -0.00171 -0.00077
Ti5 0.29549 0.00377 0.00086
Ti6 0.00074 -0.00041 -0.00033
Br1 0.00005 -0.00082 -0.00053
Br2 -0.00097 -0.00015 -0.00046
Br3 -0.00090 -0.00014 -0.00132
Br4 0.00198 0.00012 0.00174
Br5 -0.00202 0.00169 0.00068
Br6 0.00306 0.00010 0.00441
Br7 -0.07033 -0.08226 -0.00055
Br8 -0.00026 0.00030 -0.00143
Br9 -0.00190 0.00041 0.00185
Br10 0.00131 -0.00093 -0.00060
Br11 -0.00148 -0.00202 0.00042
Br12 -0.00081 0.00015 -0.00110
Br13 -0.07500 0.08196 -0.00169
Br14 -0.00054 0.00046 0.00032
Br15 0.00078 0.00017 0.00202
Br16 -0.00048 -0.00004 -0.00021
Br17 -0.00186 0.00195 0.00038
Br18 0.00263 -0.00065 -0.00386
Br19 -0.00051 0.00088 -0.00013
Br20 0.00348 0.00574 0.00048
Br21 -0.00040 -0.00102 0.00010
Br22 0.00052 -0.00172 -0.00006
Br23 -0.00076 -0.00154 -0.00003
Br24 -0.00129 0.00079 -0.00045
Br25 -0.00075 0.00048 -0.00064
Br26 -0.07358 -0.00072 0.08281
Br27 0.00046 0.00019 0.00135
Br28 0.00180 -0.00026 0.00223
Br29 -0.00049 0.00094 -0.00042
Br30 0.00033 0.00008 -0.00168
Br31 -0.00065 0.00091 -0.00040
Br32 0.00217 0.00271 -0.00017
Br33 -0.00071 0.00053 0.00088
Br34 -0.00274 -0.00067 0.00078
Br35 -0.00086 0.00006 -0.00053
Br36 -0.06932 -0.00197 -0.08122
Sn1 0.00195 -0.00111 0.00193
Sn2 0.00068 -0.00047 0.00105
Pb1 0.00228 0.00043 -0.00175

Ti5 moved by 0.00630 0.01361 0.00000; energy -139556.110436
Ti1 0.00221 -0.00046 0.00074
Ti2 0.00455 -0.00350 -0.00074
Ti3 -0.00185 0.00602 0.00173
Ti4 0.00005 -0.00036 -0.00116
Ti5 -0.12662 -0.26509 -0.00084
Ti6 -0.00037 0.00125 -0.00347
Br1 0.00171 -0.00114 -0.00155
Br2 0.00061 -0.00023 -0.00131
Br3 -0.00090 0.00010 -0.00144
Br4 0.00274 0.00014 0.00275
Br5 0.00071 -0.00124 0.00065
Br6 0.00120 -0.00038 0.00086
Br7 0.10368 0.15386 0.00065
Br8 -0.00055 -0.00232 0.00011
Br9 -0.00150 0.00007 0.00226
Br10 -0.00085 0.00151 -0.00031
Br11 -0.00196 -0.00287 0.00061
Br12 -0.00085 -0.00004 -0.00162
Br13 -0.04425 0.08120 -0.00112
Br14 0.00002 0.00036 -0.00055
Br15 0.00075 -0.00075 0.00161
Br16 0.00074 0.00000 -0.00143
Br17 -0.00031 0.00161 0.00044
Br18 0.00223 -0.00074 -0.00322
Br19 0.00028 -0.00025 -0.00086
Br20 0.00116 0.00270 0.00048
Br21 -0.00012 -0.00114 -0.00010
Br22 0.00092 -0.00219 0.00027
Br23 -0.00200 -0.00257 0.00034
Br24 -0.00032 0.00097 -0.00220
Br25 -0.00014 -0.00059 -0.00081
Br26 0.03262 0.01210 -0.03609
Br27 -0.00192 -0.00035 -0.00217
Br28 0.00143 -0.00041 0.00176
Br29 -0.00177 0.00264 -0.00033
Br30 0.00047 0.00038 -0.00018
Br31 -0.00080 0.00021 -0.00065
Br32 0.00171 0.00191 -0.00011
Br33 -0.00243 0.00070 0.00287
Br34 0.00059 -0.00078 -0.00021
Br35 -0.00237 -0.00371 -0.00041
Br36 0.03192 0.01357 0.03721
Sn1 -0.00028 0.00179 0.00445
Sn2 -0.00117 0.00143 0.00461
Pb1 0.00099 0.00663 -0.00156

Ti5 moved by -0.00630 -0.01361 0.00000; energy -139556.110380
Ti1 -0.00050 0.00008 -0.00209
Ti2 -0.00321 -0.00181 0.00060
Ti3 0.00201 -0.00246 0.00167
Ti4 -0.00184 -0.00053 0.00096
Ti5 0.12002 0.26225 -0.00027
Ti6 -0.00017 -0.00259 0.00215
Br1 0.00009 -0.00008 0.00007
Br2 -0.00089 -0.00046 0.00070
Br3 -0.00125 -0.00007 -0.00195
Br4 0.00154 0.00020 0.00111
Br5 -0.00302 0.00296 0.00068
Br6 0.00229 0.00067 0.00293
Br7 -0.10062 -0.15148 -0.00037
Br8 0.00004 0.00133 -0.00204
Br9 0.00000 0.00008 0.00113
Br10 0.00168 -0.00127 -0.00074
Br11 -0.00073 -0.00085 0.00032
Br12 -0.00044 0.00034 -0.00033
Br13 0.04409 -0.08083 0.00153
Br14 -0.00070 0.00066 0.00078
Br15 0.00082 0.00064 0.00176
Br16 0.00009 -0.00015 -0.00077
Br17 -0.00217 0.00258 0.00016
Br18 0.00116 -0.00024 -0.00232
Br19 0.00079 0.00132 0.00042
Br20 0.00275 0.00335 -0.00044
Br21 0.00013 0.00017 -0.00083
Br22 0.00130 -0.00285 0.00016
Br23 -0.00132 -0.00239 -0.00010
Br24 -0.00020 0.00040 0.00057
Br25 -0.00097 0.00115 -0.00039
Br26 -0.03040 -0.01246 0.03392
Br27 -0.00018 -0.00018 -0.00056
Br28 0.00053 0.00018 0.00093
Br29 -0.00095 0.00123 -0.00012
Br30 0.00142 -0.00042 -0.00282
Br31 -0.00018 0.00185 -0.00015
Br32 0.00220 0.00274 -0.00017
Br33 -0.00086 0.00054 0.00100
Br34 -0.00184 0.00126 0.00001
Br35 -0.00192 -0.00125 -0.00052
Br36 -0.03003 -0.01285 -0.03489
Sn1 0.00106 -0.00310 -0.00102
Sn2 -0.00035 -0.00281 -0.00152
Pb1 0.00073 -0.00484 0.00085

Ti5 moved by 0.00630 0.00013 0.01361; energy -139556.110440
Ti1 -0.00110 -0.00024 0.00366
Ti2 0.00448 -0.00333 -0.00095
Ti3 0.00160 0.00326 0.00143
Ti4 -0.00087 -0.00134 0.00512
Ti5 -0.11783 0.00176 -0.25936
Ti6 -0.00040 -0.00353 0.00129
Br1 0.00163 -0.00166 -0.00056
Br2 0.00072 -0.00117 -0.00089
Br3 -0.00241 0.00031 -0.00394
Br4 0.00154 0.00029 0.00093
Br5 -0.00085 0.00055 0.00075
Br6 0.00145 0.00020 0.00065
Br7 0.02817 0.03171 0.01241
Br8 -0.00017 0.00005 -0.00085
Br9 0.00111 -0.00011 -0.00007
Br10 -0.00033 0.00103 -0.00047
Br11 -0.00070 -0.00099 0.00040
Br12 -0.00097 -0.00007 -0.00183
Br13 0.03119 -0.03538 0.01324
Br14 0.00005 0.00028 -0.00074
Br15 0.00056 0.00003 0.00151
Br16 0.00235 -0.00010 -0.00325
Br17 -0.00175 0.00346 0.00069
Br18 0.00124 -0.00058 -0.00200
Br19 0.00049 -0.00083 0.00006
Br20 0.00110 0.00221 -0.00007
Br21 -0.00018 -0.00020 -0.00032
Br22 0.00086 -0.00217 0.00005
Br23 -0.00112 -0.00202 -0.00016
Br24 -0.00049 0.00007 -0.00151
Br25 -0.00020 -0.00043 -0.00068
Br26 -0.04367 -0.00040 0.08015
Br27 -0.00179 0.00020 -0.00166
Br28 0.00060 0.00010 0.00118
Br29 -0.00085 0.00153 -0.00049
Br30 0.00186 0.00010 -0.00198
Br31 -0.00067 0.00045 -0.00057
Br32 0.00217 0.00262 -0.00030
Br33 -0.00292 0.00088 0.00332
Br34 -0.00164 -0.00005 -0.00016
Br35 -0.00260 -0.00356 -0.00094
Br36 0.10000 0.00293 0.14946
Sn1 -0.00019 0.00241 0.00395
Sn2 -0.00144 0.00201 0.00380
Pb1 0.00196 -0.00023 -0.00031

Ti5 moved by -0.00630 -0.00013 -0.01361; energy -139556.110363
Ti1 0.00284 -0.00015 -0.00506
Ti2 -0.00329 -0.00196 0.00081
Ti3 -0.00141 0.00024 0.00196
Ti4 -0.00095 0.00043 -0.00531
Ti5 0.13174 0.00594 0.26848
Ti6 -0.00014 0.00222 -0.00259
Br1 0.00019 0.00042 -0.00089
Br2 -0.00099 0.00051 0.00027
Br3 0.00027 -0.00028 0.00055
Br4 0.00274 0.00004 0.00293
Br5 -0.00149 0.00121 0.00058
Br6 0.00207 0.00009 0.00317
Br7 -0.03280 -0.03914 -0.01286
Br8 -0.00032 -0.00102 -0.00107
Br9 -0.00259 0.00027 0.00344
Br10 0.00120 -0.00083 -0.00059
Br11 -0.00199 -0.00273 0.00053
Br12 -0.00032 0.00038 -0.00012
Br13 -0.03392 0.03664 -0.01357
Br14 -0.00073 0.00074 0.00100
Br15 0.00102 -0.00015 0.00188
Br16 -0.00154 -0.00004 0.00109
Br17 -0.00074 0.00071 -0.00010
Br18 0.00214 -0.00039 -0.00353
Br19 0.00058 0.00196 -0.00048
Br20 0.00286 0.00386 0.00010
Br21 0.00018 -0.00079 -0.00061
Br22 0.00136 -0.00287 0.00036
Br23 -0.00220 -0.00295 0.00039
Br24 -0.00004 0.00132 -0.00006
Br25 -0.00091 0.00102 -0.00052
Br26 0.04331 -0.00069 -0.08136
Br27 -0.00026 -0.00074 -0.00103
Br28 0.00136 -0.00033 0.00150
Br29 -0.00189 0.00235 0.00005
Br30 0.00002 -0.00015 -0.00104
Br31 -0.00031 0.00162 -0.00022
Br32 0.00175 0.00205 0.00002
Br33 -0.00032 0.00035 0.00051
Br34 0.00040 0.00051 -0.00002
Br35 -0.00165 -0.00136 0.00001
Br36 -0.10581 -0.00312 -0.15690
Sn1 0.00094 -0.00381 -0.00050
Sn2 -0.00011 -0.00337 -0.00079
Pb1 -0.00027 0.00203 -0.00043

Ti6 moved by 0.01500 0.00000 0.00000; energy -139556.110392
Ti1 -0.00035 -0.00008 -0.00097
Ti2 0.00701 -0.00417 -0.00155
Ti3 -0.00097 0.00146 0.00187
Ti4 -0.00166 -0.00109 -0.00135
Ti5 0.00083 0.00405 -0.00018
Ti6 -0.29293 0.00001 -0.00102
Br1 -0.00016 0.00006 -0.00047
Br2 -0.00125 -0.00005 0.00037
Br3 -0.00051 -0.00021 -0.00092
Br4 0.07503 -0.00045 0.08332
Br5 -0.00051 0.00103 0.00073
Br6 0.00195 0.00008 0.00220
Br7 -0.00157 -0.00402 0.00018
Br8 0.00013 0.00007 -0.00145
Br9 -0.00100 0.00005 0.00208
Br10 -0.00110 0.00282 -0.00012
Br11 0.07234 0.08245 -0.00033
Br12 -0.00172 0.00035 -0.00167
Br13 -0.00107 0.00055 0.00013
Br14 -0.00065 0.00042 0.00227
Br15 0.00274 0.00081 0.00088
Br16 0.00112 0.00000 -0.00096
Br17 0.06937 -0.08067 -0.00054
Br18 0.00182 -0.00044 -0.00296
Br19 0.00126 0.00132 -0.00020
Br20 0.00104 0.00198 -0.00008
Br21 -0.00002 -0.00091 0.00023
Br22 0.00092 -0.00215 0.00007
Br23 -0.00101 -0.00242 0.00015
Br24 0.00043 0.00069 -0.00011
Br25 -0.00085 0.00235 -0.00067
Br26 0.00113 -0.00056 -0.00140
Br27 -0.00195 -0.00036 -0.00240
Br28 0.00160 -0.00007 0.00131
Br29 -0.00124 0.00175 -0.00018
Br30 0.06947 -0.00121 -0.08027
Br31 -0.00160 0.00028 -0.00015
Br32 0.00302 0.00244 0.00022
Br33 -0.00318 0.00110 0.00463
Br34 -0.00066 0.00054 0.00012
Br35 -0.00196 -0.00220 -0.00053
Br36 0.00141 0.00008 0.00108
Sn1 0.00341 -0.00462 0.00180
Sn2 0.00230 -0.00051 -0.00239
Pb1 -0.00044 -0.00054 -0.00079

Ti6 moved by -0.01500 0.00000 0.00000; energy -139556.110400
Ti1 0.00204 -0.00032 -0.00040
Ti2 -0.00575 -0.00116 0.00144
Ti3 0.00118 0.00208 0.00154
Ti4 -0.00014 0.00018 0.00116
Ti5 0.00284 0.00334 -0.00081
Ti6 0.29239 -0.00165 0.00003
Br1 0.00196 -0.00128 -0.00098
Br2 0.00098 -0.00064 -0.00099
Br3 -0.00164 0.00023 -0.00248
Br4 -0.07231 0.00083 -0.08313
Br5 -0.00183 0.00071 0.00059
Br6 0.00157 0.00021 0.00162
Br7 -0.00278 -0.00361 0.00002
Br8 -0.00061 -0.00102 -0.00047
Br9 -0.00049 0.00011 0.00131
Br10 0.00194 -0.00258 -0.00094
Br11 -0.07351 -0.08254 0.00118
Br12 0.00043 -0.00006 -0.00028
Br13 -0.00140 0.00097 0.00023
Br14 -0.00005 0.00059 -0.00199
Br15 -0.00117 -0.00093 0.00254
Br16 -0.00028 -0.00013 -0.00122
Br17 -0.07049 0.08140 0.00108
Br18 0.00156 -0.00053 -0.00257
Br19 -0.00019 -0.00023 -0.00024
Br20 0.00292 0.00409 0.00010
Br21 0.00004 -0.00008 -0.00117
Br22 0.00130 -0.00288 0.00036
Br23 -0.00230 -0.00253 0.00008
Br24 -0.00096 0.00069 -0.00149
Br25 -0.00023 -0.00181 -0.00054
Br26 0.00082 -0.00047 -0.00100
Br27 -0.00015 -0.00016 -0.00033
Br28 0.00035 -0.00017 0.00136
Br29 -0.00149 0.00212 -0.00026
Br30 -0.06892 0.00124 0.08069
Br31 0.00061 0.00179 -0.00064
Br32 0.00089 0.00221 -0.00050
Br33 -0.00008 0.00014 -0.00080
Br34 -0.00058 -0.00009 -0.00030
Br35 -0.00233 -0.00275 -0.00041
Br36 0.00021 -0.00003 0.00146
Sn1 -0.00268 0.00331 0.00165
Sn2 -0.00380 -0.00087 0.00540
Pb1 0.00212 0.00232 0.00007

Ti6 moved by 0.00630 0.01361 0.00000; energy -139556.110367
Ti1 0.00008 0.00209 0.00188
Ti2 0.00212 -0.00471 -0.00201
Ti3 -0.00025 0.00383 0.00434
Ti4 -0.00169 0.00406 -0.00205
Ti5 0.00119 0.00589 -0.00313
Ti6 -0.12792 -0.26920 -0.00095
Br1 0.00042 0.00010 -0.00033
Br2 -0.00171 -0.00087 0.00036
Br3 -0.00033 -0.00030 -0.00069
Br4 0.03238 0.01286 0.03601
Br5 -0.00005 0.00023 0.00057
Br6 0.00125 0.00012 0.00123
Br7 -0.00260 -0.00444 0.00033
Br8 0.00028 0.00013 -0.00110
Br9 -0.00115 -0.00009 0.00230
Br10 -0.00004 0.00206 0.00030
Br11 0.10739 0.15525 -0.00071
Br12 -0.00217 -0.00037 -0.00155
Br13 -0.00051 -0.00039 0.00027
Br14 -0.00068 -0.00122 0.00106
Br15 0.00348 0.00056 0.00080
Br16 0.00155 0.00047 -0.00235
Br17 -0.04404 0.08564 0.00058
Br18 0.00231 -0.00053 -0.00368
Br19 -0.00062 -0.00021 -0.00019
Br20 0.00247 0.00349 0.00021
Br21 -0.00007 -0.00070 0.00063
Br22 0.00229 -0.00440 0.00040
Br23 -0.00206 -0.00312 -0.00011
Br24 0.00002 0.00083 -0.00051
Br25 -0.00105 0.00054 -0.00056
Br26 0.00044 -0.00062 -0.00047
Br27 -0.00102 -0.00026 -0.00130
Br28 0.00060 0.00029 0.00017
Br29 -0.00060 0.00064 -0.00028
Br30 0.02891 0.01214 -0.03397
Br31 -0.00082 0.00125 -0.00060
Br32 0.00113 0.00070 -0.00004
Br33 -0.00203 0.00094 0.00338
Br34 -0.00041 0.00038 0.00016
Br35 -0.00270 -0.00341 -0.00058
Br36 0.00182 0.00048 0.00250
Sn1 0.00535 0.00074 0.00159
Sn2 0.00043 -0.00050 -0.00006
Pb1 -0.00143 -0.00031 -0.00184

Ti6 moved by -0.00630 -0.01361 0.00000; energy -139556.110455
Ti1 0.00164 -0.00245 -0.00329
Ti2 -0.00084 -0.00062 0.00188
Ti3 0.00046 -0.00028 -0.00090
Ti4 -0.00012 -0.00492 0.00184
Ti5 0.00251 0.00153 0.00218
Ti6 0.11658 0.25818 -0.00012
Br1 0.00138 -0.00132 -0.00112
Br2 0.00143 0.00018 -0.00098
Br3 -0.00182 0.00031 -0.00269
Br4 -0.02775 -0.01187 -0.03229
Br5 -0.00228 0.00151 0.00074
Br6 0.00227 0.00017 0.00260
Br7 -0.00175 -0.00321 -0.00011
Br8 -0.00076 -0.00108 -0.00082
Br9 -0.00035 0.00025 0.00109
Br10 0.00086 -0.00181 -0.00136
Br11 -0.10246 -0.14915 0.00146
Br12 0.00086 0.00067 -0.00041
Br13 -0.00197 0.00190 0.00008
Br14 -0.00005 0.00223 -0.00076
Br15 -0.00188 -0.00067 0.00265
Br16 -0.00073 -0.00061 0.00019
Br17 0.04401 -0.08288 -0.00003
Br18 0.00108 -0.00044 -0.00186
Br19 0.00169 0.00131 -0.00024
Br20 0.00149 0.00258 -0.00018
Br21 0.00009 -0.00029 -0.00156
Br22 -0.00006 -0.00066 0.00002
Br23 -0.00127 -0.00187 0.00034
Br24 -0.00055 0.00056 -0.00108
Br25 -0.00007 0.00006 -0.00064
Br26 0.00151 -0.00042 -0.00193
Br27 -0.00108 -0.00027 -0.00143
Br28 0.00134 -0.00052 0.00247
Br29 -0.00212 0.00322 -0.00016
Br30 -0.02665 -0.01154 0.03101
Br31 -0.00018 0.00083 -0.00020
Br32 0.00278 0.00393 -0.00022
Br33 -0.00123 0.00030 0.00045
Br34 -0.00084 0.00008 -0.00034
Br35 -0.00160 -0.00155 -0.00035
Br36 -0.00022 -0.00043 0.00002
Sn1 -0.00455 -0.00212 0.00186
Sn2 -0.00192 -0.00086 0.00307
Pb1 0.00309 0.00207 0.00110

Ti6 moved by 0.00630 0.00013 0.01361; energy -139556.110424
Ti1 0.00041 0.00245 0.00142
Ti2 0.00212 -0.00460 -0.00208
Ti3 -0.00071 0.00434 0.00379
Ti4 -0.00252 -0.00206 -0.00111
Ti5 0.00111 0.00117 0.00169
Ti6 -0.11826 -0.00319 -0.26046
Br1 -0.00055 0.00004 -0.00132
Br2 -0.00068 0.00009 0.00046
Br3 -0.00039 -0.00012 -0.00069
Br4 0.10432 -0.00046 0.14976
Br5 -0.00003 -0.00038 0.00124
Br6 0.00119 0.00004 0.00099
Br7 -0.00118 -0.00263 0.00055
Br8 0.00021 0.00028 -0.00194
Br9 -0.00071 0.00007 0.00164
Br10 0.00004 0.00158 -0.00025
Br11 0.02871 0.03268 0.01211
Br12 -0.00098 -0.00008 -0.00076
Br13 -0.00172 0.00143 0.00009
Br14 -0.00088 0.00052 0.00041
Br15 0.00138 0.00052 0.00003
Br16 0.00158 -0.00017 -0.00179
Br17 0.02652 -0.03023 0.01198
Br18 0.00242 -0.00056 -0.00400
Br19 0.00084 0.00089 -0.00007
Br20 0.00199 0.00309 0.00001
Br21 0.00030 0.00016 -0.00169
Br22 0.00079 -0.00197 0.00017
Br23 -0.00204 -0.00353 0.00052
Br24 -0.00140 0.00066 -0.00156
Br25 -0.00066 0.00113 -0.00243
Br26 0.00171 -0.00042 -0.00235
Br27 -0.00054 -0.00009 -0.00089
Br28 0.00065 -0.00034 0.00076
Br29 -0.00073 0.00098 -0.00027
Br30 -0.04422 0.00066 0.08380
Br31 -0.00203 0.00036 -0.00085
Br32 0.00361 0.00298 0.00015
Br33 -0.00207 0.00149 0.00385
Br34 -0.00060 0.00046 -0.00054
Br35 -0.00266 -0.00311 -0.00052
Br36 0.00038 0.00023 0.00067
Sn1 0.00160 -0.00236 0.00180
Sn2 0.00416 -0.00061 0.00294
Pb1 -0.00050 -0.00138 0.00474

Ti6 moved by -0.00630 -0.00013 -0.01361; energy -139556.110379
Ti1 0.00129 -0.00288 -0.00281
Ti2 -0.00086 -0.00071 0.00196
Ti3 0.00090 -0.00078 -0.00042
Ti4 0.00074 0.00117 0.00094
Ti5 0.00252 0.00619 -0.00271
Ti6 0.12855 0.00159 0.26872
Br1 0.00238 -0.00127 -0.00013
Br2 0.00042 -0.00079 -0.00109
Br3 -0.00178 0.00015 -0.00273
Br4 -0.10772 0.00090 -0.15571
Br5 -0.00228 0.00211 0.00009
Br6 0.00234 0.00025 0.00284
Br7 -0.00314 -0.00497 -0.00034
Br8 -0.00071 -0.00125 0.00005
Br9 -0.00078 0.00008 0.00174
Br10 0.00081 -0.00136 -0.00080
Br11 -0.03173 -0.03624 -0.01183
Br12 -0.00030 0.00039 -0.00119
Br13 -0.00076 0.00009 0.00026
Br14 0.00020 0.00049 -0.00018
Br15 0.00018 -0.00066 0.00339
Br16 -0.00076 0.00005 -0.00040
Br17 -0.02938 0.03436 -0.01202
Br18 0.00095 -0.00041 -0.00152
Br19 0.00023 0.00020 -0.00036
Br20 0.00196 0.00298 0.00001
Br21 -0.00029 -0.00115 0.00077
Br22 0.00143 -0.00308 0.00026
Br23 -0.00127 -0.00141 -0.00028
Br24 0.00087 0.00072 -0.00005
Br25 -0.00040 -0.00061 0.00123
Br26 0.00023 -0.00062 -0.00004
Br27 -0.00155 -0.00044 -0.00182
Br28 0.00131 0.00011 0.00194
Br29 -0.00201 0.00290 -0.00017
Br30 0.04364 -0.00064 -0.08536
Br31 0.00107 0.00171 0.00006
Br32 0.00028 0.00165 -0.00043
Br33 -0.00117 -0.00024 -0.00003
Br34 -0.00065 -0.00002 0.00036
Br35 -0.00164 -0.00185 -0.00041
Br36 0.00125 -0.00019 0.00192
Sn1 -0.00088 0.00105 0.00164
Sn2 -0.00573 -0.00077 0.00014
Pb1 0.00220 0.00320 -0.00551

Br1 moved by 0.01500 0.00000 0.00000; energy -139556.112049
Ti1 0.00056 -0.00067 -0.00089
Ti2 0.00100 -0.00296 -0.00046
Ti3 0.00018 0.00217 0.00133
Ti4 0.00080 -0.00002 -0.00179
Ti5 0.00269 0.00419 -0.00011
Ti6 -0.00134 -0.00071 -0.00176
Br1 -0.07297 0.07630 -0.00207
Br2 -0.00009 -0.00039 -0.00035
Br3 -0.00094 -0.00003 -0.00147
Br4 0.00392 0.00079 0.00383
Br5 -0.00111 0.00071 0.00071
Br6 0.00320 -0.00102 0.00167
Br7 -0.00246 -0.00408 -0.00006
Br8 0.00110 0.00189 -0.00068
Br9 -0.00143 -0.00079 0.00269
Br10 0.00022 0.00039 -0.00063
Br11 -0.00069 -0.00144 0.00035
Br12 -0.00077 0.00006 -0.00107
Br13 -0.00124 0.00073 0.00013
Br14 0.00412 -0.00404 -0.00336
Br15 0.00105 0.00025 0.00198
Br16 0.00170 -0.00108 -0.00075
Br17 -0.00094 0.00176 0.00018
Br18 0.00156 -0.00050 -0.00262
Br19 0.00046 0.00045 -0.00024
Br20 0.00199 0.00305 0.00003
Br21 0.00123 -0.00039 -0.00099
Br22 0.00173 -0.00087 -0.00074
Br23 -0.00158 -0.00206 0.00009
Br24 0.00346 -0.00327 0.00260
Br25 -0.00060 0.00016 -0.00073
Br26 0.00141 0.00016 -0.00022
Br27 -0.00095 -0.00030 -0.00117
Br28 0.00111 -0.00010 0.00145
Br29 -0.00129 0.00185 -0.00021
Br30 0.00067 0.00003 -0.00127
Br31 -0.00176 0.00167 -0.00052
Br32 0.00169 0.00202 -0.00009
Br33 -0.00195 0.00064 0.00199
Br34 -0.00062 0.00041 0.00006
Br35 -0.00225 -0.00263 -0.00046
Br36 0.00069 0.00000 0.00115
Sn1 0.00058 -0.00027 0.00205
Sn2 0.05839 -0.07155 0.00349
Pb1 -0.00055 -0.00047 -0.00106

Br1 moved by -0.01500 0.00000 0.00000; energy -139556.112015
Ti1 0.00113 0.00028 -0.00049
Ti2 0.00025 -0.00234 0.00032
Ti3 0.00003 0.00136 0.00207
Ti4 -0.00258 -0.00092 0.00160
Ti5 0.00099 0.00319 -0.00090
Ti6 0.00079 -0.00063 0.00047
Br1 0.07598 -0.08072 0.00068
Br2 -0.00017 -0.00030 -0.00028
Br3 -0.00121 0.00006 -0.00193
Br4 0.00039 -0.00043 0.00006
Br5 -0.00123 0.00104 0.00062
Br6 0.00037 0.00127 0.00214
Br7 -0.00188 -0.00355 0.00029
Br8 -0.00156 -0.00281 -0.00123
Br9 -0.00008 0.00095 0.00071
Br10 0.00063 -0.00018 -0.00042
Br11 -0.00199 -0.00227 0.00058
Br12 -0.00052 0.00024 -0.00088
Br13 -0.00124 0.00079 0.00023
Br14 -0.00489 0.00514 0.00371
Br15 0.00053 -0.00036 0.00141
Br16 -0.00083 0.00089 -0.00142
Br17 -0.00153 0.00244 0.00040
Br18 0.00182 -0.00047 -0.00291
Br19 0.00061 0.00064 -0.00019
Br20 0.00196 0.00301 0.00000
Br21 -0.00120 -0.00058 0.00005
Br22 0.00044 -0.00419 0.00119
Br23 -0.00172 -0.00289 0.00014
Br24 -0.00407 0.00474 -0.00429
Br25 -0.00051 0.00042 -0.00047
Br26 0.00051 -0.00122 -0.00218
Br27 -0.00114 -0.00023 -0.00154
Br28 0.00083 -0.00012 0.00122
Br29 -0.00143 0.00201 -0.00023
Br30 0.00121 -0.00006 -0.00176
Br31 0.00079 0.00037 -0.00028
Br32 0.00222 0.00265 -0.00018
Br33 -0.00132 0.00060 0.00184
Br34 -0.00063 0.00005 -0.00024
Br35 -0.00204 -0.00233 -0.00048
Br36 0.00093 0.00005 0.00141
Sn1 0.00017 -0.00108 0.00141
Sn2 -0.06109 0.07330 -0.00053
Pb1 0.00224 0.00224 0.00032

Br1 moved by 0.00630 0.01361 0.00000; energy -139556.112155
Ti1 0.00266 -0.00102 -0.00081
Ti2 0.00022 -0.00238 0.00037
Ti3 0.00003 0.00115 0.00218
Ti4 0.00028 -0.00180 -0.00087
Ti5 0.00236 0.00329 -0.00143
Ti6 -0.00010 -0.00026 -0.00074
Br1 0.04169 -0.08315 0.00179
Br2 -0.00015 -0.00027 -0.00023
Br3 -0.00115 0.00001 -0.00175
Br4 0.00348 0.00120 0.00305
Br5 -0.00131 0.00107 0.00065
Br6 0.00081 0.00066 0.00180
Br7 -0.00204 -0.00380 0.00038
Br8 0.00178 0.00160 -0.00220
Br9 -0.00099 0.00107 0.00207
Br10 0.00061 -0.00017 -0.00050
Br11 -0.00147 -0.00195 0.00051
Br12 -0.00061 0.00026 -0.00074
Br13 -0.00149 0.00110 0.00014
Br14 -0.00165 -0.00046 0.00020
Br15 0.00078 -0.00007 0.00173
Br16 -0.00066 0.00053 -0.00087
Br17 -0.00116 0.00187 0.00033
Br18 0.00179 -0.00048 -0.00301
Br19 0.00062 0.00085 -0.00016
Br20 0.00199 0.00305 0.00003
Br21 0.00015 -0.00031 -0.00078
Br22 0.00172 -0.00002 -0.00086
Br23 -0.00199 -0.00266 0.00012
Br24 -0.00152 -0.00032 -0.00091
Br25 -0.00062 0.00046 -0.00051
Br26 0.00152 0.00027 0.00040
Br27 -0.00115 -0.00026 -0.00152
Br28 0.00091 -0.00008 0.00122
Br29 -0.00203 0.00277 -0.00022
Br30 0.00085 -0.00002 -0.00142
Br31 -0.00194 0.00988 -0.00047
Br32 0.00227 0.00292 -0.00014
Br33 -0.00128 0.00062 0.00165
Br34 -0.00049 0.00013 -0.00016
Br35 -0.00196 -0.00215 -0.00049
Br36 0.00100 0.00002 0.00162
Sn1 0.00032 -0.00142 0.00119
Sn2 -0.04304 0.06751 -0.00011
Pb1 0.00093 0.00078 -0.00052

Br1 moved by -0.00630 -0.01361 0.00000; energy -139556.112162
Ti1 -0.00099 0.00060 -0.00056
Ti2 0.00104 -0.00293 -0.00051
Ti3 0.00019 0.00239 0.00122
Ti4 -0.00211 0.00089 0.00071
Ti5 0.00129 0.00409 0.00047
Ti6 -0.00042 -0.00109 -0.00053
Br1 -0.03820 0.08076 -0.00319
Br2 -0.00011 -0.00042 -0.00039
Br3 -0.00100 0.00002 -0.00165
Br4 0.00084 -0.00083 0.00084
Br5 -0.00102 0.00068 0.00068
Br6 0.00273 -0.00037 0.00204
Br7 -0.00229 -0.00382 -0.00015
Br8 -0.00219 -0.00251 0.00022
Br9 -0.00049 -0.00097 0.00130
Br10 0.00024 0.00039 -0.00055
Br11 -0.00122 -0.00176 0.00041
Br12 -0.00068 0.00004 -0.00121
Br13 -0.00098 0.00041 0.00021
Br14 0.00097 0.00144 0.00004
Br15 0.00079 -0.00004 0.00165
Br16 0.00151 -0.00067 -0.00134
Br17 -0.00132 0.00234 0.00025
Br18 0.00159 -0.00050 -0.00252
Br19 0.00045 0.00024 -0.00027
Br20 0.00197 0.00301 -0.00001
Br21 -0.00014 -0.00067 -0.00015
Br22 0.00044 -0.00508 0.00133
Br23 -0.00131 -0.00228 0.00011
Br24 0.00100 0.00168 -0.00068
Br25 -0.00049 0.00011 -0.00069
Br26 0.00039 -0.00134 -0.00284
Br27 -0.00094 -0.00027 -0.00119
Br28 0.00103 -0.00014 0.00145
Br29 -0.00070 0.00109 -0.00022
Br30 0.00103 -0.00001 -0.00161
Br31 0.00094 -0.00756 -0.00032
Br32 0.00164 0.00173 -0.00014
Br33 -0.00199 0.00061 0.00218
Br34 -0.00075 0.00031 -0.00002
Br35 -0.00233 -0.00281 -0.00045
Br36 0.00062 0.00002 0.00093
Sn1 0.00043 0.00008 0.00226
Sn2 0.03978 -0.06786 0.00311
Pb1 0.00076 0.00102 -0.00020

Br1 moved by 0.00630 0.00013 0.01361; energy -139556.112381
Ti1 0.00065 -0.00035 -0.00247
Ti2 0.00124 -0.00274 -0.00107
Ti3 0.00016 0.00216 0.00140
Ti4 -0.00084 -0.00004 -0.00062
Ti5 0.00201 0.00316 -0.00010
Ti6 -0.00049 -0.00040 -0.00182
Br1 -0.03101 0.03433 -0.01653
Br2 -0.00014 -0.00033 -0.00023
Br3 -0.00093 0.00006 -0.00154
Br4 0.00396 0.00098 0.00374
Br5 -0.00109 0.00074 0.00065
Br6 0.00259 0.00003 0.00274
Br7 -0.00159 -0.00294 0.00239
Br8 -0.00040 -0.00085 -0.00074
Br9 -0.00097 -0.00019 0.00206
Br10 0.00027 0.00039 -0.00061
Br11 -0.00125 -0.00171 0.00051
Br12 -0.00065 0.00021 -0.00099
Br13 -0.00143 0.00095 0.00009
Br14 -0.00262 0.00150 -0.00040
Br15 0.00092 -0.00023 0.00156
Br16 0.00072 -0.00076 0.00000
Br17 -0.00109 0.00183 0.00027
Br18 0.00158 -0.00051 -0.00265
Br19 0.00051 0.00058 -0.00023
Br20 0.00186 0.00281 0.00000
Br21 0.00049 -0.00075 -0.00046
Br22 0.00077 -0.00303 0.00045
Br23 -0.00161 -0.00230 0.00020
Br24 0.00521 -0.00375 0.00171
Br25 -0.00061 0.00030 -0.00066
Br26 0.00162 0.00018 -0.00011
Br27 -0.00077 -0.00029 -0.00087
Br28 0.00106 -0.00013 0.00148
Br29 -0.00132 0.00188 -0.00018
Br30 0.00051 0.00000 -0.00110
Br31 -0.00112 0.00141 -0.00197
Br32 0.00178 0.00205 -0.00013
Br33 -0.00245 0.00072 0.00427
Br34 -0.00058 0.00020 -0.00014
Br35 -0.00223 -0.00261 -0.00046
Br36 0.00098 0.00005 0.00153
Sn1 0.00049 -0.00081 0.00168
Sn2 0.02581 -0.03281 0.00936
Pb1 0.00002 0.00104 -0.00001

Br1 moved by -0.00630 -0.00013 -0.01361; energy -139556.112391
Ti1 0.00104 -0.00003 0.00107
Ti2 0.00004 -0.00256 0.00093
Ti3 0.00005 0.00137 0.00200
Ti4 -0.00094 -0.00086 0.00042
Ti5 0.00165 0.00421 -0.00092
Ti6 -0.00006 -0.00095 0.00052
Br1 0.03269 -0.03555 0.01475
Br2 -0.00012 -0.00036 -0.00040
Br3 -0.00122 -0.00004 -0.00186
Br4 0.00038 -0.00061 0.00016
Br5 -0.00124 0.00101 0.00068
Br6 0.00094 0.00026 0.00109
Br7 -0.00275 -0.00470 -0.00228
Br8 -0.00009 -0.00011 -0.00116
Br9 -0.00053 0.00033 0.00133
Br10 0.00058 -0.00016 -0.00045
Br11 -0.00143 -0.00200 0.00041
Br12 -0.00064 0.00009 -0.00097
Br13 -0.00104 0.00057 0.00026
Br14 0.00196 -0.00051 0.00063
Br15 0.00066 0.00011 0.00182
Br16 0.00012 0.00059 -0.00217
Br17 -0.00139 0.00237 0.00031
Br18 0.00180 -0.00046 -0.00287
Br19 0.00057 0.00051 -0.00020
Br20 0.00209 0.00324 0.00002
Br21 -0.00048 -0.00023 -0.00047
Br22 0.00145 -0.00201 -0.00003
Br23 -0.00170 -0.00266 0.00003
Br24 -0.00585 0.00522 -0.00338
Br25 -0.00049 0.00027 -0.00055
Br26 0.00029 -0.00124 -0.00231
Br27 -0.00132 -0.00024 -0.00184
Br28 0.00088 -0.00009 0.00120
Br29 -0.00141 0.00198 -0.00026
Br30 0.00137 -0.00003 -0.00193
Br31 0.00014 0.00063 0.00118
Br32 0.00213 0.00260 -0.00015
Br33 -0.00084 0.00052 -0.00033
Br34 -0.00067 0.00024 -0.00005
Br35 -0.00206 -0.00235 -0.00047
Br36 0.00063 0.00000 0.00103
Sn1 0.00026 -0.00054 0.00178
Sn2 -0.02713 0.03144 -0.00586
Pb1 0.00167 0.00075 -0.00071

Br2 moved by 0.01500 0.00000 0.00000; energy -139556.112005
Ti1 0.00100 -0.00046 -0.00029
Ti2 0.00107 -0.00313 -0.00035
Ti3 -0.00020 0.00171 0.00131
Ti4 -0.00227 -0.00055 -0.00113
Ti5 0.00267 0.00415 0.00007
Ti6 -0.00138 -0.00188 -0.00072
Br1 0.00094 -0.00065 -0.00076
Br2 -0.07814 -0.00038 0.08174
Br3 0.00067 -0.00059 0.00032
Br4 0.00282 0.00003 0.00239
Br5 0.00024 0.00117 -0.00036
Br6 0.00165 0.00017 0.00175
Br7 -0.00230 -0.00396 0.00008
Br8 -0.00029 -0.00033 -0.00099
Br9 -0.00089 0.00008 0.00176
Br10 0.00006 0.00024 -0.00051
Br11 0.00052 0.00016 0.00111
Br12 -0.00196 0.00009 -0.00014
Br13 -0.00083 0.00162 0.00076
Br14 -0.00039 0.00042 0.00000
Br15 0.00062 0.00005 0.00155
Br16 0.00045 -0.00003 -0.00124
Br17 -0.00155 0.00240 0.00033
Br18 0.00177 -0.00048 -0.00287
Br19 0.00424 0.00393 -0.00427
Br20 0.00208 0.00324 -0.00002
Br21 0.00126 -0.00170 0.00092
Br22 0.00177 -0.00300 0.00009
Br23 -0.00160 -0.00241 0.00009
Br24 -0.00033 0.00068 -0.00088
Br25 0.00361 -0.00303 -0.00465
Br26 0.00099 -0.00056 -0.00126
Br27 -0.00106 -0.00025 -0.00137
Br28 0.00103 -0.00012 0.00174
Br29 -0.00149 0.00206 -0.00024
Br30 0.00123 -0.00013 -0.00186
Br31 -0.00062 0.00094 -0.00044
Br32 0.00229 0.00284 -0.00020
Br33 -0.00185 0.00054 0.00223
Br34 -0.00103 0.00078 -0.00132
Br35 -0.00089 -0.00278 -0.00147
Br36 0.00053 -0.00009 0.00102
Sn1 0.06372 0.00029 -0.07424
Sn2 -0.00058 -0.00041 0.00187
Pb1 0.00240 -0.00062 0.00047

Br2 moved by -0.01500 0.00000 0.00000; energy -139556.112016
Ti1 0.00069 0.00007 -0.00108
Ti2 0.00020 -0.00217 0.00020
Ti3 0.00042 0.00182 0.00209
Ti4 0.00048 -0.00035 0.00096
Ti5 0.00099 0.00327 -0.00104
Ti6 0.00085 0.00054 -0.00057
Br1 0.00086 -0.00057 -0.00069
Br2 0.07655 -0.00033 -0.07908
Br3 -0.00286 0.00065 -0.00376
Br4 0.00145 0.00030 0.00146
Br5 -0.00262 0.00056 0.00173
Br6 0.00188 0.00012 0.00207
Br7 -0.00204 -0.00367 0.00013
Br8 -0.00018 -0.00062 -0.00093
Br9 -0.00059 0.00008 0.00162
Br10 0.00078 -0.00001 -0.00055
Br11 -0.00325 -0.00392 -0.00021
Br12 0.00065 0.00022 -0.00179
Br13 -0.00162 -0.00010 -0.00039
Br14 -0.00030 0.00059 0.00025
Br15 0.00095 -0.00017 0.00182
Br16 0.00038 -0.00011 -0.00096
Br17 -0.00093 0.00180 0.00025
Br18 0.00160 -0.00049 -0.00264
Br19 -0.00308 -0.00274 0.00375
Br20 0.00187 0.00282 0.00004
Br21 -0.00121 0.00069 -0.00182
Br22 0.00045 -0.00204 0.00033
Br23 -0.00171 -0.00255 0.00014
Br24 -0.00020 0.00070 -0.00072
Br25 -0.00463 0.00350 0.00336
Br26 0.00096 -0.00048 -0.00114
Br27 -0.00103 -0.00028 -0.00133
Br28 0.00091 -0.00011 0.00094
Br29 -0.00124 0.00181 -0.00020
Br30 0.00064 0.00010 -0.00117
Br31 -0.00036 0.00113 -0.00035
Br32 0.00162 0.00181 -0.00008
Br33 -0.00143 0.00069 0.00163
Br34 -0.00019 -0.00034 0.00113
Br35 -0.00345 -0.00215 0.00058
Br36 0.00109 0.00011 0.00154
Sn1 -0.06169 -0.00159 0.07446
Sn2 -0.00094 -0.00098 0.00119
Pb1 -0.00073 0.00240 -0.00116

Br2 moved by 0.00630 0.01361 0.00000; energy -139556.112382
Ti1 0.00089 -0.00049 -0.00027
Ti2 0.00126 -0.00367 -0.00013
Ti3 -0.00008 -0.00004 0.00155
Ti4 -0.00158 -0.00008 -0.00013
Ti5 0.00202 0.00410 -0.00101
Ti6 -0.00047 -0.00183 -0.00035
Br1 0.00088 -0.00054 -0.00071
Br2 -0.03259 -0.01510 0.03456
Br3 -0.00117 0.00020 -0.00171
Br4 0.00223 0.00022 0.00207
Br5 -0.00083 0.00198 -0.00004
Br6 0.00167 0.00016 0.00177
Br7 -0.00200 -0.00357 0.00013
Br8 -0.00020 -0.00042 -0.00096
Br9 -0.00063 0.00005 0.00157
Br10 -0.00039 0.00239 -0.00046
Br11 0.00050 -0.00001 0.00129
Br12 -0.00127 -0.00149 -0.00069
Br13 -0.00067 0.00176 0.00078
Br14 -0.00041 0.00044 0.00014
Br15 0.00070 0.00000 0.00150
Br16 0.00050 -0.00009 -0.00124
Br17 -0.00167 0.00252 0.00030
Br18 0.00173 -0.00045 -0.00282
Br19 0.00609 0.00309 -0.00474
Br20 0.00225 0.00351 -0.00002
Br21 -0.00058 -0.00020 -0.00088
Br22 0.00159 -0.00278 0.00005
Br23 -0.00157 -0.00234 0.00009
Br24 -0.00029 0.00067 -0.00076
Br25 -0.00270 -0.00026 0.00029
Br26 0.00077 -0.00060 -0.00101
Br27 -0.00117 -0.00028 -0.00158
Br28 0.00100 -0.00003 0.00151
Br29 -0.00147 0.00203 -0.00025
Br30 0.00110 -0.00004 -0.00179
Br31 -0.00051 0.00102 -0.00034
Br32 0.00198 0.00234 -0.00021
Br33 -0.00180 0.00055 0.00220
Br34 -0.00073 0.00052 -0.00046
Br35 -0.00134 -0.00163 -0.00062
Br36 0.00136 0.00252 0.00214
Sn1 0.02721 0.00626 -0.03038
Sn2 -0.00063 -0.00071 0.00137
Pb1 0.00101 0.00033 0.00025

Br2 moved by -0.00630 -0.01361 0.00000; energy -139556.112391
Ti1 0.00080 0.00010 -0.00111
Ti2 -0.00001 -0.00162 -0.00001
Ti3 0.00030 0.00360 0.00184
Ti4 -0.00022 -0.00083 -0.00005
Ti5 0.00166 0.00333 0.00004
Ti6 -0.00006 0.00049 -0.00093
Br1 0.00092 -0.00068 -0.00075
Br2 0.03245 0.01474 -0.03518
Br3 -0.00098 -0.00018 -0.00168
Br4 0.00203 0.00011 0.00177
Br5 -0.00152 -0.00025 0.00140
Br6 0.00186 0.00013 0.00206
Br7 -0.00235 -0.00407 0.00009
Br8 -0.00029 -0.00053 -0.00095
Br9 -0.00086 0.00010 0.00182
Br10 0.00126 -0.00227 -0.00060
Br11 -0.00325 -0.00375 -0.00041
Br12 -0.00003 0.00179 -0.00123
Br13 -0.00177 -0.00022 -0.00041
Br14 -0.00028 0.00057 0.00010
Br15 0.00087 -0.00011 0.00189
Br16 0.00033 -0.00005 -0.00095
Br17 -0.00080 0.00168 0.00028
Br18 0.00165 -0.00052 -0.00271
Br19 -0.00489 -0.00194 0.00423
Br20 0.00170 0.00254 0.00004
Br21 0.00058 -0.00077 -0.00006
Br22 0.00063 -0.00226 0.00037
Br23 -0.00174 -0.00262 0.00014
Br24 -0.00024 0.00071 -0.00084
Br25 0.00157 0.00084 -0.00148
Br26 0.00117 -0.00044 -0.00139
Br27 -0.00092 -0.00025 -0.00112
Br28 0.00094 -0.00020 0.00117
Br29 -0.00125 0.00183 -0.00019
Br30 0.00078 0.00001 -0.00124
Br31 -0.00048 0.00105 -0.00045
Br32 0.00193 0.00233 -0.00007
Br33 -0.00147 0.00069 0.00164
Br34 -0.00050 -0.00008 0.00029
Br35 -0.00296 -0.00334 -0.00031
Br36 0.00026 -0.00236 0.00043
Sn1 -0.02665 -0.00805 0.03383
Sn2 -0.00088 -0.00068 0.00168
Pb1 0.00066 0.00147 -0.00098

Br2 moved by 0.00630 0.00013 0.01361; energy -139556.112171
Ti1 0.00079 0.00028 -0.00132
Ti2 0.00025 -0.00222 0.00019
Ti3 0.00189 0.00160 0.00092
Ti4 -0.00096 -0.00040 -0.00002
Ti5 0.00232 0.00281 -0.00090
Ti6 -0.00013 -0.00082 -0.00018
Br1 0.00089 -0.00053 -0.00065
Br2 0.03952 0.00059 -0.07954
Br3 0.00027 -0.00095 -0.00054
Br4 0.00201 0.00021 0.00183
Br5 -0.00231 0.00108 0.00129
Br6 0.00195 0.00013 0.00224
Br7 -0.00198 -0.00348 0.00011
Br8 -0.00026 -0.00038 -0.00080
Br9 -0.00069 0.00002 0.00160
Br10 0.00076 -0.00016 -0.00052
Br11 0.00006 -0.00066 0.00151
Br12 -0.00217 0.00013 0.00809
Br13 -0.00077 0.00221 0.00085
Br14 -0.00040 0.00062 0.00030
Br15 0.00084 -0.00012 0.00213
Br16 0.00026 -0.00009 -0.00089
Br17 -0.00135 0.00221 0.00029
Br18 0.00104 -0.00046 -0.00195
Br19 -0.00065 0.00047 -0.00124
Br20 0.00186 0.00287 0.00002
Br21 0.00211 -0.00219 0.00189
Br22 0.00113 -0.00263 0.00027
Br23 -0.00174 -0.00260 0.00014
Br24 -0.00018 0.00078 -0.00049
Br25 -0.00172 0.00024 -0.00153
Br26 0.00072 -0.00055 -0.00087
Br27 -0.00104 -0.00025 -0.00134
Br28 0.00061 -0.00011 0.00113
Br29 -0.00127 0.00170 -0.00020
Br30 0.00104 0.00003 -0.00178
Br31 -0.00044 0.00130 -0.00029
Br32 0.00198 0.00234 -0.00019
Br33 -0.00146 0.00064 0.00165
Br34 -0.00110 0.00063 0.00150
Br35 -0.00310 -0.00256 0.00012
Br36 0.00095 0.00031 0.00132
Sn1 -0.04023 -0.00135 0.06752
Sn2 -0.00084 -0.00129 0.00077
Pb1 0.00152 0.00064 -0.00246

Br2 moved by -0.00630 -0.00013 -0.01361; energy -139556.112180
Ti1 0.00090 -0.00068 -0.00007
Ti2 0.00101 -0.00308 -0.00032
Ti3 -0.00165 0.00193 0.00250
Ti4 -0.00084 -0.00051 -0.00018
Ti5 0.00136 0.00457 -0.00008
Ti6 -0.00043 -0.00055 -0.00109
Br1 0.00092 -0.00069 -0.00081
Br2 -0.04145 -0.00128 0.08000
Br3 -0.00247 0.00102 -0.00288
Br4 0.00226 0.00012 0.00203
Br5 -0.00005 0.00068 0.00003
Br6 0.00158 0.00016 0.00160
Br7 -0.00236 -0.00415 0.00011
Br8 -0.00022 -0.00057 -0.00111
Br9 -0.00081 0.00013 0.00179
Br10 0.00009 0.00039 -0.00054
Br11 -0.00279 -0.00309 -0.00062
Br12 0.00090 0.00017 -0.01030
Br13 -0.00167 -0.00064 -0.00048
Br14 -0.00028 0.00039 -0.00005
Br15 0.00073 0.00001 0.00124
Br16 0.00057 -0.00006 -0.00130
Br17 -0.00113 0.00199 0.00030
Br18 0.00233 -0.00051 -0.00358
Br19 0.00172 0.00061 0.00083
Br20 0.00209 0.00319 0.00001
Br21 -0.00202 0.00116 -0.00277
Br22 0.00109 -0.00241 0.00015
Br23 -0.00157 -0.00236 0.00009
Br24 -0.00035 0.00061 -0.00111
Br25 0.00061 0.00034 0.00034
Br26 0.00122 -0.00049 -0.00152
Br27 -0.00105 -0.00028 -0.00137
Br28 0.00132 -0.00011 0.00153
Br29 -0.00146 0.00217 -0.00024
Br30 0.00085 -0.00006 -0.00126
Br31 -0.00054 0.00077 -0.00050
Br32 0.00193 0.00232 -0.00009
Br33 -0.00181 0.00060 0.00220
Br34 -0.00016 -0.00017 -0.00163
Br35 -0.00121 -0.00241 -0.00106
Br36 0.00066 -0.00027 0.00122
Sn1 0.04268 0.00002 -0.06499
Sn2 -0.00068 -0.00009 0.00227
Pb1 0.00019 0.00112 0.00172

Br3 moved by 0.01500 0.00000 0.00000; energy -139556.111991
Ti1 -0.00010 0.00023 0.00030
Ti2 0.00139 -0.00346 -0.00096
Ti3 0.00120 0.00311 0.00033
Ti4 0.06997 0.00056 0.08009
Ti5 0.00165 0.00397 -0.00190
Ti6 0.00029 -0.00012 -0.00014
Br1 0.00104 -0.00076 -0.00063
Br2 0.00166 -0.00129 0.00041
Br3 -0.07872 0.00034 -0.08605
Br4 0.00188 0.00025 0.00153
Br5 -0.00101 0.00063 0.00072
Br6 0.00149 0.00011 0.00175
Br7 -0.00216 -0.00380 0.00014
Br8 -0.00020 -0.00039 -0.00090
Br9 -0.00907 0.00003 0.00446
Br10 0.00019 0.00042 -0.00052
Br11 -0.00177 -0.00225 0.00045
Br12 0.00199 -0.00153 -0.00230
Br13 -0.00108 0.00055 0.00023
Br14 -0.00033 0.00037 0.00014
Br15 0.00080 0.00022 0.00200
Br16 0.00166 0.00017 -0.00273
Br17 -0.00112 0.00184 0.00031
Br18 0.00125 -0.00053 -0.00209
Br19 0.00078 0.00093 -0.00013
Br20 0.00254 0.00239 -0.00062
Br21 -0.00007 -0.00045 -0.00020
Br22 0.00585 -0.00721 0.00220
Br23 -0.00137 -0.00221 0.00014
Br24 -0.00017 0.00068 -0.00064
Br25 -0.00021 0.00014 -0.00071
Br26 0.00052 -0.00051 -0.00062
Br27 -0.00088 -0.00021 -0.00108
Br28 0.00168 0.00058 0.00077
Br29 -0.00100 0.00138 -0.00017
Br30 0.00097 -0.00003 -0.00157
Br31 -0.00046 0.00096 -0.00052
Br32 0.00661 0.00707 0.00182
Br33 -0.00210 0.00109 0.00241
Br34 -0.00075 0.00046 0.00017
Br35 -0.00264 -0.00325 -0.00009
Br36 0.00167 0.00022 0.00235
Sn1 -0.00190 -0.00059 0.00174
Sn2 -0.00101 -0.00035 0.00136
Pb1 0.00102 0.00025 -0.00123

Br3 moved by -0.01500 0.00000 0.00000; energy -139556.112018
Ti1 0.00178 -0.00062 -0.00166
Ti2 -0.00010 -0.00180 0.00082
Ti3 -0.00095 0.00044 0.00312
Ti4 -0.07299 -0.00149 -0.08355
Ti5 0.00200 0.00342 0.00090
Ti6 -0.00084 -0.00124 -0.00114
Br1 0.00076 -0.00046 -0.00082
Br2 -0.00187 0.00056 -0.00100
Br3 0.07766 -0.00023 0.08606
Br4 0.00240 0.00009 0.00233
Br5 -0.00133 0.00113 0.00061
Br6 0.00203 0.00019 0.00207
Br7 -0.00218 -0.00383 0.00008
Br8 -0.00028 -0.00057 -0.00102
Br9 0.00768 0.00012 -0.00106
Br10 0.00067 -0.00022 -0.00053
Br11 -0.00091 -0.00144 0.00048
Br12 -0.00321 0.00177 0.00029
Br13 -0.00138 0.00097 0.00013
Br14 -0.00036 0.00064 0.00011
Br15 0.00077 -0.00034 0.00138
Br16 -0.00079 -0.00029 0.00049
Br17 -0.00136 0.00237 0.00027
Br18 0.00213 -0.00044 -0.00345
Br19 0.00031 0.00016 -0.00030
Br20 0.00138 0.00365 0.00065
Br21 0.00008 -0.00053 -0.00073
Br22 -0.00368 0.00219 -0.00185
Br23 -0.00194 -0.00274 0.00008
Br24 -0.00036 0.00070 -0.00096
Br25 -0.00089 0.00043 -0.00050
Br26 0.00142 -0.00053 -0.00176
Br27 -0.00122 -0.00032 -0.00164
Br28 0.00022 -0.00082 0.00189
Br29 -0.00172 0.00248 -0.00027
Br30 0.00091 0.00000 -0.00146
Br31 -0.00052 0.00111 -0.00027
Br32 -0.00275 -0.00244 -0.00217
Br33 -0.00118 0.00013 0.00144
Br34 -0.00049 -0.00002 -0.00036
Br35 -0.00167 -0.00173 -0.00085
Br36 -0.00002 -0.00016 0.00024
Sn1 0.00261 -0.00076 0.00171
Sn2 -0.00051 -0.00103 0.00169
Pb1 0.00067 0.00154 0.00052

Br3 moved by 0.00630 0.01361 0.00000; energy -139556.112376
Ti1 0.00037 0.00004 -0.00004
Ti2 0.00099 -0.00252 -0.00070
Ti3 0.00090 0.00247 0.00104
Ti4 0.03019 0.01290 0.03511
Ti5 0.00190 0.00383 -0.00085
Ti6 -0.00024 -0.00067 -0.00047
Br1 0.00092 -0.00065 -0.00062
Br2 0.00005 -0.00028 -0.00075
Br3 -0.03374 -0.01553 -0.03889
Br4 0.00210 0.00021 0.00190
Br5 -0.00113 0.00077 0.00075
Br6 0.00160 0.00017 0.00174
Br7 -0.00221 -0.00386 0.00012
Br8 -0.00020 -0.00041 -0.00091
Br9 -0.00447 -0.00007 0.00292
Br10 0.00025 0.00033 -0.00052
Br11 -0.00122 -0.00094 0.00052
Br12 -0.00087 0.00008 -0.00101
Br13 -0.00120 0.00071 0.00019
Br14 -0.00032 0.00043 0.00014
Br15 0.00084 0.00001 0.00182
Br16 0.00152 0.00034 -0.00237
Br17 -0.00123 0.00206 0.00030
Br18 0.00149 -0.00051 -0.00250
Br19 0.00066 0.00074 -0.00023
Br20 0.00164 0.00332 0.00015
Br21 -0.00005 -0.00048 -0.00032
Br22 0.00139 -0.00635 -0.00313
Br23 -0.00151 -0.00233 0.00011
Br24 -0.00023 0.00071 -0.00073
Br25 -0.00043 0.00019 -0.00069
Br26 0.00083 -0.00052 -0.00100
Br27 -0.00089 -0.00029 -0.00117
Br28 0.00188 0.00076 0.00040
Br29 -0.00117 0.00158 -0.00022
Br30 0.00100 -0.00005 -0.00164
Br31 -0.00048 0.00107 -0.00046
Br32 0.00580 0.00272 0.00476
Br33 -0.00228 0.00295 0.00271
Br34 -0.00070 0.00033 0.00007
Br35 -0.00239 -0.00283 -0.00023
Br36 0.00133 0.00033 0.00174
Sn1 -0.00076 -0.00057 0.00234
Sn2 -0.00084 -0.00074 0.00146
Pb1 0.00087 0.00058 -0.00086

Br3 moved by -0.00630 -0.01361 0.00000; energy -139556.112392
Ti1 0.00132 -0.00043 -0.00132
Ti2 0.00028 -0.00278 0.00055
Ti3 -0.00067 0.00108 0.00238
Ti4 -0.03164 -0.01338 -0.03512
Ti5 0.00176 0.00356 -0.00014
Ti6 -0.00031 -0.00070 -0.00081
Br1 0.00088 -0.00057 -0.00084
Br2 -0.00031 -0.00041 0.00012
Br3 0.03139 0.01509 0.03537
Br4 0.00218 0.00012 0.00195
Br5 -0.00120 0.00098 0.00058
Br6 0.00192 0.00012 0.00208
Br7 -0.00213 -0.00377 0.00010
Br8 -0.00028 -0.00054 -0.00100
Br9 0.00296 0.00021 0.00052
Br10 0.00060 -0.00010 -0.00054
Br11 -0.00146 -0.00281 0.00040
Br12 -0.00043 0.00022 -0.00095
Br13 -0.00127 0.00081 0.00016
Br14 -0.00037 0.00058 0.00010
Br15 0.00073 -0.00012 0.00156
Br16 -0.00065 -0.00047 0.00013
Br17 -0.00126 0.00215 0.00028
Br18 0.00188 -0.00046 -0.00303
Br19 0.00042 0.00035 -0.00020
Br20 0.00231 0.00273 -0.00013
Br21 0.00005 -0.00050 -0.00060
Br22 0.00083 0.00128 0.00356
Br23 -0.00180 -0.00262 0.00011
Br24 -0.00030 0.00067 -0.00087
Br25 -0.00067 0.00038 -0.00052
Br26 0.00111 -0.00051 -0.00139
Br27 -0.00120 -0.00024 -0.00154
Br28 0.00001 -0.00101 0.00229
Br29 -0.00155 0.00228 -0.00022
Br30 0.00088 0.00002 -0.00140
Br31 -0.00051 0.00100 -0.00033
Br32 -0.00201 0.00193 -0.00519
Br33 -0.00101 -0.00160 0.00116
Br34 -0.00054 0.00011 -0.00025
Br35 -0.00192 -0.00214 -0.00070
Br36 0.00032 -0.00027 0.00084
Sn1 0.00149 -0.00078 0.00113
Sn2 -0.00068 -0.00064 0.00159
Pb1 0.00081 0.00121 0.00013

Br3 moved by 0.00630 0.00013 0.01361; energy -139556.111123
Ti1 -0.00051 0.00046 0.00060
Ti2 0.00093 -0.00419 -0.00114
Ti3 0.00064 0.00289 -0.00054
Ti4 0.10005 0.00100 0.14763
Ti5 0.00141 0.00423 -0.00317
Ti6 0.00067 0.00022 0.00025
Br1 0.00117 -0.00082 -0.00062
Br2 0.00249 -0.00163 0.00031
Br3 -0.10844 -0.00099 -0.16116
Br4 0.00168 0.00036 0.00122
Br5 -0.00089 0.00049 0.00071
Br6 0.00149 0.00003 0.00181
Br7 -0.00214 -0.00379 0.00017
Br8 -0.00019 -0.00033 -0.00083
Br9 -0.00684 0.00019 0.01113
Br10 0.00002 0.00072 -0.00054
Br11 -0.00213 -0.00242 0.00047
Br12 0.00039 -0.00059 -0.00132
Br13 -0.00090 0.00034 0.00028
Br14 -0.00032 0.00022 0.00015
Br15 0.00083 0.00035 0.00222
Br16 0.00099 -0.00042 -0.00227
Br17 -0.00102 0.00167 0.00034
Br18 0.00098 -0.00053 -0.00160
Br19 0.00115 0.00103 -0.00014
Br20 0.00164 0.00423 0.00031
Br21 -0.00010 -0.00037 0.00004
Br22 0.00750 -0.01196 -0.00066
Br23 -0.00129 -0.00216 0.00017
Br24 -0.00009 0.00067 -0.00052
Br25 0.00006 0.00002 -0.00084
Br26 0.00018 -0.00053 -0.00012
Br27 -0.00068 -0.00023 -0.00082
Br28 0.00077 -0.00050 0.00297
Br29 -0.00085 0.00121 -0.00018
Br30 0.00102 -0.00001 -0.00163
Br31 -0.00045 0.00093 -0.00056
Br32 0.00817 0.01172 -0.00100
Br33 -0.00224 0.00140 0.00241
Br34 -0.00079 0.00071 0.00034
Br35 -0.00276 -0.00331 0.00119
Br36 0.00209 0.00014 0.00309
Sn1 -0.00352 -0.00008 0.00260
Sn2 -0.00125 -0.00009 0.00120
Pb1 0.00111 -0.00025 -0.00198

Br3 moved by -0.00630 -0.00013 -0.01361; energy -139556.111124
Ti1 0.00223 -0.00086 -0.00202
Ti2 0.00033 -0.00111 0.00101
Ti3 -0.00039 0.00066 0.00397
Ti4 -0.10911 -0.00198 -0.15752
Ti5 0.00225 0.00316 0.00218
Ti6 -0.00122 -0.00159 -0.00154
Br1 0.00064 -0.00041 -0.00083
Br2 -0.00268 0.00089 -0.00091
Br3 0.11352 0.00112 0.16729
Br4 0.00260 -0.00003 0.00264
Br5 -0.00144 0.00126 0.00062
Br6 0.00204 0.00026 0.00202
Br7 -0.00219 -0.00384 0.00004
Br8 -0.00029 -0.00062 -0.00108
Br9 0.00546 -0.00003 -0.00791
Br10 0.00084 -0.00051 -0.00052
Br11 -0.00054 -0.00126 0.00046
Br12 -0.00173 0.00091 -0.00066
Br13 -0.00156 0.00117 0.00007
Br14 -0.00037 0.00079 0.00010
Br15 0.00075 -0.00047 0.00116
Br16 -0.00019 0.00027 0.00012
Br17 -0.00147 0.00254 0.00024
Br18 0.00240 -0.00044 -0.00392
Br19 -0.00008 0.00006 -0.00030
Br20 0.00231 0.00182 -0.00029
Br21 0.00011 -0.00061 -0.00097
Br22 -0.00535 0.00708 0.00116
Br23 -0.00202 -0.00281 0.00006
Br24 -0.00044 0.00071 -0.00108
Br25 -0.00117 0.00056 -0.00037
Br26 0.00176 -0.00051 -0.00227
Br27 -0.00142 -0.00030 -0.00190
Br28 0.00116 0.00029 -0.00032
Br29 -0.00189 0.00267 -0.00026
Br30 0.00087 -0.00002 -0.00141
Br31 -0.00053 0.00114 -0.00023
Br32 -0.00432 -0.00722 0.00079
Br33 -0.00102 -0.00018 0.00141
Br34 -0.00045 -0.00027 -0.00052
Br35 -0.00155 -0.00167 -0.00203
Br36 -0.00044 -0.00008 -0.00050
Sn1 0.00428 -0.00126 0.00092
Sn2 -0.00027 -0.00129 0.00185
Pb1 0.00057 0.00204 0.00126

Br4 moved by 0.01500 0.00000 0.00000; energy -139556.112013
Ti1 0.00149 -0.00096 -0.00144
Ti2 -0.00037 -0.00214 0.00095
Ti3 0.00031 0.00113 0.00106
Ti4 -0.00026 0.00018 0.00032
Ti5 0.00199 0.00429 -0.00124
Ti6 0.07408 -0.00164 0.08374
Br1 0.00264 0.00001 0.00040
Br2 0.00055 -0.00055 -0.00076
Br3 -0.00134 0.00009 -0.00209
Br4 -0.07932 0.00047 -0.08840
Br5 -0.00140 0.00125 0.00072
Br6 0.00191 0.00018 0.00216
Br7 -0.00236 -0.00413 0.00019
Br8 -0.00049 -0.00090 -0.00027
Br9 -0.00075 0.00006 0.00171
Br10 0.00084 -0.00049 -0.00045
Br11 0.00362 0.00287 0.00220
Br12 -0.00040 0.00021 -0.00096
Br13 -0.00111 0.00059 0.00021
Br14 -0.00028 0.00051 -0.00028
Br15 0.00146 0.00068 0.00134
Br16 0.00003 0.00028 -0.00067
Br17 0.00354 -0.00282 0.00222
Br18 0.00148 -0.00047 -0.00241
Br19 0.00036 0.00028 -0.00023
Br20 0.00226 0.00329 0.00005
Br21 -0.00020 -0.00068 -0.00002
Br22 0.00125 -0.00279 0.00024
Br23 -0.00124 -0.00284 -0.00030
Br24 0.00005 0.00070 -0.00063
Br25 0.00079 -0.00143 -0.00028
Br26 0.00075 -0.00055 -0.00084
Br27 -0.00131 -0.00031 -0.00154
Br28 0.00108 -0.00004 0.00159
Br29 -0.00158 0.00224 -0.00020
Br30 -0.00779 0.00040 0.00126
Br31 0.00120 0.00060 0.00052
Br32 0.00145 0.00186 -0.00017
Br33 -0.00021 0.00098 0.00018
Br34 -0.00066 0.00011 0.00002
Br35 -0.00200 -0.00232 -0.00045
Br36 0.00096 -0.00007 0.00159
Sn1 -0.00049 0.00048 0.00140
Sn2 -0.00244 -0.00074 0.00161
Pb1 0.00191 0.00216 -0.00203

Br4 moved by -0.01500 0.00000 0.00000; energy -139556.111955
Ti1 0.00018 0.00053 0.00006
Ti2 0.00165 -0.00316 -0.00112
Ti3 -0.00009 0.00240 0.00234
Ti4 -0.00153 -0.00108 -0.00050
Ti5 0.00168 0.00310 0.00025
Ti6 -0.07326 0.00025 -0.08162
Br1 -0.00089 -0.00126 -0.00190
Br2 -0.00083 -0.00013 0.00015
Br3 -0.00082 -0.00006 -0.00131
Br4 0.08237 -0.00013 0.08877
Br5 -0.00094 0.00051 0.00061
Br6 0.00162 0.00011 0.00168
Br7 -0.00198 -0.00350 0.00003
Br8 0.00002 -0.00005 -0.00164
Br9 -0.00074 0.00009 0.00168
Br10 0.00001 0.00071 -0.00061
Br11 -0.00624 -0.00655 -0.00120
Br12 -0.00089 0.00010 -0.00100
Br13 -0.00136 0.00093 0.00014
Br14 -0.00041 0.00050 0.00053
Br15 0.00015 -0.00077 0.00205
Br16 0.00080 -0.00041 -0.00152
Br17 -0.00596 0.00700 -0.00157
Br18 0.00189 -0.00050 -0.00312
Br19 0.00072 0.00082 -0.00021
Br20 0.00169 0.00276 -0.00002
Br21 0.00020 -0.00030 -0.00090
Br22 0.00097 -0.00225 0.00018
Br23 -0.00204 -0.00210 0.00052
Br24 -0.00059 0.00068 -0.00097
Br25 -0.00194 0.00206 -0.00092
Br26 0.00120 -0.00049 -0.00155
Br27 -0.00077 -0.00022 -0.00117
Br28 0.00086 -0.00019 0.00108
Br29 -0.00116 0.00164 -0.00024
Br30 0.00957 -0.00042 -0.00431
Br31 -0.00223 0.00150 -0.00135
Br32 0.00245 0.00279 -0.00011
Br33 -0.00311 0.00023 0.00372
Br34 -0.00057 0.00033 -0.00020
Br35 -0.00229 -0.00264 -0.00048
Br36 0.00066 0.00011 0.00097
Sn1 0.00125 -0.00185 0.00207
Sn2 0.00095 -0.00065 0.00145
Pb1 -0.00026 -0.00038 0.00127

Br4 moved by 0.00630 0.01361 0.00000; energy -139556.112397
Ti1 0.00115 -0.00009 -0.00124
Ti2 0.00015 -0.00240 0.00055
Ti3 0.00013 0.00149 0.00134
Ti4 -0.00084 -0.00038 0.00002
Ti5 0.00194 0.00389 -0.00070
Ti6 0.02989 0.01135 0.03340
Br1 0.00217 0.00040 0.00026
Br2 0.00004 -0.00032 -0.00040
Br3 -0.00111 0.00006 -0.00170
Br4 -0.03140 -0.01504 -0.03490
Br5 -0.00127 0.00101 0.00070
Br6 0.00189 0.00011 0.00205
Br7 -0.00223 -0.00395 0.00013
Br8 -0.00034 -0.00061 -0.00055
Br9 -0.00070 0.00004 0.00160
Br10 0.00063 -0.00024 -0.00051
Br11 0.00262 -0.00176 0.00527
Br12 -0.00062 0.00019 -0.00106
Br13 -0.00121 0.00072 0.00018
Br14 -0.00033 0.00060 -0.00003
Br15 0.00202 0.00091 0.00095
Br16 -0.00016 0.00198 -0.00039
Br17 -0.00111 -0.00156 -0.00304
Br18 0.00160 -0.00048 -0.00260
Br19 0.00050 0.00046 -0.00024
Br20 0.00212 0.00318 0.00001
Br21 -0.00009 -0.00056 -0.00027
Br22 0.00113 -0.00257 0.00022
Br23 -0.00186 -0.00225 0.00020
Br24 -0.00015 0.00075 -0.00074
Br25 -0.00095 0.00058 -0.00019
Br26 0.00090 -0.00053 -0.00108
Br27 -0.00119 -0.00024 -0.00153
Br28 0.00106 -0.00013 0.00145
Br29 -0.00152 0.00213 -0.00020
Br30 -0.00244 -0.00010 -0.00029
Br31 -0.00029 0.00148 -0.00044
Br32 0.00205 0.00354 -0.00009
Br33 -0.00039 0.00114 0.00059
Br34 -0.00066 0.00016 -0.00001
Br35 -0.00207 -0.00239 -0.00045
Br36 0.00083 -0.00007 0.00139
Sn1 0.00009 -0.00061 0.00187
Sn2 -0.00139 -0.00131 0.00157
Pb1 0.00141 0.00144 -0.00109

Br4 moved by -0.00630 -0.01361 0.00000; energy -139556.112363
Ti1 0.00053 -0.00030 -0.00012
Ti2 0.00112 -0.00290 -0.00071
Ti3 0.00008 0.00204 0.00207
Ti4 -0.00095 -0.00051 -0.00021
Ti5 0.00172 0.00350 -0.00028
Ti6 -0.03080 -0.01313 -0.03492
Br1 -0.00042 -0.00165 -0.00176
Br2 -0.00030 -0.00037 -0.00023
Br3 -0.00104 -0.00003 -0.00170
Br4 0.03593 0.01583 0.03896
Br5 -0.00106 0.00074 0.00063
Br6 0.00163 0.00018 0.00177
Br7 -0.00211 -0.00368 0.00009
Br8 -0.00013 -0.00034 -0.00136
Br9 -0.00079 0.00011 0.00179
Br10 0.00021 0.00046 -0.00055
Br11 -0.00518 -0.00194 -0.00419
Br12 -0.00067 0.00011 -0.00090
Br13 -0.00126 0.00079 0.00017
Br14 -0.00036 0.00041 0.00028
Br15 -0.00039 -0.00099 0.00241
Br16 0.00101 -0.00223 -0.00182
Br17 -0.00137 0.00579 0.00362
Br18 0.00178 -0.00049 -0.00293
Br19 0.00057 0.00063 -0.00019
Br20 0.00183 0.00287 0.00001
Br21 0.00010 -0.00042 -0.00065
Br22 0.00109 -0.00248 0.00020
Br23 -0.00145 -0.00271 0.00002
Br24 -0.00039 0.00063 -0.00086
Br25 -0.00016 -0.00002 -0.00103
Br26 0.00105 -0.00051 -0.00132
Br27 -0.00089 -0.00029 -0.00118
Br28 0.00088 -0.00009 0.00122
Br29 -0.00120 0.00173 -0.00024
Br30 0.00434 0.00008 -0.00278
Br31 -0.00071 0.00059 -0.00036
Br32 0.00185 0.00117 -0.00019
Br33 -0.00293 0.00008 0.00331
Br34 -0.00058 0.00029 -0.00018
Br35 -0.00222 -0.00257 -0.00048
Br36 0.00079 0.00011 0.00116
Sn1 0.00066 -0.00074 0.00158
Sn2 -0.00010 -0.00006 0.00149
Pb1 0.00026 0.00032 0.00036

Br4 moved by 0.00630 0.00013 0.01361; energy -139556.111119
Ti1 0.00120 -0.00161 -0.00170
Ti2 -0.00082 -0.00191 0.00128
Ti3 0.00048 0.00069 0.00043
Ti4 0.00015 0.00055 0.00068
Ti5 0.00207 0.00469 -0.00188
Ti6 0.10995 -0.00177 0.15666
Br1 0.00332 -0.00005 0.00073
Br2 0.00058 -0.00048 -0.00080
Br3 -0.00155 0.00019 -0.00240
Br4 -0.11590 0.00044 -0.16766
Br5 -0.00156 0.00155 0.00074
Br6 0.00208 0.00017 0.00238
Br7 -0.00246 -0.00437 0.00023
Br8 -0.00036 -0.00081 0.00123
Br9 -0.00073 0.00009 0.00168
Br10 0.00102 -0.00069 -0.00045
Br11 0.00509 0.00749 -0.00067
Br12 -0.00028 0.00031 -0.00108
Br13 -0.00102 0.00047 0.00023
Br14 0.00006 0.00051 -0.00041
Br15 -0.00061 -0.00101 0.00331
Br16 -0.00014 0.00059 -0.00060
Br17 0.00495 -0.00752 -0.00087
Br18 0.00128 -0.00045 -0.00206
Br19 0.00026 0.00021 -0.00029
Br20 0.00233 0.00335 0.00007
Br21 -0.00021 -0.00075 0.00023
Br22 0.00136 -0.00295 0.00026
Br23 -0.00183 -0.00153 0.00033
Br24 0.00044 0.00072 -0.00038
Br25 -0.00029 -0.00046 0.00053
Br26 0.00056 -0.00056 -0.00054
Br27 -0.00131 -0.00038 -0.00149
Br28 0.00120 -0.00004 0.00179
Br29 -0.00174 0.00251 -0.00020
Br30 -0.00482 0.00020 0.00822
Br31 0.00191 0.00070 0.00082
Br32 0.00105 0.00158 -0.00018
Br33 -0.00101 0.00029 0.00075
Br34 -0.00063 0.00008 0.00012
Br35 -0.00193 -0.00222 -0.00042
Br36 0.00111 -0.00006 0.00182
Sn1 -0.00090 0.00065 0.00184
Sn2 -0.00413 -0.00079 0.00118
Pb1 0.00176 0.00242 -0.00347

Br4 moved by -0.00630 -0.00013 -0.01361; energy -139556.111098
Ti1 0.00051 0.00122 0.00030
Ti2 0.00206 -0.00338 -0.00138
Ti3 -0.00026 0.00283 0.00297
Ti4 -0.00193 -0.00144 -0.00087
Ti5 0.00160 0.00271 0.00090
Ti6 -0.10308 0.00032 -0.14836
Br1 -0.00159 -0.00122 -0.00223
Br2 -0.00084 -0.00022 0.00017
Br3 -0.00061 -0.00016 -0.00100
Br4 0.11288 0.00001 0.16208
Br5 -0.00078 0.00021 0.00059
Br6 0.00146 0.00012 0.00146
Br7 -0.00188 -0.00327 -0.00002
Br8 -0.00012 -0.00014 -0.00325
Br9 -0.00077 0.00007 0.00171
Br10 -0.00016 0.00089 -0.00061
Br11 -0.00771 -0.01104 0.00153
Br12 -0.00100 -0.00001 -0.00087
Br13 -0.00145 0.00105 0.00012
Br14 -0.00075 0.00050 0.00066
Br15 0.00219 0.00089 0.00010
Br16 0.00096 -0.00072 -0.00157
Br17 -0.00737 0.01156 0.00137
Br18 0.00210 -0.00052 -0.00347
Br19 0.00082 0.00087 -0.00014
Br20 0.00163 0.00271 -0.00005
Br21 0.00022 -0.00023 -0.00116
Br22 0.00086 -0.00209 0.00017
Br23 -0.00148 -0.00342 -0.00010
Br24 -0.00097 0.00066 -0.00122
Br25 -0.00080 0.00099 -0.00173
Br26 0.00138 -0.00048 -0.00185
Br27 -0.00079 -0.00015 -0.00123
Br28 0.00074 -0.00018 0.00089
Br29 -0.00099 0.00136 -0.00024
Br30 0.00660 -0.00023 -0.01109
Br31 -0.00296 0.00141 -0.00166
Br32 0.00285 0.00305 -0.00011
Br33 -0.00223 0.00095 0.00305
Br34 -0.00061 0.00037 -0.00030
Br35 -0.00236 -0.00274 -0.00051
Br36 0.00050 0.00010 0.00073
Sn1 0.00162 -0.00197 0.00161
Sn2 0.00264 -0.00059 0.00187
Pb1 -0.00010 -0.00065 0.00275

Br5 moved by 0.01500 0.00000 0.00000; energy -139556.112005
Ti1 0.00098 0.00056 -0.00004
Ti2 0.00049 -0.00125 -0.00041
Ti3 0.06877 -0.07725 0.00083
Ti4 -0.00119 -0.00036 -0.00040
Ti5 0.00269 0.00536 -0.00055
Ti6 0.00041 0.00024 0.00026
Br1 0.00096 -0.00079 -0.00067
Br2 0.00132 -0.00063 -0.00224
Br3 -0.00092 -0.00002 -0.00146
Br4 0.00191 0.00016 0.00161
Br5 -0.07675 0.08279 0.00035
Br6 0.00155 0.00005 0.00158
Br7 -0.00301 -0.00476 0.00010
Br8 0.00119 -0.00102 -0.00022
Br9 -0.00073 0.00012 0.00171
Br10 0.00117 -0.00080 -0.00061
Br11 -0.00171 -0.00227 0.00000
Br12 -0.00082 0.00015 -0.00127
Br13 -0.00092 0.00016 0.00020
Br14 -0.00047 0.00044 0.00030
Br15 0.00103 0.00010 0.00175
Br16 0.00057 -0.00011 -0.00131
Br17 -0.00106 0.00179 0.00025
Br18 0.00608 -0.00227 -0.00744
Br19 0.00127 0.00109 -0.00044
Br20 0.00153 0.00245 0.00001
Br21 0.00016 -0.00060 -0.00079
Br22 0.00124 -0.00269 0.00021
Br23 -0.00187 -0.00283 0.00011
Br24 0.00067 0.00160 -0.00164
Br25 -0.00024 0.00023 -0.00056
Br26 0.00069 -0.00064 -0.00097
Br27 -0.00091 -0.00031 -0.00116
Br28 0.00575 -0.00217 0.00601
Br29 -0.00119 0.00160 -0.00031
Br30 0.00177 0.00084 -0.00070
Br31 -0.00070 0.00085 0.00018
Br32 0.00199 0.00240 -0.00008
Br33 -0.00166 0.00057 0.00197
Br34 0.00211 0.00184 0.00181
Br35 -0.01066 -0.00505 -0.00011
Br36 0.00056 -0.00009 0.00109
Sn1 -0.00055 -0.00035 0.00297
Sn2 -0.00016 0.00001 0.00057
Pb1 -0.00135 0.00090 -0.00045

Br5 moved by -0.01500 0.00000 0.00000; energy -139556.112035
Ti1 0.00071 -0.00095 -0.00134
Ti2 0.00076 -0.00404 0.00027
Ti3 -0.06969 0.08396 0.00260
Ti4 -0.00061 -0.00055 0.00021
Ti5 0.00098 0.00203 -0.00044
Ti6 -0.00092 -0.00160 -0.00159
Br1 0.00084 -0.00042 -0.00078
Br2 -0.00154 -0.00006 0.00156
Br3 -0.00123 0.00005 -0.00193
Br4 0.00237 0.00017 0.00225
Br5 0.07543 -0.08436 0.00093
Br6 0.00198 0.00024 0.00225
Br7 -0.00133 -0.00287 0.00012
Br8 -0.00164 0.00004 -0.00166
Br9 -0.00076 0.00003 0.00168
Br10 -0.00029 0.00098 -0.00045
Br11 -0.00098 -0.00145 0.00095
Br12 -0.00048 0.00015 -0.00070
Br13 -0.00155 0.00136 0.00015
Br14 -0.00022 0.00057 -0.00006
Br15 0.00055 -0.00021 0.00164
Br16 0.00026 -0.00004 -0.00088
Br17 -0.00142 0.00242 0.00033
Br18 -0.00275 0.00136 0.00193
Br19 -0.00018 0.00001 0.00000
Br20 0.00242 0.00360 0.00001
Br21 -0.00015 -0.00037 -0.00014
Br22 0.00098 -0.00235 0.00021
Br23 -0.00144 -0.00212 0.00012
Br24 -0.00124 -0.00023 0.00004
Br25 -0.00086 0.00034 -0.00065
Br26 0.00125 -0.00040 -0.00142
Br27 -0.00117 -0.00022 -0.00154
Br28 -0.00386 0.00202 -0.00336
Br29 -0.00154 0.00227 -0.00013
Br30 0.00007 -0.00088 -0.00233
Br31 -0.00029 0.00122 -0.00099
Br32 0.00192 0.00226 -0.00020
Br33 -0.00161 0.00066 0.00188
Br34 -0.00328 -0.00133 -0.00193
Br35 0.00646 0.00008 -0.00082
Br36 0.00105 0.00013 0.00146
Sn1 0.00128 -0.00098 0.00052
Sn2 -0.00132 -0.00140 0.00252
Pb1 0.00300 0.00090 -0.00027

Br5 moved by 0.00630 0.01361 0.00000; energy -139556.112100
Ti1 0.00072 -0.00107 -0.00127
Ti2 0.00086 -0.00419 0.00030
Ti3 -0.04541 0.08751 0.00187
Ti4 -0.00059 -0.00056 0.00018
Ti5 0.00146 0.00265 -0.00049
Ti6 0.00014 -0.00100 -0.00154
Br1 0.00077 -0.00042 -0.00077
Br2 0.00076 0.00054 -0.00106
Br3 -0.00124 0.00000 -0.00188
Br4 0.00237 0.00014 0.00230
Br5 0.04374 -0.09277 0.00015
Br6 0.00193 0.00020 0.00224
Br7 -0.00167 -0.00282 0.00011
Br8 -0.00126 -0.00045 -0.00142
Br9 -0.00075 0.00006 0.00171
Br10 -0.00012 0.00098 -0.00062
Br11 -0.00112 -0.00173 0.00084
Br12 -0.00053 0.00008 -0.00089
Br13 -0.00147 0.00117 0.00016
Br14 -0.00026 0.00053 -0.00013
Br15 0.00053 -0.00023 0.00159
Br16 0.00029 -0.00004 -0.00092
Br17 -0.00149 0.00246 0.00028
Br18 -0.00074 -0.00283 0.00305
Br19 0.00037 0.00042 -0.00025
Br20 0.00241 0.00367 -0.00002
Br21 -0.00033 -0.00046 -0.00036
Br22 0.00099 -0.00234 0.00020
Br23 -0.00141 -0.00206 0.00012
Br24 0.00150 0.00222 -0.00284
Br25 -0.00074 0.00018 -0.00072
Br26 0.00108 -0.00052 -0.00128
Br27 -0.00123 -0.00021 -0.00158
Br28 -0.00152 -0.00265 -0.00431
Br29 -0.00158 0.00227 -0.00019
Br30 0.00204 0.00113 0.00059
Br31 -0.00039 0.00099 -0.00091
Br32 0.00192 0.00227 -0.00023
Br33 -0.00161 0.00066 0.00189
Br34 0.00056 0.00118 0.00057
Br35 -0.00307 0.00485 -0.00014
Br36 0.00091 0.00003 0.00137
Sn1 0.00104 -0.00030 0.00134
Sn2 -0.00065 -0.00118 0.00284
Pb1 0.00275 0.00170 0.00013

Br5 moved by -0.00630 -0.01361 0.00000; energy -139556.112093
Ti1 0.00097 0.00068 -0.00011
Ti2 0.00040 -0.00110 -0.00044
Ti3 0.04361 -0.08257 0.00155
Ti4 -0.00122 -0.00034 -0.00036
Ti5 0.00222 0.00477 -0.00050
Ti6 -0.00070 -0.00037 0.00029
Br1 0.00103 -0.00080 -0.00068
Br2 -0.00099 -0.00120 0.00041
Br3 -0.00091 0.00003 -0.00152
Br4 0.00190 0.00019 0.00154
Br5 -0.04399 0.09306 0.00118
Br6 0.00159 0.00009 0.00159
Br7 -0.00268 -0.00486 0.00011
Br8 0.00080 -0.00048 -0.00049
Br9 -0.00074 0.00010 0.00168
Br10 0.00098 -0.00077 -0.00044
Br11 -0.00156 -0.00196 0.00009
Br12 -0.00076 0.00022 -0.00106
Br13 -0.00099 0.00033 0.00019
Br14 -0.00042 0.00049 0.00038
Br15 0.00104 0.00012 0.00179
Br16 0.00054 -0.00010 -0.00127
Br17 -0.00099 0.00174 0.00030
Br18 0.00415 0.00182 -0.00855
Br19 0.00071 0.00067 -0.00017
Br20 0.00153 0.00239 0.00005
Br21 0.00034 -0.00051 -0.00057
Br22 0.00123 -0.00270 0.00022
Br23 -0.00190 -0.00291 0.00011
Br24 -0.00211 -0.00089 0.00131
Br25 -0.00037 0.00040 -0.00048
Br26 0.00087 -0.00052 -0.00111
Br27 -0.00086 -0.00032 -0.00112
Br28 0.00349 0.00239 0.00696
Br29 -0.00115 0.00160 -0.00025
Br30 -0.00020 -0.00120 -0.00370
Br31 -0.00059 0.00109 0.00011
Br32 0.00199 0.00239 -0.00005
Br33 -0.00166 0.00058 0.00195
Br34 -0.00178 -0.00068 -0.00073
Br35 -0.00132 -0.00959 -0.00078
Br36 0.00070 0.00001 0.00118
Sn1 -0.00026 -0.00106 0.00208
Sn2 -0.00088 -0.00021 0.00018
Pb1 -0.00105 0.00003 -0.00084

Br5 moved by 0.00630 0.00013 0.01361; energy -139556.112379
Ti1 0.00095 0.00003 -0.00048
Ti2 0.00044 -0.00186 -0.00020
Ti3 0.02787 -0.03063 0.01377
Ti4 -0.00104 -0.00042 -0.00037
Ti5 0.00218 0.00437 -0.00043
Ti6 0.00007 -0.00042 0.00026
Br1 0.00096 -0.00072 -0.00074
Br2 -0.00048 -0.00074 -0.00004
Br3 -0.00096 0.00006 -0.00158
Br4 0.00209 0.00017 0.00186
Br5 -0.03283 0.03449 -0.01649
Br6 0.00169 0.00012 0.00178
Br7 -0.00251 -0.00420 0.00010
Br8 0.00070 -0.00128 -0.00031
Br9 -0.00077 0.00010 0.00176
Br10 0.00064 -0.00030 -0.00037
Br11 -0.00119 -0.00153 0.00220
Br12 -0.00068 0.00017 -0.00107
Br13 -0.00111 0.00052 0.00019
Br14 -0.00041 0.00046 0.00021
Br15 0.00091 -0.00003 0.00166
Br16 0.00045 -0.00008 -0.00114
Br17 -0.00124 0.00203 0.00023
Br18 0.00193 0.00258 -0.00633
Br19 0.00070 0.00065 -0.00020
Br20 0.00174 0.00275 0.00000
Br21 0.00005 -0.00058 -0.00056
Br22 0.00116 -0.00259 0.00022
Br23 -0.00173 -0.00261 0.00011
Br24 -0.00087 0.00031 -0.00039
Br25 -0.00053 0.00035 -0.00054
Br26 0.00089 -0.00058 -0.00113
Br27 -0.00097 -0.00028 -0.00124
Br28 0.00460 -0.00511 0.00132
Br29 -0.00133 0.00180 -0.00030
Br30 0.00203 0.00093 -0.00043
Br31 -0.00070 0.00072 0.00220
Br32 0.00196 0.00238 -0.00015
Br33 -0.00160 0.00060 0.00189
Br34 0.00187 0.00156 0.00138
Br35 -0.00528 -0.00364 -0.00046
Br36 0.00068 -0.00001 0.00117
Sn1 0.00010 -0.00083 0.00181
Sn2 -0.00053 -0.00011 0.00118
Pb1 0.00010 0.00143 -0.00035

Br5 moved by -0.00630 -0.00013 -0.01361; energy -139556.112378
Ti1 0.00075 -0.00042 -0.00089
Ti2 0.00081 -0.00342 0.00005
Ti3 -0.02723 0.03382 -0.00996
Ti4 -0.00077 -0.00049 0.00018
Ti5 0.00150 0.00303 -0.00056
Ti6 -0.00062 -0.00096 -0.00158
Br1 0.00084 -0.00050 -0.00072
Br2 0.00022 0.00004 -0.00058
Br3 -0.00119 -0.00003 -0.00182
Br4 0.00219 0.00016 0.00200
Br5 0.03017 -0.03247 0.01742
Br6 0.00184 0.00017 0.00204
Br7 -0.00184 -0.00344 0.00012
Br8 -0.00114 0.00030 -0.00158
Br9 -0.00072 0.00006 0.00163
Br10 0.00022 0.00051 -0.00068
Br11 -0.00149 -0.00218 -0.00136
Br12 -0.00061 0.00013 -0.00089
Br13 -0.00136 0.00100 0.00016
Br14 -0.00028 0.00055 0.00004
Br15 0.00066 -0.00008 0.00173
Br16 0.00038 -0.00006 -0.00105
Br17 -0.00124 0.00218 0.00036
Br18 0.00144 -0.00356 0.00078
Br19 0.00038 0.00044 -0.00023
Br20 0.00221 0.00330 0.00002
Br21 -0.00004 -0.00040 -0.00038
Br22 0.00106 -0.00245 0.00021
Br23 -0.00158 -0.00235 0.00012
Br24 0.00033 0.00108 -0.00121
Br25 -0.00057 0.00022 -0.00066
Br26 0.00105 -0.00046 -0.00126
Br27 -0.00111 -0.00025 -0.00147
Br28 -0.00278 0.00504 0.00134
Br29 -0.00140 0.00206 -0.00014
Br30 -0.00019 -0.00099 -0.00263
Br31 -0.00029 0.00135 -0.00287
Br32 0.00195 0.00229 -0.00013
Br33 -0.00167 0.00063 0.00196
Br34 -0.00303 -0.00106 -0.00151
Br35 0.00097 -0.00136 -0.00048
Br36 0.00093 0.00006 0.00139
Sn1 0.00065 -0.00052 0.00165
Sn2 -0.00098 -0.00126 0.00185
Pb1 0.00157 0.00036 -0.00038

Br6 moved by 0.01500 0.00000 0.00000; energy -139556.112011
Ti1 0.07486 -0.00070 0.08261
Ti2 0.00167 -0.00137 -0.00146
Ti3 0.00078 0.00101 0.00094
Ti4 -0.00189 0.00006 0.00093
Ti5 0.00054 0.00370 -0.00023
Ti6 -0.00008 -0.00133 -0.00136
Br1 0.00229 -0.00230 -0.00045
Br2 -0.00025 -0.00040 -0.00005
Br3 -0.00134 -0.00004 -0.00188
Br4 0.00228 0.00025 0.00220
Br5 -0.00138 0.00117 0.00068
Br6 -0.07929 0.00006 -0.08721
Br7 -0.00069 -0.00370 0.00097
Br8 -0.00117 -0.00026 -0.00107
Br9 0.00073 0.00047 -0.00008
Br10 0.00057 -0.00012 -0.00046
Br11 -0.00120 -0.00168 0.00047
Br12 -0.00064 -0.00009 -0.00069
Br13 0.00031 0.00079 0.00113
Br14 0.00030 0.00031 -0.00030
Br15 0.00055 0.00002 0.00143
Br16 -0.00828 0.00033 0.00170
Br17 -0.00148 0.00247 0.00035
Br18 0.00129 -0.00010 -0.00234
Br19 0.00042 0.00026 0.00001
Br20 0.00152 0.00234 0.00040
Br21 -0.00007 -0.00063 -0.00054
Br22 0.00152 -0.00312 0.00026
Br23 0.00332 0.00239 0.00205
Br24 -0.00001 0.00074 -0.00076
Br25 -0.00048 0.00015 -0.00052
Br26 0.00121 -0.00053 -0.00182
Br27 -0.00034 0.00040 -0.00188
Br28 0.00110 -0.00006 0.00158
Br29 0.00353 -0.00319 0.00164
Br30 0.00071 0.00000 -0.00114
Br31 -0.00066 0.00080 -0.00040
Br32 0.00223 0.00259 -0.00011
Br33 -0.00207 0.00055 0.00256
Br34 -0.00056 -0.00032 0.00002
Br35 -0.00168 -0.00296 -0.00098
Br36 0.00112 0.00003 0.00167
Sn1 0.00053 0.00004 0.00088
Sn2 -0.00161 0.00044 0.00116
Pb1 0.00175 0.00155 0.00009

Br6 moved by -0.01500 0.00000 0.00000; energy -139556.111964
Ti1 -0.07176 0.00029 -0.08058
Ti2 -0.00045 -0.00394 0.00127
Ti3 -0.00060 0.00249 0.00245
Ti4 0.00011 -0.00097 -0.00114
Ti5 0.00315 0.00369 -0.00076
Ti6 -0.00046 -0.00002 0.00007
Br1 -0.00053 0.00113 -0.00099
Br2 -0.00001 -0.00030 -0.00057
Br3 -0.00081 0.00007 -0.00151
Br4 0.00199 0.00009 0.00165
Br5 -0.00096 0.00059 0.00065
Br6 0.08156 0.00024 0.08755
Br7 -0.00370 -0.00391 -0.00079
Br8 0.00068 -0.00073 -0.00085
Br9 -0.00227 -0.00035 0.00351
Br10 0.00029 0.00033 -0.00060
Br11 -0.00149 -0.00203 0.00046
Br12 -0.00065 0.00040 -0.00126
Br13 -0.00283 0.00071 -0.00082
Br14 -0.00100 0.00071 0.00056
Br15 0.00102 -0.00013 0.00195
Br16 0.00901 -0.00047 -0.00392
Br17 -0.00101 0.00173 0.00023
Br18 0.00210 -0.00086 -0.00319
Br19 0.00066 0.00083 -0.00044
Br20 0.00245 0.00374 -0.00037
Br21 0.00008 -0.00035 -0.00039
Br22 0.00069 -0.00191 0.00016
Br23 -0.00657 -0.00731 -0.00175
Br24 -0.00053 0.00064 -0.00085
Br25 -0.00063 0.00043 -0.00068
Br26 0.00073 -0.00051 -0.00057
Br27 -0.00171 -0.00091 -0.00081
Br28 0.00085 -0.00016 0.00111
Br29 -0.00620 0.00703 -0.00201
Br30 0.00117 -0.00003 -0.00189
Br31 -0.00032 0.00128 -0.00039
Br32 0.00168 0.00206 -0.00017
Br33 -0.00121 0.00068 0.00130
Br34 -0.00068 0.00077 -0.00021
Br35 -0.00258 -0.00199 0.00004
Br36 0.00049 0.00001 0.00088
Sn1 0.00022 -0.00139 0.00257
Sn2 0.00011 -0.00185 0.00191
Pb1 -0.00006 0.00024 -0.00081

Br6 moved by 0.00630 0.01361 0.00000; energy -139556.112387
Ti1 0.03143 0.01170 0.03365
Ti2 0.00133 -0.00198 -0.00080
Ti3 0.00044 0.00186 0.00110
Ti4 -0.00139 -0.00022 0.00053
Ti5 0.00134 0.00315 -0.00034
Ti6 -0.00025 -0.00094 -0.00102
Br1 0.00045 -0.00034 -0.00026
Br2 -0.00016 -0.00036 -0.00023
Br3 -0.00122 0.00003 -0.00187
Br4 0.00223 0.00015 0.00205
Br5 -0.00134 0.00109 0.00069
Br6 -0.03196 -0.01596 -0.03491
Br7 -0.00195 -0.00320 0.00007
Br8 0.00042 0.00137 -0.00094
Br9 0.00055 0.00062 0.00032
Br10 0.00048 -0.00001 -0.00044
Br11 -0.00127 -0.00177 0.00048
Br12 -0.00068 0.00000 -0.00085
Br13 -0.00019 0.00144 0.00100
Br14 -0.00018 0.00052 0.00004
Br15 0.00080 -0.00006 0.00164
Br16 -0.00292 -0.00017 0.00011
Br17 -0.00134 0.00223 0.00032
Br18 0.00107 0.00175 -0.00201
Br19 0.00052 0.00044 -0.00015
Br20 0.00176 0.00274 0.00025
Br21 0.00009 -0.00056 -0.00055
Br22 0.00132 -0.00287 0.00022
Br23 0.00204 -0.00219 0.00496
Br24 -0.00024 0.00074 -0.00086
Br25 -0.00055 0.00027 -0.00059
Br26 0.00108 -0.00047 -0.00146
Br27 -0.00013 0.00058 -0.00219
Br28 0.00111 -0.00013 0.00149
Br29 -0.00123 -0.00173 -0.00358
Br30 0.00084 -0.00001 -0.00135
Br31 -0.00051 0.00096 -0.00043
Br32 0.00211 0.00250 -0.00014
Br33 -0.00183 0.00058 0.00218
Br34 -0.00068 0.00044 -0.00003
Br35 -0.00240 -0.00222 -0.00037
Br36 0.00092 0.00004 0.00142
Sn1 0.00047 -0.00045 0.00149
Sn2 -0.00102 -0.00066 0.00165
Pb1 0.00062 0.00113 -0.00026

Br6 moved by -0.00630 -0.01361 0.00000; energy -139556.112359
Ti1 -0.03010 -0.01253 -0.03523
Ti2 -0.00008 -0.00333 0.00063
Ti3 -0.00025 0.00167 0.00232
Ti4 -0.00040 -0.00069 -0.00073
Ti5 0.00236 0.00424 -0.00064
Ti6 -0.00029 -0.00041 -0.00026
Br1 0.00135 -0.00089 -0.00120
Br2 -0.00010 -0.00033 -0.00040
Br3 -0.00093 -0.00001 -0.00152
Br4 0.00204 0.00018 0.00180
Br5 -0.00099 0.00065 0.00064
Br6 0.03573 0.01668 0.03891
Br7 -0.00239 -0.00444 0.00014
Br8 -0.00090 -0.00225 -0.00097
Br9 -0.00209 -0.00049 0.00311
Br10 0.00038 0.00023 -0.00061
Br11 -0.00141 -0.00195 0.00045
Br12 -0.00061 0.00031 -0.00111
Br13 -0.00234 0.00006 -0.00068
Br14 -0.00051 0.00049 0.00020
Br15 0.00077 -0.00006 0.00174
Br16 0.00378 0.00004 -0.00236
Br17 -0.00114 0.00198 0.00026
Br18 0.00234 -0.00283 -0.00354
Br19 0.00056 0.00065 -0.00028
Br20 0.00220 0.00334 -0.00022
Br21 -0.00009 -0.00043 -0.00037
Br22 0.00090 -0.00217 0.00020
Br23 -0.00523 -0.00275 -0.00459
Br24 -0.00030 0.00064 -0.00074
Br25 -0.00056 0.00030 -0.00062
Br26 0.00086 -0.00057 -0.00093
Br27 -0.00192 -0.00108 -0.00053
Br28 0.00083 -0.00009 0.00118
Br29 -0.00149 0.00562 0.00313
Br30 0.00104 -0.00002 -0.00168
Br31 -0.00047 0.00112 -0.00037
Br32 0.00180 0.00216 -0.00014
Br33 -0.00144 0.00066 0.00167
Br34 -0.00056 0.00001 -0.00016
Br35 -0.00189 -0.00274 -0.00056
Br36 0.00069 0.00001 0.00113
Sn1 0.00027 -0.00090 0.00197
Sn2 -0.00050 -0.00073 0.00140
Pb1 0.00107 0.00068 -0.00046

Br6 moved by 0.00630 0.00013 0.01361; energy -139556.111138
Ti1 0.10985 -0.00065 0.15406
Ti2 0.00110 -0.00156 -0.00232
Ti3 0.00043 0.00031 0.00072
Ti4 -0.00234 0.00029 0.00127
Ti5 -0.00098 0.00371 -0.00060
Ti6 0.00008 -0.00177 -0.00198
Br1 0.00128 -0.00136 0.00032
Br2 -0.00033 -0.00044 0.00018
Br3 -0.00134 -0.00011 -0.00182
Br4 0.00241 0.00024 0.00240
Br5 -0.00156 0.00147 0.00068
Br6 -0.11499 -0.00025 -0.16517
Br7 -0.00016 -0.00334 0.00120
Br8 -0.00183 -0.00009 -0.00111
Br9 -0.00013 -0.00025 0.00053
Br10 0.00070 -0.00026 -0.00047
Br11 -0.00112 -0.00156 0.00048
Br12 -0.00060 -0.00017 -0.00049
Br13 0.00086 0.00042 0.00135
Br14 0.00030 0.00038 -0.00032
Br15 0.00039 0.00010 0.00121
Br16 -0.00535 0.00016 0.00877
Br17 -0.00162 0.00276 0.00038
Br18 0.00111 0.00022 -0.00230
Br19 0.00039 0.00001 0.00016
Br20 0.00138 0.00230 0.00144
Br21 -0.00009 -0.00067 -0.00063
Br22 0.00170 -0.00332 0.00025
Br23 0.00471 0.00693 -0.00110
Br24 0.00011 0.00082 -0.00087
Br25 -0.00043 0.00006 -0.00045
Br26 0.00164 -0.00053 -0.00213
Br27 -0.00120 -0.00067 0.00021
Br28 0.00127 -0.00008 0.00181
Br29 0.00501 -0.00794 -0.00139
Br30 0.00052 0.00001 -0.00080
Br31 -0.00076 0.00074 -0.00045
Br32 0.00230 0.00265 -0.00009
Br33 -0.00232 0.00054 0.00300
Br34 -0.00049 -0.00068 0.00008
Br35 -0.00239 -0.00140 -0.00025
Br36 0.00151 0.00004 0.00212
Sn1 0.00060 0.00052 0.00016
Sn2 -0.00197 0.00057 0.00152
Pb1 0.00233 0.00186 0.00044

Br6 moved by -0.00630 -0.00013 -0.01361; energy -139556.111121
Ti1 -0.10080 0.00020 -0.14599
Ti2 0.00013 -0.00376 0.00215
Ti3 -0.00021 0.00323 0.00266
Ti4 0.00052 -0.00119 -0.00141
Ti5 0.00466 0.00368 -0.00039
Ti6 -0.00061 0.00040 0.00070
Br1 0.00054 0.00010 -0.00176
Br2 0.00006 -0.00025 -0.00081
Br3 -0.00082 0.00014 -0.00159
Br4 0.00186 0.00009 0.00145
Br5 -0.00078 0.00029 0.00065
Br6 0.11126 0.00063 0.15972
Br7 -0.00425 -0.00427 -0.00103
Br8 0.00132 -0.00092 -0.00082
Br9 -0.00133 0.00041 0.00281
Br10 0.00015 0.00047 -0.00059
Br11 -0.00156 -0.00214 0.00045
Br12 -0.00069 0.00047 -0.00146
Br13 -0.00340 0.00107 -0.00105
Br14 -0.00098 0.00062 0.00056
Br15 0.00119 -0.00021 0.00217
Br16 0.00608 -0.00030 -0.01080
Br17 -0.00086 0.00145 0.00020
Br18 0.00225 -0.00117 -0.00320
Br19 0.00068 0.00108 -0.00059
Br20 0.00259 0.00378 -0.00150
Br21 0.00010 -0.00031 -0.00030
Br22 0.00053 -0.00174 0.00017
Br23 -0.00796 -0.01173 0.00126
Br24 -0.00064 0.00056 -0.00073
Br25 -0.00068 0.00051 -0.00076
Br26 0.00030 -0.00051 -0.00025
Br27 -0.00087 0.00014 -0.00290
Br28 0.00068 -0.00014 0.00087
Br29 -0.00768 0.01165 0.00088
Br30 0.00137 -0.00004 -0.00223
Br31 -0.00023 0.00132 -0.00034
Br32 0.00162 0.00202 -0.00019
Br33 -0.00095 0.00069 0.00085
Br34 -0.00076 0.00112 -0.00026
Br35 -0.00190 -0.00355 -0.00068
Br36 0.00010 0.00001 0.00042
Sn1 0.00016 -0.00186 0.00330
Sn2 0.00043 -0.00191 0.00152
Pb1 -0.00062 -0.00006 -0.00115

Br7 moved by 0.01500 0.00000 0.00000; energy -139556.111991
Ti1 -0.00004 -0.00016 -0.00163
Ti2 -0.00078 -0.00291 -0.00040
Ti3 0.00097 0.00008 0.00170
Ti4 -0.00118 -0.00056 0.00015
Ti5 0.07008 0.08273 0.00049
Ti6 0.00035 -0.00142 0.00015
Br1 0.00060 -0.00034 0.00004
Br2 -0.00026 -0.00009 -0.00005
Br3 -0.00106 -0.00003 -0.00168
Br4 0.00195 0.00019 0.00170
Br5 -0.00201 0.00182 0.00067
Br6 0.00330 -0.00033 0.00350
Br7 -0.07764 -0.08609 0.00018
Br8 0.00051 0.00081 -0.00114
Br9 -0.00061 0.00011 0.00148
Br10 0.00168 0.00005 -0.00118
Br11 -0.00120 -0.00160 0.00041
Br12 -0.00057 0.00022 -0.00081
Br13 -0.00972 0.00301 -0.00013
Br14 -0.00049 0.00057 0.00032
Br15 0.00096 0.00022 0.00184
Br16 0.00017 -0.00009 -0.00086
Br17 -0.00157 0.00243 -0.00010
Br18 0.00142 -0.00038 -0.00255
Br19 0.00058 0.00088 0.00004
Br20 0.00422 0.00275 -0.00125
Br21 0.00005 -0.00022 -0.00061
Br22 0.00114 -0.00258 0.00015
Br23 -0.00140 -0.00228 -0.00001
Br24 0.00068 -0.00024 -0.00166
Br25 -0.00068 0.00057 -0.00057
Br26 0.00569 0.00146 -0.00588
Br27 -0.00071 -0.00025 -0.00070
Br28 0.00075 0.00001 0.00113
Br29 -0.00095 0.00150 -0.00024
Br30 0.00174 -0.00080 -0.00069
Br31 -0.00044 0.00126 -0.00033
Br32 0.00207 0.00252 -0.00014
Br33 -0.00128 0.00058 0.00152
Br34 -0.00094 0.00058 -0.00015
Br35 -0.00185 -0.00186 -0.00048
Br36 0.00528 0.00190 0.00603
Sn1 0.00053 -0.00157 0.00101
Sn2 -0.00009 -0.00156 0.00055
Pb1 0.00075 -0.00085 0.00021

Br7 moved by -0.01500 0.00000 0.00000; energy -139556.112051
Ti1 0.00172 -0.00024 0.00024
Ti2 0.00203 -0.00240 0.00025
Ti3 -0.00075 0.00345 0.00171
Ti4 -0.00062 -0.00035 -0.00034
Ti5 -0.06755 -0.07850 -0.00149
Ti6 -0.00086 0.00007 -0.00147
Br1 0.00119 -0.00088 -0.00151
Br2 0.00000 -0.00060 -0.00058
Br3 -0.00109 0.00006 -0.00172
Br4 0.00233 0.00015 0.00216
Br5 -0.00033 -0.00007 0.00066
Br6 0.00028 0.00059 0.00038
Br7 0.07429 0.08173 0.00008
Br8 -0.00097 -0.00173 -0.00078
Br9 -0.00088 0.00005 0.00191
Br10 -0.00078 0.00018 0.00009
Br11 -0.00149 -0.00212 0.00051
Br12 -0.00072 0.00008 -0.00115
Br13 0.00734 -0.00147 0.00048
Br14 -0.00019 0.00044 -0.00008
Br15 0.00062 -0.00033 0.00155
Br16 0.00066 -0.00005 -0.00132
Br17 -0.00091 0.00178 0.00070
Br18 0.00196 -0.00059 -0.00297
Br19 0.00050 0.00021 -0.00047
Br20 -0.00020 0.00328 0.00122
Br21 -0.00004 -0.00076 -0.00032
Br22 0.00108 -0.00245 0.00027
Br23 -0.00190 -0.00267 0.00024
Br24 -0.00125 0.00164 0.00006
Br25 -0.00043 0.00001 -0.00063
Br26 -0.00380 -0.00258 0.00351
Br27 -0.00137 -0.00028 -0.00200
Br28 0.00119 -0.00023 0.00155
Br29 -0.00177 0.00236 -0.00020
Br30 0.00011 0.00078 -0.00234
Br31 -0.00055 0.00080 -0.00046
Br32 0.00184 0.00214 -0.00014
Br33 -0.00199 0.00066 0.00232
Br34 -0.00030 -0.00013 -0.00003
Br35 -0.00244 -0.00310 -0.00045
Br36 -0.00371 -0.00193 -0.00349
Sn1 0.00021 0.00022 0.00245
Sn2 -0.00140 0.00018 0.00254
Pb1 0.00092 0.00262 -0.00092

Br7 moved by 0.00630 0.01361 0.00000; energy -139556.111104
Ti1 -0.00041 0.00013 -0.00185
Ti2 -0.00232 -0.00189 0.00003
Ti3 0.00125 -0.00069 0.00168
Ti4 -0.00146 -0.00070 0.00038
Ti5 0.09997 0.15165 0.00055
Ti6 -0.00020 -0.00150 0.00096
Br1 0.00054 -0.00039 0.00058
Br2 -0.00031 0.00007 0.00019
Br3 -0.00106 -0.00005 -0.00167
Br4 0.00178 0.00017 0.00141
Br5 -0.00238 0.00272 0.00068
Br6 0.00248 0.00053 0.00297
Br7 -0.10675 -0.16216 -0.00017
Br8 0.00069 0.00151 -0.00158
Br9 -0.00046 0.00008 0.00133
Br10 0.00243 -0.00044 -0.00137
Br11 -0.00101 -0.00134 0.00043
Br12 -0.00053 0.00029 -0.00069
Br13 -0.00738 0.01025 -0.00003
Br14 -0.00054 0.00057 0.00053
Br15 0.00104 0.00047 0.00194
Br16 0.00015 -0.00011 -0.00083
Br17 -0.00165 0.00236 -0.00032
Br18 0.00134 -0.00038 -0.00248
Br19 0.00065 0.00115 0.00015
Br20 0.00263 0.00348 -0.00046
Br21 0.00013 0.00006 -0.00076
Br22 0.00115 -0.00263 0.00008
Br23 -0.00135 -0.00235 -0.00008
Br24 -0.00134 0.00143 0.00055
Br25 -0.00076 0.00084 -0.00053
Br26 0.00759 -0.00118 -0.01079
Br27 -0.00031 -0.00023 -0.00045
Br28 0.00070 0.00002 0.00106
Br29 -0.00079 0.00132 -0.00027
Br30 0.00053 0.00041 -0.00285
Br31 -0.00033 0.00144 -0.00029
Br32 0.00218 0.00270 -0.00015
Br33 -0.00099 0.00050 0.00126
Br34 -0.00107 0.00100 -0.00027
Br35 -0.00170 -0.00154 -0.00049
Br36 0.00704 -0.00069 0.01102
Sn1 0.00061 -0.00239 0.00046
Sn2 -0.00033 -0.00196 -0.00055
Pb1 0.00056 -0.00250 0.00070

Br7 moved by -0.00630 -0.01361 0.00000; energy -139556.111176
Ti1 0.00213 -0.00052 0.00051
Ti2 0.00360 -0.00333 -0.00017
Ti3 -0.00102 0.00421 0.00172
Ti4 -0.00034 -0.00022 -0.00057
Ti5 -0.10348 -0.15407 -0.00160
Ti6 -0.00034 0.00018 -0.00224
Br1 0.00127 -0.00086 -0.00205
Br2 0.00006 -0.00076 -0.00082
Br3 -0.00109 0.00008 -0.00173
Br4 0.00250 0.00016 0.00245
Br5 0.00004 -0.00091 0.00066
Br6 0.00102 -0.00023 0.00082
Br7 0.10953 0.16426 0.00047
Br8 -0.00116 -0.00243 -0.00035
Br9 -0.00103 0.00007 0.00206
Br10 -0.00151 0.00065 0.00028
Br11 -0.00169 -0.00238 0.00050
Br12 -0.00076 0.00002 -0.00127
Br13 0.00502 -0.00888 0.00038
Br14 -0.00014 0.00044 -0.00029
Br15 0.00056 -0.00057 0.00145
Br16 0.00069 -0.00004 -0.00137
Br17 -0.00081 0.00181 0.00092
Br18 0.00204 -0.00060 -0.00304
Br19 0.00043 -0.00006 -0.00058
Br20 0.00127 0.00254 0.00050
Br21 -0.00012 -0.00103 -0.00017
Br22 0.00107 -0.00241 0.00034
Br23 -0.00196 -0.00261 0.00030
Br24 0.00080 -0.00007 -0.00216
Br25 -0.00035 -0.00026 -0.00068
Br26 -0.00571 0.00021 0.00854
Br27 -0.00178 -0.00030 -0.00226
Br28 0.00124 -0.00024 0.00161
Br29 -0.00194 0.00255 -0.00017
Br30 0.00134 -0.00045 -0.00017
Br31 -0.00066 0.00062 -0.00050
Br32 0.00173 0.00196 -0.00013
Br33 -0.00228 0.00074 0.00259
Br34 -0.00016 -0.00054 0.00008
Br35 -0.00259 -0.00341 -0.00044
Br36 -0.00548 0.00080 -0.00861
Sn1 0.00013 0.00104 0.00301
Sn2 -0.00119 0.00061 0.00361
Pb1 0.00112 0.00427 -0.00141

Br7 moved by 0.00630 0.00013 0.01361; energy -139556.112359
Ti1 0.00030 -0.00035 -0.00142
Ti2 -0.00039 -0.00209 -0.00013
Ti3 0.00049 0.00103 0.00179
Ti4 -0.00098 -0.00047 -0.00013
Ti5 0.03219 0.03898 0.01250
Ti6 0.00005 -0.00079 0.00010
Br1 0.00061 -0.00015 0.00207
Br2 -0.00021 -0.00021 -0.00019
Br3 -0.00104 -0.00001 -0.00164
Br4 0.00213 0.00016 0.00192
Br5 -0.00154 0.00129 0.00067
Br6 0.00322 -0.00046 0.00334
Br7 -0.03484 -0.04066 -0.01667
Br8 0.00050 0.00032 -0.00074
Br9 -0.00074 0.00014 0.00163
Br10 0.00071 -0.00038 -0.00045
Br11 -0.00137 -0.00180 0.00039
Br12 -0.00059 0.00018 -0.00087
Br13 -0.00514 0.00177 -0.00021
Br14 -0.00043 0.00057 0.00022
Br15 0.00085 0.00007 0.00176
Br16 0.00021 -0.00007 -0.00094
Br17 -0.00101 0.00177 0.00194
Br18 0.00160 -0.00044 -0.00271
Br19 0.00060 0.00068 -0.00016
Br20 0.00180 0.00298 0.00001
Br21 0.00000 -0.00037 -0.00051
Br22 0.00113 -0.00254 0.00015
Br23 -0.00143 -0.00225 0.00004
Br24 -0.00094 0.00107 -0.00041
Br25 -0.00062 0.00043 -0.00060
Br26 0.00146 -0.00369 -0.00510
Br27 -0.00087 -0.00027 -0.00103
Br28 0.00084 -0.00006 0.00121
Br29 -0.00116 0.00170 -0.00021
Br30 0.00199 -0.00089 -0.00042
Br31 -0.00044 0.00119 -0.00040
Br32 0.00199 0.00239 -0.00014
Br33 -0.00153 0.00058 0.00177
Br34 -0.00071 0.00039 -0.00014
Br35 -0.00202 -0.00221 -0.00046
Br36 0.00435 0.00477 0.00163
Sn1 0.00041 -0.00114 0.00136
Sn2 -0.00040 -0.00144 0.00119
Pb1 0.00095 0.00032 -0.00005

Br7 moved by -0.00630 -0.00013 -0.01361; energy -139556.112387
Ti1 0.00138 -0.00004 0.00003
Ti2 0.00164 -0.00319 -0.00001
Ti3 -0.00027 0.00249 0.00161
Ti4 -0.00082 -0.00044 -0.00005
Ti5 -0.02819 -0.03140 -0.01305
Ti6 -0.00060 -0.00053 -0.00143
Br1 0.00118 -0.00106 -0.00340
Br2 -0.00005 -0.00048 -0.00044
Br3 -0.00111 0.00004 -0.00176
Br4 0.00215 0.00017 0.00194
Br5 -0.00080 0.00047 0.00067
Br6 0.00036 0.00072 0.00053
Br7 0.03029 0.03288 0.01646
Br8 -0.00095 -0.00124 -0.00117
Br9 -0.00075 0.00001 0.00176
Br10 0.00015 0.00059 -0.00060
Br11 -0.00132 -0.00192 0.00053
Br12 -0.00070 0.00012 -0.00108
Br13 0.00265 -0.00021 0.00054
Br14 -0.00026 0.00045 0.00003
Br15 0.00073 -0.00018 0.00162
Br16 0.00061 -0.00007 -0.00125
Br17 -0.00147 0.00243 -0.00144
Br18 0.00178 -0.00053 -0.00282
Br19 0.00048 0.00041 -0.00027
Br20 0.00214 0.00308 0.00001
Br21 0.00001 -0.00060 -0.00042
Br22 0.00109 -0.00250 0.00027
Br23 -0.00188 -0.00270 0.00019
Br24 0.00040 0.00031 -0.00119
Br25 -0.00049 0.00015 -0.00061
Br26 0.00048 0.00266 0.00268
Br27 -0.00121 -0.00026 -0.00167
Br28 0.00110 -0.00016 0.00146
Br29 -0.00156 0.00216 -0.00023
Br30 -0.00015 0.00090 -0.00264
Br31 -0.00055 0.00089 -0.00039
Br32 0.00192 0.00227 -0.00014
Br33 -0.00174 0.00065 0.00207
Br34 -0.00053 0.00006 -0.00005
Br35 -0.00227 -0.00274 -0.00047
Br36 -0.00285 -0.00487 0.00092
Sn1 0.00034 -0.00022 0.00209
Sn2 -0.00111 0.00005 0.00185
Pb1 0.00073 0.00145 -0.00066

Br8 moved by 0.01500 0.00000 0.00000; energy -139556.112137
Ti1 0.00283 -0.00049 0.00139
Ti2 0.00171 -0.00334 -0.00054
Ti3 -0.00121 0.00275 0.00146
Ti4 -0.00077 -0.00071 -0.00027
Ti5 0.00185 0.00337 -0.00042
Ti6 0.00011 -0.00028 -0.00030
Br1 0.00222 0.00094 -0.00152
Br2 -0.00019 -0.00027 -0.00031
Br3 -0.00104 0.00004 -0.00167
Br4 0.00188 0.00017 0.00190
Br5 0.00023 -0.00090 0.00103
Br6 0.00084 0.00130 0.00061
Br7 -0.00144 -0.00315 0.00055
Br8 -0.06036 -0.06447 0.00036
Br9 -0.00086 0.00009 0.00176
Br10 0.00009 0.00042 -0.00038
Br11 -0.00158 -0.00220 0.00058
Br12 -0.00043 0.00003 -0.00070
Br13 -0.00146 0.00092 0.00018
Br14 -0.00010 0.00053 -0.00001
Br15 0.00276 0.00315 0.00277
Br16 0.00062 -0.00003 -0.00143
Br17 -0.00120 0.00205 0.00027
Br18 0.00192 -0.00045 -0.00315
Br19 0.00065 0.00071 -0.00017
Br20 0.00199 0.00307 0.00007
Br21 0.00140 0.00229 -0.00123
Br22 0.00102 -0.00244 0.00023
Br23 -0.00095 -0.00436 0.00118
Br24 -0.00020 0.00087 -0.00060
Br25 -0.00063 0.00035 -0.00084
Br26 0.00104 -0.00044 -0.00132
Br27 -0.00028 -0.00125 -0.00279
Br28 0.00180 0.00007 0.00185
Br29 -0.00165 0.00225 -0.00028
Br30 0.00099 0.00001 -0.00165
Br31 0.00231 -0.00008 -0.00220
Br32 0.00197 0.00242 -0.00011
Br33 -0.00179 0.00064 0.00209
Br34 -0.00067 -0.00168 -0.00010
Br35 -0.00228 -0.00250 -0.00046
Br36 0.00083 0.00000 0.00133
Sn1 0.00037 -0.00090 0.00165
Sn2 -0.00227 -0.00223 0.00175
Pb1 0.04990 0.06374 -0.00056

Br8 moved by -0.01500 0.00000 0.00000; energy -139556.112149
Ti1 -0.00116 0.00007 -0.00277
Ti2 -0.00046 -0.00197 0.00037
Ti3 0.00142 0.00077 0.00194
Ti4 -0.00103 -0.00021 0.00008
Ti5 0.00183 0.00402 -0.00057
Ti6 -0.00064 -0.00107 -0.00097
Br1 -0.00044 -0.00221 0.00009
Br2 -0.00008 -0.00042 -0.00032
Br3 -0.00112 -0.00001 -0.00173
Br4 0.00238 0.00016 0.00193
Br5 -0.00260 0.00268 0.00028
Br6 0.00270 -0.00100 0.00323
Br7 -0.00292 -0.00450 -0.00035
Br8 0.05899 0.06099 -0.00229
Br9 -0.00063 0.00006 0.00163
Br10 0.00077 -0.00021 -0.00066
Br11 -0.00111 -0.00152 0.00035
Br12 -0.00086 0.00027 -0.00125
Br13 -0.00101 0.00060 0.00017
Br14 -0.00059 0.00048 0.00026
Br15 -0.00112 -0.00319 0.00070
Br16 0.00021 -0.00011 -0.00076
Br17 -0.00128 0.00216 0.00031
Br18 0.00146 -0.00052 -0.00238
Br19 0.00043 0.00038 -0.00026
Br20 0.00197 0.00299 -0.00005
Br21 -0.00131 -0.00321 0.00022
Br22 0.00120 -0.00260 0.00019
Br23 -0.00231 -0.00063 -0.00092
Br24 -0.00033 0.00051 -0.00100
Br25 -0.00048 0.00022 -0.00037
Br26 0.00090 -0.00060 -0.00106
Br27 -0.00178 0.00069 0.00005
Br28 0.00014 -0.00030 0.00083
Br29 -0.00108 0.00162 -0.00016
Br30 0.00090 -0.00004 -0.00139
Br31 -0.00336 0.00220 0.00147
Br32 0.00195 0.00225 -0.00017
Br33 -0.00148 0.00059 0.00176
Br34 -0.00058 0.00214 -0.00008
Br35 -0.00200 -0.00245 -0.00047
Br36 0.00078 0.00004 0.00123
Sn1 0.00038 -0.00046 0.00180
Sn2 0.00074 0.00088 0.00131
Pb1 -0.04740 -0.05953 -0.00020

Br8 moved by 0.00630 0.01361 0.00000; energy -139556.111470
Ti1 0.00091 -0.00174 -0.00036
Ti2 0.00083 -0.00362 -0.00151
Ti3 -0.00096 0.00269 0.00151
Ti4 -0.00068 -0.00124 -0.00068
Ti5 0.00112 0.00206 0.00042
Ti6 0.00039 -0.00013 0.00004
Br1 0.00356 0.00108 -0.00240
Br2 -0.00002 -0.00032 -0.00028
Br3 -0.00098 0.00006 -0.00158
Br4 0.00164 0.00021 0.00175
Br5 -0.00104 0.00034 0.00026
Br6 0.00159 0.00229 0.00165
Br7 -0.00073 -0.00211 0.00051
Br8 -0.08493 -0.12638 0.00006
Br9 -0.00097 0.00008 0.00199
Br10 0.00004 0.00029 -0.00016
Br11 -0.00168 -0.00237 0.00057
Br12 -0.00038 0.00005 -0.00065
Br13 -0.00173 0.00132 0.00018
Br14 0.00002 0.00027 -0.00003
Br15 0.00266 0.00216 0.00162
Br16 0.00058 -0.00005 -0.00131
Br17 -0.00122 0.00207 0.00029
Br18 0.00185 -0.00053 -0.00307
Br19 0.00070 0.00075 -0.00019
Br20 0.00228 0.00346 0.00003
Br21 0.00132 0.00112 -0.00013
Br22 0.00085 -0.00211 0.00023
Br23 -0.00168 -0.00145 -0.00006
Br24 -0.00003 0.00078 -0.00066
Br25 -0.00056 0.00027 -0.00080
Br26 0.00153 0.00001 -0.00196
Br27 -0.00131 -0.00008 -0.00052
Br28 0.00171 0.00014 0.00164
Br29 -0.00182 0.00270 -0.00024
Br30 0.00108 0.00001 -0.00178
Br31 -0.00057 0.00097 -0.00051
Br32 0.00210 0.00257 -0.00009
Br33 -0.00194 0.00063 0.00241
Br34 0.00093 0.00334 -0.00002
Br35 -0.00235 -0.00258 -0.00052
Br36 0.00080 0.00005 0.00127
Sn1 0.00004 -0.00079 0.00169
Sn2 -0.00329 -0.00024 0.00252
Pb1 0.08032 0.11402 -0.00115

Br8 moved by -0.00630 -0.01361 0.00000; energy -139556.111528
Ti1 0.00078 0.00131 -0.00100
Ti2 0.00044 -0.00170 0.00136
Ti3 0.00115 0.00088 0.00189
Ti4 -0.00112 0.00032 0.00048
Ti5 0.00254 0.00532 -0.00140
Ti6 -0.00091 -0.00121 -0.00130
Br1 -0.00183 -0.00237 0.00101
Br2 -0.00024 -0.00037 -0.00035
Br3 -0.00117 -0.00003 -0.00182
Br4 0.00262 0.00012 0.00208
Br5 -0.00127 0.00137 0.00108
Br6 0.00193 -0.00210 0.00217
Br7 -0.00366 -0.00555 -0.00033
Br8 0.07918 0.11849 -0.00190
Br9 -0.00052 0.00007 0.00140
Br10 0.00080 -0.00006 -0.00088
Br11 -0.00101 -0.00135 0.00036
Br12 -0.00091 0.00024 -0.00130
Br13 -0.00075 0.00020 0.00017
Br14 -0.00069 0.00074 0.00027
Br15 -0.00094 -0.00219 0.00186
Br16 0.00025 -0.00010 -0.00089
Br17 -0.00126 0.00213 0.00029
Br18 0.00153 -0.00044 -0.00247
Br19 0.00038 0.00035 -0.00024
Br20 0.00168 0.00260 0.00000
Br21 -0.00116 -0.00202 -0.00091
Br22 0.00136 -0.00292 0.00019
Br23 -0.00162 -0.00348 0.00028
Br24 -0.00050 0.00061 -0.00093
Br25 -0.00055 0.00031 -0.00042
Br26 0.00041 -0.00104 -0.00043
Br27 -0.00077 -0.00044 -0.00217
Br28 0.00024 -0.00036 0.00104
Br29 -0.00092 0.00119 -0.00020
Br30 0.00081 -0.00004 -0.00127
Br31 -0.00037 0.00110 -0.00031
Br32 0.00182 0.00209 -0.00019
Br33 -0.00134 0.00060 0.00145
Br34 -0.00219 -0.00263 -0.00016
Br35 -0.00196 -0.00239 -0.00042
Br36 0.00081 -0.00001 0.00128
Sn1 0.00071 -0.00057 0.00177
Sn2 0.00172 -0.00116 0.00053
Pb1 -0.07350 -0.10549 0.00032

Br8 moved by 0.00630 0.00013 0.01361; energy -139556.112415
Ti1 0.00247 -0.00012 0.00042
Ti2 0.00120 -0.00377 0.00001
Ti3 -0.00036 0.00264 0.00206
Ti4 -0.00085 -0.00095 -0.00033
Ti5 0.00225 0.00442 -0.00055
Ti6 -0.00055 -0.00044 -0.00129
Br1 0.00173 -0.00126 -0.00097
Br2 -0.00018 -0.00031 -0.00014
Br3 -0.00100 0.00005 -0.00159
Br4 0.00265 0.00029 0.00391
Br5 0.00006 -0.00062 0.00115
Br6 0.00128 0.00071 0.00128
Br7 -0.00202 -0.00406 0.00059
Br8 -0.02458 -0.02724 -0.01300
Br9 -0.00085 0.00013 0.00178
Br10 -0.00044 0.00119 0.00207
Br11 -0.00138 -0.00188 0.00048
Br12 -0.00040 0.00002 -0.00048
Br13 -0.00116 0.00064 0.00019
Br14 0.00004 0.00023 -0.00008
Br15 0.00453 0.00355 0.00298
Br16 0.00040 0.00002 -0.00116
Br17 -0.00111 0.00186 0.00025
Br18 0.00193 -0.00052 -0.00316
Br19 0.00063 0.00064 -0.00012
Br20 0.00223 0.00334 -0.00002
Br21 -0.00183 -0.00118 -0.00036
Br22 0.00101 -0.00233 0.00020
Br23 -0.00067 -0.00454 0.00123
Br24 -0.00005 0.00057 -0.00066
Br25 -0.00046 0.00023 -0.00063
Br26 0.00089 -0.00046 -0.00110
Br27 -0.00148 -0.00007 -0.00104
Br28 0.00109 -0.00016 0.00150
Br29 -0.00144 0.00193 -0.00026
Br30 0.00075 -0.00001 -0.00119
Br31 -0.00106 0.00105 -0.00032
Br32 0.00206 0.00250 -0.00015
Br33 -0.00191 0.00066 0.00228
Br34 -0.00066 -0.00048 -0.00114
Br35 -0.00244 -0.00265 -0.00051
Br36 0.00068 -0.00002 0.00116
Sn1 0.00014 -0.00053 0.00101
Sn2 -0.00232 0.00067 0.00183
Pb1 0.02115 0.02630 0.00389

Br8 moved by -0.00630 -0.00013 -0.01361; energy -139556.112443
Ti1 -0.00078 -0.00029 -0.00181
Ti2 0.00005 -0.00151 -0.00018
Ti3 0.00058 0.00088 0.00135
Ti4 -0.00094 0.00004 0.00015
Ti5 0.00140 0.00296 -0.00044
Ti6 0.00001 -0.00091 0.00001
Br1 0.00007 0.00005 -0.00048
Br2 -0.00008 -0.00039 -0.00049
Br3 -0.00115 -0.00002 -0.00181
Br4 0.00163 0.00005 0.00003
Br5 -0.00243 0.00241 0.00016
Br6 0.00226 -0.00042 0.00257
Br7 -0.00233 -0.00357 -0.00039
Br8 0.02419 0.02640 0.01138
Br9 -0.00064 0.00002 0.00161
Br10 0.00132 -0.00100 -0.00324
Br11 -0.00130 -0.00183 0.00045
Br12 -0.00089 0.00028 -0.00147
Br13 -0.00132 0.00088 0.00016
Br14 -0.00072 0.00079 0.00033
Br15 -0.00287 -0.00360 0.00045
Br16 0.00043 -0.00017 -0.00103
Br17 -0.00137 0.00234 0.00033
Br18 0.00145 -0.00046 -0.00236
Br19 0.00044 0.00046 -0.00031
Br20 0.00172 0.00272 0.00004
Br21 0.00183 0.00019 -0.00057
Br22 0.00121 -0.00272 0.00022
Br23 -0.00259 -0.00046 -0.00097
Br24 -0.00049 0.00081 -0.00094
Br25 -0.00065 0.00034 -0.00058
Br26 0.00106 -0.00058 -0.00129
Br27 -0.00060 -0.00045 -0.00165
Br28 0.00084 -0.00007 0.00117
Br29 -0.00128 0.00193 -0.00018
Br30 0.00113 -0.00002 -0.00184
Br31 0.00008 0.00103 -0.00048
Br32 0.00186 0.00216 -0.00013
Br33 -0.00136 0.00057 0.00157
Br34 -0.00059 0.00091 0.00094
Br35 -0.00185 -0.00231 -0.00042
Br36 0.00094 0.00007 0.00140
Sn1 0.00060 -0.00082 0.00244
Sn2 0.00081 -0.00207 0.00122
Pb1 -0.01967 -0.02460 -0.00493

Br9 moved by 0.01500 0.00000 0.00000; energy -139556.111991
Ti1 -0.00064 0.00009 -0.00051
Ti2 0.00082 -0.00203 0.00071
Ti3 -0.00007 0.00152 0.00313
Ti4 0.07000 -0.00061 -0.08009
Ti5 0.00301 0.00233 0.00100
Ti6 -0.00053 -0.00100 -0.00048
Br1 0.00023 -0.00059 -0.00066
Br2 -0.00028 -0.00015 -0.00018
Br3 -0.00940 -0.00020 -0.00460
Br4 0.00213 0.00022 0.00195
Br5 -0.00115 0.00086 0.00063
Br6 0.00329 0.00093 0.00186
Br7 -0.00203 -0.00357 0.00004
Br8 -0.00036 -0.00067 -0.00102
Br9 -0.07900 -0.00069 0.08518
Br10 0.00055 -0.00006 -0.00056
Br11 -0.00120 -0.00162 0.00045
Br12 0.00034 0.00050 0.00088
Br13 -0.00179 0.00155 -0.00024
Br14 -0.00054 0.00041 0.00041
Br15 0.00042 -0.00087 0.00142
Br16 0.00273 0.00117 -0.00081
Br17 -0.00125 0.00213 0.00034
Br18 0.00252 -0.00064 -0.00381
Br19 0.00086 0.00089 -0.00004
Br20 0.00174 0.00269 -0.00008
Br21 0.00002 -0.00057 -0.00062
Br22 0.00591 -0.00732 -0.00172
Br23 -0.00124 -0.00203 0.00015
Br24 -0.00029 0.00082 -0.00072
Br25 0.00009 0.00001 -0.00040
Br26 0.00168 -0.00119 -0.00066
Br27 -0.00130 -0.00028 -0.00174
Br28 0.00053 -0.00011 0.00076
Br29 -0.00102 0.00125 -0.00025
Br30 0.00108 -0.00001 -0.00171
Br31 -0.00047 0.00149 -0.00049
Br32 0.00657 0.00721 -0.00181
Br33 -0.00147 0.00053 0.00160
Br34 0.00012 0.00089 0.00075
Br35 -0.00202 -0.00228 -0.00052
Br36 0.00033 0.00006 0.00054
Sn1 -0.00045 -0.00156 0.00048
Sn2 -0.00003 -0.00128 0.00107
Pb1 0.00154 0.00184 0.00036

Br9 moved by -0.01500 0.00000 0.00000; energy -139556.112008
Ti1 0.00232 -0.00048 -0.00085
Ti2 0.00044 -0.00327 -0.00085
Ti3 0.00026 0.00201 0.00028
Ti4 -0.07308 -0.00031 0.08320
Ti5 0.00070 0.00505 -0.00203
Ti6 -0.00001 -0.00035 -0.00080
Br1 0.00158 -0.00065 -0.00079
Br2 0.00002 -0.00054 -0.00044
Br3 0.00735 0.00023 0.00119
Br4 0.00214 0.00011 0.00190
Br5 -0.00118 0.00088 0.00070
Br6 0.00028 -0.00060 0.00194
Br7 -0.00231 -0.00407 0.00017
Br8 -0.00013 -0.00028 -0.00089
Br9 0.07865 0.00081 -0.08523
Br10 0.00030 0.00028 -0.00050
Br11 -0.00149 -0.00209 0.00048
Br12 -0.00159 -0.00021 -0.00279
Br13 -0.00070 -0.00001 0.00059
Br14 -0.00014 0.00060 -0.00016
Br15 0.00114 0.00078 0.00196
Br16 -0.00183 -0.00126 -0.00136
Br17 -0.00123 0.00208 0.00024
Br18 0.00089 -0.00034 -0.00175
Br19 0.00023 0.00021 -0.00039
Br20 0.00221 0.00337 0.00010
Br21 -0.00001 -0.00040 -0.00031
Br22 -0.00375 0.00231 0.00222
Br23 -0.00206 -0.00292 0.00008
Br24 -0.00024 0.00056 -0.00088
Br25 -0.00118 0.00055 -0.00080
Br26 0.00023 0.00017 -0.00172
Br27 -0.00079 -0.00025 -0.00097
Br28 0.00140 -0.00012 0.00192
Br29 -0.00169 0.00261 -0.00019
Br30 0.00081 -0.00002 -0.00132
Br31 -0.00052 0.00058 -0.00030
Br32 -0.00271 -0.00257 0.00160
Br33 -0.00180 0.00071 0.00224
Br34 -0.00139 -0.00044 -0.00095
Br35 -0.00227 -0.00267 -0.00041
Br36 0.00129 -0.00002 0.00203
Sn1 0.00119 0.00019 0.00295
Sn2 -0.00150 -0.00009 0.00198
Pb1 0.00017 -0.00009 -0.00109

Br9 moved by 0.00630 0.01361 0.00000; energy -139556.112371
Ti1 0.00062 0.00002 0.00006
Ti2 0.00077 -0.00243 0.00017
Ti3 -0.00010 0.00167 0.00254
Ti4 0.02933 0.01215 -0.03468
Ti5 0.00202 0.00325 0.00010
Ti6 -0.00041 -0.00097 -0.00056
Br1 -0.00018 0.00083 -0.00061
Br2 -0.00019 -0.00028 -0.00031
Br3 -0.00465 -0.00021 -0.00280
Br4 0.00212 0.00016 0.00196
Br5 -0.00112 0.00083 0.00065
Br6 0.00279 0.00086 0.00138
Br7 -0.00208 -0.00371 0.00014
Br8 -0.00027 -0.00055 -0.00094
Br9 -0.03470 -0.01601 0.03795
Br10 0.00045 0.00007 -0.00054
Br11 -0.00122 -0.00173 0.00051
Br12 -0.00080 0.00046 -0.00097
Br13 -0.00144 0.00106 0.00008
Br14 -0.00052 0.00044 0.00031
Br15 0.00080 0.00205 0.00187
Br16 0.00262 0.00099 -0.00093
Br17 -0.00129 0.00218 0.00031
Br18 0.00191 -0.00034 -0.00320
Br19 0.00067 0.00056 -0.00024
Br20 0.00189 0.00288 -0.00002
Br21 -0.00001 -0.00054 -0.00049
Br22 0.00151 -0.00624 0.00339
Br23 -0.00141 -0.00225 0.00011
Br24 -0.00038 0.00074 -0.00082
Br25 -0.00040 0.00028 -0.00062
Br26 0.00068 -0.00025 -0.00167
Br27 -0.00114 -0.00027 -0.00151
Br28 0.00074 -0.00012 0.00105
Br29 -0.00123 0.00166 -0.00024
Br30 0.00100 -0.00001 -0.00161
Br31 -0.00046 0.00154 -0.00041
Br32 0.00547 0.00259 -0.00480
Br33 -0.00161 0.00053 0.00179
Br34 0.00057 0.00109 0.00087
Br35 -0.00207 -0.00236 -0.00049
Br36 0.00061 0.00003 0.00093
Sn1 0.00003 -0.00084 0.00151
Sn2 0.00009 -0.00105 0.00125
Pb1 0.00100 0.00128 -0.00047

Br9 moved by -0.00630 -0.01361 0.00000; energy -139556.112381
Ti1 0.00107 -0.00041 -0.00142
Ti2 0.00050 -0.00287 -0.00031
Ti3 0.00031 0.00186 0.00087
Ti4 -0.03078 -0.01262 0.03428
Ti5 0.00165 0.00413 -0.00107
Ti6 -0.00013 -0.00039 -0.00072
Br1 0.00195 -0.00198 -0.00084
Br2 -0.00007 -0.00041 -0.00031
Br3 0.00248 0.00022 -0.00064
Br4 0.00215 0.00018 0.00190
Br5 -0.00121 0.00092 0.00068
Br6 0.00078 -0.00055 0.00242
Br7 -0.00225 -0.00391 0.00008
Br8 -0.00021 -0.00039 -0.00098
Br9 0.03292 0.01574 -0.03442
Br10 0.00040 0.00015 -0.00052
Br11 -0.00146 -0.00198 0.00041
Br12 -0.00049 -0.00015 -0.00099
Br13 -0.00104 0.00046 0.00027
Br14 -0.00017 0.00058 -0.00006
Br15 0.00078 -0.00224 0.00152
Br16 -0.00171 -0.00110 -0.00124
Br17 -0.00120 0.00203 0.00027
Br18 0.00148 -0.00063 -0.00233
Br19 0.00041 0.00053 -0.00020
Br20 0.00206 0.00318 0.00004
Br21 0.00001 -0.00044 -0.00043
Br22 0.00071 0.00118 -0.00298
Br23 -0.00189 -0.00270 0.00011
Br24 -0.00016 0.00064 -0.00078
Br25 -0.00071 0.00029 -0.00059
Br26 0.00127 -0.00079 -0.00073
Br27 -0.00095 -0.00026 -0.00121
Br28 0.00120 -0.00010 0.00162
Br29 -0.00149 0.00220 -0.00020
Br30 0.00089 -0.00002 -0.00143
Br31 -0.00052 0.00055 -0.00038
Br32 -0.00168 0.00206 0.00466
Br33 -0.00166 0.00070 0.00205
Br34 -0.00185 -0.00067 -0.00108
Br35 -0.00222 -0.00260 -0.00044
Br36 0.00100 0.00002 0.00162
Sn1 0.00072 -0.00051 0.00194
Sn2 -0.00158 -0.00034 0.00180
Pb1 0.00067 0.00047 -0.00027

Br9 moved by 0.00630 0.00013 0.01361; energy -139556.112132
Ti1 0.00269 0.00027 0.00014
Ti2 0.00049 -0.00318 -0.00084
Ti3 0.00032 0.00206 0.00021
Ti4 -0.04612 -0.00033 0.08274
Ti5 0.00216 0.00376 -0.00154
Ti6 -0.00003 -0.00037 -0.00079
Br1 0.00151 -0.00061 -0.00075
Br2 -0.00013 -0.00042 -0.00039
Br3 -0.00214 -0.00004 0.00556
Br4 0.00215 0.00008 0.00191
Br5 -0.00115 0.00088 0.00071
Br6 0.00078 -0.00017 0.00153
Br7 -0.00230 -0.00398 0.00011
Br8 -0.00023 -0.00029 -0.00093
Br9 0.04447 0.00000 -0.08940
Br10 0.00032 0.00025 -0.00051
Br11 -0.00149 -0.00202 0.00044
Br12 0.00021 -0.00059 -0.00032
Br13 -0.00100 0.00054 0.00155
Br14 -0.00017 0.00064 -0.00015
Br15 0.00092 0.00055 0.00161
Br16 0.00161 0.00054 -0.00036
Br17 -0.00122 0.00207 0.00026
Br18 0.00115 -0.00054 -0.00189
Br19 0.00031 0.00039 -0.00030
Br20 0.00215 0.00334 0.00006
Br21 -0.00008 -0.00041 -0.00033
Br22 -0.00119 0.00294 -0.00237
Br23 -0.00204 -0.00284 0.00004
Br24 -0.00028 0.00062 -0.00090
Br25 -0.00071 0.00026 -0.00056
Br26 0.00173 -0.00139 0.00080
Br27 -0.00080 -0.00025 -0.00097
Br28 0.00138 -0.00015 0.00194
Br29 -0.00181 0.00229 -0.00019
Br30 0.00083 -0.00002 -0.00134
Br31 -0.00053 0.00067 -0.00031
Br32 -0.00037 -0.00331 -0.00269
Br33 -0.00182 0.00064 0.00220
Br34 0.00097 0.00192 0.00119
Br35 -0.00232 -0.00269 -0.00040
Br36 0.00114 0.00001 0.00188
Sn1 0.00109 -0.00044 0.00228
Sn2 -0.00136 -0.00027 0.00194
Pb1 0.00088 -0.00035 -0.00087

Br9 moved by -0.00630 -0.00013 -0.01361; energy -139556.112097
Ti1 -0.00098 -0.00066 -0.00159
Ti2 0.00077 -0.00212 0.00070
Ti3 -0.00011 0.00148 0.00320
Ti4 0.04242 -0.00060 -0.08169
Ti5 0.00150 0.00364 0.00057
Ti6 -0.00051 -0.00098 -0.00049
Br1 0.00030 -0.00062 -0.00071
Br2 -0.00013 -0.00027 -0.00025
Br3 -0.00011 0.00006 -0.00874
Br4 0.00212 0.00025 0.00194
Br5 -0.00118 0.00087 0.00062
Br6 0.00277 0.00046 0.00233
Br7 -0.00203 -0.00364 0.00011
Br8 -0.00025 -0.00066 -0.00098
Br9 -0.04396 0.00016 0.09154
Br10 0.00053 -0.00004 -0.00055
Br11 -0.00120 -0.00168 0.00049
Br12 -0.00148 0.00086 -0.00163
Br13 -0.00148 0.00098 -0.00128
Br14 -0.00052 0.00037 0.00040
Br15 0.00066 -0.00066 0.00178
Br16 -0.00077 -0.00066 -0.00178
Br17 -0.00126 0.00214 0.00032
Br18 0.00223 -0.00042 -0.00365
Br19 0.00077 0.00070 -0.00014
Br20 0.00180 0.00272 -0.00004
Br21 0.00009 -0.00057 -0.00059
Br22 0.00344 -0.00796 0.00275
Br23 -0.00128 -0.00212 0.00019
Br24 -0.00026 0.00076 -0.00069
Br25 -0.00040 0.00031 -0.00065
Br26 0.00016 0.00039 -0.00326
Br27 -0.00129 -0.00028 -0.00174
Br28 0.00056 -0.00007 0.00073
Br29 -0.00092 0.00158 -0.00025
Br30 0.00105 -0.00001 -0.00170
Br31 -0.00045 0.00141 -0.00048
Br32 0.00431 0.00794 0.00237
Br33 -0.00145 0.00060 0.00164
Br34 -0.00228 -0.00154 -0.00142
Br35 -0.00197 -0.00226 -0.00054
Br36 0.00046 0.00003 0.00067
Sn1 -0.00032 -0.00090 0.00122
Sn2 -0.00016 -0.00111 0.00111
Pb1 0.00080 0.00217 0.00015

Br10 moved by 0.01500 0.00000 0.00000; energy -139556.112002
Ti1 0.00063 -0.00007 -0.00102
Ti2 0.07328 -0.08658 0.00051
Ti3 -0.00006 0.00314 0.00145
Ti4 -0.00071 0.00031 0.00052
Ti5 0.00096 0.00272 -0.00091
Ti6 -0.00178 -0.00047 -0.00036
Br1 0.00070 -0.00031 -0.00081
Br2 -0.00048 -0.00109 0.00022
Br3 -0.00132 -0.00007 -0.00204
Br4 0.00255 0.00021 0.00238
Br5 -0.00045 -0.00006 0.00057
Br6 0.00190 0.00013 0.00215
Br7 -0.00096 -0.00224 -0.00015
Br8 -0.00058 -0.00074 -0.00177
Br9 -0.00062 0.00005 0.00152
Br10 -0.07914 0.08768 -0.00203
Br11 0.00010 -0.00185 0.00119
Br12 -0.00068 0.00001 -0.00078
Br13 -0.00151 0.00092 0.00022
Br14 -0.00104 0.00057 0.00019
Br15 0.00067 -0.00012 0.00148
Br16 0.00039 -0.00002 -0.00106
Br17 0.00109 0.00241 0.00154
Br18 0.00169 -0.00052 -0.00277
Br19 0.00025 0.00001 -0.00002
Br20 -0.00651 0.00025 -0.00010
Br21 0.00078 0.00039 0.00015
Br22 0.00127 -0.00283 0.00012
Br23 -0.00166 -0.00245 0.00018
Br24 -0.00024 0.00061 -0.00033
Br25 0.00005 0.00061 -0.00122
Br26 0.00124 -0.00057 -0.00144
Br27 0.00361 -0.00194 0.00351
Br28 0.00109 -0.00017 0.00153
Br29 -0.00126 0.00176 -0.00021
Br30 0.00129 -0.00004 -0.00220
Br31 -0.00052 0.00112 -0.00026
Br32 0.00172 0.00195 -0.00016
Br33 0.00317 -0.00124 -0.00285
Br34 -0.00059 0.00007 -0.00019
Br35 -0.00256 -0.00304 -0.00046
Br36 0.00116 -0.00002 0.00182
Sn1 0.00155 0.00111 0.00034
Sn2 0.00001 -0.00116 0.00089
Pb1 0.00151 0.00163 0.00068

Br10 moved by -0.01500 0.00000 0.00000; energy -139556.111995
Ti1 0.00106 -0.00032 -0.00036
Ti2 -0.07073 0.07796 -0.00061
Ti3 0.00028 0.00038 0.00196
Ti4 -0.00109 -0.00121 -0.00070
Ti5 0.00272 0.00469 -0.00007
Ti6 0.00126 -0.00089 -0.00092
Br1 0.00111 -0.00090 -0.00065
Br2 0.00024 0.00040 -0.00086
Br3 -0.00084 0.00010 -0.00136
Br4 0.00172 0.00013 0.00147
Br5 -0.00191 0.00183 0.00077
Br6 0.00162 0.00016 0.00168
Br7 -0.00342 -0.00543 0.00039
Br8 0.00010 -0.00021 -0.00016
Br9 -0.00087 0.00011 0.00186
Br10 0.07884 -0.08402 0.00099
Br11 -0.00283 -0.00183 -0.00030
Br12 -0.00061 0.00029 -0.00117
Br13 -0.00096 0.00059 0.00014
Br14 0.00035 0.00045 0.00008
Br15 0.00090 0.00000 0.00189
Br16 0.00044 -0.00012 -0.00114
Br17 -0.00365 0.00177 -0.00102
Br18 0.00168 -0.00045 -0.00276
Br19 0.00083 0.00107 -0.00041
Br20 0.01036 0.00582 0.00012
Br21 -0.00075 -0.00135 -0.00108
Br22 0.00095 -0.00221 0.00030
Br23 -0.00164 -0.00251 0.00005
Br24 -0.00029 0.00077 -0.00127
Br25 -0.00112 -0.00004 0.00000
Br26 0.00070 -0.00047 -0.00094
Br27 -0.00564 0.00134 -0.00619
Br28 0.00084 -0.00005 0.00114
Br29 -0.00147 0.00211 -0.00023
Br30 0.00058 0.00001 -0.00082
Br31 -0.00047 0.00096 -0.00053
Br32 0.00220 0.00271 -0.00012
Br33 -0.00638 0.00241 0.00667
Br34 -0.00064 0.00037 0.00000
Br35 -0.00173 -0.00191 -0.00047
Br36 0.00045 0.00006 0.00073
Sn1 -0.00084 -0.00242 0.00313
Sn2 -0.00152 -0.00023 0.00216
Pb1 0.00015 0.00017 -0.00136

Br10 moved by 0.00630 0.01361 0.00000; energy -139556.112121
Ti1 0.00109 -0.00033 -0.00039
Ti2 -0.04270 0.07919 -0.00078
Ti3 0.00032 0.00029 0.00201
Ti4 -0.00106 -0.00124 -0.00064
Ti5 0.00239 0.00422 -0.00018
Ti6 0.00153 0.00025 -0.00020
Br1 0.00108 -0.00089 -0.00060
Br2 -0.00017 0.00166 -0.00043
Br3 -0.00089 0.00006 -0.00137
Br4 0.00177 0.00008 0.00158
Br5 -0.00167 0.00173 0.00058
Br6 0.00162 0.00012 0.00174
Br7 -0.00172 -0.00366 -0.00045
Br8 -0.00010 -0.00055 -0.00034
Br9 -0.00085 0.00010 0.00184
Br10 0.04413 -0.08962 -0.00018
Br11 -0.00234 -0.00228 0.00016
Br12 -0.00068 0.00026 -0.00105
Br13 -0.00118 0.00076 0.00009
Br14 0.00027 0.00049 0.00009
Br15 0.00081 -0.00003 0.00188
Br16 0.00044 -0.00011 -0.00113
Br17 0.00000 0.00281 0.00090
Br18 0.00171 -0.00044 -0.00276
Br19 0.00065 0.00095 -0.00031
Br20 0.00088 0.01025 0.00002
Br21 0.00165 0.00086 0.00120
Br22 0.00093 -0.00224 0.00023
Br23 -0.00164 -0.00250 0.00002
Br24 -0.00031 0.00076 -0.00118
Br25 0.00111 0.00219 -0.00194
Br26 0.00086 -0.00048 -0.00109
Br27 -0.00342 -0.00282 -0.00691
Br28 0.00079 -0.00005 0.00112
Br29 -0.00147 0.00211 -0.00023
Br30 0.00049 0.00002 -0.00117
Br31 -0.00051 0.00093 -0.00047
Br32 0.00220 0.00273 -0.00012
Br33 -0.00400 -0.00179 0.00742
Br34 -0.00071 0.00036 -0.00002
Br35 -0.00174 -0.00188 -0.00051
Br36 0.00059 0.00001 0.00100
Sn1 0.00034 -0.00234 0.00222
Sn2 -0.00136 -0.00027 0.00197
Pb1 0.00085 0.00034 -0.00162

Br10 moved by -0.00630 -0.01361 0.00000; energy -139556.112112
Ti1 0.00061 -0.00007 -0.00099
Ti2 0.04588 -0.08572 0.00066
Ti3 -0.00010 0.00322 0.00140
Ti4 -0.00074 0.00032 0.00046
Ti5 0.00126 0.00313 -0.00080
Ti6 -0.00209 -0.00153 -0.00109
Br1 0.00073 -0.00033 -0.00085
Br2 -0.00010 -0.00227 -0.00020
Br3 -0.00127 -0.00003 -0.00203
Br4 0.00251 0.00025 0.00227
Br5 -0.00067 0.00003 0.00075
Br6 0.00191 0.00017 0.00208
Br7 -0.00263 -0.00397 0.00069
Br8 -0.00039 -0.00041 -0.00158
Br9 -0.00064 0.00006 0.00155
Br10 -0.04529 0.09110 -0.00088
Br11 -0.00037 -0.00146 0.00077
Br12 -0.00062 0.00004 -0.00091
Br13 -0.00130 0.00077 0.00026
Br14 -0.00096 0.00053 0.00016
Br15 0.00077 -0.00009 0.00150
Br16 0.00039 -0.00004 -0.00107
Br17 -0.00249 0.00134 -0.00034
Br18 0.00167 -0.00053 -0.00277
Br19 0.00043 0.00015 -0.00012
Br20 0.00316 -0.00442 0.00001
Br21 -0.00157 -0.00179 -0.00207
Br22 0.00129 -0.00279 0.00019
Br23 -0.00166 -0.00246 0.00020
Br24 -0.00023 0.00062 -0.00042
Br25 -0.00215 -0.00156 0.00068
Br26 0.00110 -0.00056 -0.00131
Br27 0.00130 0.00232 0.00422
Br28 0.00115 -0.00018 0.00156
Br29 -0.00126 0.00176 -0.00021
Br30 0.00140 -0.00005 -0.00187
Br31 -0.00048 0.00114 -0.00032
Br32 0.00171 0.00194 -0.00016
Br33 0.00070 0.00306 -0.00359
Br34 -0.00054 0.00008 -0.00017
Br35 -0.00255 -0.00308 -0.00042
Br36 0.00103 0.00003 0.00156
Sn1 0.00041 0.00097 0.00125
Sn2 -0.00015 -0.00111 0.00108
Pb1 0.00085 0.00145 0.00087

Br10 moved by 0.00630 0.00013 0.01361; energy -139556.112373
Ti1 0.00071 -0.00013 -0.00098
Ti2 0.03045 -0.03698 0.01246
Ti3 -0.00010 0.00259 0.00160
Ti4 -0.00076 -0.00022 0.00013
Ti5 0.00154 0.00348 -0.00063
Ti6 -0.00051 0.00007 -0.00043
Br1 0.00073 -0.00042 -0.00080
Br2 -0.00026 -0.00058 -0.00009
Br3 -0.00117 -0.00001 -0.00185
Br4 0.00238 0.00017 0.00215
Br5 -0.00095 0.00044 0.00081
Br6 0.00188 0.00020 0.00204
Br7 -0.00223 -0.00371 0.00033
Br8 -0.00026 -0.00029 0.00135
Br9 -0.00072 0.00007 0.00165
Br10 -0.03323 0.03587 -0.01653
Br11 -0.00039 -0.00233 0.00114
Br12 -0.00064 0.00013 -0.00091
Br13 -0.00131 0.00073 0.00024
Br14 -0.00141 0.00063 0.00150
Br15 0.00075 -0.00004 0.00160
Br16 0.00037 -0.00005 -0.00103
Br17 0.00098 0.00229 0.00137
Br18 0.00173 -0.00050 -0.00281
Br19 0.00042 0.00031 -0.00014
Br20 -0.00156 0.00192 -0.00024
Br21 0.00123 0.00052 0.00039
Br22 0.00113 -0.00265 0.00013
Br23 -0.00167 -0.00244 0.00010
Br24 -0.00024 0.00068 -0.00032
Br25 -0.00110 -0.00020 -0.00027
Br26 0.00106 -0.00055 -0.00126
Br27 0.00253 -0.00503 -0.00106
Br28 0.00105 -0.00014 0.00146
Br29 -0.00131 0.00185 -0.00021
Br30 0.00108 -0.00004 -0.00179
Br31 -0.00060 0.00102 -0.00035
Br32 0.00186 0.00218 -0.00015
Br33 -0.00120 0.00384 -0.00185
Br34 -0.00063 0.00019 -0.00015
Br35 -0.00238 -0.00276 -0.00047
Br36 0.00092 -0.00001 0.00141
Sn1 0.00070 0.00006 0.00122
Sn2 0.00008 -0.00096 0.00117
Pb1 0.00103 0.00084 0.00009

Br10 moved by -0.00630 -0.00013 -0.01361; energy -139556.112379
Ti1 0.00098 -0.00026 -0.00039
Ti2 -0.02954 0.03190 -0.01304
Ti3 0.00032 0.00093 0.00181
Ti4 -0.00104 -0.00070 -0.00032
Ti5 0.00213 0.00391 -0.00035
Ti6 -0.00003 -0.00144 -0.00086
Br1 0.00108 -0.00080 -0.00066
Br2 0.00000 -0.00011 -0.00054
Br3 -0.00098 0.00004 -0.00155
Br4 0.00189 0.00016 0.00169
Br5 -0.00140 0.00132 0.00052
Br6 0.00164 0.00009 0.00178
Br7 -0.00211 -0.00392 -0.00012
Br8 -0.00023 -0.00067 -0.00318
Br9 -0.00077 0.00008 0.00173
Br10 0.03438 -0.03579 0.01590
Br11 -0.00234 -0.00136 -0.00024
Br12 -0.00065 0.00018 -0.00104
Br13 -0.00116 0.00078 0.00011
Br14 0.00076 0.00038 -0.00132
Br15 0.00082 -0.00008 0.00178
Br16 0.00047 -0.00010 -0.00117
Br17 -0.00354 0.00189 -0.00083
Br18 0.00164 -0.00047 -0.00272
Br19 0.00066 0.00078 -0.00030
Br20 0.00553 0.00418 0.00028
Br21 -0.00118 -0.00147 -0.00130
Br22 0.00108 -0.00239 0.00030
Br23 -0.00164 -0.00251 0.00012
Br24 -0.00029 0.00070 -0.00130
Br25 0.00000 0.00077 -0.00093
Br26 0.00089 -0.00049 -0.00113
Br27 -0.00450 0.00435 -0.00164
Br28 0.00089 -0.00008 0.00121
Br29 -0.00142 0.00202 -0.00023
Br30 0.00080 0.00001 -0.00123
Br31 -0.00038 0.00106 -0.00045
Br32 0.00205 0.00248 -0.00013
Br33 -0.00208 -0.00259 0.00573
Br34 -0.00061 0.00025 -0.00004
Br35 -0.00191 -0.00219 -0.00046
Br36 0.00070 0.00005 0.00115
Sn1 0.00004 -0.00143 0.00225
Sn2 -0.00162 -0.00041 0.00189
Pb1 0.00067 0.00098 -0.00078

Br11 moved by 0.01500 0.00000 0.00000; energy -139556.111974
Ti1 0.00105 -0.00091 -0.00134
Ti2 -0.00037 -0.00160 0.00045
Ti3 0.00074 0.00104 0.00100
Ti4 0.00011 -0.00178 0.00118
Ti5 0.00197 0.00295 0.00016
Ti6 0.07198 0.07941 -0.00182
Br1 0.00156 -0.00105 -0.00092
Br2 0.00178 0.00087 0.00039
Br3 -0.00152 0.00034 -0.00239
Br4 0.00703 0.00214 0.00667
Br5 -0.00153 0.00128 0.00099
Br6 0.00191 0.00015 0.00209
Br7 -0.00203 -0.00351 0.00001
Br8 -0.00048 -0.00073 -0.00089
Br9 -0.00060 0.00014 0.00147
Br10 0.00191 -0.00168 -0.00010
Br11 -0.08065 -0.08807 0.00108
Br12 0.00111 0.00115 -0.00145
Br13 -0.00146 0.00111 0.00015
Br14 0.00111 0.00076 -0.00164
Br15 -0.00011 -0.00017 0.00196
Br16 0.00018 0.00000 -0.00072
Br17 -0.00986 0.00487 0.00064
Br18 0.00150 -0.00047 -0.00249
Br19 0.00087 0.00071 -0.00021
Br20 0.00171 0.00284 -0.00004
Br21 0.00008 -0.00039 -0.00099
Br22 0.00069 -0.00189 0.00015
Br23 -0.00152 -0.00221 0.00019
Br24 -0.00043 0.00068 -0.00104
Br25 -0.00049 -0.00010 -0.00062
Br26 0.00112 -0.00048 -0.00139
Br27 -0.00077 -0.00023 -0.00110
Br28 0.00139 -0.00059 0.00090
Br29 -0.00159 0.00232 -0.00021
Br30 0.00575 0.00184 -0.00653
Br31 -0.00023 0.00108 -0.00035
Br32 0.00263 0.00183 0.00050
Br33 -0.00121 0.00067 0.00132
Br34 -0.00070 0.00016 -0.00023
Br35 -0.00202 -0.00225 -0.00043
Br36 0.00060 0.00010 0.00094
Sn1 -0.00134 -0.00058 0.00172
Sn2 -0.00163 -0.00106 0.00268
Pb1 0.00172 0.00134 0.00027

Br11 moved by -0.01500 0.00000 0.00000; energy -139556.112009
Ti1 0.00064 0.00052 -0.00004
Ti2 0.00162 -0.00368 -0.00058
Ti3 -0.00050 0.00250 0.00244
Ti4 -0.00187 0.00092 -0.00135
Ti5 0.00169 0.00444 -0.00114
Ti6 -0.07386 -0.08414 0.00059
Br1 0.00026 -0.00018 -0.00054
Br2 -0.00199 -0.00151 -0.00099
Br3 -0.00065 -0.00032 -0.00103
Br4 -0.00282 -0.00189 -0.00284
Br5 -0.00080 0.00047 0.00033
Br6 0.00162 0.00014 0.00174
Br7 -0.00231 -0.00412 0.00020
Br8 -0.00001 -0.00022 -0.00103
Br9 -0.00089 0.00002 0.00192
Br10 -0.00101 0.00185 -0.00093
Br11 0.07916 0.08782 -0.00020
Br12 -0.00235 -0.00081 -0.00053
Br13 -0.00101 0.00041 0.00020
Br14 -0.00175 0.00025 0.00184
Br15 0.00169 0.00006 0.00146
Br16 0.00066 -0.00014 -0.00148
Br17 0.00747 -0.00065 -0.00006
Br18 0.00189 -0.00050 -0.00304
Br19 0.00022 0.00039 -0.00022
Br20 0.00224 0.00321 0.00007
Br21 -0.00007 -0.00059 0.00006
Br22 0.00154 -0.00316 0.00027
Br23 -0.00179 -0.00274 0.00004
Br24 -0.00011 0.00070 -0.00057
Br25 -0.00061 0.00067 -0.00059
Br26 0.00082 -0.00056 -0.00100
Br27 -0.00131 -0.00030 -0.00161
Br28 0.00052 0.00038 0.00177
Br29 -0.00114 0.00155 -0.00023
Br30 -0.00392 -0.00194 0.00353
Br31 -0.00075 0.00100 -0.00045
Br32 0.00124 0.00281 -0.00080
Br33 -0.00205 0.00056 0.00252
Br34 -0.00055 0.00029 0.00004
Br35 -0.00228 -0.00272 -0.00051
Br36 0.00102 -0.00005 0.00161
Sn1 0.00206 -0.00077 0.00174
Sn2 0.00010 -0.00034 0.00040
Pb1 -0.00004 0.00044 -0.00100

Br11 moved by 0.00630 0.01361 0.00000; energy -139556.111109
Ti1 0.00120 -0.00155 -0.00177
Ti2 -0.00079 -0.00133 0.00067
Ti3 0.00036 0.00082 0.00029
Ti4 -0.00048 -0.00268 0.00099
Ti5 0.00204 0.00230 0.00059
Ti6 0.10162 0.14643 -0.00235
Br1 0.00154 -0.00105 -0.00083
Br2 0.00255 0.00120 0.00035
Br3 -0.00164 0.00129 -0.00242
Br4 0.00845 -0.00084 0.01115
Br5 -0.00168 0.00132 0.00129
Br6 0.00198 0.00017 0.00220
Br7 -0.00187 -0.00328 0.00001
Br8 -0.00065 -0.00095 -0.00081
Br9 -0.00047 0.00013 0.00133
Br10 0.00101 -0.00101 -0.00083
Br11 -0.11117 -0.16164 0.00137
Br12 0.00184 0.00148 -0.00140
Br13 -0.00164 0.00141 0.00013
Br14 0.00002 0.00154 -0.00062
Br15 -0.00074 -0.00019 0.00213
Br16 0.00003 0.00003 -0.00042
Br17 -0.00695 0.01170 0.00040
Br18 0.00133 -0.00047 -0.00221
Br19 0.00126 0.00096 -0.00022
Br20 0.00173 0.00292 -0.00012
Br21 0.00016 -0.00035 -0.00134
Br22 0.00043 -0.00145 0.00014
Br23 -0.00138 -0.00202 0.00018
Br24 -0.00053 0.00063 -0.00108
Br25 -0.00016 -0.00022 -0.00063
Br26 0.00122 -0.00045 -0.00152
Br27 -0.00072 -0.00021 -0.00105
Br28 0.00075 0.00013 0.00239
Br29 -0.00178 0.00266 -0.00020
Br30 0.00725 -0.00113 -0.01117
Br31 -0.00013 0.00096 -0.00026
Br32 0.00181 0.00391 -0.00056
Br33 -0.00104 0.00066 0.00114
Br34 -0.00072 0.00008 -0.00025
Br35 -0.00184 -0.00201 -0.00044
Br36 0.00049 0.00014 0.00069
Sn1 -0.00304 -0.00101 0.00175
Sn2 -0.00196 -0.00067 0.00274
Pb1 0.00229 0.00169 0.00056

Br11 moved by -0.00630 -0.01361 0.00000; energy -139556.111119
Ti1 0.00049 0.00116 0.00040
Ti2 0.00208 -0.00401 -0.00083
Ti3 -0.00016 0.00274 0.00311
Ti4 -0.00129 0.00179 -0.00117
Ti5 0.00162 0.00509 -0.00158
Ti6 -0.10953 -0.15736 0.00122
Br1 0.00025 -0.00016 -0.00062
Br2 -0.00273 -0.00184 -0.00093
Br3 -0.00053 -0.00119 -0.00100
Br4 -0.00424 0.00124 -0.00746
Br5 -0.00064 0.00040 0.00003
Br6 0.00154 0.00012 0.00162
Br7 -0.00246 -0.00435 0.00020
Br8 0.00016 0.00000 -0.00111
Br9 -0.00102 0.00002 0.00206
Br10 -0.00019 0.00128 -0.00023
Br11 0.11574 0.16735 -0.00061
Br12 -0.00306 -0.00113 -0.00059
Br13 -0.00083 0.00010 0.00022
Br14 -0.00073 -0.00053 0.00091
Br15 0.00234 0.00009 0.00130
Br16 0.00081 -0.00018 -0.00178
Br17 0.00458 -0.00766 0.00018
Br18 0.00206 -0.00050 -0.00333
Br19 -0.00018 0.00014 -0.00021
Br20 0.00223 0.00315 0.00014
Br21 -0.00015 -0.00064 0.00041
Br22 0.00179 -0.00359 0.00028
Br23 -0.00192 -0.00294 0.00004
Br24 -0.00001 0.00076 -0.00051
Br25 -0.00094 0.00079 -0.00058
Br26 0.00072 -0.00059 -0.00087
Br27 -0.00138 -0.00032 -0.00166
Br28 0.00119 -0.00036 0.00028
Br29 -0.00094 0.00121 -0.00024
Br30 -0.00543 0.00117 0.00830
Br31 -0.00086 0.00111 -0.00053
Br32 0.00209 0.00073 0.00029
Br33 -0.00224 0.00057 0.00272
Br34 -0.00052 0.00037 0.00007
Br35 -0.00245 -0.00295 -0.00049
Br36 0.00113 -0.00009 0.00187
Sn1 0.00377 -0.00034 0.00170
Sn2 0.00046 -0.00071 0.00027
Pb1 -0.00062 0.00009 -0.00130

Br11 moved by 0.00630 0.00013 0.01361; energy -139556.112370
Ti1 0.00087 -0.00058 -0.00095
Ti2 0.00014 -0.00201 0.00016
Ti3 0.00040 0.00120 0.00182
Ti4 -0.00022 -0.00117 0.00058
Ti5 0.00193 0.00350 -0.00029
Ti6 0.03055 0.03410 0.01135
Br1 0.00107 -0.00070 -0.00071
Br2 0.00131 0.00076 0.00078
Br3 -0.00128 0.00023 -0.00199
Br4 0.00573 0.00494 0.00214
Br5 -0.00177 0.00163 0.00284
Br6 0.00183 0.00016 0.00200
Br7 -0.00215 -0.00370 0.00002
Br8 -0.00024 -0.00053 -0.00096
Br9 -0.00069 0.00016 0.00158
Br10 0.00174 -0.00127 0.00003
Br11 -0.03519 -0.03935 -0.01569
Br12 -0.00046 0.00011 -0.00056
Br13 -0.00131 0.00087 0.00017
Br14 -0.00077 0.00097 0.00037
Br15 0.00141 -0.00001 0.00341
Br16 0.00031 -0.00004 -0.00097
Br17 -0.00460 0.00334 0.00017
Br18 0.00153 -0.00046 -0.00256
Br19 0.00065 0.00059 -0.00016
Br20 0.00183 0.00285 0.00003
Br21 -0.00004 -0.00043 -0.00028
Br22 0.00092 -0.00226 0.00018
Br23 -0.00156 -0.00236 0.00010
Br24 -0.00029 0.00066 -0.00089
Br25 -0.00052 0.00012 -0.00049
Br26 0.00100 -0.00051 -0.00124
Br27 -0.00089 -0.00026 -0.00119
Br28 0.00074 -0.00002 0.00159
Br29 -0.00146 0.00211 -0.00022
Br30 0.00103 -0.00340 -0.00514
Br31 -0.00046 0.00097 -0.00035
Br32 0.00283 0.00154 0.00068
Br33 -0.00143 0.00063 0.00158
Br34 -0.00054 0.00014 -0.00016
Br35 -0.00200 -0.00233 -0.00049
Br36 0.00075 0.00004 0.00115
Sn1 -0.00031 -0.00062 0.00112
Sn2 -0.00103 -0.00056 0.00158
Pb1 0.00063 0.00099 -0.00012

Br11 moved by -0.00630 -0.00013 -0.01361; energy -139556.112377
Ti1 0.00082 0.00018 -0.00042
Ti2 0.00112 -0.00327 -0.00030
Ti3 -0.00017 0.00232 0.00159
Ti4 -0.00156 0.00028 -0.00075
Ti5 0.00174 0.00389 -0.00069
Ti6 -0.03072 -0.03523 -0.01220
Br1 0.00073 -0.00052 -0.00074
Br2 -0.00151 -0.00140 -0.00137
Br3 -0.00088 -0.00020 -0.00143
Br4 -0.00157 -0.00475 0.00171
Br5 -0.00059 0.00014 -0.00140
Br6 0.00169 0.00013 0.00183
Br7 -0.00219 -0.00393 0.00020
Br8 -0.00025 -0.00042 -0.00095
Br9 -0.00080 -0.00001 0.00181
Br10 -0.00083 0.00144 -0.00107
Br11 0.03225 0.03545 0.01619
Br12 -0.00082 0.00020 -0.00139
Br13 -0.00117 0.00065 0.00018
Br14 0.00008 0.00005 -0.00012
Br15 0.00015 -0.00010 -0.00011
Br16 0.00052 -0.00011 -0.00123
Br17 0.00210 0.00091 0.00040
Br18 0.00184 -0.00051 -0.00296
Br19 0.00043 0.00050 -0.00027
Br20 0.00212 0.00320 -0.00001
Br21 0.00005 -0.00055 -0.00066
Br22 0.00130 -0.00277 0.00024
Br23 -0.00175 -0.00259 0.00013
Br24 -0.00025 0.00072 -0.00072
Br25 -0.00058 0.00045 -0.00072
Br26 0.00094 -0.00052 -0.00116
Br27 -0.00119 -0.00027 -0.00151
Br28 0.00120 -0.00021 0.00108
Br29 -0.00127 0.00176 -0.00022
Br30 0.00085 0.00338 0.00208
Br31 -0.00053 0.00110 -0.00044
Br32 0.00104 0.00314 -0.00098
Br33 -0.00184 0.00061 0.00227
Br34 -0.00070 0.00031 -0.00003
Br35 -0.00229 -0.00262 -0.00044
Br36 0.00087 0.00000 0.00140
Sn1 0.00103 -0.00074 0.00233
Sn2 -0.00049 -0.00083 0.00148
Pb1 0.00105 0.00080 -0.00062

Br12 moved by 0.01500 0.00000 0.00000; energy -139556.112048
Ti1 0.00172 0.00029 -0.00126
Ti2 0.00053 -0.00270 -0.00021
Ti3 0.00081 0.00175 0.00011
Ti4 -0.00184 -0.00088 -0.00128
Ti5 0.00200 0.00339 -0.00093
Ti6 -0.00134 -0.00184 -0.00050
Br1 0.00078 -0.00051 -0.00068
Br2 -0.00144 -0.00042 -0.00141
Br3 0.00149 -0.00141 -0.00170
Br4 0.00238 0.00007 0.00221
Br5 -0.00134 0.00108 0.00071
Br6 0.00177 0.00010 0.00197
Br7 -0.00210 -0.00372 0.00013
Br8 -0.00003 -0.00029 -0.00079
Br9 0.00020 -0.00052 0.00217
Br10 0.00039 0.00009 -0.00051
Br11 0.00037 0.00002 -0.00014
Br12 -0.07191 -0.00019 -0.07759
Br13 -0.00138 0.00090 0.00023
Br14 -0.00072 0.00086 0.00025
Br15 0.00130 -0.00008 0.00252
Br16 0.00020 -0.00024 -0.00091
Br17 -0.00152 0.00238 0.00027
Br18 0.00076 -0.00047 -0.00166
Br19 0.00418 0.00391 0.00409
Br20 0.00213 0.00323 -0.00001
Br21 -0.00026 -0.00052 -0.00040
Br22 0.00142 -0.00289 0.00021
Br23 -0.00177 -0.00257 0.00014
Br24 -0.00028 0.00073 -0.00072
Br25 0.00316 -0.00283 0.00381
Br26 0.00084 -0.00052 -0.00102
Br27 -0.00094 -0.00027 -0.00120
Br28 0.00129 -0.00012 0.00197
Br29 -0.00045 0.00339 -0.00129
Br30 0.00162 -0.00016 -0.00199
Br31 0.00098 -0.00056 -0.00189
Br32 0.00218 0.00289 -0.00012
Br33 -0.00166 0.00053 0.00192
Br34 -0.00060 0.00016 0.00008
Br35 -0.00230 -0.00269 -0.00042
Br36 0.00086 0.00006 0.00144
Sn1 0.05738 0.00069 0.07448
Sn2 0.00015 -0.00119 0.00101
Pb1 0.00100 0.00112 -0.00110

Br12 moved by -0.01500 0.00000 0.00000; energy -139556.112072
Ti1 -0.00003 -0.00066 -0.00013
Ti2 0.00073 -0.00261 0.00007
Ti3 -0.00060 0.00178 0.00328
Ti4 0.00003 -0.00002 0.00111
Ti5 0.00167 0.00400 -0.00006
Ti6 0.00081 0.00050 -0.00077
Br1 0.00102 -0.00070 -0.00077
Br2 0.00117 -0.00027 0.00076
Br3 -0.00371 0.00149 -0.00166
Br4 0.00189 0.00026 0.00164
Br5 -0.00100 0.00067 0.00062
Br6 0.00176 0.00019 0.00187
Br7 -0.00224 -0.00391 0.00008
Br8 -0.00046 -0.00068 -0.00113
Br9 -0.00173 0.00071 0.00119
Br10 0.00046 0.00013 -0.00055
Br11 -0.00310 -0.00377 0.00110
Br12 0.06964 0.00043 0.07262
Br13 -0.00109 0.00062 0.00012
Br14 0.00004 0.00017 0.00000
Br15 0.00026 -0.00004 0.00084
Br16 0.00063 0.00008 -0.00129
Br17 -0.00095 0.00182 0.00031
Br18 0.00262 -0.00051 -0.00386
Br19 -0.00303 -0.00273 -0.00444
Br20 0.00182 0.00283 0.00004
Br21 0.00027 -0.00046 -0.00054
Br22 0.00079 -0.00214 0.00021
Br23 -0.00155 -0.00239 0.00009
Br24 -0.00025 0.00065 -0.00088
Br25 -0.00419 0.00332 -0.00493
Br26 0.00111 -0.00051 -0.00138
Br27 -0.00115 -0.00026 -0.00150
Br28 0.00066 -0.00010 0.00071
Br29 -0.00224 0.00050 0.00082
Br30 0.00027 0.00013 -0.00104
Br31 -0.00192 0.00260 0.00106
Br32 0.00173 0.00177 -0.00016
Br33 -0.00161 0.00071 0.00193
Br34 -0.00064 0.00029 -0.00027
Br35 -0.00199 -0.00227 -0.00051
Br36 0.00076 -0.00001 0.00111
Sn1 -0.05566 -0.00201 -0.06810
Sn2 -0.00167 -0.00022 0.00203
Pb1 0.00070 0.00066 0.00039

Br12 moved by 0.00630 0.01361 0.00000; energy -139556.112379
Ti1 0.00127 0.00026 -0.00029
Ti2 0.00044 -0.00322 0.00012
Ti3 0.00039 0.00190 0.00103
Ti4 -0.00219 -0.00031 0.00093
Ti5 0.00191 0.00337 -0.00090
Ti6 -0.00053 -0.00177 -0.00090
Br1 0.00077 -0.00042 -0.00061
Br2 -0.00074 -0.00199 -0.00076
Br3 -0.00148 0.00003 -0.00177
Br4 0.00229 0.00015 0.00218
Br5 -0.00124 0.00089 0.00071
Br6 0.00154 0.00007 0.00172
Br7 -0.00208 -0.00367 0.00012
Br8 -0.00026 -0.00044 -0.00096
Br9 -0.00002 -0.00002 0.00103
Br10 0.00028 0.00027 -0.00049
Br11 0.00025 -0.00019 -0.00025
Br12 -0.03056 -0.01670 -0.03350
Br13 -0.00136 0.00088 0.00023
Br14 -0.00069 0.00381 0.00073
Br15 0.00116 0.00041 0.00170
Br16 0.00091 0.00229 -0.00185
Br17 -0.00164 0.00248 0.00030
Br18 0.00129 -0.00053 -0.00228
Br19 0.00597 0.00314 0.00465
Br20 0.00226 0.00344 -0.00002
Br21 0.00002 -0.00050 -0.00043
Br22 0.00139 -0.00282 0.00010
Br23 -0.00149 -0.00224 0.00009
Br24 -0.00017 0.00070 -0.00058
Br25 -0.00262 -0.00029 -0.00161
Br26 0.00088 -0.00053 -0.00105
Br27 -0.00102 -0.00025 -0.00133
Br28 0.00111 -0.00006 0.00161
Br29 -0.00017 0.00361 -0.00140
Br30 0.00104 0.00004 -0.00167
Br31 -0.00125 0.00142 0.00014
Br32 0.00213 0.00262 -0.00018
Br33 -0.00153 0.00057 0.00179
Br34 -0.00066 0.00023 -0.00003
Br35 -0.00222 -0.00263 -0.00047
Br36 0.00089 0.00001 0.00142
Sn1 0.02481 0.00630 0.03237
Sn2 -0.00029 -0.00119 0.00030
Pb1 0.00123 0.00092 0.00009

Br12 moved by -0.00630 -0.01361 0.00000; energy -139556.112381
Ti1 0.00043 -0.00061 -0.00110
Ti2 0.00082 -0.00208 -0.00026
Ti3 -0.00019 0.00164 0.00239
Ti4 0.00041 -0.00060 -0.00114
Ti5 0.00176 0.00402 -0.00008
Ti6 0.00000 0.00043 -0.00038
Br1 0.00104 -0.00080 -0.00084
Br2 0.00047 0.00130 0.00010
Br3 -0.00067 -0.00001 -0.00163
Br4 0.00198 0.00019 0.00167
Br5 -0.00109 0.00085 0.00062
Br6 0.00198 0.00022 0.00211
Br7 -0.00226 -0.00396 0.00009
Br8 -0.00022 -0.00052 -0.00095
Br9 -0.00147 0.00018 0.00237
Br10 0.00057 -0.00005 -0.00057
Br11 -0.00299 -0.00357 0.00121
Br12 0.02942 0.01736 0.03163
Br13 -0.00111 0.00064 0.00012
Br14 0.00001 -0.00294 -0.00049
Br15 0.00038 -0.00054 0.00167
Br16 -0.00008 -0.00233 -0.00036
Br17 -0.00084 0.00172 0.00028
Br18 0.00210 -0.00044 -0.00325
Br19 -0.00478 -0.00199 -0.00501
Br20 0.00169 0.00262 0.00004
Br21 -0.00001 -0.00048 -0.00049
Br22 0.00083 -0.00222 0.00032
Br23 -0.00181 -0.00272 0.00014
Br24 -0.00036 0.00068 -0.00102
Br25 0.00150 0.00088 0.00038
Br26 0.00107 -0.00051 -0.00134
Br27 -0.00107 -0.00028 -0.00138
Br28 0.00083 -0.00016 0.00107
Br29 -0.00250 0.00030 0.00092
Br30 0.00084 -0.00007 -0.00135
Br31 0.00027 0.00066 -0.00093
Br32 0.00178 0.00203 -0.00010
Br33 -0.00174 0.00067 0.00206
Br34 -0.00058 0.00022 -0.00016
Br35 -0.00207 -0.00232 -0.00046
Br36 0.00073 0.00003 0.00114
Sn1 -0.02429 -0.00807 -0.02896
Sn2 -0.00123 -0.00019 0.00276
Pb1 0.00045 0.00086 -0.00081

Br12 moved by 0.00630 0.00013 0.01361; energy -139556.111234
Ti1 0.00090 0.00118 -0.00142
Ti2 0.00014 -0.00252 -0.00018
Ti3 0.00106 0.00169 0.00000
Ti4 -0.00287 -0.00020 0.00074
Ti5 0.00202 0.00286 -0.00158
Ti6 -0.00136 -0.00146 -0.00008
Br1 0.00076 -0.00029 -0.00068
Br2 0.00005 -0.00046 0.00822
Br3 -0.00115 -0.00008 -0.00149
Br4 0.00226 0.00004 0.00194
Br5 -0.00150 0.00117 0.00071
Br6 0.00202 0.00013 0.00230
Br7 -0.00198 -0.00355 0.00015
Br8 0.00009 -0.00019 -0.00051
Br9 0.00129 -0.00092 0.00178
Br10 0.00059 -0.00005 -0.00053
Br11 -0.00102 -0.00125 0.00080
Br12 -0.10182 -0.00127 -0.15297
Br13 -0.00149 0.00114 0.00023
Br14 -0.00067 0.00133 0.00015
Br15 0.00159 -0.00067 0.00338
Br16 0.00015 -0.00041 -0.00101
Br17 -0.00135 0.00220 0.00025
Br18 0.00080 -0.00046 -0.00095
Br19 0.00520 0.00376 0.00280
Br20 0.00216 0.00327 -0.00001
Br21 -0.00028 -0.00067 0.00006
Br22 0.00154 -0.00296 0.00008
Br23 -0.00193 -0.00288 0.00013
Br24 -0.00012 0.00077 -0.00048
Br25 0.00410 -0.00263 0.00246
Br26 0.00065 -0.00052 -0.00069
Br27 -0.00086 -0.00027 -0.00107
Br28 0.00123 -0.00013 0.00193
Br29 -0.00171 0.00100 0.00007
Br30 0.00168 -0.00019 -0.00204
Br31 -0.00133 0.00202 0.00003
Br32 0.00238 0.00288 -0.00009
Br33 -0.00157 0.00053 0.00177
Br34 -0.00038 -0.00018 0.00071
Br35 -0.00238 -0.00274 -0.00040
Br36 0.00105 0.00008 0.00168
Sn1 0.09203 0.00134 0.13618
Sn2 -0.00043 -0.00246 0.00050
Pb1 0.00043 0.00209 -0.00290

Br12 moved by -0.00630 -0.00013 -0.01361; energy -139556.111322
Ti1 0.00079 -0.00157 0.00001
Ti2 0.00112 -0.00278 0.00004
Ti3 -0.00085 0.00184 0.00341
Ti4 0.00106 -0.00071 -0.00099
Ti5 0.00166 0.00452 0.00059
Ti6 0.00080 0.00009 -0.00120
Br1 0.00103 -0.00093 -0.00078
Br2 -0.00034 -0.00023 -0.00856
Br3 -0.00096 0.00010 -0.00189
Br4 0.00202 0.00029 0.00192
Br5 -0.00084 0.00058 0.00062
Br6 0.00151 0.00016 0.00154
Br7 -0.00236 -0.00408 0.00006
Br8 -0.00059 -0.00078 -0.00141
Br9 -0.00286 0.00111 0.00160
Br10 0.00026 0.00027 -0.00052
Br11 -0.00165 -0.00243 0.00012
Br12 0.09404 0.00142 0.14221
Br13 -0.00098 0.00038 0.00012
Br14 -0.00002 -0.00029 0.00012
Br15 -0.00003 0.00058 -0.00003
Br16 0.00066 0.00025 -0.00116
Br17 -0.00113 0.00201 0.00033
Br18 0.00259 -0.00051 -0.00464
Br19 -0.00398 -0.00255 -0.00316
Br20 0.00179 0.00279 0.00003
Br21 0.00029 -0.00031 -0.00100
Br22 0.00068 -0.00208 0.00035
Br23 -0.00139 -0.00208 0.00009
Br24 -0.00041 0.00061 -0.00111
Br25 -0.00506 0.00309 -0.00360
Br26 0.00129 -0.00052 -0.00170
Br27 -0.00123 -0.00026 -0.00164
Br28 0.00071 -0.00010 0.00074
Br29 -0.00101 0.00285 -0.00050
Br30 0.00021 0.00016 -0.00101
Br31 0.00034 0.00007 -0.00081
Br32 0.00153 0.00179 -0.00019
Br33 -0.00170 0.00071 0.00208
Br34 -0.00087 0.00063 -0.00090
Br35 -0.00191 -0.00221 -0.00054
Br36 0.00056 -0.00004 0.00087
Sn1 -0.08495 -0.00257 -0.12423
Sn2 -0.00109 0.00107 0.00252
Pb1 0.00126 -0.00032 0.00218

Br13 moved by 0.01500 0.00000 0.00000; energy -139556.111961
Ti1 -0.00004 -0.00022 -0.00173
Ti2 -0.00037 -0.00372 -0.00056
Ti3 -0.00126 0.00152 0.00182
Ti4 -0.00024 -0.00086 -0.00076
Ti5 0.07570 -0.07778 0.00161
Ti6 -0.00011 0.00005 -0.00125
Br1 0.00090 -0.00089 -0.00094
Br2 0.00025 0.00008 0.00000
Br3 -0.00093 -0.00001 -0.00141
Br4 0.00226 0.00014 0.00210
Br5 -0.00085 0.00046 0.00066
Br6 0.00336 0.00062 0.00356
Br7 -0.01065 -0.00671 -0.00021
Br8 -0.00047 -0.00091 -0.00076
Br9 -0.00129 0.00011 0.00220
Br10 0.00015 0.00031 -0.00049
Br11 -0.00156 -0.00220 0.00049
Br12 -0.00079 0.00008 -0.00119
Br13 -0.08243 0.08736 -0.00114
Br14 -0.00028 0.00044 0.00002
Br15 0.00073 -0.00019 0.00179
Br16 0.00012 -0.00003 -0.00082
Br17 -0.00110 0.00180 0.00038
Br18 0.00341 -0.00147 -0.00280
Br19 0.00021 0.00025 -0.00082
Br20 0.00343 0.00480 -0.00038
Br21 -0.00028 -0.00127 0.00002
Br22 0.00085 -0.00213 0.00012
Br23 -0.00124 -0.00206 0.00009
Br24 -0.00041 0.00050 -0.00108
Br25 -0.00053 0.00011 -0.00067
Br26 0.00595 -0.00207 -0.00594
Br27 -0.00064 -0.00033 -0.00075
Br28 0.00234 -0.00097 0.00135
Br29 -0.00110 0.00169 -0.00036
Br30 0.00075 -0.00009 -0.00120
Br31 -0.00061 0.00077 -0.00044
Br32 0.00194 0.00230 -0.00013
Br33 -0.00134 0.00058 0.00165
Br34 0.00012 0.00062 -0.00089
Br35 -0.00189 -0.00184 -0.00048
Br36 0.00542 -0.00158 0.00628
Sn1 0.00106 0.00004 0.00257
Sn2 -0.00056 0.00008 0.00217
Pb1 0.00201 0.00263 -0.00170

Br13 moved by -0.01500 0.00000 0.00000; energy -139556.111992
Ti1 0.00172 -0.00016 0.00033
Ti2 0.00162 -0.00160 0.00041
Ti3 0.00145 0.00202 0.00158
Ti4 -0.00157 -0.00004 0.00058
Ti5 -0.07347 0.08864 -0.00269
Ti6 -0.00043 -0.00141 -0.00003
Br1 0.00090 -0.00033 -0.00051
Br2 -0.00053 -0.00077 -0.00062
Br3 -0.00123 0.00004 -0.00200
Br4 0.00201 0.00020 0.00175
Br5 -0.00147 0.00128 0.00067
Br6 0.00022 -0.00030 0.00032
Br7 0.00641 -0.00094 0.00043
Br8 -0.00002 -0.00004 -0.00115
Br9 -0.00020 0.00004 0.00117
Br10 0.00070 -0.00009 -0.00057
Br11 -0.00112 -0.00151 0.00043
Br12 -0.00050 0.00022 -0.00076
Br13 0.08126 -0.08939 0.00156
Br14 -0.00040 0.00057 0.00023
Br15 0.00084 0.00008 0.00158
Br16 0.00070 -0.00012 -0.00136
Br17 -0.00138 0.00240 0.00020
Br18 0.00002 0.00045 -0.00271
Br19 0.00086 0.00084 0.00041
Br20 0.00056 0.00130 0.00038
Br21 0.00028 0.00030 -0.00094
Br22 0.00138 -0.00292 0.00030
Br23 -0.00206 -0.00289 0.00014
Br24 -0.00013 0.00088 -0.00052
Br25 -0.00058 0.00047 -0.00053
Br26 -0.00406 0.00111 0.00358
Br27 -0.00144 -0.00020 -0.00195
Br28 -0.00036 0.00071 0.00131
Br29 -0.00162 0.00216 -0.00008
Br30 0.00114 0.00005 -0.00184
Br31 -0.00037 0.00130 -0.00035
Br32 0.00197 0.00236 -0.00015
Br33 -0.00192 0.00065 0.00219
Br34 -0.00140 -0.00017 0.00073
Br35 -0.00239 -0.00311 -0.00045
Br36 -0.00386 0.00169 -0.00376
Sn1 -0.00028 -0.00140 0.00085
Sn2 -0.00096 -0.00146 0.00088
Pb1 -0.00029 -0.00090 0.00097

Br13 moved by 0.00630 0.01361 0.00000; energy -139556.112135
Ti1 0.00133 0.00008 -0.00022
Ti2 0.00124 -0.00213 0.00022
Ti3 0.00180 0.00148 0.00157
Ti4 -0.00141 -0.00006 0.00035
Ti5 -0.04313 0.08520 -0.00185
Ti6 -0.00039 -0.00142 -0.00013
Br1 0.00087 -0.00037 -0.00062
Br2 0.00079 0.00045 0.00085
Br3 -0.00120 0.00004 -0.00190
Br4 0.00204 0.00019 0.00178
Br5 -0.00158 0.00137 0.00067
Br6 0.00247 0.00103 0.00225
Br7 -0.00377 0.00371 -0.00006
Br8 -0.00019 -0.00017 -0.00107
Br9 -0.00027 0.00006 0.00136
Br10 0.00047 0.00011 -0.00060
Br11 -0.00112 -0.00149 0.00044
Br12 -0.00058 0.00018 -0.00075
Br13 0.04553 -0.08820 0.00195
Br14 -0.00037 0.00059 0.00020
Br15 0.00076 0.00006 0.00165
Br16 0.00052 -0.00009 -0.00121
Br17 -0.00141 0.00238 0.00028
Br18 0.00083 -0.00011 -0.00236
Br19 0.00068 0.00051 0.00039
Br20 0.00259 0.00334 -0.00066
Br21 -0.00007 0.00129 -0.00049
Br22 0.00135 -0.00288 0.00034
Br23 -0.00185 -0.00270 0.00015
Br24 -0.00019 0.00086 -0.00050
Br25 -0.00064 0.00045 -0.00055
Br26 -0.00134 -0.00299 0.00412
Br27 -0.00127 -0.00027 -0.00164
Br28 0.00029 0.00024 0.00102
Br29 -0.00144 0.00190 -0.00013
Br30 0.00108 0.00003 -0.00181
Br31 -0.00039 0.00135 -0.00032
Br32 0.00194 0.00231 -0.00012
Br33 -0.00176 0.00065 0.00203
Br34 0.00146 0.00223 -0.00174
Br35 -0.00262 -0.00291 -0.00046
Br36 -0.00131 -0.00271 -0.00415
Sn1 0.00036 -0.00119 0.00061
Sn2 -0.00092 -0.00152 0.00096
Pb1 0.00081 -0.00084 0.00016

Br13 moved by -0.00630 -0.01361 0.00000; energy -139556.112131
Ti1 0.00038 -0.00048 -0.00112
Ti2 0.00004 -0.00313 -0.00037
Ti3 -0.00161 0.00204 0.00183
Ti4 -0.00039 -0.00085 -0.00054
Ti5 0.04494 -0.07671 0.00082
Ti6 -0.00015 0.00008 -0.00115
Br1 0.00093 -0.00085 -0.00083
Br2 -0.00110 -0.00117 -0.00153
Br3 -0.00095 -0.00001 -0.00150
Br4 0.00224 0.00014 0.00207
Br5 -0.00075 0.00037 0.00066
Br6 0.00108 -0.00071 0.00158
Br7 -0.00067 -0.01112 0.00027
Br8 -0.00029 -0.00079 -0.00085
Br9 -0.00122 0.00009 0.00202
Br10 0.00039 0.00009 -0.00045
Br11 -0.00157 -0.00222 0.00049
Br12 -0.00071 0.00012 -0.00121
Br13 -0.04608 0.08856 -0.00158
Br14 -0.00031 0.00042 0.00005
Br15 0.00081 -0.00018 0.00174
Br16 0.00031 -0.00006 -0.00099
Br17 -0.00107 0.00182 0.00030
Br18 0.00256 -0.00086 -0.00318
Br19 0.00041 0.00059 -0.00082
Br20 0.00137 0.00272 0.00066
Br21 0.00009 -0.00235 -0.00043
Br22 0.00087 -0.00216 0.00008
Br23 -0.00146 -0.00226 0.00008
Br24 -0.00035 0.00052 -0.00110
Br25 -0.00047 0.00013 -0.00066
Br26 0.00332 0.00191 -0.00650
Br27 -0.00082 -0.00026 -0.00107
Br28 0.00166 -0.00046 0.00166
Br29 -0.00129 0.00198 -0.00031
Br30 0.00080 -0.00006 -0.00122
Br31 -0.00060 0.00072 -0.00047
Br32 0.00197 0.00235 -0.00016
Br33 -0.00152 0.00059 0.00182
Br34 -0.00278 -0.00184 0.00162
Br35 -0.00166 -0.00204 -0.00047
Br36 0.00296 0.00272 0.00669
Sn1 0.00038 -0.00017 0.00287
Sn2 -0.00059 0.00015 0.00209
Pb1 0.00087 0.00266 -0.00088

Br13 moved by 0.00630 0.00013 0.01361; energy -139556.112368
Ti1 0.00033 -0.00004 -0.00148
Ti2 0.00027 -0.00291 -0.00025
Ti3 -0.00055 0.00167 0.00124
Ti4 -0.00034 -0.00069 -0.00062
Ti5 0.03432 -0.03233 0.01324
Ti6 -0.00025 -0.00026 -0.00096
Br1 0.00085 -0.00074 -0.00088
Br2 0.00055 0.00018 0.00024
Br3 -0.00097 0.00000 -0.00149
Br4 0.00222 0.00015 0.00204
Br5 -0.00102 0.00068 0.00067
Br6 0.00334 0.00079 0.00340
Br7 -0.00602 -0.00504 -0.00028
Br8 -0.00033 -0.00066 -0.00087
Br9 -0.00135 0.00017 0.00354
Br10 0.00035 0.00009 -0.00046
Br11 -0.00145 -0.00203 0.00048
Br12 -0.00065 0.00015 -0.00103
Br13 -0.03618 0.03903 -0.01599
Br14 -0.00034 0.00049 0.00010
Br15 0.00078 -0.00008 0.00171
Br16 0.00018 -0.00005 -0.00091
Br17 -0.00114 0.00196 0.00028
Br18 0.00291 -0.00133 -0.00217
Br19 0.00063 0.00079 0.00189
Br20 0.00191 0.00315 0.00025
Br21 -0.00012 -0.00070 -0.00023
Br22 0.00090 -0.00216 0.00018
Br23 -0.00146 -0.00226 0.00012
Br24 -0.00031 0.00063 -0.00094
Br25 -0.00058 0.00025 -0.00067
Br26 0.00137 0.00273 -0.00520
Br27 -0.00091 -0.00030 -0.00119
Br28 0.00122 -0.00010 0.00198
Br29 -0.00113 0.00169 -0.00030
Br30 0.00084 -0.00006 -0.00138
Br31 -0.00054 0.00093 -0.00043
Br32 0.00188 0.00219 -0.00017
Br33 -0.00154 0.00059 0.00185
Br34 -0.00132 -0.00025 0.00025
Br35 -0.00202 -0.00218 -0.00043
Br36 0.00448 -0.00460 0.00181
Sn1 0.00055 -0.00073 0.00212
Sn2 -0.00060 -0.00044 0.00181
Pb1 0.00122 0.00166 -0.00090

Br13 moved by -0.00630 -0.00013 -0.01361; energy -139556.112381
Ti1 0.00136 -0.00035 0.00009
Ti2 0.00099 -0.00240 0.00010
Ti3 0.00074 0.00187 0.00217
Ti4 -0.00144 -0.00022 0.00042
Ti5 -0.03037 0.03961 -0.01377
Ti6 -0.00029 -0.00109 -0.00032
Br1 0.00095 -0.00048 -0.00058
Br2 -0.00084 -0.00089 -0.00088
Br3 -0.00118 0.00003 -0.00190
Br4 0.00205 0.00018 0.00181
Br5 -0.00131 0.00107 0.00066
Br6 0.00025 -0.00047 0.00048
Br7 0.00166 -0.00263 0.00048
Br8 -0.00015 -0.00030 -0.00105
Br9 -0.00016 -0.00001 -0.00006
Br10 0.00050 0.00012 -0.00059
Br11 -0.00123 -0.00168 0.00045
Br12 -0.00063 0.00015 -0.00092
Br13 0.03349 -0.03747 0.01592
Br14 -0.00034 0.00052 0.00015
Br15 0.00079 -0.00004 0.00167
Br16 0.00064 -0.00010 -0.00128
Br17 -0.00134 0.00224 0.00030
Br18 0.00052 0.00032 -0.00334
Br19 0.00045 0.00031 -0.00240
Br20 0.00204 0.00291 -0.00022
Br21 0.00012 -0.00028 -0.00070
Br22 0.00131 -0.00287 0.00024
Br23 -0.00185 -0.00270 0.00010
Br24 -0.00022 0.00075 -0.00066
Br25 -0.00053 0.00034 -0.00054
Br26 0.00058 -0.00378 0.00277
Br27 -0.00118 -0.00022 -0.00151
Br28 0.00073 -0.00012 0.00071
Br29 -0.00159 0.00217 -0.00015
Br30 0.00104 0.00003 -0.00165
Br31 -0.00044 0.00114 -0.00037
Br32 0.00202 0.00247 -0.00011
Br33 -0.00173 0.00065 0.00199
Br34 0.00007 0.00069 -0.00044
Br35 -0.00227 -0.00277 -0.00050
Br36 -0.00298 0.00479 0.00074
Sn1 0.00019 -0.00065 0.00130
Sn2 -0.00092 -0.00094 0.00125
Pb1 0.00048 0.00015 0.00017

Br14 moved by 0.01500 0.00000 0.00000; energy -139556.112022
Ti1 -0.00021 -0.00129 -0.00073
Ti2 0.00232 -0.00435 0.00044
Ti3 0.00019 0.00140 0.00209
Ti4 -0.00052 -0.00088 -0.00040
Ti5 0.00203 0.00400 -0.00015
Ti6 -0.00057 -0.00088 -0.00110
Br1 0.00545 -0.00419 -0.00535
Br2 -0.00018 -0.00040 -0.00036
Br3 -0.00106 0.00003 -0.00168
Br4 0.00220 0.00015 0.00234
Br5 -0.00129 0.00102 0.00065
Br6 0.00241 0.00003 0.00232
Br7 -0.00232 -0.00397 0.00008
Br8 0.00000 -0.00021 -0.00066
Br9 -0.00095 -0.00002 0.00198
Br10 -0.00026 0.00110 -0.00141
Br11 0.00006 -0.00209 -0.00064
Br12 -0.00103 -0.00007 -0.00116
Br13 -0.00118 0.00070 0.00015
Br14 -0.07570 -0.00045 0.08030
Br15 0.00210 0.00025 0.00399
Br16 0.00070 -0.00019 -0.00142
Br17 0.00003 0.00244 -0.00069
Br18 0.00174 -0.00045 -0.00291
Br19 0.00042 0.00045 -0.00027
Br20 0.00212 0.00327 -0.00003
Br21 0.00002 -0.00035 -0.00032
Br22 0.00078 -0.00243 0.00023
Br23 0.00004 -0.00067 0.00066
Br24 -0.00155 0.00060 -0.00015
Br25 0.00026 0.00125 0.00033
Br26 0.00098 -0.00058 -0.00130
Br27 -0.00132 -0.00022 -0.00168
Br28 0.00088 -0.00010 0.00121
Br29 -0.00163 0.00217 -0.00018
Br30 0.00102 -0.00001 -0.00161
Br31 0.00315 0.00434 -0.00434
Br32 0.00206 0.00253 -0.00017
Br33 -0.00098 -0.00033 0.00358
Br34 0.00058 -0.00028 -0.00002
Br35 -0.00201 -0.00236 -0.00046
Br36 0.00069 0.00001 0.00112
Sn1 0.00118 -0.00030 0.00206
Sn2 0.05990 0.00114 -0.07266
Pb1 -0.00055 0.00023 -0.00168

Br14 moved by -0.01500 0.00000 0.00000; energy -139556.112038
Ti1 0.00191 0.00091 -0.00066
Ti2 -0.00108 -0.00094 -0.00056
Ti3 0.00003 0.00213 0.00132
Ti4 -0.00127 -0.00004 0.00021
Ti5 0.00164 0.00339 -0.00083
Ti6 0.00003 -0.00047 -0.00019
Br1 -0.00356 0.00287 0.00380
Br2 -0.00008 -0.00029 -0.00027
Br3 -0.00109 -0.00001 -0.00172
Br4 0.00207 0.00018 0.00151
Br5 -0.00104 0.00073 0.00068
Br6 0.00111 0.00026 0.00150
Br7 -0.00202 -0.00366 0.00013
Br8 -0.00049 -0.00076 -0.00126
Br9 -0.00055 0.00018 0.00141
Br10 0.00113 -0.00090 0.00035
Br11 -0.00280 -0.00159 0.00162
Br12 -0.00026 0.00035 -0.00080
Br13 -0.00130 0.00082 0.00020
Br14 0.07378 0.00141 -0.07685
Br15 -0.00054 -0.00037 -0.00065
Br16 0.00013 0.00005 -0.00076
Br17 -0.00255 0.00174 0.00132
Br18 0.00164 -0.00052 -0.00262
Br19 0.00066 0.00064 -0.00016
Br20 0.00184 0.00279 0.00006
Br21 0.00000 -0.00064 -0.00062
Br22 0.00143 -0.00259 0.00019
Br23 -0.00339 -0.00433 -0.00046
Br24 0.00100 0.00078 -0.00143
Br25 -0.00134 -0.00066 -0.00152
Br26 0.00096 -0.00046 -0.00110
Br27 -0.00077 -0.00031 -0.00103
Br28 0.00106 -0.00012 0.00147
Br29 -0.00109 0.00170 -0.00027
Br30 0.00086 -0.00002 -0.00142
Br31 -0.00406 -0.00218 0.00347
Br32 0.00185 0.00214 -0.00011
Br33 -0.00225 0.00154 0.00029
Br34 -0.00184 0.00074 -0.00018
Br35 -0.00229 -0.00260 -0.00047
Br36 0.00092 0.00004 0.00143
Sn1 -0.00044 -0.00102 0.00141
Sn2 -0.06022 -0.00244 0.07256
Pb1 0.00223 0.00157 0.00097

Br14 moved by 0.00630 0.01361 0.00000; energy -139556.112388
Ti1 0.00061 -0.00136 -0.00038
Ti2 0.00068 -0.00316 0.00034
Ti3 0.00015 0.00147 0.00209
Ti4 -0.00027 -0.00146 -0.00018
Ti5 0.00195 0.00365 -0.00060
Ti6 -0.00046 -0.00244 -0.00077
Br1 -0.00138 -0.00111 0.00028
Br2 -0.00023 -0.00040 -0.00018
Br3 -0.00119 0.00000 -0.00192
Br4 0.00217 0.00025 0.00210
Br5 -0.00128 0.00098 0.00064
Br6 0.00185 0.00020 0.00205
Br7 -0.00217 -0.00384 0.00013
Br8 -0.00011 -0.00060 -0.00112
Br9 -0.00091 0.00000 0.00198
Br10 0.00019 0.00047 -0.00079
Br11 -0.00052 -0.00103 0.00033
Br12 -0.00050 0.00335 -0.00041
Br13 -0.00127 0.00084 0.00017
Br14 -0.03255 -0.01499 0.03592
Br15 0.00065 0.00015 0.00136
Br16 0.00057 -0.00008 -0.00137
Br17 -0.00093 0.00318 -0.00040
Br18 0.00176 -0.00050 -0.00289
Br19 0.00061 0.00068 -0.00016
Br20 0.00212 0.00319 0.00006
Br21 0.00004 -0.00054 -0.00050
Br22 0.00030 -0.00018 0.00029
Br23 0.00005 -0.00075 0.00083
Br24 -0.00089 -0.00087 -0.00037
Br25 0.00063 0.00142 0.00055
Br26 0.00091 -0.00056 -0.00115
Br27 -0.00122 -0.00026 -0.00163
Br28 0.00089 -0.00011 0.00121
Br29 -0.00178 0.00234 -0.00021
Br30 0.00099 0.00002 -0.00158
Br31 0.00490 0.00347 -0.00481
Br32 0.00223 0.00281 -0.00017
Br33 -0.00197 0.00085 0.00141
Br34 -0.00012 0.00022 -0.00036
Br35 -0.00205 -0.00234 -0.00048
Br36 0.00080 0.00001 0.00129
Sn1 0.00052 -0.00080 0.00089
Sn2 0.02618 0.00658 -0.03125
Pb1 0.00002 0.00126 -0.00024

Br14 moved by -0.00630 -0.01361 0.00000; energy -139556.112377
Ti1 0.00109 0.00098 -0.00100
Ti2 0.00057 -0.00212 -0.00050
Ti3 0.00006 0.00207 0.00131
Ti4 -0.00154 0.00056 0.00000
Ti5 0.00171 0.00374 -0.00039
Ti6 -0.00006 0.00112 -0.00052
Br1 0.00316 -0.00010 -0.00172
Br2 -0.00003 -0.00029 -0.00045
Br3 -0.00096 0.00003 -0.00148
Br4 0.00210 0.00008 0.00175
Br5 -0.00106 0.00077 0.00069
Br6 0.00167 0.00009 0.00178
Br7 -0.00216 -0.00379 0.00009
Br8 -0.00037 -0.00035 -0.00079
Br9 -0.00057 0.00015 0.00139
Br10 0.00067 -0.00027 -0.00026
Br11 -0.00218 -0.00268 0.00059
Br12 -0.00080 -0.00293 -0.00153
Br13 -0.00120 0.00068 0.00018
Br14 0.03196 0.01634 -0.03564
Br15 0.00092 -0.00027 0.00203
Br16 0.00025 -0.00006 -0.00082
Br17 -0.00156 0.00100 0.00101
Br18 0.00162 -0.00047 -0.00264
Br19 0.00047 0.00041 -0.00027
Br20 0.00183 0.00286 -0.00004
Br21 -0.00004 -0.00044 -0.00043
Br22 0.00194 -0.00495 0.00013
Br23 -0.00342 -0.00425 -0.00065
Br24 0.00035 0.00225 -0.00119
Br25 -0.00170 -0.00082 -0.00173
Br26 0.00103 -0.00047 -0.00124
Br27 -0.00087 -0.00027 -0.00107
Br28 0.00105 -0.00012 0.00146
Br29 -0.00094 0.00152 -0.00023
Br30 0.00089 -0.00005 -0.00145
Br31 -0.00577 -0.00134 0.00394
Br32 0.00168 0.00185 -0.00011
Br33 -0.00130 0.00039 0.00243
Br34 -0.00112 0.00022 0.00017
Br35 -0.00224 -0.00262 -0.00045
Br36 0.00082 0.00003 0.00127
Sn1 0.00024 -0.00052 0.00258
Sn2 -0.02787 -0.00841 0.03427
Pb1 0.00166 0.00053 -0.00049

Br14 moved by 0.00630 0.00013 0.01361; energy -139556.112162
Ti1 0.00099 -0.00031 -0.00028
Ti2 0.00183 -0.00344 -0.00138
Ti3 0.00000 0.00225 0.00107
Ti4 -0.00130 -0.00004 0.00015
Ti5 0.00173 0.00324 -0.00114
Ti6 0.00155 -0.00076 -0.00142
Br1 -0.00046 -0.00052 -0.00165
Br2 -0.00027 -0.00029 -0.00010
Br3 -0.00106 0.00004 -0.00167
Br4 0.00179 0.00017 0.00173
Br5 -0.00106 0.00061 0.00067
Br6 0.00164 0.00020 0.00183
Br7 -0.00205 -0.00356 0.00011
Br8 -0.00026 -0.00046 -0.00098
Br9 -0.00057 0.00010 0.00142
Br10 0.00018 0.00048 0.00052
Br11 -0.00232 -0.00199 0.00097
Br12 -0.00069 0.00065 -0.00109
Br13 -0.00131 0.00086 0.00019
Br14 0.03872 0.00271 -0.08086
Br15 0.00270 -0.00118 0.00370
Br16 0.00049 -0.00003 -0.00133
Br17 -0.00233 0.00231 0.00090
Br18 0.00155 -0.00050 -0.00257
Br19 0.00056 0.00080 -0.00019
Br20 0.00190 0.00297 0.00001
Br21 0.00012 -0.00056 -0.00057
Br22 0.00145 -0.00276 0.00022
Br23 -0.00041 -0.00142 0.00107
Br24 -0.00172 0.00069 0.00780
Br25 0.00067 0.00190 0.00056
Br26 0.00082 -0.00051 -0.00100
Br27 -0.00073 -0.00026 -0.00076
Br28 0.00117 -0.00013 0.00168
Br29 -0.00145 0.00203 -0.00022
Br30 0.00029 -0.00001 -0.00070
Br31 -0.00171 0.00092 -0.00136
Br32 0.00185 0.00217 -0.00013
Br33 -0.00097 -0.00045 0.00447
Br34 -0.00049 -0.00008 0.00009
Br35 -0.00221 -0.00259 -0.00043
Br36 0.00102 0.00004 0.00165
Sn1 0.00069 -0.00206 0.00111
Sn2 -0.04130 -0.00194 0.06843
Pb1 0.00093 0.00073 -0.00048

Br14 moved by -0.00630 -0.00013 -0.01361; energy -139556.112161
Ti1 0.00069 -0.00010 -0.00109
Ti2 -0.00053 -0.00190 0.00123
Ti3 0.00021 0.00128 0.00233
Ti4 -0.00050 -0.00087 -0.00033
Ti5 0.00193 0.00415 0.00015
Ti6 -0.00206 -0.00059 0.00016
Br1 0.00225 -0.00070 0.00023
Br2 0.00000 -0.00040 -0.00053
Br3 -0.00109 -0.00001 -0.00173
Br4 0.00247 0.00016 0.00211
Br5 -0.00128 0.00114 0.00066
Br6 0.00188 0.00009 0.00200
Br7 -0.00229 -0.00407 0.00011
Br8 -0.00022 -0.00050 -0.00093
Br9 -0.00092 0.00006 0.00196
Br10 0.00066 -0.00024 -0.00152
Br11 -0.00038 -0.00173 -0.00004
Br12 -0.00060 -0.00036 -0.00087
Br13 -0.00117 0.00066 0.00017
Br14 -0.04110 -0.00174 0.08225
Br15 -0.00120 0.00113 -0.00036
Br16 0.00034 -0.00011 -0.00087
Br17 -0.00017 0.00190 -0.00032
Br18 0.00183 -0.00047 -0.00296
Br19 0.00051 0.00029 -0.00024
Br20 0.00205 0.00308 0.00001
Br21 -0.00011 -0.00042 -0.00035
Br22 0.00077 -0.00227 0.00020
Br23 -0.00294 -0.00357 -0.00088
Br24 0.00119 0.00069 -0.00965
Br25 -0.00173 -0.00128 -0.00173
Br26 0.00113 -0.00053 -0.00139
Br27 -0.00135 -0.00027 -0.00194
Br28 0.00077 -0.00009 0.00100
Br29 -0.00128 0.00184 -0.00022
Br30 0.00159 -0.00002 -0.00233
Br31 0.00072 0.00114 0.00059
Br32 0.00206 0.00249 -0.00015
Br33 -0.00225 0.00164 -0.00055
Br34 -0.00076 0.00052 -0.00027
Br35 -0.00208 -0.00237 -0.00050
Br36 0.00060 0.00001 0.00091
Sn1 0.00006 0.00069 0.00235
Sn2 0.04152 0.00061 -0.06639
Pb1 0.00075 0.00106 -0.00026

Br15 moved by 0.01500 0.00000 0.00000; energy -139556.112160
Ti1 0.00121 0.00014 -0.00031
Ti2 0.00077 -0.00284 -0.00032
Ti3 -0.00122 0.00157 0.00271
Ti4 0.00016 -0.00087 -0.00076
Ti5 0.00185 0.00365 -0.00075
Ti6 0.00170 0.00137 -0.00089
Br1 0.00116 -0.00074 -0.00070
Br2 -0.00030 -0.00036 -0.00017
Br3 -0.00107 0.00007 -0.00166
Br4 0.00277 0.00117 0.00009
Br5 -0.00093 0.00048 0.00070
Br6 0.00153 0.00027 0.00158
Br7 -0.00200 -0.00363 0.00009
Br8 0.00166 0.00057 0.00218
Br9 -0.00110 0.00025 0.00200
Br10 0.00031 0.00018 -0.00052
Br11 -0.00225 -0.00314 0.00158
Br12 -0.00012 0.00034 -0.00032
Br13 -0.00129 0.00076 0.00020
Br14 0.00099 -0.00027 0.00169
Br15 -0.05805 0.00056 -0.05934
Br16 0.00045 -0.00010 -0.00115
Br17 -0.00105 0.00178 0.00033
Br18 0.00319 -0.00008 -0.00464
Br19 0.00072 0.00073 -0.00009
Br20 0.00202 0.00307 0.00004
Br21 -0.00004 -0.00051 -0.00245
Br22 0.00097 -0.00237 0.00023
Br23 -0.00190 -0.00249 0.00012
Br24 0.00263 -0.00117 -0.00194
Br25 -0.00048 0.00014 -0.00038
Br26 0.00088 -0.00069 -0.00111
Br27 -0.00103 -0.00024 -0.00127
Br28 0.00083 -0.00010 0.00131
Br29 -0.00131 0.00180 -0.00020
Br30 0.00067 -0.00008 -0.00123
Br31 -0.00042 0.00124 -0.00021
Br32 0.00270 0.00088 -0.00109
Br33 -0.00172 0.00063 0.00200
Br34 0.00078 -0.00054 0.00264
Br35 -0.00131 -0.00197 -0.00028
Br36 0.00091 0.00002 0.00144
Sn1 0.00047 -0.00043 0.00136
Sn2 -0.00227 -0.00052 -0.00003
Pb1 0.04850 0.00150 0.05954

Br15 moved by -0.01500 0.00000 0.00000; energy -139556.112132
Ti1 0.00047 -0.00054 -0.00107
Ti2 0.00049 -0.00246 0.00018
Ti3 0.00144 0.00197 0.00070
Ti4 -0.00195 -0.00002 0.00058
Ti5 0.00182 0.00374 -0.00023
Ti6 -0.00222 -0.00272 -0.00036
Br1 0.00064 -0.00048 -0.00075
Br2 0.00004 -0.00033 -0.00045
Br3 -0.00109 -0.00004 -0.00174
Br4 0.00146 -0.00087 0.00379
Br5 -0.00140 0.00127 0.00064
Br6 0.00200 0.00002 0.00225
Br7 -0.00234 -0.00400 0.00012
Br8 -0.00222 -0.00161 -0.00416
Br9 -0.00039 -0.00011 0.00139
Br10 0.00054 0.00003 -0.00054
Br11 -0.00045 -0.00058 -0.00066
Br12 -0.00116 -0.00003 -0.00162
Br13 -0.00118 0.00076 0.00015
Br14 -0.00165 0.00126 -0.00139
Br15 0.06049 -0.00063 0.06522
Br16 0.00038 -0.00004 -0.00104
Br17 -0.00143 0.00242 0.00025
Br18 0.00022 -0.00087 -0.00092
Br19 0.00036 0.00037 -0.00034
Br20 0.00193 0.00299 -0.00002
Br21 0.00005 -0.00047 0.00151
Br22 0.00125 -0.00267 0.00019
Br23 -0.00140 -0.00245 0.00011
Br24 -0.00310 0.00249 0.00029
Br25 -0.00062 0.00042 -0.00082
Br26 0.00107 -0.00035 -0.00128
Br27 -0.00106 -0.00029 -0.00144
Br28 0.00111 -0.00012 0.00136
Br29 -0.00141 0.00207 -0.00025
Br30 0.00121 0.00004 -0.00181
Br31 -0.00056 0.00083 -0.00058
Br32 0.00118 0.00380 0.00085
Br33 -0.00155 0.00060 0.00184
Br34 -0.00209 0.00107 -0.00289
Br35 -0.00298 -0.00299 -0.00065
Br36 0.00070 0.00003 0.00111
Sn1 0.00027 -0.00091 0.00209
Sn2 0.00076 -0.00087 0.00305
Pb1 -0.04762 0.00029 -0.06266

Br15 moved by 0.00630 0.01361 0.00000; energy -139556.112432
Ti1 0.00056 -0.00084 -0.00046
Ti2 0.00068 -0.00290 -0.00056
Ti3 -0.00038 0.00214 0.00260
Ti4 -0.00033 -0.00038 -0.00124
Ti5 0.00163 0.00308 -0.00041
Ti6 0.00135 0.00044 -0.00052
Br1 0.00129 -0.00081 -0.00101
Br2 -0.00010 -0.00034 -0.00036
Br3 -0.00081 -0.00002 -0.00139
Br4 0.00304 0.00123 -0.00009
Br5 -0.00093 0.00047 0.00064
Br6 0.00173 0.00017 0.00190
Br7 -0.00185 -0.00333 0.00010
Br8 0.00341 0.00080 0.00258
Br9 -0.00166 0.00270 0.00276
Br10 0.00032 0.00019 -0.00048
Br11 -0.00183 -0.00250 0.00103
Br12 -0.00044 0.00072 -0.00133
Br13 -0.00138 0.00093 0.00022
Br14 0.00049 0.00026 -0.00051
Br15 -0.02360 -0.01281 -0.02486
Br16 0.00054 -0.00012 -0.00133
Br17 -0.00126 0.00204 0.00038
Br18 0.00303 0.00004 -0.00439
Br19 0.00046 0.00054 -0.00029
Br20 0.00205 0.00314 0.00004
Br21 0.00000 -0.00155 -0.00120
Br22 0.00083 -0.00216 0.00026
Br23 -0.00114 -0.00058 0.00021
Br24 -0.00083 0.00078 -0.00078
Br25 -0.00061 0.00031 -0.00052
Br26 0.00107 -0.00059 -0.00128
Br27 -0.00095 -0.00027 -0.00118
Br28 0.00067 -0.00015 0.00116
Br29 -0.00156 0.00225 -0.00021
Br30 0.00086 -0.00005 -0.00153
Br31 -0.00027 0.00118 -0.00051
Br32 0.00151 0.00264 0.00004
Br33 -0.00173 0.00061 0.00212
Br34 -0.00248 0.00031 -0.00081
Br35 -0.00201 -0.00231 -0.00051
Br36 0.00086 0.00004 0.00135
Sn1 0.00088 -0.00072 0.00261
Sn2 -0.00233 -0.00038 0.00286
Pb1 0.02120 0.00586 0.02493

Br15 moved by -0.00630 -0.01361 0.00000; energy -139556.112425
Ti1 0.00114 0.00045 -0.00091
Ti2 0.00058 -0.00240 0.00041
Ti3 0.00059 0.00139 0.00081
Ti4 -0.00145 -0.00051 0.00103
Ti5 0.00204 0.00431 -0.00058
Ti6 -0.00187 -0.00177 -0.00074
Br1 0.00051 -0.00041 -0.00044
Br2 -0.00016 -0.00035 -0.00026
Br3 -0.00134 0.00004 -0.00201
Br4 0.00118 -0.00093 0.00399
Br5 -0.00141 0.00128 0.00069
Br6 0.00179 0.00013 0.00193
Br7 -0.00249 -0.00430 0.00011
Br8 -0.00398 -0.00181 -0.00455
Br9 0.00014 -0.00243 0.00065
Br10 0.00053 0.00002 -0.00058
Br11 -0.00087 -0.00123 -0.00010
Br12 -0.00084 -0.00040 -0.00063
Br13 -0.00109 0.00058 0.00013
Br14 -0.00118 0.00074 0.00075
Br15 0.02508 0.01240 0.02815
Br16 0.00029 -0.00002 -0.00087
Br17 -0.00122 0.00216 0.00020
Br18 0.00039 -0.00099 -0.00118
Br19 0.00061 0.00055 -0.00015
Br20 0.00190 0.00292 -0.00002
Br21 0.00002 0.00058 0.00028
Br22 0.00138 -0.00287 0.00016
Br23 -0.00217 -0.00447 0.00001
Br24 0.00029 0.00061 -0.00082
Br25 -0.00050 0.00026 -0.00068
Br26 0.00088 -0.00045 -0.00111
Br27 -0.00114 -0.00025 -0.00152
Br28 0.00127 -0.00007 0.00151
Br29 -0.00116 0.00161 -0.00023
Br30 0.00102 0.00002 -0.00150
Br31 -0.00071 0.00089 -0.00028
Br32 0.00240 0.00201 -0.00033
Br33 -0.00154 0.00063 0.00173
Br34 0.00125 0.00013 0.00064
Br35 -0.00228 -0.00265 -0.00042
Br36 0.00075 0.00001 0.00120
Sn1 -0.00012 -0.00063 0.00087
Sn2 0.00080 -0.00099 0.00020
Pb1 -0.01932 -0.00376 -0.02558

Br15 moved by 0.00630 0.00013 0.01361; energy -139556.111553
Ti1 0.00148 0.00047 -0.00015
Ti2 0.00085 -0.00328 -0.00083
Ti3 -0.00092 0.00160 0.00258
Ti4 -0.00074 -0.00187 -0.00098
Ti5 0.00154 0.00373 -0.00064
Ti6 -0.00019 -0.00041 -0.00205
Br1 0.00127 -0.00074 -0.00096
Br2 -0.00032 -0.00049 0.00025
Br3 -0.00079 0.00004 -0.00129
Br4 0.00209 0.00003 0.00288
Br5 -0.00102 0.00059 0.00062
Br6 0.00143 0.00025 0.00141
Br7 -0.00197 -0.00355 0.00011
Br8 0.00147 -0.00062 0.00119
Br9 -0.00114 0.00045 0.00184
Br10 0.00019 0.00041 -0.00053
Br11 -0.00149 -0.00208 0.00264
Br12 0.00035 -0.00010 0.00066
Br13 -0.00117 0.00067 0.00017
Br14 0.00235 -0.00116 0.00186
Br15 -0.07803 -0.00029 -0.11694
Br16 0.00044 -0.00008 -0.00114
Br17 -0.00109 0.00192 0.00031
Br18 0.00180 -0.00091 -0.00326
Br19 0.00088 0.00076 0.00015
Br20 0.00209 0.00318 0.00005
Br21 0.00161 -0.00043 0.00217
Br22 0.00082 -0.00205 0.00022
Br23 -0.00214 -0.00262 0.00016
Br24 -0.00037 0.00061 -0.00086
Br25 -0.00011 -0.00031 0.00042
Br26 0.00098 -0.00066 -0.00126
Br27 -0.00091 -0.00021 -0.00112
Br28 0.00078 -0.00016 0.00124
Br29 -0.00123 0.00168 -0.00019
Br30 0.00054 -0.00004 -0.00081
Br31 -0.00025 0.00118 -0.00029
Br32 0.00168 0.00315 0.00001
Br33 -0.00189 0.00064 0.00232
Br34 0.00063 0.00055 0.00143
Br35 -0.00142 -0.00219 -0.00022
Br36 0.00095 0.00002 0.00151
Sn1 -0.00030 0.00061 -0.00025
Sn2 -0.00326 0.00026 0.00195
Pb1 0.07448 0.00150 0.10564

Br15 moved by -0.00630 -0.00013 -0.01361; energy -139556.111454
Ti1 0.00019 -0.00088 -0.00124
Ti2 0.00041 -0.00201 0.00070
Ti3 0.00115 0.00193 0.00079
Ti4 -0.00106 0.00096 0.00081
Ti5 0.00213 0.00366 -0.00034
Ti6 -0.00035 -0.00097 0.00082
Br1 0.00052 -0.00047 -0.00049
Br2 0.00006 -0.00020 -0.00087
Br3 -0.00137 -0.00001 -0.00212
Br4 0.00217 0.00032 0.00094
Br5 -0.00132 0.00117 0.00071
Br6 0.00210 0.00004 0.00243
Br7 -0.00238 -0.00408 0.00011
Br8 -0.00210 -0.00044 -0.00319
Br9 -0.00034 -0.00032 0.00153
Br10 0.00067 -0.00020 -0.00053
Br11 -0.00119 -0.00162 -0.00161
Br12 -0.00161 0.00041 -0.00259
Br13 -0.00131 0.00085 0.00018
Br14 -0.00297 0.00211 -0.00155
Br15 0.08484 0.00020 0.12723
Br16 0.00039 -0.00007 -0.00105
Br17 -0.00139 0.00229 0.00027
Br18 0.00156 -0.00006 -0.00223
Br19 0.00021 0.00034 -0.00058
Br20 0.00186 0.00288 -0.00003
Br21 -0.00158 -0.00055 -0.00336
Br22 0.00140 -0.00299 0.00020
Br23 -0.00115 -0.00231 0.00007
Br24 -0.00021 0.00080 -0.00073
Br25 -0.00100 0.00088 -0.00163
Br26 0.00097 -0.00037 -0.00113
Br27 -0.00118 -0.00032 -0.00159
Br28 0.00117 -0.00006 0.00145
Br29 -0.00151 0.00220 -0.00025
Br30 0.00135 0.00001 -0.00224
Br31 -0.00074 0.00089 -0.00051
Br32 0.00223 0.00149 -0.00029
Br33 -0.00138 0.00059 0.00153
Br34 -0.00201 0.00000 -0.00169
Br35 -0.00288 -0.00277 -0.00071
Br36 0.00066 0.00003 0.00104
Sn1 0.00106 -0.00195 0.00373
Sn2 0.00180 -0.00164 0.00112
Pb1 -0.07788 0.00030 -0.11309

Br16 moved by 0.01500 0.00000 0.00000; energy -139556.112022
Ti1 0.07077 -0.00175 -0.08308
Ti2 0.00053 -0.00295 0.00132
Ti3 0.00024 0.00241 0.00246
Ti4 -0.00235 -0.00014 0.00019
Ti5 0.00273 0.00364 0.00123
Ti6 0.00041 0.00028 0.00031
Br1 0.00215 -0.00236 -0.00097
Br2 -0.00009 -0.00027 -0.00050
Br3 0.00013 0.00063 -0.00161
Br4 0.00175 -0.00031 0.00150
Br5 -0.00102 0.00067 0.00063
Br6 -0.00693 0.00045 -0.00038
Br7 -0.00241 -0.00400 0.00000
Br8 -0.00004 -0.00039 -0.00106
Br9 0.00150 0.00138 0.00193
Br10 0.00040 0.00015 -0.00057
Br11 -0.00159 -0.00218 0.00047
Br12 -0.00086 0.00081 -0.00116
Br13 -0.00153 0.00101 0.00006
Br14 -0.00006 0.00055 0.00008
Br15 0.00082 0.00007 0.00170
Br16 -0.07640 0.00060 0.08445
Br17 -0.00034 0.00297 0.00117
Br18 0.00186 -0.00057 -0.00310
Br19 0.00149 -0.00025 0.00070
Br20 0.00209 0.00320 -0.00004
Br21 0.00013 -0.00050 -0.00054
Br22 0.00145 -0.00318 0.00021
Br23 0.00307 0.00209 -0.00204
Br24 0.00041 0.00049 -0.00029
Br25 -0.00069 0.00048 -0.00068
Br26 0.00130 -0.00049 -0.00182
Br27 -0.00150 -0.00027 -0.00193
Br28 0.00075 -0.00012 0.00098
Br29 0.00313 -0.00291 -0.00200
Br30 0.00113 -0.00006 -0.00185
Br31 -0.00067 0.00079 -0.00039
Br32 0.00231 0.00274 -0.00009
Br33 -0.00092 0.00053 0.00105
Br34 -0.00060 0.00024 0.00006
Br35 -0.00236 -0.00281 -0.00055
Br36 -0.00007 -0.00001 0.00028
Sn1 0.00096 -0.00169 0.00243
Sn2 -0.00160 0.00046 0.00177
Pb1 0.00050 0.00061 -0.00030

Br16 moved by -0.01500 0.00000 0.00000; energy -139556.112015
Ti1 -0.06793 0.00131 0.07853
Ti2 0.00075 -0.00235 -0.00147
Ti3 -0.00002 0.00112 0.00094
Ti4 0.00057 -0.00078 -0.00039
Ti5 0.00093 0.00376 -0.00222
Ti6 -0.00099 -0.00159 -0.00159
Br1 -0.00038 0.00119 -0.00049
Br2 -0.00016 -0.00042 -0.00013
Br3 -0.00232 -0.00063 -0.00177
Br4 0.00253 0.00062 0.00236
Br5 -0.00132 0.00108 0.00070
Br6 0.01036 -0.00016 0.00422
Br7 -0.00193 -0.00363 0.00021
Br8 -0.00044 -0.00057 -0.00085
Br9 -0.00306 -0.00129 0.00143
Br10 0.00045 0.00007 -0.00049
Br11 -0.00110 -0.00154 0.00046
Br12 -0.00042 -0.00049 -0.00079
Br13 -0.00094 0.00051 0.00029
Br14 -0.00063 0.00047 0.00018
Br15 0.00075 -0.00018 0.00168
Br16 0.07622 -0.00065 -0.08334
Br17 -0.00210 0.00123 -0.00057
Br18 0.00152 -0.00040 -0.00243
Br19 -0.00038 0.00134 -0.00112
Br20 0.00186 0.00285 0.00006
Br21 -0.00012 -0.00047 -0.00038
Br22 0.00076 -0.00185 0.00021
Br23 -0.00633 -0.00702 0.00220
Br24 -0.00096 0.00090 -0.00132
Br25 -0.00042 0.00010 -0.00052
Br26 0.00065 -0.00055 -0.00057
Br27 -0.00059 -0.00026 -0.00078
Br28 0.00119 -0.00010 0.00170
Br29 -0.00581 0.00675 0.00150
Br30 0.00076 0.00003 -0.00119
Br31 -0.00031 0.00129 -0.00040
Br32 0.00159 0.00191 -0.00019
Br33 -0.00237 0.00072 0.00282
Br34 -0.00064 0.00021 -0.00024
Br35 -0.00193 -0.00215 -0.00038
Br36 0.00169 0.00005 0.00228
Sn1 -0.00024 0.00029 0.00103
Sn2 0.00009 -0.00187 0.00126
Pb1 0.00119 0.00118 -0.00042

Br16 moved by 0.00630 0.01361 0.00000; energy -139556.112382
Ti1 0.02826 0.01128 -0.03265
Ti2 0.00046 -0.00275 0.00070
Ti3 0.00020 0.00196 0.00193
Ti4 -0.00107 -0.00022 0.00066
Ti5 0.00218 0.00376 0.00021
Ti6 0.00009 0.00025 -0.00037
Br1 0.00054 -0.00035 -0.00110
Br2 -0.00008 -0.00035 -0.00042
Br3 -0.00037 0.00057 -0.00211
Br4 0.00228 0.00198 0.00224
Br5 -0.00114 0.00083 0.00066
Br6 -0.00150 0.00001 0.00103
Br7 -0.00229 -0.00392 0.00007
Br8 -0.00012 -0.00043 -0.00092
Br9 0.00128 0.00115 0.00187
Br10 0.00046 0.00007 -0.00054
Br11 -0.00138 -0.00192 0.00047
Br12 -0.00088 0.00274 -0.00134
Br13 -0.00132 0.00083 0.00013
Br14 -0.00033 0.00057 0.00019
Br15 0.00078 -0.00004 0.00171
Br16 -0.03092 -0.01637 0.03224
Br17 -0.00005 0.00329 0.00129
Br18 0.00172 -0.00057 -0.00290
Br19 -0.00005 0.00096 -0.00059
Br20 0.00204 0.00314 -0.00001
Br21 0.00005 -0.00048 -0.00049
Br22 0.00122 -0.00275 0.00020
Br23 0.00198 -0.00257 -0.00498
Br24 -0.00011 0.00071 -0.00069
Br25 -0.00063 0.00038 -0.00066
Br26 0.00110 -0.00050 -0.00145
Br27 -0.00128 -0.00028 -0.00163
Br28 0.00089 -0.00012 0.00121
Br29 -0.00110 -0.00164 0.00293
Br30 0.00094 -0.00008 -0.00160
Br31 -0.00053 0.00096 -0.00037
Br32 0.00213 0.00250 -0.00014
Br33 -0.00144 0.00076 0.00153
Br34 -0.00060 0.00026 -0.00006
Br35 -0.00222 -0.00260 -0.00048
Br36 0.00046 0.00000 0.00088
Sn1 0.00064 -0.00100 0.00233
Sn2 -0.00100 -0.00063 0.00136
Pb1 0.00068 0.00063 -0.00033

Br16 moved by -0.00630 -0.01361 0.00000; energy -139556.112376
Ti1 -0.02700 -0.01207 0.03163
Ti2 0.00081 -0.00255 -0.00086
Ti3 0.00001 0.00157 0.00147
Ti4 -0.00073 -0.00069 -0.00086
Ti5 0.00148 0.00363 -0.00121
Ti6 -0.00062 -0.00156 -0.00089
Br1 0.00126 -0.00088 -0.00035
Br2 -0.00018 -0.00034 -0.00020
Br3 -0.00182 -0.00057 -0.00128
Br4 0.00199 -0.00156 0.00161
Br5 -0.00120 0.00092 0.00067
Br6 0.00504 0.00029 0.00284
Br7 -0.00205 -0.00371 0.00014
Br8 -0.00036 -0.00052 -0.00099
Br9 -0.00284 -0.00104 0.00150
Br10 0.00039 0.00015 -0.00051
Br11 -0.00131 -0.00180 0.00046
Br12 -0.00040 -0.00256 -0.00061
Br13 -0.00115 0.00069 0.00022
Br14 -0.00035 0.00044 0.00005
Br15 0.00080 -0.00007 0.00167
Br16 0.03209 0.01661 -0.03473
Br17 -0.00238 0.00094 -0.00067
Br18 0.00166 -0.00040 -0.00263
Br19 0.00113 0.00013 0.00016
Br20 0.00191 0.00292 0.00003
Br21 -0.00004 -0.00050 -0.00043
Br22 0.00099 -0.00228 0.00022
Br23 -0.00517 -0.00237 0.00506
Br24 -0.00043 0.00067 -0.00091
Br25 -0.00048 0.00019 -0.00055
Br26 0.00084 -0.00054 -0.00094
Br27 -0.00080 -0.00025 -0.00108
Br28 0.00105 -0.00011 0.00147
Br29 -0.00162 0.00553 -0.00336
Br30 0.00094 0.00005 -0.00144
Br31 -0.00045 0.00112 -0.00042
Br32 0.00177 0.00215 -0.00014
Br33 -0.00184 0.00047 0.00233
Br34 -0.00064 0.00018 -0.00013
Br35 -0.00208 -0.00235 -0.00045
Br36 0.00117 0.00004 0.00169
Sn1 0.00011 -0.00034 0.00111
Sn2 -0.00052 -0.00075 0.00169
Pb1 0.00101 0.00116 -0.00039

Br16 moved by 0.00630 0.00013 0.01361; energy -139556.112087
Ti1 -0.04236 0.00092 0.08366
Ti2 0.00086 -0.00230 -0.00165
Ti3 -0.00001 0.00117 0.00082
Ti4 0.00086 -0.00008 0.00089
Ti5 0.00140 0.00372 -0.00157
Ti6 0.00015 -0.00162 -0.00097
Br1 0.00172 -0.00125 0.00010
Br2 -0.00024 -0.00040 -0.00013
Br3 -0.00203 -0.00029 -0.00220
Br4 0.00236 0.00052 0.00204
Br5 -0.00130 0.00105 0.00069
Br6 0.00073 0.00033 0.00944
Br7 -0.00206 -0.00372 0.00012
Br8 -0.00046 -0.00051 -0.00093
Br9 0.00047 0.00067 0.00237
Br10 0.00045 0.00008 -0.00049
Br11 -0.00110 -0.00147 0.00043
Br12 -0.00057 -0.00038 -0.00106
Br13 -0.00111 0.00064 0.00020
Br14 -0.00052 0.00038 0.00001
Br15 0.00075 -0.00021 0.00168
Br16 0.04346 -0.00173 -0.09312
Br17 -0.00004 0.00436 0.00149
Br18 0.00147 -0.00046 -0.00242
Br19 0.00233 -0.00153 0.00134
Br20 0.00179 0.00280 0.00007
Br21 -0.00009 -0.00050 -0.00038
Br22 0.00064 -0.00216 0.00021
Br23 -0.00416 -0.00805 -0.00230
Br24 -0.00044 0.00065 -0.00093
Br25 -0.00047 0.00003 -0.00057
Br26 0.00074 -0.00054 -0.00078
Br27 -0.00059 -0.00030 -0.00070
Br28 0.00123 -0.00010 0.00177
Br29 -0.00387 0.00773 -0.00260
Br30 0.00068 -0.00003 -0.00114
Br31 -0.00036 0.00112 -0.00047
Br32 0.00161 0.00200 -0.00023
Br33 -0.00220 0.00053 0.00281
Br34 -0.00065 0.00020 -0.00017
Br35 -0.00197 -0.00214 -0.00042
Br36 0.00134 0.00004 0.00241
Sn1 0.00050 0.00068 0.00126
Sn2 -0.00015 -0.00103 0.00190
Pb1 0.00120 0.00120 -0.00045

Br16 moved by -0.00630 -0.00013 -0.01361; energy -139556.112109
Ti1 0.04606 -0.00135 -0.08644
Ti2 0.00041 -0.00300 0.00149
Ti3 0.00022 0.00237 0.00257
Ti4 -0.00267 -0.00084 -0.00101
Ti5 0.00226 0.00367 0.00057
Ti6 -0.00067 0.00024 -0.00030
Br1 0.00006 0.00004 -0.00158
Br2 -0.00002 -0.00029 -0.00050
Br3 -0.00014 0.00032 -0.00123
Br4 0.00191 -0.00019 0.00179
Br5 -0.00104 0.00070 0.00064
Br6 0.00289 -0.00004 -0.00584
Br7 -0.00228 -0.00391 0.00010
Br8 -0.00002 -0.00045 -0.00099
Br9 -0.00197 -0.00053 0.00096
Br10 0.00040 0.00014 -0.00057
Br11 -0.00159 -0.00224 0.00050
Br12 -0.00073 0.00069 -0.00090
Br13 -0.00136 0.00087 0.00015
Br14 -0.00016 0.00063 0.00023
Br15 0.00082 0.00010 0.00170
Br16 -0.04474 0.00160 0.09240
Br17 -0.00239 -0.00007 -0.00086
Br18 0.00191 -0.00051 -0.00310
Br19 -0.00118 0.00255 -0.00172
Br20 0.00215 0.00325 -0.00005
Br21 0.00010 -0.00048 -0.00055
Br22 0.00158 -0.00288 0.00021
Br23 0.00081 0.00311 0.00256
Br24 -0.00010 0.00073 -0.00067
Br25 -0.00063 0.00055 -0.00064
Br26 0.00121 -0.00050 -0.00161
Br27 -0.00150 -0.00023 -0.00200
Br28 0.00072 -0.00012 0.00091
Br29 0.00111 -0.00388 0.00220
Br30 0.00120 0.00000 -0.00189
Br31 -0.00063 0.00095 -0.00033
Br32 0.00230 0.00266 -0.00005
Br33 -0.00108 0.00070 0.00105
Br34 -0.00059 0.00025 -0.00001
Br35 -0.00232 -0.00281 -0.00051
Br36 0.00028 0.00001 0.00020
Sn1 0.00026 -0.00200 0.00221
Sn2 -0.00139 -0.00032 0.00115
Pb1 0.00049 0.00059 -0.00027

Br17 moved by 0.01500 0.00000 0.00000; energy -139556.111998
Ti1 0.00157 0.00072 0.00019
Ti2 -0.00085 -0.00233 0.00025
Ti3 0.00021 0.00254 0.00229
Ti4 -0.00105 0.00094 -0.00041
Ti5 0.00247 0.00443 -0.00132
Ti6 0.06906 -0.07996 -0.00142
Br1 0.00120 -0.00066 -0.00070
Br2 -0.00044 -0.00068 -0.00028
Br3 -0.00095 -0.00003 -0.00151
Br4 0.00686 -0.00185 0.00653
Br5 -0.00099 0.00052 0.00059
Br6 0.00153 0.00014 0.00161
Br7 -0.00250 -0.00413 0.00051
Br8 -0.00021 -0.00047 -0.00083
Br9 -0.00076 0.00003 0.00172
Br10 0.00284 0.00040 0.00089
Br11 -0.00996 -0.00421 0.00080
Br12 -0.00093 -0.00015 -0.00096
Br13 -0.00110 0.00052 0.00023
Br14 0.00096 0.00026 -0.00169
Br15 0.00098 -0.00017 0.00177
Br16 0.00128 0.00079 -0.00022
Br17 -0.07763 0.08481 0.00004
Br18 0.00183 -0.00052 -0.00296
Br19 -0.00041 -0.00004 -0.00023
Br20 0.00325 0.00309 0.00070
Br21 0.00003 -0.00034 -0.00046
Br22 0.00190 -0.00346 0.00008
Br23 -0.00203 -0.00289 -0.00032
Br24 -0.00044 0.00069 -0.00106
Br25 -0.00046 -0.00048 -0.00056
Br26 0.00076 -0.00055 -0.00094
Br27 -0.00067 -0.00022 -0.00093
Br28 0.00078 -0.00019 0.00104
Br29 -0.00119 0.00162 -0.00026
Br30 0.00551 -0.00190 -0.00635
Br31 0.00020 0.00156 -0.00060
Br32 0.00152 0.00176 -0.00015
Br33 -0.00127 0.00061 0.00124
Br34 -0.00049 0.00013 -0.00011
Br35 -0.00236 -0.00284 -0.00048
Br36 0.00156 0.00077 0.00053
Sn1 0.00150 0.00119 0.00165
Sn2 -0.00162 -0.00040 0.00271
Pb1 0.00049 0.00097 -0.00064

Br17 moved by -0.01500 0.00000 0.00000; energy -139556.112030
Ti1 0.00016 -0.00112 -0.00161
Ti2 0.00209 -0.00295 -0.00039
Ti3 0.00000 0.00099 0.00111
Ti4 -0.00076 -0.00184 0.00022
Ti5 0.00122 0.00296 0.00038
Ti6 -0.07079 0.08182 0.00016
Br1 0.00061 -0.00056 -0.00076
Br2 0.00018 -0.00001 -0.00034
Br3 -0.00120 0.00005 -0.00189
Br4 -0.00264 0.00225 -0.00270
Br5 -0.00135 0.00124 0.00074
Br6 0.00200 0.00015 0.00223
Br7 -0.00184 -0.00351 -0.00031
Br8 -0.00028 -0.00048 -0.00109
Br9 -0.00073 0.00012 0.00166
Br10 -0.00191 -0.00016 -0.00188
Br11 0.00737 0.00048 0.00012
Br12 -0.00036 0.00046 -0.00099
Br13 -0.00138 0.00101 0.00012
Br14 -0.00161 0.00076 0.00189
Br15 0.00059 0.00005 0.00161
Br16 -0.00049 -0.00095 -0.00197
Br17 0.07619 -0.08396 0.00049
Br18 0.00155 -0.00045 -0.00257
Br19 0.00148 0.00114 -0.00020
Br20 0.00074 0.00295 -0.00064
Br21 -0.00002 -0.00064 -0.00047
Br22 0.00035 -0.00161 0.00033
Br23 -0.00128 -0.00208 0.00056
Br24 -0.00010 0.00069 -0.00056
Br25 -0.00065 0.00105 -0.00065
Br26 0.00119 -0.00049 -0.00147
Br27 -0.00141 -0.00031 -0.00177
Br28 0.00116 -0.00004 0.00163
Br29 -0.00154 0.00226 -0.00018
Br30 -0.00367 0.00194 0.00335
Br31 -0.00117 0.00053 -0.00019
Br32 0.00239 0.00289 -0.00013
Br33 -0.00200 0.00063 0.00260
Br34 -0.00075 0.00031 -0.00007
Br35 -0.00193 -0.00212 -0.00046
Br36 0.00002 -0.00074 0.00202
Sn1 -0.00074 -0.00255 0.00180
Sn2 0.00009 -0.00096 0.00037
Pb1 0.00119 0.00081 -0.00009

Br17 moved by 0.00630 0.01361 0.00000; energy -139556.112122
Ti1 0.00124 -0.00054 -0.00159
Ti2 0.00242 -0.00172 0.00032
Ti3 0.00002 0.00092 0.00115
Ti4 -0.00066 -0.00202 0.00029
Ti5 0.00221 0.00345 0.00046
Ti6 -0.04541 0.08433 -0.00036
Br1 0.00071 -0.00072 -0.00084
Br2 0.00001 -0.00019 -0.00032
Br3 -0.00126 0.00006 -0.00194
Br4 -0.00031 -0.00233 -0.00361
Br5 -0.00138 0.00121 0.00068
Br6 0.00200 0.00012 0.00228
Br7 -0.00201 -0.00380 -0.00019
Br8 -0.00028 -0.00048 -0.00112
Br9 -0.00073 0.00012 0.00166
Br10 0.00171 0.00086 0.00012
Br11 -0.00253 0.00580 0.00058
Br12 -0.00051 0.00028 -0.00100
Br13 -0.00145 0.00106 0.00018
Br14 0.00053 0.00136 -0.00058
Br15 0.00058 -0.00002 0.00167
Br16 0.00155 0.00108 0.00107
Br17 0.04405 -0.09089 -0.00032
Br18 0.00156 -0.00046 -0.00259
Br19 0.00116 0.00169 -0.00022
Br20 0.00102 0.00255 -0.00031
Br21 -0.00003 -0.00057 -0.00048
Br22 0.00052 -0.00162 0.00014
Br23 -0.00143 -0.00236 0.00045
Br24 -0.00015 0.00062 -0.00071
Br25 -0.00062 0.00082 -0.00063
Br26 0.00120 -0.00051 -0.00154
Br27 -0.00139 -0.00035 -0.00169
Br28 0.00113 -0.00006 0.00164
Br29 -0.00161 0.00230 -0.00023
Br30 -0.00148 -0.00241 0.00424
Br31 -0.00065 0.00091 -0.00043
Br32 0.00240 0.00297 -0.00017
Br33 -0.00212 0.00063 0.00228
Br34 -0.00072 0.00031 -0.00010
Br35 -0.00191 -0.00208 -0.00046
Br36 0.00177 0.00103 -0.00067
Sn1 -0.00023 -0.00178 0.00177
Sn2 -0.00012 -0.00032 0.00116
Pb1 0.00120 0.00079 -0.00006

Br17 moved by -0.00630 -0.01361 0.00000; energy -139556.112082
Ti1 0.00043 0.00013 0.00024
Ti2 -0.00113 -0.00364 -0.00045
Ti3 0.00019 0.00263 0.00226
Ti4 -0.00114 0.00113 -0.00048
Ti5 0.00143 0.00392 -0.00147
Ti6 0.04289 -0.08431 -0.00090
Br1 0.00108 -0.00049 -0.00061
Br2 -0.00027 -0.00050 -0.00031
Br3 -0.00089 -0.00004 -0.00146
Br4 0.00461 0.00262 0.00744
Br5 -0.00095 0.00053 0.00065
Br6 0.00152 0.00018 0.00154
Br7 -0.00232 -0.00382 0.00040
Br8 -0.00021 -0.00047 -0.00080
Br9 -0.00076 0.00003 0.00173
Br10 -0.00085 -0.00059 -0.00116
Br11 -0.00026 -0.00928 0.00035
Br12 -0.00078 0.00002 -0.00096
Br13 -0.00102 0.00046 0.00017
Br14 -0.00118 -0.00032 0.00082
Br15 0.00100 -0.00009 0.00171
Br16 -0.00077 -0.00127 -0.00335
Br17 -0.04447 0.09367 0.00090
Br18 0.00182 -0.00051 -0.00294
Br19 -0.00009 -0.00066 -0.00022
Br20 0.00295 0.00353 0.00034
Br21 0.00003 -0.00041 -0.00044
Br22 0.00171 -0.00343 0.00028
Br23 -0.00187 -0.00259 -0.00022
Br24 -0.00039 0.00076 -0.00088
Br25 -0.00048 -0.00026 -0.00058
Br26 0.00075 -0.00052 -0.00084
Br27 -0.00070 -0.00018 -0.00103
Br28 0.00081 -0.00016 0.00103
Br29 -0.00111 0.00157 -0.00021
Br30 0.00340 0.00234 -0.00726
Br31 -0.00034 0.00116 -0.00035
Br32 0.00151 0.00168 -0.00011
Br33 -0.00116 0.00061 0.00157
Br34 -0.00052 0.00013 -0.00009
Br35 -0.00238 -0.00288 -0.00048
Br36 -0.00020 -0.00103 0.00330
Sn1 0.00099 0.00045 0.00168
Sn2 -0.00138 -0.00107 0.00185
Pb1 0.00049 0.00100 -0.00066

Br17 moved by 0.00630 0.00013 0.01361; energy -139556.112374
Ti1 0.00122 0.00005 0.00016
Ti2 0.00047 -0.00184 0.00016
Ti3 0.00018 0.00200 0.00188
Ti4 -0.00109 0.00033 -0.00021
Ti5 0.00202 0.00418 -0.00041
Ti6 0.02788 -0.03304 0.01157
Br1 0.00092 -0.00054 -0.00069
Br2 -0.00022 -0.00049 -0.00032
Br3 -0.00101 0.00000 -0.00158
Br4 0.00575 -0.00476 0.00191
Br5 -0.00113 0.00073 0.00059
Br6 0.00172 0.00015 0.00186
Br7 -0.00268 -0.00440 0.00219
Br8 -0.00025 -0.00047 -0.00093
Br9 -0.00071 0.00006 0.00165
Br10 0.00263 0.00032 0.00064
Br11 -0.00465 -0.00282 0.00034
Br12 -0.00078 0.00004 -0.00100
Br13 -0.00110 0.00061 0.00015
Br14 -0.00071 0.00012 0.00041
Br15 0.00090 -0.00003 0.00173
Br16 0.00155 0.00090 0.00008
Br17 -0.03318 0.03595 -0.01658
Br18 0.00172 -0.00050 -0.00280
Br19 0.00016 0.00030 -0.00028
Br20 0.00274 0.00259 0.00064
Br21 0.00002 -0.00046 -0.00042
Br22 0.00131 -0.00292 0.00036
Br23 -0.00152 -0.00218 0.00168
Br24 -0.00030 0.00071 -0.00088
Br25 -0.00052 -0.00003 -0.00055
Br26 0.00082 -0.00055 -0.00101
Br27 -0.00085 -0.00026 -0.00117
Br28 0.00091 -0.00013 0.00123
Br29 -0.00137 0.00187 -0.00028
Br30 0.00111 0.00316 -0.00514
Br31 -0.00033 0.00114 -0.00038
Br32 0.00172 0.00206 -0.00015
Br33 -0.00151 0.00061 0.00168
Br34 -0.00057 0.00018 -0.00008
Br35 -0.00222 -0.00261 -0.00047
Br36 0.00046 -0.00019 0.00169
Sn1 0.00082 0.00010 0.00178
Sn2 -0.00102 -0.00084 0.00159
Pb1 0.00067 0.00095 -0.00063

Br17 moved by -0.00630 -0.00013 -0.01361; energy -139556.112384
Ti1 0.00046 -0.00048 -0.00157
Ti2 0.00079 -0.00344 -0.00030
Ti3 0.00003 0.00153 0.00152
Ti4 -0.00071 -0.00123 0.00002
Ti5 0.00165 0.00322 -0.00058
Ti6 -0.02799 0.03136 -0.01245
Br1 0.00088 -0.00068 -0.00077
Br2 -0.00004 -0.00020 -0.00030
Br3 -0.00115 0.00003 -0.00181
Br4 -0.00160 0.00524 0.00193
Br5 -0.00120 0.00102 0.00074
Br6 0.00181 0.00014 0.00198
Br7 -0.00168 -0.00324 -0.00188
Br8 -0.00023 -0.00048 -0.00098
Br9 -0.00078 0.00009 0.00173
Br10 -0.00170 -0.00008 -0.00165
Br11 0.00195 -0.00093 0.00057
Br12 -0.00051 0.00026 -0.00096
Br13 -0.00137 0.00091 0.00020
Br14 0.00003 0.00088 -0.00016
Br15 0.00067 -0.00008 0.00165
Br16 -0.00077 -0.00108 -0.00231
Br17 0.03037 -0.03146 0.01676
Br18 0.00166 -0.00048 -0.00273
Br19 0.00091 0.00079 -0.00015
Br20 0.00125 0.00345 -0.00059
Br21 -0.00002 -0.00052 -0.00051
Br22 0.00091 -0.00212 0.00006
Br23 -0.00179 -0.00277 -0.00154
Br24 -0.00024 0.00067 -0.00073
Br25 -0.00059 0.00060 -0.00066
Br26 0.00112 -0.00049 -0.00137
Br27 -0.00123 -0.00027 -0.00153
Br28 0.00103 -0.00009 0.00145
Br29 -0.00136 0.00201 -0.00016
Br30 0.00077 -0.00319 0.00208
Br31 -0.00065 0.00093 -0.00041
Br32 0.00219 0.00260 -0.00013
Br33 -0.00176 0.00063 0.00216
Br34 -0.00067 0.00026 -0.00010
Br35 -0.00207 -0.00235 -0.00046
Br36 0.00115 0.00023 0.00087
Sn1 -0.00005 -0.00144 0.00168
Sn2 -0.00050 -0.00054 0.00146
Pb1 0.00101 0.00084 -0.00009

Br18 moved by 0.01500 0.00000 0.00000; energy -139556.112036
Ti1 0.00156 0.00075 0.00025
Ti2 0.00036 -0.00295 0.00000
Ti3 0.07101 -0.00021 -0.08130
Ti4 -0.00107 -0.00078 0.00133
Ti5 0.00090 0.00471 -0.00057
Ti6 -0.00014 -0.00005 0.00010
Br1 0.00077 -0.00044 -0.00080
Br2 -0.00004 -0.00034 -0.00107
Br3 -0.00151 0.00000 -0.00228
Br4 0.00193 0.00016 0.00157
Br5 0.00327 -0.00387 -0.00110
Br6 0.00136 -0.00037 0.00148
Br7 -0.00244 -0.00407 0.00014
Br8 -0.00001 -0.00041 -0.00080
Br9 0.00006 -0.00005 0.00074
Br10 0.00043 0.00012 -0.00048
Br11 -0.00154 -0.00217 0.00038
Br12 -0.00157 0.00013 -0.00154
Br13 0.00043 -0.00095 0.00071
Br14 -0.00029 0.00057 -0.00006
Br15 0.00225 0.00070 0.00114
Br16 0.00059 -0.00012 -0.00142
Br17 -0.00110 0.00190 0.00026
Br18 -0.07587 0.00007 0.08326
Br19 0.00023 0.00055 -0.00053
Br20 0.00212 0.00326 -0.00003
Br21 0.00264 0.00134 0.00112
Br22 0.00110 -0.00249 0.00017
Br23 -0.00190 -0.00280 0.00011
Br24 -0.00047 0.00125 -0.00099
Br25 -0.00086 0.00030 -0.00092
Br26 0.00126 -0.00039 -0.00143
Br27 -0.00101 -0.00019 -0.00128
Br28 -0.00753 0.00019 -0.00132
Br29 -0.00050 0.00278 0.00064
Br30 0.00111 -0.00010 -0.00185
Br31 0.00040 0.00027 0.00045
Br32 0.00209 0.00253 -0.00018
Br33 -0.00153 0.00063 0.00177
Br34 -0.00047 -0.00008 -0.00020
Br35 0.00275 0.00222 -0.00258
Br36 0.00123 0.00005 0.00175
Sn1 0.00148 -0.00068 0.00356
Sn2 -0.00017 -0.00165 0.00223
Pb1 -0.00133 0.00077 -0.00044

Br18 moved by -0.01500 0.00000 0.00000; energy -139556.111990
Ti1 0.00011 -0.00110 -0.00162
Ti2 0.00091 -0.00234 -0.00015
Ti3 -0.06960 0.00368 0.08147
Ti4 -0.00072 -0.00013 -0.00153
Ti5 0.00278 0.00266 -0.00043
Ti6 -0.00040 -0.00130 -0.00138
Br1 0.00103 -0.00077 -0.00066
Br2 -0.00022 -0.00035 0.00044
Br3 -0.00064 0.00003 -0.00112
Br4 0.00234 0.00017 0.00228
Br5 -0.00556 0.00560 0.00236
Br6 0.00217 0.00065 0.00235
Br7 -0.00190 -0.00355 0.00008
Br8 -0.00048 -0.00054 -0.00111
Br9 -0.00157 0.00022 0.00268
Br10 0.00042 0.00009 -0.00058
Br11 -0.00115 -0.00154 0.00054
Br12 0.00029 0.00017 -0.00042
Br13 -0.00296 0.00253 -0.00039
Br14 -0.00039 0.00045 0.00030
Br15 -0.00072 -0.00084 0.00227
Br16 0.00024 -0.00003 -0.00078
Br17 -0.00138 0.00231 0.00032
Br18 0.07818 -0.00094 -0.08540
Br19 0.00085 0.00055 0.00010
Br20 0.00183 0.00280 0.00005
Br21 -0.00270 -0.00238 -0.00211
Br22 0.00111 -0.00254 0.00026
Br23 -0.00142 -0.00216 0.00011
Br24 -0.00005 0.00016 -0.00061
Br25 -0.00025 0.00027 -0.00028
Br26 0.00068 -0.00065 -0.00095
Br27 -0.00108 -0.00033 -0.00142
Br28 0.00937 -0.00042 0.00401
Br29 -0.00219 0.00108 -0.00106
Br30 0.00077 0.00007 -0.00118
Br31 -0.00135 0.00180 -0.00123
Br32 0.00182 0.00212 -0.00010
Br33 -0.00174 0.00061 0.00208
Br34 -0.00078 0.00053 0.00002
Br35 -0.00699 -0.00715 0.00157
Br36 0.00038 -0.00001 0.00080
Sn1 -0.00074 -0.00067 -0.00011
Sn2 -0.00137 0.00022 0.00084
Pb1 0.00305 0.00102 -0.00029

Br18 moved by 0.00630 0.01361 0.00000; energy -139556.112384
Ti1 0.00120 0.00075 -0.00043
Ti2 0.00049 -0.00292 -0.00003
Ti3 0.02758 0.01296 -0.03046
Ti4 -0.00110 -0.00056 0.00068
Ti5 0.00159 0.00381 -0.00068
Ti6 -0.00018 -0.00048 -0.00043
Br1 0.00083 -0.00052 -0.00077
Br2 -0.00009 -0.00031 -0.00060
Br3 -0.00130 0.00000 -0.00197
Br4 0.00207 0.00016 0.00181
Br5 -0.00096 -0.00266 0.00379
Br6 0.00194 0.00210 0.00224
Br7 -0.00219 -0.00386 0.00012
Br8 -0.00011 -0.00051 -0.00093
Br9 -0.00054 0.00022 0.00129
Br10 0.00040 0.00017 -0.00051
Br11 -0.00141 -0.00198 0.00045
Br12 -0.00101 0.00009 -0.00120
Br13 -0.00139 0.00080 -0.00003
Br14 -0.00029 0.00050 0.00002
Br15 0.00175 0.00060 0.00087
Br16 0.00041 -0.00014 -0.00117
Br17 -0.00121 0.00206 0.00028
Br18 -0.03006 -0.01664 0.03048
Br19 0.00039 0.00052 -0.00033
Br20 0.00209 0.00314 0.00005
Br21 0.00243 0.00096 0.00085
Br22 0.00115 -0.00256 0.00020
Br23 -0.00170 -0.00255 0.00012
Br24 -0.00048 0.00301 -0.00112
Br25 -0.00064 0.00027 -0.00075
Br26 0.00097 -0.00048 -0.00116
Br27 -0.00104 -0.00027 -0.00131
Br28 -0.00212 -0.00006 0.00021
Br29 -0.00023 0.00306 0.00071
Br30 0.00097 -0.00009 -0.00164
Br31 -0.00105 0.00143 -0.00074
Br32 0.00203 0.00245 -0.00015
Br33 -0.00159 0.00062 0.00186
Br34 -0.00058 0.00014 -0.00018
Br35 0.00161 -0.00252 -0.00554
Br36 0.00096 0.00005 0.00143
Sn1 0.00081 -0.00060 0.00243
Sn2 -0.00052 -0.00103 0.00209
Pb1 0.00011 0.00090 0.00015

Br18 moved by -0.00630 -0.01361 0.00000; energy -139556.112374
Ti1 0.00050 -0.00110 -0.00091
Ti2 0.00078 -0.00237 -0.00011
Ti3 -0.02780 -0.00983 0.03421
Ti4 -0.00069 -0.00034 -0.00088
Ti5 0.00208 0.00358 -0.00030
Ti6 -0.00036 -0.00087 -0.00086
Br1 0.00097 -0.00070 -0.00068
Br2 -0.00017 -0.00038 -0.00002
Br3 -0.00085 0.00003 -0.00143
Br4 0.00221 0.00017 0.00205
Br5 -0.00137 0.00444 -0.00245
Br6 0.00159 -0.00172 0.00158
Br7 -0.00215 -0.00377 0.00009
Br8 -0.00037 -0.00044 -0.00098
Br9 -0.00095 -0.00007 0.00211
Br10 0.00046 0.00004 -0.00055
Br11 -0.00128 -0.00173 0.00048
Br12 -0.00027 0.00021 -0.00076
Br13 -0.00108 0.00071 0.00038
Br14 -0.00040 0.00051 0.00023
Br15 -0.00021 -0.00074 0.00254
Br16 0.00042 -0.00001 -0.00103
Br17 -0.00127 0.00215 0.00030
Br18 0.03377 0.01606 -0.03628
Br19 0.00069 0.00058 -0.00010
Br20 0.00186 0.00291 -0.00003
Br21 -0.00251 -0.00199 -0.00184
Br22 0.00107 -0.00248 0.00023
Br23 -0.00161 -0.00242 0.00011
Br24 -0.00004 -0.00174 -0.00047
Br25 -0.00046 0.00030 -0.00046
Br26 0.00098 -0.00056 -0.00123
Br27 -0.00105 -0.00026 -0.00140
Br28 0.00408 -0.00015 0.00251
Br29 -0.00245 0.00084 -0.00112
Br30 0.00091 0.00006 -0.00139
Br31 0.00007 0.00064 -0.00005
Br32 0.00188 0.00221 -0.00013
Br33 -0.00168 0.00061 0.00199
Br34 -0.00066 0.00031 0.00000
Br35 -0.00578 -0.00243 0.00446
Br36 0.00065 0.00000 0.00112
Sn1 -0.00007 -0.00075 0.00101
Sn2 -0.00100 -0.00034 0.00095
Pb1 0.00159 0.00089 -0.00088

Br18 moved by 0.00630 0.00013 0.01361; energy -139556.112078
Ti1 0.00125 -0.00109 -0.00099
Ti2 0.00096 -0.00238 -0.00019
Ti3 -0.04336 0.00288 0.08489
Ti4 -0.00065 -0.00010 -0.00165
Ti5 0.00242 0.00323 -0.00020
Ti6 -0.00039 -0.00125 -0.00149
Br1 0.00098 -0.00085 -0.00071
Br2 -0.00020 -0.00035 0.00024
Br3 -0.00064 -0.00001 -0.00107
Br4 0.00237 0.00018 0.00234
Br5 -0.00359 0.00663 -0.00167
Br6 0.00198 0.00053 0.00200
Br7 -0.00210 -0.00374 0.00009
Br8 -0.00049 -0.00058 -0.00113
Br9 -0.00134 0.00002 0.00260
Br10 0.00042 0.00012 -0.00055
Br11 -0.00118 -0.00154 0.00051
Br12 -0.00003 0.00017 0.00020
Br13 -0.00059 0.00047 0.00099
Br14 -0.00046 0.00047 0.00031
Br15 -0.00029 -0.00056 0.00172
Br16 0.00018 -0.00008 -0.00075
Br17 -0.00136 0.00227 0.00032
Br18 0.04485 -0.00247 -0.09397
Br19 0.00068 0.00053 -0.00006
Br20 0.00181 0.00285 0.00000
Br21 0.00119 0.00016 0.00044
Br22 0.00112 -0.00254 0.00026
Br23 -0.00142 -0.00211 0.00008
Br24 -0.00016 0.00020 -0.00086
Br25 -0.00043 0.00030 -0.00048
Br26 0.00086 -0.00060 -0.00121
Br27 -0.00108 -0.00036 -0.00141
Br28 0.00016 0.00023 0.00841
Br29 -0.00021 0.00407 0.00091
Br30 0.00074 0.00002 -0.00119
Br31 0.00119 -0.00089 0.00105
Br32 0.00177 0.00210 -0.00009
Br33 -0.00176 0.00061 0.00210
Br34 -0.00096 0.00034 -0.00007
Br35 -0.00471 -0.00810 -0.00290
Br36 0.00057 -0.00001 0.00101
Sn1 -0.00021 -0.00069 0.00060
Sn2 -0.00066 0.00058 0.00106
Pb1 0.00274 0.00141 0.00051

Br18 moved by -0.00630 -0.00013 -0.01361; energy -139556.112130
Ti1 0.00047 0.00067 -0.00037
Ti2 0.00031 -0.00292 0.00004
Ti3 0.04555 0.00062 -0.08283
Ti4 -0.00114 -0.00081 0.00145
Ti5 0.00122 0.00419 -0.00078
Ti6 -0.00015 -0.00010 0.00019
Br1 0.00082 -0.00038 -0.00075
Br2 -0.00006 -0.00034 -0.00085
Br3 -0.00151 0.00004 -0.00233
Br4 0.00190 0.00015 0.00152
Br5 0.00123 -0.00490 0.00303
Br6 0.00154 -0.00025 0.00181
Br7 -0.00225 -0.00390 0.00013
Br8 0.00001 -0.00037 -0.00079
Br9 -0.00016 0.00014 0.00080
Br10 0.00043 0.00009 -0.00051
Br11 -0.00151 -0.00217 0.00042
Br12 -0.00125 0.00014 -0.00210
Br13 -0.00191 0.00105 -0.00066
Br14 -0.00023 0.00055 -0.00006
Br15 0.00184 0.00044 0.00165
Br16 0.00065 -0.00006 -0.00144
Br17 -0.00112 0.00193 0.00026
Br18 -0.04353 0.00153 0.08983
Br19 0.00040 0.00056 -0.00037
Br20 0.00214 0.00320 0.00003
Br21 -0.00120 -0.00117 -0.00142
Br22 0.00110 -0.00250 0.00016
Br23 -0.00188 -0.00284 0.00014
Br24 -0.00038 0.00118 -0.00075
Br25 -0.00067 0.00027 -0.00073
Br26 0.00109 -0.00044 -0.00119
Br27 -0.00101 -0.00017 -0.00129
Br28 0.00188 -0.00046 -0.00596
Br29 -0.00247 -0.00012 -0.00131
Br30 0.00114 -0.00005 -0.00184
Br31 -0.00211 0.00289 -0.00179
Br32 0.00214 0.00256 -0.00019
Br33 -0.00152 0.00062 0.00175
Br34 -0.00028 0.00010 -0.00012
Br35 0.00038 0.00317 0.00200
Br36 0.00105 0.00006 0.00155
Sn1 0.00094 -0.00066 0.00283
Sn2 -0.00085 -0.00193 0.00200
Pb1 -0.00107 0.00037 -0.00116

Br19 moved by 0.01500 0.00000 0.00000; energy -139556.112068
Ti1 0.00174 -0.00082 -0.00019
Ti2 0.00073 -0.00324 -0.00002
Ti3 -0.00098 0.00197 0.00048
Ti4 -0.00190 -0.00162 -0.00049
Ti5 0.00288 0.00294 -0.00100
Ti6 0.00046 -0.00228 -0.00062
Br1 0.00083 -0.00048 -0.00072
Br2 0.00348 0.00397 -0.00331
Br3 -0.00084 0.00004 -0.00113
Br4 0.00196 0.00021 0.00170
Br5 -0.00044 0.00035 0.00052
Br6 0.00165 0.00018 0.00181
Br7 -0.00213 -0.00372 0.00015
Br8 -0.00013 -0.00035 -0.00090
Br9 -0.00043 0.00007 0.00129
Br10 0.00013 0.00037 -0.00052
Br11 -0.00102 -0.00122 0.00043
Br12 0.00293 0.00436 0.00232
Br13 -0.00156 0.00106 0.00041
Br14 -0.00047 0.00064 0.00021
Br15 0.00097 -0.00022 0.00198
Br16 0.00133 -0.00114 0.00040
Br17 -0.00218 0.00322 0.00030
Br18 0.00138 -0.00051 -0.00247
Br19 -0.07002 -0.07363 -0.00040
Br20 0.00261 0.00364 0.00030
Br21 -0.00001 -0.00039 -0.00048
Br22 0.00211 -0.00206 -0.00042
Br23 -0.00164 -0.00241 0.00006
Br24 -0.00024 0.00073 -0.00075
Br25 -0.00188 -0.00075 -0.00066
Br26 0.00083 -0.00051 -0.00106
Br27 -0.00104 -0.00026 -0.00134
Br28 0.00284 -0.00079 0.00338
Br29 -0.00160 0.00216 -0.00040
Br30 0.00077 0.00003 -0.00130
Br31 -0.00053 0.00120 -0.00029
Br32 0.00455 0.00231 -0.00160
Br33 -0.00162 0.00065 0.00188
Br34 -0.00063 0.00022 -0.00024
Br35 -0.00189 -0.00220 -0.00055
Br36 0.00175 -0.00113 -0.00032
Sn1 0.05707 0.06980 0.00277
Sn2 -0.00057 -0.00117 0.00122
Pb1 0.00073 0.00082 -0.00042

Br19 moved by -0.01500 0.00000 0.00000; energy -139556.112047
Ti1 -0.00004 0.00043 -0.00121
Ti2 0.00053 -0.00207 -0.00012
Ti3 0.00118 0.00155 0.00291
Ti4 0.00010 0.00070 0.00029
Ti5 0.00080 0.00446 0.00004
Ti6 -0.00099 0.00094 -0.00066
Br1 0.00098 -0.00074 -0.00073
Br2 -0.00383 -0.00475 0.00277
Br3 -0.00131 -0.00001 -0.00226
Br4 0.00231 0.00012 0.00215
Br5 -0.00189 0.00140 0.00082
Br6 0.00188 0.00011 0.00202
Br7 -0.00221 -0.00392 0.00006
Br8 -0.00035 -0.00060 -0.00101
Br9 -0.00106 0.00008 0.00209
Br10 0.00072 -0.00015 -0.00053
Br11 -0.00167 -0.00249 0.00050
Br12 -0.00429 -0.00414 -0.00437
Br13 -0.00092 0.00046 -0.00008
Br14 -0.00022 0.00037 0.00004
Br15 0.00061 0.00011 0.00140
Br16 -0.00054 0.00103 -0.00262
Br17 -0.00030 0.00098 0.00028
Br18 0.00200 -0.00046 -0.00306
Br19 0.07208 0.07776 0.00003
Br20 0.00137 0.00245 -0.00026
Br21 0.00002 -0.00058 -0.00044
Br22 0.00015 -0.00296 0.00081
Br23 -0.00168 -0.00255 0.00017
Br24 -0.00030 0.00065 -0.00085
Br25 0.00079 0.00135 -0.00055
Br26 0.00112 -0.00053 -0.00134
Br27 -0.00105 -0.00027 -0.00137
Br28 -0.00085 0.00054 -0.00065
Br29 -0.00113 0.00170 -0.00002
Br30 0.00111 -0.00006 -0.00173
Br31 -0.00046 0.00087 -0.00050
Br32 -0.00058 0.00231 0.00126
Br33 -0.00164 0.00059 0.00197
Br34 -0.00061 0.00022 0.00006
Br35 -0.00239 -0.00275 -0.00038
Br36 -0.00018 0.00121 0.00290
Sn1 -0.05729 -0.07409 0.00066
Sn2 -0.00095 -0.00021 0.00183
Pb1 0.00096 0.00097 -0.00030

Br19 moved by 0.00630 0.01361 0.00000; energy -139556.111310
Ti1 0.00087 -0.00094 0.00084
Ti2 0.00016 -0.00461 0.00077
Ti3 -0.00106 0.00240 0.00083
Ti4 -0.00293 0.00050 0.00017
Ti5 0.00197 0.00274 -0.00196
Ti6 0.00074 -0.00244 -0.00060
Br1 0.00078 -0.00021 -0.00065
Br2 0.00436 0.00256 -0.00302
Br3 -0.00063 0.00006 -0.00114
Br4 0.00181 0.00021 0.00161
Br5 -0.00037 0.00031 0.00049
Br6 0.00146 0.00017 0.00146
Br7 -0.00185 -0.00331 0.00011
Br8 -0.00004 -0.00030 -0.00092
Br9 -0.00031 -0.00005 0.00123
Br10 -0.00018 0.00084 -0.00054
Br11 -0.00106 -0.00124 0.00043
Br12 0.00381 0.00307 0.00212
Br13 -0.00163 0.00095 0.00064
Br14 -0.00048 0.00074 0.00045
Br15 0.00103 -0.00021 0.00195
Br16 0.00008 0.00021 -0.00217
Br17 -0.00218 0.00403 0.00029
Br18 0.00156 -0.00053 -0.00266
Br19 -0.09482 -0.14321 -0.00136
Br20 0.00324 0.00458 0.00021
Br21 0.00027 -0.00044 -0.00037
Br22 0.00325 -0.00248 -0.00084
Br23 -0.00137 -0.00206 0.00009
Br24 -0.00021 0.00081 -0.00064
Br25 -0.00043 0.00863 -0.00075
Br26 0.00064 -0.00054 -0.00071
Br27 -0.00109 -0.00021 -0.00143
Br28 0.00122 0.00027 0.00194
Br29 -0.00161 0.00201 -0.00056
Br30 0.00063 0.00004 -0.00123
Br31 -0.00044 0.00138 -0.00018
Br32 0.00185 0.00251 -0.00025
Br33 -0.00122 0.00091 0.00134
Br34 -0.00054 0.00014 -0.00025
Br35 -0.00200 -0.00247 -0.00058
Br36 0.00042 0.00030 0.00233
Sn1 0.08658 0.12590 0.00316
Sn2 -0.00057 -0.00188 0.00064
Pb1 0.00027 0.00087 -0.00026

Br19 moved by -0.00630 -0.01361 0.00000; energy -139556.111234
Ti1 0.00083 0.00057 -0.00221
Ti2 0.00110 -0.00069 -0.00091
Ti3 0.00129 0.00114 0.00260
Ti4 0.00114 -0.00135 -0.00035
Ti5 0.00170 0.00468 0.00097
Ti6 -0.00127 0.00108 -0.00068
Br1 0.00102 -0.00101 -0.00080
Br2 -0.00477 -0.00333 0.00250
Br3 -0.00153 -0.00003 -0.00226
Br4 0.00246 0.00012 0.00223
Br5 -0.00197 0.00145 0.00085
Br6 0.00207 0.00012 0.00238
Br7 -0.00250 -0.00433 0.00010
Br8 -0.00044 -0.00066 -0.00100
Br9 -0.00118 0.00020 0.00216
Br10 0.00103 -0.00062 -0.00051
Br11 -0.00162 -0.00246 0.00050
Br12 -0.00524 -0.00284 -0.00419
Br13 -0.00083 0.00054 -0.00030
Br14 -0.00020 0.00027 -0.00021
Br15 0.00055 0.00010 0.00143
Br16 0.00075 -0.00037 -0.00001
Br17 -0.00031 0.00024 0.00030
Br18 0.00182 -0.00045 -0.00287
Br19 0.10240 0.15310 0.00106
Br20 0.00075 0.00152 -0.00017
Br21 -0.00027 -0.00054 -0.00057
Br22 -0.00095 -0.00254 0.00122
Br23 -0.00194 -0.00291 0.00014
Br24 -0.00033 0.00057 -0.00096
Br25 -0.00064 -0.00835 -0.00045
Br26 0.00131 -0.00050 -0.00169
Br27 -0.00099 -0.00032 -0.00127
Br28 0.00070 -0.00049 0.00071
Br29 -0.00110 0.00183 0.00013
Br30 0.00125 -0.00007 -0.00180
Br31 -0.00055 0.00069 -0.00061
Br32 0.00202 0.00213 -0.00002
Br33 -0.00205 0.00032 0.00251
Br34 -0.00070 0.00031 0.00007
Br35 -0.00230 -0.00250 -0.00035
Br36 0.00119 -0.00027 0.00021
Sn1 -0.09218 -0.13575 0.00018
Sn2 -0.00095 0.00050 0.00243
Pb1 0.00141 0.00091 -0.00046

Br19 moved by 0.00630 0.00013 0.01361; energy -139556.112378
Ti1 0.00129 0.00014 -0.00027
Ti2 0.00096 -0.00222 -0.00008
Ti3 -0.00011 0.00152 0.00058
Ti4 -0.00225 0.00060 0.00007
Ti5 0.00221 0.00276 -0.00040
Ti6 0.00007 -0.00135 -0.00049
Br1 0.00085 -0.00049 -0.00073
Br2 -0.00220 -0.00129 -0.00094
Br3 -0.00090 -0.00002 -0.00141
Br4 0.00205 0.00016 0.00175
Br5 -0.00106 0.00070 0.00071
Br6 0.00192 0.00013 0.00215
Br7 -0.00192 -0.00351 0.00008
Br8 -0.00016 -0.00041 -0.00086
Br9 -0.00045 -0.00002 0.00137
Br10 0.00048 0.00005 -0.00053
Br11 -0.00120 -0.00159 0.00050
Br12 0.00471 0.00495 0.00157
Br13 -0.00194 0.00176 0.00274
Br14 -0.00045 0.00065 0.00021
Br15 0.00098 -0.00025 0.00213
Br16 0.00160 -0.00125 0.00065
Br17 -0.00166 0.00260 0.00024
Br18 0.00127 -0.00048 -0.00235
Br19 -0.03020 -0.03348 -0.01703
Br20 0.00216 0.00292 0.00038
Br21 -0.00003 -0.00043 -0.00033
Br22 0.00186 -0.00320 0.00010
Br23 -0.00186 -0.00266 0.00004
Br24 -0.00022 0.00073 -0.00068
Br25 -0.00115 -0.00009 -0.00220
Br26 0.00071 -0.00051 -0.00087
Br27 -0.00115 -0.00027 -0.00146
Br28 0.00275 -0.00091 0.00314
Br29 -0.00092 0.00126 0.00194
Br30 0.00086 0.00003 -0.00148
Br31 -0.00046 0.00116 -0.00036
Br32 0.00158 0.00226 -0.00013
Br33 -0.00170 0.00065 0.00200
Br34 -0.00053 0.00014 -0.00010
Br35 -0.00197 -0.00224 -0.00047
Br36 0.00036 0.00029 0.00175
Sn1 0.02588 0.03128 0.00893
Sn2 -0.00068 -0.00116 0.00118
Pb1 0.00062 0.00113 -0.00103

Br19 moved by -0.00630 -0.00013 -0.01361; energy -139556.112379
Ti1 0.00039 -0.00051 -0.00115
Ti2 0.00031 -0.00308 -0.00006
Ti3 0.00032 0.00201 0.00281
Ti4 0.00043 -0.00149 -0.00025
Ti5 0.00148 0.00462 -0.00057
Ti6 -0.00059 -0.00001 -0.00079
Br1 0.00095 -0.00073 -0.00072
Br2 0.00196 0.00062 0.00029
Br3 -0.00125 0.00005 -0.00199
Br4 0.00222 0.00017 0.00209
Br5 -0.00127 0.00104 0.00062
Br6 0.00161 0.00016 0.00168
Br7 -0.00242 -0.00412 0.00014
Br8 -0.00033 -0.00054 -0.00106
Br9 -0.00104 0.00017 0.00202
Br10 0.00038 0.00017 -0.00053
Br11 -0.00148 -0.00212 0.00042
Br12 -0.00611 -0.00473 -0.00358
Br13 -0.00055 -0.00022 -0.00227
Br14 -0.00024 0.00037 0.00004
Br15 0.00059 0.00014 0.00125
Br16 -0.00082 0.00115 -0.00289
Br17 -0.00083 0.00162 0.00034
Br18 0.00211 -0.00050 -0.00317
Br19 0.03115 0.03450 0.01625
Br20 0.00181 0.00315 -0.00035
Br21 0.00003 -0.00054 -0.00060
Br22 0.00037 -0.00184 0.00031
Br23 -0.00145 -0.00230 0.00019
Br24 -0.00031 0.00065 -0.00092
Br25 0.00005 0.00070 0.00099
Br26 0.00123 -0.00053 -0.00153
Br27 -0.00094 -0.00025 -0.00125
Br28 -0.00074 0.00065 -0.00041
Br29 -0.00181 0.00261 -0.00249
Br30 0.00102 -0.00006 -0.00154
Br31 -0.00052 0.00091 -0.00043
Br32 0.00233 0.00240 -0.00015
Br33 -0.00157 0.00059 0.00185
Br34 -0.00071 0.00031 -0.00008
Br35 -0.00231 -0.00271 -0.00046
Br36 0.00125 -0.00026 0.00080
Sn1 -0.02491 -0.03262 -0.00504
Sn2 -0.00084 -0.00022 0.00187
Pb1 0.00107 0.00065 0.00031

Br20 moved by 0.01500 0.00000 0.00000; energy -139556.112031
Ti1 0.00144 0.00035 -0.00015
Ti2 0.07255 0.08049 -0.00013
Ti3 0.00121 0.00033 0.00306
Ti4 -0.00018 -0.00133 -0.00090
Ti5 0.00033 0.00353 -0.00076
Ti6 -0.00120 0.00029 -0.00020
Br1 0.00091 -0.00060 -0.00086
Br2 -0.00002 -0.00009 -0.00049
Br3 -0.00048 -0.00063 -0.00233
Br4 0.00242 0.00019 0.00218
Br5 -0.00161 0.00157 0.00061
Br6 0.00129 0.00012 0.00146
Br7 0.00001 -0.00408 -0.00107
Br8 -0.00023 -0.00015 -0.00068
Br9 -0.00098 0.00009 0.00200
Br10 -0.00806 0.00275 -0.00055
Br11 -0.00160 -0.00201 0.00042
Br12 -0.00049 0.00039 -0.00085
Br13 0.00018 0.00075 -0.00055
Br14 -0.00020 0.00060 -0.00003
Br15 0.00083 0.00000 0.00180
Br16 0.00053 -0.00005 -0.00135
Br17 0.00000 0.00048 0.00053
Br18 0.00184 -0.00042 -0.00301
Br19 0.00115 0.00162 -0.00033
Br20 -0.07682 -0.08439 0.00109
Br21 -0.00014 -0.00023 -0.00023
Br22 0.00063 -0.00205 0.00071
Br23 -0.00194 -0.00290 0.00021
Br24 -0.00026 0.00057 -0.00085
Br25 -0.00085 0.00076 -0.00065
Br26 0.00138 -0.00055 -0.00164
Br27 0.00374 0.00175 0.00346
Br28 0.00048 0.00028 0.00058
Br29 -0.00132 0.00187 -0.00023
Br30 0.00131 0.00002 -0.00207
Br31 -0.00040 0.00120 -0.00041
Br32 0.00213 0.00261 -0.00009
Br33 0.00316 0.00257 -0.00287
Br34 -0.00073 0.00048 -0.00004
Br35 -0.00140 -0.00305 0.00027
Br36 0.00114 0.00006 0.00194
Sn1 0.00023 -0.00230 0.00217
Sn2 -0.00101 -0.00086 0.00185
Pb1 0.00103 0.00001 -0.00104

Br20 moved by -0.01500 0.00000 0.00000; energy -139556.111977
Ti1 0.00026 -0.00074 -0.00122
Ti2 -0.07003 -0.08251 -0.00004
Ti3 -0.00104 0.00316 0.00033
Ti4 -0.00165 0.00042 0.00067
Ti5 0.00336 0.00388 -0.00022
Ti6 0.00067 -0.00166 -0.00108
Br1 0.00089 -0.00062 -0.00060
Br2 -0.00024 -0.00060 -0.00014
Br3 -0.00164 0.00065 -0.00106
Br4 0.00185 0.00014 0.00167
Br5 -0.00073 0.00019 0.00072
Br6 0.00223 0.00017 0.00235
Br7 -0.00442 -0.00352 0.00134
Br8 -0.00025 -0.00080 -0.00123
Br9 -0.00051 0.00006 0.00140
Br10 0.00881 -0.00255 -0.00050
Br11 -0.00108 -0.00169 0.00050
Br12 -0.00081 -0.00009 -0.00111
Br13 -0.00269 0.00074 0.00093
Br14 -0.00049 0.00041 0.00027
Br15 0.00074 -0.00012 0.00158
Br16 0.00030 -0.00009 -0.00085
Br17 -0.00252 0.00377 0.00003
Br18 0.00154 -0.00055 -0.00252
Br19 -0.00009 -0.00056 -0.00011
Br20 0.07965 0.08705 -0.00110
Br21 0.00014 -0.00074 -0.00070
Br22 0.00159 -0.00299 -0.00027
Br23 -0.00137 -0.00206 0.00001
Br24 -0.00028 0.00081 -0.00075
Br25 -0.00026 -0.00019 -0.00056
Br26 0.00055 -0.00049 -0.00074
Br27 -0.00577 -0.00221 -0.00614
Br28 0.00147 -0.00050 0.00212
Br29 -0.00140 0.00199 -0.00021
Br30 0.00057 -0.00006 -0.00095
Br31 -0.00059 0.00088 -0.00039
Br32 0.00179 0.00206 -0.00019
Br33 -0.00637 -0.00126 0.00669
Br34 -0.00051 -0.00003 -0.00014
Br35 -0.00285 -0.00190 -0.00118
Br36 0.00047 -0.00001 0.00060
Sn1 0.00054 0.00096 0.00127
Sn2 -0.00051 -0.00052 0.00120
Pb1 0.00066 0.00178 0.00032

Br20 moved by 0.00630 0.01361 0.00000; energy -139556.111156
Ti1 0.00184 0.00077 0.00018
Ti2 0.10823 0.15374 -0.00049
Ti3 0.00066 -0.00050 0.00285
Ti4 -0.00061 -0.00152 -0.00159
Ti5 -0.00128 0.00440 -0.00029
Ti6 -0.00163 0.00066 0.00004
Br1 0.00092 -0.00060 -0.00101
Br2 0.00010 0.00016 -0.00064
Br3 -0.00140 0.00031 -0.00050
Br4 0.00250 0.00022 0.00224
Br5 -0.00188 0.00205 0.00060
Br6 0.00092 0.00012 0.00127
Br7 -0.00146 -0.00333 -0.00035
Br8 -0.00020 0.00007 -0.00055
Br9 -0.00116 0.00008 0.00228
Br10 -0.00569 0.00980 -0.00058
Br11 -0.00163 -0.00197 0.00035
Br12 -0.00041 0.00058 -0.00077
Br13 0.00092 0.00033 -0.00073
Br14 -0.00007 0.00061 -0.00009
Br15 0.00084 0.00006 0.00187
Br16 0.00063 -0.00003 -0.00151
Br17 -0.00063 0.00087 -0.00005
Br18 0.00196 -0.00044 -0.00314
Br19 0.00133 0.00227 -0.00064
Br20 -0.11237 -0.16497 0.00093
Br21 -0.00019 -0.00007 0.00002
Br22 0.00047 -0.00202 0.00100
Br23 -0.00215 -0.00322 0.00035
Br24 -0.00025 0.00053 -0.00091
Br25 -0.00098 0.00120 -0.00073
Br26 0.00169 -0.00061 -0.00193
Br27 0.00535 -0.00116 0.00823
Br28 0.00035 0.00160 0.00051
Br29 -0.00128 0.00181 -0.00021
Br30 0.00147 0.00001 -0.00225
Br31 -0.00032 0.00131 -0.00043
Br32 0.00232 0.00287 -0.00010
Br33 0.00480 -0.00041 -0.00768
Br34 -0.00077 0.00071 0.00004
Br35 -0.00237 -0.00084 -0.00088
Br36 0.00155 0.00008 0.00220
Sn1 -0.00004 -0.00376 0.00255
Sn2 -0.00125 -0.00101 0.00214
Pb1 0.00113 -0.00073 -0.00157

Br20 moved by -0.00630 -0.01361 0.00000; energy -139556.111106
Ti1 -0.00013 -0.00116 -0.00154
Ti2 -0.09971 -0.14940 0.00030
Ti3 -0.00048 0.00400 0.00054
Ti4 -0.00119 0.00059 0.00141
Ti5 0.00493 0.00291 -0.00069
Ti6 0.00107 -0.00196 -0.00131
Br1 0.00088 -0.00062 -0.00045
Br2 -0.00037 -0.00085 0.00002
Br3 -0.00075 -0.00028 -0.00289
Br4 0.00178 0.00011 0.00162
Br5 -0.00046 -0.00030 0.00073
Br6 0.00259 0.00016 0.00253
Br7 -0.00283 -0.00427 0.00055
Br8 -0.00028 -0.00103 -0.00136
Br9 -0.00034 0.00008 0.00111
Br10 0.00644 -0.00943 -0.00048
Br11 -0.00107 -0.00175 0.00058
Br12 -0.00090 -0.00028 -0.00119
Br13 -0.00347 0.00118 0.00112
Br14 -0.00062 0.00040 0.00034
Br15 0.00073 -0.00017 0.00151
Br16 0.00021 -0.00011 -0.00069
Br17 -0.00182 0.00329 0.00064
Br18 0.00142 -0.00053 -0.00239
Br19 -0.00028 -0.00121 0.00021
Br20 0.10910 0.16155 -0.00089
Br21 0.00019 -0.00091 -0.00094
Br22 0.00173 -0.00299 -0.00056
Br23 -0.00116 -0.00175 -0.00012
Br24 -0.00028 0.00085 -0.00069
Br25 -0.00013 -0.00063 -0.00048
Br26 0.00026 -0.00042 -0.00047
Br27 -0.00738 0.00056 -0.01079
Br28 0.00161 -0.00192 0.00219
Br29 -0.00145 0.00206 -0.00023
Br30 0.00042 -0.00004 -0.00079
Br31 -0.00066 0.00076 -0.00036
Br32 0.00160 0.00180 -0.00018
Br33 -0.00801 0.00157 0.01137
Br34 -0.00047 -0.00027 -0.00023
Br35 -0.00191 -0.00408 -0.00006
Br36 0.00007 -0.00004 0.00036
Sn1 0.00080 0.00243 0.00090
Sn2 -0.00027 -0.00037 0.00091
Pb1 0.00056 0.00252 0.00084

Br20 moved by 0.00630 0.00013 0.01361; energy -139556.112399
Ti1 0.00087 -0.00002 -0.00070
Ti2 0.03098 0.03200 0.01242
Ti3 0.00088 0.00110 0.00240
Ti4 -0.00054 -0.00109 0.00001
Ti5 0.00076 0.00428 -0.00050
Ti6 -0.00075 -0.00003 -0.00042
Br1 0.00092 -0.00059 -0.00080
Br2 -0.00011 -0.00025 -0.00037
Br3 -0.00141 0.00016 -0.00139
Br4 0.00229 0.00017 0.00208
Br5 -0.00136 0.00114 0.00063
Br6 0.00190 0.00021 0.00306
Br7 -0.00236 -0.00389 0.00012
Br8 -0.00018 -0.00034 -0.00090
Br9 -0.00093 0.00009 0.00191
Br10 -0.00323 0.00133 -0.00074
Br11 -0.00150 -0.00202 0.00049
Br12 -0.00060 0.00023 -0.00093
Br13 -0.00097 0.00026 0.00026
Br14 -0.00032 0.00061 0.00008
Br15 0.00083 -0.00001 0.00176
Br16 0.00042 -0.00006 -0.00113
Br17 -0.00012 0.00082 0.00072
Br18 0.00172 -0.00040 -0.00287
Br19 0.00104 0.00107 -0.00002
Br20 -0.03051 -0.03364 -0.01466
Br21 -0.00008 -0.00034 -0.00036
Br22 0.00046 -0.00176 0.00229
Br23 -0.00170 -0.00249 0.00017
Br24 -0.00026 0.00063 -0.00077
Br25 -0.00063 0.00047 -0.00064
Br26 0.00111 -0.00054 -0.00137
Br27 0.00286 0.00472 -0.00102
Br28 0.00074 0.00012 0.00099
Br29 -0.00129 0.00180 -0.00026
Br30 0.00113 -0.00002 -0.00186
Br31 -0.00046 0.00110 -0.00038
Br32 0.00211 0.00252 -0.00016
Br33 -0.00133 -0.00276 -0.00186
Br34 -0.00068 0.00035 -0.00008
Br35 -0.00118 -0.00344 0.00045
Br36 0.00096 0.00003 0.00158
Sn1 0.00046 -0.00111 0.00196
Sn2 -0.00083 -0.00075 0.00148
Pb1 0.00087 0.00040 -0.00069

Br20 moved by -0.00630 -0.00013 -0.01361; energy -139556.112370
Ti1 0.00084 -0.00038 -0.00066
Ti2 -0.03006 -0.03749 -0.01300
Ti3 -0.00069 0.00241 0.00098
Ti4 -0.00127 0.00020 -0.00021
Ti5 0.00293 0.00310 -0.00049
Ti6 0.00022 -0.00133 -0.00087
Br1 0.00088 -0.00063 -0.00065
Br2 -0.00015 -0.00044 -0.00026
Br3 -0.00074 -0.00013 -0.00201
Br4 0.00198 0.00016 0.00177
Br5 -0.00098 0.00061 0.00070
Br6 0.00161 0.00008 0.00082
Br7 -0.00198 -0.00374 0.00009
Br8 -0.00030 -0.00061 -0.00102
Br9 -0.00056 0.00006 0.00147
Br10 0.00411 -0.00116 -0.00030
Br11 -0.00118 -0.00168 0.00044
Br12 -0.00069 0.00007 -0.00103
Br13 -0.00152 0.00127 0.00009
Br14 -0.00036 0.00040 0.00017
Br15 0.00074 -0.00010 0.00161
Br16 0.00041 -0.00008 -0.00107
Br17 -0.00240 0.00343 -0.00016
Br18 0.00166 -0.00057 -0.00266
Br19 0.00001 -0.00001 -0.00042
Br20 0.03466 0.03984 0.01513
Br21 0.00009 -0.00064 -0.00057
Br22 0.00178 -0.00330 -0.00198
Br23 -0.00161 -0.00247 0.00006
Br24 -0.00028 0.00075 -0.00083
Br25 -0.00047 0.00010 -0.00057
Br26 0.00084 -0.00050 -0.00102
Br27 -0.00483 -0.00510 -0.00168
Br28 0.00121 -0.00034 0.00171
Br29 -0.00144 0.00207 -0.00018
Br30 0.00074 -0.00001 -0.00117
Br31 -0.00053 0.00097 -0.00041
Br32 0.00180 0.00214 -0.00012
Br33 -0.00195 0.00398 0.00574
Br34 -0.00056 0.00009 -0.00010
Br35 -0.00307 -0.00153 -0.00136
Br36 0.00065 0.00002 0.00097
Sn1 0.00030 -0.00022 0.00149
Sn2 -0.00069 -0.00063 0.00157
Pb1 0.00082 0.00139 -0.00003

Br21 moved by 0.01500 0.00000 0.00000; energy -139556.112139
Ti1 0.00082 -0.00011 -0.00045
Ti2 0.00167 -0.00220 0.00058
Ti3 -0.00051 0.00199 0.00333
Ti4 -0.00079 -0.00030 0.00017
Ti5 0.00223 0.00338 -0.00087
Ti6 -0.00030 -0.00076 -0.00031
Br1 0.00212 -0.00102 -0.00075
Br2 0.00108 -0.00153 0.00138
Br3 -0.00115 -0.00001 -0.00178
Br4 0.00194 0.00016 0.00178
Br5 -0.00102 0.00044 0.00064
Br6 0.00169 0.00028 0.00184
Br7 -0.00213 -0.00370 0.00008
Br8 0.00108 0.00022 -0.00358
Br9 -0.00073 0.00006 0.00159
Br10 0.00117 0.00152 0.00042
Br11 -0.00126 -0.00171 0.00037
Br12 -0.00091 0.00029 -0.00117
Br13 -0.00151 0.00079 0.00017
Br14 -0.00034 0.00055 0.00025
Br15 0.00075 -0.00005 0.00347
Br16 0.00054 -0.00008 -0.00126
Br17 -0.00122 0.00206 0.00031
Br18 0.00439 0.00103 -0.00268
Br19 0.00052 0.00085 -0.00024
Br20 0.00183 0.00289 -0.00002
Br21 -0.06005 -0.00106 0.06082
Br22 0.00115 -0.00254 0.00018
Br23 -0.00171 -0.00249 0.00009
Br24 0.00097 0.00085 0.00105
Br25 -0.00126 0.00112 -0.00227
Br26 0.00073 -0.00067 -0.00084
Br27 -0.00140 -0.00045 -0.00166
Br28 0.00197 0.00065 0.00033
Br29 -0.00119 0.00171 -0.00021
Br30 0.00163 -0.00042 -0.00217
Br31 -0.00027 0.00121 -0.00027
Br32 0.00186 0.00228 -0.00015
Br33 -0.00163 0.00056 0.00188
Br34 0.00140 -0.00088 -0.00317
Br35 -0.00182 -0.00212 -0.00047
Br36 0.00084 0.00004 0.00132
Sn1 0.00232 -0.00259 0.00234
Sn2 -0.00214 -0.00080 0.00036
Pb1 0.04861 0.00062 -0.06046

Br21 moved by -0.01500 0.00000 0.00000; energy -139556.112135
Ti1 0.00087 -0.00028 -0.00093
Ti2 -0.00040 -0.00312 -0.00074
Ti3 0.00075 0.00155 0.00011
Ti4 -0.00101 -0.00061 -0.00036
Ti5 0.00142 0.00403 -0.00011
Ti6 -0.00025 -0.00060 -0.00098
Br1 -0.00031 -0.00021 -0.00070
Br2 -0.00139 0.00088 -0.00205
Br3 -0.00100 0.00003 -0.00162
Br4 0.00234 0.00018 0.00207
Br5 -0.00132 0.00131 0.00069
Br6 0.00184 0.00001 0.00199
Br7 -0.00222 -0.00394 0.00013
Br8 -0.00163 -0.00126 0.00173
Br9 -0.00076 0.00010 0.00179
Br10 -0.00036 -0.00133 -0.00151
Br11 -0.00142 -0.00199 0.00055
Br12 -0.00038 0.00001 -0.00079
Br13 -0.00095 0.00071 0.00018
Br14 -0.00036 0.00047 0.00000
Br15 0.00084 -0.00006 -0.00008
Br16 0.00029 -0.00006 -0.00093
Br17 -0.00126 0.00214 0.00028
Br18 -0.00095 -0.00194 -0.00281
Br19 0.00056 0.00024 -0.00019
Br20 0.00212 0.00318 0.00004
Br21 0.06094 0.00004 -0.06423
Br22 0.00107 -0.00250 0.00025
Br23 -0.00160 -0.00247 0.00014
Br24 -0.00148 0.00053 -0.00262
Br25 0.00012 -0.00053 0.00108
Br26 0.00122 -0.00037 -0.00156
Br27 -0.00069 -0.00006 -0.00105
Br28 0.00000 -0.00084 0.00230
Br29 -0.00154 0.00216 -0.00023
Br30 0.00028 0.00037 -0.00089
Br31 -0.00071 0.00086 -0.00052
Br32 0.00206 0.00238 -0.00013
Br33 -0.00165 0.00067 0.00197
Br34 -0.00272 0.00141 0.00305
Br35 -0.00247 -0.00283 -0.00047
Br36 0.00078 0.00000 0.00124
Sn1 -0.00155 0.00123 0.00108
Sn2 0.00063 -0.00059 0.00268
Pb1 -0.04774 0.00115 0.06215

Br21 moved by 0.00630 0.01361 0.00000; energy -139556.112410
Ti1 0.00104 -0.00072 -0.00040
Ti2 0.00092 -0.00224 -0.00066
Ti3 0.00111 0.00224 0.00444
Ti4 -0.00082 -0.00058 -0.00029
Ti5 0.00250 0.00268 -0.00057
Ti6 -0.00066 -0.00075 0.00033
Br1 0.00150 -0.00064 -0.00104
Br2 -0.00070 -0.00007 -0.00077
Br3 -0.00107 -0.00001 -0.00163
Br4 0.00188 0.00017 0.00168
Br5 -0.00121 0.00077 0.00061
Br6 0.00160 0.00020 0.00177
Br7 -0.00190 -0.00333 0.00009
Br8 0.00278 0.00022 -0.00389
Br9 -0.00082 0.00005 0.00176
Br10 0.00151 0.00164 0.00048
Br11 -0.00122 -0.00169 0.00044
Br12 -0.00078 0.00022 -0.00122
Br13 -0.00208 0.00297 0.00027
Br14 -0.00021 0.00042 0.00005
Br15 0.00076 -0.00111 0.00251
Br16 0.00045 -0.00006 -0.00117
Br17 -0.00109 0.00195 0.00027
Br18 0.00455 0.00085 -0.00285
Br19 0.00062 0.00069 -0.00021
Br20 0.00215 0.00328 0.00004
Br21 -0.02599 -0.01406 0.02602
Br22 0.00106 -0.00241 0.00021
Br23 -0.00157 -0.00232 0.00014
Br24 -0.00029 0.00083 -0.00102
Br25 -0.00077 0.00073 -0.00115
Br26 0.00080 -0.00061 -0.00090
Br27 -0.00045 0.00209 -0.00056
Br28 0.00086 0.00035 -0.00030
Br29 -0.00153 0.00221 -0.00022
Br30 0.00135 0.00011 -0.00227
Br31 -0.00044 0.00088 -0.00055
Br32 0.00197 0.00237 -0.00010
Br33 -0.00188 0.00054 0.00218
Br34 -0.00265 0.00060 0.00078
Br35 -0.00227 -0.00253 -0.00062
Br36 0.00070 0.00000 0.00106
Sn1 0.00059 -0.00142 0.00233
Sn2 -0.00154 -0.00013 0.00172
Pb1 0.02123 0.00568 -0.02682

Br21 moved by -0.00630 -0.01361 0.00000; energy -139556.112425
Ti1 0.00066 0.00033 -0.00097
Ti2 0.00033 -0.00310 0.00049
Ti3 -0.00085 0.00129 -0.00097
Ti4 -0.00098 -0.00032 0.00009
Ti5 0.00119 0.00471 -0.00041
Ti6 0.00011 -0.00062 -0.00161
Br1 0.00030 -0.00058 -0.00041
Br2 0.00044 -0.00063 0.00015
Br3 -0.00108 0.00003 -0.00177
Br4 0.00239 0.00016 0.00217
Br5 -0.00113 0.00099 0.00072
Br6 0.00192 0.00009 0.00206
Br7 -0.00243 -0.00430 0.00012
Br8 -0.00335 -0.00123 0.00203
Br9 -0.00067 0.00010 0.00162
Br10 -0.00071 -0.00147 -0.00157
Br11 -0.00146 -0.00201 0.00048
Br12 -0.00051 0.00009 -0.00073
Br13 -0.00041 -0.00137 0.00008
Br14 -0.00048 0.00060 0.00020
Br15 0.00083 0.00100 0.00086
Br16 0.00038 -0.00009 -0.00103
Br17 -0.00138 0.00226 0.00032
Br18 -0.00108 -0.00178 -0.00265
Br19 0.00046 0.00040 -0.00022
Br20 0.00180 0.00278 -0.00001
Br21 0.02585 0.01285 -0.02688
Br22 0.00116 -0.00263 0.00021
Br23 -0.00174 -0.00264 0.00009
Br24 -0.00025 0.00056 -0.00058
Br25 -0.00035 -0.00015 -0.00008
Br26 0.00114 -0.00043 -0.00148
Br27 -0.00164 -0.00273 -0.00216
Br28 0.00107 -0.00056 0.00292
Br29 -0.00119 0.00165 -0.00022
Br30 0.00054 -0.00013 -0.00078
Br31 -0.00054 0.00120 -0.00025
Br32 0.00194 0.00229 -0.00018
Br33 -0.00140 0.00070 0.00167
Br34 0.00140 -0.00014 -0.00097
Br35 -0.00202 -0.00243 -0.00032
Br36 0.00092 0.00004 0.00148
Sn1 0.00018 0.00004 0.00113
Sn2 0.00003 -0.00125 0.00133
Pb1 -0.01935 -0.00356 0.02601

Br21 moved by 0.00630 0.00013 0.01361; energy -139556.112216
Ti1 0.00112 -0.00009 -0.00054
Ti2 0.00135 -0.00365 -0.00046
Ti3 0.00132 0.00247 0.00383
Ti4 -0.00105 -0.00093 -0.00067
Ti5 0.00150 0.00416 -0.00028
Ti6 0.00035 0.00009 -0.00201
Br1 0.00094 -0.00088 -0.00052
Br2 0.00159 -0.00180 0.00213
Br3 -0.00087 0.00004 -0.00134
Br4 0.00245 0.00016 0.00237
Br5 -0.00140 0.00093 0.00070
Br6 0.00167 0.00014 0.00175
Br7 -0.00228 -0.00400 0.00011
Br8 -0.00032 0.00052 -0.00169
Br9 -0.00088 0.00011 0.00185
Br10 0.00129 0.00206 0.00044
Br11 -0.00179 -0.00245 0.00084
Br12 -0.00068 0.00021 -0.00056
Br13 -0.00093 0.00056 0.00021
Br14 -0.00020 0.00043 0.00000
Br15 -0.00103 0.00002 0.00614
Br16 0.00039 -0.00007 -0.00105
Br17 -0.00123 0.00206 0.00034
Br18 0.00432 0.00083 -0.00247
Br19 0.00051 0.00078 -0.00008
Br20 0.00213 0.00335 0.00001
Br21 0.03205 -0.00068 -0.06948
Br22 0.00104 -0.00244 0.00023
Br23 -0.00177 -0.00256 0.00009
Br24 0.00110 -0.00007 0.00066
Br25 -0.00153 0.00122 0.00126
Br26 0.00112 -0.00051 -0.00143
Br27 -0.00095 -0.00007 -0.00144
Br28 -0.00066 -0.00082 0.00107
Br29 -0.00141 0.00201 -0.00023
Br30 0.00013 0.00002 -0.00041
Br31 -0.00049 0.00104 -0.00051
Br32 0.00211 0.00260 -0.00015
Br33 -0.00193 0.00058 0.00233
Br34 -0.00075 -0.00071 -0.00060
Br35 -0.00235 -0.00262 -0.00063
Br36 0.00081 0.00003 0.00129
Sn1 0.00175 -0.00180 -0.00037
Sn2 -0.00071 -0.00082 0.00159
Pb1 -0.03584 0.00058 0.05768

Br21 moved by -0.00630 -0.00013 -0.01361; energy -139556.112231
Ti1 0.00057 -0.00030 -0.00083
Ti2 -0.00010 -0.00164 0.00031
Ti3 -0.00110 0.00108 -0.00048
Ti4 -0.00074 0.00002 0.00048
Ti5 0.00217 0.00324 -0.00071
Ti6 -0.00089 -0.00144 0.00075
Br1 0.00086 -0.00034 -0.00094
Br2 -0.00191 0.00117 -0.00282
Br3 -0.00129 -0.00001 -0.00206
Br4 0.00182 0.00017 0.00148
Br5 -0.00093 0.00082 0.00063
Br6 0.00186 0.00015 0.00208
Br7 -0.00206 -0.00364 0.00010
Br8 -0.00019 -0.00149 -0.00023
Br9 -0.00061 0.00005 0.00154
Br10 -0.00048 -0.00190 -0.00152
Br11 -0.00090 -0.00126 0.00009
Br12 -0.00059 0.00009 -0.00139
Br13 -0.00154 0.00095 0.00014
Br14 -0.00048 0.00059 0.00025
Br15 0.00261 -0.00014 -0.00255
Br16 0.00044 -0.00007 -0.00115
Br17 -0.00125 0.00214 0.00024
Br18 -0.00088 -0.00176 -0.00302
Br19 0.00056 0.00030 -0.00035
Br20 0.00182 0.00270 0.00002
Br21 -0.03062 -0.00032 0.06748
Br22 0.00117 -0.00260 0.00019
Br23 -0.00154 -0.00240 0.00014
Br24 -0.00157 0.00140 -0.00223
Br25 0.00048 -0.00069 -0.00251
Br26 0.00083 -0.00053 -0.00097
Br27 -0.00113 -0.00045 -0.00125
Br28 0.00263 0.00061 0.00164
Br29 -0.00131 0.00185 -0.00022
Br30 0.00176 -0.00005 -0.00264
Br31 -0.00049 0.00103 -0.00028
Br32 0.00181 0.00206 -0.00013
Br33 -0.00134 0.00066 0.00152
Br34 -0.00051 0.00118 0.00041
Br35 -0.00194 -0.00234 -0.00030
Br36 0.00081 0.00001 0.00127
Sn1 -0.00106 0.00052 0.00384
Sn2 -0.00081 -0.00057 0.00147
Pb1 0.03609 0.00120 -0.05749

Br22 moved by 0.01500 0.00000 0.00000; energy -139556.112008
Ti1 -0.00066 -0.00003 -0.00041
Ti2 0.00134 -0.00178 0.00076
Ti3 -0.00014 0.00192 0.00140
Ti4 0.07188 -0.08402 0.00017
Ti5 0.00243 0.00321 -0.00104
Ti6 -0.00045 0.00070 -0.00092
Br1 0.00157 -0.00021 -0.00141
Br2 0.00052 -0.00013 -0.00059
Br3 0.00372 -0.00191 0.00321
Br4 0.00227 0.00012 0.00213
Br5 -0.00104 0.00068 0.00066
Br6 0.00217 0.00018 0.00236
Br7 -0.00214 -0.00378 0.00012
Br8 -0.00033 -0.00072 -0.00102
Br9 0.00411 -0.00176 -0.00309
Br10 0.00059 -0.00017 -0.00057
Br11 -0.00176 -0.00241 0.00045
Br12 -0.00033 0.00031 -0.00065
Br13 -0.00150 0.00115 0.00007
Br14 -0.00066 -0.00024 0.00065
Br15 0.00065 -0.00029 0.00144
Br16 0.00076 -0.00010 -0.00177
Br17 -0.00048 0.00110 0.00017
Br18 0.00168 -0.00044 -0.00275
Br19 0.00150 0.00238 0.00014
Br20 0.00150 0.00256 -0.00050
Br21 0.00005 -0.00057 -0.00055
Br22 -0.07900 0.08503 -0.00107
Br23 -0.00021 -0.00247 0.00085
Br24 -0.00029 0.00055 -0.00062
Br25 -0.00069 0.00041 -0.00042
Br26 0.00050 -0.00050 -0.00074
Br27 -0.00129 -0.00028 -0.00167
Br28 0.00111 -0.00015 0.00157
Br29 0.00090 0.00224 0.00103
Br30 0.00095 -0.00005 -0.00152
Br31 -0.00077 0.00050 -0.00021
Br32 -0.00649 -0.00059 -0.00028
Br33 -0.00104 0.00124 0.00252
Br34 -0.00061 -0.00011 -0.00037
Br35 -0.00214 -0.00245 -0.00041
Br36 0.00093 0.00000 0.00154
Sn1 -0.00049 -0.00192 0.00088
Sn2 0.00038 0.00105 0.00017
Pb1 0.00102 0.00176 0.00032

Br22 moved by -0.01500 0.00000 0.00000; energy -139556.111980
Ti1 0.00237 -0.00037 -0.00097
Ti2 -0.00011 -0.00352 -0.00086
Ti3 0.00035 0.00161 0.00200
Ti4 -0.07238 0.07978 -0.00033
Ti5 0.00125 0.00418 0.00005
Ti6 -0.00008 -0.00206 -0.00036
Br1 0.00027 -0.00102 -0.00006
Br2 -0.00080 -0.00057 -0.00002
Br3 -0.00581 0.00187 -0.00658
Br4 0.00200 0.00021 0.00172
Br5 -0.00130 0.00107 0.00067
Br6 0.00134 0.00011 0.00146
Br7 -0.00220 -0.00385 0.00009
Br8 -0.00015 -0.00024 -0.00089
Br9 -0.00555 0.00184 0.00645
Br10 0.00027 0.00038 -0.00048
Br11 -0.00092 -0.00130 0.00048
Br12 -0.00096 -0.00001 -0.00131
Br13 -0.00097 0.00037 0.00028
Br14 -0.00001 0.00125 -0.00041
Br15 0.00093 0.00018 0.00194
Br16 0.00007 -0.00004 -0.00041
Br17 -0.00203 0.00313 0.00043
Br18 0.00170 -0.00053 -0.00278
Br19 -0.00046 -0.00134 -0.00056
Br20 0.00246 0.00350 0.00051
Br21 -0.00004 -0.00041 -0.00037
Br22 0.08006 -0.08660 0.00153
Br23 -0.00314 -0.00246 -0.00066
Br24 -0.00024 0.00083 -0.00098
Br25 -0.00041 0.00015 -0.00079
Br26 0.00144 -0.00054 -0.00164
Br27 -0.00081 -0.00025 -0.00104
Br28 0.00083 -0.00007 0.00111
Br29 -0.00370 0.00160 -0.00153
Br30 0.00093 0.00002 -0.00151
Br31 -0.00021 0.00156 -0.00058
Br32 0.01030 0.00526 0.00000
Br33 -0.00220 0.00000 0.00132
Br34 -0.00063 0.00055 0.00018
Br35 -0.00215 -0.00250 -0.00053
Br36 0.00069 0.00004 0.00102
Sn1 0.00125 0.00059 0.00259
Sn2 -0.00194 -0.00238 0.00289
Pb1 0.00067 0.00003 -0.00104

Br22 moved by 0.00630 0.01361 0.00000; energy -139556.112091
Ti1 0.00268 0.00075 -0.00025
Ti2 0.00095 -0.00297 -0.00089
Ti3 0.00035 0.00164 0.00199
Ti4 -0.04424 0.08103 -0.00047
Ti5 0.00136 0.00416 -0.00004
Ti6 -0.00002 -0.00212 -0.00034
Br1 0.00271 0.00142 -0.00226
Br2 -0.00029 -0.00031 -0.00034
Br3 -0.00336 -0.00261 -0.00716
Br4 0.00194 0.00022 0.00170
Br5 -0.00127 0.00104 0.00066
Br6 0.00139 0.00006 0.00157
Br7 -0.00222 -0.00388 0.00012
Br8 -0.00021 -0.00020 -0.00083
Br9 -0.00310 -0.00235 0.00717
Br10 0.00021 0.00040 -0.00055
Br11 -0.00094 -0.00128 0.00044
Br12 -0.00085 0.00008 -0.00112
Br13 -0.00099 0.00040 0.00033
Br14 -0.00041 0.00259 0.00004
Br15 0.00086 0.00014 0.00199
Br16 -0.00004 -0.00004 -0.00074
Br17 -0.00176 0.00297 0.00021
Br18 0.00171 -0.00052 -0.00279
Br19 0.00134 0.00117 -0.00092
Br20 0.00220 0.00311 0.00037
Br21 0.00000 -0.00040 -0.00041
Br22 0.04457 -0.09202 0.00032
Br23 -0.00266 -0.00292 -0.00020
Br24 -0.00031 0.00080 -0.00086
Br25 -0.00055 0.00023 -0.00068
Br26 0.00143 -0.00052 -0.00148
Br27 -0.00084 -0.00027 -0.00103
Br28 0.00083 -0.00012 0.00117
Br29 -0.00010 0.00264 0.00040
Br30 0.00093 0.00003 -0.00151
Br31 -0.00039 0.00144 -0.00048
Br32 0.00098 0.00930 -0.00023
Br33 -0.00083 0.00146 0.00359
Br34 -0.00066 0.00051 0.00007
Br35 -0.00215 -0.00251 -0.00056
Br36 0.00068 0.00005 0.00106
Sn1 0.00108 -0.00016 0.00195
Sn2 -0.00075 -0.00237 0.00195
Pb1 0.00071 0.00000 -0.00098

Br22 moved by -0.00630 -0.01361 0.00000; energy -139556.112144
Ti1 -0.00100 -0.00107 -0.00113
Ti2 0.00034 -0.00232 0.00072
Ti3 -0.00013 0.00189 0.00141
Ti4 0.04434 -0.08317 0.00029
Ti5 0.00231 0.00324 -0.00094
Ti6 -0.00052 0.00076 -0.00094
Br1 -0.00084 -0.00258 0.00075
Br2 0.00003 -0.00037 -0.00029
Br3 0.00117 0.00267 0.00378
Br4 0.00233 0.00011 0.00215
Br5 -0.00107 0.00071 0.00067
Br6 0.00214 0.00023 0.00226
Br7 -0.00212 -0.00375 0.00010
Br8 -0.00028 -0.00075 -0.00109
Br9 0.00158 0.00254 -0.00380
Br10 0.00064 -0.00018 -0.00051
Br11 -0.00174 -0.00243 0.00049
Br12 -0.00043 0.00023 -0.00083
Br13 -0.00148 0.00112 0.00002
Br14 -0.00028 -0.00148 0.00020
Br15 0.00071 -0.00025 0.00139
Br16 0.00088 -0.00011 -0.00146
Br17 -0.00073 0.00124 0.00037
Br18 0.00167 -0.00045 -0.00274
Br19 -0.00029 -0.00008 0.00052
Br20 0.00175 0.00294 -0.00035
Br21 0.00001 -0.00058 -0.00052
Br22 -0.04433 0.08823 0.00010
Br23 -0.00066 -0.00207 0.00043
Br24 -0.00022 0.00058 -0.00074
Br25 -0.00056 0.00036 -0.00053
Br26 0.00052 -0.00052 -0.00091
Br27 -0.00124 -0.00026 -0.00167
Br28 0.00111 -0.00010 0.00150
Br29 -0.00264 0.00118 -0.00087
Br30 0.00095 -0.00005 -0.00152
Br31 -0.00060 0.00064 -0.00031
Br32 0.00303 -0.00486 -0.00004
Br33 -0.00241 -0.00019 0.00032
Br34 -0.00058 -0.00006 -0.00026
Br35 -0.00214 -0.00245 -0.00038
Br36 0.00094 0.00000 0.00150
Sn1 -0.00035 -0.00123 0.00150
Sn2 -0.00077 0.00096 0.00111
Pb1 0.00098 0.00178 0.00026

Br22 moved by 0.00630 0.00013 0.01361; energy -139556.112389
Ti1 0.00066 0.00054 -0.00044
Ti2 0.00088 -0.00254 0.00074
Ti3 -0.00002 0.00183 0.00142
Ti4 0.02874 -0.03422 0.01253
Ti5 0.00231 0.00344 -0.00098
Ti6 -0.00047 0.00013 -0.00074
Br1 0.00031 -0.00111 -0.00037
Br2 0.00003 -0.00036 -0.00032
Br3 0.00278 -0.00507 -0.00143
Br4 0.00222 0.00014 0.00204
Br5 -0.00112 0.00079 0.00067
Br6 0.00198 0.00015 0.00211
Br7 -0.00221 -0.00391 0.00008
Br8 -0.00026 -0.00056 -0.00100
Br9 -0.00055 0.00332 -0.00199
Br10 0.00042 0.00005 -0.00060
Br11 -0.00157 -0.00212 0.00045
Br12 -0.00052 0.00011 -0.00097
Br13 -0.00143 0.00108 0.00014
Br14 -0.00046 0.00029 0.00034
Br15 0.00075 -0.00012 0.00159
Br16 0.00055 -0.00010 -0.00137
Br17 -0.00104 0.00167 0.00044
Br18 0.00165 -0.00046 -0.00269
Br19 0.00040 0.00055 0.00008
Br20 0.00222 0.00340 0.00177
Br21 -0.00001 -0.00051 -0.00047
Br22 -0.03259 0.03288 -0.01552
Br23 -0.00073 -0.00297 0.00081
Br24 -0.00025 0.00067 -0.00074
Br25 -0.00061 0.00028 -0.00055
Br26 0.00043 -0.00044 0.00025
Br27 -0.00106 -0.00026 -0.00140
Br28 0.00108 -0.00007 0.00146
Br29 0.00078 0.00212 0.00087
Br30 0.00099 -0.00003 -0.00156
Br31 -0.00060 0.00080 -0.00032
Br32 -0.00151 0.00131 -0.00031
Br33 -0.00079 0.00131 0.00275
Br34 -0.00067 0.00008 -0.00026
Br35 -0.00216 -0.00245 -0.00047
Br36 0.00090 0.00002 0.00147
Sn1 0.00000 -0.00085 0.00158
Sn2 -0.00046 0.00003 0.00102
Pb1 0.00097 0.00115 -0.00012

Br22 moved by -0.00630 -0.00013 -0.01361; energy -139556.112367
Ti1 0.00104 -0.00094 -0.00093
Ti2 0.00040 -0.00273 -0.00085
Ti3 0.00023 0.00170 0.00199
Ti4 -0.03091 0.03354 -0.01315
Ti5 0.00134 0.00395 0.00001
Ti6 -0.00006 -0.00149 -0.00054
Br1 0.00149 -0.00011 -0.00108
Br2 -0.00029 -0.00033 -0.00031
Br3 -0.00482 0.00495 -0.00196
Br4 0.00206 0.00019 0.00181
Br5 -0.00122 0.00096 0.00066
Br6 0.00154 0.00014 0.00171
Br7 -0.00213 -0.00372 0.00013
Br8 -0.00022 -0.00039 -0.00091
Br9 -0.00094 -0.00316 0.00541
Br10 0.00044 0.00016 -0.00046
Br11 -0.00111 -0.00158 0.00048
Br12 -0.00077 0.00019 -0.00098
Br13 -0.00104 0.00043 0.00021
Br14 -0.00022 0.00073 -0.00010
Br15 0.00082 0.00000 0.00179
Br16 0.00027 -0.00005 -0.00082
Br17 -0.00145 0.00254 0.00014
Br18 0.00173 -0.00051 -0.00284
Br19 0.00068 0.00054 -0.00052
Br20 0.00173 0.00265 -0.00167
Br21 0.00002 -0.00047 -0.00046
Br22 0.03511 -0.03809 0.01632
Br23 -0.00263 -0.00196 -0.00061
Br24 -0.00028 0.00071 -0.00086
Br25 -0.00050 0.00029 -0.00066
Br26 0.00153 -0.00060 -0.00272
Br27 -0.00103 -0.00027 -0.00131
Br28 0.00086 -0.00015 0.00121
Br29 -0.00358 0.00172 -0.00135
Br30 0.00090 0.00001 -0.00147
Br31 -0.00038 0.00127 -0.00047
Br32 0.00545 0.00340 0.00005
Br33 -0.00245 -0.00005 0.00112
Br34 -0.00057 0.00037 0.00008
Br35 -0.00214 -0.00251 -0.00046
Br36 0.00071 0.00003 0.00108
Sn1 0.00075 -0.00050 0.00187
Sn2 -0.00107 -0.00143 0.00204
Pb1 0.00071 0.00063 -0.00060

Br23 moved by 0.01500 0.00000 0.00000; energy -139556.111961
Ti1 0.07422 0.08117 -0.00276
Ti2 0.00131 -0.00220 0.00057
Ti3 0.00033 0.00109 0.00109
Ti4 -0.00192 0.00060 0.00041
Ti5 0.00094 0.00373 0.00052
Ti6 0.00039 -0.00141 -0.00134
Br1 0.00097 -0.00102 -0.00071
Br2 -0.00008 -0.00027 -0.00043
Br3 -0.00079 0.00004 -0.00142
Br4 0.00252 -0.00024 0.00155
Br5 -0.00138 0.00125 0.00068
Br6 0.00668 0.00182 0.00657
Br7 -0.00192 -0.00359 0.00024
Br8 0.00042 -0.00083 -0.00022
Br9 -0.00033 0.00015 0.00108
Br10 0.00042 0.00012 -0.00054
Br11 -0.00121 -0.00162 0.00050
Br12 -0.00075 0.00038 -0.00123
Br13 -0.00082 0.00035 0.00020
Br14 0.00139 0.00165 0.00073
Br15 0.00053 0.00063 0.00126
Br16 0.00509 0.00165 -0.00601
Br17 -0.00162 0.00252 0.00060
Br18 0.00145 -0.00042 -0.00240
Br19 0.00056 0.00085 -0.00045
Br20 0.00170 0.00262 0.00010
Br21 -0.00005 -0.00037 -0.00057
Br22 0.00260 -0.00432 0.00061
Br23 -0.08213 -0.08948 0.00137
Br24 0.00157 0.00173 -0.00130
Br25 -0.00066 0.00056 -0.00066
Br26 0.00248 -0.00095 -0.00276
Br27 -0.00158 -0.00030 -0.00185
Br28 0.00110 -0.00008 0.00149
Br29 -0.00985 0.00476 0.00016
Br30 0.00074 0.00001 -0.00124
Br31 -0.00016 0.00122 -0.00038
Br32 0.00168 0.00214 -0.00018
Br33 -0.00150 0.00065 0.00165
Br34 -0.00085 0.00066 -0.00029
Br35 -0.00203 -0.00221 -0.00039
Br36 0.00053 -0.00002 0.00101
Sn1 0.00053 -0.00153 0.00238
Sn2 -0.00250 -0.00064 0.00146
Pb1 0.00199 -0.00077 0.00092

Br23 moved by -0.01500 0.00000 0.00000; energy -139556.112004
Ti1 -0.07390 -0.08499 0.00147
Ti2 -0.00005 -0.00310 -0.00073
Ti3 -0.00012 0.00244 0.00232
Ti4 0.00011 -0.00149 -0.00059
Ti5 0.00272 0.00366 -0.00149
Ti6 -0.00090 0.00006 0.00010
Br1 0.00083 -0.00021 -0.00074
Br2 -0.00018 -0.00042 -0.00019
Br3 -0.00136 -0.00002 -0.00197
Br4 0.00172 0.00058 0.00229
Br5 -0.00095 0.00050 0.00066
Br6 -0.00322 -0.00161 -0.00278
Br7 -0.00242 -0.00403 -0.00002
Br8 -0.00094 -0.00014 -0.00171
Br9 -0.00115 0.00001 0.00230
Br10 0.00044 0.00009 -0.00052
Br11 -0.00148 -0.00209 0.00043
Br12 -0.00054 -0.00008 -0.00073
Br13 -0.00165 0.00117 0.00015
Br14 -0.00203 -0.00059 -0.00045
Br15 0.00103 -0.00074 0.00212
Br16 -0.00431 -0.00187 0.00385
Br17 -0.00086 0.00169 -0.00003
Br18 0.00193 -0.00055 -0.00313
Br19 0.00052 0.00024 0.00002
Br20 0.00226 0.00344 -0.00007
Br21 0.00006 -0.00061 -0.00036
Br22 -0.00033 -0.00076 -0.00016
Br23 0.08007 0.08802 -0.00121
Br24 -0.00206 -0.00030 -0.00032
Br25 -0.00045 0.00002 -0.00055
Br26 -0.00049 -0.00012 0.00032
Br27 -0.00050 -0.00023 -0.00084
Br28 0.00085 -0.00014 0.00118
Br29 0.00723 -0.00088 -0.00060
Br30 0.00115 -0.00004 -0.00180
Br31 -0.00082 0.00086 -0.00041
Br32 0.00222 0.00251 -0.00010
Br33 -0.00178 0.00059 0.00220
Br34 -0.00039 -0.00022 0.00010
Br35 -0.00226 -0.00274 -0.00054
Br36 0.00108 0.00007 0.00153
Sn1 0.00022 0.00018 0.00107
Sn2 0.00096 -0.00074 0.00159
Pb1 -0.00026 0.00261 -0.00164

Br23 moved by 0.00630 0.01361 0.00000; energy -139556.111096
Ti1 0.10380 0.14731 -0.00366
Ti2 0.00172 -0.00183 0.00092
Ti3 0.00048 0.00044 0.00065
Ti4 -0.00233 0.00090 0.00062
Ti5 0.00062 0.00401 0.00077
Ti6 0.00005 -0.00162 -0.00202
Br1 0.00131 -0.00115 -0.00071
Br2 -0.00004 -0.00021 -0.00052
Br3 -0.00072 0.00006 -0.00137
Br4 0.00197 0.00037 0.00286
Br5 -0.00158 0.00161 0.00069
Br6 0.00821 -0.00086 0.01111
Br7 -0.00189 -0.00368 0.00030
Br8 -0.00165 0.00116 -0.00191
Br9 -0.00017 0.00014 0.00090
Br10 0.00045 0.00008 -0.00051
Br11 -0.00105 -0.00141 0.00048
Br12 -0.00077 0.00053 -0.00145
Br13 -0.00069 0.00019 0.00024
Br14 0.00207 0.00198 0.00069
Br15 0.00066 0.00223 0.00134
Br16 0.00650 -0.00131 -0.01056
Br17 -0.00176 0.00255 0.00088
Br18 0.00130 -0.00039 -0.00211
Br19 0.00061 0.00107 -0.00053
Br20 0.00148 0.00230 0.00022
Br21 -0.00003 -0.00027 -0.00059
Br22 0.00170 -0.00366 -0.00013
Br23 -0.11269 -0.16218 0.00258
Br24 0.00232 0.00203 -0.00121
Br25 -0.00073 0.00080 -0.00070
Br26 0.00159 -0.00005 -0.00219
Br27 -0.00197 -0.00032 -0.00211
Br28 0.00117 -0.00006 0.00159
Br29 -0.00701 0.01160 -0.00005
Br30 0.00058 0.00001 -0.00097
Br31 0.00022 0.00147 -0.00036
Br32 0.00169 0.00221 -0.00025
Br33 -0.00140 0.00067 0.00149
Br34 -0.00087 0.00091 -0.00036
Br35 -0.00190 -0.00201 -0.00039
Br36 0.00049 -0.00003 0.00095
Sn1 0.00058 -0.00225 0.00283
Sn2 -0.00417 -0.00106 0.00138
Pb1 0.00184 -0.00226 0.00119

Br23 moved by -0.00630 -0.01361 0.00000; energy -139556.111126
Ti1 -0.10953 -0.15727 0.00252
Ti2 -0.00047 -0.00348 -0.00109
Ti3 -0.00028 0.00309 0.00276
Ti4 0.00056 -0.00185 -0.00082
Ti5 0.00307 0.00338 -0.00178
Ti6 -0.00059 0.00029 0.00074
Br1 0.00050 -0.00008 -0.00074
Br2 -0.00022 -0.00048 -0.00011
Br3 -0.00144 -0.00003 -0.00203
Br4 0.00231 -0.00005 0.00098
Br5 -0.00075 0.00014 0.00064
Br6 -0.00475 0.00122 -0.00744
Br7 -0.00246 -0.00396 -0.00009
Br8 0.00116 -0.00215 0.00001
Br9 -0.00132 0.00001 0.00250
Br10 0.00041 0.00013 -0.00055
Br11 -0.00164 -0.00231 0.00044
Br12 -0.00051 -0.00022 -0.00050
Br13 -0.00179 0.00133 0.00012
Br14 -0.00269 -0.00092 -0.00040
Br15 0.00091 -0.00225 0.00204
Br16 -0.00572 0.00124 0.00853
Br17 -0.00071 0.00163 -0.00031
Br18 0.00208 -0.00058 -0.00342
Br19 0.00047 0.00003 0.00010
Br20 0.00248 0.00376 -0.00019
Br21 0.00003 -0.00071 -0.00034
Br22 0.00048 -0.00132 0.00054
Br23 0.11669 0.16663 -0.00260
Br24 -0.00278 -0.00061 -0.00043
Br25 -0.00038 -0.00022 -0.00050
Br26 0.00033 -0.00098 -0.00016
Br27 -0.00010 -0.00021 -0.00057
Br28 0.00077 -0.00016 0.00108
Br29 0.00439 -0.00791 -0.00040
Br30 0.00131 -0.00004 -0.00207
Br31 -0.00120 0.00061 -0.00043
Br32 0.00223 0.00246 -0.00003
Br33 -0.00188 0.00057 0.00236
Br34 -0.00037 -0.00047 0.00018
Br35 -0.00239 -0.00295 -0.00054
Br36 0.00114 0.00008 0.00161
Sn1 0.00016 0.00089 0.00061
Sn2 0.00263 -0.00032 0.00167
Pb1 -0.00012 0.00405 -0.00189

Br23 moved by 0.00630 0.00013 0.01361; energy -139556.112371
Ti1 0.03119 0.03397 0.01131
Ti2 0.00066 -0.00253 -0.00003
Ti3 0.00012 0.00139 0.00143
Ti4 -0.00139 0.00018 0.00015
Ti5 0.00158 0.00387 -0.00040
Ti6 0.00004 -0.00124 -0.00056
Br1 0.00091 -0.00077 -0.00063
Br2 -0.00013 -0.00033 -0.00033
Br3 -0.00093 0.00001 -0.00154
Br4 0.00193 0.00026 0.00217
Br5 -0.00126 0.00105 0.00067
Br6 0.00554 0.00475 0.00193
Br7 -0.00218 -0.00386 0.00014
Br8 0.00096 -0.00121 0.00000
Br9 -0.00053 0.00009 0.00134
Br10 0.00048 0.00000 -0.00057
Br11 -0.00121 -0.00171 0.00043
Br12 -0.00067 0.00021 -0.00108
Br13 -0.00108 0.00063 0.00021
Br14 0.00092 0.00151 0.00112
Br15 0.00068 0.00035 0.00155
Br16 0.00050 -0.00347 -0.00475
Br17 -0.00181 0.00281 0.00227
Br18 0.00159 -0.00045 -0.00264
Br19 0.00050 0.00067 -0.00038
Br20 0.00195 0.00304 0.00006
Br21 -0.00004 -0.00041 -0.00052
Br22 0.00243 -0.00392 0.00078
Br23 -0.03543 -0.03900 -0.01492
Br24 -0.00006 0.00065 -0.00036
Br25 -0.00059 0.00037 -0.00063
Br26 0.00079 -0.00030 -0.00112
Br27 -0.00092 -0.00021 0.00000
Br28 0.00105 -0.00009 0.00143
Br29 -0.00473 0.00318 -0.00030
Br30 0.00078 0.00001 -0.00131
Br31 -0.00037 0.00110 -0.00034
Br32 0.00180 0.00215 -0.00012
Br33 -0.00163 0.00063 0.00189
Br34 -0.00072 0.00041 -0.00017
Br35 -0.00205 -0.00235 -0.00048
Br36 0.00079 0.00001 0.00123
Sn1 0.00048 -0.00092 0.00196
Sn2 -0.00141 -0.00067 0.00091
Pb1 0.00144 0.00019 0.00021

Br23 moved by -0.00630 -0.00013 -0.01361; energy -139556.112392
Ti1 -0.02910 -0.03410 -0.01226
Ti2 0.00059 -0.00277 -0.00013
Ti3 0.00009 0.00214 0.00197
Ti4 -0.00042 -0.00108 -0.00033
Ti5 0.00208 0.00352 -0.00058
Ti6 -0.00057 -0.00013 -0.00072
Br1 0.00089 -0.00046 -0.00083
Br2 -0.00013 -0.00036 -0.00030
Br3 -0.00122 0.00001 -0.00186
Br4 0.00234 0.00007 0.00169
Br5 -0.00107 0.00071 0.00066
Br6 -0.00214 -0.00461 0.00189
Br7 -0.00216 -0.00377 0.00008
Br8 -0.00149 0.00027 -0.00194
Br9 -0.00095 0.00006 0.00204
Br10 0.00037 0.00022 -0.00049
Br11 -0.00147 -0.00199 0.00049
Br12 -0.00062 0.00009 -0.00088
Br13 -0.00139 0.00089 0.00014
Br14 -0.00156 -0.00045 -0.00085
Br15 0.00089 -0.00046 0.00182
Br16 0.00033 0.00334 0.00253
Br17 -0.00069 0.00142 -0.00159
Br18 0.00179 -0.00052 -0.00289
Br19 0.00058 0.00042 -0.00006
Br20 0.00201 0.00302 -0.00003
Br21 0.00005 -0.00058 -0.00040
Br22 -0.00016 -0.00116 -0.00033
Br23 0.03185 0.03382 0.01472
Br24 -0.00046 0.00073 -0.00124
Br25 -0.00052 0.00021 -0.00058
Br26 0.00116 -0.00074 -0.00127
Br27 -0.00116 -0.00032 -0.00277
Br28 0.00090 -0.00013 0.00124
Br29 0.00198 0.00074 -0.00016
Br30 0.00110 -0.00004 -0.00171
Br31 -0.00061 0.00098 -0.00046
Br32 0.00211 0.00250 -0.00016
Br33 -0.00165 0.00061 0.00196
Br34 -0.00052 0.00004 -0.00002
Br35 -0.00224 -0.00260 -0.00045
Br36 0.00082 0.00004 0.00132
Sn1 0.00027 -0.00043 0.00150
Sn2 -0.00013 -0.00072 0.00213
Pb1 0.00027 0.00161 -0.00091

Br24 moved by 0.01500 0.00000 0.00000; energy -139556.112058
Ti1 -0.00025 -0.00143 -0.00051
Ti2 0.00071 -0.00259 -0.00064
Ti3 0.00097 0.00224 0.00109
Ti4 -0.00099 -0.00045 -0.00024
Ti5 0.00285 0.00314 -0.00121
Ti6 0.00042 -0.00068 -0.00221
Br1 0.00470 -0.00379 0.00370
Br2 -0.00020 -0.00034 -0.00019
Br3 -0.00098 0.00001 -0.00155
Br4 0.00246 0.00015 0.00255
Br5 -0.00020 0.00244 -0.00047
Br6 0.00202 0.00006 0.00220
Br7 -0.00119 -0.00546 -0.00108
Br8 -0.00018 -0.00025 -0.00075
Br9 -0.00077 -0.00004 0.00170
Br10 0.00045 0.00006 -0.00051
Br11 -0.00150 -0.00206 0.00052
Br12 -0.00066 0.00026 -0.00081
Br13 -0.00138 0.00092 0.00019
Br14 -0.00163 0.00042 -0.00090
Br15 0.00362 -0.00197 0.00032
Br16 0.00110 -0.00021 -0.00160
Br17 -0.00141 0.00231 0.00033
Br18 0.00148 -0.00064 -0.00254
Br19 0.00057 0.00060 -0.00018
Br20 0.00198 0.00304 0.00002
Br21 0.00121 -0.00107 0.00043
Br22 0.00108 -0.00255 0.00024
Br23 0.00014 -0.00053 -0.00051
Br24 -0.07090 -0.00036 -0.07719
Br25 -0.00067 0.00037 -0.00046
Br26 0.00068 -0.00025 -0.00092
Br27 -0.00042 0.00002 -0.00076
Br28 0.00100 -0.00015 0.00140
Br29 -0.00167 0.00225 -0.00024
Br30 0.00002 0.00000 -0.00042
Br31 0.00313 0.00443 0.00393
Br32 0.00212 0.00250 -0.00017
Br33 -0.00192 0.00063 0.00217
Br34 -0.00038 0.00013 -0.00014
Br35 -0.00224 -0.00257 -0.00043
Br36 0.00084 0.00007 0.00136
Sn1 0.00056 -0.00097 0.00124
Sn2 0.05644 0.00144 0.07449
Pb1 -0.00103 0.00093 -0.00124

Br24 moved by -0.01500 0.00000 0.00000; energy -139556.112071
Ti1 0.00195 0.00105 -0.00086
Ti2 0.00056 -0.00272 0.00051
Ti3 -0.00077 0.00132 0.00230
Ti4 -0.00081 -0.00046 0.00005
Ti5 0.00080 0.00422 0.00022
Ti6 -0.00096 -0.00067 0.00093
Br1 -0.00282 0.00247 -0.00507
Br2 -0.00007 -0.00035 -0.00043
Br3 -0.00117 0.00002 -0.00185
Br4 0.00182 0.00018 0.00130
Br5 -0.00210 -0.00066 0.00177
Br6 0.00150 0.00023 0.00162
Br7 -0.00311 -0.00220 0.00126
Br8 -0.00031 -0.00070 -0.00117
Br9 -0.00072 0.00019 0.00169
Br10 0.00040 0.00017 -0.00055
Br11 -0.00118 -0.00164 0.00041
Br12 -0.00063 0.00004 -0.00114
Br13 -0.00110 0.00061 0.00016
Br14 0.00093 0.00060 0.00112
Br15 -0.00211 0.00192 0.00312
Br16 -0.00028 0.00007 -0.00059
Br17 -0.00107 0.00189 0.00025
Br18 0.00190 -0.00035 -0.00298
Br19 0.00051 0.00049 -0.00025
Br20 0.00197 0.00301 0.00001
Br21 -0.00125 0.00011 -0.00139
Br22 0.00114 -0.00248 0.00018
Br23 -0.00349 -0.00447 0.00076
Br24 0.06940 0.00165 0.07256
Br25 -0.00044 0.00021 -0.00075
Br26 0.00127 -0.00077 -0.00147
Br27 -0.00170 -0.00057 -0.00198
Br28 0.00095 -0.00007 0.00128
Br29 -0.00105 0.00162 -0.00020
Br30 0.00186 -0.00003 -0.00261
Br31 -0.00404 -0.00227 -0.00465
Br32 0.00180 0.00216 -0.00011
Br33 -0.00135 0.00061 0.00167
Br34 -0.00086 0.00032 -0.00005
Br35 -0.00205 -0.00240 -0.00050
Br36 0.00078 -0.00003 0.00120
Sn1 0.00019 -0.00038 0.00221
Sn2 -0.05702 -0.00276 -0.06852
Pb1 0.00273 0.00086 0.00053

Br24 moved by 0.00630 0.01361 0.00000; energy -139556.112388
Ti1 0.00062 -0.00132 -0.00091
Ti2 0.00096 -0.00266 0.00035
Ti3 0.00061 0.00220 0.00199
Ti4 -0.00111 -0.00104 0.00006
Ti5 0.00216 0.00379 -0.00137
Ti6 0.00001 -0.00054 -0.00133
Br1 -0.00116 -0.00124 -0.00171
Br2 -0.00017 -0.00036 -0.00017
Br3 -0.00104 0.00003 -0.00166
Br4 0.00228 0.00021 0.00221
Br5 0.00009 0.00272 -0.00061
Br6 0.00192 0.00014 0.00214
Br7 -0.00262 -0.00335 0.00038
Br8 -0.00005 -0.00037 -0.00107
Br9 -0.00064 0.00003 0.00157
Br10 0.00036 0.00019 -0.00050
Br11 -0.00142 -0.00200 0.00046
Br12 -0.00062 0.00019 -0.00085
Br13 -0.00147 0.00107 0.00019
Br14 -0.00097 -0.00105 -0.00027
Br15 0.00033 -0.00003 0.00177
Br16 0.00052 -0.00003 -0.00126
Br17 -0.00131 0.00212 0.00033
Br18 0.00210 0.00165 -0.00342
Br19 0.00059 0.00067 -0.00018
Br20 0.00187 0.00292 0.00000
Br21 0.00066 -0.00066 -0.00088
Br22 0.00097 -0.00236 0.00026
Br23 0.00000 -0.00078 -0.00061
Br24 -0.03057 -0.01615 -0.03477
Br25 -0.00065 0.00037 -0.00045
Br26 0.00033 0.00196 -0.00027
Br27 -0.00087 0.00010 -0.00148
Br28 0.00077 -0.00019 0.00115
Br29 -0.00177 0.00234 -0.00021
Br30 0.00055 -0.00008 -0.00104
Br31 0.00500 0.00370 0.00451
Br32 0.00225 0.00276 -0.00016
Br33 -0.00159 0.00062 0.00187
Br34 -0.00038 0.00004 -0.00031
Br35 -0.00199 -0.00225 -0.00047
Br36 0.00104 -0.00001 0.00156
Sn1 0.00046 -0.00101 0.00122
Sn2 0.02446 0.00651 0.03331
Pb1 -0.00053 0.00115 0.00062

Br24 moved by -0.00630 -0.01361 0.00000; energy -139556.112371
Ti1 0.00109 0.00093 -0.00046
Ti2 0.00031 -0.00265 -0.00050
Ti3 -0.00039 0.00137 0.00139
Ti4 -0.00069 0.00012 -0.00025
Ti5 0.00149 0.00358 0.00040
Ti6 -0.00056 -0.00081 0.00006
Br1 0.00294 0.00003 0.00023
Br2 -0.00009 -0.00033 -0.00046
Br3 -0.00111 0.00000 -0.00174
Br4 0.00199 0.00012 0.00164
Br5 -0.00237 -0.00092 0.00189
Br6 0.00160 0.00016 0.00168
Br7 -0.00172 -0.00427 -0.00016
Br8 -0.00043 -0.00058 -0.00085
Br9 -0.00085 0.00013 0.00182
Br10 0.00049 0.00003 -0.00056
Br11 -0.00126 -0.00170 0.00047
Br12 -0.00067 0.00011 -0.00111
Br13 -0.00100 0.00044 0.00015
Br14 0.00027 0.00206 0.00048
Br15 0.00125 -0.00009 0.00161
Br16 0.00030 -0.00012 -0.00093
Br17 -0.00116 0.00208 0.00025
Br18 0.00128 -0.00252 -0.00212
Br19 0.00049 0.00042 -0.00025
Br20 0.00208 0.00314 0.00002
Br21 -0.00066 -0.00031 -0.00004
Br22 0.00125 -0.00267 0.00016
Br23 -0.00337 -0.00422 0.00087
Br24 0.03015 0.01788 0.03324
Br25 -0.00046 0.00020 -0.00075
Br26 0.00164 -0.00312 -0.00214
Br27 -0.00124 -0.00064 -0.00124
Br28 0.00117 -0.00003 0.00153
Br29 -0.00095 0.00152 -0.00023
Br30 0.00135 0.00005 -0.00200
Br31 -0.00588 -0.00157 -0.00522
Br32 0.00167 0.00190 -0.00012
Br33 -0.00168 0.00062 0.00198
Br34 -0.00086 0.00040 0.00013
Br35 -0.00231 -0.00271 -0.00046
Br36 0.00057 0.00005 0.00099
Sn1 0.00029 -0.00033 0.00224
Sn2 -0.02619 -0.00833 -0.03027
Pb1 0.00223 0.00063 -0.00135

Br24 moved by 0.00630 0.00013 0.01361; energy -139556.111233
Ti1 -0.00032 -0.00111 -0.00009
Ti2 0.00012 -0.00180 -0.00203
Ti3 0.00012 0.00323 0.00094
Ti4 -0.00137 -0.00034 -0.00021
Ti5 0.00194 0.00224 -0.00137
Ti6 0.00065 -0.00068 -0.00234
Br1 0.00565 -0.00354 0.00224
Br2 -0.00023 -0.00027 0.00008
Br3 -0.00089 0.00001 -0.00142
Br4 0.00242 0.00014 0.00254
Br5 -0.00152 -0.00019 0.00098
Br6 0.00192 0.00003 0.00195
Br7 -0.00255 -0.00276 0.00037
Br8 -0.00003 -0.00033 -0.00081
Br9 -0.00068 -0.00002 0.00155
Br10 0.00086 -0.00049 -0.00022
Br11 -0.00162 -0.00213 0.00050
Br12 -0.00058 0.00039 -0.00063
Br13 -0.00155 0.00125 0.00016
Br14 -0.00032 0.00060 0.00829
Br15 0.00098 -0.00039 0.00151
Br16 0.00118 -0.00024 -0.00166
Br17 -0.00154 0.00238 0.00034
Br18 0.00143 -0.00078 -0.00264
Br19 0.00060 0.00070 -0.00010
Br20 0.00193 0.00295 0.00007
Br21 0.00215 -0.00170 0.00057
Br22 0.00126 -0.00266 0.00021
Br23 -0.00132 -0.00182 0.00049
Br24 -0.10098 -0.00259 -0.15379
Br25 -0.00068 0.00061 -0.00035
Br26 0.00061 -0.00003 -0.00102
Br27 0.00021 -0.00005 0.00019
Br28 0.00127 -0.00011 0.00175
Br29 -0.00150 0.00206 -0.00026
Br30 0.00005 0.00000 0.00035
Br31 0.00409 0.00418 0.00266
Br32 0.00215 0.00259 -0.00015
Br33 -0.00222 0.00061 0.00264
Br34 -0.00035 0.00014 -0.00034
Br35 -0.00244 -0.00292 -0.00045
Br36 0.00111 0.00003 0.00175
Sn1 0.00055 -0.00156 0.00052
Sn2 0.09140 0.00276 0.13689
Pb1 -0.00196 0.00166 0.00038

Br24 moved by -0.00630 -0.00013 -0.01361; energy -139556.111312
Ti1 0.00200 0.00069 -0.00128
Ti2 0.00115 -0.00350 0.00189
Ti3 0.00009 0.00030 0.00244
Ti4 -0.00043 -0.00057 0.00003
Ti5 0.00172 0.00516 0.00037
Ti6 -0.00119 -0.00067 0.00107
Br1 -0.00369 0.00220 -0.00362
Br2 -0.00003 -0.00042 -0.00071
Br3 -0.00126 0.00001 -0.00198
Br4 0.00185 0.00019 0.00131
Br5 -0.00081 0.00193 0.00036
Br6 0.00161 0.00026 0.00188
Br7 -0.00179 -0.00485 -0.00014
Br8 -0.00045 -0.00062 -0.00110
Br9 -0.00081 0.00018 0.00183
Br10 -0.00001 0.00071 -0.00084
Br11 -0.00106 -0.00158 0.00043
Br12 -0.00071 -0.00008 -0.00133
Br13 -0.00092 0.00027 0.00019
Br14 -0.00041 0.00041 -0.00776
Br15 0.00063 0.00026 0.00187
Br16 -0.00034 0.00010 -0.00055
Br17 -0.00094 0.00182 0.00025
Br18 0.00194 -0.00021 -0.00286
Br19 0.00048 0.00039 -0.00033
Br20 0.00202 0.00310 -0.00005
Br21 -0.00221 0.00077 -0.00154
Br22 0.00096 -0.00237 0.00021
Br23 -0.00197 -0.00312 -0.00027
Br24 0.09396 0.00375 0.14338
Br25 -0.00042 -0.00003 -0.00086
Br26 0.00133 -0.00100 -0.00135
Br27 -0.00234 -0.00050 -0.00293
Br28 0.00068 -0.00011 0.00093
Br29 -0.00123 0.00181 -0.00018
Br30 0.00184 -0.00003 -0.00345
Br31 -0.00494 -0.00199 -0.00338
Br32 0.00176 0.00207 -0.00013
Br33 -0.00105 0.00062 0.00121
Br34 -0.00089 0.00031 0.00016
Br35 -0.00186 -0.00204 -0.00048
Br36 0.00051 0.00001 0.00082
Sn1 0.00020 0.00020 0.00293
Sn2 -0.08660 -0.00392 -0.12531
Pb1 0.00364 0.00012 -0.00114

Br25 moved by 0.01500 0.00000 0.00000; energy -139556.112017
Ti1 0.00099 0.00018 -0.00102
Ti2 0.00232 -0.00216 -0.00175
Ti3 -0.00100 0.00175 0.00048
Ti4 -0.00225 -0.00151 -0.00021
Ti5 0.00203 0.00406 -0.00019
Ti6 -0.00058 -0.00107 -0.00064
Br1 0.00085 -0.00066 -0.00077
Br2 0.00394 -0.00456 -0.00341
Br3 -0.00073 -0.00001 -0.00118
Br4 0.00352 -0.00093 0.00157
Br5 -0.00086 0.00052 0.00055
Br6 0.00184 0.00012 0.00202
Br7 -0.00229 -0.00399 0.00009
Br8 -0.00032 -0.00045 -0.00082
Br9 -0.00011 -0.00005 0.00123
Br10 0.00099 0.00162 -0.00140
Br11 -0.00128 -0.00145 0.00046
Br12 0.00299 -0.00378 0.00235
Br13 -0.00121 0.00066 0.00014
Br14 0.00044 0.00140 0.00106
Br15 0.00086 -0.00015 0.00214
Br16 0.00028 -0.00009 -0.00095
Br17 -0.00114 0.00198 0.00029
Br18 0.00138 -0.00044 -0.00249
Br19 -0.00079 0.00126 -0.00026
Br20 0.00168 0.00269 0.00006
Br21 -0.00068 -0.00040 -0.00127
Br22 0.00096 -0.00244 0.00021
Br23 -0.00176 -0.00262 0.00013
Br24 -0.00038 0.00064 -0.00089
Br25 -0.07574 0.07825 -0.00110
Br26 0.00103 -0.00054 -0.00126
Br27 -0.00090 -0.00031 -0.00112
Br28 0.00285 0.00056 0.00333
Br29 -0.00134 0.00181 -0.00018
Br30 0.00237 -0.00109 -0.00127
Br31 -0.00083 0.00090 -0.00049
Br32 0.00372 0.00436 -0.00079
Br33 -0.00234 -0.00021 0.00294
Br34 -0.00085 0.00047 -0.00018
Br35 -0.00151 -0.00205 -0.00060
Br36 0.00065 0.00000 0.00111
Sn1 0.06167 -0.07246 0.00307
Sn2 0.00003 -0.00036 0.00188
Pb1 0.00145 0.00058 -0.00089

Br25 moved by -0.01500 0.00000 0.00000; energy -139556.112027
Ti1 0.00070 -0.00058 -0.00036
Ti2 -0.00104 -0.00316 0.00161
Ti3 0.00120 0.00179 0.00291
Ti4 0.00045 0.00058 0.00001
Ti5 0.00164 0.00333 -0.00079
Ti6 0.00004 -0.00028 -0.00064
Br1 0.00095 -0.00056 -0.00068
Br2 -0.00430 0.00396 0.00289
Br3 -0.00142 0.00004 -0.00221
Br4 0.00079 0.00121 0.00226
Br5 -0.00147 0.00122 0.00078
Br6 0.00169 0.00017 0.00181
Br7 -0.00205 -0.00364 0.00012
Br8 -0.00017 -0.00051 -0.00110
Br9 -0.00138 0.00020 0.00215
Br10 -0.00018 -0.00142 0.00037
Br11 -0.00140 -0.00225 0.00046
Br12 -0.00436 0.00416 -0.00441
Br13 -0.00126 0.00086 0.00021
Br14 -0.00116 -0.00042 -0.00083
Br15 0.00072 0.00004 0.00123
Br16 0.00055 -0.00005 -0.00125
Br17 -0.00133 0.00222 0.00029
Br18 0.00199 -0.00053 -0.00304
Br19 0.00188 -0.00019 -0.00017
Br20 0.00227 0.00337 -0.00004
Br21 0.00070 -0.00058 0.00031
Br22 0.00125 -0.00259 0.00021
Br23 -0.00155 -0.00233 0.00010
Br24 -0.00015 0.00075 -0.00071
Br25 0.07593 -0.08095 -0.00004
Br26 0.00092 -0.00050 -0.00113
Br27 -0.00119 -0.00022 -0.00160
Br28 -0.00086 -0.00075 -0.00061
Br29 -0.00139 0.00205 -0.00026
Br30 -0.00043 0.00102 -0.00174
Br31 -0.00015 0.00117 -0.00028
Br32 0.00023 0.00035 0.00048
Br33 -0.00095 0.00145 0.00092
Br34 -0.00039 -0.00003 -0.00001
Br35 -0.00278 -0.00291 -0.00033
Br36 0.00097 0.00004 0.00144
Sn1 -0.06220 0.07432 0.00031
Sn2 -0.00154 -0.00103 0.00115
Pb1 0.00023 0.00121 0.00017

Br25 moved by 0.00630 0.01361 0.00000; energy -139556.112176
Ti1 0.00077 -0.00082 -0.00016
Ti2 0.00175 -0.00394 -0.00077
Ti3 0.00022 0.00214 0.00150
Ti4 -0.00095 -0.00036 -0.00003
Ti5 0.00174 0.00306 -0.00100
Ti6 0.00148 -0.00149 -0.00064
Br1 0.00077 -0.00040 -0.00068
Br2 -0.00136 -0.00132 -0.00033
Br3 -0.00106 -0.00003 -0.00169
Br4 0.00114 0.00075 0.00178
Br5 -0.00109 0.00065 0.00071
Br6 0.00167 0.00017 0.00179
Br7 -0.00197 -0.00346 0.00012
Br8 -0.00021 -0.00051 -0.00098
Br9 -0.00073 0.00014 0.00159
Br10 0.00095 0.00245 -0.00152
Br11 -0.00167 -0.00202 0.00046
Br12 -0.00189 -0.00082 -0.00113
Br13 -0.00139 0.00095 0.00019
Br14 0.00083 0.00160 0.00168
Br15 0.00069 -0.00001 0.00134
Br16 0.00053 -0.00007 -0.00138
Br17 -0.00189 0.00291 0.00029
Br18 0.00157 -0.00049 -0.00264
Br19 -0.00098 0.00991 -0.00027
Br20 0.00228 0.00360 0.00001
Br21 0.00047 -0.00036 -0.00020
Br22 0.00117 -0.00261 0.00016
Br23 -0.00146 -0.00215 0.00008
Br24 -0.00024 0.00072 -0.00055
Br25 0.04064 -0.07984 0.00056
Br26 0.00088 -0.00052 -0.00107
Br27 -0.00111 -0.00027 -0.00139
Br28 0.00232 0.00091 0.00251
Br29 -0.00151 0.00213 -0.00024
Br30 -0.00010 0.00062 -0.00137
Br31 -0.00052 0.00096 0.00011
Br32 0.00333 0.00348 -0.00114
Br33 -0.00186 0.00154 0.00226
Br34 -0.00043 0.00001 -0.00011
Br35 -0.00223 -0.00254 -0.00041
Br36 0.00094 0.00003 0.00156
Sn1 -0.04144 0.06560 0.00078
Sn2 -0.00044 -0.00130 0.00022
Pb1 0.00035 0.00104 0.00001

Br25 moved by -0.00630 -0.01361 0.00000; energy -139556.112176
Ti1 0.00093 0.00044 -0.00121
Ti2 -0.00052 -0.00136 0.00066
Ti3 0.00001 0.00139 0.00192
Ti4 -0.00085 -0.00053 -0.00015
Ti5 0.00193 0.00434 0.00002
Ti6 -0.00204 0.00012 -0.00064
Br1 0.00104 -0.00082 -0.00078
Br2 0.00111 0.00061 -0.00031
Br3 -0.00109 0.00006 -0.00170
Br4 0.00316 -0.00042 0.00208
Br5 -0.00125 0.00111 0.00062
Br6 0.00186 0.00012 0.00204
Br7 -0.00238 -0.00418 0.00009
Br8 -0.00027 -0.00044 -0.00093
Br9 -0.00076 0.00002 0.00180
Br10 -0.00014 -0.00230 0.00051
Br11 -0.00101 -0.00167 0.00046
Br12 0.00061 0.00110 -0.00082
Br13 -0.00108 0.00057 0.00016
Br14 -0.00157 -0.00061 -0.00148
Br15 0.00089 -0.00010 0.00204
Br16 0.00030 -0.00008 -0.00082
Br17 -0.00059 0.00129 0.00029
Br18 0.00181 -0.00048 -0.00289
Br19 0.00204 -0.00856 -0.00016
Br20 0.00167 0.00245 0.00001
Br21 -0.00046 -0.00063 -0.00074
Br22 0.00105 -0.00243 0.00027
Br23 -0.00186 -0.00282 0.00014
Br24 -0.00029 0.00066 -0.00105
Br25 -0.04009 0.07936 -0.00175
Br26 0.00106 -0.00052 -0.00132
Br27 -0.00098 -0.00026 -0.00131
Br28 -0.00034 -0.00110 0.00019
Br29 -0.00121 0.00174 -0.00020
Br30 0.00200 -0.00065 -0.00167
Br31 -0.00047 0.00112 -0.00089
Br32 0.00063 0.00120 0.00081
Br33 -0.00140 -0.00036 0.00158
Br34 -0.00081 0.00044 -0.00007
Br35 -0.00206 -0.00242 -0.00052
Br36 0.00067 0.00002 0.00099
Sn1 0.04051 -0.06602 0.00264
Sn2 -0.00108 -0.00009 0.00285
Pb1 0.00133 0.00075 -0.00073

Br25 moved by 0.00630 0.00013 0.01361; energy -139556.112370
Ti1 0.00089 0.00022 -0.00103
Ti2 0.00073 -0.00235 -0.00051
Ti3 -0.00013 0.00209 0.00054
Ti4 -0.00156 -0.00051 0.00022
Ti5 0.00195 0.00362 -0.00046
Ti6 -0.00045 -0.00077 -0.00246
Br1 0.00076 -0.00048 -0.00075
Br2 -0.00205 0.00043 -0.00091
Br3 -0.00103 -0.00004 -0.00167
Br4 0.00299 0.00001 0.00278
Br5 -0.00100 0.00059 0.00066
Br6 0.00187 0.00011 0.00207
Br7 -0.00219 -0.00382 0.00009
Br8 -0.00049 -0.00056 -0.00082
Br9 -0.00030 -0.00008 0.00147
Br10 0.00012 -0.00029 -0.00031
Br11 -0.00133 -0.00171 0.00059
Br12 0.00479 -0.00430 0.00162
Br13 -0.00129 0.00080 0.00013
Br14 0.00082 0.00163 0.00127
Br15 0.00102 -0.00011 0.00282
Br16 0.00029 -0.00011 -0.00097
Br17 -0.00117 0.00201 0.00033
Br18 0.00127 -0.00048 -0.00239
Br19 -0.00008 0.00079 -0.00180
Br20 0.00182 0.00278 0.00002
Br21 -0.00183 -0.00028 0.00184
Br22 0.00122 -0.00264 0.00019
Br23 -0.00175 -0.00262 0.00012
Br24 -0.00018 0.00076 -0.00064
Br25 -0.03225 0.03400 -0.01703
Br26 0.00096 -0.00051 -0.00115
Br27 -0.00094 -0.00022 -0.00124
Br28 0.00288 0.00079 0.00315
Br29 -0.00129 0.00181 -0.00023
Br30 0.00132 -0.00078 -0.00048
Br31 -0.00033 0.00164 0.00283
Br32 0.00188 0.00233 0.00005
Br33 -0.00185 0.00038 0.00227
Br34 -0.00089 0.00038 -0.00002
Br35 -0.00205 -0.00234 -0.00042
Br36 0.00078 0.00004 0.00122
Sn1 0.02656 -0.03138 0.00909
Sn2 -0.00062 -0.00159 0.00129
Pb1 0.00212 0.00077 -0.00135

Br25 moved by -0.00630 -0.00013 -0.01361; energy -139556.112395
Ti1 0.00081 -0.00061 -0.00035
Ti2 0.00055 -0.00294 0.00034
Ti3 0.00033 0.00144 0.00285
Ti4 -0.00023 -0.00040 -0.00041
Ti5 0.00172 0.00378 -0.00051
Ti6 -0.00010 -0.00057 0.00114
Br1 0.00104 -0.00073 -0.00071
Br2 0.00182 -0.00115 0.00027
Br3 -0.00112 0.00006 -0.00173
Br4 0.00129 0.00032 0.00108
Br5 -0.00133 0.00116 0.00067
Br6 0.00166 0.00018 0.00176
Br7 -0.00215 -0.00381 0.00012
Br8 0.00000 -0.00040 -0.00109
Br9 -0.00119 0.00023 0.00193
Br10 0.00073 0.00051 -0.00075
Br11 -0.00135 -0.00200 0.00034
Br12 -0.00618 0.00468 -0.00363
Br13 -0.00118 0.00072 0.00022
Br14 -0.00155 -0.00065 -0.00105
Br15 0.00056 0.00000 0.00059
Br16 0.00054 -0.00004 -0.00122
Br17 -0.00131 0.00219 0.00025
Br18 0.00211 -0.00049 -0.00314
Br19 0.00116 0.00026 0.00137
Br20 0.00213 0.00327 0.00001
Br21 0.00178 -0.00069 -0.00269
Br22 0.00100 -0.00240 0.00023
Br23 -0.00157 -0.00235 0.00011
Br24 -0.00035 0.00062 -0.00095
Br25 0.03104 -0.03344 0.01549
Br26 0.00099 -0.00053 -0.00124
Br27 -0.00115 -0.00031 -0.00147
Br28 -0.00087 -0.00097 -0.00043
Br29 -0.00143 0.00206 -0.00021
Br30 0.00058 0.00072 -0.00253
Br31 -0.00064 0.00043 -0.00375
Br32 0.00203 0.00233 -0.00032
Br33 -0.00143 0.00085 0.00159
Br34 -0.00036 0.00007 -0.00016
Br35 -0.00223 -0.00262 -0.00051
Br36 0.00083 0.00001 0.00133
Sn1 -0.02564 0.03006 -0.00520
Sn2 -0.00091 0.00020 0.00173
Pb1 -0.00040 0.00101 0.00064

Br26 moved by 0.01500 0.00000 0.00000; energy -139556.111997
Ti1 -0.00049 -0.00015 -0.00093
Ti2 -0.00035 -0.00317 -0.00112
Ti3 -0.00075 0.00076 0.00176
Ti4 0.00014 -0.00175 0.00137
Ti5 0.07630 0.00428 -0.08426
Ti6 -0.00011 -0.00134 0.00011
Br1 0.00136 -0.00020 -0.00020
Br2 -0.00011 -0.00057 -0.00060
Br3 -0.00153 0.00007 -0.00237
Br4 0.00191 0.00018 0.00158
Br5 -0.00144 0.00112 0.00070
Br6 0.00200 0.00015 0.00254
Br7 0.00260 0.00133 -0.00163
Br8 -0.00017 0.00011 -0.00109
Br9 0.00000 -0.00059 0.00222
Br10 0.00069 -0.00015 -0.00056
Br11 -0.00119 -0.00165 0.00042
Br12 -0.00078 0.00011 -0.00127
Br13 0.00380 -0.00414 -0.00170
Br14 -0.00033 0.00044 -0.00006
Br15 0.00070 0.00009 0.00173
Br16 0.00074 -0.00008 -0.00150
Br17 -0.00145 0.00245 0.00022
Br18 0.00198 -0.00063 -0.00302
Br19 0.00039 0.00025 -0.00043
Br20 0.00239 0.00362 -0.00004
Br21 -0.00024 -0.00056 -0.00019
Br22 0.00064 -0.00181 -0.00019
Br23 -0.00020 -0.00246 -0.00076
Br24 -0.00056 0.00009 -0.00106
Br25 -0.00050 0.00017 -0.00065
Br26 -0.08036 -0.00028 0.08802
Br27 0.00038 -0.00063 0.00038
Br28 0.00135 -0.00013 0.00172
Br29 0.00022 0.00182 -0.00114
Br30 0.00108 0.00008 -0.00182
Br31 -0.00062 0.00084 -0.00047
Br32 0.00210 0.00257 -0.00021
Br33 -0.00190 0.00067 0.00212
Br34 -0.00158 -0.00006 0.00004
Br35 -0.00057 -0.00089 -0.00001
Br36 -0.00776 -0.00029 -0.00161
Sn1 0.00058 0.00002 0.00256
Sn2 -0.00013 0.00016 0.00219
Pb1 0.00178 0.00021 -0.00080

Br26 moved by -0.01500 0.00000 0.00000; energy -139556.111974
Ti1 0.00221 -0.00025 -0.00044
Ti2 0.00162 -0.00212 0.00100
Ti3 0.00098 0.00280 0.00164
Ti4 -0.00198 0.00086 -0.00150
Ti5 -0.07120 0.00314 0.07984
Ti6 -0.00042 -0.00002 -0.00139
Br1 0.00046 -0.00103 -0.00124
Br2 -0.00015 -0.00012 -0.00003
Br3 -0.00063 -0.00004 -0.00104
Br4 0.00236 0.00015 0.00227
Br5 -0.00089 0.00063 0.00063
Br6 0.00152 0.00014 0.00128
Br7 -0.00689 -0.00893 0.00178
Br8 -0.00031 -0.00106 -0.00083
Br9 -0.00145 0.00073 0.00115
Br10 0.00015 0.00037 -0.00050
Br11 -0.00149 -0.00206 0.00050
Br12 -0.00051 0.00019 -0.00069
Br13 -0.00621 0.00563 0.00197
Br14 -0.00035 0.00058 0.00030
Br15 0.00088 -0.00020 0.00165
Br16 0.00008 -0.00007 -0.00068
Br17 -0.00103 0.00176 0.00037
Br18 0.00139 -0.00034 -0.00249
Br19 0.00068 0.00084 0.00000
Br20 0.00156 0.00243 0.00006
Br21 0.00025 -0.00042 -0.00074
Br22 0.00159 -0.00325 0.00061
Br23 -0.00316 -0.00247 0.00103
Br24 0.00003 0.00127 -0.00054
Br25 -0.00061 0.00041 -0.00056
Br26 0.08102 -0.00078 -0.08689
Br27 -0.00252 0.00013 -0.00313
Br28 0.00059 -0.00009 0.00095
Br29 -0.00299 0.00203 0.00075
Br30 0.00081 -0.00011 -0.00121
Br31 -0.00036 0.00122 -0.00032
Br32 0.00182 0.00210 -0.00007
Br33 -0.00136 0.00056 0.00172
Br34 0.00033 0.00055 -0.00023
Br35 -0.00378 -0.00412 -0.00095
Br36 0.00928 0.00033 0.00418
Sn1 0.00017 -0.00137 0.00089
Sn2 -0.00141 -0.00150 0.00087
Pb1 -0.00009 0.00157 0.00007

Br26 moved by 0.00630 0.01361 0.00000; energy -139556.112376
Ti1 0.00025 -0.00069 -0.00075
Ti2 0.00029 -0.00287 -0.00033
Ti3 -0.00038 0.00099 0.00193
Ti4 -0.00071 -0.00086 0.00037
Ti5 0.03283 0.01593 -0.03494
Ti6 -0.00024 -0.00103 -0.00021
Br1 0.00173 0.00009 -0.00008
Br2 -0.00016 -0.00050 -0.00044
Br3 -0.00125 0.00003 -0.00199
Br4 0.00202 0.00017 0.00175
Br5 -0.00139 0.00103 0.00067
Br6 0.00186 0.00020 0.00217
Br7 0.00172 -0.00320 -0.00469
Br8 -0.00014 0.00025 -0.00099
Br9 -0.00105 0.00035 0.00131
Br10 0.00050 0.00006 -0.00055
Br11 -0.00124 -0.00172 0.00044
Br12 -0.00070 0.00013 -0.00110
Br13 -0.00058 -0.00306 0.00335
Br14 -0.00039 0.00045 0.00008
Br15 0.00060 0.00000 0.00164
Br16 0.00057 -0.00007 -0.00129
Br17 -0.00136 0.00227 0.00025
Br18 0.00193 -0.00056 -0.00301
Br19 0.00049 0.00039 -0.00030
Br20 0.00212 0.00320 -0.00002
Br21 -0.00023 -0.00055 -0.00028
Br22 0.00093 -0.00223 0.00012
Br23 -0.00141 -0.00184 0.00013
Br24 -0.00016 0.00291 -0.00056
Br25 -0.00055 0.00024 -0.00060
Br26 -0.03261 -0.01623 0.03580
Br27 -0.00112 -0.00003 -0.00125
Br28 0.00113 -0.00010 0.00154
Br29 -0.00025 0.00245 -0.00103
Br30 0.00104 -0.00003 -0.00165
Br31 -0.00050 0.00100 -0.00040
Br32 0.00203 0.00240 -0.00011
Br33 -0.00171 0.00069 0.00191
Br34 -0.00212 0.00189 0.00007
Br35 -0.00058 -0.00105 0.00018
Br36 -0.00305 -0.00034 0.00008
Sn1 0.00052 -0.00035 0.00202
Sn2 -0.00058 -0.00032 0.00145
Pb1 0.00192 0.00055 -0.00065

Br26 moved by -0.00630 -0.01361 0.00000; energy -139556.112376
Ti1 0.00147 0.00030 -0.00063
Ti2 0.00098 -0.00243 0.00018
Ti3 0.00060 0.00256 0.00147
Ti4 -0.00110 -0.00003 -0.00057
Ti5 -0.02946 -0.00898 0.03409
Ti6 -0.00029 -0.00031 -0.00108
Br1 0.00010 -0.00129 -0.00135
Br2 -0.00010 -0.00018 -0.00018
Br3 -0.00090 0.00000 -0.00140
Br4 0.00226 0.00016 0.00211
Br5 -0.00094 0.00072 0.00066
Br6 0.00166 0.00009 0.00165
Br7 -0.00594 -0.00442 0.00476
Br8 -0.00034 -0.00123 -0.00092
Br9 -0.00043 -0.00020 0.00208
Br10 0.00036 0.00015 -0.00050
Br11 -0.00144 -0.00199 0.00049
Br12 -0.00058 0.00017 -0.00085
Br13 -0.00190 0.00461 -0.00298
Br14 -0.00029 0.00056 0.00016
Br15 0.00099 -0.00012 0.00175
Br16 0.00025 -0.00008 -0.00089
Br17 -0.00112 0.00194 0.00033
Br18 0.00145 -0.00041 -0.00251
Br19 0.00059 0.00070 -0.00013
Br20 0.00183 0.00286 0.00004
Br21 0.00025 -0.00043 -0.00065
Br22 0.00129 -0.00282 0.00030
Br23 -0.00190 -0.00313 0.00010
Br24 -0.00038 -0.00145 -0.00105
Br25 -0.00056 0.00033 -0.00060
Br26 0.03476 0.01561 -0.03827
Br27 -0.00097 -0.00050 -0.00146
Br28 0.00080 -0.00012 0.00113
Br29 -0.00252 0.00141 0.00063
Br30 0.00084 -0.00001 -0.00137
Br31 -0.00050 0.00107 -0.00040
Br32 0.00188 0.00226 -0.00017
Br33 -0.00156 0.00055 0.00194
Br34 0.00093 -0.00151 -0.00026
Br35 -0.00378 -0.00395 -0.00115
Br36 0.00469 0.00040 0.00253
Sn1 0.00022 -0.00100 0.00143
Sn2 -0.00092 -0.00103 0.00164
Pb1 -0.00026 0.00124 -0.00007

Br26 moved by 0.00630 0.00013 0.01361; energy -139556.112124
Ti1 0.00256 -0.00020 -0.00099
Ti2 0.00123 -0.00233 0.00041
Ti3 0.00053 0.00213 0.00190
Ti4 -0.00049 -0.00041 -0.00119
Ti5 -0.04083 0.00358 0.07975
Ti6 -0.00039 -0.00014 -0.00141
Br1 0.00201 0.00081 0.00019
Br2 -0.00018 -0.00023 -0.00008
Br3 -0.00074 0.00000 -0.00114
Br4 0.00236 0.00015 0.00229
Br5 -0.00108 0.00080 0.00065
Br6 0.00129 0.00014 0.00149
Br7 -0.00444 -0.00936 -0.00248
Br8 -0.00033 -0.00094 -0.00086
Br9 0.00006 -0.00091 0.00376
Br10 0.00032 0.00021 -0.00050
Br11 -0.00146 -0.00201 0.00049
Br12 -0.00054 0.00020 -0.00067
Br13 -0.00349 0.00599 -0.00260
Br14 -0.00043 0.00057 0.00029
Br15 0.00082 -0.00011 0.00161
Br16 -0.00001 -0.00007 -0.00059
Br17 -0.00109 0.00179 0.00033
Br18 0.00160 -0.00041 -0.00279
Br19 0.00061 0.00085 -0.00004
Br20 0.00174 0.00274 0.00001
Br21 0.00022 -0.00038 -0.00073
Br22 0.00132 -0.00269 0.00138
Br23 -0.00244 -0.00284 0.00047
Br24 -0.00014 0.00128 -0.00087
Br25 -0.00059 0.00039 -0.00055
Br26 0.04550 -0.00028 -0.08884
Br27 -0.00043 -0.00092 -0.00103
Br28 0.00082 -0.00008 0.00117
Br29 -0.00217 0.00232 0.00017
Br30 0.00078 -0.00003 -0.00124
Br31 -0.00044 0.00127 -0.00037
Br32 0.00180 0.00215 -0.00014
Br33 -0.00161 0.00054 0.00195
Br34 0.00017 0.00049 -0.00013
Br35 -0.00149 -0.00213 0.00036
Br36 -0.00064 -0.00003 0.00860
Sn1 0.00023 -0.00125 0.00089
Sn2 -0.00070 -0.00187 0.00107
Pb1 0.00013 0.00128 0.00001

Br26 moved by -0.00630 -0.00013 -0.01361; energy -139556.112143
Ti1 -0.00084 -0.00019 -0.00037
Ti2 0.00002 -0.00297 -0.00059
Ti3 -0.00034 0.00137 0.00151
Ti4 -0.00130 -0.00051 0.00099
Ti5 0.04634 0.00384 -0.08186
Ti6 -0.00015 -0.00121 0.00012
Br1 -0.00016 -0.00197 -0.00161
Br2 -0.00009 -0.00046 -0.00054
Br3 -0.00140 0.00003 -0.00225
Br4 0.00191 0.00019 0.00157
Br5 -0.00126 0.00096 0.00068
Br6 0.00222 0.00015 0.00232
Br7 0.00006 0.00175 0.00273
Br8 -0.00016 -0.00002 -0.00105
Br9 -0.00150 0.00102 -0.00031
Br10 0.00054 0.00000 -0.00056
Br11 -0.00123 -0.00170 0.00043
Br12 -0.00075 0.00010 -0.00128
Br13 0.00098 -0.00449 0.00298
Br14 -0.00026 0.00045 -0.00004
Br15 0.00075 0.00000 0.00177
Br16 0.00084 -0.00007 -0.00160
Br17 -0.00139 0.00242 0.00025
Br18 0.00178 -0.00056 -0.00275
Br19 0.00047 0.00024 -0.00039
Br20 0.00221 0.00332 0.00002
Br21 -0.00021 -0.00060 -0.00020
Br22 0.00090 -0.00235 -0.00089
Br23 -0.00088 -0.00212 -0.00024
Br24 -0.00040 0.00010 -0.00074
Br25 -0.00052 0.00018 -0.00066
Br26 -0.04547 -0.00076 0.08761
Br27 -0.00168 0.00041 -0.00167
Br28 0.00112 -0.00015 0.00152
Br29 -0.00057 0.00155 -0.00061
Br30 0.00110 0.00000 -0.00179
Br31 -0.00055 0.00081 -0.00043
Br32 0.00210 0.00250 -0.00014
Br33 -0.00167 0.00070 0.00191
Br34 -0.00141 -0.00003 -0.00005
Br35 -0.00282 -0.00283 -0.00131
Br36 0.00236 0.00008 -0.00627
Sn1 0.00052 -0.00009 0.00255
Sn2 -0.00080 0.00046 0.00199
Pb1 0.00156 0.00050 -0.00072

Br27 moved by 0.01500 0.00000 0.00000; energy -139556.111993
Ti1 0.00201 0.00119 -0.00213
Ti2 0.07111 -0.00203 0.08004
Ti3 0.00068 0.00233 0.00222
Ti4 -0.00072 -0.00106 -0.00087
Ti5 0.00033 0.00343 -0.00065
Ti6 -0.00118 -0.00022 0.00034
Br1 0.00100 -0.00078 -0.00046
Br2 -0.00014 -0.00048 -0.00030
Br3 -0.00091 0.00011 -0.00137
Br4 0.00187 0.00012 0.00176
Br5 -0.00104 0.00061 0.00069
Br6 0.00243 0.00080 0.00140
Br7 -0.00184 -0.00315 0.00013
Br8 0.00050 -0.00112 -0.00178
Br9 -0.00100 0.00009 0.00208
Br10 0.00503 -0.00462 0.00122
Br11 -0.00107 -0.00161 0.00050
Br12 -0.00054 0.00013 -0.00082
Br13 -0.00083 0.00032 0.00014
Br14 -0.00062 0.00044 0.00060
Br15 0.00079 0.00004 0.00184
Br16 -0.00004 -0.00012 -0.00039
Br17 -0.00086 0.00154 0.00033
Br18 0.00173 -0.00050 -0.00282
Br19 0.00054 0.00048 -0.00034
Br20 0.00671 0.00783 0.00197
Br21 -0.00035 0.00032 -0.00021
Br22 0.00087 -0.00219 0.00030
Br23 -0.00220 -0.00327 0.00050
Br24 0.00039 0.00060 0.00033
Br25 -0.00041 0.00015 -0.00055
Br26 0.00245 -0.00129 -0.00116
Br27 -0.07848 0.00005 -0.08535
Br28 0.00070 -0.00002 0.00093
Br29 -0.00122 0.00167 -0.00016
Br30 0.00218 0.00023 -0.00315
Br31 -0.00033 0.00118 -0.00015
Br32 0.00209 0.00251 -0.00011
Br33 -0.01003 0.00069 0.00459
Br34 -0.00073 0.00042 -0.00003
Br35 -0.00261 -0.00293 -0.00048
Br36 0.00297 -0.00117 0.00101
Sn1 0.00014 -0.00035 0.00157
Sn2 -0.00091 -0.00028 -0.00013
Pb1 0.00156 -0.00008 -0.00108

Br27 moved by -0.01500 0.00000 0.00000; energy -139556.112019
Ti1 -0.00027 -0.00157 0.00080
Ti2 -0.07108 -0.00327 -0.08346
Ti3 -0.00047 0.00119 0.00118
Ti4 -0.00108 0.00015 0.00068
Ti5 0.00332 0.00396 -0.00035
Ti6 0.00062 -0.00112 -0.00160
Br1 0.00081 -0.00045 -0.00099
Br2 -0.00012 -0.00022 -0.00032
Br3 -0.00125 -0.00008 -0.00203
Br4 0.00240 0.00021 0.00208
Br5 -0.00130 0.00114 0.00065
Br6 0.00106 -0.00053 0.00241
Br7 -0.00250 -0.00447 0.00008
Br8 -0.00101 0.00017 -0.00013
Br9 -0.00049 0.00007 0.00131
Br10 -0.00423 0.00486 -0.00234
Br11 -0.00161 -0.00209 0.00043
Br12 -0.00075 0.00017 -0.00114
Br13 -0.00163 0.00118 0.00021
Br14 -0.00007 0.00057 -0.00034
Br15 0.00077 -0.00016 0.00154
Br16 0.00087 -0.00002 -0.00181
Br17 -0.00161 0.00265 0.00025
Br18 0.00165 -0.00047 -0.00271
Br19 0.00053 0.00061 -0.00010
Br20 -0.00281 -0.00180 -0.00202
Br21 0.00035 -0.00132 -0.00072
Br22 0.00135 -0.00285 0.00012
Br23 -0.00112 -0.00170 -0.00028
Br24 -0.00090 0.00079 -0.00190
Br25 -0.00070 0.00043 -0.00066
Br26 -0.00046 0.00022 -0.00121
Br27 0.07749 -0.00052 0.08603
Br28 0.00124 -0.00020 0.00175
Br29 -0.00151 0.00220 -0.00028
Br30 -0.00025 -0.00024 0.00008
Br31 -0.00064 0.00090 -0.00064
Br32 0.00183 0.00215 -0.00017
Br33 0.00686 0.00054 -0.00073
Br34 -0.00051 0.00002 -0.00016
Br35 -0.00167 -0.00201 -0.00045
Br36 -0.00129 0.00116 0.00152
Sn1 0.00061 -0.00100 0.00189
Sn2 -0.00062 -0.00110 0.00316
Pb1 0.00015 0.00191 0.00037

Br27 moved by 0.00630 0.01361 0.00000; energy -139556.112374
Ti1 0.00165 0.00054 -0.00135
Ti2 0.03101 0.01042 0.03449
Ti3 0.00008 0.00176 0.00186
Ti4 -0.00088 -0.00076 -0.00053
Ti5 0.00079 0.00369 0.00011
Ti6 -0.00074 -0.00044 -0.00001
Br1 0.00091 -0.00066 -0.00063
Br2 -0.00012 -0.00042 -0.00030
Br3 -0.00095 0.00000 -0.00154
Br4 0.00198 0.00019 0.00176
Br5 -0.00116 0.00084 0.00068
Br6 0.00262 0.00097 0.00103
Br7 -0.00201 -0.00351 0.00011
Br8 -0.00081 -0.00016 -0.00071
Br9 -0.00087 0.00008 0.00188
Br10 0.00088 -0.00378 -0.00376
Br11 -0.00120 -0.00171 0.00047
Br12 -0.00061 0.00016 -0.00091
Br13 -0.00112 0.00060 0.00015
Br14 -0.00042 0.00046 0.00031
Br15 0.00082 -0.00004 0.00179
Br16 0.00022 -0.00010 -0.00083
Br17 -0.00104 0.00176 0.00029
Br18 0.00177 -0.00053 -0.00291
Br19 0.00054 0.00057 -0.00028
Br20 0.00571 0.00336 0.00487
Br21 -0.00033 0.00241 -0.00010
Br22 0.00099 -0.00238 0.00026
Br23 -0.00192 -0.00286 0.00034
Br24 0.00028 0.00091 -0.00021
Br25 -0.00053 0.00024 -0.00051
Br26 0.00124 -0.00045 -0.00170
Br27 -0.03364 -0.01561 -0.03768
Br28 0.00094 -0.00006 0.00135
Br29 -0.00133 0.00182 -0.00014
Br30 0.00206 0.00042 -0.00280
Br31 -0.00045 0.00109 -0.00030
Br32 0.00204 0.00244 -0.00012
Br33 -0.00527 0.00043 0.00318
Br34 -0.00068 0.00031 -0.00003
Br35 -0.00198 -0.00128 -0.00042
Br36 0.00060 0.00004 0.00118
Sn1 0.00031 -0.00071 0.00168
Sn2 -0.00066 -0.00047 0.00105
Pb1 0.00127 0.00046 -0.00108

Br27 moved by -0.00630 -0.01361 0.00000; energy -139556.112397
Ti1 0.00007 -0.00091 0.00000
Ti2 -0.02939 -0.01528 -0.03443
Ti3 0.00012 0.00176 0.00154
Ti4 -0.00092 -0.00016 0.00033
Ti5 0.00286 0.00371 -0.00108
Ti6 0.00019 -0.00091 -0.00126
Br1 0.00089 -0.00056 -0.00082
Br2 -0.00014 -0.00027 -0.00033
Br3 -0.00120 0.00002 -0.00185
Br4 0.00229 0.00014 0.00209
Br5 -0.00118 0.00092 0.00065
Br6 0.00086 -0.00070 0.00282
Br7 -0.00232 -0.00412 0.00011
Br8 0.00032 -0.00079 -0.00120
Br9 -0.00062 0.00007 0.00151
Br10 -0.00003 0.00396 0.00271
Br11 -0.00148 -0.00200 0.00046
Br12 -0.00068 0.00014 -0.00104
Br13 -0.00135 0.00091 0.00020
Br14 -0.00027 0.00055 -0.00006
Br15 0.00076 -0.00008 0.00159
Br16 0.00061 -0.00004 -0.00137
Br17 -0.00144 0.00244 0.00029
Br18 0.00161 -0.00045 -0.00262
Br19 0.00053 0.00052 -0.00015
Br20 -0.00188 0.00269 -0.00500
Br21 0.00032 -0.00327 -0.00082
Br22 0.00123 -0.00266 0.00016
Br23 -0.00140 -0.00212 -0.00012
Br24 -0.00079 0.00048 -0.00135
Br25 -0.00057 0.00033 -0.00069
Br26 0.00071 -0.00059 -0.00070
Br27 0.03132 0.01464 0.03483
Br28 0.00100 -0.00016 0.00133
Br29 -0.00140 0.00205 -0.00030
Br30 -0.00013 -0.00043 -0.00028
Br31 -0.00053 0.00098 -0.00049
Br32 0.00187 0.00222 -0.00016
Br33 0.00197 0.00079 0.00071
Br34 -0.00056 0.00014 -0.00016
Br35 -0.00230 -0.00373 -0.00052
Br36 0.00101 0.00000 0.00137
Sn1 0.00044 -0.00064 0.00177
Sn2 -0.00086 -0.00090 0.00198
Pb1 0.00043 0.00132 0.00035

Br27 moved by 0.00630 0.00013 0.01361; energy -139556.111135
Ti1 0.00150 0.00104 -0.00295
Ti2 0.10098 -0.00173 0.14714
Ti3 0.00105 0.00264 0.00260
Ti4 -0.00060 -0.00151 -0.00152
Ti5 -0.00123 0.00392 0.00031
Ti6 -0.00158 0.00001 0.00064
Br1 0.00111 -0.00093 -0.00021
Br2 -0.00015 -0.00062 -0.00029
Br3 -0.00075 0.00012 -0.00114
Br4 0.00186 0.00005 0.00181
Br5 -0.00094 0.00046 0.00071
Br6 0.00156 -0.00017 0.00347
Br7 -0.00145 -0.00291 0.00016
Br8 -0.00122 0.00067 -0.00042
Br9 -0.00120 0.00009 0.00240
Br10 0.00672 -0.00942 -0.00146
Br11 -0.00100 -0.00156 0.00053
Br12 -0.00047 0.00011 -0.00069
Br13 -0.00053 0.00004 0.00007
Br14 -0.00076 0.00034 0.00105
Br15 0.00087 0.00012 0.00195
Br16 -0.00030 -0.00013 0.00010
Br17 -0.00070 0.00137 0.00032
Br18 0.00177 -0.00047 -0.00288
Br19 0.00055 0.00043 -0.00038
Br20 0.00832 0.01245 -0.00084
Br21 -0.00042 0.00079 -0.00034
Br22 0.00073 -0.00193 0.00033
Br23 -0.00235 -0.00338 0.00193
Br24 0.00057 0.00028 0.00100
Br25 -0.00028 0.00009 -0.00057
Br26 0.00321 -0.00148 -0.00160
Br27 -0.10800 -0.00056 -0.15999
Br28 0.00050 0.00011 0.00062
Br29 -0.00110 0.00154 -0.00017
Br30 0.00149 -0.00037 -0.00268
Br31 -0.00027 0.00128 0.00006
Br32 0.00218 0.00264 -0.00010
Br33 -0.00764 0.00075 0.01146
Br34 -0.00073 0.00058 -0.00001
Br35 -0.00297 -0.00309 -0.00047
Br36 0.00145 -0.00041 0.00172
Sn1 -0.00009 -0.00006 0.00141
Sn2 -0.00112 0.00008 -0.00163
Pb1 0.00141 -0.00124 -0.00146

Br27 moved by -0.00630 -0.00013 -0.01361; energy -139556.111127
Ti1 0.00023 -0.00141 0.00161
Ti2 -0.10697 -0.00359 -0.15695
Ti3 -0.00086 0.00087 0.00080
Ti4 -0.00120 0.00061 0.00133
Ti5 0.00492 0.00348 -0.00121
Ti6 0.00106 -0.00137 -0.00197
Br1 0.00070 -0.00030 -0.00125
Br2 -0.00011 -0.00007 -0.00034
Br3 -0.00140 -0.00009 -0.00226
Br4 0.00242 0.00028 0.00205
Br5 -0.00140 0.00130 0.00062
Br6 0.00195 0.00047 0.00033
Br7 -0.00290 -0.00473 0.00005
Br8 0.00074 -0.00164 -0.00151
Br9 -0.00029 0.00006 0.00099
Br10 -0.00593 0.00979 0.00047
Br11 -0.00169 -0.00216 0.00040
Br12 -0.00082 0.00020 -0.00126
Br13 -0.00195 0.00148 0.00027
Br14 0.00007 0.00068 -0.00080
Br15 0.00071 -0.00023 0.00143
Br16 0.00113 -0.00002 -0.00229
Br17 -0.00178 0.00285 0.00027
Br18 0.00161 -0.00050 -0.00265
Br19 0.00052 0.00066 -0.00005
Br20 -0.00443 -0.00655 0.00093
Br21 0.00043 -0.00180 -0.00061
Br22 0.00150 -0.00312 0.00009
Br23 -0.00098 -0.00160 -0.00161
Br24 -0.00108 0.00110 -0.00256
Br25 -0.00083 0.00049 -0.00064
Br26 -0.00119 0.00040 -0.00079
Br27 0.11312 0.00009 0.16679
Br28 0.00144 -0.00033 0.00206
Br29 -0.00163 0.00233 -0.00027
Br30 0.00036 0.00034 -0.00031
Br31 -0.00070 0.00080 -0.00085
Br32 0.00174 0.00202 -0.00018
Br33 0.00447 0.00048 -0.00777
Br34 -0.00051 -0.00014 -0.00018
Br35 -0.00131 -0.00184 -0.00046
Br36 0.00011 0.00047 0.00081
Sn1 0.00083 -0.00129 0.00204
Sn2 -0.00041 -0.00146 0.00467
Pb1 0.00027 0.00302 0.00077

Br28 moved by 0.01500 0.00000 0.00000; energy -139556.112004
Ti1 0.00107 -0.00084 -0.00139
Ti2 0.00127 -0.00207 0.00038
Ti3 0.07294 0.00058 0.08506
Ti4 0.00013 0.00082 -0.00152
Ti5 0.00101 0.00457 -0.00053
Ti6 0.00034 -0.00139 -0.00129
Br1 0.00104 -0.00074 -0.00069
Br2 -0.00007 -0.00034 -0.00073
Br3 -0.00033 0.00072 -0.00225
Br4 0.00225 0.00021 0.00214
Br5 0.00366 -0.00412 0.00259
Br6 0.00189 0.00025 0.00218
Br7 -0.00239 -0.00401 0.00007
Br8 0.00058 -0.00006 -0.00120
Br9 -0.00118 0.00002 0.00235
Br10 0.00055 -0.00015 -0.00050
Br11 -0.00089 -0.00229 0.00001
Br12 -0.00033 0.00016 -0.00084
Br13 0.00009 -0.00060 -0.00015
Br14 -0.00044 0.00046 0.00039
Br15 0.00065 -0.00032 0.00155
Br16 0.00019 -0.00006 -0.00071
Br17 -0.00144 0.00237 0.00031
Br18 -0.00681 0.00001 0.00019
Br19 0.00236 -0.00001 0.00084
Br20 0.00148 0.00256 -0.00002
Br21 0.00098 -0.00106 -0.00270
Br22 0.00125 -0.00274 0.00027
Br23 -0.00153 -0.00231 0.00014
Br24 -0.00024 0.00046 -0.00049
Br25 0.00128 0.00088 0.00058
Br26 0.00135 -0.00051 -0.00154
Br27 -0.00132 -0.00017 -0.00175
Br28 -0.07941 0.00030 -0.08795
Br29 -0.00161 0.00230 -0.00014
Br30 0.00057 0.00036 -0.00113
Br31 -0.00059 0.00076 -0.00016
Br32 0.00152 0.00166 0.00022
Br33 -0.00163 0.00061 0.00191
Br34 -0.00030 -0.00016 -0.00035
Br35 0.00304 0.00238 0.00177
Br36 0.00106 0.00015 0.00150
Sn1 -0.00131 -0.00063 0.00190
Sn2 -0.00069 0.00005 0.00066
Pb1 -0.00005 0.00200 0.00102

Br28 moved by -0.01500 0.00000 0.00000; energy -139556.111981
Ti1 0.00063 0.00045 0.00001
Ti2 0.00001 -0.00321 -0.00052
Ti3 -0.07141 0.00291 -0.07829
Ti4 -0.00197 -0.00174 0.00128
Ti5 0.00267 0.00281 -0.00045
Ti6 -0.00091 0.00000 0.00000
Br1 0.00076 -0.00048 -0.00076
Br2 -0.00020 -0.00035 0.00011
Br3 -0.00178 -0.00067 -0.00113
Br4 0.00203 0.00012 0.00173
Br5 -0.00594 0.00585 -0.00118
Br6 0.00164 0.00004 0.00164
Br7 -0.00194 -0.00362 0.00015
Br8 -0.00108 -0.00091 -0.00070
Br9 -0.00031 0.00013 0.00105
Br10 0.00030 0.00036 -0.00056
Br11 -0.00177 -0.00141 0.00091
Br12 -0.00096 0.00014 -0.00112
Br13 -0.00261 0.00217 0.00053
Br14 -0.00025 0.00055 -0.00014
Br15 0.00093 0.00021 0.00184
Br16 0.00064 -0.00009 -0.00148
Br17 -0.00105 0.00184 0.00027
Br18 0.01009 -0.00098 -0.00573
Br19 -0.00134 0.00113 -0.00131
Br20 0.00247 0.00348 0.00004
Br21 -0.00099 0.00009 0.00182
Br22 0.00097 -0.00230 0.00015
Br23 -0.00178 -0.00265 0.00009
Br24 -0.00029 0.00093 -0.00111
Br25 -0.00243 -0.00034 -0.00183
Br26 0.00059 -0.00053 -0.00085
Br27 -0.00078 -0.00036 -0.00096
Br28 0.08017 -0.00050 0.08717
Br29 -0.00112 0.00157 -0.00030
Br30 0.00132 -0.00037 -0.00191
Br31 -0.00040 0.00131 -0.00063
Br32 0.00240 0.00302 -0.00050
Br33 -0.00164 0.00063 0.00194
Br34 -0.00095 0.00062 0.00017
Br35 -0.00728 -0.00731 -0.00262
Br36 0.00055 -0.00011 0.00104
Sn1 0.00208 -0.00072 0.00155
Sn2 -0.00082 -0.00143 0.00239
Pb1 0.00175 -0.00023 -0.00177

Br28 moved by 0.00630 0.01361 0.00000; energy -139556.112389
Ti1 0.00088 -0.00051 -0.00108
Ti2 0.00067 -0.00263 0.00005
Ti3 0.02893 0.01357 0.03471
Ti4 -0.00019 0.00016 -0.00073
Ti5 0.00162 0.00371 -0.00035
Ti6 0.00003 -0.00059 -0.00115
Br1 0.00096 -0.00064 -0.00073
Br2 -0.00011 -0.00026 -0.00049
Br3 -0.00011 0.00091 -0.00264
Br4 0.00225 0.00014 0.00205
Br5 -0.00105 -0.00284 -0.00273
Br6 0.00186 0.00015 0.00204
Br7 -0.00216 -0.00382 0.00009
Br8 0.00027 -0.00014 -0.00118
Br9 -0.00092 0.00004 0.00192
Br10 0.00043 0.00009 -0.00052
Br11 -0.00159 -0.00159 0.00057
Br12 -0.00052 0.00021 -0.00093
Br13 -0.00143 0.00088 0.00039
Br14 -0.00037 0.00049 0.00021
Br15 0.00074 -0.00021 0.00158
Br16 0.00031 -0.00007 -0.00092
Br17 -0.00139 0.00229 0.00031
Br18 -0.00157 -0.00036 -0.00134
Br19 0.00071 0.00097 -0.00027
Br20 0.00211 0.00446 0.00006
Br21 0.00108 -0.00059 -0.00242
Br22 0.00113 -0.00261 0.00030
Br23 -0.00158 -0.00237 0.00013
Br24 -0.00029 0.00053 -0.00065
Br25 0.00079 0.00125 0.00047
Br26 0.00111 -0.00050 -0.00130
Br27 -0.00108 -0.00022 -0.00134
Br28 -0.03203 -0.01513 -0.03391
Br29 -0.00148 0.00207 -0.00017
Br30 0.00037 0.00177 -0.00086
Br31 -0.00051 0.00092 -0.00032
Br32 0.00177 0.00206 0.00009
Br33 -0.00158 0.00058 0.00180
Br34 -0.00049 -0.00010 -0.00036
Br35 0.00207 -0.00214 0.00469
Br36 0.00081 0.00006 0.00125
Sn1 -0.00027 -0.00119 0.00183
Sn2 -0.00072 -0.00041 0.00125
Pb1 0.00052 0.00162 0.00061

Br28 moved by -0.00630 -0.01361 0.00000; energy -139556.112377
Ti1 0.00082 0.00012 -0.00029
Ti2 0.00061 -0.00264 -0.00019
Ti3 -0.02909 -0.01045 -0.03154
Ti4 -0.00163 -0.00109 0.00052
Ti5 0.00205 0.00368 -0.00063
Ti6 -0.00058 -0.00077 -0.00012
Br1 0.00084 -0.00058 -0.00072
Br2 -0.00015 -0.00044 -0.00014
Br3 -0.00200 -0.00086 -0.00078
Br4 0.00202 0.00020 0.00180
Br5 -0.00129 0.00463 0.00405
Br6 0.00167 0.00014 0.00179
Br7 -0.00218 -0.00381 0.00012
Br8 -0.00077 -0.00083 -0.00073
Br9 -0.00057 0.00011 0.00146
Br10 0.00043 0.00012 -0.00054
Br11 -0.00109 -0.00211 0.00036
Br12 -0.00077 0.00010 -0.00103
Br13 -0.00104 0.00064 -0.00004
Br14 -0.00032 0.00053 0.00004
Br15 0.00084 0.00010 0.00180
Br16 0.00052 -0.00008 -0.00128
Br17 -0.00109 0.00191 0.00027
Br18 0.00497 -0.00060 -0.00424
Br19 0.00036 0.00012 -0.00016
Br20 0.00183 0.00166 -0.00003
Br21 -0.00110 -0.00039 0.00155
Br22 0.00109 -0.00243 0.00013
Br23 -0.00173 -0.00259 0.00010
Br24 -0.00024 0.00085 -0.00095
Br25 -0.00196 -0.00071 -0.00173
Br26 0.00083 -0.00054 -0.00110
Br27 -0.00101 -0.00031 -0.00137
Br28 0.03423 0.01532 0.03677
Br29 -0.00125 0.00179 -0.00027
Br30 0.00153 -0.00190 -0.00219
Br31 -0.00048 0.00115 -0.00047
Br32 0.00216 0.00262 -0.00036
Br33 -0.00170 0.00065 0.00205
Br34 -0.00076 0.00055 0.00018
Br35 -0.00624 -0.00281 -0.00547
Br36 0.00080 -0.00002 0.00131
Sn1 0.00105 -0.00016 0.00162
Sn2 -0.00079 -0.00098 0.00181
Pb1 0.00117 0.00015 -0.00135

Br28 moved by 0.00630 0.00013 0.01361; energy -139556.111109
Ti1 0.00120 -0.00124 -0.00204
Ti2 0.00170 -0.00172 0.00075
Ti3 0.10916 0.00043 0.15861
Ti4 -0.00046 0.00060 -0.00242
Ti5 0.00067 0.00486 -0.00030
Ti6 -0.00003 -0.00210 -0.00149
Br1 0.00106 -0.00083 -0.00062
Br2 0.00026 -0.00034 -0.00085
Br3 -0.00127 -0.00040 -0.00004
Br4 0.00242 0.00020 0.00236
Br5 0.00511 -0.00891 -0.00053
Br6 0.00203 0.00024 0.00240
Br7 -0.00246 -0.00409 0.00006
Br8 0.00058 -0.00021 -0.00112
Br9 -0.00145 0.00001 0.00282
Br10 0.00065 -0.00030 -0.00047
Br11 -0.00156 -0.00080 0.00071
Br12 0.00006 0.00016 -0.00059
Br13 -0.00064 -0.00016 0.00066
Br14 -0.00050 0.00042 0.00063
Br15 0.00070 -0.00033 0.00154
Br16 0.00000 -0.00005 -0.00036
Br17 -0.00159 0.00264 0.00031
Br18 -0.00432 -0.00031 0.00686
Br19 0.00310 0.00011 0.00114
Br20 0.00106 0.00232 -0.00003
Br21 -0.00045 -0.00192 -0.00132
Br22 0.00138 -0.00287 0.00026
Br23 -0.00146 -0.00222 0.00015
Br24 -0.00020 0.00038 -0.00028
Br25 0.00198 0.00086 0.00084
Br26 0.00148 -0.00048 -0.00168
Br27 -0.00153 -0.00004 -0.00207
Br28 -0.11567 0.00137 -0.16820
Br29 -0.00174 0.00256 -0.00011
Br30 0.00044 0.00060 -0.00111
Br31 -0.00062 0.00053 -0.00002
Br32 0.00140 0.00165 0.00127
Br33 -0.00161 0.00064 0.00188
Br34 -0.00016 -0.00025 -0.00039
Br35 0.00453 0.00699 -0.00133
Br36 0.00110 0.00021 0.00144
Sn1 -0.00303 -0.00071 0.00147
Sn2 -0.00062 0.00052 -0.00005
Pb1 -0.00069 0.00203 0.00126

Br28 moved by -0.00630 -0.00013 -0.01361; energy -139556.111118
Ti1 0.00049 0.00084 0.00067
Ti2 -0.00041 -0.00356 -0.00089
Ti3 -0.10161 0.00297 -0.14558
Ti4 -0.00137 -0.00153 0.00221
Ti5 0.00298 0.00256 -0.00069
Ti6 -0.00050 0.00075 0.00019
Br1 0.00074 -0.00039 -0.00084
Br2 -0.00052 -0.00035 0.00023
Br3 -0.00087 0.00042 -0.00333
Br4 0.00186 0.00013 0.00150
Br5 -0.00738 0.01050 0.00178
Br6 0.00150 0.00005 0.00143
Br7 -0.00189 -0.00355 0.00016
Br8 -0.00105 -0.00074 -0.00080
Br9 -0.00004 0.00014 0.00057
Br10 0.00020 0.00051 -0.00059
Br11 -0.00113 -0.00291 0.00022
Br12 -0.00135 0.00014 -0.00137
Br13 -0.00180 0.00165 -0.00032
Br14 -0.00019 0.00059 -0.00039
Br15 0.00087 0.00022 0.00184
Br16 0.00083 -0.00010 -0.00184
Br17 -0.00089 0.00156 0.00027
Br18 0.00760 -0.00066 -0.01222
Br19 -0.00210 0.00103 -0.00162
Br20 0.00287 0.00371 0.00005
Br21 0.00050 0.00095 0.00032
Br22 0.00084 -0.00216 0.00016
Br23 -0.00185 -0.00274 0.00007
Br24 -0.00034 0.00100 -0.00132
Br25 -0.00316 -0.00033 -0.00210
Br26 0.00047 -0.00056 -0.00072
Br27 -0.00056 -0.00049 -0.00065
Br28 0.11036 -0.00147 0.16145
Br29 -0.00099 0.00131 -0.00034
Br30 0.00143 -0.00062 -0.00190
Br31 -0.00037 0.00154 -0.00077
Br32 0.00253 0.00303 -0.00163
Br33 -0.00167 0.00060 0.00197
Br34 -0.00108 0.00069 0.00020
Br35 -0.00876 -0.01178 0.00033
Br36 0.00052 -0.00016 0.00113
Sn1 0.00381 -0.00064 0.00198
Sn2 -0.00089 -0.00189 0.00311
Pb1 0.00236 -0.00022 -0.00193

Br29 moved by 0.01500 0.00000 0.00000; energy -139556.111997
Ti1 0.06978 -0.07965 -0.00162
Ti2 0.00035 -0.00257 -0.00035
Ti3 0.00081 0.00270 0.00256
Ti4 -0.00232 -0.00019 0.00024
Ti5 0.00096 0.00365 0.00049
Ti6 -0.00015 0.00011 0.00000
Br1 0.00097 -0.00138 -0.00070
Br2 -0.00025 -0.00041 -0.00016
Br3 -0.00072 0.00006 -0.00129
Br4 0.00193 0.00009 0.00161
Br5 -0.00099 0.00056 0.00062
Br6 0.00660 -0.00193 0.00666
Br7 -0.00176 -0.00337 0.00013
Br8 -0.00052 -0.00084 -0.00091
Br9 -0.00041 0.00007 0.00104
Br10 0.00053 -0.00006 -0.00052
Br11 -0.00157 -0.00221 0.00046
Br12 0.00024 0.00101 -0.00179
Br13 -0.00097 0.00055 0.00032
Br14 -0.00061 0.00017 0.00016
Br15 0.00084 -0.00030 0.00182
Br16 0.00486 -0.00182 -0.00588
Br17 -0.00107 0.00175 0.00021
Br18 0.00251 0.00034 -0.00192
Br19 0.00030 0.00037 0.00037
Br20 0.00201 0.00311 0.00007
Br21 0.00019 -0.00076 -0.00060
Br22 0.00345 -0.00217 0.00158
Br23 -0.01015 -0.00481 0.00039
Br24 -0.00058 0.00038 -0.00080
Br25 -0.00053 0.00012 -0.00054
Br26 0.00260 0.00000 -0.00286
Br27 -0.00089 -0.00030 -0.00113
Br28 0.00073 -0.00012 0.00105
Br29 -0.07755 0.08454 -0.00053
Br30 0.00110 -0.00005 -0.00174
Br31 -0.00145 0.00046 -0.00040
Br32 0.00321 0.00241 0.00051
Br33 -0.00164 0.00066 0.00192
Br34 0.00010 -0.00101 0.00009
Br35 -0.00258 -0.00291 -0.00099
Br36 0.00054 0.00004 0.00102
Sn1 0.00100 -0.00002 0.00084
Sn2 0.00038 0.00118 0.00147
Pb1 0.00070 0.00260 -0.00090

Br29 moved by -0.01500 0.00000 0.00000; energy -139556.112033
Ti1 -0.06927 0.08247 0.00026
Ti2 0.00092 -0.00273 0.00020
Ti3 -0.00057 0.00083 0.00080
Ti4 0.00050 -0.00070 -0.00042
Ti5 0.00270 0.00375 -0.00145
Ti6 -0.00039 -0.00146 -0.00128
Br1 0.00083 0.00016 -0.00075
Br2 -0.00001 -0.00028 -0.00048
Br3 -0.00143 -0.00003 -0.00210
Br4 0.00235 0.00024 0.00224
Br5 -0.00135 0.00120 0.00071
Br6 -0.00313 0.00229 -0.00286
Br7 -0.00258 -0.00426 0.00008
Br8 0.00004 -0.00012 -0.00100
Br9 -0.00108 0.00009 0.00234
Br10 0.00032 0.00027 -0.00054
Br11 -0.00112 -0.00150 0.00046
Br12 -0.00156 -0.00072 -0.00017
Br13 -0.00149 0.00096 0.00004
Br14 -0.00008 0.00085 0.00009
Br15 0.00074 0.00018 0.00156
Br16 -0.00407 0.00174 0.00371
Br17 -0.00141 0.00246 0.00037
Br18 0.00082 -0.00133 -0.00360
Br19 0.00077 0.00072 -0.00083
Br20 0.00194 0.00295 -0.00005
Br21 -0.00017 -0.00022 -0.00033
Br22 -0.00115 -0.00284 -0.00110
Br23 0.00694 -0.00016 -0.00016
Br24 0.00004 0.00100 -0.00080
Br25 -0.00058 0.00046 -0.00067
Br26 -0.00061 -0.00101 0.00041
Br27 -0.00119 -0.00023 -0.00158
Br28 0.00122 -0.00010 0.00164
Br29 0.07587 -0.08401 0.00003
Br30 0.00079 0.00002 -0.00129
Br31 0.00046 0.00162 -0.00039
Br32 0.00074 0.00224 -0.00076
Br33 -0.00164 0.00057 0.00193
Br34 -0.00132 0.00142 -0.00027
Br35 -0.00172 -0.00205 0.00007
Br36 0.00107 0.00000 0.00153
Sn1 -0.00023 -0.00134 0.00266
Sn2 -0.00189 -0.00256 0.00158
Pb1 0.00097 -0.00079 0.00017

Br29 moved by 0.00630 0.01361 0.00000; energy -139556.112119
Ti1 -0.04409 0.08472 -0.00042
Ti2 0.00096 -0.00275 0.00022
Ti3 0.00050 0.00146 0.00084
Ti4 0.00089 0.00045 0.00029
Ti5 0.00238 0.00396 -0.00093
Ti6 -0.00038 -0.00155 -0.00124
Br1 0.00086 -0.00007 -0.00074
Br2 -0.00007 -0.00032 -0.00053
Br3 -0.00143 -0.00008 -0.00203
Br4 0.00232 0.00021 0.00225
Br5 -0.00139 0.00122 0.00065
Br6 -0.00081 -0.00229 -0.00373
Br7 -0.00239 -0.00407 0.00007
Br8 -0.00008 -0.00001 -0.00107
Br9 -0.00122 0.00008 0.00206
Br10 0.00031 0.00028 -0.00054
Br11 -0.00109 -0.00144 0.00047
Br12 0.00101 0.00154 -0.00283
Br13 -0.00134 0.00074 0.00009
Br14 -0.00025 0.00068 0.00013
Br15 0.00069 0.00022 0.00154
Br16 -0.00208 -0.00239 0.00475
Br17 -0.00145 0.00245 0.00031
Br18 0.00279 0.00060 -0.00072
Br19 0.00065 0.00047 -0.00074
Br20 0.00194 0.00296 -0.00007
Br21 -0.00012 -0.00023 -0.00036
Br22 0.00237 -0.00176 0.00084
Br23 -0.00273 0.00524 0.00019
Br24 -0.00011 0.00084 -0.00081
Br25 -0.00065 0.00046 -0.00065
Br26 0.00156 0.00027 -0.00146
Br27 -0.00122 -0.00028 -0.00154
Br28 0.00120 -0.00013 0.00168
Br29 0.04392 -0.09098 -0.00109
Br30 0.00081 0.00002 -0.00132
Br31 0.00012 0.00224 -0.00040
Br32 0.00102 0.00186 -0.00045
Br33 -0.00163 0.00059 0.00192
Br34 -0.00092 0.00109 -0.00052
Br35 -0.00193 -0.00239 -0.00010
Br36 0.00089 0.00001 0.00137
Sn1 0.00046 -0.00112 0.00293
Sn2 -0.00137 -0.00179 0.00153
Pb1 0.00111 -0.00095 0.00016

Br29 moved by -0.00630 -0.01361 0.00000; energy -139556.112086
Ti1 0.04379 -0.08373 -0.00094
Ti2 0.00030 -0.00254 -0.00037
Ti3 -0.00031 0.00206 0.00259
Ti4 -0.00266 -0.00142 -0.00047
Ti5 0.00130 0.00343 -0.00008
Ti6 -0.00016 0.00021 -0.00004
Br1 0.00095 -0.00117 -0.00071
Br2 -0.00019 -0.00037 -0.00009
Br3 -0.00073 0.00011 -0.00137
Br4 0.00196 0.00012 0.00161
Br5 -0.00094 0.00053 0.00068
Br6 0.00437 0.00254 0.00754
Br7 -0.00195 -0.00357 0.00014
Br8 -0.00041 -0.00095 -0.00084
Br9 -0.00027 0.00007 0.00133
Br10 0.00054 -0.00007 -0.00052
Br11 -0.00160 -0.00227 0.00046
Br12 -0.00237 -0.00128 0.00094
Br13 -0.00114 0.00079 0.00026
Br14 -0.00044 0.00033 0.00012
Br15 0.00089 -0.00033 0.00184
Br16 0.00294 0.00221 -0.00692
Br17 -0.00102 0.00175 0.00027
Br18 0.00054 -0.00161 -0.00489
Br19 0.00043 0.00063 0.00030
Br20 0.00201 0.00310 0.00010
Br21 0.00013 -0.00075 -0.00058
Br22 -0.00014 -0.00323 -0.00040
Br23 -0.00067 -0.00996 0.00004
Br24 -0.00042 0.00054 -0.00079
Br25 -0.00045 0.00011 -0.00056
Br26 0.00041 -0.00129 -0.00094
Br27 -0.00087 -0.00024 -0.00116
Br28 0.00074 -0.00009 0.00099
Br29 -0.04456 0.09342 0.00064
Br30 0.00108 -0.00005 -0.00171
Br31 -0.00112 -0.00023 -0.00039
Br32 0.00291 0.00283 0.00017
Br33 -0.00164 0.00064 0.00193
Br34 -0.00032 -0.00066 0.00034
Br35 -0.00236 -0.00255 -0.00083
Br36 0.00073 0.00003 0.00120
Sn1 0.00028 -0.00024 0.00050
Sn2 -0.00014 0.00042 0.00152
Pb1 0.00057 0.00275 -0.00088

Br29 moved by 0.00630 0.00013 0.01361; energy -139556.112367
Ti1 0.02876 -0.03274 0.01137
Ti2 0.00048 -0.00260 -0.00033
Ti3 0.00039 0.00192 0.00256
Ti4 -0.00105 0.00031 0.00013
Ti5 0.00165 0.00349 -0.00044
Ti6 -0.00018 -0.00044 -0.00045
Br1 0.00094 -0.00093 -0.00068
Br2 -0.00020 -0.00040 -0.00022
Br3 -0.00089 0.00002 -0.00151
Br4 0.00207 0.00015 0.00181
Br5 -0.00118 0.00082 0.00061
Br6 0.00536 -0.00481 0.00197
Br7 -0.00202 -0.00367 0.00014
Br8 -0.00041 -0.00062 -0.00095
Br9 -0.00063 0.00006 0.00147
Br10 0.00048 0.00003 -0.00052
Br11 -0.00142 -0.00199 0.00046
Br12 -0.00122 -0.00019 -0.00060
Br13 -0.00126 0.00082 0.00022
Br14 -0.00042 0.00036 0.00012
Br15 0.00083 -0.00015 0.00176
Br16 0.00066 0.00304 -0.00475
Br17 -0.00121 0.00196 0.00021
Br18 0.00280 0.00042 -0.00166
Br19 0.00027 0.00020 0.00238
Br20 0.00198 0.00308 0.00001
Br21 0.00009 -0.00060 -0.00053
Br22 0.00328 -0.00226 0.00137
Br23 -0.00488 -0.00338 -0.00001
Br24 -0.00042 0.00058 -0.00083
Br25 -0.00050 0.00018 -0.00061
Br26 0.00079 -0.00073 -0.00109
Br27 -0.00093 -0.00022 -0.00124
Br28 0.00095 -0.00010 0.00130
Br29 -0.03328 0.03550 -0.01711
Br30 0.00097 -0.00003 -0.00156
Br31 -0.00088 0.00080 -0.00046
Br32 0.00271 0.00191 0.00047
Br33 -0.00166 0.00063 0.00197
Br34 -0.00070 -0.00009 0.00026
Br35 -0.00193 -0.00211 0.00129
Br36 0.00079 0.00003 0.00124
Sn1 0.00065 -0.00007 0.00138
Sn2 -0.00030 0.00008 0.00159
Pb1 0.00065 0.00177 -0.00051

Br29 moved by -0.00630 -0.00013 -0.01361; energy -139556.112392
Ti1 -0.02663 0.03201 -0.01233
Ti2 0.00078 -0.00269 0.00018
Ti3 -0.00019 0.00158 0.00081
Ti4 -0.00075 -0.00121 -0.00032
Ti5 0.00201 0.00390 -0.00054
Ti6 -0.00036 -0.00091 -0.00083
Br1 0.00086 -0.00030 -0.00077
Br2 -0.00006 -0.00030 -0.00040
Br3 -0.00126 0.00001 -0.00188
Br4 0.00220 0.00018 0.00204
Br5 -0.00116 0.00094 0.00073
Br6 -0.00196 0.00524 0.00184
Br7 -0.00232 -0.00396 0.00008
Br8 -0.00007 -0.00034 -0.00096
Br9 -0.00085 0.00009 0.00191
Br10 0.00037 0.00019 -0.00053
Br11 -0.00126 -0.00173 0.00047
Br12 -0.00008 0.00049 -0.00136
Br13 -0.00121 0.00070 0.00014
Br14 -0.00028 0.00065 0.00013
Br15 0.00074 0.00004 0.00162
Br16 0.00016 -0.00319 0.00253
Br17 -0.00127 0.00224 0.00037
Br18 0.00053 -0.00142 -0.00389
Br19 0.00080 0.00088 -0.00270
Br20 0.00197 0.00298 0.00002
Br21 -0.00008 -0.00038 -0.00040
Br22 -0.00098 -0.00275 -0.00090
Br23 0.00155 -0.00162 0.00022
Br24 -0.00012 0.00080 -0.00077
Br25 -0.00060 0.00039 -0.00060
Br26 0.00116 -0.00031 -0.00130
Br27 -0.00116 -0.00031 -0.00147
Br28 0.00100 -0.00012 0.00138
Br29 0.03021 -0.03136 0.01627
Br30 0.00091 -0.00001 -0.00147
Br31 -0.00011 0.00127 -0.00033
Br32 0.00124 0.00273 -0.00072
Br33 -0.00161 0.00061 0.00188
Br34 -0.00054 0.00052 -0.00043
Br35 -0.00237 -0.00284 -0.00230
Br36 0.00082 0.00001 0.00131
Sn1 0.00011 -0.00127 0.00206
Sn2 -0.00120 -0.00144 0.00146
Pb1 0.00102 0.00003 -0.00022

Br30 moved by 0.01500 0.00000 0.00000; energy -139556.112028
Ti1 0.00096 0.00044 0.00010
Ti2 -0.00078 -0.00230 0.00026
Ti3 0.00072 0.00266 0.00256
Ti4 -0.00121 -0.00072 0.00002
Ti5 0.00243 0.00287 0.00025
Ti6 0.06951 -0.00212 -0.08265
Br1 0.00063 -0.00058 -0.00107
Br2 0.00016 -0.00031 -0.00034
Br3 -0.00104 0.00007 -0.00163
Br4 -0.00659 0.00045 -0.00034
Br5 -0.00030 0.00171 0.00150
Br6 0.00153 0.00014 0.00155
Br7 -0.00134 -0.00464 0.00092
Br8 -0.00020 -0.00035 -0.00119
Br9 -0.00061 0.00008 0.00151
Br10 0.00078 -0.00055 -0.00053
Br11 0.00352 0.00291 -0.00176
Br12 0.00002 -0.00004 -0.00048
Br13 -0.00143 0.00101 0.00015
Br14 -0.00026 0.00053 -0.00063
Br15 0.00052 -0.00002 0.00137
Br16 0.00060 -0.00016 -0.00146
Br17 0.00338 -0.00272 -0.00164
Br18 0.00186 -0.00053 -0.00307
Br19 0.00037 0.00029 -0.00022
Br20 0.00234 0.00343 0.00005
Br21 0.00067 -0.00035 -0.00166
Br22 0.00112 -0.00254 0.00025
Br23 -0.00186 -0.00278 0.00004
Br24 -0.00119 0.00068 -0.00137
Br25 0.00083 -0.00149 -0.00083
Br26 0.00111 -0.00047 -0.00144
Br27 0.00015 0.00036 -0.00129
Br28 0.00060 -0.00058 0.00097
Br29 -0.00121 0.00171 -0.00026
Br30 -0.07607 0.00051 0.08424
Br31 -0.00078 0.00104 -0.00069
Br32 0.00211 0.00255 -0.00018
Br33 0.00072 0.00196 0.00218
Br34 -0.00047 0.00010 -0.00034
Br35 -0.00237 -0.00277 -0.00048
Br36 0.00048 0.00043 0.00097
Sn1 -0.00050 0.00049 0.00202
Sn2 0.00033 -0.00074 0.00336
Pb1 0.00073 0.00039 0.00127

Br30 moved by -0.01500 0.00000 0.00000; energy -139556.112005
Ti1 0.00074 -0.00083 -0.00148
Ti2 0.00206 -0.00300 -0.00042
Ti3 -0.00054 0.00091 0.00085
Ti4 -0.00059 -0.00019 -0.00021
Ti5 0.00120 0.00448 -0.00123
Ti6 -0.06888 0.00073 0.07817
Br1 0.00117 -0.00064 -0.00038
Br2 -0.00043 -0.00038 -0.00028
Br3 -0.00111 -0.00004 -0.00176
Br4 0.01077 -0.00012 0.00421
Br5 -0.00200 0.00003 -0.00015
Br6 0.00199 0.00015 0.00228
Br7 -0.00297 -0.00299 -0.00069
Br8 -0.00029 -0.00061 -0.00072
Br9 -0.00088 0.00008 0.00188
Br10 0.00007 0.00078 -0.00053
Br11 -0.00615 -0.00659 0.00260
Br12 -0.00133 0.00035 -0.00148
Br13 -0.00105 0.00052 0.00020
Br14 -0.00042 0.00049 0.00088
Br15 0.00105 -0.00010 0.00202
Br16 0.00023 0.00001 -0.00073
Br17 -0.00581 0.00690 0.00215
Br18 0.00152 -0.00044 -0.00247
Br19 0.00071 0.00081 -0.00021
Br20 0.00160 0.00262 -0.00003
Br21 -0.00068 -0.00063 0.00076
Br22 0.00110 -0.00250 0.00017
Br23 -0.00145 -0.00217 0.00019
Br24 0.00066 0.00070 -0.00025
Br25 -0.00197 0.00212 -0.00039
Br26 0.00084 -0.00057 -0.00096
Br27 -0.00228 -0.00092 -0.00140
Br28 0.00135 0.00035 0.00171
Br29 -0.00152 0.00216 -0.00019
Br30 0.07693 -0.00047 -0.08395
Br31 -0.00020 0.00103 -0.00011
Br32 0.00180 0.00211 -0.00010
Br33 -0.00407 -0.00079 0.00164
Br34 -0.00078 0.00035 0.00016
Br35 -0.00193 -0.00220 -0.00045
Br36 0.00114 -0.00037 0.00159
Sn1 0.00126 -0.00187 0.00141
Sn2 -0.00186 -0.00064 -0.00030
Pb1 0.00097 0.00140 -0.00200

Br30 moved by 0.00630 0.01361 0.00000; energy -139556.112386
Ti1 0.00093 -0.00001 -0.00045
Ti2 0.00048 -0.00241 0.00073
Ti3 0.00043 0.00262 0.00190
Ti4 -0.00105 -0.00071 -0.00003
Ti5 0.00199 0.00380 -0.00002
Ti6 0.02749 0.01087 -0.03322
Br1 0.00083 -0.00062 -0.00087
Br2 -0.00011 -0.00031 -0.00024
Br3 -0.00108 0.00001 -0.00166
Br4 -0.00113 0.00003 0.00103
Br5 0.00000 0.00205 0.00162
Br6 0.00168 0.00014 0.00179
Br7 -0.00254 -0.00340 -0.00012
Br8 -0.00020 -0.00041 -0.00106
Br9 -0.00069 0.00008 0.00161
Br10 0.00055 -0.00013 -0.00054
Br11 0.00247 -0.00180 -0.00469
Br12 -0.00049 0.00018 -0.00088
Br13 -0.00138 0.00093 0.00015
Br14 -0.00030 0.00055 -0.00019
Br15 0.00062 -0.00005 0.00156
Br16 0.00045 -0.00015 -0.00124
Br17 -0.00105 -0.00148 0.00349
Br18 0.00168 -0.00054 -0.00283
Br19 0.00051 0.00048 -0.00020
Br20 0.00217 0.00321 0.00001
Br21 -0.00007 -0.00015 -0.00077
Br22 0.00108 -0.00247 0.00022
Br23 -0.00172 -0.00259 0.00009
Br24 -0.00064 0.00062 -0.00103
Br25 -0.00092 0.00061 -0.00101
Br26 0.00111 -0.00055 -0.00135
Br27 -0.00034 0.00032 -0.00178
Br28 0.00114 0.00141 0.00162
Br29 -0.00133 0.00189 -0.00023
Br30 -0.03060 -0.01624 0.03269
Br31 -0.00063 0.00101 -0.00050
Br32 0.00207 0.00244 -0.00010
Br33 0.00051 0.00174 0.00210
Br34 -0.00054 0.00016 -0.00020
Br35 -0.00218 -0.00253 -0.00046
Br36 0.00031 0.00199 0.00069
Sn1 0.00014 -0.00066 0.00157
Sn2 -0.00033 -0.00062 0.00228
Pb1 0.00067 0.00074 0.00051

Br30 moved by -0.00630 -0.01361 0.00000; energy -139556.112372
Ti1 0.00076 -0.00039 -0.00093
Ti2 0.00078 -0.00289 -0.00089
Ti3 -0.00020 0.00096 0.00154
Ti4 -0.00075 -0.00020 -0.00016
Ti5 0.00167 0.00359 -0.00097
Ti6 -0.02845 -0.01263 0.03226
Br1 0.00098 -0.00060 -0.00058
Br2 -0.00015 -0.00039 -0.00039
Br3 -0.00108 0.00002 -0.00174
Br4 0.00542 0.00032 0.00286
Br5 -0.00228 -0.00027 -0.00025
Br6 0.00184 0.00015 0.00205
Br7 -0.00179 -0.00423 0.00034
Br8 -0.00028 -0.00055 -0.00085
Br9 -0.00081 0.00007 0.00178
Br10 0.00030 0.00035 -0.00052
Br11 -0.00503 -0.00190 0.00547
Br12 -0.00080 0.00012 -0.00107
Br13 -0.00109 0.00058 0.00020
Br14 -0.00038 0.00046 0.00044
Br15 0.00095 -0.00006 0.00183
Br16 0.00038 0.00001 -0.00095
Br17 -0.00142 0.00571 -0.00291
Br18 0.00170 -0.00043 -0.00271
Br19 0.00057 0.00062 -0.00023
Br20 0.00178 0.00284 0.00002
Br21 0.00007 -0.00084 -0.00015
Br22 0.00114 -0.00257 0.00020
Br23 -0.00159 -0.00237 0.00013
Br24 0.00011 0.00076 -0.00057
Br25 -0.00018 -0.00004 -0.00019
Br26 0.00083 -0.00049 -0.00104
Br27 -0.00179 -0.00087 -0.00091
Br28 0.00080 -0.00156 0.00105
Br29 -0.00140 0.00198 -0.00021
Br30 0.03281 0.01662 -0.03600
Br31 -0.00035 0.00107 -0.00029
Br32 0.00184 0.00221 -0.00018
Br33 -0.00386 -0.00054 0.00172
Br34 -0.00070 0.00028 0.00002
Br35 -0.00212 -0.00243 -0.00047
Br36 0.00132 -0.00204 0.00188
Sn1 0.00061 -0.00069 0.00188
Sn2 -0.00120 -0.00076 0.00076
Pb1 0.00103 0.00105 -0.00124

Br30 moved by 0.00630 0.00013 0.01361; energy -139556.112085
Ti1 0.00076 -0.00079 -0.00157
Ti2 0.00240 -0.00227 0.00090
Ti3 0.00055 0.00085 0.00144
Ti4 -0.00057 -0.00017 -0.00022
Ti5 0.00225 0.00462 -0.00073
Ti6 -0.04326 0.00016 0.08327
Br1 0.00101 -0.00061 -0.00055
Br2 -0.00032 -0.00046 -0.00044
Br3 -0.00111 -0.00006 -0.00176
Br4 0.00107 0.00036 0.00935
Br5 -0.00004 0.00308 0.00178
Br6 0.00201 0.00015 0.00232
Br7 -0.00107 -0.00588 0.00124
Br8 -0.00034 -0.00063 -0.00067
Br9 -0.00087 0.00007 0.00188
Br10 -0.00005 0.00047 -0.00053
Br11 -0.00388 -0.00749 -0.00190
Br12 -0.00079 0.00010 -0.00108
Br13 -0.00103 0.00043 0.00017
Br14 -0.00040 0.00049 0.00067
Br15 0.00094 -0.00018 0.00215
Br16 0.00019 -0.00005 -0.00074
Br17 -0.00375 0.00784 -0.00210
Br18 0.00146 -0.00049 -0.00242
Br19 0.00066 0.00063 -0.00028
Br20 0.00163 0.00271 -0.00008
Br21 -0.00029 -0.00091 0.00043
Br22 0.00111 -0.00251 0.00019
Br23 -0.00149 -0.00218 0.00016
Br24 0.00035 0.00070 0.00043
Br25 0.00022 -0.00040 0.00022
Br26 0.00075 -0.00051 -0.00089
Br27 -0.00201 -0.00058 -0.00185
Br28 0.00117 0.00021 0.00141
Br29 -0.00150 0.00213 -0.00019
Br30 0.04410 -0.00095 -0.09347
Br31 -0.00035 0.00103 -0.00027
Br32 0.00178 0.00214 -0.00015
Br33 -0.00035 0.00126 0.00262
Br34 -0.00074 0.00032 0.00015
Br35 -0.00192 -0.00213 -0.00049
Br36 0.00097 -0.00027 0.00128
Sn1 0.00095 -0.00095 0.00210
Sn2 -0.00137 -0.00068 0.00043
Pb1 0.00112 0.00143 -0.00222

Br30 moved by -0.00630 -0.00013 -0.01361; energy -139556.112113
Ti1 0.00094 0.00039 0.00018
Ti2 -0.00115 -0.00303 -0.00098
Ti3 -0.00032 0.00266 0.00198
Ti4 -0.00122 -0.00074 0.00003
Ti5 0.00143 0.00279 -0.00024
Ti6 0.04472 -0.00153 -0.08596
Br1 0.00080 -0.00061 -0.00090
Br2 0.00006 -0.00023 -0.00019
Br3 -0.00104 0.00009 -0.00164
Br4 0.00330 -0.00003 -0.00572
Br5 -0.00225 -0.00125 -0.00041
Br6 0.00152 0.00014 0.00151
Br7 -0.00323 -0.00183 -0.00099
Br8 -0.00015 -0.00033 -0.00124
Br9 -0.00062 0.00008 0.00151
Br10 0.00091 -0.00026 -0.00053
Br11 0.00115 0.00380 0.00286
Br12 -0.00050 0.00019 -0.00087
Br13 -0.00144 0.00108 0.00018
Br14 -0.00029 0.00052 -0.00041
Br15 0.00064 0.00006 0.00123
Br16 0.00064 -0.00010 -0.00145
Br17 0.00123 -0.00366 0.00272
Br18 0.00192 -0.00048 -0.00311
Br19 0.00042 0.00046 -0.00015
Br20 0.00233 0.00335 0.00010
Br21 0.00030 -0.00008 -0.00134
Br22 0.00111 -0.00252 0.00024
Br23 -0.00182 -0.00278 0.00007
Br24 -0.00087 0.00068 -0.00197
Br25 -0.00136 0.00099 -0.00145
Br26 0.00119 -0.00053 -0.00150
Br27 -0.00010 0.00005 -0.00089
Br28 0.00077 -0.00043 0.00125
Br29 -0.00122 0.00173 -0.00025
Br30 -0.04429 0.00094 0.09190
Br31 -0.00063 0.00104 -0.00052
Br32 0.00213 0.00252 -0.00013
Br33 -0.00293 -0.00005 0.00117
Br34 -0.00051 0.00013 -0.00034
Br35 -0.00237 -0.00282 -0.00045
Br36 0.00064 0.00032 0.00126
Sn1 -0.00023 -0.00036 0.00136
Sn2 -0.00016 -0.00070 0.00260
Pb1 0.00057 0.00036 0.00148

Br31 moved by 0.01500 0.00000 0.00000; energy -139556.112057
Ti1 0.00157 -0.00178 -0.00071
Ti2 0.00054 -0.00278 -0.00006
Ti3 0.00096 0.00119 0.00218
Ti4 -0.00086 -0.00104 -0.00004
Ti5 0.00199 0.00328 -0.00076
Ti6 -0.00138 -0.00052 -0.00185
Br1 -0.00037 -0.00160 -0.00082
Br2 -0.00026 -0.00030 -0.00020
Br3 -0.00105 0.00001 -0.00167
Br4 0.00387 -0.00041 0.00384
Br5 -0.00137 0.00108 0.00054
Br6 0.00159 0.00020 0.00170
Br7 -0.00212 -0.00366 0.00014
Br8 0.00262 -0.00193 -0.00291
Br9 -0.00072 0.00010 0.00163
Br10 0.00040 0.00010 -0.00064
Br11 -0.00108 -0.00156 0.00038
Br12 0.00078 -0.00134 -0.00254
Br13 -0.00135 0.00093 0.00017
Br14 0.00322 0.00468 -0.00288
Br15 0.00086 0.00015 0.00192
Br16 0.00023 -0.00003 -0.00087
Br17 -0.00055 0.00161 0.00015
Br18 0.00254 -0.00149 -0.00135
Br19 0.00050 0.00062 -0.00017
Br20 0.00207 0.00317 0.00000
Br21 0.00022 -0.00054 -0.00056
Br22 0.00083 -0.00227 0.00021
Br23 -0.00133 -0.00185 0.00009
Br24 0.00328 0.00498 0.00243
Br25 -0.00090 0.00042 -0.00029
Br26 0.00084 -0.00046 -0.00107
Br27 -0.00089 -0.00029 -0.00119
Br28 0.00088 -0.00008 0.00125
Br29 -0.00232 0.00306 -0.00021
Br30 0.00065 -0.00003 -0.00122
Br31 -0.07057 -0.07247 -0.00017
Br32 0.00265 0.00299 0.00018
Br33 -0.00166 0.00064 0.00189
Br34 0.00068 0.00122 -0.00074
Br35 -0.00212 -0.00242 -0.00051
Br36 0.00087 0.00005 0.00136
Sn1 0.00135 -0.00115 0.00120
Sn2 0.05584 0.06960 0.00249
Pb1 -0.00100 -0.00001 -0.00032

Br31 moved by -0.01500 0.00000 0.00000; energy -139556.112066
Ti1 0.00013 0.00139 -0.00067
Ti2 0.00072 -0.00252 -0.00008
Ti3 -0.00074 0.00236 0.00120
Ti4 -0.00095 0.00012 -0.00014
Ti5 0.00167 0.00411 -0.00022
Ti6 0.00083 -0.00084 0.00056
Br1 0.00218 0.00040 -0.00063
Br2 0.00000 -0.00039 -0.00043
Br3 -0.00110 0.00001 -0.00173
Br4 0.00044 0.00071 0.00005
Br5 -0.00097 0.00067 0.00081
Br6 0.00193 0.00009 0.00212
Br7 -0.00222 -0.00397 0.00007
Br8 -0.00305 0.00092 0.00094
Br9 -0.00077 0.00006 0.00175
Br10 0.00045 0.00011 -0.00042
Br11 -0.00160 -0.00214 0.00055
Br12 -0.00212 0.00168 0.00062
Br13 -0.00112 0.00059 0.00018
Br14 -0.00399 -0.00375 0.00322
Br15 0.00072 -0.00026 0.00146
Br16 0.00059 -0.00011 -0.00133
Br17 -0.00192 0.00259 0.00043
Br18 0.00080 0.00055 -0.00420
Br19 0.00057 0.00047 -0.00026
Br20 0.00188 0.00289 0.00002
Br21 -0.00022 -0.00044 -0.00036
Br22 0.00139 -0.00276 0.00021
Br23 -0.00198 -0.00311 0.00014
Br24 -0.00389 -0.00368 -0.00412
Br25 -0.00021 0.00016 -0.00094
Br26 0.00110 -0.00058 -0.00132
Br27 -0.00120 -0.00024 -0.00152
Br28 0.00107 -0.00014 0.00143
Br29 -0.00041 0.00080 -0.00023
Br30 0.00123 0.00000 -0.00180
Br31 0.07057 0.07758 -0.00058
Br32 0.00129 0.00170 -0.00044
Br33 -0.00161 0.00060 0.00196
Br34 -0.00188 -0.00074 0.00053
Br35 -0.00218 -0.00255 -0.00042
Br36 0.00075 0.00000 0.00120
Sn1 -0.00059 -0.00019 0.00228
Sn2 -0.05831 -0.07392 0.00055
Pb1 0.00267 0.00179 -0.00040

Br31 moved by 0.00630 0.01361 0.00000; energy -139556.111310
Ti1 0.00180 -0.00193 -0.00070
Ti2 0.00016 -0.00275 0.00005
Ti3 0.00015 0.00102 0.00316
Ti4 -0.00140 -0.00245 0.00075
Ti5 0.00201 0.00265 -0.00123
Ti6 -0.00141 -0.00008 -0.00150
Br1 0.00097 0.00727 -0.00073
Br2 -0.00027 -0.00031 0.00004
Br3 -0.00113 0.00008 -0.00176
Br4 0.00244 0.00057 0.00254
Br5 -0.00141 0.00098 0.00038
Br6 0.00147 0.00019 0.00163
Br7 -0.00194 -0.00343 0.00017
Br8 -0.00011 -0.00066 -0.00127
Br9 -0.00032 0.00038 0.00110
Br10 0.00049 -0.00003 -0.00062
Br11 -0.00120 -0.00183 0.00035
Br12 -0.00147 0.00055 -0.00002
Br13 -0.00153 0.00125 0.00018
Br14 0.00406 0.00327 -0.00259
Br15 0.00100 0.00009 0.00184
Br16 0.00011 -0.00003 -0.00081
Br17 -0.00049 0.00156 0.00013
Br18 0.00136 -0.00021 -0.00373
Br19 0.00067 0.00085 -0.00014
Br20 0.00216 0.00330 0.00001
Br21 0.00025 -0.00074 -0.00057
Br22 0.00051 -0.00179 0.00019
Br23 -0.00135 -0.00186 0.00008
Br24 0.00421 0.00370 0.00218
Br25 -0.00082 0.00031 0.00018
Br26 0.00075 -0.00045 -0.00084
Br27 -0.00085 -0.00028 -0.00110
Br28 0.00069 -0.00010 0.00091
Br29 -0.00230 0.00392 -0.00022
Br30 0.00083 -0.00006 -0.00141
Br31 -0.09504 -0.14305 -0.00126
Br32 0.00330 0.00395 0.00011
Br33 -0.00149 0.00061 0.00178
Br34 0.00168 0.00138 -0.00143
Br35 -0.00186 -0.00208 -0.00047
Br36 0.00096 0.00006 0.00149
Sn1 0.00077 -0.00168 -0.00012
Sn2 0.08547 0.12621 0.00282
Pb1 -0.00191 0.00167 0.00044

Br31 moved by -0.00630 -0.01361 0.00000; energy -139556.111234
Ti1 -0.00009 0.00153 -0.00068
Ti2 0.00111 -0.00255 -0.00020
Ti3 0.00006 0.00254 0.00025
Ti4 -0.00041 0.00153 -0.00094
Ti5 0.00165 0.00474 0.00026
Ti6 0.00089 -0.00127 0.00024
Br1 0.00086 -0.00878 -0.00072
Br2 0.00001 -0.00039 -0.00067
Br3 -0.00102 -0.00006 -0.00163
Br4 0.00181 -0.00023 0.00129
Br5 -0.00091 0.00075 0.00096
Br6 0.00205 0.00010 0.00219
Br7 -0.00240 -0.00420 0.00004
Br8 -0.00042 -0.00029 -0.00062
Br9 -0.00117 -0.00023 0.00228
Br10 0.00036 0.00025 -0.00043
Br11 -0.00149 -0.00188 0.00058
Br12 0.00019 -0.00027 -0.00195
Br13 -0.00095 0.00026 0.00017
Br14 -0.00490 -0.00233 0.00295
Br15 0.00057 -0.00020 0.00153
Br16 0.00072 -0.00012 -0.00138
Br17 -0.00200 0.00265 0.00046
Br18 0.00202 -0.00078 -0.00178
Br19 0.00040 0.00023 -0.00029
Br20 0.00179 0.00276 0.00002
Br21 -0.00025 -0.00024 -0.00036
Br22 0.00170 -0.00324 0.00023
Br23 -0.00195 -0.00309 0.00014
Br24 -0.00488 -0.00240 -0.00390
Br25 -0.00029 0.00025 -0.00141
Br26 0.00120 -0.00059 -0.00156
Br27 -0.00124 -0.00025 -0.00160
Br28 0.00126 -0.00012 0.00177
Br29 -0.00044 0.00002 -0.00022
Br30 0.00106 0.00003 -0.00163
Br31 0.10056 0.15393 0.00055
Br32 0.00066 0.00075 -0.00036
Br33 -0.00179 0.00063 0.00207
Br34 -0.00285 -0.00089 0.00119
Br35 -0.00244 -0.00289 -0.00046
Br36 0.00066 -0.00002 0.00106
Sn1 -0.00002 0.00035 0.00357
Sn2 -0.09333 -0.13611 0.00016
Pb1 0.00361 0.00016 -0.00115

Br31 moved by 0.00630 0.00013 0.01361; energy -139556.112371
Ti1 0.00115 -0.00091 -0.00056
Ti2 0.00043 -0.00248 -0.00064
Ti3 0.00054 0.00214 0.00211
Ti4 -0.00057 -0.00003 -0.00012
Ti5 0.00191 0.00326 -0.00079
Ti6 -0.00053 -0.00091 -0.00171
Br1 0.00027 -0.00096 -0.00229
Br2 -0.00023 -0.00025 -0.00014
Br3 -0.00118 0.00001 -0.00180
Br4 0.00373 -0.00052 0.00359
Br5 -0.00072 0.00021 0.00285
Br6 0.00168 0.00014 0.00177
Br7 -0.00209 -0.00367 0.00009
Br8 -0.00073 -0.00040 -0.00091
Br9 -0.00081 0.00011 0.00178
Br10 0.00054 -0.00003 -0.00058
Br11 -0.00119 -0.00162 0.00045
Br12 -0.00138 0.00068 -0.00060
Br13 -0.00133 0.00093 0.00016
Br14 -0.00233 -0.00044 -0.00049
Br15 0.00098 -0.00016 0.00182
Br16 0.00034 -0.00003 -0.00107
Br17 -0.00113 0.00193 0.00034
Br18 0.00279 -0.00159 -0.00113
Br19 0.00062 0.00075 -0.00021
Br20 0.00201 0.00306 0.00003
Br21 0.00021 -0.00071 -0.00067
Br22 0.00115 -0.00257 0.00021
Br23 -0.00150 -0.00218 0.00015
Br24 0.00511 0.00555 0.00175
Br25 -0.00080 0.00090 0.00295
Br26 0.00085 -0.00046 -0.00108
Br27 -0.00076 -0.00029 -0.00093
Br28 0.00114 -0.00012 0.00157
Br29 -0.00178 0.00242 -0.00028
Br30 0.00056 0.00000 -0.00114
Br31 -0.03064 -0.03259 -0.01718
Br32 0.00217 0.00223 0.00026
Br33 -0.00177 0.00066 0.00208
Br34 0.00004 -0.00021 -0.00027
Br35 -0.00235 -0.00266 -0.00054
Br36 0.00089 0.00004 0.00142
Sn1 0.00080 -0.00181 0.00124
Sn2 0.02441 0.03072 0.00865
Pb1 -0.00051 0.00191 -0.00013

Br31 moved by -0.00630 -0.00013 -0.01361; energy -139556.112390
Ti1 0.00056 0.00050 -0.00081
Ti2 0.00084 -0.00282 0.00050
Ti3 -0.00033 0.00141 0.00125
Ti4 -0.00123 -0.00088 -0.00006
Ti5 0.00176 0.00413 -0.00019
Ti6 -0.00002 -0.00045 0.00041
Br1 0.00154 -0.00022 0.00084
Br2 -0.00003 -0.00044 -0.00049
Br3 -0.00097 0.00002 -0.00160
Br4 0.00060 0.00081 0.00031
Br5 -0.00162 0.00155 -0.00163
Br6 0.00184 0.00015 0.00206
Br7 -0.00225 -0.00396 0.00012
Br8 0.00024 -0.00055 -0.00100
Br9 -0.00068 0.00004 0.00160
Br10 0.00032 0.00024 -0.00048
Br11 -0.00150 -0.00208 0.00048
Br12 0.00010 -0.00038 -0.00136
Br13 -0.00115 0.00059 0.00019
Br14 0.00167 0.00147 0.00072
Br15 0.00059 0.00005 0.00156
Br16 0.00049 -0.00011 -0.00112
Br17 -0.00134 0.00226 0.00024
Br18 0.00054 0.00066 -0.00444
Br19 0.00045 0.00034 -0.00022
Br20 0.00194 0.00299 0.00000
Br21 -0.00020 -0.00027 -0.00026
Br22 0.00106 -0.00247 0.00021
Br23 -0.00181 -0.00277 0.00007
Br24 -0.00575 -0.00425 -0.00341
Br25 -0.00032 -0.00031 -0.00401
Br26 0.00109 -0.00058 -0.00131
Br27 -0.00133 -0.00024 -0.00178
Br28 0.00080 -0.00010 0.00111
Br29 -0.00096 0.00145 -0.00016
Br30 0.00133 -0.00003 -0.00188
Br31 0.02952 0.03458 0.01603
Br32 0.00176 0.00244 -0.00052
Br33 -0.00150 0.00058 0.00177
Br34 -0.00128 0.00065 0.00008
Br35 -0.00195 -0.00230 -0.00039
Br36 0.00073 0.00000 0.00114
Sn1 -0.00004 0.00044 0.00222
Sn2 -0.02570 -0.03205 -0.00517
Pb1 0.00218 -0.00010 -0.00059

Br32 moved by 0.01500 0.00000 0.00000; energy -139556.112037
Ti1 -0.00006 0.00079 -0.00026
Ti2 0.00082 -0.00342 -0.00068
Ti3 0.00066 0.00226 0.00228
Ti4 0.07022 0.08257 -0.00007
Ti5 0.00162 0.00353 -0.00016
Ti6 0.00077 -0.00210 0.00070
Br1 0.00063 -0.00014 -0.00080
Br2 0.00020 -0.00047 -0.00044
Br3 0.00363 0.00219 0.00301
Br4 0.00164 0.00051 0.00117
Br5 -0.00113 0.00082 0.00066
Br6 0.00204 0.00019 0.00216
Br7 -0.00205 -0.00362 0.00009
Br8 -0.00023 -0.00033 -0.00085
Br9 0.00392 0.00190 -0.00306
Br10 0.00019 0.00049 -0.00053
Br11 -0.00063 -0.00232 0.00114
Br12 -0.00043 0.00024 -0.00062
Br13 -0.00125 0.00075 0.00011
Br14 -0.00024 0.00076 -0.00004
Br15 0.00156 -0.00090 0.00105
Br16 0.00077 -0.00004 -0.00164
Br17 -0.00168 0.00280 0.00023
Br18 0.00183 -0.00047 -0.00303
Br19 0.00307 -0.00071 -0.00178
Br20 0.00214 0.00335 0.00010
Br21 -0.00010 -0.00043 -0.00025
Br22 -0.00734 0.00023 0.00024
Br23 -0.00192 -0.00265 0.00007
Br24 -0.00011 0.00094 -0.00066
Br25 0.00117 0.00095 -0.00148
Br26 0.00112 -0.00051 -0.00143
Br27 -0.00091 -0.00023 -0.00117
Br28 0.00053 -0.00012 0.00091
Br29 -0.00015 0.00034 0.00003
Br30 0.00110 0.00004 -0.00178
Br31 0.00018 0.00216 -0.00050
Br32 -0.07592 -0.08479 0.00101
Br33 -0.00187 0.00071 0.00226
Br34 -0.00097 0.00049 0.00077
Br35 -0.00240 -0.00287 -0.00038
Br36 0.00080 -0.00003 0.00123
Sn1 -0.00182 -0.00066 0.00181
Sn2 -0.00093 -0.00231 0.00197
Pb1 0.00152 0.00015 -0.00139

Br32 moved by -0.01500 0.00000 0.00000; energy -139556.111984
Ti1 0.00176 -0.00120 -0.00112
Ti2 0.00044 -0.00188 0.00054
Ti3 -0.00045 0.00128 0.00114
Ti4 -0.07084 -0.08025 -0.00015
Ti5 0.00205 0.00387 -0.00083
Ti6 -0.00135 0.00070 -0.00200
Br1 0.00117 -0.00108 -0.00065
Br2 -0.00047 -0.00022 -0.00018
Br3 -0.00573 -0.00209 -0.00638
Br4 0.00264 -0.00018 0.00270
Br5 -0.00120 0.00093 0.00068
Br6 0.00148 0.00011 0.00166
Br7 -0.00229 -0.00401 0.00012
Br8 -0.00025 -0.00062 -0.00106
Br9 -0.00536 -0.00168 0.00642
Br10 0.00067 -0.00028 -0.00053
Br11 -0.00202 -0.00137 -0.00020
Br12 -0.00087 0.00006 -0.00134
Br13 -0.00122 0.00077 0.00024
Br14 -0.00045 0.00025 0.00029
Br15 0.00004 0.00078 0.00233
Br16 0.00005 -0.00010 -0.00055
Br17 -0.00081 0.00142 0.00035
Br18 0.00155 -0.00050 -0.00250
Br19 -0.00206 0.00185 0.00140
Br20 0.00181 0.00271 -0.00008
Br21 0.00010 -0.00055 -0.00067
Br22 0.00946 -0.00528 0.00018
Br23 -0.00138 -0.00231 0.00015
Br24 -0.00043 0.00044 -0.00094
Br25 -0.00232 -0.00041 0.00031
Br26 0.00083 -0.00053 -0.00096
Br27 -0.00118 -0.00030 -0.00154
Br28 0.00141 -0.00010 0.00175
Br29 -0.00262 0.00357 -0.00049
Br30 0.00079 -0.00007 -0.00126
Br31 -0.00119 -0.00012 -0.00030
Br32 0.07877 0.08609 -0.00132
Br33 -0.00140 0.00052 0.00159
Br34 -0.00026 -0.00005 -0.00094
Br35 -0.00189 -0.00209 -0.00055
Br36 0.00082 0.00007 0.00133
Sn1 0.00260 -0.00069 0.00164
Sn2 -0.00058 0.00095 0.00108
Pb1 0.00014 0.00163 0.00063

Br32 moved by 0.00630 0.01361 0.00000; energy -139556.111143
Ti1 -0.00049 0.00115 -0.00001
Ti2 0.00095 -0.00408 -0.00112
Ti3 0.00105 0.00264 0.00261
Ti4 0.10650 0.15704 -0.00050
Ti5 0.00140 0.00337 0.00009
Ti6 0.00027 -0.00294 0.00055
Br1 0.00050 0.00031 -0.00091
Br2 0.00048 -0.00061 -0.00058
Br3 0.00524 -0.00072 0.00784
Br4 0.00151 0.00165 0.00106
Br5 -0.00109 0.00077 0.00068
Br6 0.00212 0.00022 0.00222
Br7 -0.00195 -0.00345 0.00008
Br8 -0.00016 -0.00021 -0.00078
Br9 0.00567 -0.00100 -0.00804
Br10 -0.00002 0.00082 -0.00053
Br11 -0.00149 -0.00024 0.00013
Br12 -0.00004 0.00025 -0.00051
Br13 -0.00127 0.00075 0.00002
Br14 -0.00012 0.00101 -0.00019
Br15 -0.00022 0.00053 0.00286
Br16 0.00095 -0.00006 -0.00184
Br17 -0.00193 0.00327 0.00022
Br18 0.00194 -0.00044 -0.00320
Br19 0.00165 0.00021 -0.00097
Br20 0.00230 0.00358 0.00012
Br21 -0.00008 -0.00041 -0.00008
Br22 -0.00512 0.00702 0.00033
Br23 -0.00194 -0.00260 0.00000
Br24 -0.00005 0.00115 -0.00056
Br25 0.00196 0.00086 -0.00180
Br26 0.00125 -0.00054 -0.00157
Br27 -0.00083 -0.00022 -0.00104
Br28 0.00016 -0.00011 0.00074
Br29 -0.00075 0.00071 -0.00055
Br30 0.00121 0.00003 -0.00191
Br31 0.00037 0.00283 -0.00082
Br32 -0.11174 -0.16642 0.00105
Br33 -0.00202 0.00075 0.00252
Br34 -0.00104 0.00037 0.00128
Br35 -0.00260 -0.00318 -0.00026
Br36 0.00078 -0.00005 0.00121
Sn1 -0.00349 0.00012 0.00232
Sn2 -0.00115 -0.00382 0.00234
Pb1 0.00138 -0.00026 -0.00252

Br32 moved by -0.00630 -0.01361 0.00000; energy -139556.111113
Ti1 0.00216 -0.00150 -0.00135
Ti2 0.00033 -0.00121 0.00097
Ti3 -0.00082 0.00090 0.00081
Ti4 -0.10107 -0.14822 0.00024
Ti5 0.00227 0.00403 -0.00108
Ti6 -0.00084 0.00156 -0.00185
Br1 0.00130 -0.00154 -0.00055
Br2 -0.00074 -0.00008 -0.00005
Br3 -0.00733 0.00068 -0.01108
Br4 0.00278 -0.00140 0.00282
Br5 -0.00124 0.00099 0.00065
Br6 0.00141 0.00007 0.00161
Br7 -0.00239 -0.00419 0.00013
Br8 -0.00032 -0.00074 -0.00114
Br9 -0.00710 0.00108 0.01127
Br10 0.00087 -0.00061 -0.00053
Br11 -0.00118 -0.00344 0.00079
Br12 -0.00124 0.00006 -0.00144
Br13 -0.00120 0.00077 0.00033
Br14 -0.00057 0.00000 0.00044
Br15 0.00179 -0.00063 0.00053
Br16 -0.00011 -0.00009 -0.00037
Br17 -0.00054 0.00093 0.00036
Br18 0.00145 -0.00053 -0.00233
Br19 -0.00052 0.00090 0.00051
Br20 0.00165 0.00248 -0.00009
Br21 0.00008 -0.00057 -0.00084
Br22 0.00723 -0.01190 0.00010
Br23 -0.00138 -0.00236 0.00023
Br24 -0.00050 0.00022 -0.00105
Br25 -0.00314 -0.00031 0.00065
Br26 0.00070 -0.00050 -0.00082
Br27 -0.00126 -0.00031 -0.00166
Br28 0.00177 -0.00012 0.00191
Br29 -0.00194 0.00311 0.00011
Br30 0.00068 -0.00006 -0.00112
Br31 -0.00138 -0.00079 0.00003
Br32 0.10847 0.16152 -0.00130
Br33 -0.00126 0.00048 0.00133
Br34 -0.00020 0.00009 -0.00144
Br35 -0.00170 -0.00178 -0.00067
Br36 0.00084 0.00009 0.00134
Sn1 0.00423 -0.00154 0.00113
Sn2 -0.00036 0.00246 0.00071
Pb1 0.00031 0.00203 0.00180

Br32 moved by 0.00630 0.00013 0.01361; energy -139556.112398
Ti1 0.00037 0.00043 -0.00045
Ti2 0.00066 -0.00308 -0.00037
Ti3 0.00010 0.00192 0.00173
Ti4 0.02899 0.03385 0.01225
Ti5 0.00177 0.00364 -0.00052
Ti6 0.00049 -0.00135 0.00006
Br1 0.00083 -0.00043 -0.00077
Br2 -0.00004 -0.00044 -0.00039
Br3 0.00280 0.00511 -0.00142
Br4 0.00190 0.00039 0.00159
Br5 -0.00110 0.00074 0.00063
Br6 0.00190 0.00015 0.00205
Br7 -0.00212 -0.00374 0.00010
Br8 -0.00021 -0.00037 -0.00094
Br9 -0.00030 -0.00321 -0.00213
Br10 0.00031 0.00030 -0.00053
Br11 -0.00044 -0.00274 0.00132
Br12 -0.00053 0.00014 -0.00078
Br13 -0.00123 0.00077 0.00011
Br14 -0.00033 0.00060 0.00008
Br15 0.00022 0.00019 0.00199
Br16 0.00061 -0.00008 -0.00144
Br17 -0.00144 0.00237 0.00026
Br18 0.00171 -0.00047 -0.00282
Br19 0.00032 0.00050 -0.00028
Br20 0.00209 0.00318 0.00000
Br21 -0.00004 -0.00042 -0.00038
Br22 -0.00256 -0.00134 0.00011
Br23 -0.00181 -0.00264 0.00014
Br24 -0.00023 0.00078 -0.00074
Br25 -0.00038 -0.00013 -0.00053
Br26 0.00097 -0.00046 -0.00126
Br27 -0.00096 -0.00025 -0.00125
Br28 0.00110 -0.00004 0.00248
Br29 -0.00029 0.00070 0.00021
Br30 0.00097 0.00006 -0.00162
Br31 0.00006 0.00162 -0.00018
Br32 -0.03008 -0.03398 -0.01482
Br33 -0.00175 0.00067 0.00207
Br34 -0.00093 0.00062 0.00278
Br35 -0.00217 -0.00248 -0.00042
Br36 0.00084 0.00000 0.00134
Sn1 -0.00068 -0.00009 0.00180
Sn2 -0.00067 -0.00115 0.00174
Pb1 0.00124 0.00019 -0.00076

Br32 moved by -0.00630 -0.00013 -0.01361; energy -139556.112374
Ti1 0.00133 -0.00084 -0.00093
Ti2 0.00060 -0.00221 0.00023
Ti3 0.00012 0.00161 0.00169
Ti4 -0.03115 -0.03498 -0.01286
Ti5 0.00190 0.00376 -0.00046
Ti6 -0.00106 -0.00002 -0.00136
Br1 0.00098 -0.00080 -0.00068
Br2 -0.00022 -0.00024 -0.00023
Br3 -0.00483 -0.00493 -0.00197
Br4 0.00239 -0.00005 0.00228
Br5 -0.00124 0.00101 0.00070
Br6 0.00162 0.00014 0.00177
Br7 -0.00222 -0.00390 0.00011
Br8 -0.00027 -0.00058 -0.00098
Br9 -0.00119 0.00335 0.00555
Br10 0.00055 -0.00008 -0.00053
Br11 -0.00220 -0.00099 -0.00037
Br12 -0.00076 0.00016 -0.00118
Br13 -0.00124 0.00075 0.00024
Br14 -0.00036 0.00041 0.00017
Br15 0.00136 -0.00030 0.00140
Br16 0.00022 -0.00007 -0.00075
Br17 -0.00104 0.00183 0.00033
Br18 0.00167 -0.00050 -0.00271
Br19 0.00076 0.00059 -0.00016
Br20 0.00185 0.00287 0.00002
Br21 0.00005 -0.00056 -0.00055
Br22 0.00480 -0.00374 0.00032
Br23 -0.00150 -0.00231 0.00009
Br24 -0.00031 0.00059 -0.00086
Br25 -0.00073 0.00071 -0.00067
Br26 0.00097 -0.00058 -0.00113
Br27 -0.00113 -0.00028 -0.00146
Br28 0.00083 -0.00018 0.00025
Br29 -0.00248 0.00321 -0.00067
Br30 0.00091 -0.00009 -0.00141
Br31 -0.00108 0.00042 -0.00062
Br32 0.03422 0.03879 0.01499
Br33 -0.00152 0.00056 0.00178
Br34 -0.00030 -0.00018 -0.00310
Br35 -0.00212 -0.00248 -0.00051
Br36 0.00077 0.00004 0.00122
Sn1 0.00144 -0.00128 0.00165
Sn2 -0.00084 -0.00022 0.00130
Pb1 0.00043 0.00161 0.00005

Br33 moved by 0.01500 0.00000 0.00000; energy -139556.111975
Ti1 0.00068 -0.00047 0.00069
Ti2 0.07223 -0.00334 -0.08046
Ti3 -0.00011 0.00144 0.00184
Ti4 -0.00018 0.00035 0.00078
Ti5 0.00090 0.00326 -0.00150
Ti6 -0.00183 -0.00040 -0.00042
Br1 0.00058 -0.00007 -0.00147
Br2 -0.00034 -0.00043 -0.00002
Br3 -0.00154 -0.00046 -0.00216
Br4 0.00361 0.00091 0.00191
Br5 -0.00119 0.00091 0.00072
Br6 0.00133 0.00013 0.00135
Br7 -0.00181 -0.00326 0.00005
Br8 -0.00039 -0.00073 -0.00119
Br9 -0.00058 0.00003 0.00142
Br10 0.00517 -0.00467 -0.00218
Br11 -0.00092 -0.00138 0.00049
Br12 -0.00067 0.00028 -0.00089
Br13 -0.00094 0.00049 0.00015
Br14 0.00028 -0.00015 0.00054
Br15 0.00070 -0.00012 0.00145
Br16 0.00115 -0.00020 -0.00206
Br17 -0.00087 0.00140 0.00027
Br18 0.00179 -0.00048 -0.00294
Br19 0.00055 0.00099 -0.00030
Br20 0.00671 0.00787 -0.00186
Br21 0.00001 -0.00076 -0.00079
Br22 0.00167 -0.00191 0.00085
Br23 -0.00151 -0.00227 0.00006
Br24 -0.00055 0.00088 -0.00131
Br25 -0.00125 0.00034 -0.00051
Br26 0.00070 -0.00048 -0.00103
Br27 -0.00944 -0.00034 -0.00412
Br28 0.00098 -0.00005 0.00137
Br29 -0.00136 0.00193 -0.00025
Br30 0.00338 0.00132 -0.00120
Br31 -0.00052 0.00121 -0.00053
Br32 0.00172 0.00202 -0.00015
Br33 -0.08027 0.00033 0.08621
Br34 -0.00058 0.00013 -0.00017
Br35 -0.00201 -0.00224 -0.00050
Br36 0.00211 -0.00025 0.00294
Sn1 0.00115 -0.00126 0.00123
Sn2 0.00041 -0.00204 0.00322
Pb1 0.00103 0.00157 0.00050

Br33 moved by -0.01500 0.00000 0.00000; energy -139556.112018
Ti1 0.00100 0.00007 -0.00205
Ti2 -0.07227 -0.00195 0.08365
Ti3 0.00033 0.00209 0.00156
Ti4 -0.00159 -0.00130 -0.00097
Ti5 0.00275 0.00413 0.00049
Ti6 0.00127 -0.00095 -0.00085
Br1 0.00121 -0.00114 0.00002
Br2 0.00008 -0.00026 -0.00060
Br3 -0.00062 0.00051 -0.00125
Br4 0.00071 -0.00055 0.00192
Br5 -0.00114 0.00084 0.00062
Br6 0.00219 0.00016 0.00247
Br7 -0.00252 -0.00436 0.00016
Br8 -0.00009 -0.00022 -0.00073
Br9 -0.00091 0.00012 0.00198
Br10 -0.00438 0.00492 0.00119
Br11 -0.00176 -0.00232 0.00043
Br12 -0.00062 0.00002 -0.00106
Br13 -0.00152 0.00102 0.00020
Br14 -0.00100 0.00118 -0.00028
Br15 0.00087 0.00001 0.00193
Br16 -0.00030 0.00004 -0.00016
Br17 -0.00160 0.00279 0.00032
Br18 0.00159 -0.00049 -0.00258
Br19 0.00053 0.00009 -0.00013
Br20 -0.00282 -0.00184 0.00196
Br21 -0.00001 -0.00022 -0.00013
Br22 0.00051 -0.00312 -0.00044
Br23 -0.00179 -0.00268 0.00017
Br24 0.00002 0.00051 -0.00028
Br25 0.00015 0.00021 -0.00070
Br26 0.00124 -0.00056 -0.00135
Br27 0.00745 -0.00018 0.00140
Br28 0.00097 -0.00018 0.00131
Br29 -0.00136 0.00193 -0.00019
Br30 -0.00142 -0.00129 -0.00181
Br31 -0.00047 0.00086 -0.00026
Br32 0.00219 0.00264 -0.00013
Br33 0.07816 0.00083 -0.08582
Br34 -0.00066 0.00031 -0.00002
Br35 -0.00229 -0.00272 -0.00043
Br36 -0.00045 0.00027 -0.00034
Sn1 -0.00040 -0.00008 0.00223
Sn2 -0.00189 0.00065 -0.00022
Pb1 0.00066 0.00021 -0.00122

Br33 moved by 0.00630 0.01361 0.00000; energy -139556.112374
Ti1 0.00064 -0.00030 0.00015
Ti2 0.03039 0.00994 -0.03398
Ti3 -0.00003 0.00146 0.00176
Ti4 -0.00065 0.00033 0.00000
Ti5 0.00153 0.00355 -0.00069
Ti6 -0.00048 -0.00044 0.00012
Br1 0.00078 -0.00038 -0.00095
Br2 -0.00029 -0.00041 -0.00014
Br3 -0.00083 0.00184 -0.00132
Br4 0.00311 0.00086 0.00143
Br5 -0.00122 0.00095 0.00069
Br6 0.00152 0.00013 0.00163
Br7 -0.00206 -0.00369 0.00007
Br8 -0.00028 -0.00058 -0.00102
Br9 -0.00076 0.00001 0.00164
Br10 0.00078 -0.00358 0.00276
Br11 -0.00111 -0.00163 0.00046
Br12 -0.00074 0.00020 -0.00100
Br13 -0.00115 0.00069 0.00015
Br14 -0.00092 0.00085 -0.00036
Br15 0.00076 -0.00010 0.00161
Br16 0.00064 0.00007 -0.00155
Br17 -0.00109 0.00182 0.00027
Br18 0.00174 -0.00048 -0.00285
Br19 0.00057 0.00103 -0.00023
Br20 0.00566 0.00327 -0.00488
Br21 -0.00004 -0.00066 -0.00062
Br22 0.00190 -0.00171 0.00088
Br23 -0.00157 -0.00236 0.00009
Br24 -0.00038 0.00077 -0.00103
Br25 -0.00161 0.00165 -0.00046
Br26 0.00091 -0.00046 -0.00123
Br27 -0.00453 -0.00052 -0.00243
Br28 0.00096 -0.00012 0.00138
Br29 -0.00132 0.00189 -0.00024
Br30 0.00324 0.00112 -0.00130
Br31 -0.00049 0.00109 -0.00042
Br32 0.00195 0.00230 -0.00013
Br33 -0.03531 -0.01541 0.03731
Br34 -0.00064 0.00021 -0.00011
Br35 -0.00203 -0.00234 -0.00042
Br36 0.00074 0.00025 0.00137
Sn1 0.00118 -0.00103 0.00145
Sn2 -0.00044 -0.00119 0.00224
Pb1 0.00098 0.00115 -0.00009

Br33 moved by -0.00630 -0.01361 0.00000; energy -139556.112380
Ti1 0.00104 -0.00010 -0.00151
Ti2 -0.02875 -0.01481 0.03359
Ti3 0.00024 0.00207 0.00164
Ti4 -0.00116 -0.00128 -0.00022
Ti5 0.00214 0.00384 -0.00030
Ti6 -0.00006 -0.00091 -0.00139
Br1 0.00101 -0.00083 -0.00051
Br2 0.00002 -0.00028 -0.00048
Br3 -0.00132 -0.00190 -0.00208
Br4 0.00121 -0.00050 0.00241
Br5 -0.00112 0.00080 0.00064
Br6 0.00200 0.00016 0.00220
Br7 -0.00228 -0.00395 0.00014
Br8 -0.00020 -0.00037 -0.00090
Br9 -0.00073 0.00014 0.00175
Br10 0.00008 0.00376 -0.00383
Br11 -0.00157 -0.00207 0.00046
Br12 -0.00055 0.00011 -0.00096
Br13 -0.00133 0.00083 0.00020
Br14 0.00023 0.00016 0.00061
Br15 0.00081 -0.00001 0.00177
Br16 0.00020 -0.00021 -0.00066
Br17 -0.00138 0.00238 0.00031
Br18 0.00164 -0.00049 -0.00268
Br19 0.00051 0.00008 -0.00020
Br20 -0.00183 0.00278 0.00505
Br21 0.00005 -0.00032 -0.00031
Br22 0.00028 -0.00335 -0.00048
Br23 -0.00174 -0.00260 0.00014
Br24 -0.00016 0.00062 -0.00058
Br25 0.00047 -0.00100 -0.00074
Br26 0.00104 -0.00058 -0.00116
Br27 0.00242 -0.00003 -0.00032
Br28 0.00098 -0.00011 0.00130
Br29 -0.00140 0.00197 -0.00020
Br30 -0.00127 -0.00110 -0.00170
Br31 -0.00050 0.00098 -0.00037
Br32 0.00197 0.00237 -0.00015
Br33 0.03173 0.01626 -0.03328
Br34 -0.00060 0.00023 -0.00008
Br35 -0.00226 -0.00261 -0.00051
Br36 0.00088 -0.00020 0.00118
Sn1 -0.00041 -0.00033 0.00200
Sn2 -0.00106 -0.00021 0.00083
Pb1 0.00071 0.00064 -0.00063

Br33 moved by 0.00630 0.00013 0.01361; energy -139556.112133
Ti1 0.00110 0.00010 -0.00212
Ti2 -0.04448 -0.00221 0.08284
Ti3 0.00035 0.00207 0.00158
Ti4 -0.00062 -0.00122 -0.00045
Ti5 0.00241 0.00401 0.00006
Ti6 0.00155 -0.00023 0.00021
Br1 0.00084 -0.00068 0.00119
Br2 0.00005 -0.00022 -0.00059
Br3 -0.00082 0.00040 -0.00158
Br4 0.00115 -0.00014 0.00154
Br5 -0.00114 0.00084 0.00063
Br6 0.00216 0.00013 0.00249
Br7 -0.00238 -0.00409 0.00011
Br8 -0.00016 -0.00017 -0.00077
Br9 -0.00096 0.00006 0.00199
Br10 -0.00188 0.00559 -0.00308
Br11 -0.00171 -0.00220 0.00039
Br12 -0.00066 0.00007 -0.00109
Br13 -0.00136 0.00087 0.00020
Br14 0.00137 -0.00094 0.00210
Br15 0.00083 0.00007 0.00195
Br16 -0.00008 -0.00015 -0.00025
Br17 -0.00170 0.00245 0.00032
Br18 0.00159 -0.00049 -0.00260
Br19 0.00050 0.00017 -0.00015
Br20 -0.00033 -0.00248 -0.00257
Br21 -0.00003 -0.00032 -0.00018
Br22 0.00188 -0.00091 0.00102
Br23 -0.00185 -0.00271 0.00018
Br24 -0.00016 0.00061 -0.00041
Br25 0.00006 0.00024 -0.00065
Br26 0.00104 -0.00060 -0.00120
Br27 -0.00222 -0.00018 0.00610
Br28 0.00096 -0.00020 0.00131
Br29 -0.00137 0.00193 -0.00019
Br30 0.00221 0.00063 -0.00075
Br31 -0.00053 0.00098 -0.00028
Br32 0.00216 0.00265 -0.00015
Br33 0.04415 -0.00049 -0.08892
Br34 -0.00062 0.00029 -0.00001
Br35 -0.00229 -0.00266 -0.00048
Br36 0.00128 -0.00057 0.00144
Sn1 -0.00024 -0.00024 0.00219
Sn2 -0.00074 -0.00029 -0.00012
Pb1 0.00070 0.00025 -0.00123

Br33 moved by -0.00630 -0.00013 -0.01361; energy -139556.112102
Ti1 0.00059 -0.00050 0.00076
Ti2 0.04384 -0.00309 -0.08175
Ti3 -0.00014 0.00146 0.00183
Ti4 -0.00120 0.00034 0.00025
Ti5 0.00127 0.00339 -0.00101
Ti6 -0.00207 -0.00112 -0.00157
Br1 0.00097 -0.00054 -0.00273
Br2 -0.00031 -0.00047 -0.00004
Br3 -0.00132 -0.00037 -0.00180
Br4 0.00314 0.00047 0.00235
Br5 -0.00120 0.00091 0.00070
Br6 0.00137 0.00016 0.00134
Br7 -0.00196 -0.00355 0.00011
Br8 -0.00032 -0.00078 -0.00114
Br9 -0.00052 0.00009 0.00140
Br10 0.00277 -0.00535 0.00199
Br11 -0.00098 -0.00151 0.00054
Br12 -0.00063 0.00023 -0.00086
Br13 -0.00111 0.00065 0.00014
Br14 -0.00213 0.00201 -0.00191
Br15 0.00075 -0.00019 0.00143
Br16 0.00092 0.00000 -0.00196
Br17 -0.00078 0.00175 0.00026
Br18 0.00179 -0.00048 -0.00293
Br19 0.00057 0.00092 -0.00028
Br20 0.00431 0.00852 0.00256
Br21 0.00004 -0.00065 -0.00075
Br22 0.00030 -0.00420 -0.00063
Br23 -0.00146 -0.00224 0.00005
Br24 -0.00038 0.00077 -0.00120
Br25 -0.00117 0.00033 -0.00056
Br26 0.00091 -0.00044 -0.00121
Br27 0.00004 -0.00035 -0.00858
Br28 0.00098 -0.00002 0.00137
Br29 -0.00136 0.00193 -0.00026
Br30 -0.00031 -0.00064 -0.00223
Br31 -0.00045 0.00109 -0.00051
Br32 0.00175 0.00200 -0.00013
Br33 -0.04543 0.00171 0.09151
Br34 -0.00062 0.00016 -0.00018
Br35 -0.00200 -0.00230 -0.00045
Br36 0.00034 0.00059 0.00111
Sn1 0.00099 -0.00111 0.00126
Sn2 -0.00078 -0.00110 0.00319
Pb1 0.00099 0.00154 0.00053

Br34 moved by 0.01500 0.00000 0.00000; energy -139556.112129
Ti1 0.00087 0.00016 -0.00076
Ti2 0.00078 -0.00232 0.00010
Ti3 -0.00053 0.00335 0.00191
Ti4 0.00011 0.00023 0.00035
Ti5 0.00394 0.00407 -0.00259
Ti6 -0.00031 -0.00042 -0.00060
Br1 0.00091 -0.00047 -0.00068
Br2 -0.00056 -0.00028 -0.00063
Br3 -0.00121 -0.00002 -0.00183
Br4 0.00209 0.00014 0.00194
Br5 0.00149 0.00090 0.00209
Br6 0.00182 0.00005 0.00203
Br7 -0.00249 -0.00417 0.00016
Br8 -0.00029 0.00126 -0.00099
Br9 0.00002 0.00108 0.00314
Br10 0.00045 0.00000 -0.00055
Br11 -0.00142 -0.00193 0.00059
Br12 -0.00063 0.00010 -0.00071
Br13 -0.00045 0.00276 -0.00098
Br14 0.00086 0.00050 -0.00028
Br15 0.00226 -0.00281 0.00255
Br16 0.00043 -0.00006 -0.00114
Br17 -0.00111 0.00193 0.00029
Br18 0.00185 -0.00051 -0.00321
Br19 0.00052 0.00064 -0.00011
Br20 0.00187 0.00291 0.00000
Br21 0.00210 -0.00371 -0.00156
Br22 0.00113 -0.00258 0.00015
Br23 -0.00188 -0.00265 0.00011
Br24 -0.00003 0.00085 -0.00061
Br25 -0.00078 0.00060 -0.00080
Br26 0.00003 -0.00176 0.00012
Br27 -0.00116 -0.00028 -0.00142
Br28 0.00129 -0.00011 0.00169
Br29 -0.00067 0.00129 -0.00062
Br30 0.00109 0.00000 -0.00171
Br31 0.00077 0.00292 -0.00027
Br32 0.00160 0.00203 -0.00033
Br33 -0.00160 0.00058 0.00190
Br34 -0.06109 0.06362 -0.00102
Br35 -0.00116 -0.00343 0.00026
Br36 0.00099 -0.00003 0.00159
Sn1 0.00088 -0.00113 0.00136
Sn2 -0.00216 -0.00189 0.00139
Pb1 0.04931 -0.06139 -0.00033

Br34 moved by -0.01500 0.00000 0.00000; energy -139556.112152
Ti1 0.00083 -0.00055 -0.00061
Ti2 0.00049 -0.00297 -0.00024
Ti3 0.00071 0.00015 0.00149
Ti4 -0.00192 -0.00113 -0.00052
Ti5 -0.00030 0.00335 0.00162
Ti6 -0.00023 -0.00093 -0.00068
Br1 0.00090 -0.00076 -0.00077
Br2 0.00028 -0.00041 0.00002
Br3 -0.00095 0.00004 -0.00157
Br4 0.00218 0.00019 0.00191
Br5 -0.00389 0.00081 -0.00082
Br6 0.00170 0.00024 0.00179
Br7 -0.00185 -0.00346 0.00005
Br8 -0.00020 -0.00222 -0.00093
Br9 -0.00148 -0.00089 0.00027
Br10 0.00040 0.00021 -0.00050
Br11 -0.00127 -0.00178 0.00034
Br12 -0.00066 0.00020 -0.00124
Br13 -0.00197 -0.00121 0.00129
Br14 -0.00156 0.00051 0.00054
Br15 -0.00061 0.00263 0.00092
Br16 0.00039 -0.00009 -0.00106
Br17 -0.00137 0.00227 0.00029
Br18 0.00153 -0.00046 -0.00232
Br19 0.00055 0.00045 -0.00032
Br20 0.00208 0.00314 0.00003
Br21 -0.00202 0.00266 0.00055
Br22 0.00110 -0.00247 0.00027
Br23 -0.00143 -0.00231 0.00012
Br24 -0.00051 0.00053 -0.00099
Br25 -0.00033 -0.00002 -0.00041
Br26 0.00194 0.00071 -0.00253
Br27 -0.00093 -0.00025 -0.00129
Br28 0.00065 -0.00011 0.00098
Br29 -0.00209 0.00261 0.00020
Br30 0.00079 -0.00003 -0.00132
Br31 -0.00178 -0.00088 -0.00051
Br32 0.00231 0.00263 0.00003
Br33 -0.00168 0.00065 0.00195
Br34 0.05898 -0.06068 0.00085
Br35 -0.00316 -0.00148 -0.00123
Br36 0.00063 0.00007 0.00097
Sn1 -0.00012 -0.00023 0.00208
Sn2 0.00063 0.00052 0.00168
Pb1 -0.04679 0.06077 -0.00036

Br34 moved by 0.00630 0.01361 0.00000; energy -139556.112219
Ti1 0.00151 -0.00155 0.00011
Ti2 0.00051 -0.00321 -0.00051
Ti3 0.00133 0.00389 0.00239
Ti4 -0.00017 -0.00083 -0.00112
Ti5 0.00359 0.00244 -0.00207
Ti6 0.00000 -0.00055 -0.00052
Br1 0.00106 -0.00071 -0.00080
Br2 0.00020 -0.00025 -0.00028
Br3 -0.00091 0.00001 -0.00137
Br4 0.00202 0.00014 0.00184
Br5 0.00137 0.00114 0.00189
Br6 0.00130 0.00055 0.00129
Br7 -0.00199 -0.00335 0.00014
Br8 -0.00200 0.00394 -0.00090
Br9 0.00020 0.00111 0.00377
Br10 0.00030 0.00027 -0.00051
Br11 -0.00143 -0.00201 0.00046
Br12 -0.00070 0.00016 -0.00124
Br13 -0.00053 0.00349 -0.00098
Br14 -0.00030 0.00072 -0.00014
Br15 0.00067 -0.00077 0.00265
Br16 0.00044 -0.00003 -0.00115
Br17 -0.00127 0.00216 0.00029
Br18 0.00148 -0.00045 -0.00271
Br19 0.00053 0.00050 -0.00025
Br20 0.00216 0.00336 0.00003
Br21 -0.00016 -0.00097 -0.00139
Br22 0.00082 -0.00212 0.00017
Br23 -0.00135 -0.00204 0.00011
Br24 -0.00025 0.00062 -0.00077
Br25 -0.00042 0.00010 -0.00063
Br26 0.00028 0.00081 -0.00024
Br27 -0.00091 -0.00027 -0.00111
Br28 0.00075 -0.00027 0.00118
Br29 -0.00217 0.00305 -0.00020
Br30 0.00089 -0.00002 -0.00145
Br31 0.00090 0.00254 -0.00116
Br32 0.00205 0.00222 0.00006
Br33 -0.00170 0.00063 0.00202
Br34 0.02984 -0.06828 0.00015
Br35 -0.00377 -0.00276 -0.00115
Br36 0.00082 0.00001 0.00136
Sn1 -0.00001 -0.00048 0.00216
Sn2 -0.00072 -0.00069 0.00134
Pb1 -0.03426 0.05777 -0.00075

Br34 moved by -0.00630 -0.01361 0.00000; energy -139556.112219
Ti1 0.00018 0.00114 -0.00148
Ti2 0.00075 -0.00209 0.00037
Ti3 -0.00113 -0.00031 0.00100
Ti4 -0.00161 -0.00007 0.00092
Ti5 0.00014 0.00495 0.00100
Ti6 -0.00054 -0.00080 -0.00077
Br1 0.00073 -0.00050 -0.00066
Br2 -0.00046 -0.00044 -0.00033
Br3 -0.00124 0.00002 -0.00203
Br4 0.00226 0.00019 0.00202
Br5 -0.00376 0.00057 -0.00061
Br6 0.00223 -0.00026 0.00254
Br7 -0.00236 -0.00429 0.00008
Br8 0.00151 -0.00510 -0.00101
Br9 -0.00164 -0.00093 -0.00033
Br10 0.00055 -0.00005 -0.00055
Br11 -0.00126 -0.00170 0.00047
Br12 -0.00059 0.00014 -0.00071
Br13 -0.00189 -0.00191 0.00129
Br14 -0.00039 0.00029 0.00038
Br15 0.00092 0.00066 0.00075
Br16 0.00039 -0.00011 -0.00105
Br17 -0.00121 0.00204 0.00030
Br18 0.00190 -0.00052 -0.00282
Br19 0.00054 0.00059 -0.00018
Br20 0.00179 0.00270 0.00000
Br21 0.00019 0.00000 0.00044
Br22 0.00140 -0.00292 0.00025
Br23 -0.00195 -0.00291 0.00012
Br24 -0.00028 0.00076 -0.00084
Br25 -0.00068 0.00048 -0.00058
Br26 0.00163 -0.00180 -0.00210
Br27 -0.00118 -0.00026 -0.00160
Br28 0.00119 0.00005 0.00149
Br29 -0.00056 0.00084 -0.00024
Br30 0.00099 -0.00001 -0.00158
Br31 -0.00195 -0.00051 0.00042
Br32 0.00185 0.00242 -0.00035
Br33 -0.00157 0.00060 0.00183
Br34 -0.03250 0.06975 -0.00033
Br35 -0.00055 -0.00224 0.00022
Br36 0.00080 0.00004 0.00120
Sn1 0.00076 -0.00086 0.00129
Sn2 -0.00080 -0.00071 0.00172
Pb1 0.03738 -0.05689 0.00004

Br34 moved by 0.00630 0.00013 0.01361; energy -139556.112412
Ti1 0.00048 0.00079 -0.00076
Ti2 0.00072 -0.00283 -0.00020
Ti3 0.00105 0.00443 0.00214
Ti4 -0.00062 -0.00104 0.00035
Ti5 0.00193 0.00408 -0.00108
Ti6 -0.00009 -0.00041 -0.00116
Br1 0.00104 -0.00068 -0.00081
Br2 -0.00140 -0.00018 0.00159
Br3 -0.00089 0.00005 -0.00143
Br4 0.00222 0.00019 0.00209
Br5 0.00163 0.00075 0.00192
Br6 0.00189 0.00013 0.00207
Br7 -0.00235 -0.00411 0.00011
Br8 -0.00030 0.00037 -0.00201
Br9 0.00037 0.00114 0.00327
Br10 0.00035 0.00018 -0.00055
Br11 -0.00150 -0.00199 0.00051
Br12 -0.00048 0.00011 -0.00015
Br13 -0.00164 0.00026 0.00040
Br14 0.00023 0.00021 0.00010
Br15 0.00393 -0.00311 0.00249
Br16 0.00056 -0.00010 -0.00126
Br17 -0.00121 0.00203 0.00031
Br18 0.00166 -0.00054 -0.00288
Br19 0.00040 0.00049 -0.00012
Br20 0.00198 0.00309 -0.00001
Br21 -0.00196 0.00037 -0.00014
Br22 0.00086 -0.00226 0.00013
Br23 -0.00192 -0.00273 0.00012
Br24 -0.00021 0.00056 -0.00095
Br25 -0.00072 0.00043 -0.00058
Br26 0.00070 -0.00091 -0.00074
Br27 -0.00103 -0.00023 -0.00132
Br28 0.00087 -0.00027 0.00130
Br29 -0.00092 0.00117 -0.00012
Br30 0.00078 -0.00001 -0.00125
Br31 -0.00052 0.00080 -0.00025
Br32 0.00259 0.00321 0.00242
Br33 -0.00169 0.00062 0.00203
Br34 -0.02607 0.02601 -0.01393
Br35 -0.00221 -0.00406 -0.00003
Br36 0.00096 0.00007 0.00146
Sn1 0.00133 -0.00077 0.00075
Sn2 -0.00155 -0.00051 0.00206
Pb1 0.02073 -0.02477 0.00411

Br34 moved by -0.00630 -0.00013 -0.01361; energy -139556.112421
Ti1 0.00123 -0.00120 -0.00060
Ti2 0.00055 -0.00246 0.00005
Ti3 -0.00088 -0.00096 0.00127
Ti4 -0.00116 0.00015 -0.00050
Ti5 0.00171 0.00330 0.00012
Ti6 -0.00045 -0.00095 -0.00012
Br1 0.00076 -0.00054 -0.00064
Br2 0.00117 -0.00052 -0.00230
Br3 -0.00126 -0.00002 -0.00197
Br4 0.00205 0.00014 0.00176
Br5 -0.00405 0.00098 -0.00063
Br6 0.00163 0.00017 0.00175
Br7 -0.00198 -0.00352 0.00010
Br8 -0.00020 -0.00132 0.00009
Br9 -0.00181 -0.00094 0.00016
Br10 0.00050 0.00004 -0.00050
Br11 -0.00119 -0.00172 0.00042
Br12 -0.00081 0.00019 -0.00182
Br13 -0.00083 0.00124 -0.00004
Br14 -0.00092 0.00081 0.00015
Br15 -0.00227 0.00293 0.00095
Br16 0.00027 -0.00005 -0.00094
Br17 -0.00128 0.00217 0.00027
Br18 0.00173 -0.00043 -0.00266
Br19 0.00068 0.00060 -0.00031
Br20 0.00197 0.00296 0.00003
Br21 0.00197 -0.00134 -0.00080
Br22 0.00136 -0.00278 0.00029
Br23 -0.00139 -0.00222 0.00011
Br24 -0.00032 0.00082 -0.00065
Br25 -0.00038 0.00014 -0.00063
Br26 0.00126 -0.00012 -0.00166
Br27 -0.00106 -0.00030 -0.00138
Br28 0.00108 0.00005 0.00138
Br29 -0.00182 0.00271 -0.00033
Br30 0.00110 -0.00002 -0.00178
Br31 -0.00046 0.00128 -0.00055
Br32 0.00133 0.00146 -0.00258
Br33 -0.00159 0.00062 0.00182
Br34 0.02498 -0.02565 0.01399
Br35 -0.00207 -0.00084 -0.00091
Br36 0.00065 -0.00003 0.00109
Sn1 -0.00061 -0.00058 0.00270
Sn2 0.00002 -0.00088 0.00099
Pb1 -0.01925 0.02665 -0.00516

Br35 moved by 0.01500 0.00000 0.00000; energy -139556.111961
Ti1 0.00156 -0.00091 -0.00140
Ti2 0.00173 -0.00397 0.00125
Ti3 0.07165 0.08111 0.00016
Ti4 -0.00029 -0.00002 0.00046
Ti5 0.00054 0.00405 -0.00042
Ti6 -0.00009 -0.00136 -0.00128
Br1 0.00080 -0.00036 -0.00078
Br2 0.00117 -0.00005 -0.00197
Br3 -0.00155 -0.00002 -0.00214
Br4 0.00228 0.00018 0.00210
Br5 -0.00968 0.00388 0.00115
Br6 0.00220 -0.00034 0.00143
Br7 -0.00187 -0.00345 0.00010
Br8 -0.00038 -0.00064 -0.00121
Br9 -0.00062 0.00011 0.00144
Br10 0.00001 0.00074 -0.00060
Br11 -0.00121 -0.00158 0.00056
Br12 -0.00080 0.00014 -0.00117
Br13 -0.00098 0.00011 0.00020
Br14 -0.00020 0.00054 -0.00001
Br15 0.00164 -0.00030 0.00212
Br16 0.00020 -0.00005 -0.00081
Br17 -0.00146 0.00246 0.00031
Br18 0.00653 0.00130 -0.00782
Br19 0.00079 0.00059 -0.00015
Br20 0.00268 0.00243 0.00072
Br21 0.00033 -0.00078 -0.00084
Br22 0.00112 -0.00253 0.00020
Br23 -0.00155 -0.00227 0.00016
Br24 -0.00036 0.00091 -0.00108
Br25 0.00009 -0.00010 -0.00080
Br26 0.00260 0.00053 -0.00121
Br27 -0.00152 0.00012 -0.00206
Br28 0.00610 0.00204 0.00624
Br29 -0.00180 0.00237 0.00021
Br30 0.00072 0.00005 -0.00116
Br31 -0.00047 0.00134 -0.00063
Br32 0.00170 0.00195 -0.00004
Br33 -0.00150 0.00068 0.00170
Br34 0.00039 -0.00204 -0.00061
Br35 -0.08166 -0.08746 0.00064
Br36 0.00235 0.00092 0.00128
Sn1 -0.00043 -0.00105 0.00276
Sn2 -0.00069 -0.00153 0.00229
Pb1 -0.00007 0.00230 0.00072

Br35 moved by -0.01500 0.00000 0.00000; energy -139556.112019
Ti1 0.00016 0.00053 0.00007
Ti2 -0.00042 -0.00127 -0.00138
Ti3 -0.07280 -0.08095 0.00331
Ti4 -0.00152 -0.00090 -0.00066
Ti5 0.00310 0.00335 -0.00056
Ti6 -0.00045 0.00001 0.00000
Br1 0.00101 -0.00086 -0.00068
Br2 -0.00139 -0.00065 0.00130
Br3 -0.00059 0.00005 -0.00124
Br4 0.00199 0.00015 0.00175
Br5 0.00744 -0.00211 0.00017
Br6 0.00130 0.00064 0.00238
Br7 -0.00246 -0.00417 0.00011
Br8 -0.00011 -0.00033 -0.00070
Br9 -0.00087 0.00005 0.00195
Br10 0.00085 -0.00053 -0.00046
Br11 -0.00147 -0.00213 0.00037
Br12 -0.00049 0.00016 -0.00080
Br13 -0.00148 0.00140 0.00015
Br14 -0.00048 0.00047 0.00026
Br15 -0.00004 0.00018 0.00128
Br16 0.00063 -0.00010 -0.00140
Br17 -0.00102 0.00174 0.00028
Br18 -0.00320 -0.00234 0.00232
Br19 0.00029 0.00050 -0.00029
Br20 0.00123 0.00361 -0.00071
Br21 -0.00032 -0.00021 -0.00010
Br22 0.00110 -0.00251 0.00022
Br23 -0.00177 -0.00270 0.00006
Br24 -0.00017 0.00047 -0.00052
Br25 -0.00118 0.00067 -0.00042
Br26 -0.00061 -0.00152 -0.00117
Br27 -0.00058 -0.00066 -0.00066
Br28 -0.00422 -0.00234 -0.00359
Br29 -0.00093 0.00150 -0.00067
Br30 0.00117 -0.00008 -0.00187
Br31 -0.00052 0.00073 -0.00016
Br32 0.00221 0.00271 -0.00023
Br33 -0.00178 0.00055 0.00215
Br34 -0.00161 0.00244 0.00042
Br35 0.07858 0.08598 -0.00161
Br36 -0.00069 -0.00084 0.00125
Sn1 0.00117 -0.00032 0.00071
Sn2 -0.00083 0.00015 0.00077
Pb1 0.00175 -0.00049 -0.00142

Br35 moved by 0.00630 0.01361 0.00000; energy -139556.111109
Ti1 0.00118 -0.00113 -0.00218
Ti2 0.00113 -0.00491 0.00107
Ti3 0.10149 0.14735 -0.00032
Ti4 0.00013 0.00036 0.00080
Ti5 -0.00101 0.00368 -0.00050
Ti6 0.00006 -0.00201 -0.00164
Br1 0.00072 -0.00011 -0.00082
Br2 0.00011 0.00076 -0.00093
Br3 -0.00196 -0.00003 -0.00238
Br4 0.00234 0.00020 0.00219
Br5 -0.00704 0.01035 0.00073
Br6 0.00151 0.00040 0.00298
Br7 -0.00148 -0.00299 0.00011
Br8 -0.00032 -0.00063 -0.00122
Br9 -0.00052 0.00013 0.00129
Br10 -0.00026 0.00121 -0.00062
Br11 -0.00107 -0.00137 0.00055
Br12 -0.00090 0.00008 -0.00123
Br13 -0.00055 -0.00022 0.00022
Br14 -0.00018 0.00062 -0.00009
Br15 0.00160 -0.00020 0.00194
Br16 0.00003 -0.00005 -0.00050
Br17 -0.00166 0.00280 0.00032
Br18 0.00795 -0.00170 -0.01240
Br19 0.00089 0.00046 -0.00006
Br20 0.00175 0.00463 -0.00041
Br21 0.00046 -0.00081 -0.00091
Br22 0.00114 -0.00256 0.00023
Br23 -0.00137 -0.00204 0.00014
Br24 -0.00038 0.00105 -0.00132
Br25 0.00010 -0.00011 -0.00072
Br26 0.00315 0.00071 -0.00153
Br27 -0.00167 0.00136 -0.00211
Br28 0.00750 -0.00086 0.01069
Br29 -0.00193 0.00236 0.00050
Br30 0.00059 0.00009 -0.00091
Br31 -0.00042 0.00155 -0.00071
Br32 0.00149 0.00164 0.00007
Br33 -0.00136 0.00068 0.00155
Br34 -0.00111 -0.00053 -0.00152
Br35 -0.11097 -0.16087 0.00164
Br36 0.00292 0.00114 0.00169
Sn1 -0.00079 -0.00065 0.00288
Sn2 -0.00062 -0.00224 0.00275
Pb1 -0.00068 0.00243 0.00070

Br35 moved by -0.00630 -0.01361 0.00000; energy -139556.111146
Ti1 0.00051 0.00076 0.00080
Ti2 0.00017 -0.00037 -0.00120
Ti3 -0.10859 -0.15332 0.00390
Ti4 -0.00194 -0.00127 -0.00101
Ti5 0.00466 0.00372 -0.00048
Ti6 -0.00060 0.00066 0.00037
Br1 0.00108 -0.00111 -0.00063
Br2 -0.00039 -0.00146 0.00034
Br3 -0.00017 0.00006 -0.00099
Br4 0.00193 0.00013 0.00166
Br5 0.00481 -0.00876 0.00060
Br6 0.00201 -0.00011 0.00084
Br7 -0.00285 -0.00463 0.00011
Br8 -0.00016 -0.00032 -0.00069
Br9 -0.00097 0.00003 0.00210
Br10 0.00112 -0.00100 -0.00044
Br11 -0.00161 -0.00234 0.00038
Br12 -0.00039 0.00022 -0.00072
Br13 -0.00192 0.00172 0.00013
Br14 -0.00051 0.00040 0.00034
Br15 -0.00003 0.00009 0.00144
Br16 0.00081 -0.00009 -0.00170
Br17 -0.00082 0.00140 0.00027
Br18 -0.00463 0.00080 0.00703
Br19 0.00018 0.00062 -0.00037
Br20 0.00219 0.00140 0.00045
Br21 -0.00045 -0.00016 -0.00002
Br22 0.00108 -0.00248 0.00020
Br23 -0.00194 -0.00293 0.00008
Br24 -0.00015 0.00033 -0.00028
Br25 -0.00122 0.00069 -0.00048
Br26 -0.00113 -0.00170 -0.00084
Br27 -0.00044 -0.00181 -0.00062
Br28 -0.00563 0.00070 -0.00817
Br29 -0.00078 0.00148 -0.00096
Br30 0.00130 -0.00012 -0.00213
Br31 -0.00056 0.00053 -0.00008
Br32 0.00242 0.00303 -0.00035
Br33 -0.00191 0.00056 0.00230
Br34 -0.00017 0.00105 0.00132
Br35 0.11390 0.16522 -0.00273
Br36 -0.00124 -0.00105 0.00084
Sn1 0.00156 -0.00069 0.00053
Sn2 -0.00091 0.00086 0.00029
Pb1 0.00239 -0.00070 -0.00143

Br35 moved by 0.00630 0.00013 0.01361; energy -139556.112358
Ti1 0.00123 -0.00079 -0.00056
Ti2 0.00139 -0.00325 0.00059
Ti3 0.02969 0.03531 0.01377
Ti4 -0.00087 -0.00033 -0.00011
Ti5 0.00132 0.00387 -0.00097
Ti6 -0.00024 -0.00107 -0.00095
Br1 0.00086 -0.00052 -0.00075
Br2 -0.00053 0.00007 0.00002
Br3 -0.00094 0.00007 -0.00047
Br4 0.00222 0.00018 0.00204
Br5 -0.00447 0.00241 0.00073
Br6 0.00148 0.00025 0.00215
Br7 -0.00205 -0.00367 0.00012
Br8 -0.00030 -0.00060 -0.00111
Br9 -0.00075 0.00009 0.00168
Br10 0.00025 0.00033 -0.00057
Br11 -0.00125 -0.00173 0.00046
Br12 -0.00067 0.00012 -0.00101
Br13 -0.00113 0.00049 0.00022
Br14 -0.00028 0.00050 0.00010
Br15 0.00132 -0.00028 0.00204
Br16 0.00024 -0.00004 -0.00088
Br17 -0.00134 0.00227 0.00030
Br18 0.00189 -0.00386 -0.00652
Br19 0.00057 0.00048 -0.00015
Br20 0.00290 0.00209 0.00090
Br21 0.00015 -0.00077 -0.00079
Br22 0.00117 -0.00264 0.00018
Br23 -0.00153 -0.00234 0.00008
Br24 -0.00028 0.00077 -0.00092
Br25 -0.00040 0.00024 -0.00058
Br26 0.00211 0.00040 -0.00056
Br27 -0.00126 -0.00003 -0.00166
Br28 0.00511 0.00487 0.00167
Br29 -0.00204 0.00272 0.00204
Br30 0.00083 0.00002 -0.00138
Br31 -0.00052 0.00118 -0.00056
Br32 0.00192 0.00234 -0.00009
Br33 -0.00161 0.00070 0.00183
Br34 0.00048 -0.00174 -0.00018
Br35 -0.03562 -0.03845 -0.01590
Br36 0.00102 0.00001 0.00189
Sn1 0.00014 -0.00056 0.00168
Sn2 -0.00071 -0.00097 0.00182
Pb1 0.00049 0.00189 0.00037

Br35 moved by -0.00630 -0.00013 -0.01361; energy -139556.112401
Ti1 0.00048 0.00038 -0.00081
Ti2 -0.00010 -0.00202 -0.00072
Ti3 -0.02912 -0.03156 -0.00995
Ti4 -0.00095 -0.00058 -0.00010
Ti5 0.00232 0.00352 -0.00002
Ti6 -0.00030 -0.00029 -0.00033
Br1 0.00094 -0.00069 -0.00071
Br2 0.00027 -0.00075 -0.00064
Br3 -0.00121 -0.00004 -0.00298
Br4 0.00206 0.00015 0.00182
Br5 0.00212 -0.00061 0.00059
Br6 0.00204 0.00004 0.00167
Br7 -0.00228 -0.00395 0.00010
Br8 -0.00019 -0.00036 -0.00081
Br9 -0.00075 0.00007 0.00171
Br10 0.00060 -0.00012 -0.00049
Br11 -0.00144 -0.00198 0.00047
Br12 -0.00062 0.00018 -0.00095
Br13 -0.00133 0.00102 0.00013
Br14 -0.00041 0.00051 0.00015
Br15 0.00028 0.00016 0.00135
Br16 0.00058 -0.00010 -0.00131
Br17 -0.00114 0.00193 0.00029
Br18 0.00149 0.00290 0.00096
Br19 0.00051 0.00061 -0.00028
Br20 0.00100 0.00398 -0.00090
Br21 -0.00013 -0.00022 -0.00014
Br22 0.00105 -0.00240 0.00025
Br23 -0.00177 -0.00261 0.00014
Br24 -0.00026 0.00061 -0.00068
Br25 -0.00070 0.00034 -0.00063
Br26 -0.00011 -0.00140 -0.00181
Br27 -0.00084 -0.00050 -0.00106
Br28 -0.00330 -0.00525 0.00099
Br29 -0.00071 0.00117 -0.00237
Br30 0.00105 -0.00005 -0.00165
Br31 -0.00047 0.00089 -0.00024
Br32 0.00199 0.00232 -0.00019
Br33 -0.00166 0.00053 0.00202
Br34 -0.00169 0.00213 -0.00001
Br35 0.03110 0.03333 0.01453
Br36 0.00060 0.00004 0.00067
Sn1 0.00061 -0.00079 0.00177
Sn2 -0.00080 -0.00042 0.00124
Pb1 0.00119 -0.00008 -0.00108

Br36 moved by 0.01500 0.00000 0.00000; energy -139556.112028
Ti1 0.00175 -0.00019 -0.00242
Ti2 -0.00081 -0.00295 -0.00027
Ti3 -0.00080 0.00083 0.00179
Ti4 -0.00101 -0.00014 -0.00154
Ti5 0.07187 0.00573 0.08226
Ti6 0.00032 0.00019 -0.00141
Br1 0.00078 -0.00035 -0.00048
Br2 -0.00040 0.00040 -0.00003
Br3 -0.00024 0.00017 -0.00071
Br4 0.00229 0.00012 0.00220
Br5 -0.00141 0.00110 0.00064
Br6 0.00208 0.00012 0.00254
Br7 0.00235 0.00102 0.00198
Br8 -0.00022 -0.00049 -0.00111
Br9 -0.00122 0.00008 0.00229
Br10 0.00078 -0.00030 -0.00057
Br11 -0.00155 -0.00211 0.00049
Br12 -0.00059 0.00021 -0.00073
Br13 0.00343 -0.00375 0.00221
Br14 -0.00046 0.00055 0.00040
Br15 0.00089 -0.00005 0.00180
Br16 -0.00046 -0.00006 -0.00011
Br17 -0.00045 0.00283 -0.00046
Br18 0.00211 -0.00051 -0.00322
Br19 0.00152 -0.00032 -0.00115
Br20 0.00231 0.00368 0.00002
Br21 0.00003 -0.00062 -0.00048
Br22 0.00123 -0.00272 0.00026
Br23 -0.00193 -0.00271 0.00023
Br24 -0.00024 0.00094 -0.00048
Br25 -0.00071 0.00051 -0.00056
Br26 -0.00760 -0.00084 0.00109
Br27 0.00105 -0.00145 -0.00158
Br28 0.00122 -0.00022 0.00154
Br29 -0.00163 0.00215 -0.00011
Br30 0.00062 -0.00043 -0.00118
Br31 -0.00043 0.00118 -0.00033
Br32 0.00194 0.00230 -0.00009
Br33 -0.00038 -0.00003 0.00185
Br34 -0.00044 0.00015 0.00000
Br35 -0.00065 -0.00092 -0.00094
Br36 -0.07595 -0.00109 -0.08472
Sn1 0.00109 -0.00175 0.00083
Sn2 -0.00060 -0.00138 0.00068
Pb1 0.00053 0.00116 -0.00042

Br36 moved by -0.01500 0.00000 0.00000; energy -139556.112009
Ti1 -0.00006 -0.00020 0.00104
Ti2 0.00210 -0.00234 0.00014
Ti3 0.00102 0.00273 0.00162
Ti4 -0.00077 -0.00077 0.00136
Ti5 -0.06706 0.00173 -0.08007
Ti6 -0.00089 -0.00150 0.00012
Br1 0.00102 -0.00087 -0.00097
Br2 0.00015 -0.00107 -0.00060
Br3 -0.00194 -0.00016 -0.00272
Br4 0.00199 0.00021 0.00166
Br5 -0.00092 0.00064 0.00069
Br6 0.00145 0.00017 0.00129
Br7 -0.00664 -0.00862 -0.00170
Br8 -0.00026 -0.00046 -0.00080
Br9 -0.00027 0.00008 0.00110
Br10 0.00007 0.00052 -0.00049
Br11 -0.00114 -0.00161 0.00043
Br12 -0.00069 0.00009 -0.00122
Br13 -0.00585 0.00524 -0.00179
Br14 -0.00023 0.00047 -0.00016
Br15 0.00068 -0.00007 0.00158
Br16 0.00129 -0.00009 -0.00208
Br17 -0.00199 0.00137 0.00103
Br18 0.00126 -0.00046 -0.00230
Br19 -0.00041 0.00141 0.00070
Br20 0.00163 0.00236 0.00000
Br21 -0.00003 -0.00035 -0.00045
Br22 0.00099 -0.00232 0.00016
Br23 -0.00138 -0.00225 0.00000
Br24 -0.00029 0.00044 -0.00111
Br25 -0.00040 0.00007 -0.00065
Br26 0.00945 -0.00020 -0.00350
Br27 -0.00321 0.00097 -0.00111
Br28 0.00071 0.00000 0.00113
Br29 -0.00110 0.00172 -0.00033
Br30 0.00127 0.00038 -0.00185
Br31 -0.00055 0.00090 -0.00046
Br32 0.00196 0.00235 -0.00018
Br33 -0.00294 0.00130 0.00198
Br34 -0.00080 0.00030 -0.00018
Br35 -0.00369 -0.00409 0.00003
Br36 0.07656 0.00104 0.08398
Sn1 -0.00037 0.00035 0.00262
Sn2 -0.00091 -0.00001 0.00237
Pb1 0.00116 0.00062 -0.00030

Br36 moved by 0.00630 0.01361 0.00000; energy -139556.112378
Ti1 0.00125 -0.00011 -0.00144
Ti2 -0.00041 -0.00269 0.00049
Ti3 -0.00042 0.00107 0.00159
Ti4 -0.00081 -0.00030 -0.00052
Ti5 0.03259 0.01671 0.03557
Ti6 0.00004 0.00013 -0.00079
Br1 0.00083 -0.00049 -0.00059
Br2 -0.00033 0.00238 0.00011
Br3 -0.00056 0.00030 -0.00126
Br4 0.00212 0.00009 0.00200
Br5 -0.00137 0.00102 0.00066
Br6 0.00190 0.00015 0.00219
Br7 0.00151 -0.00333 0.00499
Br8 -0.00025 -0.00045 -0.00106
Br9 -0.00091 0.00007 0.00192
Br10 0.00054 -0.00005 -0.00056
Br11 -0.00136 -0.00188 0.00046
Br12 -0.00059 0.00015 -0.00083
Br13 -0.00077 -0.00314 -0.00298
Br14 -0.00041 0.00052 0.00026
Br15 0.00083 -0.00003 0.00174
Br16 0.00003 -0.00007 -0.00066
Br17 -0.00021 0.00313 -0.00057
Br18 0.00189 -0.00048 -0.00300
Br19 -0.00012 0.00096 0.00015
Br20 0.00215 0.00335 0.00001
Br21 0.00003 -0.00058 -0.00047
Br22 0.00114 -0.00257 0.00023
Br23 -0.00181 -0.00261 0.00016
Br24 -0.00021 0.00075 -0.00068
Br25 -0.00064 0.00039 -0.00056
Br26 -0.00287 -0.00089 -0.00018
Br27 -0.00120 -0.00027 -0.00141
Br28 0.00120 -0.00018 0.00155
Br29 -0.00145 0.00200 -0.00017
Br30 0.00117 0.00170 -0.00185
Br31 -0.00045 0.00113 -0.00036
Br32 0.00190 0.00227 -0.00012
Br33 -0.00134 0.00067 0.00143
Br34 -0.00059 0.00020 0.00002
Br35 -0.00074 -0.00111 -0.00105
Br36 -0.03207 -0.01665 -0.03618
Sn1 0.00072 -0.00105 0.00103
Sn2 -0.00072 -0.00104 0.00108
Pb1 0.00075 0.00085 -0.00034

Br36 moved by -0.00630 -0.01361 0.00000; energy -139556.112365
Ti1 0.00043 -0.00029 0.00008
Ti2 0.00169 -0.00262 -0.00065
Ti3 0.00064 0.00248 0.00182
Ti4 -0.00099 -0.00061 0.00035
Ti5 -0.02925 -0.00977 -0.03672
Ti6 -0.00057 -0.00144 -0.00052
Br1 0.00097 -0.00073 -0.00087
Br2 0.00008 -0.00320 -0.00074
Br3 -0.00162 -0.00028 -0.00217
Br4 0.00216 0.00024 0.00186
Br5 -0.00096 0.00072 0.00067
Br6 0.00162 0.00014 0.00164
Br7 -0.00574 -0.00429 -0.00463
Br8 -0.00024 -0.00051 -0.00086
Br9 -0.00058 0.00009 0.00147
Br10 0.00031 0.00027 -0.00050
Br11 -0.00133 -0.00183 0.00046
Br12 -0.00070 0.00015 -0.00113
Br13 -0.00170 0.00468 0.00331
Br14 -0.00028 0.00050 -0.00002
Br15 0.00075 -0.00008 0.00164
Br16 0.00081 -0.00007 -0.00154
Br17 -0.00223 0.00110 0.00112
Br18 0.00148 -0.00049 -0.00252
Br19 0.00120 0.00013 -0.00059
Br20 0.00180 0.00270 0.00002
Br21 -0.00003 -0.00040 -0.00046
Br22 0.00108 -0.00247 0.00019
Br23 -0.00150 -0.00234 0.00006
Br24 -0.00032 0.00063 -0.00093
Br25 -0.00047 0.00018 -0.00065
Br26 0.00484 -0.00014 -0.00226
Br27 -0.00088 -0.00026 -0.00130
Br28 0.00074 -0.00005 0.00112
Br29 -0.00127 0.00186 -0.00027
Br30 0.00071 -0.00165 -0.00117
Br31 -0.00054 0.00094 -0.00043
Br32 0.00201 0.00239 -0.00016
Br33 -0.00194 0.00056 0.00243
Br34 -0.00065 0.00025 -0.00020
Br35 -0.00361 -0.00390 0.00015
Br36 0.03389 0.01713 0.03884
Sn1 0.00001 -0.00029 0.00244
Sn2 -0.00079 -0.00034 0.00197
Pb1 0.00094 0.00094 -0.00038

Br36 moved by 0.00630 0.00013 0.01361; energy -139556.111129
Ti1 0.00204 -0.00017 -0.00321
Ti2 -0.00237 -0.00251 0.00067
Ti3 -0.00126 0.00051 0.00209
Ti4 -0.00119 0.00020 -0.00294
Ti5 0.10798 0.00693 0.15774
Ti6 -0.00019 0.00100 -0.00153
Br1 0.00074 -0.00010 -0.00032
Br2 -0.00049 0.00096 -0.00003
Br3 0.00022 0.00008 0.00006
Br4 0.00248 0.00013 0.00246
Br5 -0.00144 0.00115 0.00062
Br6 0.00225 0.00011 0.00286
Br7 0.00408 0.00609 -0.00083
Br8 -0.00019 -0.00051 -0.00117
Br9 -0.00162 0.00005 0.00286
Br10 0.00107 -0.00058 -0.00063
Br11 -0.00174 -0.00241 0.00049
Br12 -0.00047 0.00025 -0.00054
Br13 0.00528 -0.00876 -0.00056
Br14 -0.00053 0.00060 0.00067
Br15 0.00098 -0.00005 0.00190
Br16 -0.00085 -0.00005 0.00081
Br17 -0.00158 0.00074 0.00071
Br18 0.00230 -0.00054 -0.00343
Br19 -0.00053 0.00194 0.00055
Br20 0.00273 0.00394 0.00003
Br21 0.00005 -0.00078 -0.00048
Br22 0.00140 -0.00293 0.00032
Br23 -0.00200 -0.00279 0.00023
Br24 -0.00019 0.00105 -0.00024
Br25 -0.00077 0.00074 -0.00057
Br26 -0.00529 -0.00066 0.00849
Br27 -0.00036 -0.00076 -0.00087
Br28 0.00129 -0.00029 0.00149
Br29 -0.00170 0.00221 -0.00011
Br30 0.00052 -0.00064 -0.00122
Br31 -0.00040 0.00127 -0.00027
Br32 0.00190 0.00227 -0.00004
Br33 0.00036 -0.00024 0.00137
Br34 -0.00026 0.00014 0.00000
Br35 -0.00148 -0.00137 -0.00008
Br36 -0.11140 -0.00283 -0.16708
Sn1 0.00092 -0.00285 0.00036
Sn2 -0.00053 -0.00192 -0.00011
Pb1 0.00022 0.00141 -0.00054

Br36 moved by -0.00630 -0.00013 -0.01361; energy -139556.111143
Ti1 -0.00036 -0.00022 0.00185
Ti2 0.00362 -0.00280 -0.00090
Ti3 0.00145 0.00299 0.00132
Ti4 -0.00059 -0.00111 0.00277
Ti5 -0.09712 0.00068 -0.14893
Ti6 -0.00035 -0.00235 0.00022
Br1 0.00106 -0.00112 -0.00113
Br2 0.00022 -0.00163 -0.00057
Br3 -0.00241 -0.00007 -0.00349
Br4 0.00180 0.00020 0.00141
Br5 -0.00090 0.00061 0.00071
Br6 0.00127 0.00018 0.00096
Br7 -0.00837 -0.01356 0.00097
Br8 -0.00030 -0.00044 -0.00075
Br9 0.00013 0.00011 0.00052
Br10 -0.00022 0.00079 -0.00042
Br11 -0.00095 -0.00130 0.00043
Br12 -0.00081 0.00005 -0.00141
Br13 -0.00769 0.01012 0.00084
Br14 -0.00016 0.00042 -0.00043
Br15 0.00059 -0.00007 0.00148
Br16 0.00170 -0.00009 -0.00306
Br17 -0.00089 0.00346 -0.00012
Br18 0.00108 -0.00043 -0.00211
Br19 0.00161 -0.00083 -0.00096
Br20 0.00123 0.00212 -0.00001
Br21 -0.00005 -0.00021 -0.00045
Br22 0.00082 -0.00210 0.00010
Br23 -0.00130 -0.00215 0.00000
Br24 -0.00035 0.00033 -0.00136
Br25 -0.00034 -0.00016 -0.00063
Br26 0.00713 -0.00038 -0.01074
Br27 -0.00167 0.00022 -0.00180
Br28 0.00066 0.00006 0.00119
Br29 -0.00102 0.00165 -0.00033
Br30 0.00135 0.00059 -0.00179
Br31 -0.00059 0.00080 -0.00052
Br32 0.00200 0.00238 -0.00024
Br33 -0.00370 0.00151 0.00248
Br34 -0.00098 0.00031 -0.00019
Br35 -0.00279 -0.00356 -0.00086
Br36 0.10587 0.00263 0.15991
Sn1 -0.00017 0.00150 0.00307
Sn2 -0.00098 0.00052 0.00316
Pb1 0.00146 0.00038 -0.00018

Sn1 moved by 0.01500 0.00000 0.00000; energy -139556.110779
Ti1 -0.00048 -0.00035 -0.00083
Ti2 -0.00065 -0.00172 0.00149
Ti3 0.00318 0.00155 0.00572
Ti4 0.00583 0.00163 0.00197
Ti5 0.00026 0.00368 -0.00038
Ti6 0.00277 0.00335 -0.00072
Br1 0.00111 -0.00076 -0.00069
Br2 0.06193 0.00027 -0.07344
Br3 -0.00331 -0.00019 -0.00494
Br4 0.00127 0.00026 0.00095
Br5 -0.00208 0.00202 0.00078
Br6 0.00192 0.00018 0.00208
Br7 -0.00201 -0.00363 0.00007
Br8 -0.00025 -0.00085 -0.00120
Br9 -0.00157 0.00007 0.00286
Br10 0.00162 -0.00047 -0.00071
Br11 -0.00303 -0.00480 0.00054
Br12 0.05540 0.00104 0.06889
Br13 -0.00057 0.00044 0.00006
Br14 0.00047 0.00028 0.00010
Br15 0.00089 0.00045 0.00090
Br16 0.00102 -0.00006 -0.00124
Br17 -0.00012 0.00091 0.00027
Br18 0.00281 -0.00052 -0.00391
Br19 0.05821 0.07392 0.00065
Br20 0.00182 0.00264 0.00018
Br21 0.00194 -0.00116 0.00017
Br22 0.00025 -0.00134 0.00019
Br23 -0.00150 -0.00232 0.00016
Br24 -0.00008 0.00070 -0.00069
Br25 0.06202 -0.07511 0.00023
Br26 0.00118 -0.00045 -0.00145
Br27 -0.00128 -0.00022 -0.00175
Br28 -0.00074 -0.00005 -0.00167
Br29 -0.00075 0.00175 -0.00020
Br30 0.00007 0.00014 -0.00046
Br31 0.00047 0.00103 -0.00037
Br32 -0.00027 -0.00092 -0.00025
Br33 -0.00086 0.00114 0.00088
Br34 -0.00012 -0.00043 0.00075
Br35 -0.00295 -0.00340 -0.00034
Br36 0.00154 0.00007 0.00154
Sn1 -0.24195 -0.00092 0.00217
Sn2 -0.00251 -0.00038 0.00141
Pb1 -0.00088 0.00258 0.00029

Sn1 moved by -0.01500 0.00000 0.00000; energy -139556.110768
Ti1 0.00217 -0.00004 -0.00054
Ti2 0.00192 -0.00359 -0.00163
Ti3 -0.00294 0.00198 -0.00228
Ti4 -0.00763 -0.00249 -0.00220
Ti5 0.00341 0.00371 -0.00060
Ti6 -0.00333 -0.00473 -0.00056
Br1 0.00070 -0.00046 -0.00076
Br2 -0.06347 -0.00101 0.07597
Br3 0.00120 0.00021 0.00157
Br4 0.00301 0.00007 0.00291
Br5 -0.00026 -0.00026 0.00055
Br6 0.00161 0.00011 0.00174
Br7 -0.00233 -0.00400 0.00014
Br8 -0.00024 -0.00011 -0.00071
Br9 0.00007 0.00008 0.00055
Br10 -0.00077 0.00070 -0.00035
Br11 0.00037 0.00113 0.00039
Br12 -0.05765 -0.00078 -0.07370
Br13 -0.00191 0.00108 0.00028
Br14 -0.00115 0.00073 0.00015
Br15 0.00069 -0.00056 0.00249
Br16 -0.00019 -0.00009 -0.00094
Br17 -0.00236 0.00330 0.00032
Br18 0.00058 -0.00046 -0.00162
Br19 -0.05616 -0.06997 -0.00104
Br20 0.00213 0.00342 -0.00015
Br21 -0.00194 0.00018 -0.00114
Br22 0.00199 -0.00372 0.00023
Br23 -0.00181 -0.00264 0.00007
Br24 -0.00045 0.00068 -0.00091
Br25 -0.06185 0.07255 -0.00137
Br26 0.00076 -0.00059 -0.00094
Br27 -0.00080 -0.00031 -0.00096
Br28 0.00265 -0.00017 0.00430
Br29 -0.00198 0.00211 -0.00023
Br30 0.00182 -0.00017 -0.00258
Br31 -0.00146 0.00105 -0.00041
Br32 0.00415 0.00555 -0.00002
Br33 -0.00241 0.00010 0.00297
Br34 -0.00112 0.00088 -0.00094
Br35 -0.00135 -0.00156 -0.00059
Br36 0.00008 -0.00004 0.00101
Sn1 0.24269 -0.00007 0.00087
Sn2 0.00099 -0.00101 0.00165
Pb1 0.00256 -0.00079 -0.00100

Sn1 moved by 0.00630 0.01361 0.00000; energy -139556.110794
Ti1 0.00070 0.00182 -0.00381
Ti2 0.00039 0.00313 -0.00089
Ti3 0.00156 0.00182 0.00345
Ti4 0.00332 -0.00153 -0.00099
Ti5 0.00157 0.00596 0.00247
Ti6 -0.00260 0.00411 -0.00074
Br1 0.00135 -0.00159 -0.00101
Br2 0.02719 0.00689 -0.03288
Br3 -0.00195 0.00000 -0.00252
Br4 0.00283 -0.00022 0.00234
Br5 -0.00127 0.00160 0.00042
Br6 0.00248 0.00009 0.00288
Br7 -0.00291 -0.00508 0.00002
Br8 -0.00044 -0.00065 -0.00083
Br9 -0.00188 0.00028 0.00278
Br10 0.00252 -0.00252 -0.00058
Br11 -0.00196 -0.00347 0.00052
Br12 0.02443 0.00735 0.03032
Br13 -0.00030 -0.00019 -0.00021
Br14 0.00032 0.00013 -0.00139
Br15 0.00105 0.00001 0.00254
Br16 -0.00023 0.00001 0.00061
Br17 0.00093 -0.00031 0.00028
Br18 0.00215 -0.00042 -0.00326
Br19 0.09306 0.13560 0.00101
Br20 0.00043 0.00046 0.00034
Br21 -0.00092 -0.00070 -0.00055
Br22 -0.00039 -0.00096 0.00054
Br23 -0.00237 -0.00363 0.00026
Br24 -0.00046 0.00048 -0.00151
Br25 -0.04032 0.06546 -0.00107
Br26 0.00170 -0.00046 -0.00218
Br27 -0.00085 -0.00042 -0.00105
Br28 0.00029 -0.00062 0.00002
Br29 -0.00051 0.00113 0.00012
Br30 0.00164 -0.00043 -0.00186
Br31 -0.00052 0.00021 -0.00130
Br32 0.00103 0.00179 0.00040
Br33 -0.00185 0.00074 0.00218
Br34 -0.00082 0.00033 0.00035
Br35 -0.00282 -0.00269 -0.00015
Br36 0.00016 0.00010 -0.00036
Sn1 -0.10606 -0.21653 0.00231
Sn2 -0.00165 0.00185 0.00472
Pb1 0.00198 0.00112 -0.00173

Sn1 moved by -0.00630 -0.01361 0.00000; energy -139556.110863
Ti1 0.00100 -0.00220 0.00240
Ti2 0.00090 -0.00846 0.00074
Ti3 -0.00133 0.00171 -0.00003
Ti4 -0.00509 0.00063 0.00081
Ti5 0.00210 0.00145 -0.00343
Ti6 0.00204 -0.00547 -0.00054
Br1 0.00045 0.00037 -0.00044
Br2 -0.02722 -0.00717 0.03219
Br3 -0.00021 0.00003 -0.00089
Br4 0.00145 0.00055 0.00152
Br5 -0.00107 0.00015 0.00091
Br6 0.00105 0.00020 0.00095
Br7 -0.00143 -0.00255 0.00020
Br8 -0.00004 -0.00031 -0.00109
Br9 0.00039 -0.00013 0.00061
Br10 -0.00169 0.00277 -0.00048
Br11 -0.00071 -0.00022 0.00041
Br12 -0.02546 -0.00665 -0.03215
Br13 -0.00217 0.00170 0.00054
Br14 -0.00102 0.00089 0.00167
Br15 0.00053 -0.00012 0.00084
Br16 0.00106 -0.00017 -0.00278
Br17 -0.00341 0.00450 0.00030
Br18 0.00123 -0.00055 -0.00227
Br19 -0.08569 -0.12604 -0.00131
Br20 0.00352 0.00561 -0.00032
Br21 0.00092 -0.00028 -0.00039
Br22 0.00261 -0.00408 -0.00012
Br23 -0.00094 -0.00134 -0.00003
Br24 -0.00008 0.00090 -0.00009
Br25 0.04082 -0.06579 -0.00009
Br26 0.00025 -0.00058 -0.00022
Br27 -0.00124 -0.00011 -0.00166
Br28 0.00163 0.00040 0.00263
Br29 -0.00222 0.00273 -0.00054
Br30 0.00025 0.00040 -0.00118
Br31 -0.00047 0.00185 0.00052
Br32 0.00285 0.00286 -0.00067
Br33 -0.00143 0.00050 0.00168
Br34 -0.00043 0.00012 -0.00053
Br35 -0.00148 -0.00227 -0.00078
Br36 0.00145 -0.00007 0.00289
Sn1 0.09844 0.20681 0.00093
Sn2 0.00016 -0.00321 -0.00170
Pb1 -0.00028 0.00068 0.00101

Sn1 moved by 0.00630 0.00013 0.01361; energy -139556.110885
Ti1 0.00068 -0.00310 0.00135
Ti2 0.00156 -0.00388 0.00005
Ti3 -0.00220 0.00189 0.00640
Ti4 0.00327 -0.00140 -0.00113
Ti5 0.00098 0.00655 0.00185
Ti6 0.00104 0.00088 -0.00063
Br1 0.00128 -0.00135 -0.00089
Br2 -0.04206 -0.00089 0.06624
Br3 -0.00199 0.00052 -0.00223
Br4 0.00148 0.00049 0.00178
Br5 -0.00044 0.00048 0.00028
Br6 0.00107 0.00027 0.00078
Br7 -0.00277 -0.00472 0.00004
Br8 -0.00032 -0.00065 -0.00174
Br9 -0.00222 0.00038 0.00323
Br10 -0.00032 0.00091 -0.00054
Br11 -0.00205 -0.00307 -0.00011
Br12 0.08471 0.00129 0.12500
Br13 -0.00016 -0.00089 0.00019
Br14 0.00029 -0.00056 -0.00065
Br15 0.00051 0.00118 -0.00048
Br16 0.00130 0.00024 -0.00191
Br17 -0.00082 0.00166 0.00036
Br18 0.00382 -0.00056 -0.00512
Br19 0.02600 0.03269 0.00647
Br20 0.00231 0.00348 0.00012
Br21 0.00138 -0.00043 -0.00259
Br22 -0.00004 -0.00143 0.00041
Br23 -0.00100 -0.00159 0.00008
Br24 -0.00063 0.00039 -0.00176
Br25 0.02596 -0.03127 0.00610
Br26 0.00183 -0.00054 -0.00249
Br27 -0.00128 -0.00023 -0.00176
Br28 0.00041 -0.00006 -0.00025
Br29 -0.00193 0.00344 -0.00018
Br30 0.00086 -0.00024 -0.00083
Br31 -0.00059 -0.00058 -0.00063
Br32 0.00111 0.00154 -0.00015
Br33 -0.00177 0.00077 0.00217
Br34 -0.00074 0.00054 -0.00057
Br35 -0.00156 -0.00212 -0.00089
Br36 0.00030 -0.00029 0.00041
Sn1 -0.09667 -0.00239 -0.20574
Sn2 -0.00115 0.00280 0.00387
Pb1 0.00057 -0.00010 0.00609

Sn1 moved by -0.00630 -0.00013 -0.01361; energy -139556.110778
Ti1 0.00101 0.00273 -0.00273
Ti2 -0.00030 -0.00141 -0.00020
Ti3 0.00243 0.00165 -0.00299
Ti4 -0.00509 0.00048 0.00093
Ti5 0.00266 0.00087 -0.00286
Ti6 -0.00159 -0.00224 -0.00066
Br1 0.00052 0.00013 -0.00056
Br2 0.04020 0.00017 -0.06597
Br3 -0.00013 -0.00051 -0.00116
Br4 0.00280 -0.00016 0.00208
Br5 -0.00190 0.00128 0.00105
Br6 0.00246 0.00002 0.00305
Br7 -0.00158 -0.00291 0.00018
Br8 -0.00017 -0.00031 -0.00018
Br9 0.00073 -0.00023 0.00015
Br10 0.00118 -0.00069 -0.00051
Br11 -0.00061 -0.00062 0.00103
Br12 -0.09227 -0.00111 -0.13543
Br13 -0.00230 0.00238 0.00016
Br14 -0.00098 0.00159 0.00090
Br15 0.00109 -0.00127 0.00387
Br16 -0.00047 -0.00041 -0.00027
Br17 -0.00166 0.00254 0.00022
Br18 -0.00044 -0.00042 -0.00039
Br19 -0.02517 -0.03170 -0.00731
Br20 0.00165 0.00258 -0.00010
Br21 -0.00136 -0.00054 0.00162
Br22 0.00226 -0.00361 0.00001
Br23 -0.00231 -0.00337 0.00015
Br24 0.00010 0.00100 0.00016
Br25 -0.02730 0.03192 -0.00772
Br26 0.00012 -0.00049 0.00010
Br27 -0.00080 -0.00030 -0.00094
Br28 0.00151 -0.00016 0.00291
Br29 -0.00080 0.00040 -0.00025
Br30 0.00102 0.00021 -0.00220
Br31 -0.00040 0.00268 -0.00014
Br32 0.00281 0.00313 -0.00013
Br33 -0.00150 0.00047 0.00168
Br34 -0.00050 -0.00009 0.00038
Br35 -0.00274 -0.00284 -0.00004
Br36 0.00133 0.00033 0.00217
Sn1 0.10577 0.00120 0.21758
Sn2 -0.00037 -0.00421 -0.00083
Pb1 0.00109 0.00189 -0.00677

Sn2 moved by 0.01500 0.00000 0.00000; energy -139556.110799
Ti1 0.00384 0.00383 -0.00085
Ti2 -0.00061 -0.00107 0.00070
Ti3 -0.00107 0.00169 0.00163
Ti4 -0.00212 0.00039 0.00148
Ti5 0.00039 0.00391 -0.00056
Ti6 0.00279 -0.00080 0.00341
Br1 0.06122 -0.07542 0.00153
Br2 0.00005 -0.00029 -0.00049
Br3 -0.00133 0.00004 -0.00213
Br4 0.00042 0.00024 -0.00104
Br5 -0.00059 0.00074 0.00065
Br6 0.00091 0.00025 0.00100
Br7 -0.00152 -0.00364 0.00020
Br8 -0.00177 -0.00257 -0.00196
Br9 -0.00001 0.00065 0.00069
Br10 0.00119 -0.00091 0.00006
Br11 -0.00221 -0.00279 0.00057
Br12 0.00027 0.00024 -0.00104
Br13 -0.00103 0.00048 0.00026
Br14 0.05912 0.00244 -0.07179
Br15 -0.00070 -0.00109 -0.00037
Br16 -0.00042 0.00006 -0.00003
Br17 -0.00210 0.00320 0.00039
Br18 0.00229 -0.00051 -0.00293
Br19 0.00073 0.00066 -0.00021
Br20 0.00172 0.00261 0.00005
Br21 -0.00139 -0.00071 0.00024
Br22 0.00227 -0.00304 0.00001
Br23 -0.00337 -0.00540 0.00024
Br24 0.05600 0.00232 0.06954
Br25 0.00023 0.00027 -0.00081
Br26 0.00161 -0.00062 -0.00143
Br27 -0.00119 -0.00009 -0.00168
Br28 0.00103 -0.00010 0.00145
Br29 -0.00023 0.00073 -0.00024
Br30 0.00204 -0.00004 -0.00269
Br31 0.05706 0.07448 0.00015
Br32 0.00178 0.00197 0.00004
Br33 -0.00049 0.00043 0.00141
Br34 -0.00201 0.00091 -0.00032
Br35 -0.00208 -0.00235 -0.00045
Br36 0.00096 -0.00001 0.00146
Sn1 -0.00138 -0.00086 0.00211
Sn2 -0.23814 -0.00339 -0.00009
Pb1 0.00782 0.00319 0.00185

Sn2 moved by -0.01500 0.00000 0.00000; energy -139556.110822
Ti1 -0.00217 -0.00427 -0.00052
Ti2 0.00187 -0.00423 -0.00084
Ti3 0.00129 0.00184 0.00177
Ti4 0.00032 -0.00130 -0.00166
Ti5 0.00327 0.00348 -0.00042
Ti6 -0.00331 -0.00056 -0.00466
Br1 -0.05825 0.07117 -0.00291
Br2 -0.00031 -0.00040 -0.00014
Br3 -0.00083 -0.00001 -0.00127
Br4 0.00382 0.00009 0.00485
Br5 -0.00175 0.00101 0.00069
Br6 0.00262 0.00004 0.00284
Br7 -0.00283 -0.00398 0.00003
Br8 0.00124 0.00157 0.00007
Br9 -0.00148 -0.00050 0.00270
Br10 -0.00034 0.00113 -0.00112
Br11 -0.00048 -0.00093 0.00036
Br12 -0.00155 0.00005 -0.00092
Br13 -0.00144 0.00103 0.00009
Br14 -0.06099 -0.00149 0.07508
Br15 0.00233 0.00096 0.00379
Br16 0.00126 -0.00020 -0.00218
Br17 -0.00039 0.00102 0.00019
Br18 0.00109 -0.00047 -0.00259
Br19 0.00035 0.00043 -0.00022
Br20 0.00223 0.00345 -0.00003
Br21 0.00139 -0.00027 -0.00116
Br22 -0.00005 -0.00199 0.00041
Br23 0.00009 0.00048 -0.00001
Br24 -0.05746 -0.00102 -0.07397
Br25 -0.00134 0.00030 -0.00040
Br26 0.00033 -0.00041 -0.00096
Br27 -0.00090 -0.00044 -0.00103
Br28 0.00091 -0.00012 0.00122
Br29 -0.00250 0.00314 -0.00020
Br30 -0.00015 0.00001 -0.00035
Br31 -0.05709 -0.06955 -0.00091
Br32 0.00213 0.00269 -0.00032
Br33 -0.00279 0.00081 0.00243
Br34 0.00078 -0.00046 0.00014
Br35 -0.00222 -0.00261 -0.00048
Br36 0.00065 0.00005 0.00110
Sn1 0.00213 -0.00049 0.00135
Sn2 0.23662 0.00235 0.00280
Pb1 -0.00613 -0.00136 -0.00262

Sn2 moved by 0.00630 0.01361 0.00000; energy -139556.110766
Ti1 -0.00144 0.00459 -0.00069
Ti2 0.00154 -0.00248 -0.00129
Ti3 -0.00008 0.00384 -0.00137
Ti4 -0.00109 0.00532 -0.00089
Ti5 0.00104 0.00601 0.00223
Ti6 0.00119 -0.00062 0.00106
Br1 -0.03888 0.06621 -0.00242
Br2 0.00020 -0.00046 -0.00111
Br3 -0.00087 -0.00017 -0.00142
Br4 0.00137 -0.00041 0.00060
Br5 -0.00029 0.00003 0.00096
Br6 0.00244 -0.00025 0.00229
Br7 -0.00269 -0.00467 -0.00022
Br8 -0.00230 -0.00024 0.00064
Br9 -0.00098 0.00021 0.00195
Br10 0.00032 0.00030 -0.00036
Br11 -0.00203 -0.00208 0.00079
Br12 -0.00070 -0.00011 -0.00258
Br13 -0.00045 -0.00051 0.00015
Br14 0.02662 0.00829 -0.03285
Br15 0.00031 -0.00026 0.00169
Br16 0.00112 -0.00045 -0.00149
Br17 -0.00134 0.00282 0.00006
Br18 0.00109 -0.00045 -0.00117
Br19 0.00018 -0.00039 -0.00047
Br20 0.00171 0.00260 0.00004
Br21 -0.00068 0.00003 -0.00026
Br22 0.00314 -0.00511 0.00016
Br23 -0.00233 -0.00410 0.00017
Br24 0.02557 0.00813 0.03174
Br25 0.00008 -0.00046 -0.00173
Br26 0.00198 -0.00056 -0.00280
Br27 -0.00073 -0.00015 -0.00090
Br28 0.00167 -0.00014 0.00228
Br29 0.00081 -0.00047 -0.00024
Br30 0.00136 0.00007 -0.00198
Br31 0.09182 0.13655 0.00018
Br32 0.00040 -0.00027 0.00017
Br33 -0.00237 0.00062 0.00268
Br34 -0.00231 0.00103 0.00050
Br35 -0.00288 -0.00362 -0.00037
Br36 0.00025 -0.00005 0.00042
Sn1 -0.00007 0.00165 0.00525
Sn2 -0.10735 -0.21938 0.00240
Pb1 0.00562 -0.00041 -0.00181

Sn2 moved by -0.00630 -0.01361 0.00000; energy -139556.110850
Ti1 0.00312 -0.00499 -0.00069
Ti2 -0.00027 -0.00281 0.00115
Ti3 0.00030 -0.00030 0.00475
Ti4 -0.00069 -0.00626 0.00069
Ti5 0.00265 0.00140 -0.00324
Ti6 -0.00171 -0.00073 -0.00233
Br1 0.04235 -0.06843 0.00101
Br2 -0.00046 -0.00023 0.00047
Br3 -0.00128 0.00020 -0.00198
Br4 0.00288 0.00074 0.00323
Br5 -0.00205 0.00171 0.00039
Br6 0.00109 0.00054 0.00154
Br7 -0.00166 -0.00297 0.00044
Br8 0.00178 -0.00072 -0.00253
Br9 -0.00052 -0.00006 0.00145
Br10 0.00053 -0.00008 -0.00069
Br11 -0.00066 -0.00163 0.00014
Br12 -0.00059 0.00040 0.00060
Br13 -0.00202 0.00203 0.00020
Br14 -0.02710 -0.00685 0.03305
Br15 0.00127 0.00014 0.00169
Br16 -0.00028 0.00031 -0.00071
Br17 -0.00114 0.00139 0.00052
Br18 0.00229 -0.00053 -0.00433
Br19 0.00089 0.00148 0.00004
Br20 0.00224 0.00345 -0.00002
Br21 0.00069 -0.00101 -0.00067
Br22 -0.00095 0.00011 0.00026
Br23 -0.00097 -0.00084 0.00006
Br24 -0.02587 -0.00635 -0.03325
Br25 -0.00119 0.00103 0.00050
Br26 -0.00006 -0.00048 0.00043
Br27 -0.00136 -0.00038 -0.00181
Br28 0.00027 -0.00009 0.00040
Br29 -0.00354 0.00432 -0.00020
Br30 0.00053 -0.00010 -0.00105
Br31 -0.08651 -0.12599 -0.00088
Br32 0.00351 0.00494 -0.00046
Br33 -0.00090 0.00062 0.00117
Br34 0.00106 -0.00058 -0.00069
Br35 -0.00141 -0.00134 -0.00056
Br36 0.00137 0.00009 0.00214
Sn1 0.00083 -0.00299 -0.00177
Sn2 0.09744 0.20969 0.00047
Pb1 -0.00390 0.00220 0.00109

Sn2 moved by 0.00630 0.00013 0.01361; energy -139556.110861
Ti1 0.00229 0.00157 -0.00064
Ti2 0.00048 -0.00343 0.00568
Ti3 -0.00004 -0.00131 0.00378
Ti4 -0.00001 -0.00165 0.00012
Ti5 0.00165 0.00666 0.00157
Ti6 -0.00251 -0.00066 0.00410
Br1 0.02707 -0.03288 0.00676
Br2 0.00026 -0.00063 -0.00128
Br3 -0.00133 0.00003 -0.00213
Br4 0.00149 0.00019 0.00030
Br5 -0.00180 0.00253 0.00073
Br6 0.00107 0.00047 0.00168
Br7 -0.00281 -0.00540 0.00025
Br8 -0.00069 -0.00043 -0.00115
Br9 -0.00086 0.00023 0.00188
Br10 0.00017 0.00040 -0.00038
Br11 -0.00068 -0.00149 0.00008
Br12 -0.00072 -0.00083 -0.00180
Br13 -0.00056 -0.00020 0.00023
Br14 -0.04183 -0.00088 0.06768
Br15 -0.00123 0.00148 0.00187
Br16 0.00030 -0.00030 -0.00038
Br17 -0.00054 0.00173 -0.00009
Br18 0.00256 -0.00022 -0.00358
Br19 0.00034 -0.00019 -0.00042
Br20 0.00216 0.00333 -0.00016
Br21 -0.00163 0.00011 0.00037
Br22 0.00038 -0.00177 0.00018
Br23 -0.00243 -0.00382 -0.00042
Br24 0.08538 0.00313 0.12616
Br25 0.00012 -0.00121 -0.00106
Br26 0.00185 -0.00093 -0.00204
Br27 -0.00260 0.00004 -0.00395
Br28 0.00022 -0.00002 0.00018
Br29 -0.00092 0.00143 -0.00015
Br30 0.00306 -0.00003 -0.00385
Br31 0.02484 0.03308 0.00612
Br32 0.00228 0.00278 -0.00004
Br33 0.00040 0.00052 -0.00067
Br34 -0.00135 0.00039 0.00041
Br35 -0.00144 -0.00153 -0.00050
Br36 0.00010 -0.00008 0.00007
Sn1 -0.00048 0.00254 0.00428
Sn2 -0.09763 -0.00221 -0.20815
Pb1 0.00558 -0.00053 -0.00162

Sn2 moved by -0.00630 -0.00013 -0.01361; energy -139556.110774
Ti1 -0.00060 -0.00197 -0.00073
Ti2 0.00076 -0.00186 -0.00579
Ti3 0.00025 0.00487 -0.00039
Ti4 -0.00179 0.00074 -0.00032
Ti5 0.00201 0.00070 -0.00257
Ti6 0.00199 -0.00070 -0.00536
Br1 -0.02550 0.03172 -0.00863
Br2 -0.00052 -0.00007 0.00066
Br3 -0.00082 0.00000 -0.00126
Br4 0.00277 0.00014 0.00353
Br5 -0.00053 -0.00081 0.00062
Br6 0.00245 -0.00018 0.00214
Br7 -0.00154 -0.00220 -0.00002
Br8 0.00020 -0.00052 -0.00075
Br9 -0.00064 -0.00008 0.00150
Br10 0.00069 -0.00019 -0.00067
Br11 -0.00202 -0.00222 0.00085
Br12 -0.00056 0.00113 -0.00014
Br13 -0.00192 0.00173 0.00012
Br14 0.03948 0.00185 -0.06645
Br15 0.00284 -0.00162 0.00151
Br16 0.00053 0.00015 -0.00181
Br17 -0.00195 0.00248 0.00067
Br18 0.00082 -0.00077 -0.00194
Br19 0.00074 0.00127 -0.00001
Br20 0.00179 0.00273 0.00018
Br21 0.00165 -0.00108 -0.00130
Br22 0.00184 -0.00327 0.00024
Br23 -0.00085 -0.00111 0.00064
Br24 -0.09217 -0.00198 -0.13626
Br25 -0.00121 0.00176 -0.00015
Br26 0.00010 -0.00009 -0.00035
Br27 0.00051 -0.00056 0.00124
Br28 0.00173 -0.00020 0.00250
Br29 -0.00181 0.00243 -0.00030
Br30 -0.00118 0.00000 0.00083
Br31 -0.02608 -0.03113 -0.00731
Br32 0.00164 0.00188 -0.00025
Br33 -0.00366 0.00072 0.00449
Br34 0.00011 0.00006 -0.00060
Br35 -0.00286 -0.00343 -0.00044
Br36 0.00152 0.00013 0.00249
Sn1 0.00120 -0.00387 -0.00084
Sn2 0.10450 0.00116 0.21951
Pb1 -0.00392 0.00231 0.00089

Pb1 moved by 0.01500 0.00000 0.00000; energy -139556.111138
Ti1 -0.00049 -0.00113 -0.00257
Ti2 -0.00093 -0.00275 0.00002
Ti3 0.00670 0.00001 -0.00009
Ti4 -0.00238 -0.00037 -0.00020
Ti5 0.00039 0.00450 0.00140
Ti6 -0.00154 -0.00257 -0.00152
Br1 -0.00050 0.00014 -0.00100
Br2 0.00144 -0.00088 -0.00029
Br3 -0.00090 -0.00004 -0.00148
Br4 0.00322 0.00030 0.00244
Br5 -0.00332 0.00396 0.00083
Br6 0.00267 -0.00052 0.00313
Br7 -0.00226 -0.00408 0.00027
Br8 0.04802 0.06051 -0.00155
Br9 -0.00006 -0.00006 0.00142
Br10 0.00111 -0.00020 -0.00064
Br11 -0.00046 -0.00066 -0.00018
Br12 -0.00050 0.00051 -0.00151
Br13 -0.00009 0.00019 0.00006
Br14 -0.00173 0.00025 0.00086
Br15 0.04923 0.00005 0.06452
Br16 0.00007 -0.00010 -0.00055
Br17 -0.00159 0.00266 0.00026
Br18 -0.00052 -0.00029 0.00037
Br19 0.00042 -0.00003 -0.00040
Br20 0.00216 0.00326 -0.00005
Br21 0.04857 -0.00044 -0.06356
Br22 0.00128 -0.00275 0.00027
Br23 -0.00053 -0.00191 0.00024
Br24 -0.00216 0.00004 -0.00303
Br25 0.00006 -0.00054 0.00051
Br26 0.00191 0.00025 -0.00242
Br27 -0.00034 -0.00013 -0.00105
Br28 0.00008 -0.00006 0.00008
Br29 -0.00150 0.00230 -0.00037
Br30 0.00082 -0.00016 -0.00116
Br31 -0.00231 -0.00114 -0.00101
Br32 0.00264 0.00260 -0.00002
Br33 -0.00145 0.00068 0.00168
Br34 0.04703 -0.06032 0.00028
Br35 -0.00307 -0.00376 -0.00042
Br36 0.00049 0.00006 0.00074
Sn1 -0.00134 0.00137 0.00222
Sn2 0.00621 0.00130 0.00354
Pb1 -0.19457 -0.00001 -0.00008

Pb1 moved by -0.01500 0.00000 0.00000; energy -139556.111112
Ti1 0.00218 0.00073 0.00119
Ti2 0.00220 -0.00255 -0.00016
Ti3 -0.00649 0.00358 0.00344
Ti4 0.00058 -0.00054 0.00001
Ti5 0.00327 0.00289 -0.00238
Ti6 0.00101 0.00122 0.00024
Br1 0.00229 -0.00135 -0.00046
Br2 -0.00169 0.00019 -0.00032
Br3 -0.00125 0.00006 -0.00192
Br4 0.00105 0.00003 0.00140
Br5 0.00102 -0.00224 0.00050
Br6 0.00086 0.00081 0.00070
Br7 -0.00208 -0.00355 -0.00005
Br8 -0.04928 -0.06383 -0.00035
Br9 -0.00143 0.00021 0.00196
Br10 -0.00025 0.00042 -0.00041
Br11 -0.00222 -0.00305 0.00111
Br12 -0.00080 -0.00021 -0.00045
Br13 -0.00239 0.00132 0.00029
Br14 0.00105 0.00077 -0.00063
Br15 -0.04689 -0.00015 -0.05880
Br16 0.00076 -0.00005 -0.00165
Br17 -0.00089 0.00155 0.00032
Br18 0.00386 -0.00069 -0.00586
Br19 0.00066 0.00112 -0.00003
Br20 0.00179 0.00280 0.00007
Br21 -0.04778 -0.00054 0.06028
Br22 0.00094 -0.00229 0.00015
Br23 -0.00278 -0.00303 -0.00001
Br24 0.00159 0.00136 0.00140
Br25 -0.00116 0.00111 -0.00172
Br26 0.00004 -0.00129 0.00003
Br27 -0.00175 -0.00040 -0.00165
Br28 0.00188 -0.00016 0.00262
Br29 -0.00123 0.00157 -0.00008
Br30 0.00106 0.00013 -0.00188
Br31 0.00136 0.00325 0.00021
Br32 0.00127 0.00205 -0.00027
Br33 -0.00182 0.00055 0.00217
Br34 -0.04907 0.06312 -0.00047
Br35 -0.00124 -0.00122 -0.00052
Br36 0.00112 -0.00002 0.00182
Sn1 0.00210 -0.00272 0.00123
Sn2 -0.00773 -0.00274 -0.00043
Pb1 0.19629 0.00179 -0.00063

Pb1 moved by 0.00630 0.01361 0.00000; energy -139556.111164
Ti1 -0.00012 0.00477 -0.00284
Ti2 0.00038 -0.00050 0.00292
Ti3 0.00141 -0.00093 -0.00099
Ti4 -0.00197 0.00174 0.00274
Ti5 0.00163 0.00960 -0.00107
Ti6 -0.00209 -0.00206 -0.00269
Br1 -0.00092 0.00015 -0.00013
Br2 -0.00084 -0.00050 0.00009
Br3 -0.00159 -0.00005 -0.00248
Br4 0.00374 0.00025 0.00314
Br5 -0.00207 0.00300 0.00127
Br6 0.00274 -0.00019 0.00311
Br7 -0.00378 -0.00659 0.00036
Br8 0.07364 0.10614 -0.00239
Br9 0.00043 0.00001 -0.00010
Br10 0.00137 -0.00088 -0.00094
Br11 -0.00057 -0.00075 0.00009
Br12 -0.00037 0.00023 -0.00009
Br13 0.00086 -0.00199 0.00017
Br14 -0.00154 0.00104 0.00055
Br15 0.02140 0.00439 0.02779
Br16 0.00001 -0.00023 -0.00044
Br17 -0.00131 0.00220 0.00030
Br18 0.00065 -0.00034 -0.00088
Br19 0.00042 0.00032 -0.00002
Br20 0.00125 0.00188 -0.00012
Br21 0.01990 0.00411 -0.02666
Br22 0.00197 -0.00387 0.00015
Br23 -0.00271 -0.00467 0.00018
Br24 -0.00102 0.00066 -0.00098
Br25 -0.00059 0.00022 -0.00012
Br26 0.00075 -0.00025 -0.00104
Br27 -0.00165 -0.00021 -0.00293
Br28 0.00161 0.00018 0.00146
Br29 0.00012 -0.00047 -0.00010
Br30 0.00044 -0.00002 -0.00063
Br31 -0.00207 0.00125 0.00071
Br32 0.00158 0.00162 -0.00048
Br33 -0.00094 0.00061 0.00090
Br34 -0.03654 0.05772 -0.00079
Br35 -0.00127 -0.00203 -0.00005
Br36 0.00092 -0.00012 0.00146
Sn1 0.00118 -0.00031 0.00024
Sn2 0.00422 -0.00211 0.00000
Pb1 -0.07866 -0.17299 0.00133

Pb1 moved by -0.00630 -0.01361 0.00000; energy -139556.111085
Ti1 0.00180 -0.00520 0.00147
Ti2 0.00088 -0.00481 -0.00309
Ti3 -0.00120 0.00448 0.00436
Ti4 0.00014 -0.00266 -0.00290
Ti5 0.00200 -0.00217 0.00010
Ti6 0.00157 0.00072 0.00143
Br1 0.00272 -0.00137 -0.00132
Br2 0.00058 -0.00019 -0.00071
Br3 -0.00056 0.00008 -0.00092
Br4 0.00053 0.00008 0.00069
Br5 -0.00025 -0.00127 0.00007
Br6 0.00079 0.00048 0.00072
Br7 -0.00056 -0.00105 -0.00014
Br8 -0.07922 -0.11381 0.00055
Br9 -0.00190 0.00014 0.00346
Br10 -0.00052 0.00110 -0.00010
Br11 -0.00212 -0.00297 0.00084
Br12 -0.00092 0.00007 -0.00186
Br13 -0.00331 0.00347 0.00019
Br14 0.00085 -0.00003 -0.00030
Br15 -0.02004 -0.00480 -0.02456
Br16 0.00082 0.00008 -0.00176
Br17 -0.00116 0.00201 0.00028
Br18 0.00272 -0.00063 -0.00463
Br19 0.00066 0.00078 -0.00041
Br20 0.00270 0.00419 0.00015
Br21 -0.02011 -0.00540 0.02587
Br22 0.00026 -0.00117 0.00028
Br23 -0.00059 -0.00025 0.00003
Br24 0.00049 0.00073 -0.00062
Br25 -0.00052 0.00035 -0.00109
Br26 0.00120 -0.00078 -0.00136
Br27 -0.00044 -0.00030 0.00024
Br28 0.00034 -0.00040 0.00122
Br29 -0.00284 0.00435 -0.00034
Br30 0.00145 -0.00001 -0.00241
Br31 0.00111 0.00083 -0.00152
Br32 0.00234 0.00306 0.00019
Br33 -0.00233 0.00062 0.00296
Br34 0.03392 -0.05640 0.00060
Br35 -0.00303 -0.00293 -0.00088
Br36 0.00070 0.00016 0.00110
Sn1 -0.00044 -0.00105 0.00322
Sn2 -0.00576 0.00071 0.00304
Pb1 0.08727 0.18121 -0.00212

Pb1 moved by 0.00630 0.00013 0.01361; energy -139556.111109
Ti1 -0.00100 -0.00224 -0.00209
Ti2 -0.00045 0.00027 0.00211
Ti3 0.00141 -0.00087 -0.00106
Ti4 -0.00108 0.00262 0.00199
Ti5 0.00250 0.00230 -0.00022
Ti6 -0.00120 -0.00276 0.00431
Br1 -0.00032 -0.00017 -0.00019
Br2 0.00124 -0.00030 -0.00272
Br3 -0.00180 -0.00014 -0.00287
Br4 0.00110 0.00019 -0.00028
Br5 -0.00215 0.00270 0.00079
Br6 0.00256 -0.00023 0.00304
Br7 -0.00171 -0.00313 0.00024
Br8 0.02066 0.02583 0.00342
Br9 0.00021 -0.00039 0.00075
Br10 0.00164 -0.00169 -0.00056
Br11 -0.00040 -0.00068 0.00017
Br12 -0.00126 0.00106 -0.00342
Br13 -0.00195 0.00158 0.00014
Br14 -0.00213 0.00108 0.00088
Br15 0.07899 -0.00035 0.11464
Br16 0.00032 -0.00008 -0.00098
Br17 -0.00164 0.00275 0.00012
Br18 0.00069 0.00014 -0.00058
Br19 0.00044 0.00043 -0.00094
Br20 0.00143 0.00220 -0.00005
Br21 -0.03471 -0.00107 0.05642
Br22 0.00181 -0.00353 0.00020
Br23 -0.00003 -0.00125 0.00018
Br24 -0.00187 0.00178 -0.00061
Br25 -0.00078 0.00054 -0.00092
Br26 0.00097 -0.00031 -0.00116
Br27 -0.00142 -0.00061 -0.00206
Br28 0.00187 0.00031 0.00182
Br29 -0.00189 0.00281 -0.00021
Br30 0.00237 0.00011 -0.00390
Br31 -0.00124 0.00090 -0.00044
Br32 0.00132 0.00069 -0.00006
Br33 -0.00077 0.00055 0.00057
Br34 0.01916 -0.02539 0.00484
Br35 -0.00155 -0.00239 -0.00017
Br36 0.00062 0.00008 0.00090
Sn1 0.00027 -0.00147 0.00808
Sn2 0.00423 -0.00225 0.00017
Pb1 -0.08447 0.00041 -0.18030

Pb1 moved by -0.00630 -0.00013 -0.01361; energy -139556.111151
Ti1 0.00269 0.00183 0.00071
Ti2 0.00175 -0.00561 -0.00224
Ti3 -0.00119 0.00443 0.00445
Ti4 -0.00072 -0.00350 -0.00217
Ti5 0.00117 0.00509 -0.00076
Ti6 0.00068 0.00141 -0.00556
Br1 0.00212 -0.00106 -0.00126
Br2 -0.00152 -0.00039 0.00213
Br3 -0.00035 0.00017 -0.00053
Br4 0.00317 0.00015 0.00410
Br5 -0.00017 -0.00097 0.00055
Br6 0.00097 0.00052 0.00079
Br7 -0.00263 -0.00450 -0.00002
Br8 -0.02092 -0.02662 -0.00504
Br9 -0.00170 0.00053 0.00263
Br10 -0.00081 0.00194 -0.00049
Br11 -0.00229 -0.00303 0.00076
Br12 -0.00004 -0.00077 0.00147
Br13 -0.00052 -0.00006 0.00021
Br14 0.00145 -0.00008 -0.00063
Br15 -0.07236 0.00025 -0.10457
Br16 0.00051 -0.00007 -0.00122
Br17 -0.00085 0.00146 0.00046
Br18 0.00267 -0.00112 -0.00493
Br19 0.00064 0.00066 0.00051
Br20 0.00252 0.00386 0.00007
Br21 0.03611 0.00010 -0.05823
Br22 0.00042 -0.00151 0.00022
Br23 -0.00327 -0.00369 0.00005
Br24 0.00131 -0.00039 -0.00100
Br25 -0.00033 0.00004 -0.00030
Br26 0.00098 -0.00073 -0.00124
Br27 -0.00068 0.00009 -0.00066
Br28 0.00008 -0.00053 0.00086
Br29 -0.00084 0.00106 -0.00023
Br30 -0.00049 -0.00014 0.00086
Br31 0.00025 0.00116 -0.00036
Br32 0.00259 0.00395 -0.00023
Br33 -0.00250 0.00069 0.00328
Br34 -0.02018 0.02568 -0.00472
Br35 -0.00275 -0.00257 -0.00076
Br36 0.00099 -0.00004 0.00165
Sn1 0.00052 0.00011 -0.00466
Sn2 -0.00572 0.00087 0.00289
Pb1 0.07925 0.00136 0.17316
```

The force constants are Φ(iα, jβ) = −ΔF(jβ)/Δu(iα), with the forces at rest taken off. In the first cell the force on Ti1 changes by -0.29325 eV/Å along its shift, so its spring that way is 0.29325/0.015 = 19.550 eV/Å² from this one sense. The two senses are averaged, and symmetry supplies the other atoms.

An exact Φ is symmetric, and each row sums to zero over the atoms, since moving the whole crystal costs nothing. The raw one is asymmetric by 0.0004 eV/Å² in root mean square and 0.0052 at most, and its sums miss zero by up to 0.00067. Both faults were taken out. That repair, weighted by the masses and applied to a mode's eigenvector, measures the mode's noise, which is taken as no less than the root-mean-square asymmetry divided by the mode's mean mass, weighted by the squared displacements. For the lowest mode its size is 7.65e-06 eV/Å²/amu, which is worth 521.47 × √7.65e-06 = 1.4 cm⁻¹. A mode whose frequency is under its own noise can't be told from zero.

Each site's own block of Φ gives the springs that hold it when all other atoms stand still, and the frequencies at which it would rattle alone:

| Site | Atoms | Principal springs (eV/Å²) | Lone frequencies (cm⁻¹) |
| --- | --- | --- | --- |
| Ti1 | 1 | 19.26 19.43 19.60 | 331 332 334 |
| Ti2 | 1 | 19.33 19.39 19.60 | 331 332 334 |
| Ti3 | 1 | 19.24 19.37 19.61 | 331 332 334 |
| Ti4 | 1 | 19.39 19.41 19.53 | 332 332 333 |
| Ti5 | 1 | 19.29 19.38 19.62 | 331 332 334 |
| Ti6 | 1 | 19.36 19.43 19.54 | 332 332 333 |
| Br1 | 1 | 1.07 1.22 12.22 | 60 64 204 |
| Br2 | 1 | 1.07 1.18 12.34 | 60 63 205 |
| Br3 | 1 | 1.10 1.23 13.42 | 61 65 214 |
| Br4 | 1 | 1.14 1.15 13.62 | 62 63 215 |
| Br5 | 1 | 1.21 1.28 13.21 | 64 66 212 |
| Br6 | 1 | 1.16 1.20 13.44 | 63 64 214 |
| Br7 | 1 | 1.21 1.24 13.24 | 64 65 212 |
| Br8 | 1 | 0.92 1.08 9.98 | 56 61 184 |
| Br9 | 1 | 1.14 1.25 13.29 | 62 65 213 |
| Br10 | 1 | 1.13 1.23 13.34 | 62 65 213 |
| Br11 | 1 | 1.14 1.19 13.55 | 62 64 215 |
| Br12 | 1 | 1.22 1.28 11.98 | 65 66 202 |
| Br13 | 1 | 1.11 1.17 13.52 | 61 63 215 |
| Br14 | 1 | 1.08 1.23 12.22 | 61 65 204 |
| Br15 | 1 | 0.93 1.08 9.93 | 56 61 184 |
| Br16 | 1 | 1.20 1.28 13.24 | 64 66 212 |
| Br17 | 1 | 1.19 1.27 13.27 | 64 66 212 |
| Br18 | 1 | 1.17 1.29 13.25 | 63 66 212 |
| Br19 | 1 | 1.19 1.27 12.04 | 64 66 202 |
| Br20 | 1 | 1.11 1.22 13.36 | 61 64 213 |
| Br21 | 1 | 0.97 1.08 9.91 | 57 61 184 |
| Br22 | 1 | 1.11 1.25 13.34 | 62 65 213 |
| Br23 | 1 | 1.11 1.15 13.61 | 62 63 215 |
| Br24 | 1 | 1.19 1.30 12.01 | 64 67 202 |
| Br25 | 1 | 1.12 1.19 12.23 | 62 64 204 |
| Br26 | 1 | 1.13 1.19 13.41 | 62 64 214 |
| Br27 | 1 | 1.11 1.21 13.36 | 61 64 213 |
| Br28 | 1 | 1.11 1.20 13.55 | 61 64 215 |
| Br29 | 1 | 1.18 1.27 13.25 | 63 66 212 |
| Br30 | 1 | 1.21 1.25 13.26 | 64 65 212 |
| Br31 | 1 | 1.19 1.31 12.02 | 64 67 202 |
| Br32 | 1 | 1.12 1.21 13.37 | 62 64 213 |
| Br33 | 1 | 1.13 1.24 13.35 | 62 65 213 |
| Br34 | 1 | 0.99 1.10 9.90 | 58 61 184 |
| Br35 | 1 | 1.15 1.21 13.44 | 63 64 214 |
| Br36 | 1 | 1.18 1.24 13.27 | 63 65 213 |
| Sn1 | 1 | 15.52 15.58 16.16 | 189 189 192 |
| Sn2 | 1 | 15.44 15.76 15.96 | 188 190 191 |
| Pb1 | 1 | 12.86 13.01 13.13 | 130 131 131 |

#### The modes

Dividing Φ by the square roots of the two masses gives the dynamical matrix, whose eigenvalues are the squared frequencies. Three are the crystal's rigid translations, which leaves 132 optical modes. The matrix was first split by the point group's representations, so that each mode has a label however close two frequencies lie. By symmetry the optical modes are 132A, allowed in both Raman and infrared spectra.

For the highest mode the eigenvalue is 0.5712 eV/Å²/amu, and 521.47 × √0.5712 = 394.1 cm⁻¹. These are transverse frequencies, without the field of a long polar wave. The number of atoms that take part is the inverse of the sum of the squares of their shares of the kinetic energy.

| Mode | cm⁻¹ | THz | Symmetry | Allowed in | Atoms taking part | Kinetic energy and motion |
| --- | --- | --- | --- | --- | --- | --- |
| 1 | 26.2 | 0.78 | A | Raman and infrared | 21.5 | Br 78% |
| 2 | 26.6 | 0.80 | A | Raman and infrared | 23.0 | Br 83% |
| 3 | 27.0 | 0.81 | A | Raman and infrared | 12.1 | Br 69%, Pb 24% |
| 4 | 28.2 | 0.84 | A | Raman and infrared | 24.4 | Br 78% |
| 5 | 28.5 | 0.85 | A | Raman and infrared | 28.3 | Br 83% |
| 6 | 28.9 | 0.87 | A | Raman and infrared | 32.9 | Br 86% |
| 7 | 29.5 | 0.88 | A | Raman and infrared | 34.1 | Br 88% |
| 8 | 31.4 | 0.94 | A | Raman and infrared | 26.1 | Br 83% |
| 9 | 31.8 | 0.95 | A | Raman and infrared | 29.9 | Br 83% |
| 10 | 32.2 | 0.97 | A | Raman and infrared | 31.3 | Br 81% |
| 11 | 32.6 | 0.98 | A | Raman and infrared | 26.6 | Br 81% |
| 12 | 33.0 | 0.99 | A | Raman and infrared | 21.3 | Br 85% |
| 13 | 33.6 | 1.01 | A | Raman and infrared | 25.4 | Br 83% |
| 14 | 34.8 | 1.04 | A | Raman and infrared | 26.0 | Br 84% |
| 15 | 35.1 | 1.05 | A | Raman and infrared | 29.2 | Br 84% |
| 16 | 35.6 | 1.07 | A | Raman and infrared | 35.1 | Br 84% |
| 17 | 35.7 | 1.07 | A | Raman and infrared | 26.7 | Br 82% |
| 18 | 36.1 | 1.08 | A | Raman and infrared | 31.6 | Br 86% |
| 19 | 36.3 | 1.09 | A | Raman and infrared | 22.6 | Br 88% |
| 20 | 37.2 | 1.12 | A | Raman and infrared | 32.9 | Br 86% |
| 21 | 38.0 | 1.14 | A | Raman and infrared | 27.1 | Br 88% |
| 22 | 38.2 | 1.15 | A | Raman and infrared | 23.0 | Br 91% |
| 23 | 39.7 | 1.19 | A | Raman and infrared | 20.5 | Br 88% |
| 24 | 40.3 | 1.21 | A | Raman and infrared | 25.7 | Br 94% |
| 25 | 40.5 | 1.21 | A | Raman and infrared | 26.3 | Br 91% |
| 26 | 40.8 | 1.22 | A | Raman and infrared | 25.2 | Br 86% |
| 27 | 41.0 | 1.23 | A | Raman and infrared | 22.8 | Br 93% |
| 28 | 41.2 | 1.24 | A | Raman and infrared | 27.0 | Br 93% |
| 29 | 41.8 | 1.25 | A | Raman and infrared | 24.1 | Br 93% |
| 30 | 42.9 | 1.29 | A | Raman and infrared | 25.1 | Br 89% |
| 31 | 43.3 | 1.30 | A | Raman and infrared | 24.2 | Br 93% |
| 32 | 43.7 | 1.31 | A | Raman and infrared | 23.3 | Br 89% |
| 33 | 44.4 | 1.33 | A | Raman and infrared | 28.3 | Br 90% |
| 34 | 45.0 | 1.35 | A | Raman and infrared | 27.7 | Br 90% |
| 35 | 45.4 | 1.36 | A | Raman and infrared | 23.8 | Br 97% |
| 36 | 45.6 | 1.37 | A | Raman and infrared | 30.3 | Br 99% |
| 37 | 46.2 | 1.38 | A | Raman and infrared | 17.2 | Br 97% |
| 38 | 46.8 | 1.40 | A | Raman and infrared | 18.9 | Br 92% |
| 39 | 47.3 | 1.42 | A | Raman and infrared | 21.1 | Br 95% |
| 40 | 48.0 | 1.44 | A | Raman and infrared | 23.7 | Br 93% |
| 41 | 48.3 | 1.45 | A | Raman and infrared | 22.5 | Br 95% |
| 42 | 48.8 | 1.46 | A | Raman and infrared | 24.0 | Br 97% |
| 43 | 49.2 | 1.47 | A | Raman and infrared | 28.2 | Br 91% |
| 44 | 50.2 | 1.50 | A | Raman and infrared | 25.1 | Br 97% |
| 45 | 51.3 | 1.54 | A | Raman and infrared | 27.9 | Br 93% |
| 46 | 51.6 | 1.55 | A | Raman and infrared | 25.2 | Br 92% |
| 47 | 52.1 | 1.56 | A | Raman and infrared | 27.1 | Br 95% |
| 48 | 53.0 | 1.59 | A | Raman and infrared | 26.2 | Br 90% |
| 49 | 53.9 | 1.62 | A | Raman and infrared | 23.9 | Br 92% |
| 50 | 55.4 | 1.66 | A | Raman and infrared | 24.8 | Br 97% |
| 51 | 55.5 | 1.67 | A | Raman and infrared | 21.8 | Br 98% |
| 52 | 62.6 | 1.88 | A | Raman and infrared | 9.5 | Br 97% |
| 53 | 64.5 | 1.93 | A | Raman and infrared | 10.4 | Br 98% |
| 54 | 66.9 | 2.01 | A | Raman and infrared | 14.8 | Br 95% |
| 55 | 67.9 | 2.04 | A | Raman and infrared | 17.2 | Br 96% |
| 56 | 69.9 | 2.10 | A | Raman and infrared | 21.9 | Br 97% |
| 57 | 70.5 | 2.11 | A | Raman and infrared | 10.9 | Br 92% |
| 58 | 71.6 | 2.15 | A | Raman and infrared | 9.0 | Br 89% |
| 59 | 73.4 | 2.20 | A | Raman and infrared | 12.5 | Br 93% |
| 60 | 74.1 | 2.22 | A | Raman and infrared | 19.4 | Br 97% |
| 61 | 74.8 | 2.24 | A | Raman and infrared | 18.1 | Br 98% |
| 62 | 75.9 | 2.28 | A | Raman and infrared | 25.9 | Br 97% |
| 63 | 76.4 | 2.29 | A | Raman and infrared | 22.0 | Br 98% |
| 64 | 77.3 | 2.32 | A | Raman and infrared | 13.6 | Br 99% |
| 65 | 78.4 | 2.35 | A | Raman and infrared | 20.0 | Br 99% |
| 66 | 78.8 | 2.36 | A | Raman and infrared | 20.5 | Br 99% |
| 67 | 79.8 | 2.39 | A | Raman and infrared | 26.7 | Br 99% |
| 68 | 80.0 | 2.40 | A | Raman and infrared | 19.1 | Br 99% |
| 69 | 81.0 | 2.43 | A | Raman and infrared | 17.7 | Br 98% |
| 70 | 81.3 | 2.44 | A | Raman and infrared | 18.1 | Br 98% |
| 71 | 81.9 | 2.45 | A | Raman and infrared | 13.2 | Br 85% |
| 72 | 82.3 | 2.47 | A | Raman and infrared | 19.5 | Br 98% |
| 73 | 84.5 | 2.53 | A | Raman and infrared | 19.5 | Br 88% |
| 74 | 84.6 | 2.54 | A | Raman and infrared | 15.8 | Br 82% |
| 75 | 85.2 | 2.56 | A | Raman and infrared | 18.1 | Br 84% |
| 76 | 85.7 | 2.57 | A | Raman and infrared | 30.2 | Br 89% |
| 77 | 86.3 | 2.59 | A | Raman and infrared | 27.9 | Br 90% |
| 78 | 87.1 | 2.61 | A | Raman and infrared | 29.3 | Br 88% |
| 79 | 87.2 | 2.62 | A | Raman and infrared | 26.8 | Br 88% |
| 80 | 87.5 | 2.62 | A | Raman and infrared | 22.5 | Br 90% |
| 81 | 87.8 | 2.63 | A | Raman and infrared | 27.5 | Br 88% |
| 82 | 88.0 | 2.64 | A | Raman and infrared | 14.9 | Br 87% |
| 83 | 88.6 | 2.66 | A | Raman and infrared | 16.6 | Br 88% |
| 84 | 88.7 | 2.66 | A | Raman and infrared | 24.4 | Br 88% |
| 85 | 89.1 | 2.67 | A | Raman and infrared | 24.3 | Br 88% |
| 86 | 89.3 | 2.68 | A | Raman and infrared | 16.8 | Br 88% |
| 87 | 89.4 | 2.68 | A | Raman and infrared | 18.2 | Br 88% |
| 88 | 89.7 | 2.69 | A | Raman and infrared | 26.0 | Br 87% |
| 89 | 90.0 | 2.70 | A | Raman and infrared | 26.9 | Br 88% |
| 90 | 90.1 | 2.70 | A | Raman and infrared | 20.5 | Br 89% |
| 91 | 90.4 | 2.71 | A | Raman and infrared | 26.6 | Br 87% |
| 92 | 90.7 | 2.72 | A | Raman and infrared | 19.1 | Br 88% |
| 93 | 91.5 | 2.74 | A | Raman and infrared | 26.4 | Br 89% |
| 94 | 92.2 | 2.76 | A | Raman and infrared | 25.8 | Br 89% |
| 95 | 92.3 | 2.77 | A | Raman and infrared | 28.6 | Br 89% |
| 96 | 93.0 | 2.79 | A | Raman and infrared | 24.0 | Br 89% |
| 97 | 185.7 | 5.57 | A | Raman and infrared | 4.0 | Br 100% |
| 98 | 212.3 | 6.37 | A | Raman and infrared | 4.7 | Br 100%; stretches Sn–Br |
| 99 | 212.6 | 6.37 | A | Raman and infrared | 4.7 | Br 100%; stretches Sn–Br |
| 100 | 220.3 | 6.60 | A | Raman and infrared | 3.4 | Br 68%, Pb 32% |
| 101 | 220.8 | 6.62 | A | Raman and infrared | 2.8 | Br 68%, Pb 32% |
| 102 | 221.5 | 6.64 | A | Raman and infrared | 2.9 | Br 68%, Pb 32% |
| 103 | 230.9 | 6.92 | A | Raman and infrared | 11.1 | Br 100% |
| 104 | 231.0 | 6.92 | A | Raman and infrared | 11.2 | Br 100% |
| 105 | 231.0 | 6.93 | A | Raman and infrared | 7.8 | Br 100% |
| 106 | 231.2 | 6.93 | A | Raman and infrared | 9.7 | Br 100% |
| 107 | 231.4 | 6.94 | A | Raman and infrared | 10.6 | Br 100% |
| 108 | 231.5 | 6.94 | A | Raman and infrared | 4.2 | Br 100% |
| 109 | 266.3 | 7.98 | A | Raman and infrared | 6.8 | Br 54%, Sn 46%; stretches Sn–Br |
| 110 | 268.7 | 8.06 | A | Raman and infrared | 4.0 | Br 53%, Sn 47%; stretches Sn–Br |
| 111 | 269.3 | 8.07 | A | Raman and infrared | 3.6 | Br 53%, Sn 47%; stretches Sn–Br |
| 112 | 270.0 | 8.09 | A | Raman and infrared | 3.4 | Br 53%, Sn 47%; stretches Sn–Br |
| 113 | 270.6 | 8.11 | A | Raman and infrared | 5.7 | Br 52%, Sn 48%; stretches Sn–Br |
| 114 | 271.9 | 8.15 | A | Raman and infrared | 4.1 | Br 52%, Sn 47%; stretches Sn–Br |
| 115 | 377.6 | 11.32 | A | Raman and infrared | 6.7 | Ti 73%, Br 27%; stretches Ti–Br |
| 116 | 378.0 | 11.33 | A | Raman and infrared | 7.0 | Ti 73%, Br 27%; stretches Ti–Br |
| 117 | 379.0 | 11.36 | A | Raman and infrared | 6.7 | Ti 73%, Br 27%; stretches Ti–Br |
| 118 | 380.1 | 11.40 | A | Raman and infrared | 6.3 | Ti 73%, Br 27%; stretches Ti–Br |
| 119 | 381.0 | 11.42 | A | Raman and infrared | 6.0 | Ti 73%, Br 27%; stretches Ti–Br |
| 120 | 381.2 | 11.43 | A | Raman and infrared | 8.2 | Ti 73%, Br 27%; stretches Ti–Br |
| 121 | 382.6 | 11.47 | A | Raman and infrared | 6.3 | Ti 73%, Br 27%; stretches Ti–Br |
| 122 | 383.8 | 11.51 | A | Raman and infrared | 7.2 | Ti 73%, Br 27%; stretches Ti–Br |
| 123 | 385.3 | 11.55 | A | Raman and infrared | 8.2 | Ti 73%, Br 27%; stretches Ti–Br |
| 124 | 386.1 | 11.57 | A | Raman and infrared | 7.2 | Ti 73%, Br 27%; stretches Ti–Br |
| 125 | 387.6 | 11.62 | A | Raman and infrared | 7.5 | Ti 73%, Br 26%; stretches Ti–Br |
| 126 | 388.0 | 11.63 | A | Raman and infrared | 4.2 | Ti 73%, Br 27%; stretches Ti–Br |
| 127 | 389.8 | 11.68 | A | Raman and infrared | 9.0 | Ti 73%, Br 27%; stretches Ti–Br |
| 128 | 390.5 | 11.71 | A | Raman and infrared | 8.3 | Ti 74%, Br 26%; stretches Ti–Br |
| 129 | 391.2 | 11.73 | A | Raman and infrared | 6.2 | Ti 74%, Br 26%; stretches Ti–Br |
| 130 | 392.4 | 11.77 | A | Raman and infrared | 8.5 | Ti 74%, Br 26%; stretches Ti–Br |
| 131 | 393.1 | 11.78 | A | Raman and infrared | 8.6 | Ti 74%, Br 26%; stretches Ti–Br |
| 132 | 394.1 | 11.82 | A | Raman and infrared | 8.6 | Ti 74%, Br 26%; stretches Ti–Br |

The eigenvectors of the lowest and highest modes follow, weighted by mass and of unit length, with one partner of any degenerate set:

| Atom | 26 cm⁻¹ (A) | 27 cm⁻¹ (A) | 27 cm⁻¹ (A) | 393 cm⁻¹ (A) | 394 cm⁻¹ (A) |
| --- | --- | --- | --- | --- | --- |
| Ti1 | 0.000 -0.039 -0.073 | 0.001 -0.015 -0.003 | 0.003 0.005 -0.088 | -0.350 -0.015 0.128 | -0.049 0.128 0.336 |
| Ti2 | -0.041 0.064 -0.043 | 0.050 0.061 -0.063 | -0.010 -0.012 -0.065 | -0.387 -0.064 -0.190 | 0.284 -0.144 -0.219 |
| Ti3 | -0.001 -0.017 0.016 | 0.021 0.052 0.055 | 0.040 -0.009 0.002 | -0.113 -0.101 -0.196 | 0.102 0.102 -0.159 |
| Ti4 | 0.045 0.037 -0.045 | 0.035 -0.059 0.065 | 0.019 -0.043 -0.006 | 0.204 -0.049 0.206 | 0.090 0.186 0.303 |
| Ti5 | -0.002 -0.042 -0.079 | 0.003 0.018 0.053 | 0.001 0.024 -0.076 | 0.386 0.002 -0.226 | -0.334 0.033 -0.317 |
| Ti6 | 0.001 0.081 0.018 | -0.001 -0.017 -0.021 | 0.014 -0.067 -0.010 | 0.230 -0.034 0.068 | -0.131 -0.209 -0.011 |
| Br1 | 0.010 -0.050 0.017 | 0.037 -0.116 -0.095 | -0.030 -0.024 -0.167 | 0.000 0.001 0.001 | -0.001 0.004 0.000 |
| Br2 | 0.025 0.198 0.068 | -0.053 0.051 -0.003 | -0.032 -0.009 0.087 | 0.003 -0.001 -0.003 | 0.001 -0.003 0.000 |
| Br3 | 0.038 0.208 -0.045 | 0.070 -0.041 0.068 | 0.043 0.017 -0.022 | -0.085 0.000 -0.120 | -0.089 -0.007 -0.129 |
| Br4 | -0.038 0.141 0.051 | -0.061 -0.067 0.016 | 0.031 0.004 -0.023 | -0.061 0.002 -0.078 | 0.028 0.007 0.033 |
| Br5 | 0.027 -0.003 0.028 | 0.066 0.096 -0.085 | 0.073 0.001 0.095 | -0.004 0.011 0.005 | 0.005 -0.014 0.005 |
| Br6 | 0.003 -0.113 -0.098 | 0.037 -0.104 -0.030 | 0.034 0.056 -0.138 | 0.039 0.000 0.036 | -0.069 -0.004 -0.106 |
| Br7 | 0.034 -0.081 -0.014 | 0.063 -0.015 -0.056 | 0.014 0.021 -0.122 | -0.071 -0.087 0.006 | 0.054 0.064 0.010 |
| Br8 | -0.051 -0.142 0.128 | -0.155 -0.037 -0.247 | 0.064 0.171 0.123 | 0.002 -0.001 0.001 | -0.002 0.002 0.000 |
| Br9 | 0.060 -0.099 -0.061 | 0.018 -0.194 0.065 | 0.011 -0.025 -0.021 | 0.008 0.002 -0.026 | 0.053 -0.006 -0.086 |
| Br10 | -0.065 0.079 0.074 | 0.043 0.063 -0.226 | -0.052 -0.046 -0.013 | 0.059 -0.067 0.006 | -0.087 0.115 0.006 |
| Br11 | 0.011 0.100 0.068 | 0.028 -0.044 -0.116 | 0.067 -0.122 0.077 | -0.037 -0.041 -0.002 | 0.073 0.104 0.000 |
| Br12 | -0.018 0.061 0.068 | 0.081 -0.054 0.003 | -0.010 -0.099 0.095 | 0.001 -0.001 -0.002 | -0.002 -0.003 -0.004 |
| Br13 | -0.043 -0.086 -0.169 | -0.045 -0.011 0.098 | -0.011 0.023 -0.022 | -0.075 0.088 0.004 | 0.076 -0.091 0.011 |
| Br14 | -0.014 -0.019 0.010 | 0.041 -0.088 -0.119 | -0.058 -0.161 -0.066 | 0.002 -0.001 -0.003 | 0.001 0.000 -0.005 |
| Br15 | 0.052 -0.167 0.100 | -0.172 -0.204 -0.055 | 0.096 0.117 0.137 | -0.001 0.000 0.002 | 0.002 0.001 -0.001 |
| Br16 | -0.003 0.086 -0.100 | -0.030 -0.030 -0.026 | -0.020 -0.014 -0.133 | 0.091 -0.002 -0.124 | 0.086 -0.006 -0.134 |
| Br17 | -0.008 0.101 -0.077 | -0.028 -0.042 -0.019 | -0.027 -0.119 -0.085 | -0.050 0.064 -0.001 | -0.022 0.045 0.000 |
| Br18 | -0.029 -0.081 0.003 | 0.079 -0.081 0.110 | 0.050 0.061 -0.002 | -0.023 0.003 0.044 | -0.055 -0.001 0.079 |
| Br19 | 0.017 0.165 -0.083 | -0.039 0.088 0.079 | 0.014 -0.117 -0.012 | -0.003 -0.004 0.000 | -0.001 -0.006 -0.001 |
| Br20 | -0.025 0.063 -0.190 | 0.079 0.070 -0.007 | 0.029 -0.047 -0.070 | 0.088 0.112 0.005 | -0.021 -0.014 0.006 |
| Br21 | -0.054 -0.131 0.102 | -0.116 0.173 0.015 | -0.083 0.177 0.148 | 0.000 0.000 0.004 | 0.000 0.001 0.001 |
| Br22 | 0.039 0.033 -0.204 | 0.095 -0.042 0.031 | -0.025 -0.094 -0.053 | -0.050 0.065 -0.007 | 0.025 -0.044 -0.008 |
| Br23 | 0.043 -0.083 -0.146 | -0.066 0.029 -0.045 | 0.025 -0.010 -0.085 | 0.074 0.089 -0.007 | -0.018 -0.031 -0.009 |
| Br24 | 0.039 -0.094 -0.006 | 0.093 0.033 -0.105 | -0.046 0.079 -0.070 | -0.005 0.000 -0.005 | -0.001 0.001 -0.003 |
| Br25 | -0.013 0.163 0.110 | 0.060 0.085 0.080 | -0.049 -0.120 0.148 | 0.003 -0.004 -0.001 | 0.000 -0.004 0.000 |
| Br26 | 0.005 -0.129 -0.099 | 0.048 0.101 0.101 | -0.020 0.097 -0.114 | -0.130 0.000 0.169 | -0.008 0.000 0.033 |
| Br27 | -0.053 -0.051 -0.057 | 0.014 0.194 -0.046 | 0.016 0.046 -0.108 | 0.117 0.003 0.157 | -0.003 0.005 0.013 |
| Br28 | 0.015 0.010 0.010 | -0.028 0.120 0.112 | 0.051 -0.117 0.003 | 0.067 0.001 0.097 | 0.017 -0.002 0.033 |
| Br29 | -0.034 -0.076 -0.006 | 0.066 0.024 0.092 | -0.021 -0.012 -0.070 | 0.062 -0.074 -0.005 | 0.038 -0.057 -0.010 |
| Br30 | 0.030 0.045 0.045 | 0.058 0.072 0.012 | 0.007 -0.085 -0.022 | -0.027 0.002 0.029 | 0.022 0.006 -0.024 |
| Br31 | -0.032 -0.036 0.053 | 0.106 -0.106 0.019 | -0.080 -0.024 0.106 | 0.002 0.001 0.000 | 0.002 0.004 -0.001 |
| Br32 | 0.064 0.048 0.083 | -0.012 -0.035 0.176 | 0.064 -0.085 0.087 | -0.027 -0.028 -0.007 | -0.059 -0.086 -0.008 |
| Br33 | -0.039 0.222 -0.046 | 0.107 -0.009 -0.051 | -0.045 0.010 -0.111 | 0.029 0.001 -0.022 | -0.106 0.006 0.143 |
| Br34 | 0.042 -0.144 0.132 | -0.133 0.037 0.143 | -0.062 0.175 0.211 | -0.004 0.000 0.002 | -0.001 0.001 -0.001 |
| Br35 | -0.019 -0.009 0.039 | -0.021 0.103 0.116 | 0.020 0.010 -0.083 | 0.046 0.061 0.005 | -0.044 -0.061 0.005 |
| Br36 | -0.016 0.099 -0.099 | -0.045 0.019 0.104 | 0.019 -0.029 -0.112 | -0.019 -0.001 -0.004 | 0.133 0.003 0.189 |
| Sn1 | 0.002 0.211 0.063 | 0.018 0.062 0.056 | -0.019 -0.118 0.121 | -0.004 0.008 0.004 | 0.002 0.011 0.004 |
| Sn2 | 0.000 -0.069 0.023 | 0.095 -0.106 -0.113 | -0.067 -0.049 -0.075 | 0.001 -0.001 0.008 | 0.000 -0.008 0.008 |
| Pb1 | -0.004 -0.289 0.227 | -0.314 -0.011 -0.066 | -0.002 0.357 0.337 | 0.002 -0.001 -0.004 | 0.000 -0.003 0.000 |

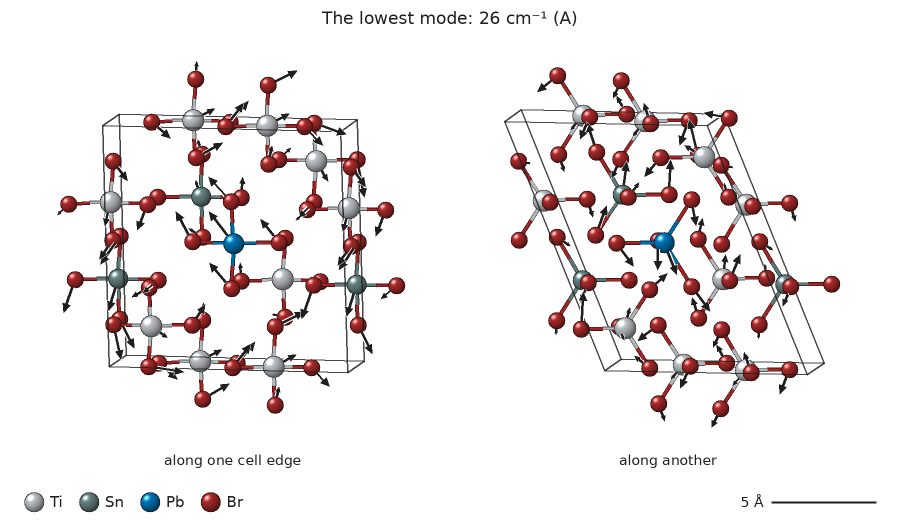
The lowest mode of ordering F1-10 (P1), at 26 cm⁻¹ (A). Its kinetic energy and motion: Br 78%. The arrows give the atoms' displacements, much enlarged and seen along two edges of the cell. Those under 15% of the largest are left out.

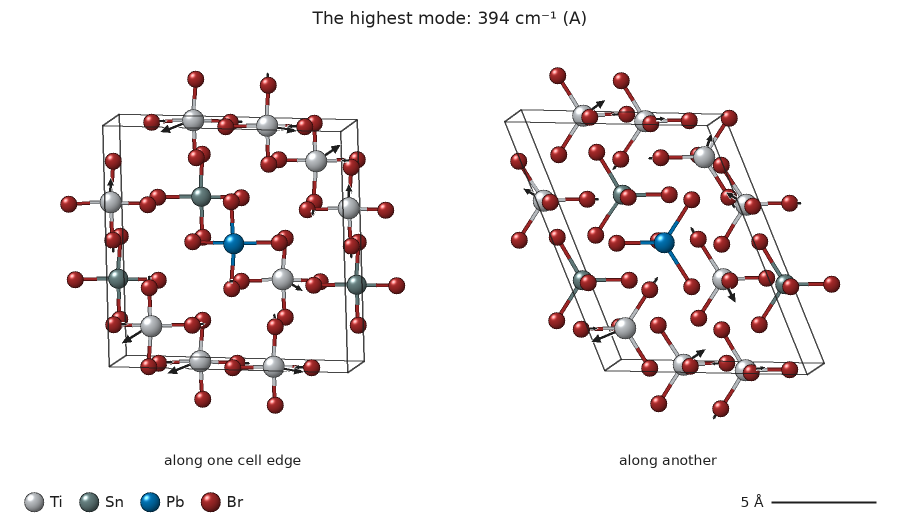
The highest mode of ordering F1-10 (P1), at 394 cm⁻¹ (A). Its kinetic energy and motion: Ti 74%, Br 26%; stretches Ti–Br. The arrows give the atoms' displacements, much enlarged and seen along two edges of the cell. Those under 15% of the largest are left out.

#### Convergence and error bars

To test the settings, a mode was frozen in, by 0.03 Å for the atom that moves most, in both senses. The table has its normal coordinate Q in Å √amu, and the returned forces projected on it, in eV/(Å √amu). The frequency is 521.47 times the root of (F₋ − F₊)/2Q.

| Mode | k-mesh | Cutoff (eV) | Q | F₊ | F₋ | cm⁻¹ |
| --- | --- | --- | --- | --- | --- | --- |
| 381 cm⁻¹ (A) | 3×3×3 | 500 | 0.36410 | -0.188038 | 0.201147 | 381.23 |
| 381 cm⁻¹ (A) | 5×4×4 | 500 | 0.36410 | -0.188038 | 0.201147 | 381.23 |
| 381 cm⁻¹ (A) | 3×3×3 | 650 | 0.36410 | -0.188055 | 0.201167 | 381.25 |
| 394 cm⁻¹ (A) | 3×3×3 | 500 | 0.44983 | -0.262984 | 0.251557 | 394.37 |
| 394 cm⁻¹ (A) | 5×4×4 | 500 | 0.44983 | -0.262984 | 0.251557 | 394.37 |
| 394 cm⁻¹ (A) | 3×3×3 | 650 | 0.44983 | -0.263004 | 0.251578 | 394.38 |

So the mode at 381 cm⁻¹ (A) moves by 0.00 for the finer mesh, 0.02 for the higher cutoff, 0.28 for freezing the mode in place of single atoms and 0.02 for the noise in the force constants, which add in quadrature to ±0.3 cm⁻¹.

So the mode at 394 cm⁻¹ (A) moves by 0.00 for the finer mesh, 0.02 for the higher cutoff, 0.25 for freezing the mode in place of single atoms and 0.03 for the noise in the force constants, which add in quadrature to ±0.3 cm⁻¹.

The error bars are numerical, and rounded up. They leave out the functional's own error, which is usually the larger, and all effects of temperature.

#### Against the learned potential

The search for structures calculated the same modes in its learned interatomic potential, which is neither PET-MAD nor PET-OMat, and returned the frequencies in the last column.

| Place | DFT (cm⁻¹) | Potential (cm⁻¹) |
| --- | --- | --- |
| 1 | 26 | 26 |
| 2 | 27 | 26 |
| 3 | 27 | 27 |
| 4 | 28 | 28 |
| 5 | 28 | 28 |
| 6 | 29 | 29 |
| 7 | 30 | 29 |
| 8 | 31 | 31 |
| 9 | 32 | 31 |
| 10 | 32 | 32 |
| 11 | 33 | 32 |
| 12 | 33 | 32 |
| 13 | 34 | 33 |
| 14 | 35 | 34 |
| 15 | 35 | 34 |
| 16 | 36 | 35 |
| 17 | 36 | 35 |
| 18 | 36 | 35 |
| 19 | 36 | 36 |
| 20 | 37 | 36 |
| 21 | 38 | 37 |
| 22 | 38 | 37 |
| 23 | 40 | 39 |
| 24 | 40 | 39 |
| 25 | 40 | 40 |
| 26 | 41 | 40 |
| 27 | 41 | 40 |
| 28 | 41 | 40 |
| 29 | 42 | 41 |
| 30 | 43 | 42 |
| 31 | 43 | 42 |
| 32 | 44 | 43 |
| 33 | 44 | 43 |
| 34 | 45 | 44 |
| 35 | 45 | 44 |
| 36 | 46 | 44 |
| 37 | 46 | 45 |
| 38 | 47 | 46 |
| 39 | 47 | 47 |
| 40 | 48 | 47 |
| 41 | 48 | 47 |
| 42 | 49 | 47 |
| 43 | 49 | 48 |
| 44 | 50 | 49 |
| 45 | 51 | 50 |
| 46 | 52 | 51 |
| 47 | 52 | 51 |
| 48 | 53 | 52 |
| 49 | 54 | 53 |
| 50 | 55 | 54 |
| 51 | 56 | 54 |
| 52 | 63 | 64 |
| 53 | 65 | 66 |
| 54 | 67 | 68 |
| 55 | 68 | 69 |
| 56 | 70 | 71 |
| 57 | 71 | 72 |
| 58 | 72 | 74 |
| 59 | 73 | 74 |
| 60 | 74 | 75 |
| 61 | 75 | 75 |
| 62 | 76 | 76 |
| 63 | 76 | 77 |
| 64 | 77 | 77 |
| 65 | 78 | 78 |
| 66 | 79 | 78 |
| 67 | 80 | 79 |
| 68 | 80 | 80 |
| 69 | 81 | 81 |
| 70 | 81 | 81 |
| 71 | 82 | 82 |
| 72 | 82 | 84 |
| 73 | 85 | 85 |
| 74 | 85 | 86 |
| 75 | 85 | 86 |
| 76 | 86 | 87 |
| 77 | 86 | 87 |
| 78 | 87 | 88 |
| 79 | 87 | 88 |
| 80 | 87 | 88 |
| 81 | 88 | 88 |
| 82 | 88 | 88 |
| 83 | 89 | 89 |
| 84 | 89 | 89 |
| 85 | 89 | 89 |
| 86 | 89 | 89 |
| 87 | 89 | 90 |
| 88 | 90 | 90 |
| 89 | 90 | 90 |
| 90 | 90 | 90 |
| 91 | 90 | 91 |
| 92 | 91 | 91 |
| 93 | 91 | 92 |
| 94 | 92 | 92 |
| 95 | 92 | 93 |
| 96 | 93 | 93 |
| 97 | 186 | 196 |
| 98 | 212 | 221 |
| 99 | 213 | 221 |
| 100 | 220 | 233 |
| 101 | 221 | 233 |
| 102 | 222 | 233 |
| 103 | 231 | 233 |
| 104 | 231 | 233 |
| 105 | 231 | 234 |
| 106 | 231 | 234 |
| 107 | 231 | 234 |
| 108 | 232 | 234 |
| 109 | 266 | 278 |
| 110 | 269 | 280 |
| 111 | 269 | 281 |
| 112 | 270 | 281 |
| 113 | 271 | 282 |
| 114 | 272 | 283 |
| 115 | 378 | 382 |
| 116 | 378 | 383 |
| 117 | 379 | 384 |
| 118 | 380 | 385 |
| 119 | 381 | 386 |
| 120 | 381 | 386 |
| 121 | 383 | 388 |
| 122 | 384 | 389 |
| 123 | 385 | 391 |
| 124 | 386 | 392 |
| 125 | 388 | 394 |
| 126 | 388 | 394 |
| 127 | 390 | 396 |
| 128 | 390 | 397 |
| 129 | 391 | 398 |
| 130 | 392 | 399 |
| 131 | 393 | 400 |
| 132 | 394 | 401 |

Paired in order of frequency, the learned potential's 132 optical modes differ from DFT's by 4 cm⁻¹ in root mean square, and by 13 at most. Above 100 cm⁻¹ the potential is 1.6% higher at the median. Its lowest is 26 cm⁻¹ and its highest 401. Each method is on its own relaxed cell.

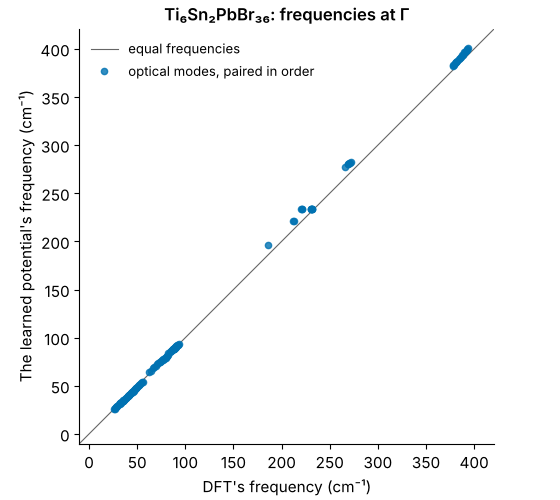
The optical frequencies at Γ of ordering F1-10 (P1), in the learned potential against DFT, paired in order of frequency and not by symmetry. An imaginary frequency is drawn as negative.

### Ordering F1-1 (I222)

#### The relaxed cell

Frequencies are curvatures of the energy at its minimum, and a low one moves a lot with a small error in the structure. So the cell and the atoms were relaxed again with the settings that give the forces: r²SCAN+rVV10 in our DFT code, with projector-augmented waves up to 500 eV and a mesh of 3×3×3 k-points through Γ. All the runs here are without spin polarisation or spin–orbit coupling. Our DFT code's steps follow, between which the energy can also shift slightly as the basis follows the cell. The aim was forces under 0.004 eV/Å and stresses under 0.01 GPa.

| Step | Energy above the lowest (meV/atom) | Largest force component (eV/Å) | Pressure (GPa) |
| --- | --- | --- | --- |
| 1 | 0.027 | 0.0101 | -0.014 |
| 2 | 0.014 | 0.0148 | -0.044 |
| 3 | 0.000 | 0.0011 | -0.001 |

The volume went from 34.519 to 34.354 Å³ per atom. The total energy at rest is -3101.2472 eV per atom, which compares only with runs of the same build and settings. The space group is I222 and the point group 222. The gap on this mesh is 1.96 eV. The primitive cell that it returned, averaged over that symmetry, has these vectors, as rows in Å. They fix the Cartesian axes x, y and z of every tensor below:

```
11.0380   0.0000   0.0000
-5.5190   8.3459   8.3907
 5.5190  -8.3459   8.3907
```

The conventional cell, to whose axes a, b and c the modes' labels refer, is:

```
11.0380   0.0000   0.0000
 0.0000  16.6919   0.0000
 0.0000   0.0000  16.7815
```

| Atom | Fractional coordinates in the primitive cell |
| --- | --- |
| Ti1 | 0.66692 0.00059 0.66624 |
| Ti2 | 0.33308 0.66624 0.00059 |
| Ti3 | 0.66733 0.66733 0.33267 |
| Ti4 | 0.33267 0.33267 0.66733 |
| Ti5 | 0.66743 0.33376 0.99941 |
| Ti6 | 0.33257 0.99941 0.33376 |
| Br1 | 0.62376 0.67040 0.17424 |
| Br2 | 0.87226 0.15867 0.66321 |
| Br3 | 0.95584 0.00160 0.83115 |
| Br4 | 0.37680 0.84133 0.33679 |
| Br5 | 0.29321 0.33084 0.50570 |
| Br6 | 0.37730 0.50802 0.00318 |
| Br7 | 0.46816 0.33551 0.16107 |
| Br8 | 0.22392 0.50252 0.32475 |
| Br9 | 0.78501 0.66392 0.83470 |
| Br10 | 0.04420 0.16530 0.33608 |
| Br11 | 0.12754 0.99682 0.49198 |
| Br12 | 0.70628 0.83893 0.66449 |
| Br13 | 0.62320 0.33679 0.84133 |
| Br14 | 0.87241 0.82576 0.32960 |
| Br15 | 0.95385 0.67525 0.49748 |
| Br16 | 0.53234 0.82786 0.00252 |
| Br17 | 0.29301 0.99748 0.17214 |
| Br18 | 0.53194 0.49430 0.66916 |
| Br19 | 0.46766 0.00252 0.82786 |
| Br20 | 0.21460 0.16885 0.99840 |
| Br21 | 0.77608 0.32475 0.50252 |
| Br22 | 0.04416 0.83115 0.00160 |
| Br23 | 0.12774 0.66321 0.15867 |
| Br24 | 0.70679 0.50570 0.33084 |
| Br25 | 0.62270 0.00318 0.50802 |
| Br26 | 0.87246 0.49198 0.99682 |
| Br27 | 0.95580 0.33608 0.16530 |
| Br28 | 0.37624 0.17424 0.67040 |
| Br29 | 0.29372 0.66449 0.83893 |
| Br30 | 0.53184 0.16107 0.33551 |
| Br31 | 0.46806 0.66916 0.49430 |
| Br32 | 0.21499 0.83470 0.66392 |
| Br33 | 0.78540 0.99840 0.16885 |
| Br34 | 0.04615 0.49748 0.67525 |
| Br35 | 0.12759 0.32960 0.82576 |
| Br36 | 0.70699 0.17214 0.99748 |
| Sn1 | 0.00000 0.16733 0.16733 |
| Sn2 | 0.00000 0.83267 0.83267 |
| Pb1 | 0.00000 0.50000 0.50000 |

#### Displaced cells and force constants

Each atom that symmetry doesn't relate to an earlier one was moved by 0.015 Å, in as many directions as its site's symmetry needs, and in both senses unless symmetry turns one into the other. That takes 68 cells, where there would be 270 without symmetry. Our DFT code returned these energies in eV (at zero smearing) and forces along x, y and z in eV/Å, with the shifts in Å:

```
at rest; energy -139556.123489
Ti1 -0.00018 0.00094 0.00015
Ti2 0.00018 -0.00094 0.00015
Ti3 0.00000 0.00037 0.00000
Ti4 0.00000 -0.00037 0.00000
Ti5 0.00018 0.00094 -0.00015
Ti6 -0.00018 -0.00094 -0.00015
Br1 0.00056 0.00015 0.00075
Br2 -0.00062 0.00010 -0.00054
Br3 0.00015 0.00021 -0.00046
Br4 -0.00062 -0.00010 0.00054
Br5 -0.00036 0.00010 0.00053
Br6 -0.00057 0.00049 0.00062
Br7 -0.00022 0.00002 -0.00038
Br8 -0.00060 0.00099 -0.00077
Br9 0.00077 0.00042 -0.00005
Br10 -0.00077 0.00042 0.00005
Br11 0.00057 0.00049 -0.00062
Br12 0.00022 0.00002 0.00038
Br13 0.00062 0.00010 0.00054
Br14 -0.00056 0.00015 -0.00075
Br15 0.00060 0.00099 0.00077
Br16 0.00011 0.00001 -0.00050
Br17 -0.00011 0.00001 0.00050
Br18 0.00036 0.00010 -0.00053
Br19 -0.00011 -0.00001 -0.00050
Br20 -0.00015 0.00021 0.00046
Br21 0.00060 -0.00099 -0.00077
Br22 -0.00015 -0.00021 -0.00046
Br23 0.00062 -0.00010 -0.00054
Br24 0.00036 -0.00010 0.00053
Br25 0.00057 -0.00049 0.00062
Br26 -0.00057 -0.00049 -0.00062
Br27 0.00077 -0.00042 0.00005
Br28 -0.00056 -0.00015 0.00075
Br29 -0.00022 -0.00002 0.00038
Br30 0.00022 -0.00002 -0.00038
Br31 -0.00036 -0.00010 -0.00053
Br32 -0.00077 -0.00042 -0.00005
Br33 0.00015 -0.00021 0.00046
Br34 -0.00060 -0.00099 0.00077
Br35 0.00056 -0.00015 -0.00075
Br36 0.00011 -0.00001 0.00050
Sn1 0.00000 0.00000 -0.00107
Sn2 0.00000 0.00000 0.00107
Pb1 0.00000 0.00000 0.00000

Ti1 moved by 0.01500 0.00000 0.00000; energy -139556.121289
Ti1 -0.29314 0.00006 0.00188
Ti2 -0.00075 -0.00095 0.00061
Ti3 -0.00117 0.00068 -0.00015
Ti4 0.00312 -0.00294 -0.00240
Ti5 -0.00104 0.00065 -0.00026
Ti6 0.00294 0.00161 -0.00265
Br1 0.00077 -0.00012 0.00090
Br2 0.07415 0.06108 0.05822
Br3 -0.00083 0.00081 0.00164
Br4 -0.00152 0.00069 0.00110
Br5 -0.00125 0.00069 -0.00031
Br6 -0.00044 0.00037 0.00046
Br7 -0.00010 0.00016 -0.00047
Br8 -0.00060 0.00091 -0.00041
Br9 -0.00051 -0.00005 -0.00034
Br10 0.00102 0.00127 0.00026
Br11 -0.00079 -0.00132 0.00110
Br12 0.06980 -0.05731 -0.05890
Br13 0.00131 0.00012 0.00066
Br14 0.00012 0.00012 -0.00062
Br15 0.00058 0.00184 0.00097
Br16 0.00069 -0.00022 -0.00055
Br17 0.00075 -0.00058 0.00112
Br18 0.00121 0.00067 0.00006
Br19 0.06839 0.05501 -0.05752
Br20 -0.00011 -0.00046 0.00066
Br21 0.00266 -0.00216 -0.00080
Br22 -0.00145 0.00028 -0.00077
Br23 0.00076 0.00001 -0.00071
Br24 0.00048 -0.00024 0.00044
Br25 0.07333 -0.05819 0.05690
Br26 -0.00036 -0.00022 -0.00046
Br27 0.00072 -0.00030 0.00044
Br28 -0.00187 0.00166 0.00243
Br29 0.00035 0.00024 0.00033
Br30 -0.00065 -0.00058 -0.00119
Br31 0.00036 -0.00018 -0.00035
Br32 -0.00173 -0.00101 0.00201
Br33 0.00055 0.00055 0.00051
Br34 -0.00021 -0.00178 0.00076
Br35 -0.00030 -0.00093 -0.00022
Br36 0.00086 0.00006 0.00063
Sn1 -0.00134 -0.00066 -0.00237
Sn2 0.00667 -0.00004 -0.00141
Pb1 -0.00141 0.00067 -0.00122

Ti1 moved by -0.01500 0.00000 0.00000; energy -139556.121294
Ti1 0.29278 0.00120 -0.00159
Ti2 0.00110 -0.00092 -0.00033
Ti3 0.00118 0.00004 0.00015
Ti4 -0.00312 0.00222 0.00241
Ti5 0.00140 0.00123 -0.00001
Ti6 -0.00329 -0.00346 0.00232
Br1 0.00034 0.00042 0.00059
Br2 -0.07377 -0.05819 -0.05675
Br3 0.00111 -0.00037 -0.00254
Br4 0.00028 -0.00089 -0.00001
Br5 0.00054 -0.00050 0.00136
Br6 -0.00070 0.00060 0.00077
Br7 -0.00035 -0.00012 -0.00028
Br8 -0.00059 0.00107 -0.00114
Br9 0.00206 0.00091 0.00024
Br10 -0.00257 -0.00044 -0.00014
Br11 0.00191 0.00227 -0.00231
Br12 -0.06807 0.05498 0.05717
Br13 -0.00007 0.00008 0.00041
Br14 -0.00124 0.00018 -0.00087
Br15 0.00060 0.00013 0.00059
Br16 -0.00047 0.00025 -0.00046
Br17 -0.00097 0.00059 -0.00011
Br18 -0.00050 -0.00047 -0.00112
Br19 -0.06990 -0.05739 0.05899
Br20 -0.00018 0.00088 0.00027
Br21 -0.00146 0.00016 -0.00078
Br22 0.00115 -0.00069 -0.00016
Br23 0.00048 -0.00022 -0.00038
Br24 0.00024 0.00004 0.00062
Br25 -0.07379 0.05990 -0.05822
Br26 -0.00078 -0.00075 -0.00076
Br27 0.00083 -0.00055 -0.00033
Br28 0.00078 -0.00198 -0.00095
Br29 -0.00079 -0.00026 0.00042
Br30 0.00110 0.00054 0.00044
Br31 -0.00108 -0.00001 -0.00068
Br32 0.00020 0.00017 -0.00213
Br33 -0.00025 -0.00097 0.00041
Br34 -0.00099 -0.00020 0.00079
Br35 0.00142 0.00063 -0.00128
Br36 -0.00064 -0.00008 0.00036
Sn1 0.00133 0.00066 0.00023
Sn2 -0.00667 -0.00001 0.00355
Pb1 0.00141 -0.00067 0.00123

Ti1 moved by -0.00634 0.00959 0.00964; energy -139556.121345
Ti1 0.11934 -0.18107 -0.18390
Ti2 0.00026 0.00234 -0.00056
Ti3 0.00016 -0.00024 0.00352
Ti4 0.00189 0.00263 0.00304
Ti5 0.00082 0.00076 0.00335
Ti6 -0.00151 -0.00217 0.00072
Br1 -0.00014 0.00080 0.00010
Br2 0.04397 0.05769 0.05595
Br3 0.00157 -0.00018 0.00070
Br4 -0.00027 -0.00035 0.00063
Br5 -0.00089 0.00023 0.00005
Br6 0.00005 -0.00029 0.00003
Br7 0.00031 0.00052 -0.00100
Br8 -0.00053 0.00057 -0.00126
Br9 0.00217 0.00072 0.00072
Br10 0.00011 0.00032 0.00009
Br11 0.00113 0.00092 -0.00170
Br12 -0.09857 0.10404 0.10653
Br13 -0.00036 0.00116 -0.00002
Br14 -0.00146 -0.00007 -0.00144
Br15 0.00092 -0.00106 0.00023
Br16 -0.00077 -0.00033 -0.00074
Br17 -0.00047 0.00032 0.00031
Br18 -0.00153 -0.00135 -0.00204
Br19 -0.03081 -0.01654 0.03388
Br20 -0.00017 -0.00005 0.00089
Br21 -0.00062 -0.00169 -0.00160
Br22 0.00041 -0.00019 -0.00001
Br23 0.00000 -0.00071 0.00001
Br24 0.00101 -0.00081 -0.00035
Br25 -0.03146 0.03368 -0.01607
Br26 -0.00130 -0.00129 -0.00146
Br27 0.00101 -0.00066 0.00000
Br28 -0.00026 -0.00110 -0.00009
Br29 0.00028 -0.00072 0.00157
Br30 0.00061 0.00053 0.00005
Br31 0.00020 0.00130 -0.00116
Br32 -0.00004 -0.00031 -0.00033
Br33 0.00037 -0.00027 0.00078
Br34 -0.00043 -0.00164 0.00057
Br35 0.00008 -0.00068 -0.00068
Br36 0.00067 -0.00040 -0.00016
Sn1 -0.00114 0.00088 -0.00185
Sn2 -0.00441 -0.00003 -0.00041
Pb1 -0.00021 0.00481 0.00313

Ti1 moved by 0.00634 -0.00959 -0.00964; energy -139556.121254
Ti1 -0.12992 0.19008 0.19164
Ti2 0.00009 -0.00425 0.00087
Ti3 -0.00015 0.00099 -0.00356
Ti4 -0.00192 -0.00340 -0.00307
Ti5 -0.00043 0.00108 -0.00363
Ti6 0.00116 0.00031 -0.00106
Br1 0.00126 -0.00051 0.00141
Br2 -0.04292 -0.05665 -0.05626
Br3 -0.00133 0.00062 -0.00164
Br4 -0.00098 0.00015 0.00046
Br5 0.00018 -0.00003 0.00101
Br6 -0.00119 0.00126 0.00120
Br7 -0.00076 -0.00049 0.00026
Br8 -0.00067 0.00141 -0.00028
Br9 -0.00065 0.00012 -0.00084
Br10 -0.00166 0.00054 0.00002
Br11 -0.00003 0.00002 0.00050
Br12 0.10643 -0.11103 -0.11303
Br13 0.00158 -0.00094 0.00108
Br14 0.00035 0.00036 -0.00004
Br15 0.00025 0.00305 0.00135
Br16 0.00100 0.00036 -0.00028
Br17 0.00025 -0.00031 0.00070
Br18 0.00227 0.00157 0.00101
Br19 0.03088 0.01590 -0.03520
Br20 -0.00012 0.00048 0.00003
Br21 0.00180 -0.00031 0.00003
Br22 -0.00072 -0.00024 -0.00092
Br23 0.00124 0.00052 -0.00111
Br24 -0.00030 0.00062 0.00140
Br25 0.03285 -0.03495 0.01664
Br26 0.00017 0.00033 0.00024
Br27 0.00054 -0.00018 0.00011
Br28 -0.00084 0.00080 0.00158
Br29 -0.00073 0.00072 -0.00084
Br30 -0.00017 -0.00057 -0.00080
Br31 -0.00092 -0.00151 0.00015
Br32 -0.00152 -0.00054 0.00023
Br33 -0.00007 -0.00014 0.00015
Br34 -0.00077 -0.00035 0.00098
Br35 0.00104 0.00039 -0.00082
Br36 -0.00047 0.00041 0.00119
Sn1 0.00115 -0.00091 -0.00029
Sn2 0.00449 0.00004 0.00255
Pb1 0.00024 -0.00481 -0.00313

Ti1 moved by 0.00634 -0.00959 0.00964; energy -139556.121338
Ti1 -0.11714 0.18299 -0.18283
Ti2 -0.00053 -0.00426 -0.00023
Ti3 -0.00039 0.00080 0.00330
Ti4 0.00120 -0.00123 -0.00113
Ti5 -0.00062 0.00127 0.00339
Ti6 0.00432 -0.00191 0.00084
Br1 0.00003 0.00072 0.00003
Br2 0.02906 0.01583 0.03142
Br3 0.00007 0.00060 0.00103
Br4 -0.00189 0.00109 0.00111
Br5 -0.00068 0.00001 0.00030
Br6 -0.00110 0.00103 0.00104
Br7 0.00055 0.00087 -0.00136
Br8 -0.00038 0.00112 -0.00048
Br9 0.00024 0.00000 0.00017
Br10 -0.00054 0.00192 -0.00074
Br11 -0.00020 -0.00006 -0.00005
Br12 0.02751 -0.03105 -0.01447
Br13 0.00022 0.00034 -0.00008
Br14 -0.00093 -0.00093 -0.00118
Br15 0.00054 0.00201 0.00141
Br16 0.00112 0.00056 0.00069
Br17 -0.00131 0.00100 -0.00054
Br18 0.00072 0.00026 -0.00022
Br19 -0.04552 -0.06035 0.06077
Br20 0.00040 0.00161 -0.00014
Br21 0.00334 -0.00207 -0.00100
Br22 0.00019 -0.00009 0.00009
Br23 0.00134 0.00076 -0.00126
Br24 0.00098 -0.00071 -0.00016
Br25 0.10215 -0.10389 0.10232
Br26 -0.00110 -0.00097 -0.00114
Br27 0.00074 0.00017 -0.00005
Br28 -0.00110 0.00086 0.00106
Br29 -0.00061 0.00051 0.00012
Br30 -0.00103 -0.00060 -0.00153
Br31 0.00081 0.00023 -0.00102
Br32 -0.00015 -0.00051 0.00289
Br33 0.00068 0.00108 0.00033
Br34 -0.00005 -0.00153 0.00108
Br35 0.00020 -0.00055 -0.00023
Br36 0.00130 -0.00135 -0.00005
Sn1 -0.00128 -0.00530 0.00096
Sn2 0.00118 0.00003 -0.00260
Pb1 -0.00233 -0.00031 -0.00185

Ti1 moved by -0.00634 0.00959 -0.00964; energy -139556.121291
Ti1 0.12765 -0.18796 0.18958
Ti2 0.00084 0.00239 0.00047
Ti3 0.00040 -0.00009 -0.00333
Ti4 -0.00121 0.00051 0.00113
Ti5 0.00095 0.00065 -0.00367
Ti6 -0.00475 0.00002 -0.00112
Br1 0.00108 -0.00042 0.00147
Br2 -0.03065 -0.01508 -0.03287
Br3 0.00022 -0.00016 -0.00194
Br4 0.00068 -0.00131 -0.00003
Br5 -0.00002 0.00019 0.00076
Br6 -0.00004 -0.00006 0.00019
Br7 -0.00100 -0.00084 0.00061
Br8 -0.00081 0.00086 -0.00108
Br9 0.00131 0.00086 -0.00027
Br10 -0.00102 -0.00111 0.00086
Br11 0.00135 0.00105 -0.00119
Br12 -0.02745 0.03148 0.01472
Br13 0.00103 -0.00016 0.00118
Br14 -0.00018 0.00124 -0.00029
Br15 0.00065 -0.00004 0.00014
Br16 -0.00088 -0.00052 -0.00167
Br17 0.00108 -0.00098 0.00154
Br18 -0.00001 -0.00006 -0.00084
Br19 0.04282 0.05931 -0.06067
Br20 -0.00070 -0.00120 0.00107
Br21 -0.00217 0.00005 -0.00060
Br22 -0.00049 -0.00034 -0.00102
Br23 -0.00010 -0.00097 0.00018
Br24 -0.00027 0.00052 0.00122
Br25 -0.10868 0.10988 -0.10779
Br26 -0.00004 0.00000 -0.00009
Br27 0.00081 -0.00103 0.00015
Br28 0.00002 -0.00119 0.00041
Br29 0.00017 -0.00056 0.00065
Br30 0.00150 0.00056 0.00079
Br31 -0.00153 -0.00042 -0.00001
Br32 -0.00136 -0.00030 -0.00301
Br33 -0.00040 -0.00153 0.00060
Br34 -0.00114 -0.00043 0.00047
Br35 0.00091 0.00025 -0.00127
Br36 -0.00106 0.00132 0.00103
Sn1 0.00129 0.00536 -0.00311
Sn2 -0.00119 -0.00007 0.00475
Pb1 0.00236 0.00031 0.00188

Ti3 moved by -0.00634 0.00959 0.00964; energy -139556.121333
Ti1 0.00043 0.00073 0.00356
Ti2 -0.00124 -0.00226 0.00105
Ti3 0.12004 -0.18200 -0.18421
Ti4 0.00007 0.00294 -0.00069
Ti5 0.00038 0.00036 0.00343
Ti6 0.00167 0.00209 0.00289
Br1 -0.03153 0.03485 -0.01582
Br2 -0.00132 -0.00068 -0.00138
Br3 0.00037 -0.00001 -0.00051
Br4 -0.00025 -0.00105 -0.00032
Br5 0.00016 -0.00062 0.00172
Br6 -0.00021 0.00022 0.00070
Br7 0.00033 0.00140 -0.00100
Br8 -0.00015 0.00085 -0.00098
Br9 0.00099 0.00037 0.00026
Br10 -0.00056 -0.00024 -0.00012
Br11 0.00006 -0.00003 -0.00054
Br12 0.00078 -0.00035 -0.00028
Br13 -0.00007 0.00078 -0.00011
Br14 0.04365 0.05792 0.05576
Br15 0.00233 0.00046 0.00230
Br16 0.00054 0.00060 -0.00003
Br17 -0.00063 0.00012 0.00003
Br18 -0.00051 -0.00023 -0.00078
Br19 0.00041 0.00049 -0.00112
Br20 -0.00013 -0.00029 0.00004
Br21 0.00203 -0.00075 0.00004
Br22 0.00072 -0.00031 -0.00044
Br23 0.00122 0.00040 -0.00166
Br24 -0.09855 0.10386 0.10683
Br25 -0.00040 0.00057 0.00005
Br26 -0.00152 -0.00069 -0.00134
Br27 0.00128 -0.00241 -0.00070
Br28 0.00009 -0.00091 0.00014
Br29 -0.00058 0.00031 0.00018
Br30 -0.00165 -0.00145 -0.00188
Br31 -0.03114 -0.01667 0.03391
Br32 -0.00079 -0.00068 0.00037
Br33 -0.00112 -0.00101 -0.00052
Br34 -0.00026 -0.00080 0.00112
Br35 -0.00007 -0.00075 -0.00019
Br36 0.00077 -0.00073 -0.00039
Sn1 -0.00018 0.00478 0.00204
Sn2 -0.00112 0.00085 0.00028
Pb1 -0.00435 -0.00002 -0.00170

Ti3 moved by 0.00634 -0.00959 -0.00964; energy -139556.121258
Ti1 -0.00078 0.00112 -0.00328
Ti2 0.00161 0.00041 -0.00079
Ti3 -0.13026 0.18978 0.19165
Ti4 -0.00005 -0.00372 0.00070
Ti5 -0.00002 0.00154 -0.00375
Ti6 -0.00208 -0.00398 -0.00321
Br1 0.03288 -0.03486 0.01665
Br2 0.00008 0.00089 0.00030
Br3 -0.00008 0.00044 -0.00041
Br4 -0.00098 0.00084 0.00140
Br5 -0.00087 0.00085 -0.00069
Br6 -0.00094 0.00075 0.00053
Br7 -0.00077 -0.00139 0.00029
Br8 -0.00105 0.00113 -0.00056
Br9 0.00056 0.00050 -0.00037
Br10 -0.00099 0.00109 0.00022
Br11 0.00109 0.00101 -0.00069
Br12 -0.00035 0.00041 0.00104
Br13 0.00131 -0.00059 0.00121
Br14 -0.04247 -0.05676 -0.05646
Br15 -0.00120 0.00154 -0.00077
Br16 -0.00031 -0.00059 -0.00097
Br17 0.00042 -0.00011 0.00098
Br18 0.00123 0.00045 -0.00028
Br19 -0.00064 -0.00051 0.00012
Br20 -0.00017 0.00071 0.00089
Br21 -0.00087 -0.00123 -0.00161
Br22 -0.00101 -0.00011 -0.00049
Br23 -0.00002 -0.00063 0.00060
Br24 0.10666 -0.11106 -0.11302
Br25 0.00152 -0.00152 0.00116
Br26 0.00039 -0.00029 0.00013
Br27 0.00025 0.00157 0.00082
Br28 -0.00121 0.00061 0.00136
Br29 0.00014 -0.00035 0.00058
Br30 0.00212 0.00144 0.00115
Br31 0.03072 0.01584 -0.03529
Br32 -0.00076 -0.00017 -0.00048
Br33 0.00140 0.00057 0.00143
Br34 -0.00095 -0.00118 0.00043
Br35 0.00119 0.00046 -0.00131
Br36 -0.00055 0.00072 0.00140
Sn1 0.00021 -0.00478 -0.00417
Sn2 0.00112 -0.00087 0.00185
Pb1 0.00443 0.00002 0.00170

Ti3 moved by 0.01500 0.00000 0.00000; energy -139556.121300
Ti1 -0.00136 0.00060 -0.00004
Ti2 0.00331 0.00169 -0.00229
Ti3 -0.29180 0.00007 0.00274
Ti4 -0.00080 -0.00038 0.00043
Ti5 -0.00100 0.00129 -0.00033
Ti6 0.00293 -0.00354 -0.00256
Br1 0.07275 -0.05823 0.05654
Br2 -0.00039 0.00039 -0.00038
Br3 0.00008 0.00034 -0.00007
Br4 -0.00196 0.00171 0.00222
Br5 0.00019 0.00037 0.00046
Br6 -0.00144 0.00122 0.00115
Br7 0.00048 -0.00010 -0.00020
Br8 -0.00119 0.00084 0.00138
Br9 0.00116 0.00117 -0.00002
Br10 -0.00039 -0.00031 0.00008
Br11 -0.00031 -0.00025 -0.00008
Br12 0.00092 0.00014 0.00054
Br13 0.00085 -0.00019 0.00071
Br14 0.07322 0.06119 0.05759
Br15 -0.00003 0.00116 0.00295
Br16 -0.00079 -0.00060 -0.00134
Br17 -0.00101 0.00061 -0.00034
Br18 0.00090 -0.00016 -0.00059
Br19 0.00000 0.00012 -0.00058
Br20 -0.00021 0.00008 0.00085
Br21 -0.00069 -0.00144 -0.00105
Br22 0.00162 0.00064 -0.00027
Br23 -0.00075 -0.00194 0.00116
Br24 0.07006 -0.05754 -0.05912
Br25 0.00125 -0.00046 0.00072
Br26 0.00011 -0.00051 -0.00049
Br27 0.00080 0.00025 0.00023
Br28 -0.00048 -0.00025 0.00062
Br29 0.00063 -0.00059 0.00097
Br30 0.00107 0.00055 0.00022
Br31 0.06807 0.05497 -0.05769
Br32 -0.00075 -0.00110 0.00012
Br33 0.00191 -0.00108 0.00064
Br34 -0.00188 -0.00053 0.00050
Br35 0.00064 -0.00005 -0.00087
Br36 0.00023 -0.00014 0.00042
Sn1 -0.00127 0.00066 -0.00231
Sn2 -0.00128 -0.00066 -0.00018
Pb1 0.00659 -0.00003 -0.00246

Br1 moved by 0.01500 0.00000 0.00000; energy -139556.122888
Ti1 0.00003 0.00095 -0.00081
Ti2 -0.00114 -0.00114 0.00035
Ti3 0.07370 -0.05977 0.05765
Ti4 0.00009 0.00062 -0.00007
Ti5 0.00085 0.00089 -0.00115
Ti6 -0.00104 -0.00028 0.00049
Br1 -0.08081 0.06340 -0.06144
Br2 -0.00048 0.00021 -0.00040
Br3 0.00012 0.00000 -0.00049
Br4 0.00085 -0.00085 -0.00079
Br5 -0.00019 -0.00019 0.00070
Br6 0.00096 -0.00024 0.00131
Br7 -0.00065 0.00004 0.00022
Br8 0.00036 0.00213 -0.00276
Br9 0.00045 -0.00040 0.00010
Br10 -0.00101 0.00067 -0.00008
Br11 0.00096 0.00076 -0.00087
Br12 -0.00003 0.00024 0.00069
Br13 0.00073 -0.00002 0.00073
Br14 0.00472 0.00226 0.00410
Br15 0.00093 0.00091 0.00030
Br16 0.00163 -0.00054 0.00017
Br17 0.00015 -0.00006 0.00075
Br18 0.00017 -0.00017 -0.00071
Br19 -0.00033 -0.00024 -0.00023
Br20 -0.00021 0.00016 0.00033
Br21 0.00143 -0.00050 -0.00064
Br22 0.00056 0.00061 -0.00028
Br23 0.00086 0.00036 -0.00097
Br24 0.00520 -0.00501 -0.00187
Br25 0.00068 -0.00059 0.00087
Br26 -0.00015 -0.00044 -0.00124
Br27 0.00080 -0.00082 -0.00020
Br28 -0.00036 -0.00029 0.00061
Br29 0.00009 -0.00028 0.00065
Br30 -0.00001 -0.00013 -0.00055
Br31 -0.00886 -0.00197 0.00205
Br32 -0.00105 -0.00091 0.00016
Br33 -0.00060 -0.00017 0.00038
Br34 -0.00074 -0.00105 0.00046
Br35 0.00034 -0.00040 -0.00053
Br36 -0.00010 0.00018 0.00072
Sn1 0.00085 0.00016 -0.00034
Sn2 0.00112 0.00213 0.00083
Pb1 -0.00089 -0.00018 0.00177

Br1 moved by -0.01500 0.00000 0.00000; energy -139556.122878
Ti1 -0.00040 0.00094 0.00110
Ti2 0.00151 -0.00073 -0.00007
Ti3 -0.07227 0.05802 -0.05526
Ti4 -0.00007 -0.00137 0.00006
Ti5 -0.00051 0.00097 0.00084
Ti6 0.00068 -0.00161 -0.00080
Br1 0.08064 -0.06058 0.06048
Br2 -0.00075 -0.00001 -0.00069
Br3 0.00018 0.00042 -0.00044
Br4 -0.00213 0.00067 0.00193
Br5 -0.00052 0.00039 0.00035
Br6 -0.00215 0.00123 -0.00013
Br7 0.00021 0.00001 -0.00096
Br8 -0.00157 -0.00018 0.00125
Br9 0.00111 0.00126 -0.00020
Br10 -0.00054 0.00018 0.00018
Br11 0.00017 0.00021 -0.00035
Br12 0.00047 -0.00020 0.00005
Br13 0.00052 0.00021 0.00037
Br14 -0.00577 -0.00200 -0.00553
Br15 0.00026 0.00107 0.00126
Br16 -0.00146 0.00060 -0.00119
Br17 -0.00038 0.00008 0.00024
Br18 0.00055 0.00037 -0.00034
Br19 0.00011 0.00023 -0.00077
Br20 -0.00009 0.00027 0.00059
Br21 -0.00026 -0.00149 -0.00092
Br22 -0.00081 -0.00103 -0.00062
Br23 0.00037 -0.00057 -0.00011
Br24 -0.00444 0.00474 0.00296
Br25 0.00045 -0.00038 0.00036
Br26 -0.00096 -0.00051 0.00001
Br27 0.00075 -0.00003 0.00031
Br28 -0.00076 0.00000 0.00089
Br29 -0.00054 0.00025 0.00009
Br30 0.00046 0.00009 -0.00019
Br31 0.00804 0.00178 -0.00312
Br32 -0.00050 0.00005 -0.00025
Br33 0.00088 -0.00028 0.00053
Br34 -0.00045 -0.00093 0.00110
Br35 0.00078 0.00010 -0.00097
Br36 0.00032 -0.00019 0.00028
Sn1 -0.00084 -0.00015 -0.00178
Sn2 -0.00116 -0.00210 0.00126
Pb1 0.00090 0.00018 -0.00180

Br1 moved by -0.00634 0.00959 0.00964; energy -139556.123274
Ti1 -0.00035 0.00097 0.00047
Ti2 0.00083 -0.00120 -0.00024
Ti3 -0.03247 0.03517 -0.01595
Ti4 -0.00001 -0.00089 0.00007
Ti5 0.00000 0.00145 0.00033
Ti6 0.00034 -0.00162 -0.00060
Br1 0.03521 -0.03853 0.01629
Br2 -0.00065 0.00008 -0.00057
Br3 0.00014 0.00027 -0.00044
Br4 -0.00217 0.00048 0.00200
Br5 -0.00046 0.00019 0.00042
Br6 -0.00081 0.00091 0.00107
Br7 -0.00054 0.00098 0.00118
Br8 -0.00031 0.00134 -0.00054
Br9 0.00092 0.00075 -0.00005
Br10 -0.00058 0.00025 0.00014
Br11 0.00037 0.00033 -0.00045
Br12 0.00032 -0.00010 0.00023
Br13 0.00065 0.00008 0.00046
Br14 -0.00104 -0.00481 -0.00119
Br15 0.00047 0.00102 0.00076
Br16 -0.00102 0.00093 -0.00069
Br17 -0.00034 0.00012 0.00028
Br18 0.00046 0.00022 -0.00045
Br19 -0.00002 0.00009 -0.00062
Br20 -0.00002 0.00029 0.00047
Br21 0.00042 -0.00097 -0.00079
Br22 0.00044 0.00036 -0.00056
Br23 0.00050 -0.00028 -0.00032
Br24 -0.00347 0.00369 -0.00242
Br25 0.00056 -0.00047 0.00048
Br26 -0.00115 -0.00042 0.00012
Br27 0.00073 -0.00001 0.00042
Br28 -0.00064 -0.00006 0.00082
Br29 -0.00038 0.00012 0.00024
Br30 0.00045 0.00009 -0.00024
Br31 0.00356 0.00052 -0.00158
Br32 -0.00066 -0.00020 -0.00016
Br33 0.00132 0.00085 0.00176
Br34 -0.00053 -0.00094 0.00083
Br35 0.00067 -0.00002 -0.00086
Br36 0.00011 -0.00003 0.00050
Sn1 -0.00091 -0.00008 -0.00152
Sn2 -0.00034 -0.00090 0.00121
Pb1 0.00042 -0.00002 -0.00029

Br1 moved by 0.00634 -0.00959 -0.00964; energy -139556.123266
Ti1 -0.00002 0.00092 -0.00018
Ti2 -0.00045 -0.00067 0.00053
Ti3 0.03220 -0.03405 0.01621
Ti4 0.00003 0.00014 -0.00007
Ti5 0.00037 0.00042 -0.00065
Ti6 -0.00070 -0.00027 0.00028
Br1 -0.03391 0.03850 -0.01506
Br2 -0.00059 0.00012 -0.00051
Br3 0.00016 0.00016 -0.00049
Br4 0.00087 -0.00068 -0.00086
Br5 -0.00026 0.00001 0.00063
Br6 -0.00033 0.00006 0.00016
Br7 0.00009 -0.00100 -0.00198
Br8 -0.00089 0.00065 -0.00100
Br9 0.00064 0.00011 -0.00005
Br10 -0.00096 0.00059 -0.00003
Br11 0.00077 0.00063 -0.00077
Br12 0.00013 0.00013 0.00052
Br13 0.00059 0.00011 0.00063
Br14 -0.00008 0.00510 -0.00034
Br15 0.00073 0.00096 0.00079
Br16 0.00120 -0.00088 -0.00033
Br17 0.00011 -0.00010 0.00072
Br18 0.00026 -0.00002 -0.00060
Br19 -0.00020 -0.00011 -0.00039
Br20 -0.00027 0.00014 0.00045
Br21 0.00078 -0.00100 -0.00076
Br22 -0.00073 -0.00079 -0.00037
Br23 0.00074 0.00007 -0.00076
Br24 0.00430 -0.00400 0.00357
Br25 0.00058 -0.00050 0.00074
Br26 0.00004 -0.00055 -0.00137
Br27 0.00082 -0.00082 -0.00030
Br28 -0.00047 -0.00024 0.00068
Br29 -0.00007 -0.00015 0.00051
Br30 0.00001 -0.00012 -0.00050
Br31 -0.00425 -0.00070 0.00049
Br32 -0.00089 -0.00064 0.00005
Br33 -0.00099 -0.00122 -0.00078
Br34 -0.00066 -0.00103 0.00072
Br35 0.00044 -0.00028 -0.00064
Br36 0.00011 0.00002 0.00051
Sn1 0.00088 0.00008 -0.00062
Sn2 0.00033 0.00088 0.00093
Pb1 -0.00042 0.00002 0.00029

Br1 moved by 0.00634 -0.00959 0.00964; energy -139556.122011
Ti1 0.00018 0.00112 -0.00156
Ti2 -0.00263 -0.00094 0.00001
Ti3 0.10943 -0.11047 0.10752
Ti4 0.00019 0.00132 -0.00023
Ti5 0.00053 0.00059 -0.00178
Ti6 -0.00140 -0.00025 0.00089
Br1 -0.11605 0.11954 -0.11541
Br2 -0.00041 0.00026 -0.00032
Br3 0.00017 -0.00010 -0.00045
Br4 0.00002 -0.00111 0.00017
Br5 -0.00006 -0.00034 0.00085
Br6 0.00147 -0.00060 0.00122
Br7 -0.00081 0.00023 0.00044
Br8 -0.00111 0.00048 -0.00239
Br9 0.00052 -0.00153 0.00128
Br10 -0.00119 0.00090 -0.00017
Br11 0.00110 0.00091 -0.00096
Br12 -0.00017 0.00042 0.00092
Br13 0.00089 -0.00018 0.00086
Br14 0.00615 0.00757 0.00529
Br15 0.00106 0.00088 0.00021
Br16 0.00220 -0.00041 0.00061
Br17 0.00020 0.00002 0.00074
Br18 0.00006 -0.00036 -0.00085
Br19 -0.00053 -0.00048 0.00003
Br20 -0.00020 0.00018 0.00024
Br21 0.00141 -0.00068 -0.00069
Br22 -0.00132 -0.00201 0.00005
Br23 0.00128 0.00057 -0.00118
Br24 0.00654 -0.00616 -0.00735
Br25 0.00082 -0.00073 0.00100
Br26 -0.00078 0.00004 0.00021
Br27 0.00084 -0.00107 -0.00039
Br28 -0.00029 -0.00039 0.00055
Br29 0.00047 -0.00060 0.00098
Br30 -0.00007 -0.00017 -0.00061
Br31 -0.00623 -0.00690 0.00646
Br32 -0.00111 -0.00117 0.00033
Br33 -0.00117 -0.00018 0.00032
Br34 -0.00069 -0.00105 0.00043
Br35 0.00016 -0.00062 -0.00034
Br36 -0.00027 0.00037 0.00092
Sn1 0.00141 0.00016 0.00015
Sn2 0.00090 0.00328 -0.00001
Pb1 -0.00154 -0.00035 0.00196

Br1 moved by -0.00634 0.00959 -0.00964; energy -139556.122050
Ti1 -0.00055 0.00077 0.00184
Ti2 0.00299 -0.00093 0.00027
Ti3 -0.10204 0.10437 -0.10097
Ti4 -0.00017 -0.00206 0.00023
Ti5 -0.00016 0.00131 0.00149
Ti6 0.00101 -0.00160 -0.00118
Br1 0.10989 -0.11256 0.11050
Br2 -0.00082 -0.00006 -0.00076
Br3 0.00012 0.00052 -0.00047
Br4 -0.00123 0.00088 0.00088
Br5 -0.00065 0.00054 0.00020
Br6 -0.00267 0.00158 -0.00005
Br7 0.00035 -0.00020 -0.00115
Br8 -0.00005 0.00156 0.00079
Br9 0.00103 0.00246 -0.00145
Br10 -0.00036 -0.00005 0.00028
Br11 0.00004 0.00007 -0.00027
Br12 0.00061 -0.00038 -0.00017
Br13 0.00035 0.00038 0.00023
Br14 -0.00719 -0.00711 -0.00673
Br15 0.00014 0.00110 0.00133
Br16 -0.00204 0.00048 -0.00163
Br17 -0.00041 -0.00001 0.00027
Br18 0.00065 0.00056 -0.00021
Br19 0.00031 0.00047 -0.00103
Br20 -0.00009 0.00024 0.00069
Br21 -0.00020 -0.00129 -0.00086
Br22 0.00103 0.00156 -0.00096
Br23 -0.00005 -0.00079 0.00010
Br24 -0.00577 0.00590 0.00823
Br25 0.00031 -0.00023 0.00022
Br26 -0.00036 -0.00101 -0.00143
Br27 0.00071 0.00022 0.00049
Br28 -0.00082 0.00009 0.00094
Br29 -0.00093 0.00057 -0.00024
Br30 0.00051 0.00013 -0.00015
Br31 0.00541 0.00659 -0.00739
Br32 -0.00044 0.00032 -0.00044
Br33 0.00143 -0.00026 0.00057
Br34 -0.00051 -0.00092 0.00112
Br35 0.00095 0.00032 -0.00116
Br36 0.00049 -0.00038 0.00009
Sn1 -0.00139 -0.00015 -0.00227
Sn2 -0.00093 -0.00328 0.00212
Pb1 0.00152 0.00033 -0.00191

Br2 moved by 0.01500 0.00000 0.00000; energy -139556.122872
Ti1 0.07305 0.05925 0.05600
Ti2 0.00031 -0.00189 0.00006
Ti3 0.00023 0.00036 -0.00093
Ti4 -0.00136 -0.00018 0.00012
Ti5 0.00088 0.00091 -0.00119
Ti6 -0.00109 -0.00163 0.00058
Br1 0.00069 0.00005 0.00089
Br2 -0.08136 -0.06112 -0.06072
Br3 0.00129 -0.00107 -0.00210
Br4 -0.00020 -0.00042 0.00027
Br5 0.00122 0.00066 0.00122
Br6 -0.00079 0.00075 0.00083
Br7 -0.00044 -0.00017 -0.00015
Br8 -0.00066 0.00115 -0.00077
Br9 0.00065 0.00046 -0.00030
Br10 -0.00155 0.00037 -0.00002
Br11 0.00214 0.00128 -0.00207
Br12 -0.00820 0.00185 0.00285
Br13 0.00100 0.00007 -0.00007
Br14 -0.00045 0.00027 -0.00051
Br15 0.00038 0.00144 0.00095
Br16 0.00026 0.00029 -0.00035
Br17 -0.00038 0.00014 0.00029
Br18 0.00069 0.00039 -0.00022
Br19 0.00460 0.00475 -0.00289
Br20 -0.00012 0.00062 0.00019
Br21 0.00127 -0.00177 -0.00052
Br22 0.00053 -0.00060 -0.00039
Br23 0.00077 0.00004 -0.00065
Br24 0.00014 0.00014 0.00079
Br25 0.00559 -0.00274 0.00510
Br26 -0.00044 -0.00034 -0.00042
Br27 0.00070 -0.00036 -0.00007
Br28 -0.00030 -0.00060 0.00032
Br29 -0.00042 0.00026 0.00019
Br30 0.00049 0.00006 -0.00012
Br31 -0.00061 -0.00033 -0.00021
Br32 -0.00042 -0.00027 -0.00045
Br33 -0.00010 -0.00046 0.00032
Br34 -0.00090 -0.00012 0.00101
Br35 0.00207 0.00056 -0.00003
Br36 -0.00033 0.00002 0.00110
Sn1 0.00090 -0.00019 -0.00032
Sn2 -0.00092 0.00025 0.00265
Pb1 0.00119 -0.00213 -0.00027

Br2 moved by -0.01500 0.00000 0.00000; energy -139556.122884
Ti1 -0.07486 -0.05984 -0.05809
Ti2 0.00004 0.00003 0.00022
Ti3 -0.00022 0.00037 0.00094
Ti4 0.00135 -0.00057 -0.00013
Ti5 -0.00049 0.00095 0.00094
Ti6 0.00071 -0.00026 -0.00088
Br1 0.00042 0.00024 0.00061
Br2 0.08141 0.06386 0.06210
Br3 -0.00096 0.00145 0.00115
Br4 -0.00103 0.00021 0.00081
Br5 -0.00189 -0.00043 -0.00015
Br6 -0.00035 0.00022 0.00039
Br7 0.00000 0.00021 -0.00060
Br8 -0.00054 0.00082 -0.00078
Br9 0.00090 0.00038 0.00019
Br10 0.00002 0.00047 0.00015
Br11 -0.00096 -0.00030 0.00079
Br12 0.00875 -0.00180 -0.00209
Br13 0.00020 0.00014 0.00115
Br14 -0.00066 0.00003 -0.00098
Br15 0.00082 0.00053 0.00059
Br16 -0.00004 -0.00027 -0.00066
Br17 0.00015 -0.00013 0.00070
Br18 0.00003 -0.00018 -0.00082
Br19 -0.00488 -0.00484 0.00186
Br20 -0.00017 -0.00019 0.00073
Br21 -0.00011 -0.00020 -0.00105
Br22 -0.00081 0.00016 -0.00053
Br23 0.00047 -0.00025 -0.00043
Br24 0.00058 -0.00034 0.00026
Br25 -0.00452 0.00174 -0.00394
Br26 -0.00071 -0.00063 -0.00082
Br27 0.00085 -0.00049 0.00018
Br28 -0.00080 0.00030 0.00117
Br29 -0.00003 -0.00029 0.00056
Br30 -0.00003 -0.00009 -0.00062
Br31 -0.00011 0.00013 -0.00084
Br32 -0.00112 -0.00058 0.00034
Br33 0.00039 0.00004 0.00061
Br34 -0.00031 -0.00185 0.00053
Br35 -0.00091 -0.00084 -0.00142
Br36 0.00055 -0.00002 -0.00011
Sn1 -0.00090 0.00019 -0.00183
Sn2 0.00091 -0.00024 -0.00049
Pb1 -0.00115 0.00216 0.00031

Br2 moved by -0.00634 0.00959 0.00964; energy -139556.123034
Ti1 0.04268 0.05791 0.05592
Ti2 0.00029 -0.00180 -0.00003
Ti3 0.00020 0.00022 -0.00090
Ti4 -0.00168 -0.00053 -0.00029
Ti5 -0.00005 0.00127 -0.00093
Ti6 -0.00065 -0.00103 0.00033
Br1 0.00066 0.00008 0.00086
Br2 -0.04467 -0.06253 -0.06142
Br3 -0.00082 0.00137 -0.00043
Br4 -0.00042 -0.00029 0.00042
Br5 0.00045 0.00006 0.00107
Br6 -0.00079 0.00075 0.00084
Br7 -0.00042 -0.00021 -0.00014
Br8 -0.00058 0.00110 -0.00073
Br9 0.00080 0.00043 -0.00014
Br10 -0.00146 0.00044 -0.00002
Br11 -0.00008 0.00082 0.00020
Br12 0.00164 0.00519 0.00522
Br13 0.00006 -0.00041 0.00190
Br14 -0.00041 0.00031 -0.00058
Br15 0.00055 0.00129 0.00093
Br16 0.00027 0.00020 -0.00032
Br17 -0.00020 0.00006 0.00042
Br18 0.00078 0.00045 -0.00015
Br19 0.00197 0.00190 -0.00619
Br20 -0.00010 0.00052 0.00024
Br21 -0.00140 0.00152 -0.00052
Br22 -0.00002 -0.00016 -0.00046
Br23 0.00072 0.00001 -0.00062
Br24 0.00012 0.00017 0.00083
Br25 0.00282 -0.00597 0.00261
Br26 -0.00038 -0.00029 -0.00045
Br27 0.00077 -0.00044 -0.00006
Br28 -0.00008 -0.00044 0.00046
Br29 -0.00036 0.00022 0.00020
Br30 0.00030 -0.00010 -0.00035
Br31 -0.00055 -0.00032 -0.00024
Br32 -0.00056 -0.00034 -0.00021
Br33 -0.00007 -0.00048 0.00034
Br34 -0.00051 0.00034 0.00212
Br35 0.00129 0.00034 -0.00071
Br36 -0.00011 -0.00021 0.00080
Sn1 0.00070 -0.00003 -0.00047
Sn2 -0.00073 0.00018 0.00154
Pb1 0.00003 -0.00156 -0.00087

Br2 moved by 0.00634 -0.00959 -0.00964; energy -139556.123034
Ti1 -0.04488 -0.05680 -0.05636
Ti2 0.00005 -0.00008 0.00031
Ti3 -0.00019 0.00049 0.00090
Ti4 0.00167 -0.00021 0.00029
Ti5 0.00040 0.00063 0.00065
Ti6 0.00030 -0.00082 -0.00065
Br1 0.00045 0.00022 0.00064
Br2 0.04531 0.06356 0.06111
Br3 0.00115 -0.00097 -0.00048
Br4 -0.00082 0.00009 0.00067
Br5 -0.00116 0.00013 -0.00001
Br6 -0.00035 0.00022 0.00039
Br7 -0.00003 0.00024 -0.00060
Br8 -0.00062 0.00087 -0.00082
Br9 0.00075 0.00043 0.00004
Br10 -0.00009 0.00041 0.00013
Br11 0.00123 0.00013 -0.00145
Br12 -0.00130 -0.00532 -0.00463
Br13 0.00114 0.00059 -0.00076
Br14 -0.00070 -0.00001 -0.00091
Br15 0.00065 0.00069 0.00063
Br16 -0.00004 -0.00018 -0.00068
Br17 -0.00002 -0.00005 0.00059
Br18 -0.00006 -0.00025 -0.00089
Br19 -0.00216 -0.00190 0.00523
Br20 -0.00019 -0.00010 0.00069
Br21 0.00252 -0.00342 -0.00104
Br22 -0.00027 -0.00026 -0.00046
Br23 0.00052 -0.00022 -0.00046
Br24 0.00059 -0.00037 0.00023
Br25 -0.00164 0.00504 -0.00137
Br26 -0.00075 -0.00067 -0.00078
Br27 0.00079 -0.00041 0.00017
Br28 -0.00102 0.00013 0.00103
Br29 -0.00009 -0.00025 0.00055
Br30 0.00014 0.00006 -0.00040
Br31 -0.00017 0.00013 -0.00081
Br32 -0.00099 -0.00051 0.00011
Br33 0.00036 0.00005 0.00058
Br34 -0.00068 -0.00226 -0.00052
Br35 -0.00017 -0.00063 -0.00079
Br36 0.00034 0.00019 0.00019
Sn1 -0.00070 0.00003 -0.00166
Sn2 0.00075 -0.00020 0.00057
Pb1 -0.00003 0.00154 0.00086

Br2 moved by 0.00634 -0.00959 0.00964; energy -139556.123263
Ti1 0.03008 0.01645 0.03249
Ti2 0.00027 -0.00123 0.00015
Ti3 0.00002 0.00032 -0.00046
Ti4 -0.00050 0.00006 -0.00027
Ti5 0.00057 0.00042 -0.00054
Ti6 -0.00042 -0.00084 0.00001
Br1 0.00064 0.00009 0.00084
Br2 -0.03466 -0.01406 -0.03705
Br3 0.00128 -0.00110 -0.00161
Br4 -0.00047 -0.00021 0.00048
Br5 -0.00014 -0.00033 0.00093
Br6 -0.00064 0.00057 0.00069
Br7 -0.00041 -0.00013 -0.00019
Br8 -0.00064 0.00109 -0.00076
Br9 0.00072 0.00042 -0.00021
Br10 -0.00025 -0.00071 0.00129
Br11 0.00032 0.00057 -0.00034
Br12 -0.00307 0.00096 0.00138
Br13 0.00037 0.00001 0.00076
Br14 -0.00047 0.00024 -0.00068
Br15 0.00050 0.00117 0.00085
Br16 0.00013 0.00015 -0.00048
Br17 -0.00011 0.00002 0.00046
Br18 0.00048 0.00020 -0.00041
Br19 0.00002 0.00023 -0.00551
Br20 -0.00017 0.00014 0.00061
Br21 0.00179 -0.00218 -0.00064
Br22 0.00026 -0.00054 -0.00042
Br23 0.00066 -0.00007 -0.00057
Br24 0.00026 0.00000 0.00064
Br25 0.00422 0.00258 0.00391
Br26 -0.00043 -0.00035 -0.00053
Br27 0.00085 -0.00045 -0.00004
Br28 -0.00047 -0.00036 0.00061
Br29 -0.00029 0.00009 0.00029
Br30 0.00021 -0.00007 -0.00038
Br31 -0.00047 -0.00017 -0.00041
Br32 -0.00061 -0.00034 -0.00039
Br33 0.00014 -0.00025 0.00043
Br34 -0.00072 -0.00056 0.00096
Br35 0.00160 0.00001 0.00031
Br36 -0.00056 -0.00105 0.00267
Sn1 -0.00018 -0.00006 -0.00090
Sn2 -0.00037 0.00020 0.00210
Pb1 0.00062 -0.00091 -0.00008

Br2 moved by -0.00634 0.00959 -0.00964; energy -139556.123286
Ti1 -0.03007 -0.01468 -0.03173
Ti2 0.00009 -0.00065 0.00013
Ti3 -0.00001 0.00041 0.00046
Ti4 0.00049 -0.00081 0.00026
Ti5 -0.00020 0.00144 0.00025
Ti6 0.00005 -0.00103 -0.00031
Br1 0.00047 0.00021 0.00066
Br2 0.03316 0.01442 0.03553
Br3 -0.00094 0.00148 0.00066
Br4 -0.00077 0.00001 0.00061
Br5 -0.00057 0.00053 0.00013
Br6 -0.00050 0.00040 0.00054
Br7 -0.00005 0.00016 -0.00055
Br8 -0.00056 0.00088 -0.00079
Br9 0.00082 0.00043 0.00010
Br10 -0.00130 0.00161 -0.00124
Br11 0.00082 0.00040 -0.00088
Br12 0.00349 -0.00088 -0.00061
Br13 0.00086 0.00019 0.00032
Br14 -0.00064 0.00006 -0.00082
Br15 0.00070 0.00080 0.00069
Br16 0.00009 -0.00014 -0.00052
Br17 -0.00011 0.00000 0.00054
Br18 0.00024 0.00001 -0.00064
Br19 -0.00025 -0.00022 0.00449
Br20 -0.00012 0.00029 0.00032
Br21 -0.00064 0.00024 -0.00092
Br22 -0.00054 0.00011 -0.00051
Br23 0.00057 -0.00013 -0.00051
Br24 0.00045 -0.00020 0.00041
Br25 -0.00321 -0.00364 -0.00279
Br26 -0.00070 -0.00061 -0.00070
Br27 0.00070 -0.00041 0.00015
Br28 -0.00064 0.00006 0.00088
Br29 -0.00016 -0.00013 0.00045
Br30 0.00023 0.00003 -0.00037
Br31 -0.00025 -0.00003 -0.00064
Br32 -0.00093 -0.00051 0.00028
Br33 0.00016 -0.00018 0.00050
Br34 -0.00048 -0.00140 0.00058
Br35 -0.00044 -0.00029 -0.00177
Br36 0.00076 0.00098 -0.00157
Sn1 0.00017 0.00008 -0.00126
Sn2 0.00036 -0.00019 0.00006
Pb1 -0.00059 0.00091 0.00011

Br3 moved by 0.01500 0.00000 0.00000; energy -139556.122939
Ti1 -0.00116 0.00150 0.00121
Ti2 -0.00113 -0.00162 -0.00056
Ti3 -0.00006 0.00052 0.00015
Ti4 0.00176 0.00129 -0.00084
Ti5 0.00022 0.00136 0.00027
Ti6 0.00022 -0.00095 -0.00075
Br1 0.00053 0.00010 0.00076
Br2 0.00048 -0.00077 -0.00045
Br3 -0.07356 0.05672 0.05446
Br4 -0.00086 0.00022 0.00072
Br5 -0.00020 -0.00013 0.00068
Br6 -0.00069 0.00051 0.00064
Br7 -0.00019 0.00006 -0.00041
Br8 -0.00058 0.00097 -0.00082
Br9 -0.00054 0.00107 0.00060
Br10 -0.00090 0.00047 -0.00007
Br11 0.00023 0.00039 -0.00051
Br12 0.00287 -0.00096 0.00137
Br13 0.00064 0.00004 0.00056
Br14 -0.00062 0.00004 -0.00069
Br15 0.00055 0.00094 0.00057
Br16 0.00155 0.00152 0.00046
Br17 -0.00002 -0.00014 0.00062
Br18 0.00005 -0.00020 -0.00077
Br19 0.00012 0.00038 -0.00092
Br20 0.00090 0.00018 0.00214
Br21 0.00052 -0.00107 -0.00087
Br22 0.00343 -0.00541 -0.00115
Br23 0.00128 0.00013 -0.00095
Br24 0.00047 -0.00023 0.00040
Br25 0.00092 -0.00077 0.00091
Br26 -0.00085 -0.00065 -0.00079
Br27 0.00075 -0.00044 -0.00003
Br28 0.00015 0.00170 0.00120
Br29 0.00006 -0.00036 0.00068
Br30 0.00026 0.00001 -0.00032
Br31 -0.00023 0.00004 -0.00062
Br32 0.00341 -0.00116 -0.00577
Br33 -0.00023 -0.00013 0.00015
Br34 -0.00074 -0.00102 0.00064
Br35 -0.00017 -0.00158 -0.00065
Br36 0.00074 -0.00026 -0.00015
Sn1 0.00087 -0.00001 -0.00041
Sn2 0.05951 -0.05248 -0.05126
Pb1 0.00022 0.00018 0.00056

Br3 moved by -0.01500 0.00000 0.00000; energy -139556.122941
Ti1 0.00078 0.00039 -0.00093
Ti2 0.00148 -0.00024 0.00085
Ti3 0.00007 0.00020 -0.00014
Ti4 -0.00177 -0.00203 0.00086
Ti5 0.00015 0.00051 -0.00055
Ti6 -0.00058 -0.00092 0.00043
Br1 0.00058 0.00020 0.00074
Br2 -0.00176 0.00102 -0.00064
Br3 0.07275 -0.05411 -0.05315
Br4 -0.00037 -0.00042 0.00036
Br5 -0.00051 0.00033 0.00037
Br6 -0.00043 0.00045 0.00059
Br7 -0.00026 -0.00002 -0.00034
Br8 -0.00062 0.00100 -0.00073
Br9 0.00207 -0.00020 -0.00069
Br10 -0.00065 0.00039 0.00017
Br11 0.00090 0.00057 -0.00071
Br12 -0.00249 0.00101 -0.00069
Br13 0.00059 0.00017 0.00053
Br14 -0.00050 0.00025 -0.00081
Br15 0.00064 0.00103 0.00098
Br16 -0.00136 -0.00155 -0.00148
Br17 -0.00020 0.00016 0.00039
Br18 0.00067 0.00040 -0.00029
Br19 -0.00035 -0.00040 -0.00007
Br20 -0.00116 0.00025 -0.00117
Br21 0.00068 -0.00091 -0.00068
Br22 -0.00365 0.00486 0.00023
Br23 -0.00005 -0.00033 -0.00013
Br24 0.00025 0.00003 0.00065
Br25 0.00021 -0.00019 0.00032
Br26 -0.00029 -0.00031 -0.00043
Br27 0.00080 -0.00042 0.00013
Br28 -0.00122 -0.00196 0.00029
Br29 -0.00051 0.00033 0.00006
Br30 0.00018 -0.00005 -0.00043
Br31 -0.00049 -0.00023 -0.00043
Br32 -0.00489 0.00032 0.00554
Br33 0.00053 -0.00028 0.00076
Br34 -0.00046 -0.00095 0.00091
Br35 0.00130 0.00129 -0.00087
Br36 -0.00054 0.00026 0.00119
Sn1 -0.00089 0.00000 -0.00170
Sn2 -0.05844 0.05032 0.05128
Pb1 -0.00022 -0.00017 -0.00056

Br3 moved by -0.00634 0.00959 0.00964; energy -139556.122186
Ti1 0.00194 0.00132 0.00103
Ti2 0.00122 -0.00032 0.00086
Ti3 0.00037 0.00012 0.00006
Ti4 -0.00032 -0.00202 -0.00073
Ti5 0.00072 -0.00097 -0.00097
Ti6 -0.00086 -0.00105 0.00079
Br1 0.00042 0.00026 0.00063
Br2 -0.00298 0.00109 -0.00121
Br3 0.09782 -0.10217 -0.10138
Br4 -0.00027 -0.00056 0.00024
Br5 -0.00054 0.00030 0.00038
Br6 -0.00039 0.00042 0.00048
Br7 -0.00021 0.00007 -0.00034
Br8 -0.00062 0.00099 -0.00065
Br9 0.00050 0.00600 0.00550
Br10 -0.00065 0.00024 0.00033
Br11 0.00115 0.00070 -0.00082
Br12 0.00031 0.00023 0.00047
Br13 0.00017 0.00079 0.00038
Br14 -0.00058 0.00016 -0.00090
Br15 0.00057 0.00104 0.00116
Br16 -0.00007 -0.00013 -0.00122
Br17 -0.00029 0.00026 0.00029
Br18 0.00090 0.00075 0.00008
Br19 -0.00055 -0.00036 -0.00005
Br20 0.00050 -0.00013 0.00134
Br21 0.00070 -0.00082 -0.00046
Br22 -0.00441 0.00360 -0.00061
Br23 0.00005 -0.00018 -0.00021
Br24 0.00020 0.00009 0.00071
Br25 0.00006 -0.00021 0.00016
Br26 -0.00001 0.00001 -0.00013
Br27 0.00063 -0.00030 0.00031
Br28 -0.00043 0.00082 0.00135
Br29 -0.00045 0.00024 0.00010
Br30 0.00019 -0.00005 -0.00041
Br31 -0.00049 -0.00024 -0.00043
Br32 -0.00560 -0.00042 0.00426
Br33 0.00045 -0.00067 0.00100
Br34 -0.00045 -0.00106 0.00115
Br35 0.00089 0.00169 0.00035
Br36 -0.00115 0.00096 0.00180
Sn1 -0.00035 0.00051 -0.00296
Sn2 -0.08789 0.08918 0.08967
Pb1 -0.00024 -0.00020 -0.00139

Br3 moved by 0.00634 -0.00959 -0.00964; energy -139556.122139
Ti1 -0.00233 0.00061 -0.00069
Ti2 -0.00089 -0.00157 -0.00060
Ti3 -0.00035 0.00060 -0.00005
Ti4 0.00031 0.00128 0.00075
Ti5 -0.00036 0.00284 0.00069
Ti6 0.00051 -0.00082 -0.00112
Br1 0.00069 0.00004 0.00086
Br2 0.00167 -0.00084 0.00010
Br3 -0.10411 0.10873 0.10653
Br4 -0.00097 0.00036 0.00085
Br5 -0.00018 -0.00010 0.00067
Br6 -0.00076 0.00055 0.00075
Br7 -0.00025 -0.00004 -0.00040
Br8 -0.00058 0.00098 -0.00090
Br9 0.00102 -0.00536 -0.00581
Br10 -0.00091 0.00061 -0.00023
Br11 -0.00003 0.00025 -0.00039
Br12 0.00018 -0.00022 0.00027
Br13 0.00106 -0.00059 0.00070
Br14 -0.00053 0.00014 -0.00060
Br15 0.00062 0.00093 0.00038
Br16 0.00032 0.00017 0.00024
Br17 0.00007 -0.00025 0.00071
Br18 -0.00018 -0.00055 -0.00114
Br19 0.00032 0.00035 -0.00095
Br20 -0.00080 0.00055 -0.00044
Br21 0.00050 -0.00115 -0.00109
Br22 0.00426 -0.00416 -0.00028
Br23 0.00119 -0.00002 -0.00088
Br24 0.00052 -0.00029 0.00034
Br25 0.00108 -0.00076 0.00107
Br26 -0.00113 -0.00097 -0.00109
Br27 0.00092 -0.00055 -0.00020
Br28 -0.00067 -0.00114 0.00013
Br29 0.00000 -0.00027 0.00065
Br30 0.00025 0.00001 -0.00034
Br31 -0.00022 0.00004 -0.00062
Br32 0.00421 -0.00040 -0.00450
Br33 -0.00016 0.00025 -0.00010
Br34 -0.00075 -0.00091 0.00040
Br35 0.00023 -0.00190 -0.00178
Br36 0.00133 -0.00097 -0.00076
Sn1 0.00035 -0.00050 0.00085
Sn2 0.09430 -0.09516 -0.09341
Pb1 0.00024 0.00019 0.00140

Br3 moved by 0.00634 -0.00959 0.00964; energy -139556.123277
Ti1 0.00035 0.00203 0.00192
Ti2 -0.00049 -0.00120 0.00042
Ti3 0.00015 0.00098 -0.00020
Ti4 0.00008 0.00026 -0.00005
Ti5 -0.00010 0.00163 0.00051
Ti6 0.00043 -0.00033 -0.00093
Br1 0.00066 0.00003 0.00090
Br2 -0.00038 -0.00106 -0.00099
Br3 -0.03151 0.03448 0.01180
Br4 -0.00079 0.00015 0.00069
Br5 -0.00022 0.00002 0.00067
Br6 -0.00043 0.00039 0.00050
Br7 -0.00010 0.00010 -0.00048
Br8 -0.00063 0.00095 -0.00072
Br9 0.00021 0.00183 -0.00090
Br10 -0.00073 0.00040 0.00017
Br11 -0.00020 -0.00097 0.00095
Br12 0.00287 -0.00089 0.00117
Br13 0.00071 0.00001 0.00063
Br14 -0.00070 0.00001 -0.00081
Br15 0.00054 0.00103 0.00071
Br16 0.00007 -0.00011 -0.00035
Br17 0.00013 -0.00032 0.00081
Br18 0.00018 -0.00011 -0.00074
Br19 -0.00008 0.00010 -0.00069
Br20 0.00135 0.00025 0.00247
Br21 0.00059 -0.00095 -0.00079
Br22 0.00513 -0.00503 -0.00210
Br23 0.00110 -0.00004 -0.00083
Br24 0.00041 -0.00018 0.00047
Br25 0.00056 -0.00058 0.00057
Br26 -0.00086 -0.00067 -0.00081
Br27 0.00067 -0.00030 0.00012
Br28 -0.00090 -0.00068 0.00055
Br29 -0.00020 -0.00006 0.00033
Br30 0.00012 -0.00014 -0.00051
Br31 -0.00053 -0.00030 -0.00032
Br32 -0.00313 0.00058 0.00054
Br33 0.00023 -0.00198 0.00297
Br34 -0.00061 -0.00096 0.00082
Br35 0.00034 -0.00060 -0.00067
Br36 0.00048 -0.00056 0.00011
Sn1 0.00024 -0.00049 -0.00168
Sn2 0.02490 -0.02671 -0.01615
Pb1 0.00011 -0.00003 -0.00010

Br3 moved by -0.00634 0.00959 -0.00964; energy -139556.123286
Ti1 -0.00075 -0.00016 -0.00166
Ti2 0.00084 -0.00067 -0.00014
Ti3 -0.00013 -0.00026 0.00021
Ti4 -0.00008 -0.00103 0.00005
Ti5 0.00048 0.00023 -0.00079
Ti6 -0.00082 -0.00155 0.00062
Br1 0.00045 0.00026 0.00060
Br2 -0.00086 0.00130 -0.00008
Br3 0.03202 -0.03435 -0.01254
Br4 -0.00044 -0.00036 0.00039
Br5 -0.00050 0.00018 0.00038
Br6 -0.00071 0.00057 0.00073
Br7 -0.00035 -0.00006 -0.00027
Br8 -0.00057 0.00102 -0.00083
Br9 0.00133 -0.00095 0.00082
Br10 -0.00083 0.00046 -0.00007
Br11 0.00136 0.00200 -0.00224
Br12 -0.00251 0.00094 -0.00047
Br13 0.00052 0.00019 0.00046
Br14 -0.00041 0.00028 -0.00069
Br15 0.00066 0.00095 0.00084
Br16 0.00016 0.00013 -0.00065
Br17 -0.00036 0.00034 0.00019
Br18 0.00054 0.00032 -0.00031
Br19 -0.00014 -0.00011 -0.00031
Br20 -0.00160 0.00019 -0.00149
Br21 0.00061 -0.00102 -0.00076
Br22 -0.00531 0.00450 0.00115
Br23 0.00014 -0.00016 -0.00026
Br24 0.00031 -0.00002 0.00058
Br25 0.00057 -0.00039 0.00065
Br26 -0.00028 -0.00029 -0.00042
Br27 0.00088 -0.00055 -0.00002
Br28 -0.00021 0.00037 0.00095
Br29 -0.00024 0.00002 0.00042
Br30 0.00032 0.00010 -0.00023
Br31 -0.00019 0.00010 -0.00073
Br32 0.00156 -0.00142 -0.00063
Br33 0.00006 0.00147 -0.00196
Br34 -0.00059 -0.00101 0.00073
Br35 0.00079 0.00032 -0.00083
Br36 -0.00026 0.00055 0.00090
Sn1 -0.00023 0.00048 -0.00043
Sn2 -0.02513 0.02706 0.01803
Pb1 -0.00011 0.00003 0.00010

Br5 moved by 0.01500 0.00000 0.00000; energy -139556.122912
Ti1 -0.00108 0.00020 -0.00051
Ti2 0.00030 -0.00083 -0.00086
Ti3 0.00054 0.00146 0.00009
Ti4 0.06962 -0.05749 0.05956
Ti5 0.00103 0.00214 -0.00133
Ti6 0.00052 -0.00095 -0.00152
Br1 0.00072 -0.00006 0.00090
Br2 0.00091 0.00156 0.00024
Br3 0.00030 0.00007 -0.00050
Br4 -0.00087 0.00013 0.00077
Br5 -0.07669 0.06057 -0.06030
Br6 -0.00078 0.00064 0.00091
Br7 -0.00107 -0.00063 0.00031
Br8 0.00076 0.00014 -0.00092
Br9 0.00082 0.00049 -0.00017
Br10 -0.00012 -0.00042 0.00074
Br11 0.00015 0.00057 0.00008
Br12 -0.00003 0.00022 0.00053
Br13 0.00095 -0.00035 0.00096
Br14 -0.00075 -0.00003 -0.00090
Br15 0.00081 0.00105 0.00065
Br16 0.00026 0.00014 -0.00032
Br17 0.00008 -0.00019 0.00077
Br18 0.00483 0.00200 0.00422
Br19 0.00029 0.00029 -0.00083
Br20 -0.00046 -0.00015 0.00074
Br21 0.00075 -0.00087 -0.00048
Br22 -0.00003 -0.00030 -0.00038
Br23 0.00040 -0.00036 -0.00029
Br24 0.00117 0.00096 0.00052
Br25 0.00083 -0.00072 0.00067
Br26 -0.00083 -0.00073 -0.00067
Br27 0.00086 -0.00070 0.00010
Br28 0.00429 -0.00485 -0.00100
Br29 -0.00004 -0.00020 0.00070
Br30 0.00120 0.00000 -0.00174
Br31 -0.00065 -0.00055 -0.00056
Br32 -0.00073 -0.00050 -0.00015
Br33 0.00027 -0.00033 0.00070
Br34 0.00209 -0.00115 -0.00163
Br35 -0.00794 -0.00216 0.00073
Br36 -0.00015 0.00006 0.00072
Sn1 -0.00011 0.00152 -0.00184
Sn2 -0.00032 0.00027 0.00122
Pb1 -0.00211 0.00006 0.00006

Br5 moved by -0.01500 0.00000 0.00000; energy -139556.122928
Ti1 0.00072 0.00171 0.00083
Ti2 0.00006 -0.00104 0.00114
Ti3 -0.00055 -0.00071 -0.00006
Ti4 -0.06850 0.05454 -0.05731
Ti5 -0.00067 -0.00026 0.00106
Ti6 -0.00092 -0.00095 0.00118
Br1 0.00039 0.00035 0.00060
Br2 -0.00220 -0.00141 -0.00135
Br3 -0.00001 0.00036 -0.00043
Br4 -0.00037 -0.00032 0.00032
Br5 0.07499 -0.05810 0.05897
Br6 -0.00036 0.00033 0.00032
Br7 0.00062 0.00067 -0.00105
Br8 -0.00200 0.00187 -0.00063
Br9 0.00073 0.00036 0.00007
Br10 -0.00146 0.00129 -0.00066
Br11 0.00100 0.00041 -0.00130
Br12 0.00049 -0.00019 0.00021
Br13 0.00029 0.00056 0.00012
Br14 -0.00037 0.00033 -0.00060
Br15 0.00038 0.00092 0.00090
Br16 -0.00004 -0.00013 -0.00068
Br17 -0.00029 0.00020 0.00024
Br18 -0.00406 -0.00183 -0.00520
Br19 -0.00052 -0.00030 -0.00017
Br20 0.00016 0.00058 0.00018
Br21 0.00044 -0.00111 -0.00107
Br22 -0.00026 -0.00012 -0.00054
Br23 0.00084 0.00015 -0.00080
Br24 -0.00041 -0.00115 0.00052
Br25 0.00030 -0.00024 0.00055
Br26 -0.00031 -0.00024 -0.00055
Br27 0.00068 -0.00015 0.00001
Br28 -0.00535 0.00448 0.00254
Br29 -0.00041 0.00016 0.00005
Br30 -0.00071 -0.00002 0.00098
Br31 -0.00007 0.00034 -0.00050
Br32 -0.00082 -0.00035 0.00005
Br33 0.00001 -0.00010 0.00022
Br34 -0.00336 -0.00082 0.00326
Br35 0.00896 0.00187 -0.00224
Br36 0.00037 -0.00008 0.00028
Sn1 0.00013 -0.00154 -0.00029
Sn2 0.00032 -0.00027 0.00091
Pb1 0.00215 -0.00007 -0.00006

Br5 moved by -0.00634 0.00959 0.00964; energy -139556.123284
Ti1 0.00004 0.00115 0.00009
Ti2 0.00009 -0.00096 0.00044
Ti3 -0.00010 0.00009 0.00034
Ti4 -0.02782 0.03130 -0.01497
Ti5 -0.00017 0.00053 0.00041
Ti6 -0.00054 -0.00044 0.00067
Br1 0.00041 0.00023 0.00062
Br2 -0.00048 0.00027 -0.00064
Br3 0.00003 0.00023 -0.00039
Br4 -0.00057 -0.00015 0.00050
Br5 0.03146 -0.03561 0.01257
Br6 -0.00050 0.00042 0.00051
Br7 0.00012 0.00027 -0.00066
Br8 -0.00153 0.00203 -0.00089
Br9 0.00075 0.00045 0.00003
Br10 -0.00078 0.00089 0.00001
Br11 0.00038 0.00151 0.00089
Br12 0.00024 -0.00002 0.00035
Br13 0.00049 0.00028 0.00038
Br14 -0.00042 0.00028 -0.00064
Br15 0.00048 0.00095 0.00075
Br16 0.00008 -0.00002 -0.00054
Br17 -0.00010 0.00000 0.00041
Br18 0.00029 -0.00468 -0.00074
Br19 -0.00026 -0.00009 -0.00038
Br20 0.00002 0.00036 0.00033
Br21 0.00055 -0.00097 -0.00089
Br22 -0.00020 -0.00016 -0.00049
Br23 0.00069 -0.00002 -0.00063
Br24 0.00070 0.00040 0.00067
Br25 0.00057 -0.00049 0.00066
Br26 -0.00050 -0.00040 -0.00062
Br27 0.00072 -0.00029 0.00005
Br28 -0.00410 0.00327 -0.00276
Br29 -0.00026 0.00002 0.00021
Br30 -0.00102 0.00012 0.00123
Br31 0.00007 0.00153 0.00038
Br32 -0.00077 -0.00041 -0.00002
Br33 0.00006 -0.00017 0.00034
Br34 -0.00316 -0.00091 0.00278
Br35 0.00367 0.00069 -0.00150
Br36 0.00025 -0.00006 0.00038
Sn1 0.00020 -0.00075 -0.00057
Sn2 0.00016 -0.00026 0.00089
Pb1 0.00074 -0.00041 0.00040

Br5 moved by 0.00634 -0.00959 -0.00964; energy -139556.123269
Ti1 -0.00041 0.00075 0.00020
Ti2 0.00026 -0.00092 -0.00015
Ti3 0.00011 0.00062 -0.00033
Ti4 0.02740 -0.03151 0.01501
Ti5 0.00052 0.00134 -0.00067
Ti6 0.00017 -0.00144 -0.00103
Br1 0.00070 0.00007 0.00088
Br2 -0.00075 -0.00006 -0.00045
Br3 0.00026 0.00019 -0.00053
Br4 -0.00067 -0.00005 0.00059
Br5 -0.03185 0.03534 -0.01159
Br6 -0.00064 0.00055 0.00071
Br7 -0.00056 -0.00023 -0.00010
Br8 0.00030 -0.00002 -0.00067
Br9 0.00080 0.00040 -0.00013
Br10 -0.00078 -0.00002 0.00010
Br11 0.00075 -0.00060 -0.00218
Br12 0.00021 0.00006 0.00039
Br13 0.00074 -0.00008 0.00070
Br14 -0.00069 0.00002 -0.00086
Br15 0.00072 0.00103 0.00080
Br16 0.00015 0.00004 -0.00046
Br17 -0.00012 0.00001 0.00060
Br18 0.00044 0.00487 -0.00033
Br19 0.00004 0.00007 -0.00062
Br20 -0.00031 0.00007 0.00059
Br21 0.00064 -0.00101 -0.00066
Br22 -0.00010 -0.00027 -0.00044
Br23 0.00055 -0.00019 -0.00046
Br24 0.00002 -0.00060 0.00038
Br25 0.00056 -0.00048 0.00057
Br26 -0.00064 -0.00057 -0.00061
Br27 0.00083 -0.00056 0.00006
Br28 0.00311 -0.00367 0.00436
Br29 -0.00019 -0.00005 0.00053
Br30 0.00152 -0.00015 -0.00203
Br31 -0.00077 -0.00166 -0.00137
Br32 -0.00077 -0.00044 -0.00008
Br33 0.00022 -0.00026 0.00058
Br34 0.00188 -0.00107 -0.00116
Br35 -0.00254 -0.00097 -0.00003
Br36 -0.00002 0.00005 0.00061
Sn1 -0.00019 0.00074 -0.00156
Sn2 -0.00016 0.00025 0.00124
Pb1 -0.00073 0.00040 -0.00040

Br5 moved by 0.00634 -0.00959 0.00964; energy -139556.122001
Ti1 -0.00149 -0.00022 -0.00053
Ti2 0.00037 -0.00066 -0.00173
Ti3 0.00003 0.00210 0.00056
Ti4 0.10633 -0.11094 0.11370
Ti5 0.00127 0.00269 -0.00190
Ti6 -0.00004 -0.00143 -0.00217
Br1 0.00093 -0.00022 0.00110
Br2 0.00015 0.00068 0.00050
Br3 0.00046 0.00003 -0.00054
Br4 -0.00107 0.00039 0.00099
Br5 -0.11229 0.11844 -0.12034
Br6 -0.00092 0.00079 0.00112
Br7 -0.00143 -0.00128 0.00096
Br8 0.00154 -0.00005 -0.00120
Br9 0.00085 0.00051 -0.00020
Br10 0.00011 -0.00114 0.00099
Br11 0.00001 0.00077 0.00030
Br12 -0.00007 0.00026 0.00055
Br13 0.00113 -0.00059 0.00118
Br14 -0.00093 -0.00023 -0.00111
Br15 0.00103 0.00108 0.00050
Br16 0.00038 0.00024 -0.00019
Br17 0.00029 -0.00042 0.00098
Br18 0.00651 0.00758 0.00589
Br19 0.00046 0.00040 -0.00099
Br20 -0.00062 -0.00055 0.00100
Br21 0.00107 -0.00084 -0.00041
Br22 0.00007 -0.00039 -0.00031
Br23 0.00020 -0.00060 -0.00004
Br24 0.00002 -0.00140 -0.00013
Br25 0.00089 -0.00072 0.00058
Br26 -0.00088 -0.00076 -0.00072
Br27 0.00099 -0.00098 0.00016
Br28 0.00618 -0.00641 -0.00655
Br29 0.00015 -0.00039 0.00091
Br30 -0.00024 0.00078 0.00105
Br31 -0.00075 -0.00067 -0.00070
Br32 -0.00070 -0.00060 -0.00026
Br33 0.00034 -0.00044 0.00087
Br34 0.00053 -0.00136 -0.00018
Br35 -0.00593 -0.00684 0.00593
Br36 -0.00022 0.00010 0.00077
Sn1 -0.00036 0.00295 -0.00261
Sn2 -0.00065 0.00052 0.00130
Pb1 -0.00370 -0.00015 0.00091

Br5 moved by -0.00634 0.00959 -0.00964; energy -139556.122057
Ti1 0.00110 0.00210 0.00080
Ti2 -0.00002 -0.00122 0.00201
Ti3 -0.00001 -0.00135 -0.00058
Ti4 -0.09913 0.10333 -0.10663
Ti5 -0.00093 -0.00081 0.00163
Ti6 -0.00033 -0.00042 0.00185
Br1 0.00019 0.00051 0.00041
Br2 -0.00136 -0.00044 -0.00157
Br3 -0.00017 0.00039 -0.00038
Br4 -0.00017 -0.00059 0.00010
Br5 0.10442 -0.11146 0.11438
Br6 -0.00022 0.00018 0.00011
Br7 0.00099 0.00136 -0.00175
Br8 -0.00280 0.00208 -0.00034
Br9 0.00070 0.00034 0.00010
Br10 -0.00169 0.00201 -0.00091
Br11 0.00112 0.00019 -0.00149
Br12 0.00051 -0.00022 0.00020
Br13 0.00010 0.00080 -0.00010
Br14 -0.00019 0.00052 -0.00039
Br15 0.00017 0.00089 0.00105
Br16 -0.00015 -0.00022 -0.00081
Br17 -0.00051 0.00043 0.00003
Br18 -0.00574 -0.00722 -0.00688
Br19 -0.00068 -0.00041 -0.00002
Br20 0.00033 0.00099 -0.00007
Br21 0.00013 -0.00113 -0.00113
Br22 -0.00036 -0.00003 -0.00062
Br23 0.00104 0.00040 -0.00104
Br24 0.00070 0.00119 0.00118
Br25 0.00025 -0.00025 0.00065
Br26 -0.00025 -0.00020 -0.00050
Br27 0.00056 0.00013 -0.00005
Br28 -0.00723 0.00605 0.00790
Br29 -0.00059 0.00035 -0.00017
Br30 0.00069 -0.00082 -0.00178
Br31 0.00002 0.00044 -0.00034
Br32 -0.00085 -0.00026 0.00015
Br33 -0.00006 0.00001 0.00004
Br34 -0.00167 -0.00064 0.00172
Br35 0.00693 0.00644 -0.00732
Br36 0.00045 -0.00012 0.00023
Sn1 0.00037 -0.00296 0.00047
Sn2 0.00065 -0.00053 0.00084
Pb1 0.00369 0.00019 -0.00096

Br6 moved by 0.01500 0.00000 0.00000; energy -139556.122876
Ti1 -0.00006 0.00193 0.00021
Ti2 0.07302 -0.05863 -0.05562
Ti3 -0.00088 0.00107 -0.00069
Ti4 0.00070 -0.00037 0.00102
Ti5 -0.00118 0.00077 -0.00029
Ti6 0.00002 -0.00091 0.00082
Br1 0.00214 -0.00064 0.00220
Br2 -0.00084 -0.00016 -0.00077
Br3 0.00001 0.00017 -0.00021
Br4 -0.00049 -0.00023 0.00029
Br5 -0.00057 0.00028 0.00031
Br6 -0.08089 0.06117 0.06083
Br7 0.00134 -0.00054 -0.00109
Br8 -0.00154 0.00127 -0.00088
Br9 0.00196 0.00175 0.00158
Br10 -0.00081 0.00022 0.00008
Br11 0.00071 0.00060 -0.00075
Br12 0.00037 -0.00026 0.00022
Br13 0.00219 -0.00062 -0.00019
Br14 -0.00016 0.00046 -0.00049
Br15 0.00035 0.00124 0.00090
Br16 -0.00832 -0.00184 -0.00297
Br17 -0.00036 0.00023 0.00018
Br18 -0.00007 0.00008 -0.00110
Br19 -0.00031 -0.00029 -0.00031
Br20 -0.00049 -0.00064 0.00032
Br21 0.00051 -0.00106 -0.00064
Br22 0.00022 -0.00037 -0.00006
Br23 0.00564 0.00209 -0.00513
Br24 0.00063 -0.00018 0.00027
Br25 0.00073 -0.00064 0.00073
Br26 -0.00032 -0.00004 -0.00018
Br27 0.00140 0.00033 -0.00012
Br28 -0.00044 -0.00028 0.00056
Br29 0.00458 -0.00489 0.00282
Br30 0.00000 -0.00027 -0.00066
Br31 -0.00062 -0.00023 -0.00033
Br32 -0.00010 -0.00004 -0.00011
Br33 -0.00013 -0.00069 0.00026
Br34 -0.00053 -0.00148 0.00108
Br35 0.00094 -0.00012 -0.00012
Br36 0.00045 -0.00030 0.00019
Sn1 0.00117 0.00211 -0.00087
Sn2 -0.00091 -0.00023 -0.00056
Pb1 0.00094 0.00018 -0.00075

Br6 moved by -0.01500 0.00000 0.00000; energy -139556.122887
Ti1 -0.00032 -0.00003 0.00008
Ti2 -0.07410 0.05923 0.05829
Ti3 0.00087 -0.00032 0.00069
Ti4 -0.00066 -0.00036 -0.00106
Ti5 0.00152 0.00110 0.00001
Ti6 -0.00040 -0.00096 -0.00114
Br1 -0.00098 0.00092 -0.00065
Br2 -0.00040 0.00036 -0.00032
Br3 0.00027 0.00026 -0.00071
Br4 -0.00075 0.00003 0.00079
Br5 -0.00014 -0.00009 0.00075
Br6 0.08103 -0.06274 -0.06206
Br7 -0.00173 0.00054 0.00032
Br8 0.00036 0.00073 -0.00069
Br9 -0.00037 -0.00085 -0.00166
Br10 -0.00075 0.00064 0.00003
Br11 0.00043 0.00037 -0.00047
Br12 0.00008 0.00030 0.00053
Br13 -0.00091 0.00080 0.00123
Br14 -0.00095 -0.00016 -0.00101
Br15 0.00085 0.00074 0.00065
Br16 0.00865 0.00184 0.00196
Br17 0.00014 -0.00022 0.00083
Br18 0.00078 0.00010 0.00006
Br19 0.00009 0.00027 -0.00069
Br20 0.00018 0.00106 0.00062
Br21 0.00069 -0.00092 -0.00091
Br22 -0.00050 -0.00006 -0.00086
Br23 -0.00447 -0.00226 0.00412
Br24 0.00010 -0.00003 0.00078
Br25 0.00041 -0.00033 0.00050
Br26 -0.00081 -0.00092 -0.00104
Br27 0.00011 -0.00119 0.00025
Br28 -0.00068 -0.00001 0.00095
Br29 -0.00508 0.00492 -0.00204
Br30 0.00045 0.00023 -0.00009
Br31 -0.00010 0.00003 -0.00071
Br32 -0.00143 -0.00080 0.00000
Br33 0.00042 0.00027 0.00068
Br34 -0.00067 -0.00049 0.00047
Br35 0.00014 -0.00019 -0.00137
Br36 -0.00022 0.00028 0.00080
Sn1 -0.00113 -0.00214 -0.00131
Sn2 0.00090 0.00023 0.00267
Pb1 -0.00095 -0.00018 0.00076

Br6 moved by -0.00634 0.00959 0.00964; energy -139556.122016
Ti1 -0.00041 -0.00075 -0.00007
Ti2 -0.10939 0.10959 0.10793
Ti3 0.00120 -0.00033 0.00105
Ti4 -0.00034 -0.00005 -0.00167
Ti5 0.00298 0.00087 -0.00028
Ti6 -0.00054 -0.00109 -0.00191
Br1 -0.00012 0.00115 0.00035
Br2 -0.00022 0.00058 -0.00013
Br3 0.00024 0.00026 -0.00078
Br4 -0.00089 0.00017 0.00093
Br5 0.00002 -0.00028 0.00094
Br6 0.11643 -0.11820 -0.11604
Br7 -0.00227 0.00043 0.00074
Br8 0.00101 0.00061 -0.00063
Br9 0.00080 0.00051 -0.00143
Br10 -0.00080 0.00073 0.00006
Br11 0.00034 0.00030 -0.00039
Br12 -0.00005 0.00044 0.00068
Br13 -0.00143 0.00119 0.00115
Br14 -0.00107 -0.00030 -0.00109
Br15 0.00103 0.00051 0.00057
Br16 0.00590 0.00685 0.00657
Br17 0.00029 -0.00041 0.00106
Br18 0.00094 -0.00009 0.00028
Br19 0.00019 0.00047 -0.00084
Br20 0.00011 0.00222 0.00181
Br21 0.00070 -0.00095 -0.00101
Br22 -0.00067 0.00000 -0.00097
Br23 -0.00589 -0.00759 0.00531
Br24 0.00005 -0.00012 0.00077
Br25 0.00032 -0.00023 0.00044
Br26 -0.00122 -0.00112 -0.00125
Br27 0.00192 0.00134 0.00054
Br28 -0.00084 0.00015 0.00108
Br29 -0.00647 0.00611 -0.00752
Br30 0.00065 0.00047 0.00017
Br31 -0.00005 0.00007 -0.00076
Br32 -0.00146 -0.00070 -0.00002
Br33 0.00048 0.00052 0.00085
Br34 -0.00074 -0.00018 0.00025
Br35 0.00076 -0.00068 0.00006
Br36 -0.00060 0.00058 0.00113
Sn1 -0.00092 -0.00326 -0.00211
Sn2 0.00152 0.00040 0.00297
Pb1 -0.00153 -0.00019 0.00121

Br6 moved by 0.00634 -0.00959 -0.00964; energy -139556.122045
Ti1 0.00003 0.00264 0.00037
Ti2 0.10235 -0.10468 -0.10108
Ti3 -0.00117 0.00103 -0.00102
Ti4 0.00035 -0.00072 0.00165
Ti5 -0.00264 0.00101 0.00001
Ti6 0.00016 -0.00077 0.00159
Br1 0.00121 -0.00083 0.00112
Br2 -0.00102 -0.00038 -0.00096
Br3 0.00005 0.00016 -0.00015
Br4 -0.00034 -0.00037 0.00015
Br5 -0.00073 0.00048 0.00011
Br6 -0.11028 0.11249 0.11086
Br7 0.00189 -0.00044 -0.00151
Br8 -0.00218 0.00139 -0.00097
Br9 0.00072 0.00030 0.00129
Br10 -0.00075 0.00012 0.00004
Br11 0.00079 0.00067 -0.00084
Br12 0.00050 -0.00041 0.00007
Br13 0.00273 -0.00100 -0.00011
Br14 -0.00005 0.00059 -0.00042
Br15 0.00016 0.00146 0.00098
Br16 -0.00557 -0.00672 -0.00745
Br17 -0.00051 0.00042 -0.00006
Br18 -0.00021 0.00030 -0.00130
Br19 -0.00041 -0.00048 -0.00017
Br20 -0.00041 -0.00187 -0.00095
Br21 0.00050 -0.00103 -0.00055
Br22 0.00038 -0.00043 0.00004
Br23 0.00706 0.00723 -0.00633
Br24 0.00066 -0.00008 0.00029
Br25 0.00081 -0.00074 0.00079
Br26 0.00009 0.00017 0.00003
Br27 -0.00038 -0.00217 -0.00042
Br28 -0.00028 -0.00045 0.00042
Br29 0.00596 -0.00609 0.00810
Br30 -0.00021 -0.00050 -0.00092
Br31 -0.00066 -0.00026 -0.00029
Br32 -0.00010 -0.00016 -0.00009
Br33 -0.00020 -0.00095 0.00008
Br34 -0.00045 -0.00179 0.00130
Br35 0.00035 0.00038 -0.00156
Br36 0.00083 -0.00061 -0.00013
Sn1 0.00094 0.00327 -0.00004
Sn2 -0.00150 -0.00037 -0.00079
Pb1 0.00150 0.00018 -0.00120

Br6 moved by 0.00634 -0.00959 0.00964; energy -139556.123266
Ti1 -0.00016 0.00150 0.00021
Ti2 0.03215 -0.03510 -0.01554
Ti3 -0.00050 0.00106 -0.00043
Ti4 0.00020 -0.00089 0.00045
Ti5 -0.00046 0.00124 -0.00052
Ti6 -0.00002 -0.00097 0.00022
Br1 0.00218 -0.00041 0.00226
Br2 -0.00074 -0.00004 -0.00066
Br3 0.00009 0.00017 -0.00040
Br4 -0.00060 -0.00012 0.00040
Br5 -0.00036 0.00012 0.00052
Br6 -0.03499 0.03886 0.01567
Br7 0.00089 -0.00089 -0.00058
Br8 -0.00212 -0.00015 0.00058
Br9 0.00060 0.00019 0.00018
Br10 -0.00077 0.00038 0.00007
Br11 0.00061 0.00053 -0.00065
Br12 0.00032 -0.00007 0.00027
Br13 0.00086 -0.00034 0.00100
Br14 -0.00038 0.00031 -0.00060
Br15 0.00036 0.00116 0.00086
Br16 -0.00380 -0.00065 -0.00162
Br17 -0.00022 0.00013 0.00034
Br18 0.00067 -0.00090 0.00109
Br19 -0.00022 -0.00014 -0.00041
Br20 -0.00028 -0.00010 0.00047
Br21 0.00042 -0.00107 -0.00076
Br22 0.00000 -0.00026 -0.00045
Br23 0.00128 0.00484 -0.00104
Br24 0.00059 -0.00021 0.00030
Br25 0.00066 -0.00059 0.00068
Br26 -0.00046 -0.00034 -0.00039
Br27 0.00021 -0.00097 -0.00002
Br28 -0.00061 -0.00014 0.00068
Br29 0.00369 -0.00390 -0.00253
Br30 0.00012 -0.00013 -0.00050
Br31 -0.00059 -0.00021 -0.00040
Br32 -0.00062 -0.00044 -0.00005
Br33 0.00003 -0.00042 0.00037
Br34 -0.00048 -0.00155 0.00128
Br35 0.00113 -0.00022 -0.00001
Br36 0.00028 -0.00015 0.00036
Sn1 0.00035 0.00083 -0.00095
Sn2 -0.00040 0.00001 0.00072
Pb1 0.00108 0.00006 -0.00045

Br6 moved by -0.00634 0.00959 -0.00964; energy -139556.123273
Ti1 -0.00022 0.00040 0.00008
Ti2 -0.03152 0.03284 0.01607
Ti3 0.00050 -0.00032 0.00042
Ti4 -0.00019 0.00014 -0.00050
Ti5 0.00079 0.00064 0.00025
Ti6 -0.00034 -0.00090 -0.00052
Br1 -0.00100 0.00070 -0.00070
Br2 -0.00050 0.00024 -0.00043
Br3 0.00020 0.00026 -0.00052
Br4 -0.00064 -0.00008 0.00068
Br5 -0.00036 0.00008 0.00053
Br6 0.03367 -0.03756 -0.01471
Br7 -0.00129 0.00089 -0.00018
Br8 0.00087 0.00208 -0.00207
Br9 0.00095 0.00066 -0.00028
Br10 -0.00078 0.00047 0.00003
Br11 0.00053 0.00044 -0.00058
Br12 0.00012 0.00011 0.00048
Br13 0.00038 0.00054 0.00008
Br14 -0.00073 -0.00001 -0.00090
Br15 0.00083 0.00081 0.00069
Br16 0.00401 0.00064 0.00058
Br17 0.00000 -0.00012 0.00066
Br18 0.00004 0.00116 -0.00219
Br19 0.00000 0.00013 -0.00059
Br20 -0.00001 0.00052 0.00046
Br21 0.00077 -0.00091 -0.00079
Br22 -0.00029 -0.00017 -0.00047
Br23 -0.00004 -0.00503 -0.00008
Br24 0.00014 0.00001 0.00074
Br25 0.00047 -0.00038 0.00055
Br26 -0.00067 -0.00063 -0.00084
Br27 0.00134 0.00012 0.00013
Br28 -0.00051 -0.00016 0.00082
Br29 -0.00425 0.00397 0.00338
Br30 0.00032 0.00009 -0.00025
Br31 -0.00013 0.00000 -0.00064
Br32 -0.00093 -0.00041 -0.00006
Br33 0.00026 -0.00001 0.00056
Br34 -0.00071 -0.00045 0.00029
Br35 -0.00005 -0.00008 -0.00151
Br36 -0.00005 0.00014 0.00064
Sn1 -0.00034 -0.00081 -0.00118
Sn2 0.00040 -0.00001 0.00141
Pb1 -0.00105 -0.00006 0.00045

Br7 moved by 0.01500 0.00000 0.00000; energy -139556.122913
Ti1 -0.00006 0.00084 0.00116
Ti2 -0.00069 -0.00022 0.00081
Ti3 0.00069 0.00037 0.00134
Ti4 0.00085 -0.00157 0.00119
Ti5 0.06967 0.05810 -0.05960
Ti6 0.00037 -0.00203 -0.00025
Br1 0.00013 0.00006 0.00006
Br2 -0.00084 -0.00006 -0.00084
Br3 0.00018 0.00015 -0.00035
Br4 -0.00081 0.00008 0.00070
Br5 -0.00120 0.00075 -0.00015
Br6 0.00094 -0.00096 -0.00015
Br7 -0.07665 -0.06045 0.06047
Br8 0.00011 0.00198 -0.00151
Br9 0.00094 0.00057 -0.00002
Br10 0.00062 0.00121 0.00021
Br11 0.00072 0.00069 -0.00076
Br12 0.00038 -0.00012 0.00019
Br13 -0.00791 0.00199 -0.00086
Br14 -0.00081 -0.00007 -0.00098
Br15 0.00076 0.00107 0.00050
Br16 -0.00014 -0.00019 -0.00065
Br17 -0.00040 0.00046 0.00055
Br18 0.00010 0.00003 -0.00074
Br19 0.00007 0.00018 -0.00083
Br20 0.00250 0.00048 0.00257
Br21 0.00066 -0.00072 -0.00085
Br22 -0.00011 -0.00013 -0.00036
Br23 0.00087 0.00014 -0.00060
Br24 0.00133 -0.00011 0.00188
Br25 0.00034 -0.00022 0.00036
Br26 0.00429 0.00432 0.00111
Br27 0.00100 -0.00063 -0.00026
Br28 -0.00080 0.00009 0.00081
Br29 0.00017 -0.00030 0.00069
Br30 0.00105 -0.00114 -0.00037
Br31 -0.00017 0.00010 -0.00079
Br32 -0.00066 -0.00033 -0.00014
Br33 0.00043 -0.00021 0.00062
Br34 -0.00092 -0.00069 0.00057
Br35 0.00087 0.00031 -0.00117
Br36 0.00459 -0.00192 -0.00426
Sn1 -0.00205 -0.00007 -0.00099
Sn2 -0.00032 -0.00028 0.00093
Pb1 -0.00010 -0.00158 0.00078

Br7 moved by -0.01500 0.00000 0.00000; energy -139556.122925
Ti1 -0.00031 0.00105 -0.00087
Ti2 0.00106 -0.00166 -0.00055
Ti3 -0.00071 0.00039 -0.00131
Ti4 -0.00084 0.00082 -0.00120
Ti5 -0.06819 -0.05401 0.05706
Ti6 -0.00077 0.00012 -0.00008
Br1 0.00099 0.00022 0.00144
Br2 -0.00040 0.00026 -0.00025
Br3 0.00011 0.00027 -0.00058
Br4 -0.00043 -0.00028 0.00039
Br5 0.00049 -0.00055 0.00120
Br6 -0.00213 0.00198 0.00140
Br7 0.07522 0.05821 -0.05884
Br8 -0.00133 -0.00003 -0.00002
Br9 0.00061 0.00028 -0.00008
Br10 -0.00221 -0.00040 -0.00011
Br11 0.00043 0.00029 -0.00048
Br12 0.00006 0.00016 0.00056
Br13 0.00905 -0.00179 0.00196
Br14 -0.00031 0.00036 -0.00053
Br15 0.00042 0.00090 0.00106
Br16 0.00037 0.00021 -0.00034
Br17 0.00018 -0.00044 0.00047
Br18 0.00062 0.00017 -0.00031
Br19 -0.00030 -0.00019 -0.00018
Br20 -0.00287 -0.00007 -0.00172
Br21 0.00054 -0.00126 -0.00069
Br22 -0.00019 -0.00030 -0.00056
Br23 0.00035 -0.00035 -0.00048
Br24 -0.00057 -0.00010 -0.00082
Br25 0.00080 -0.00075 0.00087
Br26 -0.00537 -0.00522 -0.00238
Br27 0.00055 -0.00022 0.00037
Br28 -0.00032 -0.00039 0.00069
Br29 -0.00062 0.00026 0.00006
Br30 -0.00057 0.00109 -0.00036
Br31 -0.00054 -0.00029 -0.00027
Br32 -0.00089 -0.00052 0.00004
Br33 -0.00014 -0.00022 0.00030
Br34 -0.00028 -0.00129 0.00099
Br35 0.00024 -0.00061 -0.00033
Br36 -0.00432 0.00194 0.00520
Sn1 0.00209 0.00007 -0.00115
Sn2 0.00032 0.00028 0.00120
Pb1 0.00012 0.00160 -0.00078

Br7 moved by -0.00634 0.00959 0.00964; energy -139556.123268
Ti1 -0.00021 0.00102 -0.00042
Ti2 0.00071 -0.00137 -0.00051
Ti3 -0.00026 0.00089 -0.00031
Ti4 -0.00037 0.00024 -0.00047
Ti5 -0.03052 -0.01484 0.03438
Ti6 -0.00055 -0.00031 0.00026
Br1 0.00114 0.00125 0.00288
Br2 -0.00050 0.00017 -0.00039
Br3 0.00013 0.00029 -0.00048
Br4 -0.00060 -0.00012 0.00053
Br5 0.00003 -0.00020 0.00082
Br6 -0.00204 0.00194 0.00119
Br7 0.03238 0.01445 -0.03883
Br8 -0.00130 0.00061 -0.00010
Br9 0.00075 0.00032 -0.00001
Br10 -0.00103 0.00073 -0.00017
Br11 0.00059 0.00040 -0.00063
Br12 0.00012 0.00011 0.00049
Br13 0.00463 -0.00081 0.00104
Br14 -0.00038 0.00029 -0.00059
Br15 0.00054 0.00095 0.00089
Br16 0.00032 0.00014 -0.00038
Br17 -0.00030 0.00124 0.00134
Br18 0.00044 0.00010 -0.00046
Br19 -0.00024 -0.00013 -0.00038
Br20 0.00001 0.00018 0.00036
Br21 0.00059 -0.00109 -0.00072
Br22 -0.00018 -0.00027 -0.00052
Br23 0.00039 -0.00032 -0.00044
Br24 0.00084 0.00004 0.00101
Br25 0.00069 -0.00062 0.00075
Br26 -0.00104 -0.00098 -0.00566
Br27 0.00065 -0.00026 0.00019
Br28 -0.00041 -0.00028 0.00070
Br29 -0.00042 0.00015 0.00022
Br30 -0.00081 0.00141 -0.00023
Br31 -0.00053 -0.00027 -0.00039
Br32 -0.00082 -0.00045 -0.00001
Br33 0.00005 -0.00020 0.00034
Br34 -0.00051 -0.00113 0.00086
Br35 0.00041 -0.00035 -0.00055
Br36 -0.00352 -0.00312 0.00423
Sn1 0.00108 -0.00037 -0.00065
Sn2 0.00011 -0.00002 0.00102
Pb1 -0.00009 0.00060 -0.00017

Br7 moved by 0.00634 -0.00959 -0.00964; energy -139556.123274
Ti1 -0.00017 0.00088 0.00070
Ti2 -0.00035 -0.00051 0.00077
Ti3 0.00026 -0.00015 0.00031
Ti4 0.00038 -0.00098 0.00046
Ti5 0.03055 0.01691 -0.03422
Ti6 0.00019 -0.00161 -0.00057
Br1 -0.00001 -0.00089 -0.00128
Br2 -0.00073 0.00003 -0.00069
Br3 0.00016 0.00013 -0.00044
Br4 -0.00064 -0.00008 0.00056
Br5 -0.00073 0.00040 0.00023
Br6 0.00085 -0.00091 0.00005
Br7 -0.03263 -0.01462 0.03768
Br8 0.00007 0.00134 -0.00141
Br9 0.00080 0.00053 -0.00010
Br10 -0.00053 0.00012 0.00027
Br11 0.00055 0.00057 -0.00061
Br12 0.00032 -0.00007 0.00026
Br13 -0.00338 0.00097 0.00007
Br14 -0.00072 0.00001 -0.00090
Br15 0.00066 0.00102 0.00066
Br16 -0.00009 -0.00012 -0.00061
Br17 0.00007 -0.00127 -0.00039
Br18 0.00028 0.00010 -0.00059
Br19 0.00001 0.00011 -0.00062
Br20 -0.00030 0.00025 0.00057
Br21 0.00061 -0.00089 -0.00082
Br22 -0.00011 -0.00016 -0.00041
Br23 0.00084 0.00011 -0.00064
Br24 -0.00012 -0.00024 0.00004
Br25 0.00045 -0.00035 0.00048
Br26 -0.00010 -0.00002 0.00442
Br27 0.00089 -0.00058 -0.00008
Br28 -0.00070 -0.00002 0.00080
Br29 -0.00004 -0.00018 0.00053
Br30 0.00130 -0.00149 -0.00052
Br31 -0.00019 0.00007 -0.00066
Br32 -0.00073 -0.00040 -0.00010
Br33 0.00024 -0.00023 0.00058
Br34 -0.00069 -0.00084 0.00069
Br35 0.00070 0.00005 -0.00094
Br36 0.00386 0.00320 -0.00334
Sn1 -0.00106 0.00037 -0.00147
Sn2 -0.00011 0.00002 0.00112
Pb1 0.00009 -0.00058 0.00016

Br7 moved by 0.00634 -0.00959 0.00964; energy -139556.122991
Ti1 -0.00028 0.00116 -0.00091
Ti2 0.00068 -0.00140 0.00006
Ti3 0.00050 -0.00016 -0.00085
Ti4 -0.00039 0.00035 -0.00076
Ti5 -0.04285 -0.05835 0.06015
Ti6 0.00026 -0.00015 0.00038
Br1 0.00074 0.00038 0.00104
Br2 -0.00044 0.00027 -0.00028
Br3 0.00011 0.00024 -0.00052
Br4 -0.00040 -0.00033 0.00031
Br5 0.00014 -0.00069 0.00133
Br6 -0.00003 -0.00020 0.00097
Br7 0.04287 0.06443 -0.06672
Br8 -0.00088 0.00004 -0.00047
Br9 0.00058 0.00036 -0.00010
Br10 -0.00176 0.00019 -0.00028
Br11 0.00035 0.00029 -0.00040
Br12 0.00008 0.00014 0.00054
Br13 -0.00017 -0.00498 0.00589
Br14 -0.00031 0.00043 -0.00050
Br15 0.00048 0.00088 0.00103
Br16 0.00019 0.00008 -0.00046
Br17 0.00002 -0.00016 0.00032
Br18 0.00048 0.00016 -0.00044
Br19 -0.00033 -0.00024 -0.00022
Br20 0.00102 0.00011 0.00146
Br21 0.00049 -0.00131 -0.00068
Br22 -0.00019 -0.00032 -0.00058
Br23 0.00052 -0.00014 -0.00063
Br24 0.00166 0.00071 0.00313
Br25 0.00081 -0.00078 0.00090
Br26 -0.00324 -0.00283 -0.00631
Br27 0.00036 -0.00031 0.00017
Br28 -0.00047 -0.00024 0.00070
Br29 -0.00044 0.00012 0.00018
Br30 0.00131 -0.00231 -0.00104
Br31 -0.00060 -0.00036 -0.00028
Br32 -0.00090 -0.00053 0.00004
Br33 -0.00015 -0.00019 0.00026
Br34 -0.00041 -0.00141 0.00102
Br35 0.00034 -0.00046 -0.00047
Br36 -0.00231 0.00577 0.00294
Sn1 0.00192 -0.00029 -0.00018
Sn2 0.00038 0.00032 0.00116
Pb1 0.00026 0.00172 -0.00092

Br7 moved by -0.00634 0.00959 -0.00964; energy -139556.122999
Ti1 -0.00009 0.00074 0.00120
Ti2 -0.00035 -0.00045 0.00025
Ti3 -0.00046 0.00085 0.00085
Ti4 0.00040 -0.00108 0.00073
Ti5 0.04522 0.06122 -0.06145
Ti6 -0.00061 -0.00172 -0.00066
Br1 0.00036 -0.00007 0.00045
Br2 -0.00079 -0.00007 -0.00080
Br3 0.00018 0.00019 -0.00040
Br4 -0.00083 0.00012 0.00077
Br5 -0.00085 0.00085 -0.00024
Br6 -0.00112 0.00118 0.00024
Br7 -0.04542 -0.06542 0.06704
Br8 -0.00031 0.00192 -0.00107
Br9 0.00097 0.00049 -0.00001
Br10 0.00019 0.00067 0.00037
Br11 0.00078 0.00068 -0.00082
Br12 0.00036 -0.00010 0.00021
Br13 0.00150 0.00535 -0.00498
Br14 -0.00080 -0.00013 -0.00099
Br15 0.00071 0.00109 0.00052
Br16 0.00003 -0.00007 -0.00055
Br17 -0.00026 0.00019 0.00067
Br18 0.00024 0.00004 -0.00061
Br19 0.00011 0.00022 -0.00078
Br20 -0.00132 0.00034 -0.00059
Br21 0.00071 -0.00067 -0.00087
Br22 -0.00011 -0.00011 -0.00034
Br23 0.00072 -0.00006 -0.00046
Br24 -0.00089 -0.00088 -0.00198
Br25 0.00032 -0.00019 0.00033
Br26 0.00207 0.00185 0.00513
Br27 0.00119 -0.00054 -0.00007
Br28 -0.00064 -0.00006 0.00080
Br29 -0.00001 -0.00016 0.00057
Br30 -0.00082 0.00219 0.00027
Br31 -0.00012 0.00016 -0.00077
Br32 -0.00065 -0.00032 -0.00014
Br33 0.00045 -0.00022 0.00066
Br34 -0.00078 -0.00057 0.00053
Br35 0.00077 0.00016 -0.00103
Br36 0.00251 -0.00582 -0.00192
Sn1 -0.00194 0.00024 -0.00191
Sn2 -0.00038 -0.00031 0.00097
Pb1 -0.00026 -0.00170 0.00091

Br8 moved by 0.01500 0.00000 0.00000; energy -139556.123025
Ti1 -0.00019 0.00083 0.00036
Ti2 0.00225 -0.00266 -0.00107
Ti3 -0.00059 -0.00068 0.00134
Ti4 -0.00128 0.00049 -0.00056
Ti5 0.00017 0.00064 0.00008
Ti6 0.00020 -0.00090 -0.00071
Br1 0.00153 0.00146 0.00056
Br2 -0.00068 0.00011 -0.00056
Br3 0.00017 0.00024 -0.00050
Br4 -0.00091 -0.00007 0.00057
Br5 0.00104 -0.00142 0.00150
Br6 -0.00153 0.00227 0.00070
Br7 0.00051 0.00018 -0.00114
Br8 -0.06102 -0.04369 0.04199
Br9 0.00066 0.00043 -0.00011
Br10 -0.00118 0.00043 -0.00016
Br11 0.00032 0.00013 -0.00046
Br12 0.00039 -0.00014 0.00024
Br13 0.00039 0.00021 0.00042
Br14 -0.00022 0.00039 -0.00050
Br15 0.00264 0.00244 -0.00227
Br16 0.00030 0.00027 -0.00031
Br17 -0.00007 -0.00002 0.00056
Br18 0.00057 0.00039 -0.00028
Br19 -0.00001 0.00011 -0.00062
Br20 -0.00019 0.00021 0.00040
Br21 0.00186 0.00132 -0.00212
Br22 -0.00023 -0.00018 -0.00053
Br23 0.00128 -0.00211 0.00004
Br24 0.00051 -0.00040 0.00019
Br25 0.00048 -0.00033 0.00067
Br26 -0.00050 -0.00032 -0.00059
Br27 0.00196 -0.00035 0.00187
Br28 0.00029 -0.00036 0.00026
Br29 -0.00054 0.00027 0.00016
Br30 0.00028 0.00010 -0.00028
Br31 0.00240 0.00094 0.00061
Br32 -0.00081 -0.00039 -0.00019
Br33 0.00000 -0.00025 0.00035
Br34 -0.00065 -0.00230 0.00207
Br35 0.00040 -0.00017 -0.00073
Br36 0.00015 -0.00006 0.00047
Sn1 0.00097 -0.00002 -0.00053
Sn2 0.00018 -0.00011 0.00144
Pb1 0.04867 0.04306 -0.04267

Br8 moved by -0.01500 0.00000 0.00000; energy -139556.123039
Ti1 -0.00018 0.00107 -0.00008
Ti2 -0.00188 0.00081 0.00133
Ti3 0.00063 0.00138 -0.00131
Ti4 0.00130 -0.00123 0.00054
Ti5 0.00019 0.00123 -0.00036
Ti6 -0.00058 -0.00097 0.00041
Br1 -0.00040 -0.00110 0.00093
Br2 -0.00056 0.00009 -0.00053
Br3 0.00012 0.00019 -0.00042
Br4 -0.00032 -0.00015 0.00051
Br5 -0.00173 0.00158 -0.00045
Br6 0.00037 -0.00130 0.00054
Br7 -0.00093 -0.00014 0.00036
Br8 0.06074 0.04744 -0.04534
Br9 0.00089 0.00042 0.00001
Br10 -0.00037 0.00043 0.00028
Br11 0.00082 0.00084 -0.00077
Br12 0.00005 0.00017 0.00051
Br13 0.00084 -0.00001 0.00066
Br14 -0.00089 -0.00009 -0.00101
Br15 -0.00151 -0.00045 0.00392
Br16 -0.00007 -0.00025 -0.00069
Br17 -0.00015 0.00003 0.00044
Br18 0.00014 -0.00019 -0.00077
Br19 -0.00022 -0.00013 -0.00038
Br20 -0.00010 0.00021 0.00053
Br21 -0.00074 -0.00340 0.00056
Br22 -0.00006 -0.00025 -0.00040
Br23 -0.00009 0.00195 -0.00112
Br24 0.00020 0.00020 0.00086
Br25 0.00066 -0.00064 0.00055
Br26 -0.00063 -0.00064 -0.00063
Br27 -0.00045 -0.00050 -0.00181
Br28 -0.00140 0.00006 0.00124
Br29 0.00010 -0.00031 0.00059
Br30 0.00016 -0.00014 -0.00047
Br31 -0.00305 -0.00112 -0.00159
Br32 -0.00074 -0.00046 0.00008
Br33 0.00029 -0.00018 0.00057
Br34 -0.00054 0.00032 -0.00052
Br35 0.00070 -0.00013 -0.00077
Br36 0.00007 0.00004 0.00053
Sn1 -0.00097 0.00001 -0.00164
Sn2 -0.00018 0.00012 0.00069
Pb1 -0.04953 -0.04482 0.04437

Br8 moved by -0.00634 0.00959 0.00964; energy -139556.123332
Ti1 0.00000 0.00044 -0.00019
Ti2 -0.00143 -0.00019 0.00100
Ti3 0.00154 -0.00042 0.00114
Ti4 0.00044 -0.00076 0.00086
Ti5 -0.00024 0.00041 0.00031
Ti6 0.00017 -0.00160 -0.00046
Br1 -0.00040 0.00060 0.00005
Br2 -0.00048 0.00020 -0.00040
Br3 0.00010 0.00023 -0.00037
Br4 -0.00120 0.00139 0.00218
Br5 -0.00157 0.00149 -0.00016
Br6 -0.00007 -0.00041 0.00059
Br7 -0.00036 0.00052 -0.00023
Br8 0.02401 0.01069 -0.02779
Br9 0.00086 0.00039 0.00007
Br10 -0.00031 0.00232 0.00283
Br11 0.00060 0.00051 -0.00059
Br12 -0.00009 0.00035 0.00069
Br13 0.00054 0.00019 0.00047
Br14 -0.00095 0.00001 -0.00111
Br15 -0.00323 -0.00055 0.00428
Br16 0.00012 -0.00012 -0.00049
Br17 -0.00026 0.00017 0.00028
Br18 0.00014 -0.00014 -0.00081
Br19 -0.00015 -0.00004 -0.00045
Br20 -0.00023 0.00006 0.00061
Br21 0.00243 -0.00042 -0.00119
Br22 -0.00010 -0.00032 -0.00038
Br23 -0.00037 0.00212 -0.00122
Br24 0.00018 0.00013 0.00070
Br25 0.00047 -0.00045 0.00050
Br26 -0.00048 -0.00046 -0.00051
Br27 0.00142 -0.00050 0.00061
Br28 -0.00068 -0.00001 0.00083
Br29 -0.00015 -0.00004 0.00035
Br30 0.00042 0.00022 -0.00013
Br31 0.00016 0.00004 -0.00062
Br32 -0.00081 -0.00050 0.00006
Br33 0.00031 -0.00015 0.00069
Br34 -0.00056 -0.00124 -0.00051
Br35 0.00086 -0.00005 -0.00091
Br36 0.00024 -0.00006 0.00040
Sn1 -0.00059 0.00052 -0.00235
Sn2 -0.00006 0.00019 0.00055
Pb1 -0.02025 -0.01474 0.02083

Br8 moved by 0.00634 -0.00959 -0.00964; energy -139556.123319
Ti1 -0.00037 0.00145 0.00048
Ti2 0.00179 -0.00168 -0.00074
Ti3 -0.00155 0.00115 -0.00116
Ti4 -0.00043 0.00002 -0.00087
Ti5 0.00060 0.00148 -0.00060
Ti6 -0.00054 -0.00028 0.00015
Br1 0.00152 -0.00030 0.00146
Br2 -0.00075 0.00001 -0.00069
Br3 0.00020 0.00019 -0.00056
Br4 -0.00004 -0.00153 -0.00102
Br5 0.00089 -0.00133 0.00123
Br6 -0.00109 0.00140 0.00066
Br7 -0.00008 -0.00049 -0.00052
Br8 -0.02532 -0.00858 0.02653
Br9 0.00069 0.00047 -0.00018
Br10 -0.00125 -0.00155 -0.00282
Br11 0.00054 0.00046 -0.00064
Br12 0.00053 -0.00031 0.00006
Br13 0.00069 0.00001 0.00062
Br14 -0.00016 0.00028 -0.00039
Br15 0.00434 0.00253 -0.00266
Br16 0.00011 0.00013 -0.00051
Br17 0.00004 -0.00015 0.00072
Br18 0.00057 0.00034 -0.00025
Br19 -0.00007 0.00002 -0.00055
Br20 -0.00006 0.00036 0.00032
Br21 -0.00122 -0.00154 -0.00036
Br22 -0.00019 -0.00011 -0.00054
Br23 0.00155 -0.00227 0.00013
Br24 0.00054 -0.00033 0.00035
Br25 0.00066 -0.00051 0.00073
Br26 -0.00066 -0.00050 -0.00072
Br27 0.00013 -0.00035 -0.00049
Br28 -0.00042 -0.00030 0.00066
Br29 -0.00031 0.00001 0.00040
Br30 0.00003 -0.00025 -0.00062
Br31 -0.00089 -0.00025 -0.00043
Br32 -0.00074 -0.00035 -0.00016
Br33 -0.00002 -0.00027 0.00023
Br34 -0.00062 -0.00072 0.00204
Br35 0.00025 -0.00025 -0.00059
Br36 -0.00002 0.00005 0.00061
Sn1 0.00061 -0.00054 0.00022
Sn2 0.00006 -0.00019 0.00159
Pb1 0.02046 0.01458 -0.02112

Br8 moved by 0.00634 -0.00959 0.00964; energy -139556.123105
Ti1 0.00010 0.00096 0.00029
Ti2 0.00177 -0.00103 -0.00172
Ti3 0.00125 -0.00059 0.00200
Ti4 -0.00007 -0.00047 0.00007
Ti5 0.00084 0.00251 -0.00052
Ti6 -0.00052 -0.00080 0.00025
Br1 -0.00104 -0.00018 0.00010
Br2 -0.00074 0.00005 -0.00063
Br3 0.00014 0.00023 -0.00037
Br4 -0.00034 -0.00023 0.00045
Br5 0.00071 -0.00113 0.00068
Br6 -0.00118 0.00015 0.00211
Br7 -0.00103 -0.00075 0.00043
Br8 0.03155 0.04953 -0.04892
Br9 0.00083 0.00053 0.00016
Br10 -0.00081 0.00080 0.00027
Br11 0.00070 0.00065 -0.00076
Br12 0.00017 0.00007 0.00043
Br13 0.00093 -0.00021 0.00085
Br14 -0.00078 0.00015 -0.00097
Br15 0.00040 0.00068 -0.00022
Br16 0.00011 0.00006 -0.00046
Br17 -0.00010 0.00000 0.00053
Br18 0.00041 0.00019 -0.00055
Br19 -0.00016 -0.00006 -0.00044
Br20 -0.00032 0.00008 0.00065
Br21 0.00049 0.00016 -0.00063
Br22 -0.00007 -0.00035 -0.00025
Br23 0.00121 -0.00260 0.00052
Br24 0.00015 -0.00010 0.00059
Br25 0.00049 -0.00038 0.00051
Br26 -0.00106 -0.00126 -0.00075
Br27 0.00235 -0.00003 0.00233
Br28 -0.00060 -0.00031 0.00073
Br29 -0.00003 -0.00033 0.00073
Br30 0.00013 -0.00013 -0.00047
Br31 0.00228 0.00062 0.00062
Br32 -0.00082 -0.00044 0.00011
Br33 0.00015 -0.00005 0.00065
Br34 -0.00229 -0.00445 0.00429
Br35 0.00066 -0.00012 -0.00088
Br36 0.00016 -0.00009 0.00050
Sn1 0.00043 -0.00055 -0.00249
Sn2 -0.00008 0.00005 0.00028
Pb1 -0.03636 -0.04078 0.03990

Br8 moved by -0.00634 0.00959 -0.00964; energy -139556.123148
Ti1 -0.00047 0.00093 0.00000
Ti2 -0.00147 -0.00079 0.00205
Ti3 -0.00123 0.00136 -0.00202
Ti4 0.00008 -0.00029 -0.00007
Ti5 -0.00048 -0.00064 0.00025
Ti6 0.00014 -0.00107 -0.00056
Br1 0.00219 0.00046 0.00143
Br2 -0.00049 0.00015 -0.00046
Br3 0.00015 0.00020 -0.00055
Br4 -0.00089 0.00002 0.00062
Br5 -0.00138 0.00129 0.00036
Br6 0.00008 0.00082 -0.00095
Br7 0.00059 0.00080 -0.00119
Br8 -0.03133 -0.04689 0.04668
Br9 0.00072 0.00033 -0.00026
Br10 -0.00074 0.00005 -0.00014
Br11 0.00044 0.00032 -0.00047
Br12 0.00028 -0.00003 0.00032
Br13 0.00030 0.00042 0.00023
Br14 -0.00033 0.00015 -0.00052
Br15 0.00078 0.00131 0.00177
Br16 0.00011 -0.00005 -0.00055
Br17 -0.00012 0.00001 0.00048
Br18 0.00031 0.00001 -0.00050
Br19 -0.00006 0.00005 -0.00056
Br20 0.00003 0.00035 0.00028
Br21 0.00069 -0.00214 -0.00093
Br22 -0.00022 -0.00007 -0.00068
Br23 -0.00003 0.00248 -0.00162
Br24 0.00056 -0.00010 0.00046
Br25 0.00065 -0.00058 0.00072
Br26 -0.00008 0.00030 -0.00048
Br27 -0.00086 -0.00084 -0.00229
Br28 -0.00051 0.00001 0.00076
Br29 -0.00041 0.00029 0.00002
Br30 0.00032 0.00009 -0.00028
Br31 -0.00294 -0.00081 -0.00161
Br32 -0.00073 -0.00041 -0.00022
Br33 0.00014 -0.00037 0.00028
Br34 0.00110 0.00233 -0.00259
Br35 0.00046 -0.00018 -0.00063
Br36 0.00007 0.00008 0.00050
Sn1 -0.00044 0.00056 0.00036
Sn2 0.00008 -0.00005 0.00185
Pb1 0.03496 0.04016 -0.03931

Br9 moved by 0.01500 0.00000 0.00000; energy -139556.122947
Ti1 -0.00148 0.00162 0.00082
Ti2 -0.00079 -0.00146 -0.00090
Ti3 0.00040 0.00036 0.00060
Ti4 0.00004 -0.00079 -0.00041
Ti5 0.00196 -0.00076 0.00072
Ti6 -0.00024 -0.00111 -0.00031
Br1 0.00022 0.00025 0.00065
Br2 -0.00074 0.00008 -0.00056
Br3 -0.00117 -0.00042 -0.00111
Br4 -0.00069 0.00001 0.00049
Br5 -0.00031 0.00006 0.00056
Br6 0.00057 0.00140 0.00051
Br7 -0.00006 0.00026 -0.00054
Br8 -0.00072 0.00093 -0.00066
Br9 -0.07316 -0.05635 -0.05495
Br10 -0.00075 0.00044 0.00011
Br11 0.00054 0.00052 -0.00063
Br12 0.00162 -0.00146 -0.00057
Br13 -0.00016 0.00156 0.00043
Br14 -0.00080 -0.00017 -0.00093
Br15 0.00020 0.00085 0.00112
Br16 0.00268 0.00096 -0.00147
Br17 0.00001 -0.00012 0.00059
Br18 0.00101 0.00036 0.00016
Br19 0.00017 0.00033 -0.00081
Br20 -0.00028 0.00024 0.00060
Br21 0.00057 -0.00100 -0.00071
Br22 0.00404 0.00053 0.00525
Br23 0.00097 0.00017 -0.00083
Br24 0.00040 -0.00013 0.00046
Br25 0.00123 -0.00070 0.00102
Br26 0.00010 -0.00227 -0.00106
Br27 0.00068 -0.00034 0.00017
Br28 -0.00083 0.00002 0.00092
Br29 0.00000 -0.00040 0.00079
Br30 0.00034 0.00012 -0.00025
Br31 -0.00027 0.00005 -0.00065
Br32 0.00273 0.00466 0.00063
Br33 0.00012 -0.00016 0.00066
Br34 0.00062 -0.00104 -0.00100
Br35 0.00058 -0.00008 -0.00076
Br36 -0.00021 0.00030 0.00075
Sn1 0.00021 -0.00016 -0.00163
Sn2 0.05972 0.05276 0.05333
Pb1 0.00089 0.00009 -0.00062

Br9 moved by -0.01500 0.00000 0.00000; energy -139556.122930
Ti1 0.00110 0.00027 -0.00054
Ti2 0.00114 -0.00040 0.00120
Ti3 -0.00038 0.00036 -0.00058
Ti4 -0.00001 0.00005 0.00040
Ti5 -0.00163 0.00263 -0.00103
Ti6 -0.00013 -0.00076 0.00000
Br1 0.00088 0.00006 0.00083
Br2 -0.00049 0.00013 -0.00052
Br3 0.00145 0.00083 0.00017
Br4 -0.00055 -0.00021 0.00059
Br5 -0.00040 0.00014 0.00049
Br6 -0.00175 -0.00048 0.00072
Br7 -0.00039 -0.00022 -0.00021
Br8 -0.00048 0.00104 -0.00089
Br9 0.07359 0.05500 0.05261
Br10 -0.00080 0.00041 -0.00001
Br11 0.00060 0.00044 -0.00060
Br12 -0.00121 0.00154 0.00133
Br13 0.00141 -0.00137 0.00067
Br14 -0.00032 0.00046 -0.00057
Br15 0.00100 0.00111 0.00045
Br16 -0.00252 -0.00096 0.00054
Br17 -0.00024 0.00014 0.00041
Br18 -0.00033 -0.00017 -0.00124
Br19 -0.00040 -0.00035 -0.00019
Br20 -0.00002 0.00019 0.00032
Br21 0.00063 -0.00098 -0.00084
Br22 -0.00426 -0.00096 -0.00604
Br23 0.00026 -0.00038 -0.00025
Br24 0.00031 -0.00007 0.00059
Br25 -0.00010 -0.00027 0.00020
Br26 -0.00119 0.00127 -0.00016
Br27 0.00087 -0.00051 -0.00006
Br28 -0.00028 -0.00032 0.00057
Br29 -0.00045 0.00037 -0.00005
Br30 0.00011 -0.00015 -0.00050
Br31 -0.00045 -0.00025 -0.00041
Br32 -0.00421 -0.00539 -0.00075
Br33 0.00017 -0.00026 0.00027
Br34 -0.00179 -0.00094 0.00250
Br35 0.00053 -0.00022 -0.00073
Br36 0.00043 -0.00031 0.00025
Sn1 -0.00021 0.00016 -0.00051
Sn2 -0.05864 -0.05058 -0.04907
Pb1 -0.00090 -0.00008 0.00060

Br9 moved by -0.00634 0.00959 0.00964; energy -139556.123049
Ti1 -0.00014 0.00099 0.00030
Ti2 -0.00112 -0.00013 0.00190
Ti3 0.00034 0.00024 0.00045
Ti4 -0.00055 -0.00191 -0.00050
Ti5 -0.00098 0.00069 -0.00158
Ti6 -0.00049 -0.00104 0.00001
Br1 0.00026 0.00030 0.00063
Br2 -0.00070 0.00006 -0.00066
Br3 0.00153 0.00653 0.00581
Br4 -0.00055 -0.00018 0.00044
Br5 -0.00041 0.00018 0.00053
Br6 0.00080 0.00071 0.00004
Br7 -0.00018 0.00002 -0.00039
Br8 -0.00059 0.00088 -0.00062
Br9 -0.03924 -0.05863 -0.05859
Br10 -0.00075 0.00040 0.00017
Br11 0.00073 0.00054 -0.00072
Br12 -0.00081 0.00116 0.00047
Br13 0.00092 0.00074 0.00173
Br14 -0.00069 -0.00003 -0.00090
Br15 0.00063 0.00060 0.00101
Br16 -0.00219 -0.00059 0.00047
Br17 -0.00009 -0.00002 0.00052
Br18 0.00107 0.00084 0.00019
Br19 -0.00012 -0.00004 -0.00052
Br20 -0.00019 0.00011 0.00071
Br21 0.00072 -0.00091 -0.00062
Br22 0.00126 -0.00085 -0.00087
Br23 0.00082 -0.00007 -0.00075
Br24 0.00035 -0.00010 0.00054
Br25 0.00057 -0.00035 0.00060
Br26 -0.00118 0.00190 0.00038
Br27 0.00069 -0.00028 0.00029
Br28 -0.00088 0.00021 0.00108
Br29 0.00002 -0.00005 0.00046
Br30 0.00029 0.00006 -0.00030
Br31 -0.00025 0.00003 -0.00064
Br32 0.00052 -0.00090 -0.00080
Br33 0.00022 -0.00018 0.00067
Br34 -0.00231 -0.00127 0.00307
Br35 0.00096 0.00047 -0.00090
Br36 -0.00016 0.00038 0.00090
Sn1 0.00007 -0.00006 -0.00197
Sn2 0.04211 0.04905 0.04937
Pb1 -0.00030 0.00052 -0.00141

Br9 moved by 0.00634 -0.00959 -0.00964; energy -139556.123054
Ti1 -0.00024 0.00092 0.00001
Ti2 0.00147 -0.00179 -0.00165
Ti3 -0.00032 0.00048 -0.00044
Ti4 0.00056 0.00117 0.00051
Ti5 0.00137 0.00116 0.00132
Ti6 0.00012 -0.00083 -0.00032
Br1 0.00085 0.00000 0.00086
Br2 -0.00054 0.00014 -0.00043
Br3 -0.00122 -0.00592 -0.00656
Br4 -0.00068 -0.00002 0.00064
Br5 -0.00031 0.00002 0.00052
Br6 -0.00197 0.00028 0.00121
Br7 -0.00027 0.00002 -0.00036
Br8 -0.00061 0.00110 -0.00092
Br9 0.03900 0.05865 0.05763
Br10 -0.00080 0.00045 -0.00006
Br11 0.00041 0.00042 -0.00050
Br12 0.00121 -0.00109 0.00027
Br13 0.00030 -0.00057 -0.00070
Br14 -0.00042 0.00033 -0.00060
Br15 0.00057 0.00137 0.00056
Br16 0.00237 0.00061 -0.00141
Br17 -0.00014 0.00003 0.00048
Br18 -0.00036 -0.00065 -0.00125
Br19 -0.00011 0.00002 -0.00048
Br20 -0.00010 0.00032 0.00021
Br21 0.00048 -0.00106 -0.00093
Br22 -0.00156 0.00041 -0.00008
Br23 0.00041 -0.00013 -0.00033
Br24 0.00036 -0.00009 0.00051
Br25 0.00057 -0.00062 0.00063
Br26 0.00010 -0.00294 -0.00162
Br27 0.00087 -0.00057 -0.00018
Br28 -0.00023 -0.00052 0.00042
Br29 -0.00047 0.00002 0.00028
Br30 0.00015 -0.00010 -0.00045
Br31 -0.00047 -0.00023 -0.00042
Br32 -0.00207 0.00003 0.00068
Br33 0.00008 -0.00025 0.00026
Br34 0.00118 -0.00069 -0.00159
Br35 0.00015 -0.00077 -0.00060
Br36 0.00038 -0.00040 0.00010
Sn1 -0.00007 0.00006 -0.00016
Sn2 -0.04034 -0.04825 -0.04647
Pb1 0.00031 -0.00054 0.00142

Br9 moved by 0.00634 -0.00959 0.00964; energy -139556.123295
Ti1 -0.00061 0.00123 0.00099
Ti2 -0.00118 -0.00028 0.00103
Ti3 -0.00028 0.00097 -0.00027
Ti4 0.00033 -0.00002 0.00031
Ti5 0.00161 0.00017 0.00053
Ti6 -0.00038 -0.00046 -0.00048
Br1 0.00105 -0.00127 0.00226
Br2 -0.00085 0.00000 -0.00067
Br3 -0.00040 0.00107 -0.00187
Br4 -0.00053 -0.00015 0.00044
Br5 -0.00045 0.00015 0.00045
Br6 0.00013 0.00005 0.00007
Br7 -0.00023 0.00013 -0.00036
Br8 -0.00069 0.00096 -0.00059
Br9 -0.02913 -0.01195 -0.03289
Br10 -0.00072 0.00039 0.00016
Br11 0.00044 0.00041 -0.00047
Br12 0.00142 -0.00133 -0.00026
Br13 0.00021 0.00086 0.00053
Br14 -0.00058 0.00013 -0.00074
Br15 0.00029 -0.00102 0.00353
Br16 -0.00031 -0.00009 -0.00056
Br17 0.00016 -0.00030 0.00078
Br18 0.00054 -0.00024 -0.00034
Br19 0.00011 0.00024 -0.00081
Br20 -0.00025 0.00025 0.00062
Br21 0.00065 -0.00089 -0.00066
Br22 0.00577 0.00142 0.00494
Br23 0.00092 0.00003 -0.00083
Br24 0.00049 -0.00025 0.00033
Br25 0.00064 -0.00060 0.00066
Br26 0.00033 -0.00253 -0.00121
Br27 0.00072 -0.00033 0.00014
Br28 -0.00049 -0.00020 0.00070
Br29 -0.00006 -0.00024 0.00054
Br30 0.00027 0.00002 -0.00032
Br31 -0.00053 -0.00030 -0.00032
Br32 -0.00297 -0.00087 -0.00109
Br33 0.00018 -0.00013 0.00058
Br34 -0.00122 -0.00090 0.00130
Br35 0.00047 -0.00018 -0.00067
Br36 0.00003 0.00003 0.00050
Sn1 0.00007 -0.00016 -0.00164
Sn2 0.02453 0.01656 0.02687
Pb1 0.00051 -0.00041 -0.00122

Br9 moved by -0.00634 0.00959 -0.00964; energy -139556.123292
Ti1 0.00024 0.00066 -0.00071
Ti2 0.00155 -0.00160 -0.00077
Ti3 0.00030 -0.00025 0.00028
Ti4 -0.00032 -0.00073 -0.00032
Ti5 -0.00126 0.00171 -0.00084
Ti6 0.00001 -0.00141 0.00017
Br1 0.00007 0.00151 -0.00070
Br2 -0.00038 0.00021 -0.00041
Br3 0.00069 -0.00067 0.00091
Br4 -0.00071 -0.00006 0.00065
Br5 -0.00026 0.00005 0.00060
Br6 -0.00127 0.00091 0.00116
Br7 -0.00022 -0.00010 -0.00038
Br8 -0.00051 0.00101 -0.00096
Br9 0.03084 0.01262 0.03313
Br10 -0.00083 0.00046 -0.00005
Br11 0.00070 0.00056 -0.00075
Br12 -0.00101 0.00141 0.00103
Br13 0.00105 -0.00067 0.00058
Br14 -0.00053 0.00016 -0.00075
Br15 0.00092 0.00309 -0.00208
Br16 0.00055 0.00011 -0.00044
Br17 -0.00039 0.00031 0.00022
Br18 0.00016 0.00044 -0.00073
Br19 -0.00033 -0.00026 -0.00019
Br20 -0.00004 0.00017 0.00031
Br21 0.00055 -0.00108 -0.00089
Br22 -0.00595 -0.00183 -0.00577
Br23 0.00032 -0.00024 -0.00026
Br24 0.00022 0.00005 0.00072
Br25 0.00049 -0.00036 0.00056
Br26 -0.00142 0.00151 -0.00003
Br27 0.00083 -0.00052 -0.00004
Br28 -0.00062 -0.00010 0.00080
Br29 -0.00039 0.00021 0.00020
Br30 0.00018 -0.00005 -0.00043
Br31 -0.00019 0.00010 -0.00073
Br32 0.00140 -0.00002 0.00098
Br33 0.00011 -0.00030 0.00035
Br34 0.00003 -0.00107 0.00025
Br35 0.00064 -0.00012 -0.00083
Br36 0.00020 -0.00005 0.00050
Sn1 -0.00007 0.00016 -0.00049
Sn2 -0.02479 -0.01634 -0.02508
Pb1 -0.00052 0.00041 0.00123

Br16 moved by 0.01500 0.00000 0.00000; energy -139556.122924
Ti1 0.00040 -0.00012 0.00022
Ti2 0.06877 0.05411 0.05739
Ti3 -0.00090 0.00111 -0.00068
Ti4 0.00012 -0.00048 -0.00100
Ti5 0.00105 -0.00028 -0.00135
Ti6 0.00058 -0.00097 -0.00150
Br1 0.00213 -0.00138 0.00154
Br2 -0.00047 0.00030 -0.00041
Br3 0.00162 0.00108 -0.00065
Br4 -0.00106 -0.00015 0.00123
Br5 -0.00021 -0.00003 0.00070
Br6 -0.00901 0.00241 0.00204
Br7 -0.00048 -0.00005 -0.00015
Br8 -0.00041 0.00111 -0.00077
Br9 0.00341 0.00070 -0.00220
Br10 -0.00064 0.00054 0.00029
Br11 0.00032 0.00025 -0.00039
Br12 -0.00007 0.00046 0.00034
Br13 0.00035 0.00035 0.00047
Br14 -0.00029 0.00039 -0.00068
Br15 0.00064 0.00109 0.00067
Br16 -0.07528 -0.05821 -0.05905
Br17 0.00081 0.00002 -0.00085
Br18 0.00054 0.00028 -0.00021
Br19 0.00065 -0.00106 -0.00049
Br20 -0.00006 0.00049 0.00051
Br21 0.00071 -0.00091 -0.00070
Br22 0.00009 -0.00043 -0.00014
Br23 0.00533 0.00451 -0.00228
Br24 0.00077 -0.00040 0.00019
Br25 0.00037 -0.00029 0.00047
Br26 -0.00023 -0.00002 -0.00019
Br27 0.00045 -0.00007 0.00033
Br28 -0.00077 0.00011 0.00100
Br29 0.00421 -0.00198 0.00508
Br30 0.00041 0.00018 -0.00011
Br31 -0.00062 -0.00030 -0.00037
Br32 -0.00049 -0.00041 -0.00022
Br33 0.00079 0.00063 0.00115
Br34 -0.00056 -0.00107 0.00064
Br35 0.00034 -0.00031 -0.00046
Br36 -0.00075 0.00066 0.00120
Sn1 -0.00011 -0.00152 -0.00186
Sn2 -0.00212 -0.00007 0.00104
Pb1 -0.00033 -0.00027 0.00017

Br16 moved by -0.01500 0.00000 0.00000; energy -139556.122915
Ti1 -0.00075 0.00205 0.00004
Ti2 -0.06952 -0.05818 -0.05937
Ti3 0.00090 -0.00038 0.00066
Ti4 -0.00011 -0.00027 0.00099
Ti5 -0.00068 0.00216 0.00107
Ti6 -0.00092 -0.00093 0.00122
Br1 -0.00097 0.00162 -0.00003
Br2 -0.00077 -0.00010 -0.00069
Br3 -0.00129 -0.00061 -0.00028
Br4 -0.00018 -0.00004 -0.00015
Br5 -0.00051 0.00023 0.00035
Br6 0.00797 -0.00144 -0.00080
Br7 0.00003 0.00009 -0.00059
Br8 -0.00078 0.00086 -0.00078
Br9 -0.00179 0.00016 0.00202
Br10 -0.00089 0.00031 -0.00018
Br11 0.00082 0.00072 -0.00084
Br12 0.00051 -0.00043 0.00042
Br13 0.00088 -0.00014 0.00061
Br14 -0.00082 -0.00009 -0.00081
Br15 0.00056 0.00089 0.00088
Br16 0.07649 0.06050 0.06043
Br17 -0.00108 0.00002 0.00186
Br18 0.00017 -0.00008 -0.00084
Br19 -0.00091 0.00106 -0.00049
Br20 -0.00023 -0.00006 0.00041
Br21 0.00049 -0.00106 -0.00084
Br22 -0.00037 0.00000 -0.00078
Br23 -0.00415 -0.00478 0.00116
Br24 -0.00005 0.00019 0.00085
Br25 0.00077 -0.00068 0.00077
Br26 -0.00090 -0.00095 -0.00104
Br27 0.00110 -0.00078 -0.00022
Br28 -0.00034 -0.00041 0.00049
Br29 -0.00470 0.00192 -0.00440
Br30 0.00003 -0.00022 -0.00065
Br31 -0.00010 0.00010 -0.00068
Br32 -0.00105 -0.00043 0.00011
Br33 -0.00048 -0.00104 -0.00020
Br34 -0.00064 -0.00090 0.00091
Br35 0.00077 0.00001 -0.00104
Br36 0.00097 -0.00068 -0.00020
Sn1 0.00010 0.00150 -0.00029
Sn2 0.00209 0.00006 0.00109
Pb1 0.00033 0.00027 -0.00016

Br16 moved by -0.00634 0.00959 0.00964; energy -139556.122992
Ti1 -0.00062 0.00013 0.00069
Ti2 0.04329 0.05831 0.06042
Ti3 -0.00053 0.00086 -0.00008
Ti4 0.00009 -0.00058 -0.00104
Ti5 0.00059 0.00018 -0.00090
Ti6 -0.00065 -0.00043 -0.00106
Br1 -0.00002 0.00085 0.00111
Br2 -0.00040 0.00030 -0.00033
Br3 0.00114 0.00045 -0.00082
Br4 -0.00083 -0.00033 0.00085
Br5 -0.00022 -0.00002 0.00069
Br6 0.00021 0.00555 0.00594
Br7 -0.00034 -0.00004 -0.00029
Br8 -0.00039 0.00102 -0.00078
Br9 -0.00035 0.00053 0.00090
Br10 -0.00069 0.00056 0.00027
Br11 0.00032 0.00018 -0.00036
Br12 0.00009 0.00019 0.00019
Br13 0.00051 0.00019 0.00048
Br14 -0.00046 0.00018 -0.00083
Br15 0.00064 0.00111 0.00065
Br16 -0.04309 -0.06422 -0.06687
Br17 -0.00141 -0.00080 0.00309
Br18 0.00058 0.00033 -0.00025
Br19 -0.00114 0.00222 -0.00117
Br20 -0.00001 0.00054 0.00053
Br21 0.00071 -0.00090 -0.00071
Br22 0.00027 -0.00033 -0.00035
Br23 0.00322 0.00217 -0.00621
Br24 0.00059 -0.00026 0.00032
Br25 0.00035 -0.00024 0.00038
Br26 -0.00033 -0.00017 -0.00032
Br27 0.00056 0.00004 0.00035
Br28 -0.00079 0.00014 0.00104
Br29 0.00218 -0.00580 0.00280
Br30 0.00047 0.00025 -0.00011
Br31 -0.00043 -0.00017 -0.00049
Br32 -0.00048 -0.00044 -0.00026
Br33 0.00047 0.00064 0.00082
Br34 -0.00056 -0.00102 0.00071
Br35 0.00039 -0.00032 -0.00049
Br36 -0.00040 0.00081 0.00133
Sn1 -0.00025 -0.00167 -0.00197
Sn2 -0.00191 0.00030 0.00200
Pb1 -0.00038 -0.00030 0.00012

Br16 moved by 0.00634 -0.00959 -0.00964; energy -139556.123001
Ti1 0.00022 0.00175 -0.00037
Ti2 -0.04495 -0.06115 -0.06116
Ti3 0.00056 -0.00016 0.00011
Ti4 -0.00008 -0.00018 0.00102
Ti5 -0.00022 0.00169 0.00061
Ti6 0.00025 -0.00141 0.00074
Br1 0.00115 -0.00056 0.00038
Br2 -0.00083 -0.00010 -0.00075
Br3 -0.00084 -0.00004 -0.00013
Br4 -0.00040 0.00011 0.00022
Br5 -0.00049 0.00022 0.00037
Br6 -0.00144 -0.00475 -0.00488
Br7 -0.00011 0.00007 -0.00046
Br8 -0.00081 0.00096 -0.00077
Br9 0.00191 0.00030 -0.00106
Br10 -0.00086 0.00030 -0.00016
Br11 0.00081 0.00078 -0.00086
Br12 0.00036 -0.00017 0.00055
Br13 0.00072 0.00001 0.00061
Br14 -0.00066 0.00011 -0.00067
Br15 0.00056 0.00086 0.00090
Br16 0.04541 0.06525 0.06694
Br17 0.00113 0.00078 -0.00200
Br18 0.00014 -0.00012 -0.00079
Br19 0.00087 -0.00215 0.00014
Br20 -0.00028 -0.00011 0.00039
Br21 0.00049 -0.00107 -0.00084
Br22 -0.00057 -0.00009 -0.00058
Br23 -0.00196 -0.00237 0.00516
Br24 0.00013 0.00006 0.00073
Br25 0.00079 -0.00072 0.00084
Br26 -0.00080 -0.00079 -0.00090
Br27 0.00099 -0.00089 -0.00024
Br28 -0.00032 -0.00044 0.00046
Br29 -0.00260 0.00580 -0.00203
Br30 -0.00002 -0.00028 -0.00063
Br31 -0.00028 -0.00003 -0.00057
Br32 -0.00107 -0.00042 0.00015
Br33 -0.00018 -0.00106 0.00010
Br34 -0.00064 -0.00095 0.00084
Br35 0.00073 0.00002 -0.00101
Br36 0.00062 -0.00079 -0.00029
Sn1 0.00025 0.00166 -0.00017
Sn2 0.00193 -0.00025 0.00018
Pb1 0.00038 0.00030 -0.00012

Br16 moved by 0.00634 -0.00959 0.00964; energy -139556.123266
Ti1 0.00017 0.00033 0.00056
Ti2 0.03107 0.01505 0.03483
Ti3 -0.00053 0.00080 -0.00063
Ti4 0.00002 -0.00045 -0.00056
Ti5 0.00057 0.00031 -0.00062
Ti6 0.00009 -0.00146 -0.00047
Br1 0.00204 -0.00132 0.00132
Br2 -0.00064 0.00019 -0.00055
Br3 0.00041 -0.00009 -0.00070
Br4 -0.00119 -0.00123 0.00270
Br5 -0.00026 0.00002 0.00064
Br6 -0.00457 0.00141 0.00112
Br7 -0.00031 0.00001 -0.00030
Br8 -0.00057 0.00108 -0.00071
Br9 0.00061 0.00046 -0.00016
Br10 -0.00075 0.00048 0.00014
Br11 0.00040 0.00033 -0.00046
Br12 0.00041 -0.00121 0.00121
Br13 0.00046 0.00023 0.00049
Br14 -0.00032 0.00036 -0.00065
Br15 0.00064 0.00105 0.00071
Br16 -0.03250 -0.01461 -0.03905
Br17 -0.00058 -0.00013 0.00097
Br18 0.00048 0.00022 -0.00041
Br19 0.00087 -0.00137 -0.00036
Br20 -0.00013 0.00031 0.00050
Br21 0.00064 -0.00096 -0.00073
Br22 -0.00002 -0.00038 -0.00033
Br23 0.00108 0.00038 -0.00557
Br24 0.00056 -0.00027 0.00036
Br25 0.00055 -0.00046 0.00060
Br26 -0.00041 -0.00028 -0.00041
Br27 0.00067 -0.00027 0.00016
Br28 -0.00067 -0.00001 0.00088
Br29 0.00341 0.00307 0.00412
Br30 0.00039 0.00015 -0.00024
Br31 -0.00057 -0.00023 -0.00041
Br32 -0.00068 -0.00044 -0.00018
Br33 0.00069 0.00005 0.00100
Br34 -0.00060 -0.00108 0.00073
Br35 0.00044 -0.00021 -0.00060
Br36 -0.00028 0.00030 0.00081
Sn1 0.00009 -0.00055 -0.00124
Sn2 -0.00110 0.00037 0.00151
Pb1 -0.00011 0.00003 -0.00004

Br16 moved by -0.00634 0.00959 -0.00964; energy -139556.123277
Ti1 -0.00056 0.00162 -0.00027
Ti2 -0.03039 -0.01711 -0.03411
Ti3 0.00053 -0.00007 0.00062
Ti4 -0.00001 -0.00030 0.00054
Ti5 -0.00020 0.00156 0.00034
Ti6 -0.00045 -0.00043 0.00016
Br1 -0.00087 0.00156 0.00018
Br2 -0.00060 0.00001 -0.00054
Br3 -0.00011 0.00051 -0.00023
Br4 -0.00007 0.00096 -0.00152
Br5 -0.00045 0.00018 0.00042
Br6 0.00341 -0.00040 0.00012
Br7 -0.00014 0.00002 -0.00045
Br8 -0.00063 0.00089 -0.00084
Br9 0.00093 0.00039 0.00005
Br10 -0.00080 0.00037 -0.00003
Br11 0.00074 0.00063 -0.00076
Br12 0.00003 0.00130 -0.00052
Br13 0.00077 -0.00003 0.00060
Br14 -0.00079 -0.00006 -0.00085
Br15 0.00056 0.00092 0.00084
Br16 0.03253 0.01484 0.03765
Br17 0.00035 0.00015 0.00002
Br18 0.00024 -0.00002 -0.00064
Br19 -0.00114 0.00140 -0.00064
Br20 -0.00016 0.00012 0.00043
Br21 0.00055 -0.00101 -0.00082
Br22 -0.00027 -0.00005 -0.00060
Br23 0.00015 -0.00055 0.00448
Br24 0.00016 0.00007 0.00069
Br25 0.00060 -0.00051 0.00064
Br26 -0.00072 -0.00069 -0.00081
Br27 0.00088 -0.00058 -0.00005
Br28 -0.00044 -0.00028 0.00062
Br29 -0.00397 -0.00321 -0.00348
Br30 0.00006 -0.00019 -0.00051
Br31 -0.00016 0.00003 -0.00064
Br32 -0.00087 -0.00041 0.00007
Br33 -0.00037 -0.00046 -0.00005
Br34 -0.00060 -0.00089 0.00082
Br35 0.00067 -0.00008 -0.00090
Br36 0.00050 -0.00031 0.00020
Sn1 -0.00010 0.00053 -0.00090
Sn2 0.00108 -0.00037 0.00064
Pb1 0.00011 -0.00003 0.00004

Sn1 moved by -0.00634 0.00959 0.00964; energy -139556.121678
Ti1 -0.00088 0.00215 -0.00063
Ti2 0.00115 0.00421 0.00219
Ti3 0.00015 0.00483 0.00364
Ti4 0.00177 0.00019 -0.00239
Ti5 -0.00424 0.00085 -0.00164
Ti6 -0.00140 -0.00095 -0.00379
Br1 0.00076 0.00008 0.00100
Br2 -0.00063 0.00003 -0.00038
Br3 0.00019 0.00028 -0.00168
Br4 -0.00140 0.00002 0.00113
Br5 0.00017 -0.00056 0.00116
Br6 0.00045 -0.00106 -0.00087
Br7 0.00066 0.00060 -0.00104
Br8 -0.00067 0.00190 -0.00210
Br9 0.00022 -0.00006 -0.00095
Br10 -0.02604 0.02777 -0.01694
Br11 0.00007 0.00052 -0.00041
Br12 0.00046 -0.00032 0.00009
Br13 0.00186 -0.00058 0.00147
Br14 -0.00252 -0.00164 -0.00258
Br15 0.00084 0.00077 0.00005
Br16 -0.00131 -0.00175 -0.00208
Br17 0.00080 -0.00115 0.00183
Br18 0.00042 0.00014 -0.00047
Br19 -0.00053 -0.00036 0.00001
Br20 -0.02530 -0.01661 0.02712
Br21 -0.00018 -0.00068 -0.00218
Br22 -0.00093 0.00059 -0.00177
Br23 -0.00037 -0.00123 0.00007
Br24 0.00188 -0.00215 -0.00115
Br25 0.00130 -0.00104 0.00117
Br26 0.00100 0.00042 0.00072
Br27 -0.09341 0.09534 0.09402
Br28 -0.00128 0.00085 0.00126
Br29 0.00018 -0.00061 0.00071
Br30 0.00101 0.00097 0.00157
Br31 -0.00049 -0.00034 -0.00052
Br32 -0.00061 -0.00010 -0.00064
Br33 0.04015 0.04809 0.04801
Br34 -0.00085 -0.00061 0.00019
Br35 -0.00114 -0.00093 0.00017
Br36 0.00107 -0.00072 0.00051
Sn1 0.10603 -0.15570 -0.15287
Sn2 0.00099 -0.00045 0.00502
Pb1 0.00060 -0.00098 0.00400

Sn1 moved by 0.00634 -0.00959 -0.00964; energy -139556.121754
Ti1 0.00050 -0.00024 0.00093
Ti2 -0.00081 -0.00605 -0.00188
Ti3 -0.00016 -0.00412 -0.00366
Ti4 -0.00175 -0.00093 0.00237
Ti5 0.00457 0.00104 0.00138
Ti6 0.00103 -0.00095 0.00349
Br1 0.00036 0.00021 0.00050
Br2 -0.00060 0.00017 -0.00071
Br3 0.00012 0.00014 0.00075
Br4 0.00016 -0.00022 -0.00004
Br5 -0.00088 0.00076 -0.00011
Br6 -0.00158 0.00200 0.00209
Br7 -0.00110 -0.00056 0.00029
Br8 -0.00054 0.00007 0.00053
Br9 0.00133 0.00090 0.00085
Br10 0.02423 -0.02655 0.01724
Br11 0.00108 0.00045 -0.00082
Br12 0.00000 0.00035 0.00065
Br13 -0.00062 0.00078 -0.00038
Br14 0.00143 0.00196 0.00110
Br15 0.00036 0.00120 0.00150
Br16 0.00154 0.00176 0.00108
Br17 -0.00104 0.00118 -0.00085
Br18 0.00030 0.00006 -0.00058
Br19 0.00030 0.00035 -0.00101
Br20 0.02473 0.01719 -0.02580
Br21 0.00138 -0.00128 0.00061
Br22 0.00065 -0.00103 0.00086
Br23 0.00161 0.00103 -0.00116
Br24 -0.00117 0.00196 0.00220
Br25 -0.00016 0.00008 0.00005
Br26 -0.00213 -0.00139 -0.00195
Br27 0.08857 -0.09023 -0.08808
Br28 0.00017 -0.00114 0.00025
Br29 -0.00063 0.00058 0.00004
Br30 -0.00055 -0.00099 -0.00231
Br31 -0.00022 0.00014 -0.00053
Br32 -0.00094 -0.00076 0.00054
Br33 -0.04157 -0.04929 -0.04784
Br34 -0.00035 -0.00135 0.00136
Br35 0.00225 0.00061 -0.00165
Br36 -0.00082 0.00070 0.00049
Sn1 -0.09740 0.14998 0.14507
Sn2 -0.00102 0.00049 -0.00290
Pb1 -0.00060 0.00096 -0.00398

Sn1 moved by 0.01500 0.00000 0.00000; energy -139556.121691
Ti1 -0.00152 0.00017 -0.00174
Ti2 -0.00116 -0.00171 0.00203
Ti3 -0.00127 0.00108 -0.00186
Ti4 -0.00126 0.00035 0.00186
Ti5 0.00685 0.00096 -0.00268
Ti6 0.00649 -0.00098 0.00239
Br1 0.00141 -0.00108 0.00114
Br2 0.00028 0.00138 -0.00013
Br3 0.00103 0.00033 -0.00055
Br4 -0.00154 0.00081 0.00141
Br5 -0.00048 0.00046 0.00039
Br6 0.00058 0.00024 0.00016
Br7 -0.00231 -0.00203 0.00197
Br8 0.00037 0.00082 -0.00090
Br9 0.00099 0.00056 0.00006
Br10 0.05894 -0.05273 0.05237
Br11 -0.00033 -0.00041 0.00024
Br12 -0.00010 0.00044 0.00075
Br13 -0.00029 0.00100 -0.00031
Br14 0.00059 0.00038 -0.00030
Br15 0.00078 0.00085 0.00066
Br16 0.00001 -0.00034 -0.00062
Br17 -0.00223 0.00206 -0.00185
Br18 0.00004 -0.00032 -0.00090
Br19 -0.00022 -0.00035 -0.00038
Br20 0.05936 0.05306 -0.05195
Br21 0.00157 -0.00115 -0.00065
Br22 0.00073 -0.00009 -0.00037
Br23 0.00152 0.00117 -0.00095
Br24 0.00024 0.00026 0.00066
Br25 0.00172 -0.00071 0.00107
Br26 -0.00148 -0.00139 -0.00148
Br27 0.05941 -0.05146 -0.05018
Br28 0.00029 -0.00138 0.00036
Br29 -0.00055 0.00041 -0.00001
Br30 -0.00183 -0.00204 -0.00270
Br31 -0.00068 -0.00052 -0.00015
Br32 -0.00056 -0.00029 -0.00016
Br33 0.05859 0.05053 0.05080
Br34 -0.00042 -0.00112 0.00089
Br35 0.00170 0.00007 -0.00119
Br36 -0.00198 0.00202 0.00284
Sn1 -0.23967 0.00057 -0.00107
Sn2 -0.00174 -0.00042 0.00107
Pb1 -0.00188 0.00054 0.00000

Pb1 moved by -0.00634 0.00959 0.00964; energy -139556.122007
Ti1 0.00004 0.00547 0.00385
Ti2 0.00200 -0.00039 -0.00232
Ti3 -0.00437 0.00035 -0.00167
Ti4 -0.00120 -0.00041 -0.00379
Ti5 -0.00045 0.00211 -0.00090
Ti6 0.00076 0.00422 0.00189
Br1 0.00197 -0.00053 0.00176
Br2 -0.00266 -0.00176 -0.00244
Br3 0.00052 -0.00016 -0.00128
Br4 0.00045 -0.00172 -0.00096
Br5 0.00061 -0.00109 0.00187
Br6 -0.00134 0.00154 0.00108
Br7 -0.00069 -0.00036 0.00018
Br8 -0.02134 -0.01413 0.02068
Br9 0.00006 0.00060 -0.00139
Br10 -0.00159 0.00126 -0.00138
Br11 -0.00042 -0.00066 -0.00003
Br12 0.00179 -0.00206 -0.00137
Br13 0.00130 -0.00047 0.00108
Br14 0.00108 0.00099 0.00062
Br15 -0.07881 0.08153 0.07927
Br16 0.00019 0.00006 -0.00043
Br17 0.00030 -0.00060 0.00084
Br18 0.00126 0.00113 0.00141
Br19 -0.00025 -0.00025 -0.00049
Br20 0.00001 0.00056 -0.00013
Br21 0.03521 0.03925 0.03823
Br22 -0.00049 0.00025 -0.00114
Br23 -0.00106 -0.00096 0.00042
Br24 0.00128 -0.00082 0.00051
Br25 0.00077 -0.00046 0.00090
Br26 -0.00060 -0.00060 -0.00045
Br27 0.00074 -0.00030 -0.00114
Br28 -0.00144 -0.00010 0.00139
Br29 0.00033 -0.00069 0.00104
Br30 -0.00125 -0.00181 -0.00200
Br31 0.00047 0.00044 -0.00112
Br32 -0.00071 0.00046 -0.00138
Br33 -0.00042 -0.00069 -0.00044
Br34 -0.02157 0.02156 -0.01470
Br35 -0.00009 -0.00003 -0.00048
Br36 0.00032 -0.00032 0.00024
Sn1 0.00112 -0.00060 0.00292
Sn2 0.00045 -0.00088 0.00507
Pb1 0.08771 -0.12893 -0.12384

Pb1 moved by 0.00634 -0.00959 -0.00964; energy -139556.122051
Ti1 -0.00044 -0.00359 -0.00359
Ti2 -0.00163 -0.00148 0.00258
Ti3 0.00436 0.00039 0.00169
Ti4 0.00121 -0.00037 0.00380
Ti5 0.00080 -0.00022 0.00062
Ti6 -0.00115 -0.00607 -0.00217
Br1 -0.00085 0.00082 -0.00026
Br2 0.00144 0.00199 0.00138
Br3 -0.00023 0.00058 0.00035
Br4 -0.00168 0.00148 0.00203
Br5 -0.00134 0.00131 -0.00084
Br6 0.00020 -0.00057 0.00015
Br7 0.00024 0.00039 -0.00093
Br8 0.01992 0.01619 -0.02190
Br9 0.00149 0.00026 0.00127
Br10 0.00006 -0.00042 0.00151
Br11 0.00157 0.00163 -0.00120
Br12 -0.00134 0.00210 0.00211
Br13 -0.00007 0.00068 0.00001
Br14 -0.00220 -0.00069 -0.00212
Br15 0.07487 -0.07478 -0.07308
Br16 0.00004 -0.00004 -0.00057
Br17 -0.00053 0.00061 0.00016
Br18 -0.00053 -0.00092 -0.00245
Br19 0.00002 0.00024 -0.00051
Br20 -0.00030 -0.00014 0.00106
Br21 -0.03536 -0.04183 -0.04035
Br22 0.00019 -0.00067 0.00021
Br23 0.00229 0.00074 -0.00149
Br24 -0.00053 0.00061 0.00054
Br25 0.00038 -0.00052 0.00033
Br26 -0.00054 -0.00036 -0.00078
Br27 0.00082 -0.00056 0.00125
Br28 0.00033 -0.00019 0.00011
Br29 -0.00078 0.00065 -0.00029
Br30 0.00169 0.00177 0.00125
Br31 -0.00118 -0.00063 0.00006
Br32 -0.00085 -0.00131 0.00125
Br33 0.00071 0.00026 0.00136
Br34 0.02017 -0.02323 0.01640
Br35 0.00122 -0.00026 -0.00103
Br36 -0.00009 0.00030 0.00075
Sn1 -0.00115 0.00064 -0.00506
Sn2 -0.00045 0.00086 -0.00291
Pb1 -0.08080 0.12435 0.11929
```

The force constants are Φ(iα, jβ) = −ΔF(jβ)/Δu(iα), with the forces at rest taken off. In the first cell the force on Ti1 changes by -0.29296 eV/Å along its shift, so its spring that way is 0.29296/0.015 = 19.530 eV/Å² from this one sense. The two senses are averaged, and symmetry supplies the other atoms.

An exact Φ is symmetric, and each row sums to zero over the atoms, since moving the whole crystal costs nothing. The raw one is asymmetric by 0.00046 eV/Å² in root mean square and 0.0065 at most, and its sums miss zero by up to 0.0014. Both faults were taken out. That repair, weighted by the masses and applied to a mode's eigenvector, measures the mode's noise, which is taken as no less than the root-mean-square asymmetry divided by the mode's mean mass, weighted by the squared displacements. For the lowest mode its size is 1.88e-05 eV/Å²/amu, which is worth 521.47 × √1.88e-05 = 2.3 cm⁻¹. A mode whose frequency is under its own noise can't be told from zero.

Each site's own block of Φ gives the springs that hold it when all other atoms stand still, and the frequencies at which it would rattle alone:

| Site | Atoms | Principal springs (eV/Å²) | Lone frequencies (cm⁻¹) |
| --- | --- | --- | --- |
| Ti1 | 4 | 19.32 19.38 19.60 | 331 332 334 |
| Ti3 | 2 | 19.23 19.39 19.61 | 330 332 334 |
| Br1 | 4 | 1.13 1.22 13.40 | 62 64 214 |
| Br2 | 4 | 1.14 1.20 13.45 | 62 64 214 |
| Br3 | 4 | 1.11 1.24 12.14 | 61 65 203 |
| Br5 | 4 | 1.17 1.28 13.29 | 63 66 213 |
| Br6 | 4 | 1.15 1.21 13.41 | 62 64 214 |
| Br7 | 4 | 1.19 1.28 13.29 | 64 66 213 |
| Br8 | 4 | 0.94 1.07 9.96 | 57 60 184 |
| Br9 | 4 | 1.11 1.23 12.15 | 61 65 203 |
| Br16 | 4 | 1.17 1.28 13.29 | 63 66 213 |
| Sn1 | 2 | 15.46 15.90 16.00 | 188 191 191 |
| Pb1 | 1 | 12.61 13.21 13.29 | 129 132 132 |

#### The modes

Dividing Φ by the square roots of the two masses gives the dynamical matrix, whose eigenvalues are the squared frequencies. Three are the crystal's rigid translations, which leaves 132 optical modes. The matrix was first split by the point group's representations, so that each mode has a label however close two frequencies lie. By symmetry the optical modes are 32A, allowed in Raman spectra alone; 33B1 + 33B2 + 34B3, allowed in both Raman and infrared spectra.

For the highest mode the eigenvalue is 0.5682 eV/Å²/amu, and 521.47 × √0.5682 = 393.1 cm⁻¹. These are transverse frequencies, without the field of a long polar wave. The number of atoms that take part is the inverse of the sum of the squares of their shares of the kinetic energy.

| Mode | cm⁻¹ | THz | Symmetry | Allowed in | Atoms taking part | Kinetic energy and motion |
| --- | --- | --- | --- | --- | --- | --- |
| 1 | 25.4 | 0.76 | B1 | Raman and infrared | 9.0 | Br 63%, Pb 30% |
| 2 | 26.3 | 0.79 | B3 | Raman and infrared | 23.3 | Br 83% |
| 3 | 26.4 | 0.79 | B2 | Raman and infrared | 22.4 | Br 80% |
| 4 | 27.3 | 0.82 | A | Raman | 20.4 | Br 77%, Sn 20% |
| 5 | 29.1 | 0.87 | B2 | Raman and infrared | 29.8 | Br 82% |
| 6 | 29.1 | 0.87 | B1 | Raman and infrared | 32.0 | Br 86% |
| 7 | 29.5 | 0.88 | B3 | Raman and infrared | 23.1 | Br 76% |
| 8 | 30.8 | 0.92 | B3 | Raman and infrared | 29.6 | Br 87% |
| 9 | 32.4 | 0.97 | B3 | Raman and infrared | 29.1 | Br 80% |
| 10 | 32.5 | 0.98 | B2 | Raman and infrared | 33.4 | Br 80% |
| 11 | 33.7 | 1.01 | B3 | Raman and infrared | 29.9 | Br 89% |
| 12 | 34.3 | 1.03 | A | Raman | 22.5 | Br 86% |
| 13 | 34.3 | 1.03 | B1 | Raman and infrared | 21.4 | Br 87% |
| 14 | 35.2 | 1.05 | B1 | Raman and infrared | 33.3 | Br 87% |
| 15 | 35.5 | 1.07 | B3 | Raman and infrared | 33.1 | Br 86% |
| 16 | 35.6 | 1.07 | B2 | Raman and infrared | 30.9 | Br 87% |
| 17 | 35.8 | 1.07 | A | Raman | 34.7 | Br 89% |
| 18 | 36.4 | 1.09 | B2 | Raman and infrared | 29.0 | Br 74% |
| 19 | 36.6 | 1.10 | B1 | Raman and infrared | 38.6 | Br 88% |
| 20 | 37.8 | 1.13 | B3 | Raman and infrared | 28.1 | Br 88% |
| 21 | 38.4 | 1.15 | A | Raman | 27.5 | Br 90% |
| 22 | 38.5 | 1.15 | B2 | Raman and infrared | 29.9 | Br 88% |
| 23 | 39.8 | 1.19 | B3 | Raman and infrared | 27.6 | Br 97% |
| 24 | 39.9 | 1.20 | B2 | Raman and infrared | 26.3 | Br 93% |
| 25 | 40.2 | 1.20 | A | Raman | 27.8 | Br 97% |
| 26 | 40.3 | 1.21 | B1 | Raman and infrared | 21.6 | Br 95% |
| 27 | 40.9 | 1.23 | B1 | Raman and infrared | 20.6 | Br 96% |
| 28 | 42.6 | 1.28 | B2 | Raman and infrared | 18.6 | Br 81% |
| 29 | 42.6 | 1.28 | B1 | Raman and infrared | 24.3 | Br 92% |
| 30 | 43.0 | 1.29 | A | Raman | 21.6 | Br 91% |
| 31 | 43.3 | 1.30 | B3 | Raman and infrared | 24.2 | Br 84% |
| 32 | 44.8 | 1.34 | B3 | Raman and infrared | 28.5 | Br 83% |
| 33 | 45.7 | 1.37 | A | Raman | 23.4 | Br 91% |
| 34 | 45.7 | 1.37 | B1 | Raman and infrared | 23.9 | Br 90% |
| 35 | 46.0 | 1.38 | B2 | Raman and infrared | 15.8 | Br 98% |
| 36 | 46.2 | 1.39 | B2 | Raman and infrared | 35.0 | Br 100% |
| 37 | 46.5 | 1.39 | B3 | Raman and infrared | 17.2 | Br 92% |
| 38 | 47.1 | 1.41 | B1 | Raman and infrared | 22.8 | Br 92% |
| 39 | 48.4 | 1.45 | B3 | Raman and infrared | 14.5 | Br 97% |
| 40 | 48.7 | 1.46 | B2 | Raman and infrared | 22.1 | Br 98% |
| 41 | 49.3 | 1.48 | A | Raman | 26.3 | Br 98% |
| 42 | 49.4 | 1.48 | B3 | Raman and infrared | 19.8 | Br 100% |
| 43 | 50.7 | 1.52 | B1 | Raman and infrared | 20.0 | Br 91% |
| 44 | 50.7 | 1.52 | A | Raman | 23.3 | Br 97% |
| 45 | 51.3 | 1.54 | B1 | Raman and infrared | 24.9 | Br 96% |
| 46 | 51.6 | 1.55 | A | Raman | 32.2 | Br 90% |
| 47 | 52.1 | 1.56 | B1 | Raman and infrared | 27.7 | Br 97% |
| 48 | 52.4 | 1.57 | B3 | Raman and infrared | 33.6 | Br 84% |
| 49 | 53.3 | 1.60 | B2 | Raman and infrared | 31.6 | Br 84% |
| 50 | 54.4 | 1.63 | B3 | Raman and infrared | 34.2 | Br 99% |
| 51 | 56.2 | 1.69 | B2 | Raman and infrared | 23.0 | Br 97% |
| 52 | 59.2 | 1.78 | A | Raman | 8.8 | Br 96% |
| 53 | 61.5 | 1.84 | B1 | Raman and infrared | 16.8 | Br 95% |
| 54 | 65.7 | 1.97 | A | Raman | 6.7 | Br 99% |
| 55 | 70.0 | 2.10 | B1 | Raman and infrared | 14.8 | Br 96% |
| 56 | 71.1 | 2.13 | B2 | Raman and infrared | 7.2 | Br 88% |
| 57 | 71.4 | 2.14 | B3 | Raman and infrared | 10.8 | Br 91% |
| 58 | 71.6 | 2.15 | B1 | Raman and infrared | 18.2 | Br 90% |
| 59 | 72.2 | 2.17 | A | Raman | 13.0 | Br 100% |
| 60 | 73.9 | 2.21 | B2 | Raman and infrared | 18.3 | Br 98% |
| 61 | 74.3 | 2.23 | B3 | Raman and infrared | 23.0 | Br 96% |
| 62 | 77.0 | 2.31 | B2 | Raman and infrared | 17.6 | Br 96% |
| 63 | 77.0 | 2.31 | B3 | Raman and infrared | 23.2 | Br 98% |
| 64 | 77.1 | 2.31 | A | Raman | 16.8 | Br 100% |
| 65 | 78.0 | 2.34 | B2 | Raman and infrared | 24.5 | Br 99% |
| 66 | 79.3 | 2.38 | A | Raman | 16.9 | Br 99% |
| 67 | 79.6 | 2.39 | B1 | Raman and infrared | 20.0 | Br 99% |
| 68 | 80.3 | 2.41 | A | Raman | 20.7 | Br 99% |
| 69 | 80.3 | 2.41 | B1 | Raman and infrared | 20.8 | Br 99% |
| 70 | 82.7 | 2.48 | A | Raman | 25.0 | Br 100% |
| 71 | 82.9 | 2.48 | B2 | Raman and infrared | 29.0 | Br 98% |
| 72 | 84.4 | 2.53 | B3 | Raman and infrared | 18.5 | Br 83% |
| 73 | 84.5 | 2.53 | B1 | Raman and infrared | 14.2 | Br 86% |
| 74 | 84.6 | 2.54 | B2 | Raman and infrared | 19.2 | Br 84% |
| 75 | 85.5 | 2.56 | B2 | Raman and infrared | 21.2 | Br 87% |
| 76 | 85.7 | 2.57 | B3 | Raman and infrared | 16.5 | Br 83% |
| 77 | 85.8 | 2.57 | A | Raman | 31.3 | Br 96% |
| 78 | 87.0 | 2.61 | A | Raman | 30.5 | Br 87% |
| 79 | 87.5 | 2.62 | A | Raman | 30.2 | Br 92% |
| 80 | 88.0 | 2.64 | B1 | Raman and infrared | 28.7 | Br 88% |
| 81 | 88.2 | 2.64 | B2 | Raman and infrared | 32.6 | Br 86% |
| 82 | 88.2 | 2.65 | B3 | Raman and infrared | 24.3 | Br 88% |
| 83 | 88.3 | 2.65 | B1 | Raman and infrared | 33.0 | Br 87% |
| 84 | 88.4 | 2.65 | B2 | Raman and infrared | 16.4 | Br 88% |
| 85 | 88.4 | 2.65 | B1 | Raman and infrared | 28.8 | Br 86% |
| 86 | 89.1 | 2.67 | A | Raman | 27.4 | Br 87% |
| 87 | 89.2 | 2.67 | B3 | Raman and infrared | 31.8 | Br 88% |
| 88 | 89.3 | 2.68 | B3 | Raman and infrared | 13.1 | Br 88% |
| 89 | 90.1 | 2.70 | B3 | Raman and infrared | 29.8 | Br 86% |
| 90 | 90.3 | 2.71 | B2 | Raman and infrared | 25.7 | Br 86% |
| 91 | 90.3 | 2.71 | B1 | Raman and infrared | 24.4 | Br 90% |
| 92 | 90.4 | 2.71 | A | Raman | 26.3 | Br 90% |
| 93 | 91.3 | 2.74 | B3 | Raman and infrared | 32.7 | Br 89% |
| 94 | 91.6 | 2.75 | B2 | Raman and infrared | 29.9 | Br 89% |
| 95 | 92.0 | 2.76 | B1 | Raman and infrared | 23.8 | Br 89% |
| 96 | 92.6 | 2.78 | A | Raman | 24.7 | Br 89% |
| 97 | 186.2 | 5.58 | A | Raman | 4.0 | Br 100% |
| 98 | 212.4 | 6.37 | A | Raman | 8.0 | Br 100%; stretches Sn–Br |
| 99 | 212.6 | 6.37 | B1 | Raman and infrared | 8.0 | Br 100%; stretches Sn–Br |
| 100 | 219.7 | 6.59 | B1 | Raman and infrared | 4.6 | Br 68%, Pb 32% |
| 101 | 221.7 | 6.64 | B2 | Raman and infrared | 4.6 | Br 67%, Pb 32% |
| 102 | 222.0 | 6.65 | B3 | Raman and infrared | 4.6 | Br 67%, Pb 33% |
| 103 | 230.8 | 6.92 | B2 | Raman and infrared | 23.7 | Br 100% |
| 104 | 230.9 | 6.92 | A | Raman | 14.0 | Br 100% |
| 105 | 231.0 | 6.92 | B1 | Raman and infrared | 16.0 | Br 100% |
| 106 | 231.3 | 6.93 | B2 | Raman and infrared | 17.9 | Br 100% |
| 107 | 231.3 | 6.93 | B3 | Raman and infrared | 16.0 | Br 100% |
| 108 | 231.3 | 6.94 | A | Raman | 23.5 | Br 100% |
| 109 | 266.3 | 7.98 | B1 | Raman and infrared | 7.1 | Br 54%, Sn 46%; stretches Sn–Br |
| 110 | 269.8 | 8.09 | B3 | Raman and infrared | 6.5 | Br 53%, Sn 47%; stretches Sn–Br |
| 111 | 270.0 | 8.09 | B2 | Raman and infrared | 6.7 | Br 53%, Sn 47%; stretches Sn–Br |
| 112 | 270.3 | 8.10 | B2 | Raman and infrared | 6.7 | Br 53%, Sn 47%; stretches Sn–Br |
| 113 | 270.5 | 8.11 | A | Raman | 6.9 | Br 53%, Sn 47%; stretches Sn–Br |
| 114 | 271.1 | 8.13 | B3 | Raman and infrared | 6.5 | Br 52%, Sn 47%; stretches Sn–Br |
| 115 | 376.7 | 11.29 | B1 | Raman and infrared | 10.7 | Ti 73%, Br 27%; stretches Ti–Br |
| 116 | 377.6 | 11.32 | B3 | Raman and infrared | 10.5 | Ti 73%, Br 27%; stretches Ti–Br |
| 117 | 380.5 | 11.41 | B1 | Raman and infrared | 7.8 | Ti 73%, Br 27%; stretches Ti–Br |
| 118 | 380.6 | 11.41 | A | Raman | 8.5 | Ti 73%, Br 27%; stretches Ti–Br |
| 119 | 380.9 | 11.42 | B3 | Raman and infrared | 9.2 | Ti 73%, Br 27%; stretches Ti–Br |
| 120 | 380.9 | 11.42 | B2 | Raman and infrared | 9.6 | Ti 73%, Br 27%; stretches Ti–Br |
| 121 | 381.2 | 11.43 | B2 | Raman and infrared | 10.8 | Ti 73%, Br 27%; stretches Ti–Br |
| 122 | 386.0 | 11.57 | B3 | Raman and infrared | 10.4 | Ti 74%, Br 26%; stretches Ti–Br |
| 123 | 386.4 | 11.58 | B1 | Raman and infrared | 10.3 | Ti 73%, Br 27%; stretches Ti–Br |
| 124 | 386.8 | 11.59 | A | Raman | 10.5 | Ti 73%, Br 27%; stretches Ti–Br |
| 125 | 387.9 | 11.63 | B3 | Raman and infrared | 7.5 | Ti 73%, Br 27%; stretches Ti–Br |
| 126 | 388.0 | 11.63 | B2 | Raman and infrared | 8.7 | Ti 73%, Br 26%; stretches Ti–Br |
| 127 | 388.9 | 11.66 | B3 | Raman and infrared | 9.8 | Ti 74%, Br 26%; stretches Ti–Br |
| 128 | 389.1 | 11.67 | B2 | Raman and infrared | 7.6 | Ti 73%, Br 27%; stretches Ti–Br |
| 129 | 390.6 | 11.71 | A | Raman | 10.7 | Ti 74%, Br 26%; stretches Ti–Br |
| 130 | 391.1 | 11.73 | B1 | Raman and infrared | 10.5 | Ti 74%, Br 26%; stretches Ti–Br |
| 131 | 393.0 | 11.78 | B1 | Raman and infrared | 8.9 | Ti 74%, Br 26%; stretches Ti–Br |
| 132 | 393.1 | 11.78 | A | Raman | 9.4 | Ti 74%, Br 26%; stretches Ti–Br |

The eigenvectors of the lowest and highest modes follow, weighted by mass and of unit length, with one partner of any degenerate set:

| Atom | 25 cm⁻¹ (B1) | 26 cm⁻¹ (B3) | 26 cm⁻¹ (B2) | 393 cm⁻¹ (B1) | 393 cm⁻¹ (A) |
| --- | --- | --- | --- | --- | --- |
| Ti1 | 0.018 -0.061 0.015 | -0.001 -0.003 -0.034 | 0.009 -0.023 0.072 | -0.031 0.218 0.195 | 0.167 0.141 -0.323 |
| Ti2 | -0.018 0.061 0.015 | -0.001 -0.003 0.034 | 0.009 -0.023 -0.072 | 0.031 -0.218 0.195 | -0.167 -0.141 -0.323 |
| Ti3 | -0.037 0.000 0.013 | 0.031 0.000 0.068 | 0.000 0.017 0.000 | 0.250 0.000 -0.363 | 0.000 -0.252 0.000 |
| Ti4 | 0.037 0.000 0.013 | 0.031 0.000 -0.068 | 0.000 0.017 0.000 | -0.250 0.000 -0.363 | 0.000 0.252 0.000 |
| Ti5 | 0.018 0.061 0.015 | -0.001 0.003 -0.034 | -0.009 -0.023 -0.072 | -0.031 -0.218 0.195 | -0.167 0.141 0.323 |
| Ti6 | -0.018 -0.061 0.015 | -0.001 0.003 0.034 | -0.009 -0.023 0.072 | 0.031 0.218 0.195 | 0.167 -0.141 0.323 |
| Br1 | -0.021 0.087 0.076 | -0.010 0.010 0.150 | -0.025 0.011 0.013 | 0.009 -0.015 0.026 | -0.041 0.049 -0.041 |
| Br2 | 0.011 -0.032 -0.017 | -0.033 0.030 -0.045 | -0.036 -0.044 0.157 | -0.062 -0.068 -0.066 | -0.004 -0.004 0.010 |
| Br3 | -0.001 -0.015 0.153 | 0.106 -0.060 -0.033 | -0.063 -0.196 0.137 | 0.001 -0.002 -0.005 | -0.004 0.003 0.005 |
| Br4 | -0.011 -0.032 -0.017 | -0.033 -0.030 0.045 | 0.036 -0.044 0.157 | 0.062 -0.068 -0.066 | -0.004 0.004 -0.010 |
| Br5 | 0.068 -0.048 -0.047 | 0.079 0.121 -0.009 | -0.035 0.035 0.045 | 0.105 -0.100 0.113 | 0.040 -0.049 0.042 |
| Br6 | 0.004 0.132 -0.007 | 0.047 -0.021 0.111 | 0.000 0.005 -0.142 | -0.011 0.016 0.004 | -0.042 0.050 0.056 |
| Br7 | 0.033 0.081 0.030 | 0.039 0.064 0.052 | -0.054 0.061 -0.045 | 0.072 0.080 -0.080 | 0.061 0.053 -0.068 |
| Br8 | 0.061 0.027 -0.246 | -0.144 0.123 0.170 | 0.047 0.183 0.021 | -0.002 -0.002 0.005 | -0.002 0.000 -0.002 |
| Br9 | 0.015 0.041 0.085 | 0.024 -0.187 0.113 | -0.098 0.021 -0.114 | -0.004 -0.002 -0.003 | 0.003 0.003 0.007 |
| Br10 | 0.015 -0.041 0.085 | 0.024 0.187 0.113 | 0.098 0.021 0.114 | -0.004 0.002 -0.003 | -0.003 0.003 -0.007 |
| Br11 | 0.004 -0.132 -0.007 | 0.047 0.021 0.111 | 0.000 0.005 0.142 | -0.011 -0.016 0.004 | 0.042 0.050 -0.056 |
| Br12 | 0.033 -0.081 0.030 | 0.039 -0.064 0.052 | 0.054 0.061 0.045 | 0.072 -0.080 -0.080 | -0.061 0.053 0.068 |
| Br13 | 0.011 0.032 -0.017 | -0.033 -0.030 -0.045 | 0.036 -0.044 -0.157 | -0.062 0.068 -0.066 | 0.004 -0.004 -0.010 |
| Br14 | -0.021 -0.087 0.076 | -0.010 -0.010 0.150 | 0.025 0.011 -0.013 | 0.009 0.015 0.026 | 0.041 0.049 0.041 |
| Br15 | 0.061 -0.027 -0.246 | -0.144 -0.123 0.170 | -0.047 0.183 -0.021 | -0.002 0.002 0.005 | 0.002 0.000 0.002 |
| Br16 | -0.040 0.042 0.072 | -0.052 0.032 0.059 | 0.017 -0.135 0.003 | -0.003 0.004 -0.008 | 0.105 0.107 0.115 |
| Br17 | -0.040 -0.042 0.072 | -0.052 -0.032 0.059 | -0.017 -0.135 -0.003 | -0.003 -0.004 -0.008 | -0.105 0.107 -0.115 |
| Br18 | 0.068 0.048 -0.047 | 0.079 -0.121 -0.009 | 0.035 0.035 -0.045 | 0.105 0.100 0.113 | -0.040 -0.049 -0.042 |
| Br19 | 0.040 -0.042 0.072 | -0.052 0.032 -0.059 | 0.017 -0.135 -0.003 | 0.003 -0.004 -0.008 | -0.105 -0.107 0.115 |
| Br20 | -0.001 0.015 0.153 | 0.106 0.060 -0.033 | 0.063 -0.196 -0.137 | 0.001 0.002 -0.005 | 0.004 0.003 -0.005 |
| Br21 | -0.061 -0.027 -0.246 | -0.144 0.123 -0.170 | 0.047 0.183 -0.021 | 0.002 0.002 0.005 | 0.002 0.000 -0.002 |
| Br22 | 0.001 0.015 0.153 | 0.106 -0.060 0.033 | -0.063 -0.196 -0.137 | -0.001 0.002 -0.005 | 0.004 -0.003 0.005 |
| Br23 | -0.011 0.032 -0.017 | -0.033 0.030 0.045 | -0.036 -0.044 -0.157 | 0.062 0.068 -0.066 | 0.004 0.004 0.010 |
| Br24 | -0.068 0.048 -0.047 | 0.079 0.121 0.009 | -0.035 0.035 -0.045 | -0.105 0.100 0.113 | -0.040 0.049 0.042 |
| Br25 | -0.004 -0.132 -0.007 | 0.047 -0.021 -0.111 | 0.000 0.005 0.142 | 0.011 -0.016 0.004 | 0.042 -0.050 0.056 |
| Br26 | -0.004 0.132 -0.007 | 0.047 0.021 -0.111 | 0.000 0.005 -0.142 | 0.011 0.016 0.004 | -0.042 -0.050 -0.056 |
| Br27 | -0.015 0.041 0.085 | 0.024 0.187 -0.113 | 0.098 0.021 -0.114 | 0.004 -0.002 -0.003 | 0.003 -0.003 -0.007 |
| Br28 | 0.021 -0.087 0.076 | -0.010 0.010 -0.150 | -0.025 0.011 -0.013 | -0.009 0.015 0.026 | 0.041 -0.049 -0.041 |
| Br29 | -0.033 0.081 0.030 | 0.039 -0.064 -0.052 | 0.054 0.061 -0.045 | -0.072 0.080 -0.080 | 0.061 -0.053 0.068 |
| Br30 | -0.033 -0.081 0.030 | 0.039 0.064 -0.052 | -0.054 0.061 0.045 | -0.072 -0.080 -0.080 | -0.061 -0.053 -0.068 |
| Br31 | -0.068 -0.048 -0.047 | 0.079 -0.121 0.009 | 0.035 0.035 0.045 | -0.105 -0.100 0.113 | 0.040 0.049 -0.042 |
| Br32 | -0.015 -0.041 0.085 | 0.024 -0.187 -0.113 | -0.098 0.021 0.114 | 0.004 0.002 -0.003 | -0.003 -0.003 0.007 |
| Br33 | 0.001 -0.015 0.153 | 0.106 0.060 0.033 | 0.063 -0.196 0.137 | -0.001 -0.002 -0.005 | -0.004 -0.003 -0.005 |
| Br34 | -0.061 0.027 -0.246 | -0.144 -0.123 -0.170 | -0.047 0.183 0.021 | 0.002 -0.002 0.005 | -0.002 0.000 0.002 |
| Br35 | 0.021 0.087 0.076 | -0.010 -0.010 -0.150 | 0.025 0.011 0.013 | -0.009 -0.015 0.026 | -0.041 -0.049 0.041 |
| Br36 | 0.040 0.042 0.072 | -0.052 -0.032 -0.059 | -0.017 -0.135 0.003 | 0.003 0.004 -0.008 | 0.105 -0.107 -0.115 |
| Sn1 | 0.000 0.000 0.168 | 0.089 0.155 0.000 | 0.114 -0.114 0.000 | 0.000 0.000 0.012 | 0.000 0.000 0.018 |
| Sn2 | 0.000 0.000 0.168 | 0.089 -0.155 0.000 | -0.114 -0.114 0.000 | 0.000 0.000 0.012 | 0.000 0.000 -0.018 |
| Pb1 | 0.000 0.000 -0.544 | -0.302 0.000 0.000 | 0.000 0.346 0.000 | 0.000 0.000 -0.011 | 0.000 0.000 0.000 |

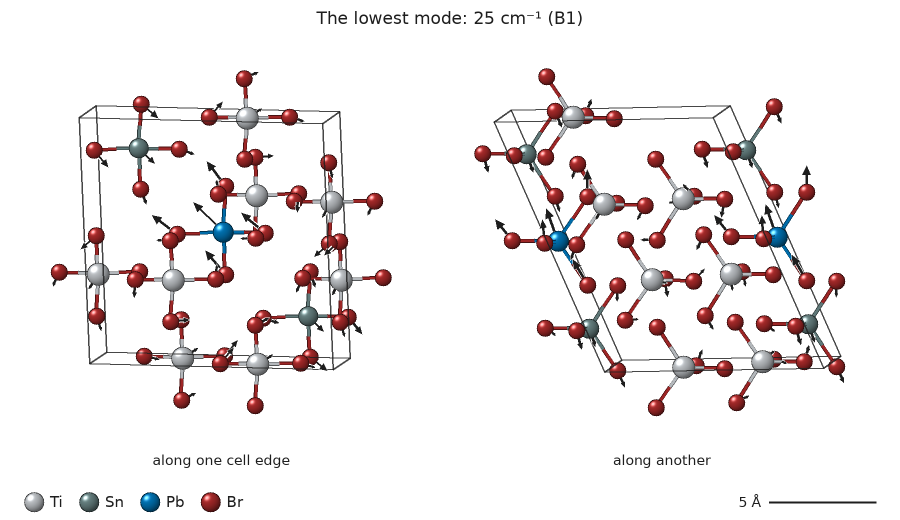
The lowest mode of ordering F1-1 (I222), at 25 cm⁻¹ (B1). Its kinetic energy and motion: Br 63%, Pb 30%. The arrows give the atoms' displacements, much enlarged and seen along two edges of the cell. Those under 15% of the largest are left out.

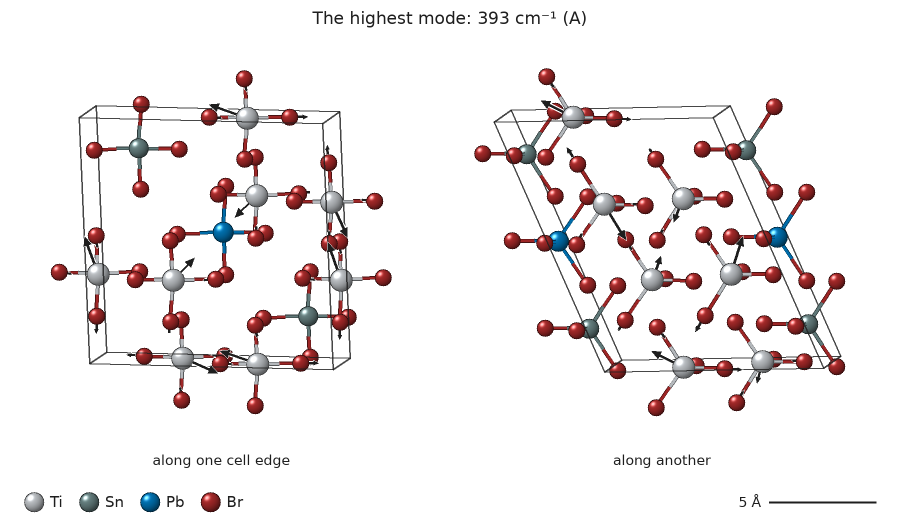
The highest mode of ordering F1-1 (I222), at 393 cm⁻¹ (A). Its kinetic energy and motion: Ti 74%, Br 26%; stretches Ti–Br. The arrows give the atoms' displacements, much enlarged and seen along two edges of the cell. Those under 15% of the largest are left out.

#### Convergence and error bars

To test the settings, a mode was frozen in, by 0.03 Å for the atom that moves most, in both senses. The table has its normal coordinate Q in Å √amu, and the returned forces projected on it, in eV/(Å √amu). The frequency is 521.47 times the root of (F₋ − F₊)/2Q.

| Mode | k-mesh | Cutoff (eV) | Q | F₊ | F₋ | cm⁻¹ |
| --- | --- | --- | --- | --- | --- | --- |
| 377 cm⁻¹ (B1) | 3×3×3 | 500 | 0.58892 | -0.307420 | 0.307421 | 376.76 |
| 377 cm⁻¹ (B1) | 5×4×4 | 500 | 0.58892 | -0.307420 | 0.307420 | 376.76 |
| 377 cm⁻¹ (B1) | 3×3×3 | 650 | 0.58892 | -0.307449 | 0.307449 | 376.78 |
| 393 cm⁻¹ (A) | 3×3×3 | 500 | 0.53242 | -0.314438 | 0.291608 | 393.41 |
| 393 cm⁻¹ (A) | 5×4×4 | 500 | 0.53242 | -0.314438 | 0.291608 | 393.41 |
| 393 cm⁻¹ (A) | 3×3×3 | 650 | 0.53242 | -0.314457 | 0.291634 | 393.42 |

So the mode at 377 cm⁻¹ (B1) moves by 0.00 for the finer mesh, 0.02 for the higher cutoff, 0.08 for freezing the mode in place of single atoms and 0.03 for the noise in the force constants, which add in quadrature to ±0.1 cm⁻¹.

So the mode at 393 cm⁻¹ (A) moves by 0.00 for the finer mesh, 0.01 for the higher cutoff, 0.33 for freezing the mode in place of single atoms and 0.02 for the noise in the force constants, which add in quadrature to ±0.4 cm⁻¹.

The error bars are numerical, and rounded up. They leave out the functional's own error, which is usually the larger, and all effects of temperature.

#### Against the learned potential

The search for structures calculated the same modes in its learned interatomic potential, which is neither PET-MAD nor PET-OMat, and returned the frequencies in the last column.

| Place | DFT (cm⁻¹) | Potential (cm⁻¹) |
| --- | --- | --- |
| 1 | 25 | 25 |
| 2 | 26 | 26 |
| 3 | 26 | 26 |
| 4 | 27 | 27 |
| 5 | 29 | 28 |
| 6 | 29 | 29 |
| 7 | 29 | 29 |
| 8 | 31 | 30 |
| 9 | 32 | 31 |
| 10 | 33 | 32 |
| 11 | 34 | 33 |
| 12 | 34 | 33 |
| 13 | 34 | 33 |
| 14 | 35 | 34 |
| 15 | 36 | 35 |
| 16 | 36 | 35 |
| 17 | 36 | 35 |
| 18 | 36 | 35 |
| 19 | 37 | 36 |
| 20 | 38 | 37 |
| 21 | 38 | 37 |
| 22 | 39 | 37 |
| 23 | 40 | 38 |
| 24 | 40 | 38 |
| 25 | 40 | 39 |
| 26 | 40 | 39 |
| 27 | 41 | 40 |
| 28 | 43 | 41 |
| 29 | 43 | 42 |
| 30 | 43 | 42 |
| 31 | 43 | 42 |
| 32 | 45 | 43 |
| 33 | 46 | 44 |
| 34 | 46 | 44 |
| 35 | 46 | 45 |
| 36 | 46 | 45 |
| 37 | 47 | 46 |
| 38 | 47 | 46 |
| 39 | 48 | 47 |
| 40 | 49 | 47 |
| 41 | 49 | 48 |
| 42 | 49 | 48 |
| 43 | 51 | 49 |
| 44 | 51 | 49 |
| 45 | 51 | 50 |
| 46 | 52 | 50 |
| 47 | 52 | 51 |
| 48 | 52 | 52 |
| 49 | 53 | 52 |
| 50 | 54 | 52 |
| 51 | 56 | 54 |
| 52 | 59 | 61 |
| 53 | 61 | 63 |
| 54 | 66 | 67 |
| 55 | 70 | 71 |
| 56 | 71 | 72 |
| 57 | 71 | 73 |
| 58 | 72 | 73 |
| 59 | 72 | 74 |
| 60 | 74 | 74 |
| 61 | 74 | 75 |
| 62 | 77 | 77 |
| 63 | 77 | 77 |
| 64 | 77 | 77 |
| 65 | 78 | 78 |
| 66 | 79 | 79 |
| 67 | 80 | 79 |
| 68 | 80 | 80 |
| 69 | 80 | 80 |
| 70 | 83 | 82 |
| 71 | 83 | 82 |
| 72 | 84 | 85 |
| 73 | 85 | 86 |
| 74 | 85 | 86 |
| 75 | 85 | 86 |
| 76 | 86 | 86 |
| 77 | 86 | 87 |
| 78 | 87 | 87 |
| 79 | 87 | 88 |
| 80 | 88 | 88 |
| 81 | 88 | 88 |
| 82 | 88 | 89 |
| 83 | 88 | 89 |
| 84 | 88 | 89 |
| 85 | 88 | 89 |
| 86 | 89 | 90 |
| 87 | 89 | 90 |
| 88 | 89 | 90 |
| 89 | 90 | 90 |
| 90 | 90 | 90 |
| 91 | 90 | 91 |
| 92 | 90 | 91 |
| 93 | 91 | 91 |
| 94 | 92 | 92 |
| 95 | 92 | 92 |
| 96 | 93 | 93 |
| 97 | 186 | 200 |
| 98 | 212 | 221 |
| 99 | 213 | 221 |
| 100 | 220 | 232 |
| 101 | 222 | 233 |
| 102 | 222 | 233 |
| 103 | 231 | 233 |
| 104 | 231 | 234 |
| 105 | 231 | 234 |
| 106 | 231 | 234 |
| 107 | 231 | 234 |
| 108 | 231 | 234 |
| 109 | 266 | 277 |
| 110 | 270 | 281 |
| 111 | 270 | 281 |
| 112 | 270 | 281 |
| 113 | 271 | 282 |
| 114 | 271 | 282 |
| 115 | 377 | 381 |
| 116 | 378 | 382 |
| 117 | 380 | 386 |
| 118 | 381 | 386 |
| 119 | 381 | 386 |
| 120 | 381 | 386 |
| 121 | 381 | 386 |
| 122 | 386 | 391 |
| 123 | 386 | 393 |
| 124 | 387 | 393 |
| 125 | 388 | 394 |
| 126 | 388 | 394 |
| 127 | 389 | 395 |
| 128 | 389 | 395 |
| 129 | 391 | 397 |
| 130 | 391 | 397 |
| 131 | 393 | 399 |
| 132 | 393 | 400 |

Paired in order of frequency, the learned potential's 132 optical modes differ from DFT's by 4 cm⁻¹ in root mean square, and by 14 at most. Above 100 cm⁻¹ the potential is 1.6% higher at the median. Its lowest is 25 cm⁻¹ and its highest 400. Each method is on its own relaxed cell.

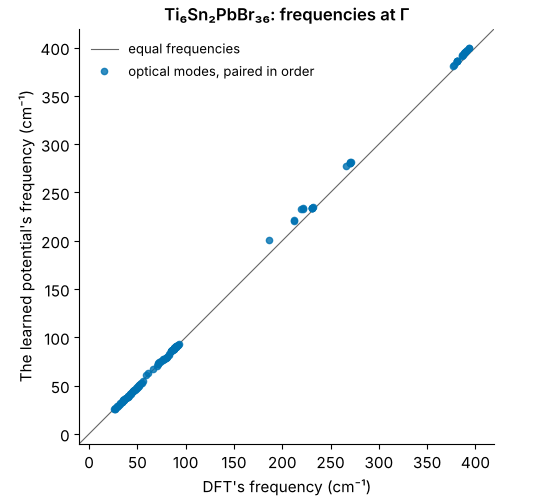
The optical frequencies at Γ of ordering F1-1 (I222), in the learned potential against DFT, paired in order of frequency and not by symmetry. An imaginary frequency is drawn as negative.

### Ordering F1-18 (P1)

#### The relaxed cell

Frequencies are curvatures of the energy at its minimum, and a low one moves a lot with a small error in the structure. So the cell and the atoms were relaxed again with the settings that give the forces: r²SCAN+rVV10 in our DFT code, with projector-augmented waves up to 500 eV and a mesh of 3×3×3 k-points through Γ. All the runs here are without spin polarisation or spin–orbit coupling. Our DFT code's steps follow, between which the energy can also shift slightly as the basis follows the cell. The aim was forces under 0.004 eV/Å and stresses under 0.01 GPa.

| Step | Energy above the lowest (meV/atom) | Largest force component (eV/Å) | Pressure (GPa) |
| --- | --- | --- | --- |
| 1 | 0.024 | 0.0144 | -0.015 |
| 2 | 0.017 | 0.0337 | -0.007 |
| 3 | 0.000 | 0.0026 | -0.003 |

The volume went from 34.525 to 34.415 Å³ per atom. The total energy at rest is -3101.2467 eV per atom, which compares only with runs of the same build and settings. The space group is P1 and the point group 1. The gap on this mesh is 1.95 eV. The primitive cell that it returned, averaged over that symmetry, has these vectors, as rows in Å. They fix the Cartesian axes x, y and z of every tensor below:

```
11.0271   0.0028   0.0026
 5.5030  11.8475   0.0028
 5.5056   0.1231  11.8569
```

| Atom | Fractional coordinates in the primitive cell |
| --- | --- |
| Ti1 | 0.66675 0.00110 0.66596 |
| Ti2 | 0.83289 0.16722 0.16711 |
| Ti3 | 0.00023 0.33329 0.66779 |
| Ti4 | 0.33507 0.33321 0.99932 |
| Ti5 | 0.33301 0.00021 0.33388 |
| Ti6 | 0.50032 0.49921 0.50018 |
| Br1 | 0.94800 0.67041 0.16694 |
| Br2 | 0.71383 0.15940 0.66252 |
| Br3 | 0.95458 0.00317 0.83172 |
| Br4 | 0.53413 0.84164 0.33744 |
| Br5 | 0.96159 0.33092 0.50686 |
| Br6 | 0.88767 0.49438 0.00299 |
| Br7 | 0.13417 0.33381 0.16041 |
| Br8 | 0.70159 0.49988 0.34035 |
| Br9 | 0.12251 0.66428 0.83407 |
| Br10 | 0.87593 0.16665 0.32662 |
| Br11 | 0.13066 0.99781 0.49177 |
| Br12 | 0.86790 0.83988 0.66443 |
| Br13 | 0.28917 0.33512 0.84089 |
| Br14 | 0.04838 0.83360 0.33200 |
| Br15 | 0.29900 0.65939 0.49980 |
| Br16 | 0.71006 0.84405 0.00050 |
| Br17 | 0.29435 0.99952 0.17247 |
| Br18 | 0.03872 0.49470 0.66909 |
| Br19 | 0.46521 0.00318 0.82699 |
| Br20 | 0.03460 0.16793 0.00757 |
| Br21 | 0.45707 0.33962 0.50094 |
| Br22 | 0.21124 0.83285 0.00292 |
| Br23 | 0.44497 0.66275 0.17296 |
| Br24 | 0.21111 0.49721 0.33293 |
| Br25 | 0.61975 0.00488 0.50767 |
| Br26 | 0.38096 0.49180 0.99609 |
| Br27 | 0.63140 0.32693 0.16595 |
| Br28 | 0.20247 0.17553 0.67090 |
| Br29 | 0.62111 0.66564 0.82291 |
| Br30 | 0.37261 0.16090 0.33585 |
| Br31 | 0.78481 0.66825 0.50344 |
| Br32 | 0.37816 0.83612 0.66394 |
| Br33 | 0.78982 0.00735 0.16873 |
| Br34 | 0.54342 0.49733 0.66005 |
| Br35 | 0.79856 0.32949 0.82574 |
| Br36 | 0.53686 0.17263 0.99807 |
| Sn1 | 0.99793 0.66706 0.33373 |
| Sn2 | 0.16665 0.83360 0.83386 |
| Pb1 | 0.66551 0.66773 0.99894 |

#### Displaced cells and force constants

Each atom that symmetry doesn't relate to an earlier one was moved by 0.015 Å, in as many directions as its site's symmetry needs, and in both senses unless symmetry turns one into the other. That takes 270 cells, where there would be 270 without symmetry. Our DFT code returned these energies in eV (at zero smearing) and forces along x, y and z in eV/Å, with the shifts in Å:

```
at rest; energy -139556.103043
Ti1 -0.00063 0.00093 -0.00049
Ti2 -0.00094 -0.00104 -0.00020
Ti3 -0.00011 0.00017 0.00046
Ti4 -0.00040 0.00067 -0.00065
Ti5 0.00022 -0.00028 -0.00001
Ti6 0.00090 0.00072 0.00072
Br1 -0.00057 0.00034 -0.00179
Br2 -0.00042 -0.00092 0.00010
Br3 -0.00184 0.00187 0.00010
Br4 -0.00069 0.00074 0.00027
Br5 0.00004 0.00027 0.00034
Br6 0.00134 -0.00135 -0.00001
Br7 -0.00024 -0.00004 -0.00021
Br8 -0.00060 0.00052 0.00014
Br9 -0.00105 -0.00179 0.00025
Br10 -0.00054 -0.00068 -0.00030
Br11 0.00036 -0.00052 -0.00056
Br12 0.00027 -0.00029 0.00008
Br13 0.00078 0.00024 0.00097
Br14 0.00049 0.00054 0.00011
Br15 0.00004 -0.00043 -0.00041
Br16 0.00218 0.00162 -0.00040
Br17 -0.00009 -0.00014 0.00046
Br18 0.00008 -0.00018 -0.00010
Br19 0.00033 -0.00031 -0.00037
Br20 -0.00008 0.00039 0.00016
Br21 0.00008 0.00014 0.00020
Br22 0.00085 -0.00030 0.00256
Br23 -0.00104 -0.00028 0.00153
Br24 0.00220 -0.00125 -0.00010
Br25 0.00064 -0.00035 0.00095
Br26 -0.00058 -0.00081 -0.00024
Br27 0.00030 -0.00006 -0.00019
Br28 -0.00061 0.00038 0.00021
Br29 -0.00101 -0.00020 -0.00222
Br30 -0.00044 -0.00030 -0.00017
Br31 -0.00139 0.00055 0.00185
Br32 0.00187 -0.00093 -0.00190
Br33 0.00096 0.00118 0.00012
Br34 -0.00050 0.00007 -0.00073
Br35 0.00076 -0.00006 -0.00051
Br36 0.00006 -0.00022 -0.00022
Sn1 -0.00036 0.00110 0.00015
Sn2 -0.00050 0.00038 -0.00023
Pb1 -0.00014 -0.00008 0.00024

Ti1 moved by 0.01500 0.00000 0.00000; energy -139556.100835
Ti1 -0.29376 0.00277 0.00107
Ti2 -0.00184 -0.00230 -0.00071
Ti3 0.00305 -0.00347 0.00062
Ti4 -0.00165 0.00037 -0.00055
Ti5 0.00341 -0.00017 -0.00364
Ti6 -0.00002 0.00015 -0.00055
Br1 -0.00039 0.00030 -0.00157
Br2 0.07420 0.08351 -0.00192
Br3 -0.00270 0.00376 0.00107
Br4 -0.00158 0.00166 0.00008
Br5 -0.00085 0.00009 -0.00071
Br6 0.00146 -0.00148 -0.00001
Br7 -0.00010 -0.00001 -0.00039
Br8 -0.00081 0.00048 0.00052
Br9 -0.00238 -0.00239 0.00035
Br10 0.00059 -0.00035 -0.00020
Br11 -0.00099 -0.00058 0.00198
Br12 0.07027 -0.08299 -0.00112
Br13 0.00148 0.00030 0.00103
Br14 0.00135 0.00035 0.00031
Br15 -0.00012 -0.00012 -0.00055
Br16 0.00315 0.00124 -0.00028
Br17 0.00079 -0.00012 0.00134
Br18 0.00100 0.00073 -0.00007
Br19 0.06908 -0.00246 -0.07945
Br20 -0.00022 0.00024 0.00045
Br21 0.00124 0.00025 0.00055
Br22 -0.00047 -0.00021 0.00196
Br23 -0.00091 -0.00027 0.00140
Br24 0.00237 -0.00138 -0.00009
Br25 0.07341 -0.00160 0.08169
Br26 -0.00036 -0.00051 -0.00032
Br27 0.00008 0.00031 -0.00024
Br28 -0.00197 0.00290 0.00011
Br29 -0.00006 -0.00008 -0.00256
Br30 -0.00133 -0.00136 -0.00032
Br31 -0.00037 0.00061 0.00216
Br32 0.00105 0.00006 -0.00006
Br33 0.00154 0.00198 -0.00018
Br34 0.00008 -0.00023 0.00007
Br35 -0.00013 -0.00024 0.00040
Br36 0.00078 -0.00015 -0.00019
Sn1 -0.00189 0.00130 -0.00034
Sn2 0.00608 -0.00123 -0.00178
Pb1 -0.00158 0.00033 0.00064

Ti1 moved by -0.01500 0.00000 0.00000; energy -139556.100854
Ti1 0.29254 -0.00134 -0.00164
Ti2 -0.00005 0.00021 0.00029
Ti3 -0.00329 0.00383 0.00031
Ti4 0.00085 0.00096 -0.00074
Ti5 -0.00296 -0.00039 0.00359
Ti6 0.00182 0.00129 0.00199
Br1 -0.00075 0.00039 -0.00200
Br2 -0.07346 -0.08166 0.00202
Br3 -0.00099 0.00001 -0.00087
Br4 0.00021 -0.00017 0.00045
Br5 0.00092 0.00044 0.00140
Br6 0.00122 -0.00121 -0.00002
Br7 -0.00038 -0.00008 -0.00002
Br8 -0.00039 0.00055 -0.00024
Br9 0.00027 -0.00118 0.00016
Br10 -0.00166 -0.00101 -0.00038
Br11 0.00169 -0.00046 -0.00307
Br12 -0.06843 0.07897 0.00121
Br13 0.00009 0.00018 0.00091
Br14 -0.00038 0.00074 -0.00008
Br15 0.00018 -0.00075 -0.00026
Br16 0.00120 0.00200 -0.00052
Br17 -0.00097 -0.00017 -0.00041
Br18 -0.00085 -0.00109 -0.00012
Br19 -0.06973 0.00195 0.08215
Br20 0.00005 0.00054 -0.00013
Br21 -0.00107 0.00001 -0.00015
Br22 0.00218 -0.00039 0.00316
Br23 -0.00116 -0.00030 0.00166
Br24 0.00204 -0.00111 -0.00010
Br25 -0.07370 0.00097 -0.08346
Br26 -0.00079 -0.00112 -0.00016
Br27 0.00052 -0.00043 -0.00015
Br28 0.00078 -0.00216 0.00032
Br29 -0.00196 -0.00031 -0.00189
Br30 0.00044 0.00075 -0.00003
Br31 -0.00241 0.00050 0.00154
Br32 0.00270 -0.00192 -0.00378
Br33 0.00038 0.00039 0.00043
Br34 -0.00107 0.00037 -0.00154
Br35 0.00165 0.00012 -0.00142
Br36 -0.00067 -0.00030 -0.00027
Sn1 0.00117 0.00090 0.00064
Sn2 -0.00708 0.00196 0.00136
Pb1 0.00130 -0.00048 -0.00016

Ti1 moved by 0.00632 0.01360 0.00000; energy -139556.100846
Ti1 -0.12768 -0.26691 -0.00002
Ti2 -0.00262 -0.00212 -0.00175
Ti3 0.00456 0.00150 0.00056
Ti4 -0.00082 0.00272 0.00201
Ti5 0.00143 -0.00042 -0.00152
Ti6 0.00005 0.00544 -0.00123
Br1 -0.00074 0.00018 -0.00232
Br2 0.10912 0.15452 -0.00295
Br3 -0.00122 0.00402 0.00204
Br4 -0.00104 0.00134 0.00038
Br5 -0.00124 -0.00015 -0.00099
Br6 0.00161 -0.00209 0.00023
Br7 0.00042 -0.00010 -0.00113
Br8 -0.00099 0.00032 0.00073
Br9 -0.00071 -0.00151 0.00071
Br10 0.00118 -0.00040 0.00035
Br11 -0.00020 -0.00109 0.00044
Br12 -0.04304 0.08413 0.00042
Br13 0.00043 0.00068 -0.00017
Br14 0.00033 -0.00021 -0.00058
Br15 0.00126 -0.00241 -0.00021
Br16 0.00205 0.00098 0.00037
Br17 0.00030 -0.00004 0.00085
Br18 -0.00113 -0.00163 -0.00011
Br19 0.02788 0.01137 -0.03222
Br20 -0.00038 0.00032 0.00071
Br21 -0.00075 -0.00153 0.00033
Br22 0.00028 0.00016 0.00239
Br23 -0.00122 -0.00038 0.00198
Br24 0.00263 -0.00221 -0.00030
Br25 0.03076 0.01197 0.03465
Br26 -0.00111 -0.00172 -0.00035
Br27 0.00034 -0.00010 -0.00021
Br28 -0.00143 0.00124 0.00018
Br29 -0.00028 -0.00001 -0.00109
Br30 -0.00076 -0.00044 -0.00039
Br31 -0.00056 0.00085 0.00084
Br32 0.00189 -0.00018 -0.00066
Br33 0.00166 0.00220 -0.00007
Br34 0.00024 -0.00033 0.00026
Br35 -0.00054 -0.00051 0.00071
Br36 0.00119 -0.00089 -0.00039
Sn1 -0.00105 0.00350 0.00281
Sn2 0.00063 -0.00222 -0.00265
Pb1 -0.00072 0.00213 -0.00265

Ti1 moved by -0.00632 -0.01360 0.00000; energy -139556.100894
Ti1 0.11556 0.25928 -0.00059
Ti2 0.00072 0.00001 0.00132
Ti3 -0.00473 -0.00120 0.00037
Ti4 0.00002 -0.00137 -0.00326
Ti5 -0.00097 -0.00013 0.00148
Ti6 0.00173 -0.00395 0.00264
Br1 -0.00040 0.00050 -0.00125
Br2 -0.10231 -0.14666 0.00291
Br3 -0.00249 -0.00024 -0.00185
Br4 -0.00032 0.00015 0.00016
Br5 0.00129 0.00068 0.00166
Br6 0.00107 -0.00061 -0.00026
Br7 -0.00089 0.00001 0.00071
Br8 -0.00021 0.00071 -0.00044
Br9 -0.00139 -0.00207 -0.00020
Br10 -0.00223 -0.00096 -0.00092
Br11 0.00088 0.00006 -0.00152
Br12 0.04606 -0.08619 -0.00030
Br13 0.00114 -0.00020 0.00208
Br14 0.00064 0.00128 0.00079
Br15 -0.00117 0.00152 -0.00061
Br16 0.00231 0.00224 -0.00116
Br17 -0.00047 -0.00025 0.00008
Br18 0.00128 0.00129 -0.00009
Br19 -0.02681 -0.01136 0.03152
Br20 0.00021 0.00046 -0.00037
Br21 0.00091 0.00177 0.00009
Br22 0.00143 -0.00077 0.00273
Br23 -0.00086 -0.00019 0.00107
Br24 0.00177 -0.00028 0.00012
Br25 -0.02912 -0.01203 -0.03287
Br26 -0.00004 0.00010 -0.00013
Br27 0.00026 -0.00001 -0.00018
Br28 0.00019 -0.00046 0.00025
Br29 -0.00176 -0.00039 -0.00339
Br30 -0.00014 -0.00017 0.00004
Br31 -0.00225 0.00024 0.00288
Br32 0.00186 -0.00168 -0.00316
Br33 0.00027 0.00017 0.00031
Br34 -0.00122 0.00045 -0.00171
Br35 0.00204 0.00039 -0.00171
Br36 -0.00107 0.00044 -0.00007
Sn1 0.00036 -0.00128 -0.00254
Sn2 -0.00161 0.00296 0.00220
Pb1 0.00047 -0.00225 0.00315

Ti1 moved by 0.00632 0.00014 0.01360; energy -139556.100890
Ti1 -0.11737 -0.00135 -0.25896
Ti2 -0.00179 -0.00294 0.00449
Ti3 0.00107 -0.00127 0.00035
Ti4 -0.00115 0.00314 0.00156
Ti5 0.00482 -0.00020 0.00132
Ti6 -0.00079 -0.00086 -0.00028
Br1 -0.00077 0.00003 -0.00248
Br2 0.02955 0.03316 0.01162
Br3 -0.00184 0.00315 0.00084
Br4 -0.00196 0.00194 -0.00017
Br5 -0.00026 0.00003 0.00022
Br6 0.00116 -0.00092 -0.00015
Br7 0.00051 -0.00010 -0.00145
Br8 -0.00055 0.00050 0.00007
Br9 -0.00162 -0.00196 0.00072
Br10 -0.00138 -0.00062 -0.00195
Br11 -0.00044 -0.00054 0.00029
Br12 0.02754 -0.03241 0.01145
Br13 0.00038 0.00000 0.00032
Br14 0.00050 -0.00069 0.00043
Br15 -0.00027 0.00012 -0.00048
Br16 0.00296 0.00285 -0.00017
Br17 -0.00128 -0.00016 -0.00098
Br18 0.00046 0.00019 0.00000
Br19 -0.04525 0.00119 0.08514
Br20 0.00114 0.00058 -0.00180
Br21 0.00181 0.00079 0.00047
Br22 0.00118 0.00016 0.00286
Br23 -0.00080 0.00001 0.00084
Br24 0.00257 -0.00197 -0.00033
Br25 0.10243 -0.00192 0.14693
Br26 -0.00103 -0.00145 -0.00028
Br27 -0.00007 0.00053 -0.00038
Br28 -0.00111 0.00129 -0.00035
Br29 -0.00110 0.00055 -0.00284
Br30 -0.00170 -0.00162 -0.00055
Br31 -0.00031 -0.00006 0.00135
Br32 0.00254 0.00104 0.00018
Br33 0.00171 0.00218 -0.00025
Br34 0.00020 -0.00012 0.00028
Br35 0.00041 0.00005 0.00007
Br36 0.00112 -0.00138 0.00028
Sn1 -0.00102 0.00407 0.00216
Sn2 0.00061 -0.00204 -0.00280
Pb1 -0.00079 -0.00300 0.00243

Ti1 moved by -0.00632 -0.00014 -0.01360; energy -139556.100845
Ti1 0.12701 0.00286 0.26748
Ti2 -0.00007 0.00089 -0.00495
Ti3 -0.00131 0.00163 0.00057
Ti4 0.00032 -0.00178 -0.00289
Ti5 -0.00443 -0.00036 -0.00130
Ti6 0.00260 0.00232 0.00175
Br1 -0.00038 0.00066 -0.00109
Br2 -0.03074 -0.03486 -0.01206
Br3 -0.00184 0.00061 -0.00064
Br4 0.00061 -0.00046 0.00071
Br5 0.00034 0.00051 0.00048
Br6 0.00152 -0.00177 0.00013
Br7 -0.00098 0.00002 0.00105
Br8 -0.00065 0.00053 0.00020
Br9 -0.00049 -0.00161 -0.00021
Br10 0.00031 -0.00075 0.00139
Br11 0.00118 -0.00049 -0.00143
Br12 -0.02740 0.03177 -0.01193
Br13 0.00121 0.00048 0.00165
Br14 0.00047 0.00180 -0.00020
Br15 0.00035 -0.00099 -0.00034
Br16 0.00141 0.00041 -0.00062
Br17 0.00109 -0.00013 0.00189
Br18 -0.00032 -0.00055 -0.00019
Br19 0.04344 -0.00174 -0.08441
Br20 -0.00132 0.00020 0.00215
Br21 -0.00167 -0.00054 -0.00007
Br22 0.00052 -0.00077 0.00228
Br23 -0.00127 -0.00057 0.00222
Br24 0.00183 -0.00051 0.00013
Br25 -0.10878 0.00139 -0.15473
Br26 -0.00012 -0.00018 -0.00020
Br27 0.00068 -0.00066 0.00000
Br28 -0.00007 -0.00058 0.00078
Br29 -0.00092 -0.00095 -0.00158
Br30 0.00083 0.00102 0.00021
Br31 -0.00249 0.00118 0.00234
Br32 0.00124 -0.00289 -0.00403
Br33 0.00019 0.00016 0.00052
Br34 -0.00120 0.00026 -0.00176
Br35 0.00111 -0.00017 -0.00109
Br36 -0.00099 0.00091 -0.00073
Sn1 0.00031 -0.00192 -0.00187
Sn2 -0.00161 0.00280 0.00237
Pb1 0.00048 0.00282 -0.00199

Ti2 moved by 0.01500 0.00000 0.00000; energy -139556.100829
Ti1 -0.00152 -0.00049 -0.00101
Ti2 -0.29428 -0.00094 -0.00026
Ti3 -0.00100 0.00160 0.00098
Ti4 0.00593 -0.00061 -0.00198
Ti5 0.00660 0.00105 0.00135
Ti6 -0.00036 0.00092 0.00053
Br1 -0.00016 -0.00015 -0.00118
Br2 0.00024 -0.00005 -0.00017
Br3 -0.00089 0.00217 -0.00002
Br4 -0.00167 0.00187 0.00031
Br5 -0.00008 0.00041 0.00003
Br6 0.00325 -0.00059 -0.00081
Br7 -0.00167 0.00043 0.00242
Br8 0.00013 0.00046 0.00014
Br9 -0.00088 -0.00160 0.00024
Br10 0.07208 0.00020 0.08344
Br11 -0.00065 -0.00044 0.00055
Br12 0.00000 0.00019 0.00004
Br13 -0.00020 0.00016 -0.00013
Br14 0.00215 0.00001 0.00083
Br15 0.00022 -0.00068 -0.00035
Br16 0.00223 0.00093 0.00007
Br17 -0.00154 -0.00061 -0.00217
Br18 -0.00020 -0.00065 -0.00005
Br19 0.00020 -0.00045 -0.00007
Br20 0.07219 -0.00058 -0.08331
Br21 0.00084 0.00011 0.00026
Br22 0.00181 -0.00022 0.00231
Br23 -0.00068 0.00027 0.00095
Br24 0.00232 -0.00069 -0.00043
Br25 0.00171 -0.00006 0.00102
Br26 -0.00157 -0.00194 -0.00029
Br27 0.07120 -0.08014 0.00016
Br28 0.00006 -0.00049 0.00049
Br29 -0.00105 -0.00040 -0.00266
Br30 -0.00191 -0.00296 -0.00066
Br31 -0.00149 0.00071 0.00232
Br32 0.00203 -0.00090 -0.00209
Br33 0.07141 0.08100 -0.00048
Br34 -0.00032 0.00001 -0.00049
Br35 0.00183 -0.00034 -0.00058
Br36 -0.00137 0.00239 0.00026
Sn1 -0.00161 0.00085 -0.00146
Sn2 -0.00192 0.00000 0.00013
Pb1 -0.00143 0.00025 0.00182

Ti2 moved by -0.01500 0.00000 0.00000; energy -139556.100857
Ti1 0.00027 0.00236 0.00003
Ti2 0.29240 -0.00113 -0.00015
Ti3 0.00078 -0.00127 -0.00006
Ti4 -0.00673 0.00199 0.00066
Ti5 -0.00616 -0.00165 -0.00133
Ti6 0.00215 0.00051 0.00091
Br1 -0.00099 0.00083 -0.00238
Br2 -0.00107 -0.00179 0.00038
Br3 -0.00279 0.00158 0.00022
Br4 0.00029 -0.00036 0.00022
Br5 0.00015 0.00012 0.00066
Br6 -0.00057 -0.00214 0.00078
Br7 0.00118 -0.00051 -0.00281
Br8 -0.00133 0.00056 0.00013
Br9 -0.00123 -0.00198 0.00027
Br10 -0.07170 -0.00154 -0.08047
Br11 0.00138 -0.00059 -0.00168
Br12 0.00053 -0.00076 0.00012
Br13 0.00177 0.00033 0.00209
Br14 -0.00117 0.00109 -0.00061
Br15 -0.00015 -0.00019 -0.00047
Br16 0.00214 0.00232 -0.00086
Br17 0.00134 0.00032 0.00307
Br18 0.00035 0.00030 -0.00014
Br19 0.00046 -0.00016 -0.00068
Br20 -0.07090 0.00136 0.08006
Br21 -0.00067 0.00015 0.00013
Br22 -0.00010 -0.00038 0.00282
Br23 -0.00140 -0.00083 0.00211
Br24 0.00209 -0.00180 0.00024
Br25 -0.00043 -0.00065 0.00087
Br26 0.00041 0.00030 -0.00018
Br27 -0.07205 0.08358 -0.00057
Br28 -0.00128 0.00125 -0.00006
Br29 -0.00098 0.00000 -0.00179
Br30 0.00104 0.00237 0.00031
Br31 -0.00130 0.00039 0.00137
Br32 0.00171 -0.00096 -0.00172
Br33 -0.07093 -0.08220 0.00077
Br34 -0.00067 0.00013 -0.00097
Br35 -0.00031 0.00022 -0.00042
Br36 0.00150 -0.00285 -0.00070
Sn1 0.00088 0.00134 0.00176
Sn2 0.00093 0.00078 -0.00059
Pb1 0.00114 -0.00041 -0.00133

Ti2 moved by 0.00632 0.01360 0.00000; energy -139556.100874
Ti1 -0.00213 -0.00019 -0.00208
Ti2 -0.11915 -0.25972 -0.00007
Ti3 0.00066 0.00022 -0.00068
Ti4 0.00084 -0.00135 -0.00249
Ti5 0.00421 -0.00118 -0.00075
Ti6 0.00014 0.00298 0.00331
Br1 0.00000 -0.00062 -0.00091
Br2 0.00027 0.00007 -0.00007
Br3 -0.00087 0.00136 -0.00065
Br4 -0.00203 0.00213 0.00044
Br5 0.00027 0.00036 0.00070
Br6 0.00241 -0.00257 -0.00008
Br7 -0.00049 0.00024 0.00113
Br8 0.00050 0.00100 -0.00106
Br9 -0.00137 -0.00251 -0.00006
Br10 0.03027 0.01195 0.03508
Br11 -0.00052 -0.00044 0.00042
Br12 0.00021 -0.00023 0.00008
Br13 0.00086 0.00024 0.00103
Br14 0.00080 -0.00121 0.00053
Br15 0.00082 -0.00165 -0.00046
Br16 0.00193 -0.00019 0.00064
Br17 -0.00097 -0.00025 -0.00037
Br18 -0.00010 -0.00051 -0.00006
Br19 -0.00002 -0.00033 0.00024
Br20 0.02919 0.01203 -0.03358
Br21 -0.00039 -0.00056 -0.00004
Br22 0.00075 0.00007 0.00131
Br23 -0.00126 -0.00084 0.00188
Br24 0.00271 -0.00270 0.00047
Br25 0.00226 -0.00014 0.00157
Br26 -0.00003 -0.00033 -0.00008
Br27 -0.04501 0.08312 -0.00095
Br28 -0.00074 0.00064 0.00026
Br29 -0.00109 -0.00083 -0.00238
Br30 -0.00125 -0.00056 0.00027
Br31 -0.00143 0.00008 0.00223
Br32 0.00221 -0.00113 -0.00263
Br33 0.10123 0.14784 -0.00135
Br34 -0.00101 -0.00001 -0.00146
Br35 0.00003 -0.00006 0.00006
Br36 -0.00031 0.00170 0.00065
Sn1 -0.00165 0.00626 -0.00220
Sn2 -0.00090 0.00239 0.00286
Pb1 0.00012 0.00547 -0.00074

Ti2 moved by -0.00632 -0.01360 0.00000; energy -139556.100847
Ti1 0.00090 0.00208 0.00112
Ti2 0.12783 0.26752 -0.00052
Ti3 -0.00088 0.00008 0.00162
Ti4 -0.00165 0.00272 0.00118
Ti5 -0.00385 0.00061 0.00074
Ti6 0.00162 -0.00158 -0.00184
Br1 -0.00115 0.00132 -0.00267
Br2 -0.00112 -0.00192 0.00029
Br3 -0.00281 0.00239 0.00087
Br4 0.00069 -0.00066 0.00008
Br5 -0.00020 0.00017 -0.00002
Br6 0.00028 -0.00015 0.00006
Br7 0.00002 -0.00032 -0.00154
Br8 -0.00169 0.00003 0.00131
Br9 -0.00074 -0.00106 0.00057
Br10 -0.03165 -0.01398 -0.03549
Br11 0.00126 -0.00059 -0.00155
Br12 0.00033 -0.00035 0.00008
Br13 0.00071 0.00025 0.00093
Br14 0.00016 0.00233 -0.00033
Br15 -0.00076 0.00079 -0.00036
Br16 0.00246 0.00346 -0.00142
Br17 0.00080 -0.00003 0.00130
Br18 0.00026 0.00017 -0.00013
Br19 0.00069 -0.00028 -0.00100
Br20 -0.02969 -0.01190 0.03376
Br21 0.00057 0.00086 0.00044
Br22 0.00095 -0.00067 0.00385
Br23 -0.00081 0.00026 0.00118
Br24 0.00169 0.00023 -0.00067
Br25 -0.00101 -0.00057 0.00031
Br26 -0.00113 -0.00130 -0.00040
Br27 0.04322 -0.08192 0.00056
Br28 -0.00048 0.00013 0.00016
Br29 -0.00094 0.00043 -0.00207
Br30 0.00041 -0.00003 -0.00063
Br31 -0.00136 0.00102 0.00145
Br32 0.00153 -0.00073 -0.00116
Br33 -0.10685 -0.15536 0.00171
Br34 0.00002 0.00015 -0.00001
Br35 0.00149 -0.00005 -0.00108
Br36 0.00046 -0.00218 -0.00108
Sn1 0.00094 -0.00413 0.00253
Sn2 -0.00009 -0.00163 -0.00336
Pb1 -0.00042 -0.00562 0.00121

Ti2 moved by 0.00632 0.00014 0.01360; energy -139556.100821
Ti1 -0.00147 -0.00102 0.00424
Ti2 -0.12979 -0.00346 -0.26829
Ti3 0.00003 -0.00055 0.00556
Ti4 0.00099 -0.00119 -0.00255
Ti5 0.00432 -0.00105 -0.00093
Ti6 0.00054 0.00345 0.00287
Br1 -0.00014 0.00016 -0.00115
Br2 0.00042 0.00015 -0.00028
Br3 -0.00103 0.00086 0.00036
Br4 -0.00157 0.00175 0.00030
Br5 -0.00131 0.00050 -0.00197
Br6 0.00040 -0.00141 -0.00010
Br7 -0.00054 0.00081 0.00172
Br8 0.00053 0.00024 -0.00058
Br9 -0.00122 -0.00233 0.00005
Br10 0.10779 0.00063 0.15628
Br11 -0.00105 -0.00028 0.00085
Br12 -0.00013 0.00034 -0.00008
Br13 0.00128 0.00041 0.00137
Br14 0.00266 0.00029 0.00072
Br15 0.00069 -0.00135 -0.00040
Br16 0.00228 0.00221 -0.00029
Br17 -0.00097 0.00034 0.00020
Br18 0.00020 0.00002 -0.00021
Br19 0.00158 -0.00020 -0.00243
Br20 -0.04288 0.00102 0.08199
Br21 -0.00032 -0.00108 0.00068
Br22 0.00064 -0.00096 0.00180
Br23 -0.00111 -0.00004 0.00163
Br24 0.00218 -0.00023 -0.00024
Br25 -0.00024 -0.00027 -0.00078
Br26 -0.00055 -0.00078 -0.00024
Br27 0.03025 -0.03410 0.01303
Br28 -0.00090 0.00071 0.00009
Br29 -0.00116 -0.00006 -0.00244
Br30 -0.00135 -0.00116 -0.00028
Br31 -0.00131 0.00083 0.00204
Br32 0.00232 -0.00119 -0.00281
Br33 0.03151 0.03579 0.01285
Br34 -0.00114 -0.00006 -0.00176
Br35 0.00253 -0.00025 -0.00225
Br36 -0.00027 0.00116 0.00008
Sn1 -0.00228 -0.00040 -0.00117
Sn2 -0.00120 0.00305 0.00214
Pb1 0.00081 -0.00134 0.00038

Ti2 moved by -0.00632 -0.00014 -0.01360; energy -139556.100905
Ti1 0.00021 0.00284 -0.00518
Ti2 0.11735 0.00132 0.25808
Ti3 -0.00023 0.00089 -0.00463
Ti4 -0.00179 0.00254 0.00123
Ti5 -0.00380 0.00048 0.00091
Ti6 0.00126 -0.00197 -0.00142
Br1 -0.00099 0.00051 -0.00241
Br2 -0.00124 -0.00196 0.00047
Br3 -0.00266 0.00291 -0.00017
Br4 0.00018 -0.00025 0.00023
Br5 0.00137 0.00004 0.00265
Br6 0.00227 -0.00130 0.00007
Br7 0.00004 -0.00090 -0.00210
Br8 -0.00172 0.00076 0.00085
Br9 -0.00089 -0.00124 0.00045
Br10 -0.10132 -0.00194 -0.14704
Br11 0.00174 -0.00075 -0.00195
Br12 0.00066 -0.00090 0.00024
Br13 0.00030 0.00008 0.00058
Br14 -0.00166 0.00082 -0.00049
Br15 -0.00061 0.00047 -0.00042
Br16 0.00209 0.00104 -0.00049
Br17 0.00074 -0.00061 0.00071
Br18 -0.00006 -0.00038 0.00002
Br19 -0.00090 -0.00042 0.00166
Br20 0.04510 -0.00023 -0.08300
Br21 0.00049 0.00132 -0.00029
Br22 0.00106 0.00035 0.00331
Br23 -0.00096 -0.00051 0.00143
Br24 0.00223 -0.00225 0.00004
Br25 0.00152 -0.00043 0.00265
Br26 -0.00061 -0.00086 -0.00024
Br27 -0.02931 0.03413 -0.01276
Br28 -0.00032 0.00005 0.00035
Br29 -0.00087 -0.00034 -0.00202
Br30 0.00045 0.00054 -0.00007
Br31 -0.00148 0.00027 0.00166
Br32 0.00141 -0.00067 -0.00101
Br33 -0.02926 -0.03359 -0.01194
Br34 0.00014 0.00019 0.00029
Br35 -0.00102 0.00013 0.00125
Br36 0.00040 -0.00162 -0.00052
Sn1 0.00153 0.00257 0.00143
Sn2 0.00025 -0.00231 -0.00256
Pb1 -0.00108 0.00117 0.00012

Ti3 moved by 0.01500 0.00000 0.00000; energy -139556.100837
Ti1 0.00254 0.00456 -0.00069
Ti2 -0.00183 0.00022 0.00034
Ti3 -0.29403 -0.00097 -0.00070
Ti4 0.00277 0.00057 0.00296
Ti5 -0.00107 0.00001 -0.00008
Ti6 0.00728 0.00226 0.00215
Br1 -0.00042 0.00035 -0.00166
Br2 -0.00178 -0.00345 0.00019
Br3 -0.00002 0.00243 -0.00069
Br4 -0.00045 0.00043 0.00035
Br5 0.06884 0.00251 0.07929
Br6 0.00226 -0.00111 -0.00028
Br7 0.00063 -0.00006 -0.00107
Br8 -0.00154 0.00061 0.00123
Br9 -0.00100 -0.00244 0.00058
Br10 -0.00067 -0.00053 -0.00063
Br11 0.00106 -0.00058 -0.00068
Br12 0.00118 -0.00118 0.00006
Br13 -0.00051 0.00028 -0.00157
Br14 0.00064 0.00067 0.00013
Br15 -0.00086 0.00061 -0.00031
Br16 0.00232 0.00174 -0.00039
Br17 0.00004 -0.00018 0.00063
Br18 0.06944 0.08193 0.00083
Br19 -0.00059 -0.00013 0.00069
Br20 0.00104 0.00008 0.00004
Br21 -0.00143 -0.00259 -0.00027
Br22 0.00081 -0.00051 0.00218
Br23 -0.00087 -0.00026 0.00134
Br24 0.00311 -0.00087 -0.00020
Br25 -0.00023 -0.00019 0.00006
Br26 -0.00146 -0.00174 -0.00008
Br27 0.00090 -0.00086 0.00009
Br28 0.07501 -0.08450 0.00196
Br29 0.00016 -0.00026 -0.00254
Br30 0.00027 -0.00039 -0.00024
Br31 -0.00051 0.00047 0.00216
Br32 0.00223 -0.00046 -0.00248
Br33 0.00074 0.00080 0.00017
Br34 -0.00191 -0.00038 -0.00340
Br35 0.07398 0.00100 -0.08117
Br36 -0.00084 0.00082 -0.00006
Sn1 -0.00170 0.00070 -0.00025
Sn2 -0.00180 0.00089 0.00117
Pb1 -0.00175 -0.00033 0.00080

Ti3 moved by -0.01500 0.00000 0.00000; energy -139556.100841
Ti1 -0.00380 -0.00273 -0.00029
Ti2 -0.00005 -0.00231 -0.00075
Ti3 0.29378 0.00182 0.00126
Ti4 -0.00356 0.00076 -0.00422
Ti5 0.00150 -0.00057 0.00007
Ti6 -0.00549 -0.00079 -0.00075
Br1 -0.00072 0.00033 -0.00191
Br2 0.00096 0.00165 0.00001
Br3 -0.00366 0.00133 0.00089
Br4 -0.00092 0.00105 0.00018
Br5 -0.07010 -0.00209 -0.08204
Br6 0.00041 -0.00159 0.00025
Br7 -0.00110 -0.00002 0.00065
Br8 0.00034 0.00042 -0.00094
Br9 -0.00111 -0.00114 -0.00008
Br10 -0.00040 -0.00084 0.00003
Br11 -0.00033 -0.00044 -0.00043
Br12 -0.00065 0.00061 0.00010
Br13 0.00206 0.00021 0.00349
Br14 0.00034 0.00041 0.00009
Br15 0.00094 -0.00150 -0.00050
Br16 0.00204 0.00150 -0.00040
Br17 -0.00023 -0.00011 0.00029
Br18 -0.06799 -0.07888 -0.00098
Br19 0.00125 -0.00049 -0.00145
Br20 -0.00121 0.00071 0.00027
Br21 0.00157 0.00284 0.00067
Br22 0.00090 -0.00009 0.00295
Br23 -0.00120 -0.00031 0.00172
Br24 0.00130 -0.00163 0.00002
Br25 0.00150 -0.00052 0.00185
Br26 0.00031 0.00011 -0.00040
Br27 -0.00029 0.00074 -0.00048
Br28 -0.07459 0.08153 -0.00144
Br29 -0.00218 -0.00014 -0.00191
Br30 -0.00116 -0.00021 -0.00010
Br31 -0.00228 0.00062 0.00154
Br32 0.00151 -0.00140 -0.00133
Br33 0.00118 0.00156 0.00008
Br34 0.00093 0.00052 0.00195
Br35 -0.07406 -0.00119 0.08384
Br36 0.00095 -0.00126 -0.00039
Sn1 0.00098 0.00149 0.00055
Sn2 0.00082 -0.00013 -0.00163
Pb1 0.00148 0.00017 -0.00032

Ti3 moved by 0.00632 0.01360 0.00000; energy -139556.100818
Ti1 -0.00263 0.00537 -0.00052
Ti2 -0.00001 -0.00103 -0.00130
Ti3 -0.13026 -0.26938 -0.00010
Ti4 0.00101 0.00037 0.00078
Ti5 -0.00042 0.00207 0.00252
Ti6 0.00483 -0.00023 0.00003
Br1 -0.00027 0.00019 -0.00114
Br2 -0.00075 -0.00219 0.00016
Br3 -0.00063 0.00067 0.00000
Br4 0.00007 -0.00044 0.00023
Br5 0.03135 0.01398 0.03656
Br6 0.00227 -0.00191 -0.00103
Br7 0.00009 0.00004 -0.00052
Br8 -0.00139 0.00062 0.00109
Br9 -0.00154 -0.00370 0.00112
Br10 -0.00036 -0.00060 -0.00003
Br11 0.00133 -0.00014 -0.00171
Br12 0.00224 -0.00252 0.00005
Br13 0.00025 -0.00029 -0.00010
Br14 0.00022 -0.00020 0.00035
Br15 -0.00130 0.00099 -0.00016
Br16 0.00203 0.00087 -0.00071
Br17 -0.00061 -0.00023 -0.00032
Br18 0.10619 0.15804 0.00094
Br19 0.00086 -0.00056 -0.00082
Br20 -0.00083 0.00042 0.00073
Br21 -0.00067 -0.00014 0.00067
Br22 0.00087 -0.00100 0.00255
Br23 -0.00078 -0.00040 0.00096
Br24 0.00314 -0.00159 0.00048
Br25 0.00115 -0.00065 0.00141
Br26 -0.00093 -0.00092 0.00000
Br27 0.00010 0.00029 -0.00012
Br28 -0.04319 0.08055 -0.00089
Br29 -0.00094 0.00002 -0.00366
Br30 -0.00099 -0.00107 -0.00034
Br31 -0.00140 0.00073 0.00312
Br32 0.00174 -0.00155 -0.00155
Br33 0.00072 0.00080 0.00016
Br34 -0.00138 -0.00002 -0.00156
Br35 0.03315 0.01314 -0.03626
Br36 -0.00036 0.00052 -0.00032
Sn1 -0.00082 0.00298 -0.00292
Sn2 -0.00040 0.00600 -0.00129
Pb1 -0.00079 0.00213 0.00344

Ti3 moved by -0.00632 -0.01360 0.00000; energy -139556.100882
Ti1 0.00133 -0.00348 -0.00047
Ti2 -0.00186 -0.00103 0.00087
Ti3 0.11986 0.25951 0.00090
Ti4 -0.00179 0.00097 -0.00205
Ti5 0.00089 -0.00260 -0.00256
Ti6 -0.00297 0.00166 0.00141
Br1 -0.00087 0.00050 -0.00242
Br2 -0.00007 0.00037 0.00005
Br3 -0.00306 0.00309 0.00019
Br4 -0.00144 0.00192 0.00030
Br5 -0.03103 -0.01277 -0.03614
Br6 0.00041 -0.00079 0.00097
Br7 -0.00056 -0.00012 0.00010
Br8 0.00017 0.00041 -0.00079
Br9 -0.00059 0.00010 -0.00062
Br10 -0.00071 -0.00076 -0.00056
Br11 -0.00062 -0.00089 0.00061
Br12 -0.00169 0.00192 0.00011
Br13 0.00128 0.00078 0.00200
Br14 0.00075 0.00128 -0.00013
Br15 0.00134 -0.00184 -0.00065
Br16 0.00233 0.00237 -0.00009
Br17 0.00043 -0.00006 0.00124
Br18 -0.09864 -0.14837 -0.00103
Br19 -0.00019 -0.00006 0.00006
Br20 0.00066 0.00037 -0.00040
Br21 0.00080 0.00041 -0.00025
Br22 0.00084 0.00039 0.00258
Br23 -0.00129 -0.00016 0.00209
Br24 0.00127 -0.00090 -0.00064
Br25 0.00014 -0.00006 0.00051
Br26 -0.00023 -0.00071 -0.00048
Br27 0.00051 -0.00042 -0.00026
Br28 0.04427 -0.08093 0.00136
Br29 -0.00107 -0.00044 -0.00082
Br30 0.00008 0.00044 0.00000
Br31 -0.00138 0.00035 0.00060
Br32 0.00200 -0.00030 -0.00225
Br33 0.00119 0.00155 0.00009
Br34 0.00037 0.00016 0.00008
Br35 -0.03139 -0.01257 0.03550
Br36 0.00048 -0.00096 -0.00013
Sn1 0.00010 -0.00078 0.00318
Sn2 -0.00057 -0.00523 0.00083
Pb1 0.00051 -0.00227 -0.00292

Ti3 moved by 0.00632 0.00014 0.01360; energy -139556.100896
Ti1 0.00080 0.00251 -0.00076
Ti2 -0.00084 -0.00188 0.00490
Ti3 -0.11966 -0.00300 -0.25816
Ti4 -0.00238 0.00061 0.00361
Ti5 -0.00008 0.00239 0.00219
Ti6 0.00477 0.00005 -0.00012
Br1 -0.00085 0.00062 -0.00250
Br2 -0.00096 -0.00204 -0.00036
Br3 -0.00271 0.00191 0.00001
Br4 -0.00004 -0.00014 0.00030
Br5 0.09924 0.00378 0.14829
Br6 0.00209 -0.00252 0.00009
Br7 0.00166 -0.00006 -0.00233
Br8 -0.00188 0.00077 0.00151
Br9 -0.00101 -0.00133 0.00037
Br10 -0.00186 -0.00037 -0.00250
Br11 0.00135 -0.00080 -0.00131
Br12 0.00065 -0.00067 0.00016
Br13 0.00054 0.00027 -0.00027
Br14 0.00086 0.00120 -0.00008
Br15 -0.00073 0.00051 -0.00033
Br16 0.00207 0.00113 -0.00059
Br17 -0.00075 -0.00024 -0.00067
Br18 0.03051 0.03575 0.01216
Br19 -0.00010 -0.00040 0.00038
Br20 0.00172 0.00015 -0.00156
Br21 -0.00079 -0.00067 0.00012
Br22 0.00064 -0.00021 0.00237
Br23 -0.00082 -0.00063 0.00080
Br24 0.00220 0.00021 0.00008
Br25 0.00028 -0.00011 0.00079
Br26 -0.00004 -0.00035 -0.00051
Br27 0.00004 0.00028 -0.00034
Br28 0.03168 -0.03546 0.01334
Br29 -0.00115 -0.00096 -0.00296
Br30 -0.00093 -0.00155 0.00029
Br31 -0.00051 0.00113 0.00145
Br32 0.00166 -0.00069 -0.00168
Br33 0.00114 0.00145 -0.00003
Br34 -0.00124 0.00053 -0.00108
Br35 -0.04401 -0.00059 0.08094
Br36 0.00057 -0.00064 -0.00049
Sn1 -0.00084 -0.00202 0.00210
Sn2 0.00059 -0.00072 -0.00022
Pb1 -0.00087 0.00279 0.00257

Ti3 moved by -0.00632 -0.00014 -0.01360; energy -139556.100817
Ti1 -0.00208 -0.00068 -0.00024
Ti2 -0.00106 -0.00020 -0.00531
Ti3 0.12968 0.00373 0.26927
Ti4 0.00162 0.00073 -0.00493
Ti5 0.00052 -0.00300 -0.00222
Ti6 -0.00305 0.00138 0.00156
Br1 -0.00030 0.00006 -0.00107
Br2 0.00017 0.00025 0.00056
Br3 -0.00096 0.00183 0.00020
Br4 -0.00134 0.00164 0.00023
Br5 -0.10659 -0.00353 -0.15758
Br6 0.00060 -0.00021 -0.00011
Br7 -0.00215 -0.00003 0.00195
Br8 0.00071 0.00025 -0.00125
Br9 -0.00111 -0.00226 0.00013
Br10 0.00080 -0.00100 0.00191
Br11 -0.00064 -0.00021 0.00020
Br12 -0.00013 0.00011 0.00000
Br13 0.00103 0.00022 0.00220
Br14 0.00011 -0.00013 0.00030
Br15 0.00082 -0.00139 -0.00049
Br16 0.00230 0.00210 -0.00020
Br17 0.00057 -0.00005 0.00160
Br18 -0.03063 -0.03589 -0.01302
Br19 0.00077 -0.00022 -0.00113
Br20 -0.00188 0.00064 0.00187
Br21 0.00097 0.00097 0.00028
Br22 0.00107 -0.00039 0.00277
Br23 -0.00125 0.00006 0.00227
Br24 0.00220 -0.00274 -0.00026
Br25 0.00101 -0.00060 0.00112
Br26 -0.00112 -0.00128 0.00003
Br27 0.00056 -0.00041 -0.00006
Br28 -0.03316 0.03598 -0.01359
Br29 -0.00087 0.00056 -0.00147
Br30 0.00004 0.00098 -0.00062
Br31 -0.00228 -0.00006 0.00225
Br32 0.00208 -0.00118 -0.00212
Br33 0.00078 0.00092 0.00027
Br34 0.00029 -0.00041 -0.00037
Br35 0.04323 0.00042 -0.08078
Br36 -0.00047 0.00020 0.00005
Sn1 0.00012 0.00425 -0.00181
Sn2 -0.00158 0.00151 -0.00026
Pb1 0.00056 -0.00292 -0.00213

Ti4 moved by 0.01500 0.00000 0.00000; energy -139556.100841
Ti1 -0.00187 0.00105 -0.00072
Ti2 0.00539 -0.00263 -0.00158
Ti3 0.00307 0.00024 -0.00323
Ti4 -0.29327 -0.00042 0.00065
Ti5 -0.00079 -0.00001 0.00024
Ti6 0.00006 -0.00050 0.00014
Br1 0.00019 0.00048 -0.00199
Br2 0.00029 -0.00087 0.00019
Br3 -0.00177 0.00246 -0.00023
Br4 -0.00054 0.00056 0.00022
Br5 0.00094 0.00031 0.00125
Br6 0.00148 0.00058 -0.00008
Br7 0.06790 -0.00115 -0.07908
Br8 -0.00077 0.00036 0.00049
Br9 0.00065 -0.00238 0.00105
Br10 -0.00147 -0.00076 -0.00139
Br11 0.00050 -0.00056 -0.00072
Br12 0.00041 -0.00050 0.00012
Br13 0.07300 0.00040 0.08147
Br14 0.00062 0.00077 0.00009
Br15 -0.00017 -0.00006 -0.00044
Br16 0.00303 0.00228 -0.00038
Br17 0.00052 -0.00008 0.00030
Br18 -0.00082 -0.00120 -0.00028
Br19 0.00107 -0.00027 -0.00030
Br20 -0.00156 0.00087 0.00280
Br21 0.00065 0.00091 -0.00006
Br22 0.00123 -0.00073 0.00313
Br23 -0.00221 -0.00007 0.00217
Br24 0.00316 -0.00090 0.00004
Br25 0.00085 -0.00043 0.00123
Br26 0.07415 0.08448 -0.00200
Br27 -0.00122 0.00266 0.00025
Br28 -0.00150 0.00133 0.00008
Br29 -0.00218 -0.00002 -0.00298
Br30 0.00019 -0.00046 -0.00009
Br31 -0.00124 0.00055 0.00171
Br32 0.00172 -0.00070 -0.00152
Br33 0.00008 0.00019 0.00002
Br34 0.00061 0.00041 -0.00064
Br35 -0.00062 -0.00015 0.00205
Br36 0.07078 -0.08271 -0.00111
Sn1 -0.00175 0.00062 0.00038
Sn2 -0.00164 0.00003 -0.00169
Pb1 0.00287 -0.00398 0.00043

Ti4 moved by -0.01500 0.00000 0.00000; energy -139556.100853
Ti1 0.00062 0.00081 -0.00027
Ti2 -0.00727 0.00051 0.00120
Ti3 -0.00327 0.00009 0.00413
Ti4 0.29247 0.00151 -0.00156
Ti5 0.00123 -0.00056 -0.00025
Ti6 0.00173 0.00193 0.00130
Br1 -0.00134 0.00020 -0.00159
Br2 -0.00113 -0.00096 0.00004
Br3 -0.00191 0.00129 0.00044
Br4 -0.00083 0.00093 0.00031
Br5 -0.00086 0.00023 -0.00056
Br6 0.00123 -0.00332 0.00006
Br7 -0.06970 0.00112 0.08209
Br8 -0.00043 0.00066 -0.00021
Br9 -0.00276 -0.00122 -0.00054
Br10 0.00039 -0.00060 0.00077
Br11 0.00022 -0.00047 -0.00039
Br12 0.00012 -0.00007 0.00004
Br13 -0.07300 0.00010 -0.08317
Br14 0.00036 0.00031 0.00013
Br15 0.00024 -0.00080 -0.00038
Br16 0.00133 0.00097 -0.00041
Br17 -0.00070 -0.00019 0.00061
Br18 0.00097 0.00084 0.00009
Br19 -0.00040 -0.00033 -0.00044
Br20 0.00141 -0.00008 -0.00249
Br21 -0.00048 -0.00063 0.00046
Br22 0.00047 0.00013 0.00200
Br23 0.00014 -0.00050 0.00090
Br24 0.00124 -0.00160 -0.00024
Br25 0.00043 -0.00028 0.00068
Br26 -0.07375 -0.08244 0.00142
Br27 0.00181 -0.00276 -0.00064
Br28 0.00028 -0.00057 0.00035
Br29 0.00015 -0.00038 -0.00147
Br30 -0.00108 -0.00014 -0.00027
Br31 -0.00154 0.00055 0.00197
Br32 0.00202 -0.00116 -0.00229
Br33 0.00185 0.00218 0.00022
Br34 -0.00160 -0.00028 -0.00080
Br35 0.00212 0.00003 -0.00304
Br36 -0.06928 0.07877 0.00061
Sn1 0.00102 0.00157 -0.00009
Sn2 0.00065 0.00074 0.00123
Pb1 -0.00317 0.00386 0.00004

Ti4 moved by 0.00632 0.01360 0.00000; energy -139556.100821
Ti1 -0.00141 0.00317 0.00196
Ti2 0.00055 -0.00321 -0.00209
Ti3 0.00115 -0.00006 -0.00112
Ti4 -0.13004 -0.26933 0.00004
Ti5 -0.00049 0.00185 -0.00254
Ti6 -0.00076 -0.00031 -0.00086
Br1 -0.00064 0.00061 -0.00295
Br2 -0.00081 -0.00153 -0.00014
Br3 -0.00134 0.00047 0.00071
Br4 0.00003 -0.00040 0.00037
Br5 0.00045 0.00037 0.00076
Br6 0.00118 -0.00123 -0.00003
Br7 0.02768 0.01208 -0.03267
Br8 -0.00092 0.00046 0.00069
Br9 -0.00077 -0.00351 0.00074
Br10 -0.00055 -0.00068 -0.00029
Br11 -0.00012 -0.00059 0.00010
Br12 0.00101 -0.00156 0.00002
Br13 0.03149 0.01308 0.03547
Br14 0.00023 -0.00013 -0.00016
Br15 0.00007 -0.00049 -0.00041
Br16 0.00115 0.00099 -0.00043
Br17 0.00090 0.00035 0.00163
Br18 -0.00024 -0.00028 -0.00036
Br19 0.00145 0.00024 -0.00157
Br20 -0.00045 0.00069 0.00161
Br21 0.00078 0.00115 0.00003
Br22 0.00135 -0.00129 0.00342
Br23 -0.00264 -0.00086 0.00206
Br24 0.00323 -0.00174 -0.00055
Br25 0.00018 -0.00041 0.00034
Br26 0.11000 0.15744 -0.00300
Br27 -0.00018 0.00195 0.00065
Br28 -0.00099 0.00105 0.00032
Br29 -0.00270 -0.00077 -0.00284
Br30 -0.00085 -0.00089 0.00003
Br31 -0.00107 0.00034 0.00110
Br32 0.00179 -0.00141 -0.00152
Br33 0.00147 0.00167 0.00031
Br34 0.00119 0.00034 -0.00011
Br35 0.00021 -0.00060 0.00056
Br36 -0.04290 0.08289 -0.00008
Sn1 -0.00089 0.00307 0.00308
Sn2 -0.00165 0.00562 -0.00264
Pb1 0.00484 0.00141 0.00032

Ti4 moved by -0.00632 -0.01360 0.00000; energy -139556.100875
Ti1 0.00018 -0.00127 -0.00297
Ti2 -0.00242 0.00109 0.00169
Ti3 -0.00135 0.00040 0.00202
Ti4 0.11844 0.26096 -0.00095
Ti5 0.00096 -0.00238 0.00256
Ti6 0.00254 0.00172 0.00227
Br1 -0.00050 0.00006 -0.00065
Br2 -0.00004 -0.00032 0.00035
Br3 -0.00233 0.00326 -0.00051
Br4 -0.00140 0.00188 0.00016
Br5 -0.00037 0.00016 -0.00006
Br6 0.00151 -0.00145 0.00000
Br7 -0.02779 -0.01154 0.03234
Br8 -0.00029 0.00056 -0.00041
Br9 -0.00133 -0.00011 -0.00022
Br10 -0.00053 -0.00069 -0.00032
Br11 0.00084 -0.00044 -0.00122
Br12 -0.00048 0.00099 0.00014
Br13 -0.02960 -0.01193 -0.03370
Br14 0.00074 0.00121 0.00037
Br15 -0.00001 -0.00037 -0.00041
Br16 0.00321 0.00226 -0.00037
Br17 -0.00110 -0.00064 -0.00074
Br18 0.00038 -0.00008 0.00016
Br19 -0.00081 -0.00085 0.00085
Br20 0.00029 0.00009 -0.00130
Br21 -0.00061 -0.00086 0.00037
Br22 0.00037 0.00066 0.00172
Br23 0.00054 0.00029 0.00101
Br24 0.00119 -0.00075 0.00034
Br25 0.00110 -0.00030 0.00157
Br26 -0.10345 -0.14920 0.00228
Br27 0.00075 -0.00204 -0.00104
Br28 -0.00022 -0.00029 0.00012
Br29 0.00065 0.00037 -0.00161
Br30 -0.00005 0.00026 -0.00038
Br31 -0.00171 0.00076 0.00258
Br32 0.00195 -0.00046 -0.00228
Br33 0.00045 0.00069 -0.00006
Br34 -0.00216 -0.00020 -0.00132
Br35 0.00127 0.00049 -0.00154
Br36 0.04544 -0.08475 -0.00040
Sn1 0.00016 -0.00087 -0.00275
Sn2 0.00065 -0.00480 0.00215
Pb1 -0.00507 -0.00160 0.00016

Ti4 moved by 0.00632 0.00014 0.01360; energy -139556.100897
Ti1 -0.00107 0.00357 0.00159
Ti2 0.00051 -0.00301 -0.00212
Ti3 0.00445 0.00010 0.00169
Ti4 -0.11732 -0.00245 -0.25786
Ti5 -0.00045 -0.00290 0.00219
Ti6 0.00020 -0.00115 0.00527
Br1 -0.00071 -0.00031 -0.00248
Br2 -0.00077 -0.00202 0.00053
Br3 -0.00184 0.00281 -0.00005
Br4 -0.00121 0.00147 0.00018
Br5 -0.00113 0.00026 -0.00105
Br6 0.00119 -0.00053 -0.00262
Br7 -0.04504 0.00075 0.08531
Br8 0.00054 0.00069 -0.00171
Br9 0.00126 -0.00221 0.00083
Br10 -0.00007 -0.00050 0.00014
Br11 0.00109 -0.00044 -0.00169
Br12 0.00091 -0.00122 0.00005
Br13 0.10137 0.00071 0.14688
Br14 0.00026 0.00003 -0.00003
Br15 -0.00038 0.00018 -0.00061
Br16 0.00251 0.00188 -0.00026
Br17 -0.00052 0.00008 -0.00018
Br18 -0.00111 -0.00139 -0.00046
Br19 0.00150 -0.00046 -0.00105
Br20 -0.00049 0.00126 0.00202
Br21 0.00079 0.00109 -0.00016
Br22 0.00136 -0.00041 0.00321
Br23 -0.00159 0.00019 0.00229
Br24 0.00303 -0.00234 0.00031
Br25 0.00008 -0.00047 0.00003
Br26 0.02952 0.03366 0.01124
Br27 -0.00008 0.00139 0.00012
Br28 -0.00190 0.00165 -0.00019
Br29 -0.00131 -0.00043 -0.00192
Br30 0.00057 0.00091 0.00027
Br31 -0.00095 0.00031 0.00091
Br32 0.00206 -0.00068 -0.00178
Br33 0.00100 0.00126 0.00012
Br34 -0.00134 0.00017 -0.00234
Br35 -0.00005 -0.00007 0.00037
Br36 0.02777 -0.03242 0.01144
Sn1 -0.00107 0.00376 0.00246
Sn2 -0.00259 -0.00106 -0.00136
Pb1 0.00102 -0.00170 0.00047

Ti4 moved by -0.00632 -0.00014 -0.01360; energy -139556.100853
Ti1 -0.00018 -0.00176 -0.00259
Ti2 -0.00240 0.00090 0.00173
Ti3 -0.00472 0.00024 -0.00073
Ti4 0.12737 0.00366 0.26609
Ti5 0.00085 0.00230 -0.00223
Ti6 0.00161 0.00262 -0.00388
Br1 -0.00043 0.00099 -0.00107
Br2 -0.00006 0.00022 -0.00031
Br3 -0.00183 0.00092 0.00025
Br4 -0.00016 0.00002 0.00035
Br5 0.00120 0.00028 0.00173
Br6 0.00157 -0.00224 0.00259
Br7 0.04210 -0.00080 -0.08425
Br8 -0.00176 0.00034 0.00201
Br9 -0.00340 -0.00140 -0.00033
Br10 -0.00101 -0.00087 -0.00074
Br11 -0.00037 -0.00059 0.00058
Br12 -0.00038 0.00066 0.00011
Br13 -0.10742 -0.00016 -0.15462
Br14 0.00071 0.00105 0.00025
Br15 0.00046 -0.00106 -0.00020
Br16 0.00184 0.00137 -0.00054
Br17 0.00035 -0.00037 0.00113
Br18 0.00128 0.00105 0.00028
Br19 -0.00084 -0.00013 0.00031
Br20 0.00035 -0.00047 -0.00172
Br21 -0.00064 -0.00083 0.00057
Br22 0.00034 -0.00018 0.00191
Br23 -0.00049 -0.00076 0.00078
Br24 0.00139 -0.00018 -0.00050
Br25 0.00120 -0.00024 0.00189
Br26 -0.03103 -0.03517 -0.01237
Br27 0.00068 -0.00149 -0.00050
Br28 0.00071 -0.00091 0.00062
Br29 -0.00071 0.00004 -0.00254
Br30 -0.00144 -0.00148 -0.00062
Br31 -0.00184 0.00079 0.00278
Br32 0.00169 -0.00119 -0.00204
Br33 0.00092 0.00111 0.00012
Br34 0.00035 -0.00005 0.00091
Br35 0.00158 -0.00005 -0.00141
Br36 -0.02804 0.03190 -0.01251
Sn1 0.00032 -0.00155 -0.00220
Sn2 0.00163 0.00185 0.00093
Pb1 -0.00133 0.00158 -0.00001

Ti5 moved by 0.01500 0.00000 0.00000; energy -139556.100846
Ti1 0.00256 0.00077 0.00315
Ti2 0.00544 0.00045 0.00128
Ti3 -0.00139 0.00004 0.00073
Ti4 -0.00141 0.00034 -0.00089
Ti5 -0.29328 -0.00030 -0.00123
Ti6 0.00012 0.00128 0.00200
Br1 -0.00170 0.00006 -0.00244
Br2 -0.00128 -0.00182 0.00025
Br3 -0.00147 0.00130 0.00056
Br4 0.07384 -0.08398 0.00214
Br5 0.00076 0.00022 0.00025
Br6 0.00148 -0.00157 0.00001
Br7 0.00039 -0.00011 -0.00004
Br8 -0.00003 0.00076 -0.00065
Br9 -0.00111 -0.00217 0.00005
Br10 -0.00206 -0.00116 -0.00299
Br11 0.07384 -0.00012 -0.08165
Br12 -0.00066 0.00079 0.00025
Br13 0.00092 0.00030 0.00114
Br14 0.00028 -0.00157 0.00019
Br15 0.00110 -0.00051 -0.00075
Br16 0.00331 0.00126 -0.00048
Br17 0.06775 0.00116 0.07905
Br18 0.00023 0.00003 -0.00014
Br19 0.00122 -0.00034 -0.00124
Br20 -0.00098 0.00048 0.00122
Br21 -0.00008 -0.00021 0.00035
Br22 0.00087 0.00002 0.00192
Br23 -0.00019 -0.00045 0.00180
Br24 0.00289 -0.00198 -0.00009
Br25 -0.00075 -0.00029 -0.00161
Br26 -0.00042 -0.00061 -0.00019
Br27 -0.00064 0.00099 -0.00010
Br28 0.00007 0.00028 0.00015
Br29 -0.00090 -0.00019 -0.00211
Br30 0.07034 0.08240 0.00116
Br31 -0.00246 0.00032 0.00259
Br32 0.00366 -0.00171 -0.00136
Br33 -0.00052 -0.00150 -0.00030
Br34 -0.00076 0.00009 -0.00113
Br35 0.00098 0.00002 -0.00081
Br36 0.00067 -0.00007 -0.00031
Sn1 0.00270 0.00501 0.00002
Sn2 -0.00175 0.00179 0.00028
Pb1 -0.00162 0.00050 -0.00003

Ti5 moved by -0.01500 0.00000 0.00000; energy -139556.100839
Ti1 -0.00380 0.00109 -0.00411
Ti2 -0.00732 -0.00250 -0.00172
Ti3 0.00118 0.00030 0.00020
Ti4 0.00061 0.00100 -0.00040
Ti5 0.29367 0.00004 0.00076
Ti6 0.00168 0.00015 -0.00056
Br1 0.00056 0.00062 -0.00113
Br2 0.00045 -0.00001 -0.00004
Br3 -0.00221 0.00244 -0.00036
Br4 -0.07366 0.08181 -0.00150
Br5 -0.00068 0.00030 0.00043
Br6 0.00119 -0.00113 -0.00004
Br7 -0.00086 0.00002 -0.00037
Br8 -0.00118 0.00027 0.00093
Br9 -0.00100 -0.00141 0.00045
Br10 0.00101 -0.00020 0.00241
Br11 -0.07472 -0.00095 0.08424
Br12 0.00119 -0.00135 -0.00010
Br13 0.00065 0.00019 0.00080
Br14 0.00071 0.00269 0.00003
Br15 -0.00103 -0.00035 -0.00007
Br16 0.00105 0.00199 -0.00030
Br17 -0.06923 -0.00152 -0.08153
Br18 -0.00007 -0.00038 -0.00005
Br19 -0.00055 -0.00028 0.00049
Br20 0.00081 0.00030 -0.00088
Br21 0.00025 0.00048 0.00005
Br22 0.00085 -0.00062 0.00321
Br23 -0.00188 -0.00011 0.00127
Br24 0.00151 -0.00051 -0.00010
Br25 0.00201 -0.00041 0.00349
Br26 -0.00074 -0.00101 -0.00029
Br27 0.00125 -0.00113 -0.00028
Br28 -0.00129 0.00047 0.00027
Br29 -0.00112 -0.00021 -0.00233
Br30 -0.06986 -0.07952 -0.00144
Br31 -0.00032 0.00078 0.00110
Br32 0.00008 -0.00015 -0.00247
Br33 0.00241 0.00384 0.00054
Br34 -0.00023 0.00004 -0.00033
Br35 0.00053 -0.00014 -0.00021
Br36 -0.00056 -0.00039 -0.00012
Sn1 -0.00345 -0.00286 0.00028
Sn2 0.00075 -0.00101 -0.00073
Pb1 0.00134 -0.00065 0.00051

Ti5 moved by 0.00632 0.01360 0.00000; energy -139556.100819
Ti1 0.00082 0.00067 0.00109
Ti2 0.00301 -0.00189 -0.00089
Ti3 -0.00039 0.00233 0.00315
Ti4 -0.00057 0.00253 -0.00351
Ti5 -0.12874 -0.26958 -0.00045
Ti6 0.00111 0.00580 -0.00020
Br1 0.00006 -0.00039 -0.00171
Br2 -0.00079 -0.00107 0.00033
Br3 -0.00205 0.00207 0.00035
Br4 -0.04343 0.08233 -0.00097
Br5 -0.00048 0.00075 -0.00097
Br6 0.00158 -0.00213 -0.00030
Br7 -0.00070 0.00040 0.00119
Br8 -0.00089 0.00039 0.00053
Br9 -0.00129 -0.00200 0.00034
Br10 -0.00144 -0.00078 -0.00112
Br11 0.03234 0.01269 -0.03582
Br12 -0.00017 0.00047 -0.00002
Br13 0.00144 0.00020 0.00184
Br14 0.00083 -0.00096 0.00016
Br15 0.00176 -0.00213 -0.00067
Br16 0.00201 0.00086 -0.00111
Br17 0.03033 0.01304 0.03571
Br18 -0.00056 -0.00129 -0.00019
Br19 0.00070 -0.00023 -0.00075
Br20 -0.00088 0.00045 0.00112
Br21 -0.00128 -0.00209 0.00051
Br22 0.00089 -0.00018 0.00302
Br23 -0.00037 -0.00015 0.00049
Br24 0.00393 -0.00263 -0.00005
Br25 0.00005 -0.00082 -0.00017
Br26 -0.00116 -0.00178 -0.00010
Br27 -0.00101 0.00132 0.00008
Br28 0.00036 -0.00032 -0.00009
Br29 -0.00113 -0.00038 -0.00272
Br30 0.10663 0.15716 0.00165
Br31 -0.00075 -0.00018 0.00182
Br32 0.00100 -0.00103 -0.00189
Br33 0.00013 0.00085 0.00060
Br34 -0.00035 -0.00009 -0.00047
Br35 0.00140 -0.00003 -0.00139
Br36 0.00097 -0.00069 -0.00007
Sn1 -0.00281 0.00579 0.00003
Sn2 0.00063 0.00044 -0.00133
Pb1 -0.00076 0.00227 0.00293

Ti5 moved by -0.00632 -0.01360 0.00000; energy -139556.100892
Ti1 -0.00206 0.00120 -0.00204
Ti2 -0.00482 -0.00020 0.00048
Ti3 0.00017 -0.00199 -0.00218
Ti4 -0.00023 -0.00118 0.00218
Ti5 0.11880 0.25894 0.00020
Ti6 0.00071 -0.00436 0.00164
Br1 -0.00119 0.00106 -0.00186
Br2 -0.00005 -0.00076 -0.00011
Br3 -0.00162 0.00167 -0.00013
Br4 0.04441 -0.08207 0.00156
Br5 0.00055 -0.00023 0.00162
Br6 0.00109 -0.00058 0.00027
Br7 0.00023 -0.00049 -0.00156
Br8 -0.00031 0.00065 -0.00025
Br9 -0.00082 -0.00158 0.00017
Br10 0.00035 -0.00059 0.00050
Br11 -0.03133 -0.01305 0.03491
Br12 0.00071 -0.00104 0.00017
Br13 0.00014 0.00029 0.00011
Br14 0.00016 0.00206 0.00006
Br15 -0.00169 0.00127 -0.00015
Br16 0.00234 0.00235 0.00032
Br17 -0.03023 -0.01267 -0.03500
Br18 0.00071 0.00093 0.00000
Br19 -0.00002 -0.00039 -0.00001
Br20 0.00069 0.00034 -0.00078
Br21 0.00143 0.00236 -0.00012
Br22 0.00082 -0.00042 0.00212
Br23 -0.00172 -0.00042 0.00260
Br24 0.00050 0.00011 -0.00014
Br25 0.00119 0.00011 0.00204
Br26 0.00000 0.00015 -0.00037
Br27 0.00158 -0.00142 -0.00045
Br28 -0.00157 0.00107 0.00049
Br29 -0.00089 -0.00002 -0.00172
Br30 -0.10006 -0.14781 -0.00185
Br31 -0.00203 0.00127 0.00187
Br32 0.00274 -0.00083 -0.00192
Br33 0.00174 0.00150 -0.00034
Br34 -0.00065 0.00022 -0.00100
Br35 0.00012 -0.00008 0.00036
Br36 -0.00085 0.00023 -0.00035
Sn1 0.00204 -0.00357 0.00027
Sn2 -0.00161 0.00035 0.00085
Pb1 0.00051 -0.00238 -0.00248

Ti5 moved by 0.00632 0.00014 0.01360; energy -139556.100889
Ti1 -0.00254 0.00088 0.00385
Ti2 0.00294 -0.00174 -0.00106
Ti3 -0.00073 0.00272 0.00279
Ti4 -0.00060 -0.00208 0.00135
Ti5 -0.11918 -0.00286 -0.25899
Ti6 0.00185 -0.00036 0.00080
Br1 -0.00096 0.00056 -0.00158
Br2 0.00010 -0.00046 -0.00020
Br3 -0.00198 0.00223 -0.00053
Br4 0.03121 -0.03515 0.01305
Br5 -0.00054 0.00009 -0.00043
Br6 0.00159 -0.00191 -0.00014
Br7 0.00073 0.00010 -0.00073
Br8 -0.00078 0.00057 0.00047
Br9 -0.00102 -0.00178 -0.00042
Br10 -0.00131 -0.00023 -0.00061
Br11 -0.04430 -0.00055 0.08119
Br12 0.00073 -0.00068 -0.00014
Br13 0.00019 0.00036 -0.00003
Br14 0.00046 -0.00033 -0.00168
Br15 -0.00071 0.00013 -0.00040
Br16 0.00222 0.00015 -0.00016
Br17 0.09801 0.00169 0.14859
Br18 -0.00045 -0.00096 -0.00017
Br19 0.00225 -0.00036 -0.00253
Br20 -0.00136 0.00064 0.00155
Br21 0.00024 0.00039 0.00028
Br22 0.00039 0.00054 0.00068
Br23 -0.00019 -0.00119 0.00102
Br24 0.00246 -0.00152 0.00006
Br25 0.00029 -0.00031 -0.00032
Br26 0.00003 0.00002 -0.00028
Br27 -0.00049 0.00087 -0.00011
Br28 0.00035 -0.00076 0.00056
Br29 -0.00118 -0.00052 -0.00294
Br30 0.03081 0.03625 0.01246
Br31 -0.00196 0.00015 0.00267
Br32 0.00306 -0.00103 -0.00308
Br33 0.00008 0.00037 0.00005
Br34 -0.00077 0.00009 -0.00114
Br35 0.00151 -0.00010 -0.00168
Br36 -0.00037 0.00101 0.00013
Sn1 0.00101 0.00262 0.00011
Sn2 -0.00042 -0.00066 0.00532
Pb1 -0.00069 0.00310 0.00233

Ti5 moved by -0.00632 -0.00014 -0.01360; energy -139556.100819
Ti1 0.00133 0.00098 -0.00486
Ti2 -0.00489 -0.00034 0.00065
Ti3 0.00048 -0.00236 -0.00190
Ti4 -0.00020 0.00346 -0.00266
Ti5 0.12980 0.00246 0.26917
Ti6 -0.00006 0.00181 0.00062
Br1 -0.00017 0.00011 -0.00199
Br2 -0.00094 -0.00138 0.00041
Br3 -0.00170 0.00152 0.00072
Br4 -0.03285 0.03640 -0.01320
Br5 0.00062 0.00045 0.00115
Br6 0.00108 -0.00078 0.00011
Br7 -0.00121 -0.00021 0.00032
Br8 -0.00042 0.00045 -0.00018
Br9 -0.00109 -0.00179 0.00093
Br10 0.00028 -0.00115 0.00002
Br11 0.04271 -0.00050 -0.08114
Br12 -0.00021 0.00011 0.00030
Br13 0.00138 0.00013 0.00198
Br14 0.00056 0.00146 0.00190
Br15 0.00079 -0.00100 -0.00042
Br16 0.00213 0.00312 -0.00062
Br17 -0.10556 -0.00214 -0.15768
Br18 0.00060 0.00061 -0.00002
Br19 -0.00161 -0.00025 0.00181
Br20 0.00122 0.00014 -0.00125
Br21 -0.00008 -0.00011 0.00012
Br22 0.00134 -0.00114 0.00446
Br23 -0.00189 0.00065 0.00204
Br24 0.00193 -0.00097 -0.00026
Br25 0.00098 -0.00040 0.00222
Br26 -0.00119 -0.00166 -0.00020
Br27 0.00111 -0.00101 -0.00028
Br28 -0.00155 0.00149 -0.00013
Br29 -0.00083 0.00013 -0.00150
Br30 -0.03196 -0.03660 -0.01349
Br31 -0.00082 0.00095 0.00103
Br32 0.00069 -0.00083 -0.00075
Br33 0.00186 0.00201 0.00020
Br34 -0.00021 0.00004 -0.00030
Br35 0.00000 -0.00002 0.00067
Br36 0.00048 -0.00149 -0.00056
Sn1 -0.00176 -0.00046 0.00017
Sn2 -0.00059 0.00143 -0.00578
Pb1 0.00041 -0.00330 -0.00186

Ti6 moved by 0.01500 0.00000 0.00000; energy -139556.100863
Ti1 -0.00155 0.00043 -0.00193
Ti2 -0.00219 -0.00127 -0.00002
Ti3 0.00627 0.00148 0.00182
Ti4 -0.00124 -0.00076 -0.00102
Ti5 -0.00056 0.00030 0.00140
Ti6 -0.29165 0.00101 0.00165
Br1 -0.00196 0.00046 -0.00234
Br2 0.00067 -0.00085 0.00040
Br3 -0.00168 0.00168 0.00014
Br4 0.00033 0.00070 -0.00001
Br5 -0.00144 -0.00023 -0.00231
Br6 0.00170 -0.00195 0.00050
Br7 -0.00032 -0.00020 0.00005
Br8 0.07176 -0.00032 -0.08399
Br9 -0.00012 -0.00208 0.00034
Br10 0.00020 -0.00062 -0.00030
Br11 0.00099 -0.00029 -0.00140
Br12 0.00014 -0.00001 -0.00007
Br13 0.00181 0.00054 0.00094
Br14 -0.00087 -0.00004 0.00021
Br15 0.07039 -0.08045 -0.00077
Br16 0.00213 0.00120 -0.00061
Br17 -0.00039 -0.00012 -0.00003
Br18 -0.00135 -0.00278 -0.00053
Br19 0.00007 -0.00034 0.00010
Br20 0.00009 0.00045 -0.00007
Br21 0.07127 0.08048 -0.00008
Br22 0.00100 -0.00033 0.00277
Br23 0.00080 -0.00107 0.00232
Br24 0.00126 0.00050 0.00087
Br25 0.00130 -0.00065 0.00184
Br26 0.00006 0.00003 -0.00052
Br27 0.00102 -0.00004 -0.00025
Br28 -0.00163 0.00151 0.00027
Br29 -0.00100 0.00026 -0.00294
Br30 -0.00060 -0.00066 -0.00003
Br31 -0.00236 0.00159 0.00362
Br32 0.00279 -0.00106 -0.00159
Br33 0.00113 0.00144 0.00005
Br34 0.07102 -0.00007 0.08249
Br35 -0.00022 0.00000 0.00059
Br36 -0.00022 0.00025 -0.00026
Sn1 0.00632 -0.00036 -0.00132
Sn2 -0.00183 0.00075 -0.00067
Pb1 -0.00135 0.00145 0.00067

Ti6 moved by -0.01500 0.00000 0.00000; energy -139556.100836
Ti1 0.00029 0.00142 0.00094
Ti2 0.00031 -0.00081 -0.00039
Ti3 -0.00649 -0.00119 -0.00085
Ti4 0.00044 0.00210 -0.00027
Ti5 0.00099 -0.00086 -0.00141
Ti6 0.29346 0.00051 -0.00026
Br1 0.00082 0.00022 -0.00122
Br2 -0.00150 -0.00097 -0.00019
Br3 -0.00199 0.00206 0.00006
Br4 -0.00170 0.00077 0.00054
Br5 0.00150 0.00077 0.00297
Br6 0.00098 -0.00075 -0.00053
Br7 -0.00015 0.00012 -0.00046
Br8 -0.07155 0.00132 0.08071
Br9 -0.00199 -0.00151 0.00016
Br10 -0.00127 -0.00073 -0.00029
Br11 -0.00027 -0.00075 0.00028
Br12 0.00040 -0.00056 0.00023
Br13 -0.00024 -0.00005 0.00099
Br14 0.00184 0.00111 0.00001
Br15 -0.07172 0.08312 -0.00006
Br16 0.00224 0.00204 -0.00018
Br17 0.00021 -0.00017 0.00095
Br18 0.00151 0.00245 0.00034
Br19 0.00059 -0.00028 -0.00084
Br20 -0.00026 0.00033 0.00040
Br21 -0.07256 -0.08379 0.00050
Br22 0.00071 -0.00028 0.00235
Br23 -0.00287 0.00050 0.00077
Br24 0.00316 -0.00302 -0.00106
Br25 -0.00002 -0.00006 0.00007
Br26 -0.00121 -0.00166 0.00004
Br27 -0.00041 -0.00007 -0.00012
Br28 0.00041 -0.00073 0.00016
Br29 -0.00103 -0.00067 -0.00151
Br30 -0.00029 0.00005 -0.00032
Br31 -0.00045 -0.00049 0.00010
Br32 0.00095 -0.00081 -0.00222
Br33 0.00078 0.00092 0.00019
Br34 -0.07058 0.00020 -0.08040
Br35 0.00174 -0.00011 -0.00163
Br36 0.00033 -0.00070 -0.00018
Sn1 -0.00705 0.00259 0.00158
Sn2 0.00085 0.00002 0.00021
Pb1 0.00108 -0.00161 -0.00019

Ti6 moved by 0.00632 0.01360 0.00000; energy -139556.100910
Ti1 -0.00153 0.00563 -0.00248
Ti2 -0.00128 0.00105 0.00245
Ti3 0.00392 -0.00086 -0.00026
Ti4 -0.00185 -0.00043 -0.00216
Ti5 0.00039 0.00480 -0.00078
Ti6 -0.11679 -0.25809 0.00089
Br1 -0.00107 0.00079 -0.00192
Br2 -0.00127 -0.00261 0.00020
Br3 -0.00139 0.00097 -0.00015
Br4 0.00106 -0.00100 0.00008
Br5 -0.00085 0.00016 -0.00051
Br6 0.00124 -0.00124 0.00022
Br7 -0.00056 -0.00009 0.00041
Br8 0.02876 0.01256 -0.03405
Br9 -0.00128 -0.00255 -0.00041
Br10 -0.00096 -0.00020 -0.00147
Br11 0.00007 -0.00064 -0.00021
Br12 0.00152 -0.00237 0.00020
Br13 0.00234 0.00050 0.00151
Br14 0.00084 0.00076 0.00053
Br15 -0.04516 0.08349 -0.00060
Br16 0.00202 0.00142 -0.00029
Br17 0.00003 -0.00027 0.00066
Br18 -0.00068 -0.00037 0.00035
Br19 -0.00006 -0.00046 0.00024
Br20 0.00055 0.00040 -0.00074
Br21 0.10083 0.14665 -0.00042
Br22 0.00068 -0.00050 0.00202
Br23 -0.00199 -0.00041 0.00144
Br24 0.00296 0.00087 0.00183
Br25 0.00149 -0.00072 0.00201
Br26 0.00007 0.00012 -0.00043
Br27 0.00140 -0.00073 -0.00047
Br28 -0.00200 0.00180 0.00043
Br29 -0.00093 -0.00011 -0.00166
Br30 -0.00179 -0.00263 0.00009
Br31 -0.00146 0.00132 0.00307
Br32 0.00266 -0.00071 -0.00294
Br33 0.00034 0.00018 0.00001
Br34 0.02943 0.01225 0.03381
Br35 -0.00009 0.00000 0.00045
Br36 0.00003 -0.00018 -0.00021
Sn1 0.00070 -0.00133 -0.00225
Sn2 -0.00120 0.00273 0.00246
Pb1 0.00084 0.00007 -0.00095

Ti6 moved by -0.00632 -0.01360 0.00000; energy -139556.100813
Ti1 0.00029 -0.00382 0.00153
Ti2 -0.00060 -0.00315 -0.00290
Ti3 -0.00422 0.00119 0.00119
Ti4 0.00107 0.00179 0.00089
Ti5 0.00002 -0.00537 0.00077
Ti6 0.12922 0.26929 0.00048
Br1 -0.00008 -0.00011 -0.00165
Br2 0.00043 0.00081 -0.00001
Br3 -0.00229 0.00278 0.00035
Br4 -0.00243 0.00247 0.00046
Br5 0.00094 0.00038 0.00121
Br6 0.00143 -0.00145 -0.00026
Br7 0.00009 0.00000 -0.00083
Br8 -0.03031 -0.01218 0.03420
Br9 -0.00083 -0.00101 0.00092
Br10 -0.00011 -0.00115 0.00090
Br11 0.00066 -0.00040 -0.00091
Br12 -0.00100 0.00182 -0.00005
Br13 -0.00079 -0.00001 0.00041
Br14 0.00013 0.00032 -0.00032
Br15 0.04281 -0.08297 -0.00023
Br16 0.00235 0.00183 -0.00050
Br17 -0.00021 -0.00002 0.00027
Br18 0.00087 0.00003 -0.00056
Br19 0.00073 -0.00015 -0.00099
Br20 -0.00072 0.00039 0.00107
Br21 -0.10820 -0.15619 0.00088
Br22 0.00102 -0.00010 0.00311
Br23 -0.00008 -0.00015 0.00162
Br24 0.00147 -0.00340 -0.00201
Br25 -0.00022 0.00003 -0.00013
Br26 -0.00123 -0.00176 -0.00004
Br27 -0.00080 0.00062 0.00011
Br28 0.00082 -0.00106 -0.00001
Br29 -0.00110 -0.00030 -0.00279
Br30 0.00092 0.00204 -0.00044
Br31 -0.00133 -0.00022 0.00064
Br32 0.00110 -0.00115 -0.00089
Br33 0.00158 0.00218 0.00023
Br34 -0.03076 -0.01277 -0.03511
Br35 0.00163 -0.00011 -0.00149
Br36 0.00009 -0.00027 -0.00023
Sn1 -0.00143 0.00355 0.00253
Sn2 0.00018 -0.00200 -0.00289
Pb1 -0.00112 -0.00025 0.00144

Ti6 moved by 0.00632 0.00014 0.01360; energy -139556.100846
Ti1 -0.00219 -0.00064 -0.00159
Ti2 -0.00162 0.00153 0.00211
Ti3 0.00395 -0.00059 -0.00043
Ti4 -0.00130 -0.00128 0.00404
Ti5 0.00106 -0.00145 0.00015
Ti6 -0.12672 -0.00199 -0.26785
Br1 -0.00018 0.00078 -0.00151
Br2 0.00123 -0.00031 0.00031
Br3 -0.00152 0.00117 -0.00009
Br4 -0.00142 0.00131 0.00025
Br5 -0.00081 0.00070 0.00007
Br6 0.00111 -0.00102 -0.00064
Br7 0.00097 0.00010 -0.00229
Br8 -0.04366 0.00082 0.08264
Br9 -0.00113 -0.00308 0.00062
Br10 -0.00105 -0.00092 -0.00105
Br11 0.00025 -0.00047 -0.00032
Br12 -0.00007 0.00031 0.00004
Br13 -0.00002 0.00026 -0.00077
Br14 0.00004 0.00037 0.00055
Br15 0.02917 -0.03372 0.01209
Br16 0.00209 0.00147 -0.00104
Br17 -0.00032 -0.00012 0.00007
Br18 -0.00080 -0.00100 -0.00019
Br19 0.00029 -0.00031 -0.00033
Br20 0.00071 0.00034 -0.00105
Br21 0.03107 0.03544 0.01307
Br22 0.00056 -0.00062 0.00184
Br23 0.00001 -0.00037 0.00037
Br24 0.00224 -0.00008 0.00062
Br25 0.00134 -0.00055 0.00194
Br26 0.00026 0.00025 -0.00058
Br27 0.00135 -0.00121 0.00025
Br28 -0.00151 0.00137 0.00027
Br29 -0.00132 0.00082 -0.00409
Br30 -0.00022 0.00007 -0.00009
Br31 -0.00072 0.00253 0.00399
Br32 0.00282 -0.00172 -0.00237
Br33 0.00045 0.00044 0.00006
Br34 0.10668 -0.00032 0.15523
Br35 -0.00060 0.00014 0.00088
Br36 -0.00031 0.00038 -0.00039
Sn1 0.00049 -0.00128 -0.00236
Sn2 -0.00084 0.00346 0.00170
Pb1 0.00018 -0.00101 0.00584

Ti6 moved by -0.00632 -0.00014 -0.01360; energy -139556.100882
Ti1 0.00091 0.00248 0.00058
Ti2 -0.00023 -0.00364 -0.00249
Ti3 -0.00409 0.00092 0.00135
Ti4 0.00048 0.00258 -0.00528
Ti5 -0.00062 0.00087 -0.00014
Ti6 0.11793 0.00355 0.25948
Br1 -0.00095 -0.00009 -0.00206
Br2 -0.00205 -0.00149 -0.00010
Br3 -0.00215 0.00257 0.00029
Br4 0.00005 0.00018 0.00028
Br5 0.00084 -0.00015 0.00060
Br6 0.00156 -0.00168 0.00063
Br7 -0.00143 -0.00018 0.00186
Br8 0.04489 0.00019 -0.08372
Br9 -0.00097 -0.00053 -0.00012
Br10 -0.00004 -0.00044 0.00042
Br11 0.00048 -0.00056 -0.00081
Br12 0.00060 -0.00088 0.00012
Br13 0.00158 0.00024 0.00267
Br14 0.00093 0.00071 -0.00033
Br15 -0.02874 0.03299 -0.01225
Br16 0.00227 0.00176 0.00024
Br17 0.00013 -0.00017 0.00084
Br18 0.00093 0.00063 0.00000
Br19 0.00036 -0.00030 -0.00041
Br20 -0.00088 0.00045 0.00137
Br21 -0.03058 -0.03535 -0.01199
Br22 0.00114 0.00001 0.00328
Br23 -0.00209 -0.00020 0.00271
Br24 0.00217 -0.00243 -0.00081
Br25 -0.00004 -0.00016 -0.00002
Br26 -0.00140 -0.00185 0.00008
Br27 -0.00076 0.00111 -0.00063
Br28 0.00027 -0.00060 0.00016
Br29 -0.00074 -0.00123 -0.00038
Br30 -0.00066 -0.00067 -0.00026
Br31 -0.00209 -0.00144 -0.00026
Br32 0.00092 -0.00017 -0.00144
Br33 0.00147 0.00192 0.00018
Br34 -0.10016 0.00042 -0.14684
Br35 0.00209 -0.00025 -0.00188
Br36 0.00042 -0.00082 -0.00006
Sn1 -0.00121 0.00348 0.00262
Sn2 -0.00015 -0.00265 -0.00215
Pb1 -0.00043 0.00086 -0.00536

Br1 moved by 0.01500 0.00000 0.00000; energy -139556.102460
Ti1 -0.00045 0.00066 -0.00079
Ti2 -0.00052 -0.00059 0.00007
Ti3 0.00004 0.00042 0.00009
Ti4 0.00036 0.00023 -0.00116
Ti5 -0.00091 0.00092 0.00008
Ti6 -0.00049 0.00081 0.00178
Br1 -0.07740 0.00020 -0.08429
Br2 -0.00037 -0.00086 0.00013
Br3 -0.00184 0.00166 0.00012
Br4 0.00106 -0.00117 -0.00028
Br5 0.00007 0.00023 0.00047
Br6 0.00291 -0.00064 0.00112
Br7 -0.00045 0.00001 0.00004
Br8 0.00116 0.00112 -0.00190
Br9 -0.00150 -0.00240 0.00130
Br10 -0.00074 -0.00061 -0.00059
Br11 0.00106 -0.00038 -0.00101
Br12 0.00012 -0.00015 0.00010
Br13 0.00081 0.00028 0.00102
Br14 0.00452 0.00375 0.00430
Br15 0.00038 -0.00095 -0.00035
Br16 0.00373 0.00107 0.00061
Br17 0.00018 -0.00004 0.00079
Br18 -0.00004 -0.00029 -0.00007
Br19 0.00024 -0.00030 -0.00024
Br20 -0.00009 0.00037 0.00018
Br21 0.00074 0.00062 0.00032
Br22 0.00188 0.00076 0.00113
Br23 -0.00124 -0.00027 0.00131
Br24 0.00592 -0.00459 0.00399
Br25 0.00064 -0.00032 0.00104
Br26 -0.00016 -0.00164 -0.00081
Br27 0.00040 -0.00025 -0.00016
Br28 -0.00056 0.00031 0.00024
Br29 -0.00096 -0.00020 -0.00221
Br30 -0.00074 -0.00059 -0.00022
Br31 -0.00268 0.00061 0.00074
Br32 0.00165 -0.00105 -0.00174
Br33 0.00063 0.00108 0.00011
Br34 -0.00064 0.00007 -0.00080
Br35 0.00065 -0.00007 -0.00036
Br36 -0.00006 -0.00009 -0.00020
Sn1 0.06217 0.00037 0.07641
Sn2 0.00103 0.00198 -0.00098
Pb1 -0.00054 -0.00008 0.00065

Br1 moved by -0.01500 0.00000 0.00000; energy -139556.102483
Ti1 -0.00080 0.00120 -0.00020
Ti2 -0.00135 -0.00148 -0.00047
Ti3 -0.00026 -0.00009 0.00084
Ti4 -0.00117 0.00109 -0.00015
Ti5 0.00136 -0.00150 -0.00008
Ti6 0.00229 0.00062 -0.00036
Br1 0.07503 0.00050 0.07746
Br2 -0.00047 -0.00097 0.00008
Br3 -0.00184 0.00208 0.00008
Br4 -0.00247 0.00270 0.00084
Br5 0.00000 0.00031 0.00021
Br6 -0.00028 -0.00210 -0.00119
Br7 -0.00003 -0.00007 -0.00045
Br8 -0.00240 -0.00012 0.00222
Br9 -0.00059 -0.00117 -0.00078
Br10 -0.00033 -0.00075 -0.00001
Br11 -0.00033 -0.00065 -0.00010
Br12 0.00041 -0.00042 0.00006
Br13 0.00076 0.00021 0.00093
Br14 -0.00346 -0.00257 -0.00399
Br15 -0.00031 0.00009 -0.00047
Br16 0.00059 0.00220 -0.00145
Br17 -0.00037 -0.00025 0.00012
Br18 0.00019 -0.00006 -0.00013
Br19 0.00042 -0.00032 -0.00051
Br20 -0.00008 0.00041 0.00015
Br21 -0.00058 -0.00035 0.00008
Br22 -0.00013 -0.00133 0.00397
Br23 -0.00084 -0.00030 0.00175
Br24 -0.00144 0.00199 -0.00410
Br25 0.00064 -0.00039 0.00086
Br26 -0.00097 0.00001 0.00031
Br27 0.00021 0.00013 -0.00023
Br28 -0.00066 0.00045 0.00019
Br29 -0.00106 -0.00020 -0.00224
Br30 -0.00015 -0.00001 -0.00013
Br31 -0.00012 0.00049 0.00293
Br32 0.00209 -0.00080 -0.00207
Br33 0.00128 0.00126 0.00014
Br34 -0.00035 0.00007 -0.00065
Br35 0.00086 -0.00004 -0.00066
Br36 0.00017 -0.00036 -0.00024
Sn1 -0.06171 0.00178 -0.07292
Sn2 -0.00204 -0.00121 0.00049
Pb1 0.00027 -0.00008 -0.00018

Br1 moved by 0.00632 0.01360 0.00000; energy -139556.102848
Ti1 -0.00059 0.00068 -0.00091
Ti2 -0.00121 -0.00162 -0.00005
Ti3 -0.00003 0.00011 0.00058
Ti4 0.00004 0.00070 -0.00156
Ti5 -0.00051 -0.00038 0.00038
Ti6 0.00042 0.00116 0.00155
Br1 -0.03275 -0.01357 -0.03495
Br2 -0.00034 -0.00080 0.00013
Br3 -0.00191 0.00179 0.00012
Br4 -0.00090 0.00085 0.00052
Br5 -0.00002 0.00021 0.00031
Br6 0.00197 -0.00024 0.00081
Br7 -0.00095 0.00217 0.00079
Br8 0.00095 0.00120 -0.00156
Br9 -0.00131 -0.00199 0.00084
Br10 -0.00055 -0.00069 -0.00026
Br11 0.00086 -0.00035 -0.00081
Br12 0.00015 -0.00020 0.00012
Br13 0.00099 0.00021 0.00120
Br14 0.00603 0.00268 0.00453
Br15 0.00029 -0.00085 -0.00043
Br16 0.00289 0.00212 -0.00024
Br17 -0.00001 -0.00008 0.00046
Br18 0.00008 -0.00018 -0.00012
Br19 0.00025 -0.00032 -0.00021
Br20 0.00003 0.00037 -0.00005
Br21 0.00016 0.00028 0.00015
Br22 0.00225 0.00089 0.00091
Br23 -0.00112 0.00007 0.00144
Br24 -0.00019 -0.00155 -0.00118
Br25 0.00072 -0.00038 0.00110
Br26 -0.00078 -0.00054 -0.00013
Br27 0.00013 0.00022 -0.00020
Br28 -0.00064 0.00044 0.00021
Br29 -0.00101 -0.00008 -0.00223
Br30 -0.00028 -0.00014 -0.00020
Br31 -0.00187 -0.00099 0.00136
Br32 0.00179 -0.00098 -0.00198
Br33 0.00146 0.00340 0.00018
Br34 -0.00073 0.00004 -0.00091
Br35 0.00076 -0.00007 -0.00054
Br36 -0.00019 0.00011 -0.00018
Sn1 0.02517 0.00691 0.03089
Sn2 0.00069 0.00114 -0.00033
Pb1 -0.00022 -0.00178 0.00044

Br1 moved by -0.00632 -0.01360 0.00000; energy -139556.102844
Ti1 -0.00066 0.00119 -0.00007
Ti2 -0.00067 -0.00046 -0.00036
Ti3 -0.00019 0.00021 0.00035
Ti4 -0.00086 0.00063 0.00029
Ti5 0.00095 -0.00019 -0.00039
Ti6 0.00138 0.00028 -0.00012
Br1 0.03175 0.01460 0.03152
Br2 -0.00049 -0.00103 0.00008
Br3 -0.00177 0.00196 0.00008
Br4 -0.00047 0.00063 0.00001
Br5 0.00009 0.00032 0.00038
Br6 0.00069 -0.00249 -0.00087
Br7 0.00050 -0.00236 -0.00123
Br8 -0.00220 -0.00020 0.00189
Br9 -0.00078 -0.00157 -0.00033
Br10 -0.00053 -0.00068 -0.00034
Br11 -0.00013 -0.00069 -0.00031
Br12 0.00038 -0.00037 0.00004
Br13 0.00058 0.00028 0.00074
Br14 -0.00494 -0.00154 -0.00423
Br15 -0.00022 -0.00001 -0.00039
Br16 0.00146 0.00113 -0.00056
Br17 -0.00017 -0.00021 0.00046
Br18 0.00007 -0.00017 -0.00008
Br19 0.00041 -0.00030 -0.00054
Br20 -0.00020 0.00042 0.00037
Br21 0.00000 -0.00001 0.00025
Br22 -0.00049 -0.00146 0.00418
Br23 -0.00095 -0.00064 0.00162
Br24 0.00458 -0.00093 0.00097
Br25 0.00056 -0.00033 0.00080
Br26 -0.00037 -0.00108 -0.00034
Br27 0.00048 -0.00034 -0.00019
Br28 -0.00058 0.00031 0.00022
Br29 -0.00102 -0.00032 -0.00221
Br30 -0.00061 -0.00046 -0.00015
Br31 -0.00092 0.00208 0.00230
Br32 0.00195 -0.00088 -0.00183
Br33 0.00045 -0.00094 0.00007
Br34 -0.00026 0.00009 -0.00055
Br35 0.00076 -0.00004 -0.00048
Br36 0.00031 -0.00056 -0.00026
Sn1 -0.02616 -0.00513 -0.03070
Sn2 -0.00169 -0.00039 -0.00015
Pb1 -0.00004 0.00166 0.00005

Br1 moved by 0.00632 0.00014 0.01360; energy -139556.101634
Ti1 -0.00036 0.00018 -0.00140
Ti2 -0.00022 -0.00023 0.00029
Ti3 0.00007 0.00087 -0.00046
Ti4 -0.00025 -0.00057 -0.00149
Ti5 -0.00086 0.00059 0.00051
Ti6 -0.00020 0.00087 0.00170
Br1 -0.10939 0.00104 -0.15632
Br2 -0.00029 -0.00076 0.00014
Br3 -0.00179 0.00177 0.00026
Br4 -0.00048 0.00021 0.00075
Br5 0.00021 0.00022 0.00065
Br6 0.00383 -0.00034 0.00180
Br7 -0.00054 0.00025 0.00007
Br8 -0.00046 0.00007 -0.00044
Br9 -0.00102 -0.00192 0.00259
Br10 -0.00088 -0.00061 -0.00082
Br11 0.00107 -0.00035 -0.00104
Br12 -0.00001 0.00012 0.00009
Br13 0.00106 0.00025 0.00135
Br14 0.00511 0.00318 0.00265
Br15 0.00031 -0.00087 -0.00040
Br16 0.00471 0.00084 0.00129
Br17 0.00003 -0.00002 0.00049
Br18 -0.00013 -0.00052 -0.00005
Br19 0.00005 -0.00028 0.00013
Br20 -0.00009 0.00039 0.00018
Br21 0.00061 0.00043 0.00036
Br22 -0.00003 -0.00094 0.00373
Br23 -0.00099 -0.00027 0.00149
Br24 0.00657 -0.00409 0.00229
Br25 0.00080 -0.00031 0.00122
Br26 -0.00068 -0.00009 -0.00006
Br27 0.00050 -0.00039 -0.00016
Br28 -0.00047 0.00020 0.00026
Br29 -0.00028 -0.00017 -0.00171
Br30 -0.00059 -0.00043 -0.00022
Br31 -0.00113 0.00063 0.01009
Br32 0.00162 -0.00107 -0.00128
Br33 0.00035 0.00085 0.00013
Br34 -0.00068 0.00001 -0.00088
Br35 0.00049 -0.00009 -0.00007
Br36 -0.00022 0.00021 -0.00020
Sn1 0.09724 -0.00009 0.13582
Sn2 0.00000 0.00137 -0.00285
Pb1 -0.00260 -0.00015 -0.00051

Br1 moved by -0.00632 -0.00014 -0.01360; energy -139556.101743
Ti1 -0.00089 0.00167 0.00041
Ti2 -0.00165 -0.00184 -0.00069
Ti3 -0.00028 -0.00053 0.00139
Ti4 -0.00054 0.00191 0.00018
Ti5 0.00128 -0.00113 -0.00052
Ti6 0.00198 0.00058 -0.00022
Br1 0.10154 -0.00023 0.14416
Br2 -0.00054 -0.00107 0.00007
Br3 -0.00188 0.00198 -0.00006
Br4 -0.00087 0.00125 -0.00023
Br5 -0.00014 0.00031 0.00004
Br6 -0.00123 -0.00242 -0.00189
Br7 0.00005 -0.00032 -0.00047
Br8 -0.00071 0.00096 0.00068
Br9 -0.00109 -0.00166 -0.00219
Br10 -0.00019 -0.00075 0.00021
Br11 -0.00034 -0.00068 -0.00009
Br12 0.00054 -0.00069 0.00006
Br13 0.00051 0.00024 0.00060
Br14 -0.00397 -0.00197 -0.00236
Br15 -0.00023 -0.00001 -0.00041
Br16 -0.00042 0.00245 -0.00214
Br17 -0.00021 -0.00027 0.00043
Br18 0.00028 0.00016 -0.00014
Br19 0.00062 -0.00034 -0.00088
Br20 -0.00008 0.00040 0.00015
Br21 -0.00044 -0.00015 0.00004
Br22 0.00173 0.00032 0.00143
Br23 -0.00109 -0.00029 0.00158
Br24 -0.00201 0.00148 -0.00241
Br25 0.00048 -0.00040 0.00069
Br26 -0.00047 -0.00152 -0.00042
Br27 0.00011 0.00026 -0.00023
Br28 -0.00074 0.00056 0.00017
Br29 -0.00174 -0.00023 -0.00274
Br30 -0.00030 -0.00018 -0.00013
Br31 -0.00169 0.00047 -0.00608
Br32 0.00212 -0.00079 -0.00252
Br33 0.00155 0.00149 0.00011
Br34 -0.00032 0.00013 -0.00059
Br35 0.00102 -0.00003 -0.00095
Br36 0.00033 -0.00066 -0.00024
Sn1 -0.09137 0.00216 -0.12718
Sn2 -0.00101 -0.00060 0.00239
Pb1 0.00232 -0.00001 0.00099

Br2 moved by 0.01500 0.00000 0.00000; energy -139556.102431
Ti1 0.07250 0.08146 -0.00233
Ti2 -0.00029 -0.00058 0.00040
Ti3 -0.00149 0.00043 0.00048
Ti4 0.00032 -0.00009 -0.00134
Ti5 -0.00065 -0.00029 0.00098
Ti6 0.00200 -0.00070 0.00205
Br1 -0.00052 0.00040 -0.00167
Br2 -0.08102 -0.08692 0.00149
Br3 -0.00073 -0.00018 -0.00013
Br4 -0.00029 0.00036 0.00029
Br5 0.00164 0.00122 0.00038
Br6 0.00126 -0.00112 -0.00006
Br7 -0.00046 -0.00002 0.00007
Br8 -0.00046 0.00059 -0.00009
Br9 -0.00118 -0.00193 0.00005
Br10 -0.00105 -0.00072 -0.00078
Br11 0.00187 -0.00094 -0.00210
Br12 -0.00815 0.00264 0.00047
Br13 0.00119 -0.00022 0.00050
Br14 0.00050 0.00084 0.00035
Br15 -0.00041 0.00024 -0.00048
Br16 0.00218 0.00191 -0.00068
Br17 -0.00036 -0.00019 0.00021
Br18 0.00040 0.00024 -0.00009
Br19 0.00506 0.00138 -0.00542
Br20 0.00005 0.00043 -0.00010
Br21 0.00077 -0.00037 0.00086
Br22 0.00154 -0.00053 0.00288
Br23 -0.00096 -0.00025 0.00143
Br24 0.00208 -0.00095 -0.00006
Br25 0.00569 0.00169 0.00575
Br26 -0.00045 -0.00059 -0.00019
Br27 0.00030 -0.00006 -0.00020
Br28 -0.00034 -0.00027 0.00024
Br29 -0.00109 0.00003 -0.00248
Br30 -0.00017 -0.00005 -0.00004
Br31 -0.00152 0.00077 0.00211
Br32 0.00219 -0.00110 -0.00229
Br33 0.00069 0.00078 0.00023
Br34 -0.00097 0.00047 -0.00145
Br35 0.00231 0.00092 -0.00055
Br36 -0.00037 0.00023 0.00017
Sn1 -0.00016 0.00027 -0.00052
Sn2 -0.00142 0.00169 0.00069
Pb1 -0.00002 -0.00091 0.00097

Br2 moved by -0.01500 0.00000 0.00000; energy -139556.102437
Ti1 -0.07516 -0.08302 0.00142
Ti2 -0.00160 -0.00151 -0.00082
Ti3 0.00125 -0.00010 0.00045
Ti4 -0.00110 0.00143 0.00009
Ti5 0.00108 -0.00028 -0.00097
Ti6 -0.00017 0.00218 -0.00059
Br1 -0.00062 0.00028 -0.00190
Br2 0.08145 0.08861 -0.00134
Br3 -0.00291 0.00387 0.00034
Br4 -0.00108 0.00112 0.00024
Br5 -0.00152 -0.00064 0.00029
Br6 0.00141 -0.00158 0.00003
Br7 -0.00001 -0.00007 -0.00050
Br8 -0.00074 0.00044 0.00037
Br9 -0.00093 -0.00166 0.00045
Br10 -0.00001 -0.00064 0.00020
Br11 -0.00110 -0.00012 0.00094
Br12 0.00878 -0.00319 -0.00031
Br13 0.00035 0.00071 0.00144
Br14 0.00048 0.00024 -0.00013
Br15 0.00049 -0.00111 -0.00035
Br16 0.00218 0.00133 -0.00011
Br17 0.00017 -0.00010 0.00070
Br18 -0.00024 -0.00058 -0.00010
Br19 -0.00445 -0.00207 0.00470
Br20 -0.00022 0.00036 0.00043
Br21 -0.00064 0.00063 -0.00048
Br22 0.00018 -0.00009 0.00226
Br23 -0.00111 -0.00032 0.00163
Br24 0.00233 -0.00154 -0.00013
Br25 -0.00448 -0.00248 -0.00388
Br26 -0.00071 -0.00105 -0.00029
Br27 0.00030 -0.00006 -0.00018
Br28 -0.00086 0.00101 0.00019
Br29 -0.00093 -0.00043 -0.00196
Br30 -0.00071 -0.00054 -0.00031
Br31 -0.00126 0.00033 0.00158
Br32 0.00156 -0.00076 -0.00152
Br33 0.00123 0.00159 0.00002
Br34 -0.00004 -0.00034 -0.00003
Br35 -0.00074 -0.00099 -0.00045
Br36 0.00048 -0.00067 -0.00063
Sn1 -0.00056 0.00192 0.00082
Sn2 0.00042 -0.00090 -0.00114
Pb1 -0.00026 0.00076 -0.00050

Br2 moved by 0.00632 0.01360 0.00000; energy -139556.101590
Ti1 0.10171 0.14665 -0.00311
Ti2 0.00012 -0.00022 0.00072
Ti3 -0.00301 0.00007 0.00040
Ti4 -0.00006 -0.00026 -0.00208
Ti5 -0.00096 -0.00006 0.00123
Ti6 0.00143 -0.00161 0.00187
Br1 -0.00050 0.00046 -0.00161
Br2 -0.11061 -0.15910 0.00285
Br3 -0.00190 0.00100 -0.00090
Br4 -0.00017 0.00024 0.00032
Br5 0.00221 0.00144 0.00078
Br6 0.00124 -0.00091 -0.00012
Br7 -0.00063 -0.00002 0.00036
Br8 -0.00033 0.00058 -0.00023
Br9 -0.00114 -0.00194 0.00002
Br10 -0.00145 -0.00072 -0.00100
Br11 0.00096 -0.00002 -0.00151
Br12 -0.00546 0.00933 0.00015
Br13 0.00052 0.00049 0.00201
Br14 0.00054 0.00104 0.00042
Br15 -0.00068 0.00071 -0.00049
Br16 0.00220 0.00212 -0.00078
Br17 -0.00041 -0.00020 0.00015
Br18 0.00078 0.00069 -0.00009
Br19 0.00646 -0.00159 -0.00999
Br20 0.00014 0.00045 -0.00025
Br21 -0.00011 0.00174 -0.00022
Br22 0.00157 -0.00045 0.00279
Br23 -0.00094 -0.00020 0.00138
Br24 0.00200 -0.00068 -0.00002
Br25 0.00712 -0.00124 0.01015
Br26 -0.00029 -0.00037 -0.00021
Br27 0.00033 -0.00010 -0.00018
Br28 0.00009 -0.00059 0.00025
Br29 -0.00110 0.00018 -0.00271
Br30 -0.00014 -0.00013 0.00001
Br31 -0.00156 0.00091 0.00234
Br32 0.00233 -0.00112 -0.00238
Br33 0.00048 0.00047 0.00035
Br34 -0.00111 0.00175 -0.00149
Br35 0.00284 0.00113 -0.00087
Br36 -0.00050 0.00022 0.00043
Sn1 -0.00007 -0.00044 -0.00095
Sn2 -0.00198 0.00191 0.00073
Pb1 0.00003 -0.00162 0.00145

Br2 moved by -0.00632 -0.01360 0.00000; energy -139556.101563
Ti1 -0.11034 -0.15425 0.00237
Ti2 -0.00202 -0.00187 -0.00115
Ti3 0.00278 0.00026 0.00052
Ti4 -0.00075 0.00162 0.00078
Ti5 0.00142 -0.00051 -0.00127
Ti6 0.00040 0.00307 -0.00041
Br1 -0.00065 0.00022 -0.00196
Br2 0.11706 0.16655 -0.00287
Br3 -0.00180 0.00280 0.00109
Br4 -0.00121 0.00126 0.00021
Br5 -0.00207 -0.00086 -0.00012
Br6 0.00144 -0.00179 0.00009
Br7 0.00016 -0.00006 -0.00078
Br8 -0.00087 0.00045 0.00051
Br9 -0.00097 -0.00163 0.00049
Br10 0.00039 -0.00064 0.00044
Br11 -0.00027 -0.00100 0.00043
Br12 0.00610 -0.01007 0.00001
Br13 0.00105 -0.00001 -0.00007
Br14 0.00044 0.00004 -0.00021
Br15 0.00075 -0.00158 -0.00033
Br16 0.00216 0.00112 -0.00001
Br17 0.00023 -0.00009 0.00078
Br18 -0.00062 -0.00104 -0.00010
Br19 -0.00585 0.00105 0.00940
Br20 -0.00031 0.00033 0.00058
Br21 0.00026 -0.00149 0.00063
Br22 0.00013 -0.00015 0.00233
Br23 -0.00113 -0.00037 0.00168
Br24 0.00241 -0.00181 -0.00017
Br25 -0.00590 0.00060 -0.00840
Br26 -0.00087 -0.00126 -0.00027
Br27 0.00028 -0.00003 -0.00021
Br28 -0.00130 0.00134 0.00018
Br29 -0.00092 -0.00058 -0.00173
Br30 -0.00075 -0.00048 -0.00036
Br31 -0.00122 0.00019 0.00135
Br32 0.00141 -0.00073 -0.00142
Br33 0.00144 0.00189 -0.00011
Br34 0.00010 -0.00153 0.00001
Br35 -0.00126 -0.00120 -0.00012
Br36 0.00063 -0.00070 -0.00089
Sn1 -0.00066 0.00263 0.00126
Sn2 0.00101 -0.00119 -0.00120
Pb1 -0.00032 0.00146 -0.00098

Br2 moved by 0.00632 0.00014 0.01360; energy -139556.102831
Ti1 0.02963 0.03476 0.01160
Ti2 -0.00091 -0.00091 -0.00021
Ti3 -0.00064 0.00029 -0.00003
Ti4 -0.00003 0.00006 -0.00056
Ti5 -0.00002 -0.00012 0.00005
Ti6 0.00164 0.00008 0.00138
Br1 -0.00053 0.00038 -0.00171
Br2 -0.03428 -0.03698 -0.01487
Br3 -0.00075 0.00015 0.00022
Br4 -0.00054 0.00063 0.00030
Br5 0.00026 0.00026 0.00097
Br6 0.00132 -0.00128 -0.00004
Br7 -0.00041 -0.00002 0.00001
Br8 -0.00057 0.00060 0.00004
Br9 -0.00110 -0.00189 0.00015
Br10 -0.00039 -0.00063 0.00099
Br11 0.00016 -0.00027 -0.00044
Br12 -0.00305 0.00109 0.00008
Br13 0.00051 0.00036 0.00123
Br14 0.00054 0.00066 0.00016
Br15 -0.00015 -0.00019 -0.00044
Br16 0.00214 0.00175 -0.00059
Br17 -0.00009 -0.00016 0.00044
Br18 0.00020 -0.00001 -0.00009
Br19 0.00042 -0.00373 -0.00409
Br20 -0.00008 0.00040 0.00015
Br21 0.00097 -0.00071 0.00104
Br22 0.00126 -0.00050 0.00282
Br23 -0.00101 -0.00029 0.00152
Br24 0.00214 -0.00110 -0.00008
Br25 0.00466 0.00455 0.00116
Br26 -0.00045 -0.00066 -0.00027
Br27 0.00036 -0.00018 -0.00023
Br28 -0.00051 0.00012 0.00026
Br29 -0.00102 -0.00013 -0.00233
Br30 -0.00044 -0.00033 -0.00014
Br31 -0.00147 0.00067 0.00195
Br32 0.00202 -0.00111 -0.00220
Br33 0.00093 0.00119 0.00017
Br34 -0.00071 0.00030 -0.00105
Br35 0.00182 0.00078 0.00011
Br36 -0.00057 0.00054 0.00185
Sn1 -0.00034 0.00064 -0.00016
Sn2 -0.00086 0.00125 0.00036
Pb1 -0.00006 -0.00033 0.00050

Br2 moved by -0.00632 -0.00014 -0.01360; energy -139556.102837
Ti1 -0.03051 -0.03267 -0.01217
Ti2 -0.00098 -0.00118 -0.00022
Ti3 0.00040 0.00004 0.00096
Ti4 -0.00076 0.00126 -0.00073
Ti5 0.00046 -0.00044 -0.00006
Ti6 0.00018 0.00137 0.00008
Br1 -0.00062 0.00030 -0.00186
Br2 0.03319 0.03497 0.01465
Br3 -0.00289 0.00354 -0.00001
Br4 -0.00084 0.00086 0.00023
Br5 -0.00018 0.00028 -0.00027
Br6 0.00135 -0.00142 0.00001
Br7 -0.00007 -0.00006 -0.00042
Br8 -0.00063 0.00043 0.00024
Br9 -0.00101 -0.00170 0.00036
Br10 -0.00067 -0.00074 -0.00165
Br11 0.00057 -0.00076 -0.00067
Br12 0.00356 -0.00161 0.00007
Br13 0.00105 0.00013 0.00072
Br14 0.00044 0.00042 0.00007
Br15 0.00022 -0.00068 -0.00038
Br16 0.00223 0.00149 -0.00021
Br17 -0.00009 -0.00013 0.00048
Br18 -0.00005 -0.00033 -0.00011
Br19 0.00024 0.00312 0.00331
Br20 -0.00009 0.00039 0.00018
Br21 -0.00085 0.00101 -0.00067
Br22 0.00046 -0.00011 0.00232
Br23 -0.00106 -0.00028 0.00154
Br24 0.00226 -0.00139 -0.00011
Br25 -0.00351 -0.00541 0.00074
Br26 -0.00070 -0.00096 -0.00021
Br27 0.00025 0.00006 -0.00016
Br28 -0.00071 0.00063 0.00017
Br29 -0.00100 -0.00027 -0.00212
Br30 -0.00045 -0.00028 -0.00021
Br31 -0.00132 0.00043 0.00174
Br32 0.00173 -0.00075 -0.00161
Br33 0.00099 0.00117 0.00007
Br34 -0.00029 -0.00017 -0.00044
Br35 -0.00025 -0.00086 -0.00111
Br36 0.00066 -0.00096 -0.00219
Sn1 -0.00039 0.00154 0.00045
Sn2 -0.00014 -0.00047 -0.00081
Pb1 -0.00022 0.00017 -0.00002

Br3 moved by 0.01500 0.00000 0.00000; energy -139556.102474
Ti1 -0.00149 0.00202 -0.00011
Ti2 0.00000 -0.00041 0.00026
Ti3 0.00170 0.00068 -0.00135
Ti4 -0.00032 0.00118 -0.00069
Ti5 0.00059 -0.00069 -0.00033
Ti6 0.00105 0.00114 0.00099
Br1 -0.00057 0.00026 -0.00173
Br2 0.00065 -0.00146 0.00077
Br3 -0.07433 0.07946 -0.00148
Br4 -0.00092 0.00107 0.00016
Br5 0.00019 0.00023 0.00062
Br6 0.00135 -0.00119 0.00010
Br7 -0.00022 -0.00004 -0.00023
Br8 -0.00054 0.00048 0.00008
Br9 -0.00231 -0.00103 0.00021
Br10 -0.00068 -0.00071 -0.00045
Br11 0.00007 -0.00051 -0.00045
Br12 0.00274 -0.00028 0.00135
Br13 0.00079 0.00022 0.00103
Br14 0.00049 0.00048 0.00024
Br15 0.00008 -0.00059 -0.00046
Br16 0.00335 0.00366 0.00005
Br17 -0.00003 -0.00017 0.00061
Br18 -0.00022 -0.00054 -0.00005
Br19 0.00053 -0.00034 -0.00091
Br20 0.00063 0.00135 0.00147
Br21 -0.00004 -0.00004 0.00019
Br22 0.00457 -0.00453 0.00581
Br23 0.00016 -0.00020 0.00108
Br24 0.00239 -0.00140 -0.00016
Br25 0.00095 -0.00034 0.00132
Br26 -0.00084 -0.00104 -0.00024
Br27 0.00033 -0.00012 -0.00025
Br28 0.00010 0.00212 -0.00083
Br29 -0.00075 0.00010 -0.00196
Br30 -0.00040 -0.00023 -0.00016
Br31 -0.00127 0.00069 0.00164
Br32 0.00627 -0.00570 -0.00551
Br33 0.00060 0.00086 -0.00017
Br34 -0.00063 0.00001 -0.00085
Br35 0.00000 -0.00101 0.00058
Br36 0.00070 -0.00091 -0.00053
Sn1 -0.00053 0.00133 0.00014
Sn2 0.05730 -0.07248 0.00051
Pb1 -0.00154 -0.00136 -0.00031

Br3 moved by -0.01500 0.00000 0.00000; energy -139556.102534
Ti1 0.00022 -0.00017 -0.00089
Ti2 -0.00189 -0.00167 -0.00065
Ti3 -0.00195 -0.00032 0.00228
Ti4 -0.00047 0.00015 -0.00060
Ti5 -0.00014 0.00012 0.00031
Ti6 0.00074 0.00029 0.00045
Br1 -0.00058 0.00042 -0.00184
Br2 -0.00153 -0.00034 -0.00059
Br3 0.06960 -0.07263 0.00170
Br4 -0.00046 0.00042 0.00037
Br5 -0.00012 0.00031 0.00007
Br6 0.00133 -0.00152 -0.00013
Br7 -0.00025 -0.00005 -0.00018
Br8 -0.00066 0.00055 0.00020
Br9 0.00019 -0.00252 0.00030
Br10 -0.00040 -0.00066 -0.00016
Br11 0.00064 -0.00052 -0.00064
Br12 -0.00227 -0.00033 -0.00125
Br13 0.00077 0.00027 0.00091
Br14 0.00048 0.00060 -0.00002
Br15 -0.00001 -0.00028 -0.00036
Br16 0.00100 -0.00045 -0.00086
Br17 -0.00016 -0.00012 0.00031
Br18 0.00037 0.00019 -0.00014
Br19 0.00013 -0.00028 0.00017
Br20 -0.00076 -0.00054 -0.00113
Br21 0.00021 0.00032 0.00021
Br22 -0.00279 0.00384 -0.00059
Br23 -0.00226 -0.00038 0.00199
Br24 0.00201 -0.00109 -0.00003
Br25 0.00032 -0.00036 0.00058
Br26 -0.00031 -0.00058 -0.00024
Br27 0.00028 0.00000 -0.00014
Br28 -0.00127 -0.00134 0.00123
Br29 -0.00128 -0.00050 -0.00249
Br30 -0.00049 -0.00037 -0.00019
Br31 -0.00152 0.00041 0.00205
Br32 -0.00246 0.00375 0.00160
Br33 0.00132 0.00150 0.00040
Br34 -0.00036 0.00013 -0.00062
Br35 0.00154 0.00089 -0.00161
Br36 -0.00062 0.00049 0.00010
Sn1 -0.00019 0.00086 0.00016
Sn2 -0.05726 0.07026 -0.00091
Pb1 0.00126 0.00122 0.00080

Br3 moved by 0.00632 0.01360 0.00000; energy -139556.102608
Ti1 0.00071 0.00276 0.00013
Ti2 -0.00026 -0.00141 -0.00117
Ti3 0.00117 -0.00106 -0.00050
Ti4 0.00016 -0.00077 0.00005
Ti5 -0.00014 -0.00001 0.00045
Ti6 0.00079 0.00007 0.00022
Br1 -0.00076 0.00031 -0.00178
Br2 -0.00180 -0.00121 -0.00045
Br3 0.03593 -0.08163 0.00111
Br4 -0.00052 0.00049 0.00029
Br5 -0.00002 0.00025 0.00033
Br6 0.00149 -0.00144 -0.00008
Br7 -0.00021 0.00000 -0.00026
Br8 -0.00068 0.00053 0.00026
Br9 -0.00243 0.00640 0.00023
Br10 -0.00036 -0.00069 0.00004
Br11 0.00068 -0.00049 -0.00077
Br12 0.00244 -0.00006 0.00109
Br13 0.00039 0.00053 0.00045
Br14 0.00044 0.00045 0.00007
Br15 -0.00012 -0.00023 -0.00039
Br16 0.00388 0.00332 -0.00136
Br17 -0.00021 -0.00014 0.00027
Br18 0.00035 0.00040 -0.00008
Br19 0.00008 -0.00028 -0.00026
Br20 0.00082 0.00146 0.00222
Br21 0.00029 0.00050 0.00022
Br22 -0.00050 -0.00117 0.00244
Br23 -0.00095 -0.00010 0.00125
Br24 0.00216 -0.00119 -0.00013
Br25 0.00042 -0.00048 0.00078
Br26 -0.00025 -0.00032 -0.00026
Br27 0.00002 0.00033 -0.00023
Br28 0.00009 0.00299 -0.00092
Br29 -0.00103 -0.00024 -0.00220
Br30 -0.00045 -0.00031 -0.00016
Br31 -0.00145 0.00052 0.00184
Br32 0.00045 -0.00162 -0.00166
Br33 0.00107 0.00114 0.00035
Br34 -0.00036 0.00007 -0.00046
Br35 0.00042 0.00126 -0.00004
Br36 -0.00066 0.00081 -0.00024
Sn1 -0.00005 0.00118 0.00034
Sn2 -0.04102 0.06917 -0.00116
Pb1 -0.00004 -0.00012 0.00012

Br3 moved by -0.00632 -0.01360 0.00000; energy -139556.102579
Ti1 -0.00197 -0.00084 -0.00113
Ti2 -0.00160 -0.00066 0.00074
Ti3 -0.00136 0.00139 0.00139
Ti4 -0.00096 0.00209 -0.00135
Ti5 0.00058 -0.00055 -0.00046
Ti6 0.00100 0.00136 0.00122
Br1 -0.00038 0.00037 -0.00179
Br2 0.00094 -0.00065 0.00066
Br3 -0.04140 0.08664 -0.00093
Br4 -0.00085 0.00100 0.00024
Br5 0.00009 0.00028 0.00036
Br6 0.00119 -0.00126 0.00005
Br7 -0.00026 -0.00009 -0.00015
Br8 -0.00052 0.00050 0.00002
Br9 0.00033 -0.01023 0.00028
Br10 -0.00071 -0.00068 -0.00063
Br11 0.00004 -0.00054 -0.00033
Br12 -0.00195 -0.00055 -0.00097
Br13 0.00118 -0.00004 0.00149
Br14 0.00053 0.00063 0.00015
Br15 0.00019 -0.00063 -0.00043
Br16 0.00042 -0.00012 0.00063
Br17 0.00002 -0.00015 0.00065
Br18 -0.00020 -0.00075 -0.00011
Br19 0.00059 -0.00034 -0.00048
Br20 -0.00094 -0.00064 -0.00183
Br21 -0.00013 -0.00022 0.00018
Br22 0.00221 0.00059 0.00269
Br23 -0.00113 -0.00047 0.00181
Br24 0.00224 -0.00130 -0.00006
Br25 0.00086 -0.00023 0.00113
Br26 -0.00090 -0.00130 -0.00022
Br27 0.00058 -0.00045 -0.00016
Br28 -0.00126 -0.00217 0.00130
Br29 -0.00099 -0.00016 -0.00225
Br30 -0.00044 -0.00030 -0.00019
Br31 -0.00134 0.00057 0.00185
Br32 0.00329 -0.00021 -0.00214
Br33 0.00084 0.00121 -0.00012
Br34 -0.00063 0.00007 -0.00101
Br35 0.00108 -0.00132 -0.00096
Br36 0.00077 -0.00124 -0.00020
Sn1 -0.00068 0.00100 -0.00004
Sn2 0.04185 -0.06957 0.00073
Pb1 -0.00025 -0.00006 0.00037

Br3 moved by 0.00632 0.00014 0.01360; energy -139556.102830
Ti1 -0.00010 0.00292 -0.00001
Ti2 -0.00064 -0.00149 0.00031
Ti3 -0.00007 0.00059 -0.00005
Ti4 -0.00066 0.00161 -0.00067
Ti5 0.00078 -0.00040 -0.00095
Ti6 0.00099 0.00062 0.00062
Br1 -0.00056 0.00032 -0.00161
Br2 -0.00020 -0.00203 0.00060
Br3 -0.03277 0.03433 -0.01573
Br4 -0.00083 0.00100 0.00019
Br5 0.00018 0.00032 0.00051
Br6 0.00140 -0.00138 -0.00007
Br7 -0.00011 -0.00006 -0.00034
Br8 -0.00065 0.00052 0.00024
Br9 -0.00163 -0.00129 -0.00126
Br10 -0.00038 -0.00066 -0.00008
Br11 -0.00037 -0.00042 0.00144
Br12 0.00278 -0.00040 0.00121
Br13 0.00087 0.00024 0.00108
Br14 0.00037 0.00044 0.00023
Br15 -0.00002 -0.00040 -0.00045
Br16 0.00208 0.00132 -0.00020
Br17 0.00015 -0.00016 0.00091
Br18 -0.00011 -0.00048 -0.00010
Br19 0.00036 -0.00037 -0.00059
Br20 0.00094 0.00143 0.00164
Br21 0.00007 0.00014 0.00019
Br22 0.00627 -0.00491 0.00482
Br23 -0.00051 -0.00055 0.00154
Br24 0.00221 -0.00131 -0.00004
Br25 0.00061 -0.00045 0.00098
Br26 -0.00086 -0.00108 -0.00024
Br27 0.00010 0.00015 -0.00027
Br28 -0.00096 -0.00017 0.00045
Br29 -0.00088 -0.00038 -0.00236
Br30 -0.00053 -0.00047 -0.00019
Br31 -0.00147 0.00052 0.00208
Br32 -0.00059 0.00032 -0.00214
Br33 0.00151 0.00201 0.00239
Br34 -0.00048 0.00009 -0.00072
Br35 0.00052 -0.00033 -0.00011
Br36 0.00041 -0.00087 -0.00010
Sn1 -0.00020 0.00140 -0.00050
Sn2 0.02390 -0.03037 0.00669
Pb1 -0.00097 0.00011 0.00064

Br3 moved by -0.00632 -0.00014 -0.01360; energy -139556.102848
Ti1 -0.00118 -0.00110 -0.00098
Ti2 -0.00123 -0.00058 -0.00068
Ti3 -0.00017 -0.00027 0.00101
Ti4 -0.00013 -0.00029 -0.00062
Ti5 -0.00035 -0.00016 0.00095
Ti6 0.00080 0.00081 0.00082
Br1 -0.00059 0.00036 -0.00196
Br2 -0.00065 0.00023 -0.00041
Br3 0.02930 -0.03069 0.01625
Br4 -0.00053 0.00048 0.00035
Br5 -0.00011 0.00021 0.00017
Br6 0.00128 -0.00131 0.00005
Br7 -0.00036 -0.00002 -0.00007
Br8 -0.00055 0.00051 0.00004
Br9 -0.00049 -0.00226 0.00177
Br10 -0.00069 -0.00070 -0.00052
Br11 0.00111 -0.00061 -0.00264
Br12 -0.00234 -0.00020 -0.00110
Br13 0.00069 0.00025 0.00086
Br14 0.00060 0.00064 -0.00001
Br15 0.00009 -0.00046 -0.00037
Br16 0.00229 0.00192 -0.00060
Br17 -0.00034 -0.00013 0.00000
Br18 0.00026 0.00013 -0.00010
Br19 0.00030 -0.00025 -0.00016
Br20 -0.00106 -0.00060 -0.00128
Br21 0.00009 0.00013 0.00021
Br22 -0.00445 0.00422 0.00037
Br23 -0.00156 -0.00002 0.00152
Br24 0.00219 -0.00118 -0.00015
Br25 0.00066 -0.00026 0.00092
Br26 -0.00029 -0.00054 -0.00024
Br27 0.00051 -0.00028 -0.00011
Br28 -0.00025 0.00092 -0.00001
Br29 -0.00114 -0.00002 -0.00208
Br30 -0.00036 -0.00013 -0.00016
Br31 -0.00132 0.00058 0.00161
Br32 0.00431 -0.00216 -0.00166
Br33 0.00041 0.00036 -0.00204
Br34 -0.00051 0.00005 -0.00074
Br35 0.00101 0.00022 -0.00092
Br36 -0.00030 0.00043 -0.00035
Sn1 -0.00052 0.00079 0.00080
Sn2 -0.02514 0.03122 -0.00757
Pb1 0.00069 -0.00027 -0.00017

Br4 moved by 0.01500 0.00000 0.00000; energy -139556.102433
Ti1 -0.00152 0.00095 -0.00151
Ti2 -0.00193 -0.00209 -0.00071
Ti3 0.00013 0.00089 0.00106
Ti4 -0.00026 0.00139 -0.00130
Ti5 0.07329 -0.08124 0.00188
Ti6 0.00193 0.00215 -0.00058
Br1 0.00122 -0.00074 -0.00240
Br2 -0.00002 -0.00053 0.00008
Br3 -0.00207 0.00215 0.00004
Br4 -0.08057 0.08740 -0.00090
Br5 -0.00021 0.00019 -0.00003
Br6 0.00133 -0.00148 -0.00009
Br7 -0.00043 -0.00012 0.00013
Br8 -0.00106 0.00017 0.00085
Br9 -0.00112 -0.00174 0.00039
Br10 -0.00012 -0.00073 0.00030
Br11 0.00532 -0.00254 -0.00527
Br12 0.00054 -0.00054 -0.00006
Br13 0.00094 0.00021 0.00117
Br14 0.00055 0.00095 0.00010
Br15 0.00073 0.00004 -0.00105
Br16 0.00190 0.00138 -0.00098
Br17 0.00451 -0.00175 0.00541
Br18 -0.00016 -0.00057 -0.00011
Br19 0.00006 -0.00026 -0.00013
Br20 0.00019 0.00035 -0.00010
Br21 -0.00037 -0.00053 0.00026
Br22 0.00089 -0.00038 0.00304
Br23 -0.00057 0.00025 0.00192
Br24 0.00253 -0.00142 -0.00010
Br25 0.00216 0.00007 0.00251
Br26 -0.00079 -0.00115 -0.00022
Br27 0.00003 0.00013 -0.00014
Br28 -0.00048 0.00012 0.00014
Br29 -0.00111 -0.00026 -0.00239
Br30 -0.00891 -0.00312 -0.00051
Br31 0.00049 -0.00056 0.00238
Br32 0.00114 -0.00085 -0.00194
Br33 0.00238 0.00292 -0.00027
Br34 -0.00035 0.00001 -0.00049
Br35 0.00087 -0.00008 -0.00065
Br36 0.00019 -0.00052 -0.00013
Sn1 -0.00215 0.00102 0.00020
Sn2 0.00034 -0.00005 -0.00089
Pb1 0.00049 0.00051 0.00105

Br4 moved by -0.01500 0.00000 0.00000; energy -139556.102447
Ti1 0.00026 0.00092 0.00050
Ti2 0.00003 -0.00001 0.00029
Ti3 -0.00035 -0.00056 -0.00014
Ti4 -0.00055 -0.00006 0.00000
Ti5 -0.07421 0.08409 -0.00197
Ti6 -0.00010 -0.00076 0.00201
Br1 -0.00232 0.00138 -0.00120
Br2 -0.00081 -0.00130 0.00013
Br3 -0.00161 0.00159 0.00016
Br4 0.08043 -0.08940 0.00151
Br5 0.00028 0.00035 0.00071
Br6 0.00134 -0.00121 0.00006
Br7 -0.00004 0.00004 -0.00055
Br8 -0.00016 0.00086 -0.00055
Br9 -0.00099 -0.00184 0.00012
Br10 -0.00095 -0.00063 -0.00089
Br11 -0.00466 0.00159 0.00419
Br12 0.00000 -0.00004 0.00022
Br13 0.00063 0.00028 0.00077
Br14 0.00043 0.00014 0.00012
Br15 -0.00070 -0.00089 0.00025
Br16 0.00245 0.00186 0.00020
Br17 -0.00475 0.00153 -0.00452
Br18 0.00031 0.00022 -0.00009
Br19 0.00060 -0.00035 -0.00061
Br20 -0.00035 0.00043 0.00041
Br21 0.00054 0.00081 0.00014
Br22 0.00081 -0.00022 0.00208
Br23 -0.00152 -0.00083 0.00115
Br24 0.00188 -0.00107 -0.00009
Br25 -0.00083 -0.00076 -0.00055
Br26 -0.00036 -0.00047 -0.00026
Br27 0.00056 -0.00025 -0.00025
Br28 -0.00074 0.00064 0.00029
Br29 -0.00091 -0.00014 -0.00205
Br30 0.00812 0.00250 0.00017
Br31 -0.00322 0.00161 0.00134
Br32 0.00261 -0.00102 -0.00189
Br33 -0.00042 -0.00051 0.00049
Br34 -0.00065 0.00013 -0.00097
Br35 0.00065 -0.00004 -0.00036
Br36 -0.00008 0.00007 -0.00031
Sn1 0.00140 0.00117 0.00010
Sn2 -0.00134 0.00083 0.00044
Pb1 -0.00075 -0.00068 -0.00061

Br4 moved by 0.00632 0.01360 0.00000; energy -139556.102586
Ti1 -0.00016 0.00114 -0.00009
Ti2 -0.00034 -0.00054 0.00011
Ti3 -0.00029 -0.00057 -0.00004
Ti4 -0.00051 -0.00008 -0.00010
Ti5 -0.04484 0.08259 -0.00130
Ti6 0.00129 -0.00038 0.00078
Br1 -0.00158 0.00082 -0.00175
Br2 -0.00060 -0.00110 0.00014
Br3 -0.00164 0.00160 0.00020
Br4 0.04657 -0.08939 0.00205
Br5 0.00021 0.00032 0.00068
Br6 0.00129 -0.00122 0.00006
Br7 -0.00010 0.00000 -0.00053
Br8 -0.00041 0.00147 -0.00003
Br9 -0.00104 -0.00188 0.00020
Br10 -0.00078 -0.00068 -0.00060
Br11 -0.00187 -0.00323 0.00471
Br12 0.00018 -0.00030 0.00016
Br13 0.00066 0.00027 0.00081
Br14 0.00015 0.00035 0.00011
Br15 0.00078 0.00155 -0.00133
Br16 0.00231 0.00153 0.00016
Br17 -0.00228 -0.00287 -0.00506
Br18 0.00030 0.00022 -0.00009
Br19 0.00043 -0.00033 -0.00047
Br20 -0.00020 0.00043 0.00027
Br21 0.00041 0.00069 0.00018
Br22 0.00081 -0.00024 0.00221
Br23 0.00009 0.00062 0.00283
Br24 0.00177 -0.00098 -0.00011
Br25 0.00123 0.00045 0.00122
Br26 -0.00036 -0.00045 -0.00026
Br27 0.00034 -0.00004 -0.00027
Br28 -0.00076 0.00061 0.00022
Br29 -0.00099 -0.00017 -0.00204
Br30 -0.00199 0.00721 -0.00032
Br31 -0.00240 0.00104 0.00182
Br32 0.00253 -0.00095 -0.00189
Br33 0.00156 0.00148 -0.00052
Br34 -0.00064 0.00007 -0.00090
Br35 0.00067 -0.00004 -0.00038
Br36 -0.00011 0.00005 -0.00024
Sn1 0.00160 0.00070 0.00016
Sn2 -0.00115 0.00077 0.00017
Pb1 -0.00015 -0.00055 -0.00096

Br4 moved by -0.00632 -0.01360 0.00000; energy -139556.102576
Ti1 -0.00107 0.00071 -0.00087
Ti2 -0.00153 -0.00151 -0.00052
Ti3 0.00007 0.00091 0.00096
Ti4 -0.00029 0.00143 -0.00119
Ti5 0.04340 -0.08200 0.00124
Ti6 0.00050 0.00183 0.00067
Br1 0.00044 -0.00014 -0.00182
Br2 -0.00024 -0.00073 0.00007
Br3 -0.00204 0.00214 0.00000
Br4 -0.04598 0.08968 -0.00150
Br5 -0.00014 0.00022 0.00001
Br6 0.00139 -0.00148 -0.00009
Br7 -0.00037 -0.00009 0.00011
Br8 -0.00080 -0.00050 0.00031
Br9 -0.00107 -0.00170 0.00030
Br10 -0.00030 -0.00068 -0.00001
Br11 0.00263 0.00216 -0.00581
Br12 0.00035 -0.00026 0.00000
Br13 0.00091 0.00022 0.00113
Br14 0.00083 0.00074 0.00011
Br15 -0.00076 -0.00248 0.00055
Br16 0.00206 0.00171 -0.00095
Br17 0.00213 0.00255 0.00597
Br18 -0.00015 -0.00058 -0.00011
Br19 0.00024 -0.00029 -0.00029
Br20 0.00003 0.00036 0.00006
Br21 -0.00025 -0.00042 0.00022
Br22 0.00090 -0.00036 0.00292
Br23 -0.00221 -0.00122 0.00018
Br24 0.00264 -0.00151 -0.00008
Br25 0.00007 -0.00114 0.00069
Br26 -0.00080 -0.00117 -0.00021
Br27 0.00027 -0.00009 -0.00011
Br28 -0.00045 0.00014 0.00021
Br29 -0.00103 -0.00023 -0.00241
Br30 0.00101 -0.00759 -0.00003
Br31 -0.00037 0.00006 0.00186
Br32 0.00122 -0.00092 -0.00193
Br33 0.00038 0.00088 0.00074
Br34 -0.00035 0.00007 -0.00056
Br35 0.00085 -0.00007 -0.00063
Br36 0.00023 -0.00050 -0.00021
Sn1 -0.00235 0.00148 0.00014
Sn2 0.00016 0.00000 -0.00062
Pb1 -0.00013 0.00039 0.00147

Br4 moved by 0.00632 0.00014 0.01360; energy -139556.102827
Ti1 -0.00116 0.00113 -0.00128
Ti2 -0.00130 -0.00131 -0.00040
Ti3 0.00006 0.00039 0.00072
Ti4 -0.00038 0.00109 -0.00098
Ti5 0.03230 -0.03598 0.01340
Ti6 0.00108 0.00125 0.00028
Br1 -0.00035 0.00040 -0.00131
Br2 -0.00023 -0.00071 0.00012
Br3 -0.00203 0.00206 0.00004
Br4 -0.03495 0.03898 -0.01609
Br5 -0.00007 0.00024 0.00016
Br6 0.00131 -0.00138 -0.00007
Br7 -0.00034 -0.00009 -0.00006
Br8 -0.00078 0.00045 0.00045
Br9 -0.00120 -0.00183 0.00031
Br10 -0.00039 -0.00072 -0.00013
Br11 0.00086 0.00265 -0.00444
Br12 0.00051 -0.00054 0.00001
Br13 0.00088 0.00022 0.00110
Br14 0.00052 0.00072 0.00020
Br15 -0.00027 -0.00087 -0.00013
Br16 0.00222 0.00181 0.00161
Br17 0.00358 -0.00478 0.00100
Br18 -0.00002 -0.00034 -0.00010
Br19 0.00012 -0.00029 -0.00022
Br20 0.00000 0.00036 0.00010
Br21 -0.00011 -0.00018 0.00022
Br22 0.00089 -0.00032 0.00310
Br23 -0.00024 0.00034 0.00215
Br24 0.00237 -0.00134 -0.00005
Br25 0.00213 0.00024 0.00235
Br26 -0.00069 -0.00098 -0.00023
Br27 0.00022 -0.00007 -0.00013
Br28 -0.00060 0.00028 0.00013
Br29 -0.00104 -0.00019 -0.00228
Br30 -0.00433 -0.00149 -0.00056
Br31 0.00002 -0.00044 0.00273
Br32 0.00071 -0.00076 -0.00025
Br33 0.00091 0.00132 0.00034
Br34 -0.00041 0.00010 -0.00064
Br35 0.00079 -0.00006 -0.00055
Br36 0.00016 -0.00036 -0.00023
Sn1 -0.00120 0.00108 -0.00040
Sn2 0.00042 0.00009 -0.00056
Pb1 0.00004 -0.00017 0.00055

Br4 moved by -0.00632 -0.00014 -0.01360; energy -139556.102830
Ti1 -0.00010 0.00074 0.00027
Ti2 -0.00058 -0.00078 -0.00002
Ti3 -0.00028 -0.00006 0.00022
Ti4 -0.00042 0.00026 -0.00031
Ti5 -0.03156 0.03529 -0.01296
Ti6 0.00073 0.00020 0.00115
Br1 -0.00078 0.00028 -0.00226
Br2 -0.00060 -0.00112 0.00009
Br3 -0.00165 0.00169 0.00016
Br4 0.03337 -0.03742 0.01618
Br5 0.00014 0.00029 0.00053
Br6 0.00137 -0.00131 0.00004
Br7 -0.00013 0.00001 -0.00036
Br8 -0.00042 0.00058 -0.00016
Br9 -0.00092 -0.00175 0.00020
Br10 -0.00068 -0.00065 -0.00047
Br11 -0.00012 -0.00369 0.00329
Br12 0.00003 -0.00004 0.00014
Br13 0.00069 0.00026 0.00085
Br14 0.00046 0.00037 0.00002
Br15 0.00034 0.00000 -0.00069
Br16 0.00215 0.00143 -0.00248
Br17 -0.00388 0.00464 -0.00010
Br18 0.00017 -0.00002 -0.00009
Br19 0.00054 -0.00033 -0.00052
Br20 -0.00017 0.00042 0.00023
Br21 0.00027 0.00045 0.00018
Br22 0.00082 -0.00028 0.00205
Br23 -0.00186 -0.00093 0.00090
Br24 0.00204 -0.00116 -0.00015
Br25 -0.00079 -0.00091 -0.00040
Br26 -0.00047 -0.00064 -0.00025
Br27 0.00038 -0.00005 -0.00026
Br28 -0.00062 0.00048 0.00029
Br29 -0.00098 -0.00020 -0.00216
Br30 0.00343 0.00084 0.00020
Br31 -0.00275 0.00149 0.00099
Br32 0.00300 -0.00110 -0.00348
Br33 0.00100 0.00104 -0.00009
Br34 -0.00058 0.00004 -0.00082
Br35 0.00073 -0.00005 -0.00047
Br36 -0.00004 -0.00009 -0.00021
Sn1 0.00045 0.00111 0.00070
Sn2 -0.00138 0.00067 0.00010
Pb1 -0.00033 -0.00001 -0.00010

Br5 moved by 0.01500 0.00000 0.00000; energy -139556.102469
Ti1 -0.00150 -0.00004 -0.00040
Ti2 -0.00105 -0.00073 -0.00162
Ti3 0.06993 0.00233 0.08322
Ti4 0.00050 0.00070 -0.00235
Ti5 0.00092 -0.00120 -0.00097
Ti6 -0.00056 0.00041 0.00051
Br1 -0.00054 0.00026 -0.00160
Br2 0.00114 0.00069 -0.00039
Br3 -0.00168 0.00174 0.00019
Br4 -0.00093 0.00105 0.00026
Br5 -0.07683 -0.00092 -0.08541
Br6 0.00122 -0.00108 0.00025
Br7 -0.00109 -0.00003 0.00077
Br8 0.00061 -0.00008 0.00002
Br9 -0.00103 -0.00181 0.00014
Br10 0.00024 -0.00056 0.00063
Br11 -0.00005 -0.00003 -0.00011
Br12 0.00000 -0.00003 0.00005
Br13 0.00108 0.00023 0.00159
Br14 0.00034 0.00037 0.00019
Br15 0.00039 -0.00085 -0.00045
Br16 0.00223 0.00174 -0.00033
Br17 0.00010 -0.00010 0.00080
Br18 0.00447 0.00465 0.00157
Br19 0.00075 -0.00034 -0.00083
Br20 -0.00055 0.00040 0.00075
Br21 0.00041 0.00079 0.00021
Br22 0.00096 -0.00030 0.00268
Br23 -0.00111 -0.00023 0.00177
Br24 0.00316 -0.00040 -0.00103
Br25 0.00090 -0.00049 0.00115
Br26 -0.00085 -0.00105 -0.00013
Br27 0.00042 -0.00025 -0.00014
Br28 0.00419 -0.00418 0.00244
Br29 -0.00102 0.00008 -0.00192
Br30 0.00041 -0.00113 -0.00100
Br31 -0.00161 -0.00010 0.00206
Br32 0.00192 -0.00105 -0.00194
Br33 0.00094 0.00114 0.00017
Br34 0.00168 -0.00116 -0.00098
Br35 -0.00779 -0.00039 0.00176
Br36 -0.00021 -0.00002 -0.00011
Sn1 0.00025 0.00209 -0.00058
Sn2 -0.00081 0.00066 -0.00029
Pb1 0.00004 -0.00081 -0.00062

Br5 moved by -0.01500 0.00000 0.00000; energy -139556.102473
Ti1 0.00026 0.00192 -0.00058
Ti2 -0.00082 -0.00136 0.00123
Ti3 -0.06901 -0.00192 -0.07911
Ti4 -0.00131 0.00063 0.00106
Ti5 -0.00052 0.00059 0.00096
Ti6 0.00238 0.00102 0.00095
Br1 -0.00060 0.00042 -0.00197
Br2 -0.00203 -0.00257 0.00063
Br3 -0.00200 0.00200 0.00001
Br4 -0.00045 0.00044 0.00027
Br5 0.07589 0.00134 0.08279
Br6 0.00145 -0.00162 -0.00028
Br7 0.00062 -0.00005 -0.00118
Br8 -0.00185 0.00114 0.00024
Br9 -0.00108 -0.00177 0.00037
Br10 -0.00133 -0.00082 -0.00126
Br11 0.00078 -0.00099 -0.00101
Br12 0.00054 -0.00055 0.00011
Br13 0.00049 0.00026 0.00036
Br14 0.00063 0.00071 0.00003
Br15 -0.00033 -0.00001 -0.00037
Br16 0.00213 0.00150 -0.00046
Br17 -0.00028 -0.00019 0.00013
Br18 -0.00428 -0.00498 -0.00170
Br19 -0.00009 -0.00028 0.00009
Br20 0.00039 0.00038 -0.00043
Br21 -0.00026 -0.00052 0.00019
Br22 0.00075 -0.00031 0.00245
Br23 -0.00096 -0.00034 0.00130
Br24 0.00128 -0.00209 0.00083
Br25 0.00037 -0.00022 0.00074
Br26 -0.00030 -0.00057 -0.00035
Br27 0.00018 0.00014 -0.00025
Br28 -0.00535 0.00491 -0.00194
Br29 -0.00100 -0.00048 -0.00252
Br30 -0.00126 0.00053 0.00063
Br31 -0.00117 0.00118 0.00163
Br32 0.00182 -0.00081 -0.00187
Br33 0.00097 0.00121 0.00008
Br34 -0.00274 0.00136 -0.00046
Br35 0.00921 0.00027 -0.00279
Br36 0.00032 -0.00043 -0.00034
Sn1 -0.00100 0.00015 0.00086
Sn2 -0.00018 0.00011 -0.00017
Pb1 -0.00031 0.00065 0.00109

Br5 moved by 0.00632 0.01360 0.00000; energy -139556.102828
Ti1 -0.00115 0.00019 -0.00062
Ti2 -0.00086 -0.00088 -0.00063
Ti3 0.03109 0.01324 0.03715
Ti4 0.00001 0.00077 -0.00139
Ti5 0.00048 -0.00016 -0.00057
Ti6 -0.00017 0.00069 0.00126
Br1 -0.00059 0.00027 -0.00173
Br2 0.00106 0.00051 -0.00050
Br3 -0.00181 0.00182 0.00021
Br4 -0.00086 0.00095 0.00027
Br5 -0.03307 -0.01657 -0.03763
Br6 0.00127 -0.00122 0.00014
Br7 -0.00061 -0.00004 0.00023
Br8 -0.00028 0.00056 -0.00035
Br9 -0.00105 -0.00176 0.00018
Br10 -0.00008 -0.00043 0.00010
Br11 -0.00016 0.00168 0.00015
Br12 0.00005 -0.00011 0.00007
Br13 0.00091 0.00025 0.00124
Br14 0.00044 0.00048 0.00012
Br15 0.00016 -0.00061 -0.00044
Br16 0.00223 0.00171 -0.00036
Br17 0.00007 -0.00017 0.00067
Br18 0.00360 0.00031 0.00454
Br19 0.00053 -0.00030 -0.00061
Br20 -0.00024 0.00039 0.00039
Br21 0.00025 0.00046 0.00019
Br22 0.00089 -0.00029 0.00261
Br23 -0.00109 -0.00028 0.00166
Br24 0.00366 -0.00010 -0.00129
Br25 0.00088 -0.00042 0.00117
Br26 -0.00073 -0.00095 -0.00019
Br27 0.00034 -0.00011 -0.00017
Br28 -0.00019 -0.00355 -0.00302
Br29 -0.00097 -0.00013 -0.00211
Br30 -0.00083 0.00012 0.00004
Br31 -0.00135 0.00260 0.00165
Br32 0.00191 -0.00101 -0.00191
Br33 0.00091 0.00111 0.00014
Br34 -0.00064 0.00006 -0.00076
Br35 -0.00317 -0.00044 0.00055
Br36 -0.00003 -0.00016 -0.00017
Sn1 -0.00012 0.00160 0.00015
Sn2 -0.00059 0.00036 -0.00024
Pb1 -0.00010 -0.00045 -0.00021

Br5 moved by -0.00632 -0.01360 0.00000; energy -139556.102817
Ti1 -0.00009 0.00169 -0.00037
Ti2 -0.00102 -0.00121 0.00023
Ti3 -0.03161 -0.01337 -0.03635
Ti4 -0.00083 0.00056 0.00011
Ti5 -0.00005 -0.00041 0.00057
Ti6 0.00198 0.00074 0.00017
Br1 -0.00055 0.00041 -0.00183
Br2 -0.00196 -0.00239 0.00075
Br3 -0.00187 0.00192 -0.00001
Br4 -0.00051 0.00053 0.00026
Br5 0.03332 0.01756 0.03840
Br6 0.00141 -0.00148 -0.00017
Br7 0.00015 -0.00004 -0.00065
Br8 -0.00092 0.00047 0.00064
Br9 -0.00106 -0.00182 0.00032
Br10 -0.00102 -0.00094 -0.00072
Br11 0.00090 -0.00283 -0.00129
Br12 0.00049 -0.00047 0.00009
Br13 0.00066 0.00024 0.00071
Br14 0.00053 0.00059 0.00010
Br15 -0.00009 -0.00025 -0.00038
Br16 0.00213 0.00152 -0.00043
Br17 -0.00026 -0.00012 0.00025
Br18 -0.00334 -0.00065 -0.00459
Br19 0.00013 -0.00031 -0.00013
Br20 0.00008 0.00040 -0.00007
Br21 -0.00009 -0.00019 0.00021
Br22 0.00081 -0.00032 0.00252
Br23 -0.00098 -0.00028 0.00140
Br24 0.00079 -0.00237 0.00106
Br25 0.00040 -0.00029 0.00073
Br26 -0.00042 -0.00067 -0.00029
Br27 0.00026 -0.00001 -0.00022
Br28 -0.00103 0.00434 0.00344
Br29 -0.00105 -0.00027 -0.00234
Br30 -0.00005 -0.00072 -0.00039
Br31 -0.00144 -0.00143 0.00205
Br32 0.00183 -0.00085 -0.00190
Br33 0.00101 0.00125 0.00010
Br34 -0.00035 0.00008 -0.00070
Br35 0.00471 0.00034 -0.00160
Br36 0.00015 -0.00029 -0.00027
Sn1 -0.00060 0.00063 0.00012
Sn2 -0.00040 0.00041 -0.00022
Pb1 -0.00018 0.00030 0.00070

Br5 moved by 0.00632 0.00014 0.01360; energy -139556.101567
Ti1 -0.00197 -0.00038 -0.00013
Ti2 -0.00126 -0.00041 -0.00298
Ti3 0.10594 0.00369 0.15850
Ti4 0.00079 0.00071 -0.00313
Ti5 0.00044 -0.00191 -0.00116
Ti6 -0.00213 0.00084 0.00144
Br1 -0.00044 0.00022 -0.00145
Br2 0.00031 0.00023 0.00048
Br3 -0.00153 0.00169 0.00020
Br4 -0.00113 0.00137 0.00023
Br5 -0.11200 -0.00309 -0.16767
Br6 0.00117 -0.00080 0.00044
Br7 -0.00147 -0.00003 0.00163
Br8 0.00134 -0.00029 -0.00045
Br9 -0.00101 -0.00184 0.00008
Br10 0.00069 -0.00066 0.00138
Br11 -0.00022 0.00027 -0.00004
Br12 -0.00005 0.00003 0.00004
Br13 0.00123 0.00023 0.00190
Br14 0.00029 0.00016 0.00020
Br15 0.00069 -0.00113 -0.00053
Br16 0.00223 0.00180 -0.00026
Br17 0.00031 -0.00012 0.00110
Br18 0.00627 0.00978 -0.00115
Br19 0.00093 -0.00037 -0.00103
Br20 -0.00093 0.00038 0.00130
Br21 0.00084 0.00106 0.00021
Br22 0.00105 -0.00030 0.00279
Br23 -0.00111 -0.00010 0.00200
Br24 0.00114 -0.00264 0.00069
Br25 0.00097 -0.00055 0.00111
Br26 -0.00092 -0.00112 -0.00013
Br27 0.00059 -0.00046 -0.00009
Br28 0.00601 -0.00913 -0.00043
Br29 -0.00099 0.00022 -0.00166
Br30 -0.00086 0.00110 0.00026
Br31 -0.00167 -0.00050 0.00198
Br32 0.00196 -0.00118 -0.00197
Br33 0.00093 0.00112 0.00021
Br34 0.00021 -0.00043 -0.00024
Br35 -0.00547 -0.00019 0.00916
Br36 -0.00028 0.00005 -0.00010
Sn1 0.00007 0.00319 -0.00093
Sn2 -0.00111 0.00091 -0.00039
Pb1 0.00014 -0.00140 -0.00145

Br5 moved by -0.00632 -0.00014 -0.01360; energy -139556.101616
Ti1 0.00069 0.00222 -0.00086
Ti2 -0.00060 -0.00167 0.00258
Ti3 -0.09898 -0.00309 -0.14779
Ti4 -0.00161 0.00062 0.00185
Ti5 0.00000 0.00135 0.00113
Ti6 0.00391 0.00059 -0.00008
Br1 -0.00070 0.00046 -0.00211
Br2 -0.00112 -0.00202 -0.00027
Br3 -0.00215 0.00205 0.00000
Br4 -0.00025 0.00012 0.00030
Br5 0.10492 0.00336 0.15864
Br6 0.00150 -0.00189 -0.00046
Br7 0.00101 -0.00006 -0.00209
Br8 -0.00261 0.00135 0.00073
Br9 -0.00110 -0.00174 0.00042
Br10 -0.00179 -0.00072 -0.00201
Br11 0.00093 -0.00129 -0.00105
Br12 0.00058 -0.00059 0.00012
Br13 0.00033 0.00026 0.00004
Br14 0.00068 0.00092 0.00002
Br15 -0.00061 0.00026 -0.00029
Br16 0.00213 0.00144 -0.00054
Br17 -0.00049 -0.00017 -0.00017
Br18 -0.00607 -0.00998 0.00088
Br19 -0.00026 -0.00025 0.00027
Br20 0.00077 0.00040 -0.00098
Br21 -0.00067 -0.00078 0.00019
Br22 0.00066 -0.00030 0.00234
Br23 -0.00096 -0.00046 0.00106
Br24 0.00326 0.00013 -0.00087
Br25 0.00032 -0.00016 0.00080
Br26 -0.00023 -0.00049 -0.00035
Br27 0.00001 0.00035 -0.00030
Br28 -0.00716 0.00974 0.00080
Br29 -0.00103 -0.00062 -0.00279
Br30 -0.00002 -0.00170 -0.00060
Br31 -0.00112 0.00158 0.00173
Br32 0.00178 -0.00068 -0.00185
Br33 0.00098 0.00123 0.00004
Br34 -0.00115 0.00056 -0.00119
Br35 0.00688 0.00007 -0.01003
Br36 0.00040 -0.00050 -0.00034
Sn1 -0.00079 -0.00099 0.00120
Sn2 0.00012 -0.00014 -0.00007
Pb1 -0.00042 0.00123 0.00193

Br6 moved by 0.01500 0.00000 0.00000; energy -139556.102596
Ti1 -0.00051 0.00117 -0.00075
Ti2 0.00098 -0.00078 -0.00213
Ti3 0.00082 0.00075 0.00083
Ti4 -0.00027 0.00043 -0.00092
Ti5 0.00036 -0.00009 0.00020
Ti6 0.00125 0.00045 0.00032
Br1 0.00104 0.00031 0.00029
Br2 -0.00049 -0.00099 0.00013
Br3 -0.00183 0.00204 0.00016
Br4 -0.00069 0.00069 0.00024
Br5 -0.00008 0.00025 0.00022
Br6 -0.06080 0.06258 -0.00111
Br7 0.00091 -0.00115 0.00046
Br8 -0.00088 0.00053 0.00014
Br9 0.00049 0.00046 0.00013
Br10 -0.00037 -0.00073 -0.00003
Br11 0.00043 -0.00054 -0.00058
Br12 0.00028 -0.00036 0.00011
Br13 0.00223 -0.00110 0.00038
Br14 0.00168 0.00092 0.00012
Br15 -0.00015 -0.00016 -0.00052
Br16 0.00202 0.00336 -0.00048
Br17 -0.00020 -0.00012 0.00036
Br18 -0.00023 -0.00046 -0.00014
Br19 0.00022 -0.00029 -0.00027
Br20 -0.00093 -0.00067 0.00134
Br21 0.00009 0.00014 0.00023
Br22 0.00112 -0.00013 0.00277
Br23 0.00075 -0.00319 0.00066
Br24 0.00252 -0.00138 -0.00008
Br25 0.00072 -0.00037 0.00101
Br26 -0.00061 -0.00057 -0.00025
Br27 0.00092 0.00174 -0.00119
Br28 -0.00060 0.00034 0.00016
Br29 0.00048 -0.00270 -0.00128
Br30 -0.00052 -0.00037 -0.00020
Br31 -0.00155 0.00054 0.00219
Br32 0.00311 -0.00093 -0.00236
Br33 0.00069 0.00089 0.00018
Br34 -0.00040 0.00004 -0.00056
Br35 0.00124 0.00064 0.00058
Br36 0.00009 -0.00026 -0.00021
Sn1 -0.00162 0.00142 -0.00123
Sn2 -0.00194 -0.00094 -0.00048
Pb1 0.05023 -0.06142 0.00154

Br6 moved by -0.01500 0.00000 0.00000; energy -139556.102551
Ti1 -0.00075 0.00068 -0.00024
Ti2 -0.00284 -0.00134 0.00172
Ti3 -0.00104 -0.00043 0.00007
Ti4 -0.00052 0.00091 -0.00038
Ti5 0.00007 -0.00049 -0.00021
Ti6 0.00053 0.00099 0.00114
Br1 -0.00215 0.00038 -0.00382
Br2 -0.00034 -0.00083 0.00008
Br3 -0.00185 0.00172 0.00004
Br4 -0.00068 0.00080 0.00030
Br5 0.00015 0.00029 0.00047
Br6 0.06448 -0.06790 0.00112
Br7 -0.00135 0.00103 -0.00083
Br8 -0.00031 0.00050 0.00012
Br9 -0.00256 -0.00400 0.00036
Br10 -0.00070 -0.00063 -0.00057
Br11 0.00030 -0.00049 -0.00054
Br12 0.00025 -0.00021 0.00005
Br13 -0.00062 0.00154 0.00153
Br14 -0.00069 0.00018 0.00010
Br15 0.00023 -0.00071 -0.00030
Br16 0.00235 -0.00011 -0.00031
Br17 0.00002 -0.00017 0.00056
Br18 0.00038 0.00011 -0.00003
Br19 0.00045 -0.00033 -0.00048
Br20 0.00075 0.00147 -0.00101
Br21 0.00007 0.00014 0.00017
Br22 0.00059 -0.00048 0.00236
Br23 -0.00291 0.00270 0.00249
Br24 0.00189 -0.00112 -0.00010
Br25 0.00056 -0.00034 0.00089
Br26 -0.00055 -0.00106 -0.00022
Br27 -0.00036 -0.00189 0.00084
Br28 -0.00062 0.00042 0.00027
Br29 -0.00258 0.00237 -0.00325
Br30 -0.00036 -0.00023 -0.00015
Br31 -0.00124 0.00056 0.00151
Br32 0.00064 -0.00092 -0.00146
Br33 0.00123 0.00148 0.00006
Br34 -0.00059 0.00009 -0.00091
Br35 0.00025 -0.00078 -0.00162
Br36 0.00002 -0.00019 -0.00024
Sn1 0.00090 0.00079 0.00152
Sn2 0.00095 0.00170 0.00001
Pb1 -0.05147 0.06381 -0.00112

Br6 moved by 0.00632 0.01360 0.00000; energy -139556.102679
Ti1 -0.00070 0.00035 -0.00011
Ti2 0.00054 -0.00246 -0.00135
Ti3 0.00049 -0.00025 -0.00062
Ti4 0.00141 -0.00016 -0.00072
Ti5 0.00008 -0.00087 -0.00038
Ti6 0.00050 0.00097 0.00113
Br1 0.00078 0.00116 -0.00017
Br2 -0.00024 -0.00061 0.00009
Br3 -0.00168 0.00177 0.00002
Br4 -0.00081 0.00090 0.00027
Br5 0.00023 0.00027 0.00072
Br6 0.03479 -0.06901 0.00134
Br7 -0.00142 0.00067 -0.00010
Br8 -0.00026 0.00054 -0.00009
Br9 0.00072 0.00009 -0.00083
Br10 -0.00058 -0.00068 -0.00030
Br11 0.00033 -0.00049 -0.00050
Br12 0.00013 -0.00011 0.00007
Br13 -0.00033 0.00090 0.00094
Br14 0.00054 0.00065 0.00036
Br15 0.00020 -0.00070 -0.00041
Br16 0.00044 0.00689 -0.00039
Br17 0.00003 -0.00015 0.00069
Br18 0.00018 -0.00023 0.00016
Br19 0.00041 -0.00031 -0.00058
Br20 -0.00057 0.00140 0.00085
Br21 0.00010 0.00016 0.00022
Br22 0.00087 -0.00035 0.00261
Br23 -0.00115 -0.00100 0.00055
Br24 0.00222 -0.00155 0.00008
Br25 0.00059 -0.00033 0.00088
Br26 -0.00091 -0.00098 -0.00023
Br27 0.00084 0.00246 -0.00124
Br28 -0.00088 0.00074 0.00018
Br29 -0.00109 -0.00101 -0.00127
Br30 -0.00025 0.00005 -0.00016
Br31 -0.00146 0.00048 0.00201
Br32 0.00196 -0.00072 -0.00218
Br33 0.00122 0.00171 0.00014
Br34 -0.00060 0.00007 -0.00088
Br35 0.00133 0.00072 0.00117
Br36 -0.00065 0.00068 -0.00022
Sn1 -0.00017 0.00182 -0.00034
Sn2 -0.00047 0.00028 -0.00047
Pb1 -0.03677 0.05620 -0.00096

Br6 moved by -0.00632 -0.01360 0.00000; energy -139556.102701
Ti1 -0.00055 0.00151 -0.00087
Ti2 -0.00248 0.00037 0.00100
Ti3 -0.00073 0.00057 0.00156
Ti4 -0.00223 0.00147 -0.00057
Ti5 0.00036 0.00031 0.00037
Ti6 0.00129 0.00047 0.00031
Br1 -0.00188 -0.00044 -0.00335
Br2 -0.00060 -0.00123 0.00012
Br3 -0.00199 0.00196 0.00018
Br4 -0.00056 0.00058 0.00026
Br5 -0.00016 0.00026 -0.00004
Br6 -0.03079 0.06539 -0.00135
Br7 0.00097 -0.00075 -0.00032
Br8 -0.00093 0.00049 0.00036
Br9 -0.00276 -0.00363 0.00128
Br10 -0.00049 -0.00068 -0.00030
Br11 0.00040 -0.00054 -0.00062
Br12 0.00040 -0.00047 0.00009
Br13 0.00192 -0.00040 0.00102
Br14 0.00044 0.00043 -0.00015
Br15 -0.00013 -0.00017 -0.00041
Br16 0.00392 -0.00345 -0.00040
Br17 -0.00021 -0.00014 0.00023
Br18 -0.00002 -0.00011 -0.00034
Br19 0.00025 -0.00031 -0.00018
Br20 0.00043 -0.00066 -0.00057
Br21 0.00006 0.00012 0.00018
Br22 0.00083 -0.00025 0.00252
Br23 -0.00093 0.00042 0.00252
Br24 0.00218 -0.00094 -0.00027
Br25 0.00069 -0.00038 0.00103
Br26 -0.00024 -0.00063 -0.00025
Br27 -0.00028 -0.00265 0.00089
Br28 -0.00034 0.00001 0.00025
Br29 -0.00094 0.00061 -0.00318
Br30 -0.00064 -0.00066 -0.00019
Br31 -0.00133 0.00062 0.00167
Br32 0.00179 -0.00114 -0.00163
Br33 0.00070 0.00065 0.00010
Br34 -0.00039 0.00007 -0.00059
Br35 0.00016 -0.00086 -0.00223
Br36 0.00076 -0.00113 -0.00023
Sn1 -0.00054 0.00036 0.00065
Sn2 -0.00052 0.00051 0.00001
Pb1 0.03512 -0.05558 0.00140

Br6 moved by 0.00632 0.00014 0.01360; energy -139556.102880
Ti1 -0.00057 0.00127 -0.00075
Ti2 -0.00084 -0.00068 -0.00078
Ti3 0.00004 -0.00049 0.00081
Ti4 -0.00039 0.00058 -0.00337
Ti5 0.00030 -0.00050 -0.00005
Ti6 0.00152 0.00063 -0.00030
Br1 0.00119 0.00070 0.00047
Br2 -0.00049 -0.00103 0.00011
Br3 -0.00173 0.00183 0.00002
Br4 -0.00076 0.00083 0.00023
Br5 0.00023 0.00030 0.00063
Br6 -0.02548 0.02695 -0.01318
Br7 -0.00049 -0.00067 0.00129
Br8 -0.00141 0.00064 0.00236
Br9 -0.00108 -0.00202 0.00036
Br10 -0.00038 -0.00063 -0.00013
Br11 0.00035 -0.00050 -0.00047
Br12 0.00032 -0.00039 0.00007
Br13 0.00204 0.00000 0.00192
Br14 0.00092 0.00090 0.00043
Br15 -0.00013 -0.00014 -0.00050
Br16 0.00204 0.00242 -0.00149
Br17 -0.00009 -0.00010 0.00045
Br18 0.00073 0.00075 0.00256
Br19 0.00024 -0.00032 -0.00029
Br20 -0.00035 0.00003 0.00057
Br21 -0.00003 -0.00009 0.00019
Br22 0.00091 -0.00042 0.00241
Br23 -0.00298 0.00043 0.00164
Br24 0.00226 -0.00151 0.00008
Br25 0.00071 -0.00037 0.00107
Br26 -0.00058 -0.00071 -0.00015
Br27 -0.00008 -0.00050 0.00003
Br28 -0.00084 0.00061 0.00013
Br29 0.00221 -0.00308 -0.00121
Br30 -0.00043 -0.00022 -0.00020
Br31 -0.00166 0.00048 0.00220
Br32 0.00248 -0.00124 -0.00195
Br33 0.00079 0.00092 0.00013
Br34 -0.00021 0.00005 -0.00023
Br35 0.00148 0.00066 0.00064
Br36 0.00007 -0.00024 -0.00014
Sn1 -0.00054 0.00179 -0.00133
Sn2 -0.00132 0.00048 0.00032
Pb1 0.02201 -0.02738 0.00539

Br6 moved by -0.00632 -0.00014 -0.01360; energy -139556.102865
Ti1 -0.00068 0.00059 -0.00024
Ti2 -0.00102 -0.00140 0.00035
Ti3 -0.00027 0.00081 0.00008
Ti4 -0.00040 0.00076 0.00201
Ti5 0.00014 -0.00007 0.00005
Ti6 0.00029 0.00080 0.00174
Br1 -0.00227 0.00001 -0.00398
Br2 -0.00035 -0.00080 0.00010
Br3 -0.00195 0.00191 0.00018
Br4 -0.00061 0.00066 0.00030
Br5 -0.00016 0.00023 0.00006
Br6 0.02808 -0.02967 0.01292
Br7 -0.00001 0.00057 -0.00166
Br8 0.00019 0.00040 -0.00199
Br9 -0.00103 -0.00156 0.00016
Br10 -0.00069 -0.00073 -0.00047
Br11 0.00037 -0.00053 -0.00065
Br12 0.00021 -0.00018 0.00009
Br13 -0.00046 0.00049 0.00003
Br14 0.00007 0.00019 -0.00020
Br15 0.00019 -0.00071 -0.00032
Br16 0.00234 0.00081 0.00070
Br17 -0.00009 -0.00019 0.00047
Br18 -0.00059 -0.00112 -0.00287
Br19 0.00043 -0.00030 -0.00046
Br20 0.00017 0.00074 -0.00023
Br21 0.00019 0.00036 0.00021
Br22 0.00079 -0.00019 0.00272
Br23 0.00090 -0.00101 0.00143
Br24 0.00215 -0.00099 -0.00027
Br25 0.00057 -0.00034 0.00084
Br26 -0.00057 -0.00092 -0.00033
Br27 0.00068 0.00039 -0.00043
Br28 -0.00038 0.00015 0.00030
Br29 -0.00432 0.00274 -0.00330
Br30 -0.00045 -0.00039 -0.00015
Br31 -0.00113 0.00062 0.00150
Br32 0.00126 -0.00062 -0.00186
Br33 0.00112 0.00144 0.00011
Br34 -0.00078 0.00008 -0.00122
Br35 0.00001 -0.00080 -0.00169
Br36 0.00004 -0.00021 -0.00030
Sn1 -0.00019 0.00042 0.00162
Sn2 0.00034 0.00029 -0.00078
Pb1 -0.02212 0.02721 -0.00456

Br7 moved by 0.01500 0.00000 0.00000; energy -139556.102469
Ti1 -0.00049 0.00159 0.00026
Ti2 -0.00236 -0.00066 0.00012
Ti3 0.00075 0.00012 0.00216
Ti4 0.06898 -0.00071 -0.08219
Ti5 0.00083 -0.00111 0.00079
Ti6 0.00082 0.00040 0.00208
Br1 -0.00078 -0.00037 -0.00201
Br2 -0.00064 -0.00125 0.00002
Br3 -0.00182 0.00189 0.00023
Br4 -0.00089 0.00099 0.00024
Br5 -0.00082 0.00024 -0.00063
Br6 0.00246 -0.00318 -0.00077
Br7 -0.07652 0.00050 0.08495
Br8 0.00009 0.00043 -0.00071
Br9 -0.00088 -0.00165 0.00017
Br10 0.00066 -0.00006 -0.00025
Br11 0.00051 -0.00047 -0.00082
Br12 0.00042 -0.00049 0.00005
Br13 -0.00809 0.00057 -0.00139
Br14 0.00037 0.00033 0.00005
Br15 0.00000 -0.00038 -0.00047
Br16 0.00197 0.00133 -0.00043
Br17 -0.00043 0.00030 0.00012
Br18 -0.00016 -0.00036 -0.00020
Br19 0.00051 -0.00040 -0.00071
Br20 0.00222 0.00171 0.00037
Br21 0.00019 0.00032 0.00015
Br22 0.00089 -0.00019 0.00258
Br23 -0.00074 -0.00024 0.00151
Br24 0.00317 -0.00036 0.00084
Br25 0.00041 -0.00037 0.00060
Br26 0.00413 0.00383 -0.00229
Br27 0.00065 -0.00074 -0.00019
Br28 -0.00089 0.00060 0.00009
Br29 -0.00021 -0.00038 -0.00161
Br30 0.00037 -0.00110 0.00064
Br31 -0.00135 0.00048 0.00162
Br32 0.00205 -0.00096 -0.00203
Br33 0.00131 0.00156 0.00017
Br34 -0.00093 0.00007 -0.00128
Br35 0.00108 -0.00003 -0.00113
Br36 0.00472 -0.00513 -0.00219
Sn1 0.00027 0.00214 0.00096
Sn2 -0.00087 0.00007 -0.00012
Pb1 -0.00100 0.00110 0.00060

Br7 moved by -0.01500 0.00000 0.00000; energy -139556.102481
Ti1 -0.00077 0.00027 -0.00124
Ti2 0.00049 -0.00143 -0.00055
Ti3 -0.00097 0.00021 -0.00123
Ti4 -0.06862 0.00200 0.07771
Ti5 -0.00042 0.00050 -0.00079
Ti6 0.00099 0.00104 -0.00065
Br1 -0.00036 0.00103 -0.00156
Br2 -0.00019 -0.00058 0.00019
Br3 -0.00185 0.00185 -0.00003
Br4 -0.00049 0.00051 0.00029
Br5 0.00089 0.00029 0.00131
Br6 0.00020 0.00051 0.00076
Br7 0.07502 -0.00051 -0.08208
Br8 -0.00132 0.00062 0.00102
Br9 -0.00123 -0.00193 0.00034
Br10 -0.00177 -0.00134 -0.00034
Br11 0.00022 -0.00056 -0.00030
Br12 0.00012 -0.00008 0.00010
Br13 0.00957 -0.00008 0.00335
Br14 0.00060 0.00074 0.00017
Br15 0.00007 -0.00049 -0.00035
Br16 0.00239 0.00192 -0.00036
Br17 0.00024 -0.00057 0.00080
Br18 0.00031 0.00000 0.00000
Br19 0.00016 -0.00021 -0.00004
Br20 -0.00246 -0.00099 -0.00007
Br21 -0.00004 -0.00005 0.00026
Br22 0.00081 -0.00042 0.00255
Br23 -0.00134 -0.00032 0.00156
Br24 0.00127 -0.00213 -0.00101
Br25 0.00087 -0.00034 0.00131
Br26 -0.00523 -0.00543 0.00174
Br27 -0.00006 0.00063 -0.00020
Br28 -0.00033 0.00015 0.00034
Br29 -0.00184 -0.00001 -0.00286
Br30 -0.00122 0.00051 -0.00097
Br31 -0.00143 0.00061 0.00206
Br32 0.00168 -0.00090 -0.00178
Br33 0.00060 0.00079 0.00008
Br34 -0.00006 0.00007 -0.00018
Br35 0.00044 -0.00008 0.00011
Br36 -0.00456 0.00467 0.00168
Sn1 -0.00102 0.00010 -0.00066
Sn2 -0.00012 0.00070 -0.00034
Pb1 0.00073 -0.00129 -0.00015

Br7 moved by 0.00632 0.01360 0.00000; energy -139556.102831
Ti1 -0.00054 0.00114 -0.00026
Ti2 -0.00111 -0.00080 0.00059
Ti3 0.00023 0.00023 0.00117
Ti4 0.02733 0.01219 -0.03301
Ti5 0.00042 -0.00015 0.00050
Ti6 0.00072 0.00060 0.00149
Br1 -0.00063 0.00233 -0.00164
Br2 -0.00049 -0.00104 0.00008
Br3 -0.00183 0.00192 0.00013
Br4 -0.00084 0.00092 0.00024
Br5 -0.00031 0.00025 -0.00005
Br6 0.00083 -0.00096 -0.00051
Br7 -0.03152 -0.01633 0.03391
Br8 -0.00041 0.00066 -0.00025
Br9 -0.00095 -0.00173 0.00029
Br10 0.00017 -0.00011 -0.00072
Br11 0.00051 -0.00055 -0.00071
Br12 0.00030 -0.00033 0.00007
Br13 -0.00257 0.00010 0.00003
Br14 0.00043 0.00045 0.00011
Br15 0.00007 -0.00046 -0.00043
Br16 0.00213 0.00151 -0.00038
Br17 -0.00061 0.00202 -0.00018
Br18 -0.00004 -0.00028 -0.00013
Br19 0.00037 -0.00039 -0.00052
Br20 0.00198 0.00146 0.00030
Br21 0.00015 0.00025 0.00018
Br22 0.00085 -0.00028 0.00258
Br23 -0.00100 -0.00023 0.00160
Br24 0.00370 -0.00008 0.00110
Br25 0.00056 -0.00036 0.00082
Br26 0.00301 -0.00086 -0.00518
Br27 0.00042 -0.00030 -0.00020
Br28 -0.00069 0.00044 0.00017
Br29 -0.00084 -0.00017 -0.00212
Br30 -0.00081 0.00009 -0.00040
Br31 -0.00140 0.00049 0.00178
Br32 0.00193 -0.00092 -0.00196
Br33 0.00115 0.00136 0.00013
Br34 -0.00073 0.00006 -0.00100
Br35 0.00089 -0.00004 -0.00077
Br36 0.00031 -0.00383 0.00297
Sn1 -0.00011 0.00163 0.00023
Sn2 -0.00066 0.00011 -0.00016
Pb1 -0.00040 -0.00003 0.00010

Br7 moved by -0.00632 -0.01360 0.00000; energy -139556.102833
Ti1 -0.00072 0.00072 -0.00074
Ti2 -0.00077 -0.00129 -0.00101
Ti3 -0.00046 0.00009 -0.00025
Ti4 -0.02855 -0.01125 0.03204
Ti5 0.00001 -0.00042 -0.00052
Ti6 0.00108 0.00083 -0.00007
Br1 -0.00052 -0.00157 -0.00194
Br2 -0.00035 -0.00079 0.00013
Br3 -0.00185 0.00182 0.00007
Br4 -0.00053 0.00056 0.00029
Br5 0.00039 0.00028 0.00074
Br6 0.00185 -0.00175 0.00049
Br7 0.03137 0.01666 -0.03460
Br8 -0.00080 0.00037 0.00055
Br9 -0.00116 -0.00185 0.00022
Br10 -0.00128 -0.00128 0.00014
Br11 0.00022 -0.00048 -0.00040
Br12 0.00023 -0.00024 0.00009
Br13 0.00416 0.00041 0.00196
Br14 0.00054 0.00062 0.00011
Br15 0.00000 -0.00040 -0.00039
Br16 0.00224 0.00173 -0.00042
Br17 0.00044 -0.00242 0.00112
Br18 0.00020 -0.00007 -0.00007
Br19 0.00029 -0.00022 -0.00023
Br20 -0.00223 -0.00072 0.00000
Br21 0.00001 0.00002 0.00022
Br22 0.00085 -0.00033 0.00255
Br23 -0.00108 -0.00034 0.00146
Br24 0.00075 -0.00239 -0.00125
Br25 0.00073 -0.00035 0.00109
Br26 -0.00405 -0.00075 0.00455
Br27 0.00018 0.00019 -0.00018
Br28 -0.00053 0.00031 0.00026
Br29 -0.00118 -0.00023 -0.00232
Br30 -0.00007 -0.00069 0.00005
Br31 -0.00139 0.00060 0.00190
Br32 0.00181 -0.00094 -0.00185
Br33 0.00077 0.00100 0.00012
Br34 -0.00026 0.00008 -0.00046
Br35 0.00063 -0.00008 -0.00025
Br36 -0.00019 0.00341 -0.00341
Sn1 -0.00061 0.00059 0.00009
Sn2 -0.00032 0.00066 -0.00030
Pb1 0.00012 -0.00013 0.00037

Br7 moved by 0.00632 0.00014 0.01360; energy -139556.102549
Ti1 -0.00073 0.00036 -0.00135
Ti2 0.00083 -0.00065 0.00078
Ti3 -0.00053 0.00020 -0.00061
Ti4 -0.04353 0.00163 0.08369
Ti5 0.00064 0.00070 -0.00027
Ti6 0.00109 0.00110 -0.00090
Br1 -0.00044 0.00097 -0.00172
Br2 -0.00025 -0.00060 0.00016
Br3 -0.00186 0.00184 0.00003
Br4 -0.00046 0.00038 0.00027
Br5 0.00056 0.00028 0.00141
Br6 0.00237 -0.00227 0.00085
Br7 0.04257 -0.00090 -0.09205
Br8 -0.00116 0.00043 0.00103
Br9 -0.00124 -0.00186 0.00027
Br10 -0.00149 -0.00099 -0.00080
Br11 0.00013 -0.00051 -0.00024
Br12 0.00014 -0.00011 0.00010
Br13 -0.00030 0.00046 0.00835
Br14 0.00058 0.00080 0.00012
Br15 0.00009 -0.00047 -0.00036
Br16 0.00235 0.00172 -0.00048
Br17 0.00007 -0.00046 0.00048
Br18 0.00017 -0.00009 -0.00010
Br19 0.00012 -0.00028 -0.00004
Br20 0.00115 0.00101 0.00082
Br21 -0.00010 -0.00009 0.00027
Br22 0.00083 -0.00044 0.00255
Br23 -0.00127 -0.00046 0.00143
Br24 0.00414 0.00096 0.00146
Br25 0.00089 -0.00035 0.00136
Br26 -0.00308 -0.00642 -0.00263
Br27 -0.00017 0.00030 -0.00019
Br28 -0.00048 0.00026 0.00024
Br29 -0.00115 -0.00027 -0.00231
Br30 0.00064 -0.00238 0.00097
Br31 -0.00153 0.00060 0.00207
Br32 0.00175 -0.00094 -0.00178
Br33 0.00061 0.00085 0.00004
Br34 -0.00003 0.00003 -0.00007
Br35 0.00052 -0.00008 -0.00009
Br36 -0.00244 0.00551 -0.00266
Sn1 -0.00029 -0.00018 -0.00045
Sn2 -0.00016 0.00070 -0.00035
Pb1 0.00045 -0.00032 0.00067

Br7 moved by -0.00632 -0.00014 -0.01360; energy -139556.102555
Ti1 -0.00052 0.00150 0.00035
Ti2 -0.00272 -0.00144 -0.00112
Ti3 0.00030 0.00013 0.00152
Ti4 0.04473 -0.00032 -0.08640
Ti5 -0.00018 -0.00124 0.00027
Ti6 0.00071 0.00034 0.00232
Br1 -0.00071 -0.00029 -0.00186
Br2 -0.00058 -0.00123 0.00005
Br3 -0.00182 0.00190 0.00017
Br4 -0.00091 0.00110 0.00027
Br5 -0.00049 0.00025 -0.00067
Br6 0.00027 -0.00042 -0.00091
Br7 -0.04514 0.00082 0.09311
Br8 -0.00004 0.00060 -0.00074
Br9 -0.00087 -0.00172 0.00023
Br10 0.00040 -0.00038 0.00017
Br11 0.00059 -0.00053 -0.00087
Br12 0.00039 -0.00046 0.00006
Br13 0.00197 0.00002 -0.00664
Br14 0.00040 0.00028 0.00010
Br15 -0.00001 -0.00039 -0.00046
Br16 0.00201 0.00151 -0.00031
Br17 -0.00026 0.00018 0.00042
Br18 -0.00002 -0.00026 -0.00009
Br19 0.00054 -0.00034 -0.00070
Br20 -0.00132 -0.00025 -0.00055
Br21 0.00026 0.00037 0.00014
Br22 0.00088 -0.00016 0.00258
Br23 -0.00080 -0.00011 0.00163
Br24 0.00034 -0.00337 -0.00160
Br25 0.00039 -0.00036 0.00055
Br26 0.00189 0.00482 0.00219
Br27 0.00077 -0.00042 -0.00020
Br28 -0.00073 0.00050 0.00019
Br29 -0.00087 -0.00014 -0.00213
Br30 -0.00148 0.00169 -0.00128
Br31 -0.00126 0.00050 0.00162
Br32 0.00198 -0.00092 -0.00203
Br33 0.00131 0.00151 0.00021
Br34 -0.00095 0.00011 -0.00139
Br35 0.00099 -0.00004 -0.00092
Br36 0.00253 -0.00598 0.00225
Sn1 -0.00042 0.00234 0.00075
Sn2 -0.00083 0.00007 -0.00011
Pb1 -0.00075 0.00020 -0.00019

Br8 moved by 0.01500 0.00000 0.00000; energy -139556.102449
Ti1 -0.00083 0.00060 -0.00034
Ti2 -0.00020 -0.00019 0.00069
Ti3 -0.00106 -0.00026 -0.00053
Ti4 -0.00057 0.00040 0.00071
Ti5 0.00079 -0.00086 -0.00046
Ti6 0.07193 0.00002 -0.07970
Br1 0.00123 0.00127 -0.00250
Br2 -0.00028 -0.00068 0.00007
Br3 -0.00178 0.00175 0.00002
Br4 -0.00113 0.00116 0.00027
Br5 0.00128 0.00004 0.00198
Br6 0.00105 -0.00084 -0.00077
Br7 0.00048 -0.00016 -0.00117
Br8 -0.07851 -0.00015 0.08448
Br9 -0.00120 -0.00206 0.00003
Br10 -0.00101 -0.00118 -0.00078
Br11 0.00011 -0.00059 -0.00017
Br12 0.00025 -0.00023 0.00013
Br13 0.00037 0.00023 0.00042
Br14 0.00082 0.00069 0.00023
Br15 0.00468 -0.00510 -0.00207
Br16 0.00213 0.00174 -0.00051
Br17 -0.00007 -0.00013 0.00049
Br18 0.00043 0.00038 -0.00015
Br19 0.00043 -0.00030 -0.00055
Br20 0.00009 0.00035 -0.00012
Br21 0.00479 0.00486 -0.00173
Br22 0.00075 -0.00035 0.00229
Br23 -0.00041 -0.00097 0.00187
Br24 0.00245 -0.00164 -0.00017
Br25 0.00064 -0.00028 0.00097
Br26 -0.00044 -0.00061 -0.00028
Br27 0.00091 0.00057 0.00046
Br28 -0.00031 0.00010 0.00018
Br29 -0.00121 -0.00001 -0.00267
Br30 -0.00031 -0.00003 -0.00019
Br31 0.00135 0.00231 0.00323
Br32 0.00189 -0.00116 -0.00221
Br33 0.00072 0.00085 0.00011
Br34 -0.00886 0.00004 -0.00360
Br35 0.00049 -0.00002 -0.00035
Br36 0.00006 -0.00022 -0.00025
Sn1 -0.00265 0.00101 0.00015
Sn2 -0.00031 0.00105 0.00060
Pb1 0.00100 -0.00139 0.00191

Br8 moved by -0.01500 0.00000 0.00000; energy -139556.102461
Ti1 -0.00042 0.00126 -0.00065
Ti2 -0.00165 -0.00193 -0.00110
Ti3 0.00082 0.00058 0.00144
Ti4 -0.00024 0.00094 -0.00199
Ti5 -0.00036 0.00031 0.00045
Ti6 -0.07137 0.00142 0.08442
Br1 -0.00233 -0.00055 -0.00111
Br2 -0.00056 -0.00115 0.00014
Br3 -0.00190 0.00199 0.00018
Br4 -0.00023 0.00031 0.00026
Br5 -0.00117 0.00047 -0.00124
Br6 0.00161 -0.00185 0.00074
Br7 -0.00093 0.00006 0.00072
Br8 0.07843 0.00110 -0.08762
Br9 -0.00091 -0.00152 0.00048
Br10 -0.00007 -0.00017 0.00017
Br11 0.00062 -0.00044 -0.00095
Br12 0.00028 -0.00034 0.00003
Br13 0.00120 0.00026 0.00153
Br14 0.00016 0.00040 -0.00001
Br15 -0.00467 0.00426 0.00132
Br16 0.00223 0.00149 -0.00028
Br17 -0.00012 -0.00016 0.00042
Br18 -0.00027 -0.00072 -0.00004
Br19 0.00023 -0.00031 -0.00020
Br20 -0.00026 0.00044 0.00045
Br21 -0.00468 -0.00461 0.00220
Br22 0.00096 -0.00025 0.00284
Br23 -0.00170 0.00043 0.00120
Br24 0.00196 -0.00086 -0.00002
Br25 0.00064 -0.00042 0.00094
Br26 -0.00071 -0.00100 -0.00020
Br27 -0.00034 -0.00068 -0.00086
Br28 -0.00090 0.00065 0.00025
Br29 -0.00081 -0.00039 -0.00176
Br30 -0.00058 -0.00058 -0.00015
Br31 -0.00406 -0.00115 0.00051
Br32 0.00185 -0.00070 -0.00159
Br33 0.00121 0.00152 0.00013
Br34 0.00796 0.00010 0.00213
Br35 0.00102 -0.00009 -0.00066
Br36 0.00006 -0.00023 -0.00019
Sn1 0.00189 0.00118 0.00015
Sn2 -0.00068 -0.00029 -0.00106
Pb1 -0.00124 0.00122 -0.00147

Br8 moved by 0.00632 0.01360 0.00000; energy -139556.102833
Ti1 -0.00075 0.00061 -0.00042
Ti2 -0.00068 -0.00019 -0.00009
Ti3 -0.00042 0.00005 0.00027
Ti4 -0.00061 0.00057 0.00016
Ti5 0.00069 -0.00077 -0.00024
Ti6 0.03051 0.01336 -0.03342
Br1 0.00077 0.00118 -0.00281
Br2 -0.00029 -0.00078 0.00015
Br3 -0.00184 0.00185 0.00008
Br4 -0.00120 0.00209 0.00034
Br5 0.00000 0.00048 0.00046
Br6 0.00123 -0.00111 -0.00022
Br7 -0.00002 0.00010 -0.00065
Br8 -0.03436 -0.01539 0.03556
Br9 -0.00109 -0.00190 0.00019
Br10 -0.00030 0.00117 0.00007
Br11 0.00018 -0.00054 -0.00024
Br12 0.00022 -0.00018 0.00011
Br13 0.00056 0.00023 0.00070
Br14 0.00066 0.00057 0.00012
Br15 0.00017 -0.00412 0.00288
Br16 0.00219 0.00166 -0.00041
Br17 -0.00013 -0.00017 0.00037
Br18 0.00018 -0.00006 -0.00014
Br19 0.00038 -0.00030 -0.00046
Br20 -0.00009 0.00033 0.00011
Br21 0.00372 0.00028 -0.00472
Br22 0.00082 -0.00033 0.00247
Br23 -0.00165 0.00006 0.00106
Br24 0.00229 -0.00138 -0.00018
Br25 0.00063 -0.00036 0.00098
Br26 -0.00049 -0.00069 -0.00026
Br27 0.00115 0.00076 0.00050
Br28 -0.00051 0.00030 0.00019
Br29 -0.00109 -0.00012 -0.00241
Br30 -0.00035 -0.00011 -0.00018
Br31 0.00120 0.00197 0.00300
Br32 0.00183 -0.00108 -0.00203
Br33 0.00093 0.00112 0.00013
Br34 -0.00386 -0.00006 -0.00195
Br35 0.00069 0.00000 -0.00054
Br36 0.00010 -0.00027 -0.00024
Sn1 -0.00117 0.00114 0.00075
Sn2 -0.00036 0.00063 0.00001
Pb1 0.00017 -0.00059 0.00096

Br8 moved by -0.00632 -0.01360 0.00000; energy -139556.102828
Ti1 -0.00051 0.00125 -0.00056
Ti2 -0.00121 -0.00193 -0.00035
Ti3 0.00020 0.00028 0.00066
Ti4 -0.00020 0.00077 -0.00144
Ti5 -0.00024 0.00019 0.00022
Ti6 -0.02834 -0.01149 0.03461
Br1 -0.00186 -0.00047 -0.00080
Br2 -0.00054 -0.00105 0.00006
Br3 -0.00183 0.00189 0.00012
Br4 -0.00019 -0.00053 0.00019
Br5 0.00007 0.00006 0.00023
Br6 0.00144 -0.00158 0.00019
Br7 -0.00044 -0.00018 0.00023
Br8 0.03285 0.01605 -0.03510
Br9 -0.00101 -0.00168 0.00031
Br10 -0.00077 -0.00262 -0.00067
Br11 0.00054 -0.00049 -0.00086
Br12 0.00031 -0.00038 0.00005
Br13 0.00101 0.00026 0.00125
Br14 0.00031 0.00051 0.00010
Br15 -0.00010 0.00323 -0.00370
Br16 0.00217 0.00158 -0.00038
Br17 -0.00006 -0.00012 0.00054
Br18 -0.00003 -0.00029 -0.00006
Br19 0.00028 -0.00031 -0.00030
Br20 -0.00008 0.00046 0.00022
Br21 -0.00368 -0.00002 0.00527
Br22 0.00089 -0.00027 0.00266
Br23 -0.00043 -0.00063 0.00199
Br24 0.00211 -0.00111 -0.00001
Br25 0.00065 -0.00035 0.00093
Br26 -0.00066 -0.00093 -0.00022
Br27 -0.00058 -0.00091 -0.00092
Br28 -0.00071 0.00045 0.00024
Br29 -0.00094 -0.00028 -0.00204
Br30 -0.00053 -0.00049 -0.00017
Br31 -0.00390 -0.00083 0.00075
Br32 0.00191 -0.00078 -0.00178
Br33 0.00099 0.00125 0.00012
Br34 0.00285 0.00018 0.00044
Br35 0.00083 -0.00011 -0.00048
Br36 0.00002 -0.00018 -0.00020
Sn1 0.00043 0.00105 -0.00045
Sn2 -0.00063 0.00014 -0.00046
Pb1 -0.00043 0.00042 -0.00046

Br8 moved by 0.00632 0.00014 0.01360; energy -139556.102563
Ti1 -0.00037 0.00121 -0.00065
Ti2 -0.00064 -0.00185 -0.00054
Ti3 0.00049 0.00048 0.00099
Ti4 -0.00016 0.00096 -0.00208
Ti5 -0.00025 0.00019 0.00045
Ti6 -0.04460 0.00109 0.08466
Br1 -0.00168 -0.00013 -0.00176
Br2 -0.00057 -0.00109 0.00009
Br3 -0.00187 0.00197 0.00019
Br4 -0.00024 0.00047 0.00028
Br5 0.00045 -0.00027 0.00047
Br6 0.00123 -0.00137 0.00180
Br7 -0.00072 -0.00012 0.00064
Br8 0.04541 -0.00081 -0.09165
Br9 -0.00096 -0.00149 0.00043
Br10 -0.00030 -0.00029 -0.00020
Br11 0.00061 -0.00039 -0.00092
Br12 0.00029 -0.00030 0.00005
Br13 0.00118 0.00022 0.00155
Br14 0.00016 0.00040 -0.00005
Br15 -0.00230 0.00510 -0.00282
Br16 0.00216 0.00158 -0.00029
Br17 -0.00014 -0.00013 0.00039
Br18 -0.00015 -0.00046 -0.00010
Br19 0.00022 -0.00031 -0.00019
Br20 -0.00031 0.00038 0.00046
Br21 -0.00226 -0.00540 -0.00241
Br22 0.00095 -0.00022 0.00289
Br23 0.00082 -0.00176 0.00342
Br24 0.00177 -0.00108 -0.00008
Br25 0.00064 -0.00045 0.00094
Br26 -0.00076 -0.00103 -0.00018
Br27 0.00112 0.00161 0.00064
Br28 -0.00074 0.00049 0.00025
Br29 -0.00096 -0.00030 -0.00188
Br30 -0.00058 -0.00053 -0.00015
Br31 -0.00016 0.00127 0.00267
Br32 0.00183 -0.00079 -0.00163
Br33 0.00116 0.00152 0.00011
Br34 -0.00148 0.00024 0.00649
Br35 0.00082 -0.00013 -0.00049
Br36 0.00005 -0.00022 -0.00018
Sn1 0.00166 0.00161 0.00097
Sn2 -0.00065 -0.00024 -0.00110
Pb1 -0.00018 0.00038 -0.00149

Br8 moved by -0.00632 -0.00014 -0.01360; energy -139556.102568
Ti1 -0.00088 0.00065 -0.00033
Ti2 -0.00126 -0.00021 0.00012
Ti3 -0.00069 -0.00014 -0.00002
Ti4 -0.00065 0.00038 0.00080
Ti5 0.00069 -0.00075 -0.00046
Ti6 0.04445 0.00035 -0.08194
Br1 0.00055 0.00081 -0.00179
Br2 -0.00027 -0.00074 0.00012
Br3 -0.00181 0.00178 0.00001
Br4 -0.00113 0.00102 0.00024
Br5 -0.00037 0.00079 0.00020
Br6 0.00146 -0.00133 -0.00191
Br7 0.00025 0.00004 -0.00107
Br8 -0.04459 0.00182 0.09063
Br9 -0.00115 -0.00209 0.00007
Br10 -0.00077 -0.00107 -0.00039
Br11 0.00012 -0.00064 -0.00019
Br12 0.00025 -0.00027 0.00011
Br13 0.00039 0.00027 0.00039
Br14 0.00081 0.00068 0.00027
Br15 0.00240 -0.00595 0.00197
Br16 0.00220 0.00166 -0.00051
Br17 -0.00004 -0.00016 0.00053
Br18 0.00029 0.00010 -0.00010
Br19 0.00044 -0.00031 -0.00056
Br20 0.00014 0.00041 -0.00014
Br21 0.00245 0.00566 0.00277
Br22 0.00076 -0.00038 0.00224
Br23 -0.00296 0.00125 -0.00042
Br24 0.00263 -0.00141 -0.00011
Br25 0.00064 -0.00026 0.00097
Br26 -0.00039 -0.00059 -0.00029
Br27 -0.00056 -0.00180 -0.00106
Br28 -0.00048 0.00028 0.00018
Br29 -0.00106 -0.00010 -0.00256
Br30 -0.00031 -0.00007 -0.00020
Br31 -0.00261 -0.00014 0.00107
Br32 0.00191 -0.00107 -0.00218
Br33 0.00075 0.00084 0.00014
Br34 0.00040 -0.00010 -0.00773
Br35 0.00071 0.00002 -0.00053
Br36 0.00006 -0.00023 -0.00026
Sn1 -0.00236 0.00058 -0.00074
Sn2 -0.00034 0.00101 0.00066
Pb1 -0.00010 -0.00055 0.00200

Br9 moved by 0.01500 0.00000 0.00000; energy -139556.102486
Ti1 -0.00195 0.00191 -0.00052
Ti2 -0.00077 -0.00147 -0.00047
Ti3 -0.00005 -0.00038 0.00050
Ti4 0.00129 0.00017 0.00113
Ti5 0.00017 -0.00052 0.00006
Ti6 0.00183 0.00003 0.00019
Br1 -0.00103 0.00026 -0.00154
Br2 -0.00054 -0.00095 0.00011
Br3 -0.00309 0.00093 0.00006
Br4 -0.00075 0.00079 0.00014
Br5 0.00006 0.00027 0.00038
Br6 0.00284 -0.00016 -0.00075
Br7 -0.00006 0.00000 -0.00049
Br8 -0.00075 0.00054 0.00031
Br9 -0.07341 -0.08008 0.00103
Br10 -0.00048 -0.00065 -0.00024
Br11 0.00034 -0.00049 -0.00062
Br12 0.00174 -0.00208 0.00049
Br13 0.00008 0.00111 -0.00010
Br14 0.00031 0.00027 0.00020
Br15 -0.00029 -0.00014 -0.00017
Br16 0.00502 0.00024 -0.00218
Br17 0.00002 -0.00018 0.00058
Br18 0.00071 0.00046 0.00021
Br19 0.00062 -0.00029 -0.00084
Br20 -0.00023 0.00045 0.00029
Br21 0.00012 0.00022 0.00026
Br22 0.00484 0.00424 0.00588
Br23 -0.00078 -0.00033 0.00145
Br24 0.00220 -0.00133 -0.00020
Br25 0.00131 -0.00023 0.00143
Br26 0.00013 -0.00248 0.00079
Br27 0.00018 0.00012 -0.00019
Br28 -0.00088 0.00062 0.00022
Br29 -0.00094 0.00001 -0.00199
Br30 -0.00033 -0.00013 -0.00018
Br31 -0.00138 0.00061 0.00156
Br32 0.00561 0.00334 -0.00523
Br33 0.00101 0.00133 0.00016
Br34 0.00021 -0.00089 -0.00201
Br35 0.00079 -0.00003 -0.00056
Br36 -0.00022 0.00012 -0.00027
Sn1 0.00013 0.00152 0.00053
Sn2 0.05843 0.07418 0.00029
Pb1 -0.00205 -0.00094 0.00031

Br9 moved by -0.01500 0.00000 0.00000; energy -139556.102523
Ti1 0.00070 -0.00007 -0.00048
Ti2 -0.00111 -0.00062 0.00006
Ti3 -0.00016 0.00072 0.00042
Ti4 -0.00212 0.00114 -0.00243
Ti5 0.00027 -0.00005 -0.00007
Ti6 -0.00005 0.00140 0.00123
Br1 -0.00012 0.00042 -0.00205
Br2 -0.00029 -0.00088 0.00010
Br3 -0.00060 0.00280 0.00014
Br4 -0.00062 0.00070 0.00039
Br5 0.00001 0.00027 0.00030
Br6 -0.00021 -0.00258 0.00075
Br7 -0.00041 -0.00008 0.00007
Br8 -0.00046 0.00049 -0.00003
Br9 0.07023 0.07339 -0.00056
Br10 -0.00059 -0.00071 -0.00036
Br11 0.00038 -0.00054 -0.00050
Br12 -0.00124 0.00155 -0.00035
Br13 0.00150 -0.00061 0.00207
Br14 0.00067 0.00081 0.00002
Br15 0.00037 -0.00073 -0.00063
Br16 -0.00071 0.00305 0.00145
Br17 -0.00021 -0.00011 0.00034
Br18 -0.00059 -0.00085 -0.00042
Br19 0.00004 -0.00033 0.00010
Br20 0.00006 0.00034 0.00004
Br21 0.00005 0.00007 0.00014
Br22 -0.00306 -0.00476 -0.00065
Br23 -0.00129 -0.00024 0.00161
Br24 0.00221 -0.00116 0.00001
Br25 -0.00003 -0.00048 0.00048
Br26 -0.00124 0.00083 -0.00123
Br27 0.00043 -0.00024 -0.00020
Br28 -0.00033 0.00013 0.00021
Br29 -0.00109 -0.00041 -0.00245
Br30 -0.00055 -0.00048 -0.00016
Br31 -0.00141 0.00048 0.00213
Br32 -0.00179 -0.00511 0.00132
Br33 0.00091 0.00103 0.00009
Br34 -0.00116 0.00100 0.00053
Br35 0.00073 -0.00008 -0.00045
Br36 0.00034 -0.00057 -0.00017
Sn1 -0.00085 0.00067 -0.00023
Sn2 -0.05840 -0.07041 -0.00076
Pb1 0.00179 0.00079 0.00016

Br9 moved by 0.00632 0.01360 0.00000; energy -139556.101656
Ti1 -0.00174 0.00189 -0.00043
Ti2 -0.00069 -0.00203 -0.00094
Ti3 -0.00067 -0.00168 0.00123
Ti4 -0.00022 -0.00100 -0.00005
Ti5 -0.00015 -0.00043 0.00019
Ti6 0.00103 -0.00023 -0.00065
Br1 -0.00133 0.00035 -0.00156
Br2 -0.00059 -0.00104 0.00007
Br3 -0.00171 0.00963 0.00017
Br4 -0.00066 0.00065 0.00015
Br5 0.00002 0.00031 0.00032
Br6 0.00396 0.00005 -0.00148
Br7 -0.00004 -0.00003 -0.00046
Br8 -0.00091 0.00053 0.00063
Br9 -0.10420 -0.15537 0.00016
Br10 -0.00041 -0.00064 -0.00012
Br11 0.00050 -0.00053 -0.00071
Br12 0.00049 -0.00096 -0.00029
Br13 0.00049 0.00200 0.00051
Br14 0.00021 0.00013 0.00017
Br15 -0.00038 -0.00019 0.00007
Br16 0.00242 0.00142 -0.00070
Br17 0.00004 -0.00017 0.00063
Br18 0.00131 0.00141 0.00015
Br19 0.00059 -0.00033 -0.00078
Br20 -0.00034 0.00044 0.00054
Br21 0.00039 0.00058 0.00022
Br22 0.00562 0.00283 0.00545
Br23 -0.00073 -0.00053 0.00145
Br24 0.00219 -0.00137 -0.00022
Br25 0.00121 -0.00019 0.00126
Br26 -0.00065 0.00036 -0.00049
Br27 0.00000 0.00044 -0.00018
Br28 -0.00115 0.00105 0.00020
Br29 -0.00079 -0.00005 -0.00208
Br30 -0.00028 -0.00005 -0.00019
Br31 -0.00133 0.00063 0.00134
Br32 0.00643 0.00175 -0.00488
Br33 0.00115 0.00150 0.00018
Br34 -0.00079 0.00029 0.00020
Br35 0.00122 0.00030 -0.00110
Br36 -0.00046 0.00064 -0.00025
Sn1 0.00048 0.00166 0.00089
Sn2 0.09352 0.13528 0.00029
Pb1 -0.00306 0.00066 0.00106

Br9 moved by -0.00632 -0.01360 0.00000; energy -139556.101771
Ti1 0.00047 0.00000 -0.00056
Ti2 -0.00119 -0.00006 0.00052
Ti3 0.00046 0.00202 -0.00030
Ti4 -0.00061 0.00231 -0.00125
Ti5 0.00059 -0.00014 -0.00020
Ti6 0.00076 0.00165 0.00209
Br1 0.00017 0.00032 -0.00203
Br2 -0.00025 -0.00080 0.00014
Br3 -0.00200 -0.00559 0.00003
Br4 -0.00071 0.00083 0.00038
Br5 0.00004 0.00023 0.00036
Br6 -0.00137 -0.00281 0.00151
Br7 -0.00044 -0.00006 0.00005
Br8 -0.00030 0.00050 -0.00034
Br9 0.09553 0.14313 0.00034
Br10 -0.00066 -0.00072 -0.00048
Br11 0.00023 -0.00050 -0.00040
Br12 0.00006 0.00035 0.00045
Br13 0.00109 -0.00161 0.00145
Br14 0.00076 0.00095 0.00005
Br15 0.00044 -0.00066 -0.00087
Br16 0.00198 0.00181 -0.00012
Br17 -0.00022 -0.00012 0.00028
Br18 -0.00120 -0.00180 -0.00036
Br19 0.00008 -0.00029 0.00003
Br20 0.00017 0.00034 -0.00022
Br21 -0.00022 -0.00029 0.00018
Br22 -0.00376 -0.00336 -0.00020
Br23 -0.00134 -0.00004 0.00161
Br24 0.00221 -0.00112 0.00003
Br25 0.00008 -0.00052 0.00065
Br26 -0.00050 -0.00196 0.00000
Br27 0.00060 -0.00056 -0.00021
Br28 -0.00006 -0.00029 0.00023
Br29 -0.00123 -0.00035 -0.00237
Br30 -0.00060 -0.00056 -0.00016
Br31 -0.00146 0.00047 0.00234
Br32 -0.00253 -0.00354 0.00094
Br33 0.00076 0.00086 0.00006
Br34 -0.00020 -0.00015 -0.00165
Br35 0.00030 -0.00041 0.00009
Br36 0.00058 -0.00108 -0.00019
Sn1 -0.00118 0.00053 -0.00057
Sn2 -0.08813 -0.12607 -0.00077
Pb1 0.00277 -0.00085 -0.00059

Br9 moved by 0.00632 0.00014 0.01360; energy -139556.102839
Ti1 -0.00110 0.00176 -0.00008
Ti2 -0.00088 -0.00153 -0.00051
Ti3 0.00021 0.00065 0.00046
Ti4 0.00102 0.00059 0.00034
Ti5 0.00001 -0.00021 -0.00057
Ti6 0.00137 -0.00028 0.00082
Br1 0.00017 0.00046 0.00032
Br2 -0.00065 -0.00108 0.00009
Br3 -0.00240 0.00154 -0.00141
Br4 -0.00059 0.00066 0.00021
Br5 -0.00006 0.00025 0.00024
Br6 0.00190 -0.00184 -0.00018
Br7 -0.00024 0.00004 -0.00027
Br8 -0.00086 0.00056 0.00049
Br9 -0.03123 -0.03568 -0.01494
Br10 -0.00045 -0.00065 -0.00017
Br11 0.00023 -0.00046 -0.00041
Br12 0.00154 -0.00177 0.00059
Br13 0.00042 0.00072 0.00046
Br14 0.00047 0.00042 0.00020
Br15 -0.00076 0.00065 0.00217
Br16 0.00164 0.00172 -0.00035
Br17 0.00018 -0.00016 0.00088
Br18 0.00025 -0.00030 0.00027
Br19 0.00057 -0.00034 -0.00080
Br20 -0.00021 0.00045 0.00028
Br21 0.00032 0.00041 0.00017
Br22 0.00660 0.00466 0.00512
Br23 -0.00079 -0.00049 0.00138
Br24 0.00232 -0.00136 -0.00010
Br25 0.00072 -0.00040 0.00109
Br26 0.00037 -0.00273 0.00085
Br27 0.00020 0.00013 -0.00020
Br28 -0.00055 0.00031 0.00022
Br29 -0.00080 -0.00031 -0.00213
Br30 -0.00039 -0.00023 -0.00016
Br31 -0.00152 0.00055 0.00233
Br32 -0.00039 -0.00200 -0.00235
Br33 0.00106 0.00134 0.00011
Br34 -0.00087 0.00027 -0.00037
Br35 0.00069 -0.00003 -0.00043
Br36 -0.00002 -0.00021 -0.00026
Sn1 -0.00080 0.00133 -0.00041
Sn2 0.02483 0.03164 0.00648
Pb1 -0.00153 0.00095 0.00050

Br9 moved by -0.00632 -0.00014 -0.01360; energy -139556.102844
Ti1 -0.00015 0.00009 -0.00091
Ti2 -0.00100 -0.00055 0.00010
Ti3 -0.00043 -0.00032 0.00047
Ti4 -0.00184 0.00073 -0.00165
Ti5 0.00043 -0.00035 0.00056
Ti6 0.00041 0.00172 0.00060
Br1 -0.00131 0.00023 -0.00380
Br2 -0.00018 -0.00075 0.00012
Br3 -0.00128 0.00216 0.00161
Br4 -0.00078 0.00083 0.00032
Br5 0.00013 0.00029 0.00045
Br6 0.00077 -0.00086 0.00016
Br7 -0.00024 -0.00012 -0.00014
Br8 -0.00033 0.00047 -0.00021
Br9 0.02924 0.03219 0.01581
Br10 -0.00063 -0.00071 -0.00044
Br11 0.00049 -0.00057 -0.00071
Br12 -0.00105 0.00124 -0.00045
Br13 0.00117 -0.00023 0.00151
Br14 0.00050 0.00067 0.00001
Br15 0.00086 -0.00154 -0.00311
Br16 0.00272 0.00152 -0.00045
Br17 -0.00036 -0.00013 0.00004
Br18 -0.00011 -0.00007 -0.00048
Br19 0.00009 -0.00027 0.00006
Br20 0.00005 0.00034 0.00004
Br21 -0.00016 -0.00013 0.00023
Br22 -0.00478 -0.00519 0.00007
Br23 -0.00129 -0.00007 0.00168
Br24 0.00208 -0.00114 -0.00009
Br25 0.00055 -0.00031 0.00081
Br26 -0.00147 0.00107 -0.00130
Br27 0.00041 -0.00025 -0.00019
Br28 -0.00067 0.00044 0.00021
Br29 -0.00122 -0.00009 -0.00232
Br30 -0.00050 -0.00038 -0.00019
Br31 -0.00127 0.00055 0.00137
Br32 0.00410 0.00011 -0.00144
Br33 0.00086 0.00101 0.00014
Br34 -0.00012 -0.00013 -0.00108
Br35 0.00083 -0.00008 -0.00058
Br36 0.00014 -0.00025 -0.00019
Sn1 0.00007 0.00086 0.00072
Sn2 -0.02605 -0.03092 -0.00736
Pb1 0.00127 -0.00112 -0.00003

Br10 moved by 0.01500 0.00000 0.00000; energy -139556.102449
Ti1 0.00052 0.00229 -0.00194
Ti2 0.07031 -0.00030 0.08001
Ti3 -0.00025 0.00042 -0.00095
Ti4 -0.00134 0.00109 0.00031
Ti5 -0.00132 -0.00056 -0.00018
Ti6 0.00165 -0.00007 -0.00017
Br1 -0.00078 0.00043 -0.00207
Br2 -0.00095 -0.00170 0.00051
Br3 -0.00198 0.00213 0.00034
Br4 -0.00027 0.00028 0.00024
Br5 0.00083 0.00043 0.00136
Br6 0.00150 -0.00147 0.00008
Br7 0.00100 0.00020 -0.00184
Br8 -0.00107 0.00098 0.00061
Br9 -0.00100 -0.00167 0.00033
Br10 -0.07855 -0.00043 -0.08463
Br11 0.00189 -0.00131 -0.00051
Br12 0.00042 -0.00054 0.00014
Br13 0.00053 0.00020 0.00082
Br14 -0.00017 0.00050 0.00000
Br15 -0.00019 -0.00014 -0.00040
Br16 0.00218 0.00156 -0.00055
Br17 0.00218 -0.00139 0.00018
Br18 0.00008 -0.00017 -0.00007
Br19 -0.00013 -0.00035 0.00034
Br20 -0.00847 0.00042 0.00288
Br21 0.00064 -0.00051 -0.00045
Br22 0.00088 -0.00006 0.00288
Br23 -0.00104 -0.00042 0.00154
Br24 0.00222 -0.00168 -0.00002
Br25 0.00133 0.00031 0.00041
Br26 -0.00029 -0.00054 -0.00021
Br27 0.00500 -0.00481 0.00168
Br28 -0.00047 0.00018 0.00027
Br29 -0.00092 -0.00020 -0.00208
Br30 -0.00009 0.00040 -0.00015
Br31 -0.00142 0.00042 0.00175
Br32 0.00174 -0.00088 -0.00161
Br33 0.00571 0.00602 0.00199
Br34 -0.00033 0.00012 -0.00045
Br35 0.00030 -0.00006 0.00008
Br36 0.00043 -0.00078 -0.00018
Sn1 0.00038 0.00165 0.00068
Sn2 -0.00032 -0.00028 -0.00110
Pb1 -0.00040 0.00026 0.00010

Br10 moved by -0.01500 0.00000 0.00000; energy -139556.102459
Ti1 -0.00173 -0.00042 0.00100
Ti2 -0.07347 -0.00179 -0.08372
Ti3 0.00002 -0.00009 0.00186
Ti4 0.00052 0.00025 -0.00159
Ti5 0.00174 -0.00001 0.00015
Ti6 0.00017 0.00155 0.00162
Br1 -0.00037 0.00026 -0.00150
Br2 0.00010 -0.00015 -0.00030
Br3 -0.00170 0.00161 -0.00014
Br4 -0.00109 0.00119 0.00029
Br5 -0.00074 0.00012 -0.00064
Br6 0.00117 -0.00122 -0.00011
Br7 -0.00143 -0.00027 0.00138
Br8 -0.00013 0.00003 -0.00033
Br9 -0.00110 -0.00191 0.00018
Br10 0.07862 -0.00086 0.08746
Br11 -0.00112 0.00024 -0.00058
Br12 0.00011 -0.00002 0.00001
Br13 0.00104 0.00029 0.00112
Br14 0.00115 0.00060 0.00022
Br15 0.00027 -0.00074 -0.00041
Br16 0.00218 0.00167 -0.00024
Br17 -0.00229 0.00104 0.00071
Br18 0.00007 -0.00018 -0.00012
Br19 0.00080 -0.00027 -0.00110
Br20 0.00841 0.00037 -0.00254
Br21 -0.00051 0.00077 0.00086
Br22 0.00082 -0.00054 0.00225
Br23 -0.00103 -0.00015 0.00152
Br24 0.00219 -0.00081 -0.00017
Br25 -0.00010 -0.00104 0.00148
Br26 -0.00086 -0.00107 -0.00027
Br27 -0.00445 0.00471 -0.00214
Br28 -0.00074 0.00057 0.00016
Br29 -0.00110 -0.00019 -0.00237
Br30 -0.00079 -0.00099 -0.00020
Br31 -0.00136 0.00067 0.00194
Br32 0.00200 -0.00098 -0.00220
Br33 -0.00385 -0.00369 -0.00182
Br34 -0.00067 0.00002 -0.00102
Br35 0.00122 -0.00006 -0.00109
Br36 -0.00031 0.00033 -0.00027
Sn1 -0.00111 0.00053 -0.00039
Sn2 -0.00067 0.00105 0.00064
Pb1 0.00012 -0.00041 0.00038

Br10 moved by 0.00632 0.01360 0.00000; energy -139556.102820
Ti1 0.00016 0.00165 -0.00118
Ti2 0.03030 0.01209 0.03516
Ti3 -0.00003 0.00029 0.00011
Ti4 -0.00087 0.00089 -0.00002
Ti5 -0.00087 -0.00029 0.00059
Ti6 0.00126 0.00083 0.00007
Br1 -0.00059 0.00035 -0.00186
Br2 -0.00068 -0.00128 0.00034
Br3 -0.00192 0.00199 0.00023
Br4 -0.00055 0.00057 0.00024
Br5 0.00050 0.00054 0.00075
Br6 0.00136 -0.00138 0.00010
Br7 0.00088 0.00038 -0.00148
Br8 -0.00126 0.00288 0.00093
Br9 -0.00101 -0.00171 0.00030
Br10 -0.03355 -0.01646 -0.03753
Br11 0.00063 -0.00045 -0.00107
Br12 0.00031 -0.00040 0.00016
Br13 0.00063 0.00027 0.00081
Br14 0.00094 0.00176 0.00017
Br15 -0.00015 -0.00021 -0.00040
Br16 0.00218 0.00164 -0.00048
Br17 -0.00031 -0.00014 0.00038
Br18 0.00004 -0.00022 -0.00009
Br19 0.00013 -0.00034 -0.00009
Br20 -0.00372 0.00018 0.00144
Br21 -0.00025 0.00044 0.00034
Br22 0.00092 -0.00026 0.00270
Br23 -0.00101 -0.00037 0.00155
Br24 0.00218 -0.00115 -0.00004
Br25 0.00151 0.00048 0.00007
Br26 -0.00043 -0.00066 -0.00024
Br27 0.00062 -0.00388 -0.00351
Br28 -0.00058 0.00033 0.00023
Br29 -0.00098 -0.00018 -0.00215
Br30 -0.00028 0.00001 -0.00017
Br31 -0.00132 0.00049 0.00175
Br32 0.00181 -0.00091 -0.00176
Br33 0.00464 0.00162 0.00492
Br34 -0.00034 0.00004 -0.00054
Br35 0.00062 -0.00007 -0.00031
Br36 0.00026 -0.00056 -0.00022
Sn1 -0.00051 0.00123 0.00030
Sn2 -0.00048 0.00006 -0.00071
Pb1 -0.00021 -0.00012 0.00019

Br10 moved by -0.00632 -0.01360 0.00000; energy -139556.102848
Ti1 -0.00139 0.00023 0.00021
Ti2 -0.03184 -0.01373 -0.03540
Ti3 -0.00019 0.00004 0.00080
Ti4 0.00006 0.00045 -0.00126
Ti5 0.00129 -0.00027 -0.00059
Ti6 0.00055 0.00061 0.00136
Br1 -0.00055 0.00034 -0.00171
Br2 -0.00017 -0.00057 -0.00014
Br3 -0.00176 0.00176 -0.00003
Br4 -0.00081 0.00091 0.00029
Br5 -0.00040 0.00001 -0.00004
Br6 0.00131 -0.00132 -0.00012
Br7 -0.00131 -0.00045 0.00103
Br8 0.00004 -0.00174 -0.00063
Br9 -0.00110 -0.00187 0.00021
Br10 0.03229 0.01464 0.03681
Br11 0.00010 -0.00058 -0.00006
Br12 0.00023 -0.00017 -0.00001
Br13 0.00094 0.00022 0.00113
Br14 0.00003 -0.00074 0.00005
Br15 0.00022 -0.00065 -0.00042
Br16 0.00219 0.00160 -0.00031
Br17 0.00012 -0.00015 0.00053
Br18 0.00011 -0.00013 -0.00010
Br19 0.00053 -0.00028 -0.00065
Br20 0.00352 0.00059 -0.00107
Br21 0.00041 -0.00017 0.00006
Br22 0.00079 -0.00035 0.00243
Br23 -0.00106 -0.00020 0.00151
Br24 0.00222 -0.00134 -0.00015
Br25 -0.00028 -0.00121 0.00186
Br26 -0.00072 -0.00096 -0.00024
Br27 -0.00001 0.00373 0.00314
Br28 -0.00064 0.00042 0.00020
Br29 -0.00104 -0.00021 -0.00229
Br30 -0.00060 -0.00061 -0.00018
Br31 -0.00147 0.00061 0.00194
Br32 0.00193 -0.00095 -0.00205
Br33 -0.00284 0.00073 -0.00483
Br34 -0.00065 0.00009 -0.00092
Br35 0.00090 -0.00005 -0.00070
Br36 -0.00014 0.00011 -0.00022
Sn1 -0.00023 0.00094 0.00000
Sn2 -0.00052 0.00071 0.00024
Pb1 -0.00007 -0.00004 0.00029

Br10 moved by 0.00632 0.00014 0.01360; energy -139556.101605
Ti1 -0.00005 0.00211 -0.00281
Ti2 0.10005 0.00013 0.14660
Ti3 -0.00047 0.00068 -0.00220
Ti4 -0.00176 0.00131 0.00062
Ti5 -0.00287 -0.00007 0.00080
Ti6 0.00120 -0.00080 -0.00037
Br1 -0.00092 0.00054 -0.00230
Br2 -0.00109 -0.00176 0.00185
Br3 -0.00203 0.00237 0.00047
Br4 0.00003 0.00001 0.00017
Br5 0.00124 0.00035 0.00208
Br6 0.00165 -0.00152 0.00008
Br7 0.00031 -0.00039 -0.00137
Br8 -0.00123 0.00130 0.00062
Br9 -0.00098 -0.00158 0.00039
Br10 -0.10807 -0.00163 -0.15869
Br11 0.00268 -0.00151 -0.00094
Br12 0.00055 -0.00068 0.00013
Br13 0.00052 0.00013 0.00088
Br14 -0.00065 0.00050 -0.00003
Br15 -0.00037 0.00016 -0.00042
Br16 0.00220 0.00152 -0.00061
Br17 0.00059 -0.00060 0.00090
Br18 0.00009 -0.00016 -0.00004
Br19 -0.00041 -0.00035 0.00083
Br20 -0.00607 0.00046 0.00977
Br21 -0.00026 0.00133 0.00048
Br22 0.00093 0.00003 0.00310
Br23 -0.00105 -0.00057 0.00156
Br24 0.00225 -0.00196 0.00003
Br25 0.00050 -0.00072 0.00256
Br26 -0.00021 -0.00048 -0.00019
Br27 0.00662 -0.00950 -0.00111
Br28 -0.00030 -0.00001 0.00033
Br29 -0.00086 -0.00022 -0.00198
Br30 0.00031 0.00063 -0.00013
Br31 -0.00141 0.00038 0.00165
Br32 0.00166 -0.00083 -0.00135
Br33 0.00726 0.01063 -0.00086
Br34 -0.00012 0.00010 -0.00018
Br35 -0.00004 -0.00009 0.00058
Br36 0.00059 -0.00096 -0.00019
Sn1 0.00085 0.00195 0.00108
Sn2 -0.00022 -0.00078 -0.00181
Pb1 -0.00064 0.00054 -0.00004

Br10 moved by -0.00632 -0.00014 -0.01360; energy -139556.101562
Ti1 -0.00117 -0.00023 0.00185
Ti2 -0.10922 -0.00227 -0.15664
Ti3 0.00024 -0.00035 0.00312
Ti4 0.00098 0.00002 -0.00196
Ti5 0.00333 -0.00050 -0.00073
Ti6 0.00059 0.00223 0.00183
Br1 -0.00023 0.00014 -0.00127
Br2 0.00024 -0.00009 -0.00155
Br3 -0.00165 0.00137 -0.00028
Br4 -0.00140 0.00148 0.00035
Br5 -0.00114 0.00020 -0.00136
Br6 0.00102 -0.00119 -0.00011
Br7 -0.00081 0.00030 0.00100
Br8 0.00004 -0.00029 -0.00036
Br9 -0.00113 -0.00200 0.00012
Br10 0.11425 0.00035 0.16757
Br11 -0.00188 0.00043 -0.00017
Br12 -0.00001 0.00011 0.00003
Br13 0.00105 0.00036 0.00107
Br14 0.00165 0.00061 0.00026
Br15 0.00045 -0.00103 -0.00040
Br16 0.00216 0.00172 -0.00018
Br17 -0.00084 0.00032 -0.00002
Br18 0.00007 -0.00018 -0.00015
Br19 0.00107 -0.00027 -0.00158
Br20 0.00601 0.00032 -0.00961
Br21 0.00042 -0.00106 -0.00009
Br22 0.00078 -0.00064 0.00203
Br23 -0.00103 0.00000 0.00150
Br24 0.00216 -0.00052 -0.00022
Br25 0.00077 0.00002 -0.00068
Br26 -0.00095 -0.00115 -0.00029
Br27 -0.00607 0.00954 0.00079
Br28 -0.00091 0.00076 0.00010
Br29 -0.00116 -0.00018 -0.00247
Br30 -0.00120 -0.00123 -0.00022
Br31 -0.00138 0.00072 0.00204
Br32 0.00208 -0.00103 -0.00246
Br33 -0.00540 -0.00843 0.00117
Br34 -0.00087 0.00003 -0.00129
Br35 0.00156 -0.00003 -0.00160
Br36 -0.00048 0.00052 -0.00026
Sn1 -0.00160 0.00022 -0.00079
Sn2 -0.00077 0.00156 0.00135
Pb1 0.00036 -0.00070 0.00051

Br11 moved by 0.01500 0.00000 0.00000; energy -139556.102433
Ti1 -0.00196 0.00096 -0.00077
Ti2 -0.00195 -0.00155 -0.00125
Ti3 0.00057 0.00094 0.00124
Ti4 -0.00026 0.00008 0.00010
Ti5 0.07521 0.00035 -0.08418
Ti6 0.00153 0.00009 0.00030
Br1 0.00011 0.00056 -0.00134
Br2 0.00104 -0.00092 -0.00079
Br3 -0.00212 0.00235 -0.00059
Br4 0.00433 -0.00407 -0.00150
Br5 -0.00038 -0.00013 -0.00010
Br6 0.00140 -0.00142 -0.00006
Br7 -0.00009 0.00005 -0.00053
Br8 -0.00086 0.00043 0.00053
Br9 -0.00107 -0.00163 0.00012
Br10 0.00095 -0.00107 0.00149
Br11 -0.08194 -0.00062 0.08938
Br12 0.00175 -0.00039 -0.00074
Br13 0.00057 0.00026 0.00063
Br14 0.00186 0.00231 -0.00022
Br15 -0.00047 0.00004 -0.00037
Br16 0.00204 0.00134 -0.00059
Br17 -0.00881 -0.00052 -0.00237
Br18 -0.00015 -0.00049 -0.00011
Br19 0.00063 -0.00032 -0.00076
Br20 -0.00036 0.00044 0.00035
Br21 0.00022 0.00041 0.00017
Br22 0.00060 -0.00011 0.00209
Br23 -0.00102 -0.00054 0.00124
Br24 0.00202 -0.00098 -0.00009
Br25 0.00089 -0.00036 0.00159
Br26 -0.00045 -0.00064 -0.00027
Br27 0.00060 -0.00033 -0.00023
Br28 -0.00023 0.00073 0.00061
Br29 -0.00109 -0.00026 -0.00246
Br30 0.00440 0.00475 -0.00210
Br31 -0.00112 0.00050 0.00180
Br32 0.00258 -0.00165 -0.00146
Br33 0.00135 0.00177 0.00005
Br34 -0.00050 0.00008 -0.00075
Br35 0.00090 -0.00010 -0.00075
Br36 -0.00013 0.00007 -0.00030
Sn1 -0.00122 -0.00009 0.00050
Sn2 0.00057 -0.00091 0.00143
Pb1 0.00002 0.00059 0.00102

Br11 moved by -0.01500 0.00000 0.00000; energy -139556.102429
Ti1 0.00072 0.00090 -0.00022
Ti2 0.00008 -0.00053 0.00087
Ti3 -0.00081 -0.00057 -0.00030
Ti4 -0.00054 0.00126 -0.00139
Ti5 -0.07335 -0.00089 0.08072
Ti6 0.00027 0.00133 0.00114
Br1 -0.00128 0.00011 -0.00224
Br2 -0.00192 -0.00090 0.00104
Br3 -0.00155 0.00138 0.00078
Br4 -0.00564 0.00553 0.00195
Br5 0.00045 0.00065 0.00079
Br6 0.00127 -0.00128 0.00003
Br7 -0.00038 -0.00013 0.00012
Br8 -0.00034 0.00060 -0.00025
Br9 -0.00103 -0.00194 0.00039
Br10 -0.00207 -0.00026 -0.00214
Br11 0.08137 -0.00041 -0.08696
Br12 -0.00126 -0.00019 0.00094
Br13 0.00100 0.00023 0.00132
Br14 -0.00092 -0.00127 0.00044
Br15 0.00053 -0.00089 -0.00045
Br16 0.00231 0.00190 -0.00021
Br17 0.00852 0.00023 0.00330
Br18 0.00030 0.00013 -0.00008
Br19 0.00002 -0.00030 0.00003
Br20 0.00020 0.00034 -0.00004
Br21 -0.00005 -0.00013 0.00023
Br22 0.00111 -0.00049 0.00302
Br23 -0.00105 -0.00003 0.00182
Br24 0.00239 -0.00153 -0.00010
Br25 0.00038 -0.00035 0.00031
Br26 -0.00071 -0.00099 -0.00021
Br27 0.00000 0.00022 -0.00016
Br28 -0.00096 0.00001 -0.00017
Br29 -0.00093 -0.00014 -0.00199
Br30 -0.00523 -0.00532 0.00168
Br31 -0.00167 0.00059 0.00190
Br32 0.00120 -0.00023 -0.00237
Br33 0.00056 0.00058 0.00020
Br34 -0.00049 0.00005 -0.00071
Br35 0.00063 -0.00001 -0.00028
Br36 0.00024 -0.00052 -0.00015
Sn1 0.00051 0.00230 -0.00023
Sn2 -0.00160 0.00169 -0.00184
Pb1 -0.00029 -0.00074 -0.00054

Br11 moved by 0.00632 0.01360 0.00000; energy -139556.102825
Ti1 -0.00123 0.00039 -0.00060
Ti2 -0.00130 -0.00122 -0.00044
Ti3 0.00013 0.00091 0.00053
Ti4 -0.00039 0.00036 -0.00024
Ti5 0.03172 0.01245 -0.03497
Ti6 0.00136 0.00025 0.00050
Br1 -0.00016 0.00054 -0.00149
Br2 -0.00017 -0.00026 0.00013
Br3 -0.00195 0.00209 -0.00009
Br4 -0.00046 -0.00309 0.00360
Br5 0.00030 0.00220 0.00071
Br6 0.00134 -0.00135 -0.00001
Br7 -0.00014 -0.00006 -0.00035
Br8 -0.00078 0.00049 0.00046
Br9 -0.00104 -0.00175 0.00024
Br10 -0.00060 -0.00046 -0.00018
Br11 -0.03399 -0.01589 0.03663
Br12 0.00126 0.00026 -0.00063
Br13 0.00068 0.00025 0.00081
Br14 0.00204 0.00233 0.00028
Br15 -0.00049 0.00104 -0.00033
Br16 0.00215 0.00149 -0.00045
Br17 -0.00399 -0.00057 -0.00060
Br18 0.00006 -0.00023 -0.00009
Br19 0.00047 -0.00030 -0.00055
Br20 -0.00016 0.00046 0.00014
Br21 0.00018 0.00033 0.00018
Br22 0.00075 -0.00022 0.00237
Br23 -0.00107 -0.00045 0.00140
Br24 0.00208 -0.00110 -0.00011
Br25 0.00076 -0.00032 0.00124
Br26 -0.00050 -0.00070 -0.00026
Br27 0.00040 -0.00013 -0.00022
Br28 -0.00009 0.00091 0.00064
Br29 -0.00103 -0.00024 -0.00230
Br30 0.00355 0.00020 -0.00519
Br31 -0.00119 0.00055 0.00174
Br32 0.00124 -0.00058 -0.00237
Br33 0.00109 0.00133 0.00008
Br34 -0.00055 0.00004 -0.00084
Br35 0.00075 -0.00013 -0.00057
Br36 -0.00004 -0.00010 -0.00026
Sn1 -0.00079 0.00017 0.00058
Sn2 -0.00019 -0.00010 0.00042
Pb1 -0.00002 0.00020 0.00047

Br11 moved by -0.00632 -0.01360 0.00000; energy -139556.102832
Ti1 0.00000 0.00147 -0.00039
Ti2 -0.00058 -0.00087 0.00004
Ti3 -0.00033 -0.00054 0.00043
Ti4 -0.00041 0.00098 -0.00106
Ti5 -0.03159 -0.01346 0.03511
Ti6 0.00042 0.00120 0.00094
Br1 -0.00099 0.00013 -0.00209
Br2 -0.00068 -0.00157 0.00009
Br3 -0.00172 0.00164 0.00030
Br4 -0.00091 0.00461 -0.00306
Br5 -0.00023 -0.00158 -0.00003
Br6 0.00133 -0.00135 -0.00002
Br7 -0.00034 -0.00003 -0.00006
Br8 -0.00042 0.00054 -0.00018
Br9 -0.00107 -0.00183 0.00027
Br10 -0.00047 -0.00090 -0.00042
Br11 0.03496 0.01525 -0.03784
Br12 -0.00078 -0.00084 0.00082
Br13 0.00089 0.00024 0.00114
Br14 -0.00113 -0.00131 -0.00008
Br15 0.00058 -0.00198 -0.00049
Br16 0.00221 0.00175 -0.00034
Br17 0.00383 0.00030 0.00157
Br18 0.00009 -0.00014 -0.00010
Br19 0.00019 -0.00032 -0.00019
Br20 -0.00001 0.00033 0.00018
Br21 -0.00002 -0.00006 0.00022
Br22 0.00095 -0.00038 0.00277
Br23 -0.00101 -0.00011 0.00166
Br24 0.00232 -0.00140 -0.00007
Br25 0.00052 -0.00039 0.00067
Br26 -0.00066 -0.00093 -0.00022
Br27 0.00021 0.00001 -0.00017
Br28 -0.00110 -0.00013 -0.00019
Br29 -0.00099 -0.00016 -0.00214
Br30 -0.00432 -0.00080 0.00470
Br31 -0.00160 0.00054 0.00195
Br32 0.00250 -0.00128 -0.00143
Br33 0.00083 0.00103 0.00017
Br34 -0.00044 0.00009 -0.00061
Br35 0.00078 0.00001 -0.00046
Br36 0.00016 -0.00035 -0.00018
Sn1 0.00008 0.00205 -0.00030
Sn2 -0.00081 0.00088 -0.00090
Pb1 -0.00026 -0.00036 0.00000

Br11 moved by 0.00632 0.00014 0.01360; energy -139556.102579
Ti1 0.00111 0.00085 -0.00081
Ti2 -0.00036 -0.00075 0.00025
Ti3 0.00008 -0.00063 0.00009
Ti4 -0.00049 0.00115 -0.00141
Ti5 -0.04280 -0.00033 0.08081
Ti6 0.00040 0.00116 0.00114
Br1 -0.00069 0.00038 -0.00188
Br2 -0.00118 -0.00124 0.00048
Br3 -0.00188 0.00182 0.00185
Br4 -0.00291 0.00595 -0.00235
Br5 0.00027 0.00065 0.00046
Br6 0.00134 -0.00131 0.00007
Br7 -0.00041 -0.00005 0.00008
Br8 -0.00036 0.00063 -0.00023
Br9 -0.00112 -0.00185 0.00037
Br10 0.00012 -0.00136 0.00007
Br11 0.04500 -0.00059 -0.08876
Br12 -0.00053 0.00013 0.00043
Br13 0.00100 0.00023 0.00133
Br14 0.00140 0.00131 0.00097
Br15 0.00051 -0.00076 -0.00041
Br16 0.00225 0.00193 -0.00022
Br17 -0.00168 -0.00027 0.00768
Br18 0.00028 0.00016 -0.00010
Br19 -0.00010 -0.00030 0.00015
Br20 -0.00005 0.00031 0.00019
Br21 -0.00004 -0.00005 0.00022
Br22 0.00095 -0.00039 0.00293
Br23 -0.00107 -0.00014 0.00178
Br24 0.00232 -0.00134 -0.00016
Br25 0.00016 -0.00035 0.00052
Br26 -0.00068 -0.00095 -0.00021
Br27 0.00019 0.00003 -0.00016
Br28 -0.00011 0.00163 0.00077
Br29 -0.00098 -0.00008 -0.00194
Br30 -0.00259 -0.00568 -0.00288
Br31 -0.00154 0.00065 0.00172
Br32 0.00376 -0.00255 0.00017
Br33 0.00074 0.00091 0.00012
Br34 -0.00052 0.00009 -0.00076
Br35 0.00057 -0.00007 -0.00025
Br36 0.00018 -0.00049 -0.00017
Sn1 0.00015 0.00142 0.00054
Sn2 -0.00043 0.00080 -0.00191
Pb1 -0.00029 -0.00066 -0.00062

Br11 moved by -0.00632 -0.00014 -0.01360; energy -139556.102588
Ti1 -0.00234 0.00101 -0.00017
Ti2 -0.00154 -0.00134 -0.00070
Ti3 -0.00028 0.00094 0.00084
Ti4 -0.00031 0.00019 0.00010
Ti5 0.04510 -0.00022 -0.08193
Ti6 0.00139 0.00028 0.00031
Br1 -0.00045 0.00031 -0.00169
Br2 0.00034 -0.00059 -0.00027
Br3 -0.00181 0.00192 -0.00157
Br4 0.00151 -0.00447 0.00291
Br5 -0.00021 -0.00012 0.00021
Br6 0.00133 -0.00139 -0.00009
Br7 -0.00007 -0.00003 -0.00049
Br8 -0.00084 0.00040 0.00050
Br9 -0.00099 -0.00173 0.00014
Br10 -0.00120 0.00002 -0.00066
Br11 -0.04618 -0.00043 0.08882
Br12 0.00106 -0.00069 -0.00028
Br13 0.00057 0.00026 0.00062
Br14 -0.00046 -0.00024 -0.00078
Br15 -0.00044 -0.00010 -0.00041
Br16 0.00211 0.00130 -0.00057
Br17 0.00159 -0.00002 -0.00698
Br18 -0.00013 -0.00051 -0.00009
Br19 0.00076 -0.00032 -0.00089
Br20 -0.00012 0.00047 0.00015
Br21 0.00021 0.00033 0.00018
Br22 0.00076 -0.00021 0.00220
Br23 -0.00101 -0.00043 0.00128
Br24 0.00208 -0.00115 -0.00003
Br25 0.00111 -0.00036 0.00137
Br26 -0.00047 -0.00067 -0.00026
Br27 0.00042 -0.00016 -0.00022
Br28 -0.00107 -0.00082 -0.00031
Br29 -0.00104 -0.00032 -0.00250
Br30 0.00167 0.00509 0.00256
Br31 -0.00124 0.00045 0.00196
Br32 0.00005 0.00063 -0.00391
Br33 0.00118 0.00145 0.00012
Br34 -0.00048 0.00005 -0.00071
Br35 0.00095 -0.00004 -0.00076
Br36 -0.00006 0.00005 -0.00027
Sn1 -0.00090 0.00074 -0.00023
Sn2 -0.00056 -0.00003 0.00142
Pb1 0.00001 0.00050 0.00109

Br12 moved by 0.01500 0.00000 0.00000; energy -139556.102480
Ti1 0.06816 -0.07879 -0.00156
Ti2 -0.00121 -0.00098 -0.00052
Ti3 0.00081 0.00191 0.00045
Ti4 -0.00026 0.00142 -0.00001
Ti5 -0.00071 -0.00033 0.00095
Ti6 0.00076 0.00217 0.00040
Br1 -0.00072 0.00029 -0.00201
Br2 -0.00883 -0.00336 0.00041
Br3 0.00070 0.00316 0.00178
Br4 -0.00041 0.00052 0.00040
Br5 -0.00024 0.00016 0.00012
Br6 0.00135 -0.00150 0.00005
Br7 -0.00009 -0.00007 -0.00041
Br8 -0.00061 0.00047 0.00017
Br9 0.00046 -0.00226 0.00101
Br10 -0.00038 -0.00071 -0.00006
Br11 0.00189 -0.00008 -0.00216
Br12 -0.07520 0.08201 -0.00015
Br13 0.00058 0.00015 0.00064
Br14 0.00020 0.00024 -0.00068
Br15 0.00083 -0.00141 -0.00053
Br16 0.00197 0.00147 0.00024
Br17 -0.00035 -0.00012 0.00022
Br18 -0.00082 -0.00119 -0.00011
Br19 0.00466 -0.00205 -0.00506
Br20 -0.00009 0.00043 0.00019
Br21 -0.00038 -0.00046 0.00021
Br22 0.00114 -0.00017 0.00271
Br23 -0.00115 -0.00032 0.00168
Br24 0.00224 -0.00148 -0.00016
Br25 0.00527 -0.00229 0.00554
Br26 -0.00079 -0.00117 -0.00024
Br27 0.00041 -0.00022 -0.00018
Br28 -0.00029 -0.00024 0.00024
Br29 -0.00007 0.00071 -0.00300
Br30 -0.00003 0.00015 -0.00015
Br31 -0.00048 0.00146 0.00266
Br32 0.00207 -0.00099 -0.00228
Br33 0.00099 0.00126 0.00019
Br34 -0.00037 0.00002 -0.00053
Br35 0.00049 -0.00017 -0.00028
Br36 0.00022 -0.00055 -0.00031
Sn1 0.00036 0.00198 0.00118
Sn2 -0.00261 0.00038 -0.00031
Pb1 0.00052 0.00055 -0.00072

Br12 moved by -0.01500 0.00000 0.00000; energy -139556.102467
Ti1 -0.07054 0.08383 0.00060
Ti2 -0.00067 -0.00111 0.00011
Ti3 -0.00102 -0.00158 0.00048
Ti4 -0.00055 -0.00009 -0.00128
Ti5 0.00114 -0.00022 -0.00094
Ti6 0.00102 -0.00072 0.00104
Br1 -0.00043 0.00040 -0.00155
Br2 0.00810 0.00151 -0.00021
Br3 -0.00430 0.00064 -0.00152
Br4 -0.00095 0.00096 0.00013
Br5 0.00031 0.00038 0.00056
Br6 0.00132 -0.00120 -0.00008
Br7 -0.00039 -0.00001 0.00000
Br8 -0.00058 0.00056 0.00011
Br9 -0.00252 -0.00135 -0.00047
Br10 -0.00069 -0.00066 -0.00054
Br11 -0.00112 -0.00093 0.00100
Br12 0.07674 -0.08588 0.00024
Br13 0.00099 0.00034 0.00131
Br14 0.00076 0.00084 0.00091
Br15 -0.00074 0.00051 -0.00030
Br16 0.00238 0.00176 -0.00105
Br17 0.00015 -0.00017 0.00069
Br18 0.00097 0.00084 -0.00008
Br19 -0.00404 0.00150 0.00434
Br20 -0.00008 0.00035 0.00014
Br21 0.00054 0.00073 0.00020
Br22 0.00058 -0.00043 0.00242
Br23 -0.00092 -0.00024 0.00137
Br24 0.00216 -0.00100 -0.00003
Br25 -0.00404 0.00165 -0.00366
Br26 -0.00036 -0.00046 -0.00024
Br27 0.00020 0.00010 -0.00020
Br28 -0.00093 0.00100 0.00019
Br29 -0.00198 -0.00113 -0.00144
Br30 -0.00085 -0.00075 -0.00019
Br31 -0.00234 -0.00038 0.00103
Br32 0.00168 -0.00087 -0.00153
Br33 0.00092 0.00110 0.00006
Br34 -0.00062 0.00012 -0.00092
Br35 0.00103 0.00006 -0.00074
Br36 -0.00011 0.00010 -0.00014
Sn1 -0.00106 0.00021 -0.00093
Sn2 0.00159 0.00039 -0.00015
Pb1 -0.00077 -0.00072 0.00124

Br12 moved by 0.00632 0.01360 0.00000; energy -139556.102550
Ti1 -0.04587 0.08665 -0.00016
Ti2 -0.00063 -0.00116 0.00009
Ti3 -0.00053 -0.00093 0.00046
Ti4 -0.00053 -0.00019 -0.00122
Ti5 0.00081 0.00000 -0.00047
Ti6 0.00109 -0.00087 0.00109
Br1 -0.00051 0.00035 -0.00154
Br2 -0.00139 0.00665 0.00027
Br3 -0.00076 0.00266 0.00069
Br4 -0.00080 0.00074 0.00018
Br5 0.00016 0.00029 0.00045
Br6 0.00127 -0.00120 -0.00007
Br7 -0.00036 -0.00001 -0.00004
Br8 -0.00056 0.00057 0.00011
Br9 -0.00206 -0.00186 -0.00017
Br10 -0.00071 -0.00070 -0.00049
Br11 0.00092 0.00027 -0.00078
Br12 0.04547 -0.09358 -0.00097
Br13 0.00095 0.00030 0.00130
Br14 0.00060 0.00055 0.00082
Br15 -0.00053 0.00046 -0.00049
Br16 0.00229 0.00149 -0.00089
Br17 -0.00001 -0.00017 0.00054
Br18 0.00061 0.00094 -0.00009
Br19 -0.00211 -0.00264 0.00550
Br20 -0.00008 0.00038 0.00016
Br21 0.00054 0.00080 0.00016
Br22 0.00055 -0.00048 0.00240
Br23 -0.00099 -0.00027 0.00135
Br24 0.00209 -0.00103 -0.00005
Br25 -0.00193 -0.00283 -0.00474
Br26 -0.00033 -0.00039 -0.00024
Br27 0.00018 0.00012 -0.00020
Br28 -0.00085 0.00081 0.00020
Br29 0.00083 0.00128 -0.00404
Br30 -0.00069 -0.00057 -0.00021
Br31 0.00043 0.00203 0.00376
Br32 0.00147 -0.00093 -0.00172
Br33 0.00093 0.00112 0.00003
Br34 -0.00067 0.00013 -0.00096
Br35 0.00087 -0.00005 -0.00061
Br36 -0.00015 0.00010 -0.00019
Sn1 -0.00032 0.00050 -0.00111
Sn2 0.00144 0.00123 0.00026
Pb1 -0.00016 -0.00056 0.00159

Br12 moved by -0.00632 -0.01360 0.00000; energy -139556.102557
Ti1 0.04261 -0.08339 -0.00080
Ti2 -0.00126 -0.00092 -0.00050
Ti3 0.00032 0.00129 0.00047
Ti4 -0.00027 0.00154 -0.00008
Ti5 -0.00035 -0.00057 0.00043
Ti6 0.00070 0.00232 0.00035
Br1 -0.00064 0.00033 -0.00204
Br2 0.00046 -0.00825 -0.00006
Br3 -0.00290 0.00113 -0.00047
Br4 -0.00057 0.00076 0.00036
Br5 -0.00009 0.00024 0.00023
Br6 0.00140 -0.00150 0.00004
Br7 -0.00011 -0.00007 -0.00038
Br8 -0.00064 0.00046 0.00016
Br9 -0.00003 -0.00169 0.00068
Br10 -0.00037 -0.00066 -0.00011
Br11 -0.00017 -0.00128 -0.00034
Br12 -0.04283 0.09155 0.00111
Br13 0.00062 0.00019 0.00065
Br14 0.00038 0.00054 -0.00060
Br15 0.00061 -0.00134 -0.00033
Br16 0.00208 0.00176 0.00009
Br17 -0.00017 -0.00012 0.00038
Br18 -0.00047 -0.00135 -0.00010
Br19 0.00280 0.00198 -0.00623
Br20 -0.00009 0.00041 0.00016
Br21 -0.00038 -0.00053 0.00024
Br22 0.00115 -0.00012 0.00272
Br23 -0.00109 -0.00029 0.00172
Br24 0.00231 -0.00146 -0.00014
Br25 0.00325 0.00208 0.00662
Br26 -0.00083 -0.00124 -0.00024
Br27 0.00043 -0.00025 -0.00019
Br28 -0.00036 -0.00006 0.00023
Br29 -0.00292 -0.00173 -0.00033
Br30 -0.00021 -0.00004 -0.00014
Br31 -0.00329 -0.00099 -0.00015
Br32 0.00227 -0.00092 -0.00208
Br33 0.00099 0.00124 0.00021
Br34 -0.00032 0.00001 -0.00051
Br35 0.00065 -0.00007 -0.00040
Br36 0.00027 -0.00056 -0.00025
Sn1 -0.00042 0.00168 0.00143
Sn2 -0.00241 -0.00053 -0.00071
Pb1 -0.00013 0.00040 -0.00114

Br12 moved by 0.00632 0.00014 0.01360; energy -139556.102835
Ti1 0.02698 -0.03141 0.01143
Ti2 -0.00109 -0.00100 -0.00048
Ti3 0.00026 0.00086 0.00055
Ti4 -0.00030 0.00090 -0.00043
Ti5 0.00000 -0.00047 0.00010
Ti6 0.00070 0.00150 0.00061
Br1 -0.00061 0.00035 -0.00187
Br2 -0.00361 -0.00197 0.00007
Br3 0.00043 0.00292 0.00142
Br4 -0.00070 0.00079 0.00032
Br5 -0.00011 0.00022 0.00022
Br6 0.00137 -0.00143 -0.00002
Br7 -0.00020 -0.00005 -0.00026
Br8 -0.00056 0.00050 0.00010
Br9 -0.00004 -0.00254 0.00092
Br10 -0.00041 -0.00064 -0.00018
Br11 0.00023 -0.00070 -0.00051
Br12 -0.03129 0.03292 -0.01670
Br13 0.00071 0.00022 0.00084
Br14 0.00046 0.00077 0.00245
Br15 0.00024 -0.00084 -0.00026
Br16 0.00203 0.00137 0.00237
Br17 -0.00011 -0.00013 0.00040
Br18 -0.00028 -0.00058 -0.00011
Br19 0.00062 0.00279 -0.00401
Br20 -0.00011 0.00041 0.00023
Br21 -0.00015 -0.00014 0.00019
Br22 0.00100 -0.00029 0.00260
Br23 -0.00108 -0.00033 0.00159
Br24 0.00219 -0.00130 -0.00015
Br25 0.00401 -0.00513 0.00088
Br26 -0.00066 -0.00094 -0.00024
Br27 0.00035 -0.00013 -0.00019
Br28 -0.00048 0.00013 0.00023
Br29 -0.00158 -0.00052 -0.00189
Br30 -0.00029 -0.00016 -0.00015
Br31 0.00000 0.00165 0.00290
Br32 0.00192 -0.00100 -0.00201
Br33 0.00096 0.00123 0.00011
Br34 -0.00043 0.00005 -0.00061
Br35 0.00068 -0.00011 -0.00044
Br36 0.00009 -0.00036 -0.00030
Sn1 -0.00013 0.00112 0.00068
Sn2 -0.00119 0.00092 -0.00022
Pb1 0.00015 0.00052 -0.00020

Br12 moved by -0.00632 -0.00014 -0.01360; energy -139556.102832
Ti1 -0.02780 0.03291 -0.01202
Ti2 -0.00080 -0.00108 0.00007
Ti3 -0.00046 -0.00052 0.00039
Ti4 -0.00050 0.00044 -0.00086
Ti5 0.00044 -0.00009 -0.00011
Ti6 0.00108 -0.00005 0.00083
Br1 -0.00053 0.00033 -0.00169
Br2 0.00276 0.00010 0.00012
Br3 -0.00403 0.00088 -0.00118
Br4 -0.00067 0.00070 0.00022
Br5 0.00017 0.00031 0.00046
Br6 0.00130 -0.00127 -0.00001
Br7 -0.00027 -0.00003 -0.00016
Br8 -0.00064 0.00053 0.00018
Br9 -0.00202 -0.00106 -0.00038
Br10 -0.00066 -0.00073 -0.00042
Br11 0.00049 -0.00033 -0.00061
Br12 0.03148 -0.03322 0.01647
Br13 0.00086 0.00027 0.00111
Br14 0.00052 0.00031 -0.00233
Br15 -0.00016 -0.00004 -0.00056
Br16 0.00232 0.00186 -0.00303
Br17 -0.00008 -0.00016 0.00051
Br18 0.00042 0.00022 -0.00009
Br19 0.00004 -0.00341 0.00324
Br20 -0.00006 0.00038 0.00010
Br21 0.00031 0.00041 0.00021
Br22 0.00070 -0.00031 0.00253
Br23 -0.00100 -0.00024 0.00147
Br24 0.00221 -0.00118 -0.00004
Br25 -0.00285 0.00457 0.00101
Br26 -0.00050 -0.00069 -0.00023
Br27 0.00026 0.00001 -0.00020
Br28 -0.00073 0.00062 0.00020
Br29 -0.00044 0.00012 -0.00255
Br30 -0.00059 -0.00045 -0.00020
Br31 -0.00284 -0.00059 0.00077
Br32 0.00182 -0.00086 -0.00180
Br33 0.00096 0.00113 0.00013
Br34 -0.00056 0.00009 -0.00085
Br35 0.00084 -0.00001 -0.00057
Br36 0.00003 -0.00009 -0.00015
Sn1 -0.00060 0.00105 -0.00041
Sn2 0.00018 -0.00015 -0.00024
Pb1 -0.00042 -0.00067 0.00066

Br13 moved by 0.01500 0.00000 0.00000; energy -139556.102451
Ti1 0.00005 0.00020 -0.00127
Ti2 -0.00192 -0.00051 0.00078
Ti3 -0.00138 0.00020 0.00079
Ti4 0.07330 0.00044 0.08224
Ti5 0.00036 0.00037 -0.00074
Ti6 0.00190 0.00196 -0.00068
Br1 -0.00054 0.00056 -0.00150
Br2 0.00001 -0.00139 -0.00039
Br3 -0.00183 0.00142 0.00019
Br4 -0.00053 0.00054 0.00030
Br5 0.00032 0.00027 0.00070
Br6 0.00275 -0.00323 0.00071
Br7 -0.00911 0.00035 0.00263
Br8 -0.00102 0.00046 0.00077
Br9 -0.00177 -0.00180 0.00017
Br10 -0.00079 -0.00074 -0.00047
Br11 0.00014 -0.00053 -0.00022
Br12 0.00006 0.00000 0.00009
Br13 -0.07993 0.00014 -0.08802
Br14 0.00059 0.00064 0.00015
Br15 0.00018 -0.00066 -0.00034
Br16 0.00198 0.00134 -0.00039
Br17 0.00005 -0.00024 0.00077
Br18 0.00148 -0.00006 0.00068
Br19 -0.00008 0.00010 0.00005
Br20 0.00133 0.00077 -0.00156
Br21 -0.00036 -0.00053 0.00059
Br22 0.00064 -0.00024 0.00230
Br23 -0.00028 -0.00051 0.00102
Br24 0.00210 -0.00094 0.00008
Br25 0.00078 -0.00031 0.00119
Br26 0.00441 0.00406 0.00171
Br27 0.00070 -0.00065 -0.00013
Br28 0.00093 0.00040 0.00115
Br29 -0.00075 -0.00013 -0.00221
Br30 -0.00065 -0.00063 -0.00011
Br31 -0.00152 0.00060 0.00213
Br32 0.00184 -0.00107 -0.00197
Br33 0.00123 0.00142 0.00016
Br34 0.00026 0.00076 -0.00129
Br35 0.00101 -0.00005 -0.00115
Br36 0.00496 -0.00531 0.00172
Sn1 -0.00022 0.00041 -0.00066
Sn2 0.00030 0.00098 0.00021
Pb1 -0.00100 0.00112 -0.00024

Br13 moved by -0.01500 0.00000 0.00000; energy -139556.102434
Ti1 -0.00133 0.00162 0.00027
Ti2 0.00005 -0.00158 -0.00121
Ti3 0.00118 0.00014 0.00014
Ti4 -0.07270 0.00089 -0.08012
Ti5 0.00008 -0.00094 0.00072
Ti6 -0.00015 -0.00053 0.00207
Br1 -0.00060 0.00013 -0.00207
Br2 -0.00082 -0.00042 0.00059
Br3 -0.00185 0.00232 0.00000
Br4 -0.00084 0.00095 0.00023
Br5 -0.00026 0.00027 -0.00002
Br6 -0.00010 0.00057 -0.00076
Br7 0.00854 -0.00043 -0.00306
Br8 -0.00019 0.00057 -0.00048
Br9 -0.00035 -0.00180 0.00034
Br10 -0.00028 -0.00063 -0.00012
Br11 0.00058 -0.00050 -0.00089
Br12 0.00047 -0.00056 0.00006
Br13 0.08023 0.00035 0.08648
Br14 0.00038 0.00044 0.00008
Br15 -0.00010 -0.00022 -0.00048
Br16 0.00238 0.00191 -0.00040
Br17 -0.00024 -0.00005 0.00015
Br18 -0.00138 -0.00028 -0.00091
Br19 0.00074 -0.00070 -0.00081
Br20 -0.00155 -0.00001 0.00193
Br21 0.00053 0.00082 -0.00019
Br22 0.00107 -0.00037 0.00283
Br23 -0.00181 -0.00005 0.00205
Br24 0.00230 -0.00155 -0.00027
Br25 0.00051 -0.00040 0.00073
Br26 -0.00551 -0.00566 -0.00211
Br27 -0.00010 0.00054 -0.00026
Br28 -0.00220 0.00034 -0.00076
Br29 -0.00128 -0.00026 -0.00224
Br30 -0.00024 0.00003 -0.00024
Br31 -0.00127 0.00050 0.00156
Br32 0.00190 -0.00079 -0.00184
Br33 0.00068 0.00093 0.00009
Br34 -0.00121 -0.00061 -0.00015
Br35 0.00051 -0.00007 0.00014
Br36 -0.00479 0.00483 -0.00210
Sn1 -0.00050 0.00179 0.00095
Sn2 -0.00128 -0.00020 -0.00066
Pb1 0.00073 -0.00131 0.00074

Br13 moved by 0.00632 0.01360 0.00000; energy -139556.102836
Ti1 -0.00029 0.00104 -0.00108
Ti2 -0.00143 -0.00079 0.00041
Ti3 -0.00061 -0.00037 0.00062
Ti4 0.03031 0.01280 0.03370
Ti5 0.00032 -0.00007 -0.00022
Ti6 0.00158 0.00137 0.00001
Br1 -0.00053 0.00038 -0.00167
Br2 -0.00066 -0.00067 0.00021
Br3 -0.00186 0.00198 0.00014
Br4 -0.00065 0.00070 0.00027
Br5 0.00015 0.00028 0.00048
Br6 0.00074 -0.00095 0.00059
Br7 -0.00365 -0.00016 0.00106
Br8 -0.00078 0.00048 0.00039
Br9 -0.00057 -0.00031 0.00031
Br10 -0.00068 -0.00066 -0.00047
Br11 0.00029 -0.00052 -0.00044
Br12 0.00010 -0.00007 0.00010
Br13 -0.03294 -0.01569 -0.03623
Br14 0.00053 0.00061 0.00015
Br15 0.00008 -0.00055 -0.00032
Br16 0.00212 0.00151 -0.00042
Br17 -0.00007 -0.00024 0.00058
Br18 0.00031 0.00045 -0.00012
Br19 -0.00028 0.00199 0.00038
Br20 0.00115 0.00090 -0.00116
Br21 -0.00012 -0.00015 0.00044
Br22 0.00083 -0.00031 0.00250
Br23 -0.00086 -0.00027 0.00145
Br24 0.00213 -0.00113 0.00000
Br25 0.00077 -0.00038 0.00110
Br26 0.00327 -0.00051 0.00469
Br27 0.00051 -0.00041 -0.00018
Br28 0.00043 0.00105 0.00103
Br29 -0.00097 -0.00014 -0.00228
Br30 -0.00051 -0.00044 -0.00015
Br31 -0.00145 0.00057 0.00198
Br32 0.00193 -0.00099 -0.00199
Br33 0.00110 0.00133 0.00012
Br34 0.00048 0.00094 -0.00163
Br35 0.00086 -0.00001 -0.00077
Br36 0.00024 -0.00393 -0.00355
Sn1 -0.00034 0.00080 -0.00028
Sn2 -0.00062 0.00059 -0.00011
Pb1 -0.00041 -0.00004 0.00035

Br13 moved by -0.00632 -0.01360 0.00000; energy -139556.102817
Ti1 -0.00098 0.00081 0.00011
Ti2 -0.00045 -0.00130 -0.00083
Ti3 0.00041 0.00071 0.00031
Ti4 -0.03147 -0.01189 -0.03519
Ti5 0.00011 -0.00050 0.00021
Ti6 0.00019 0.00005 0.00140
Br1 -0.00062 0.00030 -0.00190
Br2 -0.00017 -0.00116 0.00000
Br3 -0.00182 0.00176 0.00006
Br4 -0.00072 0.00079 0.00026
Br5 -0.00008 0.00026 0.00020
Br6 0.00193 -0.00176 -0.00062
Br7 0.00320 0.00010 -0.00152
Br8 -0.00041 0.00055 -0.00011
Br9 -0.00153 -0.00320 0.00020
Br10 -0.00039 -0.00070 -0.00013
Br11 0.00044 -0.00051 -0.00068
Br12 0.00044 -0.00050 0.00006
Br13 0.03473 0.01663 0.03833
Br14 0.00044 0.00047 0.00007
Br15 -0.00001 -0.00032 -0.00050
Br16 0.00224 0.00173 -0.00037
Br17 -0.00011 -0.00005 0.00033
Br18 -0.00017 -0.00081 -0.00008
Br19 0.00097 -0.00272 -0.00115
Br20 -0.00136 -0.00013 0.00153
Br21 0.00030 0.00044 -0.00004
Br22 0.00087 -0.00030 0.00263
Br23 -0.00121 -0.00030 0.00161
Br24 0.00227 -0.00136 -0.00019
Br25 0.00050 -0.00033 0.00080
Br26 -0.00430 -0.00111 -0.00502
Br27 0.00009 0.00029 -0.00021
Br28 -0.00170 -0.00031 -0.00063
Br29 -0.00106 -0.00026 -0.00216
Br30 -0.00038 -0.00016 -0.00020
Br31 -0.00134 0.00053 0.00171
Br32 0.00181 -0.00087 -0.00182
Br33 0.00081 0.00103 0.00012
Br34 -0.00142 -0.00078 0.00015
Br35 0.00065 -0.00010 -0.00024
Br36 -0.00012 0.00351 0.00309
Sn1 -0.00038 0.00139 0.00058
Sn2 -0.00036 0.00020 -0.00035
Pb1 0.00013 -0.00011 0.00013

Br13 moved by 0.00632 0.00014 0.01360; energy -139556.101569
Ti1 -0.00028 -0.00051 -0.00151
Ti2 -0.00237 -0.00029 0.00109
Ti3 -0.00294 0.00019 0.00043
Ti4 0.10870 0.00059 0.15436
Ti5 0.00043 0.00079 -0.00139
Ti6 0.00130 0.00179 -0.00158
Br1 -0.00052 0.00064 -0.00131
Br2 -0.00067 0.00013 0.00034
Br3 -0.00178 0.00114 0.00023
Br4 -0.00044 0.00041 0.00032
Br5 0.00071 0.00027 0.00116
Br6 0.00142 -0.00196 0.00149
Br7 -0.00616 0.00015 0.00956
Br8 -0.00128 0.00045 0.00122
Br9 -0.00234 -0.00181 0.00014
Br10 -0.00078 -0.00081 -0.00041
Br11 -0.00004 -0.00055 0.00008
Br12 -0.00013 0.00030 0.00009
Br13 -0.11572 -0.00047 -0.16657
Br14 0.00060 0.00072 0.00021
Br15 0.00032 -0.00081 -0.00034
Br16 0.00184 0.00128 -0.00046
Br17 0.00021 -0.00024 0.00101
Br18 0.00200 0.00033 0.00090
Br19 -0.00025 0.00044 0.00010
Br20 0.00053 0.00007 -0.00097
Br21 -0.00048 -0.00056 0.00160
Br22 0.00047 -0.00016 0.00207
Br23 -0.00031 -0.00043 0.00106
Br24 0.00205 -0.00068 0.00021
Br25 0.00095 -0.00033 0.00143
Br26 0.00580 0.00858 -0.00142
Br27 0.00088 -0.00084 -0.00014
Br28 0.00149 0.00003 0.00137
Br29 -0.00060 -0.00003 -0.00233
Br30 -0.00076 -0.00088 -0.00007
Br31 -0.00160 0.00065 0.00239
Br32 0.00182 -0.00110 -0.00205
Br33 0.00130 0.00149 0.00018
Br34 -0.00067 -0.00037 0.00090
Br35 0.00144 -0.00004 -0.00148
Br36 0.00643 -0.01004 -0.00134
Sn1 -0.00008 -0.00006 -0.00136
Sn2 0.00086 0.00131 0.00057
Pb1 -0.00136 0.00121 0.00020

Br13 moved by -0.00632 -0.00014 -0.01360; energy -139556.101590
Ti1 -0.00097 0.00238 0.00050
Ti2 0.00047 -0.00178 -0.00146
Ti3 0.00273 0.00014 0.00050
Ti4 -0.10215 0.00071 -0.14618
Ti5 0.00001 -0.00135 0.00138
Ti6 0.00047 -0.00038 0.00300
Br1 -0.00063 0.00005 -0.00226
Br2 -0.00016 -0.00196 -0.00013
Br3 -0.00190 0.00260 -0.00003
Br4 -0.00093 0.00107 0.00021
Br5 -0.00065 0.00026 -0.00048
Br6 0.00128 -0.00079 -0.00151
Br7 0.00557 -0.00023 -0.00982
Br8 0.00008 0.00058 -0.00094
Br9 0.00021 -0.00180 0.00035
Br10 -0.00030 -0.00056 -0.00020
Br11 0.00077 -0.00049 -0.00120
Br12 0.00066 -0.00087 0.00007
Br13 0.11004 0.00100 0.15921
Br14 0.00038 0.00036 0.00001
Br15 -0.00025 -0.00005 -0.00048
Br16 0.00252 0.00195 -0.00033
Br17 -0.00039 -0.00005 -0.00009
Br18 -0.00191 -0.00066 -0.00114
Br19 0.00090 -0.00103 -0.00083
Br20 -0.00066 0.00072 0.00125
Br21 0.00066 0.00086 -0.00128
Br22 0.00124 -0.00044 0.00306
Br23 -0.00175 -0.00014 0.00200
Br24 0.00235 -0.00180 -0.00040
Br25 0.00033 -0.00038 0.00049
Br26 -0.00689 -0.01005 0.00087
Br27 -0.00027 0.00071 -0.00024
Br28 -0.00277 0.00070 -0.00098
Br29 -0.00141 -0.00037 -0.00211
Br30 -0.00013 0.00027 -0.00028
Br31 -0.00118 0.00045 0.00130
Br32 0.00192 -0.00076 -0.00176
Br33 0.00062 0.00088 0.00006
Br34 -0.00030 0.00050 -0.00234
Br35 0.00007 -0.00007 0.00047
Br36 -0.00626 0.00943 0.00083
Sn1 -0.00064 0.00223 0.00165
Sn2 -0.00183 -0.00052 -0.00102
Pb1 0.00106 -0.00132 0.00026

Br14 moved by 0.01500 0.00000 0.00000; energy -139556.102488
Ti1 0.00024 0.00036 -0.00086
Ti2 0.00073 -0.00145 0.00141
Ti3 0.00004 -0.00019 0.00082
Ti4 -0.00027 0.00033 -0.00096
Ti5 0.00001 0.00019 0.00003
Ti6 -0.00046 0.00174 0.00085
Br1 0.00337 0.00450 0.00128
Br2 -0.00041 -0.00087 0.00015
Br3 -0.00183 0.00182 -0.00003
Br4 -0.00063 0.00034 0.00028
Br5 -0.00011 0.00029 0.00019
Br6 0.00253 -0.00185 -0.00010
Br7 -0.00036 -0.00005 -0.00005
Br8 -0.00026 0.00056 -0.00038
Br9 -0.00123 -0.00201 0.00033
Br10 -0.00121 0.00013 -0.00127
Br11 0.00178 0.00060 -0.00018
Br12 -0.00002 -0.00003 0.00017
Br13 0.00089 0.00025 0.00105
Br14 -0.07428 -0.07742 0.00070
Br15 0.00183 -0.00248 0.00028
Br16 0.00246 0.00174 -0.00042
Br17 0.00117 0.00078 0.00021
Br18 0.00010 -0.00005 -0.00014
Br19 0.00023 -0.00029 -0.00026
Br20 0.00004 0.00043 -0.00005
Br21 -0.00006 0.00007 0.00020
Br22 0.00038 -0.00036 0.00292
Br23 0.00053 0.00018 -0.00063
Br24 0.00071 -0.00203 0.00002
Br25 0.00108 -0.00104 -0.00008
Br26 -0.00054 -0.00069 -0.00021
Br27 0.00004 0.00024 -0.00024
Br28 -0.00071 0.00052 0.00020
Br29 -0.00125 -0.00017 -0.00264
Br30 -0.00038 -0.00023 -0.00018
Br31 0.00250 0.00461 -0.00160
Br32 0.00188 -0.00084 -0.00223
Br33 0.00154 -0.00040 0.00105
Br34 0.00015 0.00020 -0.00028
Br35 0.00084 -0.00003 -0.00061
Br36 -0.00005 -0.00007 -0.00021
Sn1 0.06027 0.07254 -0.00043
Sn2 -0.00002 0.00069 0.00019
Pb1 -0.00130 -0.00056 0.00169

Br14 moved by -0.01500 0.00000 0.00000; energy -139556.102467
Ti1 -0.00149 0.00151 -0.00011
Ti2 -0.00259 -0.00061 -0.00182
Ti3 -0.00026 0.00052 0.00012
Ti4 -0.00053 0.00101 -0.00034
Ti5 0.00043 -0.00076 -0.00005
Ti6 0.00225 -0.00029 0.00060
Br1 -0.00460 -0.00390 -0.00495
Br2 -0.00043 -0.00097 0.00006
Br3 -0.00184 0.00193 0.00022
Br4 -0.00074 0.00114 0.00025
Br5 0.00018 0.00025 0.00050
Br6 0.00016 -0.00086 0.00006
Br7 -0.00012 -0.00003 -0.00036
Br8 -0.00093 0.00048 0.00065
Br9 -0.00087 -0.00157 0.00018
Br10 0.00012 -0.00150 0.00066
Br11 -0.00101 -0.00159 -0.00091
Br12 0.00055 -0.00054 -0.00003
Br13 0.00068 0.00024 0.00090
Br14 0.07653 0.08176 -0.00050
Br15 -0.00172 0.00157 -0.00107
Br16 0.00190 0.00150 -0.00038
Br17 -0.00132 -0.00103 0.00069
Br18 0.00005 -0.00030 -0.00005
Br19 0.00044 -0.00033 -0.00049
Br20 -0.00021 0.00035 0.00038
Br21 0.00021 0.00020 0.00020
Br22 0.00134 -0.00024 0.00223
Br23 -0.00258 -0.00073 0.00366
Br24 0.00371 -0.00044 -0.00021
Br25 0.00017 0.00035 0.00199
Br26 -0.00062 -0.00093 -0.00027
Br27 0.00057 -0.00036 -0.00014
Br28 -0.00050 0.00024 0.00023
Br29 -0.00077 -0.00023 -0.00182
Br30 -0.00050 -0.00037 -0.00017
Br31 -0.00537 -0.00360 0.00539
Br32 0.00186 -0.00102 -0.00158
Br33 0.00033 0.00278 -0.00083
Br34 -0.00114 -0.00007 -0.00118
Br35 0.00068 -0.00008 -0.00041
Br36 0.00017 -0.00038 -0.00023
Sn1 -0.06224 -0.07355 0.00076
Sn2 -0.00098 0.00007 -0.00066
Pb1 0.00102 0.00038 -0.00120

Br14 moved by 0.00632 0.01360 0.00000; energy -139556.101746
Ti1 -0.00044 0.00003 -0.00181
Ti2 -0.00072 -0.00275 0.00046
Ti3 0.00007 -0.00078 0.00123
Ti4 -0.00014 -0.00025 -0.00137
Ti5 -0.00180 -0.00070 0.00002
Ti6 -0.00019 0.00159 0.00084
Br1 0.00390 0.00286 0.00070
Br2 -0.00015 -0.00052 0.00012
Br3 -0.00189 0.00178 -0.00003
Br4 -0.00029 0.00021 0.00028
Br5 -0.00018 0.00029 -0.00003
Br6 0.00217 -0.00160 0.00015
Br7 -0.00047 -0.00004 0.00021
Br8 -0.00033 0.00050 -0.00027
Br9 -0.00137 -0.00218 0.00028
Br10 -0.00087 0.00098 -0.00076
Br11 0.00261 0.00104 -0.00037
Br12 -0.00012 -0.00006 0.00047
Br13 0.00092 0.00027 0.00114
Br14 -0.10016 -0.14314 0.00061
Br15 0.00014 -0.00095 -0.00085
Br16 0.00238 0.00142 -0.00023
Br17 0.00200 0.00124 0.00043
Br18 0.00026 0.00013 -0.00015
Br19 0.00003 -0.00028 0.00010
Br20 0.00012 0.00043 -0.00010
Br21 -0.00008 0.00002 0.00015
Br22 0.00001 -0.00027 0.00286
Br23 -0.00111 0.00094 0.00142
Br24 0.00245 0.00702 -0.00001
Br25 0.00044 -0.00015 0.00176
Br26 -0.00041 -0.00054 -0.00020
Br27 -0.00023 0.00077 -0.00024
Br28 -0.00089 0.00082 0.00018
Br29 -0.00121 -0.00024 -0.00241
Br30 0.00028 0.00059 -0.00017
Br31 0.00305 0.00295 -0.00111
Br32 0.00195 -0.00086 -0.00244
Br33 0.00089 0.00229 -0.00016
Br34 0.00003 0.00024 -0.00045
Br35 0.00092 -0.00001 -0.00071
Br36 -0.00024 0.00027 -0.00020
Sn1 0.08948 0.12550 -0.00083
Sn2 0.00043 0.00086 0.00057
Pb1 -0.00125 0.00022 0.00092

Br14 moved by -0.00632 -0.01360 0.00000; energy -139556.101673
Ti1 -0.00082 0.00185 0.00081
Ti2 -0.00114 0.00069 -0.00086
Ti3 -0.00029 0.00111 -0.00031
Ti4 -0.00066 0.00158 0.00009
Ti5 0.00224 0.00013 -0.00003
Ti6 0.00200 -0.00019 0.00060
Br1 -0.00520 -0.00224 -0.00439
Br2 -0.00069 -0.00131 0.00009
Br3 -0.00179 0.00196 0.00023
Br4 -0.00107 0.00127 0.00025
Br5 0.00025 0.00025 0.00072
Br6 0.00050 -0.00109 -0.00018
Br7 0.00000 -0.00004 -0.00062
Br8 -0.00087 0.00053 0.00056
Br9 -0.00073 -0.00140 0.00023
Br10 -0.00022 -0.00225 0.00015
Br11 -0.00181 -0.00202 -0.00070
Br12 0.00066 -0.00054 -0.00033
Br13 0.00064 0.00022 0.00080
Br14 0.10777 0.15262 -0.00049
Br15 -0.00009 0.00011 0.00003
Br16 0.00197 0.00182 -0.00056
Br17 -0.00212 -0.00147 0.00045
Br18 -0.00011 -0.00049 -0.00005
Br19 0.00064 -0.00033 -0.00085
Br20 -0.00028 0.00035 0.00042
Br21 0.00025 0.00026 0.00026
Br22 0.00171 -0.00032 0.00229
Br23 -0.00097 -0.00151 0.00167
Br24 0.00199 -0.00983 -0.00018
Br25 0.00084 -0.00057 0.00014
Br26 -0.00074 -0.00108 -0.00028
Br27 0.00084 -0.00090 -0.00015
Br28 -0.00032 -0.00007 0.00025
Br29 -0.00081 -0.00016 -0.00203
Br30 -0.00116 -0.00119 -0.00018
Br31 -0.00599 -0.00191 0.00492
Br32 0.00179 -0.00100 -0.00136
Br33 0.00102 0.00004 0.00041
Br34 -0.00102 -0.00011 -0.00101
Br35 0.00060 -0.00010 -0.00031
Br36 0.00035 -0.00072 -0.00025
Sn1 -0.09673 -0.13148 0.00122
Sn2 -0.00144 -0.00010 -0.00104
Pb1 0.00099 -0.00037 -0.00046

Br14 moved by 0.00632 0.00014 0.01360; energy -139556.102838
Ti1 -0.00008 -0.00010 -0.00042
Ti2 0.00041 -0.00110 0.00079
Ti3 -0.00003 0.00024 0.00042
Ti4 -0.00036 0.00026 -0.00091
Ti5 0.00018 -0.00008 -0.00183
Ti6 0.00041 0.00154 0.00117
Br1 0.00484 0.00471 0.00024
Br2 -0.00019 -0.00067 0.00007
Br3 -0.00172 0.00175 0.00012
Br4 -0.00067 0.00058 0.00037
Br5 0.00004 0.00026 0.00033
Br6 0.00185 -0.00131 0.00026
Br7 -0.00034 -0.00002 -0.00011
Br8 -0.00035 0.00049 -0.00029
Br9 -0.00105 -0.00186 0.00034
Br10 -0.00092 -0.00022 -0.00082
Br11 0.00067 0.00028 0.00062
Br12 -0.00059 0.00088 0.00290
Br13 0.00086 0.00027 0.00109
Br14 -0.03153 -0.03388 -0.01558
Br15 0.00160 -0.00214 0.00029
Br16 0.00236 0.00150 -0.00025
Br17 0.00072 0.00000 0.00131
Br18 0.00003 -0.00019 -0.00015
Br19 0.00005 -0.00026 0.00000
Br20 -0.00008 0.00048 0.00008
Br21 -0.00015 -0.00003 0.00018
Br22 0.00170 -0.00021 0.00482
Br23 -0.00159 0.00027 0.00206
Br24 0.00169 -0.00158 -0.00162
Br25 0.00037 -0.00023 0.00122
Br26 -0.00050 -0.00067 -0.00026
Br27 0.00022 -0.00003 -0.00023
Br28 -0.00062 0.00038 0.00021
Br29 -0.00094 -0.00024 -0.00222
Br30 -0.00044 -0.00029 -0.00013
Br31 -0.00375 -0.00054 0.00153
Br32 0.00175 -0.00094 -0.00139
Br33 0.00178 -0.00057 0.00112
Br34 -0.00041 0.00002 -0.00058
Br35 0.00073 -0.00006 -0.00044
Br36 -0.00003 -0.00007 -0.00022
Sn1 0.02602 0.03255 0.00668
Sn2 -0.00099 0.00057 -0.00077
Pb1 -0.00099 0.00026 -0.00003

Br14 moved by -0.00632 -0.00014 -0.01360; energy -139556.102831
Ti1 -0.00116 0.00194 -0.00056
Ti2 -0.00228 -0.00096 -0.00118
Ti3 -0.00019 0.00009 0.00052
Ti4 -0.00044 0.00107 -0.00038
Ti5 0.00025 -0.00049 0.00178
Ti6 0.00138 -0.00010 0.00027
Br1 -0.00610 -0.00411 -0.00387
Br2 -0.00064 -0.00115 0.00014
Br3 -0.00196 0.00199 0.00008
Br4 -0.00070 0.00091 0.00016
Br5 0.00003 0.00028 0.00035
Br6 0.00082 -0.00139 -0.00029
Br7 -0.00013 -0.00006 -0.00031
Br8 -0.00085 0.00054 0.00057
Br9 -0.00106 -0.00172 0.00017
Br10 -0.00016 -0.00115 0.00019
Br11 0.00006 -0.00129 -0.00171
Br12 0.00110 -0.00142 -0.00262
Br13 0.00071 0.00022 0.00085
Br14 0.03237 0.03488 0.01543
Br15 -0.00148 0.00122 -0.00108
Br16 0.00200 0.00174 -0.00055
Br17 -0.00090 -0.00029 -0.00038
Br18 0.00012 -0.00016 -0.00004
Br19 0.00061 -0.00036 -0.00075
Br20 -0.00009 0.00031 0.00024
Br21 0.00030 0.00031 0.00023
Br22 0.00000 -0.00040 0.00020
Br23 -0.00049 -0.00084 0.00101
Br24 0.00273 -0.00088 0.00143
Br25 0.00090 -0.00048 0.00068
Br26 -0.00066 -0.00095 -0.00022
Br27 0.00038 -0.00009 -0.00015
Br28 -0.00060 0.00038 0.00022
Br29 -0.00109 -0.00016 -0.00222
Br30 -0.00045 -0.00031 -0.00022
Br31 0.00098 0.00165 0.00214
Br32 0.00199 -0.00092 -0.00243
Br33 0.00009 0.00297 -0.00091
Br34 -0.00057 0.00012 -0.00087
Br35 0.00079 -0.00006 -0.00058
Br36 0.00014 -0.00037 -0.00022
Sn1 -0.02651 -0.03031 -0.00596
Sn2 0.00001 0.00020 0.00030
Pb1 0.00071 -0.00041 0.00051

Br15 moved by 0.01500 0.00000 0.00000; energy -139556.102459
Ti1 -0.00077 0.00233 -0.00078
Ti2 -0.00075 -0.00026 0.00041
Ti3 -0.00101 -0.00086 0.00004
Ti4 -0.00061 0.00081 -0.00101
Ti5 0.00127 0.00115 -0.00134
Ti6 0.07256 -0.08240 0.00050
Br1 -0.00023 0.00046 -0.00165
Br2 -0.00087 -0.00150 0.00012
Br3 -0.00179 0.00167 0.00002
Br4 0.00005 0.00125 -0.00042
Br5 0.00039 0.00024 0.00089
Br6 0.00115 -0.00108 -0.00010
Br7 -0.00027 0.00001 -0.00014
Br8 0.00410 -0.00154 -0.00461
Br9 -0.00138 -0.00209 -0.00049
Br10 -0.00077 -0.00078 -0.00064
Br11 -0.00013 -0.00088 0.00019
Br12 0.00104 -0.00126 -0.00005
Br13 0.00092 0.00023 0.00122
Br14 0.00224 -0.00014 0.00097
Br15 -0.07820 0.08659 -0.00134
Br16 0.00214 0.00170 -0.00026
Br17 0.00006 -0.00020 0.00072
Br18 0.00133 0.00144 -0.00037
Br19 0.00033 -0.00034 -0.00037
Br20 0.00005 0.00037 -0.00002
Br21 -0.00836 -0.00266 0.00018
Br22 0.00072 -0.00038 0.00233
Br23 -0.00184 -0.00020 0.00141
Br24 0.00487 0.00005 0.00150
Br25 0.00078 -0.00041 0.00115
Br26 -0.00058 -0.00079 -0.00018
Br27 0.00047 -0.00038 -0.00028
Br28 -0.00089 0.00056 0.00026
Br29 -0.00095 -0.00032 -0.00171
Br30 -0.00089 -0.00100 -0.00012
Br31 -0.00117 0.00046 0.00146
Br32 0.00259 -0.00013 -0.00127
Br33 0.00072 0.00079 0.00012
Br34 0.00427 -0.00178 0.00416
Br35 0.00103 -0.00009 -0.00076
Br36 0.00017 -0.00040 -0.00021
Sn1 -0.00258 0.00110 0.00007
Sn2 0.00014 0.00119 0.00077
Pb1 0.00063 -0.00054 -0.00037

Br15 moved by -0.01500 0.00000 0.00000; energy -139556.102463
Ti1 -0.00047 -0.00049 -0.00021
Ti2 -0.00113 -0.00183 -0.00082
Ti3 0.00080 0.00121 0.00089
Ti4 -0.00019 0.00053 -0.00028
Ti5 -0.00087 -0.00167 0.00134
Ti6 -0.06954 0.08057 0.00095
Br1 -0.00092 0.00022 -0.00192
Br2 0.00003 -0.00033 0.00009
Br3 -0.00188 0.00207 0.00018
Br4 -0.00138 0.00022 0.00093
Br5 -0.00033 0.00030 -0.00021
Br6 0.00153 -0.00162 0.00008
Br7 -0.00020 -0.00010 -0.00028
Br8 -0.00525 0.00250 0.00486
Br9 -0.00072 -0.00149 0.00098
Br10 -0.00030 -0.00058 0.00004
Br11 0.00087 -0.00016 -0.00133
Br12 -0.00053 0.00072 0.00022
Br13 0.00065 0.00026 0.00072
Br14 -0.00132 0.00126 -0.00079
Br15 0.07717 -0.08406 0.00056
Br16 0.00222 0.00154 -0.00053
Br17 -0.00024 -0.00009 0.00021
Br18 -0.00122 -0.00184 0.00020
Br19 0.00033 -0.00028 -0.00038
Br20 -0.00021 0.00042 0.00034
Br21 0.00843 0.00295 0.00022
Br22 0.00099 -0.00023 0.00279
Br23 -0.00024 -0.00037 0.00168
Br24 -0.00054 -0.00260 -0.00175
Br25 0.00049 -0.00030 0.00076
Br26 -0.00057 -0.00083 -0.00030
Br27 0.00013 0.00026 -0.00010
Br28 -0.00032 0.00019 0.00017
Br29 -0.00107 -0.00008 -0.00274
Br30 0.00000 0.00039 -0.00023
Br31 -0.00162 0.00063 0.00223
Br32 0.00118 -0.00172 -0.00255
Br33 0.00120 0.00157 0.00013
Br34 -0.00521 0.00184 -0.00560
Br35 0.00048 -0.00003 -0.00025
Br36 -0.00005 -0.00005 -0.00024
Sn1 0.00189 0.00108 0.00023
Sn2 -0.00116 -0.00041 -0.00118
Pb1 -0.00090 0.00038 0.00085

Br15 moved by 0.00632 0.01360 0.00000; energy -139556.102558
Ti1 -0.00040 -0.00058 -0.00017
Ti2 -0.00108 -0.00183 -0.00074
Ti3 0.00046 0.00068 0.00078
Ti4 -0.00015 0.00051 -0.00033
Ti5 0.00060 -0.00136 0.00004
Ti6 -0.04239 0.08343 0.00050
Br1 -0.00090 0.00019 -0.00193
Br2 0.00001 -0.00030 0.00006
Br3 -0.00196 0.00205 0.00016
Br4 0.00007 0.00281 -0.00069
Br5 -0.00019 0.00026 0.00006
Br6 0.00151 -0.00162 0.00012
Br7 -0.00020 -0.00007 -0.00024
Br8 -0.00289 -0.00202 0.00565
Br9 -0.00093 -0.00181 0.00091
Br10 -0.00036 -0.00063 0.00002
Br11 0.00057 0.00068 -0.00078
Br12 -0.00027 0.00060 0.00001
Br13 0.00064 0.00022 0.00079
Br14 -0.00061 0.00056 -0.00035
Br15 0.04370 -0.09115 -0.00072
Br16 0.00219 0.00152 -0.00046
Br17 -0.00023 -0.00015 0.00028
Br18 0.00053 -0.00003 -0.00066
Br19 0.00035 -0.00026 -0.00038
Br20 -0.00019 0.00041 0.00032
Br21 -0.00082 0.00721 0.00030
Br22 0.00090 -0.00028 0.00281
Br23 -0.00034 -0.00031 0.00171
Br24 0.00331 -0.00051 0.00051
Br25 0.00045 -0.00028 0.00073
Br26 -0.00057 -0.00083 -0.00033
Br27 0.00012 0.00022 -0.00017
Br28 -0.00055 0.00040 0.00013
Br29 -0.00109 -0.00010 -0.00266
Br30 -0.00010 0.00029 -0.00019
Br31 -0.00179 0.00056 0.00199
Br32 0.00341 0.00037 -0.00011
Br33 0.00120 0.00158 0.00013
Br34 -0.00300 -0.00249 -0.00637
Br35 0.00064 -0.00003 -0.00040
Br36 -0.00006 -0.00004 -0.00023
Sn1 0.00157 0.00194 0.00067
Sn2 -0.00038 -0.00015 -0.00147
Pb1 -0.00076 0.00034 0.00066

Br15 moved by -0.00632 -0.01360 0.00000; energy -139556.102568
Ti1 -0.00085 0.00243 -0.00082
Ti2 -0.00080 -0.00026 0.00033
Ti3 -0.00070 -0.00039 0.00015
Ti4 -0.00065 0.00082 -0.00096
Ti5 -0.00015 0.00079 -0.00006
Ti6 0.04612 -0.08328 0.00095
Br1 -0.00025 0.00049 -0.00163
Br2 -0.00084 -0.00152 0.00015
Br3 -0.00172 0.00169 0.00004
Br4 -0.00139 -0.00126 0.00118
Br5 0.00027 0.00028 0.00063
Br6 0.00117 -0.00108 -0.00015
Br7 -0.00027 -0.00001 -0.00017
Br8 0.00166 0.00309 -0.00539
Br9 -0.00119 -0.00178 -0.00041
Br10 -0.00071 -0.00074 -0.00062
Br11 0.00016 -0.00165 -0.00034
Br12 0.00080 -0.00116 0.00014
Br13 0.00093 0.00027 0.00115
Br14 0.00156 0.00050 0.00057
Br15 -0.04565 0.09158 -0.00009
Br16 0.00217 0.00171 -0.00033
Br17 0.00004 -0.00014 0.00063
Br18 -0.00039 -0.00032 0.00049
Br19 0.00031 -0.00035 -0.00037
Br20 0.00002 0.00038 0.00001
Br21 0.00108 -0.00716 0.00010
Br22 0.00081 -0.00033 0.00232
Br23 -0.00173 -0.00025 0.00136
Br24 0.00107 -0.00203 -0.00073
Br25 0.00083 -0.00043 0.00118
Br26 -0.00059 -0.00080 -0.00015
Br27 0.00048 -0.00034 -0.00022
Br28 -0.00067 0.00037 0.00030
Br29 -0.00093 -0.00030 -0.00178
Br30 -0.00077 -0.00089 -0.00016
Br31 -0.00099 0.00053 0.00169
Br32 0.00040 -0.00218 -0.00363
Br33 0.00072 0.00079 0.00012
Br34 0.00198 0.00267 0.00494
Br35 0.00088 -0.00009 -0.00062
Br36 0.00017 -0.00040 -0.00021
Sn1 -0.00232 0.00032 -0.00038
Sn2 -0.00060 0.00092 0.00098
Pb1 0.00049 -0.00049 -0.00018

Br15 moved by 0.00632 0.00014 0.01360; energy -139556.102828
Ti1 -0.00082 0.00175 -0.00062
Ti2 -0.00081 -0.00080 0.00003
Ti3 -0.00040 -0.00005 0.00033
Ti4 -0.00051 0.00074 -0.00098
Ti5 0.00036 0.00017 -0.00041
Ti6 0.02954 -0.03229 0.01274
Br1 -0.00038 0.00035 -0.00175
Br2 -0.00066 -0.00120 0.00010
Br3 -0.00186 0.00182 0.00004
Br4 -0.00097 0.00032 0.00054
Br5 0.00015 0.00025 0.00046
Br6 0.00117 -0.00119 -0.00010
Br7 -0.00031 -0.00001 -0.00010
Br8 -0.00022 0.00366 -0.00348
Br9 -0.00098 -0.00155 0.00254
Br10 -0.00063 -0.00071 -0.00045
Br11 0.00019 -0.00059 -0.00027
Br12 0.00048 -0.00072 0.00022
Br13 0.00090 0.00030 0.00111
Br14 0.00180 -0.00045 0.00087
Br15 -0.03259 0.03418 -0.01645
Br16 0.00206 0.00161 -0.00036
Br17 -0.00001 -0.00011 0.00055
Br18 0.00002 -0.00007 0.00012
Br19 0.00037 -0.00032 -0.00040
Br20 -0.00005 0.00039 0.00011
Br21 -0.00333 -0.00103 0.00008
Br22 0.00084 -0.00030 0.00249
Br23 -0.00228 -0.00015 0.00284
Br24 0.00470 -0.00016 0.00117
Br25 0.00073 -0.00038 0.00108
Br26 -0.00060 -0.00079 -0.00025
Br27 0.00033 -0.00018 -0.00028
Br28 -0.00068 0.00035 0.00028
Br29 -0.00093 -0.00021 -0.00165
Br30 -0.00061 -0.00060 -0.00016
Br31 -0.00133 0.00047 0.00172
Br32 0.00305 0.00004 -0.00099
Br33 0.00087 0.00103 0.00012
Br34 0.00320 -0.00485 -0.00042
Br35 0.00084 -0.00008 -0.00057
Br36 0.00011 -0.00030 -0.00021
Sn1 -0.00117 0.00168 0.00016
Sn2 -0.00032 0.00036 0.00026
Pb1 0.00072 -0.00036 -0.00008

Br15 moved by -0.00632 -0.00014 -0.01360; energy -139556.102836
Ti1 -0.00043 0.00009 -0.00037
Ti2 -0.00107 -0.00129 -0.00044
Ti3 0.00017 0.00039 0.00060
Ti4 -0.00029 0.00060 -0.00030
Ti5 0.00007 -0.00075 0.00041
Ti6 -0.02812 0.03397 -0.01172
Br1 -0.00077 0.00033 -0.00182
Br2 -0.00017 -0.00062 0.00011
Br3 -0.00181 0.00191 0.00015
Br4 -0.00040 0.00117 -0.00001
Br5 -0.00008 0.00029 0.00022
Br6 0.00151 -0.00151 0.00007
Br7 -0.00017 -0.00007 -0.00032
Br8 -0.00099 -0.00262 0.00379
Br9 -0.00113 -0.00204 -0.00194
Br10 -0.00044 -0.00065 -0.00015
Br11 0.00054 -0.00044 -0.00086
Br12 0.00004 0.00015 -0.00006
Br13 0.00066 0.00019 0.00083
Br14 -0.00088 0.00157 -0.00067
Br15 0.03297 -0.03522 0.01602
Br16 0.00231 0.00163 -0.00044
Br17 -0.00018 -0.00018 0.00037
Br18 0.00014 -0.00028 -0.00032
Br19 0.00030 -0.00029 -0.00034
Br20 -0.00012 0.00039 0.00022
Br21 0.00351 0.00135 0.00034
Br22 0.00086 -0.00031 0.00263
Br23 0.00025 -0.00042 0.00015
Br24 -0.00039 -0.00239 -0.00140
Br25 0.00055 -0.00033 0.00083
Br26 -0.00056 -0.00084 -0.00023
Br27 0.00027 0.00007 -0.00011
Br28 -0.00053 0.00040 0.00015
Br29 -0.00109 -0.00019 -0.00282
Br30 -0.00027 0.00000 -0.00019
Br31 -0.00146 0.00063 0.00197
Br32 0.00073 -0.00187 -0.00280
Br33 0.00105 0.00133 0.00013
Br34 -0.00407 0.00484 -0.00104
Br35 0.00068 -0.00003 -0.00045
Br36 0.00001 -0.00014 -0.00023
Sn1 0.00046 0.00051 0.00014
Sn2 -0.00066 0.00044 -0.00069
Pb1 -0.00103 0.00020 0.00056

Br16 moved by 0.01500 0.00000 0.00000; energy -139556.102637
Ti1 0.00035 0.00034 -0.00010
Ti2 -0.00090 -0.00136 -0.00012
Ti3 0.00003 -0.00007 0.00027
Ti4 0.00045 -0.00085 -0.00066
Ti5 0.00135 -0.00098 -0.00046
Ti6 0.00084 0.00056 0.00065
Br1 0.00101 0.00040 0.00033
Br2 -0.00042 -0.00089 0.00006
Br3 -0.00065 0.00325 -0.00059
Br4 -0.00096 0.00101 0.00042
Br5 0.00008 0.00030 0.00038
Br6 0.00118 -0.00320 -0.00008
Br7 -0.00045 -0.00001 0.00008
Br8 -0.00065 0.00054 0.00015
Br9 0.00184 -0.00291 -0.00169
Br10 -0.00053 -0.00069 -0.00028
Br11 0.00023 -0.00049 -0.00042
Br12 0.00006 -0.00007 0.00002
Br13 0.00058 0.00027 0.00069
Br14 0.00077 0.00064 0.00018
Br15 0.00000 -0.00041 -0.00053
Br16 -0.05618 -0.05807 -0.00065
Br17 0.00091 -0.00135 -0.00130
Br18 0.00008 -0.00010 -0.00007
Br19 0.00133 -0.00145 0.00134
Br20 -0.00003 0.00046 0.00006
Br21 0.00019 0.00027 0.00021
Br22 0.00093 -0.00011 0.00278
Br23 0.00027 0.00250 0.00088
Br24 0.00343 -0.00172 -0.00008
Br25 0.00055 -0.00033 0.00089
Br26 -0.00028 -0.00023 -0.00026
Br27 0.00009 0.00008 -0.00019
Br28 -0.00069 0.00045 0.00023
Br29 0.00063 0.00268 -0.00121
Br30 -0.00045 -0.00027 -0.00012
Br31 -0.00157 0.00057 0.00224
Br32 0.00213 -0.00090 -0.00205
Br33 0.00158 0.00169 0.00048
Br34 -0.00029 0.00006 -0.00051
Br35 0.00065 -0.00004 -0.00043
Br36 -0.00099 0.00106 -0.00021
Sn1 -0.00161 0.00091 -0.00137
Sn2 -0.00203 -0.00121 -0.00008
Pb1 0.04707 0.05964 0.00110

Br16 moved by -0.01500 0.00000 0.00000; energy -139556.102568
Ti1 -0.00160 0.00153 -0.00092
Ti2 -0.00099 -0.00073 -0.00029
Ti3 -0.00025 0.00041 0.00065
Ti4 -0.00125 0.00220 -0.00064
Ti5 -0.00090 0.00043 0.00047
Ti6 0.00095 0.00088 0.00079
Br1 -0.00212 0.00027 -0.00386
Br2 -0.00042 -0.00095 0.00015
Br3 -0.00300 0.00053 0.00076
Br4 -0.00041 0.00048 0.00009
Br5 -0.00001 0.00024 0.00031
Br6 0.00151 0.00048 0.00005
Br7 -0.00003 -0.00008 -0.00049
Br8 -0.00055 0.00049 0.00013
Br9 -0.00389 -0.00072 0.00214
Br10 -0.00054 -0.00068 -0.00032
Br11 0.00050 -0.00054 -0.00070
Br12 0.00047 -0.00050 0.00015
Br13 0.00098 0.00022 0.00125
Br14 0.00021 0.00045 0.00004
Br15 0.00007 -0.00046 -0.00029
Br16 0.06136 0.06380 -0.00012
Br17 -0.00114 0.00110 0.00225
Br18 0.00006 -0.00026 -0.00012
Br19 -0.00071 0.00087 -0.00212
Br20 -0.00014 0.00033 0.00026
Br21 -0.00003 0.00001 0.00020
Br22 0.00077 -0.00049 0.00235
Br23 -0.00242 -0.00314 0.00226
Br24 0.00098 -0.00079 -0.00011
Br25 0.00073 -0.00038 0.00103
Br26 -0.00088 -0.00140 -0.00021
Br27 0.00051 -0.00020 -0.00020
Br28 -0.00053 0.00031 0.00020
Br29 -0.00272 -0.00315 -0.00331
Br30 -0.00045 -0.00034 -0.00022
Br31 -0.00122 0.00052 0.00146
Br32 0.00161 -0.00096 -0.00176
Br33 0.00036 0.00069 -0.00022
Br34 -0.00071 0.00007 -0.00096
Br35 0.00087 -0.00007 -0.00058
Br36 0.00111 -0.00152 -0.00024
Sn1 0.00088 0.00126 0.00166
Sn2 0.00105 0.00195 -0.00038
Pb1 -0.04814 -0.06218 -0.00064

Br16 moved by 0.00632 0.01360 0.00000; energy -139556.102023
Ti1 -0.00056 0.00022 0.00106
Ti2 -0.00155 -0.00270 0.00073
Ti3 0.00005 -0.00073 -0.00014
Ti4 0.00055 -0.00088 -0.00066
Ti5 0.00037 -0.00116 -0.00152
Ti6 0.00050 0.00062 0.00072
Br1 -0.00043 0.00109 -0.00149
Br2 -0.00016 -0.00053 0.00009
Br3 0.00055 0.00333 -0.00139
Br4 -0.00101 0.00086 0.00062
Br5 0.00016 0.00032 0.00048
Br6 0.00285 0.00219 -0.00002
Br7 -0.00059 -0.00002 0.00015
Br8 -0.00051 0.00052 0.00005
Br9 -0.00114 -0.00185 0.00015
Br10 -0.00058 -0.00064 -0.00036
Br11 0.00005 -0.00052 -0.00007
Br12 0.00005 -0.00028 -0.00012
Br13 0.00044 0.00026 0.00064
Br14 0.00071 0.00033 -0.00003
Br15 0.00009 -0.00055 -0.00050
Br16 -0.07523 -0.11622 -0.00127
Br17 -0.00045 0.00004 0.00140
Br18 0.00027 0.00014 -0.00005
Br19 0.00000 -0.00009 -0.00131
Br20 0.00043 0.00082 -0.00055
Br21 0.00026 0.00038 0.00020
Br22 0.00109 -0.00023 0.00271
Br23 0.00024 0.00144 0.00193
Br24 0.00326 -0.00155 -0.00036
Br25 0.00036 -0.00034 0.00051
Br26 -0.00032 -0.00028 -0.00027
Br27 -0.00020 0.00053 -0.00020
Br28 -0.00087 0.00079 0.00023
Br29 0.00063 0.00177 -0.00218
Br30 -0.00016 0.00014 -0.00016
Br31 -0.00146 0.00047 0.00199
Br32 0.00223 -0.00118 -0.00205
Br33 0.00228 0.00271 0.00042
Br34 -0.00023 0.00008 -0.00040
Br35 0.00056 -0.00003 -0.00023
Br36 -0.00079 0.00202 -0.00022
Sn1 -0.00167 0.00170 -0.00060
Sn2 -0.00293 0.00088 0.00069
Pb1 0.07286 0.10609 0.00137

Br16 moved by -0.00632 -0.01360 0.00000; energy -139556.101908
Ti1 -0.00069 0.00166 -0.00205
Ti2 -0.00033 0.00063 -0.00114
Ti3 -0.00028 0.00107 0.00108
Ti4 -0.00136 0.00223 -0.00063
Ti5 0.00008 0.00062 0.00151
Ti6 0.00130 0.00081 0.00072
Br1 -0.00072 -0.00042 -0.00211
Br2 -0.00068 -0.00131 0.00012
Br3 -0.00417 0.00047 0.00153
Br4 -0.00035 0.00061 -0.00010
Br5 -0.00010 0.00021 0.00020
Br6 -0.00015 -0.00513 -0.00001
Br7 0.00012 -0.00007 -0.00056
Br8 -0.00069 0.00051 0.00023
Br9 -0.00100 -0.00173 0.00038
Br10 -0.00048 -0.00072 -0.00023
Br11 0.00068 -0.00052 -0.00105
Br12 0.00049 -0.00031 0.00030
Br13 0.00113 0.00022 0.00130
Br14 0.00025 0.00075 0.00025
Br15 -0.00002 -0.00031 -0.00031
Br16 0.08484 0.12647 0.00055
Br17 0.00026 -0.00034 -0.00050
Br18 -0.00012 -0.00049 -0.00015
Br19 0.00067 -0.00054 0.00058
Br20 -0.00059 -0.00004 0.00087
Br21 -0.00009 -0.00010 0.00020
Br22 0.00061 -0.00038 0.00242
Br23 -0.00245 -0.00208 0.00123
Br24 0.00113 -0.00093 0.00016
Br25 0.00093 -0.00037 0.00141
Br26 -0.00083 -0.00134 -0.00021
Br27 0.00081 -0.00065 -0.00019
Br28 -0.00034 -0.00004 0.00020
Br29 -0.00277 -0.00225 -0.00236
Br30 -0.00074 -0.00076 -0.00018
Br31 -0.00132 0.00062 0.00170
Br32 0.00150 -0.00068 -0.00176
Br33 -0.00033 -0.00033 -0.00015
Br34 -0.00076 0.00005 -0.00107
Br35 0.00096 -0.00008 -0.00080
Br36 0.00091 -0.00240 -0.00022
Sn1 0.00097 0.00049 0.00092
Sn2 0.00199 -0.00010 -0.00114
Pb1 -0.07825 -0.11301 -0.00097

Br16 moved by 0.00632 0.00014 0.01360; energy -139556.102871
Ti1 -0.00012 0.00140 -0.00016
Ti2 -0.00050 -0.00035 -0.00026
Ti3 -0.00005 -0.00025 0.00019
Ti4 -0.00002 -0.00002 -0.00052
Ti5 0.00062 -0.00127 0.00007
Ti6 0.00068 0.00085 0.00014
Br1 0.00105 0.00009 0.00041
Br2 -0.00068 -0.00116 0.00002
Br3 -0.00091 0.00126 -0.00018
Br4 -0.00135 0.00167 0.00268
Br5 0.00011 0.00029 0.00047
Br6 0.00121 -0.00204 -0.00110
Br7 -0.00036 0.00001 -0.00015
Br8 -0.00073 0.00056 0.00030
Br9 -0.00151 -0.00177 0.00027
Br10 -0.00068 -0.00070 -0.00044
Br11 0.00013 -0.00048 -0.00024
Br12 0.00076 -0.00095 0.00243
Br13 0.00070 0.00023 0.00078
Br14 0.00059 0.00076 0.00029
Br15 0.00014 -0.00055 -0.00048
Br16 -0.02341 -0.02584 -0.01491
Br17 -0.00060 0.00011 0.00087
Br18 0.00016 -0.00003 -0.00010
Br19 0.00164 -0.00154 0.00151
Br20 -0.00016 0.00046 0.00027
Br21 0.00014 0.00019 0.00023
Br22 0.00108 -0.00042 0.00271
Br23 -0.00277 -0.00094 0.00149
Br24 0.00267 -0.00165 0.00021
Br25 0.00081 -0.00037 0.00121
Br26 -0.00044 -0.00054 -0.00020
Br27 0.00039 -0.00019 -0.00019
Br28 -0.00069 0.00054 0.00020
Br29 0.00231 0.00316 -0.00103
Br30 -0.00020 0.00000 -0.00020
Br31 -0.00167 0.00062 0.00220
Br32 0.00226 -0.00123 -0.00213
Br33 0.00101 0.00083 0.00055
Br34 -0.00016 0.00006 -0.00026
Br35 0.00065 -0.00002 -0.00041
Br36 -0.00041 0.00035 -0.00031
Sn1 -0.00058 0.00052 -0.00132
Sn2 -0.00206 0.00168 0.00006
Pb1 0.02094 0.02664 0.00499

Br16 moved by -0.00632 -0.00014 -0.01360; energy -139556.102855
Ti1 -0.00115 0.00048 -0.00087
Ti2 -0.00137 -0.00172 -0.00015
Ti3 -0.00017 0.00058 0.00074
Ti4 -0.00077 0.00135 -0.00078
Ti5 -0.00016 0.00069 -0.00007
Ti6 0.00112 0.00059 0.00130
Br1 -0.00213 0.00056 -0.00392
Br2 -0.00016 -0.00067 0.00019
Br3 -0.00277 0.00247 0.00037
Br4 -0.00004 -0.00016 -0.00204
Br5 -0.00004 0.00025 0.00021
Br6 0.00147 -0.00065 0.00108
Br7 -0.00012 -0.00009 -0.00026
Br8 -0.00047 0.00047 -0.00002
Br9 -0.00061 -0.00181 0.00025
Br10 -0.00040 -0.00066 -0.00017
Br11 0.00059 -0.00055 -0.00088
Br12 -0.00023 0.00039 -0.00239
Br13 0.00087 0.00026 0.00116
Br14 0.00039 0.00033 -0.00007
Br15 -0.00007 -0.00032 -0.00034
Br16 0.02769 0.02903 0.01385
Br17 0.00041 -0.00041 0.00003
Br18 -0.00001 -0.00032 -0.00009
Br19 -0.00103 0.00098 -0.00231
Br20 -0.00001 0.00033 0.00006
Br21 0.00002 0.00009 0.00018
Br22 0.00063 -0.00019 0.00242
Br23 0.00070 0.00038 0.00157
Br24 0.00175 -0.00086 -0.00039
Br25 0.00047 -0.00034 0.00070
Br26 -0.00072 -0.00108 -0.00028
Br27 0.00022 0.00006 -0.00020
Br28 -0.00053 0.00022 0.00023
Br29 -0.00442 -0.00362 -0.00347
Br30 -0.00068 -0.00060 -0.00015
Br31 -0.00112 0.00047 0.00150
Br32 0.00149 -0.00064 -0.00168
Br33 0.00092 0.00153 -0.00029
Br34 -0.00083 0.00007 -0.00120
Br35 0.00087 -0.00010 -0.00060
Br36 0.00052 -0.00079 -0.00014
Sn1 -0.00015 0.00166 0.00161
Sn2 0.00106 -0.00089 -0.00051
Pb1 -0.02105 -0.02677 -0.00417

Br17 moved by 0.01500 0.00000 0.00000; energy -139556.102473
Ti1 0.00025 0.00094 -0.00221
Ti2 -0.00237 -0.00135 -0.00047
Ti3 0.00003 -0.00047 -0.00032
Ti4 0.00020 0.00151 -0.00143
Ti5 0.06926 0.00132 0.08194
Ti6 0.00060 0.00099 0.00061
Br1 -0.00030 0.00030 -0.00178
Br2 -0.00068 -0.00114 0.00023
Br3 -0.00178 0.00172 0.00034
Br4 0.00398 -0.00386 0.00231
Br5 0.00022 0.00036 0.00070
Br6 0.00123 -0.00116 0.00004
Br7 -0.00057 -0.00047 0.00013
Br8 -0.00057 0.00046 0.00008
Br9 -0.00094 -0.00170 0.00050
Br10 0.00166 -0.00193 -0.00053
Br11 -0.00835 -0.00080 0.00166
Br12 0.00002 -0.00009 0.00018
Br13 0.00093 0.00020 0.00124
Br14 0.00171 0.00221 0.00041
Br15 0.00019 -0.00066 -0.00039
Br16 0.00322 0.00075 -0.00143
Br17 -0.07609 -0.00087 -0.08486
Br18 0.00023 0.00004 -0.00007
Br19 -0.00053 -0.00028 0.00061
Br20 0.00114 -0.00025 0.00010
Br21 0.00010 0.00016 0.00016
Br22 0.00145 -0.00041 0.00361
Br23 -0.00128 0.00052 0.00173
Br24 0.00205 -0.00103 -0.00010
Br25 0.00096 -0.00037 0.00157
Br26 -0.00078 -0.00106 -0.00022
Br27 0.00066 -0.00046 -0.00024
Br28 -0.00083 0.00070 0.00030
Br29 -0.00099 -0.00011 -0.00202
Br30 0.00408 0.00450 0.00177
Br31 -0.00074 0.00073 0.00136
Br32 0.00158 -0.00099 -0.00149
Br33 0.00129 0.00183 0.00012
Br34 -0.00035 0.00007 -0.00054
Br35 0.00052 -0.00005 -0.00014
Br36 0.00085 0.00053 -0.00099
Sn1 -0.00123 0.00002 -0.00009
Sn2 -0.00058 0.00083 -0.00183
Pb1 0.00053 -0.00117 -0.00057

Br17 moved by -0.01500 0.00000 0.00000; energy -139556.102481
Ti1 -0.00151 0.00092 0.00122
Ti2 0.00051 -0.00073 0.00008
Ti3 -0.00025 0.00080 0.00125
Ti4 -0.00103 -0.00013 0.00013
Ti5 -0.06771 -0.00184 -0.07882
Ti6 0.00120 0.00045 0.00083
Br1 -0.00085 0.00038 -0.00180
Br2 -0.00015 -0.00069 -0.00002
Br3 -0.00191 0.00203 -0.00014
Br4 -0.00529 0.00532 -0.00170
Br5 -0.00015 0.00017 -0.00001
Br6 0.00145 -0.00153 -0.00006
Br7 0.00010 0.00037 -0.00055
Br8 -0.00062 0.00057 0.00020
Br9 -0.00118 -0.00188 0.00001
Br10 -0.00281 0.00062 -0.00005
Br11 0.00898 -0.00023 -0.00279
Br12 0.00052 -0.00049 -0.00002
Br13 0.00064 0.00029 0.00071
Br14 -0.00077 -0.00118 -0.00019
Br15 -0.00012 -0.00021 -0.00043
Br16 0.00117 0.00248 0.00062
Br17 0.07493 0.00051 0.08252
Br18 -0.00008 -0.00039 -0.00013
Br19 0.00120 -0.00033 -0.00135
Br20 -0.00135 0.00107 0.00020
Br21 0.00007 0.00012 0.00025
Br22 0.00023 -0.00021 0.00149
Br23 -0.00078 -0.00107 0.00132
Br24 0.00236 -0.00148 -0.00009
Br25 0.00032 -0.00034 0.00033
Br26 -0.00038 -0.00057 -0.00026
Br27 -0.00007 0.00035 -0.00015
Br28 -0.00039 0.00006 0.00013
Br29 -0.00102 -0.00029 -0.00241
Br30 -0.00492 -0.00508 -0.00205
Br31 -0.00207 0.00036 0.00234
Br32 0.00215 -0.00087 -0.00232
Br33 0.00062 0.00052 0.00012
Br34 -0.00064 0.00007 -0.00092
Br35 0.00100 -0.00006 -0.00087
Br36 -0.00070 -0.00098 0.00053
Sn1 0.00052 0.00220 0.00041
Sn2 -0.00040 -0.00007 0.00139
Pb1 -0.00083 0.00097 0.00104

Br17 moved by 0.00632 0.01360 0.00000; energy -139556.102825
Ti1 -0.00024 0.00103 -0.00124
Ti2 -0.00196 -0.00109 0.00034
Ti3 -0.00008 -0.00017 0.00005
Ti4 -0.00009 0.00150 -0.00080
Ti5 0.03012 0.01246 0.03499
Ti6 0.00079 0.00070 0.00069
Br1 -0.00037 0.00034 -0.00170
Br2 -0.00057 -0.00104 0.00016
Br3 -0.00184 0.00182 0.00020
Br4 -0.00022 -0.00319 -0.00290
Br5 0.00015 0.00026 0.00050
Br6 0.00131 -0.00128 0.00004
Br7 0.00001 0.00186 -0.00058
Br8 -0.00058 0.00046 0.00012
Br9 -0.00104 -0.00176 0.00035
Br10 -0.00069 -0.00070 -0.00035
Br11 -0.00362 -0.00090 0.00040
Br12 0.00018 -0.00023 0.00013
Br13 0.00076 0.00017 0.00104
Br14 0.00180 0.00221 0.00000
Br15 0.00005 -0.00051 -0.00034
Br16 0.00150 0.00196 -0.00006
Br17 -0.03242 -0.01683 -0.03580
Br18 0.00017 -0.00005 -0.00008
Br19 -0.00005 -0.00030 0.00005
Br20 0.00021 0.00045 -0.00032
Br21 0.00012 0.00020 0.00018
Br22 0.00136 -0.00011 0.00312
Br23 -0.00116 0.00241 0.00182
Br24 0.00210 -0.00114 -0.00008
Br25 0.00078 -0.00035 0.00122
Br26 -0.00059 -0.00084 -0.00025
Br27 0.00041 -0.00022 -0.00023
Br28 -0.00072 0.00052 0.00026
Br29 -0.00098 -0.00018 -0.00210
Br30 0.00316 0.00013 0.00469
Br31 -0.00099 0.00072 0.00154
Br32 0.00179 -0.00097 -0.00174
Br33 0.00113 0.00150 0.00011
Br34 -0.00044 0.00007 -0.00066
Br35 0.00065 -0.00006 -0.00034
Br36 0.00109 0.00080 -0.00109
Sn1 -0.00085 0.00024 -0.00021
Sn2 -0.00038 0.00061 -0.00072
Pb1 0.00021 -0.00052 -0.00045

Br17 moved by -0.00632 -0.01360 0.00000; energy -139556.102827
Ti1 -0.00103 0.00083 0.00026
Ti2 0.00010 -0.00100 -0.00076
Ti3 -0.00013 0.00050 0.00088
Ti4 -0.00070 -0.00012 -0.00053
Ti5 -0.03001 -0.01346 -0.03519
Ti6 0.00100 0.00074 0.00075
Br1 -0.00078 0.00034 -0.00187
Br2 -0.00026 -0.00078 0.00005
Br3 -0.00184 0.00192 0.00000
Br4 -0.00115 0.00471 0.00342
Br5 -0.00008 0.00027 0.00019
Br6 0.00136 -0.00142 -0.00007
Br7 -0.00049 -0.00186 0.00017
Br8 -0.00062 0.00057 0.00016
Br9 -0.00107 -0.00182 0.00015
Br10 -0.00037 -0.00066 -0.00025
Br11 0.00437 -0.00011 -0.00155
Br12 0.00035 -0.00034 0.00003
Br13 0.00081 0.00032 0.00092
Br14 -0.00088 -0.00118 0.00024
Br15 0.00002 -0.00036 -0.00048
Br16 0.00286 0.00128 -0.00074
Br17 0.03246 0.01697 0.03685
Br18 -0.00002 -0.00031 -0.00011
Br19 0.00072 -0.00032 -0.00081
Br20 -0.00038 0.00034 0.00065
Br21 0.00005 0.00008 0.00023
Br22 0.00032 -0.00051 0.00198
Br23 -0.00091 -0.00310 0.00124
Br24 0.00231 -0.00136 -0.00011
Br25 0.00050 -0.00036 0.00068
Br26 -0.00057 -0.00079 -0.00023
Br27 0.00019 0.00010 -0.00016
Br28 -0.00050 0.00023 0.00017
Br29 -0.00104 -0.00022 -0.00235
Br30 -0.00393 -0.00073 -0.00489
Br31 -0.00181 0.00037 0.00216
Br32 0.00195 -0.00089 -0.00207
Br33 0.00078 0.00086 0.00013
Br34 -0.00055 0.00006 -0.00080
Br35 0.00087 -0.00006 -0.00068
Br36 -0.00093 -0.00123 0.00062
Sn1 0.00013 0.00197 0.00052
Sn2 -0.00061 0.00015 0.00028
Pb1 -0.00049 0.00038 0.00094

Br17 moved by 0.00632 0.00014 0.01360; energy -139556.101567
Ti1 0.00053 0.00095 -0.00301
Ti2 -0.00393 -0.00091 0.00049
Ti3 0.00011 -0.00096 -0.00106
Ti4 -0.00028 0.00227 -0.00159
Ti5 0.10549 0.00212 0.15807
Ti6 0.00033 0.00123 0.00049
Br1 -0.00015 0.00018 -0.00189
Br2 -0.00075 -0.00122 0.00024
Br3 -0.00168 0.00155 0.00060
Br4 0.00579 -0.00889 -0.00043
Br5 0.00041 0.00038 0.00099
Br6 0.00120 -0.00100 0.00004
Br7 -0.00069 -0.00072 0.00012
Br8 -0.00056 0.00039 0.00003
Br9 -0.00090 -0.00163 0.00072
Br10 0.00018 -0.00118 0.00019
Br11 -0.00592 -0.00053 0.00897
Br12 -0.00005 -0.00003 0.00016
Br13 0.00113 0.00022 0.00151
Br14 0.00081 0.00137 0.00118
Br15 0.00033 -0.00081 -0.00041
Br16 0.00099 0.00296 0.00034
Br17 -0.11137 -0.00176 -0.16793
Br18 0.00034 0.00019 -0.00005
Br19 -0.00092 -0.00027 0.00151
Br20 0.00187 -0.00045 -0.00038
Br21 0.00010 0.00016 0.00014
Br22 0.00167 -0.00074 0.00431
Br23 -0.00139 0.00104 0.00170
Br24 0.00197 -0.00097 -0.00018
Br25 0.00114 -0.00037 0.00189
Br26 -0.00095 -0.00135 -0.00022
Br27 0.00097 -0.00074 -0.00031
Br28 -0.00097 0.00096 0.00034
Br29 -0.00092 -0.00005 -0.00186
Br30 0.00588 0.00959 -0.00103
Br31 -0.00066 0.00067 0.00130
Br32 0.00143 -0.00112 -0.00102
Br33 0.00171 0.00209 0.00013
Br34 -0.00025 0.00006 -0.00037
Br35 0.00031 -0.00005 0.00020
Br36 -0.00033 -0.00150 0.00021
Sn1 -0.00171 -0.00013 0.00033
Sn2 -0.00076 0.00128 -0.00344
Pb1 0.00043 -0.00231 -0.00105

Br17 moved by -0.00632 -0.00014 -0.01360; energy -139556.101615
Ti1 -0.00180 0.00091 0.00204
Ti2 0.00203 -0.00118 -0.00098
Ti3 -0.00032 0.00128 0.00199
Ti4 -0.00052 -0.00093 0.00027
Ti5 -0.09791 -0.00253 -0.14827
Ti6 0.00147 0.00021 0.00095
Br1 -0.00099 0.00050 -0.00168
Br2 -0.00008 -0.00061 -0.00003
Br3 -0.00200 0.00220 -0.00040
Br4 -0.00709 0.01023 0.00090
Br5 -0.00035 0.00016 -0.00030
Br6 0.00148 -0.00170 -0.00007
Br7 0.00020 0.00062 -0.00050
Br8 -0.00064 0.00064 0.00025
Br9 -0.00122 -0.00196 -0.00022
Br10 -0.00120 -0.00019 -0.00076
Br11 0.00653 -0.00050 -0.00994
Br12 0.00059 -0.00055 0.00000
Br13 0.00045 0.00027 0.00045
Br14 0.00018 -0.00026 -0.00096
Br15 -0.00026 -0.00006 -0.00041
Br16 0.00337 0.00029 -0.00112
Br17 0.10410 0.00130 0.15911
Br18 -0.00018 -0.00055 -0.00015
Br19 0.00159 -0.00035 -0.00232
Br20 -0.00211 0.00127 0.00071
Br21 0.00006 0.00011 0.00026
Br22 0.00001 0.00013 0.00078
Br23 -0.00069 -0.00158 0.00139
Br24 0.00243 -0.00152 -0.00001
Br25 0.00013 -0.00034 0.00001
Br26 -0.00021 -0.00028 -0.00026
Br27 -0.00036 0.00061 -0.00007
Br28 -0.00025 -0.00019 0.00009
Br29 -0.00110 -0.00035 -0.00258
Br30 -0.00670 -0.01004 0.00061
Br31 -0.00212 0.00044 0.00238
Br32 0.00231 -0.00074 -0.00280
Br33 0.00021 0.00027 0.00011
Br34 -0.00075 0.00008 -0.00109
Br35 0.00121 -0.00006 -0.00122
Br36 0.00045 0.00104 -0.00065
Sn1 0.00097 0.00228 -0.00004
Sn2 -0.00022 -0.00052 0.00300
Pb1 -0.00071 0.00215 0.00150

Br18 moved by 0.01500 0.00000 0.00000; energy -139556.102480
Ti1 0.00030 -0.00083 -0.00048
Ti2 -0.00122 -0.00111 0.00007
Ti3 0.06805 0.07957 0.00143
Ti4 -0.00130 0.00074 -0.00157
Ti5 0.00037 -0.00105 -0.00065
Ti6 -0.00054 0.00052 0.00043
Br1 -0.00069 0.00040 -0.00195
Br2 -0.00010 -0.00029 0.00009
Br3 -0.00214 0.00232 0.00003
Br4 -0.00092 0.00110 0.00027
Br5 0.00439 0.00203 0.00509
Br6 0.00103 -0.00110 0.00085
Br7 -0.00048 -0.00006 0.00001
Br8 -0.00024 0.00046 -0.00027
Br9 -0.00040 -0.00069 0.00014
Br10 -0.00053 -0.00073 -0.00030
Br11 0.00014 -0.00043 -0.00023
Br12 -0.00063 0.00072 0.00009
Br13 0.00224 -0.00017 0.00249
Br14 0.00051 0.00073 0.00005
Br15 0.00133 -0.00051 -0.00108
Br16 0.00219 0.00182 -0.00032
Br17 0.00006 -0.00011 0.00068
Br18 -0.07503 -0.08242 0.00004
Br19 0.00006 -0.00020 -0.00015
Br20 0.00006 0.00041 -0.00006
Br21 0.00224 -0.00017 -0.00105
Br22 0.00099 -0.00005 0.00267
Br23 -0.00116 -0.00024 0.00172
Br24 0.00197 -0.00105 -0.00070
Br25 0.00037 -0.00024 0.00072
Br26 -0.00033 -0.00062 -0.00037
Br27 0.00033 -0.00014 -0.00025
Br28 -0.00908 0.00265 -0.00006
Br29 -0.00001 -0.00121 -0.00305
Br30 -0.00027 0.00004 -0.00009
Br31 -0.00052 -0.00028 0.00262
Br32 0.00194 -0.00068 -0.00207
Br33 0.00107 0.00135 0.00011
Br34 -0.00017 0.00008 -0.00009
Br35 0.00538 0.00185 -0.00509
Br36 0.00047 -0.00067 -0.00025
Sn1 0.00025 0.00043 0.00105
Sn2 -0.00060 -0.00128 0.00025
Pb1 0.00060 -0.00092 -0.00080

Br18 moved by -0.01500 0.00000 0.00000; energy -139556.102473
Ti1 -0.00155 0.00269 -0.00051
Ti2 -0.00066 -0.00097 -0.00048
Ti3 -0.06938 -0.08239 -0.00053
Ti4 0.00048 0.00059 0.00025
Ti5 0.00007 0.00049 0.00064
Ti6 0.00232 0.00090 0.00101
Br1 -0.00045 0.00028 -0.00161
Br2 -0.00074 -0.00154 0.00012
Br3 -0.00154 0.00143 0.00017
Br4 -0.00045 0.00039 0.00026
Br5 -0.00436 -0.00156 -0.00442
Br6 0.00164 -0.00160 -0.00089
Br7 -0.00001 -0.00002 -0.00042
Br8 -0.00095 0.00057 0.00054
Br9 -0.00169 -0.00286 0.00037
Br10 -0.00054 -0.00064 -0.00031
Br11 0.00059 -0.00060 -0.00089
Br12 0.00116 -0.00130 0.00006
Br13 -0.00062 0.00063 -0.00050
Br14 0.00046 0.00035 0.00018
Br15 -0.00122 -0.00034 0.00023
Br16 0.00217 0.00141 -0.00048
Br17 -0.00024 -0.00017 0.00024
Br18 0.07616 0.08533 -0.00017
Br19 0.00061 -0.00042 -0.00059
Br20 -0.00023 0.00038 0.00039
Br21 -0.00201 0.00042 0.00140
Br22 0.00072 -0.00056 0.00247
Br23 -0.00091 -0.00033 0.00134
Br24 0.00243 -0.00144 0.00053
Br25 0.00090 -0.00047 0.00119
Br26 -0.00082 -0.00099 -0.00011
Br27 0.00027 0.00002 -0.00013
Br28 0.00797 -0.00188 0.00049
Br29 -0.00205 0.00082 -0.00139
Br30 -0.00061 -0.00064 -0.00026
Br31 -0.00229 0.00139 0.00107
Br32 0.00181 -0.00118 -0.00174
Br33 0.00085 0.00101 0.00013
Br34 -0.00081 0.00005 -0.00136
Br35 -0.00391 -0.00203 0.00410
Br36 -0.00035 0.00022 -0.00020
Sn1 -0.00095 0.00177 -0.00080
Sn2 -0.00041 0.00203 -0.00070
Pb1 -0.00085 0.00077 0.00132

Br18 moved by 0.00632 0.01360 0.00000; energy -139556.101620
Ti1 0.00060 -0.00166 -0.00048
Ti2 -0.00149 -0.00122 0.00031
Ti3 0.09820 0.14870 0.00158
Ti4 -0.00170 0.00103 -0.00180
Ti5 0.00047 -0.00181 -0.00113
Ti6 -0.00207 0.00158 0.00088
Br1 -0.00073 0.00041 -0.00214
Br2 0.00009 0.00004 0.00008
Br3 -0.00229 0.00280 -0.00009
Br4 -0.00114 0.00146 0.00027
Br5 0.00621 -0.00049 0.01014
Br6 0.00095 -0.00119 0.00140
Br7 -0.00050 -0.00008 0.00004
Br8 0.00005 0.00038 -0.00054
Br9 -0.00017 0.00001 -0.00020
Br10 -0.00053 -0.00075 -0.00029
Br11 -0.00001 -0.00039 0.00004
Br12 -0.00104 0.00174 0.00010
Br13 0.00148 0.00066 0.00203
Br14 0.00061 0.00087 0.00001
Br15 0.00209 -0.00101 -0.00128
Br16 0.00226 0.00198 -0.00025
Br17 0.00016 -0.00009 0.00083
Br18 -0.10430 -0.15861 -0.00064
Br19 -0.00003 -0.00020 -0.00008
Br20 0.00021 0.00038 -0.00021
Br21 0.00069 0.00055 -0.00028
Br22 0.00104 0.00019 0.00275
Br23 -0.00118 -0.00023 0.00187
Br24 0.00192 -0.00118 -0.00112
Br25 0.00031 -0.00023 0.00064
Br26 -0.00027 -0.00068 -0.00044
Br27 0.00035 -0.00019 -0.00033
Br28 -0.00675 0.00984 0.00008
Br29 -0.00219 0.00050 -0.00099
Br30 -0.00008 0.00032 -0.00007
Br31 -0.00234 0.00123 0.00067
Br32 0.00203 -0.00043 -0.00223
Br33 0.00118 0.00151 0.00010
Br34 0.00023 0.00009 0.00016
Br35 0.00725 -0.00078 -0.00999
Br36 0.00064 -0.00086 -0.00028
Sn1 0.00006 0.00009 0.00219
Sn2 -0.00078 -0.00289 0.00069
Pb1 0.00050 -0.00140 -0.00198

Br18 moved by -0.00632 -0.01360 0.00000; energy -139556.101564
Ti1 -0.00184 0.00351 -0.00051
Ti2 -0.00039 -0.00087 -0.00072
Ti3 -0.10558 -0.15819 -0.00075
Ti4 0.00091 0.00031 0.00054
Ti5 -0.00004 0.00124 0.00113
Ti6 0.00388 -0.00006 0.00057
Br1 -0.00042 0.00027 -0.00142
Br2 -0.00092 -0.00187 0.00013
Br3 -0.00138 0.00095 0.00029
Br4 -0.00023 0.00003 0.00026
Br5 -0.00620 0.00110 -0.00961
Br6 0.00173 -0.00153 -0.00145
Br7 0.00003 0.00000 -0.00046
Br8 -0.00125 0.00065 0.00082
Br9 -0.00191 -0.00356 0.00071
Br10 -0.00054 -0.00062 -0.00031
Br11 0.00074 -0.00064 -0.00116
Br12 0.00155 -0.00226 0.00006
Br13 0.00007 -0.00016 -0.00011
Br14 0.00036 0.00020 0.00021
Br15 -0.00195 0.00014 0.00043
Br16 0.00210 0.00124 -0.00054
Br17 -0.00035 -0.00020 0.00009
Br18 0.11156 0.16801 0.00056
Br19 0.00069 -0.00042 -0.00066
Br20 -0.00038 0.00041 0.00054
Br21 -0.00058 -0.00030 0.00070
Br22 0.00068 -0.00079 0.00239
Br23 -0.00089 -0.00034 0.00119
Br24 0.00250 -0.00133 0.00096
Br25 0.00097 -0.00048 0.00126
Br26 -0.00089 -0.00095 -0.00004
Br27 0.00025 0.00007 -0.00006
Br28 0.00565 -0.00924 0.00036
Br29 0.00017 -0.00092 -0.00346
Br30 -0.00080 -0.00093 -0.00027
Br31 -0.00044 -0.00015 0.00303
Br32 0.00171 -0.00143 -0.00158
Br33 0.00074 0.00085 0.00014
Br34 -0.00123 0.00004 -0.00163
Br35 -0.00579 0.00074 0.00913
Br36 -0.00053 0.00042 -0.00017
Sn1 -0.00078 0.00213 -0.00189
Sn2 -0.00022 0.00364 -0.00114
Pb1 -0.00078 0.00128 0.00246

Br18 moved by 0.00632 0.00014 0.01360; energy -139556.102825
Ti1 -0.00020 0.00015 -0.00040
Ti2 -0.00102 -0.00106 -0.00022
Ti3 0.03056 0.03617 0.01331
Ti4 -0.00096 0.00052 -0.00134
Ti5 0.00024 -0.00070 -0.00034
Ti6 -0.00013 0.00130 0.00068
Br1 -0.00059 0.00033 -0.00182
Br2 -0.00027 -0.00064 0.00011
Br3 -0.00193 0.00206 0.00005
Br4 -0.00080 0.00091 0.00026
Br5 0.00335 0.00481 0.00068
Br6 0.00115 -0.00096 0.00317
Br7 -0.00043 -0.00004 -0.00007
Br8 -0.00050 0.00048 -0.00001
Br9 -0.00048 -0.00118 0.00045
Br10 -0.00051 -0.00071 -0.00025
Br11 0.00025 -0.00046 -0.00041
Br12 -0.00014 0.00017 0.00008
Br13 0.00213 -0.00029 0.00232
Br14 0.00046 0.00059 0.00005
Br15 0.00033 -0.00093 -0.00035
Br16 0.00221 0.00175 -0.00038
Br17 0.00000 -0.00013 0.00059
Br18 -0.03255 -0.03750 -0.01670
Br19 0.00024 -0.00026 -0.00031
Br20 -0.00007 0.00046 0.00008
Br21 -0.00011 0.00008 0.00021
Br22 0.00088 -0.00019 0.00260
Br23 -0.00108 -0.00022 0.00160
Br24 0.00228 -0.00145 0.00199
Br25 0.00048 -0.00030 0.00082
Br26 -0.00035 -0.00059 -0.00031
Br27 0.00033 -0.00008 -0.00025
Br28 -0.00454 0.00144 -0.00016
Br29 -0.00166 0.00011 -0.00190
Br30 -0.00033 -0.00015 -0.00018
Br31 -0.00011 -0.00048 0.00287
Br32 0.00187 -0.00082 -0.00196
Br33 0.00100 0.00125 0.00012
Br34 -0.00033 0.00006 -0.00041
Br35 0.00132 -0.00322 -0.00446
Br36 0.00026 -0.00045 -0.00022
Sn1 -0.00015 0.00117 0.00056
Sn2 -0.00039 -0.00016 0.00004
Pb1 0.00026 -0.00083 -0.00020

Br18 moved by -0.00632 -0.00014 -0.01360; energy -139556.102829
Ti1 -0.00104 0.00170 -0.00059
Ti2 -0.00086 -0.00103 -0.00019
Ti3 -0.03045 -0.03566 -0.01194
Ti4 0.00015 0.00081 0.00003
Ti5 0.00019 0.00013 0.00032
Ti6 0.00191 0.00015 0.00076
Br1 -0.00055 0.00035 -0.00174
Br2 -0.00056 -0.00119 0.00010
Br3 -0.00175 0.00169 0.00015
Br4 -0.00058 0.00058 0.00027
Br5 -0.00339 -0.00441 0.00000
Br6 0.00152 -0.00173 -0.00305
Br7 -0.00005 -0.00004 -0.00033
Br8 -0.00070 0.00055 0.00029
Br9 -0.00160 -0.00237 0.00007
Br10 -0.00056 -0.00066 -0.00035
Br11 0.00048 -0.00057 -0.00071
Br12 0.00066 -0.00073 0.00008
Br13 -0.00051 0.00075 -0.00033
Br14 0.00051 0.00049 0.00017
Br15 -0.00025 0.00005 -0.00047
Br16 0.00215 0.00149 -0.00042
Br17 -0.00019 -0.00016 0.00033
Br18 0.03248 0.03703 0.01607
Br19 0.00042 -0.00035 -0.00044
Br20 -0.00009 0.00033 0.00024
Br21 0.00026 0.00020 0.00019
Br22 0.00083 -0.00041 0.00254
Br23 -0.00100 -0.00035 0.00146
Br24 0.00213 -0.00105 -0.00226
Br25 0.00079 -0.00041 0.00108
Br26 -0.00080 -0.00103 -0.00017
Br27 0.00028 -0.00004 -0.00013
Br28 0.00331 -0.00064 0.00057
Br29 -0.00036 -0.00051 -0.00254
Br30 -0.00055 -0.00045 -0.00017
Br31 -0.00272 0.00160 0.00080
Br32 0.00187 -0.00103 -0.00185
Br33 0.00092 0.00111 0.00013
Br34 -0.00066 0.00007 -0.00105
Br35 0.00020 0.00312 0.00342
Br36 -0.00014 0.00000 -0.00023
Sn1 -0.00058 0.00105 -0.00030
Sn2 -0.00061 0.00092 -0.00048
Pb1 -0.00053 0.00066 0.00067

Br19 moved by 0.01500 0.00000 0.00000; energy -139556.102475
Ti1 0.06934 -0.00117 -0.08316
Ti2 -0.00106 -0.00137 0.00122
Ti3 -0.00102 0.00116 0.00040
Ti4 0.00031 0.00159 0.00029
Ti5 0.00110 -0.00030 0.00171
Ti6 0.00063 0.00041 0.00081
Br1 -0.00066 0.00030 -0.00206
Br2 0.00436 0.00368 -0.00209
Br3 -0.00164 0.00150 0.00004
Br4 -0.00095 0.00097 0.00015
Br5 0.00045 0.00029 0.00080
Br6 0.00122 -0.00120 -0.00007
Br7 -0.00006 -0.00008 -0.00053
Br8 -0.00050 0.00052 -0.00003
Br9 -0.00076 -0.00165 0.00038
Br10 -0.00100 -0.00069 -0.00090
Br11 0.00067 -0.00051 -0.00117
Br12 0.00464 -0.00502 -0.00160
Br13 0.00038 -0.00026 0.00053
Br14 0.00038 0.00026 -0.00015
Br15 0.00003 -0.00041 -0.00037
Br16 0.00322 0.00077 0.00062
Br17 -0.00096 -0.00017 -0.00052
Br18 -0.00020 -0.00044 -0.00007
Br19 -0.07634 0.00064 0.08511
Br20 0.00068 0.00028 -0.00077
Br21 0.00023 0.00038 0.00016
Br22 0.00231 0.00042 0.00213
Br23 -0.00104 -0.00021 0.00139
Br24 0.00228 -0.00140 -0.00017
Br25 -0.00786 -0.00004 -0.00149
Br26 -0.00082 -0.00113 -0.00024
Br27 0.00028 -0.00002 -0.00024
Br28 0.00100 -0.00127 0.00072
Br29 -0.00120 0.00044 -0.00238
Br30 -0.00071 -0.00051 -0.00029
Br31 -0.00136 0.00030 0.00153
Br32 0.00435 0.00071 -0.00068
Br33 0.00109 0.00138 0.00007
Br34 -0.00046 0.00014 -0.00066
Br35 0.00104 0.00008 -0.00073
Br36 0.00089 0.00060 0.00061
Sn1 -0.00022 0.00182 0.00102
Sn2 -0.00260 0.00032 -0.00025
Pb1 0.00049 -0.00109 0.00089

Br19 moved by -0.01500 0.00000 0.00000; energy -139556.102470
Ti1 -0.06946 0.00296 0.07900
Ti2 -0.00080 -0.00071 -0.00164
Ti3 0.00082 -0.00085 0.00052
Ti4 -0.00115 -0.00022 -0.00159
Ti5 -0.00067 -0.00027 -0.00172
Ti6 0.00116 0.00103 0.00063
Br1 -0.00048 0.00038 -0.00152
Br2 -0.00514 -0.00548 0.00222
Br3 -0.00204 0.00225 0.00015
Br4 -0.00042 0.00052 0.00038
Br5 -0.00039 0.00024 -0.00012
Br6 0.00145 -0.00149 0.00004
Br7 -0.00041 0.00000 0.00011
Br8 -0.00070 0.00051 0.00031
Br9 -0.00135 -0.00193 0.00013
Br10 -0.00007 -0.00068 0.00030
Br11 0.00005 -0.00053 0.00006
Br12 -0.00406 0.00443 0.00170
Br13 0.00120 0.00074 0.00142
Br14 0.00059 0.00082 0.00037
Br15 0.00004 -0.00046 -0.00045
Br16 0.00117 0.00246 -0.00139
Br17 0.00077 -0.00012 0.00144
Br18 0.00035 0.00010 -0.00012
Br19 0.07599 -0.00115 -0.08255
Br20 -0.00088 0.00052 0.00112
Br21 -0.00007 -0.00010 0.00024
Br22 -0.00065 -0.00105 0.00303
Br23 -0.00103 -0.00035 0.00166
Br24 0.00213 -0.00109 -0.00002
Br25 0.00905 -0.00067 0.00341
Br26 -0.00034 -0.00050 -0.00024
Br27 0.00032 -0.00010 -0.00015
Br28 -0.00226 0.00208 -0.00031
Br29 -0.00082 -0.00082 -0.00206
Br30 -0.00018 -0.00009 -0.00006
Br31 -0.00142 0.00080 0.00216
Br32 -0.00068 -0.00263 -0.00318
Br33 0.00083 0.00097 0.00017
Br34 -0.00053 0.00000 -0.00080
Br35 0.00047 -0.00020 -0.00027
Br36 -0.00074 -0.00106 -0.00104
Sn1 -0.00050 0.00037 -0.00072
Sn2 0.00164 0.00045 -0.00022
Pb1 -0.00080 0.00089 -0.00040

Br19 moved by 0.00632 0.01360 0.00000; energy -139556.102834
Ti1 0.02637 0.01216 -0.03217
Ti2 -0.00112 -0.00115 0.00056
Ti3 -0.00033 0.00026 0.00028
Ti4 -0.00006 0.00160 -0.00042
Ti5 0.00056 -0.00020 0.00067
Ti6 0.00076 0.00045 0.00076
Br1 -0.00060 0.00031 -0.00187
Br2 0.00321 -0.00102 -0.00500
Br3 -0.00179 0.00176 0.00003
Br4 -0.00076 0.00080 0.00022
Br5 0.00019 0.00030 0.00049
Br6 0.00130 -0.00130 -0.00006
Br7 -0.00025 -0.00011 -0.00027
Br8 -0.00055 0.00052 0.00007
Br9 -0.00091 -0.00176 0.00026
Br10 -0.00077 -0.00070 -0.00057
Br11 0.00048 -0.00050 -0.00080
Br12 0.00049 -0.00383 0.00325
Br13 0.00098 0.00227 0.00133
Br14 0.00046 0.00044 0.00004
Br15 0.00001 -0.00037 -0.00040
Br16 0.00156 0.00198 -0.00075
Br17 -0.00043 -0.00016 0.00008
Br18 0.00006 -0.00022 -0.00008
Br19 -0.03076 -0.01635 0.03233
Br20 0.00011 0.00054 -0.00023
Br21 0.00020 0.00026 0.00024
Br22 0.00182 0.00033 0.00183
Br23 -0.00101 -0.00028 0.00145
Br24 0.00221 -0.00127 -0.00012
Br25 -0.00250 -0.00037 -0.00003
Br26 -0.00061 -0.00087 -0.00023
Br27 0.00034 -0.00010 -0.00021
Br28 -0.00076 0.00043 0.00002
Br29 -0.00112 0.00230 -0.00248
Br30 -0.00058 -0.00041 -0.00022
Br31 -0.00142 0.00040 0.00171
Br32 0.00406 0.00036 -0.00091
Br33 0.00103 0.00129 0.00011
Br34 -0.00049 0.00006 -0.00069
Br35 0.00075 -0.00001 -0.00047
Br36 0.00117 0.00088 0.00069
Sn1 -0.00027 0.00134 0.00041
Sn2 -0.00116 0.00041 0.00031
Pb1 0.00013 -0.00050 0.00083

Br19 moved by -0.00632 -0.01360 0.00000; energy -139556.102835
Ti1 -0.02807 -0.01070 0.03155
Ti2 -0.00075 -0.00094 -0.00099
Ti3 0.00011 0.00007 0.00065
Ti4 -0.00073 -0.00022 -0.00084
Ti5 -0.00013 -0.00037 -0.00069
Ti6 0.00104 0.00100 0.00067
Br1 -0.00054 0.00037 -0.00170
Br2 -0.00392 -0.00080 0.00507
Br3 -0.00190 0.00198 0.00017
Br4 -0.00061 0.00068 0.00031
Br5 -0.00012 0.00024 0.00020
Br6 0.00137 -0.00141 0.00003
Br7 -0.00022 0.00002 -0.00015
Br8 -0.00065 0.00051 0.00021
Br9 -0.00120 -0.00182 0.00024
Br10 -0.00030 -0.00067 -0.00003
Br11 0.00024 -0.00053 -0.00031
Br12 0.00005 0.00328 -0.00309
Br13 0.00059 -0.00169 0.00062
Br14 0.00051 0.00065 0.00018
Br15 0.00007 -0.00050 -0.00042
Br16 0.00281 0.00126 -0.00004
Br17 0.00025 -0.00013 0.00085
Br18 0.00009 -0.00013 -0.00011
Br19 0.03177 0.01610 -0.03337
Br20 -0.00028 0.00024 0.00056
Br21 -0.00004 0.00002 0.00016
Br22 -0.00015 -0.00096 0.00332
Br23 -0.00107 -0.00029 0.00161
Br24 0.00219 -0.00122 -0.00007
Br25 0.00380 -0.00033 0.00197
Br26 -0.00055 -0.00076 -0.00025
Br27 0.00027 -0.00002 -0.00018
Br28 -0.00045 0.00032 0.00042
Br29 -0.00090 -0.00282 -0.00196
Br30 -0.00031 -0.00019 -0.00013
Br31 -0.00136 0.00070 0.00198
Br32 -0.00040 -0.00226 -0.00294
Br33 0.00089 0.00106 0.00014
Br34 -0.00050 0.00007 -0.00078
Br35 0.00077 -0.00011 -0.00055
Br36 -0.00100 -0.00129 -0.00110
Sn1 -0.00046 0.00085 -0.00012
Sn2 0.00018 0.00036 -0.00077
Pb1 -0.00041 0.00036 -0.00036

Br19 moved by 0.00632 0.00014 0.01360; energy -139556.102552
Ti1 -0.04372 0.00230 0.08347
Ti2 -0.00071 -0.00069 -0.00179
Ti3 0.00047 -0.00029 0.00075
Ti4 -0.00002 -0.00020 -0.00095
Ti5 -0.00020 -0.00029 -0.00110
Ti6 0.00122 0.00100 0.00059
Br1 -0.00049 0.00043 -0.00145
Br2 -0.00300 -0.00656 -0.00232
Br3 -0.00224 0.00205 0.00008
Br4 -0.00058 0.00064 0.00027
Br5 -0.00020 0.00023 0.00009
Br6 0.00139 -0.00154 0.00000
Br7 -0.00047 -0.00006 0.00013
Br8 -0.00072 0.00051 0.00033
Br9 -0.00135 -0.00194 0.00007
Br10 -0.00008 -0.00071 0.00035
Br11 0.00013 -0.00052 -0.00013
Br12 -0.00220 0.00555 -0.00229
Br13 0.00100 0.00063 0.00106
Br14 0.00054 0.00085 0.00033
Br15 0.00004 -0.00043 -0.00042
Br16 0.00421 -0.00044 0.00125
Br17 0.00043 -0.00013 0.00157
Br18 0.00016 -0.00009 -0.00011
Br19 0.04326 -0.00252 -0.09197
Br20 -0.00066 0.00032 0.00106
Br21 -0.00009 -0.00005 0.00019
Br22 -0.00017 -0.00073 0.00247
Br23 -0.00109 -0.00035 0.00167
Br24 0.00215 -0.00113 0.00001
Br25 -0.00021 -0.00013 0.00828
Br26 -0.00035 -0.00045 -0.00027
Br27 0.00032 -0.00009 -0.00015
Br28 0.00000 0.00012 0.00102
Br29 -0.00091 -0.00066 -0.00233
Br30 -0.00032 -0.00019 -0.00015
Br31 -0.00145 0.00071 0.00216
Br32 0.00296 -0.00034 -0.00116
Br33 0.00077 0.00094 0.00018
Br34 -0.00053 -0.00002 -0.00079
Br35 0.00065 -0.00014 -0.00052
Br36 0.00121 0.00185 0.00089
Sn1 -0.00047 0.00041 -0.00085
Sn2 0.00143 0.00085 0.00069
Pb1 -0.00012 0.00129 -0.00023

Br19 moved by -0.00632 -0.00014 -0.01360; energy -139556.102556
Ti1 0.04446 -0.00049 -0.08585
Ti2 -0.00116 -0.00140 0.00136
Ti3 -0.00071 0.00065 0.00018
Ti4 -0.00076 0.00151 -0.00033
Ti5 0.00063 -0.00027 0.00107
Ti6 0.00058 0.00043 0.00085
Br1 -0.00066 0.00026 -0.00212
Br2 0.00213 0.00476 0.00257
Br3 -0.00143 0.00169 0.00011
Br4 -0.00079 0.00084 0.00026
Br5 0.00027 0.00030 0.00061
Br6 0.00129 -0.00117 -0.00003
Br7 -0.00001 -0.00002 -0.00054
Br8 -0.00048 0.00052 -0.00005
Br9 -0.00075 -0.00164 0.00043
Br10 -0.00099 -0.00066 -0.00095
Br11 0.00059 -0.00051 -0.00098
Br12 0.00270 -0.00614 0.00248
Br13 0.00056 -0.00015 0.00087
Br14 0.00043 0.00023 -0.00011
Br15 0.00003 -0.00044 -0.00039
Br16 0.00023 0.00361 -0.00199
Br17 -0.00061 -0.00015 -0.00060
Br18 -0.00001 -0.00027 -0.00008
Br19 -0.04469 0.00195 0.09267
Br20 0.00048 0.00047 -0.00072
Br21 0.00025 0.00033 0.00021
Br22 0.00186 0.00012 0.00264
Br23 -0.00098 -0.00022 0.00139
Br24 0.00225 -0.00136 -0.00020
Br25 0.00158 -0.00059 -0.00660
Br26 -0.00080 -0.00116 -0.00021
Br27 0.00028 -0.00003 -0.00024
Br28 -0.00124 0.00064 -0.00061
Br29 -0.00111 0.00026 -0.00212
Br30 -0.00056 -0.00041 -0.00020
Br31 -0.00133 0.00039 0.00154
Br32 0.00077 -0.00154 -0.00269
Br33 0.00114 0.00141 0.00007
Br34 -0.00046 0.00016 -0.00067
Br35 0.00088 0.00003 -0.00050
Br36 -0.00105 -0.00221 -0.00130
Sn1 -0.00025 0.00178 0.00113
Sn2 -0.00244 -0.00009 -0.00109
Pb1 -0.00014 -0.00142 0.00071

Br20 moved by 0.01500 0.00000 0.00000; energy -139556.102458
Ti1 -0.00077 0.00067 0.00094
Ti2 0.06997 -0.00179 -0.08026
Ti3 0.00104 -0.00119 0.00191
Ti4 -0.00189 0.00095 -0.00041
Ti5 -0.00068 -0.00073 -0.00102
Ti6 0.00107 0.00134 0.00151
Br1 -0.00058 0.00047 -0.00179
Br2 -0.00028 -0.00072 0.00004
Br3 -0.00116 0.00252 0.00087
Br4 -0.00042 0.00049 0.00024
Br5 -0.00043 0.00031 -0.00037
Br6 0.00050 -0.00152 0.00009
Br7 0.00214 0.00122 0.00007
Br8 -0.00042 0.00042 -0.00019
Br9 -0.00119 -0.00200 0.00018
Br10 -0.00892 -0.00075 -0.00304
Br11 0.00008 -0.00047 -0.00039
Br12 0.00027 -0.00028 0.00005
Br13 0.00224 0.00098 0.00094
Br14 0.00061 0.00071 0.00006
Br15 0.00017 -0.00061 -0.00043
Br16 0.00224 0.00215 -0.00051
Br17 0.00117 -0.00041 0.00210
Br18 0.00022 0.00007 -0.00016
Br19 0.00113 -0.00046 -0.00138
Br20 -0.07785 0.00025 0.08394
Br21 -0.00015 -0.00020 0.00011
Br22 0.00052 -0.00100 0.00227
Br23 -0.00123 -0.00039 0.00181
Br24 0.00219 -0.00118 0.00004
Br25 0.00018 -0.00035 0.00036
Br26 -0.00017 -0.00036 -0.00021
Br27 0.00505 -0.00491 -0.00205
Br28 -0.00115 0.00116 -0.00018
Br29 -0.00106 -0.00006 -0.00215
Br30 -0.00007 0.00026 -0.00021
Br31 -0.00129 0.00057 0.00171
Br32 0.00191 -0.00101 -0.00210
Br33 0.00565 0.00604 -0.00164
Br34 -0.00075 0.00005 -0.00112
Br35 0.00145 -0.00071 0.00003
Br36 0.00041 -0.00091 -0.00025
Sn1 -0.00059 0.00073 0.00027
Sn2 0.00018 0.00132 0.00055
Pb1 0.00066 -0.00068 -0.00025

Br20 moved by -0.01500 0.00000 0.00000; energy -139556.102455
Ti1 -0.00050 0.00119 -0.00191
Ti2 -0.07312 -0.00029 0.08315
Ti3 -0.00121 0.00150 -0.00103
Ti4 0.00107 0.00039 -0.00087
Ti5 0.00111 0.00016 0.00099
Ti6 0.00072 0.00010 -0.00007
Br1 -0.00057 0.00021 -0.00178
Br2 -0.00055 -0.00110 0.00017
Br3 -0.00255 0.00123 -0.00068
Br4 -0.00095 0.00099 0.00029
Br5 0.00050 0.00023 0.00107
Br6 0.00218 -0.00121 -0.00012
Br7 -0.00254 -0.00125 -0.00046
Br8 -0.00078 0.00061 0.00047
Br9 -0.00091 -0.00157 0.00033
Br10 0.00795 -0.00061 0.00243
Br11 0.00064 -0.00056 -0.00072
Br12 0.00027 -0.00029 0.00011
Br13 -0.00063 -0.00046 0.00098
Br14 0.00036 0.00038 0.00016
Br15 -0.00009 -0.00026 -0.00039
Br16 0.00213 0.00108 -0.00028
Br17 -0.00132 0.00010 -0.00114
Br18 -0.00007 -0.00043 -0.00004
Br19 -0.00044 -0.00017 0.00060
Br20 0.07882 0.00047 -0.08705
Br21 0.00032 0.00048 0.00029
Br22 0.00118 0.00042 0.00286
Br23 -0.00084 -0.00018 0.00125
Br24 0.00222 -0.00131 -0.00023
Br25 0.00110 -0.00036 0.00154
Br26 -0.00098 -0.00125 -0.00027
Br27 -0.00450 0.00481 0.00174
Br28 -0.00009 -0.00038 0.00062
Br29 -0.00096 -0.00034 -0.00230
Br30 -0.00081 -0.00086 -0.00014
Br31 -0.00149 0.00053 0.00199
Br32 0.00182 -0.00085 -0.00170
Br33 -0.00379 -0.00371 0.00195
Br34 -0.00024 0.00008 -0.00034
Br35 0.00003 0.00061 -0.00103
Br36 -0.00028 0.00045 -0.00020
Sn1 -0.00013 0.00146 0.00002
Sn2 -0.00115 -0.00059 -0.00102
Pb1 -0.00094 0.00053 0.00073

Br20 moved by 0.00632 0.01360 0.00000; energy -139556.102835
Ti1 -0.00082 0.00081 0.00036
Ti2 0.02848 0.01123 -0.03381
Ti3 0.00008 -0.00025 0.00098
Ti4 -0.00060 0.00089 0.00011
Ti5 -0.00007 -0.00045 -0.00021
Ti6 0.00103 0.00096 0.00098
Br1 -0.00060 0.00038 -0.00178
Br2 -0.00033 -0.00079 0.00007
Br3 -0.00071 0.00278 0.00102
Br4 -0.00061 0.00069 0.00024
Br5 -0.00015 0.00027 0.00002
Br6 -0.00001 0.00010 0.00011
Br7 0.00201 0.00102 -0.00003
Br8 -0.00056 0.00043 0.00000
Br9 -0.00106 -0.00185 0.00026
Br10 -0.00408 -0.00093 -0.00141
Br11 0.00029 -0.00045 -0.00059
Br12 0.00030 -0.00032 0.00006
Br13 0.00176 0.00091 0.00046
Br14 0.00058 0.00063 0.00016
Br15 0.00007 -0.00048 -0.00041
Br16 0.00226 0.00226 -0.00041
Br17 -0.00017 0.00009 0.00056
Br18 0.00015 -0.00009 -0.00006
Br19 0.00055 -0.00017 -0.00082
Br20 -0.03331 -0.01561 0.03537
Br21 -0.00001 -0.00002 0.00017
Br22 0.00093 0.00186 0.00280
Br23 -0.00122 -0.00037 0.00170
Br24 0.00217 -0.00116 -0.00003
Br25 0.00039 -0.00036 0.00065
Br26 -0.00035 -0.00060 -0.00024
Br27 0.00079 -0.00377 0.00299
Br28 -0.00080 0.00068 0.00012
Br29 -0.00116 -0.00015 -0.00225
Br30 -0.00032 -0.00016 -0.00020
Br31 -0.00134 0.00057 0.00178
Br32 0.00184 -0.00098 -0.00194
Br33 0.00452 0.00146 -0.00458
Br34 -0.00060 0.00006 -0.00089
Br35 0.00047 0.00021 -0.00093
Br36 0.00019 -0.00049 -0.00024
Sn1 -0.00050 0.00075 0.00022
Sn2 -0.00032 0.00081 -0.00030
Pb1 0.00081 -0.00041 -0.00007

Br20 moved by -0.00632 -0.01360 0.00000; energy -139556.102828
Ti1 -0.00044 0.00104 -0.00134
Ti2 -0.03000 -0.01289 0.03316
Ti3 -0.00029 0.00057 -0.00003
Ti4 -0.00021 0.00045 -0.00140
Ti5 0.00051 -0.00011 0.00020
Ti6 0.00077 0.00048 0.00047
Br1 -0.00055 0.00030 -0.00179
Br2 -0.00050 -0.00104 0.00014
Br3 -0.00301 0.00094 -0.00085
Br4 -0.00076 0.00079 0.00029
Br5 0.00022 0.00026 0.00066
Br6 0.00264 -0.00273 -0.00013
Br7 -0.00241 -0.00106 -0.00036
Br8 -0.00063 0.00060 0.00027
Br9 -0.00104 -0.00172 0.00025
Br10 0.00299 -0.00045 0.00077
Br11 0.00043 -0.00058 -0.00053
Br12 0.00023 -0.00026 0.00009
Br13 -0.00015 -0.00040 0.00146
Br14 0.00040 0.00045 0.00006
Br15 0.00000 -0.00038 -0.00041
Br16 0.00210 0.00101 -0.00038
Br17 -0.00002 -0.00037 0.00036
Br18 0.00000 -0.00026 -0.00013
Br19 0.00012 -0.00044 0.00006
Br20 0.03285 0.01600 -0.03488
Br21 0.00017 0.00029 0.00023
Br22 0.00078 -0.00256 0.00234
Br23 -0.00086 -0.00020 0.00136
Br24 0.00223 -0.00133 -0.00015
Br25 0.00089 -0.00035 0.00125
Br26 -0.00080 -0.00102 -0.00024
Br27 -0.00017 0.00362 -0.00338
Br28 -0.00043 0.00009 0.00031
Br29 -0.00087 -0.00024 -0.00220
Br30 -0.00057 -0.00044 -0.00015
Br31 -0.00144 0.00052 0.00191
Br32 0.00189 -0.00088 -0.00186
Br33 -0.00271 0.00089 0.00497
Br34 -0.00040 0.00008 -0.00058
Br35 0.00104 -0.00032 -0.00009
Br36 -0.00006 0.00004 -0.00020
Sn1 -0.00023 0.00143 0.00008
Sn2 -0.00068 -0.00008 -0.00019
Pb1 -0.00106 0.00025 0.00054

Br20 moved by 0.00632 0.00014 0.01360; energy -139556.102570
Ti1 -0.00042 0.00124 -0.00199
Ti2 -0.04587 -0.00052 0.08291
Ti3 0.00025 0.00021 -0.00058
Ti4 0.00139 0.00113 0.00017
Ti5 0.00080 0.00004 0.00055
Ti6 0.00076 0.00017 -0.00005
Br1 -0.00056 0.00018 -0.00178
Br2 -0.00060 -0.00114 0.00018
Br3 -0.00039 0.00359 0.00131
Br4 -0.00081 0.00085 0.00029
Br5 0.00037 0.00026 0.00093
Br6 0.00204 -0.00120 -0.00007
Br7 0.00096 0.00055 0.00053
Br8 -0.00078 0.00054 0.00042
Br9 -0.00100 -0.00155 0.00028
Br10 -0.00168 -0.00060 0.00721
Br11 0.00043 -0.00060 -0.00055
Br12 0.00029 -0.00029 0.00012
Br13 -0.00018 -0.00006 0.00060
Br14 0.00035 0.00044 0.00010
Br15 -0.00007 -0.00028 -0.00040
Br16 0.00211 0.00119 -0.00029
Br17 0.00038 -0.00072 0.00061
Br18 -0.00006 -0.00035 -0.00010
Br19 -0.00020 -0.00036 0.00049
Br20 0.04548 -0.00068 -0.09094
Br21 0.00026 0.00046 0.00025
Br22 0.00098 0.00034 0.00255
Br23 -0.00087 -0.00013 0.00128
Br24 0.00221 -0.00131 -0.00017
Br25 0.00106 -0.00039 0.00157
Br26 -0.00094 -0.00116 -0.00031
Br27 -0.00199 0.00541 -0.00283
Br28 -0.00038 0.00018 0.00148
Br29 -0.00100 -0.00027 -0.00232
Br30 -0.00068 -0.00059 -0.00018
Br31 -0.00148 0.00052 0.00197
Br32 0.00175 -0.00087 -0.00172
Br33 -0.00147 -0.00445 -0.00240
Br34 -0.00026 0.00008 -0.00035
Br35 0.00147 -0.00095 0.00149
Br36 -0.00039 0.00011 -0.00019
Sn1 -0.00012 0.00144 0.00001
Sn2 -0.00041 -0.00080 -0.00076
Pb1 -0.00077 0.00032 0.00067

Br20 moved by -0.00632 -0.00014 -0.01360; energy -139556.102568
Ti1 -0.00084 0.00062 0.00102
Ti2 0.04207 -0.00156 -0.08207
Ti3 -0.00048 0.00012 0.00152
Ti4 -0.00217 0.00022 -0.00154
Ti5 -0.00035 -0.00060 -0.00052
Ti6 0.00103 0.00126 0.00150
Br1 -0.00058 0.00050 -0.00180
Br2 -0.00023 -0.00069 0.00003
Br3 -0.00335 0.00009 -0.00116
Br4 -0.00057 0.00064 0.00024
Br5 -0.00030 0.00027 -0.00025
Br6 0.00063 -0.00152 0.00004
Br7 -0.00143 -0.00061 -0.00089
Br8 -0.00041 0.00049 -0.00014
Br9 -0.00111 -0.00203 0.00023
Br10 0.00052 -0.00076 -0.00758
Br11 0.00031 -0.00044 -0.00057
Br12 0.00025 -0.00028 0.00004
Br13 0.00177 0.00055 0.00137
Br14 0.00063 0.00064 0.00012
Br15 0.00014 -0.00059 -0.00042
Br16 0.00225 0.00205 -0.00050
Br17 -0.00056 0.00041 0.00030
Br18 0.00022 0.00000 -0.00009
Br19 0.00087 -0.00025 -0.00125
Br20 -0.04364 0.00145 0.09001
Br21 -0.00010 -0.00018 0.00015
Br22 0.00073 -0.00094 0.00259
Br23 -0.00120 -0.00043 0.00179
Br24 0.00219 -0.00118 -0.00002
Br25 0.00021 -0.00032 0.00033
Br26 -0.00021 -0.00046 -0.00017
Br27 0.00262 -0.00551 0.00241
Br28 -0.00084 0.00059 -0.00113
Br29 -0.00102 -0.00013 -0.00212
Br30 -0.00021 -0.00002 -0.00017
Br31 -0.00130 0.00057 0.00172
Br32 0.00199 -0.00099 -0.00209
Br33 0.00341 0.00679 0.00260
Br34 -0.00074 0.00005 -0.00112
Br35 0.00000 0.00087 -0.00257
Br36 0.00050 -0.00056 -0.00025
Sn1 -0.00061 0.00075 0.00029
Sn2 -0.00060 0.00160 0.00030
Pb1 0.00049 -0.00048 -0.00019

Br21 moved by 0.01500 0.00000 0.00000; energy -139556.102449
Ti1 0.00050 -0.00054 0.00090
Ti2 -0.00020 -0.00193 -0.00101
Ti3 -0.00160 0.00006 0.00019
Ti4 0.00017 0.00118 -0.00012
Ti5 0.00006 -0.00170 0.00027
Ti6 0.07345 0.08418 0.00047
Br1 0.00008 0.00013 -0.00151
Br2 0.00031 -0.00144 0.00080
Br3 -0.00197 0.00216 0.00014
Br4 -0.00114 0.00132 0.00026
Br5 0.00037 0.00030 0.00101
Br6 0.00135 -0.00133 -0.00014
Br7 -0.00012 -0.00002 -0.00046
Br8 0.00416 0.00244 -0.00469
Br9 -0.00102 -0.00147 0.00050
Br10 0.00006 -0.00132 -0.00093
Br11 0.00050 -0.00047 -0.00076
Br12 -0.00020 0.00045 0.00003
Br13 0.00034 0.00022 0.00054
Br14 0.00035 0.00043 -0.00007
Br15 -0.00841 0.00242 -0.00031
Br16 0.00229 0.00176 -0.00038
Br17 -0.00008 -0.00011 0.00047
Br18 0.00216 -0.00045 -0.00126
Br19 0.00049 -0.00025 -0.00064
Br20 -0.00032 0.00040 0.00047
Br21 -0.07954 -0.08753 0.00147
Br22 0.00091 -0.00023 0.00268
Br23 -0.00086 -0.00018 0.00142
Br24 0.00310 -0.00306 -0.00046
Br25 0.00011 0.00005 0.00018
Br26 -0.00084 -0.00121 -0.00014
Br27 -0.00018 0.00042 0.00031
Br28 0.00090 0.00041 -0.00057
Br29 -0.00100 -0.00036 -0.00226
Br30 0.00039 0.00076 0.00000
Br31 -0.00105 0.00037 0.00151
Br32 0.00174 -0.00069 -0.00165
Br33 0.00113 0.00147 0.00017
Br34 0.00438 0.00212 0.00412
Br35 0.00116 -0.00010 -0.00094
Br36 0.00009 -0.00027 -0.00024
Sn1 -0.00125 0.00231 0.00098
Sn2 -0.00033 -0.00048 -0.00089
Pb1 -0.00043 -0.00024 0.00053

Br21 moved by -0.01500 0.00000 0.00000; energy -139556.102452
Ti1 -0.00180 0.00236 -0.00190
Ti2 -0.00171 -0.00016 0.00057
Ti3 0.00140 0.00028 0.00074
Ti4 -0.00096 0.00016 -0.00116
Ti5 0.00039 0.00114 -0.00028
Ti6 -0.07037 -0.07943 0.00094
Br1 -0.00124 0.00056 -0.00207
Br2 -0.00110 -0.00037 -0.00057
Br3 -0.00171 0.00158 0.00006
Br4 -0.00023 0.00017 0.00027
Br5 -0.00030 0.00023 -0.00034
Br6 0.00133 -0.00137 0.00011
Br7 -0.00035 -0.00006 0.00004
Br8 -0.00531 -0.00133 0.00494
Br9 -0.00109 -0.00211 0.00001
Br10 -0.00110 -0.00005 0.00034
Br11 0.00022 -0.00056 -0.00035
Br12 0.00073 -0.00101 0.00013
Br13 0.00122 0.00027 0.00139
Br14 0.00062 0.00066 0.00030
Br15 0.00838 -0.00330 -0.00051
Br16 0.00207 0.00148 -0.00041
Br17 -0.00011 -0.00018 0.00044
Br18 -0.00208 0.00012 0.00112
Br19 0.00018 -0.00037 -0.00012
Br20 0.00015 0.00039 -0.00014
Br21 0.07857 0.08435 -0.00110
Br22 0.00080 -0.00038 0.00245
Br23 -0.00121 -0.00039 0.00164
Br24 0.00127 0.00062 0.00026
Br25 0.00119 -0.00076 0.00175
Br26 -0.00032 -0.00042 -0.00034
Br27 0.00079 -0.00055 -0.00068
Br28 -0.00216 0.00032 0.00104
Br29 -0.00102 -0.00004 -0.00219
Br30 -0.00131 -0.00140 -0.00036
Br31 -0.00174 0.00073 0.00219
Br32 0.00200 -0.00117 -0.00216
Br33 0.00080 0.00090 0.00007
Br34 -0.00531 -0.00191 -0.00555
Br35 0.00035 -0.00002 -0.00007
Br36 0.00003 -0.00017 -0.00021
Sn1 0.00053 -0.00014 -0.00070
Sn2 -0.00066 0.00125 0.00043
Pb1 0.00015 0.00008 -0.00006

Br21 moved by 0.00632 0.01360 0.00000; energy -139556.101557
Ti1 -0.00005 -0.00140 0.00072
Ti2 -0.00064 -0.00213 -0.00172
Ti3 -0.00321 0.00094 0.00066
Ti4 0.00055 0.00157 0.00021
Ti5 -0.00016 -0.00296 0.00053
Ti6 0.10935 0.15680 0.00021
Br1 0.00015 0.00019 -0.00158
Br2 -0.00057 0.00070 -0.00028
Br3 -0.00205 0.00242 0.00019
Br4 -0.00149 0.00183 0.00023
Br5 0.00077 0.00033 0.00127
Br6 0.00134 -0.00132 -0.00029
Br7 -0.00002 0.00001 -0.00063
Br8 0.00572 -0.00057 -0.00947
Br9 -0.00097 -0.00125 0.00059
Br10 -0.00087 -0.00037 0.00089
Br11 0.00067 -0.00042 -0.00095
Br12 -0.00047 0.00094 0.00003
Br13 -0.00002 0.00022 0.00035
Br14 0.00037 0.00040 -0.00011
Br15 -0.00610 0.00922 -0.00046
Br16 0.00234 0.00186 -0.00040
Br17 -0.00007 -0.00008 0.00048
Br18 0.00073 0.00027 -0.00054
Br19 0.00061 -0.00026 -0.00077
Br20 -0.00049 0.00038 0.00076
Br21 -0.11481 -0.16752 0.00138
Br22 0.00094 -0.00016 0.00276
Br23 -0.00071 -0.00016 0.00139
Br24 0.00217 -0.00220 -0.00109
Br25 -0.00004 0.00143 0.00009
Br26 -0.00104 -0.00150 -0.00001
Br27 -0.00032 0.00044 0.00060
Br28 0.00165 -0.00002 -0.00076
Br29 -0.00098 -0.00041 -0.00229
Br30 0.00081 0.00149 -0.00009
Br31 -0.00088 0.00032 0.00141
Br32 0.00169 -0.00054 -0.00141
Br33 0.00132 0.00172 0.00015
Br34 0.00592 -0.00080 0.00887
Br35 0.00147 -0.00016 -0.00123
Br36 0.00013 -0.00033 -0.00022
Sn1 -0.00185 0.00265 0.00107
Sn2 -0.00023 -0.00120 -0.00137
Pb1 -0.00066 -0.00037 0.00081

Br21 moved by -0.00632 -0.01360 0.00000; energy -139556.101611
Ti1 -0.00124 0.00323 -0.00172
Ti2 -0.00124 0.00002 0.00131
Ti3 0.00298 -0.00069 0.00026
Ti4 -0.00133 -0.00023 -0.00148
Ti5 0.00061 0.00240 -0.00054
Ti6 -0.10027 -0.14576 0.00118
Br1 -0.00129 0.00048 -0.00199
Br2 -0.00025 -0.00251 0.00048
Br3 -0.00163 0.00132 0.00001
Br4 0.00012 -0.00034 0.00030
Br5 -0.00070 0.00020 -0.00058
Br6 0.00133 -0.00138 0.00026
Br7 -0.00045 -0.00009 0.00021
Br8 -0.00686 0.00153 0.00960
Br9 -0.00114 -0.00233 -0.00008
Br10 -0.00020 -0.00099 -0.00149
Br11 0.00005 -0.00061 -0.00016
Br12 0.00101 -0.00151 0.00013
Br13 0.00157 0.00026 0.00156
Br14 0.00060 0.00068 0.00033
Br15 0.00607 -0.00993 -0.00036
Br16 0.00202 0.00137 -0.00040
Br17 -0.00012 -0.00021 0.00043
Br18 -0.00053 -0.00059 0.00034
Br19 0.00005 -0.00035 0.00003
Br20 0.00032 0.00040 -0.00043
Br21 0.10772 0.15836 -0.00097
Br22 0.00077 -0.00044 0.00237
Br23 -0.00136 -0.00041 0.00167
Br24 0.00226 -0.00035 0.00090
Br25 0.00134 -0.00223 0.00184
Br26 -0.00012 -0.00013 -0.00047
Br27 0.00092 -0.00053 -0.00097
Br28 -0.00294 0.00077 0.00124
Br29 -0.00104 0.00001 -0.00215
Br30 -0.00173 -0.00212 -0.00027
Br31 -0.00190 0.00077 0.00228
Br32 0.00205 -0.00132 -0.00240
Br33 0.00060 0.00064 0.00010
Br34 -0.00685 0.00087 -0.01018
Br35 0.00005 0.00005 0.00021
Br36 -0.00002 -0.00011 -0.00023
Sn1 0.00111 -0.00041 -0.00075
Sn2 -0.00075 0.00197 0.00090
Pb1 0.00038 0.00022 -0.00033

Br21 moved by 0.00632 0.00014 0.01360; energy -139556.102841
Ti1 0.00017 0.00026 0.00021
Ti2 -0.00057 -0.00169 -0.00010
Ti3 -0.00118 0.00078 0.00046
Ti4 -0.00038 0.00083 -0.00067
Ti5 0.00029 -0.00065 0.00013
Ti6 0.03150 0.03574 0.01306
Br1 -0.00019 0.00015 -0.00156
Br2 0.00050 -0.00183 0.00098
Br3 -0.00190 0.00202 0.00012
Br4 -0.00083 0.00095 0.00026
Br5 0.00019 0.00027 0.00064
Br6 0.00136 -0.00133 -0.00009
Br7 -0.00023 -0.00003 -0.00023
Br8 -0.00034 -0.00289 -0.00367
Br9 -0.00099 -0.00166 0.00030
Br10 -0.00089 -0.00053 0.00000
Br11 0.00039 -0.00050 -0.00061
Br12 0.00007 -0.00001 0.00005
Br13 0.00094 0.00031 0.00208
Br14 0.00043 0.00044 0.00001
Br15 -0.00353 0.00094 -0.00049
Br16 0.00223 0.00168 -0.00037
Br17 -0.00013 -0.00014 0.00042
Br18 -0.00014 -0.00027 -0.00007
Br19 0.00036 -0.00022 -0.00048
Br20 -0.00027 0.00041 0.00038
Br21 -0.03274 -0.03665 -0.01430
Br22 0.00090 -0.00025 0.00265
Br23 -0.00100 -0.00017 0.00150
Br24 0.00310 -0.00275 -0.00011
Br25 0.00039 -0.00012 0.00060
Br26 -0.00061 -0.00082 -0.00019
Br27 -0.00035 0.00071 0.00191
Br28 -0.00034 -0.00013 0.00030
Br29 -0.00102 -0.00029 -0.00219
Br30 0.00006 0.00016 0.00012
Br31 -0.00124 0.00036 0.00157
Br32 0.00179 -0.00079 -0.00179
Br33 0.00111 0.00137 0.00009
Br34 0.00351 0.00505 -0.00033
Br35 0.00089 -0.00009 -0.00068
Br36 0.00012 -0.00035 -0.00026
Sn1 -0.00073 0.00194 0.00070
Sn2 -0.00047 -0.00009 -0.00056
Pb1 -0.00024 -0.00013 0.00018

Br21 moved by -0.00632 -0.00014 -0.01360; energy -139556.102832
Ti1 -0.00144 0.00157 -0.00122
Ti2 -0.00133 -0.00038 -0.00032
Ti3 0.00098 -0.00046 0.00046
Ti4 -0.00041 0.00051 -0.00061
Ti5 0.00016 0.00009 -0.00014
Ti6 -0.03005 -0.03448 -0.01206
Br1 -0.00097 0.00054 -0.00202
Br2 -0.00129 -0.00001 -0.00075
Br3 -0.00178 0.00172 0.00008
Br4 -0.00054 0.00053 0.00027
Br5 -0.00012 0.00026 0.00004
Br6 0.00131 -0.00137 0.00006
Br7 -0.00024 -0.00005 -0.00019
Br8 -0.00086 0.00391 0.00398
Br9 -0.00112 -0.00193 0.00020
Br10 -0.00018 -0.00084 -0.00060
Br11 0.00033 -0.00053 -0.00050
Br12 0.00046 -0.00056 0.00011
Br13 0.00062 0.00018 -0.00009
Br14 0.00055 0.00065 0.00021
Br15 0.00363 -0.00186 -0.00032
Br16 0.00213 0.00156 -0.00043
Br17 -0.00006 -0.00015 0.00050
Br18 0.00030 -0.00009 -0.00012
Br19 0.00030 -0.00039 -0.00027
Br20 0.00010 0.00038 -0.00006
Br21 0.03310 0.03704 0.01516
Br22 0.00080 -0.00035 0.00248
Br23 -0.00108 -0.00040 0.00156
Br24 0.00127 0.00031 -0.00009
Br25 0.00091 -0.00059 0.00133
Br26 -0.00054 -0.00081 -0.00029
Br27 0.00098 -0.00086 -0.00240
Br28 -0.00089 0.00090 0.00013
Br29 -0.00101 -0.00011 -0.00226
Br30 -0.00097 -0.00079 -0.00048
Br31 -0.00155 0.00073 0.00213
Br32 0.00195 -0.00107 -0.00202
Br33 0.00080 0.00099 0.00015
Br34 -0.00438 -0.00476 -0.00113
Br35 0.00063 -0.00003 -0.00033
Br36 -0.00001 -0.00009 -0.00019
Sn1 0.00001 0.00023 -0.00042
Sn2 -0.00051 0.00087 0.00011
Pb1 -0.00004 -0.00002 0.00030

Br22 moved by 0.01500 0.00000 0.00000; energy -139556.102515
Ti1 -0.00195 0.00091 0.00049
Ti2 0.00002 -0.00158 -0.00087
Ti3 -0.00016 0.00020 0.00024
Ti4 -0.00003 0.00103 -0.00027
Ti5 0.00022 -0.00024 -0.00054
Ti6 0.00104 0.00046 0.00034
Br1 0.00041 0.00137 -0.00322
Br2 0.00026 -0.00044 0.00023
Br3 0.00180 -0.00129 0.00429
Br4 -0.00064 0.00067 0.00029
Br5 0.00014 0.00026 0.00051
Br6 0.00160 -0.00145 -0.00007
Br7 -0.00019 -0.00006 -0.00026
Br8 -0.00070 0.00052 0.00030
Br9 0.00286 0.00149 0.00462
Br10 -0.00051 -0.00063 -0.00023
Br11 0.00011 -0.00051 -0.00033
Br12 0.00055 -0.00075 0.00012
Br13 0.00057 0.00032 0.00065
Br14 0.00000 -0.00018 0.00128
Br15 -0.00010 -0.00032 -0.00036
Br16 0.00226 0.00185 -0.00019
Br17 0.00053 0.00016 0.00110
Br18 0.00021 -0.00004 -0.00013
Br19 0.00183 0.00010 -0.00221
Br20 -0.00042 0.00062 0.00046
Br21 0.00014 0.00021 0.00023
Br22 -0.07114 -0.00003 -0.07277
Br23 0.00050 -0.00103 0.00276
Br24 0.00220 -0.00150 -0.00007
Br25 0.00051 -0.00035 0.00092
Br26 -0.00086 -0.00089 -0.00024
Br27 0.00015 0.00012 -0.00017
Br28 -0.00063 0.00033 0.00024
Br29 0.00193 -0.00218 -0.00374
Br30 -0.00042 -0.00026 -0.00018
Br31 -0.00160 0.00041 0.00203
Br32 0.00064 -0.00098 -0.00284
Br33 0.00162 -0.00004 -0.00077
Br34 -0.00045 0.00010 -0.00059
Br35 0.00070 -0.00019 -0.00046
Br36 0.00013 -0.00039 -0.00020
Sn1 0.00124 0.00277 -0.00057
Sn2 0.05768 0.00140 0.07079
Pb1 -0.00208 0.00000 -0.00064

Br22 moved by -0.01500 0.00000 0.00000; energy -139556.102484
Ti1 0.00070 0.00095 -0.00147
Ti2 -0.00189 -0.00048 0.00047
Ti3 -0.00006 0.00013 0.00069
Ti4 -0.00078 0.00030 -0.00103
Ti5 0.00020 -0.00032 0.00052
Ti6 0.00075 0.00097 0.00111
Br1 -0.00160 -0.00072 -0.00032
Br2 -0.00110 -0.00139 -0.00002
Br3 -0.00555 0.00512 -0.00418
Br4 -0.00072 0.00081 0.00024
Br5 -0.00007 0.00027 0.00018
Br6 0.00107 -0.00125 0.00004
Br7 -0.00028 -0.00002 -0.00016
Br8 -0.00050 0.00051 -0.00002
Br9 -0.00504 -0.00517 -0.00419
Br10 -0.00057 -0.00074 -0.00037
Br11 0.00061 -0.00052 -0.00078
Br12 -0.00001 0.00017 0.00004
Br13 0.00100 0.00017 0.00130
Br14 0.00095 0.00125 -0.00106
Br15 0.00017 -0.00054 -0.00046
Br16 0.00210 0.00139 -0.00060
Br17 -0.00069 -0.00043 -0.00016
Br18 -0.00006 -0.00032 -0.00006
Br19 -0.00113 -0.00069 0.00142
Br20 0.00025 0.00015 -0.00013
Br21 0.00003 0.00007 0.00017
Br22 0.07393 -0.00050 0.08101
Br23 -0.00253 0.00044 0.00034
Br24 0.00220 -0.00099 -0.00012
Br25 0.00076 -0.00036 0.00098
Br26 -0.00029 -0.00071 -0.00024
Br27 0.00046 -0.00025 -0.00021
Br28 -0.00058 0.00042 0.00019
Br29 -0.00389 0.00171 -0.00077
Br30 -0.00047 -0.00034 -0.00017
Br31 -0.00119 0.00068 0.00165
Br32 0.00311 -0.00088 -0.00095
Br33 0.00026 0.00242 0.00104
Br34 -0.00054 0.00004 -0.00088
Br35 0.00082 0.00008 -0.00055
Br36 -0.00002 -0.00006 -0.00025
Sn1 -0.00195 -0.00057 0.00090
Sn2 -0.05970 -0.00064 -0.07426
Pb1 0.00179 -0.00015 0.00111

Br22 moved by 0.00632 0.01360 0.00000; energy -139556.102844
Ti1 -0.00111 0.00135 0.00034
Ti2 -0.00046 -0.00093 -0.00119
Ti3 -0.00032 -0.00042 0.00055
Ti4 -0.00063 0.00003 -0.00041
Ti5 0.00052 -0.00028 0.00048
Ti6 0.00093 0.00042 0.00026
Br1 0.00077 0.00150 -0.00345
Br2 -0.00033 -0.00077 0.00006
Br3 -0.00407 0.00140 -0.00092
Br4 -0.00074 0.00081 0.00029
Br5 0.00008 0.00028 0.00041
Br6 0.00161 -0.00152 -0.00022
Br7 -0.00011 -0.00008 -0.00042
Br8 -0.00069 0.00051 0.00031
Br9 0.00464 0.00079 0.00509
Br10 -0.00031 -0.00071 -0.00003
Br11 0.00043 -0.00051 -0.00063
Br12 0.00050 -0.00071 0.00005
Br13 0.00076 0.00025 0.00094
Br14 0.00022 0.00028 0.00072
Br15 -0.00009 -0.00033 -0.00036
Br16 0.00239 0.00171 -0.00050
Br17 0.00008 0.00023 0.00034
Br18 0.00036 0.00027 -0.00011
Br19 0.00164 0.00020 -0.00190
Br20 -0.00088 0.00306 0.00121
Br21 0.00017 0.00028 0.00023
Br22 -0.02955 -0.01572 -0.03108
Br23 -0.00045 -0.00043 0.00106
Br24 0.00213 -0.00134 -0.00007
Br25 0.00040 -0.00038 0.00079
Br26 -0.00012 0.00098 -0.00017
Br27 0.00004 0.00028 -0.00016
Br28 -0.00075 0.00054 0.00027
Br29 -0.00159 -0.00012 -0.00212
Br30 -0.00054 -0.00040 -0.00020
Br31 -0.00148 0.00049 0.00178
Br32 0.00131 -0.00244 -0.00224
Br33 0.00058 0.00152 0.00031
Br34 -0.00040 0.00005 -0.00057
Br35 0.00086 -0.00011 -0.00060
Br36 -0.00012 0.00007 -0.00022
Sn1 0.00089 0.00190 0.00007
Sn2 0.02499 0.00780 0.03067
Pb1 -0.00158 0.00023 0.00128

Br22 moved by -0.00632 -0.01360 0.00000; energy -139556.102844
Ti1 -0.00015 0.00051 -0.00132
Ti2 -0.00141 -0.00114 0.00076
Ti3 0.00010 0.00076 0.00037
Ti4 -0.00017 0.00130 -0.00088
Ti5 -0.00008 -0.00028 -0.00049
Ti6 0.00086 0.00101 0.00118
Br1 -0.00198 -0.00085 -0.00008
Br2 -0.00050 -0.00105 0.00016
Br3 0.00042 0.00233 0.00114
Br4 -0.00063 0.00068 0.00024
Br5 -0.00001 0.00026 0.00028
Br6 0.00107 -0.00118 0.00019
Br7 -0.00036 -0.00001 0.00000
Br8 -0.00051 0.00052 -0.00003
Br9 -0.00685 -0.00442 -0.00466
Br10 -0.00076 -0.00065 -0.00057
Br11 0.00030 -0.00052 -0.00048
Br12 0.00003 0.00014 0.00011
Br13 0.00081 0.00024 0.00100
Br14 0.00074 0.00078 -0.00050
Br15 0.00016 -0.00054 -0.00046
Br16 0.00197 0.00153 -0.00029
Br17 -0.00025 -0.00051 0.00059
Br18 -0.00021 -0.00062 -0.00008
Br19 -0.00094 -0.00080 0.00111
Br20 0.00069 -0.00216 -0.00086
Br21 -0.00001 0.00000 0.00017
Br22 0.03114 0.01473 0.03610
Br23 -0.00163 -0.00014 0.00199
Br24 0.00228 -0.00115 -0.00013
Br25 0.00087 -0.00033 0.00111
Br26 -0.00103 -0.00268 -0.00032
Br27 0.00056 -0.00040 -0.00023
Br28 -0.00047 0.00022 0.00016
Br29 -0.00044 -0.00027 -0.00232
Br30 -0.00034 -0.00020 -0.00015
Br31 -0.00131 0.00060 0.00191
Br32 0.00244 0.00059 -0.00153
Br33 0.00133 0.00083 -0.00007
Br34 -0.00059 0.00009 -0.00089
Br35 0.00066 -0.00001 -0.00041
Br36 0.00024 -0.00052 -0.00023
Sn1 -0.00160 0.00031 0.00024
Sn2 -0.02575 -0.00661 -0.03108
Pb1 0.00129 -0.00038 -0.00079

Br22 moved by 0.00632 0.00014 0.01360; energy -139556.101781
Ti1 -0.00172 0.00101 0.00045
Ti2 -0.00077 -0.00243 -0.00112
Ti3 -0.00048 0.00032 0.00034
Ti4 0.00026 0.00141 -0.00008
Ti5 -0.00036 0.00045 -0.00185
Ti6 0.00115 -0.00002 -0.00025
Br1 -0.00143 -0.00024 -0.00066
Br2 0.00015 -0.00062 0.00027
Br3 0.00249 -0.00088 0.00271
Br4 -0.00023 0.00015 0.00061
Br5 0.00019 0.00027 0.00059
Br6 0.00164 -0.00144 -0.00028
Br7 -0.00020 -0.00004 -0.00025
Br8 -0.00090 0.00054 0.00065
Br9 0.00353 0.00102 0.00324
Br10 -0.00023 -0.00066 0.00013
Br11 -0.00017 -0.00052 0.00010
Br12 0.00051 -0.00070 0.00007
Br13 0.00045 0.00032 0.00045
Br14 0.00060 0.00038 0.00283
Br15 -0.00023 -0.00005 -0.00037
Br16 0.00241 0.00177 -0.00026
Br17 0.00114 0.00012 0.00205
Br18 0.00022 0.00003 -0.00012
Br19 0.00055 -0.00069 -0.00102
Br20 -0.00049 0.00086 0.00038
Br21 0.00021 0.00031 0.00024
Br22 -0.09617 -0.00153 -0.14206
Br23 0.00169 -0.00183 0.00300
Br24 0.00224 -0.00136 0.00006
Br25 0.00047 -0.00039 0.00083
Br26 -0.00112 -0.00109 -0.00020
Br27 -0.00001 0.00043 -0.00018
Br28 -0.00048 0.00024 0.00021
Br29 -0.00090 -0.00046 -0.00240
Br30 -0.00044 -0.00031 -0.00013
Br31 -0.00161 0.00041 0.00246
Br32 0.00206 -0.00078 0.00542
Br33 0.00070 0.00204 0.00032
Br34 -0.00030 0.00014 -0.00041
Br35 0.00079 -0.00018 -0.00061
Br36 0.00024 -0.00054 -0.00019
Sn1 0.00016 0.00206 -0.00243
Sn2 0.08746 0.00167 0.12642
Pb1 -0.00308 0.00078 0.00104

Br22 moved by -0.00632 -0.00014 -0.01360; energy -139556.101647
Ti1 0.00049 0.00084 -0.00147
Ti2 -0.00111 0.00034 0.00073
Ti3 0.00026 0.00001 0.00059
Ti4 -0.00108 -0.00010 -0.00121
Ti5 0.00079 -0.00102 0.00183
Ti6 0.00065 0.00147 0.00169
Br1 0.00029 0.00093 -0.00294
Br2 -0.00099 -0.00122 -0.00006
Br3 -0.00633 0.00475 -0.00259
Br4 -0.00114 0.00133 -0.00008
Br5 -0.00012 0.00027 0.00010
Br6 0.00103 -0.00126 0.00025
Br7 -0.00027 -0.00004 -0.00016
Br8 -0.00030 0.00049 -0.00037
Br9 -0.00580 -0.00472 -0.00280
Br10 -0.00084 -0.00070 -0.00074
Br11 0.00089 -0.00051 -0.00121
Br12 0.00002 0.00013 0.00009
Br13 0.00112 0.00017 0.00150
Br14 0.00038 0.00070 -0.00249
Br15 0.00030 -0.00082 -0.00045
Br16 0.00195 0.00147 -0.00054
Br17 -0.00129 -0.00038 -0.00110
Br18 -0.00007 -0.00038 -0.00007
Br19 0.00010 0.00007 0.00030
Br20 0.00033 -0.00009 -0.00008
Br21 -0.00005 -0.00004 0.00016
Br22 0.10443 0.00097 0.15586
Br23 -0.00368 0.00119 0.00012
Br24 0.00217 -0.00113 -0.00025
Br25 0.00082 -0.00032 0.00108
Br26 -0.00002 -0.00051 -0.00028
Br27 0.00062 -0.00055 -0.00020
Br28 -0.00074 0.00051 0.00022
Br29 -0.00116 0.00009 -0.00204
Br30 -0.00044 -0.00029 -0.00022
Br31 -0.00117 0.00069 0.00122
Br32 0.00171 -0.00108 -0.00953
Br33 0.00121 0.00030 -0.00009
Br34 -0.00069 0.00000 -0.00105
Br35 0.00073 0.00006 -0.00041
Br36 -0.00012 0.00010 -0.00025
Sn1 -0.00087 0.00014 0.00274
Sn2 -0.09484 -0.00094 -0.13531
Pb1 0.00281 -0.00093 -0.00052

Br23 moved by 0.01500 0.00000 0.00000; energy -139556.102560
Ti1 -0.00050 0.00067 -0.00028
Ti2 -0.00058 -0.00146 -0.00045
Ti3 0.00006 0.00037 0.00063
Ti4 -0.00157 -0.00054 -0.00070
Ti5 0.00107 0.00008 0.00054
Ti6 0.00273 -0.00119 0.00106
Br1 -0.00077 0.00034 -0.00164
Br2 -0.00034 -0.00085 0.00009
Br3 -0.00063 0.00141 0.00012
Br4 -0.00020 0.00180 0.00094
Br5 -0.00004 0.00024 0.00029
Br6 0.00322 -0.00237 -0.00303
Br7 0.00006 -0.00014 -0.00060
Br8 0.00007 -0.00048 0.00195
Br9 -0.00080 -0.00157 0.00041
Br10 -0.00054 -0.00065 -0.00031
Br11 0.00038 -0.00056 -0.00060
Br12 0.00015 -0.00018 0.00009
Br13 0.00155 0.00008 0.00141
Br14 0.00202 -0.00024 -0.00119
Br15 -0.00075 0.00070 -0.00145
Br16 0.00356 0.00253 -0.00298
Br17 -0.00034 -0.00017 0.00019
Br18 -0.00005 -0.00028 -0.00008
Br19 0.00033 -0.00027 -0.00043
Br20 -0.00028 0.00028 0.00044
Br21 0.00026 0.00041 0.00016
Br22 0.00235 -0.00035 0.00480
Br23 -0.06354 -0.00065 0.06816
Br24 0.00350 -0.00052 -0.00115
Br25 0.00058 -0.00034 0.00089
Br26 0.00114 0.00109 0.00032
Br27 0.00001 -0.00005 -0.00018
Br28 -0.00057 0.00036 0.00019
Br29 -0.00102 -0.00023 -0.00021
Br30 -0.00055 -0.00041 -0.00020
Br31 -0.00143 0.00057 0.00185
Br32 0.00189 -0.00088 -0.00174
Br33 0.00105 0.00135 0.00009
Br34 -0.00077 0.00012 -0.00101
Br35 0.00073 -0.00009 -0.00054
Br36 -0.00021 0.00003 -0.00017
Sn1 -0.00005 0.00085 -0.00021
Sn2 -0.00192 0.00010 -0.00154
Pb1 0.05075 0.00105 -0.06392

Br23 moved by -0.01500 0.00000 0.00000; energy -139556.102596
Ti1 -0.00075 0.00119 -0.00070
Ti2 -0.00129 -0.00063 0.00003
Ti3 -0.00028 -0.00004 0.00031
Ti4 0.00078 0.00188 -0.00060
Ti5 -0.00063 -0.00062 -0.00054
Ti6 -0.00095 0.00262 0.00041
Br1 -0.00037 0.00034 -0.00193
Br2 -0.00049 -0.00098 0.00012
Br3 -0.00305 0.00234 0.00007
Br4 -0.00115 -0.00030 -0.00038
Br5 0.00011 0.00030 0.00039
Br6 -0.00045 -0.00042 0.00293
Br7 -0.00054 0.00005 0.00020
Br8 -0.00123 0.00147 -0.00164
Br9 -0.00131 -0.00201 0.00010
Br10 -0.00053 -0.00071 -0.00029
Br11 0.00035 -0.00048 -0.00052
Br12 0.00038 -0.00039 0.00007
Br13 0.00002 0.00041 0.00053
Br14 -0.00109 0.00136 0.00145
Br15 0.00084 -0.00157 0.00062
Br16 0.00088 0.00080 0.00212
Br17 0.00015 -0.00013 0.00073
Br18 0.00020 -0.00008 -0.00011
Br19 0.00034 -0.00034 -0.00032
Br20 0.00011 0.00050 -0.00011
Br21 -0.00009 -0.00013 0.00024
Br22 -0.00068 -0.00024 0.00029
Br23 0.06053 0.00004 -0.06250
Br24 0.00086 -0.00200 0.00100
Br25 0.00070 -0.00037 0.00101
Br26 -0.00232 -0.00275 -0.00082
Br27 0.00059 -0.00005 -0.00020
Br28 -0.00065 0.00040 0.00024
Br29 -0.00101 -0.00017 -0.00425
Br30 -0.00034 -0.00020 -0.00015
Br31 -0.00135 0.00053 0.00184
Br32 0.00186 -0.00098 -0.00208
Br33 0.00087 0.00101 0.00015
Br34 -0.00023 0.00002 -0.00046
Br35 0.00079 -0.00003 -0.00048
Br36 0.00033 -0.00048 -0.00027
Sn1 -0.00071 0.00135 0.00051
Sn2 0.00093 0.00068 0.00109
Pb1 -0.05013 -0.00115 0.06188

Br23 moved by 0.00632 0.01360 0.00000; energy -139556.102869
Ti1 -0.00056 0.00072 -0.00012
Ti2 -0.00030 -0.00200 -0.00029
Ti3 -0.00002 0.00012 0.00018
Ti4 -0.00070 -0.00050 -0.00028
Ti5 0.00043 0.00009 -0.00062
Ti6 0.00095 0.00013 0.00110
Br1 -0.00064 0.00069 -0.00172
Br2 -0.00036 -0.00082 0.00008
Br3 -0.00124 0.00182 -0.00019
Br4 0.00002 0.00190 0.00096
Br5 0.00005 0.00023 0.00048
Br6 -0.00056 -0.00124 0.00069
Br7 -0.00007 -0.00005 -0.00056
Br8 -0.00096 0.00074 -0.00032
Br9 -0.00099 -0.00192 0.00013
Br10 -0.00066 -0.00069 -0.00053
Br11 0.00014 -0.00060 -0.00032
Br12 0.00018 -0.00021 0.00005
Br13 0.00089 0.00029 0.00111
Br14 0.00155 0.00124 -0.00009
Br15 -0.00022 -0.00002 -0.00074
Br16 0.00535 0.00259 -0.00336
Br17 0.00053 0.00232 0.00130
Br18 0.00006 -0.00019 -0.00005
Br19 0.00039 -0.00032 -0.00049
Br20 -0.00026 0.00031 0.00047
Br21 0.00025 0.00033 0.00025
Br22 0.00083 -0.00017 0.00232
Br23 -0.02744 -0.01205 0.03069
Br24 0.00228 0.00008 -0.00075
Br25 0.00057 -0.00036 0.00081
Br26 0.00113 0.00098 0.00050
Br27 -0.00052 0.00222 -0.00009
Br28 -0.00063 0.00046 0.00022
Br29 -0.00107 -0.00124 -0.00126
Br30 -0.00027 -0.00004 -0.00015
Br31 -0.00140 0.00078 0.00183
Br32 0.00198 -0.00102 -0.00193
Br33 0.00123 0.00164 0.00010
Br34 -0.00067 0.00007 -0.00099
Br35 0.00066 -0.00009 -0.00039
Br36 -0.00036 0.00017 -0.00021
Sn1 -0.00032 -0.00169 0.00004
Sn2 -0.00134 0.00089 -0.00016
Pb1 0.02204 0.00439 -0.02770

Br23 moved by -0.00632 -0.01360 0.00000; energy -139556.102889
Ti1 -0.00069 0.00114 -0.00087
Ti2 -0.00160 -0.00008 -0.00011
Ti3 -0.00020 0.00021 0.00076
Ti4 -0.00009 0.00185 -0.00102
Ti5 0.00002 -0.00062 0.00062
Ti6 0.00083 0.00133 0.00034
Br1 -0.00050 -0.00001 -0.00185
Br2 -0.00048 -0.00101 0.00013
Br3 -0.00243 0.00192 0.00039
Br4 -0.00136 -0.00038 -0.00040
Br5 0.00002 0.00030 0.00020
Br6 0.00323 -0.00147 -0.00071
Br7 -0.00041 -0.00003 0.00016
Br8 -0.00024 0.00029 0.00059
Br9 -0.00112 -0.00165 0.00038
Br10 -0.00041 -0.00067 -0.00006
Br11 0.00059 -0.00044 -0.00080
Br12 0.00035 -0.00036 0.00010
Br13 0.00067 0.00020 0.00083
Br14 -0.00058 -0.00016 0.00032
Br15 0.00030 -0.00085 -0.00007
Br16 -0.00089 0.00071 0.00250
Br17 -0.00071 -0.00250 -0.00037
Br18 0.00009 -0.00017 -0.00015
Br19 0.00027 -0.00030 -0.00026
Br20 0.00010 0.00048 -0.00015
Br21 -0.00009 -0.00006 0.00015
Br22 0.00088 -0.00045 0.00282
Br23 0.02542 0.01171 -0.02761
Br24 0.00214 -0.00261 0.00057
Br25 0.00071 -0.00035 0.00110
Br26 -0.00234 -0.00265 -0.00101
Br27 0.00114 -0.00244 -0.00030
Br28 -0.00059 0.00030 0.00021
Br29 -0.00097 0.00084 -0.00318
Br30 -0.00061 -0.00056 -0.00020
Br31 -0.00138 0.00031 0.00186
Br32 0.00176 -0.00084 -0.00188
Br33 0.00068 0.00072 0.00014
Br34 -0.00032 0.00006 -0.00047
Br35 0.00086 -0.00002 -0.00063
Br36 0.00047 -0.00062 -0.00024
Sn1 -0.00041 0.00394 0.00024
Sn2 0.00034 -0.00013 -0.00030
Pb1 -0.02248 -0.00490 0.02819

Br23 moved by 0.00632 0.00014 0.01360; energy -139556.102697
Ti1 -0.00069 0.00133 -0.00105
Ti2 -0.00131 -0.00063 0.00003
Ti3 -0.00021 -0.00023 -0.00012
Ti4 -0.00032 0.00040 -0.00017
Ti5 0.00083 -0.00131 -0.00039
Ti6 0.00240 -0.00053 -0.00063
Br1 -0.00086 0.00035 -0.00168
Br2 -0.00047 -0.00100 0.00014
Br3 -0.00174 0.00159 0.00031
Br4 -0.00012 0.00238 0.00101
Br5 0.00022 0.00028 0.00070
Br6 0.00126 -0.00236 -0.00075
Br7 -0.00013 0.00000 -0.00047
Br8 0.00000 -0.00052 0.00270
Br9 -0.00102 -0.00174 0.00021
Br10 -0.00053 -0.00066 -0.00029
Br11 0.00010 -0.00054 -0.00020
Br12 0.00036 -0.00049 0.00008
Br13 0.00064 0.00031 0.00090
Br14 -0.00081 0.00100 0.00097
Br15 -0.00044 0.00030 0.00058
Br16 0.00215 0.00263 -0.00124
Br17 -0.00001 0.00007 0.00041
Br18 0.00020 0.00005 -0.00010
Br19 0.00021 -0.00032 -0.00020
Br20 0.00009 0.00040 -0.00010
Br21 0.00006 0.00016 0.00020
Br22 0.00255 -0.00127 0.00442
Br23 0.03141 0.00108 -0.06649
Br24 0.00082 -0.00164 0.00084
Br25 0.00080 -0.00037 0.00125
Br26 0.00079 0.00042 0.00074
Br27 0.00062 -0.00025 -0.00017
Br28 -0.00066 0.00045 0.00023
Br29 -0.00262 -0.00015 0.00275
Br30 -0.00027 0.00004 -0.00017
Br31 -0.00211 0.00056 0.00246
Br32 0.00204 -0.00101 -0.00200
Br33 0.00086 0.00103 0.00013
Br34 -0.00023 0.00010 -0.00020
Br35 0.00063 -0.00005 -0.00034
Br36 -0.00009 -0.00005 -0.00022
Sn1 0.00183 0.00102 -0.00090
Sn2 -0.00050 0.00015 -0.00033
Pb1 -0.03569 -0.00097 0.05714

Br23 moved by -0.00632 -0.00014 -0.01360; energy -139556.102667
Ti1 -0.00056 0.00053 0.00005
Ti2 -0.00057 -0.00146 -0.00044
Ti3 -0.00001 0.00057 0.00105
Ti4 -0.00049 0.00092 -0.00111
Ti5 -0.00037 0.00073 0.00039
Ti6 -0.00055 0.00190 0.00207
Br1 -0.00029 0.00033 -0.00190
Br2 -0.00036 -0.00083 0.00007
Br3 -0.00194 0.00216 -0.00011
Br4 -0.00122 -0.00085 -0.00045
Br5 -0.00015 0.00025 -0.00001
Br6 0.00143 -0.00035 0.00073
Br7 -0.00034 -0.00008 0.00005
Br8 -0.00115 0.00151 -0.00235
Br9 -0.00109 -0.00184 0.00030
Br10 -0.00055 -0.00071 -0.00032
Br11 0.00062 -0.00049 -0.00091
Br12 0.00017 -0.00008 0.00008
Br13 0.00093 0.00018 0.00104
Br14 0.00176 0.00009 -0.00076
Br15 0.00048 -0.00113 -0.00136
Br16 0.00222 0.00061 0.00045
Br17 -0.00019 -0.00037 0.00049
Br18 -0.00004 -0.00040 -0.00009
Br19 0.00045 -0.00030 -0.00054
Br20 -0.00025 0.00039 0.00042
Br21 0.00011 0.00012 0.00020
Br22 -0.00091 0.00072 0.00066
Br23 -0.03486 -0.00168 0.07052
Br24 0.00356 -0.00086 -0.00103
Br25 0.00048 -0.00034 0.00066
Br26 -0.00199 -0.00207 -0.00125
Br27 -0.00001 0.00014 -0.00022
Br28 -0.00055 0.00031 0.00020
Br29 0.00060 -0.00025 -0.00740
Br30 -0.00061 -0.00064 -0.00017
Br31 -0.00068 0.00053 0.00123
Br32 0.00169 -0.00085 -0.00180
Br33 0.00106 0.00133 0.00012
Br34 -0.00077 0.00004 -0.00126
Br35 0.00089 -0.00007 -0.00067
Br36 0.00021 -0.00039 -0.00022
Sn1 -0.00252 0.00117 0.00122
Sn2 -0.00049 0.00063 -0.00014
Pb1 0.03683 0.00085 -0.05749

Br24 moved by 0.01500 0.00000 0.00000; energy -139556.102547
Ti1 -0.00046 0.00132 -0.00017
Ti2 -0.00083 -0.00053 -0.00030
Ti3 0.00080 0.00077 0.00006
Ti4 0.00057 0.00134 -0.00020
Ti5 0.00091 0.00128 -0.00005
Ti6 -0.00005 0.00199 0.00119
Br1 0.00307 -0.00396 0.00124
Br2 -0.00054 -0.00108 0.00010
Br3 -0.00165 0.00174 0.00002
Br4 -0.00036 0.00012 0.00030
Br5 0.00096 0.00139 -0.00126
Br6 0.00165 -0.00148 -0.00010
Br7 0.00070 0.00112 0.00142
Br8 -0.00035 0.00050 -0.00045
Br9 -0.00106 -0.00180 0.00039
Br10 -0.00052 -0.00071 -0.00025
Br11 0.00018 -0.00056 -0.00034
Br12 0.00031 -0.00043 0.00005
Br13 0.00069 0.00021 0.00086
Br14 -0.00101 0.00148 0.00023
Br15 0.00278 -0.00044 0.00117
Br16 0.00342 0.00223 -0.00047
Br17 -0.00025 -0.00019 0.00027
Br18 -0.00016 -0.00039 0.00009
Br19 0.00041 -0.00033 -0.00047
Br20 -0.00010 0.00037 0.00018
Br21 0.00102 -0.00035 0.00080
Br22 0.00085 -0.00039 0.00261
Br23 0.00029 -0.00083 -0.00060
Br24 -0.06824 0.07243 -0.00027
Br25 0.00048 -0.00040 0.00081
Br26 -0.00082 -0.00104 -0.00047
Br27 0.00082 -0.00055 -0.00042
Br28 -0.00060 0.00033 0.00026
Br29 -0.00127 -0.00028 -0.00266
Br30 -0.00137 -0.00141 -0.00019
Br31 0.00243 -0.00377 -0.00150
Br32 0.00200 -0.00079 -0.00214
Br33 0.00071 0.00097 0.00012
Br34 -0.00019 0.00008 -0.00037
Br35 0.00067 -0.00009 -0.00044
Br36 0.00007 -0.00029 -0.00027
Sn1 0.05592 -0.06845 -0.00033
Sn2 -0.00067 0.00053 -0.00024
Pb1 -0.00125 0.00031 0.00176

Br24 moved by -0.01500 0.00000 0.00000; energy -139556.102476
Ti1 -0.00079 0.00054 -0.00082
Ti2 -0.00106 -0.00154 -0.00012
Ti3 -0.00101 -0.00045 0.00090
Ti4 -0.00136 -0.00001 -0.00111
Ti5 -0.00047 -0.00186 0.00004
Ti6 0.00185 -0.00054 0.00026
Br1 -0.00429 0.00473 -0.00490
Br2 -0.00029 -0.00075 0.00011
Br3 -0.00203 0.00200 0.00017
Br4 -0.00101 0.00137 0.00023
Br5 -0.00093 -0.00089 0.00198
Br6 0.00103 -0.00123 0.00007
Br7 -0.00121 -0.00125 -0.00186
Br8 -0.00084 0.00053 0.00072
Br9 -0.00105 -0.00178 0.00012
Br10 -0.00055 -0.00065 -0.00034
Br11 0.00054 -0.00047 -0.00078
Br12 0.00022 -0.00014 0.00011
Br13 0.00089 0.00028 0.00109
Br14 0.00199 -0.00043 0.00000
Br15 -0.00264 -0.00039 -0.00193
Br16 0.00097 0.00103 -0.00033
Br17 0.00006 -0.00010 0.00064
Br18 0.00031 0.00003 -0.00030
Br19 0.00026 -0.00028 -0.00028
Br20 -0.00007 0.00042 0.00014
Br21 -0.00082 0.00060 -0.00037
Br22 0.00086 -0.00022 0.00252
Br23 -0.00234 0.00025 0.00363
Br24 0.07366 -0.07798 0.00004
Br25 0.00079 -0.00030 0.00110
Br26 -0.00034 -0.00058 0.00001
Br27 -0.00019 0.00041 0.00002
Br28 -0.00062 0.00043 0.00017
Br29 -0.00076 -0.00012 -0.00180
Br30 0.00048 0.00081 -0.00016
Br31 -0.00528 0.00494 0.00528
Br32 0.00174 -0.00107 -0.00167
Br33 0.00121 0.00139 0.00013
Br34 -0.00080 0.00006 -0.00109
Br35 0.00085 -0.00003 -0.00059
Br36 0.00004 -0.00015 -0.00018
Sn1 -0.05766 0.07360 0.00063
Sn2 -0.00032 0.00024 -0.00022
Pb1 0.00097 -0.00044 -0.00127

Br24 moved by 0.00632 0.01360 0.00000; energy -139556.102587
Ti1 -0.00068 0.00019 -0.00102
Ti2 -0.00039 -0.00252 0.00056
Ti3 0.00061 -0.00009 0.00160
Ti4 0.00031 0.00030 -0.00167
Ti5 -0.00016 -0.00068 0.00002
Ti6 0.00210 0.00262 0.00134
Br1 -0.00200 -0.00043 -0.00190
Br2 -0.00021 -0.00054 0.00012
Br3 -0.00190 0.00194 0.00007
Br4 -0.00070 0.00082 0.00026
Br5 0.00117 0.00151 -0.00205
Br6 0.00135 -0.00165 -0.00025
Br7 0.00094 0.00122 0.00223
Br8 -0.00085 0.00054 0.00022
Br9 -0.00114 -0.00188 0.00024
Br10 -0.00092 -0.00042 -0.00082
Br11 0.00054 -0.00051 -0.00068
Br12 0.00007 -0.00003 0.00010
Br13 0.00102 0.00022 0.00135
Br14 -0.00088 0.00983 0.00005
Br15 0.00240 -0.00022 0.00082
Br16 0.00228 0.00176 -0.00062
Br17 0.00005 -0.00015 0.00056
Br18 0.00016 -0.00027 -0.00030
Br19 0.00022 -0.00028 -0.00023
Br20 -0.00003 0.00044 0.00008
Br21 -0.00119 -0.00020 -0.00031
Br22 0.00062 -0.00033 0.00258
Br23 0.00021 0.00054 -0.00010
Br24 0.04145 -0.08622 -0.00025
Br25 0.00076 -0.00034 0.00122
Br26 -0.00041 -0.00078 0.00000
Br27 -0.00039 0.00093 -0.00026
Br28 -0.00089 0.00075 0.00023
Br29 -0.00101 -0.00030 -0.00237
Br30 -0.00031 0.00060 -0.00018
Br31 -0.00284 -0.00011 0.00214
Br32 0.00180 -0.00095 -0.00189
Br33 0.00131 0.00170 0.00010
Br34 -0.00067 -0.00006 -0.00087
Br35 0.00098 -0.00006 -0.00089
Br36 -0.00024 0.00020 -0.00025
Sn1 -0.04259 0.07182 0.00033
Sn2 -0.00010 0.00045 -0.00007
Pb1 0.00013 0.00061 0.00074

Br24 moved by -0.00632 -0.01360 0.00000; energy -139556.102595
Ti1 -0.00058 0.00168 0.00003
Ti2 -0.00149 0.00045 -0.00097
Ti3 -0.00085 0.00040 -0.00069
Ti4 -0.00113 0.00102 0.00039
Ti5 0.00059 0.00012 -0.00003
Ti6 -0.00030 -0.00123 0.00011
Br1 0.00086 0.00108 -0.00166
Br2 -0.00063 -0.00129 0.00009
Br3 -0.00178 0.00180 0.00013
Br4 -0.00066 0.00067 0.00027
Br5 -0.00115 -0.00101 0.00281
Br6 0.00132 -0.00105 0.00023
Br7 -0.00147 -0.00135 -0.00272
Br8 -0.00035 0.00049 0.00006
Br9 -0.00097 -0.00170 0.00027
Br10 -0.00015 -0.00095 0.00022
Br11 0.00019 -0.00053 -0.00044
Br12 0.00047 -0.00054 0.00005
Br13 0.00055 0.00027 0.00059
Br14 0.00184 -0.00849 0.00017
Br15 -0.00228 -0.00061 -0.00159
Br16 0.00209 0.00148 -0.00017
Br17 -0.00023 -0.00014 0.00036
Br18 0.00000 -0.00007 0.00010
Br19 0.00044 -0.00034 -0.00052
Br20 -0.00014 0.00035 0.00024
Br21 0.00138 0.00051 0.00071
Br22 0.00109 -0.00028 0.00255
Br23 -0.00224 -0.00107 0.00311
Br24 -0.03522 0.08236 0.00005
Br25 0.00052 -0.00037 0.00069
Br26 -0.00074 -0.00082 -0.00047
Br27 0.00100 -0.00107 -0.00012
Br28 -0.00033 0.00000 0.00020
Br29 -0.00101 -0.00010 -0.00207
Br30 -0.00057 -0.00125 -0.00017
Br31 0.00006 0.00118 0.00154
Br32 0.00194 -0.00091 -0.00192
Br33 0.00060 0.00065 0.00015
Br34 -0.00032 0.00020 -0.00059
Br35 0.00054 -0.00005 -0.00012
Br36 0.00036 -0.00065 -0.00020
Sn1 0.04001 -0.06841 -0.00002
Sn2 -0.00089 0.00032 -0.00038
Pb1 -0.00040 -0.00077 -0.00028

Br24 moved by 0.00632 0.00014 0.01360; energy -139556.102850
Ti1 -0.00055 0.00088 -0.00059
Ti2 -0.00119 -0.00013 -0.00025
Ti3 0.00018 0.00103 0.00052
Ti4 0.00013 0.00043 -0.00014
Ti5 0.00052 0.00041 0.00013
Ti6 0.00140 0.00279 0.00121
Br1 0.00456 -0.00422 0.00014
Br2 -0.00043 -0.00092 0.00010
Br3 -0.00182 0.00181 0.00015
Br4 -0.00055 0.00047 0.00033
Br5 -0.00041 -0.00002 0.00082
Br6 0.00148 -0.00123 0.00012
Br7 0.00099 0.00122 0.00161
Br8 -0.00057 0.00046 -0.00006
Br9 -0.00115 -0.00187 0.00035
Br10 -0.00046 -0.00067 -0.00019
Br11 0.00029 -0.00056 -0.00053
Br12 0.00023 -0.00027 0.00003
Br13 0.00090 0.00025 0.00116
Br14 -0.00004 0.00105 -0.00142
Br15 0.00270 -0.00049 0.00087
Br16 0.00271 0.00160 -0.00013
Br17 -0.00016 -0.00014 0.00030
Br18 -0.00059 -0.00106 0.00243
Br19 0.00029 -0.00031 -0.00028
Br20 0.00003 0.00039 0.00004
Br21 0.00013 -0.00092 0.00060
Br22 0.00087 -0.00032 0.00272
Br23 -0.00145 -0.00071 0.00202
Br24 -0.02724 0.02925 -0.01710
Br25 0.00065 -0.00035 0.00097
Br26 -0.00024 -0.00014 0.00176
Br27 0.00067 -0.00068 -0.00006
Br28 -0.00038 0.00014 0.00018
Br29 -0.00093 -0.00015 -0.00223
Br30 -0.00084 -0.00078 -0.00024
Br31 -0.00370 0.00175 0.00158
Br32 0.00181 -0.00097 -0.00170
Br33 0.00067 0.00091 0.00012
Br34 -0.00052 -0.00004 -0.00071
Br35 0.00051 -0.00010 -0.00019
Br36 -0.00014 -0.00002 -0.00029
Sn1 0.02297 -0.02803 0.00662
Sn2 -0.00037 0.00068 -0.00083
Pb1 -0.00098 -0.00044 0.00001

Br24 moved by -0.00632 -0.00014 -0.01360; energy -139556.102827
Ti1 -0.00070 0.00099 -0.00039
Ti2 -0.00070 -0.00194 -0.00017
Ti3 -0.00039 -0.00069 0.00042
Ti4 -0.00095 0.00089 -0.00120
Ti5 -0.00006 -0.00097 -0.00014
Ti6 0.00042 -0.00132 0.00023
Br1 -0.00581 0.00498 -0.00376
Br2 -0.00040 -0.00091 0.00011
Br3 -0.00185 0.00193 0.00005
Br4 -0.00082 0.00102 0.00020
Br5 0.00047 0.00056 -0.00014
Br6 0.00120 -0.00147 -0.00015
Br7 -0.00151 -0.00136 -0.00208
Br8 -0.00063 0.00057 0.00034
Br9 -0.00096 -0.00170 0.00016
Br10 -0.00060 -0.00069 -0.00040
Br11 0.00043 -0.00047 -0.00058
Br12 0.00031 -0.00030 0.00012
Br13 0.00067 0.00024 0.00079
Br14 0.00102 0.00000 0.00164
Br15 -0.00254 -0.00035 -0.00165
Br16 0.00165 0.00163 -0.00066
Br17 -0.00003 -0.00015 0.00061
Br18 0.00072 0.00069 -0.00251
Br19 0.00037 -0.00030 -0.00047
Br20 -0.00020 0.00040 0.00029
Br21 0.00004 0.00117 -0.00018
Br22 0.00083 -0.00029 0.00241
Br23 -0.00063 0.00014 0.00105
Br24 0.03140 -0.03154 0.01657
Br25 0.00062 -0.00036 0.00094
Br26 -0.00092 -0.00149 -0.00234
Br27 -0.00005 0.00055 -0.00032
Br28 -0.00083 0.00062 0.00025
Br29 -0.00110 -0.00025 -0.00222
Br30 -0.00006 0.00016 -0.00011
Br31 0.00092 -0.00067 0.00210
Br32 0.00193 -0.00089 -0.00211
Br33 0.00124 0.00145 0.00013
Br34 -0.00047 0.00017 -0.00075
Br35 0.00100 -0.00002 -0.00082
Br36 0.00025 -0.00042 -0.00016
Sn1 -0.02340 0.03005 -0.00592
Sn2 -0.00062 0.00009 0.00037
Pb1 0.00071 0.00028 0.00047

Br25 moved by 0.01500 0.00000 0.00000; energy -139556.102443
Ti1 0.07362 -0.00025 0.08348
Ti2 0.00011 0.00026 -0.00171
Ti3 -0.00097 0.00111 0.00045
Ti4 -0.00019 0.00006 -0.00136
Ti5 -0.00115 -0.00027 0.00025
Ti6 0.00156 0.00136 0.00117
Br1 -0.00057 0.00043 -0.00161
Br2 0.00470 0.00392 0.00224
Br3 -0.00153 0.00149 -0.00007
Br4 0.00079 0.00068 0.00116
Br5 0.00029 0.00041 0.00058
Br6 0.00142 -0.00144 0.00003
Br7 -0.00047 -0.00003 0.00017
Br8 -0.00060 0.00050 0.00014
Br9 -0.00039 -0.00148 0.00004
Br10 0.00020 -0.00001 -0.00078
Br11 0.00061 -0.00050 -0.00119
Br12 0.00495 -0.00532 0.00178
Br13 0.00092 0.00033 0.00125
Br14 0.00095 0.00011 -0.00039
Br15 0.00018 -0.00071 -0.00038
Br16 0.00209 0.00134 -0.00016
Br17 0.00022 -0.00014 0.00086
Br18 -0.00019 -0.00041 -0.00014
Br19 -0.00817 0.00015 0.00255
Br20 -0.00054 0.00033 0.00085
Br21 -0.00046 -0.00038 0.00017
Br22 0.00073 -0.00050 0.00244
Br23 -0.00110 -0.00034 0.00174
Br24 0.00205 -0.00104 -0.00001
Br25 -0.08085 0.00021 -0.08839
Br26 -0.00046 -0.00066 -0.00022
Br27 0.00045 -0.00030 -0.00012
Br28 0.00082 -0.00109 -0.00016
Br29 -0.00102 -0.00047 -0.00194
Br30 0.00112 -0.00025 0.00074
Br31 -0.00172 0.00120 0.00215
Br32 0.00292 -0.00119 -0.00389
Br33 0.00049 0.00048 0.00053
Br34 -0.00077 0.00017 -0.00114
Br35 0.00116 -0.00003 -0.00088
Br36 -0.00017 0.00012 -0.00015
Sn1 0.00033 0.00022 -0.00057
Sn2 -0.00138 0.00129 0.00105
Pb1 -0.00001 0.00066 -0.00058

Br25 moved by -0.01500 0.00000 0.00000; energy -139556.102430
Ti1 -0.07349 0.00206 -0.08105
Ti2 -0.00203 -0.00235 0.00125
Ti3 0.00076 -0.00080 0.00048
Ti4 -0.00061 0.00127 0.00006
Ti5 0.00161 -0.00030 -0.00026
Ti6 0.00024 0.00009 0.00027
Br1 -0.00057 0.00025 -0.00196
Br2 -0.00547 -0.00572 -0.00195
Br3 -0.00216 0.00226 0.00027
Br4 -0.00221 0.00079 -0.00067
Br5 -0.00023 0.00012 0.00010
Br6 0.00126 -0.00126 -0.00006
Br7 -0.00001 -0.00006 -0.00059
Br8 -0.00060 0.00053 0.00014
Br9 -0.00173 -0.00211 0.00048
Br10 -0.00123 -0.00133 0.00020
Br11 0.00010 -0.00053 0.00009
Br12 -0.00436 0.00472 -0.00155
Br13 0.00065 0.00016 0.00069
Br14 0.00004 0.00098 0.00061
Br15 -0.00011 -0.00016 -0.00044
Br16 0.00227 0.00189 -0.00063
Br17 -0.00042 -0.00015 0.00004
Br18 0.00034 0.00007 -0.00005
Br19 0.00874 -0.00076 -0.00332
Br20 0.00037 0.00046 -0.00052
Br21 0.00062 0.00064 0.00023
Br22 0.00098 -0.00010 0.00270
Br23 -0.00098 -0.00023 0.00132
Br24 0.00236 -0.00144 -0.00018
Br25 0.08088 -0.00088 0.08679
Br26 -0.00069 -0.00096 -0.00026
Br27 0.00016 0.00017 -0.00026
Br28 -0.00208 0.00189 0.00061
Br29 -0.00100 0.00007 -0.00250
Br30 -0.00206 -0.00034 -0.00113
Br31 -0.00106 -0.00008 0.00154
Br32 0.00078 -0.00068 0.00013
Br33 0.00144 0.00190 -0.00028
Br34 -0.00023 -0.00003 -0.00033
Br35 0.00036 -0.00008 -0.00013
Br36 0.00029 -0.00057 -0.00029
Sn1 -0.00108 0.00194 0.00085
Sn2 0.00040 -0.00054 -0.00153
Pb1 -0.00026 -0.00081 0.00106

Br25 moved by 0.00632 0.01360 0.00000; energy -139556.102834
Ti1 0.02901 0.01277 0.03280
Ti2 -0.00023 -0.00041 -0.00088
Ti3 -0.00033 0.00020 0.00064
Ti4 -0.00038 0.00039 -0.00103
Ti5 -0.00029 -0.00077 0.00012
Ti6 0.00092 0.00075 0.00084
Br1 -0.00054 0.00034 -0.00168
Br2 0.00368 -0.00068 0.00519
Br3 -0.00170 0.00158 -0.00007
Br4 0.00030 0.00133 0.00103
Br5 0.00003 0.00032 0.00030
Br6 0.00136 -0.00135 -0.00001
Br7 -0.00034 -0.00004 -0.00004
Br8 -0.00054 0.00048 0.00002
Br9 -0.00067 -0.00155 0.00006
Br10 0.00040 0.00017 -0.00117
Br11 0.00046 -0.00047 -0.00081
Br12 0.00044 -0.00401 -0.00323
Br13 0.00088 0.00023 0.00110
Br14 0.00005 0.00086 0.00031
Br15 0.00005 -0.00046 -0.00040
Br16 0.00217 0.00150 -0.00033
Br17 0.00003 -0.00013 0.00062
Br18 0.00007 -0.00020 -0.00011
Br19 -0.00293 -0.00027 0.00094
Br20 -0.00027 0.00036 0.00041
Br21 0.00022 0.00161 0.00024
Br22 0.00081 -0.00041 0.00247
Br23 -0.00104 -0.00032 0.00159
Br24 0.00209 -0.00113 -0.00003
Br25 -0.03280 -0.01535 -0.03444
Br26 -0.00051 -0.00072 -0.00022
Br27 0.00033 -0.00016 -0.00010
Br28 -0.00082 0.00050 0.00045
Br29 -0.00106 -0.00037 -0.00209
Br30 -0.00023 0.00031 -0.00020
Br31 -0.00177 0.00308 0.00231
Br32 0.00291 -0.00083 -0.00355
Br33 0.00075 0.00089 0.00037
Br34 -0.00052 0.00012 -0.00071
Br35 0.00091 -0.00002 -0.00063
Br36 -0.00005 -0.00010 -0.00019
Sn1 0.00005 0.00079 -0.00051
Sn2 -0.00084 0.00096 0.00061
Pb1 -0.00005 0.00019 0.00000

Br25 moved by -0.00632 -0.01360 0.00000; energy -139556.102833
Ti1 -0.03064 -0.01133 -0.03403
Ti2 -0.00167 -0.00170 0.00045
Ti3 0.00011 0.00012 0.00029
Ti4 -0.00042 0.00095 -0.00026
Ti5 0.00076 0.00021 -0.00013
Ti6 0.00089 0.00071 0.00060
Br1 -0.00060 0.00034 -0.00190
Br2 -0.00438 -0.00114 -0.00483
Br3 -0.00198 0.00217 0.00027
Br4 -0.00171 0.00014 -0.00053
Br5 0.00004 0.00022 0.00038
Br6 0.00132 -0.00135 -0.00002
Br7 -0.00013 -0.00005 -0.00038
Br8 -0.00066 0.00055 0.00027
Br9 -0.00145 -0.00204 0.00045
Br10 -0.00142 -0.00151 0.00055
Br11 0.00026 -0.00056 -0.00030
Br12 0.00009 0.00347 0.00338
Br13 0.00069 0.00026 0.00084
Br14 0.00093 0.00022 -0.00009
Br15 0.00003 -0.00041 -0.00042
Br16 0.00219 0.00173 -0.00047
Br17 -0.00022 -0.00016 0.00030
Br18 0.00008 -0.00015 -0.00008
Br19 0.00362 -0.00034 -0.00174
Br20 0.00011 0.00043 -0.00009
Br21 -0.00006 -0.00127 0.00016
Br22 0.00090 -0.00019 0.00267
Br23 -0.00103 -0.00025 0.00147
Br24 0.00231 -0.00137 -0.00016
Br25 0.03435 0.01507 0.03653
Br26 -0.00065 -0.00091 -0.00025
Br27 0.00027 0.00004 -0.00028
Br28 -0.00040 0.00025 -0.00002
Br29 -0.00096 -0.00002 -0.00236
Br30 -0.00067 -0.00092 -0.00015
Br31 -0.00101 -0.00210 0.00137
Br32 0.00079 -0.00104 -0.00020
Br33 0.00118 0.00149 -0.00012
Br34 -0.00048 0.00001 -0.00076
Br35 0.00061 -0.00009 -0.00039
Br36 0.00016 -0.00035 -0.00026
Sn1 -0.00078 0.00141 0.00081
Sn2 -0.00015 -0.00020 -0.00108
Pb1 -0.00023 -0.00035 0.00049

Br25 moved by 0.00632 0.00014 0.01360; energy -139556.101567
Ti1 0.10894 -0.00054 0.15494
Ti2 -0.00044 0.00010 -0.00259
Ti3 -0.00130 0.00141 0.00066
Ti4 -0.00006 -0.00032 -0.00198
Ti5 -0.00266 -0.00032 -0.00009
Ti6 0.00199 0.00169 0.00151
Br1 -0.00049 0.00049 -0.00148
Br2 0.00614 0.00842 -0.00090
Br3 -0.00137 0.00137 -0.00010
Br4 0.00131 0.00034 0.00137
Br5 0.00033 0.00047 0.00052
Br6 0.00143 -0.00149 0.00010
Br7 -0.00066 -0.00002 0.00051
Br8 -0.00059 0.00053 0.00012
Br9 -0.00034 -0.00155 0.00010
Br10 -0.00070 -0.00107 0.00135
Br11 0.00105 -0.00049 -0.00151
Br12 0.00641 -0.01011 -0.00122
Br13 0.00105 0.00033 0.00146
Br14 -0.00027 0.00161 0.00060
Br15 0.00027 -0.00086 -0.00035
Br16 0.00208 0.00108 -0.00001
Br17 0.00060 -0.00013 0.00131
Br18 -0.00025 -0.00049 -0.00015
Br19 -0.00550 -0.00009 0.00942
Br20 -0.00081 0.00032 0.00131
Br21 -0.00087 -0.00062 0.00016
Br22 0.00077 -0.00054 0.00239
Br23 -0.00112 -0.00042 0.00194
Br24 0.00200 -0.00083 0.00001
Br25 -0.11651 0.00121 -0.16642
Br26 -0.00039 -0.00057 -0.00021
Br27 0.00057 -0.00044 -0.00013
Br28 0.00002 -0.00059 0.00071
Br29 -0.00100 -0.00057 -0.00173
Br30 0.00167 0.00015 0.00095
Br31 -0.00180 0.00169 0.00206
Br32 0.00182 -0.00193 -0.00282
Br33 0.00035 0.00042 0.00163
Br34 -0.00097 0.00030 -0.00144
Br35 0.00128 0.00000 -0.00101
Br36 -0.00030 0.00037 -0.00012
Sn1 0.00022 -0.00083 -0.00094
Sn2 -0.00199 0.00136 0.00135
Pb1 0.00007 0.00116 -0.00131

Br25 moved by -0.00632 -0.00014 -0.01360; energy -139556.101590
Ti1 -0.10282 0.00223 -0.14645
Ti2 -0.00148 -0.00220 0.00216
Ti3 0.00106 -0.00105 0.00026
Ti4 -0.00073 0.00165 0.00069
Ti5 0.00311 -0.00025 0.00008
Ti6 -0.00017 -0.00023 -0.00007
Br1 -0.00066 0.00020 -0.00208
Br2 -0.00691 -0.01010 0.00104
Br3 -0.00231 0.00236 0.00029
Br4 -0.00274 0.00112 -0.00088
Br5 -0.00026 0.00007 0.00018
Br6 0.00125 -0.00121 -0.00013
Br7 0.00018 -0.00006 -0.00092
Br8 -0.00061 0.00050 0.00016
Br9 -0.00176 -0.00202 0.00041
Br10 -0.00035 -0.00030 -0.00193
Br11 -0.00033 -0.00054 0.00041
Br12 -0.00582 0.00938 0.00130
Br13 0.00052 0.00016 0.00048
Br14 0.00124 -0.00052 -0.00037
Br15 -0.00020 -0.00001 -0.00047
Br16 0.00228 0.00215 -0.00079
Br17 -0.00079 -0.00016 -0.00040
Br18 0.00040 0.00013 -0.00005
Br19 0.00606 -0.00053 -0.01000
Br20 0.00065 0.00047 -0.00099
Br21 0.00101 0.00086 0.00024
Br22 0.00093 -0.00007 0.00273
Br23 -0.00095 -0.00014 0.00112
Br24 0.00240 -0.00166 -0.00020
Br25 0.11052 -0.00177 0.15902
Br26 -0.00076 -0.00105 -0.00027
Br27 0.00003 0.00032 -0.00026
Br28 -0.00121 0.00131 -0.00028
Br29 -0.00102 0.00017 -0.00272
Br30 -0.00263 -0.00073 -0.00135
Br31 -0.00100 -0.00057 0.00165
Br32 0.00195 0.00007 -0.00105
Br33 0.00159 0.00196 -0.00147
Br34 -0.00002 -0.00016 -0.00002
Br35 0.00025 -0.00011 -0.00001
Br36 0.00041 -0.00081 -0.00032
Sn1 -0.00094 0.00302 0.00121
Sn2 0.00098 -0.00058 -0.00176
Pb1 -0.00034 -0.00130 0.00179

Br26 moved by 0.01500 0.00000 0.00000; energy -139556.102431
Ti1 -0.00041 0.00024 -0.00109
Ti2 -0.00193 0.00003 0.00028
Ti3 -0.00100 0.00019 0.00148
Ti4 0.07287 0.08226 -0.00241
Ti5 0.00038 -0.00100 0.00060
Ti6 0.00153 0.00114 0.00133
Br1 -0.00018 -0.00007 -0.00209
Br2 -0.00029 -0.00066 0.00018
Br3 -0.00211 0.00235 -0.00010
Br4 -0.00090 0.00108 0.00024
Br5 -0.00024 0.00022 0.00008
Br6 0.00131 -0.00171 0.00000
Br7 0.00442 0.00164 -0.00513
Br8 -0.00046 0.00054 -0.00013
Br9 -0.00039 -0.00220 0.00094
Br10 -0.00025 -0.00065 -0.00002
Br11 0.00049 -0.00049 -0.00073
Br12 0.00005 0.00009 0.00009
Br13 0.00571 0.00207 0.00563
Br14 0.00052 0.00070 0.00018
Br15 0.00003 -0.00042 -0.00043
Br16 0.00249 0.00176 -0.00038
Br17 -0.00029 -0.00006 0.00014
Br18 0.00033 0.00006 0.00004
Br19 0.00010 -0.00023 -0.00002
Br20 0.00033 0.00045 -0.00043
Br21 -0.00018 -0.00025 0.00029
Br22 0.00056 0.00033 0.00208
Br23 0.00072 0.00085 0.00226
Br24 0.00196 -0.00095 0.00038
Br25 0.00076 -0.00033 0.00110
Br26 -0.08080 -0.08802 0.00077
Br27 0.00178 -0.00186 0.00022
Br28 -0.00020 -0.00003 0.00024
Br29 0.00088 0.00093 -0.00288
Br30 -0.00031 -0.00001 -0.00026
Br31 -0.00152 0.00062 0.00205
Br32 0.00187 -0.00081 -0.00208
Br33 0.00068 0.00098 0.00007
Br34 -0.00099 0.00005 -0.00118
Br35 0.00227 -0.00048 -0.00208
Br36 -0.00844 0.00255 0.00011
Sn1 0.00023 0.00044 -0.00068
Sn2 0.00058 -0.00129 0.00113
Pb1 -0.00196 -0.00008 0.00018

Br26 moved by -0.01500 0.00000 0.00000; energy -139556.102443
Ti1 -0.00084 0.00162 0.00010
Ti2 0.00004 -0.00210 -0.00069
Ti3 0.00077 0.00013 -0.00053
Ti4 -0.07503 -0.08434 0.00120
Ti5 0.00006 0.00043 -0.00061
Ti6 0.00026 0.00030 0.00010
Br1 -0.00099 0.00075 -0.00149
Br2 -0.00054 -0.00117 0.00003
Br3 -0.00157 0.00138 0.00030
Br4 -0.00047 0.00040 0.00029
Br5 0.00030 0.00031 0.00060
Br6 0.00137 -0.00099 -0.00003
Br7 -0.00495 -0.00179 0.00474
Br8 -0.00074 0.00049 0.00041
Br9 -0.00176 -0.00140 -0.00046
Br10 -0.00082 -0.00071 -0.00057
Br11 0.00023 -0.00055 -0.00038
Br12 0.00048 -0.00066 0.00007
Br13 -0.00421 -0.00166 -0.00372
Br14 0.00044 0.00038 0.00004
Br15 0.00004 -0.00045 -0.00039
Br16 0.00188 0.00148 -0.00041
Br17 0.00010 -0.00022 0.00078
Br18 -0.00017 -0.00040 -0.00023
Br19 0.00057 -0.00038 -0.00073
Br20 -0.00049 0.00034 0.00075
Br21 0.00035 0.00053 0.00012
Br22 0.00113 -0.00094 0.00304
Br23 -0.00274 -0.00137 0.00083
Br24 0.00244 -0.00154 -0.00059
Br25 0.00052 -0.00038 0.00081
Br26 0.08087 0.08989 -0.00131
Br27 -0.00112 0.00169 -0.00058
Br28 -0.00101 0.00078 0.00019
Br29 -0.00285 -0.00129 -0.00159
Br30 -0.00058 -0.00059 -0.00009
Br31 -0.00127 0.00047 0.00163
Br32 0.00187 -0.00105 -0.00173
Br33 0.00123 0.00137 0.00018
Br34 0.00001 0.00009 -0.00027
Br35 -0.00071 0.00034 0.00101
Br36 0.00865 -0.00299 -0.00056
Sn1 -0.00093 0.00176 0.00102
Sn2 -0.00153 0.00211 -0.00158
Pb1 0.00165 -0.00008 0.00030

Br26 moved by 0.00632 0.01360 0.00000; energy -139556.101571
Ti1 -0.00026 -0.00040 -0.00149
Ti2 -0.00236 0.00034 0.00049
Ti3 -0.00131 0.00046 0.00172
Ti4 0.10275 0.14910 -0.00322
Ti5 0.00047 -0.00163 0.00101
Ti6 0.00192 0.00148 0.00166
Br1 -0.00115 0.00078 -0.00086
Br2 -0.00015 -0.00046 0.00018
Br3 -0.00216 0.00266 -0.00017
Br4 -0.00108 0.00139 0.00022
Br5 -0.00029 0.00021 0.00002
Br6 0.00155 -0.00178 0.00000
Br7 0.00591 -0.00129 -0.00976
Br8 -0.00037 0.00056 -0.00027
Br9 -0.00227 -0.00012 -0.00067
Br10 -0.00018 -0.00063 0.00004
Br11 0.00058 -0.00046 -0.00085
Br12 -0.00015 0.00044 0.00010
Br13 0.00725 -0.00068 0.01015
Br14 0.00061 0.00083 0.00022
Br15 0.00005 -0.00045 -0.00040
Br16 0.00284 0.00196 -0.00037
Br17 -0.00040 -0.00003 -0.00010
Br18 0.00035 -0.00003 0.00010
Br19 -0.00005 -0.00020 0.00026
Br20 0.00049 0.00044 -0.00062
Br21 -0.00038 -0.00055 0.00040
Br22 0.00065 0.00188 0.00209
Br23 0.00147 0.00122 0.00229
Br24 0.00189 -0.00102 0.00087
Br25 0.00082 -0.00031 0.00119
Br26 -0.11166 -0.16145 0.00219
Br27 0.00089 -0.00123 -0.00052
Br28 -0.00007 -0.00018 0.00027
Br29 0.00168 0.00130 -0.00287
Br30 -0.00016 0.00022 -0.00026
Br31 -0.00155 0.00064 0.00226
Br32 0.00193 -0.00072 -0.00213
Br33 0.00070 0.00104 0.00000
Br34 -0.00137 0.00004 -0.00140
Br35 0.00138 0.00042 -0.00151
Br36 -0.00560 0.00940 -0.00008
Sn1 0.00010 0.00005 -0.00170
Sn2 0.00032 -0.00273 0.00137
Pb1 -0.00362 -0.00053 0.00014

Br26 moved by -0.00632 -0.01360 0.00000; energy -139556.101542
Ti1 -0.00100 0.00226 0.00052
Ti2 0.00050 -0.00247 -0.00092
Ti3 0.00111 -0.00013 -0.00082
Ti4 -0.11099 -0.15740 0.00216
Ti5 -0.00003 0.00106 -0.00103
Ti6 -0.00015 -0.00005 -0.00024
Br1 0.00001 -0.00011 -0.00272
Br2 -0.00068 -0.00137 0.00002
Br3 -0.00152 0.00108 0.00036
Br4 -0.00029 0.00010 0.00031
Br5 0.00037 0.00033 0.00067
Br6 0.00113 -0.00092 -0.00002
Br7 -0.00644 0.00128 0.00951
Br8 -0.00084 0.00046 0.00056
Br9 0.00015 -0.00349 0.00118
Br10 -0.00090 -0.00074 -0.00064
Br11 0.00015 -0.00057 -0.00027
Br12 0.00068 -0.00101 0.00006
Br13 -0.00575 0.00124 -0.00836
Br14 0.00036 0.00025 0.00000
Br15 0.00002 -0.00042 -0.00042
Br16 0.00152 0.00128 -0.00042
Br17 0.00021 -0.00026 0.00103
Br18 -0.00020 -0.00033 -0.00029
Br19 0.00072 -0.00042 -0.00101
Br20 -0.00066 0.00035 0.00095
Br21 0.00055 0.00083 0.00000
Br22 0.00105 -0.00239 0.00304
Br23 -0.00347 -0.00173 0.00083
Br24 0.00252 -0.00150 -0.00108
Br25 0.00045 -0.00040 0.00071
Br26 0.11784 0.16931 -0.00290
Br27 -0.00032 0.00115 0.00013
Br28 -0.00115 0.00094 0.00016
Br29 -0.00362 -0.00165 -0.00162
Br30 -0.00072 -0.00082 -0.00009
Br31 -0.00123 0.00045 0.00143
Br32 0.00181 -0.00115 -0.00168
Br33 0.00123 0.00133 0.00025
Br34 0.00039 0.00010 -0.00004
Br35 0.00011 -0.00053 0.00054
Br36 0.00583 -0.01002 -0.00037
Sn1 -0.00083 0.00216 0.00200
Sn2 -0.00128 0.00351 -0.00181
Pb1 0.00332 0.00037 0.00034

Br26 moved by 0.00632 0.00014 0.01360; energy -139556.102825
Ti1 -0.00061 0.00055 -0.00075
Ti2 -0.00142 -0.00040 0.00003
Ti3 -0.00034 0.00035 0.00056
Ti4 0.03015 0.03516 0.01133
Ti5 0.00033 -0.00048 0.00020
Ti6 0.00091 0.00083 0.00077
Br1 -0.00092 0.00051 -0.00148
Br2 -0.00032 -0.00079 0.00009
Br3 -0.00196 0.00206 0.00002
Br4 -0.00076 0.00086 0.00025
Br5 0.00002 0.00025 0.00029
Br6 0.00131 -0.00149 0.00009
Br7 -0.00005 -0.00335 -0.00390
Br8 -0.00058 0.00052 0.00010
Br9 0.00011 -0.00260 0.00118
Br10 -0.00039 -0.00068 -0.00014
Br11 0.00039 -0.00051 -0.00060
Br12 0.00017 -0.00012 0.00008
Br13 0.00459 0.00499 0.00102
Br14 0.00053 0.00064 0.00011
Br15 0.00009 -0.00055 -0.00045
Br16 0.00229 0.00166 -0.00034
Br17 -0.00016 -0.00013 0.00033
Br18 0.00006 -0.00022 -0.00005
Br19 0.00023 -0.00027 -0.00025
Br20 0.00012 0.00041 -0.00018
Br21 0.00006 0.00016 0.00024
Br22 0.00072 0.00006 0.00239
Br23 0.00025 0.00073 0.00260
Br24 0.00188 -0.00078 0.00232
Br25 0.00071 -0.00034 0.00104
Br26 -0.03464 -0.03757 -0.01528
Br27 0.00162 -0.00145 0.00038
Br28 -0.00045 0.00024 0.00025
Br29 -0.00083 -0.00025 -0.00180
Br30 -0.00043 -0.00019 -0.00026
Br31 -0.00149 0.00061 0.00196
Br32 0.00185 -0.00084 -0.00199
Br33 0.00080 0.00100 0.00015
Br34 -0.00036 0.00013 0.00054
Br35 0.00057 0.00017 -0.00043
Br36 -0.00332 0.00102 -0.00032
Sn1 -0.00004 0.00052 -0.00016
Sn2 0.00011 -0.00035 0.00040
Pb1 -0.00085 -0.00008 -0.00035

Br26 moved by -0.00632 -0.00014 -0.01360; energy -139556.102841
Ti1 -0.00065 0.00130 -0.00024
Ti2 -0.00047 -0.00168 -0.00043
Ti3 0.00012 -0.00002 0.00037
Ti4 -0.03057 -0.03357 -0.01220
Ti5 0.00011 -0.00009 -0.00021
Ti6 0.00087 0.00061 0.00065
Br1 -0.00023 0.00017 -0.00208
Br2 -0.00051 -0.00103 0.00012
Br3 -0.00172 0.00168 0.00018
Br4 -0.00061 0.00063 0.00028
Br5 0.00005 0.00028 0.00039
Br6 0.00136 -0.00121 -0.00012
Br7 -0.00043 0.00328 0.00346
Br8 -0.00062 0.00051 0.00019
Br9 -0.00227 -0.00096 -0.00070
Br10 -0.00068 -0.00068 -0.00046
Br11 0.00034 -0.00052 -0.00052
Br12 0.00036 -0.00045 0.00008
Br13 -0.00315 -0.00465 0.00092
Br14 0.00044 0.00045 0.00011
Br15 -0.00002 -0.00032 -0.00037
Br16 0.00207 0.00157 -0.00045
Br17 -0.00003 -0.00016 0.00059
Br18 0.00009 -0.00013 -0.00014
Br19 0.00044 -0.00035 -0.00050
Br20 -0.00029 0.00038 0.00050
Br21 0.00011 0.00012 0.00016
Br22 0.00097 -0.00066 0.00273
Br23 -0.00227 -0.00125 0.00049
Br24 0.00252 -0.00170 -0.00240
Br25 0.00057 -0.00037 0.00087
Br26 0.03321 0.03574 0.01435
Br27 -0.00096 0.00128 -0.00075
Br28 -0.00077 0.00051 0.00018
Br29 -0.00118 -0.00015 -0.00264
Br30 -0.00046 -0.00041 -0.00009
Br31 -0.00130 0.00049 0.00173
Br32 0.00189 -0.00102 -0.00182
Br33 0.00111 0.00136 0.00010
Br34 -0.00062 0.00001 -0.00206
Br35 0.00095 -0.00028 -0.00058
Br36 0.00341 -0.00142 -0.00014
Sn1 -0.00068 0.00166 0.00045
Sn2 -0.00108 0.00114 -0.00084
Pb1 0.00055 -0.00008 0.00083

Br27 moved by 0.01500 0.00000 0.00000; energy -139556.102455
Ti1 -0.00084 0.00108 -0.00081
Ti2 0.07132 -0.08458 0.00024
Ti3 0.00049 -0.00033 -0.00010
Ti4 -0.00190 0.00085 -0.00036
Ti5 -0.00072 -0.00126 -0.00044
Ti6 0.00160 0.00160 0.00156
Br1 -0.00048 0.00011 -0.00162
Br2 -0.00042 -0.00089 0.00017
Br3 -0.00182 0.00155 -0.00013
Br4 -0.00095 0.00090 0.00030
Br5 0.00016 0.00025 0.00061
Br6 0.00199 -0.00103 -0.00074
Br7 0.00011 -0.00007 -0.00088
Br8 0.00004 0.00119 0.00076
Br9 -0.00118 -0.00206 0.00020
Br10 0.00422 -0.00257 0.00453
Br11 0.00066 -0.00055 -0.00082
Br12 0.00037 -0.00047 0.00009
Br13 0.00118 0.00029 0.00141
Br14 0.00022 0.00008 0.00015
Br15 0.00021 -0.00072 -0.00045
Br16 0.00197 0.00115 -0.00020
Br17 0.00027 -0.00019 0.00102
Br18 0.00011 -0.00013 -0.00009
Br19 0.00031 -0.00026 -0.00034
Br20 0.00472 -0.00133 -0.00459
Br21 -0.00040 -0.00032 -0.00031
Br22 0.00070 -0.00052 0.00230
Br23 -0.00132 -0.00106 0.00202
Br24 0.00270 -0.00223 0.00008
Br25 0.00078 -0.00039 0.00119
Br26 0.00085 -0.00081 0.00049
Br27 -0.07897 0.08755 -0.00165
Br28 -0.00088 0.00078 0.00012
Br29 -0.00107 -0.00033 -0.00209
Br30 0.00081 0.00133 -0.00041
Br31 -0.00127 0.00032 0.00174
Br32 0.00194 -0.00101 -0.00204
Br33 -0.00756 -0.00157 0.00007
Br34 -0.00074 0.00005 -0.00105
Br35 0.00028 -0.00004 -0.00004
Br36 0.00231 0.00008 0.00102
Sn1 -0.00050 0.00266 -0.00029
Sn2 -0.00031 0.00122 0.00047
Pb1 0.00099 0.00168 -0.00109

Br27 moved by -0.01500 0.00000 0.00000; energy -139556.102452
Ti1 -0.00041 0.00078 -0.00018
Ti2 -0.07193 0.07921 -0.00062
Ti3 -0.00070 0.00066 0.00102
Ti4 0.00112 0.00047 -0.00093
Ti5 0.00117 0.00072 0.00043
Ti6 0.00017 -0.00016 -0.00008
Br1 -0.00067 0.00058 -0.00196
Br2 -0.00042 -0.00094 0.00004
Br3 -0.00186 0.00219 0.00033
Br4 -0.00042 0.00058 0.00023
Br5 -0.00009 0.00028 0.00008
Br6 0.00072 -0.00168 0.00069
Br7 -0.00059 -0.00001 0.00048
Br8 -0.00120 -0.00014 -0.00050
Br9 -0.00093 -0.00152 0.00031
Br10 -0.00523 0.00113 -0.00511
Br11 0.00006 -0.00048 -0.00029
Br12 0.00016 -0.00010 0.00007
Br13 0.00038 0.00020 0.00052
Br14 0.00075 0.00101 0.00007
Br15 -0.00013 -0.00016 -0.00037
Br16 0.00239 0.00207 -0.00059
Br17 -0.00046 -0.00010 -0.00011
Br18 0.00004 -0.00022 -0.00011
Br19 0.00036 -0.00036 -0.00041
Br20 -0.00483 0.00205 0.00489
Br21 0.00057 0.00060 0.00070
Br22 0.00101 -0.00009 0.00283
Br23 -0.00074 0.00049 0.00103
Br24 0.00169 -0.00023 -0.00026
Br25 0.00050 -0.00032 0.00072
Br26 -0.00205 -0.00079 -0.00101
Br27 0.07845 -0.08426 0.00129
Br28 -0.00033 -0.00002 0.00031
Br29 -0.00095 -0.00008 -0.00235
Br30 -0.00174 -0.00198 0.00009
Br31 -0.00153 0.00078 0.00196
Br32 0.00180 -0.00085 -0.00177
Br33 0.00937 0.00394 0.00017
Br34 -0.00026 0.00009 -0.00042
Br35 0.00123 -0.00007 -0.00096
Br36 -0.00227 -0.00056 -0.00153
Sn1 -0.00021 -0.00048 0.00060
Sn2 -0.00068 -0.00045 -0.00093
Pb1 -0.00131 -0.00179 0.00158

Br27 moved by 0.00632 0.01360 0.00000; energy -139556.102572
Ti1 -0.00038 0.00079 -0.00019
Ti2 -0.04406 0.08084 -0.00087
Ti3 -0.00059 0.00065 0.00091
Ti4 0.00141 0.00164 -0.00024
Ti5 0.00078 0.00021 0.00030
Ti6 0.00122 0.00041 -0.00011
Br1 -0.00071 0.00060 -0.00196
Br2 -0.00042 -0.00094 0.00001
Br3 -0.00189 0.00215 0.00024
Br4 -0.00063 0.00076 0.00019
Br5 -0.00009 0.00029 0.00013
Br6 0.00329 0.00060 -0.00157
Br7 -0.00071 -0.00001 0.00015
Br8 0.00025 0.00138 0.00188
Br9 -0.00094 -0.00148 0.00034
Br10 -0.00287 -0.00325 -0.00576
Br11 0.00024 -0.00049 -0.00046
Br12 0.00016 -0.00011 0.00007
Br13 0.00042 0.00016 0.00064
Br14 0.00065 0.00106 0.00002
Br15 -0.00018 -0.00014 -0.00042
Br16 0.00222 0.00195 -0.00050
Br17 -0.00030 -0.00015 0.00020
Br18 0.00002 -0.00026 -0.00008
Br19 0.00036 -0.00034 -0.00040
Br20 -0.00250 -0.00195 0.00568
Br21 0.00032 0.00022 0.00056
Br22 0.00096 -0.00013 0.00286
Br23 -0.00116 0.00177 0.00152
Br24 0.00198 -0.00045 -0.00045
Br25 0.00048 -0.00037 0.00077
Br26 -0.00158 -0.00127 -0.00054
Br27 0.04407 -0.08982 -0.00017
Br28 -0.00035 0.00000 0.00036
Br29 -0.00103 -0.00009 -0.00226
Br30 0.00000 -0.00013 -0.00072
Br31 -0.00149 0.00077 0.00193
Br32 0.00183 -0.00084 -0.00179
Br33 -0.00008 0.00836 0.00011
Br34 -0.00028 0.00006 -0.00040
Br35 0.00121 -0.00005 -0.00079
Br36 0.00131 0.00047 0.00038
Sn1 -0.00009 -0.00058 0.00058
Sn2 -0.00065 -0.00049 -0.00088
Pb1 -0.00019 -0.00182 0.00072

Br27 moved by -0.00632 -0.01360 0.00000; energy -139556.102568
Ti1 -0.00087 0.00107 -0.00080
Ti2 0.04410 -0.08417 0.00047
Ti3 0.00037 -0.00031 0.00002
Ti4 -0.00223 -0.00023 -0.00106
Ti5 -0.00035 -0.00081 -0.00031
Ti6 0.00059 0.00104 0.00152
Br1 -0.00044 0.00008 -0.00161
Br2 -0.00041 -0.00089 0.00020
Br3 -0.00179 0.00160 -0.00004
Br4 -0.00075 0.00074 0.00034
Br5 0.00016 0.00025 0.00056
Br6 -0.00054 -0.00325 0.00149
Br7 0.00024 -0.00008 -0.00057
Br8 -0.00141 -0.00032 -0.00153
Br9 -0.00117 -0.00210 0.00017
Br10 0.00177 0.00192 0.00518
Br11 0.00049 -0.00055 -0.00066
Br12 0.00037 -0.00046 0.00008
Br13 0.00115 0.00033 0.00131
Br14 0.00033 0.00003 0.00020
Br15 0.00025 -0.00073 -0.00040
Br16 0.00214 0.00129 -0.00029
Br17 0.00012 -0.00014 0.00073
Br18 0.00013 -0.00010 -0.00012
Br19 0.00031 -0.00027 -0.00034
Br20 0.00230 0.00277 -0.00538
Br21 -0.00016 0.00005 -0.00016
Br22 0.00075 -0.00047 0.00227
Br23 -0.00092 -0.00224 0.00154
Br24 0.00243 -0.00203 0.00026
Br25 0.00079 -0.00034 0.00113
Br26 0.00041 -0.00038 0.00006
Br27 -0.04547 0.09098 -0.00022
Br28 -0.00086 0.00075 0.00007
Br29 -0.00100 -0.00031 -0.00218
Br30 -0.00090 -0.00046 0.00040
Br31 -0.00129 0.00033 0.00176
Br32 0.00191 -0.00102 -0.00202
Br33 0.00209 -0.00623 0.00013
Br34 -0.00071 0.00007 -0.00106
Br35 0.00031 -0.00006 -0.00022
Br36 -0.00121 -0.00097 -0.00085
Sn1 -0.00063 0.00275 -0.00029
Sn2 -0.00034 0.00125 0.00042
Pb1 -0.00009 0.00164 -0.00023

Br27 moved by 0.00632 0.00014 0.01360; energy -139556.102831
Ti1 -0.00076 0.00100 -0.00079
Ti2 0.02860 -0.03511 0.01250
Ti3 0.00038 -0.00009 -0.00002
Ti4 -0.00061 0.00141 -0.00041
Ti5 -0.00009 -0.00046 -0.00014
Ti6 0.00114 0.00083 0.00154
Br1 -0.00051 0.00023 -0.00169
Br2 -0.00043 -0.00088 0.00010
Br3 -0.00188 0.00173 -0.00005
Br4 -0.00075 0.00071 0.00032
Br5 0.00013 0.00026 0.00053
Br6 0.00071 -0.00183 0.00034
Br7 -0.00009 -0.00007 -0.00048
Br8 0.00029 0.00124 0.00100
Br9 -0.00110 -0.00188 0.00022
Br10 0.00320 -0.00568 -0.00006
Br11 0.00045 -0.00054 -0.00062
Br12 0.00032 -0.00037 0.00008
Br13 0.00100 0.00025 0.00118
Br14 0.00033 0.00033 0.00011
Br15 0.00003 -0.00049 -0.00047
Br16 0.00210 0.00143 -0.00031
Br17 0.00002 -0.00018 0.00059
Br18 0.00004 -0.00027 -0.00013
Br19 0.00028 -0.00028 -0.00030
Br20 0.00016 0.00365 -0.00360
Br21 0.00033 0.00052 0.00198
Br22 0.00081 -0.00036 0.00246
Br23 -0.00115 -0.00048 0.00175
Br24 0.00221 -0.00163 0.00019
Br25 0.00076 -0.00031 0.00108
Br26 0.00035 -0.00130 0.00046
Br27 -0.03322 0.03537 -0.01597
Br28 -0.00080 0.00071 0.00019
Br29 -0.00101 -0.00022 -0.00218
Br30 -0.00051 -0.00021 0.00005
Br31 -0.00131 0.00043 0.00179
Br32 0.00187 -0.00095 -0.00193
Br33 -0.00249 0.00015 -0.00009
Br34 -0.00051 0.00007 -0.00078
Br35 0.00022 0.00002 0.00093
Br36 0.00218 -0.00004 0.00086
Sn1 -0.00056 0.00199 0.00000
Sn2 -0.00036 0.00063 0.00003
Pb1 0.00018 0.00066 -0.00027

Br27 moved by -0.00632 -0.00014 -0.01360; energy -139556.102831
Ti1 -0.00050 0.00086 -0.00019
Ti2 -0.03085 0.03326 -0.01335
Ti3 -0.00062 0.00042 0.00096
Ti4 -0.00019 -0.00008 -0.00089
Ti5 0.00052 -0.00010 0.00013
Ti6 0.00066 0.00063 -0.00006
Br1 -0.00064 0.00045 -0.00188
Br2 -0.00041 -0.00095 0.00011
Br3 -0.00180 0.00201 0.00025
Br4 -0.00062 0.00078 0.00021
Br5 -0.00006 0.00027 0.00015
Br6 0.00197 -0.00086 -0.00036
Br7 -0.00039 -0.00002 0.00007
Br8 -0.00145 -0.00019 -0.00070
Br9 -0.00101 -0.00169 0.00029
Br10 -0.00416 0.00417 -0.00053
Br11 0.00027 -0.00049 -0.00049
Br12 0.00021 -0.00020 0.00007
Br13 0.00056 0.00024 0.00076
Br14 0.00064 0.00075 0.00011
Br15 0.00005 -0.00038 -0.00035
Br16 0.00226 0.00181 -0.00048
Br17 -0.00020 -0.00011 0.00033
Br18 0.00012 -0.00008 -0.00007
Br19 0.00038 -0.00033 -0.00045
Br20 -0.00033 -0.00286 0.00396
Br21 -0.00017 -0.00025 -0.00150
Br22 0.00090 -0.00024 0.00267
Br23 -0.00092 -0.00008 0.00130
Br24 0.00219 -0.00085 -0.00039
Br25 0.00052 -0.00040 0.00082
Br26 -0.00156 -0.00030 -0.00097
Br27 0.03413 -0.03566 0.01598
Br28 -0.00041 0.00004 0.00025
Br29 -0.00101 -0.00018 -0.00227
Br30 -0.00037 -0.00039 -0.00040
Br31 -0.00147 0.00066 0.00190
Br32 0.00187 -0.00091 -0.00188
Br33 0.00443 0.00225 0.00035
Br34 -0.00048 0.00006 -0.00069
Br35 0.00132 -0.00014 -0.00203
Br36 -0.00215 -0.00044 -0.00134
Sn1 -0.00016 0.00018 0.00030
Sn2 -0.00063 0.00013 -0.00049
Pb1 -0.00048 -0.00084 0.00077

Br28 moved by 0.01500 0.00000 0.00000; energy -139556.102422
Ti1 -0.00201 0.00067 -0.00043
Ti2 -0.00028 -0.00149 -0.00083
Ti3 0.07397 -0.08105 0.00230
Ti4 -0.00130 0.00066 -0.00168
Ti5 0.00091 0.00046 0.00070
Ti6 -0.00013 -0.00037 0.00022
Br1 -0.00052 0.00028 -0.00166
Br2 -0.00015 -0.00027 0.00009
Br3 -0.00117 0.00230 -0.00060
Br4 -0.00056 0.00052 0.00022
Br5 0.00478 -0.00145 0.00539
Br6 0.00135 -0.00165 -0.00027
Br7 -0.00052 0.00000 0.00006
Br8 -0.00030 0.00049 -0.00014
Br9 -0.00133 -0.00226 0.00045
Br10 -0.00040 -0.00071 -0.00003
Br11 0.00071 -0.00013 -0.00019
Br12 0.00059 -0.00070 0.00007
Br13 0.00238 0.00071 0.00261
Br14 0.00038 0.00028 0.00015
Br15 -0.00025 -0.00023 -0.00037
Br16 0.00210 0.00137 -0.00044
Br17 -0.00031 -0.00017 0.00017
Br18 -0.00840 -0.00306 -0.00044
Br19 0.00199 -0.00126 -0.00043
Br20 -0.00061 0.00043 0.00065
Br21 0.00163 0.00199 -0.00024
Br22 0.00082 -0.00044 0.00272
Br23 -0.00099 -0.00033 0.00145
Br24 0.00221 -0.00156 0.00015
Br25 0.00212 -0.00128 0.00096
Br26 -0.00017 -0.00040 -0.00026
Br27 0.00003 0.00035 -0.00029
Br28 -0.08209 0.08712 -0.00095
Br29 -0.00115 -0.00040 -0.00248
Br30 -0.00085 -0.00073 -0.00052
Br31 -0.00149 0.00033 0.00209
Br32 0.00158 -0.00163 -0.00140
Br33 0.00095 0.00117 0.00013
Br34 -0.00010 0.00000 -0.00012
Br35 0.00575 -0.00179 -0.00527
Br36 0.00034 -0.00048 -0.00036
Sn1 -0.00021 0.00193 -0.00052
Sn2 0.00064 0.00203 -0.00156
Pb1 0.00004 0.00074 0.00088

Br28 moved by -0.01500 0.00000 0.00000; energy -139556.102433
Ti1 0.00074 0.00119 -0.00056
Ti2 -0.00161 -0.00059 0.00043
Ti3 -0.07563 0.08485 -0.00145
Ti4 0.00048 0.00069 0.00037
Ti5 -0.00045 -0.00103 -0.00075
Ti6 0.00191 0.00179 0.00122
Br1 -0.00063 0.00040 -0.00191
Br2 -0.00067 -0.00155 0.00012
Br3 -0.00255 0.00145 0.00082
Br4 -0.00082 0.00098 0.00031
Br5 -0.00476 0.00206 -0.00474
Br6 0.00133 -0.00105 0.00024
Br7 0.00004 -0.00008 -0.00047
Br8 -0.00089 0.00054 0.00042
Br9 -0.00078 -0.00131 0.00006
Br10 -0.00067 -0.00065 -0.00058
Br11 -0.00001 -0.00091 -0.00091
Br12 -0.00005 0.00012 0.00009
Br13 -0.00076 -0.00019 -0.00062
Br14 0.00059 0.00081 0.00007
Br15 0.00031 -0.00063 -0.00045
Br16 0.00226 0.00187 -0.00035
Br17 0.00013 -0.00012 0.00076
Br18 0.00865 0.00269 0.00025
Br19 -0.00127 0.00060 -0.00030
Br20 0.00045 0.00035 -0.00034
Br21 -0.00142 -0.00166 0.00061
Br22 0.00088 -0.00016 0.00241
Br23 -0.00108 -0.00024 0.00161
Br24 0.00219 -0.00094 -0.00034
Br25 -0.00079 0.00053 0.00093
Br26 -0.00098 -0.00122 -0.00022
Br27 0.00058 -0.00047 -0.00010
Br28 0.08219 -0.08992 0.00144
Br29 -0.00087 0.00000 -0.00196
Br30 -0.00004 0.00012 0.00019
Br31 -0.00129 0.00077 0.00160
Br32 0.00215 -0.00023 -0.00240
Br33 0.00097 0.00119 0.00011
Br34 -0.00089 0.00013 -0.00133
Br35 -0.00430 0.00175 0.00428
Br36 -0.00021 0.00002 -0.00009
Sn1 -0.00051 0.00025 0.00082
Sn2 -0.00159 -0.00132 0.00109
Pb1 -0.00032 -0.00090 -0.00041

Br28 moved by 0.00632 0.01360 0.00000; energy -139556.102589
Ti1 0.00108 0.00060 -0.00059
Ti2 -0.00145 -0.00061 0.00022
Ti3 -0.04481 0.08147 -0.00072
Ti4 0.00010 0.00093 -0.00019
Ti5 0.00041 -0.00063 -0.00077
Ti6 0.00149 0.00124 0.00101
Br1 -0.00061 0.00041 -0.00188
Br2 -0.00089 -0.00133 0.00012
Br3 -0.00002 0.00387 -0.00146
Br4 -0.00087 0.00099 0.00025
Br5 -0.00205 -0.00252 -0.00503
Br6 0.00130 -0.00110 0.00013
Br7 -0.00015 -0.00006 -0.00031
Br8 -0.00072 0.00054 0.00024
Br9 -0.00095 -0.00142 0.00016
Br10 -0.00065 -0.00066 -0.00049
Br11 0.00082 0.00000 0.00064
Br12 -0.00016 0.00023 0.00009
Br13 0.00148 0.00112 0.00130
Br14 0.00057 0.00081 0.00006
Br15 0.00009 -0.00042 -0.00049
Br16 0.00221 0.00190 -0.00029
Br17 0.00010 -0.00014 0.00077
Br18 -0.00151 0.00731 -0.00024
Br19 -0.00050 0.00007 0.00003
Br20 0.00039 0.00038 -0.00016
Br21 0.00077 0.00049 -0.00052
Br22 0.00080 -0.00019 0.00251
Br23 -0.00104 -0.00022 0.00157
Br24 0.00216 -0.00098 -0.00022
Br25 -0.00010 0.00002 0.00064
Br26 -0.00078 -0.00103 -0.00021
Br27 0.00055 -0.00043 -0.00006
Br28 0.04603 -0.08838 0.00171
Br29 -0.00094 -0.00002 -0.00192
Br30 -0.00022 -0.00018 0.00017
Br31 -0.00136 0.00072 0.00159
Br32 0.00183 0.00081 -0.00196
Br33 0.00093 0.00115 0.00014
Br34 -0.00071 0.00007 -0.00101
Br35 -0.00148 -0.00265 0.00474
Br36 -0.00002 -0.00026 -0.00015
Sn1 -0.00044 0.00028 0.00071
Sn2 -0.00045 -0.00127 0.00018
Pb1 -0.00028 -0.00094 -0.00033

Br28 moved by -0.00632 -0.01360 0.00000; energy -139556.102587
Ti1 -0.00235 0.00125 -0.00039
Ti2 -0.00043 -0.00148 -0.00063
Ti3 0.04276 -0.08006 0.00161
Ti4 -0.00088 0.00040 -0.00107
Ti5 0.00001 0.00006 0.00078
Ti6 0.00032 0.00023 0.00043
Br1 -0.00053 0.00027 -0.00169
Br2 0.00006 -0.00049 0.00009
Br3 -0.00373 -0.00019 0.00172
Br4 -0.00050 0.00050 0.00028
Br5 0.00216 0.00302 0.00570
Br6 0.00137 -0.00161 -0.00015
Br7 -0.00032 -0.00003 -0.00011
Br8 -0.00048 0.00049 0.00004
Br9 -0.00116 -0.00216 0.00035
Br10 -0.00042 -0.00071 -0.00011
Br11 -0.00013 -0.00106 -0.00181
Br12 0.00070 -0.00081 0.00007
Br13 0.00011 -0.00060 0.00065
Br14 0.00040 0.00027 0.00016
Br15 -0.00001 -0.00046 -0.00033
Br16 0.00215 0.00133 -0.00051
Br17 -0.00029 -0.00015 0.00014
Br18 0.00156 -0.00744 0.00005
Br19 0.00117 -0.00068 -0.00079
Br20 -0.00056 0.00040 0.00048
Br21 -0.00059 -0.00022 0.00090
Br22 0.00090 -0.00042 0.00262
Br23 -0.00104 -0.00035 0.00149
Br24 0.00224 -0.00151 0.00002
Br25 0.00139 -0.00073 0.00128
Br26 -0.00038 -0.00060 -0.00027
Br27 0.00005 0.00031 -0.00032
Br28 -0.04535 0.08800 -0.00126
Br29 -0.00108 -0.00038 -0.00252
Br30 -0.00066 -0.00041 -0.00051
Br31 -0.00142 0.00037 0.00210
Br32 0.00191 -0.00275 -0.00185
Br33 0.00099 0.00122 0.00010
Br34 -0.00029 0.00007 -0.00046
Br35 0.00304 0.00250 -0.00574
Br36 0.00013 -0.00018 -0.00030
Sn1 -0.00028 0.00192 -0.00041
Sn2 -0.00054 0.00206 -0.00065
Pb1 0.00000 0.00080 0.00081

Br28 moved by 0.00632 0.00014 0.01360; energy -139556.102827
Ti1 -0.00129 0.00083 -0.00099
Ti2 -0.00041 -0.00129 -0.00071
Ti3 0.03230 -0.03547 0.01424
Ti4 -0.00089 0.00082 -0.00143
Ti5 0.00044 -0.00025 0.00064
Ti6 0.00053 0.00047 0.00055
Br1 -0.00053 0.00030 -0.00170
Br2 -0.00029 -0.00062 0.00013
Br3 -0.00247 0.00139 0.00045
Br4 -0.00071 0.00070 0.00020
Br5 0.00393 -0.00457 0.00090
Br6 0.00129 -0.00149 -0.00019
Br7 -0.00047 -0.00002 -0.00002
Br8 -0.00051 0.00049 0.00007
Br9 -0.00117 -0.00200 0.00034
Br10 -0.00043 -0.00070 -0.00009
Br11 0.00086 -0.00011 -0.00003
Br12 0.00042 -0.00048 0.00008
Br13 0.00234 0.00088 0.00244
Br14 0.00043 0.00040 0.00013
Br15 -0.00004 -0.00045 -0.00034
Br16 0.00216 0.00153 -0.00043
Br17 -0.00010 -0.00014 0.00043
Br18 -0.00375 -0.00134 -0.00049
Br19 0.00149 -0.00113 0.00021
Br20 -0.00067 0.00048 0.00188
Br21 -0.00001 0.00024 0.00045
Br22 0.00087 -0.00032 0.00261
Br23 -0.00104 -0.00029 0.00152
Br24 0.00225 -0.00138 -0.00005
Br25 0.00089 -0.00034 0.00161
Br26 -0.00039 -0.00059 -0.00023
Br27 0.00010 0.00029 -0.00022
Br28 -0.03556 0.03837 -0.01575
Br29 -0.00105 -0.00026 -0.00234
Br30 -0.00020 0.00006 0.00148
Br31 -0.00146 0.00042 0.00196
Br32 0.00175 -0.00113 -0.00168
Br33 0.00090 0.00106 0.00009
Br34 -0.00037 0.00003 -0.00057
Br35 0.00104 0.00322 -0.00442
Br36 0.00029 -0.00046 -0.00030
Sn1 -0.00034 0.00156 -0.00019
Sn2 -0.00016 0.00110 -0.00075
Pb1 0.00001 0.00018 0.00051

Br28 moved by -0.00632 -0.00014 -0.01360; energy -139556.102831
Ti1 0.00001 0.00103 0.00000
Ti2 -0.00145 -0.00080 0.00029
Ti3 -0.03222 0.03568 -0.01285
Ti4 0.00008 0.00052 0.00012
Ti5 -0.00001 -0.00034 -0.00069
Ti6 0.00127 0.00097 0.00089
Br1 -0.00062 0.00038 -0.00187
Br2 -0.00054 -0.00120 0.00008
Br3 -0.00122 0.00235 -0.00026
Br4 -0.00067 0.00080 0.00033
Br5 -0.00398 0.00525 -0.00023
Br6 0.00138 -0.00121 0.00016
Br7 -0.00001 -0.00006 -0.00039
Br8 -0.00069 0.00054 0.00021
Br9 -0.00094 -0.00158 0.00017
Br10 -0.00064 -0.00066 -0.00050
Br11 -0.00016 -0.00094 -0.00110
Br12 0.00012 -0.00010 0.00007
Br13 -0.00071 -0.00036 -0.00045
Br14 0.00054 0.00068 0.00009
Br15 0.00011 -0.00041 -0.00047
Br16 0.00220 0.00170 -0.00036
Br17 -0.00008 -0.00015 0.00050
Br18 0.00388 0.00094 0.00029
Br19 -0.00078 0.00047 -0.00094
Br20 0.00049 0.00030 -0.00147
Br21 0.00017 0.00004 -0.00004
Br22 0.00084 -0.00029 0.00252
Br23 -0.00103 -0.00028 0.00154
Br24 0.00216 -0.00112 -0.00014
Br25 0.00039 -0.00038 0.00030
Br26 -0.00076 -0.00102 -0.00025
Br27 0.00050 -0.00040 -0.00016
Br28 0.03413 -0.03756 0.01577
Br29 -0.00097 -0.00014 -0.00210
Br30 -0.00068 -0.00066 -0.00191
Br31 -0.00132 0.00067 0.00174
Br32 0.00199 -0.00073 -0.00213
Br33 0.00102 0.00130 0.00015
Br34 -0.00062 0.00011 -0.00089
Br35 0.00049 -0.00334 0.00337
Br36 -0.00017 0.00001 -0.00014
Sn1 -0.00039 0.00064 0.00049
Sn2 -0.00082 -0.00031 0.00027
Pb1 -0.00028 -0.00033 -0.00002

Br29 moved by 0.01500 0.00000 0.00000; energy -139556.102586
Ti1 0.00033 0.00131 -0.00105
Ti2 -0.00098 -0.00111 -0.00035
Ti3 0.00105 -0.00031 -0.00023
Ti4 -0.00156 -0.00063 -0.00042
Ti5 0.00033 -0.00047 -0.00025
Ti6 0.00092 0.00081 0.00039
Br1 -0.00052 0.00032 -0.00100
Br2 -0.00050 -0.00098 0.00013
Br3 -0.00157 0.00172 0.00012
Br4 -0.00078 0.00081 0.00028
Br5 0.00003 0.00032 0.00038
Br6 0.00291 -0.00218 0.00292
Br7 0.00058 -0.00023 -0.00074
Br8 -0.00080 0.00053 0.00029
Br9 -0.00098 -0.00158 0.00045
Br10 -0.00045 -0.00069 -0.00018
Br11 0.00029 -0.00050 -0.00049
Br12 0.00124 0.00135 -0.00103
Br13 0.00105 0.00017 0.00129
Br14 0.00025 0.00043 0.00030
Br15 0.00010 -0.00055 -0.00035
Br16 0.00389 0.00276 0.00256
Br17 -0.00008 -0.00012 0.00056
Br18 0.00112 -0.00197 -0.00129
Br19 0.00014 -0.00035 -0.00018
Br20 -0.00013 0.00025 0.00019
Br21 0.00009 0.00017 0.00019
Br22 0.00374 -0.00226 0.00140
Br23 -0.00105 -0.00033 -0.00024
Br24 0.00195 -0.00113 0.00012
Br25 0.00063 -0.00040 0.00098
Br26 0.00126 0.00123 -0.00092
Br27 0.00024 -0.00005 -0.00017
Br28 -0.00075 0.00052 0.00024
Br29 -0.06005 -0.00094 -0.06485
Br30 -0.00040 -0.00025 -0.00015
Br31 -0.00287 0.00058 0.00262
Br32 0.00312 -0.00166 -0.00053
Br33 0.00115 0.00139 0.00011
Br34 0.00020 0.00048 -0.00017
Br35 0.00046 0.00012 -0.00023
Br36 -0.00025 0.00010 -0.00025
Sn1 0.00086 0.00106 -0.00146
Sn2 -0.00205 0.00055 -0.00174
Pb1 0.04785 0.00171 0.06273

Br29 moved by -0.01500 0.00000 0.00000; energy -139556.102621
Ti1 -0.00158 0.00057 0.00005
Ti2 -0.00091 -0.00098 -0.00006
Ti3 -0.00128 0.00062 0.00115
Ti4 0.00076 0.00198 -0.00087
Ti5 0.00011 -0.00010 0.00023
Ti6 0.00089 0.00063 0.00105
Br1 -0.00062 0.00036 -0.00257
Br2 -0.00034 -0.00086 0.00008
Br3 -0.00210 0.00202 0.00007
Br4 -0.00059 0.00068 0.00025
Br5 0.00005 0.00022 0.00032
Br6 -0.00016 -0.00060 -0.00288
Br7 -0.00105 0.00015 0.00033
Br8 -0.00040 0.00050 -0.00001
Br9 -0.00113 -0.00199 0.00006
Br10 -0.00062 -0.00068 -0.00042
Br11 0.00044 -0.00053 -0.00062
Br12 -0.00067 -0.00189 0.00115
Br13 0.00051 0.00032 0.00064
Br14 0.00073 0.00065 -0.00008
Br15 -0.00003 -0.00031 -0.00047
Br16 0.00054 0.00056 -0.00329
Br17 -0.00010 -0.00017 0.00037
Br18 -0.00092 0.00158 0.00106
Br19 0.00052 -0.00028 -0.00057
Br20 -0.00004 0.00053 0.00013
Br21 0.00007 0.00011 0.00021
Br22 -0.00209 0.00172 0.00378
Br23 -0.00104 -0.00023 0.00331
Br24 0.00246 -0.00137 -0.00031
Br25 0.00065 -0.00031 0.00094
Br26 -0.00246 -0.00289 0.00047
Br27 0.00036 -0.00007 -0.00022
Br28 -0.00047 0.00024 0.00019
Br29 0.05720 0.00047 0.05788
Br30 -0.00049 -0.00035 -0.00020
Br31 0.00008 0.00051 0.00110
Br32 0.00059 -0.00018 -0.00333
Br33 0.00077 0.00097 0.00014
Br34 -0.00122 -0.00037 -0.00132
Br35 0.00106 -0.00021 -0.00078
Br36 0.00037 -0.00055 -0.00019
Sn1 -0.00159 0.00113 0.00174
Sn2 0.00105 0.00022 0.00132
Pb1 -0.04734 -0.00182 -0.05985

Br29 moved by 0.00632 0.01360 0.00000; energy -139556.102859
Ti1 -0.00012 0.00125 -0.00003
Ti2 -0.00113 -0.00162 -0.00004
Ti3 0.00032 0.00022 -0.00056
Ti4 -0.00072 -0.00052 -0.00085
Ti5 0.00028 -0.00055 -0.00044
Ti6 0.00132 0.00065 0.00140
Br1 -0.00056 0.00046 -0.00143
Br2 -0.00024 -0.00066 0.00009
Br3 -0.00145 0.00164 -0.00019
Br4 -0.00078 0.00083 0.00030
Br5 0.00028 0.00025 0.00066
Br6 -0.00032 -0.00142 -0.00065
Br7 -0.00007 -0.00001 -0.00042
Br8 -0.00052 0.00052 0.00003
Br9 -0.00083 -0.00164 0.00014
Br10 -0.00050 -0.00067 -0.00027
Br11 0.00028 -0.00053 -0.00039
Br12 0.00153 0.00154 -0.00112
Br13 0.00095 0.00025 0.00125
Br14 0.00042 0.00044 0.00014
Br15 -0.00005 -0.00033 -0.00035
Br16 0.00557 0.00289 0.00302
Br17 -0.00001 -0.00015 0.00061
Br18 -0.00041 0.00022 0.00014
Br19 0.00083 0.00203 -0.00105
Br20 0.00002 0.00032 0.00005
Br21 -0.00005 0.00001 0.00017
Br22 0.00032 -0.00025 0.00260
Br23 -0.00107 -0.00134 0.00085
Br24 0.00202 -0.00126 0.00008
Br25 0.00039 -0.00044 0.00071
Br26 0.00118 0.00104 -0.00104
Br27 0.00016 0.00011 -0.00015
Br28 -0.00085 0.00071 0.00025
Br29 -0.02632 -0.01423 -0.03020
Br30 -0.00037 -0.00018 -0.00015
Br31 -0.00203 0.00031 0.00219
Br32 0.00281 -0.00123 -0.00253
Br33 0.00127 0.00164 0.00010
Br34 -0.00039 0.00054 -0.00103
Br35 0.00004 0.00242 0.00042
Br36 -0.00036 0.00020 -0.00022
Sn1 0.00018 0.00122 -0.00060
Sn2 -0.00206 0.00070 0.00111
Pb1 0.02102 0.00463 0.02738

Br29 moved by -0.00632 -0.01360 0.00000; energy -139556.102875
Ti1 -0.00112 0.00065 -0.00098
Ti2 -0.00075 -0.00047 -0.00037
Ti3 -0.00055 0.00010 0.00150
Ti4 -0.00007 0.00187 -0.00044
Ti5 0.00016 -0.00002 0.00043
Ti6 0.00046 0.00078 0.00002
Br1 -0.00059 0.00023 -0.00215
Br2 -0.00059 -0.00117 0.00012
Br3 -0.00223 0.00210 0.00039
Br4 -0.00059 0.00066 0.00023
Br5 -0.00022 0.00029 0.00003
Br6 0.00299 -0.00128 0.00061
Br7 -0.00041 -0.00007 0.00001
Br8 -0.00069 0.00051 0.00026
Br9 -0.00128 -0.00194 0.00037
Br10 -0.00057 -0.00070 -0.00034
Br11 0.00045 -0.00050 -0.00073
Br12 -0.00094 -0.00207 0.00123
Br13 0.00061 0.00024 0.00069
Br14 0.00056 0.00064 0.00008
Br15 0.00012 -0.00054 -0.00047
Br16 -0.00112 0.00040 -0.00376
Br17 -0.00018 -0.00014 0.00030
Br18 0.00057 -0.00056 -0.00032
Br19 -0.00015 -0.00253 0.00029
Br20 -0.00019 0.00046 0.00027
Br21 0.00022 0.00027 0.00023
Br22 0.00140 -0.00037 0.00253
Br23 -0.00102 0.00077 0.00220
Br24 0.00239 -0.00123 -0.00027
Br25 0.00089 -0.00027 0.00120
Br26 -0.00240 -0.00271 0.00060
Br27 0.00044 -0.00023 -0.00023
Br28 -0.00036 0.00005 0.00018
Br29 0.02437 0.01410 0.02578
Br30 -0.00052 -0.00043 -0.00019
Br31 -0.00074 0.00078 0.00151
Br32 0.00093 -0.00062 -0.00128
Br33 0.00065 0.00073 0.00014
Br34 -0.00062 -0.00041 -0.00044
Br35 0.00151 -0.00264 -0.00145
Br36 0.00048 -0.00065 -0.00022
Sn1 -0.00092 0.00097 0.00091
Sn2 0.00108 0.00006 -0.00159
Pb1 -0.02147 -0.00514 -0.02692

Br29 moved by 0.00632 0.00014 0.01360; energy -139556.101902
Ti1 -0.00052 0.00238 -0.00123
Ti2 -0.00136 -0.00105 -0.00029
Ti3 0.00009 -0.00131 -0.00044
Ti4 -0.00159 -0.00019 0.00008
Ti5 0.00037 -0.00092 -0.00088
Ti6 0.00026 0.00163 -0.00098
Br1 -0.00054 0.00032 -0.00095
Br2 -0.00069 -0.00133 0.00012
Br3 -0.00148 0.00172 -0.00015
Br4 -0.00088 0.00103 0.00028
Br5 0.00031 0.00028 0.00080
Br6 0.00292 -0.00119 0.00185
Br7 0.00068 -0.00028 -0.00079
Br8 -0.00110 0.00053 0.00073
Br9 -0.00081 -0.00165 0.00033
Br10 -0.00037 -0.00068 -0.00006
Br11 0.00011 -0.00049 -0.00015
Br12 -0.00003 -0.00113 0.00029
Br13 0.00092 0.00015 0.00100
Br14 0.00002 0.00048 0.00036
Br15 0.00053 -0.00114 -0.00001
Br16 0.00393 0.00178 0.00168
Br17 0.00009 -0.00009 0.00078
Br18 -0.00026 0.00068 0.00008
Br19 0.00011 -0.00050 -0.00033
Br20 -0.00003 0.00028 0.00004
Br21 0.00005 0.00009 0.00024
Br22 0.00073 -0.00042 0.00250
Br23 0.00078 -0.00021 0.00513
Br24 0.00170 -0.00117 0.00017
Br25 0.00089 -0.00036 0.00134
Br26 -0.00036 -0.00027 0.00016
Br27 0.00040 -0.00015 -0.00019
Br28 -0.00091 0.00085 0.00021
Br29 -0.08401 -0.00286 -0.12777
Br30 -0.00032 -0.00014 -0.00013
Br31 -0.00254 0.00057 0.00380
Br32 0.00431 -0.00246 -0.00042
Br33 0.00121 0.00151 0.00012
Br34 0.00091 0.00044 0.00086
Br35 0.00041 0.00032 -0.00038
Br36 -0.00003 -0.00015 -0.00027
Sn1 0.00096 0.00107 -0.00130
Sn2 -0.00300 0.00136 0.00029
Pb1 0.07812 0.00268 0.11345

Br29 moved by -0.00632 -0.00014 -0.01360; energy -139556.102018
Ti1 -0.00073 -0.00051 0.00022
Ti2 -0.00053 -0.00104 -0.00012
Ti3 -0.00031 0.00164 0.00135
Ti4 0.00076 0.00150 -0.00137
Ti5 0.00007 0.00034 0.00086
Ti6 0.00154 -0.00018 0.00240
Br1 -0.00061 0.00037 -0.00263
Br2 -0.00015 -0.00051 0.00009
Br3 -0.00219 0.00202 0.00034
Br4 -0.00049 0.00046 0.00025
Br5 -0.00023 0.00026 -0.00010
Br6 -0.00011 -0.00161 -0.00180
Br7 -0.00114 0.00020 0.00037
Br8 -0.00010 0.00050 -0.00045
Br9 -0.00129 -0.00192 0.00018
Br10 -0.00070 -0.00069 -0.00054
Br11 0.00061 -0.00054 -0.00096
Br12 0.00056 0.00054 -0.00013
Br13 0.00066 0.00034 0.00095
Br14 0.00096 0.00061 -0.00014
Br15 -0.00046 0.00027 -0.00081
Br16 0.00056 0.00155 -0.00240
Br17 -0.00028 -0.00020 0.00014
Br18 0.00041 -0.00101 -0.00026
Br19 0.00054 -0.00013 -0.00040
Br20 -0.00013 0.00051 0.00028
Br21 0.00011 0.00018 0.00016
Br22 0.00101 -0.00021 0.00262
Br23 -0.00288 -0.00036 -0.00182
Br24 0.00270 -0.00133 -0.00036
Br25 0.00040 -0.00035 0.00058
Br26 -0.00077 -0.00133 -0.00064
Br27 0.00021 0.00003 -0.00019
Br28 -0.00031 -0.00009 0.00022
Br29 0.07671 0.00229 0.11631
Br30 -0.00056 -0.00046 -0.00022
Br31 -0.00023 0.00053 -0.00017
Br32 -0.00063 0.00066 -0.00344
Br33 0.00071 0.00085 0.00012
Br34 -0.00194 -0.00033 -0.00235
Br35 0.00110 -0.00042 -0.00061
Br36 0.00014 -0.00029 -0.00018
Sn1 -0.00169 0.00112 0.00157
Sn2 0.00196 -0.00060 -0.00077
Pb1 -0.07325 -0.00267 -0.10618

Br30 moved by 0.01500 0.00000 0.00000; energy -139556.102462
Ti1 -0.00152 0.00100 -0.00149
Ti2 -0.00243 -0.00128 -0.00051
Ti3 0.00062 -0.00076 -0.00038
Ti4 0.00024 -0.00006 0.00015
Ti5 0.06973 0.07947 0.00120
Ti6 0.00074 -0.00071 0.00105
Br1 -0.00087 0.00066 -0.00181
Br2 -0.00014 -0.00070 -0.00002
Br3 -0.00179 0.00184 -0.00002
Br4 -0.00916 0.00306 -0.00008
Br5 0.00085 -0.00054 -0.00050
Br6 0.00126 -0.00109 0.00003
Br7 0.00054 -0.00081 0.00061
Br8 -0.00047 0.00056 -0.00007
Br9 -0.00094 -0.00166 0.00026
Br10 -0.00018 -0.00067 0.00037
Br11 0.00515 0.00155 -0.00515
Br12 0.00068 -0.00075 0.00006
Br13 0.00058 0.00027 0.00073
Br14 0.00054 0.00131 0.00008
Br15 -0.00041 0.00015 -0.00039
Br16 0.00218 0.00194 -0.00013
Br17 0.00439 0.00164 0.00528
Br18 0.00024 0.00013 -0.00006
Br19 0.00006 -0.00033 -0.00011
Br20 0.00030 0.00035 -0.00027
Br21 0.00095 0.00116 0.00037
Br22 0.00088 -0.00043 0.00255
Br23 -0.00114 -0.00005 0.00177
Br24 0.00128 -0.00068 -0.00010
Br25 0.00225 -0.00087 0.00262
Br26 -0.00045 -0.00057 -0.00029
Br27 0.00160 -0.00015 -0.00088
Br28 -0.00101 0.00081 0.00066
Br29 -0.00097 -0.00014 -0.00211
Br30 -0.07691 -0.08332 -0.00028
Br31 -0.00170 0.00087 0.00184
Br32 0.00202 -0.00084 -0.00202
Br33 0.00327 0.00088 -0.00121
Br34 -0.00049 0.00011 -0.00075
Br35 0.00053 -0.00006 -0.00022
Br36 -0.00027 0.00010 -0.00061
Sn1 0.00078 -0.00076 0.00020
Sn2 -0.00081 0.00031 0.00004
Pb1 0.00001 -0.00094 -0.00043

Br30 moved by -0.01500 0.00000 0.00000; energy -139556.102470
Ti1 0.00025 0.00085 0.00048
Ti2 0.00053 -0.00082 0.00010
Ti3 -0.00081 0.00109 0.00135
Ti4 -0.00102 0.00140 -0.00149
Ti5 -0.07047 -0.08326 -0.00125
Ti6 0.00105 0.00213 0.00039
Br1 -0.00028 0.00002 -0.00176
Br2 -0.00068 -0.00112 0.00023
Br3 -0.00188 0.00190 0.00021
Br4 0.00788 -0.00155 0.00061
Br5 -0.00082 0.00109 0.00118
Br6 0.00142 -0.00160 -0.00006
Br7 -0.00105 0.00074 -0.00101
Br8 -0.00073 0.00048 0.00035
Br9 -0.00116 -0.00192 0.00025
Br10 -0.00088 -0.00070 -0.00096
Br11 -0.00448 -0.00265 0.00406
Br12 -0.00015 0.00017 0.00010
Br13 0.00100 0.00022 0.00122
Br14 0.00043 -0.00022 0.00014
Br15 0.00048 -0.00101 -0.00043
Br16 0.00218 0.00130 -0.00066
Br17 -0.00462 -0.00199 -0.00438
Br18 -0.00010 -0.00050 -0.00014
Br19 0.00059 -0.00028 -0.00063
Br20 -0.00045 0.00043 0.00058
Br21 -0.00076 -0.00085 0.00005
Br22 0.00083 -0.00018 0.00258
Br23 -0.00093 -0.00052 0.00129
Br24 0.00312 -0.00182 -0.00009
Br25 -0.00092 0.00013 -0.00065
Br26 -0.00072 -0.00106 -0.00019
Br27 -0.00095 0.00005 0.00046
Br28 -0.00021 -0.00005 -0.00024
Br29 -0.00105 -0.00026 -0.00234
Br30 0.07707 0.08607 0.00000
Br31 -0.00109 0.00023 0.00185
Br32 0.00172 -0.00102 -0.00179
Br33 -0.00128 0.00146 0.00139
Br34 -0.00049 0.00002 -0.00071
Br35 0.00100 -0.00006 -0.00081
Br36 0.00038 -0.00054 0.00018
Sn1 -0.00149 0.00295 0.00010
Sn2 -0.00018 0.00046 -0.00050
Pb1 -0.00029 0.00079 0.00091

Br30 moved by 0.00632 0.01360 0.00000; energy -139556.101610
Ti1 -0.00195 0.00128 -0.00177
Ti2 -0.00397 -0.00024 -0.00007
Ti3 0.00011 -0.00093 -0.00112
Ti4 -0.00028 -0.00014 0.00097
Ti5 0.09959 0.14749 0.00157
Ti6 0.00050 -0.00207 0.00140
Br1 -0.00096 0.00076 -0.00181
Br2 -0.00008 -0.00076 -0.00008
Br3 -0.00175 0.00183 -0.00015
Br4 -0.00677 0.01022 0.00005
Br5 -0.00037 0.00069 0.00173
Br6 0.00124 -0.00085 0.00011
Br7 -0.00064 0.00035 -0.00156
Br8 -0.00029 0.00060 -0.00030
Br9 -0.00085 -0.00155 0.00026
Br10 0.00024 -0.00066 0.00062
Br11 0.00693 -0.00122 -0.00991
Br12 0.00085 -0.00093 0.00003
Br13 0.00040 0.00026 0.00043
Br14 0.00057 0.00174 0.00007
Br15 -0.00079 0.00069 -0.00042
Br16 0.00221 0.00219 -0.00001
Br17 0.00611 -0.00093 0.01023
Br18 0.00045 0.00043 -0.00008
Br19 0.00003 -0.00035 -0.00008
Br20 0.00058 0.00028 -0.00053
Br21 0.00144 0.00193 0.00028
Br22 0.00090 -0.00047 0.00253
Br23 -0.00118 0.00012 0.00201
Br24 0.00079 0.00041 -0.00011
Br25 0.00134 0.00003 0.00204
Br26 -0.00026 -0.00032 -0.00028
Br27 0.00238 -0.00064 -0.00110
Br28 -0.00116 0.00084 0.00093
Br29 -0.00095 -0.00007 -0.00203
Br30 -0.10611 -0.15878 -0.00131
Br31 -0.00180 0.00097 0.00183
Br32 0.00217 -0.00083 -0.00207
Br33 0.00161 0.00163 -0.00037
Br34 -0.00050 0.00016 -0.00077
Br35 0.00034 -0.00009 0.00009
Br36 -0.00035 0.00004 -0.00080
Sn1 0.00124 -0.00157 0.00023
Sn2 -0.00112 0.00020 0.00028
Pb1 0.00009 -0.00175 -0.00097

Br30 moved by -0.00632 -0.01360 0.00000; energy -139556.101565
Ti1 0.00072 0.00059 0.00081
Ti2 0.00210 -0.00177 -0.00034
Ti3 -0.00033 0.00128 0.00205
Ti4 -0.00052 0.00150 -0.00226
Ti5 -0.10637 -0.15781 -0.00173
Ti6 0.00128 0.00350 0.00004
Br1 -0.00019 -0.00007 -0.00177
Br2 -0.00076 -0.00108 0.00029
Br3 -0.00192 0.00191 0.00035
Br4 0.00551 -0.00888 0.00049
Br5 0.00044 -0.00016 -0.00105
Br6 0.00143 -0.00185 -0.00014
Br7 0.00016 -0.00045 0.00116
Br8 -0.00090 0.00043 0.00057
Br9 -0.00126 -0.00202 0.00025
Br10 -0.00131 -0.00071 -0.00122
Br11 -0.00627 0.00026 0.00895
Br12 -0.00032 0.00037 0.00013
Br13 0.00117 0.00023 0.00152
Br14 0.00040 -0.00064 0.00015
Br15 0.00086 -0.00156 -0.00040
Br16 0.00215 0.00105 -0.00079
Br17 -0.00636 0.00072 -0.00947
Br18 -0.00031 -0.00080 -0.00011
Br19 0.00064 -0.00027 -0.00068
Br20 -0.00075 0.00050 0.00086
Br21 -0.00124 -0.00162 0.00013
Br22 0.00080 -0.00013 0.00260
Br23 -0.00089 -0.00069 0.00105
Br24 0.00359 -0.00286 -0.00008
Br25 -0.00008 -0.00074 -0.00017
Br26 -0.00090 -0.00132 -0.00020
Br27 -0.00170 0.00051 0.00067
Br28 -0.00005 -0.00011 -0.00051
Br29 -0.00107 -0.00033 -0.00241
Br30 0.11241 0.16784 0.00111
Br31 -0.00099 0.00012 0.00187
Br32 0.00157 -0.00103 -0.00174
Br33 0.00025 0.00070 0.00063
Br34 -0.00048 -0.00002 -0.00068
Br35 0.00119 -0.00003 -0.00111
Br36 0.00048 -0.00051 0.00037
Sn1 -0.00194 0.00376 0.00007
Sn2 0.00013 0.00057 -0.00074
Pb1 -0.00037 0.00159 0.00146

Br30 moved by 0.00632 0.00014 0.01360; energy -139556.102818
Ti1 -0.00115 0.00081 -0.00125
Ti2 -0.00204 -0.00047 -0.00023
Ti3 0.00013 -0.00038 0.00058
Ti4 -0.00006 0.00054 0.00010
Ti5 0.03182 0.03645 0.01317
Ti6 0.00096 0.00029 0.00089
Br1 -0.00074 0.00047 -0.00182
Br2 -0.00018 -0.00070 0.00003
Br3 -0.00180 0.00186 0.00002
Br4 -0.00462 0.00182 -0.00013
Br5 -0.00036 0.00049 0.00077
Br6 0.00128 -0.00121 -0.00001
Br7 0.00080 -0.00091 0.00089
Br8 -0.00056 0.00053 0.00008
Br9 -0.00102 -0.00174 0.00027
Br10 -0.00036 -0.00068 0.00003
Br11 0.00072 -0.00379 -0.00447
Br12 0.00047 -0.00053 0.00008
Br13 0.00076 0.00025 0.00095
Br14 0.00051 0.00088 0.00014
Br15 -0.00011 -0.00021 -0.00041
Br16 0.00223 0.00175 -0.00033
Br17 0.00352 0.00452 0.00091
Br18 0.00023 0.00003 -0.00012
Br19 0.00011 -0.00031 -0.00019
Br20 0.00005 0.00036 -0.00002
Br21 0.00062 0.00061 0.00050
Br22 0.00086 -0.00038 0.00260
Br23 -0.00111 -0.00014 0.00164
Br24 0.00179 -0.00100 -0.00015
Br25 0.00219 -0.00099 0.00243
Br26 -0.00060 -0.00076 -0.00031
Br27 0.00063 -0.00057 -0.00014
Br28 -0.00112 0.00106 0.00230
Br29 -0.00097 -0.00016 -0.00213
Br30 -0.03386 -0.03846 -0.01674
Br31 -0.00151 0.00070 0.00182
Br32 0.00190 -0.00082 -0.00195
Br33 0.00079 0.00114 0.00012
Br34 -0.00054 0.00009 -0.00079
Br35 0.00059 -0.00005 -0.00030
Br36 0.00026 -0.00051 0.00128
Sn1 0.00017 0.00027 0.00025
Sn2 -0.00060 0.00038 -0.00027
Pb1 -0.00011 -0.00055 -0.00011

Br30 moved by -0.00632 -0.00014 -0.01360; energy -139556.102831
Ti1 -0.00012 0.00105 0.00024
Ti2 0.00014 -0.00160 -0.00017
Ti3 -0.00034 0.00070 0.00035
Ti4 -0.00075 0.00083 -0.00143
Ti5 -0.03108 -0.03688 -0.01272
Ti6 0.00083 0.00113 0.00056
Br1 -0.00041 0.00021 -0.00175
Br2 -0.00065 -0.00113 0.00018
Br3 -0.00187 0.00188 0.00017
Br4 0.00322 -0.00029 0.00064
Br5 0.00043 0.00004 -0.00009
Br6 0.00139 -0.00148 -0.00002
Br7 -0.00132 0.00086 -0.00133
Br8 -0.00064 0.00050 0.00020
Br9 -0.00109 -0.00184 0.00024
Br10 -0.00071 -0.00068 -0.00062
Br11 0.00000 0.00277 0.00332
Br12 0.00007 -0.00005 0.00007
Br13 0.00082 0.00024 0.00101
Br14 0.00047 0.00021 0.00007
Br15 0.00018 -0.00065 -0.00041
Br16 0.00214 0.00149 -0.00046
Br17 -0.00382 -0.00495 0.00000
Br18 -0.00008 -0.00038 -0.00007
Br19 0.00054 -0.00030 -0.00055
Br20 -0.00021 0.00042 0.00034
Br21 -0.00043 -0.00030 -0.00008
Br22 0.00084 -0.00023 0.00253
Br23 -0.00097 -0.00042 0.00142
Br24 0.00261 -0.00150 -0.00003
Br25 -0.00084 0.00025 -0.00048
Br26 -0.00056 -0.00087 -0.00017
Br27 -0.00002 0.00044 -0.00025
Br28 -0.00012 -0.00029 -0.00177
Br29 -0.00105 -0.00024 -0.00231
Br30 0.03280 0.03777 0.01595
Br31 -0.00128 0.00040 0.00187
Br32 0.00185 -0.00104 -0.00186
Br33 0.00112 0.00122 0.00013
Br34 -0.00045 0.00005 -0.00067
Br35 0.00092 -0.00006 -0.00070
Br36 -0.00014 0.00006 -0.00179
Sn1 -0.00088 0.00190 0.00005
Sn2 -0.00039 0.00039 -0.00019
Pb1 -0.00017 0.00039 0.00059

Br31 moved by 0.01500 0.00000 0.00000; energy -139556.102489
Ti1 0.00038 0.00140 0.00023
Ti2 -0.00103 -0.00104 -0.00006
Ti3 0.00077 -0.00027 0.00104
Ti4 -0.00025 0.00095 -0.00023
Ti5 -0.00085 0.00092 -0.00015
Ti6 -0.00006 0.00109 0.00191
Br1 -0.00186 0.00041 -0.00086
Br2 -0.00055 -0.00104 0.00008
Br3 -0.00172 0.00176 -0.00003
Br4 0.00115 -0.00122 0.00094
Br5 -0.00019 0.00043 0.00014
Br6 0.00119 -0.00135 -0.00023
Br7 -0.00020 -0.00007 -0.00037
Br8 0.00207 0.00204 0.00020
Br9 -0.00104 -0.00173 0.00011
Br10 -0.00056 -0.00059 -0.00030
Br11 0.00063 -0.00042 -0.00085
Br12 0.00122 0.00135 0.00121
Br13 0.00066 0.00024 0.00080
Br14 0.00446 0.00375 -0.00440
Br15 0.00026 -0.00098 -0.00044
Br16 0.00201 0.00162 -0.00062
Br17 0.00057 -0.00001 0.00095
Br18 0.00098 -0.00165 0.00096
Br19 0.00036 -0.00035 -0.00046
Br20 0.00002 0.00040 0.00002
Br21 0.00042 0.00054 0.00021
Br22 0.00064 -0.00030 0.00242
Br23 -0.00108 -0.00027 0.00076
Br24 0.00610 -0.00468 -0.00444
Br25 0.00031 -0.00063 0.00067
Br26 -0.00070 -0.00093 -0.00028
Br27 0.00043 -0.00023 -0.00016
Br28 -0.00071 0.00046 0.00019
Br29 -0.00248 -0.00023 -0.00283
Br30 -0.00075 -0.00060 -0.00015
Br31 -0.07279 0.00101 0.07936
Br32 0.00238 -0.00107 -0.00258
Br33 0.00093 0.00121 0.00009
Br34 0.00050 0.00073 -0.00121
Br35 0.00077 -0.00001 -0.00056
Br36 0.00012 -0.00030 -0.00025
Sn1 0.05692 -0.00047 -0.07319
Sn2 -0.00038 0.00022 0.00044
Pb1 0.00092 -0.00009 0.00192

Br31 moved by -0.01500 0.00000 0.00000; energy -139556.102535
Ti1 -0.00165 0.00048 -0.00121
Ti2 -0.00085 -0.00104 -0.00034
Ti3 -0.00100 0.00057 -0.00010
Ti4 -0.00055 0.00039 -0.00106
Ti5 0.00129 -0.00149 0.00013
Ti6 0.00185 0.00034 -0.00048
Br1 0.00070 0.00027 -0.00268
Br2 -0.00029 -0.00079 0.00013
Br3 -0.00196 0.00199 0.00024
Br4 -0.00256 0.00275 -0.00044
Br5 0.00026 0.00013 0.00055
Br6 0.00150 -0.00135 0.00021
Br7 -0.00028 -0.00002 -0.00004
Br8 -0.00333 -0.00107 0.00004
Br9 -0.00107 -0.00185 0.00040
Br10 -0.00051 -0.00078 -0.00030
Br11 0.00008 -0.00061 -0.00026
Br12 -0.00064 -0.00189 -0.00102
Br13 0.00091 0.00025 0.00115
Br14 -0.00341 -0.00257 0.00453
Br15 -0.00019 0.00012 -0.00038
Br16 0.00236 0.00162 -0.00018
Br17 -0.00076 -0.00028 -0.00004
Br18 -0.00079 0.00127 -0.00112
Br19 0.00030 -0.00026 -0.00030
Br20 -0.00018 0.00038 0.00031
Br21 -0.00027 -0.00027 0.00020
Br22 0.00106 -0.00031 0.00271
Br23 -0.00100 -0.00029 0.00230
Br24 -0.00162 0.00210 0.00417
Br25 0.00097 -0.00010 0.00124
Br26 -0.00045 -0.00069 -0.00020
Br27 0.00017 0.00011 -0.00022
Br28 -0.00051 0.00030 0.00024
Br29 0.00047 -0.00017 -0.00165
Br30 -0.00013 0.00000 -0.00019
Br31 0.06899 0.00016 -0.07258
Br32 0.00133 -0.00078 -0.00120
Br33 0.00098 0.00115 0.00015
Br34 -0.00154 -0.00062 -0.00023
Br35 0.00076 -0.00010 -0.00046
Br36 0.00000 -0.00014 -0.00020
Sn1 -0.05664 0.00261 0.07053
Sn2 -0.00060 0.00056 -0.00092
Pb1 -0.00122 -0.00007 -0.00144

Br31 moved by 0.00632 0.01360 0.00000; energy -139556.102840
Ti1 -0.00014 0.00143 -0.00082
Ti2 -0.00083 -0.00158 0.00008
Ti3 0.00019 0.00020 0.00132
Ti4 -0.00034 0.00058 -0.00071
Ti5 -0.00044 -0.00040 -0.00036
Ti6 0.00143 0.00121 0.00275
Br1 -0.00106 -0.00119 -0.00132
Br2 -0.00028 -0.00070 0.00012
Br3 -0.00166 0.00174 -0.00004
Br4 -0.00089 0.00085 0.00004
Br5 -0.00063 0.00256 -0.00053
Br6 0.00126 -0.00141 -0.00017
Br7 -0.00028 -0.00008 -0.00020
Br8 0.00206 0.00182 0.00013
Br9 -0.00099 -0.00171 0.00017
Br10 -0.00066 -0.00065 -0.00042
Br11 0.00044 -0.00045 -0.00056
Br12 0.00152 0.00155 0.00130
Br13 0.00078 0.00024 0.00098
Br14 0.00592 0.00260 -0.00464
Br15 0.00005 -0.00061 -0.00047
Br16 0.00213 0.00154 -0.00042
Br17 0.00035 0.00001 0.00070
Br18 -0.00031 0.00025 -0.00036
Br19 0.00012 -0.00037 -0.00014
Br20 -0.00003 0.00041 0.00007
Br21 0.00006 0.00016 0.00009
Br22 0.00064 -0.00030 0.00243
Br23 -0.00103 -0.00005 0.00121
Br24 -0.00013 -0.00148 0.00114
Br25 0.00108 0.00191 0.00168
Br26 -0.00056 -0.00080 -0.00023
Br27 0.00015 0.00018 -0.00020
Br28 -0.00085 0.00068 0.00017
Br29 -0.00159 -0.00046 -0.00247
Br30 -0.00028 -0.00014 -0.00015
Br31 -0.03073 -0.01552 0.03219
Br32 0.00197 -0.00058 -0.00256
Br33 0.00107 0.00135 0.00014
Br34 -0.00039 0.00051 -0.00179
Br35 0.00098 -0.00009 -0.00075
Br36 0.00002 -0.00014 -0.00023
Sn1 0.02230 0.00663 -0.02891
Sn2 -0.00072 0.00026 0.00079
Pb1 0.00028 0.00006 0.00092

Br31 moved by -0.00632 -0.01360 0.00000; energy -139556.102840
Ti1 -0.00110 0.00047 -0.00014
Ti2 -0.00104 -0.00050 -0.00049
Ti3 -0.00042 0.00012 -0.00040
Ti4 -0.00046 0.00076 -0.00059
Ti5 0.00088 -0.00016 0.00035
Ti6 0.00035 0.00023 -0.00135
Br1 -0.00010 0.00187 -0.00222
Br2 -0.00056 -0.00113 0.00009
Br3 -0.00202 0.00200 0.00024
Br4 -0.00048 0.00063 0.00049
Br5 0.00072 -0.00213 0.00123
Br6 0.00142 -0.00129 0.00014
Br7 -0.00019 0.00000 -0.00021
Br8 -0.00335 -0.00083 0.00012
Br9 -0.00112 -0.00187 0.00034
Br10 -0.00041 -0.00071 -0.00018
Br11 0.00029 -0.00058 -0.00056
Br12 -0.00093 -0.00207 -0.00109
Br13 0.00079 0.00025 0.00097
Br14 -0.00484 -0.00146 0.00478
Br15 0.00002 -0.00025 -0.00035
Br16 0.00223 0.00170 -0.00037
Br17 -0.00054 -0.00030 0.00022
Br18 0.00047 -0.00060 0.00016
Br19 0.00055 -0.00025 -0.00061
Br20 -0.00014 0.00037 0.00026
Br21 0.00010 0.00011 0.00031
Br22 0.00106 -0.00031 0.00271
Br23 -0.00104 -0.00051 0.00185
Br24 0.00452 -0.00100 -0.00131
Br25 0.00020 -0.00251 0.00024
Br26 -0.00059 -0.00083 -0.00025
Br27 0.00045 -0.00030 -0.00018
Br28 -0.00036 0.00007 0.00026
Br29 -0.00041 0.00006 -0.00199
Br30 -0.00060 -0.00046 -0.00020
Br31 0.02819 0.01694 -0.02870
Br32 0.00175 -0.00129 -0.00124
Br33 0.00085 0.00100 0.00010
Br34 -0.00061 -0.00039 0.00036
Br35 0.00054 -0.00003 -0.00027
Br36 0.00010 -0.00030 -0.00022
Sn1 -0.02333 -0.00483 0.02939
Sn2 -0.00026 0.00052 -0.00126
Pb1 -0.00058 -0.00022 -0.00046

Br31 moved by 0.00632 0.00014 0.01360; energy -139556.102608
Ti1 0.00009 -0.00003 -0.00080
Ti2 -0.00055 -0.00086 -0.00016
Ti3 0.00055 0.00113 0.00018
Ti4 -0.00046 0.00010 -0.00135
Ti5 0.00044 -0.00011 0.00044
Ti6 0.00210 0.00134 0.00264
Br1 -0.00210 0.00035 0.00701
Br2 -0.00023 -0.00058 0.00009
Br3 -0.00197 0.00190 0.00036
Br4 0.00054 -0.00031 0.00119
Br5 0.00012 0.00007 0.00028
Br6 0.00158 -0.00132 0.00010
Br7 -0.00042 -0.00002 0.00004
Br8 0.00177 0.00170 0.00037
Br9 -0.00131 -0.00214 0.00080
Br10 -0.00064 -0.00070 -0.00046
Br11 0.00044 -0.00056 -0.00078
Br12 0.00143 0.00206 0.00128
Br13 0.00099 0.00026 0.00133
Br14 -0.00099 0.00034 -0.00060
Br15 -0.00022 -0.00035 -0.00039
Br16 0.00246 0.00160 -0.00030
Br17 -0.00026 -0.00019 0.00033
Br18 0.00117 -0.00232 0.00108
Br19 0.00006 -0.00033 0.00004
Br20 -0.00017 0.00039 0.00029
Br21 -0.00008 0.00002 0.00006
Br22 0.00094 -0.00044 0.00305
Br23 -0.00105 -0.00029 0.00183
Br24 0.00071 -0.00093 -0.00071
Br25 0.00078 -0.00010 0.00090
Br26 -0.00044 -0.00054 -0.00023
Br27 0.00026 0.00000 -0.00020
Br28 -0.00043 0.00006 0.00021
Br29 -0.00095 -0.00019 -0.00078
Br30 -0.00057 -0.00045 -0.00019
Br31 0.03676 -0.00095 -0.08222
Br32 0.00141 -0.00135 -0.00093
Br33 0.00077 0.00104 0.00010
Br34 -0.00182 -0.00048 -0.00107
Br35 0.00050 -0.00003 -0.00015
Br36 -0.00006 -0.00006 -0.00020
Sn1 -0.04066 0.00203 0.06958
Sn2 0.00008 0.00133 -0.00202
Pb1 -0.00060 -0.00008 -0.00005

Br31 moved by -0.00632 -0.00014 -0.01360; energy -139556.102573
Ti1 -0.00133 0.00187 -0.00017
Ti2 -0.00133 -0.00123 -0.00026
Ti3 -0.00075 -0.00078 0.00076
Ti4 -0.00035 0.00124 0.00005
Ti5 -0.00001 -0.00043 -0.00045
Ti6 -0.00031 0.00008 -0.00115
Br1 0.00096 0.00034 -0.01084
Br2 -0.00061 -0.00124 0.00012
Br3 -0.00171 0.00184 -0.00016
Br4 -0.00195 0.00182 -0.00068
Br5 -0.00006 0.00048 0.00039
Br6 0.00109 -0.00138 -0.00013
Br7 -0.00005 -0.00006 -0.00045
Br8 -0.00301 -0.00072 -0.00013
Br9 -0.00080 -0.00144 -0.00029
Br10 -0.00043 -0.00067 -0.00014
Br11 0.00029 -0.00047 -0.00034
Br12 -0.00084 -0.00256 -0.00109
Br13 0.00058 0.00023 0.00062
Br14 0.00196 0.00074 0.00085
Br15 0.00029 -0.00051 -0.00043
Br16 0.00190 0.00164 -0.00049
Br17 0.00007 -0.00010 0.00059
Br18 -0.00097 0.00190 -0.00123
Br19 0.00060 -0.00028 -0.00079
Br20 0.00000 0.00039 0.00004
Br21 0.00025 0.00026 0.00033
Br22 0.00077 -0.00016 0.00209
Br23 -0.00103 -0.00028 0.00124
Br24 0.00369 -0.00156 0.00055
Br25 0.00049 -0.00062 0.00099
Br26 -0.00071 -0.00109 -0.00025
Br27 0.00035 -0.00012 -0.00019
Br28 -0.00079 0.00069 0.00022
Br29 -0.00109 -0.00021 -0.00361
Br30 -0.00031 -0.00016 -0.00016
Br31 -0.04138 0.00209 0.08725
Br32 0.00232 -0.00052 -0.00285
Br33 0.00115 0.00132 0.00015
Br34 0.00080 0.00062 -0.00043
Br35 0.00102 -0.00008 -0.00087
Br36 0.00017 -0.00039 -0.00025
Sn1 0.04179 0.00013 -0.07051
Sn2 -0.00107 -0.00056 0.00154
Pb1 0.00034 -0.00008 0.00053

Br32 moved by 0.01500 0.00000 0.00000; energy -139556.102540
Ti1 -0.00145 0.00134 0.00061
Ti2 -0.00078 -0.00074 0.00022
Ti3 0.00025 -0.00014 0.00007
Ti4 -0.00055 0.00065 -0.00037
Ti5 0.00202 -0.00208 0.00048
Ti6 0.00183 0.00114 0.00133
Br1 -0.00079 0.00036 -0.00196
Br2 -0.00010 -0.00055 0.00011
Br3 0.00249 -0.00167 -0.00455
Br4 -0.00143 0.00182 -0.00066
Br5 0.00008 0.00029 0.00042
Br6 0.00259 -0.00184 0.00009
Br7 -0.00005 -0.00006 -0.00042
Br8 -0.00058 0.00046 0.00009
Br9 0.00261 0.00139 -0.00393
Br10 -0.00066 -0.00069 -0.00048
Br11 0.00103 -0.00152 0.00117
Br12 0.00046 -0.00082 0.00005
Br13 0.00075 0.00033 0.00093
Br14 0.00050 0.00062 -0.00003
Br15 0.00072 0.00089 0.00052
Br16 0.00244 0.00190 -0.00010
Br17 -0.00038 -0.00010 0.00011
Br18 0.00014 -0.00003 -0.00012
Br19 0.00288 0.00101 -0.00033
Br20 -0.00004 0.00034 0.00001
Br21 -0.00005 0.00000 0.00018
Br22 -0.00038 -0.00035 0.00332
Br23 -0.00102 -0.00016 0.00172
Br24 0.00234 -0.00139 -0.00022
Br25 0.00173 0.00033 0.00036
Br26 -0.00057 -0.00074 -0.00026
Br27 0.00037 -0.00014 -0.00023
Br28 -0.00089 0.00046 0.00022
Br29 0.00026 0.00026 -0.00007
Br30 -0.00029 -0.00004 -0.00022
Br31 -0.00086 0.00042 0.00108
Br32 -0.06890 -0.00183 0.07195
Br33 0.00082 0.00105 0.00007
Br34 -0.00088 -0.00025 -0.00104
Br35 0.00053 -0.00017 -0.00018
Br36 0.00020 -0.00041 -0.00020
Sn1 -0.00026 0.00093 0.00078
Sn2 0.05540 0.00044 -0.06946
Pb1 -0.00155 -0.00069 -0.00106

Br32 moved by -0.01500 0.00000 0.00000; energy -139556.102478
Ti1 0.00020 0.00053 -0.00158
Ti2 -0.00110 -0.00134 -0.00063
Ti3 -0.00048 0.00048 0.00087
Ti4 -0.00025 0.00068 -0.00092
Ti5 -0.00155 0.00150 -0.00052
Ti6 -0.00002 0.00027 0.00010
Br1 -0.00036 0.00033 -0.00161
Br2 -0.00073 -0.00127 0.00010
Br3 -0.00624 0.00551 0.00483
Br4 0.00004 -0.00031 0.00120
Br5 -0.00001 0.00025 0.00027
Br6 0.00011 -0.00087 -0.00011
Br7 -0.00042 -0.00003 0.00000
Br8 -0.00062 0.00057 0.00020
Br9 -0.00479 -0.00506 0.00452
Br10 -0.00041 -0.00067 -0.00012
Br11 -0.00035 0.00052 -0.00230
Br12 0.00007 0.00025 0.00011
Br13 0.00082 0.00016 0.00102
Br14 0.00047 0.00046 0.00025
Br15 -0.00068 -0.00177 -0.00137
Br16 0.00192 0.00134 -0.00070
Br17 0.00019 -0.00019 0.00081
Br18 0.00001 -0.00032 -0.00007
Br19 -0.00215 -0.00157 -0.00038
Br20 -0.00013 0.00044 0.00032
Br21 0.00022 0.00028 0.00023
Br22 0.00210 -0.00025 0.00178
Br23 -0.00106 -0.00040 0.00135
Br24 0.00208 -0.00111 0.00003
Br25 -0.00041 -0.00101 0.00152
Br26 -0.00058 -0.00088 -0.00022
Br27 0.00023 0.00002 -0.00016
Br28 -0.00032 0.00028 0.00021
Br29 -0.00226 -0.00065 -0.00434
Br30 -0.00059 -0.00057 -0.00013
Br31 -0.00191 0.00067 0.00258
Br32 0.07366 -0.00007 -0.07880
Br33 0.00110 0.00131 0.00018
Br34 -0.00012 0.00040 -0.00043
Br35 0.00099 0.00006 -0.00084
Br36 -0.00008 -0.00004 -0.00025
Sn1 -0.00047 0.00125 -0.00048
Sn2 -0.05739 0.00030 0.07194
Pb1 0.00127 0.00052 0.00153

Br32 moved by 0.00632 0.01360 0.00000; energy -139556.102836
Ti1 -0.00007 0.00143 0.00153
Ti2 -0.00084 -0.00113 -0.00030
Ti3 0.00048 -0.00079 0.00035
Ti4 -0.00026 0.00009 -0.00037
Ti5 0.00027 -0.00082 0.00044
Ti6 0.00117 0.00115 0.00024
Br1 -0.00078 0.00035 -0.00195
Br2 -0.00044 -0.00089 0.00000
Br3 -0.00428 0.00164 0.00133
Br4 -0.00093 0.00115 0.00000
Br5 -0.00005 0.00025 0.00017
Br6 0.00186 -0.00134 -0.00028
Br7 -0.00019 -0.00002 -0.00029
Br8 -0.00080 0.00044 0.00036
Br9 0.00428 0.00041 -0.00433
Br10 -0.00055 -0.00069 -0.00030
Br11 0.00001 -0.00029 -0.00112
Br12 0.00029 -0.00049 0.00002
Br13 0.00065 0.00028 0.00084
Br14 0.00057 0.00061 0.00001
Br15 0.00103 0.00105 0.00058
Br16 0.00231 0.00148 -0.00057
Br17 -0.00027 -0.00014 0.00015
Br18 0.00033 0.00028 -0.00011
Br19 0.00295 0.00087 -0.00046
Br20 -0.00014 0.00035 0.00019
Br21 0.00025 0.00037 0.00023
Br22 0.00029 -0.00182 0.00306
Br23 -0.00098 -0.00034 0.00150
Br24 0.00239 -0.00138 -0.00025
Br25 0.00086 0.00015 -0.00020
Br26 -0.00046 -0.00062 -0.00021
Br27 0.00026 0.00003 -0.00019
Br28 -0.00137 0.00253 0.00029
Br29 -0.00115 0.00000 -0.00257
Br30 -0.00029 -0.00013 -0.00012
Br31 -0.00129 0.00092 0.00117
Br32 -0.02905 -0.01699 0.03097
Br33 0.00097 0.00119 0.00014
Br34 0.00006 0.00211 0.00006
Br35 0.00060 -0.00013 -0.00023
Br36 -0.00011 0.00006 -0.00022
Sn1 -0.00061 0.00099 0.00123
Sn2 0.02397 0.00752 -0.03123
Pb1 -0.00095 0.00033 0.00044

Br32 moved by -0.00632 -0.01360 0.00000; energy -139556.102840
Ti1 -0.00117 0.00043 -0.00248
Ti2 -0.00104 -0.00095 -0.00011
Ti3 -0.00068 0.00111 0.00057
Ti4 -0.00054 0.00125 -0.00093
Ti5 0.00019 0.00023 -0.00044
Ti6 0.00062 0.00024 0.00118
Br1 -0.00037 0.00033 -0.00163
Br2 -0.00039 -0.00094 0.00021
Br3 0.00061 0.00209 -0.00115
Br4 -0.00046 0.00035 0.00052
Br5 0.00012 0.00029 0.00051
Br6 0.00082 -0.00136 0.00025
Br7 -0.00028 -0.00006 -0.00012
Br8 -0.00040 0.00059 -0.00008
Br9 -0.00650 -0.00405 0.00492
Br10 -0.00052 -0.00068 -0.00031
Br11 0.00071 -0.00074 0.00001
Br12 0.00024 -0.00008 0.00013
Br13 0.00092 0.00021 0.00111
Br14 0.00040 0.00048 0.00021
Br15 -0.00100 -0.00196 -0.00144
Br16 0.00204 0.00176 -0.00022
Br17 0.00008 -0.00015 0.00076
Br18 -0.00017 -0.00063 -0.00008
Br19 -0.00220 -0.00144 -0.00026
Br20 -0.00003 0.00043 0.00013
Br21 -0.00008 -0.00009 0.00018
Br22 0.00142 0.00121 0.00204
Br23 -0.00109 -0.00023 0.00156
Br24 0.00202 -0.00111 0.00006
Br25 0.00043 -0.00084 0.00208
Br26 -0.00069 -0.00100 -0.00027
Br27 0.00035 -0.00015 -0.00019
Br28 0.00014 -0.00169 0.00014
Br29 -0.00088 -0.00039 -0.00188
Br30 -0.00059 -0.00047 -0.00022
Br31 -0.00148 0.00019 0.00251
Br32 0.03258 0.01480 -0.03468
Br33 0.00095 0.00117 0.00010
Br34 -0.00105 -0.00207 -0.00153
Br35 0.00091 0.00002 -0.00077
Br36 0.00023 -0.00051 -0.00023
Sn1 -0.00012 0.00119 -0.00092
Sn2 -0.02472 -0.00633 0.03068
Pb1 0.00067 -0.00048 0.00004

Br32 moved by 0.00632 0.00014 0.01360; energy -139556.102575
Ti1 0.00072 0.00158 0.00127
Ti2 -0.00104 -0.00158 -0.00084
Ti3 -0.00047 0.00062 0.00075
Ti4 -0.00011 0.00087 -0.00057
Ti5 0.00145 -0.00123 -0.00119
Ti6 0.00156 -0.00025 0.00038
Br1 -0.00052 0.00021 -0.00131
Br2 -0.00063 -0.00109 -0.00002
Br3 -0.00327 0.00211 -0.00062
Br4 -0.00101 0.00121 0.00147
Br5 0.00002 0.00029 0.00033
Br6 0.00145 -0.00164 0.00017
Br7 -0.00027 -0.00005 -0.00012
Br8 -0.00087 0.00049 0.00052
Br9 -0.00243 -0.00196 -0.00062
Br10 -0.00033 -0.00066 0.00005
Br11 0.00103 -0.00158 0.00198
Br12 0.00001 -0.00017 0.00012
Br13 0.00071 0.00022 0.00083
Br14 0.00020 0.00017 0.00071
Br15 0.00090 0.00160 0.00060
Br16 0.00216 0.00165 -0.00043
Br17 0.00017 -0.00014 0.00102
Br18 -0.00004 -0.00037 -0.00009
Br19 0.00257 0.00075 -0.00011
Br20 -0.00024 0.00041 0.00036
Br21 0.00026 0.00047 0.00019
Br22 -0.00053 -0.00030 0.01088
Br23 -0.00087 -0.00033 0.00143
Br24 0.00205 -0.00120 0.00015
Br25 -0.00072 -0.00090 0.00069
Br26 -0.00073 -0.00093 -0.00026
Br27 0.00021 0.00008 -0.00018
Br28 -0.00028 0.00016 0.00024
Br29 0.00082 -0.00125 -0.00039
Br30 -0.00049 -0.00031 -0.00019
Br31 -0.00180 0.00013 0.00277
Br32 0.04112 -0.00035 -0.08703
Br33 0.00111 0.00146 0.00012
Br34 -0.00037 0.00030 -0.00077
Br35 0.00093 -0.00004 -0.00077
Br36 0.00003 -0.00020 -0.00023
Sn1 0.00025 0.00197 -0.00159
Sn2 -0.04264 -0.00003 0.07004
Pb1 -0.00007 -0.00022 0.00020

Br32 moved by -0.00632 -0.00014 -0.01360; energy -139556.102605
Ti1 -0.00197 0.00030 -0.00231
Ti2 -0.00084 -0.00051 0.00044
Ti3 0.00025 -0.00029 0.00018
Ti4 -0.00069 0.00046 -0.00072
Ti5 -0.00105 0.00071 0.00118
Ti6 0.00021 0.00170 0.00105
Br1 -0.00063 0.00048 -0.00227
Br2 -0.00020 -0.00074 0.00023
Br3 -0.00041 0.00163 0.00079
Br4 -0.00034 0.00026 -0.00100
Br5 0.00005 0.00025 0.00036
Br6 0.00123 -0.00106 -0.00020
Br7 -0.00020 -0.00003 -0.00030
Br8 -0.00033 0.00054 -0.00024
Br9 0.00032 -0.00162 0.00111
Br10 -0.00075 -0.00070 -0.00066
Br11 -0.00036 0.00059 -0.00316
Br12 0.00053 -0.00040 0.00004
Br13 0.00086 0.00027 0.00111
Br14 0.00077 0.00091 -0.00049
Br15 -0.00087 -0.00253 -0.00145
Br16 0.00220 0.00159 -0.00036
Br17 -0.00035 -0.00015 -0.00011
Br18 0.00019 0.00001 -0.00010
Br19 -0.00186 -0.00133 -0.00060
Br20 0.00008 0.00037 -0.00004
Br21 -0.00010 -0.00019 0.00021
Br22 0.00223 -0.00031 -0.00551
Br23 -0.00120 -0.00023 0.00162
Br24 0.00236 -0.00130 -0.00035
Br25 0.00203 0.00019 0.00125
Br26 -0.00042 -0.00069 -0.00022
Br27 0.00040 -0.00020 -0.00021
Br28 -0.00093 0.00058 0.00019
Br29 -0.00277 0.00080 -0.00402
Br30 -0.00040 -0.00030 -0.00016
Br31 -0.00099 0.00097 0.00090
Br32 -0.03558 -0.00149 0.08193
Br33 0.00081 0.00090 0.00012
Br34 -0.00061 -0.00016 -0.00068
Br35 0.00059 -0.00008 -0.00025
Br36 0.00008 -0.00025 -0.00022
Sn1 -0.00098 0.00022 0.00191
Sn2 0.03981 0.00078 -0.06931
Pb1 -0.00020 0.00006 0.00029

Br33 moved by 0.01500 0.00000 0.00000; energy -139556.102467
Ti1 -0.00004 0.00143 0.00008
Ti2 0.07086 0.08223 -0.00061
Ti3 -0.00033 0.00001 0.00076
Ti4 -0.00128 0.00163 -0.00021
Ti5 -0.00124 -0.00049 -0.00030
Ti6 0.00107 -0.00004 0.00008
Br1 -0.00089 0.00105 -0.00230
Br2 -0.00069 -0.00132 0.00020
Br3 -0.00219 0.00217 0.00088
Br4 0.00069 0.00073 -0.00041
Br5 0.00002 0.00022 0.00032
Br6 0.00107 -0.00094 -0.00008
Br7 0.00011 0.00000 -0.00075
Br8 -0.00085 0.00060 0.00048
Br9 -0.00100 -0.00159 0.00034
Br10 0.00428 0.00126 0.00445
Br11 0.00076 -0.00056 -0.00098
Br12 0.00030 -0.00033 0.00007
Br13 0.00105 0.00028 0.00122
Br14 0.00111 0.00019 0.00077
Br15 -0.00021 -0.00006 -0.00040
Br16 0.00278 0.00276 -0.00064
Br17 0.00024 -0.00011 0.00112
Br18 0.00019 0.00001 -0.00010
Br19 0.00046 -0.00029 -0.00064
Br20 0.00466 0.00222 -0.00475
Br21 0.00025 0.00046 0.00029
Br22 0.00155 -0.00104 0.00197
Br23 -0.00095 -0.00002 0.00138
Br24 0.00195 -0.00074 -0.00030
Br25 0.00016 -0.00037 0.00048
Br26 -0.00085 -0.00097 -0.00028
Br27 -0.00822 0.00267 -0.00010
Br28 -0.00062 0.00035 0.00015
Br29 -0.00083 0.00005 -0.00204
Br30 0.00179 -0.00059 -0.00138
Br31 -0.00142 0.00068 0.00165
Br32 0.00173 -0.00085 -0.00167
Br33 -0.07797 -0.08612 0.00144
Br34 -0.00035 0.00010 -0.00053
Br35 0.00090 -0.00003 -0.00073
Br36 0.00133 -0.00186 0.00005
Sn1 0.00077 -0.00064 0.00153
Sn2 0.00013 -0.00041 -0.00121
Pb1 -0.00030 -0.00174 0.00072

Br33 moved by -0.01500 0.00000 0.00000; energy -139556.102444
Ti1 -0.00120 0.00043 -0.00105
Ti2 -0.07148 -0.08103 0.00015
Ti3 0.00011 0.00032 0.00016
Ti4 0.00049 -0.00031 -0.00109
Ti5 0.00169 -0.00007 0.00030
Ti6 0.00072 0.00148 0.00136
Br1 -0.00024 -0.00037 -0.00126
Br2 -0.00015 -0.00052 0.00001
Br3 -0.00147 0.00157 -0.00066
Br4 -0.00211 0.00073 0.00098
Br5 0.00005 0.00032 0.00037
Br6 0.00161 -0.00177 0.00005
Br7 -0.00059 -0.00009 0.00035
Br8 -0.00036 0.00043 -0.00020
Br9 -0.00110 -0.00198 0.00017
Br10 -0.00529 -0.00255 -0.00503
Br11 -0.00004 -0.00047 -0.00012
Br12 0.00023 -0.00024 0.00009
Br13 0.00051 0.00021 0.00072
Br14 -0.00010 0.00090 -0.00054
Br15 0.00028 -0.00080 -0.00042
Br16 0.00156 0.00045 -0.00015
Br17 -0.00043 -0.00018 -0.00022
Br18 -0.00004 -0.00036 -0.00009
Br19 0.00020 -0.00032 -0.00011
Br20 -0.00478 -0.00136 0.00505
Br21 -0.00008 -0.00019 0.00011
Br22 0.00018 0.00042 0.00316
Br23 -0.00112 -0.00055 0.00169
Br24 0.00245 -0.00175 0.00011
Br25 0.00111 -0.00034 0.00141
Br26 -0.00030 -0.00064 -0.00020
Br27 0.00872 -0.00281 -0.00028
Br28 -0.00060 0.00040 0.00028
Br29 -0.00121 -0.00046 -0.00241
Br30 -0.00275 0.00001 0.00109
Br31 -0.00136 0.00042 0.00204
Br32 0.00201 -0.00101 -0.00213
Br33 0.07876 0.08507 -0.00121
Br34 -0.00064 0.00003 -0.00093
Br35 0.00062 -0.00008 -0.00028
Br36 -0.00125 0.00146 -0.00052
Sn1 -0.00153 0.00279 -0.00124
Sn2 -0.00115 0.00117 0.00071
Pb1 0.00004 0.00161 -0.00025

Br33 moved by 0.00632 0.01360 0.00000; energy -139556.101580
Ti1 0.00035 0.00182 0.00043
Ti2 0.10671 0.15541 -0.00129
Ti3 -0.00055 -0.00011 0.00102
Ti4 -0.00169 0.00201 0.00003
Ti5 -0.00283 0.00039 0.00016
Ti6 0.00121 -0.00071 -0.00039
Br1 -0.00079 0.00280 -0.00230
Br2 -0.00090 -0.00163 0.00033
Br3 -0.00228 0.00210 0.00139
Br4 0.00143 0.00032 -0.00059
Br5 0.00000 0.00019 0.00029
Br6 0.00096 -0.00053 -0.00018
Br7 0.00026 -0.00001 -0.00094
Br8 -0.00101 0.00063 0.00077
Br9 -0.00090 -0.00144 0.00039
Br10 0.00591 -0.00152 0.00927
Br11 0.00107 -0.00064 -0.00126
Br12 0.00035 -0.00040 0.00009
Br13 0.00112 0.00031 0.00128
Br14 -0.00070 0.00220 -0.00073
Br15 -0.00042 0.00028 -0.00040
Br16 0.00288 0.00340 -0.00106
Br17 0.00064 -0.00008 0.00138
Br18 0.00028 0.00016 -0.00011
Br19 0.00057 -0.00027 -0.00081
Br20 0.00636 -0.00066 -0.00963
Br21 0.00041 0.00069 0.00030
Br22 0.00003 0.00026 0.00370
Br23 -0.00085 0.00022 0.00124
Br24 0.00191 -0.00042 -0.00037
Br25 -0.00021 -0.00036 0.00027
Br26 -0.00087 -0.00095 -0.00035
Br27 -0.00582 0.00963 -0.00014
Br28 -0.00062 0.00034 0.00007
Br29 -0.00075 0.00027 -0.00192
Br30 0.00028 0.00017 -0.00063
Br31 -0.00138 0.00077 0.00161
Br32 0.00169 -0.00084 -0.00147
Br33 -0.11333 -0.16637 0.00174
Br34 -0.00025 0.00012 -0.00040
Br35 0.00104 -0.00006 -0.00088
Br36 0.00067 -0.00145 -0.00056
Sn1 0.00058 -0.00201 0.00176
Sn2 -0.00006 -0.00080 -0.00222
Pb1 -0.00052 -0.00325 0.00109

Br33 moved by -0.00632 -0.01360 0.00000; energy -139556.101594
Ti1 -0.00158 0.00005 -0.00139
Ti2 -0.10131 -0.14782 0.00076
Ti3 0.00033 0.00045 -0.00009
Ti4 0.00086 -0.00062 -0.00131
Ti5 0.00325 -0.00104 -0.00018
Ti6 0.00059 0.00215 0.00182
Br1 -0.00035 -0.00222 -0.00126
Br2 0.00006 -0.00021 -0.00012
Br3 -0.00140 0.00166 -0.00117
Br4 -0.00287 0.00117 0.00116
Br5 0.00007 0.00034 0.00039
Br6 0.00172 -0.00218 0.00016
Br7 -0.00073 -0.00008 0.00051
Br8 -0.00020 0.00040 -0.00048
Br9 -0.00121 -0.00213 0.00012
Br10 -0.00692 0.00008 -0.00972
Br11 -0.00034 -0.00039 0.00014
Br12 0.00018 -0.00017 0.00007
Br13 0.00045 0.00018 0.00067
Br14 0.00168 -0.00109 0.00095
Br15 0.00049 -0.00115 -0.00042
Br16 0.00147 -0.00019 0.00029
Br17 -0.00083 -0.00020 -0.00046
Br18 -0.00013 -0.00052 -0.00008
Br19 0.00010 -0.00035 0.00005
Br20 -0.00647 0.00137 0.00980
Br21 -0.00025 -0.00042 0.00010
Br22 0.00168 -0.00086 0.00144
Br23 -0.00123 -0.00079 0.00182
Br24 0.00250 -0.00207 0.00018
Br25 0.00147 -0.00035 0.00160
Br26 -0.00029 -0.00068 -0.00012
Br27 0.00632 -0.00959 -0.00025
Br28 -0.00059 0.00042 0.00036
Br29 -0.00129 -0.00068 -0.00254
Br30 -0.00111 -0.00074 0.00027
Br31 -0.00141 0.00033 0.00208
Br32 0.00204 -0.00102 -0.00233
Br33 0.10801 0.15921 -0.00141
Br34 -0.00074 0.00001 -0.00106
Br35 0.00048 -0.00006 -0.00014
Br36 -0.00052 0.00095 0.00012
Sn1 -0.00134 0.00419 -0.00148
Sn2 -0.00092 0.00154 0.00175
Pb1 0.00025 0.00311 -0.00062

Br33 moved by 0.00632 0.00014 0.01360; energy -139556.102846
Ti1 -0.00065 0.00108 -0.00050
Ti2 0.02904 0.03315 0.01208
Ti3 -0.00016 0.00012 0.00042
Ti4 -0.00087 0.00131 -0.00042
Ti5 -0.00079 0.00028 -0.00004
Ti6 0.00091 0.00031 0.00041
Br1 -0.00072 0.00073 -0.00198
Br2 -0.00044 -0.00090 0.00015
Br3 -0.00225 0.00235 0.00271
Br4 -0.00043 0.00027 0.00035
Br5 0.00007 0.00025 0.00040
Br6 0.00127 -0.00118 -0.00006
Br7 -0.00005 -0.00004 -0.00054
Br8 -0.00072 0.00056 0.00028
Br9 -0.00100 -0.00166 0.00026
Br10 0.00332 0.00425 -0.00009
Br11 0.00047 -0.00055 -0.00071
Br12 0.00034 -0.00042 0.00004
Br13 0.00093 0.00025 0.00112
Br14 0.00160 -0.00028 0.00102
Br15 -0.00007 -0.00026 -0.00041
Br16 0.00274 0.00223 -0.00024
Br17 0.00005 -0.00014 0.00076
Br18 0.00011 -0.00011 -0.00010
Br19 0.00034 -0.00030 -0.00042
Br20 0.00032 -0.00289 -0.00367
Br21 0.00020 0.00028 0.00019
Br22 0.00031 -0.00003 0.00291
Br23 -0.00103 -0.00018 0.00148
Br24 0.00209 -0.00105 -0.00018
Br25 0.00080 -0.00029 0.00216
Br26 -0.00074 -0.00098 -0.00021
Br27 -0.00332 0.00117 -0.00035
Br28 -0.00060 0.00038 0.00016
Br29 -0.00094 -0.00010 -0.00214
Br30 -0.00066 -0.00038 -0.00015
Br31 -0.00143 0.00064 0.00175
Br32 0.00176 -0.00086 -0.00178
Br33 -0.03153 -0.03506 -0.01447
Br34 -0.00040 0.00009 -0.00061
Br35 0.00076 0.00001 -0.00057
Br36 0.00122 -0.00154 0.00024
Sn1 0.00029 0.00038 0.00078
Sn2 -0.00010 -0.00034 -0.00055
Pb1 -0.00006 -0.00055 0.00049

Br33 moved by -0.00632 -0.00014 -0.01360; energy -139556.102828
Ti1 -0.00059 0.00078 -0.00047
Ti2 -0.03128 -0.03545 -0.01292
Ti3 -0.00006 0.00022 0.00050
Ti4 0.00007 0.00002 -0.00088
Ti5 0.00125 -0.00086 0.00002
Ti6 0.00089 0.00113 0.00103
Br1 -0.00041 -0.00004 -0.00157
Br2 -0.00039 -0.00093 0.00006
Br3 -0.00141 0.00138 -0.00263
Br4 -0.00095 0.00122 0.00018
Br5 0.00000 0.00029 0.00029
Br6 0.00140 -0.00153 0.00003
Br7 -0.00043 -0.00005 0.00014
Br8 -0.00048 0.00047 0.00000
Br9 -0.00111 -0.00192 0.00025
Br10 -0.00427 -0.00546 -0.00051
Br11 0.00026 -0.00048 -0.00040
Br12 0.00019 -0.00014 0.00012
Br13 0.00063 0.00024 0.00082
Br14 -0.00058 0.00134 -0.00077
Br15 0.00015 -0.00060 -0.00041
Br16 0.00158 0.00097 -0.00056
Br17 -0.00024 -0.00015 0.00016
Br18 0.00004 -0.00025 -0.00009
Br19 0.00032 -0.00032 -0.00034
Br20 -0.00049 0.00367 0.00402
Br21 -0.00004 -0.00001 0.00021
Br22 0.00140 -0.00058 0.00222
Br23 -0.00105 -0.00039 0.00158
Br24 0.00232 -0.00144 0.00000
Br25 0.00048 -0.00042 -0.00021
Br26 -0.00041 -0.00064 -0.00027
Br27 0.00395 -0.00134 -0.00002
Br28 -0.00061 0.00037 0.00027
Br29 -0.00108 -0.00030 -0.00231
Br30 -0.00022 -0.00023 -0.00020
Br31 -0.00135 0.00046 0.00194
Br32 0.00198 -0.00100 -0.00203
Br33 0.03367 0.03757 0.01517
Br34 -0.00059 0.00005 -0.00085
Br35 0.00076 -0.00012 -0.00045
Br36 -0.00115 0.00113 -0.00071
Sn1 -0.00104 0.00179 -0.00050
Sn2 -0.00090 0.00113 0.00010
Pb1 -0.00021 0.00042 -0.00003

Br34 moved by 0.01500 0.00000 0.00000; energy -139556.102451
Ti1 -0.00005 0.00146 0.00000
Ti2 -0.00076 -0.00169 -0.00099
Ti3 -0.00154 -0.00015 0.00027
Ti4 0.00072 0.00201 -0.00208
Ti5 -0.00004 0.00001 -0.00020
Ti6 0.07107 0.00102 0.08020
Br1 -0.00072 0.00015 -0.00192
Br2 -0.00088 -0.00135 0.00010
Br3 -0.00198 0.00208 0.00017
Br4 -0.00054 0.00052 0.00029
Br5 0.00228 -0.00095 0.00006
Br6 0.00143 -0.00151 0.00027
Br7 -0.00067 -0.00010 0.00050
Br8 -0.00896 0.00072 0.00302
Br9 -0.00038 -0.00243 -0.00047
Br10 -0.00036 -0.00059 0.00003
Br11 0.00035 -0.00057 -0.00057
Br12 0.00039 -0.00054 0.00010
Br13 0.00149 0.00094 0.00041
Br14 0.00114 0.00083 -0.00011
Br15 0.00475 -0.00537 0.00141
Br16 0.00240 0.00182 -0.00013
Br17 0.00005 -0.00015 0.00067
Br18 0.00040 0.00049 -0.00007
Br19 0.00037 -0.00032 -0.00043
Br20 -0.00034 0.00040 0.00054
Br21 0.00490 0.00492 0.00221
Br22 0.00089 -0.00022 0.00276
Br23 -0.00131 -0.00035 0.00196
Br24 0.00251 -0.00159 -0.00026
Br25 0.00037 -0.00025 0.00056
Br26 -0.00108 -0.00156 0.00014
Br27 0.00006 0.00028 -0.00010
Br28 -0.00021 -0.00004 0.00018
Br29 -0.00029 -0.00040 -0.00096
Br30 -0.00044 -0.00031 -0.00022
Br31 -0.00035 0.00020 -0.00009
Br32 0.00149 -0.00015 -0.00160
Br33 0.00110 0.00138 0.00015
Br34 -0.07830 0.00070 -0.08409
Br35 0.00219 -0.00078 -0.00047
Br36 0.00020 -0.00047 -0.00016
Sn1 -0.00119 0.00199 0.00138
Sn2 0.00015 -0.00051 -0.00101
Pb1 -0.00033 0.00041 -0.00150

Br34 moved by -0.01500 0.00000 0.00000; energy -139556.102460
Ti1 -0.00121 0.00039 -0.00099
Ti2 -0.00112 -0.00039 0.00058
Ti3 0.00130 0.00047 0.00064
Ti4 -0.00148 -0.00066 0.00084
Ti5 0.00048 -0.00057 0.00018
Ti6 -0.07053 0.00043 -0.08204
Br1 -0.00043 0.00053 -0.00166
Br2 0.00005 -0.00046 0.00011
Br3 -0.00170 0.00165 0.00002
Br4 -0.00083 0.00097 0.00024
Br5 -0.00214 0.00143 0.00060
Br6 0.00125 -0.00120 -0.00029
Br7 0.00020 0.00001 -0.00092
Br8 0.00786 0.00031 -0.00272
Br9 -0.00175 -0.00115 0.00099
Br10 -0.00071 -0.00078 -0.00063
Br11 0.00037 -0.00046 -0.00054
Br12 0.00014 -0.00003 0.00006
Br13 0.00003 -0.00047 0.00151
Br14 -0.00015 0.00027 0.00032
Br15 -0.00473 0.00453 -0.00230
Br16 0.00198 0.00143 -0.00066
Br17 -0.00023 -0.00014 0.00025
Br18 -0.00024 -0.00083 -0.00012
Br19 0.00030 -0.00029 -0.00032
Br20 0.00017 0.00039 -0.00022
Br21 -0.00479 -0.00467 -0.00189
Br22 0.00081 -0.00038 0.00237
Br23 -0.00077 -0.00022 0.00111
Br24 0.00190 -0.00091 0.00007
Br25 0.00091 -0.00046 0.00135
Br26 -0.00009 -0.00008 -0.00062
Br27 0.00054 -0.00041 -0.00028
Br28 -0.00100 0.00079 0.00025
Br29 -0.00171 0.00000 -0.00345
Br30 -0.00044 -0.00029 -0.00013
Br31 -0.00239 0.00090 0.00373
Br32 0.00224 -0.00173 -0.00221
Br33 0.00081 0.00098 0.00009
Br34 0.07841 -0.00052 0.08604
Br35 -0.00063 0.00063 -0.00052
Br36 -0.00008 0.00002 -0.00029
Sn1 0.00045 0.00022 -0.00106
Sn2 -0.00112 0.00132 0.00056
Pb1 0.00004 -0.00056 0.00196

Br34 moved by 0.00632 0.01360 0.00000; energy -139556.102834
Ti1 -0.00066 0.00089 -0.00034
Ti2 -0.00092 -0.00137 -0.00064
Ti3 -0.00112 0.00014 0.00105
Ti4 0.00039 0.00136 -0.00129
Ti5 0.00013 -0.00033 -0.00007
Ti6 0.03078 0.01362 0.03456
Br1 -0.00064 0.00023 -0.00190
Br2 -0.00024 0.00034 0.00015
Br3 -0.00195 0.00199 0.00018
Br4 -0.00068 0.00068 0.00033
Br5 -0.00018 0.00029 0.00026
Br6 0.00135 -0.00141 0.00010
Br7 -0.00042 -0.00008 0.00005
Br8 -0.00418 0.00049 0.00155
Br9 -0.00162 -0.00144 0.00054
Br10 -0.00041 -0.00069 -0.00015
Br11 0.00037 -0.00057 -0.00055
Br12 0.00027 -0.00031 0.00009
Br13 0.00169 0.00110 0.00002
Br14 0.00089 0.00078 -0.00009
Br15 0.00039 -0.00435 -0.00368
Br16 0.00227 0.00172 -0.00029
Br17 -0.00003 -0.00014 0.00054
Br18 0.00022 0.00012 -0.00009
Br19 0.00041 -0.00035 -0.00052
Br20 -0.00020 0.00039 0.00034
Br21 0.00389 0.00047 0.00506
Br22 0.00090 -0.00030 0.00270
Br23 -0.00111 -0.00033 0.00172
Br24 0.00234 -0.00153 -0.00027
Br25 0.00062 -0.00030 0.00097
Br26 -0.00081 -0.00115 -0.00001
Br27 0.00018 0.00009 -0.00014
Br28 -0.00050 0.00023 0.00018
Br29 -0.00031 0.00001 -0.00147
Br30 -0.00040 -0.00024 -0.00019
Br31 -0.00033 0.00057 0.00018
Br32 0.00141 0.00169 -0.00143
Br33 0.00105 0.00131 0.00014
Br34 -0.03307 -0.01532 -0.03622
Br35 0.00103 0.00002 -0.00100
Br36 0.00008 -0.00032 -0.00014
Sn1 -0.00073 0.00169 0.00102
Sn2 -0.00008 0.00007 -0.00099
Pb1 -0.00008 0.00019 -0.00030

Br34 moved by -0.00632 -0.01360 0.00000; energy -139556.102841
Ti1 -0.00060 0.00096 -0.00064
Ti2 -0.00096 -0.00072 0.00022
Ti3 0.00088 0.00020 -0.00011
Ti4 -0.00117 -0.00001 0.00002
Ti5 0.00031 -0.00024 0.00006
Ti6 -0.02863 -0.01176 -0.03292
Br1 -0.00051 0.00045 -0.00167
Br2 -0.00058 -0.00222 0.00006
Br3 -0.00173 0.00175 0.00002
Br4 -0.00069 0.00081 0.00020
Br5 0.00025 0.00024 0.00043
Br6 0.00132 -0.00129 -0.00013
Br7 -0.00006 -0.00001 -0.00046
Br8 0.00296 0.00053 -0.00122
Br9 -0.00049 -0.00214 -0.00003
Br10 -0.00065 -0.00068 -0.00045
Br11 0.00035 -0.00046 -0.00056
Br12 0.00026 -0.00026 0.00007
Br13 -0.00017 -0.00064 0.00194
Br14 0.00010 0.00031 0.00030
Br15 -0.00032 0.00345 0.00287
Br16 0.00210 0.00152 -0.00050
Br17 -0.00015 -0.00015 0.00038
Br18 -0.00007 -0.00047 -0.00010
Br19 0.00026 -0.00027 -0.00023
Br20 0.00004 0.00039 -0.00002
Br21 -0.00385 -0.00020 -0.00481
Br22 0.00080 -0.00031 0.00243
Br23 -0.00097 -0.00024 0.00134
Br24 0.00207 -0.00097 0.00008
Br25 0.00066 -0.00041 0.00094
Br26 -0.00035 -0.00049 -0.00047
Br27 0.00042 -0.00021 -0.00024
Br28 -0.00072 0.00052 0.00025
Br29 -0.00168 -0.00041 -0.00293
Br30 -0.00048 -0.00037 -0.00016
Br31 -0.00241 0.00053 0.00346
Br32 0.00232 -0.00343 -0.00237
Br33 0.00087 0.00106 0.00010
Br34 0.03185 0.01502 0.03462
Br35 0.00050 -0.00014 -0.00003
Br36 0.00004 -0.00012 -0.00031
Sn1 0.00000 0.00051 -0.00071
Sn2 -0.00090 0.00069 0.00052
Pb1 -0.00020 -0.00034 0.00076

Br34 moved by 0.00632 0.00014 0.01360; energy -139556.101607
Ti1 0.00033 0.00179 0.00039
Ti2 -0.00065 -0.00214 -0.00165
Ti3 -0.00313 0.00035 0.00120
Ti4 0.00016 0.00182 -0.00291
Ti5 -0.00026 0.00027 -0.00034
Ti6 0.10097 0.00114 0.14679
Br1 -0.00070 0.00011 -0.00195
Br2 -0.00124 -0.00152 0.00010
Br3 -0.00200 0.00228 0.00019
Br4 -0.00041 0.00038 0.00027
Br5 0.00069 -0.00014 0.00080
Br6 0.00154 -0.00164 0.00053
Br7 -0.00092 -0.00011 0.00098
Br8 -0.00669 0.00061 0.00959
Br9 -0.00192 -0.00060 0.00082
Br10 -0.00020 -0.00058 0.00027
Br11 0.00034 -0.00065 -0.00058
Br12 0.00049 -0.00069 0.00012
Br13 0.00057 -0.00010 0.00259
Br14 0.00116 0.00075 -0.00002
Br15 0.00641 -0.01017 -0.00130
Br16 0.00248 0.00195 0.00009
Br17 0.00014 -0.00015 0.00083
Br18 0.00079 0.00073 -0.00004
Br19 0.00041 -0.00030 -0.00049
Br20 -0.00054 0.00040 0.00087
Br21 0.00649 0.00956 -0.00057
Br22 0.00100 -0.00017 0.00290
Br23 -0.00140 -0.00046 0.00236
Br24 0.00266 -0.00168 -0.00029
Br25 0.00016 -0.00012 0.00025
Br26 -0.00121 -0.00162 0.00147
Br27 -0.00008 0.00054 -0.00007
Br28 0.00010 -0.00032 0.00010
Br29 -0.00018 -0.00083 -0.00031
Br30 -0.00046 -0.00034 -0.00024
Br31 -0.00141 -0.00047 0.00095
Br32 0.00143 0.00034 -0.00171
Br33 0.00120 0.00151 0.00017
Br34 -0.10705 0.00058 -0.15837
Br35 0.00295 -0.00096 -0.00089
Br36 0.00032 -0.00060 -0.00017
Sn1 -0.00170 0.00204 0.00162
Sn2 -0.00011 -0.00159 -0.00134
Pb1 -0.00055 0.00078 -0.00302

Br34 moved by -0.00632 -0.00014 -0.01360; energy -139556.101575
Ti1 -0.00161 0.00005 -0.00138
Ti2 -0.00123 0.00006 0.00124
Ti3 0.00293 -0.00001 -0.00019
Ti4 -0.00092 -0.00046 0.00165
Ti5 0.00070 -0.00084 0.00033
Ti6 -0.10643 0.00033 -0.15500
Br1 -0.00044 0.00058 -0.00162
Br2 0.00043 -0.00027 0.00011
Br3 -0.00167 0.00146 0.00001
Br4 -0.00096 0.00111 0.00026
Br5 -0.00068 0.00069 -0.00014
Br6 0.00114 -0.00107 -0.00055
Br7 0.00044 0.00002 -0.00140
Br8 0.00560 0.00042 -0.00946
Br9 -0.00019 -0.00299 -0.00032
Br10 -0.00087 -0.00079 -0.00087
Br11 0.00038 -0.00039 -0.00053
Br12 0.00004 0.00013 0.00003
Br13 0.00098 0.00060 -0.00067
Br14 -0.00020 0.00033 0.00025
Br15 -0.00640 0.00946 0.00055
Br16 0.00190 0.00131 -0.00088
Br17 -0.00033 -0.00014 0.00009
Br18 -0.00064 -0.00108 -0.00015
Br19 0.00025 -0.00032 -0.00026
Br20 0.00038 0.00038 -0.00055
Br21 -0.00639 -0.00943 0.00105
Br22 0.00070 -0.00044 0.00222
Br23 -0.00067 -0.00011 0.00071
Br24 0.00174 -0.00081 0.00011
Br25 0.00112 -0.00060 0.00166
Br26 0.00004 -0.00002 -0.00185
Br27 0.00069 -0.00067 -0.00032
Br28 -0.00132 0.00108 0.00032
Br29 -0.00183 0.00041 -0.00411
Br30 -0.00042 -0.00026 -0.00011
Br31 -0.00140 0.00157 0.00279
Br32 0.00231 -0.00222 -0.00212
Br33 0.00072 0.00085 0.00007
Br34 0.11327 -0.00044 0.16638
Br35 -0.00136 0.00081 -0.00012
Br36 -0.00020 0.00015 -0.00027
Sn1 0.00100 0.00013 -0.00138
Sn2 -0.00088 0.00236 0.00091
Pb1 0.00027 -0.00092 0.00348

Br35 moved by 0.01500 0.00000 0.00000; energy -139556.102444
Ti1 -0.00151 -0.00007 -0.00046
Ti2 0.00010 -0.00233 0.00129
Ti3 0.07462 0.00141 -0.08371
Ti4 -0.00176 0.00072 -0.00091
Ti5 0.00045 0.00032 0.00072
Ti6 -0.00007 0.00022 -0.00030
Br1 -0.00068 0.00039 -0.00203
Br2 0.00108 0.00061 0.00051
Br3 -0.00261 0.00188 0.00019
Br4 -0.00057 0.00060 0.00025
Br5 -0.00851 -0.00013 -0.00251
Br6 0.00184 -0.00094 0.00057
Br7 0.00008 -0.00005 -0.00061
Br8 -0.00086 0.00056 0.00032
Br9 -0.00103 -0.00129 0.00016
Br10 -0.00100 -0.00062 -0.00098
Br11 0.00050 -0.00060 -0.00083
Br12 0.00000 -0.00004 0.00012
Br13 0.00103 0.00024 0.00161
Br14 0.00057 0.00068 0.00004
Br15 0.00031 -0.00069 -0.00045
Br16 0.00207 0.00145 -0.00046
Br17 -0.00033 -0.00016 0.00007
Br18 0.00474 0.00487 -0.00172
Br19 0.00061 -0.00045 -0.00062
Br20 0.00065 -0.00026 0.00064
Br21 0.00048 0.00073 0.00015
Br22 0.00079 -0.00016 0.00262
Br23 -0.00106 -0.00038 0.00139
Br24 0.00211 -0.00096 -0.00033
Br25 0.00103 -0.00037 0.00134
Br26 0.00089 -0.00080 -0.00112
Br27 -0.00017 0.00065 -0.00059
Br28 0.00445 -0.00446 -0.00181
Br29 -0.00131 -0.00088 -0.00246
Br30 -0.00068 -0.00066 -0.00024
Br31 -0.00139 0.00079 0.00156
Br32 0.00164 -0.00099 -0.00161
Br33 0.00110 0.00142 0.00005
Br34 0.00089 -0.00028 0.00097
Br35 -0.08086 -0.00055 0.08915
Br36 0.00168 -0.00031 -0.00117
Sn1 -0.00022 0.00039 0.00099
Sn2 0.00038 -0.00032 -0.00068
Pb1 0.00052 0.00082 0.00086

Br35 moved by -0.01500 0.00000 0.00000; energy -139556.102428
Ti1 0.00027 0.00195 -0.00054
Ti2 -0.00203 0.00026 -0.00165
Ti3 -0.07342 -0.00103 0.08120
Ti4 0.00098 0.00062 -0.00039
Ti5 0.00000 -0.00088 -0.00073
Ti6 0.00188 0.00122 0.00176
Br1 -0.00047 0.00029 -0.00154
Br2 -0.00197 -0.00249 -0.00032
Br3 -0.00108 0.00189 0.00001
Br4 -0.00080 0.00089 0.00028
Br5 0.00848 0.00066 0.00321
Br6 0.00086 -0.00177 -0.00059
Br7 -0.00056 -0.00004 0.00021
Br8 -0.00033 0.00047 -0.00005
Br9 -0.00108 -0.00228 0.00035
Br10 -0.00008 -0.00074 0.00037
Br11 0.00023 -0.00043 -0.00029
Br12 0.00054 -0.00054 0.00004
Br13 0.00053 0.00025 0.00032
Br14 0.00040 0.00040 0.00018
Br15 -0.00024 -0.00017 -0.00037
Br16 0.00229 0.00178 -0.00033
Br17 0.00014 -0.00013 0.00085
Br18 -0.00454 -0.00519 0.00146
Br19 0.00005 -0.00016 -0.00012
Br20 -0.00078 0.00103 -0.00034
Br21 -0.00032 -0.00046 0.00025
Br22 0.00092 -0.00044 0.00251
Br23 -0.00101 -0.00019 0.00166
Br24 0.00229 -0.00153 0.00014
Br25 0.00024 -0.00034 0.00057
Br26 -0.00209 -0.00081 0.00068
Br27 0.00079 -0.00079 0.00020
Br28 -0.00560 0.00518 0.00216
Br29 -0.00070 0.00046 -0.00199
Br30 -0.00021 0.00006 -0.00011
Br31 -0.00140 0.00031 0.00213
Br32 0.00210 -0.00086 -0.00220
Br33 0.00082 0.00094 0.00019
Br34 -0.00193 0.00044 -0.00248
Br35 0.08109 0.00039 -0.08664
Br36 -0.00161 -0.00016 0.00076
Sn1 -0.00050 0.00180 -0.00069
Sn2 -0.00136 0.00108 0.00022
Pb1 -0.00082 -0.00094 -0.00037

Br35 moved by 0.00632 0.01360 0.00000; energy -139556.102831
Ti1 -0.00116 0.00014 -0.00029
Ti2 -0.00075 -0.00147 0.00034
Ti3 0.03190 0.01285 -0.03529
Ti4 -0.00105 0.00018 -0.00073
Ti5 0.00039 -0.00004 0.00022
Ti6 0.00054 0.00054 0.00046
Br1 -0.00063 0.00036 -0.00191
Br2 0.00106 0.00048 0.00068
Br3 -0.00301 0.00352 0.00025
Br4 -0.00066 0.00071 0.00026
Br5 -0.00383 -0.00014 -0.00083
Br6 0.00221 -0.00068 0.00066
Br7 -0.00008 -0.00003 -0.00041
Br8 -0.00068 0.00058 0.00013
Br9 -0.00102 -0.00124 0.00023
Br10 -0.00073 -0.00067 -0.00061
Br11 0.00038 -0.00060 -0.00066
Br12 0.00005 -0.00013 0.00009
Br13 0.00089 0.00028 0.00125
Br14 0.00054 0.00063 0.00007
Br15 0.00013 -0.00050 -0.00044
Br16 0.00215 0.00156 -0.00039
Br17 -0.00019 -0.00015 0.00030
Br18 0.00385 0.00037 -0.00481
Br19 0.00057 -0.00038 -0.00062
Br20 -0.00038 0.00067 -0.00027
Br21 0.00022 0.00030 0.00017
Br22 0.00071 -0.00024 0.00253
Br23 -0.00107 -0.00035 0.00149
Br24 0.00214 -0.00112 -0.00022
Br25 0.00083 -0.00034 0.00116
Br26 -0.00033 -0.00017 -0.00023
Br27 0.00012 0.00024 -0.00028
Br28 -0.00010 -0.00347 0.00343
Br29 -0.00099 0.00202 -0.00205
Br30 -0.00054 -0.00048 -0.00020
Br31 -0.00135 0.00060 0.00173
Br32 0.00167 -0.00099 -0.00171
Br33 0.00104 0.00127 0.00015
Br34 -0.00054 0.00029 -0.00060
Br35 -0.03366 -0.01576 0.03774
Br36 0.00121 0.00032 -0.00105
Sn1 -0.00034 0.00074 0.00061
Sn2 0.00043 0.00002 -0.00052
Pb1 0.00005 0.00027 0.00015

Br35 moved by -0.00632 -0.01360 0.00000; energy -139556.102821
Ti1 -0.00008 0.00174 -0.00070
Ti2 -0.00114 -0.00060 -0.00076
Ti3 -0.03241 -0.01297 0.03633
Ti4 0.00027 0.00115 -0.00057
Ti5 0.00005 -0.00053 -0.00024
Ti6 0.00126 0.00090 0.00099
Br1 -0.00051 0.00033 -0.00166
Br2 -0.00195 -0.00236 -0.00050
Br3 -0.00063 0.00014 -0.00005
Br4 -0.00071 0.00078 0.00027
Br5 0.00392 0.00069 0.00156
Br6 0.00050 -0.00201 -0.00067
Br7 -0.00040 -0.00005 0.00000
Br8 -0.00052 0.00045 0.00015
Br9 -0.00109 -0.00236 0.00028
Br10 -0.00034 -0.00070 0.00002
Br11 0.00035 -0.00043 -0.00045
Br12 0.00049 -0.00045 0.00006
Br13 0.00067 0.00020 0.00069
Br14 0.00043 0.00045 0.00015
Br15 -0.00005 -0.00037 -0.00038
Br16 0.00221 0.00167 -0.00040
Br17 0.00000 -0.00014 0.00062
Br18 -0.00358 -0.00072 0.00447
Br19 0.00008 -0.00024 -0.00012
Br20 0.00022 0.00012 0.00059
Br21 -0.00005 -0.00002 0.00023
Br22 0.00100 -0.00037 0.00261
Br23 -0.00100 -0.00022 0.00156
Br24 0.00227 -0.00138 0.00003
Br25 0.00045 -0.00037 0.00074
Br26 -0.00083 -0.00146 -0.00025
Br27 0.00049 -0.00037 -0.00010
Br28 -0.00113 0.00426 -0.00299
Br29 -0.00104 -0.00234 -0.00240
Br30 -0.00034 -0.00012 -0.00015
Br31 -0.00144 0.00050 0.00196
Br32 0.00207 -0.00088 -0.00210
Br33 0.00088 0.00109 0.00009
Br34 -0.00045 -0.00016 -0.00086
Br35 0.03538 0.01608 -0.03881
Br36 -0.00114 -0.00079 0.00064
Sn1 -0.00038 0.00145 -0.00032
Sn2 -0.00145 0.00076 0.00006
Pb1 -0.00032 -0.00039 0.00035

Br35 moved by 0.00632 0.00014 0.01360; energy -139556.102586
Ti1 -0.00019 0.00131 -0.00029
Ti2 -0.00056 -0.00099 -0.00132
Ti3 -0.04284 -0.00033 0.08079
Ti4 0.00134 0.00066 -0.00093
Ti5 0.00004 -0.00078 -0.00075
Ti6 0.00148 0.00101 0.00118
Br1 -0.00048 0.00027 -0.00151
Br2 0.00018 -0.00061 0.00090
Br3 -0.00118 0.00189 0.00008
Br4 -0.00077 0.00087 0.00028
Br5 -0.00143 0.00021 0.00766
Br6 0.00257 0.00009 0.00094
Br7 -0.00067 -0.00004 0.00030
Br8 -0.00057 0.00044 0.00017
Br9 -0.00109 -0.00215 0.00032
Br10 -0.00020 -0.00070 0.00027
Br11 0.00021 -0.00051 -0.00032
Br12 0.00036 -0.00038 0.00006
Br13 0.00030 0.00025 0.00054
Br14 0.00043 0.00044 0.00020
Br15 -0.00008 -0.00033 -0.00038
Br16 0.00220 0.00180 -0.00036
Br17 0.00014 -0.00013 0.00085
Br18 -0.00213 -0.00569 -0.00272
Br19 0.00025 -0.00023 -0.00040
Br20 0.00071 -0.00054 0.00221
Br21 -0.00014 -0.00015 0.00020
Br22 0.00087 -0.00036 0.00247
Br23 -0.00108 -0.00019 0.00165
Br24 0.00223 -0.00154 0.00009
Br25 0.00047 -0.00032 0.00078
Br26 -0.00136 -0.00118 0.00012
Br27 0.00052 -0.00024 0.00097
Br28 -0.00286 0.00557 -0.00252
Br29 -0.00089 0.00036 -0.00233
Br30 -0.00027 0.00002 -0.00013
Br31 -0.00143 0.00043 0.00211
Br32 0.00207 -0.00083 -0.00218
Br33 0.00081 0.00100 0.00013
Br34 0.00011 -0.00056 -0.00040
Br35 0.04542 0.00085 -0.08814
Br36 -0.00076 0.00016 0.00016
Sn1 -0.00045 0.00169 -0.00072
Sn2 -0.00116 0.00079 0.00016
Pb1 -0.00014 -0.00135 -0.00022

Br35 moved by -0.00632 -0.00014 -0.01360; energy -139556.102589
Ti1 -0.00109 0.00052 -0.00070
Ti2 -0.00131 -0.00110 0.00089
Ti3 0.04446 0.00070 -0.08097
Ti4 -0.00212 0.00068 -0.00035
Ti5 0.00040 0.00022 0.00072
Ti6 0.00030 0.00042 0.00022
Br1 -0.00066 0.00041 -0.00206
Br2 -0.00103 -0.00122 -0.00072
Br3 -0.00250 0.00186 0.00012
Br4 -0.00060 0.00062 0.00025
Br5 0.00160 0.00033 -0.00720
Br6 0.00015 -0.00274 -0.00094
Br7 0.00019 -0.00004 -0.00071
Br8 -0.00064 0.00059 0.00012
Br9 -0.00102 -0.00143 0.00019
Br10 -0.00087 -0.00066 -0.00086
Br11 0.00052 -0.00053 -0.00079
Br12 0.00017 -0.00019 0.00009
Br13 0.00126 0.00024 0.00140
Br14 0.00054 0.00064 0.00003
Br15 0.00016 -0.00054 -0.00044
Br16 0.00216 0.00143 -0.00043
Br17 -0.00032 -0.00016 0.00007
Br18 0.00225 0.00536 0.00256
Br19 0.00042 -0.00038 -0.00035
Br20 -0.00083 0.00128 -0.00182
Br21 0.00031 0.00043 0.00021
Br22 0.00084 -0.00025 0.00266
Br23 -0.00100 -0.00037 0.00141
Br24 0.00217 -0.00095 -0.00028
Br25 0.00081 -0.00039 0.00114
Br26 0.00020 -0.00045 -0.00060
Br27 0.00009 0.00011 -0.00129
Br28 0.00160 -0.00483 0.00298
Br29 -0.00114 -0.00076 -0.00212
Br30 -0.00061 -0.00063 -0.00022
Br31 -0.00135 0.00067 0.00159
Br32 0.00167 -0.00103 -0.00163
Br33 0.00110 0.00135 0.00012
Br34 -0.00112 0.00072 -0.00106
Br35 -0.04582 -0.00098 0.08827
Br36 0.00087 -0.00060 -0.00060
Sn1 -0.00027 0.00050 0.00100
Sn2 0.00017 -0.00002 -0.00062
Pb1 -0.00012 0.00117 0.00070

Br36 moved by 0.01500 0.00000 0.00000; energy -139556.102469
Ti1 0.00011 0.00184 0.00030
Ti2 -0.00239 -0.00079 0.00009
Ti3 -0.00101 0.00012 0.00147
Ti4 0.06903 -0.07893 -0.00155
Ti5 0.00085 0.00044 -0.00075
Ti6 0.00062 0.00081 0.00044
Br1 -0.00069 0.00011 -0.00203
Br2 -0.00085 -0.00134 -0.00037
Br3 -0.00117 0.00076 0.00019
Br4 -0.00055 0.00050 0.00032
Br5 -0.00023 0.00029 0.00008
Br6 0.00137 -0.00214 -0.00001
Br7 0.00438 -0.00189 -0.00507
Br8 -0.00060 0.00056 0.00014
Br9 -0.00134 -0.00224 0.00030
Br10 -0.00016 -0.00064 0.00012
Br11 0.00018 -0.00054 -0.00034
Br12 0.00043 -0.00058 0.00004
Br13 0.00563 -0.00179 0.00571
Br14 0.00038 0.00026 0.00007
Br15 0.00014 -0.00061 -0.00040
Br16 0.00113 0.00118 -0.00042
Br17 0.00066 0.00060 -0.00034
Br18 0.00049 0.00028 -0.00008
Br19 0.00113 0.00050 0.00049
Br20 0.00026 0.00037 -0.00049
Br21 0.00011 0.00020 0.00026
Br22 0.00093 -0.00053 0.00273
Br23 -0.00131 -0.00061 0.00149
Br24 0.00222 -0.00159 -0.00032
Br25 0.00041 -0.00036 0.00068
Br26 -0.00907 -0.00315 0.00004
Br27 0.00263 0.00028 0.00116
Br28 -0.00033 0.00016 0.00034
Br29 -0.00132 -0.00052 -0.00217
Br30 -0.00077 -0.00061 0.00020
Br31 -0.00133 0.00048 0.00169
Br32 0.00202 -0.00119 -0.00200
Br33 0.00227 0.00123 0.00085
Br34 -0.00036 0.00003 -0.00051
Br35 0.00243 0.00049 -0.00220
Br36 -0.07654 0.08273 -0.00047
Sn1 -0.00021 0.00196 0.00084
Sn2 -0.00062 0.00203 -0.00074
Pb1 0.00102 0.00183 0.00019

Br36 moved by -0.01500 0.00000 0.00000; energy -139556.102462
Ti1 -0.00133 0.00002 -0.00133
Ti2 0.00049 -0.00128 -0.00050
Ti3 0.00078 0.00022 -0.00052
Ti4 -0.07104 0.08350 0.00028
Ti5 -0.00038 -0.00101 0.00078
Ti6 0.00117 0.00063 0.00100
Br1 -0.00046 0.00057 -0.00154
Br2 0.00001 -0.00050 0.00059
Br3 -0.00249 0.00295 0.00000
Br4 -0.00082 0.00100 0.00022
Br5 0.00030 0.00025 0.00060
Br6 0.00130 -0.00056 -0.00002
Br7 -0.00490 0.00187 0.00468
Br8 -0.00060 0.00047 0.00015
Br9 -0.00077 -0.00135 0.00021
Br10 -0.00090 -0.00073 -0.00071
Br11 0.00055 -0.00049 -0.00078
Br12 0.00010 0.00002 0.00012
Br13 -0.00412 0.00235 -0.00379
Br14 0.00059 0.00082 0.00015
Br15 -0.00007 -0.00026 -0.00042
Br16 0.00322 0.00208 -0.00038
Br17 -0.00088 -0.00091 0.00125
Br18 -0.00034 -0.00063 -0.00012
Br19 -0.00050 -0.00113 -0.00123
Br20 -0.00042 0.00041 0.00080
Br21 0.00005 0.00007 0.00014
Br22 0.00078 -0.00008 0.00240
Br23 -0.00077 0.00005 0.00157
Br24 0.00218 -0.00090 0.00013
Br25 0.00087 -0.00035 0.00124
Br26 0.00802 0.00151 -0.00052
Br27 -0.00195 -0.00037 -0.00149
Br28 -0.00088 0.00059 0.00009
Br29 -0.00070 0.00012 -0.00228
Br30 -0.00012 0.00001 -0.00056
Br31 -0.00145 0.00062 0.00200
Br32 0.00173 -0.00068 -0.00182
Br33 -0.00031 0.00111 -0.00057
Br34 -0.00064 0.00011 -0.00095
Br35 -0.00086 -0.00057 0.00113
Br36 0.07772 -0.08655 -0.00003
Sn1 -0.00051 0.00023 -0.00055
Sn2 -0.00038 -0.00124 0.00027
Pb1 -0.00129 -0.00199 0.00028

Br36 moved by 0.00632 0.01360 0.00000; energy -139556.102555
Ti1 -0.00027 0.00061 -0.00130
Ti2 0.00084 -0.00014 0.00020
Ti3 0.00047 0.00044 0.00001
Ti4 -0.04512 0.08496 -0.00040
Ti5 0.00061 -0.00052 0.00085
Ti6 0.00121 0.00061 0.00101
Br1 -0.00050 0.00053 -0.00151
Br2 -0.00019 -0.00082 0.00046
Br3 -0.00220 0.00272 -0.00022
Br4 -0.00089 0.00104 0.00027
Br5 0.00011 0.00026 0.00043
Br6 0.00132 -0.00077 -0.00002
Br7 -0.00271 -0.00240 0.00557
Br8 -0.00059 0.00049 0.00014
Br9 -0.00086 -0.00126 0.00014
Br10 -0.00088 -0.00077 -0.00063
Br11 0.00055 -0.00052 -0.00086
Br12 0.00004 0.00005 0.00006
Br13 -0.00174 -0.00223 -0.00462
Br14 0.00058 0.00085 0.00017
Br15 -0.00008 -0.00025 -0.00042
Br16 0.00290 0.00306 -0.00040
Br17 0.00090 0.00085 -0.00144
Br18 -0.00015 -0.00044 -0.00012
Br19 0.00140 0.00075 0.00162
Br20 -0.00056 0.00041 0.00051
Br21 0.00005 0.00008 0.00012
Br22 0.00074 -0.00003 0.00238
Br23 -0.00092 -0.00013 0.00157
Br24 0.00215 -0.00094 0.00004
Br25 0.00086 -0.00038 0.00128
Br26 -0.00172 0.00687 -0.00016
Br27 0.00156 0.00069 0.00043
Br28 -0.00072 0.00036 0.00014
Br29 -0.00085 -0.00005 -0.00227
Br30 -0.00029 -0.00028 -0.00044
Br31 -0.00144 0.00063 0.00198
Br32 0.00177 -0.00068 -0.00184
Br33 0.00001 0.00072 -0.00021
Br34 -0.00066 0.00006 -0.00091
Br35 0.00139 0.00076 -0.00080
Br36 0.04537 -0.09278 -0.00090
Sn1 -0.00046 0.00017 -0.00050
Sn2 -0.00024 -0.00141 0.00031
Pb1 -0.00081 -0.00118 0.00026

Br36 moved by -0.00632 -0.01360 0.00000; energy -139556.102562
Ti1 -0.00101 0.00123 0.00034
Ti2 -0.00270 -0.00201 -0.00060
Ti3 -0.00067 -0.00012 0.00089
Ti4 0.04235 -0.08227 -0.00087
Ti5 -0.00020 -0.00006 -0.00089
Ti6 0.00058 0.00083 0.00043
Br1 -0.00065 0.00015 -0.00206
Br2 -0.00064 -0.00100 -0.00025
Br3 -0.00148 0.00100 0.00043
Br4 -0.00047 0.00045 0.00026
Br5 -0.00003 0.00028 0.00027
Br6 0.00136 -0.00195 -0.00001
Br7 0.00227 0.00228 -0.00597
Br8 -0.00060 0.00054 0.00014
Br9 -0.00125 -0.00232 0.00037
Br10 -0.00019 -0.00060 0.00002
Br11 0.00017 -0.00051 -0.00025
Br12 0.00049 -0.00063 0.00009
Br13 0.00334 0.00268 0.00654
Br14 0.00039 0.00023 0.00005
Br15 0.00015 -0.00062 -0.00040
Br16 0.00144 0.00011 -0.00040
Br17 -0.00113 -0.00118 0.00243
Br18 0.00030 0.00008 -0.00007
Br19 -0.00079 -0.00141 -0.00245
Br20 0.00039 0.00038 -0.00019
Br21 0.00011 0.00020 0.00028
Br22 0.00097 -0.00058 0.00275
Br23 -0.00116 -0.00044 0.00149
Br24 0.00226 -0.00156 -0.00023
Br25 0.00042 -0.00033 0.00062
Br26 0.00046 -0.00826 -0.00032
Br27 -0.00095 -0.00076 -0.00080
Br28 -0.00050 0.00041 0.00029
Br29 -0.00117 -0.00035 -0.00217
Br30 -0.00059 -0.00030 0.00009
Br31 -0.00134 0.00046 0.00171
Br32 0.00198 -0.00118 -0.00197
Br33 0.00193 0.00167 0.00045
Br34 -0.00033 0.00008 -0.00055
Br35 0.00014 -0.00086 -0.00021
Br36 -0.04321 0.09094 0.00044
Sn1 -0.00026 0.00203 0.00080
Sn2 -0.00075 0.00220 -0.00077
Pb1 0.00054 0.00104 0.00022

Br36 moved by 0.00632 0.00014 0.01360; energy -139556.102830
Ti1 -0.00029 0.00111 0.00031
Ti2 -0.00109 -0.00026 0.00001
Ti3 -0.00033 -0.00002 0.00054
Ti4 0.02777 -0.03195 0.01151
Ti5 0.00040 0.00020 0.00007
Ti6 0.00075 0.00078 0.00046
Br1 -0.00060 0.00028 -0.00187
Br2 -0.00023 -0.00059 0.00172
Br3 -0.00185 0.00153 0.00039
Br4 -0.00055 0.00059 0.00024
Br5 0.00003 0.00028 0.00031
Br6 0.00136 -0.00167 0.00007
Br7 -0.00008 0.00315 -0.00387
Br8 -0.00063 0.00053 0.00019
Br9 -0.00121 -0.00198 0.00026
Br10 -0.00034 -0.00068 -0.00011
Br11 0.00022 -0.00053 -0.00038
Br12 0.00025 -0.00034 0.00002
Br13 0.00447 -0.00470 0.00104
Br14 0.00045 0.00045 0.00009
Br15 0.00009 -0.00052 -0.00040
Br16 0.00176 0.00144 -0.00050
Br17 -0.00045 -0.00035 0.00087
Br18 0.00023 -0.00003 -0.00007
Br19 0.00140 0.00058 0.00073
Br20 0.00004 0.00037 -0.00007
Br21 0.00008 0.00018 0.00019
Br22 0.00091 -0.00040 0.00265
Br23 -0.00111 -0.00043 0.00149
Br24 0.00217 -0.00139 -0.00023
Br25 0.00061 -0.00035 0.00092
Br26 -0.00386 -0.00172 -0.00036
Br27 0.00246 0.00018 0.00095
Br28 -0.00062 0.00042 0.00024
Br29 -0.00117 -0.00032 -0.00223
Br30 -0.00095 -0.00086 0.00173
Br31 -0.00139 0.00053 0.00182
Br32 0.00195 -0.00104 -0.00196
Br33 0.00176 0.00073 0.00079
Br34 -0.00038 0.00011 -0.00062
Br35 0.00057 -0.00027 -0.00041
Br36 -0.03200 0.03367 -0.01681
Sn1 -0.00027 0.00137 0.00037
Sn2 -0.00068 0.00125 -0.00039
Pb1 0.00032 0.00070 0.00030

Br36 moved by -0.00632 -0.00014 -0.01360; energy -139556.102838
Ti1 -0.00097 0.00072 -0.00134
Ti2 -0.00079 -0.00181 -0.00042
Ti3 0.00011 0.00035 0.00039
Ti4 -0.02815 0.03296 -0.01240
Ti5 0.00005 -0.00076 -0.00008
Ti6 0.00104 0.00066 0.00098
Br1 -0.00055 0.00040 -0.00170
Br2 -0.00060 -0.00124 -0.00159
Br3 -0.00182 0.00220 -0.00019
Br4 -0.00082 0.00090 0.00029
Br5 0.00004 0.00026 0.00038
Br6 0.00131 -0.00103 -0.00009
Br7 -0.00039 -0.00324 0.00343
Br8 -0.00057 0.00050 0.00009
Br9 -0.00089 -0.00160 0.00025
Br10 -0.00073 -0.00068 -0.00049
Br11 0.00050 -0.00050 -0.00073
Br12 0.00028 -0.00022 0.00014
Br13 -0.00302 0.00533 0.00089
Br14 0.00052 0.00063 0.00013
Br15 -0.00002 -0.00035 -0.00042
Br16 0.00259 0.00180 -0.00030
Br17 0.00026 0.00007 0.00005
Br18 -0.00007 -0.00032 -0.00012
Br19 -0.00079 -0.00123 -0.00151
Br20 -0.00020 0.00041 0.00039
Br21 0.00008 0.00010 0.00021
Br22 0.00080 -0.00020 0.00248
Br23 -0.00097 -0.00014 0.00157
Br24 0.00223 -0.00110 0.00004
Br25 0.00067 -0.00036 0.00100
Br26 0.00268 0.00006 -0.00013
Br27 -0.00178 -0.00027 -0.00129
Br28 -0.00060 0.00033 0.00019
Br29 -0.00086 -0.00008 -0.00221
Br30 0.00004 0.00024 -0.00199
Br31 -0.00140 0.00057 0.00187
Br32 0.00179 -0.00082 -0.00185
Br33 0.00020 0.00161 -0.00052
Br34 -0.00061 0.00003 -0.00084
Br35 0.00094 0.00015 -0.00060
Br36 0.03179 -0.03385 0.01597
Sn1 -0.00045 0.00083 -0.00007
Sn2 -0.00032 -0.00047 -0.00007
Pb1 -0.00058 -0.00084 0.00018

Sn1 moved by 0.01500 0.00000 0.00000; energy -139556.101229
Ti1 -0.00216 0.00086 -0.00051
Ti2 -0.00218 -0.00189 -0.00172
Ti3 -0.00145 0.00028 0.00056
Ti4 -0.00179 0.00073 -0.00076
Ti5 0.00328 -0.00436 0.00013
Ti6 0.00758 -0.00123 -0.00140
Br1 0.06077 -0.00012 0.07186
Br2 -0.00022 -0.00068 0.00004
Br3 -0.00201 0.00230 0.00035
Br4 -0.00244 0.00372 0.00015
Br5 0.00066 0.00025 0.00053
Br6 0.00008 -0.00057 0.00037
Br7 0.00041 -0.00006 -0.00043
Br8 -0.00285 0.00069 0.00339
Br9 -0.00056 -0.00110 -0.00046
Br10 0.00021 -0.00119 0.00071
Br11 -0.00050 -0.00059 0.00042
Br12 0.00097 -0.00057 0.00000
Br13 0.00092 0.00020 0.00122
Br14 0.06236 0.07628 -0.00015
Br15 -0.00221 0.00276 -0.00030
Br16 0.00093 0.00075 -0.00005
Br17 -0.00097 -0.00028 -0.00061
Br18 0.00068 0.00001 -0.00014
Br19 0.00048 -0.00027 -0.00056
Br20 -0.00032 0.00035 0.00054
Br21 -0.00080 -0.00107 0.00022
Br22 0.00245 0.00033 0.00239
Br23 -0.00073 -0.00039 0.00381
Br24 0.05949 -0.07458 -0.00017
Br25 0.00135 -0.00023 0.00126
Br26 0.00000 -0.00057 -0.00016
Br27 0.00016 0.00030 -0.00035
Br28 -0.00046 0.00022 0.00017
Br29 0.00022 -0.00016 -0.00134
Br30 0.00069 0.00092 -0.00014
Br31 0.05489 -0.00063 -0.06850
Br32 0.00198 -0.00125 -0.00127
Br33 0.00211 0.00170 0.00032
Br34 -0.00132 0.00005 -0.00185
Br35 0.00090 -0.00010 -0.00067
Br36 0.00021 -0.00040 -0.00019
Sn1 -0.24161 0.00089 -0.00163
Sn2 -0.00197 -0.00139 -0.00077
Pb1 0.00274 0.00010 -0.00432

Sn1 moved by -0.01500 0.00000 0.00000; energy -139556.101240
Ti1 0.00090 0.00100 -0.00047
Ti2 0.00030 -0.00019 0.00131
Ti3 0.00123 0.00005 0.00038
Ti4 0.00099 0.00061 -0.00053
Ti5 -0.00287 0.00384 -0.00015
Ti6 -0.00579 0.00263 0.00289
Br1 -0.06310 0.00083 -0.07853
Br2 -0.00062 -0.00115 0.00017
Br3 -0.00167 0.00145 -0.00015
Br4 0.00110 -0.00227 0.00038
Br5 -0.00059 0.00030 0.00015
Br6 0.00260 -0.00214 -0.00040
Br7 -0.00088 -0.00001 0.00002
Br8 0.00168 0.00035 -0.00314
Br9 -0.00154 -0.00248 0.00097
Br10 -0.00128 -0.00018 -0.00131
Br11 0.00123 -0.00044 -0.00155
Br12 -0.00045 -0.00001 0.00014
Br13 0.00065 0.00029 0.00073
Br14 -0.06015 -0.07209 0.00033
Br15 0.00225 -0.00360 -0.00052
Br16 0.00343 0.00250 -0.00075
Br17 0.00079 -0.00001 0.00153
Br18 -0.00053 -0.00036 -0.00006
Br19 0.00019 -0.00035 -0.00019
Br20 0.00015 0.00043 -0.00022
Br21 0.00098 0.00136 0.00018
Br22 -0.00074 -0.00093 0.00275
Br23 -0.00139 -0.00018 -0.00069
Br24 -0.05409 0.06922 -0.00004
Br25 -0.00007 -0.00048 0.00064
Br26 -0.00116 -0.00105 -0.00032
Br27 0.00045 -0.00042 -0.00003
Br28 -0.00076 0.00054 0.00026
Br29 -0.00224 -0.00024 -0.00312
Br30 -0.00158 -0.00153 -0.00021
Br31 -0.05867 0.00178 0.07508
Br32 0.00177 -0.00061 -0.00253
Br33 -0.00019 0.00065 -0.00007
Br34 0.00032 0.00009 0.00037
Br35 0.00062 -0.00001 -0.00035
Br36 -0.00009 -0.00004 -0.00026
Sn1 0.24083 0.00098 0.00219
Sn2 0.00097 0.00216 0.00031
Pb1 -0.00298 -0.00025 0.00475

Sn1 moved by 0.00632 0.01360 0.00000; energy -139556.101276
Ti1 -0.00109 0.00321 0.00240
Ti2 -0.00168 0.00391 -0.00228
Ti3 -0.00102 0.00227 -0.00247
Ti4 -0.00140 0.00287 0.00212
Ti5 0.00509 0.00101 -0.00009
Ti6 0.00238 -0.00192 -0.00191
Br1 0.02503 0.00665 0.02909
Br2 -0.00108 -0.00201 -0.00001
Br3 -0.00170 0.00204 0.00041
Br4 -0.00150 0.00165 0.00024
Br5 0.00117 0.00034 0.00209
Br6 0.00110 -0.00043 0.00069
Br7 0.00095 0.00004 -0.00197
Br8 -0.00162 0.00067 0.00206
Br9 -0.00046 -0.00111 0.00001
Br10 0.00029 -0.00099 0.00075
Br11 -0.00109 -0.00099 0.00071
Br12 0.00137 -0.00137 -0.00029
Br13 0.00022 0.00022 0.00022
Br14 0.09582 0.13358 -0.00037
Br15 -0.00091 0.00172 0.00021
Br16 0.00150 0.00194 -0.00076
Br17 -0.00145 -0.00061 -0.00073
Br18 -0.00028 -0.00084 0.00024
Br19 0.00105 -0.00035 -0.00145
Br20 -0.00051 0.00019 0.00083
Br21 0.00082 0.00064 0.00054
Br22 0.00305 0.00005 0.00276
Br23 -0.00116 -0.00303 0.00256
Br24 -0.03742 0.06791 -0.00029
Br25 0.00016 -0.00025 -0.00050
Br26 -0.00093 -0.00149 -0.00049
Br27 0.00167 -0.00224 0.00001
Br28 0.00022 -0.00086 0.00031
Br29 -0.00053 -0.00004 -0.00187
Br30 -0.00165 -0.00167 -0.00017
Br31 0.02128 0.00660 -0.02696
Br32 0.00177 -0.00110 -0.00069
Br33 -0.00012 -0.00099 0.00025
Br34 -0.00004 0.00028 -0.00062
Br35 0.00018 -0.00013 0.00031
Br36 0.00091 -0.00159 -0.00029
Sn1 -0.10646 -0.21328 -0.00089
Sn2 -0.00290 -0.00089 -0.00207
Pb1 0.00098 0.00039 -0.00163

Sn1 moved by -0.00632 -0.01360 0.00000; energy -139556.101305
Ti1 -0.00016 -0.00134 -0.00336
Ti2 -0.00019 -0.00596 0.00187
Ti3 0.00083 -0.00192 0.00343
Ti4 0.00063 -0.00152 -0.00344
Ti5 -0.00464 -0.00159 0.00008
Ti6 -0.00059 0.00335 0.00338
Br1 -0.02588 -0.00558 -0.03248
Br2 0.00024 0.00017 0.00022
Br3 -0.00198 0.00170 -0.00021
Br4 0.00013 -0.00016 0.00029
Br5 -0.00112 0.00020 -0.00143
Br6 0.00159 -0.00229 -0.00072
Br7 -0.00144 -0.00012 0.00159
Br8 0.00044 0.00036 -0.00180
Br9 -0.00164 -0.00246 0.00050
Br10 -0.00136 -0.00038 -0.00136
Br11 0.00181 -0.00005 -0.00182
Br12 -0.00084 0.00079 0.00043
Br13 0.00135 0.00027 0.00173
Br14 -0.08833 -0.12436 0.00048
Br15 0.00096 -0.00257 -0.00103
Br16 0.00287 0.00132 -0.00004
Br17 0.00126 0.00032 0.00165
Br18 0.00042 0.00047 -0.00043
Br19 -0.00038 -0.00026 0.00069
Br20 0.00034 0.00060 -0.00050
Br21 -0.00065 -0.00036 -0.00014
Br22 -0.00133 -0.00066 0.00240
Br23 -0.00099 0.00248 0.00056
Br24 0.04359 -0.07158 0.00009
Br25 0.00112 -0.00047 0.00238
Br26 -0.00023 -0.00014 0.00002
Br27 -0.00106 0.00211 -0.00039
Br28 -0.00144 0.00162 0.00012
Br29 -0.00149 -0.00036 -0.00259
Br30 0.00076 0.00107 -0.00017
Br31 -0.02374 -0.00514 0.03041
Br32 0.00197 -0.00076 -0.00311
Br33 0.00203 0.00332 0.00000
Br34 -0.00096 -0.00014 -0.00085
Br35 0.00134 0.00002 -0.00133
Br36 -0.00079 0.00115 -0.00015
Sn1 0.09685 0.20773 0.00135
Sn2 0.00190 0.00165 0.00160
Pb1 -0.00124 -0.00054 0.00209

Sn1 moved by 0.00632 0.00014 0.01360; energy -139556.101280
Ti1 -0.00173 0.00382 0.00171
Ti2 -0.00292 -0.00302 -0.00146
Ti3 -0.00106 -0.00266 0.00262
Ti4 -0.00078 0.00352 0.00153
Ti5 0.00143 -0.00204 0.00008
Ti6 0.00239 -0.00191 -0.00206
Br1 0.08997 -0.00040 0.12577
Br2 -0.00095 -0.00165 0.00006
Br3 -0.00192 0.00225 -0.00044
Br4 -0.00138 0.00198 -0.00036
Br5 -0.00034 0.00058 -0.00032
Br6 -0.00044 -0.00093 -0.00074
Br7 0.00078 -0.00032 -0.00126
Br8 -0.00155 0.00119 0.00237
Br9 -0.00050 -0.00093 -0.00077
Br10 0.00027 -0.00097 0.00084
Br11 0.00032 -0.00027 0.00010
Br12 0.00154 -0.00214 0.00016
Br13 0.00011 0.00013 -0.00010
Br14 0.02629 0.03193 0.00638
Br15 -0.00098 0.00149 -0.00032
Br16 0.00028 0.00114 -0.00108
Br17 -0.00069 -0.00046 0.00029
Br18 0.00117 0.00156 -0.00009
Br19 0.00119 -0.00039 -0.00182
Br20 -0.00007 0.00039 0.00013
Br21 0.00048 0.00020 0.00042
Br22 0.00087 0.00018 0.00023
Br23 -0.00124 -0.00031 0.00157
Br24 0.02486 -0.03000 0.00616
Br25 0.00029 -0.00066 0.00030
Br26 -0.00111 -0.00220 -0.00013
Br27 -0.00014 0.00069 -0.00022
Br28 -0.00115 0.00114 0.00013
Br29 -0.00194 -0.00026 -0.00261
Br30 0.00006 0.00025 -0.00008
Br31 -0.04357 0.00122 0.07252
Br32 0.00249 -0.00026 -0.00365
Br33 0.00267 0.00240 0.00025
Br34 0.00027 0.00042 -0.00021
Br35 0.00158 0.00003 -0.00178
Br36 0.00076 -0.00125 -0.00027
Sn1 -0.09923 -0.00149 -0.21118
Sn2 -0.00155 -0.00205 0.00544
Pb1 0.00516 0.00004 0.00187

Sn1 moved by -0.00632 -0.00014 -0.01360; energy -139556.101226
Ti1 0.00045 -0.00193 -0.00271
Ti2 0.00105 0.00095 0.00105
Ti3 0.00081 0.00296 -0.00171
Ti4 -0.00003 -0.00221 -0.00284
Ti5 -0.00100 0.00148 -0.00009
Ti6 -0.00059 0.00332 0.00351
Br1 -0.09767 0.00119 -0.13766
Br2 0.00011 -0.00018 0.00015
Br3 -0.00176 0.00150 0.00064
Br4 0.00003 -0.00052 0.00088
Br5 0.00042 -0.00004 0.00102
Br6 0.00312 -0.00178 0.00071
Br7 -0.00125 0.00025 0.00085
Br8 0.00037 -0.00015 -0.00210
Br9 -0.00161 -0.00265 0.00129
Br10 -0.00134 -0.00040 -0.00145
Br11 0.00041 -0.00077 -0.00121
Br12 -0.00099 0.00154 -0.00001
Br13 0.00146 0.00035 0.00205
Br14 -0.02557 -0.03098 -0.00656
Br15 0.00104 -0.00233 -0.00050
Br16 0.00408 0.00211 0.00029
Br17 0.00051 0.00018 0.00063
Br18 -0.00100 -0.00188 -0.00011
Br19 -0.00052 -0.00022 0.00107
Br20 -0.00009 0.00039 0.00019
Br21 -0.00031 0.00009 -0.00001
Br22 0.00083 -0.00080 0.00493
Br23 -0.00085 -0.00026 0.00149
Br24 -0.02077 0.02773 -0.00672
Br25 0.00100 -0.00005 0.00162
Br26 -0.00005 0.00060 -0.00033
Br27 0.00075 -0.00081 -0.00016
Br28 -0.00007 -0.00038 0.00030
Br29 -0.00008 -0.00014 -0.00184
Br30 -0.00095 -0.00086 -0.00027
Br31 0.03900 -0.00010 -0.06763
Br32 0.00126 -0.00161 -0.00015
Br33 -0.00077 -0.00007 -0.00001
Br34 -0.00127 -0.00028 -0.00126
Br35 -0.00005 -0.00015 0.00076
Br36 -0.00065 0.00081 -0.00018
Sn1 0.10741 0.00344 0.21937
Sn2 0.00055 0.00282 -0.00593
Pb1 -0.00544 -0.00019 -0.00137

Sn2 moved by 0.01500 0.00000 0.00000; energy -139556.101280
Ti1 0.00595 -0.00087 -0.00233
Ti2 -0.00237 -0.00082 -0.00034
Ti3 -0.00143 0.00087 0.00226
Ti4 -0.00155 -0.00007 -0.00244
Ti5 -0.00103 0.00153 0.00065
Ti6 -0.00044 0.00059 0.00096
Br1 0.00097 0.00094 -0.00195
Br2 -0.00134 -0.00215 0.00015
Br3 0.05493 -0.06897 0.00128
Br4 0.00015 -0.00037 0.00088
Br5 -0.00028 0.00030 -0.00019
Br6 -0.00011 -0.00065 -0.00026
Br7 -0.00061 -0.00006 0.00034
Br8 -0.00041 0.00057 -0.00012
Br9 0.05685 0.06974 0.00044
Br10 -0.00036 -0.00074 -0.00008
Br11 0.00144 -0.00067 -0.00098
Br12 -0.00182 0.00280 0.00027
Br13 0.00157 -0.00026 0.00210
Br14 0.00096 0.00135 -0.00067
Br15 0.00069 -0.00061 -0.00052
Br16 0.00066 -0.00036 -0.00139
Br17 -0.00018 0.00002 0.00019
Br18 -0.00002 -0.00044 0.00007
Br19 -0.00181 -0.00007 0.00275
Br20 0.00058 0.00028 -0.00005
Br21 0.00025 0.00035 0.00014
Br22 0.06005 0.00042 0.07724
Br23 -0.00246 -0.00055 0.00219
Br24 0.00203 -0.00073 0.00012
Br25 -0.00024 -0.00032 -0.00026
Br26 0.00047 -0.00042 -0.00008
Br27 0.00049 -0.00032 -0.00013
Br28 0.00050 -0.00009 0.00007
Br29 -0.00258 -0.00120 -0.00425
Br30 -0.00076 -0.00084 -0.00013
Br31 -0.00128 0.00024 0.00243
Br32 0.05876 -0.00027 -0.07496
Br33 0.00160 0.00136 0.00027
Br34 0.00014 0.00023 -0.00060
Br35 0.00163 0.00058 -0.00165
Br36 -0.00006 0.00011 -0.00037
Sn1 -0.00183 -0.00087 -0.00031
Sn2 -0.23467 -0.00150 -0.00306
Pb1 0.00693 0.00192 0.00231

Sn2 moved by -0.01500 0.00000 0.00000; energy -139556.101294
Ti1 -0.00721 0.00277 0.00130
Ti2 0.00049 -0.00126 -0.00007
Ti3 0.00120 -0.00054 -0.00133
Ti4 0.00074 0.00140 0.00114
Ti5 0.00147 -0.00210 -0.00067
Ti6 0.00224 0.00085 0.00048
Br1 -0.00211 -0.00026 -0.00163
Br2 0.00049 0.00030 0.00006
Br3 -0.05962 0.07560 -0.00111
Br4 -0.00153 0.00186 -0.00035
Br5 0.00035 0.00023 0.00087
Br6 0.00278 -0.00205 0.00023
Br7 0.00014 -0.00003 -0.00075
Br8 -0.00079 0.00046 0.00040
Br9 -0.05998 -0.07623 0.00007
Br10 -0.00071 -0.00062 -0.00052
Br11 -0.00072 -0.00036 -0.00012
Br12 0.00238 -0.00340 -0.00011
Br13 0.00000 0.00075 -0.00015
Br14 0.00001 -0.00026 0.00089
Br15 -0.00061 -0.00025 -0.00030
Br16 0.00375 0.00364 0.00057
Br17 -0.00001 -0.00031 0.00072
Br18 0.00017 0.00008 -0.00026
Br19 0.00244 -0.00056 -0.00347
Br20 -0.00075 0.00050 0.00036
Br21 -0.00009 -0.00007 0.00026
Br22 -0.05733 -0.00100 -0.06919
Br23 0.00039 -0.00002 0.00087
Br24 0.00238 -0.00176 -0.00031
Br25 0.00154 -0.00039 0.00218
Br26 -0.00163 -0.00120 -0.00040
Br27 0.00011 0.00020 -0.00026
Br28 -0.00172 0.00084 0.00036
Br29 0.00051 0.00082 -0.00024
Br30 -0.00013 0.00024 -0.00021
Br31 -0.00151 0.00086 0.00126
Br32 -0.05404 -0.00159 0.06831
Br33 0.00032 0.00100 -0.00003
Br34 -0.00113 -0.00009 -0.00086
Br35 -0.00011 -0.00069 0.00063
Br36 0.00018 -0.00056 -0.00008
Sn1 0.00111 0.00306 0.00061
Sn2 0.23371 0.00225 0.00257
Pb1 -0.00720 -0.00213 -0.00178

Sn2 moved by 0.00632 0.01360 0.00000; energy -139556.101293
Ti1 0.00070 -0.00175 -0.00300
Ti2 -0.00191 0.00121 0.00257
Ti3 -0.00022 0.00588 -0.00016
Ti4 -0.00122 0.00570 -0.00276
Ti5 0.00096 -0.00007 -0.00135
Ti6 0.00066 0.00286 0.00369
Br1 0.00152 0.00069 -0.00156
Br2 0.00037 -0.00043 0.00043
Br3 -0.04333 0.07143 -0.00117
Br4 -0.00073 0.00085 0.00042
Br5 0.00016 0.00014 0.00053
Br6 -0.00046 -0.00062 0.00053
Br7 -0.00068 -0.00019 0.00047
Br8 0.00009 0.00051 -0.00088
Br9 0.08597 0.12497 0.00015
Br10 -0.00107 -0.00075 -0.00110
Br11 -0.00036 -0.00053 0.00022
Br12 -0.00061 0.00189 0.00069
Br13 0.00166 -0.00002 0.00211
Br14 0.00097 0.00123 -0.00017
Br15 0.00103 -0.00138 -0.00081
Br16 0.00012 0.00194 0.00112
Br17 0.00028 -0.00004 0.00105
Br18 -0.00147 -0.00285 0.00016
Br19 -0.00063 -0.00015 0.00145
Br20 0.00107 0.00039 -0.00154
Br21 -0.00063 -0.00100 0.00007
Br22 0.02637 0.00658 0.03414
Br23 -0.00190 0.00023 0.00169
Br24 0.00226 -0.00102 0.00023
Br25 0.00110 -0.00014 0.00102
Br26 -0.00167 -0.00304 -0.00018
Br27 0.00114 -0.00140 -0.00025
Br28 0.00139 -0.00221 0.00018
Br29 -0.00151 -0.00037 -0.00216
Br30 -0.00065 -0.00068 -0.00013
Br31 -0.00150 0.00036 0.00311
Br32 0.02554 0.00605 -0.03249
Br33 0.00052 0.00042 -0.00021
Br34 -0.00106 0.00022 -0.00225
Br35 0.00050 0.00013 -0.00030
Br36 0.00149 -0.00257 -0.00009
Sn1 -0.00259 -0.00025 -0.00172
Sn2 -0.09654 -0.21074 -0.00048
Pb1 0.00486 -0.00150 -0.00129

Sn2 moved by -0.00632 -0.01360 0.00000; energy -139556.101234
Ti1 -0.00195 0.00362 0.00198
Ti2 0.00000 -0.00331 -0.00295
Ti3 -0.00003 -0.00551 0.00109
Ti4 0.00040 -0.00440 0.00147
Ti5 -0.00053 -0.00050 0.00134
Ti6 0.00113 -0.00144 -0.00227
Br1 -0.00267 -0.00001 -0.00204
Br2 -0.00121 -0.00141 -0.00022
Br3 0.03790 -0.06654 0.00135
Br4 -0.00064 0.00064 0.00011
Br5 -0.00008 0.00040 0.00016
Br6 0.00314 -0.00209 -0.00055
Br7 0.00021 0.00011 -0.00088
Br8 -0.00129 0.00052 0.00116
Br9 -0.09442 -0.13696 0.00036
Br10 -0.00001 -0.00061 0.00049
Br11 0.00109 -0.00051 -0.00134
Br12 0.00117 -0.00248 -0.00053
Br13 -0.00008 0.00051 -0.00017
Br14 0.00000 -0.00015 0.00039
Br15 -0.00096 0.00052 0.00001
Br16 0.00429 0.00131 -0.00193
Br17 -0.00047 -0.00025 -0.00014
Br18 0.00162 0.00250 -0.00035
Br19 0.00128 -0.00047 -0.00217
Br20 -0.00122 0.00040 0.00183
Br21 0.00080 0.00127 0.00033
Br22 -0.02493 -0.00758 -0.02916
Br23 -0.00018 -0.00080 0.00138
Br24 0.00215 -0.00147 -0.00042
Br25 0.00019 -0.00056 0.00089
Br26 0.00052 0.00145 -0.00031
Br27 -0.00053 0.00127 -0.00013
Br28 -0.00259 0.00293 0.00025
Br29 -0.00051 -0.00002 -0.00228
Br30 -0.00024 0.00008 -0.00022
Br31 -0.00129 0.00074 0.00058
Br32 -0.02207 -0.00830 0.02883
Br33 0.00141 0.00195 0.00045
Br34 0.00007 -0.00007 0.00082
Br35 0.00103 -0.00025 -0.00073
Br36 -0.00137 0.00213 -0.00036
Sn1 0.00188 0.00245 0.00203
Sn2 0.10417 0.21956 0.00003
Pb1 -0.00516 0.00134 0.00177

Sn2 moved by 0.00632 0.00014 0.01360; energy -139556.101224
Ti1 0.00071 -0.00161 -0.00319
Ti2 -0.00122 0.00204 0.00194
Ti3 0.00062 -0.00113 0.00066
Ti4 -0.00222 -0.00137 -0.00193
Ti5 0.00018 -0.00083 0.00559
Ti6 -0.00005 0.00353 0.00294
Br1 -0.00057 0.00082 -0.00418
Br2 0.00003 -0.00085 0.00032
Br3 0.02240 -0.02886 0.00762
Br4 -0.00095 0.00096 0.00047
Br5 -0.00015 0.00030 -0.00001
Br6 0.00050 -0.00119 0.00054
Br7 -0.00030 -0.00003 -0.00014
Br8 0.00023 0.00043 -0.00121
Br9 0.02482 0.03034 0.00722
Br10 -0.00126 -0.00082 -0.00143
Br11 0.00228 -0.00062 -0.00307
Br12 -0.00068 0.00154 0.00020
Br13 0.00152 -0.00004 0.00207
Br14 0.00107 0.00151 -0.00094
Br15 0.00119 -0.00214 -0.00037
Br16 0.00165 0.00164 -0.00058
Br17 -0.00159 0.00011 -0.00219
Br18 0.00045 0.00040 0.00003
Br19 -0.00059 0.00033 0.00184
Br20 0.00092 -0.00005 -0.00080
Br21 -0.00046 -0.00064 0.00013
Br22 0.09456 0.00041 0.13793
Br23 -0.00284 0.00023 0.00226
Br24 0.00212 -0.00087 -0.00060
Br25 0.00145 -0.00004 0.00146
Br26 0.00109 0.00036 -0.00014
Br27 0.00103 -0.00113 -0.00019
Br28 -0.00133 0.00113 0.00019
Br29 -0.00307 0.00138 -0.00191
Br30 -0.00034 -0.00013 -0.00031
Br31 -0.00073 0.00116 0.00002
Br32 -0.03763 -0.00177 0.06680
Br33 0.00035 -0.00035 0.00027
Br34 -0.00095 -0.00029 -0.00149
Br35 0.00071 0.00011 -0.00040
Br36 -0.00043 0.00065 -0.00024
Sn1 -0.00149 -0.00135 0.00588
Sn2 -0.10602 -0.00167 -0.21987
Pb1 0.00494 -0.00162 -0.00120

Sn2 moved by -0.00632 -0.00014 -0.01360; energy -139556.101291
Ti1 -0.00196 0.00349 0.00219
Ti2 -0.00066 -0.00410 -0.00233
Ti3 -0.00083 0.00146 0.00028
Ti4 0.00140 0.00269 0.00063
Ti5 0.00029 0.00026 -0.00564
Ti6 0.00188 -0.00212 -0.00148
Br1 -0.00057 -0.00013 0.00058
Br2 -0.00088 -0.00099 -0.00011
Br3 -0.02580 0.03245 -0.00703
Br4 -0.00043 0.00053 0.00006
Br5 0.00022 0.00024 0.00069
Br6 0.00218 -0.00152 -0.00057
Br7 -0.00018 -0.00005 -0.00027
Br8 -0.00144 0.00060 0.00149
Br9 -0.02667 -0.03378 -0.00632
Br10 0.00018 -0.00055 0.00083
Br11 -0.00158 -0.00042 0.00199
Br12 0.00123 -0.00213 -0.00004
Br13 0.00005 0.00052 -0.00012
Br14 -0.00011 -0.00042 0.00116
Br15 -0.00114 0.00130 -0.00044
Br16 0.00271 0.00159 -0.00022
Br17 0.00140 -0.00040 0.00311
Br18 -0.00030 -0.00075 -0.00022
Br19 0.00123 -0.00096 -0.00258
Br20 -0.00109 0.00081 0.00112
Br21 0.00062 0.00092 0.00027
Br22 -0.08649 -0.00096 -0.12439
Br23 0.00076 -0.00081 0.00080
Br24 0.00228 -0.00162 0.00041
Br25 -0.00016 -0.00067 0.00046
Br26 -0.00223 -0.00196 -0.00034
Br27 -0.00041 0.00101 -0.00019
Br28 0.00011 -0.00037 0.00024
Br29 0.00101 -0.00176 -0.00254
Br30 -0.00055 -0.00047 -0.00003
Br31 -0.00206 -0.00006 0.00366
Br32 0.04313 -0.00008 -0.07178
Br33 0.00157 0.00268 -0.00004
Br34 -0.00005 0.00043 0.00001
Br35 0.00081 -0.00022 -0.00062
Br36 0.00055 -0.00109 -0.00021
Sn1 0.00078 0.00354 -0.00555
Sn2 0.09638 0.00239 0.21139
Pb1 -0.00519 0.00147 0.00169

Pb1 moved by 0.01500 0.00000 0.00000; energy -139556.101545
Ti1 -0.00207 0.00095 -0.00053
Ti2 -0.00223 -0.00015 0.00142
Ti3 -0.00173 0.00020 0.00042
Ti4 0.00261 0.00471 -0.00080
Ti5 -0.00126 -0.00029 0.00008
Ti6 -0.00032 0.00237 0.00161
Br1 -0.00099 0.00044 -0.00433
Br2 -0.00030 -0.00078 0.00013
Br3 -0.00323 0.00263 -0.00018
Br4 -0.00007 0.00044 0.00018
Br5 0.00021 0.00023 0.00057
Br6 0.05266 -0.06584 0.00138
Br7 -0.00110 0.00007 0.00085
Br8 0.00052 0.00033 -0.00043
Br9 -0.00299 -0.00413 -0.00037
Br10 -0.00080 -0.00064 -0.00073
Br11 0.00052 -0.00046 -0.00080
Br12 0.00091 -0.00060 0.00010
Br13 -0.00008 0.00035 0.00005
Br14 -0.00068 -0.00015 -0.00028
Br15 0.00080 -0.00148 0.00021
Br16 0.05016 0.06397 0.00003
Br17 0.00059 -0.00008 0.00076
Br18 0.00080 0.00019 0.00000
Br19 0.00098 -0.00031 -0.00066
Br20 0.00072 0.00105 -0.00091
Br21 -0.00021 -0.00030 0.00023
Br22 -0.00106 -0.00100 0.00024
Br23 0.04897 0.00082 -0.06065
Br24 0.00108 -0.00044 -0.00052
Br25 0.00077 -0.00032 0.00112
Br26 -0.00237 -0.00378 -0.00014
Br27 0.00145 -0.00065 -0.00036
Br28 -0.00043 0.00014 0.00029
Br29 0.04620 0.00108 0.05792
Br30 -0.00029 -0.00012 -0.00021
Br31 -0.00032 0.00053 0.00083
Br32 0.00045 -0.00117 -0.00117
Br33 0.00079 0.00084 0.00029
Br34 -0.00068 0.00022 -0.00110
Br35 0.00143 -0.00016 -0.00083
Br36 0.00121 -0.00150 -0.00025
Sn1 0.00251 0.00099 0.00469
Sn2 0.00657 0.00265 0.00202
Pb1 -0.19971 -0.00087 -0.00026

Pb1 moved by -0.01500 0.00000 0.00000; energy -139556.101549
Ti1 0.00082 0.00091 -0.00046
Ti2 0.00035 -0.00194 -0.00183
Ti3 0.00150 0.00013 0.00050
Ti4 -0.00343 -0.00341 -0.00049
Ti5 0.00170 -0.00027 -0.00009
Ti6 0.00211 -0.00093 -0.00017
Br1 -0.00018 0.00025 0.00072
Br2 -0.00053 -0.00105 0.00008
Br3 -0.00043 0.00110 0.00038
Br4 -0.00130 0.00104 0.00034
Br5 -0.00014 0.00031 0.00012
Br6 -0.04905 0.06064 -0.00136
Br7 0.00063 -0.00016 -0.00127
Br8 -0.00172 0.00070 0.00070
Br9 0.00085 0.00052 0.00089
Br10 -0.00027 -0.00073 0.00013
Br11 0.00021 -0.00058 -0.00032
Br12 -0.00038 0.00003 0.00006
Br13 0.00166 0.00014 0.00191
Br14 0.00164 0.00124 0.00050
Br15 -0.00073 0.00061 -0.00103
Br16 -0.04504 -0.05839 -0.00080
Br17 -0.00077 -0.00022 0.00015
Br18 -0.00065 -0.00054 -0.00019
Br19 -0.00031 -0.00031 -0.00009
Br20 -0.00088 -0.00026 0.00124
Br21 0.00037 0.00058 0.00017
Br22 0.00280 0.00038 0.00493
Br23 -0.05191 -0.00143 0.06616
Br24 0.00331 -0.00205 0.00033
Br25 0.00051 -0.00039 0.00079
Br26 0.00125 0.00220 -0.00034
Br27 -0.00085 0.00053 -0.00003
Br28 -0.00079 0.00061 0.00013
Br29 -0.04899 -0.00154 -0.06471
Br30 -0.00059 -0.00049 -0.00014
Br31 -0.00246 0.00057 0.00286
Br32 0.00327 -0.00069 -0.00263
Br33 0.00113 0.00152 -0.00004
Br34 -0.00031 -0.00008 -0.00037
Br35 0.00009 0.00005 -0.00018
Br36 -0.00110 0.00106 -0.00020
Sn1 -0.00320 0.00120 -0.00435
Sn2 -0.00756 -0.00183 -0.00254
Pb1 0.19937 0.00098 0.00053

Pb1 moved by 0.00632 0.01360 0.00000; energy -139556.101560
Ti1 -0.00086 0.00296 -0.00362
Ti2 -0.00117 0.00472 -0.00097
Ti3 -0.00100 0.00249 0.00337
Ti4 -0.00270 0.00553 -0.00073
Ti5 0.00012 0.00180 0.00298
Ti6 0.00178 0.00093 -0.00049
Br1 -0.00076 -0.00134 -0.00292
Br2 -0.00113 -0.00205 0.00023
Br3 -0.00359 0.00270 0.00070
Br4 0.00012 -0.00011 -0.00010
Br5 -0.00055 0.00018 -0.00057
Br6 -0.03338 0.05390 -0.00120
Br7 0.00049 -0.00045 -0.00052
Br8 -0.00131 0.00048 0.00091
Br9 -0.00266 -0.00165 0.00138
Br10 -0.00034 -0.00084 0.00000
Br11 0.00103 -0.00050 -0.00152
Br12 0.00111 -0.00117 0.00043
Br13 0.00152 -0.00019 0.00134
Br14 -0.00043 0.00074 0.00047
Br15 -0.00006 -0.00026 -0.00024
Br16 0.08001 0.11465 0.00003
Br17 -0.00078 -0.00012 -0.00121
Br18 -0.00039 -0.00101 -0.00043
Br19 -0.00029 -0.00033 0.00129
Br20 -0.00030 0.00059 0.00037
Br21 -0.00019 -0.00027 0.00023
Br22 0.00010 -0.00033 0.00240
Br23 0.02129 0.00454 -0.02662
Br24 0.00207 -0.00038 -0.00079
Br25 0.00136 -0.00038 0.00195
Br26 -0.00133 -0.00252 -0.00019
Br27 0.00235 -0.00275 -0.00022
Br28 0.00021 -0.00093 0.00017
Br29 0.02074 0.00465 0.02554
Br30 -0.00117 -0.00153 -0.00028
Br31 -0.00095 0.00069 0.00142
Br32 0.00073 -0.00037 -0.00149
Br33 -0.00063 -0.00143 0.00044
Br34 -0.00014 0.00020 -0.00024
Br35 0.00183 -0.00014 -0.00226
Br36 0.00228 -0.00268 -0.00025
Sn1 0.00101 0.00144 0.00209
Sn2 0.00433 -0.00094 -0.00164
Pb1 -0.08840 -0.17857 0.00072

Pb1 moved by -0.00632 -0.01360 0.00000; energy -139556.101608
Ti1 -0.00038 -0.00109 0.00261
Ti2 -0.00068 -0.00684 0.00055
Ti3 0.00081 -0.00214 -0.00247
Ti4 0.00187 -0.00420 -0.00056
Ti5 0.00033 -0.00236 -0.00297
Ti6 0.00002 0.00051 0.00192
Br1 -0.00042 0.00202 -0.00068
Br2 0.00029 0.00021 -0.00002
Br3 -0.00008 0.00104 -0.00051
Br4 -0.00149 0.00159 0.00061
Br5 0.00062 0.00035 0.00126
Br6 0.03736 -0.05734 0.00121
Br7 -0.00095 0.00036 0.00010
Br8 0.00011 0.00055 -0.00063
Br9 0.00052 -0.00193 -0.00086
Br10 -0.00073 -0.00052 -0.00060
Br11 -0.00030 -0.00054 0.00040
Br12 -0.00058 0.00059 -0.00026
Br13 0.00005 0.00067 0.00061
Br14 0.00140 0.00034 -0.00025
Br15 0.00013 -0.00061 -0.00058
Br16 -0.07060 -0.10468 -0.00073
Br17 0.00059 -0.00018 0.00210
Br18 0.00053 0.00065 0.00025
Br19 0.00096 -0.00030 -0.00201
Br20 0.00012 0.00019 -0.00004
Br21 0.00035 0.00054 0.00018
Br22 0.00160 -0.00029 0.00272
Br23 -0.02318 -0.00477 0.02960
Br24 0.00233 -0.00212 0.00060
Br25 -0.00008 -0.00033 -0.00003
Br26 0.00019 0.00091 -0.00029
Br27 -0.00177 0.00267 -0.00017
Br28 -0.00143 0.00169 0.00026
Br29 -0.02258 -0.00473 -0.02990
Br30 0.00028 0.00092 -0.00007
Br31 -0.00183 0.00041 0.00227
Br32 0.00301 -0.00149 -0.00232
Br33 0.00255 0.00380 -0.00020
Br34 -0.00086 -0.00006 -0.00122
Br35 -0.00033 0.00003 0.00127
Br36 -0.00216 0.00222 -0.00020
Sn1 -0.00171 0.00075 -0.00178
Sn2 -0.00529 0.00172 0.00119
Pb1 0.08140 0.17177 -0.00036

Pb1 moved by 0.00632 0.00014 0.01360; energy -139556.101597
Ti1 -0.00087 -0.00210 0.00153
Ti2 -0.00005 -0.00225 -0.00005
Ti3 -0.00029 0.00313 0.00256
Ti4 0.00100 0.00240 -0.00055
Ti5 -0.00066 0.00257 0.00223
Ti6 0.00077 0.00004 0.00653
Br1 -0.00037 0.00038 -0.00379
Br2 0.00029 0.00004 0.00006
Br3 -0.00294 0.00231 0.00063
Br4 0.00034 -0.00097 0.00022
Br5 -0.00067 0.00015 -0.00090
Br6 0.02328 -0.02883 0.00481
Br7 -0.00025 -0.00029 0.00051
Br8 0.00140 0.00044 -0.00256
Br9 -0.00180 -0.00196 0.00024
Br10 -0.00077 -0.00066 -0.00069
Br11 0.00114 -0.00059 -0.00185
Br12 -0.00035 0.00134 0.00006
Br13 -0.00001 0.00060 0.00076
Br14 0.00130 0.00033 -0.00093
Br15 -0.00020 -0.00020 -0.00022
Br16 0.02349 0.02899 0.00383
Br17 -0.00054 -0.00047 -0.00036
Br18 -0.00058 -0.00180 -0.00002
Br19 0.00118 0.00000 -0.00122
Br20 -0.00020 0.00057 0.00035
Br21 0.00023 0.00040 0.00003
Br22 -0.00074 0.00081 0.00272
Br23 -0.03751 -0.00125 0.05903
Br24 0.00311 -0.00102 -0.00114
Br25 -0.00004 -0.00024 -0.00017
Br26 -0.00138 -0.00214 -0.00076
Br27 -0.00040 0.00071 -0.00023
Br28 0.00006 -0.00057 0.00025
Br29 0.07211 0.00163 0.10422
Br30 -0.00100 -0.00117 -0.00025
Br31 0.00058 0.00053 0.00043
Br32 0.00009 -0.00028 -0.00110
Br33 0.00131 0.00166 0.00024
Br34 -0.00214 0.00033 -0.00341
Br35 0.00161 -0.00045 -0.00137
Br36 0.00052 -0.00074 -0.00016
Sn1 -0.00326 0.00110 0.00559
Sn2 0.00434 -0.00109 -0.00158
Pb1 -0.08114 -0.00142 -0.17356

Pb1 moved by -0.00632 -0.00014 -0.01360; energy -139556.101548
Ti1 -0.00039 0.00398 -0.00253
Ti2 -0.00183 0.00016 -0.00036
Ti3 0.00006 -0.00283 -0.00164
Ti4 -0.00182 -0.00108 -0.00074
Ti5 0.00107 -0.00310 -0.00226
Ti6 0.00099 0.00141 -0.00506
Br1 -0.00078 0.00030 0.00019
Br2 -0.00113 -0.00187 0.00015
Br3 -0.00073 0.00144 -0.00043
Br4 -0.00170 0.00242 0.00031
Br5 0.00074 0.00038 0.00159
Br6 -0.02079 0.02621 -0.00517
Br7 -0.00022 0.00021 -0.00092
Br8 -0.00258 0.00060 0.00281
Br9 -0.00030 -0.00161 0.00028
Br10 -0.00030 -0.00071 0.00009
Br11 -0.00042 -0.00045 0.00073
Br12 0.00088 -0.00193 0.00010
Br13 0.00158 -0.00011 0.00118
Br14 -0.00034 0.00075 0.00115
Br15 0.00028 -0.00068 -0.00060
Br16 -0.01931 -0.02585 -0.00494
Br17 0.00036 0.00018 0.00129
Br18 0.00074 0.00147 -0.00016
Br19 -0.00052 -0.00064 0.00048
Br20 0.00003 0.00021 -0.00003
Br21 -0.00006 -0.00012 0.00038
Br22 0.00248 -0.00143 0.00241
Br23 0.03410 0.00065 -0.05517
Br24 0.00129 -0.00147 0.00095
Br25 0.00133 -0.00047 0.00208
Br26 0.00025 0.00054 0.00028
Br27 0.00101 -0.00083 -0.00016
Br28 -0.00128 0.00133 0.00018
Br29 -0.07921 -0.00222 -0.11543
Br30 0.00011 0.00056 -0.00010
Br31 -0.00337 0.00057 0.00328
Br32 0.00364 -0.00157 -0.00271
Br33 0.00061 0.00070 0.00000
Br34 0.00114 -0.00019 0.00194
Br35 -0.00009 0.00035 0.00036
Br36 -0.00041 0.00029 -0.00029
Sn1 0.00256 0.00109 -0.00528
Sn2 -0.00536 0.00185 0.00111
Pb1 0.08766 0.00149 0.18065
```

The force constants are Φ(iα, jβ) = −ΔF(jβ)/Δu(iα), with the forces at rest taken off. In the first cell the force on Ti1 changes by -0.29313 eV/Å along its shift, so its spring that way is 0.29313/0.015 = 19.542 eV/Å² from this one sense. The two senses are averaged, and symmetry supplies the other atoms.

An exact Φ is symmetric, and each row sums to zero over the atoms, since moving the whole crystal costs nothing. The raw one is asymmetric by 0.00039 eV/Å² in root mean square and 0.0049 at most, and its sums miss zero by up to 0.00083. Both faults were taken out. That repair, weighted by the masses and applied to a mode's eigenvector, measures the mode's noise, which is taken as no less than the root-mean-square asymmetry divided by the mode's mean mass, weighted by the squared displacements. For the lowest mode its size is 7.03e-06 eV/Å²/amu, which is worth 521.47 × √7.03e-06 = 1.4 cm⁻¹. A mode whose frequency is under its own noise can't be told from zero.

Each site's own block of Φ gives the springs that hold it when all other atoms stand still, and the frequencies at which it would rattle alone:

| Site | Atoms | Principal springs (eV/Å²) | Lone frequencies (cm⁻¹) |
| --- | --- | --- | --- |
| Ti1 | 1 | 19.30 19.38 19.66 | 331 332 334 |
| Ti2 | 1 | 19.34 19.39 19.56 | 331 332 333 |
| Ti3 | 1 | 19.33 19.37 19.64 | 331 332 334 |
| Ti4 | 1 | 19.27 19.43 19.58 | 331 332 334 |
| Ti5 | 1 | 19.36 19.42 19.59 | 332 332 334 |
| Ti6 | 1 | 19.38 19.39 19.54 | 332 332 333 |
| Br1 | 1 | 1.02 1.16 12.47 | 59 63 206 |
| Br2 | 1 | 1.12 1.18 13.49 | 62 63 214 |
| Br3 | 1 | 1.12 1.27 12.08 | 62 66 203 |
| Br4 | 1 | 1.10 1.17 13.56 | 61 63 215 |
| Br5 | 1 | 1.18 1.27 13.25 | 63 66 212 |
| Br6 | 1 | 0.92 1.01 10.14 | 56 58 186 |
| Br7 | 1 | 1.22 1.25 13.20 | 65 65 212 |
| Br8 | 1 | 1.09 1.25 13.40 | 61 65 214 |
| Br9 | 1 | 1.12 1.27 12.15 | 62 66 203 |
| Br10 | 1 | 1.12 1.23 13.37 | 62 65 213 |
| Br11 | 1 | 1.14 1.17 13.53 | 62 63 215 |
| Br12 | 1 | 1.17 1.27 13.24 | 63 66 212 |
| Br13 | 1 | 1.16 1.19 13.45 | 63 64 214 |
| Br14 | 1 | 1.13 1.17 12.28 | 62 63 204 |
| Br15 | 1 | 1.13 1.24 13.33 | 62 65 213 |
| Br16 | 1 | 1.04 1.13 9.83 | 60 62 183 |
| Br17 | 1 | 1.22 1.24 13.23 | 64 65 212 |
| Br18 | 1 | 1.18 1.25 13.23 | 63 65 212 |
| Br19 | 1 | 1.17 1.28 13.22 | 63 66 212 |
| Br20 | 1 | 1.13 1.23 13.32 | 62 65 213 |
| Br21 | 1 | 1.11 1.23 13.37 | 61 65 213 |
| Br22 | 1 | 1.10 1.27 12.16 | 61 66 203 |
| Br23 | 1 | 0.84 1.02 10.20 | 54 59 186 |
| Br24 | 1 | 1.23 1.27 11.99 | 65 66 202 |
| Br25 | 1 | 1.12 1.19 13.47 | 62 64 214 |
| Br26 | 1 | 1.09 1.16 13.66 | 61 63 216 |
| Br27 | 1 | 1.10 1.23 13.36 | 61 65 213 |
| Br28 | 1 | 1.11 1.17 13.55 | 61 63 215 |
| Br29 | 1 | 0.99 1.13 9.88 | 58 62 183 |
| Br30 | 1 | 1.17 1.25 13.29 | 63 65 213 |
| Br31 | 1 | 1.18 1.26 12.08 | 63 66 203 |
| Br32 | 1 | 1.14 1.28 12.02 | 62 66 202 |
| Br33 | 1 | 1.12 1.22 13.33 | 62 64 213 |
| Br34 | 1 | 1.13 1.24 13.29 | 62 65 213 |
| Br35 | 1 | 1.12 1.18 13.47 | 62 63 214 |
| Br36 | 1 | 1.17 1.25 13.29 | 63 65 213 |
| Sn1 | 1 | 15.47 15.72 16.13 | 188 190 192 |
| Sn2 | 1 | 15.43 15.82 15.89 | 188 190 191 |
| Pb1 | 1 | 12.82 13.02 13.31 | 130 131 132 |

#### The modes

Dividing Φ by the square roots of the two masses gives the dynamical matrix, whose eigenvalues are the squared frequencies. Three are the crystal's rigid translations, which leaves 132 optical modes. The matrix was first split by the point group's representations, so that each mode has a label however close two frequencies lie. By symmetry the optical modes are 132A, allowed in both Raman and infrared spectra.

For the highest mode the eigenvalue is 0.5717 eV/Å²/amu, and 521.47 × √0.5717 = 394.3 cm⁻¹. These are transverse frequencies, without the field of a long polar wave. The number of atoms that take part is the inverse of the sum of the squares of their shares of the kinetic energy.

| Mode | cm⁻¹ | THz | Symmetry | Allowed in | Atoms taking part | Kinetic energy and motion |
| --- | --- | --- | --- | --- | --- | --- |
| 1 | 26.0 | 0.78 | A | Raman and infrared | 15.9 | Br 74%, Pb 20% |
| 2 | 26.4 | 0.79 | A | Raman and infrared | 29.2 | Br 81% |
| 3 | 27.5 | 0.82 | A | Raman and infrared | 19.2 | Br 80% |
| 4 | 28.1 | 0.84 | A | Raman and infrared | 24.0 | Br 80% |
| 5 | 28.4 | 0.85 | A | Raman and infrared | 28.4 | Br 83% |
| 6 | 29.3 | 0.88 | A | Raman and infrared | 31.3 | Br 85% |
| 7 | 30.1 | 0.90 | A | Raman and infrared | 33.5 | Br 89% |
| 8 | 31.1 | 0.93 | A | Raman and infrared | 29.3 | Br 77% |
| 9 | 31.7 | 0.95 | A | Raman and infrared | 27.3 | Br 85% |
| 10 | 31.9 | 0.96 | A | Raman and infrared | 29.3 | Br 84% |
| 11 | 32.6 | 0.98 | A | Raman and infrared | 26.6 | Br 83% |
| 12 | 32.7 | 0.98 | A | Raman and infrared | 28.3 | Br 86% |
| 13 | 32.9 | 0.99 | A | Raman and infrared | 22.2 | Br 84% |
| 14 | 34.5 | 1.04 | A | Raman and infrared | 29.8 | Br 83% |
| 15 | 34.9 | 1.05 | A | Raman and infrared | 21.0 | Br 79% |
| 16 | 35.1 | 1.05 | A | Raman and infrared | 27.1 | Br 77% |
| 17 | 35.8 | 1.07 | A | Raman and infrared | 27.7 | Br 89% |
| 18 | 36.1 | 1.08 | A | Raman and infrared | 25.9 | Br 90% |
| 19 | 36.3 | 1.09 | A | Raman and infrared | 25.5 | Br 84% |
| 20 | 37.2 | 1.12 | A | Raman and infrared | 29.1 | Br 86% |
| 21 | 37.4 | 1.12 | A | Raman and infrared | 23.2 | Br 88% |
| 22 | 38.1 | 1.14 | A | Raman and infrared | 27.9 | Br 85% |
| 23 | 39.0 | 1.17 | A | Raman and infrared | 26.9 | Br 86% |
| 24 | 39.5 | 1.18 | A | Raman and infrared | 30.5 | Br 85% |
| 25 | 40.1 | 1.20 | A | Raman and infrared | 22.9 | Br 92% |
| 26 | 40.8 | 1.22 | A | Raman and infrared | 20.6 | Br 96% |
| 27 | 40.9 | 1.23 | A | Raman and infrared | 16.7 | Br 94% |
| 28 | 41.5 | 1.25 | A | Raman and infrared | 25.3 | Br 93% |
| 29 | 41.9 | 1.25 | A | Raman and infrared | 24.8 | Br 92% |
| 30 | 42.3 | 1.27 | A | Raman and infrared | 24.6 | Br 92% |
| 31 | 42.9 | 1.29 | A | Raman and infrared | 23.6 | Br 88% |
| 32 | 43.3 | 1.30 | A | Raman and infrared | 23.4 | Br 95% |
| 33 | 43.9 | 1.32 | A | Raman and infrared | 27.0 | Br 90% |
| 34 | 45.0 | 1.35 | A | Raman and infrared | 27.2 | Br 90% |
| 35 | 45.3 | 1.36 | A | Raman and infrared | 27.2 | Br 98% |
| 36 | 45.7 | 1.37 | A | Raman and infrared | 26.7 | Br 95% |
| 37 | 45.9 | 1.38 | A | Raman and infrared | 18.0 | Br 97% |
| 38 | 46.2 | 1.39 | A | Raman and infrared | 19.1 | Br 93% |
| 39 | 47.1 | 1.41 | A | Raman and infrared | 26.1 | Br 90% |
| 40 | 47.5 | 1.42 | A | Raman and infrared | 31.1 | Br 93% |
| 41 | 47.7 | 1.43 | A | Raman and infrared | 24.8 | Br 96% |
| 42 | 48.3 | 1.45 | A | Raman and infrared | 22.4 | Br 97% |
| 43 | 48.9 | 1.47 | A | Raman and infrared | 27.2 | Br 94% |
| 44 | 50.6 | 1.52 | A | Raman and infrared | 20.6 | Br 96% |
| 45 | 50.9 | 1.53 | A | Raman and infrared | 19.9 | Br 95% |
| 46 | 51.5 | 1.54 | A | Raman and infrared | 16.5 | Br 95% |
| 47 | 52.1 | 1.56 | A | Raman and infrared | 28.7 | Br 93% |
| 48 | 53.2 | 1.59 | A | Raman and infrared | 24.0 | Br 93% |
| 49 | 53.8 | 1.61 | A | Raman and infrared | 21.9 | Br 90% |
| 50 | 54.3 | 1.63 | A | Raman and infrared | 25.1 | Br 99% |
| 51 | 54.9 | 1.65 | A | Raman and infrared | 22.1 | Br 97% |
| 52 | 62.8 | 1.88 | A | Raman and infrared | 9.0 | Br 97% |
| 53 | 65.2 | 1.96 | A | Raman and infrared | 9.6 | Br 97% |
| 54 | 66.4 | 1.99 | A | Raman and infrared | 13.1 | Br 92% |
| 55 | 69.0 | 2.07 | A | Raman and infrared | 16.6 | Br 94% |
| 56 | 69.5 | 2.08 | A | Raman and infrared | 18.6 | Br 95% |
| 57 | 70.4 | 2.11 | A | Raman and infrared | 14.7 | Br 94% |
| 58 | 71.4 | 2.14 | A | Raman and infrared | 14.7 | Br 96% |
| 59 | 72.5 | 2.17 | A | Raman and infrared | 19.7 | Br 97% |
| 60 | 73.3 | 2.20 | A | Raman and infrared | 9.7 | Br 89% |
| 61 | 74.4 | 2.23 | A | Raman and infrared | 19.3 | Br 97% |
| 62 | 75.6 | 2.27 | A | Raman and infrared | 25.0 | Br 97% |
| 63 | 76.1 | 2.28 | A | Raman and infrared | 26.9 | Br 98% |
| 64 | 76.9 | 2.31 | A | Raman and infrared | 19.4 | Br 98% |
| 65 | 78.1 | 2.34 | A | Raman and infrared | 27.9 | Br 98% |
| 66 | 78.9 | 2.37 | A | Raman and infrared | 16.8 | Br 98% |
| 67 | 79.7 | 2.39 | A | Raman and infrared | 23.3 | Br 99% |
| 68 | 80.4 | 2.41 | A | Raman and infrared | 19.6 | Br 99% |
| 69 | 80.6 | 2.42 | A | Raman and infrared | 14.1 | Br 98% |
| 70 | 81.1 | 2.43 | A | Raman and infrared | 23.8 | Br 98% |
| 71 | 81.8 | 2.45 | A | Raman and infrared | 16.4 | Br 99% |
| 72 | 84.0 | 2.52 | A | Raman and infrared | 12.3 | Br 85% |
| 73 | 84.7 | 2.54 | A | Raman and infrared | 14.5 | Br 86% |
| 74 | 85.1 | 2.55 | A | Raman and infrared | 16.2 | Br 85% |
| 75 | 85.5 | 2.56 | A | Raman and infrared | 17.6 | Br 85% |
| 76 | 85.7 | 2.57 | A | Raman and infrared | 20.3 | Br 85% |
| 77 | 86.1 | 2.58 | A | Raman and infrared | 18.6 | Br 89% |
| 78 | 86.2 | 2.58 | A | Raman and infrared | 17.9 | Br 89% |
| 79 | 87.3 | 2.62 | A | Raman and infrared | 24.6 | Br 88% |
| 80 | 87.4 | 2.62 | A | Raman and infrared | 21.5 | Br 88% |
| 81 | 87.6 | 2.63 | A | Raman and infrared | 24.2 | Br 87% |
| 82 | 88.1 | 2.64 | A | Raman and infrared | 26.2 | Br 87% |
| 83 | 88.2 | 2.64 | A | Raman and infrared | 24.6 | Br 88% |
| 84 | 88.4 | 2.65 | A | Raman and infrared | 21.9 | Br 88% |
| 85 | 88.7 | 2.66 | A | Raman and infrared | 22.7 | Br 88% |
| 86 | 88.9 | 2.66 | A | Raman and infrared | 22.8 | Br 88% |
| 87 | 89.2 | 2.67 | A | Raman and infrared | 13.4 | Br 89% |
| 88 | 89.4 | 2.68 | A | Raman and infrared | 23.6 | Br 89% |
| 89 | 89.6 | 2.69 | A | Raman and infrared | 24.7 | Br 88% |
| 90 | 89.9 | 2.70 | A | Raman and infrared | 24.5 | Br 89% |
| 91 | 90.1 | 2.70 | A | Raman and infrared | 21.2 | Br 87% |
| 92 | 90.8 | 2.72 | A | Raman and infrared | 17.2 | Br 87% |
| 93 | 91.2 | 2.73 | A | Raman and infrared | 26.2 | Br 89% |
| 94 | 91.9 | 2.76 | A | Raman and infrared | 22.5 | Br 89% |
| 95 | 92.1 | 2.76 | A | Raman and infrared | 24.6 | Br 89% |
| 96 | 92.9 | 2.79 | A | Raman and infrared | 23.0 | Br 89% |
| 97 | 186.6 | 5.60 | A | Raman and infrared | 4.0 | Br 100% |
| 98 | 212.0 | 6.36 | A | Raman and infrared | 4.1 | Br 100%; stretches Sn–Br |
| 99 | 212.9 | 6.38 | A | Raman and infrared | 4.1 | Br 100%; stretches Sn–Br |
| 100 | 220.4 | 6.61 | A | Raman and infrared | 3.3 | Br 67%, Pb 32% |
| 101 | 221.5 | 6.64 | A | Raman and infrared | 3.7 | Br 68%, Pb 32% |
| 102 | 222.9 | 6.68 | A | Raman and infrared | 3.1 | Br 68%, Pb 32% |
| 103 | 230.9 | 6.92 | A | Raman and infrared | 9.8 | Br 100% |
| 104 | 230.9 | 6.92 | A | Raman and infrared | 13.3 | Br 100% |
| 105 | 231.0 | 6.93 | A | Raman and infrared | 8.2 | Br 100% |
| 106 | 231.2 | 6.93 | A | Raman and infrared | 13.4 | Br 100% |
| 107 | 231.4 | 6.94 | A | Raman and infrared | 6.4 | Br 100% |
| 108 | 231.5 | 6.94 | A | Raman and infrared | 7.0 | Br 100% |
| 109 | 266.5 | 7.99 | A | Raman and infrared | 4.6 | Br 53%, Sn 47%; stretches Sn–Br |
| 110 | 267.9 | 8.03 | A | Raman and infrared | 4.3 | Br 53%, Sn 46%; stretches Sn–Br |
| 111 | 268.6 | 8.05 | A | Raman and infrared | 4.7 | Br 53%, Sn 47%; stretches Sn–Br |
| 112 | 269.9 | 8.09 | A | Raman and infrared | 5.0 | Br 53%, Sn 47%; stretches Sn–Br |
| 113 | 271.8 | 8.15 | A | Raman and infrared | 5.4 | Br 52%, Sn 47%; stretches Sn–Br |
| 114 | 273.2 | 8.19 | A | Raman and infrared | 3.7 | Br 53%, Sn 47%; stretches Sn–Br |
| 115 | 378.1 | 11.34 | A | Raman and infrared | 8.2 | Ti 73%, Br 27%; stretches Ti–Br |
| 116 | 378.6 | 11.35 | A | Raman and infrared | 8.4 | Ti 73%, Br 27%; stretches Ti–Br |
| 117 | 378.7 | 11.35 | A | Raman and infrared | 9.9 | Ti 73%, Br 27%; stretches Ti–Br |
| 118 | 379.3 | 11.37 | A | Raman and infrared | 8.8 | Ti 73%, Br 27%; stretches Ti–Br |
| 119 | 380.2 | 11.40 | A | Raman and infrared | 7.3 | Ti 74%, Br 26%; stretches Ti–Br |
| 120 | 381.2 | 11.43 | A | Raman and infrared | 8.2 | Ti 73%, Br 27%; stretches Ti–Br |
| 121 | 383.1 | 11.49 | A | Raman and infrared | 7.4 | Ti 74%, Br 26%; stretches Ti–Br |
| 122 | 384.8 | 11.54 | A | Raman and infrared | 8.1 | Ti 73%, Br 26%; stretches Ti–Br |
| 123 | 385.5 | 11.56 | A | Raman and infrared | 10.2 | Ti 73%, Br 27%; stretches Ti–Br |
| 124 | 386.0 | 11.57 | A | Raman and infrared | 7.3 | Ti 73%, Br 27%; stretches Ti–Br |
| 125 | 386.8 | 11.60 | A | Raman and infrared | 7.2 | Ti 73%, Br 27%; stretches Ti–Br |
| 126 | 387.8 | 11.63 | A | Raman and infrared | 6.9 | Ti 73%, Br 27%; stretches Ti–Br |
| 127 | 388.9 | 11.66 | A | Raman and infrared | 9.8 | Ti 73%, Br 26%; stretches Ti–Br |
| 128 | 390.7 | 11.71 | A | Raman and infrared | 7.1 | Ti 73%, Br 27%; stretches Ti–Br |
| 129 | 392.3 | 11.76 | A | Raman and infrared | 9.5 | Ti 74%, Br 26%; stretches Ti–Br |
| 130 | 392.8 | 11.78 | A | Raman and infrared | 8.7 | Ti 74%, Br 26%; stretches Ti–Br |
| 131 | 393.4 | 11.79 | A | Raman and infrared | 8.7 | Ti 74%, Br 26%; stretches Ti–Br |
| 132 | 394.3 | 11.82 | A | Raman and infrared | 9.6 | Ti 74%, Br 26%; stretches Ti–Br |

The eigenvectors of the lowest and highest modes follow, weighted by mass and of unit length, with one partner of any degenerate set:

| Atom | 26 cm⁻¹ (A) | 26 cm⁻¹ (A) | 27 cm⁻¹ (A) | 393 cm⁻¹ (A) | 394 cm⁻¹ (A) |
| --- | --- | --- | --- | --- | --- |
| Ti1 | -0.021 -0.055 -0.060 | 0.004 -0.007 -0.023 | 0.031 -0.052 -0.027 | 0.209 -0.152 -0.250 | 0.008 0.209 -0.214 |
| Ti2 | -0.023 0.050 -0.097 | 0.038 0.041 -0.075 | 0.004 0.048 0.062 | -0.366 0.076 0.167 | 0.113 0.096 0.356 |
| Ti3 | 0.003 -0.047 -0.051 | 0.010 -0.032 -0.078 | -0.019 -0.028 -0.029 | -0.257 0.160 -0.003 | -0.163 -0.160 -0.353 |
| Ti4 | -0.001 0.046 -0.018 | -0.001 -0.057 -0.073 | 0.044 -0.020 0.010 | 0.378 0.234 0.114 | -0.132 -0.015 0.239 |
| Ti5 | 0.006 -0.053 -0.056 | -0.011 0.075 0.004 | -0.023 -0.047 0.001 | 0.229 -0.079 0.190 | -0.020 0.302 0.088 |
| Ti6 | -0.018 -0.086 0.051 | -0.039 0.061 -0.024 | -0.027 0.030 0.040 | 0.116 0.159 -0.052 | 0.115 -0.317 -0.180 |
| Br1 | 0.024 -0.027 0.078 | -0.014 0.167 0.094 | 0.159 0.050 -0.119 | 0.002 -0.001 0.001 | 0.000 0.003 -0.001 |
| Br2 | 0.000 -0.095 -0.164 | -0.016 0.007 -0.023 | 0.059 -0.082 -0.045 | -0.007 0.003 0.007 | -0.051 -0.077 0.007 |
| Br3 | 0.048 0.004 -0.189 | 0.028 -0.103 0.086 | 0.009 0.019 0.100 | 0.001 0.004 0.000 | 0.000 -0.003 -0.001 |
| Br4 | -0.024 -0.095 -0.074 | -0.025 0.093 0.088 | -0.100 -0.115 -0.075 | -0.065 0.083 -0.007 | 0.073 -0.111 -0.001 |
| Br5 | 0.044 -0.069 -0.096 | 0.011 0.135 -0.105 | 0.026 -0.035 -0.074 | 0.046 -0.003 0.057 | 0.111 0.008 0.165 |
| Br6 | -0.013 0.169 0.140 | 0.047 -0.071 0.102 | -0.140 0.003 -0.040 | 0.003 0.000 0.000 | 0.001 0.003 0.000 |
| Br7 | 0.041 -0.004 0.006 | 0.017 0.037 -0.085 | 0.058 0.063 0.012 | -0.042 -0.006 0.042 | 0.077 -0.002 -0.116 |
| Br8 | -0.046 -0.053 0.051 | -0.026 0.228 -0.015 | -0.150 0.134 -0.032 | -0.033 -0.004 0.044 | -0.065 0.011 0.090 |
| Br9 | 0.006 0.019 0.103 | -0.013 -0.091 0.141 | 0.207 0.042 0.217 | 0.002 0.007 0.000 | -0.003 -0.003 0.000 |
| Br10 | -0.034 -0.022 -0.122 | 0.040 0.211 -0.091 | 0.037 0.116 0.057 | 0.031 -0.002 0.025 | -0.105 -0.004 -0.153 |
| Br11 | 0.025 -0.076 -0.062 | 0.027 0.186 0.035 | -0.002 -0.048 0.022 | -0.001 0.002 -0.013 | 0.025 -0.010 -0.035 |
| Br12 | -0.047 -0.086 0.061 | 0.032 0.009 0.036 | 0.010 -0.093 0.066 | -0.072 0.101 0.008 | 0.046 -0.073 0.006 |
| Br13 | -0.049 0.108 0.011 | -0.011 -0.088 -0.089 | 0.056 0.046 0.014 | -0.101 -0.007 -0.127 | -0.030 -0.001 -0.053 |
| Br14 | -0.061 -0.006 0.109 | 0.027 0.138 0.089 | 0.091 -0.020 0.060 | 0.002 0.002 0.001 | 0.002 0.004 0.001 |
| Br15 | -0.013 -0.103 0.142 | -0.060 0.075 0.113 | -0.087 0.001 0.192 | 0.015 -0.030 0.002 | -0.094 0.138 0.005 |
| Br16 | 0.054 0.189 0.038 | -0.082 -0.074 0.086 | -0.160 -0.050 -0.053 | 0.000 0.002 0.000 | 0.001 0.002 -0.001 |
| Br17 | -0.021 0.019 -0.058 | -0.049 -0.008 0.032 | -0.061 0.055 0.020 | -0.084 0.000 -0.120 | -0.017 -0.010 -0.030 |
| Br18 | -0.020 -0.047 0.031 | 0.048 -0.067 0.042 | -0.052 -0.020 0.021 | 0.010 0.000 0.001 | 0.066 0.095 0.011 |
| Br19 | -0.043 0.068 -0.092 | -0.036 -0.056 -0.059 | -0.007 0.034 -0.074 | -0.097 0.007 0.137 | -0.049 -0.005 0.077 |
| Br20 | -0.021 0.157 -0.120 | 0.050 -0.073 -0.098 | -0.024 0.190 0.058 | 0.109 -0.004 -0.144 | 0.061 -0.004 -0.100 |
| Br21 | -0.025 -0.111 0.003 | -0.030 0.062 -0.196 | 0.024 -0.003 0.107 | -0.058 -0.083 0.002 | 0.051 0.086 0.005 |
| Br22 | -0.007 0.122 0.005 | 0.064 -0.104 0.063 | 0.228 0.235 -0.003 | 0.004 0.002 0.003 | 0.001 0.000 0.000 |
| Br23 | -0.002 0.170 0.157 | -0.066 -0.080 0.075 | -0.155 -0.009 -0.072 | 0.003 0.003 -0.003 | -0.002 0.000 -0.003 |
| Br24 | 0.049 -0.012 0.040 | -0.031 0.141 -0.012 | 0.059 -0.023 0.000 | -0.001 0.000 -0.002 | -0.001 0.007 0.001 |
| Br25 | -0.002 -0.158 -0.100 | 0.039 0.005 -0.055 | 0.078 -0.099 -0.063 | 0.017 0.005 0.039 | 0.048 -0.006 0.074 |
| Br26 | 0.011 0.053 0.022 | 0.041 -0.107 -0.118 | 0.143 -0.090 0.004 | -0.129 -0.171 0.000 | 0.031 0.038 -0.008 |
| Br27 | -0.044 0.056 -0.046 | 0.012 0.025 -0.214 | -0.104 -0.018 0.129 | 0.086 -0.111 -0.004 | 0.000 -0.007 -0.011 |
| Br28 | 0.022 -0.048 -0.077 | -0.026 -0.072 -0.206 | 0.005 -0.015 -0.005 | 0.090 -0.117 0.003 | -0.003 0.016 0.011 |
| Br29 | 0.040 0.057 0.179 | 0.050 -0.150 0.064 | -0.150 -0.050 -0.120 | 0.003 0.001 0.001 | -0.002 0.000 -0.003 |
| Br30 | 0.046 -0.098 -0.075 | 0.001 0.090 -0.139 | 0.042 -0.114 0.030 | -0.025 -0.025 -0.007 | -0.065 -0.104 -0.004 |
| Br31 | -0.027 -0.137 0.083 | 0.022 0.095 0.104 | -0.007 -0.045 -0.116 | 0.003 0.000 -0.003 | 0.000 0.002 0.002 |
| Br32 | 0.054 -0.157 -0.013 | -0.024 -0.111 0.068 | -0.011 0.085 -0.023 | 0.000 0.003 0.000 | 0.001 0.000 0.002 |
| Br33 | -0.002 0.044 -0.197 | 0.067 0.043 0.029 | 0.113 -0.016 0.064 | 0.052 0.058 -0.005 | -0.042 -0.059 -0.010 |
| Br34 | 0.004 -0.165 0.046 | -0.054 -0.062 -0.031 | 0.078 0.028 -0.028 | -0.011 -0.005 -0.008 | 0.020 0.010 0.038 |
| Br35 | -0.032 -0.062 -0.095 | 0.010 -0.148 -0.106 | -0.068 -0.072 -0.069 | 0.050 -0.003 -0.058 | -0.050 0.004 0.085 |
| Br36 | -0.013 0.053 -0.132 | -0.047 -0.107 -0.056 | -0.027 -0.087 0.022 | -0.018 0.003 -0.002 | 0.021 -0.026 -0.007 |
| Sn1 | -0.005 -0.060 0.119 | -0.002 0.196 0.105 | 0.093 -0.011 -0.071 | -0.005 -0.002 0.002 | 0.000 -0.011 -0.002 |
| Sn2 | 0.043 -0.004 -0.031 | 0.019 -0.135 0.118 | 0.151 0.123 0.088 | -0.006 -0.012 -0.004 | 0.002 0.005 -0.001 |
| Pb1 | 0.048 0.332 0.297 | -0.028 -0.194 0.180 | -0.301 -0.051 -0.154 | -0.006 -0.002 0.001 | 0.001 -0.004 0.005 |

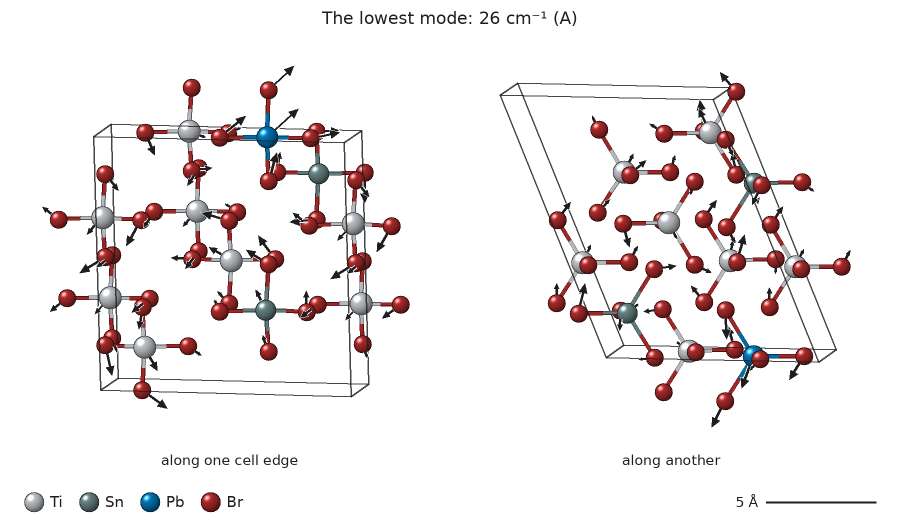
The lowest mode of ordering F1-18 (P1), at 26 cm⁻¹ (A). Its kinetic energy and motion: Br 74%, Pb 20%. The arrows give the atoms' displacements, much enlarged and seen along two edges of the cell. Those under 15% of the largest are left out.

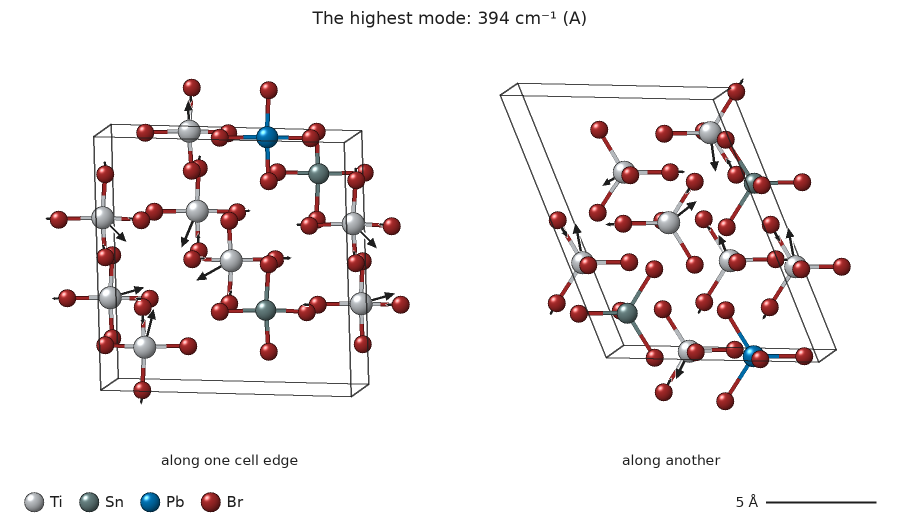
The highest mode of ordering F1-18 (P1), at 394 cm⁻¹ (A). Its kinetic energy and motion: Ti 74%, Br 26%; stretches Ti–Br. The arrows give the atoms' displacements, much enlarged and seen along two edges of the cell. Those under 15% of the largest are left out.

#### Convergence and error bars

To test the settings, a mode was frozen in, by 0.03 Å for the atom that moves most, in both senses. The table has its normal coordinate Q in Å √amu, and the returned forces projected on it, in eV/(Å √amu). The frequency is 521.47 times the root of (F₋ − F₊)/2Q.

| Mode | k-mesh | Cutoff (eV) | Q | F₊ | F₋ | cm⁻¹ |
| --- | --- | --- | --- | --- | --- | --- |
| 378 cm⁻¹ (A) | 3×3×3 | 500 | 0.41309 | -0.219825 | 0.215162 | 378.38 |
| 378 cm⁻¹ (A) | 5×4×4 | 500 | 0.41309 | -0.219825 | 0.215162 | 378.38 |
| 378 cm⁻¹ (A) | 3×3×3 | 650 | 0.41309 | -0.219845 | 0.215182 | 378.40 |
| 394 cm⁻¹ (A) | 3×3×3 | 500 | 0.49358 | -0.277774 | 0.287220 | 394.51 |
| 394 cm⁻¹ (A) | 5×4×4 | 500 | 0.49358 | -0.277773 | 0.287220 | 394.51 |
| 394 cm⁻¹ (A) | 3×3×3 | 650 | 0.49358 | -0.277800 | 0.287239 | 394.53 |

So the mode at 378 cm⁻¹ (A) moves by 0.00 for the finer mesh, 0.02 for the higher cutoff, 0.25 for freezing the mode in place of single atoms and 0.02 for the noise in the force constants, which add in quadrature to ±0.3 cm⁻¹.

So the mode at 394 cm⁻¹ (A) moves by 0.00 for the finer mesh, 0.02 for the higher cutoff, 0.21 for freezing the mode in place of single atoms and 0.03 for the noise in the force constants, which add in quadrature to ±0.3 cm⁻¹.

The error bars are numerical, and rounded up. They leave out the functional's own error, which is usually the larger, and all effects of temperature.

#### Against the learned potential

The search for structures calculated the same modes in its learned interatomic potential, which is neither PET-MAD nor PET-OMat, and returned the frequencies in the last column.

| Place | DFT (cm⁻¹) | Potential (cm⁻¹) |
| --- | --- | --- |
| 1 | 26 | 26 |
| 2 | 26 | 26 |
| 3 | 27 | 27 |
| 4 | 28 | 28 |
| 5 | 28 | 28 |
| 6 | 29 | 29 |
| 7 | 30 | 30 |
| 8 | 31 | 31 |
| 9 | 32 | 31 |
| 10 | 32 | 31 |
| 11 | 33 | 32 |
| 12 | 33 | 32 |
| 13 | 33 | 32 |
| 14 | 35 | 34 |
| 15 | 35 | 34 |
| 16 | 35 | 35 |
| 17 | 36 | 35 |
| 18 | 36 | 35 |
| 19 | 36 | 36 |
| 20 | 37 | 36 |
| 21 | 37 | 37 |
| 22 | 38 | 37 |
| 23 | 39 | 38 |
| 24 | 39 | 39 |
| 25 | 40 | 39 |
| 26 | 41 | 40 |
| 27 | 41 | 40 |
| 28 | 42 | 40 |
| 29 | 42 | 41 |
| 30 | 42 | 41 |
| 31 | 43 | 42 |
| 32 | 43 | 42 |
| 33 | 44 | 43 |
| 34 | 45 | 44 |
| 35 | 45 | 44 |
| 36 | 46 | 45 |
| 37 | 46 | 45 |
| 38 | 46 | 45 |
| 39 | 47 | 46 |
| 40 | 47 | 47 |
| 41 | 48 | 47 |
| 42 | 48 | 47 |
| 43 | 49 | 48 |
| 44 | 51 | 49 |
| 45 | 51 | 50 |
| 46 | 51 | 50 |
| 47 | 52 | 51 |
| 48 | 53 | 52 |
| 49 | 54 | 53 |
| 50 | 54 | 53 |
| 51 | 55 | 53 |
| 52 | 63 | 64 |
| 53 | 65 | 66 |
| 54 | 66 | 69 |
| 55 | 69 | 70 |
| 56 | 70 | 71 |
| 57 | 70 | 72 |
| 58 | 71 | 73 |
| 59 | 73 | 73 |
| 60 | 73 | 74 |
| 61 | 74 | 75 |
| 62 | 76 | 76 |
| 63 | 76 | 76 |
| 64 | 77 | 77 |
| 65 | 78 | 78 |
| 66 | 79 | 79 |
| 67 | 80 | 79 |
| 68 | 80 | 80 |
| 69 | 81 | 80 |
| 70 | 81 | 81 |
| 71 | 82 | 81 |
| 72 | 84 | 85 |
| 73 | 85 | 86 |
| 74 | 85 | 86 |
| 75 | 86 | 87 |
| 76 | 86 | 87 |
| 77 | 86 | 87 |
| 78 | 86 | 88 |
| 79 | 87 | 88 |
| 80 | 87 | 88 |
| 81 | 88 | 88 |
| 82 | 88 | 89 |
| 83 | 88 | 89 |
| 84 | 88 | 89 |
| 85 | 89 | 89 |
| 86 | 89 | 89 |
| 87 | 89 | 89 |
| 88 | 89 | 90 |
| 89 | 90 | 90 |
| 90 | 90 | 90 |
| 91 | 90 | 91 |
| 92 | 91 | 91 |
| 93 | 91 | 92 |
| 94 | 92 | 92 |
| 95 | 92 | 92 |
| 96 | 93 | 93 |
| 97 | 187 | 201 |
| 98 | 212 | 221 |
| 99 | 213 | 222 |
| 100 | 220 | 233 |
| 101 | 221 | 233 |
| 102 | 223 | 233 |
| 103 | 231 | 233 |
| 104 | 231 | 234 |
| 105 | 231 | 234 |
| 106 | 231 | 234 |
| 107 | 231 | 234 |
| 108 | 231 | 235 |
| 109 | 267 | 278 |
| 110 | 268 | 279 |
| 111 | 269 | 280 |
| 112 | 270 | 281 |
| 113 | 272 | 283 |
| 114 | 273 | 284 |
| 115 | 378 | 383 |
| 116 | 379 | 383 |
| 117 | 379 | 384 |
| 118 | 379 | 384 |
| 119 | 380 | 385 |
| 120 | 381 | 386 |
| 121 | 383 | 388 |
| 122 | 385 | 390 |
| 123 | 385 | 391 |
| 124 | 386 | 392 |
| 125 | 387 | 393 |
| 126 | 388 | 393 |
| 127 | 389 | 395 |
| 128 | 391 | 397 |
| 129 | 392 | 399 |
| 130 | 393 | 399 |
| 131 | 393 | 400 |
| 132 | 394 | 401 |

Paired in order of frequency, the learned potential's 132 optical modes differ from DFT's by 4 cm⁻¹ in root mean square, and by 14 at most. Above 100 cm⁻¹ the potential is 1.6% higher at the median. Its lowest is 26 cm⁻¹ and its highest 401. Each method is on its own relaxed cell.

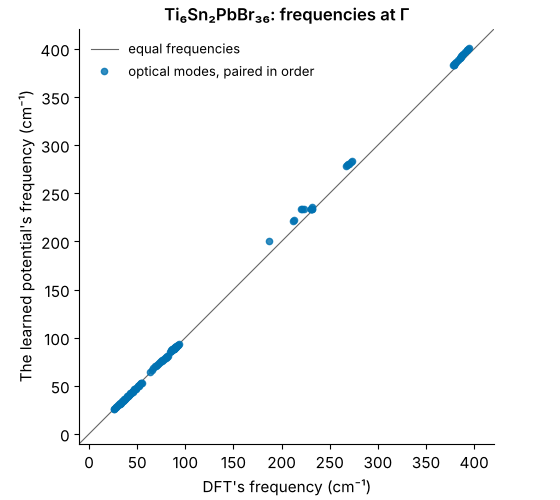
The optical frequencies at Γ of ordering F1-18 (P1), in the learned potential against DFT, paired in order of frequency and not by symmetry. An imaginary frequency is drawn as negative.

```
Our DFT code, r²SCAN+rVV10, a relaxation of the cell and the atoms: 45 atoms (P1 at rest), 3×3×3 k-points, 500 eV, 8 s on one NVIDIA H100 GPU
Our DFT code, r²SCAN+rVV10, the forces and stress at rest: 45 atoms (P1 at rest), 3×3×3 k-points, 500 eV, 5 s on one NVIDIA H100 GPU
Our DFT code, r²SCAN+rVV10, the forces of a displaced cell: 45 atoms (P1 at rest), 3×3×3 k-points, 500 eV, 5 s (median of 270 runs) on one NVIDIA H100 GPU
Our DFT code, r²SCAN+rVV10, the forces of a frozen mode: 45 atoms (P1 at rest), 3×3×3 k-points, 500 eV, 5 s (median of 4 runs) on one NVIDIA H100 GPU
Our DFT code, r²SCAN+rVV10, the forces of a frozen mode: 45 atoms (P1 at rest), 5×4×4 k-points, 500 eV, 9 s (median of 4 runs) on one NVIDIA H100 GPU
Our DFT code, r²SCAN+rVV10, the forces of a frozen mode: 45 atoms (P1 at rest), 3×3×3 k-points, 650 eV, 6 s (median of 4 runs) on one NVIDIA H100 GPU
Our DFT code, r²SCAN+rVV10, a relaxation of the cell and the atoms: 45 atoms (I222 at rest), 3×3×3 k-points, 500 eV, 7 s on one NVIDIA H100 GPU
Our DFT code, r²SCAN+rVV10, the forces and stress at rest: 45 atoms (I222 at rest), 3×3×3 k-points, 500 eV, 4 s on one NVIDIA H100 GPU
Our DFT code, r²SCAN+rVV10, the forces of a displaced cell: 45 atoms (I222 at rest), 3×3×3 k-points, 500 eV, 5 s (median of 68 runs) on one NVIDIA H100 GPU
Our DFT code, r²SCAN+rVV10, the forces of a frozen mode: 45 atoms (I222 at rest), 3×3×3 k-points, 500 eV, 5 s (median of 4 runs) on one NVIDIA H100 GPU
Our DFT code, r²SCAN+rVV10, the forces of a frozen mode: 45 atoms (I222 at rest), 5×4×4 k-points, 500 eV, 7 s (median of 4 runs) on one NVIDIA H100 GPU
Our DFT code, r²SCAN+rVV10, the forces of a frozen mode: 45 atoms (I222 at rest), 3×3×3 k-points, 650 eV, 5 s (median of 4 runs) on one NVIDIA H100 GPU
Our DFT code, r²SCAN+rVV10, a relaxation of the cell and the atoms: 45 atoms (P1 at rest), 3×3×3 k-points, 500 eV, 9 s on one NVIDIA H100 GPU
Our DFT code, r²SCAN+rVV10, the forces and stress at rest: 45 atoms (P1 at rest), 3×3×3 k-points, 500 eV, 6 s on one NVIDIA H100 GPU
Our DFT code, r²SCAN+rVV10, the forces of a displaced cell: 45 atoms (P1 at rest), 3×3×3 k-points, 500 eV, 5 s (median of 270 runs) on one NVIDIA H100 GPU
Our DFT code, r²SCAN+rVV10, the forces of a frozen mode: 45 atoms (P1 at rest), 3×3×3 k-points, 500 eV, 5 s (median of 4 runs) on one NVIDIA H100 GPU
Our DFT code, r²SCAN+rVV10, the forces of a frozen mode: 45 atoms (P1 at rest), 5×4×4 k-points, 500 eV, 9 s (median of 4 runs) on one NVIDIA H100 GPU
Our DFT code, r²SCAN+rVV10, the forces of a frozen mode: 45 atoms (P1 at rest), 3×3×3 k-points, 650 eV, 6 s (median of 4 runs) on one NVIDIA H100 GPU
```

### Limits

Only Γ was calculated, so these modes say nothing of distortions that enlarge the cell. They are harmonic, at 0 K.

## Permittivity and Born charges: polymorph F1 of Ti6Sn2PbBr36

Polymorph F1 of Ti6Sn2PbBr36 has several orderings, and each that is calculated stands for those nearest to it. At 300 K, ordering F1-10 (P1) stands for 51%, ordering F1-1 (I222) stands for 25% and ordering F1-18 (P1) stands for 13% of the polymorph. Orderings that stand for the other 11% weren't taken further.

### Ordering F1-10 (P1)

#### The electrons' response

A steady field polarises the electrons while the nuclei stay where they are. Density-functional perturbation theory gives that response, local fields included, here in r²SCAN in our DFT code, starting from a mesh of 3×2×2 k-points. The cell is the one that was relaxed for the vibrations, in r²SCAN+rVV10, and the axes are its Cartesian ones. The gap in this run is 1.96 eV.

It returned the following, as our script lays it out, with the sites numbered from 0 in the order Ti1, Ti2, Ti3, Ti4, Ti5, Ti6, Br1, Br2, Br3, Br4, Br5, Br6, Br7, Br8, Br9, Br10, Br11, Br12, Br13, Br14, Br15, Br16, Br17, Br18, Br19, Br20, Br21, Br22, Br23, Br24, Br25, Br26, Br27, Br28, Br29, Br30, Br31, Br32, Br33, Br34, Br35, Br36, Sn1, Sn2, Pb1.

```
  ε∞ (high-frequency dielectric tensor):
        3.545611     0.006184     0.003173
        0.006184     3.468959    -0.055154
        0.003173    -0.055154     3.475389
  Born effective charges Z* (e; rows j = field, columns β = displacement):
    site 0:
          2.707123    -0.064807    -0.017972
         -0.331447     2.689398    -0.115111
         -0.219360    -0.025219     2.625722
    site 1:
          2.668043    -0.009833     0.021845
          0.030971     2.626955    -0.117739
          0.019693    -0.111061     2.626946
    site 2:
          2.792723     0.088439     0.073592
         -0.227186     2.574175     0.036640
         -0.236499     0.042422     2.596196
    site 3:
          2.636509    -0.007861    -0.066528
          0.013484     2.621497    -0.101478
         -0.007194    -0.073276     2.643623
    site 4:
          2.713894     0.046819     0.010573
          0.323975     2.681286    -0.190349
          0.215285    -0.083942     2.642251
    site 5:
          2.714027    -0.039899    -0.070057
         -0.231129     2.634703    -0.045787
         -0.329051    -0.131798     2.667561
    site 6:
         -0.822768     0.490099     0.055918
          0.304142    -0.964664     0.044505
         -0.042428     0.026415    -0.495355
    site 7:
         -0.716303    -0.003706     0.434056
         -0.081870    -0.473237     0.026605
          0.341034     0.040924    -0.953584
    site 8:
         -0.640595    -0.028235    -0.759754
          0.013413    -0.125848     0.019626
         -0.764933    -0.001587    -1.190815
    site 9:
         -0.679181     0.022985    -0.743852
          0.085947    -0.135302     0.067451
         -0.683224     0.015216    -1.085542
    site 10:
         -0.675625     0.779994     0.034633
          0.804571    -1.237826     0.000538
          0.093625    -0.076173    -0.112301
    site 11:
         -0.702182     0.021914    -0.773731
          0.146075    -0.209468     0.131181
         -0.694630     0.017704    -1.101453
    site 12:
         -0.684485    -0.835882    -0.030765
         -0.886343    -1.335074     0.009213
         -0.061091    -0.024636    -0.124363
    site 13:
         -0.633553    -0.392658    -0.075551
         -0.369409    -0.909644    -0.005998
         -0.007463    -0.026038    -0.408465
    site 14:
         -0.697220     0.018968     0.817680
         -0.031520    -0.154663     0.047781
          0.775563     0.021631    -1.174743
    site 15:
         -0.677671     0.801368    -0.004051
          0.769554    -1.149667     0.033527
         -0.048745     0.059314    -0.147090
    site 16:
         -0.687501    -0.759347     0.031475
         -0.691509    -1.102179     0.028030
          0.155631     0.144346    -0.192636
    site 17:
         -0.717955    -0.033148    -0.513385
         -0.086416    -0.408475    -0.020059
         -0.562019     0.045999    -1.140058
    site 18:
         -0.687134     0.767675    -0.024778
          0.702466    -1.088941     0.039120
         -0.099179     0.095045    -0.156698
    site 19:
         -0.819259     0.058347     0.492069
         -0.041014    -0.493518     0.026343
          0.308749     0.044522    -0.966984
    site 20:
         -0.631924    -0.068524    -0.391316
         -0.006760    -0.406186    -0.041034
         -0.369401    -0.002196    -0.918532
    site 21:
         -0.682191     0.042465     0.803225
          0.075643    -0.117204    -0.048946
          0.825685    -0.006246    -1.267708
    site 22:
         -0.697982     0.820119     0.036937
          0.843763    -1.278970     0.010105
          0.063571    -0.023531    -0.117305
    site 23:
         -0.674354     0.034063     0.801748
          0.091409    -0.117392    -0.084285
          0.836904    -0.019667    -1.249534
    site 24:
         -0.710161    -0.495056    -0.048599
         -0.528715    -1.082894     0.024014
         -0.080782     0.012774    -0.425677
    site 25:
         -0.674100    -0.796673    -0.021190
         -0.786562    -1.198974     0.018033
          0.020581     0.027900    -0.139362
    site 26:
         -0.684454     0.090436     0.409334
          0.016869    -0.445575     0.002697
          0.397349     0.036587    -0.845474
    site 27:
         -0.690340     0.787857     0.029108
          0.769131    -1.156452     0.022465
         -0.010728     0.034181    -0.144992
    site 28:
         -0.667477    -0.749509     0.024544
         -0.700499    -1.090438     0.035360
          0.083529     0.072591    -0.146267
    site 29:
         -0.700971    -0.041579    -0.447947
         -0.087611    -0.409442    -0.036391
         -0.501065     0.000775    -1.050377
    site 30:
         -0.719251     0.456502    -0.025889
          0.356493    -0.959536     0.039933
         -0.158816     0.095998    -0.582332
    site 31:
         -0.701818    -0.014252     0.784980
         -0.165048    -0.224594     0.161858
          0.712547     0.033695    -1.102124
    site 32:
         -0.676529    -0.025749    -0.811509
          0.015269    -0.138095     0.019664
         -0.783185     0.007704    -1.190862
    site 33:
         -0.766859    -0.036840    -0.817188
          0.032399    -0.162248     0.042400
         -0.662981     0.029723    -1.097104
    site 34:
         -0.698113     0.850431     0.029748
          0.902485    -1.341797    -0.000654
          0.073128    -0.059547    -0.123557
    site 35:
         -0.712736     0.044546     0.844349
          0.082564    -0.121017    -0.052786
          0.880627     0.003781    -1.331235
    site 36:
         -0.697929    -0.442357    -0.037066
         -0.501556    -1.049133     0.012127
         -0.086140    -0.027444    -0.408542
    site 37:
         -0.655131    -0.789252    -0.021352
         -0.770070    -1.193305     0.008189
          0.013515     0.019486    -0.131497
    site 38:
         -0.676519     0.011626     0.785024
         -0.038539    -0.145096     0.049020
          0.772968     0.016225    -1.155648
    site 39:
         -0.681637     0.435316     0.063070
          0.399427    -0.894495     0.028318
         -0.012952     0.015456    -0.461800
    site 40:
         -0.792637    -0.825847    -0.024341
         -0.651088    -1.095064     0.027192
          0.040845     0.048287    -0.167924
    site 41:
         -0.665520    -0.040778    -0.808145
         -0.054487    -0.120674    -0.012589
         -0.839058    -0.008240    -1.275466
    site 42:
          2.943224     0.005214     0.073311
          0.257305     2.927954    -0.068045
          0.371310    -0.200388     3.011467
    site 43:
          3.051533    -0.106912    -0.104245
          0.258859     2.884968    -0.010240
          0.254198    -0.006320     2.885402
    site 44:
          2.872987    -0.066480    -0.018010
         -0.027434     2.896149    -0.060442
          0.004589    -0.101394     2.884241
  Z* charge neutrality: 0.00107979 e pre-enforcement
  ε∞ is read to err by 0.002127, Z* by 0.006074 e
```

This build chooses its own k-points for the field. Its relative estimates, times the values, put the error of ε∞ at 0.00213 and that of the charges at 0.00607 e.

The principal values of the electronic permittivity ε∞ are 3.417, 3.527 and 3.546, with a mean of 3.497. Their square roots, 1.848, 1.878 and 1.883, are the refractive indices well below the gap and above the vibrations.

#### Born charges

A Born charge Z*(αβ) is the dipole along α that appears for each Å that the atom moves along β, which is also the force along β in a field along α. The charges have to sum to zero over the cell. Our DFT code's raw ones missed that by 0.0011 e, which it took off itself. The printed tensors come to the following in e, for one atom of each site:

| Site | Atoms | Mean | Principal values of the symmetric part |
| --- | --- | --- | --- |
| Ti1 | 1 | 2.674 | 2.42 2.70 2.90 |
| Ti2 | 1 | 2.641 | 2.51 2.67 2.74 |
| Ti3 | 1 | 2.654 | 2.54 2.57 2.85 |
| Ti4 | 1 | 2.634 | 2.54 2.63 2.73 |
| Ti5 | 1 | 2.679 | 2.39 2.77 2.88 |
| Ti6 | 1 | 2.672 | 2.39 2.73 2.90 |
| Br1 | 1 | -0.761 | -1.30 -0.52 -0.46 |
| Br2 | 1 | -0.714 | -1.24 -0.47 -0.43 |
| Br3 | 1 | -0.652 | -1.73 -0.13 -0.10 |
| Br4 | 1 | -0.633 | -1.63 -0.16 -0.12 |
| Br5 | 1 | -0.675 | -1.80 -0.14 -0.08 |
| Br6 | 1 | -0.671 | -1.67 -0.21 -0.13 |
| Br7 | 1 | -0.715 | -1.93 -0.14 -0.07 |
| Br8 | 1 | -0.651 | -1.18 -0.42 -0.35 |
| Br9 | 1 | -0.676 | -1.77 -0.16 -0.10 |
| Br10 | 1 | -0.658 | -1.74 -0.15 -0.09 |
| Br11 | 1 | -0.661 | -1.66 -0.19 -0.13 |
| Br12 | 1 | -0.755 | -1.51 -0.44 -0.32 |
| Br13 | 1 | -0.644 | -1.66 -0.15 -0.12 |
| Br14 | 1 | -0.760 | -1.30 -0.52 -0.46 |
| Br15 | 1 | -0.652 | -1.18 -0.41 -0.36 |
| Br16 | 1 | -0.689 | -1.84 -0.14 -0.08 |
| Br17 | 1 | -0.698 | -1.87 -0.15 -0.07 |
| Br18 | 1 | -0.680 | -1.83 -0.13 -0.08 |
| Br19 | 1 | -0.740 | -1.44 -0.46 -0.32 |
| Br20 | 1 | -0.671 | -1.77 -0.14 -0.10 |
| Br21 | 1 | -0.659 | -1.18 -0.47 -0.33 |
| Br22 | 1 | -0.664 | -1.74 -0.16 -0.10 |
| Br23 | 1 | -0.635 | -1.64 -0.15 -0.12 |
| Br24 | 1 | -0.720 | -1.38 -0.43 -0.34 |
| Br25 | 1 | -0.754 | -1.28 -0.57 -0.41 |
| Br26 | 1 | -0.676 | -1.69 -0.21 -0.13 |
| Br27 | 1 | -0.668 | -1.77 -0.14 -0.09 |
| Br28 | 1 | -0.675 | -1.69 -0.19 -0.14 |
| Br29 | 1 | -0.721 | -1.96 -0.13 -0.07 |
| Br30 | 1 | -0.722 | -1.94 -0.15 -0.07 |
| Br31 | 1 | -0.719 | -1.38 -0.44 -0.34 |
| Br32 | 1 | -0.660 | -1.75 -0.13 -0.10 |
| Br33 | 1 | -0.659 | -1.73 -0.15 -0.10 |
| Br34 | 1 | -0.679 | -1.22 -0.47 -0.35 |
| Br35 | 1 | -0.685 | -1.70 -0.20 -0.16 |
| Br36 | 1 | -0.687 | -1.85 -0.14 -0.07 |
| Sn1 | 1 | 2.961 | 2.63 3.05 3.20 |
| Sn2 | 1 | 2.941 | 2.83 2.89 3.10 |
| Pb1 | 1 | 2.884 | 2.79 2.88 2.98 |

The mean Born charges are +2.66 on Ti (nominally +4), -0.69 on Br (nominally -1), +2.95 on Sn (nominally +4) and +2.88 on Pb (nominally +4). A Born charge differs from the ion's own charge because electrons shift along the bonds as their lengths change. The nominal charges are only those assumed for the formula, and needn't be the ions' own.

#### The lattice's part

In a slow field the ions move too, along the modes that were calculated for the vibrations at Γ. A mode with the mass-weighted eigenvector e has the dipole p(α) = Σ Z*(αβ) e(β)/√m, summed over the atoms, and adds 4π(e²/4πε₀) p(α) p(β)/(V ω²) to the permittivity, where e²/4πε₀ = 14.400 eV Å.

For the mode that adds most, at 381 cm⁻¹ (A), |p|² is 0.66686 e²/amu, ω² is 0.53368 eV/Å²/amu and V is 1547.15 Å³. So it adds 4π × 14.400 × 0.66686/(1547.15 × 0.53368) = 0.146 to the trace, or 0.049 to the mean. All the real modes that carry a dipole follow.

| cm⁻¹ | Symmetry | Dipole p (e/√amu) | Δε xx | yy | zz | yz | xz | xy | Mean |
| --- | --- | --- | --- | --- | --- | --- | --- | --- | --- |
| 26.2 | A | -0.0006 -0.0080 0.0110 | 0.000 | 0.003 | 0.006 | -0.004 | 0.000 | 0.000 | 0.003 |
| 26.6 | A | -0.0089 -0.0016 -0.0045 | 0.004 | 0.000 | 0.001 | 0.000 | 0.002 | 0.001 | 0.002 |
| 27.0 | A | -0.0024 0.0125 0.0162 | 0.000 | 0.007 | 0.011 | 0.009 | -0.002 | -0.001 | 0.006 |
| 28.2 | A | -0.0065 -0.0003 0.0100 | 0.002 | 0.000 | 0.004 | 0.000 | -0.003 | 0.000 | 0.002 |
| 28.5 | A | 0.0126 -0.0035 0.0056 | 0.006 | 0.000 | 0.001 | -0.001 | 0.003 | -0.002 | 0.003 |
| 28.9 | A | -0.0016 0.0084 -0.0099 | 0.000 | 0.003 | 0.004 | -0.003 | 0.001 | -0.001 | 0.002 |
| 29.5 | A | 0.0017 0.0025 -0.0072 | 0.000 | 0.000 | 0.002 | -0.001 | 0.000 | 0.000 | 0.001 |
| 31.4 | A | -0.0106 0.0014 -0.0007 | 0.004 | 0.000 | 0.000 | 0.000 | 0.000 | 0.000 | 0.001 |
| 31.8 | A | -0.0065 0.0068 -0.0048 | 0.001 | 0.001 | 0.001 | -0.001 | 0.001 | -0.001 | 0.001 |
| 32.2 | A | -0.0025 -0.0141 0.0002 | 0.000 | 0.006 | 0.000 | 0.000 | 0.000 | 0.001 | 0.002 |
| 32.6 | A | -0.0068 -0.0061 -0.0002 | 0.001 | 0.001 | 0.000 | 0.000 | 0.000 | 0.001 | 0.001 |
| 33.0 | A | -0.0096 -0.0046 -0.0014 | 0.003 | 0.001 | 0.000 | 0.000 | 0.000 | 0.001 | 0.001 |
| 33.6 | A | -0.0041 0.0003 -0.0027 | 0.000 | 0.000 | 0.000 | 0.000 | 0.000 | 0.000 | 0.000 |
| 34.8 | A | 0.0089 -0.0085 -0.0099 | 0.002 | 0.002 | 0.003 | 0.002 | -0.002 | -0.002 | 0.002 |
| 35.1 | A | 0.0145 0.0077 0.0066 | 0.005 | 0.002 | 0.001 | 0.001 | 0.002 | 0.003 | 0.003 |
| 35.6 | A | 0.0086 0.0101 -0.0051 | 0.002 | 0.003 | 0.001 | -0.001 | -0.001 | 0.002 | 0.002 |
| 35.7 | A | 0.0006 -0.0063 0.0060 | 0.000 | 0.001 | 0.001 | -0.001 | 0.000 | 0.000 | 0.001 |
| 36.1 | A | -0.0060 -0.0079 0.0008 | 0.001 | 0.002 | 0.000 | 0.000 | 0.000 | 0.001 | 0.001 |
| 36.3 | A | 0.0030 -0.0094 0.0026 | 0.000 | 0.002 | 0.000 | -0.001 | 0.000 | -0.001 | 0.001 |
| 37.2 | A | -0.0013 0.0088 -0.0039 | 0.000 | 0.002 | 0.000 | -0.001 | 0.000 | 0.000 | 0.001 |
| 38.0 | A | 0.0053 0.0037 -0.0091 | 0.001 | 0.000 | 0.002 | -0.001 | -0.001 | 0.000 | 0.001 |
| 38.2 | A | -0.0005 -0.0067 -0.0074 | 0.000 | 0.001 | 0.001 | 0.001 | 0.000 | 0.000 | 0.001 |
| 39.7 | A | 0.0046 0.0084 -0.0031 | 0.000 | 0.001 | 0.000 | -0.001 | 0.000 | 0.001 | 0.001 |
| 40.3 | A | -0.0138 -0.0089 0.0104 | 0.004 | 0.002 | 0.002 | -0.002 | -0.003 | 0.002 | 0.002 |
| 40.5 | A | 0.0101 -0.0123 0.0176 | 0.002 | 0.003 | 0.006 | -0.004 | 0.003 | -0.002 | 0.004 |
| 40.8 | A | 0.0018 -0.0051 0.0046 | 0.000 | 0.000 | 0.000 | 0.000 | 0.000 | 0.000 | 0.000 |
| 41.0 | A | 0.0002 0.0016 0.0001 | 0.000 | 0.000 | 0.000 | 0.000 | 0.000 | 0.000 | 0.000 |
| 41.2 | A | 0.0042 -0.0131 0.0011 | 0.000 | 0.003 | 0.000 | 0.000 | 0.000 | -0.001 | 0.001 |
| 41.8 | A | 0.0028 -0.0140 -0.0017 | 0.000 | 0.004 | 0.000 | 0.000 | 0.000 | -0.001 | 0.001 |
| 42.9 | A | -0.0080 -0.0048 0.0083 | 0.001 | 0.000 | 0.001 | -0.001 | -0.001 | 0.001 | 0.001 |
| 43.3 | A | -0.0078 -0.0150 -0.0092 | 0.001 | 0.004 | 0.001 | 0.002 | 0.001 | 0.002 | 0.002 |
| 43.7 | A | -0.0028 0.0029 -0.0084 | 0.000 | 0.000 | 0.001 | 0.000 | 0.000 | 0.000 | 0.000 |
| 44.4 | A | -0.0079 -0.0036 -0.0008 | 0.001 | 0.000 | 0.000 | 0.000 | 0.000 | 0.000 | 0.000 |
| 45.0 | A | -0.0032 0.0023 -0.0206 | 0.000 | 0.000 | 0.007 | -0.001 | 0.001 | 0.000 | 0.002 |
| 45.4 | A | 0.0023 -0.0043 0.0063 | 0.000 | 0.000 | 0.001 | 0.000 | 0.000 | 0.000 | 0.000 |
| 45.6 | A | 0.0010 -0.0156 0.0122 | 0.000 | 0.004 | 0.002 | -0.003 | 0.000 | 0.000 | 0.002 |
| 46.2 | A | 0.0094 0.0048 -0.0033 | 0.001 | 0.000 | 0.000 | 0.000 | 0.000 | 0.001 | 0.001 |
| 46.8 | A | -0.0042 -0.0069 -0.0006 | 0.000 | 0.001 | 0.000 | 0.000 | 0.000 | 0.000 | 0.000 |
| 47.3 | A | -0.0020 -0.0022 -0.0019 | 0.000 | 0.000 | 0.000 | 0.000 | 0.000 | 0.000 | 0.000 |
| 48.0 | A | 0.0119 0.0113 -0.0005 | 0.002 | 0.002 | 0.000 | 0.000 | 0.000 | 0.002 | 0.001 |
| 48.3 | A | -0.0014 -0.0129 -0.0049 | 0.000 | 0.002 | 0.000 | 0.001 | 0.000 | 0.000 | 0.001 |
| 48.8 | A | -0.0064 0.0001 0.0015 | 0.001 | 0.000 | 0.000 | 0.000 | 0.000 | 0.000 | 0.000 |
| 49.2 | A | 0.0138 -0.0102 0.0015 | 0.002 | 0.001 | 0.000 | 0.000 | 0.000 | -0.002 | 0.001 |
| 50.2 | A | 0.0091 -0.0085 0.0082 | 0.001 | 0.001 | 0.001 | -0.001 | 0.001 | -0.001 | 0.001 |
| 51.3 | A | -0.0181 0.0020 0.0008 | 0.004 | 0.000 | 0.000 | 0.000 | 0.000 | 0.000 | 0.001 |
| 51.6 | A | 0.0139 -0.0009 -0.0095 | 0.002 | 0.000 | 0.001 | 0.000 | -0.002 | 0.000 | 0.001 |
| 52.1 | A | 0.0058 0.0105 -0.0016 | 0.000 | 0.001 | 0.000 | 0.000 | 0.000 | 0.001 | 0.001 |
| 53.0 | A | 0.0050 0.0058 0.0154 | 0.000 | 0.000 | 0.003 | 0.001 | 0.001 | 0.000 | 0.001 |
| 53.9 | A | 0.0142 0.0126 0.0003 | 0.002 | 0.002 | 0.000 | 0.000 | 0.000 | 0.002 | 0.001 |
| 55.4 | A | 0.0000 0.0018 0.0129 | 0.000 | 0.000 | 0.002 | 0.000 | 0.000 | 0.000 | 0.001 |
| 55.5 | A | 0.0011 0.0058 0.0053 | 0.000 | 0.000 | 0.000 | 0.000 | 0.000 | 0.000 | 0.000 |
| 62.6 | A | 0.0024 -0.0123 -0.0091 | 0.000 | 0.001 | 0.001 | 0.001 | 0.000 | 0.000 | 0.001 |
| 64.5 | A | -0.0049 -0.0161 -0.0080 | 0.000 | 0.002 | 0.000 | 0.001 | 0.000 | 0.001 | 0.001 |
| 66.9 | A | -0.0040 -0.0290 -0.0243 | 0.000 | 0.006 | 0.004 | 0.005 | 0.001 | 0.001 | 0.003 |
| 67.9 | A | 0.0091 0.0276 0.0496 | 0.001 | 0.005 | 0.017 | 0.009 | 0.003 | 0.002 | 0.008 |
| 69.9 | A | -0.0166 -0.0222 0.0108 | 0.002 | 0.003 | 0.001 | -0.002 | -0.001 | 0.002 | 0.002 |
| 70.5 | A | -0.0475 0.0742 -0.0020 | 0.014 | 0.035 | 0.000 | -0.001 | 0.001 | -0.023 | 0.017 |
| 71.6 | A | 0.0433 0.0350 -0.0770 | 0.012 | 0.008 | 0.037 | -0.017 | -0.021 | 0.009 | 0.019 |
| 73.4 | A | -0.0411 0.0275 -0.0573 | 0.010 | 0.004 | 0.019 | -0.009 | 0.014 | -0.007 | 0.011 |
| 74.1 | A | -0.0397 -0.0126 -0.0039 | 0.009 | 0.001 | 0.000 | 0.000 | 0.001 | 0.003 | 0.003 |
| 74.8 | A | -0.0157 0.0116 -0.0065 | 0.001 | 0.001 | 0.000 | 0.000 | 0.001 | -0.001 | 0.001 |
| 75.9 | A | -0.0008 -0.0145 -0.0291 | 0.000 | 0.001 | 0.005 | 0.002 | 0.000 | 0.000 | 0.002 |
| 76.4 | A | 0.0153 -0.0328 -0.0065 | 0.001 | 0.006 | 0.000 | 0.001 | -0.001 | -0.003 | 0.002 |
| 77.3 | A | -0.0219 0.0068 0.0170 | 0.003 | 0.000 | 0.002 | 0.001 | -0.002 | -0.001 | 0.001 |
| 78.4 | A | 0.0077 -0.0077 0.0106 | 0.000 | 0.000 | 0.001 | 0.000 | 0.000 | 0.000 | 0.000 |
| 78.8 | A | 0.0009 -0.0100 -0.0192 | 0.000 | 0.001 | 0.002 | 0.001 | 0.000 | 0.000 | 0.001 |
| 79.8 | A | -0.0018 -0.0290 0.0159 | 0.000 | 0.004 | 0.001 | -0.002 | 0.000 | 0.000 | 0.002 |
| 80.0 | A | -0.0027 -0.0038 0.0218 | 0.000 | 0.000 | 0.002 | 0.000 | 0.000 | 0.000 | 0.001 |
| 81.0 | A | -0.0052 -0.0125 -0.0093 | 0.000 | 0.001 | 0.000 | 0.001 | 0.000 | 0.000 | 0.000 |
| 81.3 | A | -0.0094 -0.0484 -0.0091 | 0.000 | 0.011 | 0.000 | 0.002 | 0.000 | 0.002 | 0.004 |
| 81.9 | A | -0.0382 -0.1010 -0.0978 | 0.007 | 0.048 | 0.045 | 0.047 | 0.018 | 0.018 | 0.034 |
| 82.3 | A | -0.0082 0.0087 -0.0420 | 0.000 | 0.000 | 0.008 | -0.002 | 0.002 | 0.000 | 0.003 |
| 84.5 | A | -0.0182 0.0824 -0.0872 | 0.001 | 0.030 | 0.034 | -0.032 | 0.007 | -0.007 | 0.022 |
| 84.6 | A | 0.1097 0.0122 -0.0314 | 0.053 | 0.001 | 0.004 | -0.002 | -0.015 | 0.006 | 0.019 |
| 85.2 | A | -0.0203 0.0358 -0.0359 | 0.002 | 0.006 | 0.006 | -0.006 | 0.003 | -0.003 | 0.004 |
| 85.7 | A | -0.0209 0.0043 0.0260 | 0.002 | 0.000 | 0.003 | 0.000 | -0.002 | 0.000 | 0.002 |
| 86.3 | A | -0.0039 0.0445 -0.0260 | 0.000 | 0.008 | 0.003 | -0.005 | 0.000 | -0.001 | 0.004 |
| 87.1 | A | -0.0131 0.0273 -0.0352 | 0.001 | 0.003 | 0.005 | -0.004 | 0.002 | -0.002 | 0.003 |
| 87.2 | A | -0.0093 0.0113 -0.0275 | 0.000 | 0.001 | 0.003 | -0.001 | 0.001 | 0.000 | 0.001 |
| 87.5 | A | 0.0095 0.0081 -0.0014 | 0.000 | 0.000 | 0.000 | 0.000 | 0.000 | 0.000 | 0.000 |
| 87.8 | A | 0.0299 0.0111 -0.0135 | 0.004 | 0.001 | 0.001 | -0.001 | -0.002 | 0.001 | 0.002 |
| 88.0 | A | -0.0008 -0.0284 0.0303 | 0.000 | 0.003 | 0.004 | -0.004 | 0.000 | 0.000 | 0.002 |
| 88.6 | A | 0.0050 0.0085 0.0073 | 0.000 | 0.000 | 0.000 | 0.000 | 0.000 | 0.000 | 0.000 |
| 88.7 | A | 0.0067 -0.0202 0.0148 | 0.000 | 0.002 | 0.001 | -0.001 | 0.000 | -0.001 | 0.001 |
| 89.1 | A | -0.0055 -0.0023 0.0089 | 0.000 | 0.000 | 0.000 | 0.000 | 0.000 | 0.000 | 0.000 |
| 89.3 | A | -0.0115 0.0010 -0.0106 | 0.001 | 0.000 | 0.000 | 0.000 | 0.000 | 0.000 | 0.000 |
| 89.4 | A | -0.0141 -0.0116 -0.0012 | 0.001 | 0.001 | 0.000 | 0.000 | 0.000 | 0.001 | 0.000 |
| 89.7 | A | 0.0308 0.0101 0.0088 | 0.004 | 0.000 | 0.000 | 0.000 | 0.001 | 0.001 | 0.001 |
| 90.0 | A | 0.0072 -0.0107 -0.0044 | 0.000 | 0.000 | 0.000 | 0.000 | 0.000 | 0.000 | 0.000 |
| 90.1 | A | 0.0106 -0.0204 0.0285 | 0.000 | 0.002 | 0.003 | -0.002 | 0.001 | -0.001 | 0.002 |
| 90.4 | A | 0.0384 0.0240 0.0027 | 0.006 | 0.002 | 0.000 | 0.000 | 0.000 | 0.004 | 0.003 |
| 90.7 | A | 0.0060 0.0003 -0.0087 | 0.000 | 0.000 | 0.000 | 0.000 | 0.000 | 0.000 | 0.000 |
| 91.5 | A | 0.0043 0.0155 0.0008 | 0.000 | 0.001 | 0.000 | 0.000 | 0.000 | 0.000 | 0.000 |
| 92.2 | A | 0.0074 0.0028 0.0200 | 0.000 | 0.000 | 0.001 | 0.000 | 0.001 | 0.000 | 0.001 |
| 92.3 | A | -0.0142 -0.0130 0.0064 | 0.001 | 0.001 | 0.000 | 0.000 | 0.000 | 0.001 | 0.001 |
| 93.0 | A | 0.0320 -0.0016 0.0085 | 0.004 | 0.000 | 0.000 | 0.000 | 0.001 | 0.000 | 0.001 |
| 185.7 | A | 0.0003 0.0028 0.0001 | 0.000 | 0.000 | 0.000 | 0.000 | 0.000 | 0.000 | 0.000 |
| 212.3 | A | -0.0016 0.0143 -0.0146 | 0.000 | 0.000 | 0.000 | 0.000 | 0.000 | 0.000 | 0.000 |
| 212.6 | A | -0.0011 0.0068 -0.0103 | 0.000 | 0.000 | 0.000 | 0.000 | 0.000 | 0.000 | 0.000 |
| 220.3 | A | 0.1198 -0.1792 -0.1205 | 0.009 | 0.021 | 0.010 | 0.014 | -0.009 | -0.014 | 0.013 |
| 220.8 | A | 0.1617 -0.0406 0.1998 | 0.017 | 0.001 | 0.026 | -0.005 | 0.021 | -0.004 | 0.015 |
| 221.5 | A | 0.1630 0.1684 -0.0989 | 0.017 | 0.018 | 0.006 | -0.011 | -0.010 | 0.018 | 0.014 |
| 230.9 | A | 0.0012 -0.0012 0.0024 | 0.000 | 0.000 | 0.000 | 0.000 | 0.000 | 0.000 | 0.000 |
| 231.0 | A | 0.0011 -0.0036 0.0025 | 0.000 | 0.000 | 0.000 | 0.000 | 0.000 | 0.000 | 0.000 |
| 231.0 | A | -0.0013 0.0023 -0.0012 | 0.000 | 0.000 | 0.000 | 0.000 | 0.000 | 0.000 | 0.000 |
| 231.2 | A | 0.0041 0.0020 0.0023 | 0.000 | 0.000 | 0.000 | 0.000 | 0.000 | 0.000 | 0.000 |
| 231.4 | A | -0.0043 -0.0026 0.0012 | 0.000 | 0.000 | 0.000 | 0.000 | 0.000 | 0.000 | 0.000 |
| 231.5 | A | -0.0027 0.0030 -0.0046 | 0.000 | 0.000 | 0.000 | 0.000 | 0.000 | 0.000 | 0.000 |
| 266.3 | A | -0.0123 0.3305 0.2955 | 0.000 | 0.049 | 0.039 | 0.044 | -0.002 | -0.002 | 0.029 |
| 268.7 | A | 0.0480 -0.1452 0.1579 | 0.001 | 0.009 | 0.011 | -0.010 | 0.003 | -0.003 | 0.007 |
| 269.3 | A | -0.1630 0.2048 -0.2995 | 0.012 | 0.018 | 0.039 | -0.027 | 0.021 | -0.015 | 0.023 |
| 270.0 | A | -0.2001 -0.2118 0.1048 | 0.017 | 0.020 | 0.005 | -0.010 | -0.009 | 0.018 | 0.014 |
| 270.6 | A | 0.1586 -0.0256 -0.0116 | 0.011 | 0.000 | 0.000 | 0.000 | -0.001 | -0.002 | 0.004 |
| 271.9 | A | 0.3470 0.0692 -0.0136 | 0.052 | 0.002 | 0.000 | 0.000 | -0.002 | 0.010 | 0.018 |
| 377.6 | A | 0.0676 -0.4249 -0.5758 | 0.001 | 0.040 | 0.074 | 0.055 | -0.009 | -0.006 | 0.038 |
| 378.0 | A | 0.3262 0.5123 -0.5236 | 0.024 | 0.058 | 0.061 | -0.060 | -0.038 | 0.037 | 0.048 |
| 379.0 | A | 0.3400 0.0471 0.2888 | 0.026 | 0.000 | 0.018 | 0.003 | 0.022 | 0.004 | 0.015 |
| 380.1 | A | 0.4898 -0.0594 -0.2730 | 0.053 | 0.001 | 0.016 | 0.004 | -0.029 | -0.006 | 0.023 |
| 381.0 | A | -0.4777 0.5455 -0.3757 | 0.050 | 0.065 | 0.031 | -0.045 | 0.039 | -0.057 | 0.049 |
| 381.2 | A | -0.1312 -0.0236 0.2816 | 0.004 | 0.000 | 0.017 | -0.001 | -0.008 | 0.001 | 0.007 |
| 382.6 | A | 0.1288 -0.4860 -0.2564 | 0.004 | 0.051 | 0.014 | 0.027 | -0.007 | -0.014 | 0.023 |
| 383.8 | A | 0.5221 0.0489 -0.0223 | 0.059 | 0.001 | 0.000 | 0.000 | -0.003 | 0.006 | 0.020 |
| 385.3 | A | -0.0938 -0.0490 0.1026 | 0.002 | 0.001 | 0.002 | -0.001 | -0.002 | 0.001 | 0.002 |
| 386.1 | A | -0.2846 -0.0727 -0.1351 | 0.017 | 0.001 | 0.004 | 0.002 | 0.008 | 0.004 | 0.007 |
| 387.6 | A | -0.1953 -0.0365 -0.0105 | 0.008 | 0.000 | 0.000 | 0.000 | 0.000 | 0.002 | 0.003 |
| 388.0 | A | 0.1479 0.2946 -0.0649 | 0.005 | 0.018 | 0.001 | -0.004 | -0.002 | 0.009 | 0.008 |
| 389.8 | A | -0.2513 -0.0927 -0.2183 | 0.013 | 0.002 | 0.010 | 0.004 | 0.011 | 0.005 | 0.008 |
| 390.5 | A | -0.0205 -0.0830 -0.0643 | 0.000 | 0.001 | 0.001 | 0.001 | 0.000 | 0.000 | 0.001 |
| 391.2 | A | 0.0116 0.0312 -0.0170 | 0.000 | 0.000 | 0.000 | 0.000 | 0.000 | 0.000 | 0.000 |
| 392.4 | A | 0.1475 0.1994 0.0846 | 0.004 | 0.008 | 0.001 | 0.003 | 0.003 | 0.006 | 0.005 |
| 393.1 | A | -0.0275 -0.0872 -0.0820 | 0.000 | 0.002 | 0.001 | 0.001 | 0.000 | 0.000 | 0.001 |
| 394.1 | A | -0.0286 0.0380 -0.0291 | 0.000 | 0.000 | 0.000 | 0.000 | 0.000 | 0.000 | 0.000 |

With ε∞, the static permittivity is:

```
 4.153   0.015   0.019
 0.015   4.130  -0.099
 0.019  -0.099   4.150
```

Its principal values are 4.04, 4.16 and 4.24, with a mean of 4.14, of which the lattice gives 16%. It is the value at fixed cell shape, harmonic and at 0 K.

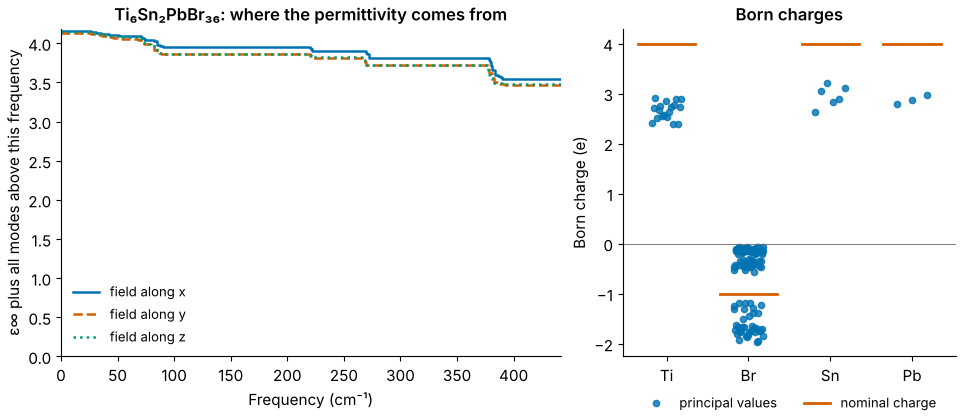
Left: the diagonal entries of the permittivity of ordering F1-10 (P1), as ε∞ plus what each real polar mode adds, summed from the highest mode down, so that they reach the static values at zero frequency. Right: the three principal values of the Born charge of each site, by element.

#### Longitudinal modes

A long longitudinal wave of polarisation carries its own field, which stiffens it. For a wave along the unit vector q, the dynamical matrix gains 4π(e²/4πε₀) (q·p)(q·p)′/(V q·ε∞·q) between any two polar modes. The table has the polar modes' frequencies in cm⁻¹, in order, without that field and for waves along each axis. A row needn't be one mode throughout, since the field mixes them.

| No field | q along x | q along y | q along z |
| --- | --- | --- | --- |
| 26.2 | 26.2 | 26.2 | 26.2 |
| 26.6 | 26.6 | 26.6 | 26.6 |
| 27.0 | 27.0 | 27.0 | 27.0 |
| 28.2 | 28.2 | 28.2 | 28.2 |
| 28.5 | 28.5 | 28.5 | 28.5 |
| 28.9 | 28.9 | 28.9 | 28.9 |
| 29.5 | 29.5 | 29.5 | 29.5 |
| 31.4 | 31.4 | 31.4 | 31.4 |
| 31.8 | 31.8 | 31.8 | 31.8 |
| 32.2 | 32.2 | 32.2 | 32.2 |
| 32.6 | 32.6 | 32.6 | 32.6 |
| 33.0 | 33.0 | 33.0 | 33.0 |
| 33.6 | 33.6 | 33.6 | 33.6 |
| 34.8 | 34.8 | 34.8 | 34.8 |
| 35.1 | 35.1 | 35.1 | 35.1 |
| 35.6 | 35.6 | 35.6 | 35.6 |
| 35.7 | 35.7 | 35.7 | 35.7 |
| 36.1 | 36.1 | 36.1 | 36.1 |
| 36.3 | 36.3 | 36.4 | 36.3 |
| 37.2 | 37.2 | 37.2 | 37.2 |
| 38.0 | 38.0 | 38.0 | 38.0 |
| 38.2 | 38.2 | 38.2 | 38.2 |
| 39.7 | 39.7 | 39.7 | 39.7 |
| 40.3 | 40.3 | 40.3 | 40.3 |
| 40.5 | 40.5 | 40.5 | 40.5 |
| 40.8 | 40.8 | 40.8 | 40.8 |
| 41.0 | 41.0 | 41.0 | 41.0 |
| 41.2 | 41.2 | 41.2 | 41.2 |
| 41.8 | 41.8 | 41.8 | 41.8 |
| 42.9 | 42.9 | 42.9 | 42.9 |
| 43.3 | 43.3 | 43.4 | 43.4 |
| 43.7 | 43.7 | 43.7 | 43.7 |
| 44.4 | 44.4 | 44.4 | 44.4 |
| 45.0 | 45.0 | 45.0 | 45.0 |
| 45.4 | 45.4 | 45.4 | 45.4 |
| 45.6 | 45.6 | 45.6 | 45.6 |
| 46.2 | 46.2 | 46.2 | 46.2 |
| 46.8 | 46.8 | 46.8 | 46.8 |
| 47.3 | 47.3 | 47.3 | 47.3 |
| 48.0 | 48.0 | 48.0 | 48.0 |
| 48.3 | 48.3 | 48.3 | 48.3 |
| 48.8 | 48.8 | 48.8 | 48.8 |
| 49.2 | 49.2 | 49.2 | 49.2 |
| 50.2 | 50.2 | 50.2 | 50.2 |
| 51.3 | 51.4 | 51.3 | 51.3 |
| 51.6 | 51.6 | 51.6 | 51.6 |
| 52.1 | 52.1 | 52.1 | 52.1 |
| 53.0 | 53.0 | 53.0 | 53.1 |
| 53.9 | 53.9 | 53.9 | 53.9 |
| 55.4 | 55.4 | 55.4 | 55.4 |
| 55.5 | 55.5 | 55.5 | 55.5 |
| 62.6 | 62.6 | 62.6 | 62.6 |
| 64.5 | 64.5 | 64.6 | 64.5 |
| 66.9 | 66.9 | 66.9 | 66.9 |
| 67.9 | 67.9 | 67.9 | 68.0 |
| 69.9 | 69.9 | 70.0 | 69.9 |
| 70.5 | 70.6 | 70.8 | 70.5 |
| 71.6 | 71.7 | 71.7 | 71.9 |
| 73.4 | 73.5 | 73.5 | 73.6 |
| 74.1 | 74.2 | 74.1 | 74.1 |
| 74.8 | 74.9 | 74.9 | 74.8 |
| 75.9 | 75.9 | 75.9 | 76.0 |
| 76.4 | 76.4 | 76.4 | 76.4 |
| 77.3 | 77.3 | 77.3 | 77.3 |
| 78.4 | 78.4 | 78.4 | 78.4 |
| 78.8 | 78.8 | 78.8 | 78.8 |
| 79.8 | 79.8 | 79.8 | 79.8 |
| 80.0 | 80.0 | 80.0 | 80.0 |
| 81.0 | 81.0 | 81.0 | 81.0 |
| 81.3 | 81.3 | 81.3 | 81.3 |
| 81.9 | 81.9 | 82.3 | 82.1 |
| 82.3 | 82.3 | 82.4 | 82.5 |
| 84.5 | 84.5 | 84.6 | 84.6 |
| 84.6 | 85.1 | 84.8 | 84.9 |
| 85.2 | 85.3 | 85.4 | 85.4 |
| 85.7 | 85.8 | 85.7 | 85.8 |
| 86.3 | 86.3 | 86.4 | 86.3 |
| 87.1 | 87.1 | 87.1 | 87.1 |
| 87.2 | 87.3 | 87.3 | 87.3 |
| 87.5 | 87.5 | 87.5 | 87.5 |
| 87.8 | 87.8 | 87.8 | 87.8 |
| 88.0 | 88.0 | 88.1 | 88.1 |
| 88.6 | 88.6 | 88.6 | 88.6 |
| 88.7 | 88.7 | 88.7 | 88.7 |
| 89.1 | 89.1 | 89.1 | 89.1 |
| 89.3 | 89.3 | 89.3 | 89.3 |
| 89.4 | 89.4 | 89.4 | 89.4 |
| 89.7 | 89.7 | 89.7 | 89.7 |
| 90.0 | 90.0 | 90.0 | 90.0 |
| 90.1 | 90.2 | 90.2 | 90.2 |
| 90.4 | 90.5 | 90.4 | 90.4 |
| 90.7 | 90.7 | 90.7 | 90.7 |
| 91.5 | 91.5 | 91.5 | 91.5 |
| 92.2 | 92.2 | 92.2 | 92.2 |
| 92.3 | 92.3 | 92.3 | 92.3 |
| 93.0 | 93.1 | 93.0 | 93.0 |
| 185.7 | 185.7 | 185.7 | 185.7 |
| 212.3 | 212.3 | 212.3 | 212.3 |
| 212.6 | 212.6 | 212.6 | 212.6 |
| 220.3 | 220.4 | 220.6 | 220.4 |
| 220.8 | 221.1 | 220.9 | 221.3 |
| 221.5 | 222.3 | 222.2 | 222.1 |
| 230.9 | 230.9 | 230.9 | 230.9 |
| 231.0 | 231.0 | 231.0 | 231.0 |
| 231.0 | 231.0 | 231.0 | 231.0 |
| 231.2 | 231.2 | 231.2 | 231.2 |
| 231.4 | 231.4 | 231.4 | 231.4 |
| 231.5 | 231.5 | 231.5 | 231.5 |
| 266.3 | 266.3 | 267.2 | 267.0 |
| 268.7 | 268.7 | 268.9 | 268.8 |
| 269.3 | 269.5 | 269.6 | 269.9 |
| 270.0 | 270.2 | 270.6 | 270.6 |
| 270.6 | 270.8 | 271.5 | 271.8 |
| 271.9 | 274.4 | 272.4 | 272.0 |
| 377.6 | 377.6 | 377.7 | 377.8 |
| 378.0 | 378.2 | 378.9 | 378.8 |
| 379.0 | 379.2 | 379.2 | 379.7 |
| 380.1 | 380.5 | 380.1 | 380.4 |
| 381.0 | 381.2 | 381.2 | 381.1 |
| 381.2 | 382.3 | 381.9 | 382.4 |
| 382.6 | 382.8 | 383.8 | 383.8 |
| 383.8 | 385.2 | 385.3 | 385.1 |
| 385.3 | 385.6 | 386.0 | 385.9 |
| 386.1 | 387.3 | 386.8 | 387.6 |
| 387.6 | 387.9 | 387.6 | 387.9 |
| 388.0 | 389.2 | 389.6 | 388.7 |
| 389.8 | 390.5 | 390.3 | 390.4 |
| 390.5 | 391.2 | 391.2 | 391.2 |
| 391.2 | 392.1 | 391.5 | 392.1 |
| 392.4 | 393.1 | 393.0 | 392.9 |
| 393.1 | 394.1 | 394.1 | 394.1 |
| 394.1 | 398.1 | 397.0 | 395.6 |

The Lyddane–Sachs–Teller relation checks the bookkeeping: the product of the squared frequencies with the field, over that without it, has to equal ε(0)/ε∞ along q. Along x the product is 1.171, and 4.153/3.546 = 1.171. Along y the product is 1.191, and 4.130/3.469 = 1.191. Along z the product is 1.194, and 4.150/3.475 = 1.194.

Over all directions the highest polar vibration reaches 399 cm⁻¹, against 394 without the field.

#### Error bars

The mean of ε∞ is 3.50 ± 0.01. Worked out again, it changes by 0.002 with ε∞ raised by the program's estimate of its error.

The mean static permittivity is 4.14 ± 0.01. Worked out again, it changes by 0.001 with every frequency raised by 0.07%, as the tests moved the first frozen mode, with its noise added in quadrature; by 0.003 with the Born charges raised by the program's estimate of their error; by 0.002 with ε∞ raised by the program's estimate of its error. In quadrature those give 0.004.

The error bars are numerical, and rounded up. They leave out the functional's own error, which is usually the larger, and all effects of temperature.

### Ordering F1-1 (I222)

#### The electrons' response

A steady field polarises the electrons while the nuclei stay where they are. Density-functional perturbation theory gives that response, local fields included, here in r²SCAN in our DFT code, starting from a mesh of 3×2×2 k-points. The cell is the one that was relaxed for the vibrations, in r²SCAN+rVV10, and the axes are its Cartesian ones. The gap in this run is 1.97 eV.

It printed the following, with the sites numbered from 0 in the order Ti1, Ti2, Ti3, Ti4, Ti5, Ti6, Br1, Br2, Br3, Br4, Br5, Br6, Br7, Br8, Br9, Br10, Br11, Br12, Br13, Br14, Br15, Br16, Br17, Br18, Br19, Br20, Br21, Br22, Br23, Br24, Br25, Br26, Br27, Br28, Br29, Br30, Br31, Br32, Br33, Br34, Br35, Br36, Sn1, Sn2, Pb1.

```
  ε∞ (high-frequency dielectric tensor):
        3.542089     0.000000     0.000000
        0.000000     3.531800     0.000000
        0.000000     0.000000     3.412261
  Born effective charges Z* (e; rows j = field, columns β = displacement):
    site 0:
         2.69831   -0.01022    0.01393
        -0.04791    2.72895   -0.00303
        -0.38858    0.06348    2.60369
    site 1:
         2.69831   -0.01022   -0.01393
        -0.04791    2.72895    0.00303
         0.38858   -0.06348    2.60369
    site 2:
         2.81849    0.00000    0.14271
         0.00000    2.56671    0.00000
        -0.35967   -0.00000    2.60314
    site 3:
         2.81849    0.00000   -0.14271
         0.00000    2.56671   -0.00000
         0.35967    0.00000    2.60314
    site 4:
         2.69831    0.01022    0.01393
         0.04791    2.72895    0.00303
        -0.38858   -0.06348    2.60369
    site 5:
         2.69831    0.01022   -0.01393
         0.04791    2.72895   -0.00303
         0.38858    0.06348    2.60369
    site 6:
        -0.80801    0.58159   -0.61116
         0.50888   -0.68517    0.44885
        -0.43737    0.42725   -0.57550
    site 7:
        -0.71274   -0.56590   -0.54194
        -0.56434   -0.69435   -0.47764
        -0.44412   -0.43051   -0.57940
    site 8:
        -0.70219    0.30705    0.35422
         0.33056   -0.76005   -0.28238
         0.29587   -0.30500   -0.67280
    site 9:
        -0.71274    0.56590    0.54194
         0.56434   -0.69435   -0.47764
         0.44412   -0.43051   -0.57940
    site 10:
        -0.65475    0.53586   -0.58549
         0.51862   -0.63787    0.53282
        -0.66009    0.60520   -0.74282
    site 11:
        -0.72049    0.56313    0.55179
         0.59404   -0.73903   -0.47283
         0.41349   -0.37577   -0.57235
    site 12:
        -0.65945   -0.54773    0.60047
        -0.56228   -0.68742    0.58170
         0.68644    0.63649   -0.77036
    site 13:
        -0.65051   -0.24867    0.33982
        -0.28811   -0.68746    0.22729
         0.26979    0.25372   -0.63643
    site 14:
        -0.69731   -0.32183   -0.35594
        -0.33137   -0.74878   -0.27724
        -0.29435   -0.30065   -0.67847
    site 15:
        -0.69731    0.32183   -0.35594
         0.33137   -0.74878    0.27724
        -0.29435    0.30065   -0.67847
    site 16:
        -0.72049   -0.56313    0.55179
        -0.59404   -0.73903    0.47283
         0.41349    0.37577   -0.57235
    site 17:
        -0.65945    0.54773    0.60047
         0.56228   -0.68742   -0.58170
         0.68644   -0.63649   -0.77036
    site 18:
        -0.71274    0.56590   -0.54194
         0.56434   -0.69435    0.47764
        -0.44412    0.43051   -0.57940
    site 19:
        -0.80801   -0.58159   -0.61116
        -0.50888   -0.68517   -0.44885
        -0.43737   -0.42725   -0.57550
    site 20:
        -0.65051    0.24867    0.33982
         0.28811   -0.68746   -0.22729
         0.26979   -0.25372   -0.63643
    site 21:
        -0.65096   -0.53387   -0.59054
        -0.53950   -0.66585   -0.56238
        -0.65525   -0.60131   -0.74189
    site 22:
        -0.65096    0.53387   -0.59054
         0.53950   -0.66585    0.56238
        -0.65525    0.60131   -0.74189
    site 23:
        -0.65475   -0.53586   -0.58549
        -0.51862   -0.63787   -0.53282
        -0.66009   -0.60520   -0.74282
    site 24:
        -0.65096   -0.53387    0.59054
        -0.53950   -0.66585    0.56238
         0.65525    0.60131   -0.74189
    site 25:
        -0.70219   -0.30705    0.35422
        -0.33056   -0.76005    0.28238
         0.29587    0.30500   -0.67280
    site 26:
        -0.65051   -0.24867   -0.33982
        -0.28811   -0.68746   -0.22729
        -0.26979   -0.25372   -0.63643
    site 27:
        -0.70219    0.30705   -0.35422
         0.33056   -0.76005    0.28238
        -0.29587    0.30500   -0.67280
    site 28:
        -0.71274   -0.56590    0.54194
        -0.56434   -0.69435    0.47764
         0.44412    0.43051   -0.57940
    site 29:
        -0.65475    0.53586    0.58549
         0.51862   -0.63787   -0.53282
         0.66009   -0.60520   -0.74282
    site 30:
        -0.72049    0.56313   -0.55179
         0.59404   -0.73903    0.47283
        -0.41349    0.37577   -0.57235
    site 31:
        -0.72049   -0.56313   -0.55179
        -0.59404   -0.73903   -0.47283
        -0.41349   -0.37577   -0.57235
    site 32:
        -0.69731    0.32183    0.35594
         0.33137   -0.74878   -0.27724
         0.29435   -0.30065   -0.67847
    site 33:
        -0.80801    0.58159    0.61116
         0.50888   -0.68517   -0.44885
         0.43737   -0.42725   -0.57550
    site 34:
        -0.65945    0.54773   -0.60047
         0.56228   -0.68742    0.58170
        -0.68644    0.63649   -0.77036
    site 35:
        -0.65945   -0.54773   -0.60047
        -0.56228   -0.68742   -0.58170
        -0.68644   -0.63649   -0.77036
    site 36:
        -0.65475   -0.53586    0.58549
        -0.51862   -0.63787    0.53282
         0.66009    0.60520   -0.74282
    site 37:
        -0.69731   -0.32183    0.35594
        -0.33137   -0.74878    0.27724
         0.29435    0.30065   -0.67847
    site 38:
        -0.70219   -0.30705   -0.35422
        -0.33056   -0.76005   -0.28238
        -0.29587   -0.30500   -0.67280
    site 39:
        -0.65051    0.24867   -0.33982
         0.28811   -0.68746    0.22729
        -0.26979    0.25372   -0.63643
    site 40:
        -0.80801   -0.58159    0.61116
        -0.50888   -0.68517    0.44885
         0.43737    0.42725   -0.57550
    site 41:
        -0.65096    0.53387    0.59054
         0.53950   -0.66585   -0.56238
         0.65525   -0.60131   -0.74189
    site 42:
         2.86644   -0.02127    0.00000
         0.00779    3.06763   -0.00000
         0.00000   -0.00000    2.76223
    site 43:
         2.86644    0.02127   -0.00000
        -0.00779    3.06763    0.00000
        -0.00000    0.00000    2.76223
    site 44:
         2.86252   -0.00000    0.00000
        -0.00000    3.03945   -0.00000
         0.00000   -0.00000    2.73453
  Z* charge neutrality: 2.535e-1 e pre-enforcement
  solved inside a basis spanned on kpoints, on 4×4×4 k-points, taken by the longest dipole's decay: ε∞ is read to err by 2.6e-2, Z* by 1.0e-1 e
```

From the change between its meshes, our DFT code puts the error of ε∞ at 0.026 and that of the charges at 0.1 e.

The principal values of the electronic permittivity ε∞ are 3.412, 3.532 and 3.542, with a mean of 3.495. Their square roots, 1.847, 1.879 and 1.882, are the refractive indices well below the gap and above the vibrations.

#### Born charges

A Born charge Z*(αβ) is the dipole along α that appears for each Å that the atom moves along β, which is also the force along β in a field along α. The charges have to sum to zero over the cell. Our DFT code's raw ones missed that by 0.25 e, which it took off itself. The printed tensors come to the following in e, for one atom of each site:

| Site | Atoms | Mean | Principal values of the symmetric part |
| --- | --- | --- | --- |
| Ti1 | 4 | 2.677 | 2.46 2.72 2.86 |
| Ti3 | 2 | 2.663 | 2.56 2.57 2.86 |
| Br1 | 4 | -0.690 | -1.71 -0.21 -0.15 |
| Br2 | 4 | -0.662 | -1.68 -0.18 -0.13 |
| Br3 | 4 | -0.712 | -1.34 -0.44 -0.36 |
| Br5 | 4 | -0.678 | -1.83 -0.13 -0.07 |
| Br6 | 4 | -0.677 | -1.68 -0.22 -0.13 |
| Br7 | 4 | -0.706 | -1.91 -0.13 -0.07 |
| Br8 | 4 | -0.658 | -1.20 -0.44 -0.34 |
| Br9 | 4 | -0.708 | -1.34 -0.43 -0.36 |
| Br16 | 4 | -0.686 | -1.85 -0.14 -0.07 |
| Sn1 | 2 | 2.899 | 2.76 2.87 3.07 |
| Pb1 | 1 | 2.879 | 2.73 2.86 3.04 |

The mean Born charges are +2.67 on Ti (nominally +4), -0.69 on Br (nominally -1), +2.90 on Sn (nominally +4) and +2.88 on Pb (nominally +4). A Born charge differs from the ion's own charge because electrons shift along the bonds as their lengths change. The nominal charges are only those assumed for the formula, and needn't be the ions' own.

#### The lattice's part

In a slow field the ions move too, along the modes that were calculated for the vibrations at Γ. A mode with the mass-weighted eigenvector e has the dipole p(α) = Σ Z*(αβ) e(β)/√m, summed over the atoms, and adds 4π(e²/4πε₀) p(α) p(β)/(V ω²) to the permittivity, where e²/4πε₀ = 14.400 eV Å.

For the mode that adds most, at 377 cm⁻¹ (B1), |p|² is 1.18109 e²/amu, ω² is 0.52178 eV/Å²/amu and V is 1545.95 Å³. So it adds 4π × 14.400 × 1.18109/(1545.95 × 0.52178) = 0.265 to the trace, or 0.088 to the mean. All the real modes that carry a dipole follow.

| cm⁻¹ | Symmetry | Dipole p (e/√amu) | Δε xx | yy | zz | yz | xz | xy | Mean |
| --- | --- | --- | --- | --- | --- | --- | --- | --- | --- |
| 25.4 | B1 | 0.0000 0.0000 -0.0137 | 0.000 | 0.000 | 0.009 | 0.000 | 0.000 | 0.000 | 0.003 |
| 26.3 | B3 | -0.0061 0.0000 0.0000 | 0.002 | 0.000 | 0.000 | 0.000 | 0.000 | 0.000 | 0.001 |
| 26.4 | B2 | 0.0000 0.0088 0.0000 | 0.000 | 0.004 | 0.000 | 0.000 | 0.000 | 0.000 | 0.001 |
| 29.1 | B2 | 0.0000 0.0115 0.0000 | 0.000 | 0.005 | 0.000 | 0.000 | 0.000 | 0.000 | 0.002 |
| 29.1 | B1 | 0.0000 0.0000 -0.0182 | 0.000 | 0.000 | 0.012 | 0.000 | 0.000 | 0.000 | 0.004 |
| 29.5 | B3 | -0.0171 0.0000 0.0000 | 0.011 | 0.000 | 0.000 | 0.000 | 0.000 | 0.000 | 0.004 |
| 30.8 | B3 | -0.0197 0.0000 0.0000 | 0.013 | 0.000 | 0.000 | 0.000 | 0.000 | 0.000 | 0.004 |
| 32.4 | B3 | -0.0025 0.0000 0.0000 | 0.000 | 0.000 | 0.000 | 0.000 | 0.000 | 0.000 | 0.000 |
| 32.5 | B2 | 0.0000 -0.0065 0.0000 | 0.000 | 0.001 | 0.000 | 0.000 | 0.000 | 0.000 | 0.000 |
| 33.7 | B3 | -0.0115 0.0000 0.0000 | 0.004 | 0.000 | 0.000 | 0.000 | 0.000 | 0.000 | 0.001 |
| 34.3 | B1 | 0.0000 0.0000 0.0034 | 0.000 | 0.000 | 0.000 | 0.000 | 0.000 | 0.000 | 0.000 |
| 35.2 | B1 | 0.0000 0.0000 0.0090 | 0.000 | 0.000 | 0.002 | 0.000 | 0.000 | 0.000 | 0.001 |
| 35.5 | B3 | -0.0088 0.0000 0.0000 | 0.002 | 0.000 | 0.000 | 0.000 | 0.000 | 0.000 | 0.001 |
| 35.6 | B2 | 0.0000 0.0070 0.0000 | 0.000 | 0.001 | 0.000 | 0.000 | 0.000 | 0.000 | 0.000 |
| 36.4 | B2 | 0.0000 0.0363 0.0000 | 0.000 | 0.032 | 0.000 | 0.000 | 0.000 | 0.000 | 0.011 |
| 36.6 | B1 | 0.0000 0.0000 0.0243 | 0.000 | 0.000 | 0.014 | 0.000 | 0.000 | 0.000 | 0.005 |
| 37.8 | B3 | -0.0048 0.0000 0.0000 | 0.001 | 0.000 | 0.000 | 0.000 | 0.000 | 0.000 | 0.000 |
| 38.5 | B2 | 0.0000 0.0011 0.0000 | 0.000 | 0.000 | 0.000 | 0.000 | 0.000 | 0.000 | 0.000 |
| 39.8 | B3 | 0.0084 0.0000 0.0000 | 0.001 | 0.000 | 0.000 | 0.000 | 0.000 | 0.000 | 0.000 |
| 39.9 | B2 | 0.0000 0.0064 0.0000 | 0.000 | 0.001 | 0.000 | 0.000 | 0.000 | 0.000 | 0.000 |
| 40.3 | B1 | 0.0000 0.0000 0.0090 | 0.000 | 0.000 | 0.002 | 0.000 | 0.000 | 0.000 | 0.001 |
| 40.9 | B1 | 0.0000 0.0000 -0.0046 | 0.000 | 0.000 | 0.000 | 0.000 | 0.000 | 0.000 | 0.000 |
| 42.6 | B2 | 0.0000 0.0130 0.0000 | 0.000 | 0.003 | 0.000 | 0.000 | 0.000 | 0.000 | 0.001 |
| 42.6 | B1 | 0.0000 0.0000 0.0069 | 0.000 | 0.000 | 0.001 | 0.000 | 0.000 | 0.000 | 0.000 |
| 43.3 | B3 | -0.0056 0.0000 0.0000 | 0.001 | 0.000 | 0.000 | 0.000 | 0.000 | 0.000 | 0.000 |
| 44.8 | B3 | 0.0343 0.0000 0.0000 | 0.019 | 0.000 | 0.000 | 0.000 | 0.000 | 0.000 | 0.006 |
| 45.7 | B1 | 0.0000 0.0000 -0.0066 | 0.000 | 0.000 | 0.001 | 0.000 | 0.000 | 0.000 | 0.000 |
| 46.0 | B2 | 0.0000 0.0014 0.0000 | 0.000 | 0.000 | 0.000 | 0.000 | 0.000 | 0.000 | 0.000 |
| 46.2 | B2 | 0.0000 -0.0221 0.0000 | 0.000 | 0.007 | 0.000 | 0.000 | 0.000 | 0.000 | 0.002 |
| 46.5 | B3 | 0.0192 0.0000 0.0000 | 0.005 | 0.000 | 0.000 | 0.000 | 0.000 | 0.000 | 0.002 |
| 47.1 | B1 | 0.0000 0.0000 -0.0220 | 0.000 | 0.000 | 0.007 | 0.000 | 0.000 | 0.000 | 0.002 |
| 48.4 | B3 | 0.0000 0.0000 0.0000 | 0.000 | 0.000 | 0.000 | 0.000 | 0.000 | 0.000 | 0.000 |
| 48.7 | B2 | 0.0000 0.0011 0.0000 | 0.000 | 0.000 | 0.000 | 0.000 | 0.000 | 0.000 | 0.000 |
| 49.4 | B3 | 0.0151 0.0000 0.0000 | 0.003 | 0.000 | 0.000 | 0.000 | 0.000 | 0.000 | 0.001 |
| 50.7 | B1 | 0.0000 0.0000 0.0143 | 0.000 | 0.000 | 0.003 | 0.000 | 0.000 | 0.000 | 0.001 |
| 51.3 | B1 | 0.0000 0.0000 0.0142 | 0.000 | 0.000 | 0.002 | 0.000 | 0.000 | 0.000 | 0.001 |
| 52.1 | B1 | 0.0000 0.0000 0.0001 | 0.000 | 0.000 | 0.000 | 0.000 | 0.000 | 0.000 | 0.000 |
| 52.4 | B3 | -0.0182 0.0000 0.0000 | 0.004 | 0.000 | 0.000 | 0.000 | 0.000 | 0.000 | 0.001 |
| 53.3 | B2 | 0.0000 -0.0107 0.0000 | 0.000 | 0.001 | 0.000 | 0.000 | 0.000 | 0.000 | 0.000 |
| 54.4 | B3 | 0.0047 0.0000 0.0000 | 0.000 | 0.000 | 0.000 | 0.000 | 0.000 | 0.000 | 0.000 |
| 56.2 | B2 | 0.0000 -0.0430 0.0000 | 0.000 | 0.019 | 0.000 | 0.000 | 0.000 | 0.000 | 0.006 |
| 61.5 | B1 | 0.0000 0.0000 0.0539 | 0.000 | 0.000 | 0.024 | 0.000 | 0.000 | 0.000 | 0.008 |
| 70.0 | B1 | 0.0000 0.0000 0.0707 | 0.000 | 0.000 | 0.032 | 0.000 | 0.000 | 0.000 | 0.011 |
| 71.1 | B2 | 0.0000 0.1142 0.0000 | 0.000 | 0.082 | 0.000 | 0.000 | 0.000 | 0.000 | 0.027 |
| 71.4 | B3 | 0.0783 0.0000 0.0000 | 0.038 | 0.000 | 0.000 | 0.000 | 0.000 | 0.000 | 0.013 |
| 71.6 | B1 | 0.0000 0.0000 -0.1190 | 0.000 | 0.000 | 0.088 | 0.000 | 0.000 | 0.000 | 0.029 |
| 73.9 | B2 | 0.0000 0.0228 0.0000 | 0.000 | 0.003 | 0.000 | 0.000 | 0.000 | 0.000 | 0.001 |
| 74.3 | B3 | 0.0456 0.0000 0.0000 | 0.012 | 0.000 | 0.000 | 0.000 | 0.000 | 0.000 | 0.004 |
| 77.0 | B2 | 0.0000 -0.0615 0.0000 | 0.000 | 0.020 | 0.000 | 0.000 | 0.000 | 0.000 | 0.007 |
| 77.0 | B3 | 0.0451 0.0000 0.0000 | 0.011 | 0.000 | 0.000 | 0.000 | 0.000 | 0.000 | 0.004 |
| 78.0 | B2 | 0.0000 0.0063 0.0000 | 0.000 | 0.000 | 0.000 | 0.000 | 0.000 | 0.000 | 0.000 |
| 79.6 | B1 | 0.0000 0.0000 -0.0238 | 0.000 | 0.000 | 0.003 | 0.000 | 0.000 | 0.000 | 0.001 |
| 80.3 | B1 | 0.0000 0.0000 -0.0059 | 0.000 | 0.000 | 0.000 | 0.000 | 0.000 | 0.000 | 0.000 |
| 82.9 | B2 | 0.0000 0.0233 0.0000 | 0.000 | 0.003 | 0.000 | 0.000 | 0.000 | 0.000 | 0.001 |
| 84.4 | B3 | -0.1015 0.0000 0.0000 | 0.046 | 0.000 | 0.000 | 0.000 | 0.000 | 0.000 | 0.015 |
| 84.5 | B1 | 0.0000 0.0000 0.0805 | 0.000 | 0.000 | 0.029 | 0.000 | 0.000 | 0.000 | 0.010 |
| 84.6 | B2 | 0.0000 0.1236 0.0000 | 0.000 | 0.068 | 0.000 | 0.000 | 0.000 | 0.000 | 0.023 |
| 85.5 | B2 | 0.0000 0.0180 0.0000 | 0.000 | 0.001 | 0.000 | 0.000 | 0.000 | 0.000 | 0.000 |
| 85.7 | B3 | 0.0064 0.0000 0.0000 | 0.000 | 0.000 | 0.000 | 0.000 | 0.000 | 0.000 | 0.000 |
| 88.0 | B1 | 0.0000 0.0000 0.0116 | 0.000 | 0.000 | 0.001 | 0.000 | 0.000 | 0.000 | 0.000 |
| 88.2 | B2 | 0.0000 0.0957 0.0000 | 0.000 | 0.038 | 0.000 | 0.000 | 0.000 | 0.000 | 0.013 |
| 88.2 | B3 | 0.0013 0.0000 0.0000 | 0.000 | 0.000 | 0.000 | 0.000 | 0.000 | 0.000 | 0.000 |
| 88.3 | B1 | 0.0000 0.0000 0.0232 | 0.000 | 0.000 | 0.002 | 0.000 | 0.000 | 0.000 | 0.001 |
| 88.4 | B2 | 0.0000 -0.0133 0.0000 | 0.000 | 0.001 | 0.000 | 0.000 | 0.000 | 0.000 | 0.000 |
| 88.4 | B1 | 0.0000 0.0000 0.0189 | 0.000 | 0.000 | 0.001 | 0.000 | 0.000 | 0.000 | 0.000 |
| 89.2 | B3 | -0.0303 0.0000 0.0000 | 0.004 | 0.000 | 0.000 | 0.000 | 0.000 | 0.000 | 0.001 |
| 89.3 | B3 | 0.0124 0.0000 0.0000 | 0.001 | 0.000 | 0.000 | 0.000 | 0.000 | 0.000 | 0.000 |
| 90.1 | B3 | -0.0423 0.0000 0.0000 | 0.007 | 0.000 | 0.000 | 0.000 | 0.000 | 0.000 | 0.002 |
| 90.3 | B2 | 0.0000 -0.0230 0.0000 | 0.000 | 0.002 | 0.000 | 0.000 | 0.000 | 0.000 | 0.001 |
| 90.3 | B1 | 0.0000 0.0000 0.0028 | 0.000 | 0.000 | 0.000 | 0.000 | 0.000 | 0.000 | 0.000 |
| 91.3 | B3 | 0.0191 0.0000 0.0000 | 0.001 | 0.000 | 0.000 | 0.000 | 0.000 | 0.000 | 0.000 |
| 91.6 | B2 | 0.0000 0.0120 0.0000 | 0.000 | 0.001 | 0.000 | 0.000 | 0.000 | 0.000 | 0.000 |
| 92.0 | B1 | 0.0000 0.0000 0.0074 | 0.000 | 0.000 | 0.000 | 0.000 | 0.000 | 0.000 | 0.000 |
| 212.6 | B1 | 0.0000 0.0000 -0.0025 | 0.000 | 0.000 | 0.000 | 0.000 | 0.000 | 0.000 | 0.000 |
| 219.7 | B1 | 0.0000 0.0000 -0.2480 | 0.000 | 0.000 | 0.041 | 0.000 | 0.000 | 0.000 | 0.014 |
| 221.7 | B2 | 0.0000 -0.2635 0.0000 | 0.000 | 0.045 | 0.000 | 0.000 | 0.000 | 0.000 | 0.015 |
| 222.0 | B3 | 0.2502 0.0000 0.0000 | 0.040 | 0.000 | 0.000 | 0.000 | 0.000 | 0.000 | 0.013 |
| 230.8 | B2 | 0.0000 -0.0059 0.0000 | 0.000 | 0.000 | 0.000 | 0.000 | 0.000 | 0.000 | 0.000 |
| 231.0 | B1 | 0.0000 0.0000 -0.0009 | 0.000 | 0.000 | 0.000 | 0.000 | 0.000 | 0.000 | 0.000 |
| 231.3 | B2 | 0.0000 0.0008 0.0000 | 0.000 | 0.000 | 0.000 | 0.000 | 0.000 | 0.000 | 0.000 |
| 231.3 | B3 | -0.0063 0.0000 0.0000 | 0.000 | 0.000 | 0.000 | 0.000 | 0.000 | 0.000 | 0.000 |
| 266.3 | B1 | 0.0000 0.0000 -0.3929 | 0.000 | 0.000 | 0.069 | 0.000 | 0.000 | 0.000 | 0.023 |
| 269.8 | B3 | -0.1127 0.0000 0.0000 | 0.006 | 0.000 | 0.000 | 0.000 | 0.000 | 0.000 | 0.002 |
| 270.0 | B2 | 0.0000 -0.0797 0.0000 | 0.000 | 0.003 | 0.000 | 0.000 | 0.000 | 0.000 | 0.001 |
| 270.3 | B2 | 0.0000 -0.4937 0.0000 | 0.000 | 0.106 | 0.000 | 0.000 | 0.000 | 0.000 | 0.035 |
| 271.1 | B3 | 0.4534 0.0000 0.0000 | 0.089 | 0.000 | 0.000 | 0.000 | 0.000 | 0.000 | 0.030 |
| 376.7 | B1 | 0.0000 0.0000 -1.0868 | 0.000 | 0.000 | 0.265 | 0.000 | 0.000 | 0.000 | 0.088 |
| 377.6 | B3 | -0.6175 0.0000 0.0000 | 0.085 | 0.000 | 0.000 | 0.000 | 0.000 | 0.000 | 0.028 |
| 380.5 | B1 | 0.0000 0.0000 -0.0669 | 0.000 | 0.000 | 0.001 | 0.000 | 0.000 | 0.000 | 0.000 |
| 380.9 | B3 | 0.0066 0.0000 0.0000 | 0.000 | 0.000 | 0.000 | 0.000 | 0.000 | 0.000 | 0.000 |
| 380.9 | B2 | 0.0000 0.0697 0.0000 | 0.000 | 0.001 | 0.000 | 0.000 | 0.000 | 0.000 | 0.000 |
| 381.2 | B2 | 0.0000 1.0703 0.0000 | 0.000 | 0.251 | 0.000 | 0.000 | 0.000 | 0.000 | 0.084 |
| 386.0 | B3 | 0.9289 0.0000 0.0000 | 0.184 | 0.000 | 0.000 | 0.000 | 0.000 | 0.000 | 0.061 |
| 386.4 | B1 | 0.0000 0.0000 0.0152 | 0.000 | 0.000 | 0.000 | 0.000 | 0.000 | 0.000 | 0.000 |
| 387.9 | B3 | -0.0799 0.0000 0.0000 | 0.001 | 0.000 | 0.000 | 0.000 | 0.000 | 0.000 | 0.000 |
| 388.0 | B2 | 0.0000 0.0139 0.0000 | 0.000 | 0.000 | 0.000 | 0.000 | 0.000 | 0.000 | 0.000 |
| 388.9 | B3 | -0.0673 0.0000 0.0000 | 0.001 | 0.000 | 0.000 | 0.000 | 0.000 | 0.000 | 0.000 |
| 389.1 | B2 | 0.0000 0.0207 0.0000 | 0.000 | 0.000 | 0.000 | 0.000 | 0.000 | 0.000 | 0.000 |
| 391.1 | B1 | 0.0000 0.0000 0.0242 | 0.000 | 0.000 | 0.000 | 0.000 | 0.000 | 0.000 | 0.000 |
| 393.0 | B1 | 0.0000 0.0000 0.0200 | 0.000 | 0.000 | 0.000 | 0.000 | 0.000 | 0.000 | 0.000 |

With ε∞, the static permittivity is:

```
4.134  0.000  0.000
0.000  4.230  0.000
0.000  0.000  4.023
```

Its principal values are 4.02, 4.13 and 4.23, with a mean of 4.13, of which the lattice gives 15%. It is the value at fixed cell shape, harmonic and at 0 K.

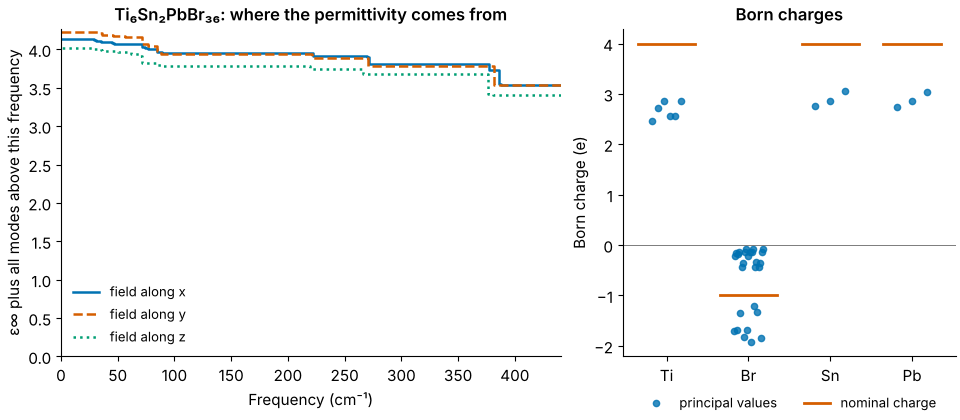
Left: the diagonal entries of the permittivity of ordering F1-1 (I222), as ε∞ plus what each real polar mode adds, summed from the highest mode down, so that they reach the static values at zero frequency. Right: the three principal values of the Born charge of each site, by element.

#### Longitudinal modes

A long longitudinal wave of polarisation carries its own field, which stiffens it. For a wave along the unit vector q, the dynamical matrix gains 4π(e²/4πε₀) (q·p)(q·p)′/(V q·ε∞·q) between any two polar modes. The table has the polar modes' frequencies in cm⁻¹, in order, without that field and for waves along each axis. A row needn't be one mode throughout, since the field mixes them.

| No field | q along x | q along y | q along z |
| --- | --- | --- | --- |
| 25.4 | 25.4 | 25.4 | 25.4 |
| 26.3 | 26.3 | 26.3 | 26.3 |
| 26.4 | 26.4 | 26.4 | 26.4 |
| 29.1 | 29.1 | 29.1 | 29.1 |
| 29.1 | 29.1 | 29.1 | 29.1 |
| 29.5 | 29.5 | 29.5 | 29.5 |
| 30.8 | 30.9 | 30.8 | 30.8 |
| 32.4 | 32.4 | 32.4 | 32.4 |
| 32.5 | 32.5 | 32.5 | 32.5 |
| 33.7 | 33.7 | 33.7 | 33.7 |
| 34.3 | 34.3 | 34.3 | 34.3 |
| 35.2 | 35.2 | 35.2 | 35.2 |
| 35.5 | 35.5 | 35.5 | 35.5 |
| 35.6 | 35.6 | 35.6 | 35.6 |
| 36.4 | 36.4 | 36.6 | 36.4 |
| 36.6 | 36.6 | 36.6 | 36.6 |
| 37.8 | 37.8 | 37.8 | 37.8 |
| 38.5 | 38.5 | 38.5 | 38.5 |
| 39.8 | 39.8 | 39.8 | 39.8 |
| 39.9 | 39.9 | 39.9 | 39.9 |
| 40.3 | 40.3 | 40.3 | 40.4 |
| 40.9 | 40.9 | 40.9 | 40.9 |
| 42.6 | 42.6 | 42.6 | 42.6 |
| 42.6 | 42.6 | 42.6 | 42.6 |
| 43.3 | 43.3 | 43.3 | 43.3 |
| 44.8 | 44.9 | 44.8 | 44.8 |
| 45.7 | 45.7 | 45.7 | 45.8 |
| 46.0 | 46.0 | 46.0 | 46.0 |
| 46.2 | 46.2 | 46.3 | 46.2 |
| 46.5 | 46.5 | 46.5 | 46.5 |
| 47.1 | 47.1 | 47.1 | 47.1 |
| 48.4 | 48.4 | 48.4 | 48.4 |
| 48.7 | 48.7 | 48.7 | 48.7 |
| 49.4 | 49.5 | 49.4 | 49.4 |
| 50.7 | 50.7 | 50.7 | 50.7 |
| 51.3 | 51.3 | 51.3 | 51.3 |
| 52.1 | 52.1 | 52.1 | 52.1 |
| 52.4 | 52.5 | 52.4 | 52.4 |
| 53.3 | 53.3 | 53.3 | 53.3 |
| 54.4 | 54.4 | 54.4 | 54.4 |
| 56.2 | 56.2 | 56.4 | 56.2 |
| 61.5 | 61.5 | 61.5 | 61.6 |
| 70.0 | 70.0 | 70.0 | 70.2 |
| 71.1 | 71.1 | 71.4 | 71.1 |
| 71.4 | 71.6 | 71.6 | 71.4 |
| 71.6 | 71.7 | 71.8 | 72.5 |
| 73.9 | 73.9 | 73.9 | 73.9 |
| 74.3 | 74.5 | 74.3 | 74.3 |
| 77.0 | 77.0 | 77.0 | 77.0 |
| 77.0 | 77.1 | 77.2 | 77.0 |
| 78.0 | 78.0 | 78.0 | 78.0 |
| 79.6 | 79.6 | 79.6 | 79.6 |
| 80.3 | 80.3 | 80.3 | 80.4 |
| 82.9 | 82.9 | 82.9 | 82.9 |
| 84.4 | 84.5 | 84.4 | 84.4 |
| 84.5 | 84.6 | 84.5 | 84.6 |
| 84.6 | 84.9 | 85.2 | 84.9 |
| 85.5 | 85.5 | 85.5 | 85.5 |
| 85.7 | 85.7 | 85.7 | 85.7 |
| 88.0 | 88.0 | 88.0 | 88.0 |
| 88.2 | 88.2 | 88.2 | 88.2 |
| 88.2 | 88.2 | 88.3 | 88.2 |
| 88.3 | 88.3 | 88.4 | 88.3 |
| 88.4 | 88.4 | 88.4 | 88.4 |
| 88.4 | 88.4 | 88.7 | 88.4 |
| 89.2 | 89.2 | 89.2 | 89.2 |
| 89.3 | 89.3 | 89.3 | 89.3 |
| 90.1 | 90.2 | 90.1 | 90.1 |
| 90.3 | 90.3 | 90.3 | 90.3 |
| 90.3 | 90.3 | 90.3 | 90.3 |
| 91.3 | 91.3 | 91.3 | 91.3 |
| 91.6 | 91.6 | 91.6 | 91.6 |
| 92.0 | 92.0 | 92.0 | 92.0 |
| 212.6 | 212.6 | 212.6 | 212.6 |
| 219.7 | 219.7 | 219.7 | 220.8 |
| 221.7 | 221.7 | 222.0 | 221.7 |
| 222.0 | 223.0 | 222.8 | 222.0 |
| 230.8 | 230.8 | 230.8 | 230.8 |
| 231.0 | 231.0 | 231.0 | 231.0 |
| 231.3 | 231.3 | 231.3 | 231.3 |
| 231.3 | 231.3 | 231.3 | 231.3 |
| 266.3 | 266.3 | 266.3 | 268.7 |
| 269.8 | 269.9 | 269.8 | 269.8 |
| 270.0 | 270.0 | 270.0 | 270.0 |
| 270.3 | 270.3 | 271.1 | 270.3 |
| 271.1 | 274.3 | 274.0 | 271.1 |
| 376.7 | 376.7 | 376.7 | 377.6 |
| 377.6 | 379.4 | 377.6 | 380.5 |
| 380.5 | 380.5 | 380.5 | 380.9 |
| 380.9 | 380.9 | 380.9 | 380.9 |
| 380.9 | 380.9 | 380.9 | 381.2 |
| 381.2 | 381.2 | 386.0 | 386.0 |
| 386.0 | 386.4 | 386.4 | 386.4 |
| 386.4 | 387.9 | 387.9 | 387.9 |
| 387.9 | 388.0 | 388.0 | 388.0 |
| 388.0 | 388.9 | 388.9 | 388.9 |
| 388.9 | 389.1 | 389.1 | 389.1 |
| 389.1 | 391.1 | 391.1 | 390.9 |
| 391.1 | 393.0 | 393.0 | 391.6 |
| 393.0 | 399.1 | 395.1 | 393.0 |

The Lyddane–Sachs–Teller relation checks the bookkeeping: the product of the squared frequencies with the field, over that without it, has to equal ε(0)/ε∞ along q. Along x the product is 1.167, and 4.134/3.542 = 1.167. Along y the product is 1.198, and 4.230/3.532 = 1.198. Along z the product is 1.179, and 4.023/3.412 = 1.179.

Over all directions the highest polar vibration reaches 399 cm⁻¹, against 393 without the field.

#### Error bars

The mean of ε∞ is 3.50 ± 0.03. Worked out again, it changes by 0.026 with ε∞ raised by the program's estimate of its error.

The mean static permittivity is 4.13 ± 0.05. Worked out again, it changes by 0.001 with every frequency raised by 0.02%, as the tests moved the first frozen mode, with its noise added in quadrature; by 0.042 with the Born charges raised by the program's estimate of their error; by 0.026 with ε∞ raised by the program's estimate of its error. In quadrature those give 0.049.

The error bars are numerical, and rounded up. They leave out the functional's own error, which is usually the larger, and all effects of temperature.

### Ordering F1-18 (P1)

#### The electrons' response

A steady field polarises the electrons while the nuclei stay where they are. Density-functional perturbation theory gives that response, local fields included, here in r²SCAN in our DFT code, starting from a mesh of 3×2×2 k-points. The cell is the one that was relaxed for the vibrations, in r²SCAN+rVV10, and the axes are its Cartesian ones. The gap in this run is 1.95 eV.

It returned the following, as our script lays it out, with the sites numbered from 0 in the order Ti1, Ti2, Ti3, Ti4, Ti5, Ti6, Br1, Br2, Br3, Br4, Br5, Br6, Br7, Br8, Br9, Br10, Br11, Br12, Br13, Br14, Br15, Br16, Br17, Br18, Br19, Br20, Br21, Br22, Br23, Br24, Br25, Br26, Br27, Br28, Br29, Br30, Br31, Br32, Br33, Br34, Br35, Br36, Sn1, Sn2, Pb1.

```
  ε∞ (high-frequency dielectric tensor):
        3.549226     0.000449    -0.002383
        0.000449     3.459485    -0.048120
       -0.002383    -0.048120     3.470146
  Born effective charges Z* (e; rows j = field, columns β = displacement):
    site 0:
          2.658077     0.020260     0.014778
         -0.209272     2.665782    -0.036815
         -0.204123    -0.038419     2.665344
    site 1:
          2.677751     0.030543     0.016620
          0.066503     2.641152    -0.222065
          0.011733    -0.083197     2.616585
    site 2:
          2.696587     0.029924    -0.033065
          0.246289     2.652371    -0.063964
          0.214196    -0.032114     2.668824
    site 3:
          2.782789    -0.003812    -0.005450
         -0.352136     2.667781    -0.074236
         -0.205618    -0.059955     2.586175
    site 4:
          2.701432     0.002454     0.036136
          0.227248     2.671225    -0.051803
          0.247569    -0.086413     2.636343
    site 5:
          2.644960     0.041181     0.088556
          0.018396     2.606442    -0.071244
          0.106916    -0.172342     2.663734
    site 6:
         -0.725744     0.008377    -0.443323
          0.073867    -0.435625     0.019398
         -0.318430     0.026510    -0.952361
    site 7:
         -0.705645    -0.778703     0.008340
         -0.714110    -1.122563     0.028989
          0.076398     0.068825    -0.168992
    site 8:
         -0.805835     0.514619     0.088525
          0.391328    -0.983973     0.066275
          0.029301     0.013101    -0.440525
    site 9:
         -0.688578     0.780439    -0.033342
          0.714214    -1.113593     0.038235
         -0.122079     0.104732    -0.162511
    site 10:
         -0.650769    -0.041915    -0.778391
         -0.069122    -0.121994    -0.049526
         -0.842185    -0.017052    -1.288334
    site 11:
         -0.707454     0.402995    -0.000724
          0.269578    -0.891944     0.005686
         -0.074494    -0.013776    -0.496006
    site 12:
         -0.728177     0.060351     0.810770
          0.117024    -0.122248    -0.055756
          0.795793     0.013530    -1.246786
    site 13:
         -0.632573     0.019404     0.750478
         -0.012071    -0.126607     0.020376
          0.753091     0.005877    -1.153141
    site 14:
         -0.704483    -0.453534    -0.014605
         -0.418387    -0.977647     0.022675
          0.016959    -0.009370    -0.424906
    site 15:
         -0.682149    -0.011824    -0.811845
          0.044133    -0.145147     0.053895
         -0.775221     0.012336    -1.174839
    site 16:
         -0.707106    -0.015613     0.759952
         -0.086187    -0.149734     0.066632
          0.694023     0.009378    -1.093989
    site 17:
         -0.639449     0.777453     0.032502
          0.834354    -1.276274    -0.002614
          0.063536    -0.031621    -0.114753
    site 18:
         -0.750941     0.038450    -0.799645
          0.149647    -0.169325     0.105201
         -0.672095     0.002828    -1.098296
    site 19:
         -0.795743    -0.443923     0.060698
         -0.314301    -0.964383     0.000457
          0.174544     0.021677    -0.509190
    site 20:
         -0.650373     0.773248     0.008726
          0.753613    -1.159806     0.022019
         -0.079960     0.103621    -0.168873
    site 21:
         -0.661875    -0.391306    -0.093822
         -0.434652    -1.024178    -0.004747
         -0.091851     0.005820    -0.408971
    site 22:
         -0.677087    -0.043135    -0.807852
         -0.074327    -0.119104    -0.042797
         -0.836725    -0.004188    -1.285269
    site 23:
         -0.662207    -0.810375    -0.027804
         -0.850442    -1.290330    -0.005680
         -0.063614    -0.045385    -0.121975
    site 24:
         -0.642235     0.039972     0.778721
          0.074654    -0.120494    -0.054273
          0.832708    -0.020855    -1.274802
    site 25:
         -0.669402     0.017230     0.793591
         -0.085922    -0.177771     0.108136
          0.768864     0.023111    -1.160391
    site 26:
         -0.695756    -0.812117    -0.029474
         -0.770313    -1.172935     0.019851
          0.014088     0.036285    -0.144922
    site 27:
         -0.712675    -0.038583    -0.437629
         -0.010613    -0.410895    -0.024561
         -0.411143     0.024087    -0.950964
    site 28:
         -0.626970     0.016433     0.340143
         -0.064582    -0.452081     0.001600
          0.235382     0.015517    -0.861941
    site 29:
         -0.796199     0.461622     0.075875
          0.479346    -1.063201     0.051334
          0.153679     0.002295    -0.437920
    site 30:
         -0.706034    -0.000723    -0.778081
          0.070913    -0.166129     0.064921
         -0.713667     0.023679    -1.127333
    site 31:
         -0.706088    -0.796987     0.021220
         -0.691306    -1.082868     0.033475
          0.088080     0.079690    -0.139746
    site 32:
         -0.667441     0.786696     0.010739
          0.774564    -1.159807     0.025822
         -0.020238     0.029908    -0.138826
    site 33:
         -0.696560     0.767002    -0.017947
          0.709540    -1.096054     0.031058
         -0.083860     0.073277    -0.159865
    site 34:
         -0.636621    -0.085238    -0.387388
         -0.087965    -0.403797    -0.016890
         -0.480786    -0.025185    -1.021196
    site 35:
         -0.668176    -0.804059    -0.033336
         -0.861074    -1.295915    -0.000822
         -0.053912    -0.022653    -0.120869
    site 36:
         -0.719806     0.042596     0.492032
          0.073721    -0.405865    -0.015454
          0.619624     0.018086    -1.132845
    site 37:
         -0.809269     0.093123     0.521982
          0.037991    -0.443961    -0.005517
          0.394141     0.064916    -0.991377
    site 38:
         -0.700188    -0.829801    -0.015742
         -0.814411    -1.215593     0.031341
          0.008547     0.020738    -0.138863
    site 39:
         -0.721921    -0.041416    -0.847711
         -0.011600    -0.148283     0.006251
         -0.821902     0.017941    -1.242995
    site 40:
         -0.706812    -0.026231     0.800393
         -0.109577    -0.176593     0.087160
          0.718199     0.028785    -1.116083
    site 41:
         -0.689756     0.832105     0.031785
          0.912751    -1.338615    -0.002664
          0.057707    -0.029528    -0.122402
    site 42:
          3.045201    -0.011296    -0.025749
         -0.242533     2.858605    -0.049523
         -0.450248    -0.061214     2.986047
    site 43:
          3.018746    -0.091934    -0.129835
          0.003764     2.840018    -0.034438
         -0.027353    -0.072509     2.822638
    site 44:
          2.922551    -0.023954     0.010203
          0.241469     2.921955    -0.025395
          0.274425    -0.020772     2.947367
  Z* charge neutrality: 0.00090555 e pre-enforcement
  ε∞ is read to err by 0.001724, Z* by 0.004276 e
```

This build chooses its own k-points for the field. Its relative estimates, times the values, put the error of ε∞ at 0.00172 and that of the charges at 0.00428 e.

The principal values of the electronic permittivity ε∞ are 3.416, 3.513 and 3.549, with a mean of 3.493. Their square roots, 1.848, 1.874 and 1.884, are the refractive indices well below the gap and above the vibrations.

#### Born charges

A Born charge Z*(αβ) is the dipole along α that appears for each Å that the atom moves along β, which is also the force along β in a field along α. The charges have to sum to zero over the cell. Our DFT code's raw ones missed that by 0.00091 e, which it took off itself. The printed tensors come to the following in e, for one atom of each site:

| Site | Atoms | Mean | Principal values of the symmetric part |
| --- | --- | --- | --- |
| Ti1 | 1 | 2.663 | 2.51 2.70 2.78 |
| Ti2 | 1 | 2.645 | 2.47 2.68 2.79 |
| Ti3 | 1 | 2.673 | 2.48 2.71 2.83 |
| Ti4 | 1 | 2.679 | 2.44 2.68 2.92 |
| Ti5 | 1 | 2.670 | 2.45 2.73 2.83 |
| Ti6 | 1 | 2.638 | 2.47 2.66 2.79 |
| Br1 | 1 | -0.705 | -1.24 -0.46 -0.42 |
| Br2 | 1 | -0.666 | -1.69 -0.17 -0.14 |
| Br3 | 1 | -0.743 | -1.36 -0.51 -0.37 |
| Br4 | 1 | -0.655 | -1.69 -0.16 -0.12 |
| Br5 | 1 | -0.687 | -1.84 -0.14 -0.08 |
| Br6 | 1 | -0.698 | -1.15 -0.51 -0.43 |
| Br7 | 1 | -0.699 | -1.83 -0.19 -0.07 |
| Br8 | 1 | -0.637 | -1.69 -0.13 -0.09 |
| Br9 | 1 | -0.702 | -1.30 -0.43 -0.38 |
| Br10 | 1 | -0.667 | -1.76 -0.15 -0.10 |
| Br11 | 1 | -0.650 | -1.66 -0.16 -0.13 |
| Br12 | 1 | -0.677 | -1.83 -0.13 -0.07 |
| Br13 | 1 | -0.673 | -1.69 -0.21 -0.13 |
| Br14 | 1 | -0.756 | -1.28 -0.58 -0.41 |
| Br15 | 1 | -0.660 | -1.71 -0.17 -0.10 |
| Br16 | 1 | -0.698 | -1.30 -0.48 -0.32 |
| Br17 | 1 | -0.694 | -1.86 -0.15 -0.08 |
| Br18 | 1 | -0.692 | -1.87 -0.13 -0.08 |
| Br19 | 1 | -0.679 | -1.83 -0.13 -0.08 |
| Br20 | 1 | -0.669 | -1.74 -0.18 -0.09 |
| Br21 | 1 | -0.671 | -1.76 -0.16 -0.10 |
| Br22 | 1 | -0.692 | -1.27 -0.42 -0.38 |
| Br23 | 1 | -0.647 | -1.06 -0.46 -0.42 |
| Br24 | 1 | -0.766 | -1.42 -0.55 -0.33 |
| Br25 | 1 | -0.666 | -1.69 -0.16 -0.14 |
| Br26 | 1 | -0.643 | -1.67 -0.14 -0.12 |
| Br27 | 1 | -0.655 | -1.73 -0.14 -0.09 |
| Br28 | 1 | -0.651 | -1.66 -0.16 -0.13 |
| Br29 | 1 | -0.687 | -1.31 -0.44 -0.31 |
| Br30 | 1 | -0.695 | -1.87 -0.14 -0.07 |
| Br31 | 1 | -0.753 | -1.52 -0.43 -0.31 |
| Br32 | 1 | -0.748 | -1.37 -0.51 -0.37 |
| Br33 | 1 | -0.685 | -1.82 -0.15 -0.09 |
| Br34 | 1 | -0.704 | -1.86 -0.16 -0.09 |
| Br35 | 1 | -0.666 | -1.70 -0.18 -0.12 |
| Br36 | 1 | -0.717 | -1.95 -0.14 -0.07 |
| Sn1 | 1 | 2.963 | 2.68 2.94 3.26 |
| Sn2 | 1 | 2.894 | 2.75 2.88 3.05 |
| Pb1 | 1 | 2.931 | 2.74 2.95 3.10 |

The mean Born charges are +2.66 on Ti (nominally +4), -0.69 on Br (nominally -1), +2.93 on Sn (nominally +4) and +2.93 on Pb (nominally +4). A Born charge differs from the ion's own charge because electrons shift along the bonds as their lengths change. The nominal charges are only those assumed for the formula, and needn't be the ions' own.

#### The lattice's part

In a slow field the ions move too, along the modes that were calculated for the vibrations at Γ. A mode with the mass-weighted eigenvector e has the dipole p(α) = Σ Z*(αβ) e(β)/√m, summed over the atoms, and adds 4π(e²/4πε₀) p(α) p(β)/(V ω²) to the permittivity, where e²/4πε₀ = 14.400 eV Å.

For the mode that adds most, at 378 cm⁻¹ (A), |p|² is 0.82084 e²/amu, ω² is 0.52580 eV/Å²/amu and V is 1548.67 Å³. So it adds 4π × 14.400 × 0.82084/(1548.67 × 0.52580) = 0.182 to the trace, or 0.061 to the mean. All the real modes that carry a dipole follow.

| cm⁻¹ | Symmetry | Dipole p (e/√amu) | Δε xx | yy | zz | yz | xz | xy | Mean |
| --- | --- | --- | --- | --- | --- | --- | --- | --- | --- |
| 26.0 | A | 0.0025 0.0123 0.0161 | 0.000 | 0.007 | 0.012 | 0.009 | 0.002 | 0.001 | 0.007 |
| 26.4 | A | -0.0006 -0.0058 0.0143 | 0.000 | 0.002 | 0.009 | -0.004 | 0.000 | 0.000 | 0.004 |
| 27.5 | A | -0.0074 0.0023 -0.0070 | 0.002 | 0.000 | 0.002 | -0.001 | 0.002 | -0.001 | 0.002 |
| 28.1 | A | 0.0056 0.0132 -0.0136 | 0.001 | 0.007 | 0.007 | -0.007 | -0.003 | 0.003 | 0.005 |
| 28.4 | A | -0.0007 -0.0014 -0.0121 | 0.000 | 0.000 | 0.006 | 0.001 | 0.000 | 0.000 | 0.002 |
| 29.3 | A | -0.0091 0.0016 -0.0022 | 0.003 | 0.000 | 0.000 | 0.000 | 0.001 | -0.001 | 0.001 |
| 30.1 | A | 0.0011 0.0018 -0.0065 | 0.000 | 0.000 | 0.001 | 0.000 | 0.000 | 0.000 | 0.001 |
| 31.1 | A | -0.0187 -0.0032 -0.0035 | 0.012 | 0.000 | 0.000 | 0.000 | 0.002 | 0.002 | 0.004 |
| 31.7 | A | 0.0016 0.0018 -0.0010 | 0.000 | 0.000 | 0.000 | 0.000 | 0.000 | 0.000 | 0.000 |
| 31.9 | A | 0.0147 0.0017 0.0044 | 0.007 | 0.000 | 0.001 | 0.000 | 0.002 | 0.001 | 0.002 |
| 32.6 | A | -0.0085 -0.0002 0.0055 | 0.002 | 0.000 | 0.001 | 0.000 | -0.001 | 0.000 | 0.001 |
| 32.7 | A | -0.0002 -0.0015 0.0066 | 0.000 | 0.000 | 0.001 | 0.000 | 0.000 | 0.000 | 0.000 |
| 32.9 | A | 0.0024 0.0049 0.0050 | 0.000 | 0.001 | 0.001 | 0.001 | 0.000 | 0.000 | 0.001 |
| 34.5 | A | -0.0126 0.0122 -0.0045 | 0.004 | 0.004 | 0.001 | -0.001 | 0.002 | -0.004 | 0.003 |
| 34.9 | A | -0.0151 0.0055 0.0011 | 0.006 | 0.001 | 0.000 | 0.000 | 0.000 | -0.002 | 0.002 |
| 35.1 | A | 0.0117 0.0115 -0.0047 | 0.004 | 0.003 | 0.001 | -0.001 | -0.001 | 0.003 | 0.003 |
| 35.8 | A | 0.0001 -0.0028 -0.0031 | 0.000 | 0.000 | 0.000 | 0.000 | 0.000 | 0.000 | 0.000 |
| 36.1 | A | -0.0029 0.0054 0.0075 | 0.000 | 0.001 | 0.001 | 0.001 | -0.001 | 0.000 | 0.001 |
| 36.3 | A | 0.0045 0.0046 0.0111 | 0.000 | 0.001 | 0.003 | 0.001 | 0.001 | 0.001 | 0.001 |
| 37.2 | A | -0.0011 -0.0195 -0.0114 | 0.000 | 0.009 | 0.003 | 0.005 | 0.000 | 0.000 | 0.004 |
| 37.4 | A | 0.0015 -0.0122 -0.0072 | 0.000 | 0.003 | 0.001 | 0.002 | 0.000 | 0.000 | 0.002 |
| 38.1 | A | 0.0055 -0.0081 -0.0036 | 0.001 | 0.001 | 0.000 | 0.001 | 0.000 | -0.001 | 0.001 |
| 39.0 | A | -0.0081 0.0077 0.0033 | 0.001 | 0.001 | 0.000 | 0.001 | -0.001 | -0.001 | 0.001 |
| 39.5 | A | 0.0052 0.0194 -0.0143 | 0.001 | 0.008 | 0.004 | -0.006 | -0.002 | 0.002 | 0.004 |
| 40.1 | A | -0.0092 -0.0010 0.0057 | 0.002 | 0.000 | 0.001 | 0.000 | -0.001 | 0.000 | 0.001 |
| 40.8 | A | 0.0032 0.0002 0.0041 | 0.000 | 0.000 | 0.000 | 0.000 | 0.000 | 0.000 | 0.000 |
| 40.9 | A | 0.0003 0.0077 -0.0003 | 0.000 | 0.001 | 0.000 | 0.000 | 0.000 | 0.000 | 0.000 |
| 41.5 | A | -0.0062 0.0095 0.0100 | 0.001 | 0.002 | 0.002 | 0.002 | -0.001 | -0.001 | 0.001 |
| 41.9 | A | 0.0050 -0.0140 0.0082 | 0.000 | 0.004 | 0.001 | -0.002 | 0.001 | -0.001 | 0.002 |
| 42.3 | A | -0.0024 0.0007 0.0071 | 0.000 | 0.000 | 0.001 | 0.000 | 0.000 | 0.000 | 0.000 |
| 42.9 | A | -0.0055 0.0159 -0.0050 | 0.001 | 0.004 | 0.000 | -0.001 | 0.000 | -0.002 | 0.002 |
| 43.3 | A | 0.0075 -0.0015 0.0054 | 0.001 | 0.000 | 0.000 | 0.000 | 0.001 | 0.000 | 0.000 |
| 43.9 | A | -0.0070 -0.0127 0.0126 | 0.001 | 0.003 | 0.003 | -0.003 | -0.001 | 0.001 | 0.002 |
| 45.0 | A | 0.0047 -0.0096 0.0111 | 0.000 | 0.001 | 0.002 | -0.002 | 0.001 | -0.001 | 0.001 |
| 45.3 | A | -0.0008 -0.0185 0.0105 | 0.000 | 0.005 | 0.002 | -0.003 | 0.000 | 0.000 | 0.002 |
| 45.7 | A | -0.0036 0.0041 -0.0091 | 0.000 | 0.000 | 0.001 | -0.001 | 0.000 | 0.000 | 0.001 |
| 45.9 | A | -0.0011 -0.0078 -0.0105 | 0.000 | 0.001 | 0.002 | 0.001 | 0.000 | 0.000 | 0.001 |
| 46.2 | A | -0.0010 0.0060 -0.0172 | 0.000 | 0.001 | 0.004 | -0.002 | 0.000 | 0.000 | 0.002 |
| 47.1 | A | -0.0034 -0.0029 0.0065 | 0.000 | 0.000 | 0.001 | 0.000 | 0.000 | 0.000 | 0.000 |
| 47.5 | A | 0.0113 0.0067 0.0090 | 0.002 | 0.001 | 0.001 | 0.001 | 0.001 | 0.001 | 0.001 |
| 47.7 | A | 0.0037 -0.0088 0.0021 | 0.000 | 0.001 | 0.000 | 0.000 | 0.000 | 0.000 | 0.000 |
| 48.3 | A | 0.0141 -0.0015 -0.0032 | 0.003 | 0.000 | 0.000 | 0.000 | -0.001 | 0.000 | 0.001 |
| 48.9 | A | -0.0080 -0.0084 -0.0036 | 0.001 | 0.001 | 0.000 | 0.000 | 0.000 | 0.001 | 0.001 |
| 50.6 | A | -0.0069 -0.0013 -0.0106 | 0.001 | 0.000 | 0.001 | 0.000 | 0.001 | 0.000 | 0.001 |
| 50.9 | A | -0.0003 -0.0012 -0.0065 | 0.000 | 0.000 | 0.001 | 0.000 | 0.000 | 0.000 | 0.000 |
| 51.5 | A | 0.0001 -0.0112 -0.0105 | 0.000 | 0.002 | 0.001 | 0.001 | 0.000 | 0.000 | 0.001 |
| 52.1 | A | -0.0135 0.0023 -0.0091 | 0.002 | 0.000 | 0.001 | 0.000 | 0.001 | 0.000 | 0.001 |
| 53.2 | A | -0.0012 -0.0003 0.0072 | 0.000 | 0.000 | 0.001 | 0.000 | 0.000 | 0.000 | 0.000 |
| 53.8 | A | 0.0124 0.0141 0.0093 | 0.002 | 0.002 | 0.001 | 0.001 | 0.001 | 0.002 | 0.002 |
| 54.3 | A | -0.0015 0.0054 0.0016 | 0.000 | 0.000 | 0.000 | 0.000 | 0.000 | 0.000 | 0.000 |
| 54.9 | A | -0.0006 -0.0012 0.0043 | 0.000 | 0.000 | 0.000 | 0.000 | 0.000 | 0.000 | 0.000 |
| 62.8 | A | 0.0023 0.0086 -0.0048 | 0.000 | 0.001 | 0.000 | 0.000 | 0.000 | 0.000 | 0.000 |
| 65.2 | A | 0.0020 -0.0225 -0.0008 | 0.000 | 0.004 | 0.000 | 0.000 | 0.000 | 0.000 | 0.001 |
| 66.4 | A | 0.0123 0.0650 0.0535 | 0.001 | 0.030 | 0.021 | 0.025 | 0.005 | 0.006 | 0.017 |
| 69.0 | A | 0.0023 -0.0181 0.0741 | 0.000 | 0.002 | 0.037 | -0.009 | 0.001 | 0.000 | 0.013 |
| 69.5 | A | 0.0109 0.0410 -0.0239 | 0.001 | 0.011 | 0.004 | -0.006 | -0.002 | 0.003 | 0.005 |
| 70.4 | A | -0.0352 -0.0477 0.0060 | 0.008 | 0.015 | 0.000 | -0.002 | -0.001 | 0.011 | 0.008 |
| 71.4 | A | -0.0169 0.0073 -0.0483 | 0.002 | 0.000 | 0.015 | -0.002 | 0.005 | -0.001 | 0.006 |
| 72.5 | A | -0.0063 0.0296 -0.0119 | 0.000 | 0.005 | 0.001 | -0.002 | 0.000 | -0.001 | 0.002 |
| 73.3 | A | -0.0790 0.0136 -0.0124 | 0.037 | 0.001 | 0.001 | -0.001 | 0.006 | -0.006 | 0.013 |
| 74.4 | A | 0.0062 0.0036 -0.0215 | 0.000 | 0.000 | 0.003 | 0.000 | -0.001 | 0.000 | 0.001 |
| 75.6 | A | -0.0158 0.0418 0.0299 | 0.001 | 0.010 | 0.005 | 0.007 | -0.003 | -0.004 | 0.005 |
| 76.1 | A | 0.0065 0.0326 -0.0030 | 0.000 | 0.006 | 0.000 | -0.001 | 0.000 | 0.001 | 0.002 |
| 76.9 | A | 0.0058 -0.0074 -0.0233 | 0.000 | 0.000 | 0.003 | 0.001 | -0.001 | 0.000 | 0.001 |
| 78.1 | A | -0.0098 -0.0092 -0.0093 | 0.001 | 0.000 | 0.000 | 0.000 | 0.000 | 0.000 | 0.000 |
| 78.9 | A | -0.0031 -0.0188 0.0019 | 0.000 | 0.002 | 0.000 | 0.000 | 0.000 | 0.000 | 0.001 |
| 79.7 | A | 0.0079 -0.0325 0.0068 | 0.000 | 0.005 | 0.000 | -0.001 | 0.000 | -0.001 | 0.002 |
| 80.4 | A | -0.0020 0.0016 0.0067 | 0.000 | 0.000 | 0.000 | 0.000 | 0.000 | 0.000 | 0.000 |
| 80.6 | A | -0.0120 0.0037 0.0103 | 0.001 | 0.000 | 0.001 | 0.000 | -0.001 | 0.000 | 0.000 |
| 81.1 | A | -0.0058 -0.0076 0.0289 | 0.000 | 0.000 | 0.004 | -0.001 | -0.001 | 0.000 | 0.001 |
| 81.8 | A | -0.0028 0.0126 -0.0034 | 0.000 | 0.001 | 0.000 | 0.000 | 0.000 | 0.000 | 0.000 |
| 84.0 | A | 0.0294 -0.0738 -0.0113 | 0.004 | 0.025 | 0.001 | 0.004 | -0.002 | -0.010 | 0.010 |
| 84.7 | A | 0.0504 0.0160 -0.0306 | 0.011 | 0.001 | 0.004 | -0.002 | -0.007 | 0.004 | 0.006 |
| 85.1 | A | -0.0324 -0.0945 0.0930 | 0.005 | 0.039 | 0.038 | -0.039 | -0.013 | 0.013 | 0.027 |
| 85.5 | A | -0.0747 0.0429 0.0761 | 0.024 | 0.008 | 0.025 | 0.014 | -0.025 | -0.014 | 0.019 |
| 85.7 | A | 0.0846 0.0148 0.0653 | 0.031 | 0.001 | 0.018 | 0.004 | 0.024 | 0.005 | 0.017 |
| 86.1 | A | -0.0001 0.0058 0.0654 | 0.000 | 0.000 | 0.018 | 0.002 | 0.000 | 0.000 | 0.006 |
| 86.2 | A | -0.0366 0.0561 -0.0136 | 0.006 | 0.013 | 0.001 | -0.003 | 0.002 | -0.009 | 0.007 |
| 87.3 | A | 0.0158 -0.0200 -0.0232 | 0.001 | 0.002 | 0.002 | 0.002 | -0.002 | -0.001 | 0.002 |
| 87.4 | A | 0.0174 0.0157 0.0059 | 0.001 | 0.001 | 0.000 | 0.000 | 0.000 | 0.001 | 0.001 |
| 87.6 | A | 0.0026 -0.0389 0.0066 | 0.000 | 0.006 | 0.000 | -0.001 | 0.000 | 0.000 | 0.002 |
| 88.1 | A | -0.0210 -0.0039 0.0125 | 0.002 | 0.000 | 0.001 | 0.000 | -0.001 | 0.000 | 0.001 |
| 88.2 | A | 0.0036 -0.0094 0.0053 | 0.000 | 0.000 | 0.000 | 0.000 | 0.000 | 0.000 | 0.000 |
| 88.4 | A | -0.0082 -0.0270 0.0091 | 0.000 | 0.003 | 0.000 | -0.001 | 0.000 | 0.001 | 0.001 |
| 88.7 | A | -0.0125 0.0092 -0.0048 | 0.001 | 0.000 | 0.000 | 0.000 | 0.000 | 0.000 | 0.000 |
| 88.9 | A | 0.0132 -0.0005 0.0023 | 0.001 | 0.000 | 0.000 | 0.000 | 0.000 | 0.000 | 0.000 |
| 89.2 | A | -0.0126 0.0002 -0.0120 | 0.001 | 0.000 | 0.001 | 0.000 | 0.001 | 0.000 | 0.000 |
| 89.4 | A | 0.0112 0.0141 -0.0201 | 0.000 | 0.001 | 0.002 | -0.001 | -0.001 | 0.001 | 0.001 |
| 89.6 | A | 0.0368 0.0020 0.0171 | 0.005 | 0.000 | 0.001 | 0.000 | 0.002 | 0.000 | 0.002 |
| 89.9 | A | 0.0052 0.0042 -0.0061 | 0.000 | 0.000 | 0.000 | 0.000 | 0.000 | 0.000 | 0.000 |
| 90.1 | A | 0.0093 -0.0148 0.0042 | 0.000 | 0.001 | 0.000 | 0.000 | 0.000 | -0.001 | 0.000 |
| 90.8 | A | -0.0111 0.0023 -0.0139 | 0.000 | 0.000 | 0.001 | 0.000 | 0.001 | 0.000 | 0.000 |
| 91.2 | A | 0.0334 0.0158 0.0163 | 0.004 | 0.001 | 0.001 | 0.001 | 0.002 | 0.002 | 0.002 |
| 91.9 | A | 0.0005 0.0085 0.0176 | 0.000 | 0.000 | 0.001 | 0.001 | 0.000 | 0.000 | 0.000 |
| 92.1 | A | -0.0182 -0.0131 -0.0006 | 0.001 | 0.001 | 0.000 | 0.000 | 0.000 | 0.001 | 0.001 |
| 92.9 | A | 0.0295 0.0054 -0.0129 | 0.003 | 0.000 | 0.001 | 0.000 | -0.001 | 0.001 | 0.001 |
| 186.6 | A | -0.0086 -0.0148 0.0207 | 0.000 | 0.000 | 0.000 | 0.000 | 0.000 | 0.000 | 0.000 |
| 212.0 | A | -0.0027 0.0047 -0.0026 | 0.000 | 0.000 | 0.000 | 0.000 | 0.000 | 0.000 | 0.000 |
| 212.9 | A | 0.0159 -0.0069 0.0182 | 0.000 | 0.000 | 0.000 | 0.000 | 0.000 | 0.000 | 0.000 |
| 220.4 | A | -0.0997 -0.2213 -0.1205 | 0.006 | 0.032 | 0.009 | 0.017 | 0.008 | 0.014 | 0.016 |
| 221.5 | A | 0.0942 -0.1289 0.2113 | 0.006 | 0.011 | 0.029 | -0.018 | 0.013 | -0.008 | 0.015 |
| 222.9 | A | 0.2186 -0.0105 -0.0998 | 0.031 | 0.000 | 0.006 | 0.001 | -0.014 | -0.001 | 0.012 |
| 230.9 | A | -0.0013 0.0074 -0.0074 | 0.000 | 0.000 | 0.000 | 0.000 | 0.000 | 0.000 | 0.000 |
| 230.9 | A | 0.0002 -0.0016 0.0019 | 0.000 | 0.000 | 0.000 | 0.000 | 0.000 | 0.000 | 0.000 |
| 231.0 | A | -0.0030 0.0004 0.0017 | 0.000 | 0.000 | 0.000 | 0.000 | 0.000 | 0.000 | 0.000 |
| 231.2 | A | 0.0009 -0.0021 0.0018 | 0.000 | 0.000 | 0.000 | 0.000 | 0.000 | 0.000 | 0.000 |
| 231.4 | A | 0.0044 -0.0065 0.0045 | 0.000 | 0.000 | 0.000 | 0.000 | 0.000 | 0.000 | 0.000 |
| 231.5 | A | 0.0045 -0.0022 0.0021 | 0.000 | 0.000 | 0.000 | 0.000 | 0.000 | 0.000 | 0.000 |
| 266.5 | A | -0.2347 0.0182 0.3872 | 0.025 | 0.000 | 0.067 | 0.003 | -0.041 | -0.002 | 0.031 |
| 267.9 | A | 0.1483 -0.3476 0.0746 | 0.010 | 0.053 | 0.002 | -0.011 | 0.005 | -0.023 | 0.022 |
| 268.6 | A | -0.0634 0.1192 -0.1490 | 0.002 | 0.006 | 0.010 | -0.008 | 0.004 | -0.003 | 0.006 |
| 269.9 | A | -0.0129 0.2504 0.0774 | 0.000 | 0.027 | 0.003 | 0.008 | 0.000 | -0.001 | 0.010 |
| 271.8 | A | 0.2967 0.1143 0.0815 | 0.038 | 0.006 | 0.003 | 0.004 | 0.010 | 0.015 | 0.015 |
| 273.2 | A | 0.2009 0.0742 0.0891 | 0.017 | 0.002 | 0.003 | 0.003 | 0.008 | 0.006 | 0.008 |
| 378.1 | A | -0.1010 0.1969 -0.8786 | 0.002 | 0.009 | 0.172 | -0.038 | 0.020 | -0.004 | 0.061 |
| 378.6 | A | 0.1228 0.3295 -0.3923 | 0.003 | 0.024 | 0.034 | -0.029 | -0.011 | 0.009 | 0.021 |
| 378.7 | A | 0.0546 -0.3353 0.1254 | 0.001 | 0.025 | 0.003 | -0.009 | 0.002 | -0.004 | 0.010 |
| 379.3 | A | -0.0128 0.5149 0.2582 | 0.000 | 0.059 | 0.015 | 0.029 | -0.001 | -0.001 | 0.024 |
| 380.2 | A | -0.8241 -0.2770 -0.1504 | 0.149 | 0.017 | 0.005 | 0.009 | 0.027 | 0.050 | 0.057 |
| 381.2 | A | -0.3088 0.0585 0.1042 | 0.021 | 0.001 | 0.002 | 0.001 | -0.007 | -0.004 | 0.008 |
| 383.1 | A | -0.5572 0.5438 0.1462 | 0.067 | 0.064 | 0.005 | 0.017 | -0.018 | -0.066 | 0.045 |
| 384.8 | A | -0.0247 -0.0222 0.0274 | 0.000 | 0.000 | 0.000 | 0.000 | 0.000 | 0.000 | 0.000 |
| 385.5 | A | -0.2381 -0.1530 0.1612 | 0.012 | 0.005 | 0.006 | -0.005 | -0.008 | 0.008 | 0.008 |
| 386.0 | A | -0.0858 -0.2723 -0.0317 | 0.002 | 0.016 | 0.000 | 0.002 | 0.001 | 0.005 | 0.006 |
| 386.8 | A | -0.0857 -0.1404 0.1158 | 0.002 | 0.004 | 0.003 | -0.003 | -0.002 | 0.003 | 0.003 |
| 387.8 | A | 0.0798 0.2301 0.0190 | 0.001 | 0.011 | 0.000 | 0.001 | 0.000 | 0.004 | 0.004 |
| 388.9 | A | -0.0928 0.1742 0.0674 | 0.002 | 0.006 | 0.001 | 0.002 | -0.001 | -0.003 | 0.003 |
| 390.7 | A | -0.0335 -0.1013 -0.1859 | 0.000 | 0.002 | 0.007 | 0.004 | 0.001 | 0.001 | 0.003 |
| 392.3 | A | 0.0186 0.0159 -0.0316 | 0.000 | 0.000 | 0.000 | 0.000 | 0.000 | 0.000 | 0.000 |
| 392.8 | A | 0.0648 0.1276 0.1135 | 0.001 | 0.003 | 0.003 | 0.003 | 0.002 | 0.002 | 0.002 |
| 393.4 | A | 0.1641 0.1488 0.0533 | 0.006 | 0.005 | 0.001 | 0.002 | 0.002 | 0.005 | 0.004 |
| 394.3 | A | -0.0463 0.0512 -0.0371 | 0.000 | 0.001 | 0.000 | 0.000 | 0.000 | 0.000 | 0.000 |

With ε∞, the static permittivity is:

```
 4.169   0.005  -0.006
 0.005   4.125  -0.083
-0.006  -0.083   4.155
```

Its principal values are 4.06, 4.17 and 4.22, with a mean of 4.15, of which the lattice gives 16%. It is the value at fixed cell shape, harmonic and at 0 K.

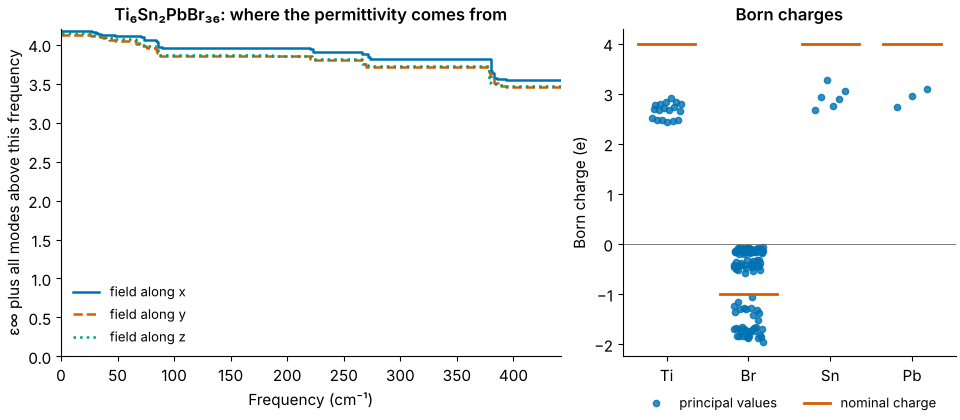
Left: the diagonal entries of the permittivity of ordering F1-18 (P1), as ε∞ plus what each real polar mode adds, summed from the highest mode down, so that they reach the static values at zero frequency. Right: the three principal values of the Born charge of each site, by element.

#### Longitudinal modes

A long longitudinal wave of polarisation carries its own field, which stiffens it. For a wave along the unit vector q, the dynamical matrix gains 4π(e²/4πε₀) (q·p)(q·p)′/(V q·ε∞·q) between any two polar modes. The table has the polar modes' frequencies in cm⁻¹, in order, without that field and for waves along each axis. A row needn't be one mode throughout, since the field mixes them.

| No field | q along x | q along y | q along z |
| --- | --- | --- | --- |
| 26.0 | 26.0 | 26.0 | 26.0 |
| 26.4 | 26.4 | 26.4 | 26.4 |
| 27.5 | 27.5 | 27.5 | 27.5 |
| 28.1 | 28.1 | 28.1 | 28.1 |
| 28.4 | 28.4 | 28.4 | 28.5 |
| 29.3 | 29.3 | 29.3 | 29.3 |
| 30.1 | 30.1 | 30.1 | 30.1 |
| 31.1 | 31.2 | 31.1 | 31.1 |
| 31.7 | 31.7 | 31.7 | 31.7 |
| 31.9 | 32.0 | 31.9 | 31.9 |
| 32.6 | 32.6 | 32.6 | 32.6 |
| 32.7 | 32.7 | 32.7 | 32.7 |
| 32.9 | 32.9 | 32.9 | 32.9 |
| 34.5 | 34.5 | 34.5 | 34.5 |
| 34.9 | 34.9 | 34.9 | 34.9 |
| 35.1 | 35.2 | 35.2 | 35.1 |
| 35.8 | 35.8 | 35.8 | 35.8 |
| 36.1 | 36.1 | 36.1 | 36.1 |
| 36.3 | 36.3 | 36.3 | 36.3 |
| 37.2 | 37.2 | 37.3 | 37.2 |
| 37.4 | 37.4 | 37.5 | 37.4 |
| 38.1 | 38.1 | 38.1 | 38.1 |
| 39.0 | 39.0 | 39.0 | 39.0 |
| 39.5 | 39.5 | 39.5 | 39.5 |
| 40.1 | 40.1 | 40.1 | 40.1 |
| 40.8 | 40.8 | 40.8 | 40.8 |
| 40.9 | 40.9 | 40.9 | 40.9 |
| 41.5 | 41.5 | 41.6 | 41.6 |
| 41.9 | 41.9 | 41.9 | 41.9 |
| 42.3 | 42.3 | 42.3 | 42.3 |
| 42.9 | 42.9 | 42.9 | 42.9 |
| 43.3 | 43.3 | 43.3 | 43.3 |
| 43.9 | 43.9 | 43.9 | 43.9 |
| 45.0 | 45.0 | 45.0 | 45.0 |
| 45.3 | 45.3 | 45.3 | 45.3 |
| 45.7 | 45.7 | 45.7 | 45.7 |
| 45.9 | 45.9 | 45.9 | 45.9 |
| 46.2 | 46.2 | 46.2 | 46.3 |
| 47.1 | 47.1 | 47.1 | 47.1 |
| 47.5 | 47.5 | 47.5 | 47.5 |
| 47.7 | 47.8 | 47.8 | 47.7 |
| 48.3 | 48.3 | 48.3 | 48.3 |
| 48.9 | 49.0 | 49.0 | 48.9 |
| 50.6 | 50.6 | 50.6 | 50.6 |
| 50.9 | 50.9 | 50.9 | 50.9 |
| 51.5 | 51.5 | 51.5 | 51.5 |
| 52.1 | 52.1 | 52.1 | 52.1 |
| 53.2 | 53.2 | 53.2 | 53.2 |
| 53.8 | 53.8 | 53.8 | 53.8 |
| 54.3 | 54.3 | 54.3 | 54.3 |
| 54.9 | 54.9 | 54.9 | 54.9 |
| 62.8 | 62.8 | 62.8 | 62.8 |
| 65.2 | 65.2 | 65.2 | 65.2 |
| 66.4 | 66.4 | 66.6 | 66.5 |
| 69.0 | 69.0 | 69.0 | 69.2 |
| 69.5 | 69.5 | 69.6 | 69.6 |
| 70.4 | 70.4 | 70.5 | 70.4 |
| 71.4 | 71.4 | 71.4 | 71.5 |
| 72.5 | 72.5 | 72.6 | 72.5 |
| 73.3 | 73.6 | 73.3 | 73.3 |
| 74.4 | 74.4 | 74.4 | 74.4 |
| 75.6 | 75.6 | 75.7 | 75.6 |
| 76.1 | 76.1 | 76.2 | 76.1 |
| 76.9 | 76.9 | 76.9 | 76.9 |
| 78.1 | 78.1 | 78.1 | 78.1 |
| 78.9 | 78.9 | 79.0 | 78.9 |
| 79.7 | 79.7 | 79.8 | 79.7 |
| 80.4 | 80.4 | 80.4 | 80.4 |
| 80.6 | 80.6 | 80.6 | 80.6 |
| 81.1 | 81.1 | 81.1 | 81.2 |
| 81.8 | 81.8 | 81.8 | 81.8 |
| 84.0 | 84.0 | 84.2 | 84.0 |
| 84.7 | 84.8 | 84.7 | 84.7 |
| 85.1 | 85.1 | 85.4 | 85.3 |
| 85.5 | 85.6 | 85.7 | 85.6 |
| 85.7 | 86.1 | 85.8 | 85.9 |
| 86.1 | 86.1 | 86.1 | 86.2 |
| 86.2 | 86.5 | 86.5 | 86.7 |
| 87.3 | 87.3 | 87.3 | 87.3 |
| 87.4 | 87.4 | 87.4 | 87.4 |
| 87.6 | 87.6 | 87.7 | 87.6 |
| 88.1 | 88.1 | 88.1 | 88.1 |
| 88.2 | 88.2 | 88.2 | 88.2 |
| 88.4 | 88.4 | 88.5 | 88.4 |
| 88.7 | 88.7 | 88.7 | 88.7 |
| 88.9 | 88.9 | 88.9 | 88.9 |
| 89.2 | 89.2 | 89.2 | 89.2 |
| 89.4 | 89.4 | 89.4 | 89.4 |
| 89.6 | 89.7 | 89.6 | 89.6 |
| 89.9 | 89.9 | 89.9 | 89.9 |
| 90.1 | 90.2 | 90.2 | 90.1 |
| 90.8 | 90.8 | 90.8 | 90.8 |
| 91.2 | 91.3 | 91.2 | 91.2 |
| 91.9 | 91.9 | 91.9 | 91.9 |
| 92.1 | 92.1 | 92.1 | 92.1 |
| 92.9 | 93.0 | 92.9 | 93.0 |
| 186.6 | 186.6 | 186.6 | 186.6 |
| 212.0 | 212.0 | 212.0 | 212.0 |
| 212.9 | 213.0 | 212.9 | 213.0 |
| 220.4 | 220.5 | 221.0 | 220.5 |
| 221.5 | 221.6 | 222.1 | 222.2 |
| 222.9 | 223.8 | 222.9 | 223.3 |
| 230.9 | 230.9 | 230.9 | 230.9 |
| 230.9 | 230.9 | 230.9 | 230.9 |
| 231.0 | 231.0 | 231.0 | 231.0 |
| 231.2 | 231.2 | 231.2 | 231.2 |
| 231.4 | 231.4 | 231.4 | 231.4 |
| 231.5 | 231.5 | 231.5 | 231.5 |
| 266.5 | 267.0 | 266.5 | 267.7 |
| 267.9 | 268.2 | 268.5 | 268.1 |
| 268.6 | 268.7 | 269.0 | 269.4 |
| 269.9 | 269.9 | 271.2 | 270.2 |
| 271.8 | 272.6 | 272.5 | 272.0 |
| 273.2 | 274.7 | 273.5 | 273.5 |
| 378.1 | 378.1 | 378.2 | 378.5 |
| 378.6 | 378.6 | 378.6 | 378.7 |
| 378.7 | 378.7 | 378.9 | 379.2 |
| 379.3 | 379.3 | 380.0 | 380.1 |
| 380.2 | 381.0 | 381.1 | 381.1 |
| 381.2 | 382.2 | 381.4 | 383.0 |
| 383.1 | 384.8 | 384.8 | 384.8 |
| 384.8 | 385.2 | 385.0 | 385.1 |
| 385.5 | 385.9 | 385.6 | 385.9 |
| 386.0 | 386.7 | 386.6 | 386.6 |
| 386.8 | 387.7 | 387.4 | 387.8 |
| 387.8 | 388.8 | 388.6 | 388.6 |
| 388.9 | 390.7 | 390.5 | 389.5 |
| 390.7 | 392.2 | 392.2 | 392.2 |
| 392.3 | 392.4 | 392.3 | 392.4 |
| 392.8 | 392.9 | 393.1 | 393.3 |
| 393.4 | 394.3 | 394.3 | 394.2 |
| 394.3 | 397.4 | 397.7 | 395.5 |

The Lyddane–Sachs–Teller relation checks the bookkeeping: the product of the squared frequencies with the field, over that without it, has to equal ε(0)/ε∞ along q. Along x the product is 1.175, and 4.169/3.549 = 1.175. Along y the product is 1.192, and 4.125/3.459 = 1.192. Along z the product is 1.197, and 4.155/3.470 = 1.197.

Over all directions the highest polar vibration reaches 398 cm⁻¹, against 394 without the field.

#### Error bars

The mean of ε∞ is 3.49 ± 0.01. Worked out again, it changes by 0.002 with ε∞ raised by the program's estimate of its error.

The mean static permittivity is 4.15 ± 0.01. Worked out again, it changes by 0.001 with every frequency raised by 0.07%, as the tests moved the first frozen mode, with its noise added in quadrature; by 0.002 with the Born charges raised by the program's estimate of their error; by 0.002 with ε∞ raised by the program's estimate of its error. In quadrature those give 0.003.

The error bars are numerical, and rounded up. They leave out the functional's own error, which is usually the larger, and all effects of temperature.

Weighted over these orderings, which stand for 89% of the polymorph, the mean of ε∞ is 3.50 ± 0.01, with a spread among them of 0.00, and that of the static permittivity is 4.1 ± 0.1, with a spread among them of 0.0.

```
Our DFT code, r²SCAN, ε∞ and the Born charges: 45 atoms (P1 at rest), 3×2×2 k-points, 500 eV, 7 s on one NVIDIA H100 GPU
Our DFT code, r²SCAN, ε∞ and the Born charges: 45 atoms (I222 at rest), 3×2×2 k-points, 500 eV, 4.7 min on one NVIDIA H100 GPU
Our DFT code, r²SCAN, ε∞ and the Born charges: 45 atoms (P1 at rest), 3×2×2 k-points, 500 eV, 7 s on one NVIDIA H100 GPU
```

### Limits

The static value is harmonic, at 0 K and fixed cell shape, and leaves out any conduction by ions or electrons. The gap in r²SCAN is 1.96 eV. Such functionals usually make gaps too narrow, which makes ε∞ too high.

## Piezoelectricity, polarisation and second harmonics: polymorph F1 of Ti6Sn2PbBr36

Polymorph F1 of Ti6Sn2PbBr36 has several orderings, and each that is calculated stands for those nearest to it. At 300 K, ordering F1-10 (P1) stands for 51%, ordering F1-1 (I222) stands for 25% and ordering F1-18 (P1) stands for 13% of the polymorph. Orderings that stand for the other 11% weren't taken further.

### Ordering F1-10 (P1)

#### Strained cells

The point group 1 has no inversion centre, so a strain can polarise the crystal. The relaxed cell was strained in each of the six ways, in both senses, with the atoms held at their fractional places. Each cell gave its polarisation as a Berry phase, its stress and its forces, in r²SCAN+rVV10 in our DFT code, on a mesh of 4×3×3 k-points. Shears are engineering strains, and a positive stress is a tension. The phases are along the cell's three vectors, in cycles, and only their changes mean anything. For each cell our DFT code printed the axis, the mesh, and the electronic, ionic and total phases, and returned the stress in GPa, as xx, yy, zz, yz, xz and xy, and the forces in eV/Å:

```
strain xx +1%
b1 4×3×3 -0.37503048 196.37557405 196.00054357
b2 4×3×3 -0.95381919 182.95383669 182.00001750
b3 4×3×3 -0.28006063 196.27962538 195.99956474
stress 0.4705 0.3454 0.3449 -0.0032 -0.0003 0.0011
Ti1 0.00145 0.00525 -0.00688
Ti2 0.00065 -0.00167 -0.00130
Ti3 -0.00097 0.00524 -0.00056
Ti4 -0.00006 -0.00033 0.00006
Ti5 0.00159 -0.00351 0.00661
Ti6 0.00015 0.00476 -0.00641
Br1 -0.06439 0.07899 -0.00249
Br2 0.07138 -0.00164 -0.07946
Br3 -0.07699 -0.00361 -0.08897
Br4 0.07971 0.00143 0.08849
Br5 -0.07413 0.08667 0.00217
Br6 0.07859 0.00071 0.08850
Br7 -0.07382 -0.08679 -0.00143
Br8 0.05155 0.06271 0.00167
Br9 -0.07505 0.00172 0.08768
Br10 0.07667 -0.08544 -0.00244
Br11 -0.07766 -0.08871 0.00075
Br12 0.06112 0.00184 0.07357
Br13 -0.08088 0.08679 -0.00032
Br14 0.06594 0.00223 -0.07886
Br15 -0.04962 -0.00284 -0.06046
Br16 0.07220 -0.00281 -0.08520
Br17 -0.07333 0.08753 0.00190
Br18 0.07690 -0.00387 -0.08939
Br19 -0.06187 -0.07650 -0.00270
Br20 0.07666 0.08915 0.00230
Br21 -0.04997 0.00339 0.06075
Br22 0.07612 -0.08902 -0.00212
Br23 -0.08077 -0.08908 0.00087
Br24 0.06318 0.00369 0.07691
Br25 -0.07031 0.07921 -0.00147
Br26 0.07936 -0.00019 -0.08766
Br27 -0.07562 -0.00285 -0.08634
Br28 0.07549 -0.00162 0.08820
Br29 -0.07381 0.08606 0.00197
Br30 0.07179 -0.00172 -0.08610
Br31 -0.06499 -0.07592 -0.00175
Br32 0.07660 0.08792 0.00160
Br33 -0.07804 0.00419 0.08857
Br34 0.04804 -0.06234 -0.00273
Br35 -0.07585 -0.08901 0.00052
Br36 0.07347 0.00312 0.08506
Sn1 0.00042 -0.00733 0.00955
Sn2 -0.00083 -0.00625 0.00659
Pb1 -0.00007 0.00038 0.00078

strain xx -1%
b1 4×3×3 -0.37508336 196.37557405 196.00049069
b2 4×3×3 -0.95359095 182.95383669 182.00024574
b3 4×3×3 -0.28017559 196.27962538 195.99944979
stress -0.4720 -0.3543 -0.3548 0.0029 0.0010 0.0019
Ti1 0.00027 -0.00603 0.00602
Ti2 0.00063 -0.00370 0.00123
Ti3 0.00122 -0.00196 0.00411
Ti4 -0.00177 -0.00058 -0.00019
Ti5 0.00211 0.01140 -0.00822
Ti6 -0.00072 -0.00651 0.00551
Br1 0.06759 -0.08422 0.00112
Br2 -0.07338 0.00107 0.08290
Br3 0.07550 0.00387 0.08843
Br4 -0.07619 -0.00122 -0.08744
Br5 0.07233 -0.08764 -0.00096
Br6 -0.07580 -0.00046 -0.08755
Br7 0.06986 0.08162 0.00176
Br8 -0.05320 -0.06687 -0.00377
Br9 0.07404 -0.00175 -0.08710
Br10 -0.07645 0.08838 0.00166
Br11 0.07570 0.08786 0.00019
Br12 -0.06358 -0.00167 -0.07910
Br13 0.07922 -0.08805 0.00062
Br14 -0.06808 -0.00134 0.08308
Br15 0.05230 0.00292 0.06697
Br16 -0.07176 0.00287 0.08560
Br17 0.07124 -0.08600 -0.00146
Br18 -0.07416 0.00310 0.08664
Br19 0.06414 0.08136 0.00249
Br20 -0.07326 -0.08588 -0.00248
Br21 0.05095 -0.00472 -0.06476
Br22 -0.07443 0.08678 0.00277
Br23 0.07831 0.08696 -0.00062
Br24 -0.06506 -0.00246 -0.08228
Br25 0.07094 -0.08274 0.00037
Br26 -0.07822 -0.00088 0.08812
Br27 0.07407 0.00252 0.08631
Br28 -0.07410 0.00148 -0.08837
Br29 0.07150 -0.08474 -0.00260
Br30 -0.07022 0.00181 0.08563
Br31 0.06542 0.08169 0.00099
Br32 -0.07328 -0.08596 -0.00202
Br33 0.07542 -0.00329 -0.08754
Br34 -0.05022 0.06599 0.00281
Br35 0.07203 0.08686 -0.00150
Br36 -0.07229 -0.00326 -0.08504
Sn1 0.00028 0.00667 -0.00676
Sn2 -0.00070 0.00527 -0.00399
Pb1 0.00181 0.00143 -0.00158

strain yy +1%
b1 4×3×3 -0.38271556 196.37557405 195.99285849
b2 4×3×3 -0.95347447 182.95383669 182.00036221
b3 4×3×3 -0.27988410 196.27962538 195.99974128
stress 0.3410 0.7168 0.0720 -0.0035 0.0009 0.0023
Ti1 0.19877 -0.00669 -0.00823
Ti2 -0.20413 -0.00228 0.00002
Ti3 0.19506 -0.00701 -0.00309
Ti4 -0.20413 -0.00216 0.00131
Ti5 0.19845 0.01422 0.00677
Ti6 0.19751 -0.00682 -0.00606
Br1 -0.09415 0.15676 -0.00352
Br2 0.01016 0.00304 -0.00456
Br3 -0.01017 0.00296 -0.01783
Br4 0.01271 -0.00302 0.02018
Br5 -0.11160 0.17853 0.00084
Br6 0.01404 -0.00015 0.02118
Br7 -0.11343 -0.18283 0.00053
Br8 0.08143 0.13334 0.00059
Br9 -0.00924 -0.00079 0.01833
Br10 0.11345 -0.17312 0.00092
Br11 -0.10887 -0.17154 0.00058
Br12 0.00621 0.00012 0.00003
Br13 -0.10866 0.16698 -0.00173
Br14 0.01019 0.00462 -0.00623
Br15 -0.00242 0.00352 0.00606
Br16 0.00850 -0.00100 -0.01658
Br17 -0.11308 0.17873 0.00012
Br18 0.01124 -0.00076 -0.01999
Br19 -0.10167 -0.16986 -0.00143
Br20 0.11358 0.17516 -0.00016
Br21 -0.00335 -0.00408 -0.00425
Br22 0.11311 -0.17387 0.00083
Br23 -0.10973 -0.17180 0.00232
Br24 0.00830 0.00099 0.00065
Br25 -0.09685 0.15565 -0.00095
Br26 0.01382 -0.00074 -0.02125
Br27 -0.00942 0.00199 -0.01801
Br28 0.01228 -0.00263 0.02083
Br29 -0.11254 0.17777 -0.00056
Br30 0.00925 -0.00107 -0.01687
Br31 -0.10003 -0.16826 -0.00232
Br32 0.11240 0.17548 0.00019
Br33 -0.00988 -0.00060 0.01641
Br34 0.08206 -0.13328 -0.00003
Br35 -0.10798 -0.16858 0.00045
Br36 0.00929 0.00115 0.01682
Sn1 0.18437 0.01198 0.00912
Sn2 0.18144 0.00862 0.00799
Pb1 -0.16632 0.00133 0.00060

strain yy -1%
b1 4×3×3 -0.36738699 196.37557405 196.00818706
b2 4×3×3 -0.95393313 182.95383669 181.99990356
b3 4×3×3 -0.28035042 196.27962538 195.99927495
stress -0.3589 -0.7564 -0.0623 0.0034 -0.0004 0.0005
Ti1 -0.21377 0.00715 0.00735
Ti2 0.22198 -0.00296 -0.00028
Ti3 -0.21143 0.01148 0.00700
Ti4 0.21887 0.00144 -0.00157
Ti5 -0.21142 -0.00813 -0.00826
Ti6 -0.21471 0.00622 0.00530
Br1 0.10475 -0.16838 0.00246
Br2 -0.01125 -0.00419 0.00476
Br3 0.00762 -0.00346 0.01415
Br4 -0.00809 0.00376 -0.01607
Br5 0.11758 -0.18704 0.00035
Br6 -0.01026 0.00027 -0.01705
Br7 0.11750 0.18563 -0.00029
Br8 -0.08977 -0.14351 -0.00235
Br9 0.00724 0.00097 -0.01475
Br10 -0.12074 0.18273 -0.00218
Br11 0.11410 0.17704 0.00013
Br12 -0.00812 0.00019 -0.00252
Br13 0.11393 -0.17424 0.00247
Br14 -0.01164 -0.00412 0.00751
Br15 0.00460 -0.00414 -0.00212
Br16 -0.00717 0.00085 0.01394
Br17 0.11888 -0.18447 0.00037
Br18 -0.00734 -0.00030 0.01398
Br19 0.11223 0.18295 0.00116
Br20 -0.11775 -0.17859 0.00029
Br21 0.00401 0.00359 0.00268
Br22 -0.11899 0.17814 -0.00053
Br23 0.11425 0.17594 -0.00246
Br24 -0.00954 0.00045 -0.00271
Br25 0.10440 -0.16519 0.00007
Br26 -0.01158 -0.00004 0.01864
Br27 0.00688 -0.00290 0.01521
Br28 -0.00997 0.00265 -0.01791
Br29 0.11812 -0.18383 0.00002
Br30 -0.00687 0.00110 0.01323
Br31 0.10841 0.18224 0.00168
Br32 -0.11661 -0.18043 -0.00037
Br33 0.00615 0.00195 -0.01211
Br34 -0.09127 0.14283 -0.00034
Br35 0.11158 0.17259 -0.00158
Br36 -0.00718 -0.00107 -0.01380
Sn1 -0.20036 -0.01468 -0.00639
Sn2 -0.19982 -0.01097 -0.00576
Pb1 0.18257 0.00044 -0.00135

strain zz +1%
b1 4×3×3 -0.36741634 196.37557405 196.00815771
b2 4×3×3 -0.95394377 182.95383669 181.99989292
b3 4×3×3 -0.28029520 196.27962538 195.99933018
stress 0.3411 0.0725 0.7165 0.0018 0.0008 0.0023
Ti1 -0.19544 0.00611 0.01025
Ti2 0.20542 -0.00359 0.00059
Ti3 -0.19559 0.00882 0.00600
Ti4 0.20193 0.00039 0.00133
Ti5 -0.19372 -0.00427 -0.01281
Ti6 -0.19900 0.00434 0.00501
Br1 -0.00994 0.00524 -0.00474
Br2 0.09684 0.00033 -0.15728
Br3 -0.11183 -0.00262 -0.17416
Br4 0.11038 0.00025 0.17263
Br5 -0.00975 0.01751 0.00100
Br6 0.10819 0.00146 0.16779
Br7 -0.01035 -0.01892 -0.00038
Br8 0.00336 -0.00485 -0.00436
Br9 -0.11286 0.00019 0.17274
Br10 0.00852 -0.01583 0.00087
Br11 -0.01196 -0.01936 0.00091
Br12 0.09999 0.00111 0.16867
Br13 -0.01402 0.02138 -0.00361
Br14 0.09497 0.00239 -0.15712
Br15 -0.07978 -0.00231 -0.13152
Br16 0.11284 -0.00158 -0.18078
Br17 -0.00980 0.01762 0.00115
Br18 0.11192 -0.00293 -0.17648
Br19 -0.00701 0.00008 -0.00062
Br20 0.01051 0.01825 -0.00279
Br21 -0.08252 -0.00023 0.13398
Br22 0.00984 -0.01868 0.00302
Br23 -0.01306 -0.02093 0.00317
Br24 0.09917 0.00477 0.16841
Br25 -0.01137 0.00518 -0.00026
Br26 0.10739 -0.00170 -0.16569
Br27 -0.11307 -0.00132 -0.17423
Br28 0.10769 -0.00063 0.16992
Br29 -0.00992 0.01774 -0.00007
Br30 0.11182 -0.00036 -0.17801
Br31 -0.00853 -0.00102 -0.00062
Br32 0.01041 0.01940 -0.00326
Br33 -0.11426 0.00162 0.17463
Br34 0.00318 0.00439 0.00137
Br35 -0.01447 -0.02358 0.00330
Br36 0.11318 0.00253 0.18088
Sn1 -0.18483 -0.00660 -0.00983
Sn2 -0.18276 -0.00964 -0.00800
Pb1 0.16827 -0.00017 -0.00100

strain zz -1%
b1 4×3×3 -0.38270974 196.37557405 195.99286431
b2 4×3×3 -0.95346500 182.95383669 182.00037169
b3 4×3×3 -0.27994382 196.27962538 195.99968155
stress -0.3589 -0.0617 -0.7572 -0.0026 -0.0003 0.0006
Ti1 0.21370 -0.00704 -0.01279
Ti2 -0.22072 -0.00156 -0.00086
Ti3 0.21234 -0.00592 -0.00305
Ti4 -0.22012 -0.00143 -0.00167
Ti5 0.21387 0.01228 0.01309
Ti6 0.21527 -0.00605 -0.00711
Br1 0.01256 -0.00736 0.00375
Br2 -0.10569 -0.00137 0.16679
Br3 0.11775 0.00274 0.18029
Br4 -0.11397 0.00029 -0.17796
Br5 0.00688 -0.01529 0.00033
Br6 -0.11245 -0.00107 -0.17284
Br7 0.00547 0.01075 0.00060
Br8 -0.00447 0.00329 0.00300
Br9 0.11951 0.00000 -0.17865
Br10 -0.00715 0.01578 -0.00197
Br11 0.00889 0.01524 0.00022
Br12 -0.11077 -0.00097 -0.18269
Br13 0.01128 -0.01978 0.00435
Br14 -0.10445 -0.00170 0.16772
Br15 0.08922 0.00219 0.14418
Br16 -0.12042 0.00169 0.18893
Br17 0.00687 -0.01288 -0.00060
Br18 -0.11671 0.00227 0.18068
Br19 0.00881 0.00147 0.00017
Br20 -0.00617 -0.01192 0.00322
Br21 0.09044 -0.00053 -0.14405
Br22 -0.00723 0.01337 -0.00300
Br23 0.00942 0.01570 -0.00322
Br24 -0.10907 -0.00377 -0.18199
Br25 0.01108 -0.00550 -0.00119
Br26 -0.11321 0.00050 0.17206
Br27 0.11915 0.00077 0.18102
Br28 -0.11374 0.00054 -0.17647
Br29 0.00666 -0.01335 -0.00036
Br30 -0.11824 0.00048 0.18498
Br31 0.00819 0.00368 -0.00024
Br32 -0.00601 -0.01459 0.00342
Br33 0.11908 -0.00040 -0.18017
Br34 -0.00508 -0.00335 -0.00167
Br35 0.00993 0.01849 -0.00464
Br36 -0.11997 -0.00274 -0.18868
Sn1 0.20245 0.00584 0.01466
Sn2 0.19808 0.00917 0.01209
Pb1 -0.18126 0.00206 0.00032

strain yz +2%
b1 4×3×3 -0.37492463 196.37557405 196.00064942
b2 4×3×3 -0.95383180 182.95383669 182.00000489
b3 4×3×3 -0.28003890 196.27962538 195.99958648
stress -0.0054 0.0018 0.0127 0.1240 0.0031 0.0033
Ti1 -0.00586 -0.00965 0.00758
Ti2 0.00571 -0.00518 -0.00072
Ti3 -0.00346 -0.00453 0.00917
Ti4 0.00375 0.00068 0.00144
Ti5 -0.00584 0.01244 -0.00896
Ti6 -0.00157 -0.00785 0.00774
Br1 0.00570 -0.00819 0.01328
Br2 -0.00605 -0.01285 0.00386
Br3 -0.00138 -0.01917 -0.00786
Br4 -0.00305 0.01924 -0.00053
Br5 -0.00128 0.00345 0.01911
Br6 -0.00030 0.01864 0.00305
Br7 -0.00317 -0.00748 -0.01615
Br8 -0.00341 0.00278 0.00741
Br9 -0.00318 0.02041 0.00586
Br10 -0.00118 0.00025 -0.02046
Br11 0.00318 0.00009 -0.01742
Br12 0.00190 0.01170 0.00558
Br13 0.00583 -0.00447 0.01997
Br14 -0.00421 -0.01556 0.00447
Br15 0.00274 -0.00898 -0.00387
Br16 0.00471 -0.01740 -0.00704
Br17 -0.00421 0.00600 0.01669
Br18 0.00364 -0.01846 -0.00893
Br19 -0.00234 -0.00416 -0.00910
Br20 0.00008 0.00442 0.01844
Br21 0.00151 0.00855 -0.00151
Br22 -0.00057 -0.00086 -0.01946
Br23 0.00468 0.00354 -0.01842
Br24 0.00238 0.01132 0.00893
Br25 0.00418 -0.00148 0.01364
Br26 -0.00086 -0.01948 -0.00264
Br27 -0.00288 -0.02014 -0.00744
Br28 0.00060 0.01933 0.00017
Br29 -0.00164 0.00381 0.01645
Br30 0.00410 -0.01632 -0.00685
Br31 -0.00097 -0.00572 -0.01349
Br32 0.00099 0.00602 0.02018
Br33 -0.00140 0.01925 0.00438
Br34 -0.00159 -0.00039 -0.00881
Br35 0.00038 0.00006 -0.02085
Br36 0.00622 0.01687 0.01047
Sn1 0.00012 0.00693 -0.00696
Sn2 -0.00430 0.00936 -0.01079
Pb1 0.00228 0.00315 0.00036

strain yz -2%
b1 4×3×3 -0.37519176 196.37557405 196.00038229
b2 4×3×3 -0.95359417 182.95383669 182.00024252
b3 4×3×3 -0.28017247 196.27962538 195.99945291
stress 0.0067 0.0156 0.0038 -0.1244 -0.0024 -0.0004
Ti1 0.00750 0.00941 -0.00903
Ti2 -0.00441 0.00005 0.00064
Ti3 0.00365 0.00803 -0.00583
Ti4 -0.00552 -0.00174 -0.00170
Ti5 0.00943 -0.00527 0.00812
Ti6 0.00109 0.00674 -0.00933
Br1 -0.00394 0.00774 -0.01476
Br2 0.00584 0.01222 -0.00528
Br3 -0.00096 0.01911 0.00248
Br4 0.00770 -0.01892 0.00622
Br5 -0.00110 0.00018 -0.01764
Br6 0.00404 -0.01826 0.00256
Br7 -0.00113 -0.00203 0.01645
Br8 0.00319 -0.00280 -0.00959
Br9 0.00157 -0.02026 -0.00071
Br10 0.00202 -0.00172 0.01957
Br11 -0.00626 -0.00576 0.01831
Br12 -0.00333 -0.01148 -0.00651
Br13 -0.00846 0.00761 -0.01982
Br14 0.00360 0.01675 -0.00499
Br15 -0.00152 0.00905 0.00615
Br16 -0.00402 0.01697 0.00307
Br17 0.00185 -0.00002 -0.01601
Br18 -0.00022 0.01735 0.00161
Br19 0.00368 0.00434 0.00864
Br20 0.00397 0.00360 -0.01830
Br21 -0.00167 -0.00965 0.00126
Br22 0.00287 -0.00591 0.01979
Br23 -0.00830 -0.01031 0.01864
Br24 -0.00303 -0.00993 -0.00959
Br25 -0.00534 0.00297 -0.01501
Br26 0.00302 0.01847 -0.00151
Br27 0.00067 0.01962 0.00281
Br28 0.00177 -0.01939 0.00441
Br29 -0.00103 0.00187 -0.01670
Br30 -0.00228 0.01614 0.00195
Br31 -0.00002 0.00683 0.01292
Br32 0.00319 0.00065 -0.02061
Br33 -0.00186 -0.01791 0.00124
Br34 0.00051 0.00005 0.00865
Br35 -0.00496 -0.00675 0.01985
Br36 -0.00471 -0.01685 -0.00613
Sn1 0.00068 -0.00842 0.01071
Sn2 0.00282 -0.01101 0.01398
Pb1 -0.00063 -0.00137 -0.00099

strain xz +2%
b1 4×3×3 -0.38156755 196.37557405 195.99400650
b2 4×3×3 -0.95401107 182.95383669 181.99982561
b3 4×3×3 -0.26702763 196.27962538 196.01259775
stress -0.0159 0.0046 -0.0279 0.0023 0.6782 0.0084
Ti1 0.00113 0.00492 -0.40263
Ti2 -0.01857 -0.01486 0.41234
Ti3 0.00929 0.00924 -0.40500
Ti4 -0.01843 -0.01410 0.41624
Ti5 0.03046 0.00387 -0.40551
Ti6 0.00542 0.00592 -0.40213
Br1 -0.00326 -0.00025 -0.03030
Br2 -0.17491 -0.00777 0.21905
Br3 -0.15189 0.00273 -0.21029
Br4 0.14877 -0.00440 0.20330
Br5 0.00395 -0.00534 -0.00693
Br6 0.14961 -0.00335 0.20479
Br7 -0.00804 -0.00690 -0.00855
Br8 0.00649 0.00188 0.01897
Br9 0.16563 0.00180 -0.22794
Br10 -0.00752 0.00348 0.00661
Br11 -0.00370 -0.00235 -0.00857
Br12 0.15045 -0.00193 0.19520
Br13 -0.00133 0.00588 -0.01006
Br14 -0.17299 -0.00636 0.22016
Br15 -0.12980 0.01210 -0.16714
Br16 -0.15745 0.00129 0.22380
Br17 0.00381 -0.00350 -0.00900
Br18 -0.16016 -0.00023 0.22274
Br19 -0.00644 -0.00471 -0.02918
Br20 0.01164 0.01016 0.00897
Br21 0.14673 0.01046 -0.18842
Br22 -0.00662 0.00325 0.00899
Br23 -0.00197 -0.00060 -0.01043
Br24 0.15545 -0.00156 0.19745
Br25 -0.00196 0.00290 -0.02987
Br26 -0.16169 -0.00209 0.22327
Br27 -0.14787 0.00205 -0.20856
Br28 0.14874 -0.00301 0.20412
Br29 0.00564 -0.00377 -0.00886
Br30 -0.15697 -0.00013 0.22068
Br31 -0.00593 -0.00121 -0.02664
Br32 0.01065 0.00809 0.00609
Br33 0.16427 0.00254 -0.22538
Br34 -0.00673 0.00460 0.01950
Br35 -0.00343 -0.00515 -0.00989
Br36 0.14500 0.00291 0.20664
Sn1 0.03096 0.00783 -0.36980
Sn2 0.02765 0.00620 -0.37223
Pb1 -0.01406 -0.02055 0.33438

strain xz -2%
b1 4×3×3 -0.36864035 196.37557405 196.00693370
b2 4×3×3 -0.95341848 182.95383669 182.00041821
b3 4×3×3 -0.29319133 196.27962538 195.98643405
stress -0.0132 0.0019 -0.0300 -0.0032 -0.6774 -0.0055
Ti1 0.02878 -0.00580 0.40172
Ti2 -0.00867 0.00960 -0.41221
Ti3 0.01944 -0.00615 0.40838
Ti4 -0.01176 0.01315 -0.41678
Ti5 0.00160 0.00400 0.40397
Ti6 0.02254 -0.00783 0.40159
Br1 0.00584 -0.00178 0.02917
Br2 0.15788 0.00732 -0.19665
Br3 0.16391 -0.00159 0.22755
Br4 -0.15924 0.00405 -0.22039
Br5 -0.00696 0.00787 0.00838
Br6 -0.16073 0.00290 -0.22141
Br7 0.00302 -0.00186 0.00898
Br8 -0.00753 -0.00321 -0.02089
Br9 -0.15297 -0.00199 0.21083
Br10 0.00888 -0.00397 -0.00734
Br11 0.00045 -0.00217 0.00955
Br12 -0.16651 0.00220 -0.21954
Br13 -0.00136 -0.00347 0.01030
Br14 0.15631 0.00707 -0.19713
Br15 0.14449 -0.01171 0.19017
Br16 0.14507 -0.00084 -0.20559
Br17 -0.00725 0.00876 0.00958
Br18 0.14981 0.00012 -0.20742
Br19 0.00823 0.00620 0.02897
Br20 -0.00694 -0.00325 -0.00905
Br21 -0.13361 -0.01156 0.16730
Br22 0.00971 -0.00910 -0.00845
Br23 -0.00162 -0.00530 0.01065
Br24 -0.17069 0.00228 -0.22189
Br25 0.00195 -0.00288 0.02883
Br26 0.14855 0.00140 -0.20520
Br27 0.16001 -0.00202 0.22613
Br28 -0.16099 0.00246 -0.22220
Br29 -0.00909 0.00874 0.00839
Br30 0.14590 0.00025 -0.20338
Br31 0.00591 0.00379 0.02614
Br32 -0.00617 -0.00277 -0.00661
Br33 -0.15302 -0.00229 0.20842
Br34 0.00534 -0.00367 -0.01979
Br35 -0.00175 -0.00057 0.00894
Br36 -0.15675 -0.00316 -0.22454
Sn1 -0.00024 -0.00872 0.37257
Sn2 0.00012 -0.00680 0.37515
Pb1 -0.00990 0.02228 -0.33522

strain xy +2%
b1 4×3×3 -0.36863887 196.37557405 196.00693518
b2 4×3×3 -0.96687870 182.95383669 181.98695799
b3 4×3×3 -0.27974590 196.27962538 195.99987947
stress -0.0153 -0.0266 0.0045 0.0017 0.0073 0.6799
Ti1 -0.00504 0.40351 -0.01663
Ti2 0.01826 -0.41495 0.02194
Ti3 -0.00304 0.40456 -0.01264
Ti4 0.01859 -0.41340 0.02055
Ti5 -0.02694 0.40710 -0.01281
Ti6 -0.00607 0.40309 -0.01199
Br1 0.17410 -0.21993 0.00805
Br2 -0.00207 0.03024 -0.00311
Br3 -0.01330 -0.00925 -0.01169
Br4 0.00631 0.00918 0.00204
Br5 0.15840 -0.22372 0.00260
Br6 0.00589 0.01023 0.00503
Br7 -0.14361 -0.20684 0.00144
Br8 0.13296 0.17158 -0.01484
Br9 0.00696 -0.00653 -0.00561
Br10 -0.16414 0.22827 -0.00466
Br11 -0.14823 -0.20496 0.00589
Br12 0.00598 0.02628 0.00239
Br13 0.16138 -0.22289 0.00566
Br14 0.00262 0.02846 -0.00001
Br15 -0.00642 -0.01950 -0.00144
Br16 -0.00686 0.00798 0.00791
Br17 0.15953 -0.22245 0.00039
Br18 -0.00738 0.00869 0.00605
Br19 -0.15533 -0.19861 0.00237
Br20 0.15045 0.20934 -0.00526
Br21 0.00780 -0.01984 -0.00420
Br22 -0.16634 0.22406 -0.00339
Br23 -0.14820 -0.20453 0.00624
Br24 0.00769 0.02962 0.00472
Br25 0.17300 -0.22046 0.00597
Br26 0.00007 0.00948 -0.00162
Br27 -0.01120 -0.00686 -0.00921
Br28 0.00082 0.00963 0.00505
Br29 0.15601 -0.22162 0.00246
Br30 -0.00430 0.00873 0.00385
Br31 -0.15516 -0.19762 0.00303
Br32 0.14872 0.20938 -0.00449
Br33 0.00922 -0.00885 -0.00528
Br34 -0.14795 0.19097 -0.01187
Br35 -0.15115 -0.20433 0.00442
Br36 0.00943 0.00913 0.00872
Sn1 -0.02951 0.37193 -0.00994
Sn2 -0.02908 0.37311 -0.01276
Pb1 0.01710 -0.33743 0.02666

strain xy -2%
b1 4×3×3 -0.38138729 196.37557405 195.99418676
b2 4×3×3 -0.94053965 182.95383669 182.01329704
b3 4×3×3 -0.28045778 196.27962538 195.99916760
stress -0.0139 -0.0303 0.0010 -0.0020 -0.0067 -0.6768
Ti1 -0.02204 -0.40456 0.01576
Ti2 0.01153 0.40937 -0.02207
Ti3 -0.02470 -0.40106 0.01646
Ti4 0.00783 0.41261 -0.02076
Ti5 0.00218 -0.39896 0.01127
Ti6 -0.02296 -0.40492 0.01122
Br1 -0.15652 0.19596 -0.00925
Br2 0.00061 -0.03108 0.00288
Br3 0.01057 0.00943 0.00759
Br4 -0.00155 -0.00898 0.00267
Br5 -0.14753 0.20487 -0.00172
Br6 -0.00178 -0.00998 -0.00032
Br7 0.15239 0.21940 -0.00136
Br8 -0.14683 -0.19261 0.01256
Br9 -0.00924 0.00652 0.00953
Br10 0.15030 -0.20732 0.00392
Br11 0.16006 0.22185 -0.00439
Br12 -0.00790 -0.02631 -0.00463
Br13 -0.14854 0.20360 -0.00536
Br14 -0.00416 -0.02763 0.00113
Br15 0.00839 0.01936 0.00506
Br16 0.00848 -0.00823 -0.01099
Br17 -0.14877 0.20606 0.00007
Br18 0.01122 -0.00960 -0.01245
Br19 0.17125 0.22243 -0.00250
Br20 -0.16057 -0.22365 0.00460
Br21 -0.00748 0.01884 0.00295
Br22 0.15446 -0.20825 0.00430
Br23 0.15994 0.22057 -0.00578
Br24 -0.00911 -0.02836 -0.00678
Br25 -0.15736 0.19840 -0.00714
Br26 0.00218 -0.01055 -0.00161
Br27 0.00850 0.00653 0.00581
Br28 0.00181 -0.00965 -0.00162
Br29 -0.14533 0.20508 -0.00327
Br30 0.00726 -0.00887 -0.00807
Br31 0.16912 0.22262 -0.00371
Br32 -0.15886 -0.22508 0.00377
Br33 -0.01314 0.00992 0.00998
Br34 0.13357 -0.17056 0.01181
Br35 0.16091 0.21994 -0.00502
Br36 -0.00728 -0.00934 -0.00519
Sn1 0.00041 -0.37283 0.01297
Sn2 -0.00177 -0.37462 0.01520
Pb1 0.01044 0.33964 -0.02752
```

A change of one cycle is a polarisation of one electron's charge times that vector over the volume. For the strain zz the phases change by 0.01529, -0.00048, -0.00035 over 2%. Multiplying by the unstrained vectors, dividing by 1547.15 Å³ and by the strain, and taking 1 e/Å² as 16.022 C/m² gives 0.085, -0.003, -0.002 C/m² along x, y and z. Here and below a 3×6 matrix has the polarisation along x, y and z as rows and the strains xx, yy, zz, yz, xz and xy as columns. With the atoms held, and averaged over the symmetry, the piezoelectric tensor e in C/m² is:

```
 0.000  -0.085   0.085   0.001  -0.001   0.000
-0.001   0.003  -0.003  -0.001  -0.001  -0.081
 0.001   0.003  -0.002   0.000   0.080   0.002
```

Real atoms don't stay put. The strain's forces on them, Λ, shift them by Φ⁻¹Λ, where Φ is the force constants, and the Born charges turn those shifts into a polarisation. The shifts, in Å for a strain of 1, are the following for one atom of each site, along x, y and z:

| Site | xx | yy | zz | yz | xz | xy |
| --- | --- | --- | --- | --- | --- | --- |
| Ti1 | -0.10 0.10 -0.15 | -0.01 0.25 0.02 | 0.24 -0.11 -0.43 | 0.05 -0.01 -0.01 | -0.10 0.01 0.10 | 0.10 -0.01 0.04 |
| Ti2 | 0.01 0.05 0.05 | 0.35 -0.10 -0.10 | -0.35 -0.14 -0.05 | 0.00 -0.12 -0.23 | 0.04 0.13 -0.13 | 0.08 0.13 -0.14 |
| Ti3 | 0.13 0.08 -0.18 | -0.30 0.41 0.05 | 0.27 -0.10 -0.19 | 0.02 0.03 -0.02 | -0.06 0.02 -0.01 | -0.06 -0.04 0.02 |
| Ti4 | -0.05 -0.15 -0.12 | 0.39 0.12 0.14 | -0.51 0.04 0.09 | -0.03 0.21 0.11 | 0.03 0.10 -0.11 | -0.20 0.12 -0.15 |
| Ti5 | 0.06 -0.06 0.23 | -0.11 -0.41 -0.14 | 0.30 0.25 0.28 | 0.07 -0.07 0.16 | 0.15 -0.06 0.00 | -0.04 0.02 0.15 |
| Ti6 | -0.02 0.23 -0.09 | -0.17 0.17 0.22 | -0.03 -0.09 -0.22 | -0.06 0.12 -0.11 | -0.14 -0.08 0.08 | 0.26 -0.09 0.00 |
| Br1 | -0.42 0.56 0.25 | -0.10 1.55 -0.21 | -0.11 -0.08 0.20 | 0.15 -0.12 0.46 | 0.04 -0.01 -0.81 | 0.95 -0.37 0.09 |
| Br2 | 0.89 -0.29 -0.29 | 0.06 -0.27 -0.03 | -0.15 0.34 -1.54 | -0.25 -0.57 0.08 | -0.67 -0.26 0.55 | -0.28 0.85 -0.08 |
| Br3 | -1.04 -0.25 -0.32 | 0.44 0.29 0.12 | -0.90 -0.06 -1.45 | 0.12 -0.32 -0.01 | -0.78 0.10 -0.85 | -0.47 -0.38 0.00 |
| Br4 | 0.96 0.30 0.12 | -0.21 0.28 0.22 | -0.14 -0.29 1.66 | -0.18 0.80 -0.04 | 0.58 -0.20 0.84 | 0.36 0.36 -0.06 |
| Br5 | -0.91 0.26 -0.14 | -0.87 1.89 -0.01 | 0.29 -0.13 -0.27 | -0.07 -0.03 0.36 | 0.02 0.05 -0.36 | 0.77 -0.77 -0.01 |
| Br6 | 0.72 0.12 0.17 | 0.00 0.76 0.00 | 0.32 -0.17 1.29 | -0.10 0.50 0.10 | 0.69 -0.04 0.82 | 0.25 0.47 -0.07 |
| Br7 | -0.72 -0.37 0.06 | -0.64 -1.90 0.01 | 0.15 0.39 0.31 | -0.06 0.01 -0.24 | 0.09 -0.04 -0.47 | -0.52 -0.94 0.15 |
| Br8 | 0.73 0.65 0.19 | 0.65 1.46 0.08 | 0.24 -0.12 -0.15 | -0.04 0.16 0.09 | 0.37 -0.07 0.86 | 0.86 0.51 -0.16 |
| Br9 | -0.71 0.04 0.31 | 0.29 0.17 0.06 | -0.80 0.06 1.68 | -0.06 0.66 0.11 | 0.85 0.01 -0.85 | 0.03 -0.40 -0.02 |
| Br10 | 0.92 -0.20 -0.13 | 0.64 -1.71 -0.01 | -0.32 -0.11 -0.03 | 0.04 -0.09 -0.77 | -0.17 0.00 0.49 | -0.57 1.00 -0.09 |
| Br11 | -0.82 -0.10 -0.06 | -0.18 -1.60 0.20 | -0.02 -0.08 -0.73 | 0.16 -0.03 -0.60 | -0.29 0.03 -0.41 | -0.63 -0.74 0.11 |
| Br12 | 0.59 -0.01 0.52 | 0.20 -0.32 -0.19 | 0.44 0.07 1.68 | 0.11 0.17 0.11 | 0.60 -0.06 0.61 | -0.15 0.77 -0.02 |
| Br13 | -0.94 0.13 0.29 | -0.15 1.35 -0.24 | 0.31 0.25 0.13 | 0.22 0.01 0.89 | 0.21 -0.01 -0.58 | 0.48 -0.92 0.17 |
| Br14 | 0.45 -0.21 -0.44 | 0.16 -0.13 -0.13 | 0.09 0.01 -1.60 | -0.10 -0.69 -0.06 | -0.89 -0.03 0.38 | 0.07 0.91 0.05 |
| Br15 | -0.55 -0.05 -0.56 | -0.13 0.22 0.15 | -0.57 -0.02 -1.35 | 0.15 -0.18 -0.21 | -0.75 0.16 -0.51 | -0.26 -0.78 0.09 |
| Br16 | 0.76 -0.07 -0.41 | 0.04 0.26 0.08 | 0.72 -0.03 -1.98 | 0.21 -0.30 0.07 | -0.80 0.07 0.91 | -0.04 0.44 -0.03 |
| Br17 | -0.80 0.56 0.08 | -0.79 1.60 0.13 | -0.11 -0.17 -0.28 | -0.26 -0.01 0.21 | -0.02 -0.02 -0.29 | 1.02 -0.86 -0.05 |
| Br18 | 1.21 0.02 -0.33 | -0.32 0.40 0.08 | 0.95 -0.05 -1.56 | 0.10 -0.40 0.02 | -0.86 0.01 0.74 | -0.15 0.38 0.00 |
| Br19 | -0.68 -0.75 -0.11 | -0.63 -1.73 -0.15 | -0.48 0.36 0.20 | -0.21 0.07 0.11 | -0.10 -0.07 -0.79 | -0.91 -0.62 0.02 |
| Br20 | 0.80 0.38 0.19 | 0.75 1.41 -0.11 | -0.30 -0.19 -0.18 | -0.13 -0.02 0.30 | 0.28 0.00 0.39 | 0.72 0.98 -0.11 |
| Br21 | -0.39 0.49 0.72 | -0.25 -0.25 -0.03 | -0.33 -0.20 1.73 | 0.00 0.30 -0.15 | 0.80 0.15 -0.55 | 0.21 -0.78 0.03 |
| Br22 | 0.70 -0.51 -0.33 | 0.60 -1.54 0.17 | -0.40 0.12 0.21 | -0.08 0.18 -0.44 | -0.18 -0.01 0.33 | -0.90 0.95 -0.09 |
| Br23 | -1.08 -0.11 -0.13 | 0.09 -1.60 0.29 | 0.21 -0.07 -0.45 | 0.12 -0.04 -0.73 | -0.13 0.04 -0.43 | -0.51 -0.86 0.10 |
| Br24 | 0.87 -0.10 0.52 | 0.21 -0.29 -0.26 | 0.68 0.11 1.66 | 0.03 0.03 0.00 | 0.86 -0.09 0.50 | 0.13 0.75 -0.01 |
| Br25 | -0.84 0.11 0.01 | -0.13 1.55 0.00 | -0.38 0.17 0.74 | 0.16 0.13 0.57 | 0.08 -0.03 -1.05 | 0.68 -0.50 0.08 |
| Br26 | 0.90 0.02 -0.08 | -0.08 -0.75 -0.11 | 0.44 0.07 -1.39 | -0.19 -0.62 -0.03 | -0.54 -0.09 0.81 | -0.15 0.64 0.06 |
| Br27 | -0.81 -0.06 -0.25 | 0.37 0.03 -0.10 | -0.74 -0.13 -1.59 | -0.05 -0.66 -0.22 | -0.61 0.07 -0.98 | -0.13 -0.44 -0.03 |
| Br28 | 0.64 0.03 0.34 | -0.20 0.49 -0.03 | 0.22 -0.19 1.62 | -0.03 0.65 0.02 | 0.80 0.06 0.64 | -0.06 0.37 0.03 |
| Br29 | -0.84 0.45 -0.01 | -0.76 1.56 -0.19 | 0.16 -0.20 -0.38 | -0.07 -0.10 0.39 | -0.02 0.05 -0.35 | 0.66 -0.91 0.05 |
| Br30 | 0.62 0.08 -0.50 | -0.06 0.26 0.32 | 0.70 0.14 -1.55 | 0.09 -0.25 -0.02 | -0.81 -0.04 0.90 | 0.17 0.20 -0.04 |
| Br31 | -1.00 -0.41 0.12 | -0.58 -1.69 -0.20 | -0.10 0.04 0.39 | -0.10 -0.17 -0.25 | -0.04 0.02 -0.83 | -0.77 -0.48 0.07 |
| Br32 | 0.86 0.11 -0.07 | 0.85 1.61 0.14 | -0.58 0.06 -0.14 | -0.05 0.24 0.71 | 0.22 0.00 0.38 | 0.57 0.89 -0.13 |
| Br33 | -0.87 0.20 0.33 | 0.26 -0.01 -0.18 | -0.66 -0.13 1.54 | 0.13 0.37 -0.13 | 0.67 0.12 -1.01 | 0.32 -0.44 0.00 |
| Br34 | 0.27 -0.66 -0.27 | 0.53 -1.60 0.11 | 0.44 0.07 -0.04 | -0.04 0.05 -0.14 | -0.17 0.01 0.82 | -0.87 0.48 -0.08 |
| Br35 | -0.44 -0.39 -0.26 | -0.28 -1.39 0.17 | 0.25 -0.09 -0.28 | 0.07 -0.01 -0.61 | -0.10 0.04 -0.34 | -0.94 -0.70 -0.01 |
| Br36 | 0.97 0.08 0.46 | -0.01 -0.33 -0.24 | 0.70 0.31 1.87 | 0.24 0.24 0.08 | 0.74 -0.06 0.88 | 0.06 0.55 0.11 |
| Sn1 | -0.02 -0.30 0.04 | 0.03 -0.22 -0.06 | -0.30 0.22 0.24 | -0.06 -0.02 0.20 | 0.01 -0.12 -0.35 | -0.20 0.26 -0.01 |
| Sn2 | -0.03 -0.14 0.20 | 0.10 -0.20 -0.17 | -0.03 -0.03 0.20 | -0.01 -0.21 -0.01 | 0.05 -0.02 -0.31 | 0.03 0.34 0.03 |
| Pb1 | 0.02 0.15 0.03 | -0.05 -0.02 0.09 | 0.18 -0.09 0.10 | 0.04 0.11 -0.13 | 0.05 0.14 0.35 | 0.02 -0.32 -0.07 |

They add this to e, in C/m²:

```
 0.000   0.087  -0.088  -0.001   0.002  -0.002
-0.002  -0.006   0.003   0.002   0.001   0.078
 0.002  -0.004   0.005  -0.002  -0.078  -0.002
```

So the whole tensor is:

```
 0.000   0.002  -0.003   0.000   0.001  -0.002
-0.003  -0.003   0.000   0.001   0.000  -0.003
 0.003  -0.001   0.003  -0.002   0.002   0.000
```

Its largest entry has a size of 0.00 ± 0.01 C/m². None of the tests changes it in these digits.

The same shifts lower the elastic constants by ΛᵀΦ⁻¹Λ/V, from a mean of 64.8 GPa for C₁₁, C₂₂ and C₃₃ with the atoms held to 15.3. At zero field, in GPa, they are:

```
15.2   5.7   5.7  -0.5   0.0   0.1
 5.7  15.3   3.3  -0.2   0.0   0.1
 5.7   3.3  15.3  -0.1   0.1   0.0
-0.5  -0.2  -0.1   4.7   0.1   0.1
 0.0   0.0   0.1   0.1   6.6  -0.4
 0.1   0.1   0.0   0.1  -0.4   6.6
```

The response to a stress is d = e C⁻¹, in pC/N:

```
-0.02   0.20  -0.22  -0.07   0.16  -0.24
-0.21  -0.13   0.14   0.28  -0.03  -0.39
 0.19  -0.18   0.17  -0.37   0.36   0.00
```

Over all directions, the largest longitudinal coefficient, the charge on two faces for a force across them, is 0.3 ± 0.1 pC/N, along (0.59, -0.37, 0.72). Worked out again, it changes by 0.01 with the Born charges raised by the program's estimate of their error. The strained cells' mesh, cutoff and step weren't tested, and aren't in these error bars. In Kelvin's form, which doubles the shear constants, the lowest eigenvalue of the elastic constants is 8.4 GPa.

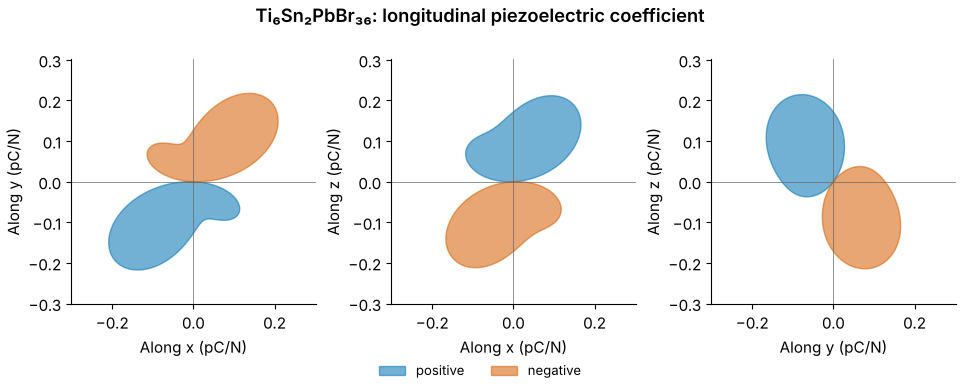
The longitudinal piezoelectric coefficient of ordering F1-10 (P1) in the three Cartesian planes. The distance from the centre is its size along that direction, and the colour its sign. A plane that looks empty has almost none.

#### Polarisation

The point group 1 is polar. A polarisation has a meaning only against a non-polar reference, and the nearest centrosymmetric arrangement that was found in this cell needs an atom to move by 3.39 Å, so none is given.

#### Second harmonics

Third-order perturbation theory in r²SCAN gives the electrons' static second-order susceptibility, half of which is the second-harmonic tensor. In pm/V, with the harmonic's polarisation as rows and the pump's pairs xx, yy, zz, yz, xz and xy as columns, it returned the susceptibility:

```
 0.2198   3.3082  -2.3061   0.3142   1.5407  -0.1685
-0.1685  -0.1582  -0.3389   0.8847   0.3142   3.3082
 1.5407   0.8847  -0.7623  -0.3389  -2.3061   0.3142
```

Halved and averaged over the symmetry, that is:

```
 0.110   1.654  -1.153   0.157   0.770  -0.084
-0.084  -0.079  -0.169   0.442   0.157   1.654
 0.770   0.442  -0.381  -0.169  -1.153   0.157
```

The largest static second-harmonic coefficient is d₁₂ = 1.654 ± 0.007 pm/V, and the root mean square for a powder is 1.36. That error bar is the program's own estimate, and leaves out the cutoff and the relaxation's tolerance, which can matter more. These are the limits at long wavelength. The indices' dispersion, which decides whether the phases can be matched, isn't included.

### Ordering F1-1 (I222)

#### Strained cells

The point group 222 has no inversion centre, so a strain can polarise the crystal. The relaxed cell was strained in each of the six ways, in both senses, with the atoms held at their fractional places. Each cell gave its polarisation as a Berry phase, its stress and its forces, in r²SCAN+rVV10 in our DFT code, on a mesh of 4×3×3 k-points. Shears are engineering strains, and a positive stress is a tension. The phases are along the cell's three vectors, in cycles, and only their changes mean anything. For each cell our DFT code printed the axis, the mesh, and the electronic, ionic and total phases, and returned the stress in GPa, as xx, yy, zz, yz, xz and xy, and the forces in eV/Å:

```
strain xx +1%
b1 4×3×3 0.00000000 162.00000000 162.00000000
b2 4×3×3 1.00000015 183.00000000 184.00000015
b3 4×3×3 1.00000015 183.00000000 184.00000015
stress 0.4682 0.3431 0.3369 0.0000 0.0000 0.0000
Ti1 0.00007 0.00935 0.00033
Ti2 -0.00007 -0.00935 0.00033
Ti3 0.00000 0.00794 0.00000
Ti4 0.00000 -0.00794 0.00000
Ti5 -0.00007 0.00934 -0.00033
Ti6 0.00007 -0.00934 -0.00033
Br1 0.07654 -0.06258 0.06054
Br2 -0.07840 -0.06201 -0.06069
Br3 0.06571 -0.05305 -0.05761
Br4 -0.07840 0.06201 0.06069
Br5 0.07253 -0.05844 0.06281
Br6 -0.07762 0.06245 0.06069
Br7 0.07207 0.05828 -0.06191
Br8 -0.05245 -0.04097 0.04532
Br9 0.06692 0.05369 0.05660
Br10 -0.06692 0.05369 -0.05660
Br11 0.07762 0.06245 -0.06069
Br12 -0.07207 0.05828 0.06191
Br13 0.07840 -0.06201 0.06069
Br14 -0.07654 -0.06258 -0.06054
Br15 0.05245 -0.04097 -0.04532
Br16 -0.07261 -0.05823 -0.06245
Br17 0.07261 -0.05823 0.06245
Br18 -0.07253 -0.05844 -0.06281
Br19 0.07261 0.05823 -0.06245
Br20 -0.06571 -0.05305 0.05761
Br21 0.05245 0.04097 0.04532
Br22 -0.06571 0.05305 -0.05761
Br23 0.07840 0.06201 -0.06069
Br24 -0.07253 0.05844 0.06281
Br25 0.07762 -0.06245 0.06069
Br26 -0.07762 -0.06245 -0.06069
Br27 0.06692 -0.05369 -0.05660
Br28 -0.07654 0.06258 0.06054
Br29 0.07207 -0.05828 0.06191
Br30 -0.07207 -0.05828 -0.06191
Br31 0.07253 0.05844 -0.06281
Br32 -0.06692 -0.05369 0.05660
Br33 0.06571 0.05305 0.05761
Br34 -0.05245 0.04097 -0.04532
Br35 0.07654 0.06258 -0.06054
Br36 -0.07261 0.05823 0.06245
Sn1 0.00000 0.00000 -0.00121
Sn2 0.00000 0.00000 0.00120
Pb1 0.00000 0.00000 0.00000

strain xx -1%
b1 4×3×3 0.00000000 162.00000000 162.00000000
b2 4×3×3 -0.99999979 183.00000000 182.00000021
b3 4×3×3 -0.99999979 183.00000000 182.00000021
stress -0.4780 -0.3635 -0.3555 0.0000 0.0000 0.0000
Ti1 -0.00041 -0.00813 -0.00004
Ti2 0.00041 0.00813 -0.00004
Ti3 0.00000 -0.00782 0.00000
Ti4 0.00000 0.00782 0.00000
Ti5 0.00041 -0.00813 0.00004
Ti6 -0.00041 0.00813 0.00004
Br1 -0.07607 0.06495 -0.06100
Br2 0.07788 0.06423 0.06161
Br3 -0.06679 0.05605 0.05961
Br4 0.07789 -0.06424 -0.06162
Br5 -0.07378 0.06044 -0.06375
Br6 0.07721 -0.06355 -0.06145
Br7 -0.07298 -0.06001 0.06311
Br8 0.05237 0.04502 -0.04929
Br9 -0.06679 -0.05543 -0.05960
Br10 0.06679 -0.05543 0.05960
Br11 -0.07722 -0.06356 0.06146
Br12 0.07298 -0.06000 -0.06311
Br13 -0.07789 0.06424 -0.06162
Br14 0.07607 0.06495 0.06100
Br15 -0.05237 0.04502 0.04929
Br16 0.07333 0.06000 0.06342
Br17 -0.07334 0.06001 -0.06343
Br18 0.07377 0.06044 0.06375
Br19 -0.07333 -0.06000 0.06342
Br20 0.06679 0.05605 -0.05961
Br21 -0.05237 -0.04502 -0.04929
Br22 0.06679 -0.05605 0.05961
Br23 -0.07788 -0.06423 0.06161
Br24 0.07378 -0.06044 -0.06375
Br25 -0.07721 0.06355 -0.06145
Br26 0.07722 0.06356 0.06146
Br27 -0.06679 0.05543 0.05960
Br28 0.07607 -0.06495 -0.06100
Br29 -0.07298 0.06000 -0.06311
Br30 0.07298 0.06001 0.06311
Br31 -0.07377 -0.06044 0.06375
Br32 0.06679 0.05543 -0.05960
Br33 -0.06679 -0.05605 -0.05961
Br34 0.05237 -0.04502 0.04929
Br35 -0.07607 -0.06495 0.06100
Br36 0.07334 -0.06001 -0.06343
Sn1 0.00000 0.00000 -0.00095
Sn2 0.00000 0.00000 0.00094
Pb1 0.00000 0.00000 0.00000

strain yy +1%
b1 4×3×3 -0.00000000 162.00000000 162.00000000
b2 4×3×3 1.00000017 183.00000000 184.00000017
b3 4×3×3 1.00000017 183.00000000 184.00000017
stress 0.3436 0.4646 0.3308 0.0000 0.0000 0.0000
Ti1 0.00052 0.00289 0.00027
Ti2 -0.00052 -0.00289 0.00027
Ti3 -0.00001 0.00250 0.00000
Ti4 0.00001 -0.00250 0.00000
Ti5 -0.00053 0.00288 -0.00027
Ti6 0.00053 -0.00288 -0.00027
Br1 0.06229 -0.07705 0.06082
Br2 -0.06341 -0.07666 -0.06085
Br3 0.05651 -0.06478 -0.05298
Br4 -0.06340 0.07665 0.06084
Br5 0.05955 -0.07331 0.06260
Br6 -0.06267 0.07586 0.06124
Br7 0.05954 0.07347 -0.06268
Br8 -0.04624 -0.05010 0.04050
Br9 0.05702 0.06591 0.05194
Br10 -0.05702 0.06591 -0.05194
Br11 0.06266 0.07585 -0.06123
Br12 -0.05955 0.07348 0.06269
Br13 0.06340 -0.07665 0.06084
Br14 -0.06229 -0.07705 -0.06082
Br15 0.04624 -0.05010 -0.04050
Br16 -0.05944 -0.07325 -0.06279
Br17 0.05943 -0.07324 0.06278
Br18 -0.05955 -0.07331 -0.06260
Br19 0.05944 0.07325 -0.06279
Br20 -0.05651 -0.06478 0.05298
Br21 0.04624 0.05010 0.04050
Br22 -0.05651 0.06478 -0.05298
Br23 0.06341 0.07666 -0.06085
Br24 -0.05955 0.07331 0.06260
Br25 0.06267 -0.07586 0.06124
Br26 -0.06266 -0.07585 -0.06123
Br27 0.05702 -0.06591 -0.05194
Br28 -0.06229 0.07705 0.06082
Br29 0.05955 -0.07348 0.06269
Br30 -0.05954 -0.07347 -0.06268
Br31 0.05955 0.07331 -0.06260
Br32 -0.05702 -0.06591 0.05194
Br33 0.05651 0.06478 0.05298
Br34 -0.04624 0.05010 -0.04050
Br35 0.06229 0.07705 -0.06082
Br36 -0.05943 0.07324 0.06278
Sn1 0.00000 0.00000 -0.00120
Sn2 0.00000 0.00000 0.00120
Pb1 0.00000 0.00000 0.00000

strain yy -1%
b1 4×3×3 0.00000000 162.00000000 162.00000000
b2 4×3×3 -0.99999978 183.00000000 182.00000022
b3 4×3×3 -0.99999978 183.00000000 182.00000022
stress -0.3630 -0.4755 -0.3488 0.0000 0.0000 0.0000
Ti1 -0.00096 -0.00102 0.00002
Ti2 0.00096 0.00102 0.00002
Ti3 -0.00001 -0.00187 0.00000
Ti4 0.00001 0.00187 0.00000
Ti5 0.00095 -0.00103 -0.00002
Ti6 -0.00095 0.00103 -0.00002
Br1 -0.06319 0.07805 -0.06130
Br2 0.06423 0.07755 0.06178
Br3 -0.05904 0.06656 0.05459
Br4 0.06421 -0.07754 -0.06177
Br5 -0.06213 0.07390 -0.06358
Br6 0.06355 -0.07550 -0.06204
Br7 -0.06189 -0.07385 0.06400
Br8 0.04737 0.05316 -0.04404
Br9 -0.05828 -0.06646 -0.05455
Br10 0.05829 -0.06646 0.05455
Br11 -0.06354 -0.07548 0.06203
Br12 0.06190 -0.07386 -0.06401
Br13 -0.06421 0.07754 -0.06177
Br14 0.06319 0.07805 0.06130
Br15 -0.04737 0.05316 0.04404
Br16 0.06152 0.07367 0.06382
Br17 -0.06150 0.07365 -0.06381
Br18 0.06213 0.07390 0.06358
Br19 -0.06152 -0.07367 0.06382
Br20 0.05904 0.06656 -0.05459
Br21 -0.04737 -0.05316 -0.04404
Br22 0.05904 -0.06656 0.05459
Br23 -0.06423 -0.07755 0.06178
Br24 0.06213 -0.07390 -0.06358
Br25 -0.06355 0.07550 -0.06204
Br26 0.06354 0.07548 0.06203
Br27 -0.05829 0.06646 0.05455
Br28 0.06319 -0.07805 -0.06130
Br29 -0.06190 0.07386 -0.06401
Br30 0.06189 0.07385 0.06400
Br31 -0.06213 -0.07390 0.06358
Br32 0.05828 0.06646 -0.05455
Br33 -0.05904 -0.06656 -0.05459
Br34 0.04737 -0.05316 0.04404
Br35 -0.06319 -0.07805 0.06130
Br36 0.06150 -0.07365 -0.06381
Sn1 0.00000 0.00000 -0.00096
Sn2 0.00000 0.00000 0.00096
Pb1 0.00000 0.00000 0.00000

strain zz +1%
b1 4×3×3 0.00000000 162.00000000 162.00000000
b2 4×3×3 -0.99999981 183.00000000 182.00000019
b3 4×3×3 -0.99999981 183.00000000 182.00000019
stress 0.3369 0.3302 0.4555 0.0000 0.0000 0.0000
Ti1 -0.00054 -0.00770 -0.00011
Ti2 0.00054 0.00770 -0.00011
Ti3 -0.00001 -0.00823 0.00000
Ti4 0.00001 0.00823 0.00000
Ti5 0.00053 -0.00771 0.00011
Ti6 -0.00053 0.00771 0.00011
Br1 0.05919 -0.05830 0.07113
Br2 -0.05908 -0.05823 -0.07067
Br3 0.05480 -0.05562 -0.06493
Br4 -0.05910 0.05824 0.07068
Br5 0.06104 -0.06452 0.07823
Br6 -0.05940 0.05835 0.07170
Br7 0.06107 0.06483 -0.07772
Br8 -0.04352 -0.04343 0.04937
Br9 0.05525 0.05611 0.06452
Br10 -0.05525 0.05611 -0.06452
Br11 0.05941 0.05837 -0.07171
Br12 -0.06106 0.06482 0.07770
Br13 0.05910 -0.05824 0.07068
Br14 -0.05919 -0.05830 -0.07112
Br15 0.04352 -0.04343 -0.04937
Br16 -0.06180 -0.06478 -0.07833
Br17 0.06181 -0.06480 0.07835
Br18 -0.06104 -0.06452 -0.07823
Br19 0.06180 0.06478 -0.07833
Br20 -0.05480 -0.05562 0.06493
Br21 0.04352 0.04343 0.04937
Br22 -0.05480 0.05562 -0.06493
Br23 0.05908 0.05823 -0.07067
Br24 -0.06104 0.06452 0.07823
Br25 0.05940 -0.05835 0.07170
Br26 -0.05941 -0.05837 -0.07171
Br27 0.05525 -0.05611 -0.06452
Br28 -0.05919 0.05830 0.07113
Br29 0.06106 -0.06482 0.07770
Br30 -0.06107 -0.06483 -0.07772
Br31 0.06104 0.06452 -0.07823
Br32 -0.05525 -0.05611 0.06452
Br33 0.05480 0.05562 0.06493
Br34 -0.04352 0.04343 -0.04937
Br35 0.05919 0.05830 -0.07112
Br36 -0.06181 0.06480 0.07835
Sn1 0.00000 0.00000 -0.00177
Sn2 0.00000 0.00000 0.00177
Pb1 0.00000 0.00000 0.00000

strain zz -1%
b1 4×3×3 0.00000000 162.00000000 162.00000000
b2 4×3×3 1.00000019 183.00000000 184.00000019
b3 4×3×3 1.00000019 183.00000000 184.00000019
stress -0.3554 -0.3494 -0.4649 0.0000 0.0000 0.0000
Ti1 0.00020 0.01031 0.00042
Ti2 -0.00020 -0.01031 0.00042
Ti3 -0.00001 0.00961 0.00000
Ti4 0.00001 -0.00961 0.00000
Ti5 -0.00021 0.01031 -0.00042
Ti6 0.00021 -0.01031 -0.00042
Br1 -0.05979 0.06031 -0.06999
Br2 0.05952 0.06013 0.06992
Br3 -0.05720 0.05871 0.06541
Br4 0.05952 -0.06013 -0.06992
Br5 -0.06390 0.06699 -0.07779
Br6 0.05996 -0.05910 -0.07085
Br7 -0.06365 -0.06706 0.07755
Br8 0.04444 0.04750 -0.05201
Br9 -0.05634 -0.05789 -0.06607
Br10 0.05634 -0.05789 0.06607
Br11 -0.05997 -0.05911 0.07086
Br12 0.06365 -0.06705 -0.07755
Br13 -0.05952 0.06013 -0.06992
Br14 0.05979 0.06031 0.06999
Br15 -0.04444 0.04750 0.05201
Br16 0.06420 0.06708 0.07797
Br17 -0.06421 0.06708 -0.07797
Br18 0.06390 0.06699 0.07779
Br19 -0.06420 -0.06708 0.07797
Br20 0.05720 0.05871 -0.06541
Br21 -0.04444 -0.04750 -0.05201
Br22 0.05720 -0.05871 0.06541
Br23 -0.05952 -0.06013 0.06992
Br24 0.06390 -0.06699 -0.07779
Br25 -0.05996 0.05910 -0.07085
Br26 0.05997 0.05911 0.07086
Br27 -0.05634 0.05789 0.06607
Br28 0.05979 -0.06031 -0.06999
Br29 -0.06365 0.06705 -0.07755
Br30 0.06365 0.06706 0.07755
Br31 -0.06390 -0.06699 0.07779
Br32 0.05634 0.05789 -0.06607
Br33 -0.05720 -0.05871 -0.06541
Br34 0.04444 -0.04750 0.05201
Br35 -0.05979 -0.06031 0.06999
Br36 0.06421 -0.06708 -0.07797
Sn1 0.00000 0.00000 -0.00031
Sn2 0.00000 0.00000 0.00031
Pb1 0.00000 0.00000 0.00000

strain yz +2%
b1 4×3×3 -0.02375825 161.99999999 161.97624174
b2 4×3×3 0.99999996 183.00000000 183.99999996
b3 4×3×3 1.00000038 183.00000000 184.00000038
stress -0.0172 -0.0187 -0.0174 0.6683 0.0000 0.0000
Ti1 0.40779 0.00218 -0.02632
Ti2 0.40812 -0.00064 0.02670
Ti3 0.40777 0.00076 -0.02495
Ti4 0.40778 -0.00076 0.02494
Ti5 0.40811 0.00063 -0.02671
Ti6 0.40780 -0.00218 0.02632
Br1 -0.10021 0.10874 -0.10747
Br2 -0.09440 -0.10263 -0.10309
Br3 0.09458 -0.11205 -0.11804
Br4 -0.09440 0.10263 0.10309
Br5 -0.10920 0.12009 -0.12231
Br6 -0.09371 0.10282 0.10217
Br7 -0.10920 -0.12087 0.12279
Br8 0.08828 0.10234 -0.10638
Br9 0.09546 0.11176 0.11655
Br10 0.10269 -0.11952 0.12393
Br11 -0.10005 -0.10822 0.10706
Br12 -0.10113 0.11385 0.11623
Br13 -0.10053 0.10927 -0.10793
Br14 -0.09387 -0.10193 -0.10299
Br15 0.08150 -0.09281 -0.09871
Br16 -0.10172 -0.11375 -0.11685
Br17 -0.10959 0.12080 -0.12313
Br18 -0.10083 -0.11284 -0.11609
Br19 -0.10959 -0.12081 0.12314
Br20 0.10312 0.12104 -0.12447
Br21 0.08150 0.09281 0.09871
Br22 0.10312 -0.12104 0.12447
Br23 -0.10053 -0.10927 0.10793
Br24 -0.10083 0.11284 0.11610
Br25 -0.10006 0.10822 -0.10706
Br26 -0.09371 -0.10282 -0.10217
Br27 0.09546 -0.11176 -0.11655
Br28 -0.09387 0.10193 0.10298
Br29 -0.10920 0.12087 -0.12279
Br30 -0.10113 -0.11385 -0.11623
Br31 -0.10920 -0.12009 0.12231
Br32 0.10269 0.11952 -0.12393
Br33 0.09458 0.11205 0.11804
Br34 0.08828 -0.10234 0.10638
Br35 -0.10021 -0.10874 0.10747
Br36 -0.10172 0.11375 0.11685
Sn1 -0.39911 -0.00058 -0.00097
Sn2 -0.39911 0.00058 0.00097
Pb1 -0.35146 0.00000 0.00000

strain yz -2%
b1 4×3×3 0.02375827 161.99999999 162.02375827
b2 4×3×3 1.00000038 183.00000000 184.00000038
b3 4×3×3 0.99999996 183.00000000 183.99999996
stress -0.0172 -0.0187 -0.0174 -0.6683 0.0000 0.0000
Ti1 -0.40812 0.00064 0.02670
Ti2 -0.40779 -0.00218 -0.02632
Ti3 -0.40778 0.00076 0.02494
Ti4 -0.40777 -0.00076 -0.02495
Ti5 -0.40780 0.00218 0.02632
Ti6 -0.40811 -0.00063 -0.02671
Br1 0.09387 -0.10193 0.10299
Br2 0.10054 0.10927 0.10793
Br3 -0.10312 0.12104 0.12447
Br4 0.10053 -0.10927 -0.10793
Br5 0.10083 -0.11284 0.11610
Br6 0.10005 -0.10822 -0.10706
Br7 0.10113 0.11385 -0.11623
Br8 -0.08150 -0.09281 0.09871
Br9 -0.10269 -0.11952 -0.12393
Br10 -0.09546 0.11176 -0.11655
Br11 0.09371 0.10282 -0.10217
Br12 0.10921 -0.12088 -0.12279
Br13 0.09440 -0.10263 0.10310
Br14 0.10021 0.10874 0.10747
Br15 -0.08828 0.10234 0.10638
Br16 0.10959 0.12080 0.12313
Br17 0.10172 -0.11375 0.11685
Br18 0.10920 0.12009 0.12231
Br19 0.10172 0.11375 -0.11684
Br20 -0.09458 -0.11205 0.11804
Br21 -0.08828 -0.10234 -0.10638
Br22 -0.09458 0.11205 -0.11804
Br23 0.09440 0.10263 -0.10309
Br24 0.10920 -0.12009 -0.12231
Br25 0.09371 -0.10282 0.10217
Br26 0.10005 0.10822 0.10706
Br27 -0.10269 0.11952 0.12393
Br28 0.10021 -0.10874 -0.10747
Br29 0.10113 -0.11385 0.11624
Br30 0.10920 0.12087 0.12279
Br31 0.10083 0.11284 -0.11609
Br32 -0.09546 -0.11176 0.11655
Br33 -0.10312 -0.12104 -0.12447
Br34 -0.08150 0.09281 -0.09871
Br35 0.09387 0.10193 -0.10298
Br36 0.10959 -0.12080 -0.12313
Sn1 0.39911 0.00058 -0.00097
Sn2 0.39911 -0.00058 0.00097
Pb1 0.35146 0.00000 0.00000

strain xz +2%
b1 4×3×3 -0.01505510 162.00000000 161.98494490
b2 4×3×3 0.98494492 183.00000000 183.98494492
b3 4×3×3 -0.98494461 183.00000000 182.01505539
stress -0.0184 -0.0178 -0.0176 0.0000 0.6798 0.0000
Ti1 -0.00015 0.41003 -0.00004
Ti2 0.00017 0.40808 0.00038
Ti3 -0.00001 0.40906 0.00000
Ti4 0.00000 0.40820 0.00000
Ti5 0.00014 0.41003 0.00004
Ti6 -0.00017 0.40808 -0.00038
Br1 0.10515 -0.09727 0.10498
Br2 -0.10609 -0.09716 -0.10459
Br3 -0.12708 0.10767 0.12005
Br4 0.11210 -0.10471 -0.10987
Br5 0.10768 -0.09973 0.11076
Br6 0.11184 -0.10392 -0.11029
Br7 -0.11345 -0.10770 0.11619
Br8 0.10754 0.09527 -0.09959
Br9 0.11925 0.09931 0.11141
Br10 -0.11925 0.09931 -0.11141
Br11 -0.11186 -0.10393 0.11030
Br12 0.11345 -0.10770 -0.11619
Br13 0.10609 -0.09716 0.10459
Br14 -0.10515 -0.09727 -0.10498
Br15 -0.10755 0.09527 0.09959
Br16 -0.10772 -0.09986 -0.11156
Br17 0.10771 -0.09985 0.11155
Br18 -0.10768 -0.09973 -0.11076
Br19 -0.11400 -0.10761 0.11708
Br20 0.12708 0.10767 -0.12005
Br21 0.10215 0.08526 0.09113
Br22 -0.11948 0.09831 -0.11280
Br23 -0.11208 -0.10470 0.10986
Br24 0.11443 -0.10770 -0.11632
Br25 0.10571 -0.09751 0.10512
Br26 -0.10572 -0.09751 -0.10512
Br27 -0.12565 0.10738 0.11964
Br28 0.11125 -0.10488 -0.10982
Br29 0.10714 -0.10002 0.11057
Br30 -0.10713 -0.10001 -0.11055
Br31 -0.11443 -0.10771 0.11632
Br32 0.12565 0.10738 -0.11964
Br33 0.11948 0.09831 0.11280
Br34 -0.10215 0.08526 -0.09113
Br35 -0.11125 -0.10488 0.10982
Br36 0.11400 -0.10761 -0.11708
Sn1 -0.00034 -0.41013 -0.00099
Sn2 0.00034 -0.41013 0.00100
Pb1 0.00000 -0.36353 0.00000

strain xz -2%
b1 4×3×3 0.01505506 162.00000000 162.01505506
b2 4×3×3 -0.98494463 183.00000000 182.01505537
b3 4×3×3 0.98494494 183.00000000 183.98494494
stress -0.0184 -0.0178 -0.0176 0.0000 -0.6798 0.0000
Ti1 -0.00017 -0.40808 0.00038
Ti2 0.00015 -0.41003 -0.00004
Ti3 0.00000 -0.40820 0.00000
Ti4 0.00001 -0.40906 0.00000
Ti5 0.00017 -0.40808 -0.00038
Ti6 -0.00014 -0.41003 0.00004
Br1 -0.11125 0.10488 -0.10982
Br2 0.11209 0.10470 0.10987
Br3 0.11948 -0.09831 -0.11280
Br4 -0.10608 0.09715 0.10459
Br5 -0.11444 0.10771 -0.11632
Br6 -0.10572 0.09751 0.10513
Br7 0.10713 0.10001 -0.11056
Br8 -0.10215 -0.08526 0.09113
Br9 -0.12565 -0.10738 -0.11964
Br10 0.12565 -0.10738 0.11964
Br11 0.10571 0.09750 -0.10512
Br12 -0.10713 0.10001 0.11056
Br13 -0.11209 0.10470 -0.10987
Br14 0.11125 0.10488 0.10982
Br15 0.10215 -0.08526 -0.09113
Br16 0.11400 0.10761 0.11708
Br17 -0.11401 0.10762 -0.11709
Br18 0.11444 0.10771 0.11632
Br19 0.10772 0.09986 -0.11156
Br20 -0.11948 -0.09831 0.11280
Br21 -0.10754 -0.09527 -0.09959
Br22 0.12708 -0.10767 0.12005
Br23 0.10609 0.09716 -0.10460
Br24 -0.10768 0.09973 0.11076
Br25 -0.11185 0.10392 -0.11029
Br26 0.11185 0.10392 0.11029
Br27 0.11925 -0.09931 -0.11141
Br28 -0.10515 0.09726 0.10497
Br29 -0.11345 0.10769 -0.11618
Br30 0.11346 0.10771 0.11619
Br31 0.10768 0.09973 -0.11076
Br32 -0.11925 -0.09931 0.11141
Br33 -0.12708 -0.10767 -0.12005
Br34 0.10755 -0.09527 0.09959
Br35 0.10515 0.09726 -0.10497
Br36 -0.10772 0.09986 0.11156
Sn1 0.00034 0.41013 -0.00100
Sn2 -0.00034 0.41013 0.00100
Pb1 0.00000 0.36353 0.00000

strain xy +2%
b1 4×3×3 0.00000000 162.00000000 162.00000000
b2 4×3×3 0.98514487 183.00000000 183.98514487
b3 4×3×3 0.98514487 183.00000000 183.98514487
stress -0.0189 -0.0185 -0.0172 0.0000 0.0000 0.6725
Ti1 0.02314 0.00168 0.39399
Ti2 -0.02314 -0.00168 0.39399
Ti3 0.02094 -0.00033 0.39269
Ti4 -0.02094 0.00033 0.39269
Ti5 0.02359 -0.00094 0.39375
Ti6 -0.02359 0.00094 0.39375
Br1 -0.11422 0.11583 -0.10035
Br2 -0.10872 -0.11024 -0.09481
Br3 -0.11516 0.12593 0.09371
Br4 0.11445 -0.11724 -0.10160
Br5 -0.10459 0.11143 -0.10013
Br6 0.11436 -0.11539 -0.10142
Br7 0.09676 0.10611 -0.09357
Br8 -0.09009 -0.10171 0.07162
Br9 0.10754 0.11888 0.08596
Br10 0.11459 -0.12537 0.09478
Br11 0.10869 0.10963 -0.09484
Br12 0.10363 -0.11170 -0.10043
Br13 -0.11445 0.11724 -0.10160
Br14 -0.10857 -0.10861 -0.09395
Br15 -0.09651 0.10985 0.08081
Br16 -0.09700 -0.10515 -0.09375
Br17 -0.10359 0.11079 -0.10036
Br18 -0.09747 -0.10561 -0.09361
Br19 0.09700 0.10515 -0.09375
Br20 -0.10691 -0.11822 0.08592
Br21 0.09009 0.10171 0.07162
Br22 0.11516 -0.12593 0.09371
Br23 0.10872 0.11024 -0.09481
Br24 0.10459 -0.11143 -0.10013
Br25 -0.11436 0.11539 -0.10142
Br26 -0.10869 -0.10963 -0.09484
Br27 -0.11459 0.12537 0.09478
Br28 0.11422 -0.11583 -0.10035
Br29 -0.10363 0.11170 -0.10043
Br30 -0.09676 -0.10611 -0.09357
Br31 0.09747 0.10561 -0.09361
Br32 -0.10754 -0.11888 0.08596
Br33 0.10691 0.11822 0.08592
Br34 0.09651 -0.10985 0.08081
Br35 0.10857 0.10861 -0.09395
Br36 0.10359 -0.11079 -0.10036
Sn1 0.00000 0.00000 -0.36701
Sn2 0.00000 0.00000 -0.36491
Pb1 0.00000 0.00000 -0.31689

strain xy -2%
b1 4×3×3 -0.00000000 162.00000000 162.00000000
b2 4×3×3 -0.98514446 183.00000000 182.01485554
b3 4×3×3 -0.98514446 183.00000000 182.01485554
stress -0.0189 -0.0185 -0.0172 0.0000 0.0000 -0.6725
Ti1 -0.02360 -0.00094 -0.39375
Ti2 0.02360 0.00094 -0.39375
Ti3 -0.02095 -0.00033 -0.39270
Ti4 0.02095 0.00033 -0.39270
Ti5 -0.02314 0.00167 -0.39399
Ti6 0.02314 -0.00167 -0.39399
Br1 0.10857 -0.10861 0.09396
Br2 0.11445 0.11724 0.10159
Br3 0.10691 -0.11822 -0.08592
Br4 -0.10872 0.11024 0.09481
Br5 0.09747 -0.10561 0.09361
Br6 -0.10869 0.10963 0.09485
Br7 -0.10363 -0.11170 0.10043
Br8 0.09651 0.10985 -0.08080
Br9 -0.11459 -0.12537 -0.09478
Br10 -0.10754 0.11889 -0.08596
Br11 -0.11436 -0.11539 0.10142
Br12 -0.09677 0.10611 0.09358
Br13 0.10872 -0.11024 0.09481
Br14 0.11421 0.11583 0.10035
Br15 0.09009 -0.10171 -0.07162
Br16 0.10359 0.11079 0.10036
Br17 0.09700 -0.10515 0.09375
Br18 0.10459 0.11143 0.10013
Br19 -0.10359 -0.11079 0.10036
Br20 0.11516 0.12593 -0.09371
Br21 -0.09651 -0.10985 -0.08080
Br22 -0.10691 0.11822 -0.08592
Br23 -0.11445 -0.11724 0.10159
Br24 -0.09747 0.10561 0.09361
Br25 0.10869 -0.10963 0.09485
Br26 0.11436 0.11539 0.10142
Br27 0.10754 -0.11889 -0.08596
Br28 -0.10857 0.10861 0.09396
Br29 0.09677 -0.10611 0.09358
Br30 0.10363 0.11170 0.10043
Br31 -0.10459 -0.11143 0.10013
Br32 0.11459 0.12537 -0.09478
Br33 -0.11516 -0.12593 -0.09371
Br34 -0.09009 0.10171 -0.07162
Br35 -0.11421 -0.11583 0.10035
Br36 -0.09700 0.10515 0.09375
Sn1 0.00000 0.00000 0.36491
Sn2 0.00000 0.00000 0.36701
Pb1 0.00000 0.00000 0.31689
```

A change of one cycle is a polarisation of one electron's charge times that vector over the volume. For the strain yz the phases change by -0.04752, 0.00000, 0.00000 over 4%. Multiplying by the unstrained vectors, dividing by 1545.95 Å³ and by the strain, and taking 1 e/Å² as 16.022 C/m² gives -0.136, 0.000, 0.000 C/m² along x, y and z. Here and below a 3×6 matrix has the polarisation along x, y and z as rows and the strains xx, yy, zz, yz, xz and xy as columns. With the atoms held, and averaged over the symmetry, the piezoelectric tensor e in C/m² is:

```
 0.000   0.000   0.000  -0.136   0.000   0.000
 0.000   0.000   0.000   0.000  -0.130   0.000
 0.000   0.000   0.000   0.000   0.000  -0.129
```

Real atoms don't stay put. The strain's forces on them, Λ, shift them by Φ⁻¹Λ, where Φ is the force constants, and the Born charges turn those shifts into a polarisation. The shifts, in Å for a strain of 1, are the following for one atom of each site, along x, y and z:

| Site | xx | yy | zz | yz | xz | xy |
| --- | --- | --- | --- | --- | --- | --- |
| Ti1 | 0.02 0.14 -0.04 | 0.00 -0.15 0.00 | 0.06 0.33 -0.02 | -0.09 0.02 0.43 | -0.04 0.07 0.02 | -0.03 -0.02 0.21 |
| Ti3 | 0.00 0.15 0.00 | 0.00 -0.17 0.00 | 0.00 0.31 0.00 | -0.14 0.00 0.41 | 0.00 0.09 0.00 | -0.08 0.00 0.23 |
| Br1 | 0.65 -0.19 0.28 | 0.12 -1.11 0.22 | -0.13 0.08 1.15 | -0.06 0.81 -0.12 | 0.58 -0.03 0.58 | -0.67 0.55 0.08 |
| Br2 | -0.80 -0.11 -0.25 | -0.09 -1.14 -0.21 | 0.18 0.12 -1.15 | 0.00 -0.83 -0.09 | -0.58 -0.06 -0.60 | -0.56 -0.63 0.04 |
| Br3 | 0.72 -0.18 -0.49 | 0.41 -0.75 -0.26 | 0.17 -0.32 -0.74 | 0.48 -0.52 -0.73 | -0.68 0.15 0.69 | -0.20 0.99 -0.04 |
| Br5 | 0.95 -0.24 0.23 | 0.21 -0.69 0.20 | 0.50 -0.54 0.58 | -0.45 0.53 -0.92 | 0.59 -0.09 0.56 | -0.44 0.53 0.01 |
| Br6 | -0.77 0.15 0.20 | -0.17 0.95 0.32 | 0.10 -0.13 1.18 | -0.02 0.87 0.04 | 0.57 -0.04 -0.59 | 0.59 -0.57 0.07 |
| Br7 | 0.81 0.27 -0.24 | 0.24 0.70 -0.18 | 0.46 0.58 -0.54 | -0.40 -0.58 0.90 | -0.50 -0.14 0.56 | 0.44 0.59 -0.02 |
| Br8 | -0.61 -0.19 0.60 | -0.47 -0.67 0.26 | -0.24 -0.43 0.74 | 0.33 0.47 -0.70 | 0.66 0.02 -0.67 | -0.16 -1.01 -0.19 |
| Br9 | 0.76 0.15 0.40 | 0.31 0.84 0.11 | 0.19 0.31 0.98 | 0.48 0.45 0.73 | 0.60 0.15 0.69 | 0.20 0.99 -0.05 |
| Br16 | -0.90 -0.23 -0.32 | -0.18 -0.69 -0.23 | -0.59 -0.55 -0.60 | -0.39 -0.54 -0.93 | -0.61 -0.09 -0.61 | -0.46 -0.55 0.00 |
| Sn1 | 0.00 0.00 0.03 | 0.00 0.00 0.08 | 0.00 0.00 -0.13 | 0.33 0.03 0.00 | 0.04 0.07 0.00 | 0.00 0.00 -0.23 |
| Pb1 | 0.00 0.00 0.00 | 0.00 0.00 0.00 | 0.00 0.00 0.00 | 0.10 0.00 0.00 | 0.00 -0.10 0.00 | 0.00 0.00 -0.45 |

They add this to e, in C/m²:

```
0.000  0.000  0.000  0.126  0.000  0.000
0.000  0.000  0.000  0.000  0.122  0.000
0.000  0.000  0.000  0.000  0.000  0.113
```

So the whole tensor is:

```
 0.000   0.000   0.000  -0.010   0.000   0.000
 0.000   0.000   0.000   0.000  -0.008   0.000
 0.000   0.000   0.000   0.000   0.000  -0.017
```

Its largest entry has a size of 0.02 ± 0.01 C/m². Worked out again, it changes by 0.004 with the Born charges raised by the program's estimate of their error.

The same shifts lower the elastic constants by ΛᵀΦ⁻¹Λ/V, from a mean of 46.8 GPa for C₁₁, C₂₂ and C₃₃ with the atoms held to 14.7. At zero field, in GPa, they are:

```
15.4   6.2   5.2   0.0   0.0   0.0
 6.2  14.8   4.6   0.0   0.0   0.0
 5.2   4.6  13.8   0.0   0.0   0.0
 0.0   0.0   0.0   6.0   0.0   0.0
 0.0   0.0   0.0   0.0   6.3   0.0
 0.0   0.0   0.0   0.0   0.0   7.0
```

The response to a stress is d = e C⁻¹, in pC/N:

```
 0.00   0.00   0.00  -1.64   0.00   0.00
 0.00   0.00   0.00   0.00  -1.23   0.00
 0.00   0.00   0.00   0.00   0.00  -2.38
```

Over all directions, the largest longitudinal coefficient, the charge on two faces for a force across them, is 1.0 ± 0.4 pC/N, along (-0.58, 0.58, 0.57). Worked out again, it changes by 0.01 with every frequency raised by 0.02%, as the tests moved the first frozen mode, with its noise added in quadrature; by 0.36 with the Born charges raised by the program's estimate of their error. In quadrature those give 0.36. The strained cells' mesh, cutoff and step weren't tested, and aren't in these error bars. In Kelvin's form, which doubles the shear constants, the lowest eigenvalue of the elastic constants is 8.8 GPa.

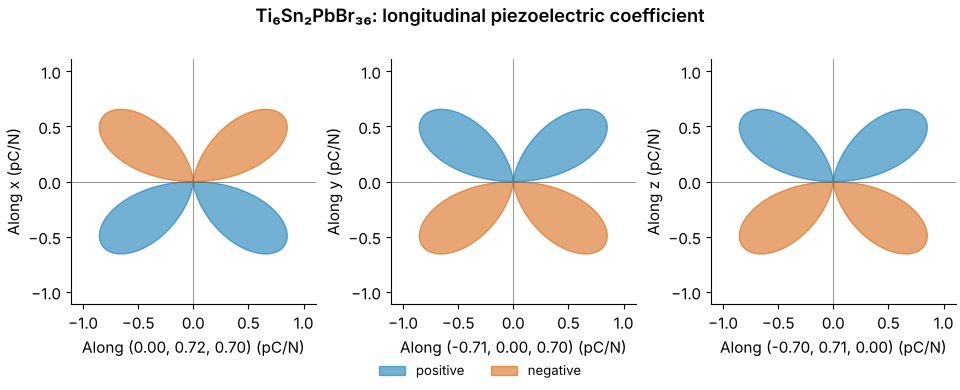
The longitudinal piezoelectric coefficient of ordering F1-1 (I222) in three planes through its best direction and a Cartesian axis, as it has almost none in the Cartesian planes. The distance from the centre is its size along that direction, and the colour its sign. A plane that looks empty has almost none.

#### Polarisation

The point group 222 isn't polar, so there is no spontaneous polarisation.

#### Second harmonics

Third-order perturbation theory in r²SCAN gives the electrons' static second-order susceptibility, half of which is the second-harmonic tensor. In pm/V, with the harmonic's polarisation as rows and the pump's pairs xx, yy, zz, yz, xz and xy as columns, it returned the susceptibility:

```
0.0000  0.0000  0.0000  6.8841  0.0000  0.0000
0.0000  0.0000  0.0000  0.0000  6.8841  0.0000
0.0000  0.0000  0.0000  0.0000  0.0000  6.8841
```

Halved and averaged over the symmetry, that is:

```
0.000  0.000  0.000  3.442  0.000  0.000
0.000  0.000  0.000  0.000  3.442  0.000
0.000  0.000  0.000  0.000  0.000  3.442
```

The largest static second-harmonic coefficient is d₁₄ = 3.44 ± 0.08 pm/V, and the root mean square for a powder is 2.91. That error bar is the program's own estimate, and leaves out the cutoff and the relaxation's tolerance, which can matter more. These are the limits at long wavelength. The indices' dispersion, which decides whether the phases can be matched, isn't included.

### Ordering F1-18 (P1)

#### Strained cells

The point group 1 has no inversion centre, so a strain can polarise the crystal. The relaxed cell was strained in each of the six ways, in both senses, with the atoms held at their fractional places. Each cell gave its polarisation as a Berry phase, its stress and its forces, in r²SCAN+rVV10 in our DFT code, on a mesh of 4×3×3 k-points. Shears are engineering strains, and a positive stress is a tension. The phases are along the cell's three vectors, in cycles, and only their changes mean anything. For each cell our DFT code printed the axis, the mesh, and the electronic, ionic and total phases, and returned the stress in GPa, as xx, yy, zz, yz, xz and xy, and the forces in eV/Å:

```
strain xx +1%
b1 4×3×3 0.38220086 183.61488545 183.99708631
b2 4×3×3 -0.43145971 165.43124609 164.99978638
b3 4×3×3 -0.37291095 189.37388901 189.00097806
stress 0.4667 0.3428 0.3414 -0.0024 0.0014 0.0016
Ti1 -0.00050 0.00568 -0.00521
Ti2 0.00062 -0.00090 -0.00012
Ti3 -0.00077 -0.00720 0.00756
Ti4 0.00110 0.00586 -0.00692
Ti5 0.00202 -0.00659 0.00732
Ti6 -0.00009 0.00146 -0.00033
Br1 0.06855 0.00118 0.07768
Br2 -0.07747 -0.08801 0.00170
Br3 0.05975 -0.07663 -0.00120
Br4 -0.07921 0.08748 -0.00149
Br5 0.07281 0.00423 0.08441
Br6 -0.05032 0.06311 -0.00020
Br7 0.07074 -0.00147 -0.08443
Br8 -0.07725 0.00449 0.08682
Br9 0.06439 0.07731 0.00276
Br10 -0.07617 -0.00395 -0.08715
Br11 0.07851 -0.00206 -0.08738
Br12 -0.07394 0.08376 0.00245
Br13 0.07698 0.00166 0.08809
Br14 -0.06661 -0.07954 -0.00085
Br15 0.07568 -0.08701 -0.00242
Br16 -0.04751 -0.06145 -0.00185
Br17 0.07054 0.00163 0.08319
Br18 -0.07200 -0.08228 -0.00233
Br19 0.07439 -0.00403 -0.08521
Br20 -0.07542 0.00329 0.08612
Br21 0.07458 0.08700 0.00214
Br22 -0.06568 -0.00439 -0.07584
Br23 0.04986 0.00045 -0.06243
Br24 -0.05876 0.07641 0.00099
Br25 0.07746 -0.00130 0.08733
Br26 -0.07938 -0.08725 0.00041
Br27 0.07582 -0.08567 -0.00281
Br28 -0.08023 0.08740 -0.00033
Br29 0.04968 0.00272 0.06087
Br30 -0.07362 -0.08568 -0.00287
Br31 0.06058 -0.00236 -0.07476
Br32 -0.05806 0.00060 0.07554
Br33 0.07559 0.08596 0.00182
Br34 -0.07321 -0.00117 -0.08604
Br35 0.07951 0.00088 -0.08691
Br36 -0.07288 0.08490 0.00196
Sn1 0.00058 0.00748 -0.00645
Sn2 -0.00162 -0.00096 0.00147
Pb1 0.00099 -0.00504 0.00493

strain xx -1%
b1 4×3×3 0.38252980 183.61488545 183.99741525
b2 4×3×3 -0.43148906 165.43124609 164.99975703
b3 4×3×3 -0.37292343 189.37388901 189.00096558
stress -0.4738 -0.3568 -0.3579 0.0033 -0.0001 0.0003
Ti1 -0.00075 -0.00417 0.00457
Ti2 -0.00257 -0.00121 -0.00030
Ti3 0.00055 0.00806 -0.00715
Ti4 -0.00189 -0.00486 0.00610
Ti5 -0.00162 0.00647 -0.00785
Ti6 0.00195 -0.00009 0.00183
Br1 -0.07136 -0.00059 -0.08530
Br2 0.07728 0.08904 -0.00154
Br3 -0.06458 0.08428 0.00160
Br4 0.07864 -0.08882 0.00206
Br5 -0.07317 -0.00395 -0.08628
Br6 0.05410 -0.06913 0.00017
Br7 -0.07155 0.00149 0.08661
Br8 0.07676 -0.00375 -0.08936
Br9 -0.06796 -0.08481 -0.00241
Br10 0.07571 0.00287 0.08943
Br11 -0.07853 0.00117 0.08909
Br12 0.07505 -0.08687 -0.00245
Br13 -0.07607 -0.00129 -0.08900
Br14 0.06912 0.08474 0.00115
Br15 -0.07628 0.08898 0.00174
Br16 0.05290 0.06780 0.00115
Br17 -0.07106 -0.00204 -0.08472
Br18 0.07257 0.08431 0.00233
Br19 -0.07429 0.00364 0.08710
Br20 0.07586 -0.00273 -0.08862
Br21 -0.07492 -0.08959 -0.00192
Br22 0.06890 0.00404 0.08480
Br23 -0.05304 -0.00103 0.06877
Br24 0.06426 -0.08275 -0.00132
Br25 -0.07680 0.00064 -0.08820
Br26 0.07907 0.08841 -0.00087
Br27 -0.07581 0.08829 0.00268
Br28 0.07984 -0.08949 0.00071
Br29 -0.05282 -0.00329 -0.06846
Br30 0.07317 0.08773 0.00273
Br31 -0.06457 0.00369 0.08223
Br32 0.06287 -0.00264 -0.08315
Br33 -0.07421 -0.08623 -0.00177
Br34 0.07261 0.00142 0.08729
Br35 -0.07878 -0.00100 0.08871
Br36 0.07345 -0.08802 -0.00258
Sn1 -0.00140 -0.00585 0.00726
Sn2 0.00070 0.00185 -0.00208
Pb1 -0.00133 0.00527 -0.00479

strain yy +1%
b1 4×3×3 0.37517302 183.61488545 183.99005847
b2 4×3×3 -0.43128454 165.43124609 164.99996156
b3 4×3×3 -0.37272936 189.37388901 189.00115965
stress 0.3382 0.7132 0.0683 -0.0025 0.0005 0.0013
Ti1 0.19397 -0.01011 -0.00745
Ti2 -0.20627 -0.00139 -0.00020
Ti3 0.19661 0.01220 0.00760
Ti4 0.19785 -0.00370 -0.00756
Ti5 0.19761 0.00669 0.00872
Ti6 -0.20164 0.00178 0.00009
Br1 0.00866 -0.00268 0.00037
Br2 -0.10673 -0.16522 0.00175
Br3 0.09785 -0.16201 0.00165
Br4 -0.10886 0.16935 -0.00138
Br5 0.00864 0.00117 0.01582
Br6 -0.07840 0.12746 -0.00089
Br7 0.00777 -0.00171 -0.01597
Br8 -0.00968 -0.00271 0.01643
Br9 0.09811 0.16279 0.00245
Br10 -0.00905 0.00059 -0.01493
Br11 0.01234 0.00287 -0.02044
Br12 -0.11107 0.17819 0.00104
Br13 0.01255 -0.00145 0.02022
Br14 -0.09651 -0.15760 -0.00085
Br15 0.11075 -0.17313 -0.00151
Br16 -0.08077 -0.13631 -0.00194
Br17 0.00749 0.00134 0.01617
Br18 -0.11212 -0.18029 -0.00022
Br19 0.00929 -0.00049 -0.01732
Br20 -0.00883 0.00037 0.01589
Br21 0.11182 0.17111 0.00007
Br22 -0.00710 0.00324 0.00125
Br23 0.00368 0.00277 0.00349
Br24 -0.09961 0.16899 -0.00094
Br25 0.01348 -0.00341 0.02220
Br26 -0.10932 -0.17136 0.00126
Br27 0.11228 -0.17331 0.00118
Br28 -0.10776 0.16565 -0.00134
Br29 0.00248 0.00005 -0.00477
Br30 -0.11231 -0.17656 -0.00111
Br31 0.00607 0.00029 0.00068
Br32 -0.00581 -0.00446 0.00001
Br33 0.11277 0.17463 -0.00148
Br34 -0.00890 0.00241 -0.01735
Br35 0.01328 0.00105 -0.02083
Br36 -0.11126 0.17385 -0.00028
Sn1 0.18484 -0.00838 -0.00298
Sn2 -0.19001 0.00025 -0.00132
Pb1 0.16181 0.00721 0.00471

strain yy -1%
b1 4×3×3 0.38960778 183.61488545 184.00449323
b2 4×3×3 -0.43166234 165.43124609 164.99958375
b3 4×3×3 -0.37309492 189.37388901 189.00079409
stress -0.3617 -0.7577 -0.0653 0.0035 0.0008 0.0007
Ti1 -0.21163 0.01318 0.00712
Ti2 0.22114 -0.00062 -0.00022
Ti3 -0.21351 -0.01323 -0.00709
Ti4 -0.21529 0.00569 0.00669
Ti5 -0.21369 -0.00820 -0.00942
Ti6 0.21983 -0.00047 0.00130
Br1 -0.01054 0.00372 -0.00464
Br2 0.11366 0.17213 -0.00180
Br3 -0.11078 0.17684 -0.00165
Br4 0.11534 -0.17687 0.00222
Br5 -0.00807 -0.00058 -0.01464
Br6 0.08851 -0.13864 0.00113
Br7 -0.00776 0.00171 0.01513
Br8 0.00807 0.00427 -0.01587
Br9 -0.10936 -0.17750 -0.00191
Br10 0.00755 -0.00209 0.01392
Br11 -0.01136 -0.00435 0.01914
Br12 0.11995 -0.18902 -0.00103
Br13 -0.01071 0.00204 -0.01797
Br14 0.10620 0.16899 0.00092
Br15 -0.11879 0.18181 0.00062
Br16 0.09320 0.14940 0.00124
Br17 -0.00710 -0.00170 -0.01480
Br18 0.12075 0.19038 0.00012
Br19 -0.00806 -0.00024 0.01612
Br20 0.00822 0.00037 -0.01532
Br21 -0.11976 -0.18014 0.00041
Br22 0.00953 -0.00439 0.00458
Br23 -0.00641 -0.00374 0.00021
Br24 0.11345 -0.18340 0.00074
Br25 -0.01194 0.00304 -0.02022
Br26 0.11609 0.17891 -0.00208
Br27 -0.11977 0.18266 -0.00179
Br28 0.11428 -0.17364 0.00208
Br29 -0.00512 -0.00040 -0.00003
Br30 0.11967 0.18588 0.00092
Br31 -0.00955 0.00079 0.00349
Br32 0.01025 0.00303 -0.00457
Br33 -0.11901 -0.18180 0.00197
Br34 0.00745 -0.00259 0.01571
Br35 -0.01143 -0.00107 0.01966
Br36 0.11962 -0.18399 -0.00025
Sn1 -0.20238 0.01168 0.00375
Sn2 0.20589 0.00042 0.00099
Pb1 -0.17665 -0.00824 -0.00490

strain zz +1%
b1 4×3×3 0.38953800 183.61488545 184.00442345
b2 4×3×3 -0.43171313 165.43124609 164.99953296
b3 4×3×3 -0.37304505 189.37388901 189.00084396
stress 0.3381 0.0695 0.7131 0.0029 0.0011 0.0008
Ti1 -0.19500 0.00930 0.00881
Ti2 0.20313 -0.00070 0.00005
Ti3 -0.19593 -0.00955 -0.01071
Ti4 -0.19678 0.00532 0.00926
Ti5 -0.19725 -0.00501 -0.01103
Ti6 0.20417 -0.00022 -0.00061
Br1 0.09778 0.00014 0.15985
Br2 -0.01350 -0.02165 0.00361
Br3 0.00623 -0.00010 0.00377
Br4 -0.01163 0.01927 -0.00099
Br5 0.11241 0.00312 0.17958
Br6 -0.00326 -0.00132 -0.00414
Br7 0.11145 -0.00081 -0.17986
Br8 -0.11158 0.00209 0.17371
Br9 0.00730 -0.00117 -0.00130
Br10 -0.11289 -0.00221 -0.17291
Br11 0.10774 -0.00138 -0.16744
Br12 -0.00833 0.01730 0.00014
Br13 0.10738 0.00194 0.16781
Br14 -0.00897 -0.00330 0.00180
Br15 0.00897 -0.01670 0.00039
Br16 -0.00048 0.00482 -0.00107
Br17 0.11179 0.00084 0.18095
Br18 -0.00770 -0.01664 -0.00052
Br19 0.11124 -0.00328 -0.17779
Br20 -0.11238 0.00203 0.17259
Br21 0.00909 0.01635 -0.00261
Br22 -0.09826 -0.00334 -0.16245
Br23 0.07851 0.00074 -0.12979
Br24 -0.00445 -0.00047 0.00067
Br25 0.10727 -0.00062 0.16616
Br26 -0.01133 -0.01939 0.00301
Br27 0.00879 -0.01543 0.00293
Br28 -0.01337 0.02046 -0.00318
Br29 0.08100 0.00363 0.13214
Br30 -0.00956 -0.01580 -0.00090
Br31 0.09984 -0.00110 -0.16378
Br32 -0.09698 -0.00171 0.16217
Br33 0.00902 0.01713 -0.00296
Br34 -0.11149 0.00016 -0.17199
Br35 0.10779 0.00024 -0.16566
Br36 -0.00892 0.01536 0.00016
Sn1 -0.18769 0.00675 0.00661
Sn2 0.18939 0.00233 -0.00081
Pb1 -0.16260 -0.00740 -0.00367

strain zz -1%
b1 4×3×3 0.37513316 183.61488545 183.99001861
b2 4×3×3 -0.43124356 165.43124609 165.00000253
b3 4×3×3 -0.37279142 189.37388901 189.00109759
stress -0.3615 -0.0640 -0.7604 -0.0025 0.0002 0.0011
Ti1 0.21019 -0.00811 -0.01087
Ti2 -0.22144 -0.00138 -0.00046
Ti3 0.21213 0.01059 0.01299
Ti4 0.21262 -0.00450 -0.01172
Ti5 0.21444 0.00479 0.01229
Ti6 -0.21894 0.00189 0.00213
Br1 -0.10777 0.00080 -0.17406
Br2 0.01242 0.01965 -0.00371
Br3 -0.01063 0.00462 -0.00405
Br4 0.00979 -0.01749 0.00140
Br5 -0.12073 -0.00293 -0.18925
Br6 0.00672 -0.00222 0.00468
Br7 -0.12033 0.00090 0.18980
Br8 0.11844 -0.00105 -0.18300
Br9 -0.01012 -0.00304 0.00198
Br10 0.11994 0.00092 0.18174
Br11 -0.11479 0.00020 0.17521
Br12 0.00824 -0.01755 0.00009
Br13 -0.11361 -0.00139 -0.17477
Br14 0.01077 0.00516 -0.00169
Br15 -0.00843 0.01555 -0.00122
Br16 0.00546 -0.00126 0.00033
Br17 -0.12042 -0.00129 -0.19050
Br18 0.00725 0.01595 0.00031
Br19 -0.11887 0.00302 0.18726
Br20 0.12036 -0.00126 -0.18172
Br21 -0.00855 -0.01585 0.00343
Br22 0.10905 0.00273 0.17872
Br23 -0.08813 -0.00157 0.14168
Br24 0.00956 -0.00251 -0.00093
Br25 -0.11380 0.00010 -0.17305
Br26 0.00979 0.01757 -0.00381
Br27 -0.00778 0.01500 -0.00374
Br28 0.01193 -0.01950 0.00393
Br29 -0.09099 -0.00432 -0.14594
Br30 0.00821 0.01461 0.00053
Br31 -0.11202 0.00241 0.17875
Br32 0.10999 -0.00002 -0.17719
Br33 -0.00665 -0.01455 0.00359
Br34 0.11866 -0.00009 0.17997
Br35 -0.11403 -0.00055 0.17340
Br36 0.00854 -0.01521 -0.00058
Sn1 0.20399 -0.00513 -0.00716
Sn2 -0.20737 -0.00184 0.00054
Pb1 0.17689 0.00813 0.00466

strain yz +2%
b1 4×3×3 0.38251483 183.61488545 183.99740028
b2 4×3×3 -0.43154368 165.43124609 164.99970241
b3 4×3×3 -0.37286113 189.37388901 189.00102788
stress -0.0079 0.0002 0.0103 0.1243 0.0017 0.0023
Ti1 -0.00477 -0.00678 0.00925
Ti2 0.00758 -0.00031 0.00034
Ti3 -0.00511 0.00894 -0.01143
Ti4 -0.00663 -0.00824 0.00495
Ti5 -0.00355 0.00989 -0.00811
Ti6 0.00217 0.00012 0.00083
Br1 -0.00530 0.01237 -0.00441
Br2 0.00284 0.00300 -0.01971
Br3 -0.00285 0.00384 -0.01324
Br4 0.00342 -0.00139 0.01926
Br5 0.00354 0.01712 0.00727
Br6 0.00620 -0.00557 0.01049
Br7 0.00482 -0.01754 -0.00741
Br8 0.00082 0.02000 0.00258
Br9 -0.00279 0.00392 0.01307
Br10 -0.00211 -0.01887 -0.00588
Br11 -0.00449 -0.02050 0.00086
Br12 -0.00042 0.00354 0.01925
Br13 -0.00199 0.01936 0.00281
Br14 0.00456 0.00020 -0.01302
Br15 -0.00021 -0.00482 -0.01997
Br16 0.00093 -0.00300 -0.00775
Br17 0.00508 0.01749 0.00842
Br18 -0.00174 -0.00444 -0.01830
Br19 0.00238 -0.01833 -0.00644
Br20 -0.00234 0.01938 0.00654
Br21 0.00009 0.00149 0.01930
Br22 0.00257 -0.01382 -0.00303
Br23 -0.00445 -0.00990 0.00515
Br24 0.00006 0.00069 0.01018
Br25 0.00009 0.02018 0.00113
Br26 0.00500 0.00305 -0.01912
Br27 -0.00335 0.00262 -0.01893
Br28 0.00553 -0.00479 0.01979
Br29 0.00168 0.00665 0.00663
Br30 -0.00226 -0.00470 -0.01601
Br31 0.00174 -0.00905 -0.00448
Br32 0.00187 0.01293 -0.00202
Br33 -0.00176 0.00006 0.01979
Br34 -0.00173 -0.01992 -0.00381
Br35 -0.00103 -0.01973 -0.00132
Br36 -0.00080 0.00251 0.01580
Sn1 -0.00141 -0.00353 0.00849
Sn2 0.00110 -0.00334 0.00215
Pb1 -0.00302 0.00921 -0.00996

strain yz -2%
b1 4×3×3 0.38220278 183.61488545 183.99708823
b2 4×3×3 -0.43140140 165.43124609 164.99984470
b3 4×3×3 -0.37296886 189.37388901 189.00092015
stress 0.0036 0.0121 -0.0005 -0.1234 -0.0004 -0.0004
Ti1 0.00355 0.00845 -0.01030
Ti2 -0.00933 -0.00180 -0.00092
Ti3 0.00485 -0.00850 0.01261
Ti4 0.00591 0.00984 -0.00631
Ti5 0.00402 -0.01080 0.00812
Ti6 -0.00044 0.00154 0.00059
Br1 0.00442 -0.01173 0.00192
Br2 -0.00396 -0.00660 0.01984
Br3 -0.00098 -0.00096 0.01348
Br4 -0.00518 0.00478 -0.01890
Br5 -0.00361 -0.01636 -0.00479
Br6 -0.00388 0.00349 -0.01071
Br7 -0.00545 0.01745 0.00522
Br8 -0.00216 -0.01895 -0.00047
Br9 0.00065 -0.00640 -0.01264
Br10 0.00100 0.01736 0.00341
Br11 0.00546 0.01947 -0.00371
Br12 0.00088 -0.00231 -0.01905
Br13 0.00376 -0.01880 0.00093
Br14 -0.00362 -0.00001 0.01332
Br15 0.00043 0.00203 0.01922
Br16 0.00313 0.00541 0.00691
Br17 -0.00526 -0.01780 -0.00565
Br18 0.00188 0.00230 0.01813
Br19 -0.00168 0.01750 0.00385
Br20 0.00215 -0.01855 -0.00438
Br21 0.00021 0.00061 -0.01876
Br22 -0.00088 0.01335 0.00718
Br23 0.00288 0.00938 -0.00296
Br24 0.00460 -0.00229 -0.01026
Br25 0.00147 -0.02088 0.00250
Br26 -0.00653 -0.00655 0.01879
Br27 0.00400 -0.00458 0.01851
Br28 -0.00694 0.00728 -0.01937
Br29 -0.00340 -0.00705 -0.01033
Br30 0.00149 0.00228 0.01563
Br31 -0.00469 0.01009 0.00726
Br32 0.00195 -0.01473 -0.00081
Br33 0.00372 0.00412 -0.01960
Br34 0.00056 0.01994 0.00044
Br35 0.00277 0.01971 -0.00145
Br36 0.00096 -0.00116 -0.01622
Sn1 0.00067 0.00590 -0.00835
Sn2 -0.00213 0.00412 -0.00266
Pb1 0.00276 -0.00957 0.01068

strain xz +2%
b1 4×3×3 0.37563083 183.61488545 183.99051628
b2 4×3×3 -0.43146512 165.43124609 164.99978098
b3 4×3×3 -0.35983628 189.37388901 189.01405273
stress -0.0158 0.0004 -0.0313 0.0012 0.6778 0.0078
Ti1 -0.00068 0.00532 -0.40647
Ti2 -0.01520 -0.01247 0.41544
Ti3 0.02884 0.00478 -0.40480
Ti4 -0.00010 0.00313 -0.40054
Ti5 0.03086 0.00331 -0.40062
Ti6 -0.01265 -0.01416 0.41409
Br1 0.15643 -0.00678 0.19706
Br2 0.00103 -0.00097 -0.01104
Br3 -0.00694 0.00848 0.02502
Br4 -0.00208 0.00419 -0.00859
Br5 0.14464 0.00121 0.20569
Br6 0.00013 -0.00029 -0.02461
Br7 -0.15708 0.00201 0.22400
Br8 0.16378 0.00249 -0.22661
Br9 0.00578 0.00237 0.02579
Br10 -0.15164 0.00187 -0.20909
Br11 -0.16332 -0.00397 0.22219
Br12 0.00828 -0.00629 -0.00679
Br13 0.14803 -0.00362 0.20429
Br14 -0.00039 0.00235 -0.02919
Br15 -0.00921 0.00611 0.00710
Br16 -0.00215 -0.00212 -0.02236
Br17 0.14109 0.00148 0.20292
Br18 -0.00715 -0.00550 -0.00632
Br19 -0.15789 0.00105 0.22539
Br20 0.16463 0.00108 -0.22960
Br21 0.00863 0.00831 0.00893
Br22 -0.15671 0.00942 -0.19603
Br23 -0.14785 -0.00782 0.19135
Br24 0.00717 -0.00670 -0.02691
Br25 0.15070 -0.00258 0.20570
Br26 -0.00048 0.00256 -0.00933
Br27 -0.00828 0.00413 0.00872
Br28 -0.00058 0.00338 -0.01130
Br29 0.13290 -0.00388 0.16596
Br30 -0.00890 -0.00738 -0.01099
Br31 -0.17212 -0.00146 0.22104
Br32 0.17204 0.00832 -0.22164
Br33 0.00891 0.00498 0.00715
Br34 -0.14974 0.00312 -0.20676
Br35 -0.16227 -0.00324 0.22500
Br36 0.00651 -0.00454 -0.01058
Sn1 0.00449 0.00995 -0.37394
Sn2 -0.01394 -0.02078 0.38098
Pb1 0.02246 0.00915 -0.32976

strain xz -2%
b1 4×3×3 0.38899089 183.61488545 184.00387634
b2 4×3×3 -0.43150859 165.43124609 164.99973750
b3 4×3×3 -0.38599515 189.37388901 188.98789386
stress -0.0187 0.0009 -0.0333 -0.0009 -0.6764 -0.0060
Ti1 0.02764 -0.00395 0.40559
Ti2 -0.01528 0.01047 -0.41586
Ti3 -0.00069 -0.00383 0.40528
Ti4 0.02756 -0.00232 0.39975
Ti5 -0.00227 -0.00336 0.39976
Ti6 -0.01379 0.01564 -0.41207
Br1 -0.17411 0.00716 -0.22384
Br2 -0.00251 -0.00174 0.01114
Br3 0.00288 -0.00377 -0.02488
Br4 0.00041 -0.00192 0.00909
Br5 -0.15795 -0.00154 -0.22543
Br6 0.00326 -0.00313 0.02464
Br7 0.14340 -0.00206 -0.20408
Br8 -0.15063 -0.00248 0.20592
Br9 -0.00870 -0.00666 -0.02521
Br10 0.16489 -0.00219 0.22905
Br11 0.14920 0.00370 -0.20256
Br12 -0.00807 0.00646 0.00678
Br13 -0.16113 0.00326 -0.22275
Br14 0.00221 -0.00057 0.02937
Br15 0.00973 -0.00753 -0.00769
Br16 0.00687 0.00559 0.02152
Br17 -0.15421 -0.00173 -0.22211
Br18 0.00680 0.00424 0.00635
Br19 0.14505 -0.00072 -0.20561
Br20 -0.15035 -0.00104 0.20943
Br21 -0.00760 -0.00735 -0.00862
Br22 0.17389 -0.00925 0.22425
Br23 0.13205 0.00728 -0.16815
Br24 -0.00235 0.00359 0.02677
Br25 -0.16394 0.00184 -0.22428
Br26 -0.00089 -0.00505 0.00894
Br27 0.00958 -0.00521 -0.00894
Br28 -0.00102 -0.00161 0.01174
Br29 -0.14792 0.00302 -0.19066
Br30 0.00728 0.00563 0.01080
Br31 0.15445 0.00293 -0.19469
Br32 -0.15359 -0.01034 0.19538
Br33 -0.00636 -0.00178 -0.00710
Br34 0.16251 -0.00279 0.22559
Br35 0.14865 0.00331 -0.20558
Br36 -0.00727 0.00536 0.00999
Sn1 0.02473 -0.00818 0.37509
Sn2 -0.01599 0.02136 -0.38225
Pb1 0.00359 -0.00878 0.33016

strain xy +2%
b1 4×3×3 0.38892024 183.61488545 184.00380569
b2 4×3×3 -0.44454007 165.43124609 164.98670602
b3 4×3×3 -0.37277057 189.37388901 189.00111844
stress -0.0161 -0.0304 -0.0009 0.0018 0.0075 0.6798
Ti1 -0.00020 0.40739 -0.01395
Ti2 0.01332 -0.40962 0.02302
Ti3 -0.03146 0.40300 -0.01337
Ti4 -0.00663 0.40549 -0.01263
Ti5 -0.02334 0.40708 -0.01170
Ti6 0.01417 -0.41597 0.02068
Br1 -0.00063 0.02979 -0.00392
Br2 -0.15129 -0.20513 0.00500
Br3 -0.17488 0.22497 -0.01060
Br4 0.16140 -0.22512 0.00544
Br5 0.01083 0.00994 0.01107
Br6 0.15106 -0.18959 0.00964
Br7 -0.00581 0.00730 0.00606
Br8 0.01081 -0.00871 -0.00704
Br9 0.15659 0.20005 -0.01076
Br10 -0.01212 -0.01009 -0.01004
Br11 -0.00358 0.00963 -0.00126
Br12 0.15772 -0.22705 0.00069
Br13 0.00526 0.00997 0.00222
Br14 -0.15817 -0.19743 0.00888
Br15 -0.16437 0.22938 -0.00309
Br16 -0.13167 -0.16611 0.00381
Br17 0.00570 0.00644 0.00602
Br18 -0.13995 -0.20393 0.00140
Br19 -0.00988 0.00843 0.00909
Br20 0.01051 -0.00741 -0.00817
Br21 0.15328 0.20822 -0.00366
Br22 -0.00805 -0.02521 -0.00170
Br23 0.00195 0.02446 0.00127
Br24 0.17384 -0.22171 0.00279
Br25 0.00059 0.00939 0.00216
Br26 -0.14744 -0.20490 0.00472
Br27 -0.16192 0.22417 -0.00517
Br28 0.16362 -0.22304 0.00582
Br29 0.00717 0.02294 0.00331
Br30 -0.14798 -0.20549 0.00022
Br31 -0.01002 0.02918 0.00750
Br32 0.00720 -0.02504 -0.00903
Br33 0.14762 0.20531 -0.00516
Br34 -0.00816 -0.00643 -0.00813
Br35 0.00032 0.00961 -0.00138
Br36 0.15972 -0.22336 0.00110
Sn1 -0.00075 0.36931 -0.01324
Sn2 0.01348 -0.38503 0.02661
Pb1 -0.02782 0.32496 -0.01452

strain xy -2%
b1 4×3×3 0.37593250 183.61488545 183.99081794
b2 4×3×3 -0.41840570 165.43124609 165.01284039
b3 4×3×3 -0.37304149 189.37388901 189.00084752
stress -0.0187 -0.0316 -0.0004 -0.0009 -0.0063 -0.6778
Ti1 -0.02928 -0.40554 0.01351
Ti2 0.01317 0.40760 -0.02344
Ti3 0.00282 -0.40189 0.01387
Ti4 -0.02283 -0.40495 0.01177
Ti5 -0.00496 -0.40713 0.01105
Ti6 0.01603 0.41700 -0.01931
Br1 -0.00155 -0.02895 -0.00004
Br2 0.16492 0.22385 -0.00471
Br3 0.15618 -0.19846 0.01089
Br4 -0.14773 0.20601 -0.00493
Br5 -0.01020 -0.00945 -0.00944
Br6 -0.13472 0.16693 -0.00971
Br7 0.00612 -0.00740 -0.00726
Br8 -0.01252 0.00953 0.00813
Br9 -0.17413 -0.22646 0.01059
Br10 0.01039 0.00887 0.00869
Br11 0.00488 -0.01052 -0.00078
Br12 -0.14354 0.20592 -0.00090
Br13 -0.00309 -0.00959 0.00055
Br14 0.17543 0.22114 -0.00818
Br15 0.15009 -0.20963 0.00288
Br16 0.14872 0.18938 -0.00459
Br17 -0.00503 -0.00680 -0.00411
Br18 0.15346 0.22377 -0.00140
Br19 0.01103 -0.00900 -0.01073
Br20 -0.01119 0.00799 0.00909
Br21 -0.16706 -0.22857 0.00352
Br22 0.01067 0.02467 0.00745
Br23 -0.00469 -0.02530 0.00223
Br24 -0.15471 0.19659 -0.00294
Br25 0.00120 -0.01005 0.00049
Br26 0.16139 0.22421 -0.00511
Br27 0.14827 -0.20365 0.00535
Br28 -0.14968 0.20299 -0.00569
Br29 -0.00979 -0.02347 -0.00783
Br30 0.16052 0.22551 -0.00019
Br31 0.00668 -0.02790 -0.00356
Br32 -0.00323 0.02331 0.00438
Br33 -0.15995 -0.22345 0.00522
Br34 0.00624 0.00660 0.00598
Br35 0.00152 -0.00970 -0.00050
Br36 -0.14620 0.20237 -0.00177
Sn1 -0.02978 -0.36761 0.01390
Sn2 0.01466 0.38627 -0.02686
Pb1 0.00144 -0.32508 0.01443
```

A change of one cycle is a polarisation of one electron's charge times that vector over the volume. For the strain yy the phases change by -0.01443, 0.00038, 0.00037 over 2%. Multiplying by the unstrained vectors, dividing by 1548.67 Å³ and by the strain, and taking 1 e/Å² as 16.022 C/m² gives -0.080, 0.002, 0.002 C/m² along x, y and z. Here and below a 3×6 matrix has the polarisation along x, y and z as rows and the strains xx, yy, zz, yz, xz and xy as columns. With the atoms held, and averaged over the symmetry, the piezoelectric tensor e in C/m² is:

```
-0.002  -0.080   0.080   0.001  -0.001   0.000
 0.000   0.002  -0.003   0.000   0.001  -0.080
 0.000   0.002  -0.002   0.000   0.080   0.001
```

Real atoms don't stay put. The strain's forces on them, Λ, shift them by Φ⁻¹Λ, where Φ is the force constants, and the Born charges turn those shifts into a polarisation. The shifts, in Å for a strain of 1, are the following for one atom of each site, along x, y and z:

| Site | xx | yy | zz | yz | xz | xy |
| --- | --- | --- | --- | --- | --- | --- |
| Ti1 | -0.01 0.05 -0.11 | -0.34 0.43 0.08 | 0.38 0.08 -0.40 | 0.00 0.05 0.15 | 0.04 0.00 0.03 | -0.10 -0.04 0.03 |
| Ti2 | -0.08 -0.04 -0.07 | 0.14 0.07 0.05 | -0.44 0.04 0.07 | -0.06 0.11 0.09 | -0.05 0.08 -0.10 | -0.05 0.13 -0.19 |
| Ti3 | 0.01 -0.03 0.22 | -0.16 -0.48 -0.19 | 0.34 -0.04 0.38 | 0.04 -0.14 -0.15 | 0.15 0.01 0.06 | 0.04 -0.04 0.10 |
| Ti4 | -0.14 0.16 -0.12 | -0.10 0.06 0.06 | 0.24 -0.24 -0.40 | 0.02 -0.01 -0.21 | -0.09 -0.08 0.18 | 0.22 0.00 0.05 |
| Ti5 | -0.11 -0.29 0.03 | -0.26 -0.10 -0.07 | 0.12 0.26 0.45 | -0.06 0.04 0.24 | 0.01 -0.15 0.10 | -0.29 -0.04 0.01 |
| Ti6 | 0.05 0.17 0.09 | 0.48 -0.14 -0.03 | -0.31 0.01 -0.05 | 0.05 -0.09 -0.09 | -0.06 0.15 -0.09 | 0.21 0.08 -0.09 |
| Br1 | 0.92 0.15 0.31 | 0.19 0.37 0.02 | -0.24 -0.23 1.90 | -0.18 0.61 0.03 | 0.58 -0.25 0.48 | 0.20 0.80 -0.04 |
| Br2 | -0.66 -0.39 -0.14 | -0.39 -1.30 0.19 | 0.24 0.19 -0.37 | 0.10 -0.02 -0.51 | -0.03 0.06 -0.40 | -0.81 -0.82 0.01 |
| Br3 | 0.35 -0.74 -0.34 | 0.55 -1.66 0.02 | 0.09 0.08 0.22 | 0.10 0.10 -0.27 | -0.04 0.04 0.64 | -1.06 0.58 -0.03 |
| Br4 | -1.01 -0.02 -0.06 | -0.27 1.67 -0.03 | 0.11 0.24 0.64 | 0.13 0.17 0.82 | 0.09 -0.07 -0.57 | 0.48 -0.78 0.04 |
| Br5 | 0.92 0.09 0.45 | -0.04 -0.30 -0.30 | 0.78 0.04 1.94 | 0.12 0.19 -0.17 | 0.73 -0.04 0.95 | 0.17 0.47 0.05 |
| Br6 | -0.28 0.55 0.35 | 0.07 1.58 -0.13 | -0.36 0.03 0.16 | 0.12 0.05 0.36 | 0.23 0.04 -0.94 | 1.00 -0.26 0.16 |
| Br7 | 0.68 0.03 -0.41 | -0.03 0.22 0.13 | 0.64 -0.20 -2.01 | 0.20 -0.29 -0.12 | -0.77 -0.01 1.00 | 0.09 0.39 -0.01 |
| Br8 | -1.07 0.33 0.20 | 0.52 -0.37 -0.02 | -0.59 -0.09 1.57 | 0.11 0.54 -0.05 | 0.64 0.11 -0.91 | 0.41 -0.39 0.02 |
| Br9 | 0.83 0.34 -0.08 | 0.73 1.54 0.09 | 0.08 -0.11 0.08 | -0.16 0.17 0.31 | 0.31 -0.03 0.71 | 0.83 0.57 -0.16 |
| Br10 | -0.93 -0.18 -0.37 | 0.08 -0.05 0.11 | -0.78 -0.03 -1.50 | 0.02 -0.30 0.02 | -0.82 0.02 -0.87 | -0.32 -0.51 -0.03 |
| Br11 | 0.82 -0.34 -0.22 | -0.28 -0.18 -0.07 | 0.18 0.30 -1.31 | -0.28 -0.68 0.09 | -0.64 -0.27 0.93 | -0.44 0.38 -0.09 |
| Br12 | -1.14 0.15 -0.03 | -0.85 1.95 0.08 | 0.45 0.10 -0.42 | -0.09 -0.01 0.57 | 0.16 0.06 -0.55 | 0.57 -0.88 0.04 |
| Br13 | 0.69 0.20 0.19 | -0.16 0.45 0.08 | 0.37 -0.14 1.30 | -0.21 0.54 -0.04 | 0.69 -0.21 0.92 | 0.43 0.44 -0.09 |
| Br14 | -0.55 -0.29 -0.22 | -0.08 -1.45 0.11 | -0.27 -0.12 -0.54 | 0.18 -0.10 -0.44 | -0.42 0.11 -0.87 | -0.85 -0.59 0.20 |
| Br15 | 0.98 -0.09 0.06 | 0.92 -1.64 -0.11 | -0.32 0.02 -0.22 | -0.06 -0.18 -0.56 | -0.27 0.04 0.44 | -0.69 0.77 -0.08 |
| Br16 | -0.54 -0.68 0.13 | -0.60 -1.51 -0.03 | -0.52 0.01 0.22 | -0.09 0.04 0.05 | 0.08 0.06 -0.74 | -0.90 -0.43 -0.02 |
| Br17 | 0.68 -0.09 0.32 | -0.22 -0.21 -0.12 | 0.63 0.11 1.98 | 0.14 0.40 0.14 | 0.60 -0.08 0.97 | -0.20 0.41 -0.02 |
| Br18 | -0.90 -0.25 0.03 | -0.67 -2.00 -0.03 | 0.34 -0.01 0.33 | -0.11 -0.05 -0.55 | 0.03 0.06 -0.54 | -0.45 -0.99 0.09 |
| Br19 | 1.08 0.00 -0.24 | -0.34 0.39 0.10 | 0.90 0.01 -1.91 | 0.03 -0.36 0.15 | -0.63 -0.05 0.87 | -0.22 0.46 -0.02 |
| Br20 | -0.91 0.07 0.24 | 0.09 0.29 0.01 | -0.79 0.10 1.63 | -0.03 0.50 0.13 | 0.74 0.02 -0.86 | 0.20 -0.50 -0.04 |
| Br21 | 0.77 0.55 0.32 | 0.70 1.50 0.00 | -0.23 -0.06 -0.15 | 0.05 -0.09 0.37 | 0.14 0.04 0.39 | 1.03 0.80 0.02 |
| Br22 | -0.96 -0.14 -0.38 | 0.13 0.27 0.05 | -0.48 0.01 -1.64 | 0.12 -0.44 -0.11 | -0.77 0.19 -0.61 | -0.35 -0.66 0.06 |
| Br23 | 0.38 -0.17 -0.57 | 0.44 -0.28 0.10 | -0.14 0.16 -1.81 | -0.10 -0.42 -0.03 | -0.81 -0.14 0.17 | -0.02 0.99 0.02 |
| Br24 | -0.40 0.67 0.00 | -0.55 1.82 0.02 | -0.44 -0.24 -0.20 | -0.20 -0.08 -0.03 | -0.09 0.06 -0.62 | 0.93 -0.73 -0.05 |
| Br25 | 0.67 0.09 0.30 | -0.24 0.40 0.00 | 0.40 -0.04 1.37 | -0.03 0.68 0.17 | 0.77 0.08 0.81 | -0.05 0.47 0.00 |
| Br26 | -1.11 -0.06 -0.13 | 0.00 -1.79 0.11 | 0.25 -0.23 -0.31 | 0.17 -0.10 -0.89 | -0.17 -0.02 -0.45 | -0.47 -0.79 0.12 |
| Br27 | 0.81 -0.30 -0.29 | 0.46 -1.50 0.26 | -0.37 0.10 0.27 | -0.09 0.10 -0.52 | -0.22 -0.01 0.38 | -0.58 1.08 -0.14 |
| Br28 | -0.89 0.24 0.22 | -0.24 1.24 -0.31 | 0.28 -0.09 0.34 | 0.22 -0.03 0.60 | 0.25 0.09 -0.45 | 0.58 -0.95 0.16 |
| Br29 | 0.82 0.00 0.77 | 0.42 -0.31 0.01 | 0.67 0.05 1.13 | 0.10 0.02 0.01 | 0.99 0.00 0.36 | 0.08 0.71 -0.02 |
| Br30 | -0.92 -0.59 -0.11 | -0.86 -1.53 -0.12 | -0.02 0.40 0.35 | -0.17 0.11 -0.11 | -0.11 -0.09 -0.33 | -0.95 -0.88 0.05 |
| Br31 | 0.73 -0.11 -0.69 | 0.26 0.33 0.22 | 0.72 0.01 -1.18 | 0.16 -0.12 0.01 | -0.96 0.02 0.58 | 0.03 0.52 -0.01 |
| Br32 | -0.20 0.22 0.71 | -0.01 -0.23 -0.13 | -0.54 -0.09 1.56 | -0.03 0.35 -0.05 | 0.98 0.02 -0.58 | -0.01 -0.58 -0.02 |
| Br33 | 0.71 0.28 0.10 | 0.52 1.61 -0.17 | -0.42 0.01 -0.17 | -0.04 0.09 0.70 | 0.08 0.01 0.38 | 0.50 1.05 -0.15 |
| Br34 | -0.45 0.03 -0.43 | 0.39 0.00 0.05 | -0.70 0.13 -1.58 | 0.02 -0.59 -0.08 | -0.81 0.04 -0.87 | 0.05 -0.32 -0.01 |
| Br35 | 0.89 0.01 -0.06 | -0.14 -0.67 -0.16 | 0.43 0.01 -1.34 | -0.08 -0.72 -0.24 | -0.53 0.01 0.88 | -0.05 0.61 0.04 |
| Br36 | -0.86 0.52 0.05 | -0.89 1.33 -0.04 | 0.09 -0.38 -0.36 | -0.10 -0.10 0.22 | 0.02 -0.02 -0.23 | 0.85 -0.86 0.06 |
| Sn1 | 0.20 0.16 -0.15 | 0.11 0.31 0.09 | -0.29 -0.12 0.06 | -0.02 0.04 -0.08 | -0.25 -0.03 -0.30 | 0.13 0.08 0.02 |
| Sn2 | 0.00 -0.04 -0.09 | 0.19 0.01 0.00 | -0.05 -0.01 -0.03 | 0.01 0.04 -0.02 | 0.09 0.11 0.17 | -0.13 -0.14 -0.07 |
| Pb1 | 0.14 -0.17 0.27 | 0.36 -0.16 0.06 | -0.44 -0.05 -0.09 | 0.01 0.00 0.03 | 0.20 0.00 -0.51 | -0.05 0.39 0.02 |

They add this to e, in C/m²:

```
 0.003   0.084  -0.085  -0.001   0.001  -0.001
-0.001  -0.001   0.001   0.001   0.001   0.078
 0.001  -0.001   0.000  -0.001  -0.081  -0.003
```

So the whole tensor is:

```
 0.001   0.004  -0.005   0.000   0.000  -0.001
-0.001   0.001  -0.001   0.000   0.002  -0.002
 0.001   0.001  -0.001   0.000   0.000  -0.002
```

Its largest entry has a size of 0.01 ± 0.01 C/m². None of the tests changes it in these digits.

The same shifts lower the elastic constants by ΛᵀΦ⁻¹Λ/V, from a mean of 64.7 GPa for C₁₁, C₂₂ and C₃₃ with the atoms held to 15.2. At zero field, in GPa, they are:

```
15.0   5.7   5.8  -0.5   0.0   0.0
 5.7  15.3   3.2  -0.2   0.0   0.0
 5.8   3.2  15.3  -0.1   0.0   0.0
-0.5  -0.2  -0.1   4.7   0.0   0.0
 0.0   0.0   0.0   0.0   6.5  -0.5
 0.0   0.0   0.0   0.0  -0.5   6.5
```

The response to a stress is d = e C⁻¹, in pC/N:

```
 0.11   0.32  -0.44  -0.02   0.04  -0.10
-0.05   0.11  -0.10   0.07   0.22  -0.26
 0.06   0.09  -0.12  -0.04  -0.08  -0.27
```

Over all directions, the largest longitudinal coefficient, the charge on two faces for a force across them, is 0.3 ± 0.1 pC/N, along (-0.40, -0.14, -0.91). Worked out again, it changes by 0.01 with every frequency raised by 0.07%, as the tests moved the first frozen mode, with its noise added in quadrature; by 0.01 with the Born charges raised by the program's estimate of their error. In quadrature those give 0.01. The strained cells' mesh, cutoff and step weren't tested, and aren't in these error bars. In Kelvin's form, which doubles the shear constants, the lowest eigenvalue of the elastic constants is 8.3 GPa.

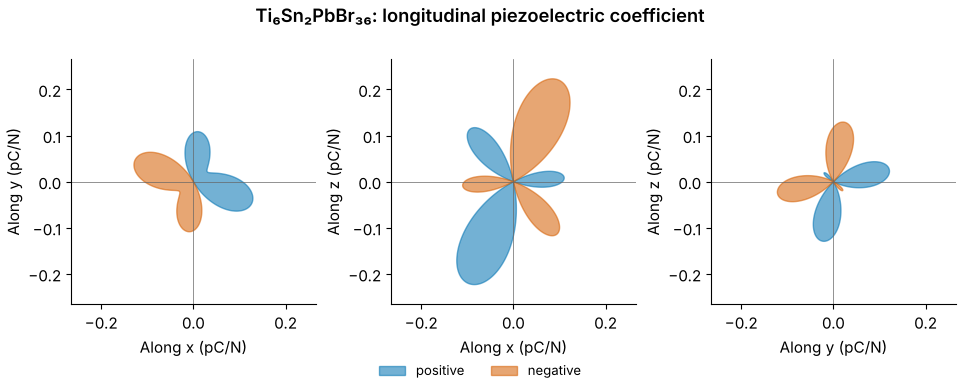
The longitudinal piezoelectric coefficient of ordering F1-18 (P1) in the three Cartesian planes. The distance from the centre is its size along that direction, and the colour its sign. A plane that looks empty has almost none.

#### Polarisation

The point group 1 is polar. A polarisation has a meaning only against a non-polar reference, and the nearest centrosymmetric arrangement that was found in this cell needs an atom to move by 1.52 Å, so none is given.

#### Second harmonics

Third-order perturbation theory in r²SCAN gives the electrons' static second-order susceptibility, half of which is the second-harmonic tensor. In pm/V, with the harmonic's polarisation as rows and the pump's pairs xx, yy, zz, yz, xz and xy as columns, it returned the susceptibility:

```
 -2.4628    9.9290  -12.8121   -0.0591    0.8413    0.6464
  0.6464   -2.2867    0.1602    0.2560   -0.0591    9.9290
  0.8413    0.2560    1.1184    0.1602  -12.8121   -0.0591
```

Halved and averaged over the symmetry, that is:

```
-1.231   4.965  -6.406  -0.030   0.421   0.323
 0.323  -1.143   0.080   0.128  -0.030   4.965
 0.421   0.128   0.559   0.080  -6.406  -0.030
```

The largest static second-harmonic coefficient is d₁₃ = -6.4060 ± 0.0004 pm/V, and the root mean square for a powder is 4.95. That error bar is the program's own estimate, and leaves out the cutoff and the relaxation's tolerance, which can matter more. These are the limits at long wavelength. The indices' dispersion, which decides whether the phases can be matched, isn't included.

These values belong to single orderings and aren't averaged. A disordered crystal that holds each ordering and its inverse equally has no net piezoelectricity, polarisation or second harmonic.

The error bars are numerical, and rounded up. They leave out the functional's own error, which is usually the larger, and all effects of temperature.

These are this log's own runs. The modes and the unstrained crystal's tensors are from those of the earlier logs, whose wall times name their builds.

```
Our DFT code, r²SCAN+rVV10, the stress and forces of a strained cell: 45 atoms (P1 at rest), 4×3×3 k-points, 500 eV, 38 s (median of 12 runs) on one NVIDIA H100 GPU
Our DFT code, r²SCAN+rVV10, the stress and forces of a strained cell: 45 atoms (I222 at rest), 4×3×3 k-points, 500 eV, 28 s (median of 12 runs) on one NVIDIA H100 GPU
Our DFT code, r²SCAN+rVV10, the stress and forces of a strained cell: 45 atoms (P1 at rest), 4×3×3 k-points, 500 eV, 39 s (median of 12 runs) on one NVIDIA H100 GPU
```

### Limits

All values are at 0 K, for a single domain.

## Infrared spectrum and reflectivity: polymorph F1 of Ti6Sn2PbBr36

Polymorph F1 of Ti6Sn2PbBr36 has several orderings, and each that is calculated stands for those nearest to it. At 300 K, ordering F1-10 (P1) stands for 51%, ordering F1-1 (I222) stands for 25% and ordering F1-18 (P1) stands for 13% of the polymorph. Orderings that stand for the other 11% weren't taken further.

### Ordering F1-10 (P1)

#### The lines

A vibration absorbs infrared light if it moves charge. Its dipole p is the sum over the atoms of the Born charge times the mass-weighted eigenvector over the root of the mass. The modes are from r²SCAN+rVV10 and the Born charges from r²SCAN, both in our DFT code. A line's strength, averaged over directions, is 974.88 |p|² in km/mol of cells, with p in e/√amu. For the strongest, at 381 cm⁻¹ (A), that is 974.88 × 0.66686 = 650.1 km/mol, and the cell holds one formula unit.

| cm⁻¹ | µm | Symmetry | Strength (km/mol per formula unit) | Share of all (%) | Share along x, y, z (%) | Kinetic energy and motion |
| --- | --- | --- | --- | --- | --- | --- |
| 26.2 | 382.3 | A | 0.180 | 0.0 | 0 35 65 | Br 78% |
| 26.6 | 375.9 | A | 0.100 | 0.0 | 77 2 20 | Br 83% |
| 27.0 | 370.4 | A | 0.414 | 0.0 | 1 37 62 | Br 69%, Pb 24% |
| 28.2 | 355.2 | A | 0.140 | 0.0 | 30 0 70 | Br 78% |
| 28.5 | 351.3 | A | 0.197 | 0.0 | 79 6 15 | Br 83% |
| 28.9 | 346.2 | A | 0.166 | 0.0 | 1 41 57 | Br 86% |
| 29.5 | 338.8 | A | 0.0590 | 0.0 | 5 10 85 | Br 88% |
| 31.4 | 318.4 | A | 0.113 | 0.0 | 98 2 0 | Br 83% |
| 31.8 | 314.1 | A | 0.108 | 0.0 | 38 42 20 | Br 83% |
| 32.2 | 310.7 | A | 0.200 | 0.0 | 3 97 0 | Br 81% |
| 32.6 | 306.6 | A | 0.0820 | 0.0 | 55 45 0 | Br 81% |
| 33.0 | 302.8 | A | 0.112 | 0.0 | 80 18 2 | Br 85% |
| 33.6 | 297.6 | A | 0.0236 | 0.0 | 69 0 31 | Br 83% |
| 34.8 | 287.6 | A | 0.244 | 0.0 | 32 29 39 | Br 84% |
| 35.1 | 285.1 | A | 0.305 | 0.0 | 67 19 14 | Br 84% |
| 35.6 | 281.2 | A | 0.198 | 0.0 | 36 51 13 | Br 84% |
| 35.7 | 280.2 | A | 0.0742 | 0.0 | 0 52 47 | Br 82% |
| 36.1 | 277.0 | A | 0.0971 | 0.0 | 36 63 1 | Br 86% |
| 36.3 | 275.1 | A | 0.102 | 0.0 | 9 85 6 | Br 88% |
| 37.2 | 268.7 | A | 0.0929 | 0.0 | 2 82 16 | Br 86% |
| 38.0 | 263.3 | A | 0.121 | 0.0 | 23 11 66 | Br 88% |
| 38.2 | 261.6 | A | 0.0965 | 0.0 | 0 45 55 | Br 91% |
| 39.7 | 252.0 | A | 0.0999 | 0.0 | 21 70 9 | Br 88% |
| 40.3 | 248.0 | A | 0.368 | 0.0 | 50 21 29 | Br 94% |
| 40.5 | 246.9 | A | 0.551 | 0.0 | 18 27 55 | Br 91% |
| 40.8 | 245.0 | A | 0.0494 | 0.0 | 6 51 42 | Br 86% |
| 41.0 | 243.8 | A | 0.0027 | 0.0 | 1 99 0 | Br 93% |
| 41.2 | 242.6 | A | 0.187 | 0.0 | 9 90 1 | Br 93% |
| 41.8 | 239.3 | A | 0.201 | 0.0 | 4 95 1 | Br 93% |
| 42.9 | 233.2 | A | 0.152 | 0.0 | 41 15 44 | Br 89% |
| 43.3 | 230.7 | A | 0.363 | 0.0 | 16 61 23 | Br 93% |
| 43.7 | 228.7 | A | 0.0839 | 0.0 | 9 10 82 | Br 89% |
| 44.4 | 225.1 | A | 0.0730 | 0.0 | 82 17 1 | Br 90% |
| 45.0 | 222.4 | A | 0.430 | 0.0 | 2 1 96 | Br 90% |
| 45.4 | 220.4 | A | 0.0611 | 0.0 | 9 29 62 | Br 97% |
| 45.6 | 219.4 | A | 0.382 | 0.0 | 0 62 38 | Br 99% |
| 46.2 | 216.5 | A | 0.119 | 0.0 | 72 19 9 | Br 97% |
| 46.8 | 213.8 | A | 0.0636 | 0.0 | 26 73 1 | Br 92% |
| 47.3 | 211.4 | A | 0.0126 | 0.0 | 32 38 29 | Br 95% |
| 48.0 | 208.4 | A | 0.261 | 0.0 | 52 47 0 | Br 93% |
| 48.3 | 207.0 | A | 0.187 | 0.0 | 1 87 12 | Br 95% |
| 48.8 | 204.9 | A | 0.0423 | 0.0 | 95 0 5 | Br 97% |
| 49.2 | 203.3 | A | 0.289 | 0.0 | 64 35 1 | Br 91% |
| 50.2 | 199.3 | A | 0.215 | 0.0 | 37 32 31 | Br 97% |
| 51.3 | 194.8 | A | 0.323 | 0.0 | 99 1 0 | Br 93% |
| 51.6 | 193.8 | A | 0.277 | 0.0 | 68 0 32 | Br 92% |
| 52.1 | 192.0 | A | 0.143 | 0.0 | 23 75 2 | Br 95% |
| 53.0 | 188.5 | A | 0.288 | 0.0 | 8 11 80 | Br 90% |
| 53.9 | 185.4 | A | 0.350 | 0.0 | 56 44 0 | Br 92% |
| 55.4 | 180.6 | A | 0.165 | 0.0 | 0 2 98 | Br 97% |
| 55.5 | 180.0 | A | 0.0618 | 0.0 | 2 54 45 | Br 98% |
| 62.6 | 159.8 | A | 0.233 | 0.0 | 2 63 34 | Br 97% |
| 64.5 | 154.9 | A | 0.337 | 0.0 | 7 74 19 | Br 98% |
| 66.9 | 149.5 | A | 1.41 | 0.0 | 1 58 41 | Br 95% |
| 67.9 | 147.3 | A | 3.23 | 0.1 | 2 23 74 | Br 96% |
| 69.9 | 143.0 | A | 0.863 | 0.0 | 31 56 13 | Br 97% |
| 70.5 | 141.8 | A | 7.57 | 0.2 | 29 71 0 | Br 92% |
| 71.6 | 139.7 | A | 8.79 | 0.2 | 21 14 66 | Br 89% |
| 73.4 | 136.2 | A | 5.58 | 0.1 | 30 13 57 | Br 93% |
| 74.1 | 135.0 | A | 1.70 | 0.0 | 90 9 1 | Br 97% |
| 74.8 | 133.6 | A | 0.412 | 0.0 | 58 32 10 | Br 98% |
| 75.9 | 131.7 | A | 1.03 | 0.0 | 0 20 80 | Br 97% |
| 76.4 | 131.0 | A | 1.32 | 0.0 | 17 80 3 | Br 98% |
| 77.3 | 129.4 | A | 0.796 | 0.0 | 59 6 35 | Br 99% |
| 78.4 | 127.6 | A | 0.225 | 0.0 | 26 26 49 | Br 99% |
| 78.8 | 126.9 | A | 0.458 | 0.0 | 0 21 79 | Br 99% |
| 79.8 | 125.3 | A | 1.07 | 0.0 | 0 77 23 | Br 99% |
| 80.0 | 125.0 | A | 0.484 | 0.0 | 1 3 96 | Br 99% |
| 81.0 | 123.5 | A | 0.263 | 0.0 | 10 58 32 | Br 98% |
| 81.3 | 123.0 | A | 2.45 | 0.1 | 4 93 3 | Br 98% |
| 81.9 | 122.1 | A | 20.7 | 0.5 | 7 48 45 | Br 85% |
| 82.3 | 121.6 | A | 1.86 | 0.0 | 4 4 92 | Br 98% |
| 84.5 | 118.3 | A | 14.3 | 0.3 | 2 46 52 | Br 88% |
| 84.6 | 118.2 | A | 12.8 | 0.3 | 91 1 8 | Br 82% |
| 85.2 | 117.3 | A | 2.90 | 0.1 | 14 43 43 | Br 84% |
| 85.7 | 116.6 | A | 1.10 | 0.0 | 39 2 60 | Br 89% |
| 86.3 | 115.9 | A | 2.60 | 0.1 | 1 74 25 | Br 90% |
| 87.1 | 114.9 | A | 2.10 | 0.0 | 8 35 57 | Br 88% |
| 87.2 | 114.6 | A | 0.948 | 0.0 | 9 13 78 | Br 88% |
| 87.5 | 114.3 | A | 0.154 | 0.0 | 57 42 1 | Br 90% |
| 87.8 | 114.0 | A | 1.17 | 0.0 | 75 10 15 | Br 88% |
| 88.0 | 113.6 | A | 1.68 | 0.0 | 0 47 53 | Br 87% |
| 88.6 | 112.9 | A | 0.146 | 0.0 | 17 48 35 | Br 88% |
| 88.7 | 112.7 | A | 0.656 | 0.0 | 7 61 33 | Br 88% |
| 89.1 | 112.2 | A | 0.111 | 0.0 | 26 4 69 | Br 88% |
| 89.3 | 112.0 | A | 0.239 | 0.0 | 54 0 46 | Br 88% |
| 89.4 | 111.9 | A | 0.326 | 0.0 | 59 40 0 | Br 88% |
| 89.7 | 111.5 | A | 1.10 | 0.0 | 84 9 7 | Br 87% |
| 90.0 | 111.2 | A | 0.180 | 0.0 | 28 62 10 | Br 88% |
| 90.1 | 110.9 | A | 1.31 | 0.0 | 8 31 60 | Br 89% |
| 90.4 | 110.7 | A | 2.01 | 0.0 | 72 28 0 | Br 87% |
| 90.7 | 110.2 | A | 0.109 | 0.0 | 32 0 68 | Br 88% |
| 91.5 | 109.3 | A | 0.254 | 0.0 | 7 93 0 | Br 89% |
| 92.2 | 108.5 | A | 0.451 | 0.0 | 12 2 86 | Br 89% |
| 92.3 | 108.3 | A | 0.400 | 0.0 | 49 41 10 | Br 89% |
| 93.0 | 107.5 | A | 1.07 | 0.0 | 93 0 7 | Br 89% |
| 185.7 | 53.9 | A | 0.0075 | 0.0 | 1 99 0 | Br 100% |
| 212.3 | 47.1 | A | 0.409 | 0.0 | 1 49 51 | Br 100%; stretches Sn–Br |
| 212.6 | 47.0 | A | 0.150 | 0.0 | 1 31 69 | Br 100%; stretches Sn–Br |
| 220.3 | 45.4 | A | 59.5 | 1.4 | 24 53 24 | Br 68%, Pb 32% |
| 220.8 | 45.3 | A | 66.0 | 1.5 | 39 2 59 | Br 68%, Pb 32% |
| 221.5 | 45.1 | A | 63.1 | 1.4 | 41 44 15 | Br 68%, Pb 32% |
| 230.9 | 43.3 | A | 0.0086 | 0.0 | 17 16 67 | Br 100% |
| 231.0 | 43.3 | A | 0.0197 | 0.0 | 6 63 31 | Br 100% |
| 231.0 | 43.3 | A | 0.0082 | 0.0 | 20 64 16 | Br 100% |
| 231.2 | 43.3 | A | 0.0261 | 0.0 | 64 16 20 | Br 100% |
| 231.4 | 43.2 | A | 0.0261 | 0.0 | 70 25 5 | Br 100% |
| 231.5 | 43.2 | A | 0.0364 | 0.0 | 20 25 56 | Br 100% |
| 266.3 | 37.6 | A | 192 | 4.4 | 0 56 44 | Br 54%, Sn 46%; stretches Sn–Br |
| 268.7 | 37.2 | A | 47.1 | 1.1 | 5 44 52 | Br 53%, Sn 47%; stretches Sn–Br |
| 269.3 | 37.1 | A | 154 | 3.5 | 17 26 57 | Br 53%, Sn 47%; stretches Sn–Br |
| 270.0 | 37.0 | A | 93.5 | 2.1 | 42 47 11 | Br 53%, Sn 47%; stretches Sn–Br |
| 270.6 | 37.0 | A | 25.3 | 0.6 | 97 3 1 | Br 52%, Sn 48%; stretches Sn–Br |
| 271.9 | 36.8 | A | 122 | 2.8 | 96 4 0 | Br 52%, Sn 47%; stretches Sn–Br |
| 377.6 | 26.5 | A | 504 | 11.5 | 1 35 64 | Ti 73%, Br 27%; stretches Ti–Br |
| 378.0 | 26.5 | A | 627 | 14.3 | 17 41 43 | Ti 73%, Br 27%; stretches Ti–Br |
| 379.0 | 26.4 | A | 196 | 4.5 | 57 1 41 | Ti 73%, Br 27%; stretches Ti–Br |
| 380.1 | 26.3 | A | 310 | 7.1 | 75 1 23 | Ti 73%, Br 27%; stretches Ti–Br |
| 381.0 | 26.3 | A | 650 | 14.8 | 34 45 21 | Ti 73%, Br 27%; stretches Ti–Br |
| 381.2 | 26.2 | A | 94.6 | 2.2 | 18 1 82 | Ti 73%, Br 27%; stretches Ti–Br |
| 382.6 | 26.1 | A | 311 | 7.1 | 5 74 21 | Ti 73%, Br 27%; stretches Ti–Br |
| 383.8 | 26.1 | A | 269 | 6.1 | 99 1 0 | Ti 73%, Br 27%; stretches Ti–Br |
| 385.3 | 26.0 | A | 21.2 | 0.5 | 41 11 48 | Ti 73%, Br 27%; stretches Ti–Br |
| 386.1 | 25.9 | A | 102 | 2.3 | 77 5 17 | Ti 73%, Br 27%; stretches Ti–Br |
| 387.6 | 25.8 | A | 38.6 | 0.9 | 96 3 0 | Ti 73%, Br 26%; stretches Ti–Br |
| 388.0 | 25.8 | A | 110 | 2.5 | 19 77 4 | Ti 73%, Br 27%; stretches Ti–Br |
| 389.8 | 25.7 | A | 116 | 2.7 | 53 7 40 | Ti 73%, Br 27%; stretches Ti–Br |
| 390.5 | 25.6 | A | 11.2 | 0.3 | 4 60 36 | Ti 74%, Br 26%; stretches Ti–Br |
| 391.2 | 25.6 | A | 1.36 | 0.0 | 10 70 21 | Ti 74%, Br 26%; stretches Ti–Br |
| 392.4 | 25.5 | A | 66.9 | 1.5 | 32 58 10 | Ti 74%, Br 26%; stretches Ti–Br |
| 393.1 | 25.4 | A | 14.7 | 0.3 | 5 50 45 | Ti 74%, Br 26%; stretches Ti–Br |
| 394.1 | 25.4 | A | 3.03 | 0.1 | 26 46 27 | Ti 74%, Br 26%; stretches Ti–Br |

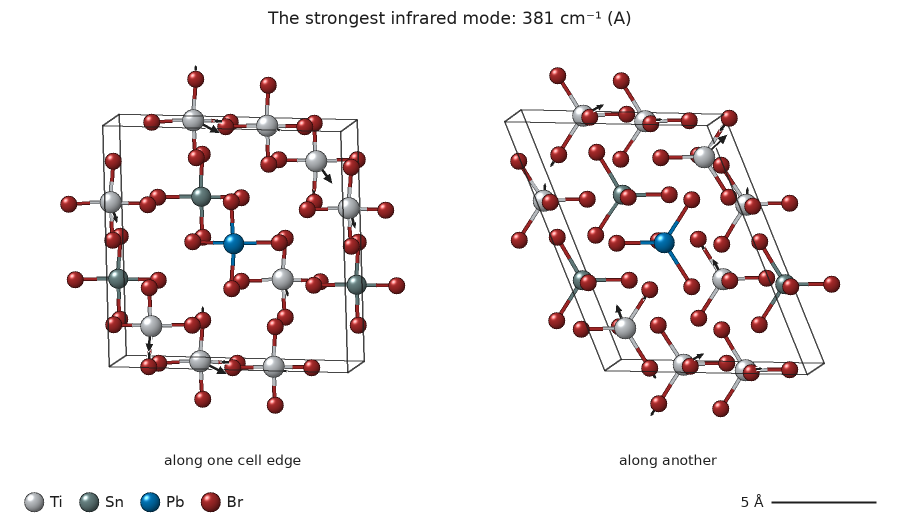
The strongest infrared mode of ordering F1-10 (P1), at 381 cm⁻¹ (A). Its kinetic energy and motion: Ti 73%, Br 27%; stretches Ti–Br. The arrows give the atoms' displacements, much enlarged and seen along two edges of the cell. Those under 15% of the largest are left out.

#### The spectrum

A line's oscillator tensor is S(αβ) = 4π(e²/4πε₀) p(α) p(β)/V, with e²/4πε₀ = 14.400 eV Å and V = 1547.15 Å³, times 521.47² to put it in cm⁻². With ε∞, from the permittivity's run, in the last row:

| cm⁻¹ | S xx | yy | zz | yz | xz | xy |
| --- | --- | --- | --- | --- | --- | --- |
| 26.2 | 0 | 2 | 4 | -3 | 0 | 0 |
| 26.6 | 3 | 0 | 1 | 0 | 1 | 0 |
| 27.0 | 0 | 5 | 8 | 6 | -1 | -1 |
| 28.2 | 1 | 0 | 3 | 0 | -2 | 0 |
| 28.5 | 5 | 0 | 1 | -1 | 2 | -1 |
| 28.9 | 0 | 2 | 3 | -3 | 0 | 0 |
| 29.5 | 0 | 0 | 2 | -1 | 0 | 0 |
| 31.4 | 4 | 0 | 0 | 0 | 0 | 0 |
| 31.8 | 1 | 1 | 1 | -1 | 1 | -1 |
| 32.2 | 0 | 6 | 0 | 0 | 0 | 1 |
| 32.6 | 1 | 1 | 0 | 0 | 0 | 1 |
| 33.0 | 3 | 1 | 0 | 0 | 0 | 1 |
| 33.6 | 1 | 0 | 0 | 0 | 0 | 0 |
| 34.8 | 3 | 2 | 3 | 3 | -3 | -2 |
| 35.1 | 7 | 2 | 1 | 2 | 3 | 4 |
| 35.6 | 2 | 3 | 1 | -2 | -1 | 3 |
| 35.7 | 0 | 1 | 1 | -1 | 0 | 0 |
| 36.1 | 1 | 2 | 0 | 0 | 0 | 2 |
| 36.3 | 0 | 3 | 0 | -1 | 0 | -1 |
| 37.2 | 0 | 2 | 0 | -1 | 0 | 0 |
| 38.0 | 1 | 0 | 3 | -1 | -2 | 1 |
| 38.2 | 0 | 1 | 2 | 2 | 0 | 0 |
| 39.7 | 1 | 2 | 0 | -1 | 0 | 1 |
| 40.3 | 6 | 3 | 3 | -3 | -5 | 4 |
| 40.5 | 3 | 5 | 10 | -7 | 6 | -4 |
| 40.8 | 0 | 1 | 1 | -1 | 0 | 0 |
| 41.0 | 0 | 0 | 0 | 0 | 0 | 0 |
| 41.2 | 1 | 5 | 0 | 0 | 0 | -2 |
| 41.8 | 0 | 6 | 0 | 1 | 0 | -1 |
| 42.9 | 2 | 1 | 2 | -1 | -2 | 1 |
| 43.3 | 2 | 7 | 3 | 4 | 2 | 4 |
| 43.7 | 0 | 0 | 2 | -1 | 1 | 0 |
| 44.4 | 2 | 0 | 0 | 0 | 0 | 1 |
| 45.0 | 0 | 0 | 14 | -1 | 2 | 0 |
| 45.4 | 0 | 1 | 1 | -1 | 0 | 0 |
| 45.6 | 0 | 8 | 5 | -6 | 0 | 0 |
| 46.2 | 3 | 1 | 0 | -1 | -1 | 1 |
| 46.8 | 1 | 2 | 0 | 0 | 0 | 1 |
| 47.3 | 0 | 0 | 0 | 0 | 0 | 0 |
| 48.0 | 4 | 4 | 0 | 0 | 0 | 4 |
| 48.3 | 0 | 5 | 1 | 2 | 0 | 1 |
| 48.8 | 1 | 0 | 0 | 0 | 0 | 0 |
| 49.2 | 6 | 3 | 0 | -1 | 1 | -4 |
| 50.2 | 3 | 2 | 2 | -2 | 2 | -2 |
| 51.3 | 10 | 0 | 0 | 0 | 0 | -1 |
| 51.6 | 6 | 0 | 3 | 0 | -4 | 0 |
| 52.1 | 1 | 4 | 0 | -1 | 0 | 2 |
| 53.0 | 1 | 1 | 8 | 3 | 2 | 1 |
| 53.9 | 6 | 5 | 0 | 0 | 0 | 6 |
| 55.4 | 0 | 0 | 5 | 1 | 0 | 0 |
| 55.5 | 0 | 1 | 1 | 1 | 0 | 0 |
| 62.6 | 0 | 5 | 3 | 4 | -1 | -1 |
| 64.5 | 1 | 8 | 2 | 4 | 1 | 3 |
| 66.9 | 1 | 27 | 19 | 22 | 3 | 4 |
| 67.9 | 3 | 24 | 78 | 44 | 14 | 8 |
| 69.9 | 9 | 16 | 4 | -8 | -6 | 12 |
| 70.5 | 72 | 175 | 0 | -5 | 3 | -112 |
| 71.6 | 60 | 39 | 188 | -86 | -106 | 48 |
| 73.4 | 54 | 24 | 104 | -50 | 75 | -36 |
| 74.1 | 50 | 5 | 0 | 2 | 5 | 16 |
| 74.8 | 8 | 4 | 1 | -2 | 3 | -6 |
| 75.9 | 0 | 7 | 27 | 13 | 1 | 0 |
| 76.4 | 7 | 34 | 1 | 7 | -3 | -16 |
| 77.3 | 15 | 1 | 9 | 4 | -12 | -5 |
| 78.4 | 2 | 2 | 4 | -3 | 3 | -2 |
| 78.8 | 0 | 3 | 12 | 6 | -1 | 0 |
| 79.8 | 0 | 27 | 8 | -15 | -1 | 2 |
| 80.0 | 0 | 0 | 15 | -3 | -2 | 0 |
| 81.0 | 1 | 5 | 3 | 4 | 2 | 2 |
| 81.3 | 3 | 74 | 3 | 14 | 3 | 14 |
| 81.9 | 46 | 324 | 304 | 314 | 119 | 123 |
| 82.3 | 2 | 2 | 56 | -12 | 11 | -2 |
| 84.5 | 10 | 216 | 242 | -228 | 50 | -48 |
| 84.6 | 383 | 5 | 31 | -12 | -110 | 42 |
| 85.2 | 13 | 41 | 41 | -41 | 23 | -23 |
| 85.7 | 14 | 1 | 22 | 4 | -17 | -3 |
| 86.3 | 0 | 63 | 22 | -37 | 3 | -6 |
| 87.1 | 5 | 24 | 39 | -31 | 15 | -11 |
| 87.2 | 3 | 4 | 24 | -10 | 8 | -3 |
| 87.5 | 3 | 2 | 0 | 0 | 0 | 2 |
| 87.8 | 28 | 4 | 6 | -5 | -13 | 11 |
| 88.0 | 0 | 26 | 29 | -27 | -1 | 1 |
| 88.6 | 1 | 2 | 2 | 2 | 1 | 1 |
| 88.7 | 1 | 13 | 7 | -10 | 3 | -4 |
| 89.1 | 1 | 0 | 3 | -1 | -2 | 0 |
| 89.3 | 4 | 0 | 4 | 0 | 4 | 0 |
| 89.4 | 6 | 4 | 0 | 0 | 1 | 5 |
| 89.7 | 30 | 3 | 2 | 3 | 9 | 10 |
| 90.0 | 2 | 4 | 1 | 1 | -1 | -2 |
| 90.1 | 4 | 13 | 26 | -19 | 10 | -7 |
| 90.4 | 47 | 18 | 0 | 2 | 3 | 29 |
| 90.7 | 1 | 0 | 2 | 0 | -2 | 0 |
| 91.5 | 1 | 8 | 0 | 0 | 0 | 2 |
| 92.2 | 2 | 0 | 13 | 2 | 5 | 1 |
| 92.3 | 6 | 5 | 1 | -3 | -3 | 6 |
| 93.0 | 33 | 0 | 2 | 0 | 9 | -2 |
| 185.7 | 0 | 0 | 0 | 0 | 0 | 0 |
| 212.3 | 0 | 6 | 7 | -7 | 1 | -1 |
| 212.6 | 0 | 1 | 3 | -2 | 0 | 0 |
| 220.3 | 457 | 1022 | 462 | 687 | -459 | -683 |
| 220.8 | 832 | 52 | 1270 | -258 | 1028 | -209 |
| 221.5 | 845 | 901 | 311 | -530 | -513 | 873 |
| 230.9 | 0 | 0 | 0 | 0 | 0 | 0 |
| 231.0 | 0 | 0 | 0 | 0 | 0 | 0 |
| 231.0 | 0 | 0 | 0 | 0 | 0 | 0 |
| 231.2 | 1 | 0 | 0 | 0 | 0 | 0 |
| 231.4 | 1 | 0 | 0 | 0 | 0 | 0 |
| 231.5 | 0 | 0 | 1 | 0 | 0 | 0 |
| 266.3 | 5 | 3474 | 2778 | 3106 | -115 | -129 |
| 268.7 | 73 | 671 | 793 | -729 | 241 | -222 |
| 269.3 | 845 | 1333 | 2853 | -1951 | 1553 | -1062 |
| 270.0 | 1274 | 1426 | 349 | -706 | -667 | 1348 |
| 270.6 | 800 | 21 | 4 | 9 | -58 | -129 |
| 271.9 | 3830 | 152 | 6 | -30 | -150 | 764 |
| 377.6 | 146 | 5741 | 10545 | 7780 | -1239 | -914 |
| 378.0 | 3384 | 8347 | 8721 | -8532 | -5432 | 5315 |
| 379.0 | 3677 | 70 | 2653 | 432 | 3123 | 509 |
| 380.1 | 7630 | 112 | 2371 | 516 | -4253 | -925 |
| 381.0 | 7256 | 9463 | 4490 | -6518 | 5708 | -8287 |
| 381.2 | 547 | 18 | 2523 | -211 | -1175 | 98 |
| 382.6 | 527 | 7512 | 2091 | 3963 | -1050 | -1990 |
| 383.8 | 8669 | 76 | 16 | -35 | -370 | 811 |
| 385.3 | 280 | 77 | 335 | -160 | -306 | 146 |
| 386.1 | 2575 | 168 | 580 | 313 | 1222 | 658 |
| 387.6 | 1213 | 42 | 3 | 12 | 65 | 227 |
| 388.0 | 695 | 2761 | 134 | -608 | -305 | 1386 |
| 389.8 | 2008 | 273 | 1516 | 644 | 1745 | 741 |
| 390.5 | 13 | 219 | 132 | 170 | 42 | 54 |
| 391.2 | 4 | 31 | 9 | -17 | -6 | 11 |
| 392.4 | 692 | 1265 | 228 | 536 | 397 | 935 |
| 393.1 | 24 | 242 | 214 | 227 | 72 | 76 |
| 394.1 | 26 | 46 | 27 | -35 | 27 | -35 |
| ε∞ | 3.546 | 3.469 | 3.475 | -0.055 | 0.003 | 0.006 |

Each line is a damped oscillator, which adds S/(ω₀² − ω² − iγω) to ε∞. A harmonic calculation gives no γ, so for drawing and tabulating the curves it is set to 3 cm⁻¹ plus 2% of ω₀, which is a setting and not a result. The peaks' heights rest on that, and their areas don't. With the complex index N = √ε, the reflectivity at normal incidence is |(N − 1)/(N + 1)|² and the absorption coefficient is 4πω Im N, with ω in cm⁻¹. Where a line is strong enough for its longitudinal frequency to lie well above it compared with the damping, the real part of the permittivity along its polarisation is negative over much of the range between the two, so light of that polarisation is strongly reflected there (a reststrahlen band), with a peak reflectivity that depends on the assumed damping. The permittivity has off-diagonal entries, which mix the polarisations, so these curves from its diagonal are approximate.

| cm⁻¹ | ε xx (real, imaginary) | ε yy (real, imaginary) | ε zz (real, imaginary) | Reflectivity along x, y, z (%) | Mean absorption (cm⁻¹) |
| --- | --- | --- | --- | --- | --- |
| 5 | 4.16, 0.00 | 4.13, 0.00 | 4.15, 0.00 | 11.7 11.6 11.7 | 0.0296 |
| 10 | 4.16, 0.00 | 4.14, 0.00 | 4.16, 0.00 | 11.7 11.6 11.7 | 0.130 |
| 15 | 4.17, 0.01 | 4.15, 0.01 | 4.18, 0.01 | 11.7 11.7 11.8 | 0.358 |
| 20 | 4.19, 0.01 | 4.18, 0.02 | 4.21, 0.02 | 11.8 11.8 11.9 | 0.979 |
| 25 | 4.24, 0.05 | 4.23, 0.06 | 4.28, 0.10 | 12.0 12.0 12.1 | 5.37 |
| 30 | 4.21, 0.10 | 4.21, 0.10 | 4.12, 0.11 | 11.9 11.9 11.6 | 9.56 |
| 35 | 4.16, 0.15 | 4.19, 0.16 | 4.19, 0.10 | 11.7 11.8 11.8 | 14.8 |
| 40 | 4.16, 0.12 | 4.18, 0.18 | 4.21, 0.16 | 11.7 11.8 11.9 | 18.7 |
| 45 | 4.17, 0.09 | 4.12, 0.16 | 4.15, 0.18 | 11.7 11.6 11.7 | 19.9 |
| 50 | 4.18, 0.15 | 4.12, 0.12 | 4.19, 0.09 | 11.8 11.6 11.8 | 18.3 |
| 55 | 4.14, 0.08 | 4.19, 0.09 | 4.25, 0.10 | 11.6 11.8 12.0 | 15.4 |
| 60 | 4.25, 0.06 | 4.34, 0.10 | 4.38, 0.10 | 12.0 12.4 12.5 | 15.4 |
| 65 | 4.39, 0.12 | 4.54, 0.27 | 4.63, 0.28 | 12.5 13.1 13.4 | 42.5 |
| 70 | 4.52, 0.52 | 4.44, 0.87 | 4.60, 0.75 | 13.1 13.2 13.6 | 147 |
| 75 | 4.05, 0.49 | 4.17, 0.52 | 4.05, 0.69 | 11.5 11.9 11.7 | 132 |
| 80 | 4.33, 0.42 | 4.52, 1.05 | 4.48, 1.00 | 12.5 13.7 13.5 | 194 |
| 85 | 3.79, 1.21 | 3.29, 1.27 | 3.28, 1.40 | 11.6 10.1 10.5 | 366 |
| 90 | 3.46, 0.50 | 3.11, 0.47 | 3.05, 0.48 | 9.3 7.9 7.7 | 153 |
| 95 | 3.51, 0.17 | 3.34, 0.14 | 3.31, 0.15 | 9.3 8.6 8.5 | 49.7 |
| 100 | 3.68, 0.06 | 3.51, 0.06 | 3.49, 0.07 | 9.9 9.3 9.2 | 21.5 |
| 105 | 3.76, 0.04 | 3.61, 0.04 | 3.60, 0.04 | 10.2 9.6 9.6 | 13.4 |
| 110 | 3.82, 0.02 | 3.68, 0.03 | 3.67, 0.03 | 10.4 9.9 9.9 | 9.79 |
| 115 | 3.86, 0.02 | 3.72, 0.02 | 3.72, 0.02 | 10.6 10.1 10.0 | 7.94 |
| 120 | 3.89, 0.02 | 3.76, 0.02 | 3.75, 0.02 | 10.7 10.2 10.2 | 6.91 |
| 125 | 3.92, 0.01 | 3.79, 0.02 | 3.79, 0.02 | 10.8 10.3 10.3 | 6.34 |
| 130 | 3.94, 0.01 | 3.82, 0.01 | 3.81, 0.02 | 10.9 10.4 10.4 | 6.06 |
| 135 | 3.96, 0.01 | 3.84, 0.01 | 3.84, 0.01 | 11.0 10.5 10.5 | 6.00 |
| 140 | 3.98, 0.01 | 3.86, 0.01 | 3.86, 0.01 | 11.0 10.6 10.6 | 6.10 |
| 145 | 4.00, 0.01 | 3.88, 0.01 | 3.88, 0.01 | 11.1 10.7 10.7 | 6.34 |
| 150 | 4.01, 0.01 | 3.90, 0.01 | 3.90, 0.01 | 11.2 10.7 10.7 | 6.72 |
| 155 | 4.03, 0.01 | 3.92, 0.01 | 3.92, 0.02 | 11.2 10.8 10.8 | 7.25 |
| 160 | 4.05, 0.02 | 3.94, 0.02 | 3.94, 0.02 | 11.3 10.9 10.9 | 7.94 |
| 165 | 4.07, 0.02 | 3.96, 0.02 | 3.97, 0.02 | 11.4 11.0 11.0 | 8.82 |
| 170 | 4.10, 0.02 | 3.99, 0.02 | 3.99, 0.02 | 11.5 11.1 11.1 | 9.96 |
| 175 | 4.12, 0.02 | 4.01, 0.02 | 4.01, 0.02 | 11.6 11.2 11.2 | 11.4 |
| 180 | 4.15, 0.02 | 4.04, 0.02 | 4.04, 0.02 | 11.7 11.3 11.3 | 13.4 |
| 185 | 4.18, 0.03 | 4.07, 0.03 | 4.08, 0.03 | 11.8 11.4 11.4 | 16.1 |
| 190 | 4.22, 0.03 | 4.11, 0.03 | 4.11, 0.03 | 11.9 11.5 11.5 | 19.8 |
| 195 | 4.26, 0.04 | 4.16, 0.04 | 4.16, 0.04 | 12.1 11.7 11.7 | 25.6 |
| 200 | 4.32, 0.06 | 4.22, 0.06 | 4.22, 0.06 | 12.3 11.9 11.9 | 35.3 |
| 205 | 4.41, 0.09 | 4.30, 0.09 | 4.31, 0.09 | 12.6 12.2 12.2 | 53.9 |
| 210 | 4.54, 0.16 | 4.43, 0.16 | 4.44, 0.16 | 13.1 12.7 12.7 | 98.7 |
| 215 | 4.76, 0.39 | 4.63, 0.38 | 4.65, 0.40 | 13.9 13.5 13.5 | 244 |
| 220 | 4.51, 1.24 | 4.36, 1.16 | 4.37, 1.22 | 13.9 13.4 13.5 | 786 |
| 225 | 3.60, 0.64 | 3.57, 0.58 | 3.54, 0.59 | 10.0 9.8 9.7 | 448 |
| 230 | 3.83, 0.23 | 3.79, 0.22 | 3.78, 0.22 | 10.5 10.4 10.3 | 167 |
| 235 | 4.02, 0.14 | 3.98, 0.14 | 3.96, 0.14 | 11.2 11.1 11.0 | 103 |
| 240 | 4.16, 0.12 | 4.13, 0.13 | 4.11, 0.12 | 11.7 11.6 11.5 | 90.4 |
| 245 | 4.29, 0.12 | 4.29, 0.14 | 4.26, 0.14 | 12.2 12.2 12.1 | 101 |
| 250 | 4.45, 0.15 | 4.47, 0.20 | 4.44, 0.19 | 12.7 12.8 12.7 | 135 |
| 255 | 4.65, 0.23 | 4.74, 0.34 | 4.70, 0.32 | 13.4 13.8 13.7 | 220 |
| 260 | 4.94, 0.42 | 5.15, 0.77 | 5.09, 0.72 | 14.5 15.4 15.2 | 461 |
| 265 | 5.37, 1.05 | 5.08, 2.21 | 5.10, 2.06 | 16.3 17.3 17.1 | 1279 |
| 270 | 4.59, 2.73 | 2.95, 2.43 | 2.98, 2.42 | 17.4 13.4 13.5 | 2180 |
| 275 | 2.59, 1.64 | 2.55, 0.92 | 2.60, 0.88 | 9.5 6.7 6.8 | 1199 |
| 280 | 2.91, 0.58 | 2.97, 0.38 | 3.02, 0.37 | 7.3 7.2 7.4 | 454 |
| 285 | 3.27, 0.28 | 3.25, 0.21 | 3.29, 0.21 | 8.4 8.2 8.4 | 233 |
| 290 | 3.49, 0.18 | 3.43, 0.14 | 3.47, 0.14 | 9.2 9.0 9.1 | 151 |
| 295 | 3.65, 0.13 | 3.57, 0.11 | 3.60, 0.11 | 9.8 9.5 9.6 | 114 |
| 300 | 3.78, 0.10 | 3.68, 0.09 | 3.71, 0.09 | 10.3 9.9 10.0 | 95.1 |
| 305 | 3.88, 0.09 | 3.77, 0.09 | 3.81, 0.09 | 10.7 10.3 10.4 | 86.4 |
| 310 | 3.98, 0.09 | 3.86, 0.08 | 3.90, 0.08 | 11.0 10.6 10.7 | 83.8 |
| 315 | 4.07, 0.09 | 3.95, 0.08 | 3.98, 0.09 | 11.4 10.9 11.1 | 85.6 |
| 320 | 4.16, 0.09 | 4.03, 0.09 | 4.07, 0.09 | 11.7 11.2 11.4 | 91.2 |
| 325 | 4.25, 0.10 | 4.13, 0.10 | 4.17, 0.10 | 12.0 11.6 11.7 | 101 |
| 330 | 4.36, 0.12 | 4.23, 0.11 | 4.27, 0.12 | 12.4 12.0 12.1 | 115 |
| 335 | 4.48, 0.14 | 4.34, 0.13 | 4.39, 0.14 | 12.8 12.4 12.5 | 136 |
| 340 | 4.62, 0.17 | 4.48, 0.16 | 4.54, 0.17 | 13.3 12.9 13.1 | 166 |
| 345 | 4.79, 0.21 | 4.65, 0.20 | 4.72, 0.22 | 13.9 13.4 13.7 | 210 |
| 350 | 5.01, 0.27 | 4.86, 0.27 | 4.95, 0.29 | 14.7 14.2 14.5 | 276 |
| 355 | 5.29, 0.38 | 5.15, 0.38 | 5.25, 0.42 | 15.6 15.1 15.5 | 381 |
| 360 | 5.68, 0.56 | 5.54, 0.58 | 5.69, 0.64 | 16.9 16.5 16.9 | 563 |
| 365 | 6.25, 0.91 | 6.12, 0.97 | 6.33, 1.11 | 18.7 18.4 19.0 | 916 |
| 370 | 7.08, 1.74 | 6.96, 1.95 | 7.25, 2.30 | 21.5 21.4 22.4 | 1725 |
| 375 | 7.85, 4.00 | 7.32, 4.60 | 7.35, 5.58 | 25.9 26.1 28.0 | 3890 |
| 380 | 5.24, 7.54 | 3.80, 7.17 | 2.40, 7.62 | 30.9 30.2 32.7 | 7232 |
| 385 | 0.85, 6.43 | 0.40, 5.04 | -0.24, 4.31 | 32.3 29.4 30.1 | 7605 |
| 390 | -0.37, 3.62 | 0.10, 2.85 | 0.07, 2.28 | 29.0 22.7 20.4 | 5948 |
| 395 | 0.05, 1.76 | 0.42, 1.53 | 0.59, 1.21 | 18.4 12.7 8.8 | 3814 |
| 400 | 0.78, 0.91 | 1.00, 0.80 | 1.15, 0.67 | 5.0 3.3 2.3 | 1898 |
| 405 | 1.32, 0.55 | 1.46, 0.48 | 1.57, 0.42 | 1.8 1.8 1.9 | 1009 |
| 410 | 1.70, 0.37 | 1.79, 0.32 | 1.87, 0.29 | 2.2 2.4 2.7 | 625 |
| 415 | 1.97, 0.26 | 2.03, 0.23 | 2.09, 0.21 | 3.0 3.2 3.4 | 429 |
| 420 | 2.17, 0.20 | 2.21, 0.17 | 2.26, 0.16 | 3.8 3.9 4.1 | 315 |
| 425 | 2.33, 0.15 | 2.36, 0.14 | 2.39, 0.13 | 4.4 4.5 4.6 | 242 |
| 430 | 2.45, 0.12 | 2.47, 0.11 | 2.50, 0.10 | 4.9 5.0 5.1 | 193 |
| 435 | 2.56, 0.10 | 2.56, 0.09 | 2.59, 0.09 | 5.3 5.3 5.4 | 158 |
| 440 | 2.64, 0.08 | 2.64, 0.08 | 2.66, 0.07 | 5.7 5.7 5.8 | 132 |
| 445 | 2.72, 0.07 | 2.70, 0.06 | 2.72, 0.06 | 6.0 5.9 6.0 | 112 |
| 450 | 2.78, 0.06 | 2.76, 0.06 | 2.78, 0.05 | 6.3 6.2 6.2 | 96.5 |
| 455 | 2.83, 0.05 | 2.81, 0.05 | 2.82, 0.05 | 6.5 6.4 6.4 | 84.2 |
| 460 | 2.88, 0.05 | 2.85, 0.04 | 2.87, 0.04 | 6.7 6.6 6.6 | 74.2 |

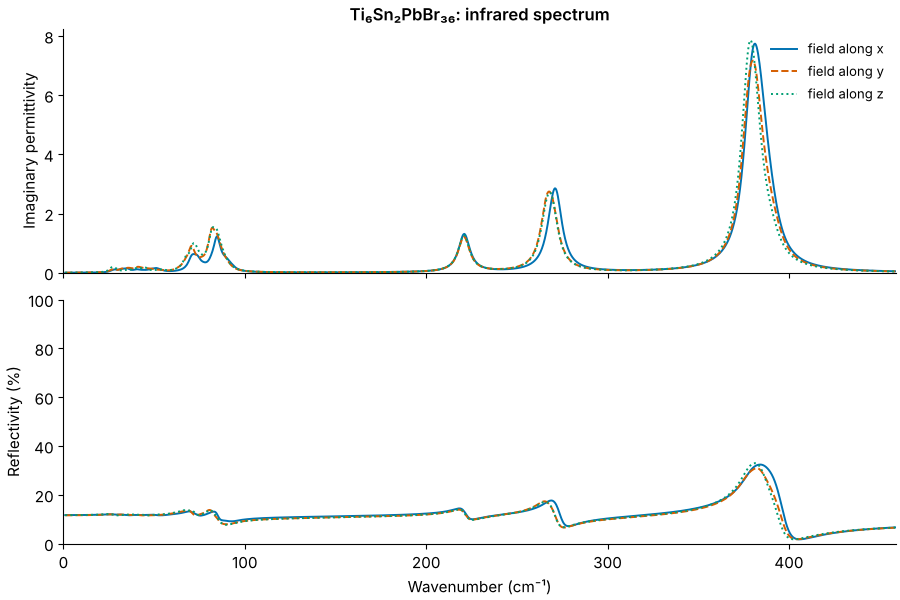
The imaginary permittivity (top) and the reflectivity at normal incidence (bottom) of ordering F1-10 (P1), for light polarised along each Cartesian axis. Each line has an assumed width of 3 cm⁻¹ plus 2% of its frequency.

Without damping, the widest bands of negative permittivity are 393–398 cm⁻¹ along x; 383–387 cm⁻¹ along y; 381–385 cm⁻¹ along z.

#### Error bars

The whole strength is 4387 ± 18 km/mol per formula unit. Worked out again, it changes by 17.5 with the Born charges raised by the program's estimate of their error.

The error bars are numerical, and rounded up. They leave out the functional's own error, which is usually the larger, and all effects of temperature.

### Ordering F1-1 (I222)

#### The lines

A vibration absorbs infrared light if it moves charge. Its dipole p is the sum over the atoms of the Born charge times the mass-weighted eigenvector over the root of the mass. The modes are from r²SCAN+rVV10 and the Born charges from r²SCAN, both in our DFT code. A line's strength, averaged over directions, is 974.88 |p|² in km/mol of cells, with p in e/√amu. For the strongest, at 377 cm⁻¹ (B1), that is 974.88 × 1.18109 = 1151.4 km/mol, and the cell holds one formula unit.

| cm⁻¹ | µm | Symmetry | Strength (km/mol per formula unit) | Share of all (%) | Share along x, y, z (%) | Kinetic energy and motion |
| --- | --- | --- | --- | --- | --- | --- |
| 25.4 | 394.2 | B1 (∥ c) | 0.184 | 0.0 | 0 0 100 | Br 63%, Pb 30% |
| 26.3 | 379.7 | B3 (∥ a) | 0.0357 | 0.0 | 100 0 0 | Br 83% |
| 26.4 | 378.6 | B2 (∥ b) | 0.0756 | 0.0 | 0 100 0 | Br 80% |
| 29.1 | 344.2 | B2 (∥ b) | 0.130 | 0.0 | 0 100 0 | Br 82% |
| 29.1 | 344.0 | B1 (∥ c) | 0.323 | 0.0 | 0 0 100 | Br 86% |
| 29.5 | 339.2 | B3 (∥ a) | 0.286 | 0.0 | 100 0 0 | Br 76% |
| 30.8 | 324.6 | B3 (∥ a) | 0.378 | 0.0 | 100 0 0 | Br 87% |
| 32.4 | 308.9 | B3 (∥ a) | 0.0060 | 0.0 | 100 0 0 | Br 80% |
| 32.5 | 307.4 | B2 (∥ b) | 0.0409 | 0.0 | 0 100 0 | Br 80% |
| 33.7 | 297.1 | B3 (∥ a) | 0.129 | 0.0 | 100 0 0 | Br 89% |
| 34.3 | 291.2 | B1 (∥ c) | 0.0112 | 0.0 | 0 0 100 | Br 87% |
| 35.2 | 284.3 | B1 (∥ c) | 0.0793 | 0.0 | 0 0 100 | Br 87% |
| 35.5 | 281.5 | B3 (∥ a) | 0.0748 | 0.0 | 100 0 0 | Br 86% |
| 35.6 | 280.9 | B2 (∥ b) | 0.0475 | 0.0 | 0 100 0 | Br 87% |
| 36.4 | 274.5 | B2 (∥ b) | 1.29 | 0.0 | 0 100 0 | Br 74% |
| 36.6 | 273.6 | B1 (∥ c) | 0.577 | 0.0 | 0 0 100 | Br 88% |
| 37.8 | 264.6 | B3 (∥ a) | 0.0223 | 0.0 | 100 0 0 | Br 88% |
| 38.5 | 259.7 | B2 (∥ b) | 0.0011 | 0.0 | 0 100 0 | Br 88% |
| 39.8 | 251.1 | B3 (∥ a) | 0.0688 | 0.0 | 100 0 0 | Br 97% |
| 39.9 | 250.4 | B2 (∥ b) | 0.0403 | 0.0 | 0 100 0 | Br 93% |
| 40.3 | 247.9 | B1 (∥ c) | 0.0785 | 0.0 | 0 0 100 | Br 95% |
| 40.9 | 244.7 | B1 (∥ c) | 0.0208 | 0.0 | 0 0 100 | Br 96% |
| 42.6 | 235.0 | B2 (∥ b) | 0.164 | 0.0 | 0 100 0 | Br 81% |
| 42.6 | 234.6 | B1 (∥ c) | 0.0467 | 0.0 | 0 0 100 | Br 92% |
| 43.3 | 230.9 | B3 (∥ a) | 0.0302 | 0.0 | 100 0 0 | Br 84% |
| 44.8 | 223.4 | B3 (∥ a) | 1.15 | 0.0 | 100 0 0 | Br 83% |
| 45.7 | 218.6 | B1 (∥ c) | 0.0420 | 0.0 | 0 0 100 | Br 90% |
| 46.0 | 217.4 | B2 (∥ b) | 0.0018 | 0.0 | 0 100 0 | Br 98% |
| 46.2 | 216.4 | B2 (∥ b) | 0.475 | 0.0 | 0 100 0 | Br 100% |
| 46.5 | 215.0 | B3 (∥ a) | 0.360 | 0.0 | 100 0 0 | Br 92% |
| 47.1 | 212.4 | B1 (∥ c) | 0.474 | 0.0 | 0 0 100 | Br 92% |
| 48.4 | 206.5 | B3 (∥ a) | 0 | 0.0 | 100 0 0 | Br 97% |
| 48.7 | 205.3 | B2 (∥ b) | 0.0012 | 0.0 | 0 100 0 | Br 98% |
| 49.4 | 202.2 | B3 (∥ a) | 0.222 | 0.0 | 100 0 0 | Br 100% |
| 50.7 | 197.4 | B1 (∥ c) | 0.200 | 0.0 | 0 0 100 | Br 91% |
| 51.3 | 195.0 | B1 (∥ c) | 0.196 | 0.0 | 0 0 100 | Br 96% |
| 52.1 | 192.0 | B1 (∥ c) | 0 | 0.0 | 0 0 100 | Br 97% |
| 52.4 | 190.7 | B3 (∥ a) | 0.322 | 0.0 | 100 0 0 | Br 84% |
| 53.3 | 187.5 | B2 (∥ b) | 0.111 | 0.0 | 0 100 0 | Br 84% |
| 54.4 | 183.8 | B3 (∥ a) | 0.0216 | 0.0 | 100 0 0 | Br 99% |
| 56.2 | 177.8 | B2 (∥ b) | 1.80 | 0.0 | 0 100 0 | Br 97% |
| 61.5 | 162.7 | B1 (∥ c) | 2.83 | 0.1 | 0 0 100 | Br 95% |
| 70.0 | 142.8 | B1 (∥ c) | 4.87 | 0.1 | 0 0 100 | Br 96% |
| 71.1 | 140.6 | B2 (∥ b) | 12.7 | 0.3 | 0 100 0 | Br 88% |
| 71.4 | 140.1 | B3 (∥ a) | 5.98 | 0.1 | 100 0 0 | Br 91% |
| 71.6 | 139.6 | B1 (∥ c) | 13.8 | 0.3 | 0 0 100 | Br 90% |
| 73.9 | 135.4 | B2 (∥ b) | 0.507 | 0.0 | 0 100 0 | Br 98% |
| 74.3 | 134.5 | B3 (∥ a) | 2.02 | 0.0 | 100 0 0 | Br 96% |
| 77.0 | 129.9 | B2 (∥ b) | 3.69 | 0.1 | 0 100 0 | Br 96% |
| 77.0 | 129.9 | B3 (∥ a) | 1.98 | 0.0 | 100 0 0 | Br 98% |
| 78.0 | 128.2 | B2 (∥ b) | 0.0383 | 0.0 | 0 100 0 | Br 99% |
| 79.6 | 125.7 | B1 (∥ c) | 0.550 | 0.0 | 0 0 100 | Br 99% |
| 80.3 | 124.5 | B1 (∥ c) | 0.0345 | 0.0 | 0 0 100 | Br 99% |
| 82.9 | 120.7 | B2 (∥ b) | 0.529 | 0.0 | 0 100 0 | Br 98% |
| 84.4 | 118.4 | B3 (∥ a) | 10.0 | 0.2 | 100 0 0 | Br 83% |
| 84.5 | 118.3 | B1 (∥ c) | 6.33 | 0.1 | 0 0 100 | Br 86% |
| 84.6 | 118.2 | B2 (∥ b) | 14.9 | 0.3 | 0 100 0 | Br 84% |
| 85.5 | 117.0 | B2 (∥ b) | 0.315 | 0.0 | 0 100 0 | Br 87% |
| 85.7 | 116.7 | B3 (∥ a) | 0.0399 | 0.0 | 100 0 0 | Br 83% |
| 88.0 | 113.6 | B1 (∥ c) | 0.131 | 0.0 | 0 0 100 | Br 88% |
| 88.2 | 113.4 | B2 (∥ b) | 8.94 | 0.2 | 0 100 0 | Br 86% |
| 88.2 | 113.3 | B3 (∥ a) | 0.0017 | 0.0 | 100 0 0 | Br 88% |
| 88.3 | 113.2 | B1 (∥ c) | 0.523 | 0.0 | 0 0 100 | Br 87% |
| 88.4 | 113.1 | B2 (∥ b) | 0.173 | 0.0 | 0 100 0 | Br 88% |
| 88.4 | 113.1 | B1 (∥ c) | 0.347 | 0.0 | 0 0 100 | Br 86% |
| 89.2 | 112.1 | B3 (∥ a) | 0.898 | 0.0 | 100 0 0 | Br 88% |
| 89.3 | 112.0 | B3 (∥ a) | 0.149 | 0.0 | 100 0 0 | Br 88% |
| 90.1 | 110.9 | B3 (∥ a) | 1.74 | 0.0 | 100 0 0 | Br 86% |
| 90.3 | 110.8 | B2 (∥ b) | 0.515 | 0.0 | 0 100 0 | Br 86% |
| 90.3 | 110.7 | B1 (∥ c) | 0.0078 | 0.0 | 0 0 100 | Br 90% |
| 91.3 | 109.6 | B3 (∥ a) | 0.355 | 0.0 | 100 0 0 | Br 89% |
| 91.6 | 109.2 | B2 (∥ b) | 0.140 | 0.0 | 0 100 0 | Br 89% |
| 92.0 | 108.7 | B1 (∥ c) | 0.0531 | 0.0 | 0 0 100 | Br 89% |
| 212.6 | 47.0 | B1 (∥ c) | 0.0060 | 0.0 | 0 0 100 | Br 100%; stretches Sn–Br |
| 219.7 | 45.5 | B1 (∥ c) | 59.9 | 1.4 | 0 0 100 | Br 68%, Pb 32% |
| 221.7 | 45.1 | B2 (∥ b) | 67.7 | 1.5 | 0 100 0 | Br 67%, Pb 32% |
| 222.0 | 45.1 | B3 (∥ a) | 61.1 | 1.4 | 100 0 0 | Br 67%, Pb 33% |
| 230.8 | 43.3 | B2 (∥ b) | 0.0345 | 0.0 | 0 100 0 | Br 100% |
| 231.0 | 43.3 | B1 (∥ c) | 0.0007 | 0.0 | 0 0 100 | Br 100% |
| 231.3 | 43.2 | B2 (∥ b) | 0.0006 | 0.0 | 0 100 0 | Br 100% |
| 231.3 | 43.2 | B3 (∥ a) | 0.0391 | 0.0 | 100 0 0 | Br 100% |
| 266.3 | 37.5 | B1 (∥ c) | 150 | 3.4 | 0 0 100 | Br 54%, Sn 46%; stretches Sn–Br |
| 269.8 | 37.1 | B3 (∥ a) | 12.4 | 0.3 | 100 0 0 | Br 53%, Sn 47%; stretches Sn–Br |
| 270.0 | 37.0 | B2 (∥ b) | 6.20 | 0.1 | 0 100 0 | Br 53%, Sn 47%; stretches Sn–Br |
| 270.3 | 37.0 | B2 (∥ b) | 238 | 5.4 | 0 100 0 | Br 53%, Sn 47%; stretches Sn–Br |
| 271.1 | 36.9 | B3 (∥ a) | 200 | 4.6 | 100 0 0 | Br 52%, Sn 47%; stretches Sn–Br |
| 376.7 | 26.5 | B1 (∥ c) | 1151 | 26.1 | 0 0 100 | Ti 73%, Br 27%; stretches Ti–Br |
| 377.6 | 26.5 | B3 (∥ a) | 372 | 8.4 | 100 0 0 | Ti 73%, Br 27%; stretches Ti–Br |
| 380.5 | 26.3 | B1 (∥ c) | 4.36 | 0.1 | 0 0 100 | Ti 73%, Br 27%; stretches Ti–Br |
| 380.9 | 26.3 | B3 (∥ a) | 0.0425 | 0.0 | 100 0 0 | Ti 73%, Br 27%; stretches Ti–Br |
| 380.9 | 26.3 | B2 (∥ b) | 4.73 | 0.1 | 0 100 0 | Ti 73%, Br 27%; stretches Ti–Br |
| 381.2 | 26.2 | B2 (∥ b) | 1117 | 25.4 | 0 100 0 | Ti 73%, Br 27%; stretches Ti–Br |
| 386.0 | 25.9 | B3 (∥ a) | 841 | 19.1 | 100 0 0 | Ti 74%, Br 26%; stretches Ti–Br |
| 386.4 | 25.9 | B1 (∥ c) | 0.226 | 0.0 | 0 0 100 | Ti 73%, Br 27%; stretches Ti–Br |
| 387.9 | 25.8 | B3 (∥ a) | 6.22 | 0.1 | 100 0 0 | Ti 73%, Br 27%; stretches Ti–Br |
| 388.0 | 25.8 | B2 (∥ b) | 0.188 | 0.0 | 0 100 0 | Ti 73%, Br 26%; stretches Ti–Br |
| 388.9 | 25.7 | B3 (∥ a) | 4.41 | 0.1 | 100 0 0 | Ti 74%, Br 26%; stretches Ti–Br |
| 389.1 | 25.7 | B2 (∥ b) | 0.419 | 0.0 | 0 100 0 | Ti 73%, Br 27%; stretches Ti–Br |
| 391.1 | 25.6 | B1 (∥ c) | 0.573 | 0.0 | 0 0 100 | Ti 74%, Br 26%; stretches Ti–Br |
| 393.0 | 25.4 | B1 (∥ c) | 0.390 | 0.0 | 0 0 100 | Ti 74%, Br 26%; stretches Ti–Br |

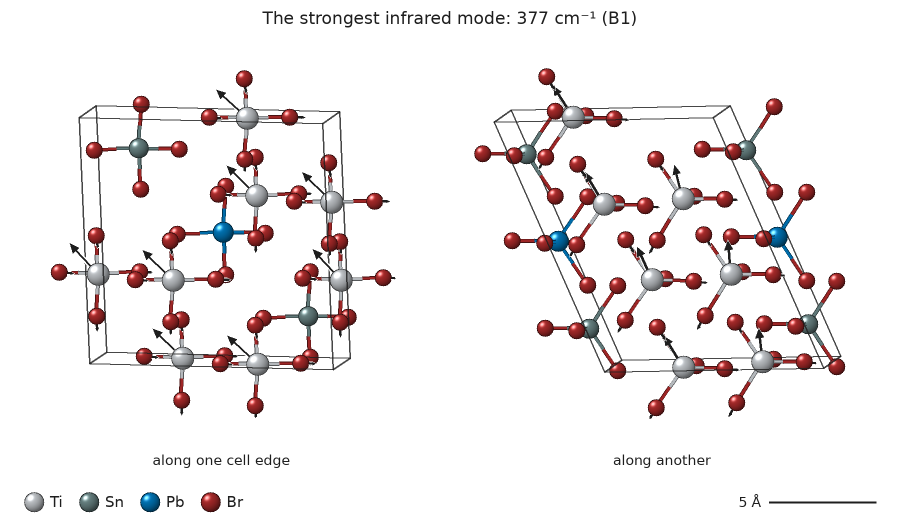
The strongest infrared mode of ordering F1-1 (I222), at 377 cm⁻¹ (B1). Its kinetic energy and motion: Ti 73%, Br 27%; stretches Ti–Br. The arrows give the atoms' displacements, much enlarged and seen along two edges of the cell. Those under 15% of the largest are left out.

#### The spectrum

A line's oscillator tensor is S(αβ) = 4π(e²/4πε₀) p(α) p(β)/V, with e²/4πε₀ = 14.400 eV Å and V = 1545.95 Å³, times 521.47² to put it in cm⁻². With ε∞, from the permittivity's run, in the last row:

| cm⁻¹ | S xx | yy | zz | yz | xz | xy |
| --- | --- | --- | --- | --- | --- | --- |
| 25.4 | 0 | 0 | 6 | 0 | 0 | 0 |
| 26.3 | 1 | 0 | 0 | 0 | 0 | 0 |
| 26.4 | 0 | 2 | 0 | 0 | 0 | 0 |
| 29.1 | 0 | 4 | 0 | 0 | 0 | 0 |
| 29.1 | 0 | 0 | 11 | 0 | 0 | 0 |
| 29.5 | 9 | 0 | 0 | 0 | 0 | 0 |
| 30.8 | 12 | 0 | 0 | 0 | 0 | 0 |
| 32.4 | 0 | 0 | 0 | 0 | 0 | 0 |
| 32.5 | 0 | 1 | 0 | 0 | 0 | 0 |
| 33.7 | 4 | 0 | 0 | 0 | 0 | 0 |
| 34.3 | 0 | 0 | 0 | 0 | 0 | 0 |
| 35.2 | 0 | 0 | 3 | 0 | 0 | 0 |
| 35.5 | 2 | 0 | 0 | 0 | 0 | 0 |
| 35.6 | 0 | 2 | 0 | 0 | 0 | 0 |
| 36.4 | 0 | 42 | 0 | 0 | 0 | 0 |
| 36.6 | 0 | 0 | 19 | 0 | 0 | 0 |
| 37.8 | 1 | 0 | 0 | 0 | 0 | 0 |
| 38.5 | 0 | 0 | 0 | 0 | 0 | 0 |
| 39.8 | 2 | 0 | 0 | 0 | 0 | 0 |
| 39.9 | 0 | 1 | 0 | 0 | 0 | 0 |
| 40.3 | 0 | 0 | 3 | 0 | 0 | 0 |
| 40.9 | 0 | 0 | 1 | 0 | 0 | 0 |
| 42.6 | 0 | 5 | 0 | 0 | 0 | 0 |
| 42.6 | 0 | 0 | 2 | 0 | 0 | 0 |
| 43.3 | 1 | 0 | 0 | 0 | 0 | 0 |
| 44.8 | 38 | 0 | 0 | 0 | 0 | 0 |
| 45.7 | 0 | 0 | 1 | 0 | 0 | 0 |
| 46.0 | 0 | 0 | 0 | 0 | 0 | 0 |
| 46.2 | 0 | 15 | 0 | 0 | 0 | 0 |
| 46.5 | 12 | 0 | 0 | 0 | 0 | 0 |
| 47.1 | 0 | 0 | 15 | 0 | 0 | 0 |
| 48.4 | 0 | 0 | 0 | 0 | 0 | 0 |
| 48.7 | 0 | 0 | 0 | 0 | 0 | 0 |
| 49.4 | 7 | 0 | 0 | 0 | 0 | 0 |
| 50.7 | 0 | 0 | 7 | 0 | 0 | 0 |
| 51.3 | 0 | 0 | 6 | 0 | 0 | 0 |
| 52.1 | 0 | 0 | 0 | 0 | 0 | 0 |
| 52.4 | 11 | 0 | 0 | 0 | 0 | 0 |
| 53.3 | 0 | 4 | 0 | 0 | 0 | 0 |
| 54.4 | 1 | 0 | 0 | 0 | 0 | 0 |
| 56.2 | 0 | 59 | 0 | 0 | 0 | 0 |
| 61.5 | 0 | 0 | 92 | 0 | 0 | 0 |
| 70.0 | 0 | 0 | 159 | 0 | 0 | 0 |
| 71.1 | 0 | 415 | 0 | 0 | 0 | 0 |
| 71.4 | 195 | 0 | 0 | 0 | 0 | 0 |
| 71.6 | 0 | 0 | 450 | 0 | 0 | 0 |
| 73.9 | 0 | 17 | 0 | 0 | 0 | 0 |
| 74.3 | 66 | 0 | 0 | 0 | 0 | 0 |
| 77.0 | 0 | 120 | 0 | 0 | 0 | 0 |
| 77.0 | 65 | 0 | 0 | 0 | 0 | 0 |
| 78.0 | 0 | 1 | 0 | 0 | 0 | 0 |
| 79.6 | 0 | 0 | 18 | 0 | 0 | 0 |
| 80.3 | 0 | 0 | 1 | 0 | 0 | 0 |
| 82.9 | 0 | 17 | 0 | 0 | 0 | 0 |
| 84.4 | 328 | 0 | 0 | 0 | 0 | 0 |
| 84.5 | 0 | 0 | 207 | 0 | 0 | 0 |
| 84.6 | 0 | 486 | 0 | 0 | 0 | 0 |
| 85.5 | 0 | 10 | 0 | 0 | 0 | 0 |
| 85.7 | 1 | 0 | 0 | 0 | 0 | 0 |
| 88.0 | 0 | 0 | 4 | 0 | 0 | 0 |
| 88.2 | 0 | 292 | 0 | 0 | 0 | 0 |
| 88.2 | 0 | 0 | 0 | 0 | 0 | 0 |
| 88.3 | 0 | 0 | 17 | 0 | 0 | 0 |
| 88.4 | 0 | 6 | 0 | 0 | 0 | 0 |
| 88.4 | 0 | 0 | 11 | 0 | 0 | 0 |
| 89.2 | 29 | 0 | 0 | 0 | 0 | 0 |
| 89.3 | 5 | 0 | 0 | 0 | 0 | 0 |
| 90.1 | 57 | 0 | 0 | 0 | 0 | 0 |
| 90.3 | 0 | 17 | 0 | 0 | 0 | 0 |
| 90.3 | 0 | 0 | 0 | 0 | 0 | 0 |
| 91.3 | 12 | 0 | 0 | 0 | 0 | 0 |
| 91.6 | 0 | 5 | 0 | 0 | 0 | 0 |
| 92.0 | 0 | 0 | 2 | 0 | 0 | 0 |
| 212.6 | 0 | 0 | 0 | 0 | 0 | 0 |
| 219.7 | 0 | 0 | 1957 | 0 | 0 | 0 |
| 221.7 | 0 | 2209 | 0 | 0 | 0 | 0 |
| 222.0 | 1993 | 0 | 0 | 0 | 0 | 0 |
| 230.8 | 0 | 1 | 0 | 0 | 0 | 0 |
| 231.0 | 0 | 0 | 0 | 0 | 0 | 0 |
| 231.3 | 0 | 0 | 0 | 0 | 0 | 0 |
| 231.3 | 1 | 0 | 0 | 0 | 0 | 0 |
| 266.3 | 0 | 0 | 4913 | 0 | 0 | 0 |
| 269.8 | 404 | 0 | 0 | 0 | 0 | 0 |
| 270.0 | 0 | 202 | 0 | 0 | 0 | 0 |
| 270.3 | 0 | 7757 | 0 | 0 | 0 | 0 |
| 271.1 | 6544 | 0 | 0 | 0 | 0 | 0 |
| 376.7 | 0 | 0 | 37593 | 0 | 0 | 0 |
| 377.6 | 12138 | 0 | 0 | 0 | 0 | 0 |
| 380.5 | 0 | 0 | 142 | 0 | 0 | 0 |
| 380.9 | 1 | 0 | 0 | 0 | 0 | 0 |
| 380.9 | 0 | 155 | 0 | 0 | 0 | 0 |
| 381.2 | 0 | 36463 | 0 | 0 | 0 | 0 |
| 386.0 | 27466 | 0 | 0 | 0 | 0 | 0 |
| 386.4 | 0 | 0 | 7 | 0 | 0 | 0 |
| 387.9 | 203 | 0 | 0 | 0 | 0 | 0 |
| 388.0 | 0 | 6 | 0 | 0 | 0 | 0 |
| 388.9 | 144 | 0 | 0 | 0 | 0 | 0 |
| 389.1 | 0 | 14 | 0 | 0 | 0 | 0 |
| 391.1 | 0 | 0 | 19 | 0 | 0 | 0 |
| 393.0 | 0 | 0 | 13 | 0 | 0 | 0 |
| ε∞ | 3.542 | 3.532 | 3.412 | 0.000 | 0.000 | 0.000 |

Each line is a damped oscillator, which adds S/(ω₀² − ω² − iγω) to ε∞. A harmonic calculation gives no γ, so for drawing and tabulating the curves it is set to 3 cm⁻¹ plus 2% of ω₀, which is a setting and not a result. The peaks' heights rest on that, and their areas don't. With the complex index N = √ε, the reflectivity at normal incidence is |(N − 1)/(N + 1)|² and the absorption coefficient is 4πω Im N, with ω in cm⁻¹. Where a line is strong enough for its longitudinal frequency to lie well above it compared with the damping, the real part of the permittivity along its polarisation is negative over much of the range between the two, so light of that polarisation is strongly reflected there (a reststrahlen band), with a peak reflectivity that depends on the assumed damping.

| cm⁻¹ | ε xx (real, imaginary) | ε yy (real, imaginary) | ε zz (real, imaginary) | Reflectivity along x, y, z (%) | Mean absorption (cm⁻¹) |
| --- | --- | --- | --- | --- | --- |
| 5 | 4.14, 0.00 | 4.23, 0.00 | 4.03, 0.00 | 11.6 12.0 11.2 | 0.0281 |
| 10 | 4.14, 0.00 | 4.24, 0.00 | 4.03, 0.00 | 11.6 12.0 11.2 | 0.123 |
| 15 | 4.15, 0.01 | 4.25, 0.01 | 4.05, 0.01 | 11.7 12.0 11.3 | 0.333 |
| 20 | 4.17, 0.01 | 4.28, 0.01 | 4.07, 0.02 | 11.8 12.1 11.4 | 0.883 |
| 25 | 4.22, 0.04 | 4.32, 0.04 | 4.10, 0.09 | 11.9 12.3 11.5 | 4.45 |
| 30 | 4.19, 0.20 | 4.32, 0.08 | 4.03, 0.11 | 11.8 12.3 11.2 | 11.8 |
| 35 | 4.11, 0.09 | 4.42, 0.24 | 4.10, 0.13 | 11.5 12.7 11.5 | 16.2 |
| 40 | 4.19, 0.08 | 4.19, 0.12 | 4.03, 0.08 | 11.8 11.8 11.2 | 11.4 |
| 45 | 4.14, 0.28 | 4.29, 0.12 | 4.11, 0.09 | 11.7 12.2 11.5 | 22.8 |
| 50 | 4.07, 0.11 | 4.33, 0.08 | 4.11, 0.12 | 11.4 12.3 11.5 | 16.4 |
| 55 | 4.10, 0.06 | 4.45, 0.25 | 4.20, 0.10 | 11.5 12.8 11.9 | 22.5 |
| 60 | 4.20, 0.05 | 4.37, 0.14 | 4.41, 0.33 | 11.9 12.5 12.7 | 31.6 |
| 65 | 4.35, 0.11 | 4.66, 0.21 | 4.36, 0.33 | 12.4 13.5 12.5 | 42.2 |
| 70 | 4.54, 0.54 | 4.91, 1.17 | 4.53, 1.50 | 13.2 15.1 14.5 | 216 |
| 75 | 3.97, 0.52 | 4.00, 0.67 | 3.10, 0.56 | 11.2 11.5 8.0 | 142 |
| 80 | 4.08, 0.33 | 4.23, 0.55 | 3.57, 0.29 | 11.5 12.2 9.6 | 98.2 |
| 85 | 3.70, 0.87 | 3.80, 1.56 | 3.42, 0.59 | 10.7 12.5 9.3 | 276 |
| 90 | 3.56, 0.37 | 2.98, 0.72 | 3.37, 0.17 | 9.6 7.8 8.7 | 133 |
| 95 | 3.63, 0.10 | 3.32, 0.17 | 3.51, 0.06 | 9.7 8.5 9.2 | 35.3 |
| 100 | 3.75, 0.04 | 3.54, 0.08 | 3.59, 0.03 | 10.2 9.4 9.6 | 16.7 |
| 105 | 3.81, 0.03 | 3.65, 0.05 | 3.65, 0.02 | 10.4 9.8 9.8 | 10.8 |
| 110 | 3.86, 0.02 | 3.73, 0.03 | 3.68, 0.02 | 10.6 10.1 9.9 | 8.19 |
| 115 | 3.89, 0.02 | 3.78, 0.02 | 3.71, 0.01 | 10.7 10.3 10.0 | 6.82 |
| 120 | 3.91, 0.01 | 3.82, 0.02 | 3.74, 0.01 | 10.8 10.4 10.1 | 6.07 |
| 125 | 3.93, 0.01 | 3.85, 0.02 | 3.76, 0.01 | 10.9 10.6 10.2 | 5.68 |
| 130 | 3.95, 0.01 | 3.88, 0.02 | 3.78, 0.01 | 10.9 10.7 10.3 | 5.53 |
| 135 | 3.97, 0.01 | 3.91, 0.02 | 3.80, 0.01 | 11.0 10.8 10.3 | 5.55 |
| 140 | 3.99, 0.01 | 3.93, 0.01 | 3.81, 0.01 | 11.1 10.9 10.4 | 5.71 |
| 145 | 4.00, 0.01 | 3.95, 0.01 | 3.83, 0.01 | 11.1 10.9 10.5 | 6.00 |
| 150 | 4.02, 0.01 | 3.98, 0.02 | 3.85, 0.01 | 11.2 11.0 10.5 | 6.41 |
| 155 | 4.04, 0.01 | 4.00, 0.02 | 3.86, 0.01 | 11.3 11.1 10.6 | 6.95 |
| 160 | 4.06, 0.01 | 4.02, 0.02 | 3.88, 0.01 | 11.3 11.2 10.7 | 7.66 |
| 165 | 4.08, 0.02 | 4.04, 0.02 | 3.90, 0.02 | 11.4 11.3 10.7 | 8.54 |
| 170 | 4.10, 0.02 | 4.07, 0.02 | 3.92, 0.02 | 11.5 11.4 10.8 | 9.67 |
| 175 | 4.12, 0.02 | 4.09, 0.02 | 3.94, 0.02 | 11.5 11.5 10.9 | 11.1 |
| 180 | 4.14, 0.02 | 4.12, 0.03 | 3.97, 0.02 | 11.6 11.6 11.0 | 13.0 |
| 185 | 4.17, 0.03 | 4.16, 0.03 | 4.00, 0.03 | 11.7 11.7 11.1 | 15.6 |
| 190 | 4.21, 0.03 | 4.20, 0.04 | 4.03, 0.03 | 11.9 11.8 11.2 | 19.3 |
| 195 | 4.25, 0.04 | 4.25, 0.04 | 4.08, 0.04 | 12.0 12.0 11.4 | 25.0 |
| 200 | 4.31, 0.05 | 4.31, 0.06 | 4.14, 0.06 | 12.2 12.2 11.6 | 34.3 |
| 205 | 4.38, 0.08 | 4.40, 0.09 | 4.23, 0.09 | 12.5 12.6 11.9 | 52.2 |
| 210 | 4.50, 0.13 | 4.53, 0.15 | 4.37, 0.17 | 12.9 13.0 12.5 | 94.6 |
| 215 | 4.68, 0.30 | 4.74, 0.35 | 4.57, 0.48 | 13.6 13.8 13.3 | 236 |
| 220 | 4.71, 0.98 | 4.70, 1.16 | 3.92, 1.22 | 14.2 14.4 12.1 | 734 |
| 225 | 3.66, 0.75 | 3.58, 0.77 | 3.49, 0.43 | 10.4 10.1 9.3 | 484 |
| 230 | 3.83, 0.26 | 3.80, 0.27 | 3.71, 0.18 | 10.5 10.4 10.1 | 174 |
| 235 | 4.03, 0.14 | 4.01, 0.16 | 3.87, 0.12 | 11.2 11.2 10.6 | 103 |
| 240 | 4.17, 0.12 | 4.18, 0.13 | 4.00, 0.11 | 11.8 11.8 11.1 | 87.9 |
| 245 | 4.31, 0.12 | 4.33, 0.14 | 4.13, 0.12 | 12.2 12.3 11.6 | 95.6 |
| 250 | 4.46, 0.15 | 4.51, 0.18 | 4.28, 0.17 | 12.8 13.0 12.2 | 126 |
| 255 | 4.66, 0.23 | 4.75, 0.28 | 4.51, 0.30 | 13.5 13.8 13.0 | 199 |
| 260 | 4.96, 0.42 | 5.12, 0.53 | 4.84, 0.70 | 14.6 15.1 14.4 | 403 |
| 265 | 5.41, 1.03 | 5.63, 1.40 | 4.48, 2.05 | 16.4 17.4 15.5 | 1093 |
| 270 | 4.71, 2.88 | 4.15, 3.52 | 2.78, 1.27 | 18.1 19.1 8.6 | 2049 |
| 275 | 2.52, 1.65 | 2.24, 1.57 | 3.05, 0.44 | 9.3 8.4 7.6 | 1288 |
| 280 | 2.90, 0.58 | 2.74, 0.58 | 3.33, 0.22 | 7.2 6.6 8.6 | 474 |
| 285 | 3.26, 0.29 | 3.12, 0.29 | 3.51, 0.14 | 8.3 7.8 9.2 | 238 |
| 290 | 3.49, 0.18 | 3.36, 0.19 | 3.64, 0.10 | 9.2 8.7 9.7 | 153 |
| 295 | 3.65, 0.13 | 3.53, 0.14 | 3.74, 0.09 | 9.8 9.3 10.1 | 114 |
| 300 | 3.77, 0.11 | 3.66, 0.11 | 3.82, 0.08 | 10.3 9.8 10.5 | 95.7 |
| 305 | 3.88, 0.09 | 3.77, 0.10 | 3.91, 0.08 | 10.7 10.3 10.8 | 87.2 |
| 310 | 3.97, 0.09 | 3.87, 0.09 | 3.99, 0.08 | 11.0 10.6 11.1 | 84.9 |
| 315 | 4.06, 0.09 | 3.96, 0.09 | 4.07, 0.09 | 11.3 11.0 11.4 | 87.1 |
| 320 | 4.15, 0.09 | 4.05, 0.09 | 4.16, 0.10 | 11.7 11.3 11.7 | 93.3 |
| 325 | 4.25, 0.10 | 4.15, 0.10 | 4.26, 0.11 | 12.0 11.7 12.1 | 104 |
| 330 | 4.35, 0.11 | 4.26, 0.11 | 4.37, 0.13 | 12.4 12.1 12.5 | 119 |
| 335 | 4.47, 0.13 | 4.37, 0.13 | 4.51, 0.16 | 12.8 12.5 13.0 | 142 |
| 340 | 4.61, 0.16 | 4.51, 0.16 | 4.67, 0.20 | 13.3 13.0 13.5 | 174 |
| 345 | 4.77, 0.20 | 4.68, 0.20 | 4.88, 0.26 | 13.9 13.6 14.2 | 220 |
| 350 | 4.98, 0.26 | 4.89, 0.27 | 5.16, 0.36 | 14.6 14.3 15.2 | 292 |
| 355 | 5.25, 0.36 | 5.17, 0.37 | 5.54, 0.54 | 15.5 15.2 16.4 | 407 |
| 360 | 5.63, 0.54 | 5.55, 0.54 | 6.10, 0.87 | 16.7 16.5 18.2 | 609 |
| 365 | 6.17, 0.88 | 6.11, 0.89 | 6.94, 1.62 | 18.4 18.3 21.0 | 1010 |
| 370 | 6.93, 1.69 | 6.95, 1.68 | 8.00, 3.67 | 21.1 21.1 25.7 | 1964 |
| 375 | 7.32, 3.78 | 7.92, 3.86 | 6.10, 8.65 | 24.7 25.8 33.5 | 4467 |
| 380 | 5.66, 5.52 | 5.34, 8.64 | -0.90, 6.78 | 26.2 33.4 38.9 | 7289 |
| 385 | 3.21, 7.53 | -0.84, 5.95 | -0.90, 2.72 | 31.6 37.1 32.2 | 7739 |
| 390 | -0.82, 4.75 | -0.53, 2.41 | 0.14, 1.29 | 34.6 27.6 15.0 | 5987 |
| 395 | -0.29, 2.01 | 0.44, 1.17 | 0.87, 0.73 | 23.8 10.0 3.2 | 3440 |
| 400 | 0.59, 1.02 | 1.11, 0.67 | 1.35, 0.47 | 7.3 2.3 1.5 | 1752 |
| 405 | 1.19, 0.61 | 1.56, 0.43 | 1.69, 0.32 | 1.9 1.9 2.0 | 956 |
| 410 | 1.60, 0.40 | 1.87, 0.30 | 1.93, 0.23 | 1.9 2.7 2.8 | 601 |
| 415 | 1.90, 0.28 | 2.10, 0.22 | 2.12, 0.18 | 2.7 3.5 3.5 | 417 |
| 420 | 2.11, 0.21 | 2.27, 0.17 | 2.27, 0.14 | 3.5 4.2 4.1 | 308 |
| 425 | 2.28, 0.16 | 2.41, 0.13 | 2.38, 0.11 | 4.2 4.7 4.6 | 238 |
| 430 | 2.41, 0.13 | 2.52, 0.11 | 2.48, 0.09 | 4.7 5.2 5.0 | 190 |
| 435 | 2.52, 0.11 | 2.61, 0.09 | 2.56, 0.08 | 5.2 5.6 5.3 | 156 |
| 440 | 2.61, 0.09 | 2.69, 0.08 | 2.63, 0.07 | 5.6 5.9 5.6 | 131 |
| 445 | 2.69, 0.08 | 2.76, 0.06 | 2.69, 0.06 | 5.9 6.2 5.9 | 111 |
| 450 | 2.75, 0.06 | 2.81, 0.06 | 2.74, 0.05 | 6.2 6.4 6.1 | 96.1 |
| 455 | 2.81, 0.06 | 2.86, 0.05 | 2.78, 0.04 | 6.4 6.6 6.3 | 83.9 |
| 460 | 2.86, 0.05 | 2.90, 0.04 | 2.82, 0.04 | 6.6 6.8 6.4 | 74.1 |

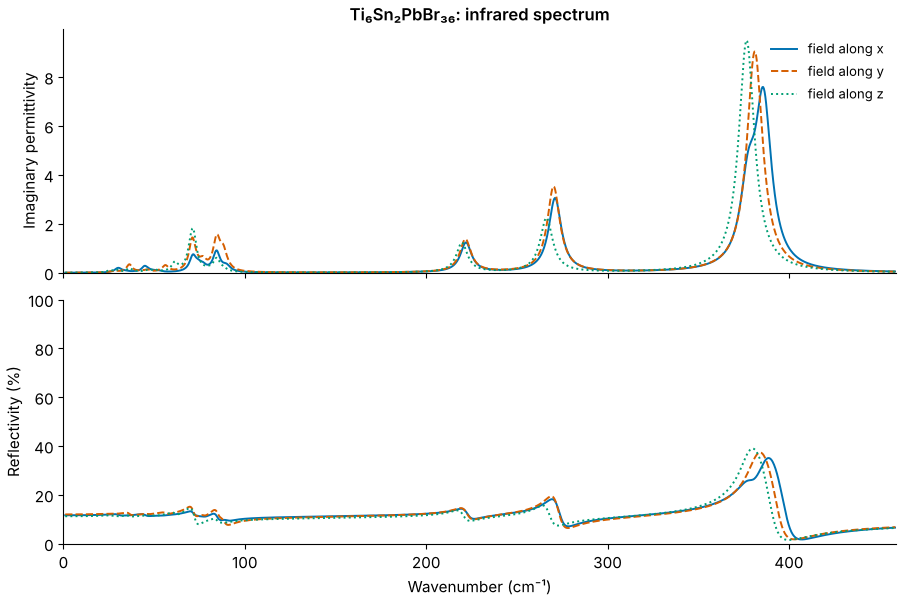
The imaginary permittivity (top) and the reflectivity at normal incidence (bottom) of ordering F1-1 (I222), for light polarised along each Cartesian axis. Each line has an assumed width of 3 cm⁻¹ plus 2% of its frequency.

Without damping, the widest bands of negative permittivity are 386–399 cm⁻¹ along x; 381–395 cm⁻¹ along y; 377–391 cm⁻¹ along z.

#### Error bars

The whole strength is 4403 ± 292 km/mol per formula unit. Worked out again, it changes by 291.8 with the Born charges raised by the program's estimate of their error.

The error bars are numerical, and rounded up. They leave out the functional's own error, which is usually the larger, and all effects of temperature.

### Ordering F1-18 (P1)

#### The lines

A vibration absorbs infrared light if it moves charge. Its dipole p is the sum over the atoms of the Born charge times the mass-weighted eigenvector over the root of the mass. The modes are from r²SCAN+rVV10 and the Born charges from r²SCAN, both in our DFT code. A line's strength, averaged over directions, is 974.88 |p|² in km/mol of cells, with p in e/√amu. For the strongest, at 378 cm⁻¹ (A), that is 974.88 × 0.82084 = 800.2 km/mol, and the cell holds one formula unit.

| cm⁻¹ | µm | Symmetry | Strength (km/mol per formula unit) | Share of all (%) | Share along x, y, z (%) | Kinetic energy and motion |
| --- | --- | --- | --- | --- | --- | --- |
| 26.0 | 384.8 | A | 0.406 | 0.0 | 1 37 62 | Br 74%, Pb 20% |
| 26.4 | 379.5 | A | 0.232 | 0.0 | 0 14 85 | Br 81% |
| 27.5 | 363.9 | A | 0.106 | 0.0 | 51 5 44 | Br 80% |
| 28.1 | 356.1 | A | 0.381 | 0.0 | 8 45 47 | Br 80% |
| 28.4 | 351.7 | A | 0.144 | 0.0 | 0 1 98 | Br 83% |
| 29.3 | 341.5 | A | 0.0884 | 0.0 | 92 3 5 | Br 85% |
| 30.1 | 332.0 | A | 0.0458 | 0.0 | 2 7 91 | Br 89% |
| 31.1 | 321.4 | A | 0.364 | 0.0 | 94 3 3 | Br 77% |
| 31.7 | 315.2 | A | 0.0066 | 0.0 | 39 46 14 | Br 85% |
| 31.9 | 313.2 | A | 0.233 | 0.0 | 91 1 8 | Br 84% |
| 32.6 | 306.7 | A | 0.100 | 0.0 | 71 0 29 | Br 83% |
| 32.7 | 305.7 | A | 0.0445 | 0.0 | 0 5 95 | Br 86% |
| 32.9 | 304.0 | A | 0.0526 | 0.0 | 10 44 46 | Br 84% |
| 34.5 | 289.6 | A | 0.318 | 0.0 | 48 45 6 | Br 83% |
| 34.9 | 286.6 | A | 0.252 | 0.0 | 88 12 0 | Br 79% |
| 35.1 | 284.6 | A | 0.285 | 0.0 | 47 45 8 | Br 77% |
| 35.8 | 279.1 | A | 0.0167 | 0.0 | 0 45 55 | Br 89% |
| 36.1 | 277.4 | A | 0.0911 | 0.0 | 9 31 60 | Br 90% |
| 36.3 | 275.8 | A | 0.160 | 0.0 | 12 13 75 | Br 84% |
| 37.2 | 268.6 | A | 0.499 | 0.0 | 0 74 25 | Br 86% |
| 37.4 | 267.1 | A | 0.198 | 0.0 | 1 74 25 | Br 88% |
| 38.1 | 262.8 | A | 0.106 | 0.0 | 28 60 12 | Br 85% |
| 39.0 | 256.3 | A | 0.132 | 0.0 | 49 43 8 | Br 86% |
| 39.5 | 253.5 | A | 0.595 | 0.0 | 5 62 34 | Br 85% |
| 40.1 | 249.6 | A | 0.114 | 0.0 | 72 1 27 | Br 92% |
| 40.8 | 245.3 | A | 0.0265 | 0.0 | 37 0 63 | Br 96% |
| 40.9 | 244.5 | A | 0.0578 | 0.0 | 0 100 0 | Br 94% |
| 41.5 | 240.7 | A | 0.223 | 0.0 | 17 39 44 | Br 93% |
| 41.9 | 238.9 | A | 0.280 | 0.0 | 9 68 23 | Br 92% |
| 42.3 | 236.2 | A | 0.0550 | 0.0 | 10 1 89 | Br 92% |
| 42.9 | 233.1 | A | 0.302 | 0.0 | 10 82 8 | Br 88% |
| 43.3 | 231.0 | A | 0.0853 | 0.0 | 64 3 33 | Br 95% |
| 43.9 | 227.6 | A | 0.361 | 0.0 | 13 44 43 | Br 90% |
| 45.0 | 222.3 | A | 0.231 | 0.0 | 9 39 52 | Br 90% |
| 45.3 | 220.8 | A | 0.443 | 0.0 | 0 76 24 | Br 98% |
| 45.7 | 218.7 | A | 0.109 | 0.0 | 11 15 74 | Br 95% |
| 45.9 | 217.9 | A | 0.168 | 0.0 | 1 35 64 | Br 97% |
| 46.2 | 216.2 | A | 0.324 | 0.0 | 0 11 89 | Br 93% |
| 47.1 | 212.4 | A | 0.0604 | 0.0 | 18 13 68 | Br 90% |
| 47.5 | 210.6 | A | 0.248 | 0.0 | 50 18 32 | Br 93% |
| 47.7 | 209.4 | A | 0.0927 | 0.0 | 15 81 4 | Br 96% |
| 48.3 | 206.9 | A | 0.206 | 0.0 | 94 1 5 | Br 97% |
| 48.9 | 204.3 | A | 0.144 | 0.0 | 43 48 9 | Br 94% |
| 50.6 | 197.6 | A | 0.158 | 0.0 | 29 1 70 | Br 96% |
| 50.9 | 196.5 | A | 0.0431 | 0.0 | 0 3 97 | Br 95% |
| 51.5 | 194.3 | A | 0.231 | 0.0 | 0 53 47 | Br 95% |
| 52.1 | 192.0 | A | 0.264 | 0.0 | 68 2 30 | Br 93% |
| 53.2 | 188.0 | A | 0.0517 | 0.0 | 3 0 97 | Br 93% |
| 53.8 | 186.0 | A | 0.427 | 0.0 | 35 45 20 | Br 90% |
| 54.3 | 184.2 | A | 0.0338 | 0.0 | 7 85 8 | Br 99% |
| 54.9 | 182.2 | A | 0.0196 | 0.0 | 2 7 91 | Br 97% |
| 62.8 | 159.2 | A | 0.101 | 0.0 | 5 72 23 | Br 97% |
| 65.2 | 153.3 | A | 0.499 | 0.0 | 1 99 0 | Br 97% |
| 66.4 | 150.7 | A | 7.05 | 0.2 | 2 58 40 | Br 92% |
| 69.0 | 145.0 | A | 5.67 | 0.1 | 0 6 94 | Br 94% |
| 69.5 | 143.9 | A | 2.31 | 0.1 | 5 71 24 | Br 95% |
| 70.4 | 142.1 | A | 3.46 | 0.1 | 35 64 1 | Br 94% |
| 71.4 | 140.1 | A | 2.61 | 0.1 | 11 2 87 | Br 96% |
| 72.5 | 137.9 | A | 1.03 | 0.0 | 4 83 13 | Br 97% |
| 73.3 | 136.4 | A | 6.42 | 0.1 | 95 3 2 | Br 89% |
| 74.4 | 134.4 | A | 0.503 | 0.0 | 7 3 90 | Br 97% |
| 75.6 | 132.3 | A | 2.81 | 0.1 | 9 60 31 | Br 97% |
| 76.1 | 131.4 | A | 1.09 | 0.0 | 4 95 1 | Br 98% |
| 76.9 | 130.0 | A | 0.617 | 0.0 | 5 9 86 | Br 98% |
| 78.1 | 128.0 | A | 0.261 | 0.0 | 36 32 32 | Br 98% |
| 78.9 | 126.7 | A | 0.359 | 0.0 | 3 96 1 | Br 98% |
| 79.7 | 125.4 | A | 1.13 | 0.0 | 5 91 4 | Br 99% |
| 80.4 | 124.4 | A | 0.0501 | 0.0 | 8 5 87 | Br 99% |
| 80.6 | 124.1 | A | 0.258 | 0.0 | 55 5 40 | Br 98% |
| 81.1 | 123.2 | A | 0.906 | 0.0 | 4 6 90 | Br 98% |
| 81.8 | 122.2 | A | 0.174 | 0.0 | 4 89 7 | Br 99% |
| 84.0 | 119.1 | A | 6.28 | 0.1 | 13 85 2 | Br 85% |
| 84.7 | 118.1 | A | 3.64 | 0.1 | 68 7 25 | Br 86% |
| 85.1 | 117.5 | A | 18.2 | 0.4 | 6 48 46 | Br 85% |
| 85.5 | 116.9 | A | 12.9 | 0.3 | 42 14 44 | Br 85% |
| 85.7 | 116.7 | A | 11.3 | 0.3 | 61 2 37 | Br 85% |
| 86.1 | 116.2 | A | 4.20 | 0.1 | 0 1 99 | Br 89% |
| 86.2 | 116.0 | A | 4.56 | 0.1 | 29 67 4 | Br 89% |
| 87.3 | 114.6 | A | 1.16 | 0.0 | 21 34 45 | Br 88% |
| 87.4 | 114.4 | A | 0.568 | 0.0 | 52 42 6 | Br 88% |
| 87.6 | 114.2 | A | 1.52 | 0.0 | 0 97 3 | Br 87% |
| 88.1 | 113.5 | A | 0.595 | 0.0 | 72 2 26 | Br 87% |
| 88.2 | 113.4 | A | 0.127 | 0.0 | 10 69 21 | Br 88% |
| 88.4 | 113.1 | A | 0.860 | 0.0 | 8 83 9 | Br 88% |
| 88.7 | 112.8 | A | 0.256 | 0.0 | 59 32 9 | Br 88% |
| 88.9 | 112.5 | A | 0.174 | 0.0 | 97 0 3 | Br 88% |
| 89.2 | 112.1 | A | 0.295 | 0.0 | 52 0 48 | Br 89% |
| 89.4 | 111.9 | A | 0.709 | 0.0 | 17 27 55 | Br 89% |
| 89.6 | 111.6 | A | 1.61 | 0.0 | 82 0 18 | Br 88% |
| 89.9 | 111.2 | A | 0.0795 | 0.0 | 33 21 46 | Br 89% |
| 90.1 | 110.9 | A | 0.315 | 0.0 | 27 68 5 | Br 87% |
| 90.8 | 110.2 | A | 0.312 | 0.0 | 38 2 60 | Br 87% |
| 91.2 | 109.6 | A | 1.59 | 0.0 | 68 15 16 | Br 89% |
| 91.9 | 108.8 | A | 0.371 | 0.0 | 0 19 81 | Br 89% |
| 92.1 | 108.6 | A | 0.491 | 0.0 | 66 34 0 | Br 89% |
| 92.9 | 107.6 | A | 1.04 | 0.0 | 82 3 16 | Br 89% |
| 186.6 | 53.6 | A | 0.703 | 0.0 | 10 30 59 | Br 100% |
| 212.0 | 47.2 | A | 0.0349 | 0.0 | 21 61 18 | Br 100%; stretches Sn–Br |
| 212.9 | 47.0 | A | 0.619 | 0.0 | 40 8 52 | Br 100%; stretches Sn–Br |
| 220.4 | 45.4 | A | 71.6 | 1.6 | 14 67 20 | Br 67%, Pb 32% |
| 221.5 | 45.1 | A | 68.4 | 1.6 | 13 24 64 | Br 68%, Pb 32% |
| 222.9 | 44.9 | A | 56.4 | 1.3 | 83 0 17 | Br 68%, Pb 32% |
| 230.9 | 43.3 | A | 0.108 | 0.0 | 1 49 49 | Br 100% |
| 230.9 | 43.3 | A | 0.0058 | 0.0 | 0 41 58 | Br 100% |
| 231.0 | 43.3 | A | 0.0121 | 0.0 | 75 1 23 | Br 100% |
| 231.2 | 43.3 | A | 0.0081 | 0.0 | 11 51 38 | Br 100% |
| 231.4 | 43.2 | A | 0.0804 | 0.0 | 24 51 25 | Br 100% |
| 231.5 | 43.2 | A | 0.0292 | 0.0 | 68 16 15 | Br 100% |
| 266.5 | 37.5 | A | 200 | 4.6 | 27 0 73 | Br 53%, Sn 47%; stretches Sn–Br |
| 267.9 | 37.3 | A | 145 | 3.3 | 15 81 4 | Br 53%, Sn 46%; stretches Sn–Br |
| 268.6 | 37.2 | A | 39.4 | 0.9 | 10 35 55 | Br 53%, Sn 47%; stretches Sn–Br |
| 269.9 | 37.1 | A | 67.1 | 1.5 | 0 91 9 | Br 53%, Sn 47%; stretches Sn–Br |
| 271.8 | 36.8 | A | 105 | 2.4 | 82 12 6 | Br 52%, Sn 47%; stretches Sn–Br |
| 273.2 | 36.6 | A | 52.5 | 1.2 | 75 10 15 | Br 53%, Sn 47%; stretches Sn–Br |
| 378.1 | 26.4 | A | 800 | 18.2 | 1 5 94 | Ti 73%, Br 27%; stretches Ti–Br |
| 378.6 | 26.4 | A | 271 | 6.2 | 5 39 55 | Ti 73%, Br 27%; stretches Ti–Br |
| 378.7 | 26.4 | A | 128 | 2.9 | 2 86 12 | Ti 73%, Br 27%; stretches Ti–Br |
| 379.3 | 26.4 | A | 324 | 7.4 | 0 80 20 | Ti 73%, Br 27%; stretches Ti–Br |
| 380.2 | 26.3 | A | 759 | 17.3 | 87 10 3 | Ti 74%, Br 26%; stretches Ti–Br |
| 381.2 | 26.2 | A | 107 | 2.4 | 87 3 10 | Ti 73%, Br 27%; stretches Ti–Br |
| 383.1 | 26.1 | A | 612 | 13.9 | 49 47 3 | Ti 74%, Br 26%; stretches Ti–Br |
| 384.8 | 26.0 | A | 1.81 | 0.0 | 33 27 41 | Ti 73%, Br 26%; stretches Ti–Br |
| 385.5 | 25.9 | A | 103 | 2.4 | 53 22 24 | Ti 73%, Br 27%; stretches Ti–Br |
| 386.0 | 25.9 | A | 80.4 | 1.8 | 9 90 1 | Ti 73%, Br 27%; stretches Ti–Br |
| 386.8 | 25.9 | A | 39.4 | 0.9 | 18 49 33 | Ti 73%, Br 27%; stretches Ti–Br |
| 387.8 | 25.8 | A | 58.2 | 1.3 | 11 89 1 | Ti 73%, Br 27%; stretches Ti–Br |
| 388.9 | 25.7 | A | 42.4 | 1.0 | 20 70 10 | Ti 73%, Br 26%; stretches Ti–Br |
| 390.7 | 25.6 | A | 44.8 | 1.0 | 2 22 75 | Ti 73%, Br 27%; stretches Ti–Br |
| 392.3 | 25.5 | A | 1.56 | 0.0 | 22 16 63 | Ti 74%, Br 26%; stretches Ti–Br |
| 392.8 | 25.5 | A | 32.5 | 0.7 | 13 49 39 | Ti 74%, Br 26%; stretches Ti–Br |
| 393.4 | 25.4 | A | 50.6 | 1.2 | 52 43 5 | Ti 74%, Br 26%; stretches Ti–Br |
| 394.3 | 25.4 | A | 5.99 | 0.1 | 35 43 22 | Ti 74%, Br 26%; stretches Ti–Br |

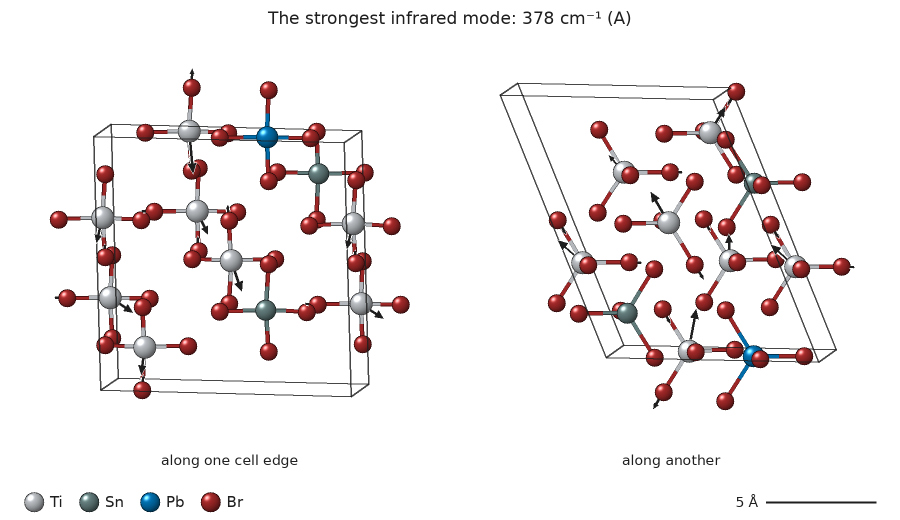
The strongest infrared mode of ordering F1-18 (P1), at 378 cm⁻¹ (A). Its kinetic energy and motion: Ti 73%, Br 27%; stretches Ti–Br. The arrows give the atoms' displacements, much enlarged and seen along two edges of the cell. Those under 15% of the largest are left out.

#### The spectrum

A line's oscillator tensor is S(αβ) = 4π(e²/4πε₀) p(α) p(β)/V, with e²/4πε₀ = 14.400 eV Å and V = 1548.67 Å³, times 521.47² to put it in cm⁻². With ε∞, from the permittivity's run, in the last row:

| cm⁻¹ | S xx | yy | zz | yz | xz | xy |
| --- | --- | --- | --- | --- | --- | --- |
| 26.0 | 0 | 5 | 8 | 6 | 1 | 1 |
| 26.4 | 0 | 1 | 6 | -3 | 0 | 0 |
| 27.5 | 2 | 0 | 2 | -1 | 2 | -1 |
| 28.1 | 1 | 6 | 6 | -6 | -2 | 2 |
| 28.4 | 0 | 0 | 5 | 1 | 0 | 0 |
| 29.3 | 3 | 0 | 0 | 0 | 1 | 0 |
| 30.1 | 0 | 0 | 1 | 0 | 0 | 0 |
| 31.1 | 11 | 0 | 0 | 0 | 2 | 2 |
| 31.7 | 0 | 0 | 0 | 0 | 0 | 0 |
| 31.9 | 7 | 0 | 1 | 0 | 2 | 1 |
| 32.6 | 2 | 0 | 1 | 0 | -1 | 0 |
| 32.7 | 0 | 0 | 1 | 0 | 0 | 0 |
| 32.9 | 0 | 1 | 1 | 1 | 0 | 0 |
| 34.5 | 5 | 5 | 1 | -2 | 2 | -5 |
| 34.9 | 7 | 1 | 0 | 0 | -1 | -3 |
| 35.1 | 4 | 4 | 1 | -2 | -2 | 4 |
| 35.8 | 0 | 0 | 0 | 0 | 0 | 0 |
| 36.1 | 0 | 1 | 2 | 1 | -1 | 0 |
| 36.3 | 1 | 1 | 4 | 2 | 2 | 1 |
| 37.2 | 0 | 12 | 4 | 7 | 0 | 1 |
| 37.4 | 0 | 5 | 2 | 3 | 0 | -1 |
| 38.1 | 1 | 2 | 0 | 1 | -1 | -1 |
| 39.0 | 2 | 2 | 0 | 1 | -1 | -2 |
| 39.5 | 1 | 12 | 7 | -9 | -2 | 3 |
| 40.1 | 3 | 0 | 1 | 0 | -2 | 0 |
| 40.8 | 0 | 0 | 1 | 0 | 0 | 0 |
| 40.9 | 0 | 2 | 0 | 0 | 0 | 0 |
| 41.5 | 1 | 3 | 3 | 3 | -2 | -2 |
| 41.9 | 1 | 6 | 2 | -4 | 1 | -2 |
| 42.3 | 0 | 0 | 2 | 0 | -1 | 0 |
| 42.9 | 1 | 8 | 1 | -3 | 1 | -3 |
| 43.3 | 2 | 0 | 1 | 0 | 1 | 0 |
| 43.9 | 2 | 5 | 5 | -5 | -3 | 3 |
| 45.0 | 1 | 3 | 4 | -3 | 2 | -1 |
| 45.3 | 0 | 11 | 3 | -6 | 0 | 0 |
| 45.7 | 0 | 1 | 3 | -1 | 1 | 0 |
| 45.9 | 0 | 2 | 3 | 3 | 0 | 0 |
| 46.2 | 0 | 1 | 9 | -3 | 1 | 0 |
| 47.1 | 0 | 0 | 1 | -1 | -1 | 0 |
| 47.5 | 4 | 1 | 3 | 2 | 3 | 2 |
| 47.7 | 0 | 2 | 0 | -1 | 0 | -1 |
| 48.3 | 6 | 0 | 0 | 0 | -1 | -1 |
| 48.9 | 2 | 2 | 0 | 1 | 1 | 2 |
| 50.6 | 2 | 0 | 4 | 0 | 2 | 0 |
| 50.9 | 0 | 0 | 1 | 0 | 0 | 0 |
| 51.5 | 0 | 4 | 4 | 4 | 0 | 0 |
| 52.1 | 6 | 0 | 3 | -1 | 4 | -1 |
| 53.2 | 0 | 0 | 2 | 0 | 0 | 0 |
| 53.8 | 5 | 6 | 3 | 4 | 4 | 6 |
| 54.3 | 0 | 1 | 0 | 0 | 0 | 0 |
| 54.9 | 0 | 0 | 1 | 0 | 0 | 0 |
| 62.8 | 0 | 2 | 1 | -1 | 0 | 1 |
| 65.2 | 0 | 16 | 0 | 1 | 0 | -1 |
| 66.4 | 5 | 134 | 91 | 110 | 21 | 25 |
| 69.0 | 0 | 10 | 174 | -43 | 5 | -1 |
| 69.5 | 4 | 53 | 18 | -31 | -8 | 14 |
| 70.4 | 39 | 72 | 1 | -9 | -7 | 53 |
| 71.4 | 9 | 2 | 74 | -11 | 26 | -4 |
| 72.5 | 1 | 28 | 4 | -11 | 2 | -6 |
| 73.3 | 198 | 6 | 5 | -5 | 31 | -34 |
| 74.4 | 1 | 0 | 15 | -2 | -4 | 1 |
| 75.6 | 8 | 55 | 28 | 40 | -15 | -21 |
| 76.1 | 1 | 34 | 0 | -3 | -1 | 7 |
| 76.9 | 1 | 2 | 17 | 5 | -4 | -1 |
| 78.1 | 3 | 3 | 3 | 3 | 3 | 3 |
| 78.9 | 0 | 11 | 0 | -1 | 0 | 2 |
| 79.7 | 2 | 33 | 1 | -7 | 2 | -8 |
| 80.4 | 0 | 0 | 1 | 0 | 0 | 0 |
| 80.6 | 5 | 0 | 3 | 1 | -4 | -1 |
| 81.1 | 1 | 2 | 27 | -7 | -5 | 1 |
| 81.8 | 0 | 5 | 0 | -1 | 0 | -1 |
| 84.0 | 27 | 173 | 4 | 27 | -11 | -69 |
| 84.7 | 81 | 8 | 30 | -16 | -49 | 26 |
| 85.1 | 33 | 284 | 275 | -279 | -96 | 97 |
| 85.5 | 177 | 58 | 184 | 104 | -181 | -102 |
| 85.7 | 227 | 7 | 135 | 31 | 175 | 40 |
| 86.1 | 0 | 1 | 136 | 12 | 0 | 0 |
| 86.2 | 43 | 100 | 6 | -24 | 16 | -65 |
| 87.3 | 8 | 13 | 17 | 15 | -12 | -10 |
| 87.4 | 10 | 8 | 1 | 3 | 3 | 9 |
| 87.6 | 0 | 48 | 1 | -8 | 1 | -3 |
| 88.1 | 14 | 0 | 5 | -2 | -8 | 3 |
| 88.2 | 0 | 3 | 1 | -2 | 1 | -1 |
| 88.4 | 2 | 23 | 3 | -8 | -2 | 7 |
| 88.7 | 5 | 3 | 1 | -1 | 2 | -4 |
| 88.9 | 6 | 0 | 0 | 0 | 1 | 0 |
| 89.2 | 5 | 0 | 5 | 0 | 5 | 0 |
| 89.4 | 4 | 6 | 13 | -9 | -7 | 5 |
| 89.6 | 43 | 0 | 9 | 1 | 20 | 2 |
| 89.9 | 1 | 1 | 1 | -1 | -1 | 1 |
| 90.1 | 3 | 7 | 1 | -2 | 1 | -4 |
| 90.8 | 4 | 0 | 6 | -1 | 5 | -1 |
| 91.2 | 36 | 8 | 8 | 8 | 17 | 17 |
| 91.9 | 0 | 2 | 10 | 5 | 0 | 0 |
| 92.1 | 11 | 5 | 0 | 0 | 0 | 8 |
| 92.9 | 28 | 1 | 5 | -2 | -12 | 5 |
| 186.6 | 2 | 7 | 14 | -10 | -6 | 4 |
| 212.0 | 0 | 1 | 0 | 0 | 0 | 0 |
| 212.9 | 8 | 2 | 11 | -4 | 9 | -4 |
| 220.4 | 316 | 1556 | 461 | 847 | 382 | 701 |
| 221.5 | 282 | 528 | 1418 | -865 | 633 | -386 |
| 222.9 | 1519 | 3 | 317 | 33 | -693 | -73 |
| 230.9 | 0 | 2 | 2 | -2 | 0 | 0 |
| 230.9 | 0 | 0 | 0 | 0 | 0 | 0 |
| 231.0 | 0 | 0 | 0 | 0 | 0 | 0 |
| 231.2 | 0 | 0 | 0 | 0 | 0 | 0 |
| 231.4 | 1 | 1 | 1 | -1 | 1 | -1 |
| 231.5 | 1 | 0 | 0 | 0 | 0 | 0 |
| 266.5 | 1750 | 10 | 4765 | 223 | -2888 | -135 |
| 267.9 | 698 | 3839 | 177 | -824 | 351 | -1638 |
| 268.6 | 128 | 452 | 706 | -564 | 300 | -240 |
| 269.9 | 5 | 1993 | 190 | 616 | -32 | -103 |
| 271.8 | 2796 | 415 | 211 | 296 | 768 | 1077 |
| 273.2 | 1283 | 175 | 252 | 210 | 569 | 474 |
| 378.1 | 324 | 1231 | 24525 | -5495 | 2820 | -632 |
| 378.6 | 479 | 3449 | 4889 | -4106 | -1531 | 1286 |
| 378.7 | 95 | 3573 | 499 | -1336 | 217 | -582 |
| 379.3 | 5 | 8424 | 2118 | 4224 | -105 | -209 |
| 380.2 | 21579 | 2438 | 719 | 1324 | 3939 | 7254 |
| 381.2 | 3030 | 109 | 345 | 194 | -1022 | -574 |
| 383.1 | 9864 | 9395 | 679 | 2525 | -2587 | -9626 |
| 384.8 | 19 | 16 | 24 | -19 | -22 | 17 |
| 385.5 | 1802 | 744 | 825 | -783 | -1219 | 1157 |
| 386.0 | 234 | 2355 | 32 | 275 | 87 | 742 |
| 386.8 | 233 | 626 | 426 | -516 | -315 | 382 |
| 387.8 | 203 | 1682 | 11 | 139 | 48 | 584 |
| 388.9 | 274 | 964 | 144 | 373 | -199 | -514 |
| 390.7 | 36 | 326 | 1098 | 598 | 198 | 108 |
| 392.3 | 11 | 8 | 32 | -16 | -19 | 9 |
| 392.8 | 133 | 517 | 410 | 460 | 234 | 263 |
| 393.4 | 855 | 704 | 90 | 252 | 278 | 776 |
| 394.3 | 68 | 83 | 44 | -60 | 55 | -75 |
| ε∞ | 3.549 | 3.459 | 3.470 | -0.048 | -0.002 | 0.000 |

Each line is a damped oscillator, which adds S/(ω₀² − ω² − iγω) to ε∞. A harmonic calculation gives no γ, so for drawing and tabulating the curves it is set to 3 cm⁻¹ plus 2% of ω₀, which is a setting and not a result. The peaks' heights rest on that, and their areas don't. With the complex index N = √ε, the reflectivity at normal incidence is |(N − 1)/(N + 1)|² and the absorption coefficient is 4πω Im N, with ω in cm⁻¹. Where a line is strong enough for its longitudinal frequency to lie well above it compared with the damping, the real part of the permittivity along its polarisation is negative over much of the range between the two, so light of that polarisation is strongly reflected there (a reststrahlen band), with a peak reflectivity that depends on the assumed damping. The permittivity has off-diagonal entries, which mix the polarisations, so these curves from its diagonal are approximate.

| cm⁻¹ | ε xx (real, imaginary) | ε yy (real, imaginary) | ε zz (real, imaginary) | Reflectivity along x, y, z (%) | Mean absorption (cm⁻¹) |
| --- | --- | --- | --- | --- | --- |
| 5 | 4.17, 0.00 | 4.13, 0.00 | 4.16, 0.00 | 11.7 11.6 11.7 | 0.0326 |
| 10 | 4.18, 0.00 | 4.14, 0.00 | 4.17, 0.01 | 11.8 11.6 11.7 | 0.145 |
| 15 | 4.19, 0.01 | 4.15, 0.01 | 4.19, 0.01 | 11.8 11.7 11.8 | 0.405 |
| 20 | 4.21, 0.01 | 4.18, 0.02 | 4.23, 0.03 | 11.9 11.8 11.9 | 1.16 |
| 25 | 4.26, 0.04 | 4.23, 0.08 | 4.31, 0.16 | 12.1 12.0 12.3 | 7.10 |
| 30 | 4.29, 0.17 | 4.18, 0.08 | 4.11, 0.13 | 12.2 11.8 11.5 | 11.7 |
| 35 | 4.11, 0.19 | 4.25, 0.19 | 4.19, 0.12 | 11.6 12.1 11.8 | 17.9 |
| 40 | 4.13, 0.09 | 4.12, 0.23 | 4.17, 0.15 | 11.6 11.6 11.7 | 19.5 |
| 45 | 4.16, 0.08 | 4.07, 0.21 | 4.17, 0.20 | 11.7 11.4 11.8 | 22.4 |
| 50 | 4.16, 0.09 | 4.10, 0.10 | 4.16, 0.12 | 11.7 11.5 11.7 | 15.7 |
| 55 | 4.18, 0.06 | 4.18, 0.09 | 4.22, 0.09 | 11.8 11.8 11.9 | 13.5 |
| 60 | 4.28, 0.05 | 4.36, 0.12 | 4.39, 0.11 | 12.1 12.4 12.5 | 17.3 |
| 65 | 4.42, 0.11 | 4.57, 0.53 | 4.67, 0.45 | 12.6 13.3 13.6 | 69.4 |
| 70 | 4.58, 0.41 | 4.10, 0.69 | 4.03, 0.87 | 13.3 11.9 11.9 | 141 |
| 75 | 4.03, 0.54 | 4.10, 0.52 | 4.02, 0.44 | 11.5 11.7 11.3 | 116 |
| 80 | 4.40, 0.37 | 4.26, 0.56 | 4.38, 0.49 | 12.6 12.3 12.7 | 115 |
| 85 | 4.23, 1.50 | 3.77, 1.63 | 4.07, 1.93 | 13.6 12.5 14.1 | 440 |
| 90 | 3.31, 0.63 | 3.02, 0.51 | 2.95, 0.58 | 8.9 7.6 7.4 | 183 |
| 95 | 3.43, 0.20 | 3.32, 0.14 | 3.27, 0.17 | 9.0 8.5 8.3 | 55.7 |
| 100 | 3.63, 0.07 | 3.50, 0.07 | 3.48, 0.07 | 9.7 9.2 9.1 | 23.6 |
| 105 | 3.73, 0.04 | 3.60, 0.04 | 3.59, 0.04 | 10.1 9.6 9.6 | 14.3 |
| 110 | 3.79, 0.03 | 3.67, 0.03 | 3.66, 0.03 | 10.3 9.9 9.8 | 10.3 |
| 115 | 3.84, 0.02 | 3.71, 0.02 | 3.71, 0.02 | 10.5 10.0 10.0 | 8.28 |
| 120 | 3.87, 0.02 | 3.75, 0.02 | 3.75, 0.02 | 10.6 10.2 10.2 | 7.13 |
| 125 | 3.90, 0.02 | 3.78, 0.02 | 3.78, 0.02 | 10.7 10.3 10.3 | 6.50 |
| 130 | 3.93, 0.01 | 3.81, 0.01 | 3.81, 0.02 | 10.8 10.4 10.4 | 6.18 |
| 135 | 3.95, 0.01 | 3.83, 0.01 | 3.83, 0.01 | 10.9 10.5 10.5 | 6.09 |
| 140 | 3.97, 0.01 | 3.85, 0.01 | 3.86, 0.01 | 11.0 10.6 10.6 | 6.17 |
| 145 | 3.99, 0.01 | 3.87, 0.01 | 3.88, 0.01 | 11.1 10.6 10.7 | 6.41 |
| 150 | 4.01, 0.01 | 3.89, 0.01 | 3.90, 0.01 | 11.1 10.7 10.7 | 6.78 |
| 155 | 4.03, 0.01 | 3.91, 0.01 | 3.92, 0.02 | 11.2 10.8 10.8 | 7.31 |
| 160 | 4.05, 0.02 | 3.93, 0.02 | 3.94, 0.02 | 11.3 10.9 10.9 | 8.00 |
| 165 | 4.07, 0.02 | 3.95, 0.02 | 3.96, 0.02 | 11.4 10.9 11.0 | 8.91 |
| 170 | 4.09, 0.02 | 3.98, 0.02 | 3.99, 0.02 | 11.4 11.0 11.1 | 10.1 |
| 175 | 4.11, 0.02 | 4.00, 0.02 | 4.01, 0.02 | 11.5 11.1 11.2 | 11.7 |
| 180 | 4.14, 0.02 | 4.03, 0.03 | 4.04, 0.03 | 11.6 11.2 11.3 | 14.0 |
| 185 | 4.17, 0.03 | 4.07, 0.03 | 4.08, 0.04 | 11.7 11.4 11.4 | 18.8 |
| 190 | 4.21, 0.03 | 4.10, 0.04 | 4.11, 0.04 | 11.9 11.5 11.5 | 21.5 |
| 195 | 4.25, 0.04 | 4.15, 0.04 | 4.16, 0.04 | 12.0 11.7 11.7 | 25.9 |
| 200 | 4.31, 0.05 | 4.21, 0.06 | 4.22, 0.06 | 12.2 11.9 11.9 | 35.0 |
| 205 | 4.39, 0.08 | 4.30, 0.09 | 4.31, 0.09 | 12.5 12.2 12.2 | 52.8 |
| 210 | 4.50, 0.14 | 4.43, 0.16 | 4.44, 0.16 | 12.9 12.7 12.7 | 94.9 |
| 215 | 4.69, 0.30 | 4.65, 0.42 | 4.65, 0.37 | 13.6 13.5 13.5 | 227 |
| 220 | 4.72, 0.94 | 4.31, 1.25 | 4.52, 1.18 | 14.2 13.3 13.9 | 727 |
| 225 | 3.67, 0.90 | 3.51, 0.58 | 3.49, 0.75 | 10.6 9.6 9.8 | 552 |
| 230 | 3.78, 0.29 | 3.75, 0.22 | 3.70, 0.26 | 10.4 10.2 10.1 | 194 |
| 235 | 3.99, 0.16 | 3.93, 0.14 | 3.91, 0.15 | 11.1 10.9 10.8 | 112 |
| 240 | 4.15, 0.13 | 4.08, 0.12 | 4.07, 0.13 | 11.7 11.4 11.4 | 93.5 |
| 245 | 4.30, 0.13 | 4.23, 0.13 | 4.22, 0.14 | 12.2 12.0 11.9 | 102 |
| 250 | 4.46, 0.17 | 4.40, 0.18 | 4.41, 0.20 | 12.8 12.6 12.6 | 135 |
| 255 | 4.68, 0.26 | 4.64, 0.29 | 4.67, 0.33 | 13.6 13.4 13.5 | 219 |
| 260 | 5.00, 0.53 | 5.01, 0.61 | 5.06, 0.76 | 14.7 14.8 15.1 | 461 |
| 265 | 5.17, 1.43 | 5.30, 1.75 | 4.87, 2.25 | 16.2 17.0 16.9 | 1313 |
| 270 | 4.17, 2.18 | 3.19, 2.66 | 2.80, 1.87 | 15.1 14.7 10.8 | 1971 |
| 275 | 2.77, 1.52 | 2.52, 1.06 | 2.78, 0.74 | 9.4 7.0 7.1 | 1138 |
| 280 | 2.98, 0.55 | 2.92, 0.42 | 3.11, 0.33 | 7.5 7.1 7.8 | 438 |
| 285 | 3.31, 0.27 | 3.22, 0.23 | 3.36, 0.19 | 8.5 8.1 8.7 | 225 |
| 290 | 3.53, 0.17 | 3.41, 0.15 | 3.52, 0.13 | 9.3 8.9 9.3 | 146 |
| 295 | 3.68, 0.12 | 3.55, 0.11 | 3.65, 0.10 | 9.9 9.4 9.8 | 110 |
| 300 | 3.80, 0.10 | 3.66, 0.09 | 3.75, 0.09 | 10.4 9.9 10.2 | 92.8 |
| 305 | 3.90, 0.09 | 3.76, 0.09 | 3.84, 0.08 | 10.8 10.2 10.5 | 84.9 |
| 310 | 3.99, 0.09 | 3.85, 0.08 | 3.92, 0.08 | 11.1 10.5 10.8 | 82.7 |
| 315 | 4.08, 0.09 | 3.93, 0.08 | 4.01, 0.09 | 11.4 10.9 11.1 | 84.8 |
| 320 | 4.17, 0.09 | 4.02, 0.09 | 4.10, 0.09 | 11.8 11.2 11.5 | 90.8 |
| 325 | 4.27, 0.10 | 4.11, 0.10 | 4.19, 0.10 | 12.1 11.5 11.8 | 101 |
| 330 | 4.38, 0.12 | 4.21, 0.11 | 4.30, 0.12 | 12.5 11.9 12.2 | 116 |
| 335 | 4.50, 0.14 | 4.32, 0.13 | 4.42, 0.14 | 12.9 12.3 12.7 | 137 |
| 340 | 4.64, 0.17 | 4.45, 0.16 | 4.57, 0.18 | 13.4 12.8 13.2 | 167 |
| 345 | 4.81, 0.21 | 4.62, 0.20 | 4.76, 0.23 | 14.0 13.3 13.8 | 211 |
| 350 | 5.03, 0.28 | 4.82, 0.26 | 4.99, 0.30 | 14.7 14.0 14.6 | 277 |
| 355 | 5.32, 0.39 | 5.09, 0.36 | 5.31, 0.44 | 15.7 15.0 15.7 | 383 |
| 360 | 5.72, 0.57 | 5.46, 0.54 | 5.77, 0.68 | 17.0 16.2 17.2 | 565 |
| 365 | 6.31, 0.94 | 6.01, 0.89 | 6.44, 1.18 | 18.9 18.0 19.4 | 917 |
| 370 | 7.18, 1.79 | 6.80, 1.72 | 7.41, 2.48 | 21.7 20.8 23.0 | 1716 |
| 375 | 8.08, 4.14 | 7.43, 4.02 | 7.43, 6.11 | 26.5 25.3 29.0 | 3873 |
| 380 | 5.17, 8.42 | 4.48, 6.99 | 1.46, 7.82 | 33.0 29.6 34.7 | 7512 |
| 385 | -0.17, 6.32 | 0.91, 5.66 | -0.39, 3.85 | 35.2 29.8 29.7 | 7767 |
| 390 | -0.50, 2.96 | -0.07, 3.22 | 0.16, 2.07 | 28.3 25.4 18.5 | 5857 |
| 395 | 0.23, 1.54 | 0.28, 1.67 | 0.66, 1.16 | 15.0 15.0 7.8 | 3697 |
| 400 | 0.89, 0.83 | 0.89, 0.86 | 1.18, 0.65 | 3.9 4.1 2.1 | 1861 |
| 405 | 1.39, 0.51 | 1.39, 0.51 | 1.59, 0.41 | 1.7 1.7 1.9 | 994 |
| 410 | 1.75, 0.34 | 1.74, 0.34 | 1.88, 0.28 | 2.3 2.2 2.7 | 619 |
| 415 | 2.01, 0.25 | 1.99, 0.24 | 2.10, 0.21 | 3.1 3.1 3.5 | 426 |
| 420 | 2.20, 0.19 | 2.18, 0.18 | 2.26, 0.16 | 3.9 3.8 4.1 | 313 |
| 425 | 2.35, 0.15 | 2.32, 0.14 | 2.39, 0.13 | 4.5 4.4 4.6 | 241 |
| 430 | 2.48, 0.12 | 2.44, 0.11 | 2.50, 0.10 | 5.0 4.8 5.1 | 192 |
| 435 | 2.58, 0.10 | 2.54, 0.09 | 2.58, 0.09 | 5.4 5.2 5.4 | 157 |
| 440 | 2.66, 0.08 | 2.62, 0.08 | 2.66, 0.07 | 5.8 5.6 5.7 | 131 |
| 445 | 2.73, 0.07 | 2.68, 0.07 | 2.72, 0.06 | 6.1 5.9 6.0 | 112 |
| 450 | 2.79, 0.06 | 2.74, 0.06 | 2.77, 0.05 | 6.3 6.1 6.2 | 96.3 |
| 455 | 2.84, 0.05 | 2.79, 0.05 | 2.82, 0.05 | 6.5 6.3 6.4 | 84.1 |
| 460 | 2.89, 0.05 | 2.83, 0.04 | 2.86, 0.04 | 6.7 6.5 6.6 | 74.1 |

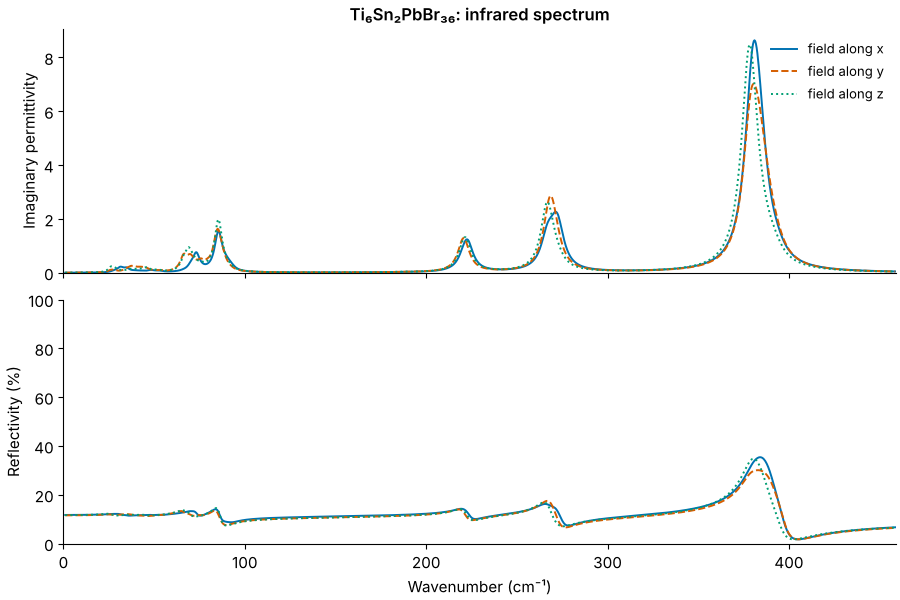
The imaginary permittivity (top) and the reflectivity at normal incidence (bottom) of ordering F1-18 (P1), for light polarised along each Cartesian axis. Each line has an assumed width of 3 cm⁻¹ plus 2% of its frequency.

Without damping, the widest bands of negative permittivity are 388–392 cm⁻¹ along x; 394–397 cm⁻¹ along y; 380–385 cm⁻¹ along z.

#### Error bars

The whole strength is 4388 ± 13 km/mol per formula unit. Worked out again, it changes by 12.3 with the Born charges raised by the program's estimate of their error.

The error bars are numerical, and rounded up. They leave out the functional's own error, which is usually the larger, and all effects of temperature.

### The polymorph's average

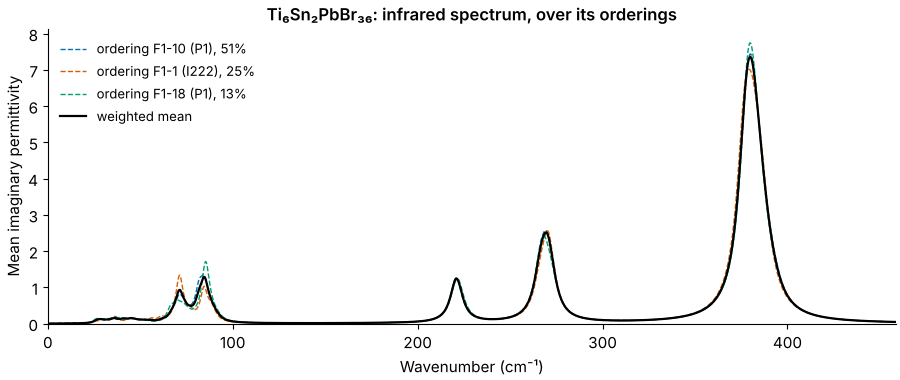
The infrared spectrum of each ordering that was calculated, with the share of the polymorph that it stands for at 300 K, and their mean, weighted by those shares alone. Real disorder would also widen the lines.

### Limits

Widths are assumed. Overtones, combinations, free carriers and the shifts that a powder's grains cause are left out.
